# Simulated properties of K4TlSb6AuO18, polymorph F1 (part 3 of 6)

The nominal charges in K4TlSb6AuO18 are K +1, Tl +1, Sb +5, Au +1 and O -2. A structure search gave the polymorphs and their orderings their names. Our DFT code, like VASP, is a plane-wave DFT code. These logs supplement a report on the compound, whose other calculations supply the inputs that aren't derived here.

F1-14, an ordering of polymorph F1, as relaxed in r²SCAN+rVV10 with no U, in fractional coordinates:
P1; a 9.286, b 9.311, c 12.729, α 84.0, β 77.0, γ 60.2
K 0.038 0.319 0.462
K 0.674 0.331 0.536
K 0.007 0.660 0.539
K 0.181 0.311 0.029
K 0.361 0.665 0.461
K 0.347 0.993 0.536
K 0.664 0.110 0.005
K 0.702 0.995 0.462
Tl 0.566 0.522 0.018
Tl 0.871 0.677 0.960
Sb 0.430 0.326 0.264
Sb 0.945 0.001 0.739
Sb 0.767 0.327 0.254
Sb 0.608 0.002 0.745
Sb 0.765 0.659 0.258
Sb 0.278 0.329 0.742
Sb 0.100 0.654 0.252
Sb 0.947 0.328 0.747
Sb 0.096 0.997 0.253
Sb 0.615 0.658 0.736
Sb 0.440 0.991 0.253
Sb 0.281 0.658 0.746
Au 0.090 0.868 0.997
Au 0.413 0.890 0.995
O 0.124 0.870 0.834
O 0.838 0.202 0.832
O 0.791 0.920 0.830
O 0.870 0.127 0.347
O 0.806 0.458 0.349
O 0.539 0.394 0.353
O 0.047 0.128 0.651
O 0.108 0.794 0.655
O 0.773 0.063 0.649
O 0.716 0.531 0.167
O 0.000 0.197 0.165
O 0.660 0.252 0.170
O 0.454 0.203 0.836
O 0.174 0.535 0.834
O 0.121 0.259 0.836
O 0.199 0.464 0.352
O 0.137 0.794 0.339
O 0.871 0.731 0.347
O 0.374 0.462 0.651
O 0.441 0.127 0.651
O 0.107 0.395 0.651
O 0.051 0.863 0.159
O 0.333 0.524 0.169
O 0.999 0.575 0.167
O 0.790 0.542 0.828
O 0.505 0.868 0.834
O 0.461 0.584 0.829
O 0.534 0.794 0.347
O 0.468 0.125 0.353
O 0.210 0.054 0.341
O 0.702 0.801 0.653
O 0.780 0.457 0.648
O 0.439 0.729 0.648
O 0.387 0.197 0.168
O 0.670 0.863 0.166
O 0.334 0.916 0.158
K has 6 O at 2.56–3.06 Å; Tl has 5 O at 2.54–3.00 Å; Sb has 6 O at 1.97–2.08 Å; Au has 2 O at 2.02–2.04 Å.
By those neighbours, the K polyhedra share edges with one another and form isolated groups and sheets; the Tl polyhedra share corners with one another and form isolated groups; the Sb polyhedra share edges with one another and form sheets; no two Au share an anion. All the bonds between cations and anions together form a three-dimensional network.

F1-3, an ordering of polymorph F1, as relaxed in r²SCAN+rVV10 with no U, in fractional coordinates:
P1; a 9.283, b 9.316, c 12.717, α 83.1, β 77.2, γ 60.1
K 0.923 0.497 0.989
K 0.640 0.322 0.537
K 0.993 0.330 0.464
K 0.330 0.663 0.461
K 0.975 0.664 0.538
K 0.663 0.992 0.463
K 0.237 0.101 0.993
K 0.303 0.995 0.538
Tl 0.450 0.672 0.039
Tl 0.520 0.301 0.966
Sb 0.243 0.327 0.736
Sb 0.053 0.002 0.260
Sb 0.907 0.328 0.746
Sb 0.388 0.003 0.256
Sb 0.577 0.658 0.743
Sb 0.391 0.330 0.259
Sb 0.246 0.653 0.748
Sb 0.724 0.330 0.252
Sb 0.910 0.995 0.746
Sb 0.726 0.660 0.260
Sb 0.571 0.991 0.745
Sb 0.059 0.659 0.254
Au 0.042 0.869 0.003
Au 0.692 0.901 0.004
O 0.005 0.872 0.165
O 0.959 0.204 0.167
O 0.287 0.921 0.170
O 0.005 0.127 0.654
O 0.736 0.458 0.652
O 0.067 0.394 0.648
O 0.826 0.130 0.349
O 0.093 0.796 0.346
O 0.163 0.062 0.352
O 0.754 0.531 0.834
O 0.805 0.196 0.835
O 0.088 0.252 0.832
O 0.336 0.206 0.168
O 0.291 0.538 0.168
O 0.620 0.256 0.167
O 0.337 0.464 0.647
O 0.069 0.794 0.660
O 0.399 0.730 0.654
O 0.161 0.463 0.350
O 0.431 0.128 0.351
O 0.497 0.398 0.349
O 0.088 0.863 0.840
O 0.143 0.524 0.832
O 0.427 0.574 0.833
O 0.675 0.540 0.166
O 0.624 0.873 0.165
O 0.954 0.588 0.167
O 0.673 0.793 0.652
O 0.407 0.126 0.647
O 0.737 0.055 0.657
O 0.498 0.800 0.345
O 0.762 0.460 0.349
O 0.831 0.730 0.349
O 0.418 0.196 0.831
O 0.468 0.863 0.833
O 0.750 0.918 0.841
K has 5 or 6 O at 2.55–3.01 Å; Tl has 5 O at 2.57–3.05 Å; Sb has 6 O at 1.97–2.08 Å; Au has 2 O at 2.02–2.04 Å.
By those neighbours, the K polyhedra share corners and edges with one another and form isolated groups and sheets; the Tl polyhedra share corners with one another and form isolated groups; the Sb polyhedra share edges with one another and form sheets; no two Au share an anion. All the bonds between cations and anions together form a three-dimensional network.

A calculation below may use another cell or other axes, or relax the structure again.

## Infrared spectrum and reflectivity: polymorph F1 of K4TlSb6AuO18

Polymorph F1 of K4TlSb6AuO18 has several orderings, and each that is calculated stands for those nearest to it. At 300 K, ordering F1-14 (P1) stands for 64% and ordering F1-3 (P1) stands for 26% of the polymorph. Orderings that stand for the other 10% weren't taken further.

### Ordering F1-14 (P1)

#### The lines

A vibration absorbs infrared light if it moves charge. Its dipole p is the sum over the atoms of the Born charge times the mass-weighted eigenvector over the root of the mass. The modes are from r²SCAN+rVV10 and the Born charges from r²SCAN, both in our DFT code. A line's strength, averaged over directions, is 974.88 |p|² in km/mol of cells, with p in e/√amu. For the strongest, at 592 cm⁻¹ (A), that is 974.88 × 3.26860 = 3186.5 km/mol, or 1593.2 for each of the cell's 2 formula units.

| cm⁻¹ | µm | Symmetry | Strength (km/mol per formula unit) | Share of all (%) | Share along x, y, z (%) | Kinetic energy and motion |
| --- | --- | --- | --- | --- | --- | --- |
| 36.6 | 273.6 | A | 5.33 | 0.0 | 2 87 11 | Tl 64% |
| 38.5 | 260.0 | A | 0.692 | 0.0 | 73 16 11 | Sb 46%, Tl 29%, O 17% |
| 41.8 | 239.3 | A | 0.718 | 0.0 | 10 68 22 | Sb 49%, Tl 27%, O 18% |
| 45.2 | 221.5 | A | 6.49 | 0.0 | 99 1 0 | Tl 58%, Sb 23% |
| 52.6 | 190.2 | A | 10.3 | 0.1 | 34 55 11 | Tl 74% |
| 56.2 | 177.9 | A | 0.968 | 0.0 | 14 69 17 | Tl 77% |
| 62.9 | 159.0 | A | 1.43 | 0.0 | 59 40 1 | Au 48%, Tl 34% |
| 65.5 | 152.6 | A | 4.31 | 0.0 | 2 36 62 | Tl 44%, Au 32% |
| 67.7 | 147.6 | A | 2.08 | 0.0 | 74 5 22 | Au 63%, K 16% |
| 71.3 | 140.2 | A | 0.800 | 0.0 | 46 0 54 | Au 76% |
| 73.7 | 135.7 | A | 17.5 | 0.1 | 4 19 76 | Tl 50%, Au 20% |
| 78.7 | 127.1 | A | 7.28 | 0.0 | 16 10 74 | Au 34%, K 25%, Sb 17% |
| 81.3 | 122.9 | A | 4.77 | 0.0 | 20 66 14 | Au 49%, Sb 19% |
| 83.1 | 120.3 | A | 0.641 | 0.0 | 73 3 24 | K 45%, Sb 25% |
| 86.4 | 115.7 | A | 4.39 | 0.0 | 73 7 20 | K 49%, Au 20%, Sb 15% |
| 89.6 | 111.6 | A | 1.93 | 0.0 | 2 28 70 | Sb 35%, K 26%, Au 21% |
| 92.0 | 108.6 | A | 9.20 | 0.1 | 18 6 76 | K 52%, Sb 25% |
| 94.8 | 105.4 | A | 1.55 | 0.0 | 17 0 82 | Sb 40%, K 30%, O 18% |
| 98.1 | 102.0 | A | 0.954 | 0.0 | 97 3 0 | Sb 48%, K 29%, O 18% |
| 103.3 | 96.8 | A | 1.99 | 0.0 | 25 15 60 | Sb 43%, K 28%, O 19% |
| 107.9 | 92.6 | A | 2.79 | 0.0 | 15 62 23 | K 48%, Sb 33% |
| 110.0 | 90.9 | A | 13.3 | 0.1 | 1 63 36 | K 39%, Sb 38%, O 16% |
| 110.2 | 90.8 | A | 6.34 | 0.0 | 41 28 32 | Sb 49%, K 32%, O 16% |
| 111.2 | 89.9 | A | 2.23 | 0.0 | 35 41 23 | Sb 79% |
| 112.3 | 89.0 | A | 4.31 | 0.0 | 94 6 0 | Sb 82% |
| 113.7 | 87.9 | A | 1.80 | 0.0 | 53 37 10 | Sb 72% |
| 114.7 | 87.2 | A | 1.72 | 0.0 | 57 40 2 | Sb 73%, O 16% |
| 115.5 | 86.6 | A | 0.913 | 0.0 | 2 1 98 | Sb 62%, O 16% |
| 123.6 | 80.9 | A | 9.33 | 0.1 | 18 1 80 | Sb 44%, K 30%, O 20% |
| 124.5 | 80.3 | A | 2.10 | 0.0 | 0 16 83 | K 82% |
| 126.6 | 79.0 | A | 15.5 | 0.1 | 90 9 1 | K 72%, Sb 16% |
| 128.3 | 77.9 | A | 11.1 | 0.1 | 0 67 33 | K 73% |
| 129.3 | 77.3 | A | 4.03 | 0.0 | 89 7 4 | K 73%, Sb 16% |
| 131.3 | 76.2 | A | 16.2 | 0.1 | 0 93 7 | K 64%, Sb 23% |
| 132.8 | 75.3 | A | 40.1 | 0.3 | 1 98 0 | K 77%, Sb 15% |
| 134.4 | 74.4 | A | 56.3 | 0.4 | 98 0 2 | K 77% |
| 138.7 | 72.1 | A | 16.0 | 0.1 | 8 37 55 | K 78% |
| 142.6 | 70.1 | A | 5.86 | 0.0 | 21 34 45 | K 71%, Sb 17% |
| 150.4 | 66.5 | A | 8.33 | 0.1 | 18 13 70 | K 37%, Sb 25%, Au 24% |
| 153.5 | 65.1 | A | 38.9 | 0.2 | 0 4 96 | K 60%, Sb 15% |
| 155.5 | 64.3 | A | 1.37 | 0.0 | 18 60 23 | Sb 52%, K 37% |
| 159.0 | 62.9 | A | 15.3 | 0.1 | 1 8 91 | Sb 62%, K 28% |
| 160.4 | 62.3 | A | 18.2 | 0.1 | 4 1 95 | K 57%, Sb 24%, O 18% |
| 160.9 | 62.1 | A | 17.3 | 0.1 | 0 0 99 | K 65%, O 18% |
| 162.8 | 61.4 | A | 5.88 | 0.0 | 1 0 99 | Sb 45%, K 36% |
| 164.4 | 60.8 | A | 1.40 | 0.0 | 0 18 82 | K 63%, O 18%, Sb 18% |
| 165.1 | 60.6 | A | 12.4 | 0.1 | 7 2 91 | K 45%, Sb 29%, O 18% |
| 167.0 | 59.9 | A | 16.2 | 0.1 | 2 0 97 | K 61%, Sb 22%, O 16% |
| 169.1 | 59.1 | A | 4.70 | 0.0 | 11 0 89 | K 88% |
| 170.1 | 58.8 | A | 1.16 | 0.0 | 6 40 54 | K 81% |
| 172.6 | 58.0 | A | 1.46 | 0.0 | 8 3 89 | K 43%, O 22%, Sb 21% |
| 178.6 | 56.0 | A | 227 | 1.4 | 0 0 100 | K 66%, O 20% |
| 188.4 | 53.1 | A | 20.5 | 0.1 | 1 1 98 | O 45%, Sb 31%, K 22% |
| 192.5 | 51.9 | A | 1.03 | 0.0 | 51 19 29 | O 41%, Sb 40%, K 17% |
| 194.6 | 51.4 | A | 0.688 | 0.0 | 41 1 58 | O 53%, Sb 37% |
| 196.3 | 50.9 | A | 1.82 | 0.0 | 69 28 3 | Sb 42%, O 41%, K 17% |
| 198.9 | 50.3 | A | 3.18 | 0.0 | 14 26 59 | Sb 47%, O 39% |
| 200.0 | 50.0 | A | 0.641 | 0.0 | 70 0 30 | O 52%, Sb 37% |
| 201.7 | 49.6 | A | 0.0706 | 0.0 | 26 61 13 | O 50%, Sb 38% |
| 203.6 | 49.1 | A | 1.53 | 0.0 | 9 80 11 | O 58%, Sb 31% |
| 204.2 | 49.0 | A | 0.165 | 0.0 | 51 20 29 | O 53%, Sb 36% |
| 207.7 | 48.2 | A | 5.08 | 0.0 | 0 0 100 | O 78% |
| 209.4 | 47.7 | A | 4.55 | 0.0 | 4 0 96 | O 67%, Sb 19% |
| 211.2 | 47.4 | A | 0.608 | 0.0 | 31 54 15 | O 65%, Sb 23% |
| 214.6 | 46.6 | A | 7.38 | 0.0 | 3 12 85 | O 67%, Sb 18% |
| 215.3 | 46.5 | A | 4.71 | 0.0 | 4 73 23 | O 72%, Sb 16% |
| 220.9 | 45.3 | A | 0.748 | 0.0 | 45 17 37 | O 78% |
| 224.9 | 44.5 | A | 6.00 | 0.0 | 21 18 62 | O 69%, Sb 16% |
| 226.0 | 44.2 | A | 1.39 | 0.0 | 0 88 12 | O 67%, Sb 18% |
| 231.6 | 43.2 | A | 2.29 | 0.0 | 20 50 30 | O 73% |
| 233.4 | 42.8 | A | 0.589 | 0.0 | 5 89 6 | O 76% |
| 239.8 | 41.7 | A | 0.778 | 0.0 | 71 28 1 | O 81% |
| 242.7 | 41.2 | A | 3.12 | 0.0 | 88 7 5 | O 76% |
| 244.2 | 40.9 | A | 3.86 | 0.0 | 6 84 10 | O 85% |
| 247.5 | 40.4 | A | 14.4 | 0.1 | 0 100 0 | O 82% |
| 252.0 | 39.7 | A | 2.66 | 0.0 | 10 85 5 | O 87% |
| 257.2 | 38.9 | A | 18.4 | 0.1 | 76 24 0 | O 77% |
| 259.2 | 38.6 | A | 40.5 | 0.3 | 91 9 0 | O 77% |
| 263.4 | 38.0 | A | 22.7 | 0.1 | 98 2 0 | O 81% |
| 266.0 | 37.6 | A | 0.633 | 0.0 | 6 80 15 | O 84% |
| 271.0 | 36.9 | A | 16.3 | 0.1 | 43 0 57 | O 50%, Sb 44% |
| 272.9 | 36.6 | A | 5.77 | 0.0 | 3 55 42 | O 53%, Sb 41% |
| 274.4 | 36.4 | A | 25.7 | 0.2 | 70 17 13 | O 55%, Sb 39% |
| 282.7 | 35.4 | A | 12.6 | 0.1 | 0 100 0 | Sb 51%, O 46% |
| 286.2 | 34.9 | A | 5.22 | 0.0 | 1 80 20 | O 50%, Sb 47% |
| 295.6 | 33.8 | A | 78.3 | 0.5 | 99 0 0 | Sb 61%, O 38% |
| 297.9 | 33.6 | A | 82.4 | 0.5 | 87 12 1 | O 50%, Sb 49% |
| 299.1 | 33.4 | A | 470 | 3.0 | 41 58 1 | O 54%, Sb 46% |
| 299.8 | 33.4 | A | 248 | 1.6 | 28 72 0 | O 60%, Sb 39% |
| 304.7 | 32.8 | A | 0.634 | 0.0 | 2 95 3 | O 64%, Sb 35% |
| 306.1 | 32.7 | A | 34.7 | 0.2 | 95 1 3 | O 65%, Sb 33% |
| 307.4 | 32.5 | A | 11.3 | 0.1 | 74 25 1 | O 55%, Sb 44% |
| 308.7 | 32.4 | A | 4.89 | 0.0 | 10 85 5 | O 53%, Sb 46% |
| 309.1 | 32.4 | A | 52.3 | 0.3 | 100 0 0 | O 54%, Sb 43% |
| 309.8 | 32.3 | A | 95.8 | 0.6 | 0 100 0 | O 64%, Sb 35% |
| 313.3 | 31.9 | A | 155 | 1.0 | 97 1 1 | O 58%, Sb 40% |
| 314.0 | 31.8 | A | 67.9 | 0.4 | 78 22 0 | Sb 56%, O 43% |
| 316.1 | 31.6 | A | 553 | 3.5 | 1 98 1 | O 59%, Sb 39% |
| 318.4 | 31.4 | A | 129 | 0.8 | 4 96 0 | O 70%, Sb 29% |
| 320.8 | 31.2 | A | 267 | 1.7 | 1 99 0 | O 75%, Sb 22% |
| 323.9 | 30.9 | A | 716 | 4.5 | 96 3 0 | O 72%, Sb 25% |
| 367.0 | 27.2 | A | 4.14 | 0.0 | 22 21 56 | O 83%, Sb 17% |
| 372.1 | 26.9 | A | 2.89 | 0.0 | 1 99 0 | O 81%, Sb 19% |
| 376.4 | 26.6 | A | 37.5 | 0.2 | 43 41 17 | O 73%, Sb 25% |
| 383.4 | 26.1 | A | 19.5 | 0.1 | 32 63 5 | O 73%, Sb 25% |
| 463.3 | 21.6 | A | 167 | 1.1 | 99 0 0 | O 97%; stretches Sb–O |
| 465.0 | 21.5 | A | 155 | 1.0 | 94 6 0 | O 98%; stretches Sb–O |
| 469.0 | 21.3 | A | 22.8 | 0.1 | 78 20 3 | O 99%; stretches Sb–O |
| 471.3 | 21.2 | A | 20.6 | 0.1 | 31 67 2 | O 99%; stretches Sb–O |
| 480.1 | 20.8 | A | 85.2 | 0.5 | 11 89 0 | O 99%; stretches Sb–O |
| 482.7 | 20.7 | A | 100 | 0.6 | 1 98 1 | O 98%; stretches Sb–O |
| 487.4 | 20.5 | A | 41.7 | 0.3 | 0 94 6 | O 98%; stretches Sb–O |
| 489.5 | 20.4 | A | 73.5 | 0.5 | 58 41 1 | O 99%; stretches Sb–O |
| 503.1 | 19.9 | A | 674 | 4.3 | 31 69 0 | O 91%; stretches Sb–O |
| 504.2 | 19.8 | A | 1521 | 9.6 | 50 49 0 | O 90%; stretches Sb–O |
| 506.4 | 19.7 | A | 1171 | 7.4 | 46 54 0 | O 91%; stretches Sb–O |
| 508.6 | 19.7 | A | 185 | 1.2 | 40 58 1 | O 92%; stretches Sb–O |
| 520.1 | 19.2 | A | 57.9 | 0.4 | 68 30 2 | O 89%; stretches Sb–O |
| 522.9 | 19.1 | A | 54.1 | 0.3 | 93 6 0 | O 91%; stretches Sb–O |
| 524.2 | 19.1 | A | 32.4 | 0.2 | 51 35 14 | O 90%; stretches Sb–O |
| 525.3 | 19.0 | A | 99.5 | 0.6 | 38 51 11 | O 92%; stretches Sb–O |
| 529.5 | 18.9 | A | 62.6 | 0.4 | 5 53 42 | O 86%; stretches Sb–O |
| 533.2 | 18.8 | A | 24.8 | 0.2 | 3 51 46 | O 90%; stretches Sb–O |
| 535.4 | 18.7 | A | 268 | 1.7 | 21 74 5 | O 91%; stretches Sb–O |
| 536.3 | 18.6 | A | 192 | 1.2 | 97 3 0 | O 88%; stretches Sb–O |
| 538.9 | 18.6 | A | 469 | 3.0 | 75 25 0 | O 91%; stretches Sb–O |
| 539.3 | 18.5 | A | 133 | 0.8 | 16 74 10 | O 89%; stretches Sb–O |
| 542.2 | 18.4 | A | 219 | 1.4 | 55 45 0 | O 88%; stretches Sb–O |
| 543.6 | 18.4 | A | 3.27 | 0.0 | 17 79 4 | O 89%; stretches Sb–O |
| 544.9 | 18.4 | A | 140 | 0.9 | 44 31 25 | O 89%; stretches Sb–O |
| 546.0 | 18.3 | A | 519 | 3.3 | 98 1 0 | O 90%; stretches Sb–O |
| 550.1 | 18.2 | A | 379 | 2.4 | 6 93 2 | O 89%; stretches Sb–O |
| 550.8 | 18.2 | A | 414 | 2.6 | 43 56 1 | O 88%; stretches Sb–O |
| 552.6 | 18.1 | A | 255 | 1.6 | 13 32 55 | O 89%; stretches Sb–O |
| 556.0 | 18.0 | A | 222 | 1.4 | 96 4 1 | O 89%; stretches Sb–O |
| 560.4 | 17.8 | A | 138 | 0.9 | 0 8 92 | O 89%; stretches Sb–O |
| 563.4 | 17.7 | A | 413 | 2.6 | 22 62 17 | O 88%; stretches Sb–O |
| 565.4 | 17.7 | A | 276 | 1.7 | 10 28 63 | O 94%; stretches Sb–O |
| 569.6 | 17.6 | A | 433 | 2.7 | 23 3 74 | O 95%; stretches Sb–O |
| 571.8 | 17.5 | A | 143 | 0.9 | 35 64 1 | O 96%; stretches Sb–O |
| 572.2 | 17.5 | A | 58.8 | 0.4 | 4 7 89 | O 96%; stretches Sb–O |
| 577.1 | 17.3 | A | 115 | 0.7 | 0 4 96 | O 97%; stretches Sb–O |
| 578.9 | 17.3 | A | 272 | 1.7 | 51 27 22 | O 96%; stretches Sb–O |
| 582.1 | 17.2 | A | 12.2 | 0.1 | 96 1 4 | O 97%; stretches Sb–O |
| 584.0 | 17.1 | A | 207 | 1.3 | 14 9 77 | O 96%; stretches Sb–O |
| 592.3 | 16.9 | A | 1593 | 10.1 | 0 0 100 | O 83%, Sb 17%; stretches Sb–O |
| 602.2 | 16.6 | A | 15.4 | 0.1 | 0 99 1 | O 95%; stretches Sb–O |
| 607.6 | 16.5 | A | 106 | 0.7 | 39 3 58 | O 95%; stretches Sb–O |
| 638.2 | 15.7 | A | 7.72 | 0.0 | 49 28 23 | O 93%; stretches Sb–O |
| 641.4 | 15.6 | A | 18.6 | 0.1 | 50 2 49 | O 96%; stretches Sb–O |
| 644.6 | 15.5 | A | 2.39 | 0.0 | 10 86 5 | O 95%; stretches Sb–O |
| 645.4 | 15.5 | A | 1.23 | 0.0 | 5 16 79 | O 96%; stretches Sb–O |
| 646.7 | 15.5 | A | 7.86 | 0.0 | 0 39 61 | O 95%; stretches Sb–O |
| 648.3 | 15.4 | A | 8.55 | 0.1 | 2 51 47 | O 96%; stretches Sb–O |
| 649.4 | 15.4 | A | 12.2 | 0.1 | 12 4 84 | O 96%; stretches Sb–O |
| 651.2 | 15.4 | A | 4.10 | 0.0 | 24 76 0 | O 95%; stretches Sb–O |
| 652.4 | 15.3 | A | 14.4 | 0.1 | 13 17 70 | O 97%; stretches Sb–O |
| 653.4 | 15.3 | A | 6.31 | 0.0 | 24 9 67 | O 97%; stretches Sb–O |
| 656.4 | 15.2 | A | 1.17 | 0.0 | 86 6 8 | O 95%; stretches Sb–O |
| 658.1 | 15.2 | A | 3.58 | 0.0 | 17 78 5 | O 96%; stretches Sb–O |
| 659.0 | 15.2 | A | 3.05 | 0.0 | 19 74 7 | O 96%; stretches Sb–O |
| 660.1 | 15.1 | A | 14.7 | 0.1 | 51 23 26 | O 96%; stretches Sb–O |
| 661.0 | 15.1 | A | 12.8 | 0.1 | 0 13 86 | O 96%; stretches Sb–O |
| 662.3 | 15.1 | A | 26.1 | 0.2 | 0 26 74 | O 94%; stretches Sb–O |
| 664.0 | 15.1 | A | 0.648 | 0.0 | 15 75 10 | O 95%; stretches Sb–O |
| 664.9 | 15.0 | A | 2.53 | 0.0 | 58 0 42 | O 95%; stretches Sb–O |
| 665.5 | 15.0 | A | 2.10 | 0.0 | 59 15 26 | O 94%; stretches Sb–O |
| 666.8 | 15.0 | A | 10.8 | 0.1 | 8 17 75 | O 93%; stretches Sb–O |
| 668.0 | 15.0 | A | 7.33 | 0.0 | 0 39 60 | O 96%; stretches Sb–O |
| 670.8 | 14.9 | A | 9.74 | 0.1 | 2 0 98 | O 95%; stretches Sb–O |
| 671.0 | 14.9 | A | 21.2 | 0.1 | 31 2 67 | O 94%; stretches Sb–O |
| 673.8 | 14.8 | A | 5.23 | 0.0 | 23 77 0 | O 94%; stretches Sb–O |
| 677.4 | 14.8 | A | 0.743 | 0.0 | 0 59 41 | O 92%; stretches Sb–O |
| 692.5 | 14.4 | A | 5.52 | 0.0 | 8 36 56 | O 98%; stretches Sb–O and Au–O |
| 700.7 | 14.3 | A | 6.63 | 0.0 | 72 0 28 | O 98%; stretches Au–O and Sb–O |
| 708.3 | 14.1 | A | 110 | 0.7 | 0 0 100 | O 97%; stretches Au–O and Sb–O |
| 711.4 | 14.1 | A | 13.0 | 0.1 | 1 20 79 | O 97%; stretches Sb–O and Au–O |

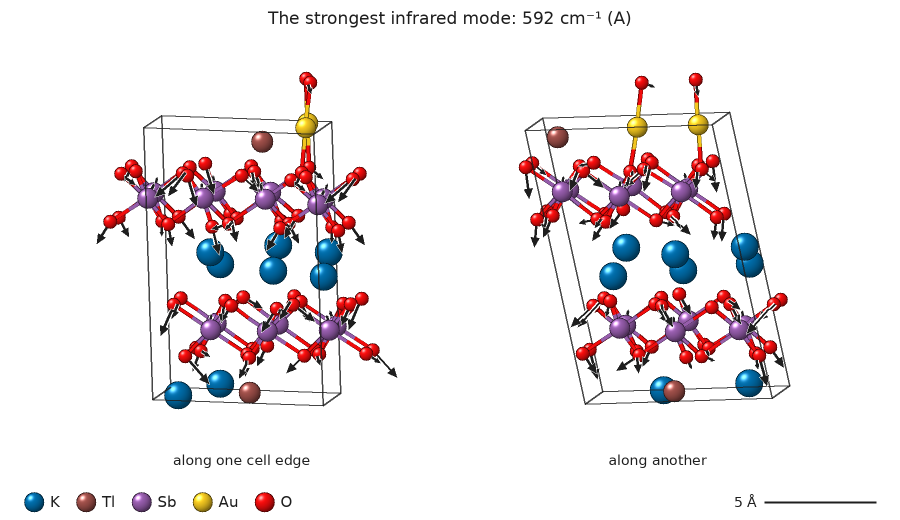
The strongest infrared mode of ordering F1-14 (P1), at 592 cm⁻¹ (A). Its kinetic energy and motion: O 83%, Sb 17%; stretches Sb–O. The arrows give the atoms' displacements, much enlarged and seen along two edges of the cell. Those under 15% of the largest are left out.

#### The spectrum

A line's oscillator tensor is S(αβ) = 4π(e²/4πε₀) p(α) p(β)/V, with e²/4πε₀ = 14.400 eV Å and V = 928.20 Å³, times 521.47² to put it in cm⁻². With ε∞, from the permittivity's run, in the last row:

| cm⁻¹ | S xx | yy | zz | yz | xz | xy |
| --- | --- | --- | --- | --- | --- | --- |
| 36.6 | 10 | 505 | 65 | 181 | 25 | 70 |
| 38.5 | 55 | 12 | 8 | -10 | -21 | 26 |
| 41.8 | 8 | 53 | 17 | 30 | 12 | 20 |
| 45.2 | 698 | 7 | 0 | 1 | 5 | 72 |
| 52.6 | 383 | 610 | 122 | 273 | -217 | -483 |
| 56.2 | 15 | 72 | 18 | 36 | 16 | 33 |
| 62.9 | 92 | 62 | 1 | -9 | 11 | -76 |
| 65.5 | 8 | 171 | 290 | -223 | 49 | -37 |
| 67.7 | 166 | 10 | 49 | 23 | 90 | 42 |
| 71.3 | 40 | 0 | 47 | -4 | 43 | -4 |
| 73.7 | 84 | 368 | 1451 | -730 | 349 | -176 |
| 78.7 | 130 | 79 | 583 | 215 | -275 | -101 |
| 81.3 | 105 | 344 | 70 | -155 | -86 | 190 |
| 83.1 | 51 | 2 | 17 | -6 | -29 | 10 |
| 86.4 | 347 | 33 | 98 | -56 | 184 | -106 |
| 89.6 | 4 | 58 | 148 | -93 | -25 | 16 |
| 92.0 | 183 | 61 | 756 | -215 | 372 | -106 |
| 94.8 | 29 | 1 | 139 | -10 | 63 | -5 |
| 98.1 | 101 | 3 | 0 | 0 | 3 | 17 |
| 103.3 | 53 | 32 | 130 | 65 | 84 | 41 |
| 107.9 | 45 | 188 | 70 | -115 | -56 | 92 |
| 110.0 | 9 | 914 | 524 | -692 | -70 | 92 |
| 110.2 | 280 | 191 | 218 | -204 | -247 | 231 |
| 111.2 | 86 | 100 | 56 | -75 | -69 | 93 |
| 112.3 | 440 | 26 | 2 | -7 | -27 | 108 |
| 113.7 | 103 | 73 | 20 | -38 | -45 | 86 |
| 114.7 | 107 | 75 | 4 | 18 | 22 | 90 |
| 115.5 | 2 | 1 | 97 | -8 | -12 | 1 |
| 123.6 | 188 | 14 | 813 | -107 | -391 | 51 |
| 124.5 | 1 | 38 | 191 | 85 | -10 | -4 |
| 126.6 | 1514 | 156 | 11 | -42 | -130 | 485 |
| 128.3 | 3 | 802 | 400 | -566 | 36 | -51 |
| 129.3 | 390 | 30 | 18 | -23 | 83 | -108 |
| 131.3 | 9 | 1639 | 118 | 440 | 32 | 119 |
| 132.8 | 65 | 4296 | 2 | -84 | 10 | -527 |
| 134.4 | 6012 | 11 | 99 | 33 | -770 | -255 |
| 138.7 | 139 | 649 | 955 | 788 | 364 | 300 |
| 142.6 | 137 | 215 | 286 | 248 | 197 | 172 |
| 150.4 | 162 | 115 | 630 | -269 | 319 | -136 |
| 153.5 | 11 | 155 | 4063 | -794 | -212 | 41 |
| 155.5 | 26 | 89 | 34 | 55 | -30 | -48 |
| 159.0 | 16 | 136 | 1507 | -453 | 156 | -47 |
| 160.4 | 87 | 16 | 1881 | -176 | 406 | -38 |
| 160.9 | 4 | 6 | 1874 | -107 | 85 | -5 |
| 162.8 | 3 | 0 | 635 | 17 | -45 | -1 |
| 164.4 | 0 | 27 | 125 | 58 | 8 | 4 |
| 165.1 | 94 | 29 | 1224 | -188 | -339 | 52 |
| 167.0 | 40 | 7 | 1714 | -108 | -263 | 17 |
| 169.1 | 56 | 1 | 454 | 22 | -160 | -8 |
| 170.1 | 8 | 50 | 68 | 58 | 23 | 20 |
| 172.6 | 12 | 5 | 142 | 28 | 41 | 8 |
| 178.6 | 1 | 18 | 24656 | 667 | 136 | 4 |
| 188.4 | 15 | 32 | 2183 | 266 | 179 | 22 |
| 192.5 | 57 | 22 | 33 | -27 | -43 | 35 |
| 194.6 | 31 | 1 | 43 | 6 | -37 | -5 |
| 196.3 | 137 | 55 | 6 | 19 | -30 | -86 |
| 198.9 | 50 | 91 | 205 | 137 | 101 | 67 |
| 200.0 | 49 | 0 | 21 | -1 | 32 | -2 |
| 201.7 | 2 | 5 | 1 | 2 | 1 | 3 |
| 203.6 | 14 | 134 | 18 | 49 | -16 | -44 |
| 204.2 | 9 | 4 | 5 | 4 | 7 | 6 |
| 207.7 | 0 | 1 | 551 | 25 | 11 | 1 |
| 209.4 | 22 | 0 | 473 | 8 | 101 | 2 |
| 211.2 | 20 | 36 | 10 | 19 | -14 | -27 |
| 214.6 | 27 | 94 | 681 | 253 | 136 | 50 |
| 215.3 | 18 | 376 | 118 | 211 | -46 | -82 |
| 220.9 | 37 | 14 | 30 | -21 | -33 | 23 |
| 224.9 | 135 | 115 | 404 | -215 | 233 | -124 |
| 226.0 | 0 | 134 | 18 | -49 | 0 | 0 |
| 231.6 | 49 | 125 | 76 | 97 | -61 | -78 |
| 233.4 | 3 | 57 | 4 | 15 | 4 | 14 |
| 239.8 | 60 | 23 | 1 | 5 | -9 | -37 |
| 242.7 | 298 | 25 | 16 | -20 | 69 | -86 |
| 244.2 | 26 | 352 | 42 | -122 | 33 | -96 |
| 247.5 | 0 | 1566 | 0 | 9 | 0 | 10 |
| 252.0 | 28 | 247 | 15 | 60 | -20 | -83 |
| 257.2 | 1514 | 485 | 6 | -54 | -96 | 857 |
| 259.2 | 4020 | 387 | 1 | 22 | -70 | -1248 |
| 263.4 | 2404 | 58 | 2 | 11 | -69 | -375 |
| 266.0 | 4 | 55 | 10 | -24 | 6 | -15 |
| 271.0 | 765 | 3 | 1009 | 53 | 879 | 46 |
| 272.9 | 17 | 345 | 265 | 303 | -68 | -77 |
| 274.4 | 1945 | 483 | 363 | 419 | 840 | 969 |
| 282.7 | 1 | 1367 | 3 | 59 | -1 | -34 |
| 286.2 | 4 | 451 | 112 | 225 | -21 | -43 |
| 295.6 | 8456 | 26 | 29 | 28 | -497 | -471 |
| 297.9 | 7805 | 1098 | 55 | 246 | -656 | -2928 |
| 299.1 | 21150 | 29419 | 503 | -3848 | -3263 | 24944 |
| 299.8 | 7555 | 19468 | 1 | 131 | -81 | -12128 |
| 304.7 | 1 | 66 | 2 | -11 | 2 | -9 |
| 306.1 | 3591 | 47 | 130 | -78 | 684 | -410 |
| 307.4 | 910 | 301 | 14 | -64 | -111 | 523 |
| 308.7 | 55 | 451 | 26 | 109 | -38 | -157 |
| 309.1 | 5674 | 18 | 0 | 3 | -53 | -317 |
| 309.8 | 1 | 10365 | 49 | -712 | 6 | -92 |
| 313.3 | 16393 | 174 | 250 | -208 | -2026 | 1687 |
| 314.0 | 5734 | 1646 | 1 | 43 | -81 | -3072 |
| 316.1 | 816 | 59000 | 358 | 4599 | 541 | 6939 |
| 318.4 | 562 | 13418 | 27 | -603 | -123 | 2745 |
| 320.8 | 399 | 28652 | 24 | -828 | 98 | -3379 |
| 323.9 | 75093 | 2706 | 105 | -532 | 2805 | -14256 |
| 367.0 | 101 | 97 | 252 | -156 | 159 | -99 |
| 372.1 | 2 | 311 | 0 | 11 | 1 | 26 |
| 376.4 | 1735 | 1671 | 676 | 1063 | -1083 | -1703 |
| 383.4 | 681 | 1342 | 103 | 372 | 265 | 956 |
| 463.3 | 18108 | 80 | 15 | -34 | -516 | 1202 |
| 465.0 | 15842 | 994 | 8 | -89 | 355 | -3968 |
| 469.0 | 1922 | 488 | 67 | 181 | 359 | 968 |
| 471.3 | 692 | 1513 | 41 | 248 | 168 | 1023 |
| 480.1 | 1053 | 8219 | 0 | -56 | 20 | -2941 |
| 482.7 | 100 | 10726 | 91 | 986 | -95 | -1037 |
| 487.4 | 3 | 4257 | 273 | 1078 | 29 | 113 |
| 489.5 | 4664 | 3270 | 58 | 436 | 521 | 3905 |
| 503.1 | 22825 | 50215 | 222 | 3336 | 2249 | 33855 |
| 504.2 | 83181 | 81654 | 575 | -6850 | 6914 | -82414 |
| 506.4 | 58224 | 69125 | 0 | 54 | 49 | 63441 |
| 508.6 | 8147 | 11720 | 280 | -1810 | 1509 | -9771 |
| 520.1 | 4250 | 1915 | 127 | -494 | -736 | 2853 |
| 522.9 | 5488 | 377 | 15 | -75 | 286 | -1439 |
| 524.2 | 1810 | 1228 | 482 | 769 | -934 | -1491 |
| 525.3 | 4125 | 5541 | 1151 | -2526 | 2179 | -4781 |
| 529.5 | 352 | 3603 | 2853 | 3206 | -1002 | -1126 |
| 533.2 | 72 | 1388 | 1237 | -1311 | 298 | -316 |
| 535.4 | 6170 | 21640 | 1348 | -5401 | -2884 | 11555 |
| 536.3 | 20247 | 627 | 19 | 110 | -624 | -3562 |
| 538.9 | 38068 | 12676 | 231 | -1711 | 2965 | -21967 |
| 539.3 | 2314 | 10729 | 1378 | -3846 | -1786 | 4982 |
| 542.2 | 13103 | 10633 | 112 | -1094 | 1214 | -11804 |
| 543.6 | 60 | 281 | 14 | -63 | 29 | -130 |
| 544.9 | 6666 | 4771 | 3833 | 4277 | 5055 | 5640 |
| 546.0 | 55571 | 664 | 184 | -350 | -3200 | 6073 |
| 550.1 | 2369 | 38182 | 702 | -5177 | -1290 | 9512 |
| 550.8 | 19224 | 25400 | 441 | 3346 | 2911 | 22097 |
| 552.6 | 3650 | 8853 | 15184 | 11594 | -7445 | -5685 |
| 556.0 | 23064 | 859 | 214 | -429 | 2223 | -4451 |
| 560.4 | 32 | 1229 | 13738 | -4109 | -660 | 197 |
| 563.4 | 9660 | 27780 | 7482 | 14417 | -8501 | -16381 |
| 565.4 | 2885 | 8319 | 18816 | -12511 | 7368 | -4899 |
| 569.6 | 10893 | 1524 | 34703 | 7273 | -19443 | -4074 |
| 571.8 | 5423 | 9862 | 223 | 1481 | 1099 | 7313 |
| 572.2 | 246 | 443 | 5703 | -1590 | -1185 | 330 |
| 577.1 | 41 | 494 | 11948 | 2429 | -702 | -143 |
| 578.9 | 15042 | 7928 | 6612 | 7240 | 9973 | 10920 |
| 582.1 | 1265 | 9 | 48 | -20 | -247 | 104 |
| 584.0 | 3234 | 1926 | 17407 | -5790 | 7503 | -2496 |
| 592.3 | 113 | 6 | 173158 | 1012 | -4430 | -26 |
| 602.2 | 2 | 1659 | 15 | -157 | 5 | -50 |
| 607.6 | 4498 | 356 | 6657 | -1539 | 5472 | -1265 |
| 638.2 | 412 | 234 | 194 | 213 | -282 | -310 |
| 641.4 | 1004 | 31 | 989 | -175 | 997 | -176 |
| 644.6 | 25 | 222 | 12 | 52 | -18 | -75 |
| 645.4 | 6 | 22 | 106 | 48 | 26 | 12 |
| 646.7 | 1 | 336 | 517 | -417 | -28 | 22 |
| 648.3 | 21 | 475 | 434 | -454 | 96 | -101 |
| 649.4 | 159 | 56 | 1108 | -250 | -420 | 95 |
| 651.2 | 108 | 337 | 0 | 2 | 1 | 191 |
| 652.4 | 198 | 266 | 1097 | -540 | 466 | -230 |
| 653.4 | 166 | 63 | 457 | -169 | 276 | -102 |
| 656.4 | 109 | 8 | 10 | -9 | 33 | -29 |
| 658.1 | 67 | 303 | 19 | 77 | 36 | 142 |
| 659.0 | 63 | 244 | 24 | -77 | 39 | -124 |
| 660.1 | 823 | 365 | 410 | 387 | -581 | -548 |
| 661.0 | 4 | 186 | 1204 | 473 | -68 | -27 |
| 662.3 | 11 | 736 | 2092 | -1241 | -155 | 92 |
| 664.0 | 10 | 53 | 7 | -19 | 9 | -23 |
| 664.9 | 160 | 0 | 115 | 5 | 136 | 6 |
| 665.5 | 135 | 35 | 58 | -45 | 89 | -69 |
| 666.8 | 93 | 201 | 884 | -422 | 287 | -137 |
| 668.0 | 3 | 314 | 480 | 389 | -36 | -29 |
| 670.8 | 17 | 0 | 1042 | 4 | 135 | 1 |
| 671.0 | 716 | 53 | 1534 | 285 | -1048 | -195 |
| 673.8 | 131 | 436 | 2 | -31 | -17 | 239 |
| 677.4 | 0 | 48 | 33 | 40 | -3 | -4 |
| 692.5 | 49 | 215 | 337 | 269 | -128 | -102 |
| 700.7 | 520 | 0 | 201 | -5 | -323 | 9 |
| 708.3 | 1 | 8 | 11993 | -316 | 132 | -3 |
| 711.4 | 10 | 281 | 1123 | 562 | 106 | 53 |
| ε∞ | 3.654 | 3.528 | 3.202 | -0.005 | 0.002 | 0.010 |

Each line is a damped oscillator, which adds S/(ω₀² − ω² − iγω) to ε∞. A harmonic calculation gives no γ, so for drawing and tabulating the curves it is set to 3 cm⁻¹ plus 2% of ω₀, which is a setting and not a result. The peaks' heights rest on that, and their areas don't. With the complex index N = √ε, the reflectivity at normal incidence is |(N − 1)/(N + 1)|² and the absorption coefficient is 4πω Im N, with ω in cm⁻¹. Where a line is strong enough for its longitudinal frequency to lie well above it compared with the damping, the real part of the permittivity along its polarisation is negative over much of the range between the two, so light of that polarisation is strongly reflected there (a reststrahlen band), with a peak reflectivity that depends on the assumed damping. The permittivity has off-diagonal entries, which mix the polarisations, so these curves from its diagonal are approximate.

| cm⁻¹ | ε xx (real, imaginary) | ε yy (real, imaginary) | ε zz (real, imaginary) | Reflectivity along x, y, z (%) | Mean absorption (cm⁻¹) |
| --- | --- | --- | --- | --- | --- |
| 8 | 8.52, 0.01 | 8.57, 0.02 | 6.73, 0.01 | 24.0 24.1 19.7 | 0.244 |
| 16 | 8.60, 0.03 | 8.68, 0.05 | 6.78, 0.02 | 24.2 24.3 19.8 | 1.14 |
| 24 | 8.76, 0.06 | 8.96, 0.11 | 6.88, 0.04 | 24.5 24.9 20.1 | 3.73 |
| 32 | 9.13, 0.17 | 9.88, 0.61 | 7.11, 0.12 | 25.3 26.8 20.7 | 19.8 |
| 40 | 9.72, 0.85 | 7.33, 1.16 | 6.91, 0.27 | 26.6 21.6 20.2 | 67.3 |
| 48 | 7.15, 1.62 | 8.78, 0.69 | 7.33, 0.22 | 21.5 24.6 21.2 | 91.8 |
| 56 | 7.08, 0.75 | 6.94, 1.19 | 7.33, 0.42 | 20.7 20.6 21.3 | 104 |
| 64 | 7.93, 0.63 | 7.95, 0.85 | 8.44, 1.10 | 22.7 22.9 24.1 | 121 |
| 72 | 8.01, 0.59 | 8.33, 0.98 | 9.11, 3.37 | 22.9 23.8 27.2 | 248 |
| 80 | 8.25, 0.80 | 7.91, 1.12 | 5.07, 2.10 | 23.5 22.9 17.1 | 266 |
| 88 | 7.84, 0.91 | 7.80, 0.45 | 6.60, 1.23 | 22.6 22.4 19.8 | 178 |
| 96 | 8.18, 0.53 | 8.25, 0.30 | 5.50, 1.02 | 23.3 23.4 16.7 | 146 |
| 104 | 8.80, 0.54 | 9.18, 0.68 | 6.72, 0.78 | 24.6 25.5 19.9 | 154 |
| 112 | 8.83, 1.75 | 7.74, 1.92 | 6.27, 1.35 | 25.2 23.1 19.1 | 424 |
| 120 | 9.57, 1.03 | 9.11, 0.85 | 7.51, 0.98 | 26.3 25.4 21.9 | 245 |
| 128 | 9.57, 3.70 | 11.05, 3.98 | 7.03, 1.52 | 28.3 30.7 21.1 | 784 |
| 136 | 3.47, 6.51 | 3.67, 3.80 | 8.19, 1.46 | 28.5 19.5 23.7 | 1451 |
| 144 | 5.00, 1.01 | 5.17, 1.01 | 8.71, 1.64 | 15.1 15.7 24.9 | 435 |
| 152 | 6.15, 0.52 | 6.28, 0.62 | 10.83, 5.42 | 18.2 18.6 31.9 | 655 |
| 160 | 6.78, 0.38 | 6.60, 0.44 | 8.08, 7.60 | 19.9 19.4 32.3 | 928 |
| 168 | 7.08, 0.32 | 7.02, 0.26 | 6.62, 5.65 | 20.6 20.4 27.4 | 797 |
| 176 | 7.41, 0.19 | 7.36, 0.19 | 12.28, 13.82 | 21.4 21.3 42.6 | 1349 |
| 184 | 7.76, 0.18 | 7.70, 0.18 | -5.74, 6.65 | 22.3 22.1 59.7 | 2126 |
| 192 | 8.08, 0.27 | 8.01, 0.23 | -2.30, 2.30 | 23.0 22.8 51.1 | 1411 |
| 200 | 8.21, 0.30 | 8.26, 0.31 | 0.14, 1.05 | 23.3 23.4 14.2 | 659 |
| 208 | 8.54, 0.24 | 8.55, 0.31 | 1.30, 1.20 | 24.0 24.1 5.6 | 505 |
| 216 | 8.89, 0.27 | 8.74, 0.53 | 1.40, 0.89 | 24.8 24.5 3.6 | 450 |
| 224 | 9.28, 0.36 | 9.13, 0.45 | 1.99, 0.55 | 25.6 25.3 3.7 | 305 |
| 232 | 9.75, 0.39 | 9.54, 0.49 | 2.31, 0.29 | 26.5 26.1 4.4 | 230 |
| 240 | 10.42, 0.60 | 10.23, 0.66 | 2.71, 0.18 | 27.8 27.5 6.0 | 253 |
| 248 | 11.23, 0.86 | 10.30, 1.40 | 3.00, 0.16 | 29.3 27.8 7.2 | 407 |
| 256 | 12.41, 2.65 | 10.81, 1.08 | 3.28, 0.15 | 31.8 28.6 8.4 | 622 |
| 264 | 10.46, 2.87 | 11.66, 0.99 | 3.59, 0.25 | 28.9 30.0 9.6 | 720 |
| 272 | 11.78, 2.28 | 13.20, 1.44 | 3.46, 0.73 | 30.7 32.5 9.6 | 825 |
| 280 | 13.29, 2.08 | 15.16, 2.26 | 3.34, 0.26 | 32.8 35.3 8.6 | 758 |
| 288 | 17.18, 3.90 | 18.30, 4.07 | 3.58, 0.19 | 38.1 39.3 9.5 | 1195 |
| 296 | 18.92, 14.58 | 23.21, 14.30 | 3.78, 0.27 | 45.8 47.5 10.3 | 3804 |
| 304 | 8.42, 11.92 | 9.71, 14.52 | 3.74, 0.25 | 39.4 42.9 10.2 | 4828 |
| 312 | 10.43, 14.36 | 15.35, 20.95 | 3.84, 0.28 | 42.8 49.6 10.6 | 5606 |
| 320 | 10.11, 18.94 | -8.66, 27.38 | 3.79, 0.21 | 47.7 64.9 10.4 | 9062 |
| 328 | -11.24, 15.40 | -10.78, 7.66 | 3.90, 0.11 | 67.1 73.1 10.7 | 10148 |
| 336 | -5.76, 4.03 | -4.93, 2.80 | 4.03, 0.08 | 66.9 69.1 11.2 | 6826 |
| 344 | -1.88, 1.82 | -1.77, 1.50 | 4.15, 0.07 | 49.8 51.9 11.7 | 4246 |
| 352 | 0.31, 1.10 | 0.17, 0.98 | 4.26, 0.08 | 11.3 13.3 12.1 | 1923 |
| 360 | 1.78, 0.80 | 1.54, 0.76 | 4.37, 0.10 | 3.9 3.1 12.5 | 930 |
| 368 | 2.87, 0.74 | 2.60, 0.77 | 4.44, 0.18 | 7.4 6.5 12.7 | 763 |
| 376 | 3.54, 0.98 | 3.19, 1.05 | 4.45, 0.26 | 10.3 9.2 12.8 | 957 |
| 384 | 3.90, 0.73 | 3.44, 0.88 | 4.44, 0.15 | 11.2 9.8 12.7 | 735 |
| 392 | 4.53, 0.49 | 4.00, 0.52 | 4.56, 0.10 | 13.2 11.3 13.1 | 442 |
| 400 | 5.17, 0.44 | 4.64, 0.43 | 4.67, 0.09 | 15.2 13.5 13.5 | 362 |
| 408 | 5.77, 0.44 | 5.23, 0.41 | 4.78, 0.09 | 17.1 15.4 13.9 | 344 |
| 416 | 6.39, 0.47 | 5.80, 0.43 | 4.90, 0.09 | 18.8 17.2 14.3 | 353 |
| 424 | 7.05, 0.54 | 6.40, 0.46 | 5.01, 0.10 | 20.6 18.8 14.6 | 382 |
| 432 | 7.81, 0.66 | 7.04, 0.53 | 5.14, 0.11 | 22.5 20.6 15.0 | 437 |
| 440 | 8.75, 0.89 | 7.77, 0.64 | 5.27, 0.12 | 24.6 22.4 15.5 | 534 |
| 448 | 10.02, 1.40 | 8.66, 0.81 | 5.42, 0.14 | 27.3 24.4 15.9 | 727 |
| 456 | 11.77, 3.05 | 9.79, 1.13 | 5.59, 0.16 | 31.1 26.8 16.5 | 1250 |
| 464 | 10.06, 7.12 | 11.20, 1.84 | 5.78, 0.19 | 33.1 29.6 17.0 | 2678 |
| 472 | 8.18, 4.14 | 12.87, 3.06 | 5.99, 0.23 | 26.7 32.6 17.6 | 2322 |
| 480 | 10.91, 3.44 | 14.34, 5.89 | 6.24, 0.28 | 30.1 36.2 18.4 | 2683 |
| 488 | 14.20, 5.20 | 15.11, 7.52 | 6.50, 0.37 | 35.6 38.2 19.1 | 3456 |
| 496 | 18.36, 10.73 | 19.85, 13.38 | 6.85, 0.43 | 42.9 45.4 20.0 | 5647 |
| 504 | 10.42, 26.01 | 9.08, 31.52 | 7.23, 0.61 | 53.6 57.4 21.1 | 13774 |
| 512 | -3.64, 14.47 | -8.31, 16.66 | 7.71, 0.72 | 54.1 62.4 22.3 | 14683 |
| 520 | 1.08, 8.50 | -2.94, 8.16 | 8.44, 1.08 | 37.1 48.1 24.0 | 9866 |
| 528 | 4.85, 8.67 | 1.28, 7.82 | 9.02, 1.79 | 33.6 35.1 25.6 | 8215 |
| 536 | 6.40, 14.81 | 2.36, 11.07 | 9.61, 2.33 | 43.7 40.4 27.1 | 10542 |
| 544 | -0.69, 18.19 | 0.23, 12.25 | 10.74, 3.40 | 52.9 45.2 29.8 | 13759 |
| 552 | -6.98, 13.82 | -4.49, 13.33 | 11.44, 5.65 | 60.0 55.0 32.8 | 16670 |
| 560 | -7.48, 8.73 | -5.53, 9.09 | 11.52, 8.37 | 63.0 56.9 36.0 | 16629 |
| 568 | -6.29, 6.55 | -6.85, 7.18 | 8.85, 11.43 | 62.0 63.0 38.7 | 17472 |
| 576 | -5.88, 5.13 | -6.45, 4.53 | 7.10, 10.83 | 63.6 68.0 37.6 | 16897 |
| 584 | -5.86, 3.44 | -5.60, 2.67 | 8.11, 13.85 | 70.2 73.5 42.1 | 16970 |
| 592 | -4.59, 1.81 | -4.26, 1.49 | -0.54, 22.07 | 75.5 77.1 55.7 | 18941 |
| 600 | -3.29, 1.28 | -3.17, 1.09 | -9.93, 10.97 | 73.4 75.6 67.0 | 18015 |
| 608 | -2.64, 1.22 | -2.49, 0.80 | -7.28, 5.00 | 68.5 75.6 69.6 | 15539 |
| 616 | -2.15, 0.78 | -1.85, 0.57 | -5.02, 2.57 | 72.5 75.3 71.3 | 13343 |
| 624 | -1.52, 0.55 | -1.30, 0.45 | -3.24, 1.55 | 71.2 71.9 69.1 | 11128 |
| 632 | -1.00, 0.48 | -0.84, 0.40 | -1.98, 1.13 | 63.7 63.9 61.8 | 9078 |
| 640 | -0.64, 0.50 | -0.47, 0.42 | -1.10, 1.03 | 51.2 48.7 46.9 | 7330 |
| 648 | -0.37, 0.44 | -0.22, 0.47 | -0.56, 1.06 | 42.2 32.6 32.0 | 6059 |
| 656 | -0.12, 0.42 | -0.05, 0.47 | -0.22, 1.04 | 28.7 23.0 22.8 | 5052 |
| 664 | 0.06, 0.39 | 0.06, 0.43 | -0.06, 1.05 | 19.1 18.0 18.5 | 4417 |
| 672 | 0.22, 0.32 | 0.20, 0.33 | 0.02, 0.84 | 11.6 12.1 16.8 | 3474 |
| 680 | 0.40, 0.23 | 0.39, 0.23 | 0.33, 0.56 | 5.3 5.7 8.3 | 2144 |
| 688 | 0.61, 0.19 | 0.58, 0.18 | 0.73, 0.49 | 1.8 2.2 2.3 | 1473 |
| 696 | 0.78, 0.18 | 0.73, 0.16 | 1.08, 0.61 | 0.6 0.8 2.0 | 1389 |
| 704 | 0.90, 0.16 | 0.88, 0.14 | 1.21, 1.05 | 0.3 0.2 4.6 | 1777 |
| 712 | 1.03, 0.13 | 1.00, 0.13 | 0.58, 1.09 | 0.1 0.1 7.9 | 2081 |
| 720 | 1.16, 0.11 | 1.11, 0.11 | 0.59, 0.53 | 0.2 0.1 3.7 | 1259 |
| 728 | 1.27, 0.09 | 1.22, 0.09 | 0.84, 0.29 | 0.4 0.3 0.8 | 735 |
| 736 | 1.38, 0.08 | 1.32, 0.08 | 1.05, 0.20 | 0.7 0.5 0.2 | 518 |
| 744 | 1.47, 0.08 | 1.42, 0.07 | 1.22, 0.15 | 1.0 0.8 0.4 | 409 |
| 752 | 1.56, 0.07 | 1.50, 0.07 | 1.35, 0.12 | 1.3 1.0 0.6 | 342 |
| 760 | 1.64, 0.07 | 1.58, 0.06 | 1.47, 0.10 | 1.5 1.3 1.0 | 296 |
| 768 | 1.72, 0.06 | 1.65, 0.06 | 1.57, 0.09 | 1.8 1.6 1.3 | 261 |
| 776 | 1.79, 0.06 | 1.72, 0.05 | 1.65, 0.08 | 2.1 1.8 1.6 | 234 |
| 784 | 1.86, 0.05 | 1.78, 0.05 | 1.73, 0.07 | 2.4 2.1 1.9 | 212 |
| 792 | 1.92, 0.05 | 1.84, 0.05 | 1.80, 0.06 | 2.6 2.3 2.1 | 194 |
| 800 | 1.98, 0.05 | 1.90, 0.04 | 1.86, 0.06 | 2.9 2.5 2.4 | 179 |
| 808 | 2.03, 0.04 | 1.95, 0.04 | 1.92, 0.05 | 3.1 2.8 2.6 | 165 |
| 816 | 2.09, 0.04 | 2.00, 0.04 | 1.98, 0.05 | 3.3 3.0 2.9 | 154 |
| 824 | 2.13, 0.04 | 2.05, 0.04 | 2.03, 0.04 | 3.5 3.2 3.1 | 144 |
| 832 | 2.18, 0.04 | 2.10, 0.04 | 2.07, 0.04 | 3.7 3.3 3.2 | 135 |

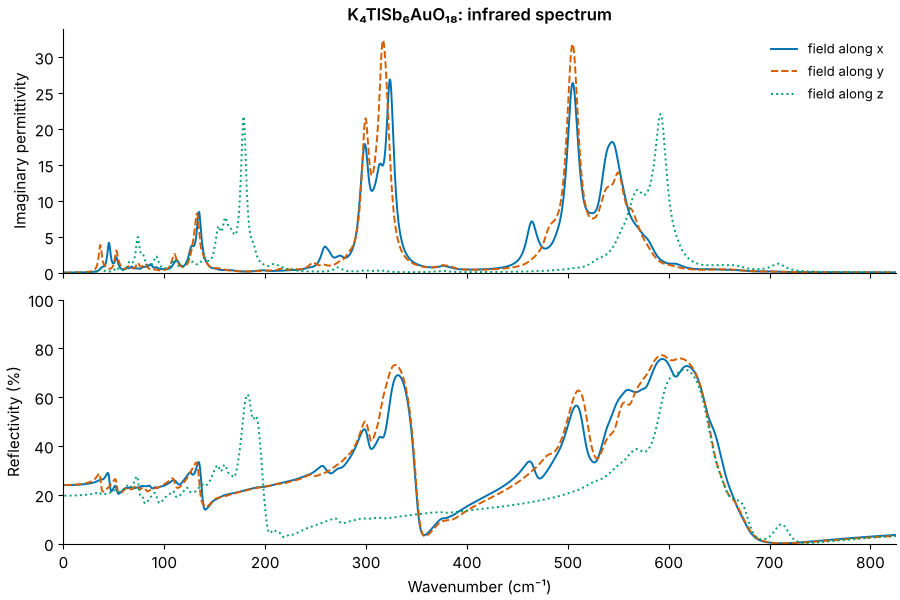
The imaginary permittivity (top) and the reflectivity at normal incidence (bottom) of ordering F1-14 (P1), for light polarised along each Cartesian axis. Each line has an assumed width of 3 cm⁻¹ plus 2% of its frequency.

Without damping, the widest bands of negative permittivity are 608–637 cm⁻¹ along x; 602–643 cm⁻¹ along y; 608–640 cm⁻¹ along z.

#### Error bars

The whole strength is 15814 ± 851 km/mol per formula unit. Worked out again, it changes by 850.5 with the Born charges raised by the program's estimate of their error.

The error bars are numerical, and rounded up. They leave out the functional's own error, which is usually the larger, and all effects of temperature.

### Ordering F1-3 (P1)

#### The lines

A vibration absorbs infrared light if it moves charge. Its dipole p is the sum over the atoms of the Born charge times the mass-weighted eigenvector over the root of the mass. The modes are from r²SCAN+rVV10 and the Born charges from r²SCAN, both in our DFT code. A line's strength, averaged over directions, is 974.88 |p|² in km/mol of cells, with p in e/√amu. For the strongest, at 591 cm⁻¹ (A), that is 974.88 × 3.27809 = 3195.7 km/mol, or 1597.9 for each of the cell's 2 formula units.

| cm⁻¹ | µm | Symmetry | Strength (km/mol per formula unit) | Share of all (%) | Share along x, y, z (%) | Kinetic energy and motion |
| --- | --- | --- | --- | --- | --- | --- |
| 35.4 | 282.5 | A | 0.0546 | 0.0 | 17 51 33 | Tl 57%, Sb 29% |
| 40.8 | 245.0 | A | 0.682 | 0.0 | 19 75 6 | Sb 63%, O 24% |
| 45.4 | 220.2 | A | 17.0 | 0.1 | 1 97 2 | Tl 65% |
| 48.8 | 204.7 | A | 1.09 | 0.0 | 18 71 11 | Tl 40%, Sb 34% |
| 51.1 | 195.7 | A | 11.4 | 0.1 | 95 1 4 | Tl 76% |
| 56.9 | 175.7 | A | 0.364 | 0.0 | 6 61 34 | Tl 78% |
| 60.3 | 165.8 | A | 0.171 | 0.0 | 86 0 13 | Au 56%, Tl 19% |
| 65.8 | 152.0 | A | 0.617 | 0.0 | 43 50 7 | Au 68% |
| 66.5 | 150.3 | A | 10.5 | 0.1 | 1 2 97 | Tl 43%, Au 33% |
| 68.2 | 146.6 | A | 10.2 | 0.1 | 1 6 93 | Tl 73% |
| 71.4 | 140.0 | A | 1.23 | 0.0 | 16 30 54 | Au 73% |
| 72.6 | 137.7 | A | 2.01 | 0.0 | 37 0 63 | Au 43%, Tl 34% |
| 81.4 | 122.8 | A | 5.69 | 0.0 | 33 67 0 | K 45%, Sb 23%, Au 20% |
| 84.3 | 118.6 | A | 3.91 | 0.0 | 1 99 0 | K 42%, Au 21%, Sb 21% |
| 85.0 | 117.6 | A | 8.83 | 0.1 | 20 22 58 | K 46%, Sb 19% |
| 87.1 | 114.8 | A | 3.80 | 0.0 | 26 62 12 | Au 30%, K 28%, Sb 28% |
| 91.2 | 109.7 | A | 4.30 | 0.0 | 76 21 3 | K 46%, Sb 31% |
| 94.0 | 106.4 | A | 5.02 | 0.0 | 31 36 33 | K 42%, Sb 35% |
| 95.2 | 105.1 | A | 0.955 | 0.0 | 100 0 0 | K 36%, Sb 35%, O 16% |
| 99.0 | 101.1 | A | 11.8 | 0.1 | 1 0 99 | Sb 47%, K 20%, O 20% |
| 101.6 | 98.4 | A | 1.56 | 0.0 | 0 95 5 | Sb 54%, O 21%, K 20% |
| 108.8 | 91.9 | A | 1.11 | 0.0 | 0 24 76 | Sb 43%, K 35%, O 17% |
| 111.0 | 90.1 | A | 0.203 | 0.0 | 86 13 1 | Sb 73% |
| 111.6 | 89.6 | A | 2.72 | 0.0 | 61 39 1 | Sb 79% |
| 111.9 | 89.4 | A | 1.33 | 0.0 | 61 0 38 | Sb 63%, O 17% |
| 113.6 | 88.0 | A | 0.190 | 0.0 | 63 4 33 | Sb 83% |
| 114.2 | 87.5 | A | 4.99 | 0.0 | 27 9 64 | Sb 76% |
| 117.2 | 85.3 | A | 11.9 | 0.1 | 27 20 53 | Sb 44%, K 35%, O 16% |
| 120.8 | 82.8 | A | 0.483 | 0.0 | 37 26 37 | Sb 44%, K 33%, O 19% |
| 125.0 | 80.0 | A | 1.60 | 0.0 | 97 3 0 | K 79% |
| 127.5 | 78.4 | A | 6.11 | 0.0 | 56 42 2 | K 76% |
| 128.8 | 77.6 | A | 11.7 | 0.1 | 90 4 6 | K 70%, Sb 18% |
| 128.9 | 77.6 | A | 10.8 | 0.1 | 4 69 27 | K 78% |
| 132.1 | 75.7 | A | 47.2 | 0.3 | 8 92 0 | K 78% |
| 133.2 | 75.1 | A | 37.0 | 0.2 | 75 19 5 | K 76% |
| 134.1 | 74.5 | A | 10.5 | 0.1 | 2 16 82 | K 68%, Sb 20% |
| 139.2 | 71.8 | A | 29.3 | 0.2 | 92 0 8 | K 65%, Sb 24% |
| 142.0 | 70.4 | A | 1.84 | 0.0 | 59 21 21 | K 72% |
| 150.7 | 66.4 | A | 4.08 | 0.0 | 72 16 13 | K 37%, Au 27%, Sb 23% |
| 155.0 | 64.5 | A | 11.3 | 0.1 | 10 0 90 | K 47%, Sb 28% |
| 158.1 | 63.2 | A | 5.02 | 0.0 | 0 2 98 | Sb 73%, K 16% |
| 160.6 | 62.3 | A | 0.707 | 0.0 | 23 52 26 | K 53%, Sb 27%, O 19% |
| 161.6 | 61.9 | A | 0.800 | 0.0 | 41 11 48 | Sb 44%, K 39% |
| 162.7 | 61.5 | A | 7.34 | 0.0 | 1 0 98 | K 45%, Sb 44% |
| 163.3 | 61.2 | A | 1.41 | 0.0 | 7 0 92 | K 55%, Sb 21%, O 21% |
| 164.3 | 60.9 | A | 3.00 | 0.0 | 36 0 64 | K 52%, Sb 25%, O 17% |
| 167.2 | 59.8 | A | 0.870 | 0.0 | 13 3 84 | K 61%, Sb 18%, O 18% |
| 168.9 | 59.2 | A | 1.48 | 0.0 | 2 42 56 | K 83% |
| 169.6 | 59.0 | A | 0.915 | 0.0 | 50 5 45 | K 87% |
| 171.2 | 58.4 | A | 33.4 | 0.2 | 1 0 99 | K 53%, O 19%, Sb 18% |
| 177.4 | 56.4 | A | 279 | 1.8 | 0 0 100 | K 61%, O 25% |
| 183.1 | 54.6 | A | 15.9 | 0.1 | 1 15 84 | K 56%, O 24%, Sb 19% |
| 191.0 | 52.4 | A | 5.61 | 0.0 | 4 13 83 | Sb 37%, O 33%, K 26% |
| 194.0 | 51.6 | A | 2.17 | 0.0 | 4 18 78 | O 44%, Sb 41% |
| 196.6 | 50.9 | A | 6.43 | 0.0 | 10 19 71 | O 44%, Sb 31%, K 25% |
| 197.3 | 50.7 | A | 1.30 | 0.0 | 0 4 96 | O 53%, Sb 34% |
| 198.6 | 50.3 | A | 1.33 | 0.0 | 18 5 77 | O 45%, Sb 43% |
| 200.0 | 50.0 | A | 1.45 | 0.0 | 50 30 20 | O 48%, Sb 41% |
| 201.5 | 49.6 | A | 0.557 | 0.0 | 23 77 0 | O 49%, Sb 42% |
| 203.7 | 49.1 | A | 0.0493 | 0.0 | 69 10 21 | O 61%, Sb 24% |
| 205.9 | 48.6 | A | 0.600 | 0.0 | 46 0 54 | O 60%, Sb 30% |
| 209.9 | 47.6 | A | 0.0796 | 0.0 | 92 6 2 | O 77% |
| 210.7 | 47.5 | A | 6.73 | 0.0 | 1 1 98 | O 66%, Sb 17%, K 16% |
| 211.3 | 47.3 | A | 0.545 | 0.0 | 13 52 36 | O 62%, Sb 25% |
| 215.6 | 46.4 | A | 7.58 | 0.0 | 0 10 89 | O 57%, Sb 23%, K 20% |
| 217.2 | 46.0 | A | 8.34 | 0.1 | 0 2 98 | O 64%, Sb 18%, K 16% |
| 222.1 | 45.0 | A | 2.27 | 0.0 | 20 72 8 | O 78% |
| 225.3 | 44.4 | A | 0.400 | 0.0 | 94 4 2 | O 68%, Sb 17% |
| 227.0 | 44.1 | A | 6.62 | 0.0 | 15 30 56 | O 68%, K 17%, Sb 15% |
| 234.0 | 42.7 | A | 1.08 | 0.0 | 11 0 89 | O 79% |
| 236.4 | 42.3 | A | 3.48 | 0.0 | 85 15 0 | O 80% |
| 242.2 | 41.3 | A | 4.32 | 0.0 | 30 67 3 | O 78% |
| 243.8 | 41.0 | A | 2.60 | 0.0 | 43 56 1 | O 74% |
| 247.4 | 40.4 | A | 9.33 | 0.1 | 4 95 1 | O 86% |
| 249.6 | 40.1 | A | 8.87 | 0.1 | 21 74 4 | O 82% |
| 252.2 | 39.6 | A | 4.46 | 0.0 | 0 78 22 | O 87% |
| 258.9 | 38.6 | A | 19.6 | 0.1 | 20 79 1 | O 78% |
| 260.7 | 38.4 | A | 46.1 | 0.3 | 97 3 0 | O 78% |
| 263.7 | 37.9 | A | 19.9 | 0.1 | 98 0 2 | O 82% |
| 266.6 | 37.5 | A | 0.501 | 0.0 | 23 64 13 | O 84% |
| 271.7 | 36.8 | A | 15.1 | 0.1 | 41 1 58 | O 49%, Sb 46% |
| 274.3 | 36.5 | A | 13.6 | 0.1 | 7 50 43 | O 60%, Sb 33% |
| 275.2 | 36.3 | A | 17.3 | 0.1 | 89 0 11 | O 50%, Sb 46% |
| 281.6 | 35.5 | A | 4.88 | 0.0 | 20 79 0 | Sb 53%, O 44% |
| 287.6 | 34.8 | A | 24.3 | 0.2 | 36 62 2 | O 52%, Sb 45% |
| 297.1 | 33.7 | A | 96.1 | 0.6 | 71 29 0 | Sb 63%, O 37% |
| 298.6 | 33.5 | A | 50.8 | 0.3 | 83 16 2 | O 50%, Sb 49% |
| 300.3 | 33.3 | A | 417 | 2.6 | 48 51 1 | O 51%, Sb 48% |
| 300.5 | 33.3 | A | 254 | 1.6 | 21 79 0 | O 60%, Sb 40% |
| 304.5 | 32.8 | A | 0.589 | 0.0 | 17 82 0 | O 63%, Sb 36% |
| 306.3 | 32.6 | A | 6.62 | 0.0 | 3 83 14 | O 65%, Sb 33% |
| 307.4 | 32.5 | A | 2.47 | 0.0 | 48 34 18 | O 50%, Sb 49% |
| 308.9 | 32.4 | A | 115 | 0.7 | 92 8 0 | O 66%, Sb 32% |
| 309.6 | 32.3 | A | 27.8 | 0.2 | 92 8 0 | O 51%, Sb 47% |
| 311.0 | 32.2 | A | 40.2 | 0.3 | 1 98 0 | O 62%, Sb 37% |
| 313.6 | 31.9 | A | 283 | 1.8 | 83 17 0 | Sb 55%, O 44% |
| 314.9 | 31.8 | A | 24.0 | 0.2 | 97 3 0 | O 59%, Sb 40% |
| 317.2 | 31.5 | A | 243 | 1.5 | 21 77 2 | O 64%, Sb 34% |
| 318.8 | 31.4 | A | 477 | 3.0 | 6 94 0 | O 71%, Sb 29% |
| 323.3 | 30.9 | A | 252 | 1.6 | 0 100 0 | O 76%, Sb 22% |
| 324.8 | 30.8 | A | 642 | 4.1 | 92 8 0 | O 72%, Sb 24% |
| 368.7 | 27.1 | A | 4.43 | 0.0 | 35 0 65 | O 83%, Sb 17% |
| 372.3 | 26.9 | A | 6.03 | 0.0 | 0 78 22 | O 79%, Sb 20% |
| 377.2 | 26.5 | A | 34.1 | 0.2 | 57 43 0 | O 75%, Sb 23% |
| 384.0 | 26.0 | A | 26.3 | 0.2 | 10 90 0 | O 73%, Sb 25% |
| 463.4 | 21.6 | A | 151 | 1.0 | 99 1 0 | O 97%; stretches Sb–O |
| 466.5 | 21.4 | A | 135 | 0.9 | 99 1 0 | O 98%; stretches Sb–O |
| 470.2 | 21.3 | A | 35.4 | 0.2 | 95 4 0 | O 99%; stretches Sb–O |
| 472.7 | 21.2 | A | 29.1 | 0.2 | 65 32 3 | O 99%; stretches Sb–O |
| 479.6 | 20.9 | A | 124 | 0.8 | 20 80 0 | O 99%; stretches Sb–O |
| 483.8 | 20.7 | A | 66.4 | 0.4 | 3 94 3 | O 99%; stretches Sb–O |
| 487.9 | 20.5 | A | 101 | 0.6 | 1 98 1 | O 98%; stretches Sb–O |
| 489.4 | 20.4 | A | 9.52 | 0.1 | 53 43 4 | O 99%; stretches Sb–O |
| 504.3 | 19.8 | A | 1006 | 6.4 | 21 79 0 | O 90%; stretches Sb–O |
| 506.1 | 19.8 | A | 1181 | 7.5 | 48 52 0 | O 90%; stretches Sb–O |
| 508.9 | 19.7 | A | 1083 | 6.8 | 79 21 0 | O 91%; stretches Sb–O |
| 511.3 | 19.6 | A | 669 | 4.2 | 26 74 0 | O 92%; stretches Sb–O |
| 519.6 | 19.2 | A | 20.8 | 0.1 | 58 31 11 | O 89%; stretches Sb–O |
| 523.6 | 19.1 | A | 22.8 | 0.1 | 68 30 2 | O 90%; stretches Sb–O |
| 526.0 | 19.0 | A | 23.6 | 0.1 | 65 31 4 | O 91%; stretches Sb–O |
| 527.0 | 19.0 | A | 13.1 | 0.1 | 32 56 12 | O 90%; stretches Sb–O |
| 530.3 | 18.9 | A | 11.0 | 0.1 | 48 13 39 | O 87%; stretches Sb–O |
| 532.3 | 18.8 | A | 174 | 1.1 | 32 65 3 | O 90%; stretches Sb–O |
| 533.6 | 18.7 | A | 207 | 1.3 | 93 3 4 | O 88%; stretches Sb–O |
| 534.5 | 18.7 | A | 165 | 1.0 | 84 16 1 | O 91%; stretches Sb–O |
| 536.5 | 18.6 | A | 97.0 | 0.6 | 46 7 48 | O 90%; stretches Sb–O |
| 539.1 | 18.5 | A | 348 | 2.2 | 3 92 5 | O 91%; stretches Sb–O |
| 542.8 | 18.4 | A | 415 | 2.6 | 87 8 5 | O 89%; stretches Sb–O |
| 543.4 | 18.4 | A | 153 | 1.0 | 0 84 15 | O 90%; stretches Sb–O |
| 544.1 | 18.4 | A | 219 | 1.4 | 16 79 5 | O 88%; stretches Sb–O |
| 547.2 | 18.3 | A | 290 | 1.8 | 90 6 4 | O 90%; stretches Sb–O |
| 549.8 | 18.2 | A | 94.2 | 0.6 | 0 57 43 | O 89%; stretches Sb–O |
| 550.2 | 18.2 | A | 520 | 3.3 | 67 26 7 | O 88%; stretches Sb–O |
| 551.8 | 18.1 | A | 241 | 1.5 | 1 81 19 | O 90%; stretches Sb–O |
| 556.6 | 18.0 | A | 39.0 | 0.2 | 40 2 58 | O 89%; stretches Sb–O |
| 557.7 | 17.9 | A | 203 | 1.3 | 59 7 34 | O 89%; stretches Sb–O |
| 560.9 | 17.8 | A | 408 | 2.6 | 49 45 6 | O 88%; stretches Sb–O |
| 567.6 | 17.6 | A | 470 | 3.0 | 1 29 70 | O 94%; stretches Sb–O |
| 568.3 | 17.6 | A | 341 | 2.2 | 43 23 34 | O 95%; stretches Sb–O |
| 572.4 | 17.5 | A | 38.7 | 0.2 | 12 73 15 | O 97%; stretches Sb–O |
| 574.5 | 17.4 | A | 70.0 | 0.4 | 16 82 2 | O 96%; stretches Sb–O |
| 578.3 | 17.3 | A | 173 | 1.1 | 23 9 68 | O 96%; stretches Sb–O |
| 578.9 | 17.3 | A | 92.9 | 0.6 | 85 14 0 | O 97%; stretches Sb–O |
| 583.0 | 17.2 | A | 19.3 | 0.1 | 39 13 48 | O 98%; stretches Sb–O |
| 586.0 | 17.1 | A | 418 | 2.6 | 4 2 94 | O 93%; stretches Sb–O |
| 591.2 | 16.9 | A | 1598 | 10.1 | 0 1 99 | O 84%, Sb 16%; stretches Sb–O |
| 603.6 | 16.6 | A | 53.1 | 0.3 | 14 17 69 | O 95%; stretches Sb–O |
| 606.2 | 16.5 | A | 74.6 | 0.5 | 54 7 39 | O 95%; stretches Sb–O |
| 638.3 | 15.7 | A | 4.19 | 0.0 | 71 0 29 | O 94%; stretches Sb–O |
| 643.4 | 15.5 | A | 6.85 | 0.0 | 65 14 21 | O 96%; stretches Sb–O |
| 644.7 | 15.5 | A | 2.01 | 0.0 | 37 11 52 | O 95%; stretches Sb–O |
| 645.5 | 15.5 | A | 11.0 | 0.1 | 63 3 35 | O 95%; stretches Sb–O |
| 646.2 | 15.5 | A | 0.726 | 0.0 | 2 55 44 | O 95%; stretches Sb–O |
| 647.4 | 15.4 | A | 1.47 | 0.0 | 71 15 14 | O 95%; stretches Sb–O |
| 647.9 | 15.4 | A | 7.76 | 0.0 | 24 6 70 | O 97%; stretches Sb–O |
| 650.5 | 15.4 | A | 35.5 | 0.2 | 5 39 56 | O 97%; stretches Sb–O |
| 651.1 | 15.4 | A | 3.53 | 0.0 | 30 60 9 | O 96%; stretches Sb–O |
| 653.1 | 15.3 | A | 8.46 | 0.1 | 11 26 64 | O 96%; stretches Sb–O |
| 655.8 | 15.2 | A | 11.3 | 0.1 | 5 53 42 | O 96%; stretches Sb–O |
| 657.4 | 15.2 | A | 1.82 | 0.0 | 41 59 0 | O 95%; stretches Sb–O |
| 658.5 | 15.2 | A | 12.1 | 0.1 | 19 76 5 | O 94%; stretches Sb–O |
| 660.0 | 15.2 | A | 7.38 | 0.0 | 24 26 51 | O 96%; stretches Sb–O |
| 660.7 | 15.1 | A | 15.4 | 0.1 | 11 5 84 | O 95%; stretches Sb–O |
| 661.7 | 15.1 | A | 7.23 | 0.0 | 0 20 80 | O 94%; stretches Sb–O |
| 663.6 | 15.1 | A | 6.33 | 0.0 | 42 1 57 | O 95%; stretches Sb–O |
| 665.0 | 15.0 | A | 1.91 | 0.0 | 1 9 90 | O 95%; stretches Sb–O |
| 665.3 | 15.0 | A | 6.13 | 0.0 | 0 1 98 | O 96%; stretches Sb–O |
| 667.2 | 15.0 | A | 7.38 | 0.0 | 1 59 40 | O 94%; stretches Sb–O |
| 668.5 | 15.0 | A | 7.96 | 0.1 | 42 1 57 | O 94%; stretches Sb–O |
| 670.4 | 14.9 | A | 18.6 | 0.1 | 2 2 96 | O 95%; stretches Sb–O |
| 670.6 | 14.9 | A | 2.64 | 0.0 | 21 10 69 | O 95%; stretches Sb–O |
| 675.0 | 14.8 | A | 2.14 | 0.0 | 50 35 15 | O 94%; stretches Sb–O |
| 679.5 | 14.7 | A | 4.51 | 0.0 | 24 16 60 | O 92%; stretches Sb–O |
| 690.9 | 14.5 | A | 5.03 | 0.0 | 13 1 86 | O 97%; stretches Sb–O and Au–O |
| 702.1 | 14.2 | A | 7.28 | 0.0 | 78 13 9 | O 98%; stretches Au–O and Sb–O |
| 708.5 | 14.1 | A | 113 | 0.7 | 0 1 99 | O 97%; stretches Au–O and Sb–O |
| 711.6 | 14.1 | A | 6.53 | 0.0 | 3 1 96 | O 96%; stretches Sb–O and Au–O |

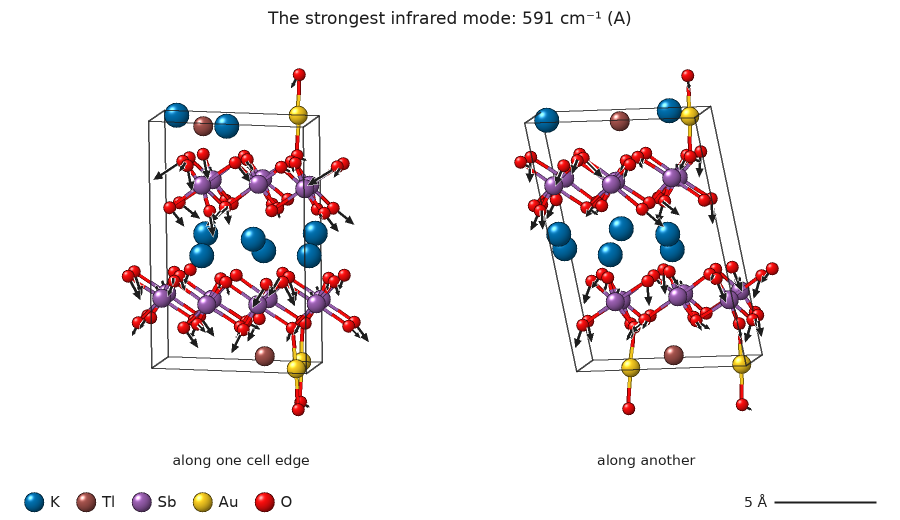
The strongest infrared mode of ordering F1-3 (P1), at 591 cm⁻¹ (A). Its kinetic energy and motion: O 84%, Sb 16%; stretches Sb–O. The arrows give the atoms' displacements, much enlarged and seen along two edges of the cell. Those under 15% of the largest are left out.

#### The spectrum

A line's oscillator tensor is S(αβ) = 4π(e²/4πε₀) p(α) p(β)/V, with e²/4πε₀ = 14.400 eV Å and V = 927.31 Å³, times 521.47² to put it in cm⁻². With ε∞, from the permittivity's run, in the last row:

| cm⁻¹ | S xx | yy | zz | yz | xz | xy |
| --- | --- | --- | --- | --- | --- | --- |
| 35.4 | 1 | 3 | 2 | 2 | 1 | 2 |
| 40.8 | 14 | 56 | 4 | -15 | 8 | -28 |
| 45.4 | 22 | 1783 | 41 | -271 | -30 | 197 |
| 48.8 | 22 | 85 | 13 | 33 | -17 | -43 |
| 51.1 | 1177 | 17 | 51 | 29 | 244 | 140 |
| 56.9 | 2 | 24 | 13 | -18 | 5 | -7 |
| 60.3 | 16 | 0 | 2 | 0 | -6 | -1 |
| 65.8 | 29 | 33 | 5 | -12 | -12 | 31 |
| 66.5 | 16 | 21 | 1104 | 151 | -134 | -18 |
| 68.2 | 6 | 67 | 1036 | 263 | -81 | -21 |
| 71.4 | 22 | 40 | 72 | -54 | -40 | 30 |
| 72.6 | 82 | 0 | 137 | -4 | 106 | -3 |
| 81.4 | 203 | 417 | 0 | 4 | 3 | 291 |
| 84.3 | 3 | 421 | 2 | -28 | 2 | -35 |
| 85.0 | 188 | 216 | 558 | 347 | 324 | 202 |
| 87.1 | 108 | 256 | 49 | 112 | -73 | -166 |
| 91.2 | 357 | 97 | 13 | -35 | 68 | -187 |
| 94.0 | 170 | 195 | 182 | -188 | 176 | -182 |
| 95.2 | 104 | 0 | 0 | 0 | 5 | 2 |
| 99.0 | 6 | 0 | 1278 | -13 | -91 | 1 |
| 101.6 | 0 | 161 | 9 | -37 | 2 | -6 |
| 108.8 | 0 | 28 | 92 | -51 | -5 | 3 |
| 111.0 | 19 | 3 | 0 | -1 | -2 | 7 |
| 111.6 | 179 | 115 | 1 | 13 | -16 | -144 |
| 111.9 | 89 | 1 | 56 | 6 | -70 | -8 |
| 113.6 | 13 | 1 | 7 | -2 | -9 | 3 |
| 114.2 | 146 | 48 | 350 | 129 | 226 | 83 |
| 117.2 | 351 | 262 | 686 | -424 | 491 | -303 |
| 120.8 | 20 | 14 | 19 | 16 | 19 | 16 |
| 125.0 | 169 | 5 | 0 | -1 | -5 | 29 |
| 127.5 | 374 | 280 | 12 | 57 | -66 | -324 |
| 128.8 | 1148 | 52 | 70 | -60 | -284 | 244 |
| 128.9 | 46 | 815 | 314 | -506 | -120 | 194 |
| 132.1 | 389 | 4752 | 1 | -73 | 21 | -1359 |
| 133.2 | 3040 | 780 | 206 | 401 | 792 | 1540 |
| 134.1 | 27 | 178 | 934 | 408 | -159 | -69 |
| 139.2 | 2932 | 0 | 262 | 10 | -876 | -32 |
| 142.0 | 117 | 41 | 42 | 41 | -70 | -70 |
| 150.7 | 319 | 70 | 56 | 63 | 134 | 149 |
| 155.0 | 121 | 0 | 1114 | -1 | -367 | 0 |
| 158.1 | 1 | 9 | 537 | 68 | -19 | -2 |
| 160.6 | 17 | 40 | 20 | -28 | 19 | -26 |
| 161.6 | 36 | 10 | 42 | -20 | -39 | 19 |
| 162.7 | 11 | 3 | 786 | 48 | 91 | 6 |
| 163.3 | 11 | 0 | 142 | 6 | 40 | 2 |
| 164.3 | 118 | 1 | 208 | 12 | -157 | -9 |
| 167.2 | 13 | 3 | 79 | -14 | -32 | 6 |
| 168.9 | 3 | 67 | 91 | -78 | 16 | -14 |
| 169.6 | 50 | 5 | 45 | -15 | -47 | 15 |
| 171.2 | 18 | 6 | 3615 | 151 | 258 | 11 |
| 177.4 | 8 | 0 | 30346 | 84 | 501 | 1 |
| 183.1 | 20 | 260 | 1451 | -614 | 170 | -72 |
| 191.0 | 25 | 77 | 508 | 198 | -112 | -44 |
| 194.0 | 10 | 43 | 184 | 89 | 43 | 21 |
| 196.6 | 68 | 135 | 496 | -259 | -184 | 96 |
| 197.3 | 0 | 6 | 135 | 28 | -5 | -1 |
| 198.6 | 27 | 7 | 111 | -27 | 54 | -13 |
| 200.0 | 78 | 48 | 31 | 39 | 50 | 61 |
| 201.5 | 14 | 47 | 0 | -3 | -2 | 25 |
| 203.7 | 4 | 1 | 1 | -1 | -2 | 1 |
| 205.9 | 30 | 0 | 35 | 0 | 33 | 0 |
| 209.9 | 8 | 0 | 0 | 0 | -1 | -2 |
| 210.7 | 6 | 6 | 720 | 66 | 68 | 6 |
| 211.3 | 8 | 31 | 21 | 25 | -13 | -15 |
| 215.6 | 3 | 87 | 736 | -252 | 44 | -15 |
| 217.2 | 0 | 21 | 888 | 135 | -3 | -1 |
| 222.1 | 50 | 178 | 19 | 58 | -31 | -95 |
| 225.3 | 41 | 2 | 1 | -1 | -6 | 8 |
| 227.0 | 107 | 213 | 401 | 292 | 207 | 151 |
| 234.0 | 13 | 0 | 104 | -2 | -37 | 1 |
| 236.4 | 322 | 55 | 1 | -6 | 15 | -134 |
| 242.2 | 140 | 314 | 16 | 70 | 47 | 210 |
| 243.8 | 121 | 159 | 3 | 23 | 20 | 139 |
| 247.4 | 38 | 964 | 13 | 112 | 22 | 192 |
| 249.6 | 207 | 717 | 41 | 172 | 92 | 385 |
| 252.2 | 2 | 377 | 107 | -200 | 16 | -30 |
| 258.9 | 425 | 1693 | 13 | 150 | -75 | -848 |
| 260.7 | 4860 | 143 | 18 | -50 | -293 | 833 |
| 263.7 | 2133 | 3 | 33 | -10 | -265 | 84 |
| 266.6 | 12 | 35 | 7 | -16 | -10 | 21 |
| 271.7 | 676 | 21 | 945 | -141 | 799 | -119 |
| 274.3 | 104 | 746 | 631 | -686 | 257 | -279 |
| 275.2 | 1671 | 1 | 206 | -17 | 587 | -47 |
| 281.6 | 108 | 422 | 1 | 20 | -10 | -213 |
| 287.6 | 952 | 1653 | 46 | -274 | 208 | -1254 |
| 297.1 | 7400 | 3058 | 9 | 168 | 261 | 4757 |
| 298.6 | 4572 | 864 | 94 | 284 | -654 | -1988 |
| 300.3 | 21550 | 23337 | 455 | 3259 | -3131 | -22425 |
| 300.5 | 5916 | 21733 | 4 | 312 | 163 | 11339 |
| 304.5 | 11 | 53 | 0 | -4 | -2 | 24 |
| 306.3 | 24 | 599 | 98 | 242 | 48 | 119 |
| 307.4 | 129 | 93 | 47 | 66 | 78 | 109 |
| 308.9 | 11470 | 1026 | 3 | -56 | -188 | 3431 |
| 309.6 | 2792 | 238 | 0 | 9 | -31 | -816 |
| 311.0 | 58 | 4306 | 17 | 270 | 31 | 500 |
| 313.6 | 25521 | 5181 | 143 | -862 | -1913 | 11499 |
| 314.9 | 2527 | 78 | 2 | -14 | -79 | 445 |
| 317.2 | 5641 | 20305 | 547 | -3332 | 1756 | -10702 |
| 318.8 | 3179 | 48765 | 2 | -273 | 70 | -12451 |
| 323.3 | 66 | 27313 | 27 | -851 | 42 | -1338 |
| 324.8 | 64195 | 5709 | 16 | 303 | 1016 | 19145 |
| 368.7 | 167 | 0 | 315 | -1 | 230 | 0 |
| 372.3 | 1 | 512 | 144 | -271 | 9 | -17 |
| 377.2 | 2126 | 1591 | 0 | -24 | -28 | 1839 |
| 384.0 | 292 | 2567 | 3 | -85 | 29 | -866 |
| 463.4 | 16371 | 87 | 33 | 54 | 740 | 1196 |
| 466.5 | 14574 | 74 | 5 | -20 | 275 | -1039 |
| 470.2 | 3679 | 169 | 8 | -38 | 176 | -788 |
| 472.7 | 2044 | 1019 | 102 | -322 | 456 | -1443 |
| 479.6 | 2748 | 10797 | 0 | 54 | 27 | 5447 |
| 483.8 | 213 | 6778 | 242 | -1281 | -227 | 1202 |
| 487.9 | 154 | 10774 | 57 | -785 | 94 | -1287 |
| 489.4 | 548 | 442 | 46 | -143 | 159 | -492 |
| 504.3 | 22722 | 86717 | 48 | -2048 | 1048 | -44389 |
| 506.1 | 61240 | 67292 | 0 | 151 | 144 | 64195 |
| 508.9 | 92869 | 24643 | 383 | -3072 | 5965 | -47839 |
| 511.3 | 18672 | 54069 | 77 | 2046 | 1202 | 31774 |
| 519.6 | 1316 | 708 | 243 | 414 | -565 | -965 |
| 523.6 | 1697 | 740 | 44 | 181 | 273 | 1121 |
| 526.0 | 1685 | 795 | 94 | 274 | 399 | 1157 |
| 527.0 | 456 | 792 | 176 | -373 | -283 | 601 |
| 530.3 | 568 | 159 | 467 | -273 | -515 | 301 |
| 532.3 | 5984 | 12270 | 643 | -2809 | -1962 | 8569 |
| 533.6 | 20914 | 670 | 1003 | 820 | -4581 | -3742 |
| 534.5 | 15082 | 2826 | 93 | -514 | -1187 | 6529 |
| 536.5 | 4839 | 688 | 5028 | -1859 | 4933 | -1824 |
| 539.1 | 1245 | 34778 | 1816 | 7948 | -1504 | -6579 |
| 542.8 | 39113 | 3654 | 2367 | 2941 | 9622 | 11954 |
| 543.4 | 55 | 14082 | 2569 | -6015 | -376 | 880 |
| 544.1 | 3767 | 18935 | 1123 | 4610 | -2056 | -8445 |
| 547.2 | 28322 | 1871 | 1357 | 1593 | -6199 | -7280 |
| 549.8 | 1 | 5863 | 4392 | -5075 | 47 | -54 |
| 550.2 | 37878 | 14542 | 4160 | 7778 | -12552 | -23470 |
| 551.8 | 171 | 21172 | 4898 | -10183 | 916 | -1905 |
| 556.6 | 1695 | 75 | 2477 | 431 | -2049 | -357 |
| 557.7 | 12970 | 1624 | 7479 | -3485 | 9849 | -4590 |
| 560.9 | 21696 | 19934 | 2837 | 7520 | 7845 | 20796 |
| 567.6 | 359 | 14890 | 35895 | 23119 | 3590 | 2312 |
| 568.3 | 15871 | 8543 | 12681 | -10408 | -14187 | 11644 |
| 572.4 | 524 | 3073 | 617 | 1377 | -569 | -1269 |
| 574.5 | 1248 | 6242 | 126 | 888 | -397 | -2791 |
| 578.3 | 4352 | 1691 | 12804 | -4653 | 7465 | -2713 |
| 578.9 | 8615 | 1458 | 38 | 235 | -572 | -3544 |
| 583.0 | 824 | 276 | 996 | -525 | -906 | 477 |
| 586.0 | 1961 | 792 | 42759 | 5821 | -9157 | -1247 |
| 591.2 | 70 | 1452 | 172426 | -15821 | 3465 | -318 |
| 603.6 | 813 | 957 | 4016 | -1960 | 1807 | -882 |
| 606.2 | 4383 | 582 | 3156 | 1355 | 3719 | 1597 |
| 638.3 | 323 | 0 | 133 | 6 | -207 | -9 |
| 643.4 | 482 | 104 | 159 | -129 | -277 | 224 |
| 644.7 | 81 | 24 | 114 | 52 | 96 | 44 |
| 645.5 | 754 | 32 | 416 | 116 | 560 | 156 |
| 646.2 | 1 | 43 | 35 | 39 | 6 | 7 |
| 647.4 | 114 | 24 | 22 | 23 | 50 | 52 |
| 647.9 | 202 | 50 | 592 | 173 | 346 | 101 |
| 650.5 | 184 | 1528 | 2157 | 1815 | -629 | -530 |
| 651.1 | 117 | 232 | 35 | 91 | 64 | 165 |
| 653.1 | 100 | 235 | 586 | -371 | 242 | -153 |
| 655.8 | 67 | 652 | 516 | -580 | 187 | -210 |
| 657.4 | 80 | 117 | 0 | -5 | -4 | 97 |
| 658.5 | 249 | 1000 | 71 | -266 | -133 | 499 |
| 660.0 | 189 | 209 | 406 | 291 | 277 | 199 |
| 660.7 | 184 | 79 | 1408 | -335 | -509 | 121 |
| 661.7 | 3 | 156 | 629 | 313 | 40 | 20 |
| 663.6 | 290 | 8 | 390 | 56 | 337 | 48 |
| 665.0 | 2 | 18 | 188 | 59 | 18 | 6 |
| 665.3 | 3 | 9 | 655 | 75 | 45 | 5 |
| 667.2 | 8 | 472 | 323 | -390 | -52 | 63 |
| 668.5 | 368 | 7 | 492 | 58 | -425 | -50 |
| 670.4 | 34 | 43 | 1946 | -288 | 258 | -38 |
| 670.6 | 62 | 28 | 198 | -74 | 111 | -41 |
| 675.0 | 117 | 81 | 35 | 53 | -64 | -97 |
| 679.5 | 117 | 80 | 293 | -154 | -185 | 97 |
| 690.9 | 71 | 4 | 472 | 45 | -183 | -18 |
| 702.1 | 617 | 105 | 70 | -86 | -208 | 254 |
| 708.5 | 5 | 67 | 12188 | -904 | 242 | -18 |
| 711.6 | 21 | 5 | 685 | 59 | -119 | -10 |
| ε∞ | 3.623 | 3.587 | 3.193 | -0.012 | 0.016 | 0.013 |

Each line is a damped oscillator, which adds S/(ω₀² − ω² − iγω) to ε∞. A harmonic calculation gives no γ, so for drawing and tabulating the curves it is set to 3 cm⁻¹ plus 2% of ω₀, which is a setting and not a result. The peaks' heights rest on that, and their areas don't. With the complex index N = √ε, the reflectivity at normal incidence is |(N − 1)/(N + 1)|² and the absorption coefficient is 4πω Im N, with ω in cm⁻¹. Where a line is strong enough for its longitudinal frequency to lie well above it compared with the damping, the real part of the permittivity along its polarisation is negative over much of the range between the two, so light of that polarisation is strongly reflected there (a reststrahlen band), with a peak reflectivity that depends on the assumed damping. The permittivity has off-diagonal entries, which mix the polarisations, so these curves from its diagonal are approximate.

| cm⁻¹ | ε xx (real, imaginary) | ε yy (real, imaginary) | ε zz (real, imaginary) | Reflectivity along x, y, z (%) | Mean absorption (cm⁻¹) |
| --- | --- | --- | --- | --- | --- |
| 8 | 8.37, 0.01 | 8.80, 0.02 | 6.64, 0.01 | 23.6 24.6 19.4 | 0.235 |
| 16 | 8.42, 0.02 | 8.93, 0.05 | 6.69, 0.02 | 23.8 24.8 19.6 | 1.06 |
| 24 | 8.54, 0.04 | 9.19, 0.10 | 6.77, 0.03 | 24.0 25.4 19.8 | 3.05 |
| 32 | 8.76, 0.09 | 9.79, 0.25 | 6.92, 0.06 | 24.5 26.6 20.2 | 8.97 |
| 40 | 9.26, 0.31 | 11.70, 1.53 | 7.16, 0.14 | 25.5 30.2 20.8 | 50.2 |
| 48 | 10.82, 1.91 | 3.62, 4.06 | 7.37, 0.35 | 28.9 20.4 21.3 | 263 |
| 56 | 6.30, 0.91 | 6.52, 0.53 | 7.89, 0.42 | 18.8 19.2 22.6 | 84.2 |
| 64 | 7.62, 0.33 | 7.59, 0.37 | 10.12, 2.52 | 22.0 21.9 28.1 | 139 |
| 72 | 8.02, 0.50 | 7.88, 0.44 | 4.14, 2.11 | 22.9 22.6 14.8 | 202 |
| 80 | 8.56, 0.68 | 9.00, 1.34 | 6.08, 0.64 | 24.1 25.3 18.0 | 157 |
| 88 | 8.19, 0.95 | 6.82, 1.42 | 5.80, 1.00 | 23.4 20.5 17.5 | 237 |
| 96 | 7.58, 0.77 | 7.27, 0.60 | 7.04, 1.56 | 22.0 21.2 21.2 | 218 |
| 104 | 8.41, 0.32 | 7.80, 0.44 | 5.48, 0.81 | 23.7 22.4 16.4 | 133 |
| 112 | 9.01, 1.03 | 8.49, 0.64 | 6.70, 1.01 | 25.2 24.0 19.9 | 223 |
| 120 | 9.21, 1.02 | 9.08, 0.87 | 5.94, 0.98 | 25.6 25.3 17.9 | 257 |
| 128 | 10.41, 3.62 | 11.01, 3.93 | 7.18, 1.11 | 29.5 30.6 21.2 | 720 |
| 136 | 6.41, 4.29 | 3.28, 3.15 | 6.43, 1.54 | 24.2 16.7 19.7 | 1086 |
| 144 | 4.63, 1.57 | 5.56, 0.60 | 7.45, 0.75 | 14.9 16.5 21.7 | 377 |
| 152 | 6.00, 0.77 | 6.44, 0.33 | 9.28, 1.50 | 17.9 18.9 26.0 | 298 |
| 160 | 6.65, 0.39 | 6.95, 0.25 | 10.02, 2.63 | 19.5 20.3 28.0 | 359 |
| 168 | 7.00, 0.31 | 7.30, 0.23 | 13.64, 5.24 | 20.4 21.1 35.0 | 561 |
| 176 | 7.36, 0.19 | 7.60, 0.20 | 12.40, 23.64 | 21.3 21.9 51.6 | 2023 |
| 184 | 7.69, 0.18 | 7.78, 0.36 | -6.90, 6.67 | 22.1 22.3 64.1 | 2289 |
| 192 | 8.00, 0.21 | 8.03, 0.30 | -1.80, 2.22 | 22.8 22.9 45.3 | 1300 |
| 200 | 8.22, 0.28 | 8.20, 0.31 | -0.05, 1.19 | 23.3 23.3 18.4 | 747 |
| 208 | 8.50, 0.23 | 8.53, 0.24 | 1.53, 0.96 | 24.0 24.0 4.1 | 393 |
| 216 | 8.88, 0.24 | 8.88, 0.33 | 1.65, 1.44 | 24.8 24.8 7.0 | 555 |
| 224 | 9.29, 0.35 | 9.20, 0.43 | 1.84, 0.59 | 25.6 25.4 3.3 | 323 |
| 232 | 9.75, 0.44 | 9.61, 0.42 | 2.23, 0.36 | 26.5 26.3 4.2 | 249 |
| 240 | 10.23, 0.62 | 10.32, 0.71 | 2.65, 0.21 | 27.5 27.6 5.8 | 273 |
| 248 | 11.00, 0.84 | 10.52, 1.45 | 3.00, 0.20 | 28.9 28.2 7.2 | 424 |
| 256 | 12.32, 1.88 | 10.83, 1.36 | 3.23, 0.19 | 31.3 28.7 8.2 | 565 |
| 264 | 10.43, 3.18 | 11.16, 1.12 | 3.54, 0.27 | 29.1 29.2 9.4 | 802 |
| 272 | 11.69, 2.13 | 12.73, 1.34 | 3.53, 0.76 | 30.5 31.8 9.9 | 798 |
| 280 | 13.12, 2.07 | 14.55, 1.96 | 3.24, 0.31 | 32.6 34.4 8.3 | 735 |
| 288 | 16.37, 3.58 | 17.49, 3.93 | 3.52, 0.17 | 37.1 38.4 9.3 | 1149 |
| 296 | 20.05, 11.35 | 22.15, 11.80 | 3.74, 0.23 | 44.3 45.7 10.2 | 3093 |
| 304 | 10.62, 13.21 | 8.36, 14.78 | 3.71, 0.26 | 41.5 43.3 10.1 | 4994 |
| 312 | 10.45, 17.64 | 15.01, 15.80 | 3.84, 0.24 | 46.4 45.3 10.6 | 5418 |
| 320 | 6.20, 17.60 | -1.14, 29.32 | 3.76, 0.24 | 47.2 60.3 10.3 | 8661 |
| 328 | -10.49, 16.55 | -11.73, 11.00 | 3.88, 0.11 | 65.7 70.5 10.7 | 10489 |
| 336 | -6.07, 4.24 | -5.55, 3.42 | 4.01, 0.08 | 67.4 68.8 11.2 | 7138 |
| 344 | -2.09, 1.88 | -1.96, 1.69 | 4.12, 0.07 | 52.1 52.4 11.6 | 4454 |
| 352 | 0.16, 1.12 | 0.16, 1.07 | 4.22, 0.07 | 14.0 13.9 11.9 | 2054 |
| 360 | 1.66, 0.82 | 1.62, 0.81 | 4.33, 0.09 | 3.6 3.5 12.3 | 963 |
| 368 | 2.78, 0.76 | 2.77, 0.80 | 4.40, 0.16 | 7.1 7.2 12.6 | 779 |
| 376 | 3.47, 1.03 | 3.46, 1.13 | 4.40, 0.12 | 10.2 10.4 12.6 | 948 |
| 384 | 3.76, 0.71 | 3.57, 1.21 | 4.50, 0.08 | 10.7 10.9 12.9 | 831 |
| 392 | 4.44, 0.49 | 3.97, 0.63 | 4.60, 0.08 | 12.9 11.4 13.3 | 480 |
| 400 | 5.08, 0.44 | 4.68, 0.47 | 4.70, 0.08 | 15.0 13.7 13.6 | 373 |
| 408 | 5.69, 0.44 | 5.30, 0.43 | 4.80, 0.08 | 16.8 15.6 13.9 | 348 |
| 416 | 6.30, 0.47 | 5.89, 0.44 | 4.91, 0.09 | 18.6 17.4 14.3 | 354 |
| 424 | 6.95, 0.53 | 6.49, 0.47 | 5.02, 0.10 | 20.3 19.1 14.7 | 381 |
| 432 | 7.70, 0.64 | 7.14, 0.53 | 5.14, 0.11 | 22.2 20.8 15.1 | 432 |
| 440 | 8.61, 0.85 | 7.88, 0.63 | 5.27, 0.12 | 24.3 22.6 15.5 | 522 |
| 448 | 9.83, 1.31 | 8.75, 0.79 | 5.42, 0.13 | 26.9 24.6 15.9 | 696 |
| 456 | 11.51, 2.72 | 9.86, 1.07 | 5.59, 0.16 | 30.5 26.9 16.4 | 1147 |
| 464 | 10.74, 6.47 | 11.32, 1.62 | 5.77, 0.19 | 33.0 29.7 17.0 | 2385 |
| 472 | 8.27, 4.80 | 13.24, 2.93 | 5.97, 0.23 | 27.8 33.1 17.6 | 2473 |
| 480 | 10.24, 3.60 | 14.49, 5.74 | 6.21, 0.28 | 29.2 36.3 18.3 | 2713 |
| 488 | 13.43, 4.28 | 15.16, 7.57 | 6.46, 0.33 | 34.1 38.3 19.0 | 3245 |
| 496 | 18.14, 8.44 | 19.67, 11.84 | 6.80, 0.38 | 41.3 44.4 19.9 | 4822 |
| 504 | 17.54, 23.26 | 14.57, 29.58 | 7.24, 0.50 | 51.4 55.4 21.0 | 11681 |
| 512 | -3.78, 22.16 | -7.06, 23.32 | 7.73, 0.67 | 58.7 62.3 22.3 | 16532 |
| 520 | -2.11, 9.90 | -5.62, 9.98 | 8.43, 0.94 | 47.1 57.0 24.0 | 12103 |
| 528 | 3.20, 9.48 | 0.07, 8.05 | 9.35, 1.60 | 36.3 38.4 26.2 | 9073 |
| 536 | 2.69, 13.21 | 1.94, 11.36 | 9.94, 2.88 | 43.6 41.4 28.1 | 11144 |
| 544 | -0.16, 15.75 | -2.10, 13.49 | 10.20, 3.98 | 50.0 50.6 29.5 | 14214 |
| 552 | -6.08, 13.48 | -5.45, 11.21 | 10.32, 5.30 | 58.2 56.5 31.1 | 16243 |
| 560 | -6.97, 9.76 | -5.60, 8.30 | 10.92, 6.79 | 60.8 57.5 33.5 | 16085 |
| 568 | -7.06, 6.72 | -6.24, 6.99 | 9.74, 10.07 | 64.5 61.1 37.1 | 17017 |
| 576 | -6.19, 4.64 | -6.56, 4.37 | 9.83, 10.13 | 66.5 69.0 37.2 | 16380 |
| 584 | -5.68, 3.02 | -5.35, 2.37 | 10.68, 17.16 | 71.7 74.5 45.9 | 17152 |
| 592 | -4.39, 1.72 | -4.08, 1.50 | -3.97, 23.68 | 75.3 76.0 59.6 | 19657 |
| 600 | -3.18, 1.34 | -3.09, 1.04 | -10.44, 10.40 | 71.6 75.9 68.6 | 17967 |
| 608 | -2.71, 1.22 | -2.40, 0.79 | -7.58, 4.76 | 69.2 75.1 71.5 | 15607 |
| 616 | -2.15, 0.74 | -1.78, 0.56 | -5.09, 2.45 | 73.5 74.8 72.6 | 13294 |
| 624 | -1.52, 0.53 | -1.24, 0.44 | -3.31, 1.51 | 71.9 71.1 70.3 | 11099 |
| 632 | -1.01, 0.46 | -0.78, 0.39 | -2.07, 1.09 | 64.9 62.8 63.9 | 9060 |
| 640 | -0.62, 0.49 | -0.38, 0.40 | -1.15, 0.96 | 51.2 45.2 49.8 | 7173 |
| 648 | -0.41, 0.49 | -0.11, 0.52 | -0.57, 1.05 | 41.6 25.0 32.6 | 6047 |
| 656 | -0.18, 0.41 | -0.05, 0.56 | -0.29, 1.03 | 33.1 21.5 24.7 | 5329 |
| 664 | 0.02, 0.35 | 0.04, 0.42 | -0.10, 0.99 | 22.3 19.6 19.7 | 4419 |
| 672 | 0.21, 0.28 | 0.22, 0.29 | 0.02, 0.79 | 12.3 11.5 16.8 | 3248 |
| 680 | 0.40, 0.22 | 0.43, 0.21 | 0.33, 0.55 | 5.2 4.7 8.1 | 2043 |
| 688 | 0.60, 0.18 | 0.62, 0.17 | 0.71, 0.49 | 1.9 1.7 2.5 | 1445 |
| 696 | 0.76, 0.18 | 0.78, 0.14 | 1.05, 0.59 | 0.7 0.5 1.9 | 1345 |
| 704 | 0.88, 0.17 | 0.93, 0.13 | 1.20, 1.02 | 0.3 0.2 4.4 | 1744 |
| 712 | 1.00, 0.13 | 1.05, 0.11 | 0.59, 1.08 | 0.1 0.1 7.8 | 2047 |
| 720 | 1.13, 0.11 | 1.17, 0.10 | 0.59, 0.52 | 0.2 0.2 3.7 | 1240 |
| 728 | 1.24, 0.09 | 1.28, 0.09 | 0.84, 0.29 | 0.3 0.4 0.8 | 726 |
| 736 | 1.35, 0.08 | 1.38, 0.08 | 1.05, 0.20 | 0.6 0.7 0.2 | 513 |
| 744 | 1.44, 0.08 | 1.47, 0.07 | 1.21, 0.15 | 0.9 0.9 0.3 | 406 |
| 752 | 1.53, 0.07 | 1.55, 0.07 | 1.35, 0.12 | 1.2 1.2 0.6 | 340 |
| 760 | 1.62, 0.07 | 1.63, 0.06 | 1.46, 0.10 | 1.4 1.5 0.9 | 294 |
| 768 | 1.69, 0.06 | 1.70, 0.06 | 1.56, 0.09 | 1.7 1.8 1.2 | 260 |
| 776 | 1.76, 0.06 | 1.77, 0.05 | 1.65, 0.08 | 2.0 2.0 1.6 | 233 |
| 784 | 1.83, 0.05 | 1.84, 0.05 | 1.72, 0.07 | 2.2 2.3 1.8 | 212 |
| 792 | 1.89, 0.05 | 1.90, 0.05 | 1.79, 0.06 | 2.5 2.5 2.1 | 194 |
| 800 | 1.95, 0.05 | 1.95, 0.04 | 1.86, 0.06 | 2.7 2.8 2.4 | 178 |
| 808 | 2.00, 0.04 | 2.01, 0.04 | 1.91, 0.05 | 3.0 3.0 2.6 | 165 |
| 816 | 2.06, 0.04 | 2.06, 0.04 | 1.97, 0.05 | 3.2 3.2 2.8 | 154 |
| 824 | 2.10, 0.04 | 2.10, 0.04 | 2.02, 0.04 | 3.4 3.4 3.0 | 144 |
| 832 | 2.15, 0.04 | 2.15, 0.04 | 2.06, 0.04 | 3.6 3.6 3.2 | 135 |

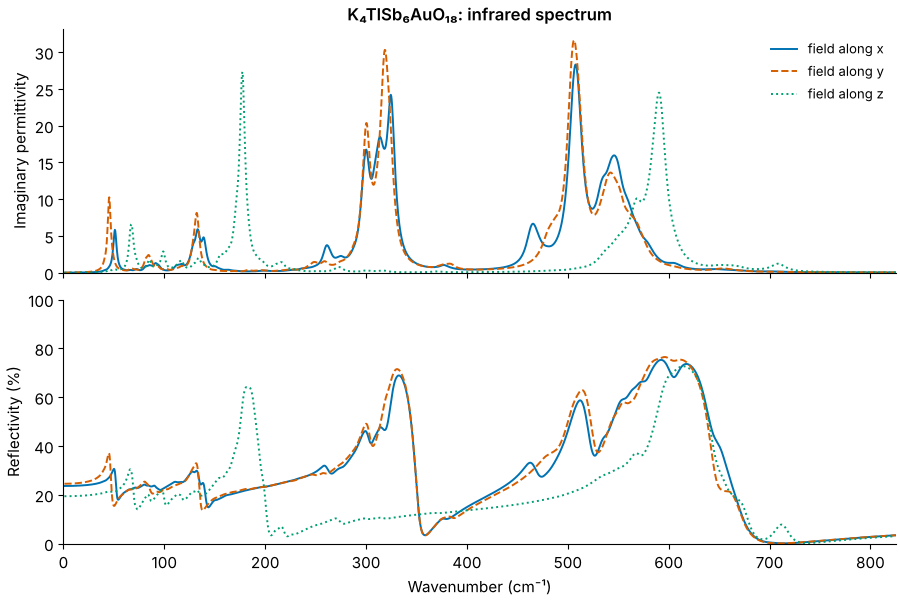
The imaginary permittivity (top) and the reflectivity at normal incidence (bottom) of ordering F1-3 (P1), for light polarised along each Cartesian axis. Each line has an assumed width of 3 cm⁻¹ plus 2% of its frequency.

Without damping, the widest bands of negative permittivity are 606–638 cm⁻¹ along x; 579–643 cm⁻¹ along y; 591–638 cm⁻¹ along z.

#### Error bars

The whole strength is 15824 ± 924 km/mol per formula unit. Worked out again, it changes by 923.2 with the Born charges raised by the program's estimate of their error.

The error bars are numerical, and rounded up. They leave out the functional's own error, which is usually the larger, and all effects of temperature.

### The polymorph's average

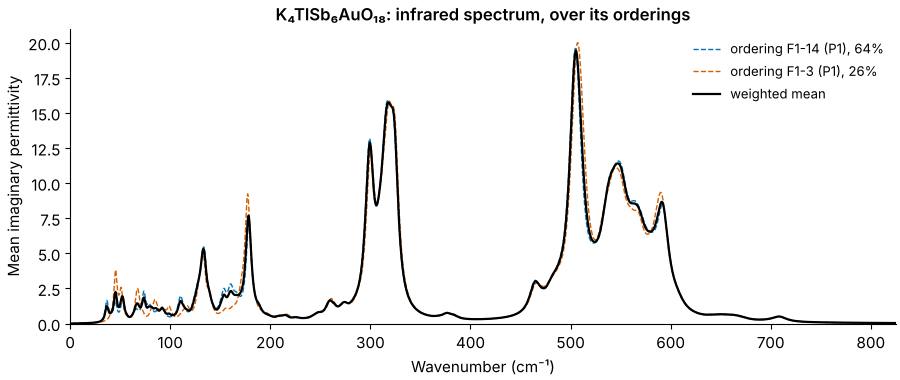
The infrared spectrum of each ordering that was calculated, with the share of the polymorph that it stands for at 300 K, and their mean, weighted by those shares alone. Real disorder would also widen the lines.

### Limits

Widths are assumed. Overtones, combinations, free carriers and the shifts that a powder's grains cause are left out.

## Raman spectrum: polymorph F1 of K4TlSb6AuO18

Polymorph F1 of K4TlSb6AuO18 has several orderings, and each that is calculated stands for those nearest to it. At 300 K, ordering F1-14 (P1) stands for 64% and ordering F1-3 (P1) stands for 26% of the polymorph. Orderings that stand for the other 10% weren't taken further.

### Ordering F1-14 (P1)

#### The Raman tensors

A vibration scatters light if it changes the polarisability. The modes are from r²SCAN+rVV10. Third-order perturbation theory in r²SCAN, in our DFT code, gives how a shift of each atom changes the cell's polarisability. It bounds its own error by the change between its k-meshes and by a sum rule.

It returned these slopes of the polarisability in Å², for a shift of each atom along each axis, and 0.601 Å² as the bound on any one's error. They were then made to sum to zero over the atoms, and averaged over the symmetry.

| Atom | Shift | xx | yy | zz | yz | xz | xy |
| --- | --- | --- | --- | --- | --- | --- | --- |
| O1 | x | 3.1878 | 3.2417 | 1.0238 | -0.2780 | 0.6383 | 0.5464 |
| O1 | y | 3.0425 | 0.6852 | 1.0553 | -0.0350 | 0.5354 | -0.2423 |
| O1 | z | 3.4199 | 3.8374 | 1.2072 | -0.4954 | 0.5228 | -1.1797 |
| O2 | x | -2.1828 | -3.7410 | -0.8281 | -0.4149 | 0.4171 | -0.3224 |
| O2 | y | 2.1064 | 3.6645 | 2.0682 | 0.5327 | -0.1635 | 0.0871 |
| O2 | z | 3.8450 | 7.6175 | 3.4110 | 0.7362 | -0.3272 | 1.3410 |
| O3 | x | 0.4620 | -0.2461 | -0.2362 | -0.1806 | -0.3800 | -0.1365 |
| O3 | y | -3.6685 | -5.9488 | -3.8017 | 2.9186 | 0.1359 | 0.1645 |
| O3 | z | 4.3712 | 6.3414 | 4.4562 | -2.9695 | 0.0456 | -0.1522 |
| O4 | x | -2.1331 | -2.4704 | -1.0077 | 0.3292 | 1.0355 | 0.0463 |
| O4 | y | -1.3633 | -0.0028 | -0.1803 | 0.8340 | 0.3141 | 0.1953 |
| O4 | z | 3.3468 | 4.9430 | 4.1935 | 0.1725 | -0.6602 | -1.1376 |
| O5 | x | 1.3902 | 2.1643 | 0.5549 | -0.3653 | 0.6104 | -0.1385 |
| O5 | y | -1.9606 | -0.3056 | -0.5469 | 0.4062 | -0.8350 | -0.4015 |
| O5 | z | 3.6896 | 4.1343 | 3.7137 | -0.5773 | 0.4398 | 0.9879 |
| O6 | x | 0.9071 | 0.4187 | 0.3595 | -0.1263 | 0.5378 | -0.3329 |
| O6 | y | 2.2396 | 2.2742 | 1.0299 | 1.1440 | -0.1129 | 0.2530 |
| O6 | z | 4.6025 | 2.0264 | 3.6916 | 0.5545 | 0.0852 | 0.0125 |
| O7 | x | 2.5714 | 3.1030 | 1.3186 | 0.2135 | -0.9248 | 0.1276 |
| O7 | y | -1.0637 | 1.0072 | 0.2362 | -0.7414 | 0.3768 | -0.1343 |
| O7 | z | -3.2180 | -4.9602 | -4.1881 | 0.1284 | 0.5603 | -0.8709 |
| O8 | x | -1.0732 | -2.0809 | -1.1731 | -0.3981 | -0.8525 | -0.1636 |
| O8 | y | -2.0305 | -2.2347 | -1.0792 | 0.0293 | -0.2336 | 0.4480 |
| O8 | z | -3.2837 | -4.8291 | -4.7134 | -0.3365 | -0.4415 | 1.0471 |
| O9 | x | -0.2857 | -0.4492 | -0.2198 | -0.1636 | -0.1125 | -0.9615 |
| O9 | y | 2.2375 | 2.3720 | 0.8007 | -1.2883 | 0.0158 | -0.0920 |
| O9 | z | -5.4369 | -3.3144 | -4.0387 | 0.9109 | -0.3650 | -0.1032 |
| O10 | x | -5.3725 | -3.0427 | -3.9203 | 0.1591 | -3.0987 | 0.4800 |
| O10 | y | 0.8686 | 1.0722 | 1.1917 | -0.0420 | -0.0434 | 0.6946 |
| O10 | z | -6.9062 | -5.6218 | -7.3047 | 1.3445 | -2.8108 | -0.8834 |
| O11 | x | 1.5339 | 2.4435 | 0.5108 | 0.1265 | -0.5374 | -0.1024 |
| O11 | y | 2.6538 | 2.9439 | 1.5158 | 0.1314 | -0.1592 | -0.5675 |
| O11 | z | -3.6850 | -6.1892 | -2.7331 | -0.5713 | 0.3935 | 1.6419 |
| O12 | x | -0.0331 | -0.1032 | 0.0825 | -0.0917 | 0.1229 | 0.5464 |
| O12 | y | -3.0498 | -1.8533 | -0.4685 | -0.9700 | 0.0363 | -0.1853 |
| O12 | z | -4.6970 | -5.8292 | -4.1884 | 2.2962 | -0.1375 | -0.2863 |
| O13 | x | 1.7667 | 2.8914 | 0.6646 | 0.1810 | 0.5670 | -0.0721 |
| O13 | y | 2.7233 | 2.7157 | 0.8965 | -0.3022 | -0.0028 | -0.7241 |
| O13 | z | 3.9069 | 6.5169 | 3.1202 | -0.6750 | 0.0256 | -1.5429 |
| O14 | x | -6.0270 | -4.0901 | -3.2981 | -1.3875 | 1.9018 | 1.1998 |
| O14 | y | 1.8580 | 1.0300 | 1.1606 | 0.8144 | -1.4306 | -1.0067 |
| O14 | z | 6.8261 | 6.7548 | 4.3644 | 1.9505 | -2.4575 | -1.0005 |
| O15 | x | 0.4397 | -0.0031 | 0.0952 | -0.0617 | -0.0209 | 0.4619 |
| O15 | y | -3.1212 | -3.3061 | -1.0288 | 0.7813 | -0.0679 | 0.2332 |
| O15 | z | 5.4745 | 3.9612 | 2.6981 | -0.1788 | 0.1717 | -0.3422 |
| O16 | x | -1.4104 | -2.2873 | -0.4729 | 0.3466 | 0.8362 | -0.1366 |
| O16 | y | -1.9639 | 0.4768 | -0.6428 | 0.6709 | 0.7562 | 0.4061 |
| O16 | z | 3.8690 | 4.1966 | 4.3674 | -0.3142 | -1.0599 | -0.9119 |
| O17 | x | 1.3425 | 2.0768 | 1.2682 | -0.5344 | 0.5672 | -0.1366 |
| O17 | y | -1.3713 | -2.0733 | -1.1066 | 0.0340 | -0.7488 | -0.2137 |
| O17 | z | 3.5618 | 4.8903 | 5.2714 | -0.4605 | -0.0383 | 0.8876 |
| O18 | x | 0.0802 | -0.2507 | -0.7371 | 0.0774 | 0.3533 | -0.1769 |
| O18 | y | 2.6531 | 2.1289 | 1.2850 | 1.0668 | -0.0688 | 0.0428 |
| O18 | z | 5.3108 | 2.7090 | 4.3009 | 0.4357 | 0.0403 | 0.0926 |
| O19 | x | 1.3840 | 2.2550 | 0.5200 | 0.5113 | -1.0677 | 0.0386 |
| O19 | y | -1.6793 | -0.0094 | -0.8579 | -0.3080 | -0.0209 | -0.4380 |
| O19 | z | -3.7106 | -4.8769 | -4.3151 | -0.2930 | 0.2127 | -0.9770 |
| O20 | x | -2.0223 | -2.5397 | -1.1004 | -0.0310 | -0.9783 | -0.2131 |
| O20 | y | -1.1125 | -0.3813 | -0.1267 | -0.9139 | -0.3857 | 0.3814 |
| O20 | z | -3.5240 | -4.9389 | -4.1191 | -0.1715 | -0.2912 | 0.9909 |
| O21 | x | -0.3235 | -0.1439 | 0.0353 | -0.0054 | -0.7938 | -0.6303 |
| O21 | y | 2.2602 | 2.2342 | 1.0722 | -0.9881 | -0.0901 | -0.1805 |
| O21 | z | -4.9362 | -2.8524 | -3.9404 | 0.2373 | -0.1635 | -0.0851 |
| O22 | x | -2.7109 | -3.0683 | -1.6469 | -0.3558 | -0.3145 | 0.2458 |
| O22 | y | 2.5440 | -0.1560 | 0.1255 | -0.4103 | -0.3990 | 0.4339 |
| O22 | z | -4.1729 | -3.5352 | -1.5959 | -0.4505 | 0.4284 | -1.0024 |
| O23 | x | 6.7999 | 3.7037 | 5.5192 | -0.7355 | -3.3122 | -0.0701 |
| O23 | y | 0.6070 | -0.2896 | 0.0787 | 0.5467 | -0.0343 | -0.2368 |
| O23 | z | -9.0407 | -5.5931 | -6.8346 | 0.7228 | 4.4371 | 0.7218 |
| O24 | x | -2.4294 | -0.5620 | -2.2086 | 0.5292 | 0.2578 | 0.8588 |
| O24 | y | -4.2948 | -3.2243 | -1.1106 | -0.4082 | -0.0473 | -0.2971 |
| O24 | z | -6.5664 | -2.7707 | -5.4416 | 0.7791 | -1.6064 | 0.8044 |
| O25 | x | 4.8157 | 3.8252 | 1.9216 | 1.6065 | 2.7480 | 1.4531 |
| O25 | y | 2.4739 | 1.8568 | 1.7099 | 0.8419 | 1.1255 | 0.4968 |
| O25 | z | 6.1243 | 6.0680 | 6.9323 | 1.9729 | 0.9242 | 0.4257 |
| O26 | x | -3.2752 | -2.7931 | -1.1126 | 0.5347 | 0.4984 | 0.2422 |
| O26 | y | 1.7690 | 0.4414 | -0.3986 | 0.1787 | -0.0374 | 0.2545 |
| O26 | z | 1.5162 | 2.0970 | 0.1785 | -1.5507 | -0.4423 | 1.2650 |
| O27 | x | 1.5723 | 0.7584 | 3.3069 | -0.7433 | 1.0451 | 0.9306 |
| O27 | y | -4.9520 | -3.1390 | -3.2041 | 0.2877 | -1.3584 | 0.3677 |
| O27 | z | 8.5305 | 2.7363 | 8.7159 | -0.5650 | 3.9195 | -0.8322 |
| O28 | x | -1.8567 | -2.0834 | -0.8300 | 0.3511 | 0.7823 | -0.0587 |
| O28 | y | -1.8124 | -1.3266 | -1.1978 | 0.3267 | 0.5613 | 0.1142 |
| O28 | z | 3.9075 | 4.2011 | 4.3328 | 0.1221 | -0.2998 | -0.6744 |
| O29 | x | 1.3817 | 2.0621 | 0.7469 | -0.1675 | 1.0735 | -0.5355 |
| O29 | y | -1.6587 | -1.2017 | -0.5413 | 1.0641 | -0.2176 | -0.5649 |
| O29 | z | 3.4483 | 4.9394 | 4.2096 | -0.3998 | 0.1820 | 1.2547 |
| O30 | x | 0.2380 | 0.0754 | -0.0129 | 0.0198 | -0.2708 | -1.1066 |
| O30 | y | 2.4797 | 2.3375 | 1.3658 | 1.1750 | 0.0019 | 0.1651 |
| O30 | z | 5.9812 | 3.6775 | 4.7678 | 0.8541 | 0.3520 | -0.0140 |
| O31 | x | 1.8369 | 2.1922 | 1.5782 | 0.4341 | -0.7163 | 0.0761 |
| O31 | y | -1.5762 | -0.9724 | -0.4597 | -0.1045 | 0.5113 | -0.1664 |
| O31 | z | -3.8315 | -4.7916 | -5.0176 | 0.2005 | 0.7025 | -1.0170 |
| O32 | x | -1.2122 | -1.7078 | -0.5097 | -0.3831 | -0.8543 | -0.5609 |
| O32 | y | -1.6792 | -1.1882 | -0.5199 | -0.4471 | -0.4972 | 0.6748 |
| O32 | z | -3.3391 | -4.3119 | -3.8066 | -1.0136 | -0.4503 | 0.7551 |
| O33 | x | -0.5304 | -0.2481 | 0.3595 | -0.2483 | 0.0004 | -0.3836 |
| O33 | y | 2.2969 | 1.9034 | 1.1736 | -1.1839 | 0.1694 | -0.2482 |
| O33 | z | -4.6922 | -2.4367 | -5.0726 | 0.4488 | -0.7637 | 0.1480 |
| O34 | x | -1.8433 | -2.4890 | -0.7862 | -0.0442 | -0.4880 | -0.2919 |
| O34 | y | 2.5253 | 3.0858 | 1.0087 | 0.1383 | 0.3652 | 0.3117 |
| O34 | z | -3.6583 | -5.5595 | -2.6349 | -0.2888 | -0.3448 | -1.6437 |
| O35 | x | 3.3553 | 3.9054 | 2.3952 | 0.4661 | -0.6337 | -0.5584 |
| O35 | y | 1.7646 | -0.6788 | -1.3598 | -0.9375 | 0.3313 | 0.0255 |
| O35 | z | -2.4437 | -5.5256 | -5.7747 | -1.8477 | 0.6306 | 1.1575 |
| O36 | x | 1.0708 | 0.3687 | 0.1470 | 0.3905 | -0.2988 | 0.2199 |
| O36 | y | -3.0948 | -1.8419 | -0.9543 | -0.9153 | -0.0309 | 0.1943 |
| O36 | z | -4.3815 | -2.3533 | -0.1347 | -1.8732 | -0.6290 | 0.2635 |
| K1 | x | -0.1810 | 0.2268 | 0.0376 | -0.0034 | -0.3709 | 0.3504 |
| K1 | y | 0.2284 | -0.5028 | -0.1894 | -0.3628 | -0.0058 | 0.1978 |
| K1 | z | -0.3803 | -0.2537 | 2.1318 | -0.0158 | 0.0505 | 0.0076 |
| K2 | x | 0.2385 | -0.2287 | -0.1304 | -0.0036 | 0.3703 | 0.3584 |
| K2 | y | 0.1894 | -0.5083 | -0.0511 | 0.4022 | 0.0082 | -0.1783 |
| K2 | z | 0.2536 | 0.3363 | -2.0263 | 0.0381 | 0.1154 | -0.0041 |
| K3 | x | 0.1450 | -0.1616 | 0.0492 | -0.0137 | 0.4012 | 0.4002 |
| K3 | y | 0.5092 | -0.0966 | 0.0685 | 0.4614 | -0.0016 | -0.2042 |
| K3 | z | 0.0666 | 0.1534 | -2.1717 | -0.0127 | 0.0903 | 0.0319 |
| K4 | x | 0.4569 | -0.2503 | 0.1126 | 0.1815 | 0.4371 | 0.0127 |
| K4 | y | -0.0710 | 0.2294 | -0.2488 | -0.0762 | 0.1504 | -0.1903 |
| K4 | z | 0.2610 | -0.4350 | -0.6500 | -0.0131 | -0.2027 | 0.0296 |
| K5 | x | -0.1923 | 0.1477 | -0.0810 | 0.0159 | -0.4034 | 0.3836 |
| K5 | y | 0.4910 | -0.1729 | 0.1919 | -0.5153 | -0.0259 | 0.1506 |
| K5 | z | -0.2527 | -0.0379 | 2.2113 | 0.0250 | 0.1075 | 0.0356 |
| K6 | x | 0.1719 | -0.2242 | 0.0465 | 0.0470 | 0.4781 | 0.3820 |
| K6 | y | 0.4393 | -0.4902 | 0.0265 | 0.4561 | -0.0060 | -0.2183 |
| K6 | z | 0.0588 | 0.2714 | -2.0233 | 0.0297 | 0.1146 | -0.0323 |
| K7 | x | -1.1418 | 0.3692 | -0.3251 | 0.1732 | -0.0566 | -0.5164 |
| K7 | y | -0.5662 | 0.3105 | -0.0948 | 0.0611 | 0.0557 | 0.3034 |
| K7 | z | -0.2681 | 0.0274 | -0.2016 | 0.1238 | -0.3058 | 0.1831 |
| K8 | x | -0.2281 | 0.1803 | 0.0166 | 0.0093 | -0.4882 | 0.3812 |
| K8 | y | 0.4046 | -0.4626 | -0.0447 | -0.4485 | -0.0290 | 0.2175 |
| K8 | z | -0.1900 | -0.1863 | 2.0402 | -0.0259 | 0.1710 | -0.0436 |
| Sb1 | x | -2.3525 | 0.6627 | -0.6290 | 0.4190 | -0.7094 | 0.8809 |
| Sb1 | y | -2.0860 | -0.2381 | -1.7391 | -0.1601 | 2.8110 | 2.2126 |
| Sb1 | z | 1.6490 | 1.9538 | 1.5553 | -0.5348 | -0.5026 | -0.2579 |
| Sb2 | x | 0.5182 | -0.7212 | 0.0274 | -3.2736 | -0.2507 | -0.0425 |
| Sb2 | y | 1.2277 | -1.7555 | 1.3839 | -0.8487 | 1.9677 | -2.4629 |
| Sb2 | z | -0.5689 | -1.9726 | -1.6519 | 0.2952 | 0.0135 | -0.1521 |
| Sb3 | x | 2.3877 | -1.0514 | 0.0606 | -0.4683 | -0.5850 | 0.3530 |
| Sb3 | y | -2.0417 | -0.4512 | -3.1200 | 0.5818 | -2.3821 | -2.3018 |
| Sb3 | z | 0.4975 | 0.8214 | 1.0161 | -0.6741 | 0.2362 | 0.4617 |
| Sb4 | x | -1.2530 | 0.8109 | 0.3935 | 2.7692 | -0.5934 | -0.1746 |
| Sb4 | y | 0.2455 | -0.5843 | 2.3972 | -0.2848 | -2.1218 | 2.7647 |
| Sb4 | z | 0.5813 | -0.8454 | -1.1775 | 0.7762 | 0.1591 | 0.2473 |
| Sb5 | x | -1.5217 | 3.2411 | 2.2115 | -1.3761 | 0.8272 | 0.0740 |
| Sb5 | y | 2.8280 | 1.0235 | 2.0818 | -1.4648 | 3.1196 | 2.3298 |
| Sb5 | z | 1.9426 | 1.1889 | 1.0972 | 0.0487 | 1.4492 | -0.2992 |
| Sb6 | x | 2.1642 | -2.0316 | -0.3424 | -1.2501 | 0.8037 | 0.8777 |
| Sb6 | y | -2.6431 | -1.1297 | -1.5123 | -1.3896 | 3.0503 | -1.1862 |
| Sb6 | z | -1.5782 | -1.0298 | -0.4227 | -0.3878 | 0.7856 | 0.7929 |
| Sb7 | x | 0.4701 | -2.7944 | -1.4043 | 1.2840 | 2.4375 | -0.6515 |
| Sb7 | y | 0.6619 | 1.7581 | 0.6579 | -0.8833 | -3.1685 | -2.1835 |
| Sb7 | z | 2.1333 | -0.1792 | 2.1498 | 0.1970 | -0.3268 | -0.2344 |
| Sb8 | x | -2.1675 | 2.4013 | 0.7882 | 1.6572 | 0.4172 | 0.7893 |
| Sb8 | y | -2.8418 | -0.6370 | -3.5629 | -0.7867 | -2.1589 | 1.3041 |
| Sb8 | z | -0.5628 | 0.3124 | -0.1728 | 0.1022 | -0.4138 | -0.6418 |
| Sb9 | x | -1.3215 | 1.2206 | -0.6967 | -3.2256 | 0.0069 | 0.1023 |
| Sb9 | y | 1.3108 | -1.0476 | 2.3278 | -0.0596 | 1.7159 | 2.8125 |
| Sb9 | z | 0.5902 | 0.7562 | 1.9631 | 0.4523 | 0.1985 | -0.2374 |
| Sb10 | x | 2.0498 | -3.5092 | -1.0537 | -2.2329 | 0.8179 | -0.8837 |
| Sb10 | y | 2.1013 | 1.6251 | 0.5738 | 1.5190 | 3.4301 | -1.7304 |
| Sb10 | z | -3.3968 | -1.1130 | -2.9622 | -0.2766 | -0.6829 | -0.3346 |
| Sb11 | x | 2.8466 | -1.7799 | 0.6515 | 2.3433 | 0.2301 | 0.3803 |
| Sb11 | y | -0.3102 | -0.1334 | 1.9861 | 0.6184 | -1.8023 | -3.0845 |
| Sb11 | z | -0.3380 | 0.5450 | 1.2120 | 0.9855 | -0.5525 | -0.3833 |
| Sb12 | x | -2.0429 | 3.3040 | -1.7060 | 2.7606 | -2.6462 | -0.9218 |
| Sb12 | y | 0.9905 | 1.6987 | 0.1361 | 1.0684 | -3.2135 | 1.1765 |
| Sb12 | z | -2.2035 | -0.4514 | -2.0582 | 0.3014 | -0.2559 | 0.9077 |
| Au1 | x | 4.3954 | -1.3380 | -0.0738 | 0.1123 | -0.7365 | -3.0161 |
| Au1 | y | -5.4247 | 0.8722 | 0.2313 | 0.0322 | -0.0826 | -2.4996 |
| Au1 | z | -1.4698 | 0.0160 | 0.2281 | 0.5524 | -1.0716 | -0.6156 |
| Au2 | x | -7.1293 | 0.3467 | -0.0155 | -0.1250 | -0.8774 | -1.0099 |
| Au2 | y | -3.3053 | -6.6497 | -0.4516 | 0.5972 | 0.3913 | 1.7340 |
| Au2 | z | -1.1811 | 1.6004 | -0.4859 | 3.0975 | 1.4471 | 0.1819 |
| Tl1 | x | 2.6151 | -0.5039 | -1.0535 | 0.2714 | 0.6181 | -0.6387 |
| Tl1 | y | 2.1086 | 4.0170 | -0.0372 | -1.5025 | -0.1442 | 0.0669 |
| Tl1 | z | 2.4176 | -0.3974 | -1.2698 | -3.1862 | -0.7776 | 0.6893 |
| Tl2 | x | -0.3428 | 0.5975 | 0.8089 | 0.3679 | 1.5347 | 1.7448 |
| Tl2 | y | 7.9037 | 1.2293 | 0.8001 | -0.9420 | 0.1910 | 0.7244 |
| Tl2 | z | 1.7310 | -2.4393 | 3.5910 | -0.7327 | -0.6311 | 0.5271 |

Summing over the atoms with a mode's eigenvector, over the roots of the masses, gives its Raman tensor, in Å²/√amu. A degenerate mode has one for each partner.

| cm⁻¹ | Symmetry | xx | yy | zz | yz | xz | xy |
| --- | --- | --- | --- | --- | --- | --- | --- |
| 36.6 | A | 0.198 | 0.068 | -0.008 | -0.163 | 0.035 | 0.145 |
| 38.5 | A | 0.157 | -0.030 | 0.024 | 0.020 | 0.055 | 0.046 |
| 41.8 | A | 0.189 | 0.005 | -0.040 | -0.083 | -0.024 | -0.031 |
| 45.2 | A | 0.194 | 0.011 | 0.048 | 0.070 | 0.104 | 0.076 |
| 52.6 | A | -0.361 | 0.006 | -0.135 | 0.054 | 0.066 | 0.013 |
| 56.2 | A | 0.005 | 0.079 | 0.198 | 0.037 | 0.048 | 0.084 |
| 62.9 | A | -0.037 | -0.073 | 0.026 | 0.041 | -0.005 | 0.086 |
| 65.5 | A | 0.027 | -0.096 | 0.028 | -0.016 | -0.057 | -0.125 |
| 67.7 | A | -0.486 | 0.212 | 0.059 | -0.014 | -0.016 | -0.109 |
| 71.3 | A | 0.429 | -0.025 | 0.056 | -0.008 | 0.006 | -0.103 |
| 73.7 | A | 0.050 | -0.112 | -0.024 | -0.119 | -0.010 | 0.037 |
| 78.7 | A | -0.247 | -0.139 | -0.116 | 0.119 | 0.044 | 0.007 |
| 81.3 | A | 0.272 | 0.367 | -0.088 | -0.003 | 0.008 | -0.007 |
| 83.1 | A | 0.047 | -0.006 | 0.078 | -0.007 | 0.049 | 0.055 |
| 86.4 | A | 0.016 | -0.177 | -0.047 | -0.021 | 0.089 | 0.091 |
| 89.6 | A | 0.219 | 0.306 | -0.175 | -0.060 | -0.005 | -0.101 |
| 92.0 | A | -0.085 | -0.091 | 0.060 | 0.077 | -0.058 | -0.001 |
| 94.8 | A | 0.002 | 0.024 | -0.031 | 0.017 | -0.041 | 0.031 |
| 98.1 | A | 0.073 | -0.058 | 0.131 | 0.013 | 0.065 | -0.039 |
| 103.3 | A | 0.020 | 0.116 | 0.130 | 0.059 | 0.041 | -0.045 |
| 107.9 | A | 0.369 | 0.042 | 0.172 | -0.041 | -0.009 | 0.041 |
| 110.0 | A | 0.019 | -0.030 | 0.169 | 0.125 | 0.021 | 0.013 |
| 110.2 | A | -0.049 | 0.003 | -0.019 | -0.068 | -0.080 | 0.023 |
| 111.2 | A | -0.065 | -0.105 | 0.035 | -0.005 | -0.011 | 0.012 |
| 112.3 | A | 0.149 | 0.017 | -0.026 | 0.009 | -0.002 | -0.047 |
| 113.7 | A | 0.074 | 0.049 | -0.057 | -0.034 | 0.041 | 0.009 |
| 114.7 | A | 0.025 | 0.015 | -0.137 | -0.026 | -0.021 | 0.033 |
| 115.5 | A | -0.006 | -0.008 | -0.290 | -0.071 | -0.034 | 0.028 |
| 123.6 | A | -0.112 | 0.010 | -0.582 | 0.080 | 0.067 | -0.023 |
| 124.5 | A | 0.051 | 0.011 | 0.062 | -0.058 | -0.001 | 0.021 |
| 126.6 | A | 0.085 | 0.083 | -0.004 | 0.032 | -0.001 | -0.012 |
| 128.3 | A | -0.085 | 0.041 | 0.106 | -0.067 | -0.044 | 0.023 |
| 129.3 | A | -0.131 | -0.005 | -0.120 | 0.077 | 0.020 | -0.015 |
| 131.3 | A | -0.086 | 0.066 | 0.227 | -0.010 | -0.005 | -0.014 |
| 132.8 | A | 0.008 | 0.062 | -0.020 | 0.001 | 0.028 | 0.002 |
| 134.4 | A | 0.018 | 0.012 | -0.131 | -0.026 | 0.015 | -0.021 |
| 138.7 | A | 0.051 | -0.069 | -0.358 | 0.051 | 0.006 | 0.021 |
| 142.6 | A | 0.187 | 0.188 | 0.500 | 0.018 | -0.011 | 0.028 |
| 150.4 | A | 0.052 | -0.134 | 0.035 | -0.130 | -0.099 | -0.150 |
| 153.5 | A | -0.005 | -0.051 | -0.055 | 0.046 | 0.053 | 0.170 |
| 155.5 | A | 0.064 | 0.095 | 0.117 | -0.008 | -0.011 | 0.022 |
| 159.0 | A | 0.022 | 0.045 | -0.036 | -0.015 | 0.039 | 0.023 |
| 160.4 | A | -0.148 | -0.128 | -0.040 | 0.009 | 0.001 | 0.009 |
| 160.9 | A | 0.063 | -0.070 | -0.078 | 0.011 | 0.109 | -0.056 |
| 162.8 | A | 0.037 | 0.136 | -0.226 | 0.018 | -0.054 | -0.097 |
| 164.4 | A | -0.003 | -0.135 | -0.068 | -0.055 | -0.030 | -0.051 |
| 165.1 | A | -0.073 | -0.080 | 0.039 | -0.003 | -0.074 | -0.171 |
| 167.0 | A | 0.124 | -0.100 | -0.115 | 0.016 | -0.017 | -0.047 |
| 169.1 | A | 0.041 | -0.049 | 0.009 | -0.018 | -0.029 | 0.081 |
| 170.1 | A | 0.123 | -0.024 | 0.011 | -0.055 | 0.080 | 0.029 |
| 172.6 | A | 0.007 | 0.096 | 0.072 | -0.130 | -0.101 | -0.030 |
| 178.6 | A | 0.112 | -0.223 | -0.073 | 0.028 | -0.080 | 0.036 |
| 188.4 | A | 0.025 | 0.112 | -0.015 | -0.200 | -0.005 | 0.005 |
| 192.5 | A | 0.300 | -0.075 | 0.197 | 0.140 | 0.101 | -0.108 |
| 194.6 | A | -0.015 | -0.226 | 0.129 | 0.153 | -0.049 | 0.014 |
| 196.3 | A | 0.056 | 0.059 | 0.079 | -0.192 | 0.025 | 0.109 |
| 198.9 | A | 0.018 | -0.033 | 0.060 | 0.046 | -0.291 | -0.032 |
| 200.0 | A | 0.109 | 0.102 | -0.070 | -0.091 | 0.049 | 0.161 |
| 201.7 | A | -0.154 | -0.240 | -0.145 | 0.163 | -0.022 | -0.016 |
| 203.6 | A | -0.215 | 0.279 | 0.020 | 0.400 | 0.155 | 0.053 |
| 204.2 | A | 0.174 | -0.029 | 0.071 | -0.102 | -0.018 | 0.070 |
| 207.7 | A | -0.214 | 0.340 | -0.170 | -0.058 | -0.408 | 0.068 |
| 209.4 | A | 0.272 | -0.228 | -0.232 | -0.033 | -0.258 | 0.259 |
| 211.2 | A | 0.352 | -0.219 | 0.146 | 0.200 | 0.119 | 0.012 |
| 214.6 | A | -0.283 | -0.103 | -0.094 | -0.375 | 0.173 | 0.127 |
| 215.3 | A | -0.052 | -0.028 | -0.153 | 0.148 | 0.056 | 0.035 |
| 220.9 | A | 0.025 | -0.073 | -0.189 | 0.061 | 0.522 | 0.313 |
| 224.9 | A | 0.088 | -0.193 | -0.049 | -0.225 | 0.129 | -0.129 |
| 226.0 | A | -0.106 | 0.055 | -0.223 | -0.019 | -0.092 | -0.121 |
| 231.6 | A | -0.161 | -0.335 | 0.054 | 0.282 | 0.146 | 0.010 |
| 233.4 | A | -0.355 | -0.057 | -0.148 | -0.282 | 0.211 | 0.076 |
| 239.8 | A | 0.673 | 0.510 | -0.223 | 0.191 | -0.061 | 0.205 |
| 242.7 | A | 0.670 | 0.364 | 0.494 | 0.120 | -0.046 | -0.090 |
| 244.2 | A | -0.891 | -0.573 | -0.228 | -0.051 | -0.252 | 0.045 |
| 247.5 | A | 0.334 | 0.036 | 0.337 | 0.102 | 0.003 | 0.045 |
| 252.0 | A | 0.928 | 0.554 | -0.049 | 0.045 | 0.043 | -0.060 |
| 257.2 | A | -0.685 | -0.568 | -0.411 | 0.132 | -0.061 | 0.097 |
| 259.2 | A | -0.039 | 0.011 | 0.186 | -0.030 | 0.028 | 0.151 |
| 263.4 | A | -0.208 | -0.448 | -0.338 | 0.091 | -0.038 | -0.122 |
| 266.0 | A | -0.624 | -0.519 | 0.804 | -0.032 | -0.015 | 0.003 |
| 271.0 | A | 0.078 | 0.026 | 0.085 | -0.060 | -0.005 | 0.055 |
| 272.9 | A | 0.126 | 0.213 | -0.190 | -0.048 | -0.001 | 0.107 |
| 274.4 | A | 0.114 | -0.007 | -0.016 | 0.045 | -0.103 | 0.014 |
| 282.7 | A | -0.218 | -0.245 | -0.007 | 0.015 | 0.006 | -0.036 |
| 286.2 | A | 0.349 | 0.318 | 0.066 | -0.019 | 0.056 | 0.019 |
| 295.6 | A | -0.074 | 0.035 | -0.117 | -0.131 | -0.122 | 0.362 |
| 297.9 | A | 0.000 | 0.090 | -0.056 | 0.058 | -0.253 | -0.089 |
| 299.1 | A | 0.070 | -0.171 | -0.012 | 0.036 | 0.136 | 0.083 |
| 299.8 | A | 0.200 | -0.033 | 0.160 | -0.299 | 0.153 | -0.152 |
| 304.7 | A | 0.006 | 0.090 | -0.039 | -0.024 | 0.152 | 0.050 |
| 306.1 | A | 0.041 | -0.027 | -0.189 | -0.077 | -0.141 | -0.025 |
| 307.4 | A | 0.299 | -0.184 | 0.029 | -0.059 | -0.104 | -0.085 |
| 308.7 | A | 0.005 | -0.167 | 0.011 | -0.068 | 0.014 | 0.249 |
| 309.1 | A | 0.228 | -0.292 | -0.153 | -0.044 | 0.093 | 0.118 |
| 309.8 | A | 0.017 | 0.026 | 0.011 | -0.097 | -0.079 | -0.051 |
| 313.3 | A | 0.007 | -0.054 | -0.107 | -0.120 | 0.198 | -0.011 |
| 314.0 | A | 0.314 | 0.220 | 0.297 | -0.001 | 0.070 | 0.194 |
| 316.1 | A | 0.330 | -0.305 | 0.031 | 0.104 | -0.027 | 0.082 |
| 318.4 | A | -0.280 | -0.305 | -0.291 | 0.033 | -0.127 | -0.031 |
| 320.8 | A | -0.194 | -0.165 | -0.140 | 0.205 | 0.079 | -0.010 |
| 323.9 | A | 0.035 | -0.160 | -0.227 | 0.051 | 0.143 | -0.128 |
| 367.0 | A | 0.347 | -0.010 | 0.156 | -0.085 | 0.217 | 0.029 |
| 372.1 | A | 0.272 | -0.022 | 0.126 | 0.030 | 0.147 | -0.096 |
| 376.4 | A | -0.275 | 0.137 | 0.188 | 0.042 | -0.011 | -0.030 |
| 383.4 | A | 0.323 | 0.337 | 0.351 | 0.057 | -0.001 | 0.023 |
| 463.3 | A | -0.345 | -0.087 | -0.148 | -0.062 | 0.148 | -0.005 |
| 465.0 | A | -0.188 | -0.160 | -0.172 | -0.071 | 0.055 | 0.093 |
| 469.0 | A | -0.006 | -0.113 | -0.115 | -0.002 | -0.137 | 0.065 |
| 471.3 | A | -0.016 | 0.069 | 0.017 | 0.054 | 0.122 | 0.007 |
| 480.1 | A | -0.271 | 0.158 | -0.093 | -0.187 | -0.021 | 0.273 |
| 482.7 | A | 0.224 | -0.299 | -0.053 | 0.078 | -0.081 | 0.103 |
| 487.4 | A | -0.106 | -0.004 | -0.143 | 0.317 | -0.081 | 0.073 |
| 489.5 | A | 0.483 | -0.112 | 0.161 | 0.073 | -0.285 | -0.084 |
| 503.1 | A | 0.114 | -0.025 | -0.114 | 0.198 | -0.055 | 0.124 |
| 504.2 | A | -0.187 | 0.114 | -0.098 | -0.336 | 0.211 | 0.034 |
| 506.4 | A | -0.124 | -0.281 | -0.261 | -0.234 | 0.277 | 0.140 |
| 508.6 | A | -0.300 | -0.111 | -0.533 | -0.103 | -0.159 | -0.201 |
| 520.1 | A | 0.257 | 0.273 | 0.174 | 0.015 | -0.521 | -0.354 |
| 522.9 | A | 0.152 | 0.142 | 0.024 | 0.034 | -0.424 | -0.015 |
| 524.2 | A | -0.160 | 0.306 | 0.030 | 0.028 | -0.073 | -0.035 |
| 525.3 | A | -0.411 | -0.508 | -0.501 | -0.227 | -0.210 | 0.083 |
| 529.5 | A | -0.188 | 0.138 | 0.141 | -0.011 | 0.062 | 0.433 |
| 533.2 | A | 0.047 | -0.302 | -0.052 | -0.143 | -0.214 | -0.016 |
| 535.4 | A | -0.256 | -0.249 | -0.033 | -0.510 | 0.376 | 0.043 |
| 536.3 | A | 0.250 | -0.520 | -0.014 | 0.493 | 0.531 | 0.133 |
| 538.9 | A | -0.188 | 0.156 | 0.103 | -0.050 | -0.070 | -0.046 |
| 539.3 | A | 0.558 | -0.117 | 0.089 | 0.024 | -0.028 | 0.073 |
| 542.2 | A | 0.536 | 1.005 | 0.824 | -0.137 | -0.076 | 0.247 |
| 543.6 | A | -0.026 | -0.307 | -0.079 | 0.109 | 0.050 | -0.033 |
| 544.9 | A | -0.194 | -0.207 | -0.140 | -0.205 | 0.245 | 0.113 |
| 546.0 | A | -0.622 | -0.595 | -0.859 | -0.084 | -0.251 | 0.010 |
| 550.1 | A | 0.083 | 0.456 | 0.156 | 0.079 | 0.041 | 0.071 |
| 550.8 | A | 1.379 | 0.982 | 1.448 | -0.029 | 0.259 | -0.141 |
| 552.6 | A | -0.316 | -0.417 | -0.433 | 0.101 | -0.118 | 0.098 |
| 556.0 | A | -0.936 | -0.187 | -0.714 | 0.018 | 0.287 | -0.063 |
| 560.4 | A | -0.106 | -0.344 | -0.273 | -0.044 | -0.161 | 0.010 |
| 563.4 | A | 0.519 | 0.406 | 0.782 | 0.194 | -0.033 | -0.038 |
| 565.4 | A | 0.114 | -0.080 | 0.130 | 0.122 | -0.279 | 0.086 |
| 569.6 | A | 0.069 | -0.085 | -0.156 | 0.154 | -0.137 | -0.015 |
| 571.8 | A | 0.084 | 0.281 | -0.520 | 0.054 | -0.147 | 0.101 |
| 572.2 | A | 0.004 | 0.489 | 0.294 | 0.163 | -0.036 | 0.040 |
| 577.1 | A | -0.508 | -0.504 | -0.697 | -0.155 | -0.239 | 0.127 |
| 578.9 | A | 0.641 | 0.836 | 0.713 | 0.244 | -0.076 | -0.027 |
| 582.1 | A | -1.193 | -1.509 | -1.305 | 0.128 | -0.153 | -0.161 |
| 584.0 | A | 0.040 | -0.106 | 0.265 | -0.088 | 0.153 | 0.117 |
| 592.3 | A | -0.390 | -0.410 | -0.020 | -0.134 | 0.122 | -0.002 |
| 602.2 | A | -0.345 | -0.365 | -0.200 | 0.030 | -0.072 | 0.115 |
| 607.6 | A | 0.529 | 0.620 | 0.441 | 0.136 | 0.089 | 0.083 |
| 638.2 | A | 0.237 | 0.348 | 0.479 | 0.602 | 0.286 | 0.002 |
| 641.4 | A | -1.637 | -1.612 | -0.824 | -0.350 | 0.575 | 0.312 |
| 644.6 | A | 0.545 | 0.521 | 0.815 | -0.073 | 0.789 | 0.148 |
| 645.4 | A | -2.866 | -3.402 | -2.468 | 0.239 | -0.101 | 0.336 |
| 646.7 | A | 0.700 | 0.826 | 0.654 | -0.064 | 0.294 | -0.098 |
| 648.3 | A | 2.695 | 2.699 | 2.427 | 0.253 | 0.081 | 0.280 |
| 649.4 | A | 0.740 | 1.262 | 0.266 | 0.119 | -0.024 | 0.251 |
| 651.2 | A | 1.246 | 0.401 | 0.544 | -0.035 | -0.057 | -0.015 |
| 652.4 | A | 0.682 | 0.592 | 0.999 | 0.199 | -0.175 | 0.081 |
| 653.4 | A | 0.648 | 0.906 | 0.522 | -0.546 | 0.200 | 0.393 |
| 656.4 | A | 0.172 | -0.649 | -0.355 | -0.236 | 0.684 | 0.152 |
| 658.1 | A | 2.464 | 0.928 | 1.905 | -0.582 | 0.649 | -0.158 |
| 659.0 | A | 0.589 | -0.260 | 0.338 | 0.268 | 1.077 | -0.346 |
| 660.1 | A | 1.198 | 0.878 | 1.638 | -0.057 | -0.131 | -0.340 |
| 661.0 | A | 2.245 | 2.379 | 1.794 | -0.248 | -0.306 | -0.182 |
| 662.3 | A | -0.733 | 0.651 | -0.368 | 0.041 | 0.165 | 0.120 |
| 664.0 | A | -1.956 | -1.202 | -1.696 | 0.435 | -0.467 | -0.434 |
| 664.9 | A | 1.272 | 1.473 | 1.236 | 0.270 | -0.250 | 0.126 |
| 665.5 | A | 0.048 | 0.025 | 0.061 | 0.354 | 0.342 | 0.454 |
| 666.8 | A | -1.798 | -2.086 | -1.283 | -0.103 | -0.172 | 0.153 |
| 668.0 | A | -0.893 | -0.190 | -0.511 | -0.263 | 0.538 | 0.051 |
| 670.8 | A | 0.896 | 1.135 | 0.746 | 0.410 | 0.107 | 0.210 |
| 671.0 | A | -1.672 | -1.088 | -1.563 | 0.302 | 0.024 | -0.297 |
| 673.8 | A | -2.530 | -2.144 | -2.208 | 0.345 | 0.675 | 0.438 |
| 677.4 | A | 1.631 | 2.207 | 1.563 | 0.202 | 0.147 | -0.067 |
| 692.5 | A | -1.487 | -0.838 | -0.491 | -0.504 | -0.063 | 0.131 |
| 700.7 | A | 0.027 | 0.044 | 0.005 | 0.359 | 0.432 | -0.451 |
| 708.3 | A | -0.604 | -0.989 | -0.359 | 0.355 | -0.144 | 0.117 |
| 711.4 | A | -2.571 | -2.435 | -1.445 | -0.052 | -0.006 | -0.127 |

#### The lines of a powder

A powder sees only a tensor's mean a and its anisotropy γ, summed in squares over any partners. The activity, here for each primitive cell, is 45a² + 7γ², and the depolarisation ratio is 3γ²/(45a² + 4γ²), which is 0.75 unless the mode keeps the whole symmetry. For the strongest line, at 645 cm⁻¹ (A), a² = 8.4796 and γ² = 1.1981 Å⁴/amu, so 45a² + 7γ² = 389.97. A line's area is the activity times (ν₀ − ν)⁴ (n + 1)/ν, where ν₀ is the laser's 18,797 cm⁻¹ and n is the mode's occupation, here 0.047 at 300 K. These modes include polar ones. Light that is sent straight back makes a wave along its own path, whose field mixes those modes and moves some of their scattering to other frequencies. So the waves were found for 300 directions, and each one's scattering was shared among the modes that it is made of, with a weight of 1/(1 + (Δ/15 cm⁻¹)⁴) for its distance Δ from each. That usually lowers a polar line's activity, and mixing can raise it. The depolarisation ratios are those of the plain tensors. For this line the activity that is seen becomes 347.94. As the share of the light that is sent straight back, this line's is 38.6 × 10⁻⁹ per cm and steradian.

| cm⁻¹ | Symmetry | a² | γ² | Activity (Å⁴/amu) | Activity seen | Depolarisation | Area (strongest = 100) | Kinetic energy and motion |
| --- | --- | --- | --- | --- | --- | --- | --- | --- |
| 36.6 | A | 0.0074 | 0.179 | 1.58 | 1.48 | 0.51 | 50.9 | Tl 64% |
| 38.5 | A | 0.0025 | 0.0447 | 0.426 | 0.427 | 0.46 | 13.3 | Sb 46%, Tl 29%, O 17% |
| 41.8 | A | 0.0027 | 0.0696 | 0.607 | 0.609 | 0.52 | 16.2 | Sb 49%, Tl 27%, O 18% |
| 45.2 | A | 0.0071 | 0.0922 | 0.966 | 0.989 | 0.40 | 22.7 | Tl 58%, Sb 23% |
| 52.6 | A | 0.0267 | 0.124 | 2.07 | 2.03 | 0.22 | 34.9 | Tl 74% |
| 56.2 | A | 0.0088 | 0.0603 | 0.819 | 0.857 | 0.28 | 13.0 | Tl 77% |
| 62.9 | A | 0.0008 | 0.0349 | 0.280 | 0.284 | 0.60 | 3.5 | Au 48%, Tl 34% |
| 65.5 | A | 0.0002 | 0.0726 | 0.516 | 0.514 | 0.73 | 5.8 | Tl 44%, Au 32% |
| 67.7 | A | 0.0051 | 0.440 | 3.31 | 3.32 | 0.66 | 35.4 | Au 63%, K 16% |
| 71.3 | A | 0.0236 | 0.208 | 2.52 | 2.49 | 0.33 | 24.2 | Au 76% |
| 73.7 | A | 0.0008 | 0.0663 | 0.501 | 0.514 | 0.66 | 4.7 | Tl 50%, Au 20% |
| 78.7 | A | 0.0281 | 0.0629 | 1.70 | 1.83 | 0.12 | 14.8 | Au 34%, K 25%, Sb 17% |
| 81.3 | A | 0.0338 | 0.173 | 2.73 | 2.63 | 0.23 | 20.0 | Au 49%, Sb 19% |
| 83.1 | A | 0.0016 | 0.0219 | 0.225 | 0.224 | 0.41 | 1.6 | K 45%, Sb 25% |
| 86.4 | A | 0.0048 | 0.0789 | 0.769 | 0.785 | 0.44 | 5.4 | K 49%, Au 20%, Sb 15% |
| 89.6 | A | 0.0137 | 0.239 | 2.29 | 2.33 | 0.46 | 14.8 | Sb 35%, K 26%, Au 21% |
| 92.0 | A | 0.0015 | 0.0495 | 0.414 | 0.392 | 0.56 | 2.4 | K 52%, Sb 25% |
| 94.8 | A | 0 | 0.0111 | 0.0779 | 0.0809 | 0.75 | 0.5 | Sb 40%, K 30%, O 18% |
| 98.1 | A | 0.0024 | 0.0461 | 0.429 | 0.430 | 0.48 | 2.3 | Sb 48%, K 29%, O 18% |
| 103.3 | A | 0.0079 | 0.0321 | 0.581 | 0.571 | 0.20 | 2.8 | Sb 43%, K 28%, O 19% |
| 107.9 | A | 0.0377 | 0.0914 | 2.34 | 2.38 | 0.13 | 10.9 | K 48%, Sb 33% |
| 110.0 | A | 0.0028 | 0.0809 | 0.690 | 0.553 | 0.54 | 2.4 | K 39%, Sb 38%, O 16% |
| 110.2 | A | 0.0005 | 0.0364 | 0.276 | 0.331 | 0.66 | 1.5 | Sb 49%, K 32%, O 16% |
| 111.2 | A | 0.0020 | 0.0164 | 0.206 | 0.243 | 0.31 | 1.0 | Sb 79% |
| 112.3 | A | 0.0022 | 0.0320 | 0.321 | 0.333 | 0.43 | 1.4 | Sb 82% |
| 113.7 | A | 0.0005 | 0.0232 | 0.184 | 0.202 | 0.61 | 0.8 | Sb 72% |
| 114.7 | A | 0.0010 | 0.0314 | 0.266 | 0.269 | 0.55 | 1.1 | Sb 73%, O 16% |
| 115.5 | A | 0.0103 | 0.101 | 1.17 | 1.21 | 0.35 | 4.9 | Sb 62%, O 16% |
| 123.6 | A | 0.0520 | 0.328 | 4.63 | 4.49 | 0.27 | 16.1 | Sb 44%, K 30%, O 20% |
| 124.5 | A | 0.0017 | 0.0136 | 0.171 | 0.281 | 0.31 | 1.0 | K 82% |
| 126.6 | A | 0.0030 | 0.0111 | 0.213 | 0.232 | 0.19 | 0.8 | K 72%, Sb 16% |
| 128.3 | A | 0.0004 | 0.0490 | 0.362 | 0.352 | 0.68 | 1.2 | K 73% |
| 129.3 | A | 0.0072 | 0.0341 | 0.564 | 0.561 | 0.22 | 1.9 | K 73%, Sb 16% |
| 131.3 | A | 0.0048 | 0.0746 | 0.737 | 0.717 | 0.44 | 2.3 | K 64%, Sb 23% |
| 132.8 | A | 0.0003 | 0.0076 | 0.0652 | 0.230 | 0.53 | 0.7 | K 77%, Sb 15% |
| 134.4 | A | 0.0011 | 0.0253 | 0.228 | 0.275 | 0.50 | 0.9 | K 77% |
| 138.7 | A | 0.0157 | 0.142 | 1.70 | 1.81 | 0.33 | 5.3 | K 78% |
| 142.6 | A | 0.0851 | 0.101 | 4.53 | 4.18 | 0.07 | 11.7 | K 71%, Sb 17% |
| 150.4 | A | 0.0003 | 0.179 | 1.26 | 1.35 | 0.74 | 3.4 | K 37%, Sb 25%, Au 24% |
| 153.5 | A | 0.0014 | 0.104 | 0.791 | 0.683 | 0.65 | 1.7 | K 60%, Sb 15% |
| 155.5 | A | 0.0085 | 0.0041 | 0.409 | 0.420 | 0.03 | 1.0 | Sb 52%, K 37% |
| 159.0 | A | 0.0001 | 0.0121 | 0.0890 | 0.116 | 0.68 | 0.3 | Sb 62%, K 28% |
| 160.4 | A | 0.0110 | 0.0104 | 0.569 | 0.544 | 0.06 | 1.2 | K 57%, Sb 24%, O 18% |
| 160.9 | A | 0.0008 | 0.0640 | 0.484 | 0.562 | 0.66 | 1.3 | K 65%, O 18% |
| 162.8 | A | 0.0003 | 0.143 | 1.02 | 0.984 | 0.73 | 2.2 | Sb 45%, K 36% |
| 164.4 | A | 0.0047 | 0.0324 | 0.439 | 0.514 | 0.28 | 1.1 | K 63%, O 18%, Sb 18% |
| 165.1 | A | 0.0014 | 0.118 | 0.889 | 0.794 | 0.66 | 1.7 | K 45%, Sb 29%, O 18% |
| 167.0 | A | 0.0009 | 0.0618 | 0.474 | 0.579 | 0.64 | 1.2 | K 61%, Sb 22%, O 16% |
| 169.1 | A | 0 | 0.0296 | 0.207 | 0.178 | 0.75 | 0.4 | K 88% |
| 170.1 | A | 0.0013 | 0.0484 | 0.399 | 0.407 | 0.57 | 0.8 | K 81% |
| 172.6 | A | 0.0034 | 0.0906 | 0.788 | 0.769 | 0.53 | 1.6 | K 43%, O 22%, Sb 21% |
| 178.6 | A | 0.0038 | 0.110 | 0.942 | 0.887 | 0.54 | 1.7 | K 66%, O 20% |
| 188.4 | A | 0.0016 | 0.133 | 1.00 | 1.05 | 0.66 | 1.8 | O 45%, Sb 31%, K 22% |
| 192.5 | A | 0.0198 | 0.237 | 2.55 | 2.48 | 0.39 | 4.2 | O 41%, Sb 40%, K 17% |
| 194.6 | A | 0.0014 | 0.174 | 1.28 | 1.25 | 0.69 | 2.1 | O 53%, Sb 37% |
| 196.3 | A | 0.0042 | 0.149 | 1.23 | 1.22 | 0.57 | 2.0 | Sb 42%, O 41%, K 17% |
| 198.9 | A | 0.0002 | 0.271 | 1.90 | 1.91 | 0.74 | 3.0 | Sb 47%, O 39% |
| 200.0 | A | 0.0022 | 0.140 | 1.08 | 1.09 | 0.64 | 1.7 | O 52%, Sb 37% |
| 201.7 | A | 0.0323 | 0.0898 | 2.08 | 2.08 | 0.15 | 3.2 | O 50%, Sb 38% |
| 203.6 | A | 0.0008 | 0.744 | 5.25 | 5.27 | 0.74 | 8.1 | O 58%, Sb 31% |
| 204.2 | A | 0.0052 | 0.0776 | 0.778 | 0.809 | 0.43 | 1.2 | O 53%, Sb 36% |
| 207.7 | A | 0.0002 | 0.806 | 5.65 | 5.59 | 0.75 | 8.3 | O 78% |
| 209.4 | A | 0.0039 | 0.656 | 4.77 | 4.58 | 0.70 | 6.7 | O 67%, Sb 19% |
| 211.2 | A | 0.0086 | 0.414 | 3.29 | 3.42 | 0.61 | 5.0 | O 65%, Sb 23% |
| 214.6 | A | 0.0257 | 0.595 | 5.32 | 4.94 | 0.50 | 7.0 | O 67%, Sb 18% |
| 215.3 | A | 0.0060 | 0.0920 | 0.914 | 1.23 | 0.43 | 1.7 | O 72%, Sb 16% |
| 220.9 | A | 0.0062 | 1.16 | 8.39 | 8.35 | 0.71 | 11.2 | O 78% |
| 224.9 | A | 0.0026 | 0.310 | 2.29 | 2.28 | 0.68 | 3.0 | O 69%, Sb 16% |
| 226.0 | A | 0.0083 | 0.129 | 1.28 | 1.27 | 0.44 | 1.6 | O 67%, Sb 18% |
| 231.6 | A | 0.0217 | 0.416 | 3.89 | 3.88 | 0.47 | 4.8 | O 73% |
| 233.4 | A | 0.0348 | 0.460 | 4.78 | 4.81 | 0.40 | 5.9 | O 76% |
| 239.8 | A | 0.102 | 0.931 | 11.1 | 11.3 | 0.34 | 13.3 | O 81% |
| 242.7 | A | 0.260 | 0.145 | 12.7 | 12.3 | 0.04 | 14.3 | O 76% |
| 244.2 | A | 0.318 | 0.534 | 18.0 | 18.0 | 0.10 | 20.6 | O 85% |
| 247.5 | A | 0.0555 | 0.127 | 3.39 | 3.69 | 0.13 | 4.2 | O 82% |
| 252.0 | A | 0.228 | 0.752 | 15.5 | 15.8 | 0.17 | 17.3 | O 87% |
| 257.2 | A | 0.308 | 0.148 | 14.9 | 14.9 | 0.03 | 15.7 | O 77% |
| 259.2 | A | 0.0028 | 0.115 | 0.932 | 1.03 | 0.59 | 1.1 | O 77% |
| 263.4 | A | 0.110 | 0.117 | 5.76 | 5.31 | 0.06 | 5.4 | O 81% |
| 266.0 | A | 0.0127 | 1.90 | 13.9 | 13.9 | 0.70 | 13.9 | O 84% |
| 271.0 | A | 0.0040 | 0.0230 | 0.339 | 0.323 | 0.26 | 0.3 | O 50%, Sb 44% |
| 272.9 | A | 0.0025 | 0.176 | 1.34 | 1.34 | 0.65 | 1.3 | O 53%, Sb 41% |
| 274.4 | A | 0.0009 | 0.0539 | 0.419 | 0.400 | 0.63 | 0.4 | O 55%, Sb 39% |
| 282.7 | A | 0.0245 | 0.0556 | 1.49 | 1.51 | 0.13 | 1.4 | Sb 51%, O 46% |
| 286.2 | A | 0.0597 | 0.0838 | 3.27 | 3.26 | 0.08 | 2.9 | O 50%, Sb 47% |
| 295.6 | A | 0.0027 | 0.508 | 3.68 | 3.50 | 0.71 | 3.0 | Sb 61%, O 38% |
| 297.9 | A | 0.0001 | 0.243 | 1.70 | 1.81 | 0.75 | 1.5 | O 50%, Sb 49% |
| 299.1 | A | 0.0014 | 0.125 | 0.938 | 1.69 | 0.66 | 1.4 | O 54%, Sb 46% |
| 299.8 | A | 0.0119 | 0.455 | 3.72 | 2.87 | 0.58 | 2.4 | O 60%, Sb 39% |
| 304.7 | A | 0.0004 | 0.0910 | 0.653 | 0.630 | 0.72 | 0.5 | O 64%, Sb 35% |
| 306.1 | A | 0.0034 | 0.121 | 1.00 | 0.989 | 0.57 | 0.8 | O 65%, Sb 33% |
| 307.4 | A | 0.0023 | 0.239 | 1.78 | 1.92 | 0.68 | 1.5 | O 55%, Sb 44% |
| 308.7 | A | 0.0025 | 0.231 | 1.73 | 1.68 | 0.67 | 1.3 | O 53%, Sb 46% |
| 309.1 | A | 0.0052 | 0.291 | 2.28 | 2.04 | 0.62 | 1.6 | O 54%, Sb 43% |
| 309.8 | A | 0.0003 | 0.0547 | 0.398 | 0.833 | 0.70 | 0.7 | O 64%, Sb 35% |
| 313.3 | A | 0.0026 | 0.171 | 1.32 | 1.65 | 0.64 | 1.3 | O 58%, Sb 40% |
| 314.0 | A | 0.0767 | 0.135 | 4.40 | 3.58 | 0.10 | 2.8 | Sb 56%, O 43% |
| 316.1 | A | 0.0004 | 0.358 | 2.52 | 2.23 | 0.74 | 1.7 | O 59%, Sb 39% |
| 318.4 | A | 0.0852 | 0.0550 | 4.22 | 3.49 | 0.04 | 2.7 | O 70%, Sb 29% |
| 320.8 | A | 0.0277 | 0.148 | 2.28 | 2.55 | 0.24 | 1.9 | O 75%, Sb 22% |
| 323.9 | A | 0.0137 | 0.175 | 1.84 | 1.57 | 0.40 | 1.2 | O 72%, Sb 25% |
| 367.0 | A | 0.0269 | 0.261 | 3.04 | 2.97 | 0.35 | 1.8 | O 83%, Sb 17% |
| 372.1 | A | 0.0158 | 0.160 | 1.83 | 1.90 | 0.36 | 1.2 | O 81%, Sb 19% |
| 376.4 | A | 0.0003 | 0.202 | 1.42 | 1.18 | 0.74 | 0.7 | O 73%, Sb 25% |
| 383.4 | A | 0.114 | 0.0120 | 5.20 | 4.99 | 0.01 | 2.9 | O 73%, Sb 25% |
| 463.3 | A | 0.0375 | 0.132 | 2.61 | 2.90 | 0.18 | 1.3 | O 97%; stretches Sb–O |
| 465.0 | A | 0.0300 | 0.0506 | 1.70 | 1.25 | 0.10 | 0.6 | O 98%; stretches Sb–O |
| 469.0 | A | 0.0061 | 0.0806 | 0.837 | 0.830 | 0.41 | 0.4 | O 99%; stretches Sb–O |
| 471.3 | A | 0.0005 | 0.0593 | 0.440 | 0.459 | 0.68 | 0.2 | O 99%; stretches Sb–O |
| 480.1 | A | 0.0047 | 0.469 | 3.49 | 3.15 | 0.67 | 1.3 | O 99%; stretches Sb–O |
| 482.7 | A | 0.0018 | 0.275 | 2.01 | 1.84 | 0.70 | 0.8 | O 98%; stretches Sb–O |
| 487.4 | A | 0.0072 | 0.353 | 2.79 | 2.66 | 0.61 | 1.1 | O 98%; stretches Sb–O |
| 489.5 | A | 0.0315 | 0.547 | 5.25 | 4.87 | 0.46 | 2.0 | O 99%; stretches Sb–O |
| 503.1 | A | 0.0001 | 0.212 | 1.49 | 2.31 | 0.75 | 0.9 | O 91%; stretches Sb–O |
| 504.2 | A | 0.0033 | 0.548 | 3.98 | 3.40 | 0.70 | 1.4 | O 90%; stretches Sb–O |
| 506.4 | A | 0.0493 | 0.476 | 5.55 | 4.38 | 0.35 | 1.7 | O 91%; stretches Sb–O |
| 508.6 | A | 0.0989 | 0.363 | 6.99 | 6.76 | 0.18 | 2.7 | O 92%; stretches Sb–O |
| 520.1 | A | 0.0549 | 1.20 | 10.9 | 10.9 | 0.49 | 4.1 | O 89%; stretches Sb–O |
| 522.9 | A | 0.0112 | 0.558 | 4.41 | 4.63 | 0.61 | 1.8 | O 91%; stretches Sb–O |
| 524.2 | A | 0.0034 | 0.186 | 1.46 | 2.67 | 0.62 | 1.0 | O 90%; stretches Sb–O |
| 525.3 | A | 0.224 | 0.316 | 12.3 | 9.45 | 0.08 | 3.6 | O 92%; stretches Sb–O |
| 529.5 | A | 0.0009 | 0.681 | 4.81 | 4.76 | 0.74 | 1.8 | O 86%; stretches Sb–O |
| 533.2 | A | 0.0105 | 0.297 | 2.55 | 2.75 | 0.54 | 1.0 | O 90%; stretches Sb–O |
| 535.4 | A | 0.0321 | 1.26 | 10.2 | 8.82 | 0.58 | 3.2 | O 91%; stretches Sb–O |
| 536.3 | A | 0.0089 | 2.09 | 15.0 | 12.8 | 0.72 | 4.7 | O 88%; stretches Sb–O |
| 538.9 | A | 0.0006 | 0.132 | 0.947 | 7.21 | 0.72 | 2.6 | O 91%; stretches Sb–O |
| 539.3 | A | 0.0312 | 0.378 | 4.05 | 4.40 | 0.39 | 1.6 | O 89%; stretches Sb–O |
| 542.2 | A | 0.622 | 0.424 | 30.9 | 23.4 | 0.04 | 8.4 | O 88%; stretches Sb–O |
| 543.6 | A | 0.0188 | 0.114 | 1.64 | 3.87 | 0.26 | 1.4 | O 89%; stretches Sb–O |
| 544.9 | A | 0.0325 | 0.348 | 3.90 | 7.98 | 0.37 | 2.9 | O 89%; stretches Sb–O |
| 546.0 | A | 0.478 | 0.274 | 23.4 | 23.3 | 0.04 | 8.3 | O 90%; stretches Sb–O |
| 550.1 | A | 0.0537 | 0.156 | 3.51 | 26.1 | 0.15 | 9.2 | O 89%; stretches Sb–O |
| 550.8 | A | 1.61 | 0.452 | 75.7 | 43.4 | 0.02 | 15.3 | O 88%; stretches Sb–O |
| 552.6 | A | 0.151 | 0.113 | 7.59 | 12.9 | 0.05 | 4.5 | O 89%; stretches Sb–O |
| 556.0 | A | 0.375 | 0.704 | 21.8 | 21.2 | 0.11 | 7.4 | O 89%; stretches Sb–O |
| 560.4 | A | 0.0581 | 0.129 | 3.51 | 4.15 | 0.12 | 1.4 | O 89%; stretches Sb–O |
| 563.4 | A | 0.324 | 0.232 | 16.2 | 10.5 | 0.04 | 3.6 | O 88%; stretches Sb–O |
| 565.4 | A | 0.0030 | 0.341 | 2.52 | 5.86 | 0.68 | 2.0 | O 94%; stretches Sb–O |
| 569.6 | A | 0.0033 | 0.168 | 1.32 | 5.42 | 0.61 | 1.8 | O 95%; stretches Sb–O |
| 571.8 | A | 0.0027 | 0.627 | 4.51 | 6.52 | 0.72 | 2.2 | O 96%; stretches Sb–O |
| 572.2 | A | 0.0690 | 0.266 | 4.97 | 5.14 | 0.19 | 1.7 | O 96%; stretches Sb–O |
| 577.1 | A | 0.325 | 0.328 | 16.9 | 13.2 | 0.06 | 4.4 | O 97%; stretches Sb–O |
| 578.9 | A | 0.533 | 0.228 | 25.6 | 18.7 | 0.03 | 6.2 | O 96%; stretches Sb–O |
| 582.1 | A | 1.78 | 0.274 | 82.2 | 77.5 | 0.01 | 25.5 | O 97%; stretches Sb–O |
| 584.0 | A | 0.0044 | 0.239 | 1.87 | 6.50 | 0.62 | 2.1 | O 96%; stretches Sb–O |
| 592.3 | A | 0.0748 | 0.243 | 5.07 | 3.75 | 0.17 | 1.2 | O 83%, Sb 17%; stretches Sb–O |
| 602.2 | A | 0.0920 | 0.0824 | 4.72 | 4.94 | 0.06 | 1.6 | O 95%; stretches Sb–O |
| 607.6 | A | 0.281 | 0.123 | 13.5 | 15.0 | 0.03 | 4.7 | O 95%; stretches Sb–O |
| 638.2 | A | 0.126 | 1.38 | 15.3 | 16.9 | 0.37 | 4.9 | O 93%; stretches Sb–O |
| 641.4 | A | 1.84 | 2.30 | 99.0 | 87.4 | 0.07 | 25.3 | O 96%; stretches Sb–O |
| 644.6 | A | 0.393 | 2.03 | 31.9 | 36.5 | 0.24 | 10.5 | O 95%; stretches Sb–O |
| 645.4 | A | 8.48 | 1.20 | 390 | 348 | 0.01 | 100.0 | O 96%; stretches Sb–O |
| 646.7 | A | 0.528 | 0.323 | 26.0 | 87.7 | 0.04 | 25.1 | O 95%; stretches Sb–O |
| 648.3 | A | 6.80 | 0.520 | 309 | 201 | 0.01 | 57.4 | O 96%; stretches Sb–O |
| 649.4 | A | 0.571 | 0.978 | 32.6 | 92.6 | 0.10 | 26.4 | O 96%; stretches Sb–O |
| 651.2 | A | 0.533 | 0.627 | 28.4 | 37.0 | 0.07 | 10.5 | O 95%; stretches Sb–O |
| 652.4 | A | 0.574 | 0.368 | 28.4 | 28.9 | 0.04 | 8.2 | O 97%; stretches Sb–O |
| 653.4 | A | 0.479 | 1.59 | 32.7 | 21.8 | 0.17 | 6.2 | O 97%; stretches Sb–O |
| 656.4 | A | 0.0769 | 2.16 | 18.6 | 17.9 | 0.54 | 5.0 | O 95%; stretches Sb–O |
| 658.1 | A | 3.12 | 4.17 | 169 | 143 | 0.08 | 40.0 | O 96%; stretches Sb–O |
| 659.0 | A | 0.0493 | 4.63 | 34.6 | 49.2 | 0.67 | 13.8 | O 96%; stretches Sb–O |
| 660.1 | A | 1.53 | 0.844 | 74.9 | 104 | 0.03 | 29.0 | O 96%; stretches Sb–O |
| 661.0 | A | 4.58 | 0.847 | 212 | 157 | 0.01 | 43.9 | O 96%; stretches Sb–O |
| 662.3 | A | 0.0225 | 1.67 | 12.7 | 73.8 | 0.65 | 20.5 | O 94%; stretches Sb–O |
| 664.0 | A | 2.62 | 2.22 | 133 | 141 | 0.05 | 39.1 | O 95%; stretches Sb–O |
| 664.9 | A | 1.76 | 0.501 | 82.8 | 88.5 | 0.02 | 24.5 | O 95%; stretches Sb–O |
| 665.5 | A | 0.0020 | 1.35 | 9.51 | 47.3 | 0.74 | 13.1 | O 94%; stretches Sb–O |
| 666.8 | A | 2.97 | 0.688 | 138 | 78.9 | 0.02 | 21.7 | O 93%; stretches Sb–O |
| 668.0 | A | 0.282 | 1.45 | 22.9 | 38.1 | 0.24 | 10.5 | O 96%; stretches Sb–O |
| 670.8 | A | 0.856 | 0.788 | 44.1 | 48.6 | 0.06 | 13.3 | O 95%; stretches Sb–O |
| 671.0 | A | 2.08 | 0.828 | 99.2 | 76.6 | 0.03 | 21.0 | O 94%; stretches Sb–O |
| 673.8 | A | 5.26 | 2.43 | 254 | 189 | 0.03 | 51.3 | O 94%; stretches Sb–O |
| 677.4 | A | 3.24 | 0.577 | 150 | 142 | 0.01 | 38.4 | O 92%; stretches Sb–O |
| 692.5 | A | 0.881 | 1.59 | 50.8 | 50.5 | 0.10 | 13.3 | O 98%; stretches Sb–O and Au–O |
| 700.7 | A | 0.0006 | 1.56 | 10.9 | 11.7 | 0.75 | 3.0 | O 98%; stretches Au–O and Sb–O |
| 708.3 | A | 0.423 | 0.784 | 24.5 | 59.9 | 0.11 | 15.3 | O 97%; stretches Au–O and Sb–O |
| 711.4 | A | 4.62 | 1.19 | 216 | 177 | 0.02 | 45.0 | O 97%; stretches Sb–O and Au–O |

The Raman tensors are static ones, which hold for a laser well below the crystal's electronic transitions. On its k-mesh, r²SCAN+rVV10 gives a gap of 2.43 eV and a smallest direct gap of 2.48 eV. The r²SCAN run for the field gives a gap of 2.46 eV on its own mesh. The laser's 2.33 eV is 0.10 eV below the smallest calculated gap, where the approach to resonance can already strengthen some lines more than others.

These gaps are only a guide to where absorption starts, since semilocal functionals tend to make gaps too small, a k-mesh can miss the band edges, and excitons are left out. The modes' frequencies and symmetries don't depend on the laser, but the strengths are those of scattering far from resonance, and a spectrum measured with this laser may have different ones.

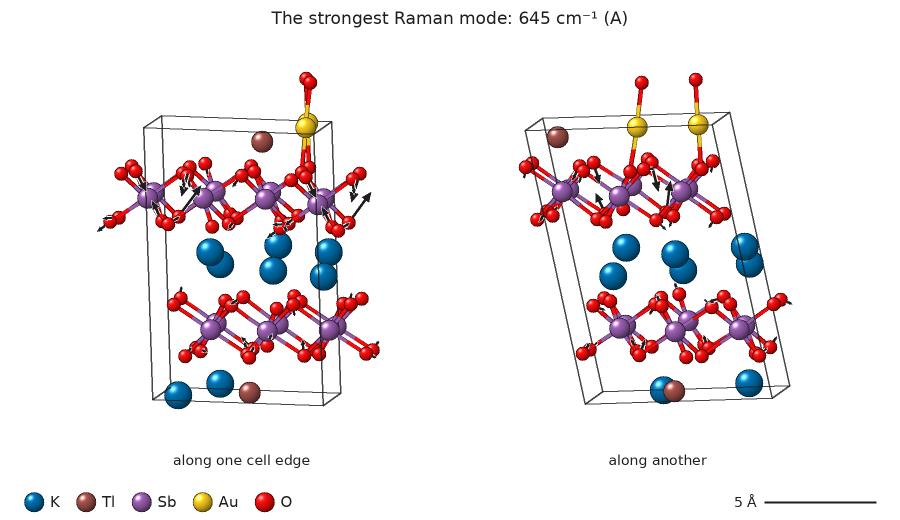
The strongest Raman mode of ordering F1-14 (P1), at 645 cm⁻¹ (A). Its kinetic energy and motion: O 96%; stretches Sb–O. The arrows give the atoms' displacements, much enlarged and seen along two edges of the cell. Those under 15% of the largest are left out.

With each line a Lorentzian of 6 cm⁻¹, an assumed width, the spectrum's peaks are as follows, in % of the tallest.

| cm⁻¹ | Height |
| --- | --- |
| 37 | 35.1 |
| 53 | 25.1 |
| 68 | 28.7 |
| 80 | 20.0 |
| 89 | 13.1 |
| 108 | 9.8 |
| 124 | 10.9 |
| 142 | 8.2 |
| 150 | 4.1 |
| 163 | 4.3 |
| 178 | 2.2 |
| 204 | 10.6 |
| 209 | 12.0 |
| 221 | 9.2 |
| 233 | 9.0 |
| 244 | 22.2 |
| 252 | 14.6 |
| 257 | 13.2 |
| 266 | 10.9 |
| 286 | 2.8 |
| 299 | 4.1 |
| 309 | 4.2 |
| 314 | 4.3 |
| 367 | 1.3 |
| 372 | 1.2 |
| 383 | 1.7 |
| 464 | 1.2 |
| 482 | 1.5 |
| 489 | 2.0 |
| 507 | 3.1 |
| 524 | 5.0 |
| 550 | 17.8 |
| 564 | 5.9 |
| 582 | 16.8 |
| 608 | 4.3 |
| 646 | 100.0 |
| 661 | 88.9 |
| 673 | 55.4 |
| 692 | 11.2 |
| 711 | 27.7 |

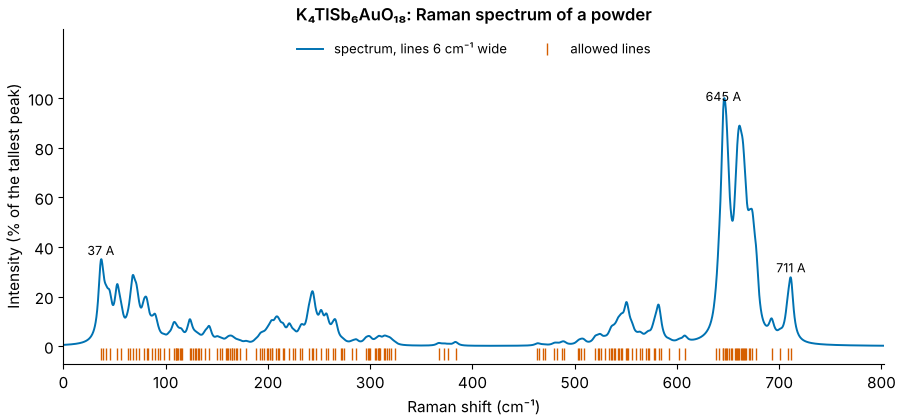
The Stokes Raman spectrum of a powder of ordering F1-14 (P1), for a laser at 532 nm and 300 K, with resonance left out, with an assumed width of 6 cm⁻¹. The ticks mark every real line that symmetry allows.

#### Error bars

The program's bound of 0.601 Å² is 7% of the largest slope, 9.04 Å². An area goes as a slope's square, so the strongest lines' areas are within about 14%, and weak lines' less well.

The error bars are numerical, and rounded up. They leave out the functional's own error, which is usually the larger, and all effects of temperature.

### Ordering F1-3 (P1)

#### The Raman tensors

A vibration scatters light if it changes the polarisability. The modes are from r²SCAN+rVV10. Third-order perturbation theory in r²SCAN, in our DFT code, gives how a shift of each atom changes the cell's polarisability. It bounds its own error by the change between its k-meshes and by a sum rule.

It returned these slopes of the polarisability in Å², for a shift of each atom along each axis, and 0.926 Å² as the bound on any one's error. They were then made to sum to zero over the atoms, and averaged over the symmetry.

| Atom | Shift | xx | yy | zz | yz | xz | xy |
| --- | --- | --- | --- | --- | --- | --- | --- |
| O1 | x | -2.8681 | -3.1370 | -1.1106 | -0.2251 | -0.7240 | 0.5707 |
| O1 | y | 2.6305 | 1.0179 | 0.8504 | 0.0348 | 0.0616 | 0.1278 |
| O1 | z | -3.3425 | -3.9850 | -0.7232 | -0.5377 | -0.3520 | -0.8971 |
| O2 | x | 2.5245 | 3.4022 | 0.7836 | -0.1299 | -0.2529 | -0.4183 |
| O2 | y | 1.8892 | 2.0113 | 1.0102 | 0.3837 | -0.1745 | -0.4109 |
| O2 | z | -4.0653 | -5.9447 | -2.8255 | -0.5155 | 0.1132 | 1.8120 |
| O3 | x | -0.5246 | 0.0542 | -0.1258 | 0.1803 | 0.4317 | -0.9344 |
| O3 | y | -3.8923 | -7.3705 | -3.9342 | -3.6208 | -0.3067 | -0.9312 |
| O3 | z | -4.5339 | -7.3776 | -4.3651 | -3.6460 | -0.3234 | -0.9231 |
| O4 | x | 1.7620 | 2.4823 | 0.9376 | 0.3272 | -1.0087 | -0.0740 |
| O4 | y | -1.7357 | 0.4583 | -0.0851 | -0.4169 | 0.5028 | -0.3953 |
| O4 | z | -3.3969 | -4.4158 | -4.3454 | 0.2657 | 1.1466 | -0.6323 |
| O5 | x | -2.0269 | -2.3419 | -1.1662 | -0.2182 | -0.7664 | -0.0776 |
| O5 | y | -1.2941 | -0.8135 | -0.3129 | -0.5564 | -0.4300 | 0.0054 |
| O5 | z | -3.4970 | -4.4049 | -3.7830 | -0.3996 | -0.1997 | 0.6720 |
| O6 | x | -0.8670 | -0.2138 | -0.1761 | 0.0263 | -0.7477 | -0.5398 |
| O6 | y | 2.2017 | 2.2731 | 0.9418 | -1.1909 | -0.1156 | -0.2743 |
| O6 | z | -5.5026 | -2.8397 | -4.0177 | 0.5017 | -0.1422 | 0.0057 |
| O7 | x | -2.4964 | -2.7323 | -1.1534 | 0.1106 | 1.0460 | 0.1405 |
| O7 | y | -1.1745 | 0.5352 | -0.2555 | 0.9451 | -0.0109 | 0.1044 |
| O7 | z | 3.4838 | 4.7764 | 4.4807 | 0.2914 | -0.2486 | -0.9709 |
| O8 | x | 0.9493 | 2.1817 | 1.0132 | -0.2226 | 0.7070 | -0.2099 |
| O8 | y | -2.0278 | -1.6257 | -1.0919 | 0.2233 | -0.4265 | -0.4392 |
| O8 | z | 3.3294 | 4.8856 | 4.8461 | -0.0885 | 0.2566 | 1.0195 |
| O9 | x | 0.1889 | 0.1093 | -0.1618 | 0.2228 | 0.4785 | -1.1244 |
| O9 | y | 2.1846 | 2.1581 | 0.7795 | 1.2419 | -0.0642 | 0.0820 |
| O9 | z | 5.6541 | 3.1436 | 4.4832 | 0.8053 | 0.1363 | -0.0082 |
| O10 | x | 1.6540 | 2.7453 | 0.1780 | 0.2306 | 0.7526 | 0.6320 |
| O10 | y | 2.1570 | 2.1355 | 1.6158 | 0.6600 | -0.3249 | -0.9773 |
| O10 | z | 3.8781 | 4.5785 | 3.9274 | 1.2182 | -1.1042 | -1.6978 |
| O11 | x | -4.0388 | -3.7368 | -3.2109 | -1.4307 | 2.1642 | 0.9239 |
| O11 | y | 3.5800 | 3.2210 | 2.7120 | 0.1940 | -1.4323 | -0.0647 |
| O11 | z | 6.7871 | 6.8097 | 5.1466 | 0.9824 | -2.8474 | -0.2206 |
| O12 | x | 0.2512 | 0.2782 | -0.0547 | -0.0130 | -0.4386 | 0.3583 |
| O12 | y | -3.8842 | -2.6533 | -1.1088 | 0.6484 | -0.0793 | 0.1326 |
| O12 | z | 5.9868 | 2.7947 | 2.6554 | -0.2325 | 0.2502 | -0.2114 |
| O13 | x | -1.3641 | -3.0814 | 0.2674 | -0.0988 | -0.5726 | 0.0081 |
| O13 | y | 3.4475 | 3.4128 | 2.3990 | -0.0400 | -0.5380 | 1.2795 |
| O13 | z | -4.7994 | -5.3751 | -5.0211 | 0.3998 | 1.7587 | -2.2405 |
| O14 | x | 5.4375 | 3.5035 | 3.4757 | -1.2637 | -2.2245 | 0.2604 |
| O14 | y | 1.3926 | 1.2952 | 0.4463 | -0.8493 | -0.6268 | 1.5833 |
| O14 | z | -5.5957 | -5.9029 | -5.1934 | 0.6738 | 2.9954 | 0.4590 |
| O15 | x | -1.6371 | -0.8300 | -2.4289 | -0.1461 | -0.9800 | 0.5267 |
| O15 | y | -3.4351 | -3.4426 | -1.3519 | -0.7310 | -0.5084 | -0.3000 |
| O15 | z | -6.6380 | -2.9444 | -6.9631 | 0.1078 | -2.9207 | 0.1147 |
| O16 | x | 2.2338 | 2.3018 | 1.0569 | 0.1902 | -0.8885 | -0.0608 |
| O16 | y | -0.9334 | 0.0292 | -0.1394 | -0.9570 | 0.3060 | -0.1719 |
| O16 | z | -3.5197 | -4.4836 | -4.3320 | -0.2094 | 0.2415 | -0.8400 |
| O17 | x | -1.1057 | -2.0403 | -0.8470 | -0.5534 | -0.8812 | -0.1396 |
| O17 | y | -1.8012 | -2.2518 | -1.6449 | -0.3518 | -0.1546 | 0.4875 |
| O17 | z | -3.4857 | -5.3529 | -5.3370 | -0.7341 | -0.1167 | 1.3912 |
| O18 | x | -0.2257 | 0.6181 | 0.6282 | 0.1528 | -0.1859 | -0.9285 |
| O18 | y | 2.3785 | 2.1685 | 0.9557 | -0.9157 | -0.0167 | 0.1224 |
| O18 | z | -4.9000 | -3.2243 | -4.1566 | 0.4396 | -0.1378 | -0.0701 |
| O19 | x | -1.3299 | -2.1240 | -0.5200 | 0.3735 | 0.7877 | -0.1358 |
| O19 | y | -1.6318 | -0.6887 | -0.4378 | 0.2657 | 0.5928 | 0.3240 |
| O19 | z | 3.4414 | 4.8389 | 3.7287 | -0.0988 | -0.6421 | -0.9785 |
| O20 | x | 2.2212 | 2.2276 | 1.4084 | -0.3812 | 0.9242 | -0.1092 |
| O20 | y | -0.7456 | -0.5767 | 0.1405 | 0.5999 | -0.4061 | -0.1199 |
| O20 | z | 3.1450 | 4.3767 | 4.2177 | -0.3881 | 0.2984 | 0.9182 |
| O21 | x | 0.1147 | 0.1177 | -0.4057 | -0.0591 | 0.1972 | -0.6011 |
| O21 | y | 2.0923 | 2.1462 | 0.9859 | 0.9852 | -0.0132 | 0.1061 |
| O21 | z | 4.3090 | 2.8386 | 3.4904 | 0.4146 | 0.3596 | 0.0219 |
| O22 | x | 2.9131 | 3.5183 | 2.0198 | -0.2189 | 0.0915 | -0.5712 |
| O22 | y | 1.8992 | 0.4632 | -0.2318 | 0.3552 | 0.2187 | -0.2687 |
| O22 | z | 3.9593 | 4.8758 | 1.7516 | 0.0799 | -0.3735 | -1.6777 |
| O23 | x | -2.6925 | -3.0022 | -1.0240 | -0.6703 | 0.4548 | -0.1916 |
| O23 | y | 1.4757 | 0.1167 | 0.5361 | -0.0127 | 0.1435 | 0.3044 |
| O23 | z | 4.1051 | 5.2820 | 2.6637 | 0.6152 | 0.0371 | 1.1760 |
| O24 | x | 1.5637 | -0.7219 | 1.9232 | 0.3196 | 0.3642 | 0.0727 |
| O24 | y | -3.9557 | -7.0923 | -3.1403 | 2.9487 | 0.0688 | 0.5777 |
| O24 | z | 5.3547 | 5.7685 | 6.7993 | -2.1691 | 1.2680 | 0.0629 |
| O25 | x | -6.2088 | -4.4207 | -3.0916 | 1.3988 | -2.7973 | 1.0537 |
| O25 | y | 2.7420 | 1.8304 | 1.4152 | -0.3156 | 1.3651 | -0.8270 |
| O25 | z | -7.2078 | -6.3762 | -4.2464 | 1.7522 | -2.9885 | 0.8434 |
| O26 | x | 3.0175 | 3.2983 | 0.7900 | 0.0866 | -0.5995 | 1.0090 |
| O26 | y | 2.7589 | 0.0358 | 0.3691 | -0.6863 | -0.0738 | -0.0079 |
| O26 | z | -2.0573 | -2.5016 | -0.0497 | -0.0038 | 0.6813 | 0.9657 |
| O27 | x | 0.4928 | 0.2375 | 0.1880 | -0.2705 | 0.2082 | 1.1728 |
| O27 | y | -3.8910 | -2.8238 | -1.1166 | -0.1945 | -0.1212 | 0.0244 |
| O27 | z | -6.2923 | -3.2011 | -2.9153 | 0.6078 | -0.1633 | -0.2078 |
| O28 | x | 1.6824 | 1.9524 | 0.5898 | 0.3947 | -1.0114 | -0.0001 |
| O28 | y | -2.0013 | -1.4687 | -1.5358 | -0.3935 | 0.3102 | -0.1796 |
| O28 | z | -3.8106 | -4.5415 | -4.4570 | 0.0153 | 0.4712 | -1.1592 |
| O29 | x | -0.9367 | -2.1232 | -0.7147 | -0.2001 | -0.9322 | -0.5139 |
| O29 | y | -2.0272 | -0.4624 | -0.2478 | -0.6539 | -0.6073 | 0.6618 |
| O29 | z | -3.5828 | -4.3794 | -4.4618 | -0.1195 | -0.7058 | 0.8517 |
| O30 | x | -0.1974 | -0.1142 | 0.0183 | -0.0814 | 0.4640 | -0.1345 |
| O30 | y | 2.6007 | 2.6120 | 1.5776 | -0.9536 | 0.0239 | -0.1570 |
| O30 | z | -5.4495 | -3.3303 | -5.1550 | 0.6155 | -0.3599 | 0.0130 |
| O31 | x | -1.9046 | -2.6702 | -1.2739 | 0.5776 | 0.6096 | 0.0596 |
| O31 | y | -1.5018 | -0.3576 | -0.6649 | 0.1382 | 0.6276 | 0.1631 |
| O31 | z | 3.9935 | 5.0911 | 4.8694 | -0.2199 | -0.5461 | -0.7571 |
| O32 | x | 0.9427 | 2.0012 | 0.5452 | -0.3829 | 0.8751 | -0.4461 |
| O32 | y | -2.0152 | -1.0079 | -0.4388 | 0.4425 | -0.5451 | -0.7237 |
| O32 | z | 3.9486 | 4.6943 | 3.8828 | -0.8890 | 0.5838 | 0.9192 |
| O33 | x | 0.9838 | 0.4421 | 0.3336 | -0.2293 | 0.7309 | -0.2079 |
| O33 | y | 2.5501 | 2.0943 | 1.1215 | 1.1142 | -0.0005 | 0.1548 |
| O33 | z | 5.1725 | 2.8705 | 4.5608 | 0.1909 | 0.3195 | -0.0649 |
| O34 | x | 4.5566 | 3.5061 | 3.5248 | 1.6547 | 2.5510 | 1.3161 |
| O34 | y | 3.5449 | 4.6279 | 2.4861 | 0.4179 | 1.6034 | 0.7453 |
| O34 | z | 7.0388 | 6.1660 | 5.0324 | 1.5193 | 3.1877 | 0.7271 |
| O35 | x | -3.6133 | -4.6907 | -2.6361 | 0.4802 | 0.4332 | -1.4568 |
| O35 | y | 1.3736 | -0.3010 | -1.6059 | 0.8361 | 0.0132 | -0.0326 |
| O35 | z | 2.7442 | 6.4736 | 5.4437 | -1.7870 | -0.6829 | 1.8406 |
| O36 | x | -1.1845 | -0.1368 | -0.1583 | 0.2650 | 0.4694 | 1.4355 |
| O36 | y | -2.6574 | -3.7877 | -1.2861 | 0.3085 | 0.0671 | -0.2526 |
| O36 | z | 3.9658 | 0.0556 | 0.5185 | 0.8364 | 0.5136 | -0.2070 |
| K1 | x | -0.5378 | 0.0687 | 0.2536 | 0.0064 | -0.0669 | -0.2253 |
| K1 | y | 0.0364 | -0.6229 | -0.3641 | 0.2252 | 0.0341 | 0.1270 |
| K1 | z | -0.2549 | 0.3391 | 0.2136 | -0.1660 | 0.0051 | 0.1629 |
| K2 | x | 0.2277 | -0.1792 | 0.0215 | 0.0113 | 0.4403 | 0.3783 |
| K2 | y | 0.2513 | -0.4841 | -0.1482 | 0.4545 | 0.0240 | -0.1580 |
| K2 | z | 0.2103 | 0.1809 | -1.9095 | -0.0586 | -0.0154 | -0.0141 |
| K3 | x | -0.2443 | 0.2036 | -0.0325 | -0.0184 | -0.3892 | 0.3477 |
| K3 | y | 0.3086 | -0.4098 | 0.0079 | -0.3693 | -0.0009 | 0.2200 |
| K3 | z | -0.3054 | -0.2240 | 2.1614 | 0.0058 | 0.0184 | 0.0125 |
| K4 | x | -0.1732 | 0.1416 | -0.0399 | 0.0176 | -0.3761 | 0.4059 |
| K4 | y | 0.4872 | -0.1897 | 0.0951 | -0.4549 | 0.0149 | 0.1829 |
| K4 | z | -0.1038 | -0.1492 | 2.2802 | -0.0146 | -0.0328 | -0.0230 |
| K5 | x | 0.1527 | -0.1957 | 0.0491 | 0.0151 | 0.4176 | 0.3545 |
| K5 | y | 0.4283 | -0.2317 | 0.1733 | 0.4751 | -0.0500 | -0.1797 |
| K5 | z | 0.3020 | 0.2039 | -1.9362 | -0.0081 | -0.0463 | 0.0319 |
| K6 | x | -0.1674 | 0.2562 | 0.0685 | 0.0619 | -0.4960 | 0.3984 |
| K6 | y | 0.3545 | -0.5067 | -0.0972 | -0.5002 | -0.0051 | 0.1908 |
| K6 | z | -0.1356 | -0.1724 | 2.1108 | -0.0793 | -0.1012 | -0.0145 |
| K7 | x | 0.7411 | 0.0323 | -0.1285 | -0.0488 | -0.0688 | 0.0922 |
| K7 | y | 0.0333 | -0.1010 | 0.3905 | 0.0765 | 0.0527 | -0.1639 |
| K7 | z | 0.5003 | -0.1282 | 0.0841 | 0.2742 | 0.0985 | 0.2483 |
| K8 | x | 0.2471 | -0.1844 | -0.0614 | -0.0079 | 0.4093 | 0.4039 |
| K8 | y | 0.4398 | -0.4450 | -0.0090 | 0.3539 | -0.0371 | -0.2193 |
| K8 | z | 0.1614 | 0.2839 | -2.0864 | -0.0226 | -0.1333 | -0.0210 |
| Sb1 | x | 1.3760 | -3.2059 | -1.4021 | -1.9813 | -1.3155 | -0.3999 |
| Sb1 | y | 1.6608 | -0.0092 | 1.2124 | 1.0744 | 2.3613 | -1.4386 |
| Sb1 | z | -1.7284 | -1.3534 | -0.6961 | -0.6721 | -1.0285 | -0.7529 |
| Sb2 | x | -0.8038 | -0.7146 | -0.0644 | -3.7643 | 0.1440 | -0.8370 |
| Sb2 | y | 1.3149 | -0.3598 | 2.1506 | 0.1565 | 1.8755 | 2.7795 |
| Sb2 | z | 0.4301 | 1.9613 | 1.2171 | 0.8409 | 0.2043 | -0.2373 |
| Sb3 | x | -1.6746 | 3.0746 | 1.7766 | 1.7407 | -1.2535 | -0.8737 |
| Sb3 | y | 1.3220 | 0.0208 | -0.0947 | -0.0720 | -1.4855 | 2.4663 |
| Sb3 | z | -0.3970 | 0.0073 | -0.3947 | -0.8502 | 0.8153 | 0.7147 |
| Sb4 | x | 1.2810 | 0.5207 | -0.5092 | 4.1431 | 0.9820 | 0.1239 |
| Sb4 | y | -0.3279 | -0.0630 | 0.3114 | 0.2071 | -1.3018 | -2.7174 |
| Sb4 | z | -0.0291 | 1.4174 | 1.4377 | 0.3115 | -0.5885 | 0.4499 |
| Sb5 | x | 3.1947 | 0.3923 | 2.2698 | -3.4889 | 1.0346 | 0.3389 |
| Sb5 | y | 0.7374 | 0.3931 | 0.4900 | 0.4036 | 0.9904 | -3.2550 |
| Sb5 | z | -0.5855 | -2.5697 | -0.3986 | 0.9098 | -0.3731 | 0.0197 |
| Sb6 | x | -2.6302 | 2.6733 | -0.7403 | -1.4652 | -2.3153 | 1.1073 |
| Sb6 | y | -1.5805 | -1.0345 | -1.2774 | 0.6970 | 3.0265 | 1.9213 |
| Sb6 | z | 2.3231 | 1.3564 | 0.7275 | -0.6063 | -0.3892 | 0.7430 |
| Sb7 | x | -2.6503 | -0.3541 | -3.2025 | 3.3437 | -0.1664 | -0.0159 |
| Sb7 | y | -1.2671 | 1.6162 | -1.2718 | -0.1051 | -1.4796 | 2.7529 |
| Sb7 | z | -0.4089 | -0.7485 | -1.2847 | 0.8777 | -0.6871 | -0.5164 |
| Sb8 | x | 3.0375 | -2.8699 | 2.9839 | 1.4604 | 0.7776 | 0.8585 |
| Sb8 | y | -2.1988 | -0.5603 | -0.6827 | 0.9493 | -2.4939 | -1.3427 |
| Sb8 | z | 0.8641 | -0.7588 | 0.6539 | -0.3515 | 1.2362 | -0.6490 |
| Sb9 | x | 0.9605 | -2.9119 | -0.1420 | -1.8727 | 0.4870 | 0.3672 |
| Sb9 | y | -0.7653 | -1.1013 | 0.6767 | -0.2037 | 3.2992 | -2.1371 |
| Sb9 | z | -1.4696 | -0.6343 | -2.5611 | -0.7485 | 0.5813 | 0.1433 |
| Sb10 | x | -1.1759 | 3.2304 | 1.6981 | -1.8251 | 0.9797 | -0.8366 |
| Sb10 | y | 1.4438 | 1.1897 | -0.9570 | -0.4962 | 3.8315 | 1.0383 |
| Sb10 | z | 2.3605 | 0.8052 | 1.3617 | -0.5362 | 0.5250 | -0.5691 |
| Sb11 | x | -2.0661 | 3.7694 | -0.0233 | 1.1646 | 0.2498 | 0.7940 |
| Sb11 | y | -2.4236 | -0.8914 | -0.2136 | -1.5562 | -3.7175 | 1.6587 |
| Sb11 | z | -0.9908 | -0.8234 | -1.6076 | -0.0921 | -0.1360 | -0.5063 |
| Sb12 | x | 0.8196 | -3.6062 | -3.0168 | 1.2985 | 1.3500 | -0.6621 |
| Sb12 | y | 0.2705 | 1.1985 | 0.2400 | -0.7747 | -3.8836 | -1.4141 |
| Sb12 | z | 1.2597 | 0.4466 | 1.0673 | 0.3905 | -0.4212 | 0.4233 |
| Au1 | x | -4.9204 | 1.6579 | -0.0302 | 0.1986 | 0.5152 | -0.7328 |
| Au1 | y | -3.4058 | 0.0113 | -0.0696 | -0.1837 | 0.0871 | 2.8522 |
| Au1 | z | 1.4559 | -0.1088 | -0.4219 | 0.2512 | 0.6718 | -0.5674 |
| Au2 | x | 6.9562 | -1.3730 | 0.1762 | -0.2585 | 0.7034 | -7.2726 |
| Au2 | y | -5.7241 | 10.4791 | 0.4405 | -0.6627 | -0.0134 | -2.0107 |
| Au2 | z | 1.1520 | -0.8899 | 0.2157 | -0.4879 | -1.5048 | 0.4607 |
| Tl1 | x | 0.2676 | -3.3185 | 0.4416 | -1.0610 | -0.4046 | 5.1287 |
| Tl1 | y | 7.0957 | -5.8016 | 0.6067 | -1.8719 | -1.1250 | -3.2356 |
| Tl1 | z | -0.6914 | -0.0177 | -2.9204 | -0.4304 | 1.4262 | -0.6222 |
| Tl2 | x | -0.4854 | 6.0321 | 0.2323 | 2.1341 | -1.3678 | 0.0920 |
| Tl2 | y | -0.7852 | -0.0146 | -1.3221 | 2.2742 | 1.0682 | 1.6293 |
| Tl2 | z | -2.5389 | 1.8369 | 2.5364 | 0.9686 | 0.1112 | 1.0335 |

Summing over the atoms with a mode's eigenvector, over the roots of the masses, gives its Raman tensor, in Å²/√amu. A degenerate mode has one for each partner.

| cm⁻¹ | Symmetry | xx | yy | zz | yz | xz | xy |
| --- | --- | --- | --- | --- | --- | --- | --- |
| 35.4 | A | -0.052 | -0.287 | -0.067 | -0.033 | 0.050 | 0.244 |
| 40.8 | A | 0.035 | -0.133 | 0.059 | -0.074 | -0.023 | 0.073 |
| 45.4 | A | 0.305 | -0.198 | -0.064 | 0.026 | 0.007 | -0.098 |
| 48.8 | A | -0.079 | -0.112 | -0.107 | -0.003 | 0.057 | 0.140 |
| 51.1 | A | 0.006 | -0.054 | 0.059 | 0.028 | -0.128 | 0.362 |
| 56.9 | A | 0.151 | -0.228 | 0.167 | -0.063 | -0.066 | 0.099 |
| 60.3 | A | 0.210 | -0.365 | -0.050 | 0.020 | 0.006 | 0.083 |
| 65.8 | A | 0.111 | 0.130 | 0.045 | 0.003 | -0.034 | -0.094 |
| 66.5 | A | 0.124 | -0.113 | 0.021 | -0.120 | -0.063 | 0.057 |
| 68.2 | A | -0.014 | -0.283 | -0.036 | -0.208 | 0.025 | -0.097 |
| 71.4 | A | 0.379 | 0.046 | 0.058 | 0.029 | 0.036 | -0.184 |
| 72.6 | A | 0.650 | -0.436 | 0.040 | -0.152 | -0.043 | -0.383 |
| 81.4 | A | -0.152 | 0.178 | -0.079 | -0.050 | 0.028 | -0.043 |
| 84.3 | A | -0.149 | 0.069 | 0.047 | -0.033 | -0.066 | 0.054 |
| 85.0 | A | 0.114 | 0.021 | 0.017 | 0.095 | 0.043 | -0.028 |
| 87.1 | A | -0.158 | 0.420 | 0.029 | -0.042 | 0.001 | -0.147 |
| 91.2 | A | 0.228 | 0.010 | -0.092 | -0.019 | 0.004 | -0.061 |
| 94.0 | A | 0.091 | 0.097 | 0.138 | -0.048 | 0.001 | 0.019 |
| 95.2 | A | -0.058 | 0.015 | 0.011 | -0.028 | -0.068 | -0.020 |
| 99.0 | A | -0.103 | -0.068 | 0.149 | -0.034 | -0.072 | -0.020 |
| 101.6 | A | 0.085 | -0.032 | 0.041 | 0.075 | -0.070 | -0.027 |
| 108.8 | A | -0.202 | 0.076 | -0.107 | 0.013 | 0.011 | 0.093 |
| 111.0 | A | -0.038 | -0.037 | -0.059 | -0.007 | -0.046 | -0.018 |
| 111.6 | A | 0.131 | -0.018 | 0.075 | -0.021 | -0.003 | -0.035 |
| 111.9 | A | 0.038 | -0.021 | -0.047 | 0.016 | 0.062 | 0.023 |
| 113.6 | A | 0.017 | -0.021 | -0.081 | 0.016 | 0.035 | -0.038 |
| 114.2 | A | 0.141 | -0.094 | -0.158 | -0.009 | 0.036 | -0.022 |
| 117.2 | A | -0.009 | 0.139 | 0.195 | -0.028 | 0.042 | 0.019 |
| 120.8 | A | 0.021 | 0.028 | -0.654 | -0.052 | 0.002 | 0.000 |
| 125.0 | A | 0.010 | 0.032 | 0.225 | -0.012 | 0.040 | 0.013 |
| 127.5 | A | 0.048 | -0.082 | 0.037 | -0.027 | 0.030 | 0.012 |
| 128.8 | A | -0.068 | -0.029 | -0.239 | -0.056 | -0.018 | 0.032 |
| 128.9 | A | -0.113 | 0.114 | -0.017 | 0.011 | 0.055 | 0.028 |
| 132.1 | A | -0.012 | -0.005 | -0.091 | -0.014 | 0.021 | 0.008 |
| 133.2 | A | -0.053 | -0.100 | -0.125 | -0.041 | 0.026 | -0.032 |
| 134.1 | A | -0.061 | 0.054 | 0.041 | 0.018 | -0.029 | -0.131 |
| 139.2 | A | 0.060 | 0.120 | 0.486 | 0.022 | 0.052 | -0.056 |
| 142.0 | A | -0.118 | -0.116 | -0.472 | 0.018 | 0.025 | -0.016 |
| 150.7 | A | 0.031 | -0.272 | 0.027 | 0.029 | -0.140 | 0.217 |
| 155.0 | A | 0.050 | 0.002 | 0.030 | -0.009 | -0.001 | -0.102 |
| 158.1 | A | 0.013 | 0.063 | -0.059 | -0.025 | 0.014 | 0.001 |
| 160.6 | A | 0.047 | -0.029 | 0.188 | 0.077 | -0.021 | -0.030 |
| 161.6 | A | 0.119 | 0.097 | -0.187 | -0.035 | 0.034 | 0.038 |
| 162.7 | A | 0.087 | 0.213 | -0.053 | 0.007 | -0.003 | 0.005 |
| 163.3 | A | 0.044 | 0.167 | 0.004 | -0.020 | 0.043 | -0.109 |
| 164.3 | A | 0.021 | -0.016 | -0.116 | 0.030 | 0.020 | -0.098 |
| 167.2 | A | -0.108 | 0.119 | 0.075 | 0.023 | 0.074 | -0.157 |
| 168.9 | A | 0.182 | -0.157 | -0.018 | 0.043 | 0.093 | -0.053 |
| 169.6 | A | -0.037 | -0.025 | -0.071 | -0.034 | 0.035 | 0.051 |
| 171.2 | A | 0.045 | -0.118 | 0.050 | 0.112 | -0.069 | 0.039 |
| 177.4 | A | -0.106 | 0.160 | -0.027 | 0.039 | 0.058 | 0.021 |
| 183.1 | A | 0.035 | 0.125 | 0.023 | -0.172 | 0.084 | -0.021 |
| 191.0 | A | -0.073 | 0.064 | -0.072 | 0.119 | 0.105 | -0.057 |
| 194.0 | A | 0.270 | 0.032 | 0.030 | -0.057 | -0.057 | -0.078 |
| 196.6 | A | 0.043 | 0.084 | -0.155 | 0.168 | 0.022 | -0.078 |
| 197.3 | A | -0.074 | -0.239 | 0.008 | -0.217 | -0.105 | 0.083 |
| 198.6 | A | 0.072 | -0.155 | 0.081 | -0.112 | -0.012 | 0.007 |
| 200.0 | A | 0.041 | -0.096 | 0.023 | -0.072 | 0.279 | -0.097 |
| 201.5 | A | -0.114 | -0.229 | 0.041 | -0.104 | 0.035 | 0.045 |
| 203.7 | A | -0.197 | 0.438 | 0.122 | -0.443 | 0.187 | 0.010 |
| 205.9 | A | -0.365 | -0.167 | -0.099 | -0.174 | 0.299 | 0.118 |
| 209.9 | A | -0.129 | 0.285 | -0.139 | -0.089 | -0.384 | -0.207 |
| 210.7 | A | -0.045 | 0.249 | 0.184 | -0.066 | 0.089 | 0.392 |
| 211.3 | A | -0.312 | 0.343 | 0.004 | 0.448 | 0.136 | -0.009 |
| 215.6 | A | -0.210 | -0.125 | 0.019 | 0.299 | -0.020 | -0.003 |
| 217.2 | A | 0.130 | 0.087 | 0.088 | 0.021 | 0.019 | 0.077 |
| 222.1 | A | 0.042 | 0.292 | 0.051 | -0.030 | -0.508 | 0.336 |
| 225.3 | A | 0.110 | 0.340 | 0.071 | -0.188 | -0.302 | -0.117 |
| 227.0 | A | 0.179 | -0.058 | -0.083 | 0.043 | 0.004 | 0.229 |
| 234.0 | A | 0.552 | 0.686 | -0.274 | 0.081 | 0.001 | 0.100 |
| 236.4 | A | -0.211 | -0.231 | -0.223 | 0.251 | 0.095 | -0.083 |
| 242.2 | A | -0.162 | 0.063 | -0.165 | -0.173 | -0.147 | -0.134 |
| 243.8 | A | 0.366 | 0.360 | 0.477 | -0.087 | -0.041 | 0.127 |
| 247.4 | A | 1.171 | 0.735 | 0.410 | -0.109 | 0.224 | -0.049 |
| 249.6 | A | 0.538 | 0.806 | -0.038 | 0.072 | 0.113 | 0.105 |
| 252.2 | A | 0.695 | 0.704 | 0.247 | 0.048 | 0.106 | 0.025 |
| 258.9 | A | -0.590 | -0.994 | -0.509 | -0.141 | -0.031 | -0.056 |
| 260.7 | A | 0.190 | -0.173 | -0.291 | 0.116 | -0.068 | 0.184 |
| 263.7 | A | -0.084 | -0.006 | -0.287 | -0.089 | -0.085 | 0.078 |
| 266.6 | A | -0.661 | -0.770 | 0.723 | -0.043 | -0.038 | -0.023 |
| 271.7 | A | 0.069 | 0.152 | -0.006 | -0.046 | 0.030 | 0.025 |
| 274.3 | A | -0.238 | -0.259 | -0.049 | -0.038 | -0.061 | 0.080 |
| 275.2 | A | -0.022 | 0.229 | 0.269 | 0.022 | 0.040 | 0.019 |
| 281.6 | A | -0.209 | -0.226 | -0.094 | 0.006 | -0.007 | 0.065 |
| 287.6 | A | -0.373 | -0.303 | -0.084 | 0.046 | -0.073 | -0.027 |
| 297.1 | A | -0.041 | 0.197 | -0.064 | 0.160 | -0.117 | -0.378 |
| 298.6 | A | -0.046 | 0.214 | 0.002 | -0.087 | -0.337 | -0.040 |
| 300.3 | A | 0.186 | -0.258 | 0.153 | -0.006 | -0.003 | -0.193 |
| 300.5 | A | 0.168 | 0.013 | 0.075 | 0.263 | 0.098 | 0.115 |
| 304.5 | A | 0.000 | 0.016 | -0.159 | 0.018 | 0.192 | 0.015 |
| 306.3 | A | 0.092 | -0.003 | 0.221 | 0.024 | 0.059 | -0.167 |
| 307.4 | A | 0.441 | -0.326 | 0.078 | -0.156 | 0.074 | 0.023 |
| 308.9 | A | -0.247 | 0.009 | -0.118 | -0.074 | -0.134 | -0.126 |
| 309.6 | A | -0.063 | -0.461 | -0.178 | 0.038 | 0.081 | -0.271 |
| 311.0 | A | -0.090 | -0.141 | -0.023 | -0.102 | -0.020 | 0.072 |
| 313.6 | A | 0.114 | 0.265 | 0.373 | -0.137 | -0.032 | -0.132 |
| 314.9 | A | -0.025 | 0.031 | 0.012 | 0.106 | 0.008 | 0.258 |
| 317.2 | A | -0.462 | -0.274 | -0.394 | -0.012 | -0.089 | 0.047 |
| 318.8 | A | -0.104 | -0.212 | -0.207 | -0.092 | -0.278 | -0.010 |
| 323.3 | A | -0.137 | -0.248 | -0.047 | -0.254 | 0.074 | -0.031 |
| 324.8 | A | 0.120 | 0.024 | 0.012 | 0.045 | 0.119 | 0.101 |
| 368.7 | A | 0.484 | 0.014 | 0.273 | -0.074 | -0.044 | 0.050 |
| 372.3 | A | -0.241 | -0.078 | -0.110 | 0.075 | -0.087 | -0.075 |
| 377.2 | A | -0.366 | -0.101 | -0.121 | -0.195 | -0.048 | 0.049 |
| 384.0 | A | -0.148 | -0.218 | 0.017 | 0.091 | 0.185 | -0.028 |
| 463.4 | A | 0.094 | 0.279 | 0.046 | -0.026 | -0.143 | -0.214 |
| 466.5 | A | 0.019 | -0.233 | -0.115 | -0.040 | 0.037 | -0.084 |
| 470.2 | A | 0.045 | 0.194 | 0.179 | 0.035 | -0.072 | 0.029 |
| 472.7 | A | -0.037 | 0.214 | 0.097 | -0.019 | 0.159 | 0.182 |
| 479.6 | A | 0.159 | -0.508 | -0.021 | 0.026 | 0.097 | 0.255 |
| 483.8 | A | 0.046 | -0.359 | -0.194 | -0.082 | 0.037 | 0.007 |
| 487.9 | A | -0.241 | 0.024 | -0.079 | 0.377 | 0.245 | 0.197 |
| 489.4 | A | 0.294 | 0.191 | 0.050 | 0.037 | -0.151 | 0.068 |
| 504.3 | A | -0.324 | 0.185 | 0.148 | 0.186 | 0.063 | 0.096 |
| 506.1 | A | 0.088 | -0.036 | -0.054 | 0.222 | 0.013 | 0.194 |
| 508.9 | A | 0.100 | 0.373 | 0.191 | -0.164 | -0.141 | -0.031 |
| 511.3 | A | 0.352 | 0.051 | 0.197 | 0.105 | 0.359 | 0.036 |
| 519.6 | A | -0.012 | -0.104 | -0.205 | -0.107 | 0.316 | -0.370 |
| 523.6 | A | 0.106 | -0.724 | -0.382 | 0.365 | 0.163 | -0.172 |
| 526.0 | A | 0.140 | 0.305 | 0.122 | 0.113 | -0.069 | 0.001 |
| 527.0 | A | -0.295 | -0.027 | -0.073 | -0.112 | -0.233 | 0.116 |
| 530.3 | A | 0.636 | 1.081 | 0.646 | 0.302 | 0.477 | -0.082 |
| 532.3 | A | 0.656 | 0.220 | 0.547 | 0.230 | -0.248 | 0.180 |
| 533.6 | A | 0.547 | 0.334 | 0.468 | -0.438 | 0.376 | -0.264 |
| 534.5 | A | 0.243 | -0.245 | 0.000 | 0.185 | -0.097 | -0.207 |
| 536.5 | A | -0.209 | -0.012 | -0.254 | 0.271 | -0.031 | 0.287 |
| 539.1 | A | -0.436 | 0.225 | -0.010 | 0.326 | -0.364 | -0.103 |
| 542.8 | A | -0.058 | -0.169 | 0.062 | 0.046 | -0.238 | 0.113 |
| 543.4 | A | -0.218 | -0.927 | -0.592 | -0.394 | 0.137 | -0.093 |
| 544.1 | A | -0.097 | -0.064 | -0.321 | 0.339 | -0.448 | -0.365 |
| 547.2 | A | 0.871 | 0.768 | 0.735 | -0.172 | -0.061 | 0.146 |
| 549.8 | A | -0.883 | -1.210 | -1.105 | 0.160 | -0.084 | -0.014 |
| 550.2 | A | 0.263 | 0.070 | 0.069 | -0.219 | -0.375 | 0.003 |
| 551.8 | A | -0.385 | -0.691 | -0.679 | -0.257 | -0.315 | -0.037 |
| 556.6 | A | 0.281 | -0.265 | 0.204 | -0.202 | 0.061 | -0.177 |
| 557.7 | A | 0.169 | 0.113 | 0.352 | -0.159 | 0.124 | -0.176 |
| 560.9 | A | -0.119 | -0.194 | -0.257 | 0.146 | -0.122 | -0.002 |
| 567.6 | A | -0.075 | 0.069 | 0.136 | -0.092 | -0.103 | 0.047 |
| 568.3 | A | -0.152 | -0.302 | -0.140 | 0.116 | 0.189 | 0.013 |
| 572.4 | A | -0.184 | -0.439 | -0.527 | 0.128 | -0.285 | 0.103 |
| 574.5 | A | 0.456 | 0.245 | 0.171 | 0.142 | 0.121 | -0.118 |
| 578.3 | A | -1.169 | -1.236 | -1.283 | 0.313 | 0.085 | -0.063 |
| 578.9 | A | -0.420 | -0.195 | -0.796 | -0.093 | 0.075 | 0.116 |
| 583.0 | A | -0.124 | -0.280 | -0.026 | -0.084 | -0.132 | 0.196 |
| 586.0 | A | 0.944 | 0.672 | 0.634 | 0.160 | 0.124 | -0.210 |
| 591.2 | A | -0.430 | -0.379 | -0.532 | -0.016 | 0.092 | 0.004 |
| 603.6 | A | 0.140 | 0.165 | 0.103 | 0.000 | -0.171 | 0.062 |
| 606.2 | A | -0.787 | -0.693 | -0.396 | 0.060 | -0.082 | 0.076 |
| 638.3 | A | -0.616 | -0.441 | -0.224 | 0.596 | -0.517 | 0.038 |
| 643.4 | A | -2.223 | -2.803 | -1.654 | -0.153 | -0.502 | 0.052 |
| 644.7 | A | -0.351 | -0.810 | -0.600 | 0.422 | 0.273 | 0.147 |
| 645.5 | A | -2.859 | -3.118 | -2.372 | 0.162 | 0.623 | -0.364 |
| 646.2 | A | 0.042 | -0.125 | -0.109 | -0.540 | -0.061 | -0.592 |
| 647.4 | A | -1.888 | -2.020 | -1.663 | -0.117 | -0.635 | 0.085 |
| 647.9 | A | 1.500 | 1.567 | 1.559 | -0.076 | -0.257 | 0.016 |
| 650.5 | A | -0.153 | 0.601 | 0.115 | -0.277 | 0.133 | 0.267 |
| 651.1 | A | -0.255 | -0.512 | -0.147 | -0.574 | 0.639 | 0.217 |
| 653.1 | A | 1.828 | 1.102 | 0.997 | 0.691 | 0.432 | -0.183 |
| 655.8 | A | -1.668 | -0.904 | -1.092 | -0.349 | -0.531 | -0.076 |
| 657.4 | A | 0.620 | 0.527 | 0.983 | -0.133 | 0.357 | 0.229 |
| 658.5 | A | 0.005 | -0.315 | -0.678 | -0.267 | 0.068 | -0.083 |
| 660.0 | A | 0.731 | 0.090 | 0.013 | -0.373 | -0.063 | 0.693 |
| 660.7 | A | -1.863 | -1.046 | -1.476 | 0.228 | -0.361 | -0.056 |
| 661.7 | A | -2.106 | -2.497 | -2.123 | -0.350 | 0.370 | -0.157 |
| 663.6 | A | -1.862 | -2.086 | -1.675 | 0.306 | 0.249 | -0.318 |
| 665.0 | A | -1.397 | -1.135 | -0.921 | -0.077 | -0.377 | 0.182 |
| 665.3 | A | -2.633 | -1.537 | -1.936 | 0.190 | -0.298 | 0.105 |
| 667.2 | A | 0.444 | 0.165 | 0.056 | -0.421 | -0.309 | -0.580 |
| 668.5 | A | 0.246 | 0.552 | 0.258 | 0.255 | 0.310 | 0.000 |
| 670.4 | A | 0.130 | -0.154 | -0.273 | 0.040 | 0.618 | 0.275 |
| 670.6 | A | -0.095 | 0.404 | 0.277 | -0.271 | 0.571 | 0.210 |
| 675.0 | A | -2.881 | -3.446 | -2.523 | -0.175 | 0.436 | -0.072 |
| 679.5 | A | -0.424 | -0.270 | -0.670 | 0.300 | -0.129 | 0.232 |
| 690.9 | A | -1.236 | -0.299 | -0.529 | 0.050 | 0.036 | -0.023 |
| 702.1 | A | -0.110 | 0.023 | -0.004 | 0.156 | 0.365 | 0.246 |
| 708.5 | A | -0.415 | -0.460 | -0.428 | -0.079 | 0.007 | 0.447 |
| 711.6 | A | 2.551 | 2.799 | 1.323 | 0.128 | 0.010 | -0.242 |

#### The lines of a powder

A powder sees only a tensor's mean a and its anisotropy γ, summed in squares over any partners. The activity, here for each primitive cell, is 45a² + 7γ², and the depolarisation ratio is 3γ²/(45a² + 4γ²), which is 0.75 unless the mode keeps the whole symmetry. For the strongest line, at 35 cm⁻¹ (A), a² = 0.0183 and γ² = 0.2411 Å⁴/amu, so 45a² + 7γ² = 2.51. A line's area is the activity times (ν₀ − ν)⁴ (n + 1)/ν, where ν₀ is the laser's 18,797 cm⁻¹ and n is the mode's occupation, here 5.404 at 300 K. These modes include polar ones. Light that is sent straight back makes a wave along its own path, whose field mixes those modes and moves some of their scattering to other frequencies. So the waves were found for 300 directions, and each one's scattering was shared among the modes that it is made of, with a weight of 1/(1 + (Δ/15 cm⁻¹)⁴) for its distance Δ from each. That usually lowers a polar line's activity, and mixing can raise it. The depolarisation ratios are those of the plain tensors. For this line the activity that is seen becomes 2.51. As the share of the light that is sent straight back, this line's is 35.4 × 10⁻⁹ per cm and steradian.

| cm⁻¹ | Symmetry | a² | γ² | Activity (Å⁴/amu) | Activity seen | Depolarisation | Area (strongest = 100) | Kinetic energy and motion |
| --- | --- | --- | --- | --- | --- | --- | --- | --- |
| 35.4 | A | 0.0183 | 0.241 | 2.51 | 2.51 | 0.40 | 100.0 | Tl 57%, Sb 29% |
| 40.8 | A | 0.0002 | 0.0669 | 0.476 | 0.485 | 0.73 | 14.7 | Sb 63%, O 24% |
| 45.4 | A | 0.0002 | 0.234 | 1.65 | 1.65 | 0.74 | 40.7 | Tl 65% |
| 48.8 | A | 0.0099 | 0.0696 | 0.932 | 1.03 | 0.29 | 22.1 | Tl 40%, Sb 34% |
| 51.1 | A | 0 | 0.454 | 3.18 | 3.03 | 0.75 | 59.9 | Tl 76% |
| 56.9 | A | 0.0009 | 0.204 | 1.47 | 1.46 | 0.71 | 23.6 | Tl 78% |
| 60.3 | A | 0.0047 | 0.271 | 2.11 | 2.09 | 0.63 | 30.3 | Au 56%, Tl 19% |
| 65.8 | A | 0.0091 | 0.0359 | 0.659 | 0.675 | 0.20 | 8.3 | Au 68% |
| 66.5 | A | 0.0001 | 0.107 | 0.756 | 1.05 | 0.74 | 12.6 | Tl 43%, Au 33% |
| 68.2 | A | 0.0123 | 0.227 | 2.14 | 2.05 | 0.47 | 23.5 | Tl 73% |
| 71.4 | A | 0.0258 | 0.214 | 2.66 | 3.04 | 0.32 | 32.1 | Au 73% |
| 72.6 | A | 0.0072 | 1.40 | 10.2 | 9.60 | 0.71 | 98.2 | Au 43%, Tl 34% |
| 81.4 | A | 0.0003 | 0.106 | 0.753 | 0.740 | 0.73 | 6.1 | K 45%, Sb 23%, Au 20% |
| 84.3 | A | 0.0001 | 0.0684 | 0.485 | 0.408 | 0.74 | 3.2 | K 42%, Au 21%, Sb 21% |
| 85.0 | A | 0.0026 | 0.0443 | 0.426 | 0.472 | 0.45 | 3.6 | K 46%, Sb 19% |
| 87.1 | A | 0.0094 | 0.331 | 2.74 | 2.81 | 0.57 | 20.6 | Au 30%, K 28%, Sb 28% |
| 91.2 | A | 0.0024 | 0.0919 | 0.750 | 0.711 | 0.58 | 4.8 | K 46%, Sb 31% |
| 94.0 | A | 0.0118 | 0.0101 | 0.602 | 0.585 | 0.05 | 3.7 | K 42%, Sb 35% |
| 95.2 | A | 0.0001 | 0.0224 | 0.162 | 0.159 | 0.71 | 1.0 | K 36%, Sb 35%, O 16% |
| 99.0 | A | 0.0001 | 0.0762 | 0.536 | 0.561 | 0.74 | 3.3 | Sb 47%, K 20%, O 20% |
| 101.6 | A | 0.0010 | 0.0440 | 0.351 | 0.344 | 0.60 | 1.9 | Sb 54%, O 21%, K 20% |
| 108.8 | A | 0.0060 | 0.0869 | 0.879 | 0.863 | 0.42 | 4.2 | Sb 43%, K 35%, O 17% |
| 111.0 | A | 0.0020 | 0.0081 | 0.147 | 0.146 | 0.20 | 0.7 | Sb 73% |
| 111.6 | A | 0.0039 | 0.0219 | 0.330 | 0.336 | 0.25 | 1.6 | Sb 79% |
| 111.9 | A | 0.0001 | 0.0194 | 0.140 | 0.149 | 0.71 | 0.7 | Sb 63%, O 17% |
| 113.6 | A | 0.0008 | 0.0160 | 0.149 | 0.154 | 0.48 | 0.7 | Sb 83% |
| 114.2 | A | 0.0014 | 0.0798 | 0.620 | 0.568 | 0.63 | 2.6 | Sb 76% |
| 117.2 | A | 0.0117 | 0.0420 | 0.821 | 0.819 | 0.18 | 3.5 | Sb 44%, K 35%, O 16% |
| 120.8 | A | 0.0407 | 0.468 | 5.11 | 5.10 | 0.38 | 20.8 | Sb 44%, K 33%, O 19% |
| 125.0 | A | 0.0079 | 0.0474 | 0.689 | 0.680 | 0.26 | 2.6 | K 79% |
| 127.5 | A | 0 | 0.0209 | 0.147 | 0.153 | 0.75 | 0.6 | K 76% |
| 128.8 | A | 0.0126 | 0.0509 | 0.923 | 0.778 | 0.20 | 2.8 | K 70%, Sb 18% |
| 128.9 | A | 0 | 0.0505 | 0.354 | 0.552 | 0.75 | 2.0 | K 78% |
| 132.1 | A | 0.0013 | 0.0090 | 0.120 | 0.329 | 0.29 | 1.1 | K 78% |
| 133.2 | A | 0.0086 | 0.0142 | 0.488 | 0.788 | 0.10 | 2.7 | K 76% |
| 134.1 | A | 0.0001 | 0.0665 | 0.471 | 0.580 | 0.73 | 2.0 | K 68%, Sb 20% |
| 139.2 | A | 0.0493 | 0.179 | 3.47 | 3.32 | 0.18 | 10.5 | K 65%, Sb 24% |
| 142.0 | A | 0.0554 | 0.130 | 3.40 | 2.93 | 0.13 | 9.0 | K 72% |
| 150.7 | A | 0.0051 | 0.293 | 2.28 | 2.26 | 0.63 | 6.3 | K 37%, Au 27%, Sb 23% |
| 155.0 | A | 0.0007 | 0.0332 | 0.266 | 0.268 | 0.60 | 0.7 | K 47%, Sb 28% |
| 158.1 | A | 0 | 0.0138 | 0.0978 | 0.104 | 0.73 | 0.3 | Sb 73%, K 16% |
| 160.6 | A | 0.0047 | 0.0583 | 0.619 | 0.619 | 0.39 | 1.5 | K 53%, Sb 27%, O 19% |
| 161.6 | A | 0.0001 | 0.0987 | 0.695 | 0.708 | 0.74 | 1.7 | Sb 44%, K 39% |
| 162.7 | A | 0.0068 | 0.0533 | 0.678 | 0.589 | 0.31 | 1.4 | K 45%, Sb 44% |
| 163.3 | A | 0.0051 | 0.0640 | 0.679 | 0.758 | 0.39 | 1.8 | K 55%, Sb 21%, O 21% |
| 164.3 | A | 0.0014 | 0.0478 | 0.396 | 0.405 | 0.57 | 1.0 | K 52%, Sb 25%, O 17% |
| 167.2 | A | 0.0008 | 0.136 | 0.989 | 0.989 | 0.70 | 2.3 | K 61%, Sb 18%, O 18% |
| 168.9 | A | 0 | 0.127 | 0.889 | 0.902 | 0.75 | 2.1 | K 83% |
| 169.6 | A | 0.0019 | 0.0167 | 0.204 | 0.206 | 0.33 | 0.5 | K 87% |
| 171.2 | A | 0.0001 | 0.0843 | 0.593 | 0.705 | 0.74 | 1.6 | K 53%, O 19%, Sb 18% |
| 177.4 | A | 0.0001 | 0.0715 | 0.504 | 0.434 | 0.74 | 0.9 | K 61%, O 25% |
| 183.1 | A | 0.0038 | 0.121 | 1.01 | 0.924 | 0.55 | 1.8 | K 56%, O 24%, Sb 19% |
| 191.0 | A | 0.0007 | 0.104 | 0.760 | 0.849 | 0.69 | 1.6 | Sb 37%, O 33%, K 26% |
| 194.0 | A | 0.0123 | 0.0945 | 1.21 | 1.16 | 0.30 | 2.1 | O 44%, Sb 41% |
| 196.6 | A | 0.0001 | 0.154 | 1.08 | 1.09 | 0.75 | 1.9 | O 44%, Sb 31%, K 25% |
| 197.3 | A | 0.0103 | 0.243 | 2.17 | 2.00 | 0.51 | 3.5 | O 53%, Sb 34% |
| 198.6 | A | 0 | 0.0919 | 0.643 | 0.700 | 0.75 | 1.2 | O 45%, Sb 43% |
| 200.0 | A | 0.0001 | 0.295 | 2.07 | 2.10 | 0.75 | 3.6 | O 48%, Sb 41% |
| 201.5 | A | 0.0102 | 0.0973 | 1.14 | 1.12 | 0.34 | 1.9 | O 49%, Sb 42% |
| 203.7 | A | 0.0147 | 0.996 | 7.63 | 7.65 | 0.64 | 12.8 | O 61%, Sb 24% |
| 205.9 | A | 0.0443 | 0.457 | 5.20 | 5.22 | 0.36 | 8.6 | O 60%, Sb 30% |
| 209.9 | A | 0 | 0.770 | 5.39 | 5.40 | 0.75 | 8.6 | O 77% |
| 210.7 | A | 0.0167 | 0.569 | 4.73 | 4.46 | 0.56 | 7.1 | O 66%, Sb 17%, K 16% |
| 211.3 | A | 0.0001 | 0.980 | 6.87 | 6.97 | 0.75 | 11.0 | O 62%, Sb 25% |
| 215.6 | A | 0.0111 | 0.309 | 2.66 | 2.73 | 0.53 | 4.2 | O 57%, Sb 23%, K 20% |
| 217.2 | A | 0.0103 | 0.0219 | 0.618 | 0.559 | 0.12 | 0.8 | O 64%, Sb 18%, K 16% |
| 222.1 | A | 0.0164 | 1.18 | 8.96 | 9.01 | 0.65 | 13.1 | O 78% |
| 225.3 | A | 0.0303 | 0.484 | 4.75 | 4.75 | 0.44 | 6.7 | O 68%, Sb 17% |
| 227.0 | A | 0.0002 | 0.225 | 1.58 | 1.53 | 0.74 | 2.2 | O 68%, K 17%, Sb 15% |
| 234.0 | A | 0.103 | 0.861 | 10.7 | 10.7 | 0.32 | 14.4 | O 79% |
| 236.4 | A | 0.0491 | 0.237 | 3.87 | 3.91 | 0.22 | 5.1 | O 80% |
| 242.2 | A | 0.0077 | 0.260 | 2.17 | 2.12 | 0.56 | 2.7 | O 78% |
| 243.8 | A | 0.161 | 0.0888 | 7.85 | 7.75 | 0.04 | 9.7 | O 74% |
| 247.4 | A | 0.596 | 0.631 | 31.2 | 32.5 | 0.06 | 39.8 | O 86% |
| 249.6 | A | 0.190 | 0.645 | 13.1 | 12.0 | 0.17 | 14.5 | O 82% |
| 252.2 | A | 0.301 | 0.248 | 15.3 | 15.7 | 0.05 | 18.7 | O 87% |
| 258.9 | A | 0.486 | 0.274 | 23.8 | 23.2 | 0.04 | 26.5 | O 78% |
| 260.7 | A | 0.0083 | 0.344 | 2.79 | 2.82 | 0.59 | 3.2 | O 78% |
| 263.7 | A | 0.0158 | 0.127 | 1.60 | 1.74 | 0.31 | 1.9 | O 82% |
| 266.6 | A | 0.0557 | 2.09 | 17.1 | 17.2 | 0.58 | 18.7 | O 84% |
| 271.7 | A | 0.0052 | 0.0297 | 0.440 | 0.498 | 0.25 | 0.5 | O 49%, Sb 46% |
| 274.3 | A | 0.0332 | 0.0749 | 2.02 | 2.04 | 0.13 | 2.1 | O 60%, Sb 33% |
| 275.2 | A | 0.0251 | 0.0819 | 1.70 | 1.65 | 0.17 | 1.7 | O 50%, Sb 46% |
| 281.6 | A | 0.0312 | 0.0283 | 1.60 | 1.65 | 0.06 | 1.7 | Sb 53%, O 44% |
| 287.6 | A | 0.0641 | 0.0932 | 3.54 | 3.43 | 0.09 | 3.3 | O 52%, Sb 45% |
| 297.1 | A | 0.0010 | 0.608 | 4.30 | 4.28 | 0.74 | 3.9 | Sb 63%, O 37% |
| 298.6 | A | 0.0032 | 0.426 | 3.13 | 2.74 | 0.69 | 2.5 | O 50%, Sb 49% |
| 300.3 | A | 0.0007 | 0.296 | 2.10 | 2.16 | 0.73 | 2.0 | O 51%, Sb 48% |
| 300.5 | A | 0.0073 | 0.294 | 2.39 | 2.30 | 0.59 | 2.1 | O 60%, Sb 40% |
| 304.5 | A | 0.0023 | 0.140 | 1.09 | 1.05 | 0.63 | 0.9 | O 63%, Sb 36% |
| 306.3 | A | 0.0107 | 0.134 | 1.42 | 1.63 | 0.40 | 1.4 | O 65%, Sb 33% |
| 307.4 | A | 0.0041 | 0.533 | 3.92 | 3.87 | 0.69 | 3.4 | O 50%, Sb 49% |
| 308.9 | A | 0.0140 | 0.167 | 1.80 | 3.03 | 0.39 | 2.6 | O 66%, Sb 32% |
| 309.6 | A | 0.0546 | 0.369 | 5.04 | 3.95 | 0.28 | 3.4 | O 51%, Sb 47% |
| 311.0 | A | 0.0072 | 0.0582 | 0.730 | 0.973 | 0.31 | 0.8 | O 62%, Sb 37% |
| 313.6 | A | 0.0628 | 0.162 | 3.96 | 2.86 | 0.14 | 2.4 | Sb 55%, O 44% |
| 314.9 | A | 0 | 0.237 | 1.66 | 2.04 | 0.75 | 1.7 | O 59%, Sb 40% |
| 317.2 | A | 0.142 | 0.0579 | 6.79 | 6.26 | 0.03 | 5.2 | O 64%, Sb 34% |
| 318.8 | A | 0.0304 | 0.268 | 3.24 | 3.05 | 0.33 | 2.5 | O 71%, Sb 29% |
| 323.3 | A | 0.0208 | 0.243 | 2.63 | 2.26 | 0.38 | 1.8 | O 76%, Sb 22% |
| 324.8 | A | 0.0027 | 0.0901 | 0.752 | 1.31 | 0.56 | 1.1 | O 72%, Sb 24% |
| 368.7 | A | 0.0662 | 0.196 | 4.35 | 4.28 | 0.16 | 2.9 | O 83%, Sb 17% |
| 372.3 | A | 0.0204 | 0.0789 | 1.47 | 1.53 | 0.19 | 1.0 | O 79%, Sb 20% |
| 377.2 | A | 0.0384 | 0.193 | 3.08 | 2.93 | 0.23 | 1.9 | O 75%, Sb 23% |
| 384.0 | A | 0.0135 | 0.174 | 1.82 | 1.65 | 0.40 | 1.0 | O 73%, Sb 25% |
| 463.4 | A | 0.0195 | 0.246 | 2.60 | 2.51 | 0.40 | 1.2 | O 97%; stretches Sb–O |
| 466.5 | A | 0.0120 | 0.0777 | 1.08 | 0.845 | 0.27 | 0.4 | O 98%; stretches Sb–O |
| 470.2 | A | 0.0194 | 0.0420 | 1.17 | 1.27 | 0.12 | 0.6 | O 99%; stretches Sb–O |
| 472.7 | A | 0.0083 | 0.223 | 1.93 | 2.17 | 0.53 | 1.0 | O 99%; stretches Sb–O |
| 479.6 | A | 0.0152 | 0.583 | 4.76 | 4.40 | 0.58 | 2.0 | O 99%; stretches Sb–O |
| 483.8 | A | 0.0286 | 0.149 | 2.33 | 2.54 | 0.24 | 1.2 | O 99%; stretches Sb–O |
| 487.9 | A | 0.0098 | 0.778 | 5.89 | 5.23 | 0.66 | 2.4 | O 98%; stretches Sb–O |
| 489.4 | A | 0.0317 | 0.132 | 2.35 | 2.42 | 0.20 | 1.1 | O 99%; stretches Sb–O |
| 504.3 | A | 0 | 0.384 | 2.69 | 2.45 | 0.75 | 1.1 | O 90%; stretches Sb–O |
| 506.1 | A | 0 | 0.279 | 1.96 | 2.49 | 0.75 | 1.1 | O 90%; stretches Sb–O |
| 508.9 | A | 0.0490 | 0.201 | 3.61 | 3.24 | 0.20 | 1.4 | O 91%; stretches Sb–O |
| 511.3 | A | 0.0401 | 0.492 | 5.25 | 4.34 | 0.39 | 1.8 | O 92%; stretches Sb–O |
| 519.6 | A | 0.0114 | 0.773 | 5.92 | 6.54 | 0.64 | 2.7 | O 89%; stretches Sb–O |
| 523.6 | A | 0.111 | 1.09 | 12.6 | 10.5 | 0.35 | 4.3 | O 90%; stretches Sb–O |
| 526.0 | A | 0.0357 | 0.0824 | 2.18 | 3.53 | 0.13 | 1.4 | O 91%; stretches Sb–O |
| 527.0 | A | 0.0174 | 0.302 | 2.90 | 3.37 | 0.46 | 1.4 | O 90%; stretches Sb–O |
| 530.3 | A | 0.620 | 1.17 | 36.1 | 35.0 | 0.11 | 14.2 | O 87%; stretches Sb–O |
| 532.3 | A | 0.225 | 0.594 | 14.3 | 14.3 | 0.14 | 5.8 | O 90%; stretches Sb–O |
| 533.6 | A | 0.202 | 1.24 | 17.8 | 13.5 | 0.27 | 5.4 | O 88%; stretches Sb–O |
| 534.5 | A | 0 | 0.438 | 3.07 | 7.44 | 0.75 | 3.0 | O 91%; stretches Sb–O |
| 536.5 | A | 0.0250 | 0.519 | 4.76 | 4.53 | 0.49 | 1.8 | O 90%; stretches Sb–O |
| 539.1 | A | 0.0054 | 1.09 | 7.84 | 8.00 | 0.71 | 3.2 | O 91%; stretches Sb–O |
| 542.8 | A | 0.0030 | 0.254 | 1.92 | 7.88 | 0.66 | 3.1 | O 89%; stretches Sb–O |
| 543.4 | A | 0.335 | 0.926 | 21.6 | 16.7 | 0.15 | 6.5 | O 90%; stretches Sb–O |
| 544.1 | A | 0.0258 | 1.40 | 11.0 | 13.0 | 0.62 | 5.1 | O 88%; stretches Sb–O |
| 547.2 | A | 0.626 | 0.179 | 29.4 | 22.0 | 0.02 | 8.6 | O 90%; stretches Sb–O |
| 549.8 | A | 1.14 | 0.183 | 52.4 | 41.3 | 0.01 | 15.9 | O 89%; stretches Sb–O |
| 550.2 | A | 0.0180 | 0.604 | 5.04 | 18.0 | 0.56 | 7.0 | O 88%; stretches Sb–O |
| 551.8 | A | 0.343 | 0.590 | 19.5 | 18.4 | 0.10 | 7.1 | O 90%; stretches Sb–O |
| 556.6 | A | 0.0053 | 0.489 | 3.66 | 3.16 | 0.67 | 1.2 | O 89%; stretches Sb–O |
| 557.7 | A | 0.0447 | 0.262 | 3.85 | 3.62 | 0.26 | 1.4 | O 89%; stretches Sb–O |
| 560.9 | A | 0.0361 | 0.123 | 2.49 | 2.79 | 0.17 | 1.0 | O 88%; stretches Sb–O |
| 567.6 | A | 0.0019 | 0.0989 | 0.777 | 3.05 | 0.62 | 1.1 | O 94%; stretches Sb–O |
| 568.3 | A | 0.0393 | 0.172 | 2.97 | 3.61 | 0.21 | 1.3 | O 95%; stretches Sb–O |
| 572.4 | A | 0.147 | 0.420 | 9.54 | 8.15 | 0.15 | 3.0 | O 97%; stretches Sb–O |
| 574.5 | A | 0.0846 | 0.212 | 5.29 | 8.16 | 0.14 | 3.0 | O 96%; stretches Sb–O |
| 578.3 | A | 1.51 | 0.338 | 70.4 | 41.5 | 0.01 | 15.0 | O 96%; stretches Sb–O |
| 578.9 | A | 0.221 | 0.360 | 12.5 | 29.3 | 0.09 | 10.6 | O 97%; stretches Sb–O |
| 583.0 | A | 0.0205 | 0.238 | 2.59 | 3.20 | 0.38 | 1.1 | O 98%; stretches Sb–O |
| 586.0 | A | 0.563 | 0.341 | 27.7 | 27.0 | 0.04 | 9.6 | O 93%; stretches Sb–O |
| 591.2 | A | 0.200 | 0.0446 | 9.30 | 14.6 | 0.01 | 5.1 | O 84%, Sb 16%; stretches Sb–O |
| 603.6 | A | 0.0184 | 0.102 | 1.54 | 1.56 | 0.25 | 0.5 | O 95%; stretches Sb–O |
| 606.2 | A | 0.391 | 0.173 | 18.8 | 18.9 | 0.03 | 6.4 | O 95%; stretches Sb–O |
| 638.3 | A | 0.182 | 1.99 | 22.1 | 24.9 | 0.37 | 7.9 | O 94%; stretches Sb–O |
| 643.4 | A | 4.96 | 1.82 | 236 | 187 | 0.02 | 58.9 | O 96%; stretches Sb–O |
| 644.7 | A | 0.344 | 0.981 | 22.4 | 76.1 | 0.15 | 23.9 | O 95%; stretches Sb–O |
| 645.5 | A | 7.75 | 2.07 | 363 | 218 | 0.02 | 68.3 | O 95%; stretches Sb–O |
| 646.2 | A | 0.0041 | 1.96 | 13.9 | 61.1 | 0.73 | 19.1 | O 95%; stretches Sb–O |
| 647.4 | A | 3.45 | 1.37 | 165 | 169 | 0.03 | 52.8 | O 95%; stretches Sb–O |
| 647.9 | A | 2.38 | 0.221 | 109 | 122 | 0.01 | 38.0 | O 97%; stretches Sb–O |
| 650.5 | A | 0.0352 | 0.936 | 8.14 | 53.1 | 0.53 | 16.5 | O 97%; stretches Sb–O |
| 651.1 | A | 0.0929 | 2.46 | 21.4 | 19.9 | 0.53 | 6.2 | O 96%; stretches Sb–O |
| 653.1 | A | 1.71 | 2.71 | 96.1 | 80.2 | 0.09 | 24.7 | O 96%; stretches Sb–O |
| 655.8 | A | 1.49 | 1.70 | 79.0 | 79.4 | 0.07 | 24.4 | O 96%; stretches Sb–O |
| 657.4 | A | 0.504 | 0.766 | 28.0 | 27.7 | 0.09 | 8.5 | O 95%; stretches Sb–O |
| 658.5 | A | 0.109 | 0.598 | 9.08 | 37.1 | 0.25 | 11.3 | O 94%; stretches Sb–O |
| 660.0 | A | 0.0775 | 2.34 | 19.8 | 38.3 | 0.55 | 11.6 | O 96%; stretches Sb–O |
| 660.7 | A | 2.14 | 1.06 | 104 | 88.0 | 0.03 | 26.7 | O 95%; stretches Sb–O |
| 661.7 | A | 5.03 | 1.000 | 233 | 147 | 0.01 | 44.5 | O 94%; stretches Sb–O |
| 663.6 | A | 3.51 | 0.898 | 164 | 241 | 0.02 | 72.9 | O 95%; stretches Sb–O |
| 665.0 | A | 1.33 | 0.714 | 64.6 | 56.3 | 0.03 | 17.0 | O 95%; stretches Sb–O |
| 665.3 | A | 4.14 | 1.33 | 196 | 104 | 0.02 | 31.4 | O 96%; stretches Sb–O |
| 667.2 | A | 0.0491 | 1.94 | 15.8 | 44.6 | 0.58 | 13.4 | O 94%; stretches Sb–O |
| 668.5 | A | 0.124 | 0.573 | 9.58 | 31.7 | 0.22 | 9.5 | O 94%; stretches Sb–O |
| 670.4 | A | 0.0098 | 1.51 | 11.0 | 41.6 | 0.70 | 12.4 | O 95%; stretches Sb–O |
| 670.6 | A | 0.0381 | 1.53 | 12.4 | 16.4 | 0.59 | 4.9 | O 95%; stretches Sb–O |
| 675.0 | A | 8.70 | 1.33 | 401 | 316 | 0.01 | 93.5 | O 94%; stretches Sb–O |
| 679.5 | A | 0.207 | 0.603 | 13.5 | 16.9 | 0.15 | 5.0 | O 92%; stretches Sb–O |
| 690.9 | A | 0.473 | 0.728 | 26.4 | 27.1 | 0.09 | 7.8 | O 97%; stretches Sb–O and Au–O |
| 702.1 | A | 0.0009 | 0.669 | 4.72 | 5.26 | 0.74 | 1.5 | O 98%; stretches Au–O and Sb–O |
| 708.5 | A | 0.188 | 0.619 | 12.8 | 49.1 | 0.17 | 13.6 | O 97%; stretches Au–O and Sb–O |
| 711.6 | A | 4.95 | 2.10 | 237 | 198 | 0.03 | 54.6 | O 96%; stretches Sb–O and Au–O |

The Raman tensors are static ones, which hold for a laser well below the crystal's electronic transitions. On its k-mesh, r²SCAN+rVV10 gives a gap of 2.32 eV and a smallest direct gap of 2.50 eV. The r²SCAN run for the field gives a gap of 2.35 eV on its own mesh. The laser's 2.33 eV lies within the range of these gaps, so the light may be absorbed, and the scattering may be resonant or nearly so.

These gaps are only a guide to where absorption starts, since semilocal functionals tend to make gaps too small, a k-mesh can miss the band edges, and excitons are left out. The modes' frequencies and symmetries don't depend on the laser, but the strengths are those of scattering far from resonance, and a spectrum measured with this laser may have different ones.

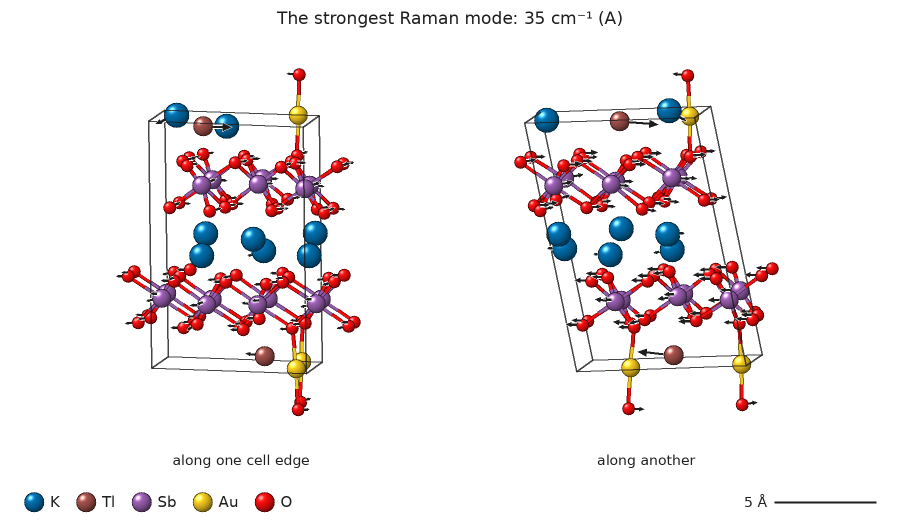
The strongest Raman mode of ordering F1-3 (P1), at 35 cm⁻¹ (A). Its kinetic energy and motion: Tl 57%, Sb 29%. The arrows give the atoms' displacements, much enlarged and seen along two edges of the cell. Those under 15% of the largest are left out.

With each line a Lorentzian of 6 cm⁻¹, an assumed width, the spectrum's peaks are as follows, in % of the tallest.

| cm⁻¹ | Height |
| --- | --- |
| 36 | 48.2 |
| 50 | 43.4 |
| 60 | 28.9 |
| 72 | 63.0 |
| 87 | 16.1 |
| 121 | 11.8 |
| 128 | 6.1 |
| 134 | 5.8 |
| 140 | 8.6 |
| 150 | 4.5 |
| 163 | 4.4 |
| 167 | 3.9 |
| 177 | 1.9 |
| 184 | 2.2 |
| 205 | 12.7 |
| 210 | 15.0 |
| 222 | 10.1 |
| 234 | 11.0 |
| 248 | 27.6 |
| 259 | 17.4 |
| 266 | 12.0 |
| 281 | 2.6 |
| 288 | 2.9 |
| 299 | 5.0 |
| 309 | 6.0 |
| 317 | 5.2 |
| 369 | 1.7 |
| 377 | 1.3 |
| 384 | 0.8 |
| 464 | 1.0 |
| 472 | 1.2 |
| 480 | 1.6 |
| 488 | 2.1 |
| 510 | 2.4 |
| 532 | 12.0 |
| 550 | 16.4 |
| 578 | 13.3 |
| 586 | 7.5 |
| 606 | 4.5 |
| 646 | 100.0 |
| 663 | 84.6 |
| 675 | 52.4 |
| 690 | 7.8 |
| 711 | 27.6 |

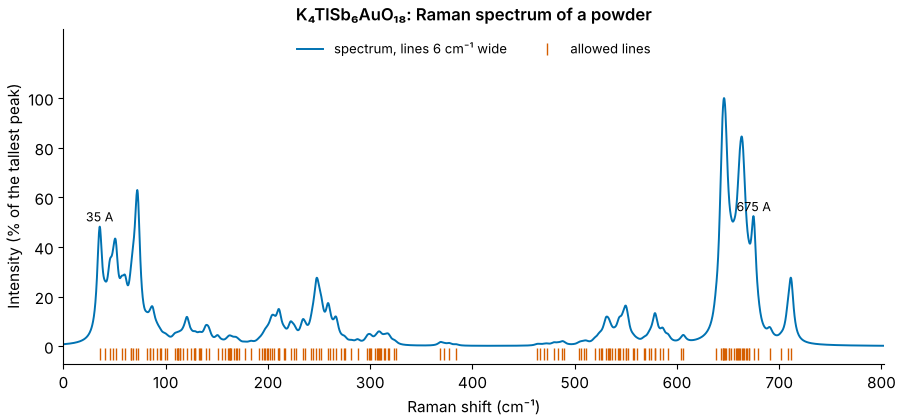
The Stokes Raman spectrum of a powder of ordering F1-3 (P1), for a laser at 532 nm and 300 K, with resonance left out, with an assumed width of 6 cm⁻¹. The ticks mark every real line that symmetry allows.

#### Error bars

The program's bound of 0.926 Å² is 9% of the largest slope, 10.5 Å². An area goes as a slope's square, so the strongest lines' areas are within about 18%, and weak lines' less well.

The error bars are numerical, and rounded up. They leave out the functional's own error, which is usually the larger, and all effects of temperature.

### The polymorph's average

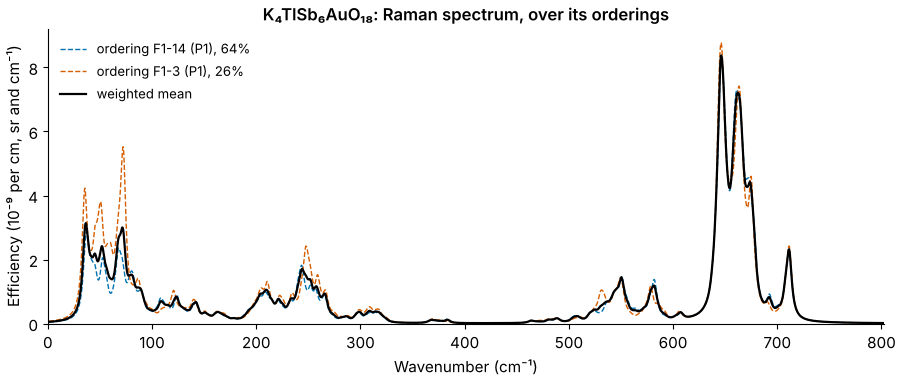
The Raman spectrum of each ordering that was calculated, with the share of the polymorph that it stands for at 300 K, and their mean, weighted by those shares alone. Real disorder would also widen the lines.

```
Our DFT code, r²SCAN, the Raman tensors by third-order perturbation theory: 60 atoms (P1 at rest), 3×3×2 k-points, 500 eV, 27.3 min on one NVIDIA GB200 GPU
Our DFT code, r²SCAN, the Raman tensors by third-order perturbation theory: 60 atoms (P1 at rest), 3×3×2 k-points, 500 eV, 27.8 min on one NVIDIA GB200 GPU
```

### Limits

The polarisability is the static one. Widths are assumed, and overtones and longitudinal lines are left out.

## The vibrations under pressure: polymorph F1 of K4TlSb6AuO18

### Ordering F1-14 (P1)

It stands for 64% of the polymorph at 300 K. Its modes are its own, so what follows isn't averaged with other orderings.

The modes are from r²SCAN+rVV10, in our DFT code.

Pressure shortens bonds and usually raises their frequencies, and a mode that falls instead may point to a coming distortion. The elastic constants and the atoms' shifts under strain, from strained cells, gave the cell and the atoms for a small pressure of each sign. Each of those cells then had its force constants calculated as the relaxed one had, by displacements of 0.015 Å in r²SCAN+rVV10, in our DFT code.

### The squeezed cell

Its vectors, as rows in Å, are:

```
 9.2492  -0.0011   0.0032
 4.6096   8.0440   0.0040
 2.8513  -0.0996  12.3267
```

It returned this stress in GPa, positive in tension:

```
-0.9437   0.0004   0.0003
 0.0004  -0.9438   0.0006
 0.0003   0.0006  -0.9541
```

So its pressure is +0.9453 GPa from the relaxed cell's 0.0020, at a volume -1.20% from it. The largest force left on an atom is 3.8 meV/Å. Its displaced cells returned these forces in eV/Å, with the shifts in Å:

```
at rest
O1 -0.00152 -0.00166 0.00093
O2 0.00007 -0.00053 -0.00036
O3 -0.00040 0.00008 -0.00047
O4 -0.00009 -0.00039 -0.00068
O5 0.00029 -0.00054 -0.00029
O6 -0.00018 0.00011 -0.00086
O7 0.00016 -0.00078 0.00056
O8 0.00026 0.00124 0.00115
O9 0.00011 -0.00081 0.00011
O10 0.00023 0.00060 0.00010
O11 0.00009 0.00007 -0.00030
O12 0.00009 0.00003 0.00142
O13 0.00019 0.00010 -0.00088
O14 0.00028 -0.00001 -0.00048
O15 -0.00062 -0.00093 -0.00082
O16 0.00062 0.00016 -0.00010
O17 -0.00050 0.00038 -0.00184
O18 -0.00080 0.00008 0.00020
O19 -0.00013 -0.00071 -0.00002
O20 -0.00031 0.00028 -0.00047
O21 0.00046 0.00078 -0.00010
O22 0.00177 0.00098 -0.00154
O23 -0.00042 0.00026 -0.00068
O24 0.00046 0.00022 0.00076
O25 0.00003 0.00113 -0.00167
O26 -0.00079 0.00042 0.00166
O27 -0.00029 -0.00024 -0.00097
O28 -0.00101 -0.00085 -0.00071
O29 -0.00009 0.00014 -0.00052
O30 -0.00089 -0.00079 -0.00227
O31 -0.00081 -0.00050 0.00160
O32 -0.00054 -0.00075 0.00128
O33 0.00045 0.00074 0.00151
O34 0.00025 -0.00016 0.00159
O35 0.00067 -0.00048 0.00170
O36 0.00059 0.00049 -0.00180
K1 0.00060 0.00011 -0.00295
K2 -0.00021 0.00059 0.00304
K3 -0.00046 -0.00048 0.00372
K4 -0.00061 -0.00020 0.00094
K5 -0.00034 -0.00048 -0.00339
K6 0.00039 -0.00039 0.00378
K7 0.00016 0.00040 -0.00076
K8 0.00019 0.00067 -0.00365
Sb1 0.00107 -0.00094 -0.00287
Sb2 0.00075 -0.00017 -0.00021
Sb3 0.00001 -0.00113 -0.00013
Sb4 0.00065 -0.00069 0.00024
Sb5 -0.00044 0.00137 -0.00039
Sb6 -0.00040 0.00032 0.00039
Sb7 0.00064 -0.00153 0.00165
Sb8 -0.00039 0.00118 0.00088
Sb9 -0.00114 0.00026 -0.00132
Sb10 0.00114 -0.00054 0.00193
Sb11 0.00047 0.00067 -0.00056
Sb12 0.00014 0.00107 0.00215
Au1 -0.00060 0.00065 0.00047
Au2 0.00048 0.00009 0.00001
Tl1 -0.00010 -0.00007 0.00258
Tl2 0.00031 0.00111 -0.00230

O1 moved by 0.01500 0.00000 0.00001
O1 -0.12294 0.05484 -0.06314
O2 -0.00263 -0.01021 0.00195
O3 0.02297 -0.00547 0.00436
O4 -0.00007 -0.00036 -0.00012
O5 0.00028 -0.00069 -0.00006
O6 -0.00016 0.00024 -0.00053
O7 -0.00364 -0.00106 -0.00003
O8 -0.00163 0.00974 0.02540
O9 0.00434 -0.00265 0.00417
O10 0.00075 0.00083 0.00029
O11 0.00007 0.00037 -0.00004
O12 -0.00004 -0.00022 0.00171
O13 0.00226 -0.00139 -0.00075
O14 -0.00209 0.00434 0.00033
O15 -0.00065 0.00038 -0.00125
O16 0.00051 0.00020 0.00045
O17 -0.00018 0.00050 -0.00148
O18 -0.00086 -0.00013 0.00075
O19 -0.00220 -0.00143 -0.00110
O20 0.00099 0.00056 -0.00022
O21 0.00047 0.00076 -0.00048
O22 -0.00786 0.00142 0.00174
O23 -0.00044 -0.00001 -0.00024
O24 -0.00010 0.00003 0.00054
O25 0.00221 -0.00077 -0.00163
O26 0.00646 0.00303 0.00096
O27 0.01270 -0.01357 -0.00438
O28 -0.00107 -0.00082 -0.00068
O29 0.00000 0.00017 -0.00036
O30 -0.00099 -0.00065 -0.00173
O31 0.00250 0.00113 0.00174
O32 0.00172 -0.00356 0.00114
O33 0.00298 -0.00349 -0.00595
O34 0.00038 -0.00011 0.00159
O35 0.00089 -0.00058 0.00161
O36 0.00085 0.00068 -0.00088
K1 0.00057 0.00022 -0.00334
K2 -0.00019 0.00144 0.00287
K3 -0.00150 -0.00124 0.00267
K4 -0.00062 -0.00040 0.00122
K5 0.00063 -0.00075 -0.00392
K6 0.00084 -0.00110 0.00454
K7 0.00003 0.00089 0.00093
K8 -0.00020 0.00065 -0.00422
Sb1 0.00118 -0.00076 -0.00348
Sb2 0.05482 -0.02197 0.02746
Sb3 0.00020 -0.00121 -0.00067
Sb4 -0.01301 0.00045 -0.00485
Sb5 -0.00045 0.00136 -0.00034
Sb6 -0.00171 -0.00014 -0.00093
Sb7 0.00039 0.00027 -0.00017
Sb8 0.00431 0.00579 -0.00131
Sb9 -0.00196 -0.00016 -0.00319
Sb10 -0.01378 -0.00072 0.00588
Sb11 -0.00011 0.00026 -0.00121
Sb12 0.03250 -0.00545 0.01270
Au1 0.02296 -0.00948 0.00392
Au2 0.00100 0.00002 -0.00049
Tl1 -0.00140 0.00089 0.00088
Tl2 -0.00030 -0.00087 0.00137

O1 moved by -0.01500 0.00000 -0.00001
O1 0.12289 -0.06143 0.06920
O2 0.00279 0.00935 -0.00267
O3 -0.02461 0.00579 -0.00541
O4 -0.00011 -0.00042 -0.00124
O5 0.00030 -0.00038 -0.00051
O6 -0.00020 -0.00002 -0.00119
O7 0.00402 -0.00045 0.00110
O8 0.00226 -0.00749 -0.02343
O9 -0.00405 0.00102 -0.00398
O10 -0.00029 0.00038 -0.00009
O11 0.00011 -0.00025 -0.00058
O12 0.00022 0.00029 0.00113
O13 -0.00193 0.00167 -0.00101
O14 0.00270 -0.00428 -0.00126
O15 -0.00057 -0.00222 -0.00038
O16 0.00072 0.00013 -0.00065
O17 -0.00082 0.00025 -0.00221
O18 -0.00073 0.00029 -0.00035
O19 0.00195 0.00008 0.00110
O20 -0.00161 0.00001 -0.00073
O21 0.00046 0.00080 0.00028
O22 0.01133 0.00051 -0.00461
O23 -0.00040 0.00054 -0.00112
O24 0.00103 0.00042 0.00099
O25 -0.00214 0.00302 -0.00170
O26 -0.00803 -0.00222 0.00237
O27 -0.01317 0.01281 0.00244
O28 -0.00094 -0.00089 -0.00075
O29 -0.00018 0.00012 -0.00069
O30 -0.00080 -0.00093 -0.00282
O31 -0.00414 -0.00215 0.00142
O32 -0.00280 0.00206 0.00141
O33 -0.00210 0.00495 0.00888
O34 0.00012 -0.00020 0.00160
O35 0.00045 -0.00039 0.00179
O36 0.00031 0.00029 -0.00270
K1 0.00063 0.00001 -0.00256
K2 -0.00024 -0.00027 0.00322
K3 0.00057 0.00027 0.00477
K4 -0.00059 0.00000 0.00065
K5 -0.00131 -0.00022 -0.00287
K6 -0.00005 0.00033 0.00302
K7 0.00030 -0.00010 -0.00249
K8 0.00058 0.00069 -0.00306
Sb1 0.00096 -0.00113 -0.00225
Sb2 -0.05566 0.02442 -0.03074
Sb3 -0.00019 -0.00104 0.00042
Sb4 0.01442 -0.00191 0.00548
Sb5 -0.00044 0.00139 -0.00044
Sb6 0.00093 0.00067 0.00168
Sb7 0.00089 -0.00334 0.00348
Sb8 -0.00515 -0.00344 0.00309
Sb9 -0.00030 0.00069 0.00057
Sb10 0.01611 -0.00029 -0.00197
Sb11 0.00106 0.00109 0.00009
Sb12 -0.03243 0.00804 -0.00816
Au1 -0.02422 0.01087 -0.00433
Au2 -0.00005 0.00015 0.00048
Tl1 0.00121 -0.00104 0.00427
Tl2 0.00091 0.00314 -0.00602

O1 moved by 0.00746 0.01301 0.00001
O1 -0.01293 -0.15270 -0.06504
O2 -0.00552 0.01800 -0.00370
O3 0.00162 -0.00417 0.00045
O4 -0.00020 -0.00064 -0.00067
O5 0.00006 -0.00046 -0.00032
O6 -0.00016 0.00039 -0.00042
O7 -0.00181 0.00413 -0.00730
O8 0.00599 -0.00511 0.02418
O9 -0.00189 -0.00218 -0.00110
O10 0.00011 0.00072 -0.00019
O11 0.00016 0.00023 0.00021
O12 0.00008 0.00037 0.00172
O13 -0.00033 0.00274 -0.00070
O14 0.00675 0.02237 0.00511
O15 0.00634 0.00460 -0.00082
O16 0.00077 0.00029 0.00018
O17 0.00026 0.00090 -0.00063
O18 -0.00108 -0.00009 0.00065
O19 0.00015 0.00358 0.00472
O20 0.00045 0.00135 -0.00024
O21 0.00330 0.00281 0.00002
O22 -0.00325 -0.01236 -0.00006
O23 -0.00029 -0.00015 -0.00063
O24 -0.00001 -0.00006 0.00057
O25 -0.00045 0.00373 -0.00163
O26 0.00060 -0.00024 0.00098
O27 -0.00950 0.00158 0.00142
O28 -0.00112 -0.00103 -0.00053
O29 0.00002 0.00016 -0.00049
O30 -0.00087 -0.00087 -0.00222
O31 -0.00078 -0.00054 0.00110
O32 -0.00172 0.00261 0.00094
O33 -0.00155 -0.00236 0.00079
O34 0.00018 -0.00007 0.00171
O35 0.00075 -0.00087 0.00157
O36 0.00088 0.00054 -0.00143
K1 0.00046 -0.00029 -0.00246
K2 0.00056 0.00012 0.00301
K3 -0.00162 -0.00098 0.00282
K4 -0.00100 -0.00089 0.00168
K5 0.00008 -0.00059 -0.00455
K6 -0.00001 0.00036 0.00476
K7 0.00143 0.00045 -0.00160
K8 0.00005 0.00072 -0.00384
Sb1 0.00098 -0.00109 -0.00340
Sb2 0.01376 0.02955 0.01224
Sb3 0.00023 -0.00156 -0.00064
Sb4 -0.00022 -0.00191 -0.00060
Sb5 -0.00005 0.00144 -0.00028
Sb6 -0.00589 -0.01242 -0.00593
Sb7 0.00075 0.00039 0.00063
Sb8 -0.00933 -0.01227 0.00434
Sb9 -0.00076 0.00008 -0.00231
Sb10 0.00687 0.00133 -0.00013
Sb11 0.00004 0.00081 -0.00091
Sb12 0.00693 0.07889 0.03836
Au1 0.00259 0.02893 -0.00295
Au2 0.00046 0.00010 -0.00028
Tl1 0.00050 -0.00053 0.00320
Tl2 -0.00180 0.00221 0.00068

O1 moved by -0.00746 -0.01301 -0.00001
O1 0.00845 0.15464 0.07190
O2 0.00545 -0.01882 0.00298
O3 -0.00232 0.00434 -0.00136
O4 0.00001 -0.00015 -0.00069
O5 0.00052 -0.00062 -0.00025
O6 -0.00019 -0.00017 -0.00131
O7 0.00209 -0.00567 0.00832
O8 -0.00559 0.00776 -0.02219
O9 0.00217 0.00054 0.00135
O10 0.00036 0.00049 0.00039
O11 0.00001 -0.00010 -0.00082
O12 0.00010 -0.00031 0.00112
O13 0.00075 -0.00262 -0.00105
O14 -0.00647 -0.02319 -0.00618
O15 -0.00762 -0.00644 -0.00082
O16 0.00046 0.00004 -0.00038
O17 -0.00126 -0.00014 -0.00306
O18 -0.00051 0.00025 -0.00025
O19 -0.00039 -0.00493 -0.00478
O20 -0.00106 -0.00081 -0.00071
O21 -0.00241 -0.00126 -0.00027
O22 0.00675 0.01433 -0.00282
O23 -0.00055 0.00067 -0.00073
O24 0.00093 0.00052 0.00095
O25 0.00052 -0.00146 -0.00170
O26 -0.00217 0.00107 0.00236
O27 0.00911 -0.00213 -0.00337
O28 -0.00090 -0.00068 -0.00089
O29 -0.00019 0.00013 -0.00056
O30 -0.00092 -0.00071 -0.00233
O31 -0.00082 -0.00045 0.00210
O32 0.00065 -0.00412 0.00162
O33 0.00252 0.00388 0.00218
O34 0.00032 -0.00024 0.00148
O35 0.00059 -0.00009 0.00184
O36 0.00028 0.00043 -0.00217
K1 0.00075 0.00052 -0.00343
K2 -0.00099 0.00106 0.00308
K3 0.00069 0.00000 0.00462
K4 -0.00021 0.00049 0.00017
K5 -0.00075 -0.00037 -0.00222
K6 0.00080 -0.00113 0.00281
K7 -0.00110 0.00037 0.00007
K8 0.00034 0.00063 -0.00346
Sb1 0.00116 -0.00079 -0.00232
Sb2 -0.01209 -0.03018 -0.01254
Sb3 -0.00022 -0.00068 0.00040
Sb4 0.00145 0.00062 0.00105
Sb5 -0.00084 0.00131 -0.00049
Sb6 0.00506 0.01321 0.00688
Sb7 0.00053 -0.00347 0.00268
Sb8 0.00865 0.01461 -0.00254
Sb9 -0.00151 0.00045 -0.00031
Sb10 -0.00462 -0.00245 0.00402
Sb11 0.00092 0.00054 -0.00020
Sb12 -0.00515 -0.08137 -0.03752
Au1 -0.00377 -0.02773 0.00244
Au2 0.00048 0.00007 0.00030
Tl1 -0.00069 0.00038 0.00194
Tl2 0.00246 -0.00004 -0.00533

O1 moved by 0.00338 -0.00012 0.01461
O1 -0.09194 -0.02635 -0.38738
O2 -0.00139 0.00065 -0.00656
O3 0.00460 -0.00129 -0.00547
O4 -0.00056 0.00098 0.00215
O5 0.00021 -0.00047 0.00159
O6 -0.00019 0.00092 0.00129
O7 0.00033 -0.01305 0.00169
O8 0.02923 0.02129 0.06182
O9 0.00837 -0.00378 0.00111
O10 -0.00032 0.00065 0.00083
O11 0.00014 0.00271 0.00139
O12 -0.00042 0.00065 0.00250
O13 0.00093 0.00036 -0.00294
O14 -0.00134 -0.00136 -0.00678
O15 -0.00107 -0.00065 -0.00374
O16 0.00030 -0.00053 0.00240
O17 0.00191 -0.00176 0.00579
O18 -0.00175 -0.00034 0.00300
O19 0.00026 0.00602 -0.00045
O20 0.00016 0.00073 -0.00121
O21 -0.00038 0.00057 -0.00182
O22 0.00630 0.00187 0.01207
O23 0.00078 -0.00222 0.00040
O24 -0.00161 -0.00087 0.00198
O25 -0.00062 -0.00087 -0.00565
O26 0.00184 0.00055 -0.00410
O27 0.00512 -0.00592 -0.00827
O28 -0.00163 -0.00114 0.00170
O29 0.00004 -0.00007 0.00127
O30 -0.00004 -0.00017 0.00045
O31 -0.00021 -0.00104 -0.00073
O32 -0.00067 -0.00220 -0.00104
O33 -0.00862 0.00681 0.00063
O34 0.00054 0.00003 0.00242
O35 0.00035 -0.00079 0.00302
O36 0.00347 0.00119 0.00011
K1 0.00053 0.00049 -0.00555
K2 -0.00036 0.00055 0.00109
K3 -0.00289 -0.00178 0.00036
K4 -0.00091 -0.00037 0.00227
K5 0.00058 -0.00155 -0.00821
K6 0.00245 0.00047 0.00074
K7 0.00136 -0.00059 0.00090
K8 0.00000 0.00079 -0.00605
Sb1 0.00111 -0.00003 -0.00643
Sb2 0.03313 -0.00912 0.07087
Sb3 0.00155 -0.00350 -0.00335
Sb4 -0.00727 -0.00178 0.00462
Sb5 0.00169 0.00156 -0.00346
Sb6 -0.00181 -0.00229 0.00481
Sb7 0.00264 0.00975 -0.00726
Sb8 0.00168 0.00993 0.01030
Sb9 -0.00937 -0.00711 -0.01041
Sb10 0.00455 -0.00169 0.01349
Sb11 -0.00113 -0.00023 -0.00492
Sb12 0.01427 0.03160 0.07403
Au1 0.00511 -0.00819 0.18852
Au2 0.00106 -0.00012 0.00251
Tl1 -0.00089 0.00088 0.00428
Tl2 0.00080 0.00122 0.00338

O1 moved by -0.00338 0.00012 -0.01461
O1 0.09306 0.02371 0.37974
O2 0.00155 -0.00168 0.00595
O3 -0.00542 0.00137 0.00469
O4 0.00037 -0.00172 -0.00349
O5 0.00035 -0.00060 -0.00216
O6 -0.00017 -0.00070 -0.00301
O7 0.00003 0.01173 -0.00066
O8 -0.02992 -0.01978 -0.06202
O9 -0.00816 0.00217 -0.00083
O10 0.00076 0.00057 -0.00066
O11 0.00004 -0.00253 -0.00201
O12 0.00059 -0.00058 0.00031
O13 -0.00056 -0.00014 0.00121
O14 0.00189 0.00149 0.00596
O15 -0.00015 -0.00121 0.00213
O16 0.00093 0.00084 -0.00261
O17 -0.00288 0.00247 -0.00939
O18 0.00013 0.00049 -0.00259
O19 -0.00051 -0.00744 0.00050
O20 -0.00078 -0.00017 0.00029
O21 0.00132 0.00098 0.00165
O22 -0.00273 0.00009 -0.01427
O23 -0.00158 0.00270 -0.00179
O24 0.00249 0.00129 -0.00048
O25 0.00067 0.00312 0.00232
O26 -0.00344 0.00027 0.00740
O27 -0.00574 0.00547 0.00640
O28 -0.00038 -0.00056 -0.00313
O29 -0.00021 0.00036 -0.00232
O30 -0.00173 -0.00139 -0.00500
O31 -0.00142 0.00004 0.00395
O32 -0.00042 0.00070 0.00363
O33 0.00961 -0.00535 0.00240
O34 -0.00004 -0.00035 0.00075
O35 0.00098 -0.00018 0.00036
O36 -0.00224 -0.00022 -0.00372
K1 0.00067 -0.00027 -0.00037
K2 -0.00006 0.00061 0.00497
K3 0.00199 0.00083 0.00707
K4 -0.00030 -0.00004 -0.00036
K5 -0.00129 0.00060 0.00144
K6 -0.00168 -0.00125 0.00680
K7 -0.00105 0.00141 -0.00240
K8 0.00040 0.00055 -0.00126
Sb1 0.00103 -0.00183 0.00071
Sb2 -0.03584 0.01214 -0.07449
Sb3 -0.00151 0.00120 0.00312
Sb4 0.00859 0.00042 -0.00424
Sb5 -0.00253 0.00120 0.00272
Sb6 0.00101 0.00286 -0.00417
Sb7 -0.00133 -0.01262 0.01052
Sb8 -0.00242 -0.00758 -0.00867
Sb9 0.00695 0.00751 0.00774
Sb10 -0.00213 0.00065 -0.00972
Sb11 0.00205 0.00157 0.00381
Sb12 -0.01358 -0.03254 -0.07114
Au1 -0.00562 0.00910 -0.17217
Au2 -0.00015 0.00029 -0.00245
Tl1 0.00070 -0.00105 0.00095
Tl2 -0.00019 0.00100 -0.00792

O2 moved by 0.01500 0.00000 0.00001
O1 -0.00426 -0.00636 0.00002
O2 -0.16789 -0.07457 0.09187
O3 0.01494 0.01767 0.00046
O4 -0.00053 -0.00038 -0.00046
O5 -0.00009 -0.00038 -0.00067
O6 -0.00003 -0.00009 -0.00117
O7 -0.00337 -0.01230 -0.02944
O8 -0.00219 0.00182 0.00215
O9 0.00639 0.00599 0.01046
O10 0.00002 0.00085 -0.00048
O11 -0.00014 0.00006 0.00012
O12 -0.00055 -0.00052 0.00067
O13 0.01085 -0.00380 -0.00009
O14 0.00275 0.00249 -0.00046
O15 0.02604 0.00715 -0.00774
O16 0.00085 0.00023 -0.00058
O17 -0.00059 0.00038 -0.00190
O18 -0.00090 0.00029 0.00013
O19 0.00148 -0.00106 -0.00014
O20 0.00399 -0.00168 -0.00054
O21 0.00431 0.00348 -0.00583
O22 0.00178 0.00095 -0.00146
O23 -0.00040 0.00009 -0.00066
O24 0.00005 0.00036 0.00056
O25 -0.00289 0.01000 -0.00263
O26 0.00124 0.00219 0.00161
O27 -0.00012 -0.00202 -0.00049
O28 -0.00073 -0.00098 -0.00127
O29 0.00023 0.00017 -0.00108
O30 -0.00074 -0.00102 -0.00316
O31 0.00205 0.00287 0.00193
O32 -0.00560 0.00040 0.00188
O33 0.00056 0.00060 0.00218
O34 0.00098 -0.00047 0.00043
O35 0.00079 0.00027 0.00110
O36 0.00082 0.00033 -0.00225
K1 0.00075 -0.00054 -0.00145
K2 0.00029 0.00159 0.00163
K3 -0.00043 -0.00170 0.00376
K4 -0.00188 -0.00036 -0.00033
K5 -0.00036 -0.00019 -0.00315
K6 -0.00096 0.00054 0.00487
K7 0.00443 0.00289 -0.00237
K8 -0.00034 0.00056 -0.00430
Sb1 0.00068 -0.00022 -0.00176
Sb2 0.04318 0.00515 -0.00989
Sb3 0.00096 -0.00131 0.00005
Sb4 -0.01836 -0.00090 -0.00299
Sb5 -0.00035 0.00094 0.00038
Sb6 -0.01791 -0.00059 0.00756
Sb7 0.00086 -0.00156 0.00187
Sb8 0.09734 0.04592 -0.05428
Sb9 -0.00089 0.00055 -0.00106
Sb10 0.00522 -0.00485 0.00333
Sb11 -0.00047 0.00043 0.00083
Sb12 -0.00181 0.00175 0.00340
Au1 -0.00057 0.00078 -0.00021
Au2 0.00031 0.00014 0.00011
Tl1 0.00113 0.00064 0.00247
Tl2 0.00007 -0.00264 -0.00158

O2 moved by -0.01500 0.00000 -0.00001
O1 0.00116 0.00317 0.00187
O2 0.16373 0.06838 -0.08868
O3 -0.01585 -0.01784 -0.00136
O4 0.00034 -0.00040 -0.00090
O5 0.00066 -0.00069 0.00010
O6 -0.00033 0.00031 -0.00055
O7 0.00334 0.01055 0.03029
O8 0.00271 0.00073 0.00019
O9 -0.00620 -0.00770 -0.01043
O10 0.00044 0.00036 0.00067
O11 0.00031 0.00007 -0.00072
O12 0.00073 0.00058 0.00217
O13 -0.01048 0.00396 -0.00167
O14 -0.00215 -0.00242 -0.00051
O15 -0.02650 -0.00884 0.00605
O16 0.00038 0.00009 0.00039
O17 -0.00041 0.00037 -0.00179
O18 -0.00069 -0.00013 0.00028
O19 -0.00175 -0.00034 0.00009
O20 -0.00459 0.00221 -0.00045
O21 -0.00348 -0.00195 0.00559
O22 0.00175 0.00102 -0.00164
O23 -0.00043 0.00044 -0.00070
O24 0.00087 0.00009 0.00096
O25 0.00295 -0.00754 -0.00071
O26 -0.00284 -0.00135 0.00171
O27 -0.00048 0.00157 -0.00146
O28 -0.00129 -0.00073 -0.00015
O29 -0.00041 0.00011 0.00004
O30 -0.00105 -0.00055 -0.00138
O31 -0.00366 -0.00388 0.00125
O32 0.00445 -0.00193 0.00064
O33 0.00033 0.00089 0.00084
O34 -0.00049 0.00016 0.00277
O35 0.00055 -0.00124 0.00231
O36 0.00034 0.00064 -0.00134
K1 0.00046 0.00078 -0.00447
K2 -0.00072 -0.00042 0.00446
K3 -0.00050 0.00073 0.00368
K4 0.00066 -0.00005 0.00218
K5 -0.00032 -0.00078 -0.00363
K6 0.00176 -0.00132 0.00268
K7 -0.00426 -0.00220 0.00112
K8 0.00072 0.00078 -0.00300
Sb1 0.00145 -0.00166 -0.00398
Sb2 -0.04162 -0.00490 0.00999
Sb3 -0.00095 -0.00095 -0.00031
Sb4 0.01966 -0.00037 0.00352
Sb5 -0.00054 0.00181 -0.00116
Sb6 0.01703 0.00115 -0.00662
Sb7 0.00042 -0.00150 0.00143
Sb8 -0.09374 -0.03880 0.05168
Sb9 -0.00138 -0.00003 -0.00158
Sb10 -0.00289 0.00380 0.00060
Sb11 0.00142 0.00092 -0.00197
Sb12 0.00208 0.00024 0.00087
Au1 -0.00063 0.00052 0.00119
Au2 0.00064 0.00003 -0.00009
Tl1 -0.00131 -0.00080 0.00269
Tl2 0.00054 0.00485 -0.00305

O2 moved by 0.00746 0.01301 0.00001
O1 -0.01122 0.01913 0.00370
O2 -0.14776 -0.23147 0.01017
O3 0.02526 0.02038 0.00200
O4 -0.00029 -0.00087 -0.00039
O5 0.00012 -0.00065 -0.00057
O6 -0.00012 -0.00008 -0.00102
O7 -0.01114 -0.02124 -0.00049
O8 -0.00247 0.00612 0.00558
O9 0.00947 0.00179 0.00959
O10 0.00112 0.00086 0.00024
O11 -0.00007 -0.00051 0.00009
O12 -0.00045 -0.00091 0.00102
O13 0.00911 -0.00467 -0.00084
O14 0.00297 0.00494 -0.00017
O15 0.02392 0.00206 -0.00674
O16 0.00059 0.00015 0.00005
O17 -0.00071 0.00081 -0.00217
O18 -0.00060 0.00049 -0.00004
O19 0.00040 0.00011 0.00008
O20 0.00373 -0.00165 -0.00126
O21 0.00588 0.00163 -0.00685
O22 0.00151 0.00105 -0.00345
O23 -0.00192 0.00040 0.00066
O24 0.00034 0.00055 0.00053
O25 0.00293 0.02794 -0.00326
O26 0.00177 0.00479 0.00180
O27 -0.00720 0.00398 -0.00036
O28 -0.00092 -0.00065 -0.00094
O29 0.00005 -0.00004 -0.00069
O30 -0.00089 -0.00094 -0.00238
O31 0.00345 0.00682 0.00181
O32 -0.00266 0.00932 -0.00817
O33 -0.00271 0.00303 0.00212
O34 0.00089 -0.00068 0.00061
O35 0.00078 0.00036 0.00131
O36 0.00036 0.00059 -0.00151
K1 0.00033 0.00078 -0.00174
K2 0.00096 0.00244 0.00317
K3 -0.00139 -0.00220 0.00385
K4 -0.00169 -0.00047 -0.00028
K5 -0.00008 -0.00070 -0.00349
K6 0.00047 -0.00016 0.00389
K7 0.00398 0.00459 -0.00228
K8 -0.00042 0.00052 -0.00439
Sb1 0.00097 0.00038 -0.00249
Sb2 0.03173 0.09651 0.04493
Sb3 0.00054 -0.00022 -0.00044
Sb4 -0.02421 0.00134 -0.00498
Sb5 -0.00087 0.00030 0.00010
Sb6 -0.01616 -0.00198 0.00658
Sb7 0.00083 -0.00362 0.00230
Sb8 0.08306 0.08315 -0.04600
Sb9 0.00018 0.00128 -0.00096
Sb10 0.01344 -0.02015 0.00545
Sb11 -0.00024 0.00033 0.00012
Sb12 0.00497 -0.01163 -0.00267
Au1 -0.00037 0.00136 0.00416
Au2 0.00077 0.00052 -0.00022
Tl1 0.00233 -0.00052 -0.00259
Tl2 -0.00262 -0.00476 -0.00209

O2 moved by -0.00746 -0.01301 -0.00001
O1 0.00844 -0.02266 -0.00175
O2 0.14117 0.23334 0.00132
O3 -0.02671 -0.02089 -0.00290
O4 0.00011 0.00009 -0.00096
O5 0.00046 -0.00043 0.00001
O6 -0.00024 0.00029 -0.00069
O7 0.01115 0.01980 0.00219
O8 0.00299 -0.00352 -0.00326
O9 -0.00931 -0.00335 -0.00957
O10 -0.00066 0.00034 -0.00004
O11 0.00025 0.00064 -0.00069
O12 0.00063 0.00097 0.00182
O13 -0.00872 0.00491 -0.00091
O14 -0.00241 -0.00496 -0.00079
O15 -0.02479 -0.00402 0.00514
O16 0.00064 0.00017 -0.00023
O17 -0.00029 -0.00006 -0.00151
O18 -0.00099 -0.00032 0.00044
O19 -0.00067 -0.00153 -0.00012
O20 -0.00436 0.00221 0.00029
O21 -0.00505 -0.00014 0.00666
O22 0.00202 0.00092 0.00038
O23 0.00108 0.00012 -0.00201
O24 0.00059 -0.00010 0.00100
O25 -0.00267 -0.02496 -0.00008
O26 -0.00341 -0.00393 0.00152
O27 0.00659 -0.00448 -0.00159
O28 -0.00110 -0.00105 -0.00047
O29 -0.00023 0.00032 -0.00034
O30 -0.00090 -0.00063 -0.00214
O31 -0.00508 -0.00780 0.00133
O32 0.00149 -0.01077 0.01051
O33 0.00359 -0.00153 0.00088
O34 -0.00039 0.00037 0.00258
O35 0.00055 -0.00132 0.00210
O36 0.00081 0.00039 -0.00206
K1 0.00087 -0.00052 -0.00419
K2 -0.00140 -0.00125 0.00290
K3 0.00046 0.00124 0.00359
K4 0.00048 0.00007 0.00215
K5 -0.00060 -0.00027 -0.00329
K6 0.00035 -0.00064 0.00365
K7 -0.00380 -0.00384 0.00094
K8 0.00081 0.00082 -0.00291
Sb1 0.00116 -0.00225 -0.00325
Sb2 -0.03085 -0.10507 -0.05182
Sb3 -0.00053 -0.00203 0.00018
Sb4 0.02561 -0.00281 0.00558
Sb5 -0.00001 0.00245 -0.00089
Sb6 0.01536 0.00261 -0.00573
Sb7 0.00046 0.00057 0.00099
Sb8 -0.07610 -0.07545 0.04147
Sb9 -0.00246 -0.00078 -0.00170
Sb10 -0.01103 0.01903 -0.00148
Sb11 0.00118 0.00101 -0.00127
Sb12 -0.00465 0.01375 0.00700
Au1 -0.00083 -0.00008 -0.00324
Au2 0.00019 -0.00036 0.00022
Tl1 -0.00249 0.00040 0.00771
Tl2 0.00320 0.00701 -0.00261

O2 moved by 0.00338 -0.00012 0.01461
O1 0.00021 -0.00794 -0.00611
O2 0.05045 -0.05786 -0.20522
O3 -0.00322 -0.00127 -0.00674
O4 -0.00011 -0.00054 0.00133
O5 0.00080 -0.00089 0.00160
O6 0.00013 0.00042 0.00095
O7 -0.02883 0.01242 0.03920
O8 -0.00141 0.00834 -0.00008
O9 0.01057 0.00705 0.00192
O10 0.00126 0.00071 0.00158
O11 0.00034 -0.00012 0.00133
O12 0.00010 0.00070 0.00352
O13 0.00197 -0.00097 -0.00372
O14 0.00076 0.00036 -0.00234
O15 0.01053 0.00120 -0.00889
O16 -0.00008 -0.00013 0.00170
O17 -0.00019 0.00053 -0.00028
O18 -0.00090 0.00026 0.00146
O19 -0.00002 -0.00078 -0.00128
O20 0.00092 -0.00103 -0.00277
O21 -0.00449 -0.00111 -0.00239
O22 0.00193 0.00051 0.00002
O23 -0.00148 -0.00007 0.00129
O24 0.00008 0.00028 0.00148
O25 0.00035 0.00905 -0.00778
O26 -0.00027 0.00096 -0.00097
O27 0.00015 -0.00059 -0.00383
O28 -0.00132 -0.00063 0.00091
O29 -0.00018 -0.00041 0.00131
O30 -0.00086 -0.00033 0.00006
O31 0.00027 0.00005 -0.00089
O32 -0.00270 -0.01158 0.00127
O33 0.00142 0.00102 -0.00060
O34 -0.00027 -0.00021 0.00349
O35 0.00052 -0.00121 0.00294
O36 0.00080 0.00092 -0.00022
K1 0.00111 0.00140 -0.00610
K2 -0.00185 0.00178 0.00065
K3 -0.00021 -0.00075 0.00291
K4 -0.00102 -0.00057 0.00073
K5 -0.00046 -0.00092 -0.00447
K6 0.00209 -0.00139 0.00211
K7 -0.00216 -0.00130 0.00369
K8 -0.00011 0.00053 -0.00525
Sb1 0.00176 -0.00072 -0.00645
Sb2 0.00578 0.06085 0.09644
Sb3 -0.00101 -0.00136 -0.00401
Sb4 -0.00711 -0.00308 0.01071
Sb5 -0.00064 0.00149 -0.00300
Sb6 -0.00180 -0.00004 0.00788
Sb7 0.00151 -0.00120 -0.00145
Sb8 -0.03506 -0.01787 0.07888
Sb9 -0.00172 -0.00026 -0.00490
Sb10 0.00173 0.00334 0.01299
Sb11 0.00076 0.00087 -0.00410
Sb12 0.00085 0.00075 0.00902
Au1 -0.00065 0.00178 0.00061
Au2 0.00017 0.00053 0.00046
Tl1 0.00071 -0.00188 0.00067
Tl2 0.00008 0.00097 -0.00127

O2 moved by -0.00338 0.00012 -0.01461
O1 -0.00323 0.00470 0.00800
O2 -0.05190 0.06152 0.20758
O3 0.00240 0.00142 0.00583
O4 -0.00007 -0.00024 -0.00268
O5 -0.00022 -0.00018 -0.00217
O6 -0.00048 -0.00020 -0.00266
O7 0.03021 -0.01438 -0.03913
O8 0.00192 -0.00586 0.00239
O9 -0.01054 -0.00883 -0.00184
O10 -0.00080 0.00051 -0.00139
O11 -0.00016 0.00025 -0.00193
O12 0.00007 -0.00063 -0.00068
O13 -0.00161 0.00119 0.00197
O14 -0.00021 -0.00039 0.00139
O15 -0.01188 -0.00312 0.00728
O16 0.00131 0.00046 -0.00189
O17 -0.00082 0.00022 -0.00341
O18 -0.00069 -0.00009 -0.00106
O19 -0.00025 -0.00064 0.00125
O20 -0.00154 0.00160 0.00184
O21 0.00538 0.00267 0.00224
O22 0.00160 0.00145 -0.00310
O23 0.00065 0.00059 -0.00265
O24 0.00084 0.00017 0.00003
O25 -0.00028 -0.00683 0.00442
O26 -0.00131 -0.00013 0.00427
O27 -0.00073 0.00010 0.00188
O28 -0.00069 -0.00108 -0.00233
O29 0.00001 0.00069 -0.00236
O30 -0.00093 -0.00125 -0.00460
O31 -0.00189 -0.00107 0.00409
O32 0.00167 0.01016 0.00127
O33 -0.00051 0.00045 0.00364
O34 0.00077 -0.00011 -0.00030
O35 0.00081 0.00024 0.00046
O36 0.00038 0.00005 -0.00338
K1 0.00010 -0.00118 0.00020
K2 0.00143 -0.00062 0.00544
K3 -0.00071 -0.00021 0.00453
K4 -0.00020 0.00017 0.00116
K5 -0.00022 -0.00004 -0.00231
K6 -0.00130 0.00061 0.00544
K7 0.00221 0.00198 -0.00498
K8 0.00050 0.00081 -0.00204
Sb1 0.00039 -0.00117 0.00071
Sb2 -0.00461 -0.06621 -0.09895
Sb3 0.00102 -0.00090 0.00375
Sb4 0.00843 0.00172 -0.01031
Sb5 -0.00025 0.00126 0.00222
Sb6 0.00109 0.00070 -0.00719
Sb7 -0.00022 -0.00185 0.00475
Sb8 0.03565 0.02109 -0.07709
Sb9 -0.00056 0.00078 0.00226
Sb10 0.00051 -0.00433 -0.00917
Sb11 0.00017 0.00048 0.00298
Sb12 -0.00056 0.00136 -0.00479
Au1 -0.00056 -0.00044 0.00036
Au2 0.00078 -0.00036 -0.00043
Tl1 -0.00090 0.00169 0.00450
Tl2 0.00055 0.00126 -0.00330

O3 moved by 0.01500 0.00000 0.00001
O1 0.02268 -0.01313 0.00052
O2 0.01550 0.02079 -0.00662
O3 -0.25230 0.00219 -0.00341
O4 -0.00024 -0.00024 -0.00045
O5 0.00042 -0.00040 -0.00021
O6 -0.00024 -0.00017 -0.00087
O7 0.00418 0.00317 -0.00537
O8 0.00952 -0.00684 -0.00834
O9 -0.02342 -0.00113 0.00098
O10 0.00017 0.00042 0.00058
O11 0.00054 0.00023 -0.00019
O12 -0.00013 0.00020 0.00117
O13 0.01518 -0.01894 0.00564
O14 -0.00017 -0.00824 0.00127
O15 0.00633 -0.00099 -0.00073
O16 0.00049 0.00005 -0.00012
O17 -0.00030 0.00029 -0.00153
O18 -0.00116 0.00003 0.00047
O19 -0.00006 -0.00533 0.00138
O20 0.00354 -0.00368 0.00608
O21 0.00178 0.00075 -0.00005
O22 0.00213 0.00099 0.00080
O23 -0.00045 -0.00030 -0.00054
O24 -0.00022 0.00005 -0.00012
O25 -0.00031 0.00897 -0.00325
O26 0.02175 0.01052 0.00225
O27 0.00412 -0.00020 -0.00115
O28 -0.00085 -0.00066 -0.00077
O29 -0.00004 0.00007 -0.00044
O30 -0.00065 -0.00097 -0.00298
O31 0.00785 0.00694 0.01023
O32 -0.00051 0.00362 -0.00016
O33 0.00809 0.00074 0.00139
O34 -0.00025 -0.00039 0.00147
O35 0.00044 -0.00025 0.00187
O36 0.00129 0.00017 -0.00372
K1 0.00053 -0.00014 -0.00267
K2 0.00014 0.00071 0.00301
K3 0.00169 -0.00056 0.00372
K4 -0.00135 0.00016 0.00199
K5 -0.00081 -0.00004 -0.00252
K6 -0.00144 -0.00040 0.00379
K7 0.00281 0.00121 -0.00007
K8 0.00059 0.00113 -0.00485
Sb1 0.00145 -0.00032 -0.00290
Sb2 0.09079 0.02232 -0.03681
Sb3 0.00000 -0.00107 -0.00024
Sb4 0.09997 -0.02776 0.03774
Sb5 -0.00092 0.00104 -0.00049
Sb6 -0.01168 0.01175 -0.00681
Sb7 0.00181 0.00009 0.00077
Sb8 -0.01222 -0.01001 0.00751
Sb9 -0.00352 -0.00054 -0.00139
Sb10 -0.00837 -0.02053 -0.00102
Sb11 0.00121 0.00077 0.00022
Sb12 -0.00969 0.02191 0.00492
Au1 0.00020 0.00029 -0.00527
Au2 -0.00017 0.00094 0.00605
Tl1 0.00005 -0.00085 0.00263
Tl2 0.00422 0.00161 -0.00242

O3 moved by -0.01500 0.00000 -0.00001
O1 -0.02490 0.00958 0.00141
O2 -0.01529 -0.02146 0.00593
O3 0.25264 -0.00901 0.01402
O4 0.00005 -0.00054 -0.00089
O5 0.00014 -0.00068 -0.00037
O6 -0.00011 0.00039 -0.00085
O7 -0.00395 -0.00477 0.00651
O8 -0.00895 0.00918 0.01039
O9 0.02369 -0.00078 -0.00026
O10 0.00033 0.00081 -0.00042
O11 -0.00038 -0.00007 -0.00041
O12 0.00030 -0.00015 0.00167
O13 -0.01491 0.01955 -0.00736
O14 0.00069 0.00819 -0.00221
O15 -0.00758 -0.00085 -0.00089
O16 0.00074 0.00027 -0.00008
O17 -0.00071 0.00046 -0.00214
O18 -0.00044 0.00013 -0.00008
O19 -0.00021 0.00390 -0.00144
O20 -0.00407 0.00419 -0.00702
O21 -0.00085 0.00079 -0.00017
O22 0.00139 0.00097 -0.00383
O23 -0.00039 0.00082 -0.00081
O24 0.00109 0.00039 0.00159
O25 0.00041 -0.00675 -0.00007
O26 -0.02414 -0.00989 0.00111
O27 -0.00469 -0.00033 -0.00079
O28 -0.00115 -0.00105 -0.00066
O29 -0.00012 0.00021 -0.00061
O30 -0.00113 -0.00059 -0.00155
O31 -0.00951 -0.00807 -0.00728
O32 -0.00057 -0.00515 0.00270
O33 -0.00719 0.00073 0.00158
O34 0.00077 0.00008 0.00171
O35 0.00091 -0.00073 0.00152
O36 -0.00011 0.00082 0.00017
K1 0.00069 0.00037 -0.00323
K2 -0.00056 0.00049 0.00307
K3 -0.00262 -0.00042 0.00371
K4 0.00015 -0.00059 -0.00013
K5 0.00013 -0.00092 -0.00425
K6 0.00223 -0.00038 0.00379
K7 -0.00251 -0.00054 -0.00163
K8 -0.00023 0.00020 -0.00247
Sb1 0.00068 -0.00155 -0.00283
Sb2 -0.08252 -0.01941 0.03088
Sb3 0.00001 -0.00121 -0.00001
Sb4 -0.10659 0.03026 -0.04326
Sb5 0.00003 0.00173 -0.00023
Sb6 0.01092 -0.01110 0.00764
Sb7 -0.00047 -0.00310 0.00252
Sb8 0.01141 0.01237 -0.00573
Sb9 0.00126 0.00102 -0.00130
Sb10 0.01064 0.01962 0.00500
Sb11 -0.00032 0.00056 -0.00135
Sb12 0.00999 -0.01962 -0.00052
Au1 -0.00136 0.00100 0.00610
Au2 0.00110 -0.00080 -0.00615
Tl1 -0.00027 0.00072 0.00249
Tl2 -0.00359 0.00076 -0.00227

O3 moved by 0.00746 0.01301 0.00001
O1 0.00550 -0.00882 0.00066
O2 0.02343 0.02214 -0.00818
O3 -0.12395 -0.11677 0.07682
O4 0.00014 -0.00019 -0.00172
O5 0.00036 0.00019 -0.00145
O6 -0.00013 0.00051 -0.00132
O7 0.00516 0.00122 -0.00506
O8 -0.00060 -0.00417 0.00223
O9 -0.01211 0.00220 -0.03045
O10 0.00206 0.00210 -0.00234
O11 0.00050 0.00056 -0.00071
O12 0.00088 0.00106 0.00199
O13 -0.00697 0.00084 -0.00211
O14 -0.00157 0.00080 0.00170
O15 0.00286 0.00091 -0.00036
O16 0.00016 0.00065 -0.00063
O17 -0.00057 0.00005 -0.00211
O18 -0.00094 -0.00079 -0.00094
O19 -0.00034 -0.00038 0.00100
O20 -0.00135 -0.00159 0.00002
O21 0.00111 0.00237 -0.00040
O22 0.00163 0.00062 -0.00084
O23 -0.00090 0.00039 -0.00089
O24 -0.00231 0.00018 -0.00344
O25 0.00156 0.01000 -0.00140
O26 0.01545 0.00390 0.00197
O27 0.00206 0.00062 -0.00066
O28 -0.00070 -0.00100 -0.00136
O29 -0.00030 -0.00005 -0.00099
O30 -0.00073 -0.00114 -0.00308
O31 0.00827 0.00133 0.01094
O32 -0.00032 0.00410 0.00074
O33 0.00414 0.00135 0.00155
O34 -0.00058 -0.00033 0.00219
O35 0.00116 -0.00233 0.00086
O36 0.00095 0.00017 -0.00301
K1 0.00031 -0.00044 -0.00206
K2 -0.00002 -0.00112 0.00453
K3 0.00061 -0.00048 0.00279
K4 0.00025 -0.00165 0.00054
K5 -0.00052 -0.00042 -0.00277
K6 -0.00048 0.00025 0.00420
K7 0.00201 0.00775 0.00604
K8 0.00118 0.00169 -0.00280
Sb1 0.00167 -0.00176 -0.00301
Sb2 0.06320 0.05335 -0.04450
Sb3 -0.00103 -0.00358 0.00126
Sb4 0.02892 0.02943 -0.00696
Sb5 -0.00144 0.00213 0.00330
Sb6 -0.00054 -0.00310 0.00143
Sb7 0.00336 -0.00004 0.00255
Sb8 -0.01215 -0.01349 0.00879
Sb9 -0.00242 0.00049 -0.00006
Sb10 -0.00620 -0.01434 -0.00005
Sb11 0.00048 0.00229 0.00037
Sb12 -0.00178 0.00739 0.00317
Au1 -0.00047 0.00067 -0.00212
Au2 0.00029 0.00080 0.00334
Tl1 -0.00120 -0.00112 0.00182
Tl2 0.00294 0.01463 -0.00899

O3 moved by -0.00746 -0.01301 -0.00001
O1 -0.00838 0.00539 0.00124
O2 -0.02270 -0.02249 0.00740
O3 0.11745 0.11613 -0.07485
O4 -0.00032 -0.00059 0.00038
O5 0.00021 -0.00126 0.00088
O6 -0.00022 -0.00029 -0.00039
O7 -0.00492 -0.00284 0.00616
O8 0.00105 0.00660 0.00003
O9 0.01202 -0.00406 0.03044
O10 -0.00160 -0.00089 0.00253
O11 -0.00033 -0.00042 0.00011
O12 -0.00070 -0.00100 0.00085
O13 0.00745 -0.00077 0.00043
O14 0.00214 -0.00087 -0.00266
O15 -0.00399 -0.00277 -0.00128
O16 0.00108 -0.00033 0.00044
O17 -0.00043 0.00070 -0.00156
O18 -0.00065 0.00096 0.00135
O19 0.00008 -0.00105 -0.00104
O20 0.00080 0.00212 -0.00090
O21 -0.00017 -0.00083 0.00019
O22 0.00191 0.00135 -0.00223
O23 0.00007 0.00013 -0.00047
O24 0.00324 0.00027 0.00498
O25 -0.00152 -0.00775 -0.00191
O26 -0.01734 -0.00302 0.00138
O27 -0.00265 -0.00109 -0.00128
O28 -0.00131 -0.00071 -0.00006
O29 0.00013 0.00034 -0.00005
O30 -0.00105 -0.00043 -0.00146
O31 -0.00998 -0.00231 -0.00794
O32 -0.00078 -0.00559 0.00179
O33 -0.00325 0.00014 0.00146
O34 0.00108 0.00001 0.00100
O35 0.00018 0.00136 0.00254
O36 0.00023 0.00081 -0.00058
K1 0.00090 0.00066 -0.00384
K2 -0.00040 0.00231 0.00155
K3 -0.00154 -0.00050 0.00466
K4 -0.00147 0.00125 0.00134
K5 -0.00016 -0.00054 -0.00402
K6 0.00127 -0.00103 0.00336
K7 -0.00169 -0.00682 -0.00723
K8 -0.00081 -0.00035 -0.00451
Sb1 0.00046 -0.00011 -0.00274
Sb2 -0.05652 -0.05243 0.04018
Sb3 0.00105 0.00132 -0.00152
Sb4 -0.02711 -0.03105 0.00785
Sb5 0.00056 0.00061 -0.00409
Sb6 -0.00042 0.00381 -0.00071
Sb7 -0.00208 -0.00301 0.00074
Sb8 0.01124 0.01581 -0.00688
Sb9 0.00015 0.00002 -0.00259
Sb10 0.00854 0.01321 0.00397
Sb11 0.00045 -0.00094 -0.00150
Sb12 0.00212 -0.00523 0.00119
Au1 -0.00072 0.00062 0.00303
Au2 0.00064 -0.00063 -0.00334
Tl1 0.00101 0.00096 0.00333
Tl2 -0.00227 -0.01289 0.00487

O3 moved by 0.00338 -0.00012 0.01461
O1 0.00865 -0.00591 -0.00540
O2 0.00418 0.00628 -0.00817
O3 -0.06326 0.08997 -0.23179
O4 -0.00056 -0.00088 0.00229
O5 0.00045 -0.00129 0.00214
O6 -0.00006 0.00019 0.00171
O7 -0.00475 -0.00430 -0.00136
O8 -0.00958 0.00547 -0.00067
O9 -0.00387 -0.03514 0.05089
O10 -0.00121 -0.00083 0.00377
O11 0.00001 -0.00057 0.00112
O12 0.00123 0.00094 0.00406
O13 0.00192 -0.00116 -0.00641
O14 0.00220 -0.00145 -0.00458
O15 0.00072 -0.00195 -0.00341
O16 0.00065 0.00014 0.00173
O17 -0.00025 0.00052 0.00015
O18 -0.00069 0.00126 0.00313
O19 0.00066 -0.00116 -0.00239
O20 0.00623 -0.00476 0.00026
O21 0.00071 0.00049 -0.00136
O22 0.00230 0.00120 0.00020
O23 -0.00025 0.00021 0.00045
O24 0.00265 0.00052 0.00500
O25 -0.00186 0.00328 -0.00644
O26 -0.00072 0.00085 -0.00478
O27 0.00042 -0.00032 -0.00342
O28 -0.00148 -0.00083 0.00139
O29 0.00055 -0.00020 0.00170
O30 -0.00126 -0.00066 -0.00081
O31 0.01251 0.00683 0.00370
O32 -0.00141 0.00049 -0.00158
O33 0.00209 0.00155 -0.00069
O34 -0.00044 0.00000 0.00400
O35 0.00005 -0.00046 0.00366
O36 0.00038 0.00059 -0.00121
K1 0.00109 0.00034 -0.00442
K2 -0.00016 0.00321 0.00069
K3 -0.00002 -0.00280 0.00117
K4 -0.00135 0.00118 0.00145
K5 -0.00016 -0.00058 -0.00507
K6 -0.00008 -0.00017 0.00249
K7 0.00150 0.01188 0.01367
K8 -0.00140 0.00040 -0.00799
Sb1 0.00101 -0.00135 -0.00668
Sb2 -0.01388 -0.02455 0.07509
Sb3 -0.00059 0.00117 -0.00466
Sb4 0.06422 -0.03848 0.09307
Sb5 -0.00050 0.00090 -0.00654
Sb6 -0.00468 0.00621 0.00482
Sb7 -0.00078 -0.00228 -0.00228
Sb8 -0.00063 0.00254 0.00786
Sb9 -0.00097 -0.00033 -0.00505
Sb10 -0.00479 -0.00833 0.01245
Sb11 0.00176 0.00062 -0.00431
Sb12 0.00185 0.00222 0.01406
Au1 0.00014 0.00038 0.00003
Au2 0.00005 0.00005 0.00205
Tl1 0.00091 -0.00047 0.00371
Tl2 0.00053 -0.01062 0.00749

O3 moved by -0.00338 0.00012 -0.01461
O1 -0.01167 0.00260 0.00719
O2 -0.00426 -0.00751 0.00751
O3 0.06746 -0.09482 0.23502
O4 0.00037 0.00009 -0.00365
O5 0.00013 0.00022 -0.00271
O6 -0.00031 0.00003 -0.00342
O7 0.00505 0.00273 0.00255
O8 0.01008 -0.00297 0.00303
O9 0.00436 0.03486 -0.05242
O10 0.00166 0.00204 -0.00356
O11 0.00017 0.00069 -0.00173
O12 -0.00104 -0.00086 -0.00121
O13 -0.00142 0.00132 0.00476
O14 -0.00164 0.00142 0.00361
O15 -0.00198 0.00008 0.00178
O16 0.00058 0.00019 -0.00191
O17 -0.00075 0.00023 -0.00383
O18 -0.00090 -0.00109 -0.00272
O19 -0.00094 -0.00025 0.00236
O20 -0.00683 0.00532 -0.00116
O21 0.00021 0.00106 0.00117
O22 0.00124 0.00077 -0.00329
O23 -0.00058 0.00032 -0.00182
O24 -0.00173 -0.00006 -0.00348
O25 0.00193 -0.00105 0.00310
O26 -0.00087 -0.00001 0.00812
O27 -0.00101 -0.00015 0.00148
O28 -0.00054 -0.00087 -0.00281
O29 -0.00073 0.00048 -0.00274
O30 -0.00053 -0.00092 -0.00373
O31 -0.01434 -0.00794 -0.00065
O32 0.00034 -0.00202 0.00417
O33 -0.00122 -0.00006 0.00372
O34 0.00093 -0.00032 -0.00080
O35 0.00129 -0.00052 -0.00027
O36 0.00079 0.00038 -0.00238
K1 0.00011 -0.00011 -0.00149
K2 -0.00026 -0.00205 0.00539
K3 -0.00092 0.00185 0.00626
K4 0.00013 -0.00158 0.00044
K5 -0.00051 -0.00038 -0.00173
K6 0.00087 -0.00060 0.00505
K7 -0.00115 -0.01029 -0.01432
K8 0.00180 0.00094 0.00071
Sb1 0.00114 -0.00055 0.00093
Sb2 0.01694 0.02488 -0.07587
Sb3 0.00060 -0.00342 0.00440
Sb4 -0.06956 0.04011 -0.09574
Sb5 -0.00039 0.00184 0.00574
Sb6 0.00383 -0.00555 -0.00412
Sb7 0.00207 -0.00078 0.00558
Sb8 -0.00005 -0.00009 -0.00624
Sb9 -0.00131 0.00086 0.00242
Sb10 0.00709 0.00726 -0.00866
Sb11 -0.00081 0.00075 0.00317
Sb12 -0.00147 -0.00018 -0.00976
Au1 -0.00133 0.00093 0.00096
Au2 0.00091 0.00011 -0.00202
Tl1 -0.00110 0.00031 0.00148
Tl2 0.00005 0.01236 -0.01186

O4 moved by 0.01500 0.00000 0.00001
O1 -0.00149 -0.00180 0.00046
O2 -0.00037 -0.00052 -0.00028
O3 -0.00054 0.00043 -0.00091
O4 -0.17206 0.07105 0.10232
O5 -0.00359 0.00633 -0.00181
O6 0.01558 -0.01819 0.00204
O7 -0.00001 -0.00069 0.00149
O8 0.00015 0.00093 0.00117
O9 -0.00126 -0.00052 -0.00106
O10 -0.00232 -0.00047 0.00109
O11 -0.00422 0.01052 -0.02941
O12 0.00707 -0.00735 0.01276
O13 0.00026 -0.00003 -0.00152
O14 0.00053 -0.00014 -0.00100
O15 -0.00038 -0.00088 -0.00135
O16 0.00366 -0.00209 -0.00020
O17 -0.00488 -0.01076 -0.00437
O18 -0.00090 0.00233 0.00159
O19 0.00024 -0.00125 -0.00085
O20 0.00045 -0.00021 -0.00198
O21 0.00101 0.00091 -0.00006
O22 -0.00210 0.00084 -0.00063
O23 0.00227 -0.00295 -0.00018
O24 0.00086 0.00069 0.00145
O25 -0.00022 0.00133 -0.00178
O26 -0.00053 0.00026 0.00035
O27 -0.00017 -0.00035 -0.00099
O28 0.00214 -0.00309 -0.00077
O29 0.00902 0.00352 0.00049
O30 0.02825 -0.00992 -0.01115
O31 -0.00037 0.00044 -0.00009
O32 -0.00121 -0.00048 0.00121
O33 0.00059 0.00050 0.00139
O34 0.00450 0.00197 0.00150
O35 0.00219 -0.00002 0.00159
O36 0.00464 -0.00217 -0.00834
K1 -0.00196 -0.00293 -0.00563
K2 0.00270 0.00041 0.00396
K3 0.00002 -0.00090 0.00351
K4 -0.00186 -0.00084 0.00208
K5 -0.00069 0.00198 -0.00354
K6 -0.00154 -0.00015 0.00284
K7 -0.00021 -0.00004 -0.00168
K8 0.01625 0.00889 -0.01499
Sb1 -0.01839 -0.00089 -0.00687
Sb2 0.00248 -0.00030 -0.00017
Sb3 0.04318 -0.00862 -0.00649
Sb4 0.00054 -0.00101 0.00258
Sb5 -0.00282 0.00035 0.00114
Sb6 -0.00155 0.00100 0.00178
Sb7 0.00495 0.00252 0.00384
Sb8 -0.00009 0.00030 0.00078
Sb9 0.08788 -0.04351 -0.05943
Sb10 0.00067 -0.00075 0.00275
Sb11 -0.01615 0.00119 0.00637
Sb12 -0.00020 0.00209 0.00301
Au1 -0.00090 0.00088 0.00073
Au2 0.00031 0.00009 0.00213
Tl1 0.00016 0.00111 0.00109
Tl2 0.00042 0.00096 -0.00189

O4 moved by -0.01500 0.00000 -0.00001
O1 -0.00154 -0.00153 0.00142
O2 0.00050 -0.00055 -0.00044
O3 -0.00026 -0.00027 -0.00003
O4 0.16918 -0.06687 -0.10016
O5 0.00409 -0.00757 0.00130
O6 -0.01608 0.01878 -0.00372
O7 0.00032 -0.00086 -0.00035
O8 0.00038 0.00154 0.00114
O9 0.00149 -0.00109 0.00128
O10 0.00279 0.00160 -0.00084
O11 0.00403 -0.01022 0.02859
O12 -0.00694 0.00751 -0.01012
O13 0.00011 0.00024 -0.00022
O14 0.00003 0.00012 0.00004
O15 -0.00086 -0.00097 -0.00028
O16 -0.00244 0.00243 0.00001
O17 0.00381 0.01133 0.00069
O18 -0.00072 -0.00220 -0.00120
O19 -0.00050 -0.00017 0.00081
O20 -0.00106 0.00078 0.00105
O21 -0.00008 0.00064 -0.00014
O22 0.00559 0.00115 -0.00248
O23 -0.00310 0.00348 -0.00120
O24 0.00004 -0.00025 0.00008
O25 0.00028 0.00091 -0.00155
O26 -0.00106 0.00058 0.00297
O27 -0.00041 -0.00013 -0.00095
O28 -0.00410 0.00127 -0.00066
O29 -0.00917 -0.00320 -0.00154
O30 -0.02917 0.00812 0.00649
O31 -0.00124 -0.00145 0.00331
O32 0.00013 -0.00103 0.00136
O33 0.00031 0.00098 0.00163
O34 -0.00399 -0.00226 0.00164
O35 -0.00085 -0.00097 0.00180
O36 -0.00356 0.00317 0.00473
K1 0.00319 0.00312 -0.00028
K2 -0.00312 0.00075 0.00213
K3 -0.00095 -0.00006 0.00393
K4 0.00067 0.00044 -0.00022
K5 0.00000 -0.00292 -0.00324
K6 0.00233 -0.00063 0.00470
K7 0.00053 0.00084 0.00016
K8 -0.01645 -0.00807 0.00838
Sb1 0.02050 -0.00108 0.00119
Sb2 -0.00097 -0.00005 -0.00027
Sb3 -0.04305 0.00607 0.00654
Sb4 0.00076 -0.00037 -0.00212
Sb5 0.00193 0.00256 -0.00197
Sb6 0.00075 -0.00037 -0.00101
Sb7 -0.00363 -0.00559 -0.00050
Sb8 -0.00069 0.00205 0.00096
Sb9 -0.08705 0.03983 0.05262
Sb10 0.00161 -0.00031 0.00112
Sb11 0.01702 0.00023 -0.00733
Sb12 0.00049 0.00004 0.00128
Au1 -0.00030 0.00042 0.00020
Au2 0.00063 0.00008 -0.00210
Tl1 -0.00037 -0.00126 0.00407
Tl2 0.00020 0.00127 -0.00272

O4 moved by 0.00746 0.01301 0.00001
O1 -0.00148 -0.00199 0.00189
O2 -0.00014 -0.00101 -0.00046
O3 -0.00034 0.00038 -0.00115
O4 -0.02371 -0.17728 0.08618
O5 0.00781 0.03208 -0.00885
O6 -0.01207 0.00252 -0.00305
O7 -0.00004 -0.00155 0.00088
O8 -0.00014 0.00161 0.00078
O9 -0.00042 -0.00167 -0.00144
O10 -0.00067 0.00512 -0.00590
O11 0.00739 -0.01023 -0.02895
O12 -0.00248 -0.00462 0.00235
O13 0.00023 -0.00025 -0.00143
O14 0.00037 0.00029 -0.00048
O15 -0.00049 -0.00103 -0.00127
O16 0.00023 0.00409 -0.00034
O17 -0.00734 0.02520 0.00321
O18 0.00713 0.00684 0.00114
O19 -0.00086 -0.00040 0.00053
O20 0.00024 -0.00079 -0.00173
O21 0.00085 0.00095 -0.00006
O22 -0.00001 0.00501 0.00878
O23 -0.00172 0.00411 -0.00005
O24 0.00392 0.00256 0.00032
O25 0.00019 0.00150 -0.00145
O26 -0.00056 0.00049 0.00111
O27 -0.00060 0.00009 -0.00114
O28 -0.00143 0.00306 -0.00091
O29 0.00149 -0.00117 0.00078
O30 0.00124 -0.00672 -0.00369
O31 -0.00015 0.00057 0.00006
O32 -0.00002 -0.00023 0.00240
O33 0.00036 0.00122 0.00161
O34 0.00056 -0.00017 0.00231
O35 0.00179 0.00072 0.00142
O36 -0.00079 -0.00070 -0.00085
K1 -0.00339 -0.00020 -0.00559
K2 0.00079 0.00421 0.00335
K3 -0.00081 -0.00246 0.00496
K4 -0.00175 -0.00066 0.00201
K5 0.00171 -0.00219 -0.00335
K6 -0.00052 -0.00025 0.00372
K7 0.00005 0.00072 -0.00066
K8 0.01513 0.01077 -0.01492
Sb1 0.00704 0.00118 -0.00052
Sb2 0.00132 0.00082 0.00033
Sb3 0.00802 0.08697 -0.04712
Sb4 0.00038 -0.00038 0.00226
Sb5 -0.00812 -0.01479 0.00794
Sb6 -0.00062 0.00140 0.00077
Sb7 -0.00943 -0.01628 -0.00395
Sb8 -0.00067 0.00164 0.00047
Sb9 0.01153 0.04218 -0.00653
Sb10 0.00042 -0.00221 0.00206
Sb11 -0.00126 -0.00105 0.00044
Sb12 0.00076 -0.00046 0.00198
Au1 -0.00043 0.00227 -0.00237
Au2 0.00035 0.00012 0.00032
Tl1 0.00110 -0.00058 0.00350
Tl2 0.00003 0.00061 -0.00168

O4 moved by -0.00746 -0.01301 -0.00001
O1 -0.00155 -0.00134 -0.00002
O2 0.00028 -0.00006 -0.00027
O3 -0.00046 -0.00022 0.00021
O4 0.02630 0.17168 -0.08478
O5 -0.00697 -0.03222 0.00820
O6 0.01155 -0.00227 0.00133
O7 0.00035 -0.00001 0.00024
O8 0.00066 0.00086 0.00152
O9 0.00065 0.00004 0.00166
O10 0.00109 -0.00402 0.00607
O11 -0.00728 0.01001 0.02815
O12 0.00268 0.00461 0.00047
O13 0.00014 0.00045 -0.00031
O14 0.00019 -0.00032 -0.00047
O15 -0.00076 -0.00082 -0.00035
O16 0.00101 -0.00378 0.00014
O17 0.00659 -0.02481 -0.00688
O18 -0.00868 -0.00668 -0.00075
O19 0.00058 -0.00102 -0.00056
O20 -0.00086 0.00135 0.00080
O21 0.00007 0.00059 -0.00014
O22 0.00357 -0.00311 -0.01205
O23 0.00090 -0.00361 -0.00133
O24 -0.00297 -0.00212 0.00116
O25 -0.00012 0.00075 -0.00188
O26 -0.00103 0.00035 0.00222
O27 0.00002 -0.00056 -0.00080
O28 -0.00065 -0.00468 -0.00052
O29 -0.00170 0.00146 -0.00184
O30 -0.00321 0.00518 -0.00080
O31 -0.00146 -0.00157 0.00316
O32 -0.00106 -0.00129 0.00018
O33 0.00055 0.00026 0.00141
O34 -0.00008 -0.00015 0.00087
O35 -0.00047 -0.00167 0.00196
O36 0.00190 0.00172 -0.00268
K1 0.00458 0.00047 -0.00033
K2 -0.00124 -0.00298 0.00283
K3 -0.00012 0.00149 0.00247
K4 0.00055 0.00027 -0.00016
K5 -0.00238 0.00121 -0.00343
K6 0.00132 -0.00053 0.00384
K7 0.00027 0.00008 -0.00087
K8 -0.01550 -0.00970 0.00831
Sb1 -0.00493 -0.00301 -0.00515
Sb2 0.00018 -0.00117 -0.00077
Sb3 -0.00983 -0.08466 0.04315
Sb4 0.00093 -0.00100 -0.00181
Sb5 0.00728 0.01744 -0.00855
Sb6 -0.00017 -0.00076 0.00000
Sb7 0.01064 0.01328 0.00730
Sb8 -0.00012 0.00073 0.00127
Sb9 -0.01410 -0.04132 0.00430
Sb10 0.00186 0.00113 0.00178
Sb11 0.00233 0.00231 -0.00160
Sb12 -0.00046 0.00259 0.00230
Au1 -0.00077 -0.00098 0.00334
Au2 0.00060 0.00005 -0.00032
Tl1 -0.00130 0.00044 0.00166
Tl2 0.00060 0.00161 -0.00292

O4 moved by 0.00338 -0.00012 0.01461
O1 -0.00097 -0.00200 0.00351
O2 0.00018 -0.00033 0.00162
O3 -0.00022 -0.00115 0.00235
O4 0.05859 0.05456 -0.22325
O5 0.00186 0.00678 -0.00851
O6 -0.00372 0.00200 -0.00805
O7 0.00104 -0.00058 0.00317
O8 0.00111 0.00057 0.00287
O9 -0.00063 -0.00220 0.00533
O10 -0.00116 -0.00640 -0.00027
O11 -0.02953 -0.01279 0.04032
O12 0.01169 -0.00840 0.00391
O13 -0.00014 0.00040 0.00102
O14 -0.00007 0.00035 0.00133
O15 -0.00052 -0.00094 0.00107
O16 0.00120 -0.00031 -0.00198
O17 0.00008 -0.00962 -0.00951
O18 -0.00053 -0.00074 -0.00273
O19 -0.00153 0.00022 0.00201
O20 -0.00112 0.00080 0.00143
O21 0.00074 0.00071 0.00117
O22 0.00066 0.00872 -0.00076
O23 0.00048 -0.00085 -0.00276
O24 0.00120 -0.00037 -0.00115
O25 0.00031 0.00152 0.00040
O26 -0.00132 0.00047 0.00390
O27 -0.00011 -0.00013 0.00067
O28 -0.00057 -0.00154 -0.00250
O29 0.00095 0.00193 -0.00373
O30 0.01046 -0.00337 -0.01201
O31 -0.00161 -0.00127 0.00359
O32 0.00055 0.00033 0.00355
O33 0.00028 0.00082 0.00269
O34 0.00133 0.00130 -0.00072
O35 0.00068 -0.00028 0.00061
O36 -0.00470 0.00264 -0.00281
K1 -0.00387 -0.00272 -0.00311
K2 0.00059 0.00054 0.00441
K3 -0.00058 0.00079 0.00345
K4 0.00133 0.00078 -0.00129
K5 -0.00041 -0.00025 -0.00267
K6 0.00031 -0.00009 0.00357
K7 -0.00050 -0.00007 -0.00254
K8 -0.00703 -0.00380 0.00407
Sb1 -0.00591 0.00123 0.00701
Sb2 -0.00181 0.00191 -0.00613
Sb3 0.00867 -0.05738 0.09368
Sb4 0.00327 0.00068 -0.00495
Sb5 0.00061 0.00300 0.00589
Sb6 0.00050 -0.00020 -0.00299
Sb7 0.00163 -0.00318 0.01108
Sb8 -0.00158 0.00039 -0.00301
Sb9 -0.04057 0.02478 0.09229
Sb10 0.00169 -0.00143 -0.00176
Sb11 -0.00061 0.00072 0.00701
Sb12 -0.00016 0.00004 -0.00148
Au1 -0.00078 0.00135 -0.00235
Au2 0.00063 -0.00024 -0.00172
Tl1 -0.00051 0.00095 -0.00004
Tl2 0.00017 0.00140 -0.00421

O4 moved by -0.00338 0.00012 -0.01461
O1 -0.00206 -0.00134 -0.00163
O2 -0.00005 -0.00073 -0.00234
O3 -0.00058 0.00130 -0.00327
O4 -0.06080 -0.05937 0.22581
O5 -0.00129 -0.00801 0.00799
O6 0.00341 -0.00181 0.00635
O7 -0.00071 -0.00097 -0.00203
O8 -0.00058 0.00189 -0.00057
O9 0.00084 0.00057 -0.00507
O10 0.00162 0.00759 0.00050
O11 0.03081 0.01341 -0.04213
O12 -0.01170 0.00862 -0.00120
O13 0.00051 -0.00019 -0.00277
O14 0.00063 -0.00037 -0.00229
O15 -0.00072 -0.00091 -0.00270
O16 0.00005 0.00065 0.00179
O17 -0.00111 0.01049 0.00581
O18 -0.00106 0.00090 0.00313
O19 0.00124 -0.00163 -0.00204
O20 0.00050 -0.00024 -0.00237
O21 0.00018 0.00084 -0.00138
O22 0.00291 -0.00685 -0.00235
O23 -0.00132 0.00139 0.00142
O24 -0.00028 0.00082 0.00270
O25 -0.00025 0.00074 -0.00372
O26 -0.00027 0.00037 -0.00058
O27 -0.00047 -0.00034 -0.00261
O28 -0.00145 -0.00018 0.00109
O29 -0.00114 -0.00165 0.00269
O30 -0.01237 0.00185 0.00750
O31 0.00000 0.00027 -0.00039
O32 -0.00161 -0.00182 -0.00097
O33 0.00063 0.00066 0.00033
O34 -0.00083 -0.00162 0.00392
O35 0.00066 -0.00069 0.00281
O36 0.00585 -0.00167 -0.00073
K1 0.00506 0.00294 -0.00275
K2 -0.00108 0.00086 0.00196
K3 -0.00034 -0.00175 0.00401
K4 -0.00255 -0.00118 0.00316
K5 -0.00027 -0.00072 -0.00408
K6 0.00048 -0.00068 0.00401
K7 0.00082 0.00087 0.00101
K8 0.00720 0.00504 -0.01132
Sb1 0.00803 -0.00314 -0.01284
Sb2 0.00329 -0.00223 0.00566
Sb3 -0.00922 0.06003 -0.09613
Sb4 -0.00193 -0.00203 0.00541
Sb5 -0.00149 -0.00020 -0.00677
Sb6 -0.00129 0.00084 0.00378
Sb7 -0.00040 0.00006 -0.00789
Sb8 0.00079 0.00195 0.00475
Sb9 0.04040 -0.02574 -0.09558
Sb10 0.00059 0.00035 0.00561
Sb11 0.00162 0.00063 -0.00823
Sb12 0.00044 0.00208 0.00578
Au1 -0.00042 -0.00005 0.00328
Au2 0.00032 0.00041 0.00173
Tl1 0.00031 -0.00111 0.00519
Tl2 0.00045 0.00082 -0.00040

O5 moved by 0.01500 0.00000 0.00001
O1 -0.00152 -0.00192 0.00087
O2 -0.00031 -0.00051 0.00025
O3 -0.00026 0.00009 -0.00033
O4 -0.00391 0.01023 0.00191
O5 -0.16255 -0.06086 -0.08297
O6 0.03207 0.00948 0.00686
O7 -0.00053 -0.00174 0.00193
O8 0.00054 0.00092 0.00106
O9 -0.00004 -0.00007 -0.00031
O10 -0.00326 -0.01074 0.03014
O11 -0.00516 -0.00029 -0.00133
O12 0.00350 0.00227 0.00698
O13 0.00038 0.00011 -0.00088
O14 0.00052 0.00022 -0.00057
O15 -0.00052 -0.00108 -0.00033
O16 0.01063 -0.00343 -0.00079
O17 0.00279 0.00286 -0.00170
O18 0.01456 0.01680 -0.00361
O19 0.00073 -0.00084 -0.00095
O20 0.00003 0.00046 -0.00051
O21 0.00168 0.00077 0.00151
O22 0.00391 0.00365 -0.00225
O23 0.00395 -0.00196 -0.00049
O24 0.00772 0.00703 -0.01073
O25 -0.00019 0.00124 -0.00115
O26 -0.00099 0.00043 0.00204
O27 -0.00024 -0.00042 -0.00028
O28 -0.00485 -0.00638 0.00084
O29 0.00315 0.00253 -0.00033
O30 -0.00092 -0.00257 -0.00352
O31 -0.00091 0.00010 0.00237
O32 -0.00163 -0.00064 0.00291
O33 -0.00016 0.00042 0.00147
O34 0.00196 -0.00036 0.00182
O35 -0.00181 0.00103 0.00074
O36 0.00071 0.00035 -0.00245
K1 0.01573 -0.00818 0.00739
K2 0.00381 0.00164 0.00236
K3 -0.00235 -0.00120 0.00221
K4 -0.00037 0.00060 0.00197
K5 -0.00280 0.00269 -0.00113
K6 0.00003 0.00048 0.00377
K7 -0.00003 0.00006 -0.00117
K8 -0.00019 -0.00193 -0.00370
Sb1 -0.01705 -0.00197 -0.01091
Sb2 0.00194 0.00036 -0.00053
Sb3 0.07899 0.03365 0.04564
Sb4 0.00028 -0.00137 -0.00017
Sb5 0.04179 0.00756 0.00608
Sb6 -0.00237 0.00019 0.00027
Sb7 -0.01930 -0.00167 0.00520
Sb8 -0.00015 0.00131 -0.00128
Sb9 0.00329 -0.00364 -0.00372
Sb10 0.00244 -0.00129 0.00063
Sb11 -0.00148 0.00110 -0.00205
Sb12 -0.00021 0.00196 0.00267
Au1 -0.00054 0.00071 0.00094
Au2 0.00044 0.00007 -0.00012
Tl1 -0.00225 0.00062 -0.00046
Tl2 0.00128 0.00111 -0.00212

O5 moved by -0.01500 0.00000 -0.00001
O1 -0.00151 -0.00141 0.00101
O2 0.00044 -0.00055 -0.00097
O3 -0.00054 0.00007 -0.00060
O4 0.00377 -0.01118 -0.00326
O5 0.16590 0.06450 0.08541
O6 -0.03342 -0.00950 -0.00862
O7 0.00084 0.00018 -0.00079
O8 -0.00002 0.00155 0.00125
O9 0.00026 -0.00155 0.00053
O10 0.00406 0.01209 -0.03013
O11 0.00538 0.00048 0.00070
O12 -0.00321 -0.00218 -0.00417
O13 0.00000 0.00009 -0.00087
O14 0.00004 -0.00024 -0.00038
O15 -0.00072 -0.00077 -0.00129
O16 -0.00942 0.00380 0.00058
O17 -0.00379 -0.00210 -0.00199
O18 -0.01601 -0.01628 0.00402
O19 -0.00099 -0.00057 0.00093
O20 -0.00065 0.00009 -0.00043
O21 -0.00075 0.00078 -0.00170
O22 -0.00037 -0.00166 -0.00084
O23 -0.00478 0.00250 -0.00093
O24 -0.00675 -0.00650 0.01204
O25 0.00025 0.00101 -0.00218
O26 -0.00060 0.00040 0.00128
O27 -0.00033 -0.00006 -0.00165
O28 0.00290 0.00452 -0.00221
O29 -0.00338 -0.00235 -0.00073
O30 -0.00084 0.00096 -0.00104
O31 -0.00071 -0.00110 0.00083
O32 0.00055 -0.00086 -0.00034
O33 0.00107 0.00106 0.00155
O34 -0.00146 0.00002 0.00135
O35 0.00313 -0.00206 0.00271
O36 0.00047 0.00062 -0.00113
K1 -0.01398 0.00791 -0.01269
K2 -0.00428 -0.00053 0.00383
K3 0.00143 0.00022 0.00522
K4 -0.00084 -0.00100 -0.00010
K5 0.00210 -0.00369 -0.00566
K6 0.00076 -0.00124 0.00379
K7 0.00036 0.00074 -0.00036
K8 0.00058 0.00328 -0.00359
Sb1 0.01926 0.00016 0.00535
Sb2 -0.00044 -0.00070 0.00009
Sb3 -0.08194 -0.03972 -0.04970
Sb4 0.00103 0.00000 0.00064
Sb5 -0.04278 -0.00517 -0.00651
Sb6 0.00157 0.00045 0.00049
Sb7 0.02059 -0.00148 -0.00184
Sb8 -0.00062 0.00104 0.00301
Sb9 -0.00560 0.00411 0.00114
Sb10 -0.00016 0.00021 0.00323
Sb11 0.00243 0.00040 0.00089
Sb12 0.00048 0.00017 0.00162
Au1 -0.00066 0.00058 0.00000
Au2 0.00051 0.00010 0.00013
Tl1 0.00203 -0.00076 0.00560
Tl2 -0.00065 0.00111 -0.00249

O5 moved by 0.00746 0.01301 0.00001
O1 -0.00166 -0.00164 0.00099
O2 0.00001 -0.00071 -0.00041
O3 -0.00021 0.00074 -0.00109
O4 0.00392 0.03314 0.00600
O5 -0.13318 -0.23994 0.01272
O6 0.02836 0.00258 0.00533
O7 -0.00036 -0.00080 0.00029
O8 0.00025 0.00146 0.00119
O9 0.00036 0.00054 -0.00128
O10 -0.01187 -0.02044 -0.00080
O11 -0.00336 0.00864 0.00833
O12 0.00623 0.00074 0.00787
O13 0.00027 0.00018 -0.00107
O14 0.00055 -0.00025 -0.00109
O15 -0.00064 -0.00106 -0.00071
O16 0.00872 -0.00471 0.00066
O17 0.00347 0.00710 -0.00188
O18 0.02585 0.01889 -0.00596
O19 0.00073 -0.00165 -0.00131
O20 0.00006 0.00075 -0.00064
O21 0.00068 0.00040 -0.00008
O22 0.00517 0.00711 -0.00159
O23 0.00357 -0.00185 0.00062
O24 0.00984 0.00208 -0.00975
O25 -0.00016 0.00078 -0.00201
O26 -0.00082 0.00060 0.00192
O27 -0.00063 -0.00031 -0.00118
O28 -0.01178 0.02317 -0.00729
O29 0.00344 0.00619 -0.00031
O30 -0.00926 0.00414 -0.00274
O31 -0.00058 0.00027 0.00245
O32 -0.00116 -0.00218 0.00153
O33 -0.00019 0.00045 0.00209
O34 0.00080 0.00085 0.00174
O35 -0.00111 0.00543 -0.00500
O36 -0.00256 0.00238 -0.00249
K1 0.00100 0.00253 -0.00358
K2 0.00242 0.00428 0.00334
K3 -0.00232 -0.00048 0.00200
K4 0.00036 0.00125 0.00091
K5 0.00112 0.00211 -0.00346
K6 0.00082 -0.00148 0.00275
K7 -0.00025 -0.00007 -0.00092
K8 -0.00220 -0.00351 -0.00371
Sb1 -0.01539 -0.00334 -0.00975
Sb2 0.00138 -0.00090 0.00076
Sb3 0.06082 0.07420 0.03812
Sb4 -0.00021 -0.00216 0.00068
Sb5 0.03441 0.10349 -0.04485
Sb6 -0.00114 0.00023 0.00100
Sb7 -0.02486 0.00024 0.00742
Sb8 -0.00054 0.00207 0.00101
Sb9 0.01334 -0.02138 -0.00766
Sb10 0.00134 -0.00015 0.00101
Sb11 0.00584 -0.01432 0.00553
Sb12 0.00095 0.00199 0.00255
Au1 -0.00046 0.00084 0.00039
Au2 0.00044 0.00007 -0.00015
Tl1 -0.00039 0.00044 0.00184
Tl2 0.00074 0.00101 -0.00029

O5 moved by -0.00746 -0.01301 -0.00001
O1 -0.00137 -0.00169 0.00087
O2 0.00012 -0.00034 -0.00032
O3 -0.00059 -0.00058 0.00016
O4 -0.00432 -0.03489 -0.00741
O5 0.13908 0.23528 -0.00086
O6 -0.02915 -0.00226 -0.00700
O7 0.00068 -0.00074 0.00083
O8 0.00028 0.00101 0.00111
O9 -0.00013 -0.00216 0.00151
O10 0.01256 0.02148 0.00155
O11 0.00362 -0.00851 -0.00911
O12 -0.00597 -0.00063 -0.00503
O13 0.00010 0.00002 -0.00068
O14 0.00001 0.00023 0.00013
O15 -0.00061 -0.00079 -0.00092
O16 -0.00751 0.00500 -0.00085
O17 -0.00441 -0.00639 -0.00181
O18 -0.02675 -0.01811 0.00631
O19 -0.00100 0.00024 0.00128
O20 -0.00068 -0.00019 -0.00029
O21 0.00023 0.00114 -0.00014
O22 -0.00164 -0.00515 -0.00157
O23 -0.00437 0.00237 -0.00203
O24 -0.00884 -0.00171 0.01105
O25 0.00021 0.00147 -0.00133
O26 -0.00078 0.00023 0.00139
O27 0.00007 -0.00018 -0.00073
O28 0.00946 -0.02455 0.00589
O29 -0.00361 -0.00590 -0.00074
O30 0.00749 -0.00568 -0.00180
O31 -0.00104 -0.00127 0.00076
O32 0.00008 0.00067 0.00102
O33 0.00110 0.00102 0.00094
O34 -0.00030 -0.00116 0.00143
O35 0.00244 -0.00648 0.00840
O36 0.00375 -0.00142 -0.00114
K1 0.00002 -0.00216 -0.00248
K2 -0.00295 -0.00320 0.00291
K3 0.00139 -0.00047 0.00541
K4 -0.00157 -0.00166 0.00097
K5 -0.00184 -0.00304 -0.00331
K6 -0.00002 0.00069 0.00480
K7 0.00057 0.00087 -0.00059
K8 0.00260 0.00484 -0.00361
Sb1 0.01752 0.00148 0.00408
Sb2 0.00012 0.00054 -0.00120
Sb3 -0.06701 -0.08131 -0.04470
Sb4 0.00152 0.00078 -0.00022
Sb5 -0.03411 -0.09225 0.03761
Sb6 0.00035 0.00040 -0.00022
Sb7 0.02602 -0.00318 -0.00397
Sb8 -0.00023 0.00027 0.00075
Sb9 -0.01577 0.02193 0.00517
Sb10 0.00096 -0.00088 0.00284
Sb11 -0.00491 0.01564 -0.00658
Sb12 -0.00069 0.00016 0.00174
Au1 -0.00074 0.00046 0.00058
Au2 0.00051 0.00010 0.00019
Tl1 0.00014 -0.00058 0.00328
Tl2 -0.00010 0.00122 -0.00432

O5 moved by 0.00338 -0.00012 0.01461
O1 -0.00130 -0.00189 0.00275
O2 -0.00039 -0.00064 0.00176
O3 -0.00030 -0.00128 0.00197
O4 -0.00252 -0.00691 -0.00811
O5 -0.11577 0.04237 -0.25389
O6 0.00037 0.00147 -0.00692
O7 -0.00021 -0.00221 0.00322
O8 0.00035 0.00125 0.00236
O9 -0.00001 -0.00258 0.00245
O10 0.02873 -0.01799 0.05650
O11 -0.00057 0.01083 -0.00143
O12 0.00658 0.00232 0.00174
O13 0.00031 0.00002 0.00051
O14 -0.00018 0.00092 0.00168
O15 -0.00042 -0.00110 0.00097
O16 0.00371 0.00051 -0.00384
O17 0.00055 0.00059 -0.00352
O18 0.00876 0.00884 -0.00830
O19 -0.00125 0.00013 0.00234
O20 -0.00025 0.00009 0.00062
O21 0.00195 0.00071 0.00252
O22 0.00205 0.00174 -0.00347
O23 0.00012 0.00061 -0.00347
O24 -0.00722 -0.00497 -0.00108
O25 0.00054 0.00222 0.00187
O26 -0.00120 0.00049 0.00380
O27 0.00045 -0.00093 0.00288
O28 -0.00399 0.00306 -0.00764
O29 0.00080 0.00045 -0.00241
O30 -0.00163 -0.00207 -0.00578
O31 -0.00075 0.00053 0.00345
O32 0.00074 -0.00020 0.00769
O33 -0.00055 0.00105 0.00460
O34 0.00082 -0.00016 0.00033
O35 0.00101 -0.00584 0.00117
O36 -0.00029 0.00041 -0.00361
K1 0.01367 -0.00802 0.00859
K2 0.00031 0.00051 0.00451
K3 -0.00214 -0.00158 0.00297
K4 0.00038 -0.00057 -0.00044
K5 0.00265 -0.00189 -0.00249
K6 -0.00004 0.00005 0.00368
K7 0.00000 0.00009 -0.00158
K8 0.00044 0.00036 -0.00301
Sb1 -0.00458 -0.00127 0.00182
Sb2 0.00110 0.00159 -0.00404
Sb3 0.06736 0.03606 0.10560
Sb4 0.00122 -0.00030 -0.00351
Sb5 0.00773 -0.05900 0.09567
Sb6 -0.00118 0.00062 -0.00328
Sb7 -0.00083 0.00071 0.01320
Sb8 -0.00201 0.00203 -0.00543
Sb9 -0.00054 -0.00410 0.00882
Sb10 0.00177 -0.00354 -0.00495
Sb11 -0.00093 0.00231 0.00500
Sb12 0.00051 0.00067 -0.00188
Au1 -0.00069 0.00055 -0.00050
Au2 0.00057 0.00008 -0.00127
Tl1 -0.00488 0.00091 -0.00458
Tl2 0.00105 0.00195 -0.00660

O5 moved by -0.00338 0.00012 -0.01461
O1 -0.00173 -0.00144 -0.00086
O2 0.00052 -0.00043 -0.00247
O3 -0.00051 0.00144 -0.00290
O4 0.00235 0.00618 0.00676
O5 0.12113 -0.04241 0.25996
O6 -0.00056 -0.00118 0.00529
O7 0.00052 0.00064 -0.00209
O8 0.00017 0.00122 -0.00006
O9 0.00023 0.00094 -0.00224
O10 -0.02949 0.02006 -0.05855
O11 0.00076 -0.01079 0.00081
O12 -0.00640 -0.00225 0.00115
O13 0.00006 0.00018 -0.00225
O14 0.00074 -0.00095 -0.00264
O15 -0.00082 -0.00076 -0.00260
O16 -0.00247 -0.00018 0.00363
O17 -0.00158 0.00017 -0.00015
O18 -0.01043 -0.00870 0.00867
O19 0.00097 -0.00155 -0.00238
O20 -0.00037 0.00046 -0.00158
O21 -0.00101 0.00085 -0.00272
O22 0.00147 0.00022 0.00042
O23 -0.00097 -0.00009 0.00214
O24 0.00814 0.00543 0.00267
O25 -0.00047 0.00005 -0.00518
O26 -0.00039 0.00035 -0.00047
O27 -0.00104 0.00046 -0.00483
O28 0.00203 -0.00503 0.00629
O29 -0.00096 -0.00018 0.00136
O30 -0.00013 0.00047 0.00123
O31 -0.00086 -0.00152 -0.00025
O32 -0.00180 -0.00131 -0.00507
O33 0.00144 0.00045 -0.00158
O34 -0.00032 -0.00016 0.00287
O35 0.00033 0.00487 0.00230
O36 0.00147 0.00057 0.00005
K1 -0.01172 0.00774 -0.01405
K2 -0.00090 0.00052 0.00185
K3 0.00120 0.00060 0.00449
K4 -0.00160 0.00017 0.00229
K5 -0.00335 0.00093 -0.00423
K6 0.00082 -0.00081 0.00391
K7 0.00033 0.00072 0.00004
K8 -0.00005 0.00099 -0.00425
Sb1 0.00667 -0.00062 -0.00765
Sb2 0.00041 -0.00192 0.00361
Sb3 -0.07267 -0.04306 -0.10968
Sb4 0.00010 -0.00108 0.00399
Sb5 -0.00775 0.06554 -0.09795
Sb6 0.00037 0.00004 0.00406
Sb7 0.00226 -0.00377 -0.00997
Sb8 0.00121 0.00034 0.00715
Sb9 -0.00169 0.00457 -0.01154
Sb10 0.00050 0.00243 0.00879
Sb11 0.00184 -0.00087 -0.00625
Sb12 -0.00020 0.00145 0.00617
Au1 -0.00051 0.00075 0.00142
Au2 0.00039 0.00009 0.00127
Tl1 0.00478 -0.00105 0.00981
Tl2 -0.00044 0.00025 0.00199

O6 moved by 0.01500 0.00000 0.00001
O1 -0.00150 -0.00166 0.00092
O2 0.00021 -0.00055 -0.00008
O3 -0.00047 0.00018 -0.00032
O4 0.01579 -0.02328 -0.00818
O5 0.03351 0.01399 -0.00730
O6 -0.27541 -0.00395 -0.01398
O7 0.00076 -0.00091 0.00070
O8 0.00021 0.00084 0.00095
O9 -0.00027 -0.00203 0.00115
O10 0.00473 0.00735 -0.01017
O11 0.00405 -0.00444 -0.00666
O12 -0.02451 0.00085 0.00355
O13 -0.00009 0.00016 -0.00091
O14 0.00044 -0.00026 -0.00065
O15 -0.00048 -0.00080 -0.00117
O16 0.02949 -0.01361 0.00664
O17 -0.00049 -0.00902 -0.00220
O18 0.00610 -0.00010 0.00024
O19 -0.00158 -0.00083 -0.00063
O20 -0.00093 0.00063 -0.00121
O21 0.00121 0.00097 -0.00113
O22 0.00181 -0.00232 -0.00231
O23 0.00487 -0.00652 0.00922
O24 0.00878 0.00023 0.00044
O25 0.00012 0.00120 -0.00068
O26 -0.00084 0.00052 0.00171
O27 -0.00051 -0.00013 -0.00105
O28 -0.00114 0.00825 -0.00014
O29 0.01484 0.02127 0.00615
O30 0.00599 -0.00082 -0.00225
O31 -0.00068 -0.00041 0.00150
O32 0.00094 -0.00024 0.00275
O33 0.00004 0.00130 0.00166
O34 0.00409 0.00463 0.00841
O35 0.00080 0.00358 0.00247
O36 0.00189 0.00045 -0.00178
K1 -0.00429 0.00014 -0.00287
K2 0.00590 -0.00046 0.00542
K3 -0.00148 0.00109 0.00548
K4 -0.00199 -0.00025 0.00087
K5 0.00177 -0.00145 -0.00397
K6 -0.00028 -0.00126 0.00494
K7 0.00023 -0.00003 -0.00153
K8 0.00338 0.00067 -0.00352
Sb1 0.11109 0.01997 0.04029
Sb2 -0.00017 0.00046 -0.00072
Sb3 0.09078 -0.01521 -0.03568
Sb4 0.00222 -0.00083 0.00000
Sb5 -0.01094 -0.02157 0.00699
Sb6 0.00008 0.00048 0.00155
Sb7 -0.01047 0.02055 -0.00527
Sb8 -0.00207 0.00124 0.00050
Sb9 -0.01131 0.01267 0.00561
Sb10 0.00091 -0.00158 0.00087
Sb11 -0.00944 -0.01197 -0.00746
Sb12 0.00065 0.00132 0.00216
Au1 -0.00058 0.00058 0.00047
Au2 0.00046 0.00005 -0.00007
Tl1 0.00371 -0.00004 0.00187
Tl2 0.00002 0.00087 -0.00160

O6 moved by -0.01500 0.00000 -0.00001
O1 -0.00154 -0.00167 0.00095
O2 -0.00008 -0.00052 -0.00064
O3 -0.00034 -0.00001 -0.00061
O4 -0.01587 0.02209 0.00684
O5 -0.03199 -0.01478 0.00667
O6 0.27697 0.01042 0.02456
O7 -0.00045 -0.00065 0.00043
O8 0.00032 0.00162 0.00134
O9 0.00049 0.00040 -0.00093
O10 -0.00433 -0.00608 0.01020
O11 -0.00396 0.00462 0.00606
O12 0.02478 -0.00053 -0.00012
O13 0.00046 0.00004 -0.00084
O14 0.00013 0.00024 -0.00032
O15 -0.00076 -0.00106 -0.00045
O16 -0.02914 0.01425 -0.00689
O17 -0.00047 0.00977 -0.00148
O18 -0.00770 0.00035 0.00017
O19 0.00132 -0.00059 0.00057
O20 0.00033 -0.00008 0.00026
O21 -0.00028 0.00057 0.00094
O22 0.00173 0.00431 -0.00079
O23 -0.00567 0.00714 -0.01080
O24 -0.00787 0.00023 0.00101
O25 -0.00007 0.00105 -0.00265
O26 -0.00075 0.00032 0.00161
O27 -0.00007 -0.00035 -0.00088
O28 -0.00092 -0.00997 -0.00128
O29 -0.01517 -0.02144 -0.00718
O30 -0.00778 -0.00076 -0.00230
O31 -0.00094 -0.00058 0.00170
O32 -0.00203 -0.00127 -0.00017
O33 0.00085 0.00018 0.00135
O34 -0.00351 -0.00490 -0.00522
O35 0.00053 -0.00453 0.00090
O36 -0.00071 0.00052 -0.00183
K1 0.00550 0.00011 -0.00307
K2 -0.00618 0.00157 0.00091
K3 0.00055 -0.00208 0.00193
K4 0.00078 -0.00014 0.00102
K5 -0.00244 0.00024 -0.00297
K6 0.00108 0.00049 0.00261
K7 0.00007 0.00081 -0.00002
K8 -0.00300 0.00062 -0.00376
Sb1 -0.11779 -0.02529 -0.05291
Sb2 0.00168 -0.00080 0.00028
Sb3 -0.08412 0.01038 0.02956
Sb4 -0.00091 -0.00055 0.00047
Sb5 0.01013 0.02420 -0.00763
Sb6 -0.00091 0.00017 -0.00077
Sb7 0.01172 -0.02376 0.00872
Sb8 0.00129 0.00112 0.00123
Sb9 0.00902 -0.01218 -0.00819
Sb10 0.00138 0.00050 0.00299
Sb11 0.01041 0.01334 0.00641
Sb12 -0.00037 0.00082 0.00215
Au1 -0.00062 0.00071 0.00049
Au2 0.00050 0.00012 0.00010
Tl1 -0.00392 -0.00007 0.00327
Tl2 0.00061 0.00134 -0.00299

O6 moved by 0.00746 0.01301 0.00001
O1 -0.00140 -0.00145 0.00163
O2 -0.00004 -0.00062 0.00010
O3 -0.00068 0.00066 -0.00026
O4 -0.00831 0.00000 0.00112
O5 0.02501 0.00429 -0.00450
O6 -0.14072 -0.11393 -0.09704
O7 0.00039 -0.00067 0.00072
O8 -0.00039 0.00200 0.00275
O9 -0.00051 -0.00122 0.00010
O10 0.00766 0.00289 -0.01102
O11 -0.00012 -0.00278 -0.00121
O12 -0.01132 0.00035 0.03319
O13 0.00012 -0.00021 -0.00073
O14 0.00019 -0.00026 -0.00013
O15 -0.00054 -0.00103 -0.00078
O16 0.00717 -0.00837 0.00221
O17 -0.00207 0.00140 -0.00314
O18 0.00258 0.00161 0.00050
O19 -0.00106 -0.00182 0.00098
O20 -0.00042 0.00019 -0.00144
O21 0.00069 0.00055 -0.00035
O22 0.00177 0.00131 -0.00201
O23 -0.00262 -0.00436 -0.00120
O24 0.00451 0.00099 0.00024
O25 0.00005 0.00124 -0.00108
O26 -0.00077 0.00062 0.00211
O27 -0.00013 -0.00029 -0.00033
O28 0.00082 0.00924 -0.00153
O29 0.02129 0.02033 0.00747
O30 0.00229 0.00092 -0.00209
O31 -0.00056 0.00010 0.00149
O32 0.00015 -0.00083 0.00209
O33 0.00133 0.00117 0.00304
O34 0.00421 0.00182 0.00714
O35 0.00090 0.00403 0.00173
O36 0.00124 0.00161 -0.00172
K1 -0.00176 0.00109 -0.00283
K2 0.00179 0.00271 0.00283
K3 0.00014 -0.00021 0.00404
K4 -0.00127 0.00031 0.00076
K5 -0.00032 0.01873 0.00794
K6 -0.00094 -0.00206 0.00491
K7 -0.00022 -0.00029 -0.00246
K8 0.00175 -0.00324 -0.00103
Sb1 0.08162 0.05352 0.04597
Sb2 0.00095 -0.00123 -0.00108
Sb3 0.02598 0.03384 0.00802
Sb4 0.00157 -0.00113 0.00040
Sb5 -0.00971 -0.01531 0.00416
Sb6 0.00019 0.00190 0.00054
Sb7 -0.00120 0.00407 -0.00096
Sb8 -0.00107 0.00150 0.00017
Sb9 -0.00155 -0.00220 -0.00271
Sb10 -0.00010 -0.00115 0.00062
Sb11 -0.00851 -0.01419 -0.00844
Sb12 0.00025 0.00122 0.00001
Au1 -0.00059 0.00064 0.00014
Au2 0.00048 -0.00008 -0.00023
Tl1 0.00157 0.00142 0.00288
Tl2 0.00020 0.00068 -0.00168

O6 moved by -0.00746 -0.01301 -0.00001
O1 -0.00164 -0.00188 0.00025
O2 0.00017 -0.00044 -0.00082
O3 -0.00013 -0.00050 -0.00067
O4 0.00803 -0.00062 -0.00241
O5 -0.02402 -0.00543 0.00394
O6 0.14629 0.11401 0.09868
O7 -0.00008 -0.00088 0.00041
O8 0.00090 0.00048 -0.00042
O9 0.00074 -0.00040 0.00012
O10 -0.00711 -0.00169 0.01103
O11 0.00022 0.00295 0.00065
O12 0.01182 -0.00004 -0.03055
O13 0.00026 0.00042 -0.00101
O14 0.00038 0.00023 -0.00083
O15 -0.00071 -0.00083 -0.00084
O16 -0.00607 0.00883 -0.00241
O17 0.00105 -0.00061 -0.00056
O18 -0.00416 -0.00144 -0.00010
O19 0.00079 0.00040 -0.00102
O20 -0.00018 0.00037 0.00050
O21 0.00023 0.00100 0.00015
O22 0.00176 0.00067 -0.00106
O23 0.00185 0.00491 -0.00020
O24 -0.00358 -0.00055 0.00126
O25 0.00000 0.00101 -0.00225
O26 -0.00082 0.00022 0.00121
O27 -0.00045 -0.00019 -0.00160
O28 -0.00282 -0.01099 0.00010
O29 -0.02208 -0.02070 -0.00860
O30 -0.00419 -0.00249 -0.00247
O31 -0.00105 -0.00110 0.00171
O32 -0.00123 -0.00069 0.00047
O33 -0.00041 0.00030 -0.00001
O34 -0.00363 -0.00206 -0.00398
O35 0.00045 -0.00502 0.00162
O36 -0.00008 -0.00063 -0.00188
K1 0.00298 -0.00087 -0.00308
K2 -0.00224 -0.00153 0.00324
K3 -0.00106 -0.00076 0.00340
K4 0.00006 -0.00071 0.00112
K5 -0.00055 -0.01889 -0.01407
K6 0.00173 0.00128 0.00262
K7 0.00053 0.00108 0.00092
K8 -0.00141 0.00458 -0.00629
Sb1 -0.08503 -0.05609 -0.05565
Sb2 0.00055 0.00087 0.00064
Sb3 -0.02618 -0.03603 -0.00801
Sb4 -0.00028 -0.00024 0.00007
Sb5 0.00875 0.01812 -0.00489
Sb6 -0.00099 -0.00126 0.00024
Sb7 0.00244 -0.00713 0.00432
Sb8 0.00030 0.00085 0.00157
Sb9 -0.00059 0.00262 0.00003
Sb10 0.00237 0.00008 0.00323
Sb11 0.00956 0.01558 0.00750
Sb12 0.00004 0.00092 0.00427
Au1 -0.00061 0.00066 0.00080
Au2 0.00047 0.00025 0.00025
Tl1 -0.00176 -0.00156 0.00226
Tl2 0.00042 0.00154 -0.00291

O6 moved by 0.00338 -0.00012 0.01461
O1 -0.00119 -0.00135 0.00301
O2 -0.00020 -0.00055 0.00157
O3 -0.00043 -0.00043 0.00213
O4 0.00633 -0.00958 -0.01028
O5 0.01511 0.00531 -0.00972
O6 -0.07856 -0.09744 -0.24562
O7 0.00033 -0.00079 0.00177
O8 -0.00011 0.00233 0.00335
O9 0.00028 -0.00286 0.00282
O10 -0.00818 -0.00298 -0.00165
O11 -0.00429 0.00357 -0.00238
O12 -0.00361 0.03030 0.05463
O13 0.00059 -0.00046 0.00120
O14 -0.00070 0.00079 0.00235
O15 -0.00092 -0.00104 0.00047
O16 -0.00068 -0.00004 -0.00633
O17 -0.00152 -0.00180 -0.00502
O18 0.00050 0.00016 -0.00162
O19 -0.00154 0.00049 0.00551
O20 -0.00066 -0.00071 0.00166
O21 -0.00039 0.00057 0.00102
O22 0.00144 0.00001 -0.00312
O23 0.00975 -0.00588 0.00148
O24 0.00247 -0.00009 -0.00131
O25 -0.00005 0.00171 0.00115
O26 -0.00115 0.00031 0.00391
O27 0.00084 -0.00031 0.00179
O28 0.00019 0.00103 -0.00393
O29 -0.00074 0.00007 -0.00689
O30 0.00042 -0.00042 -0.00432
O31 -0.00093 -0.00060 0.00286
O32 0.00168 0.00041 0.00414
O33 0.00137 0.00129 0.00409
O34 0.00603 0.00495 0.00226
O35 0.00117 0.00036 0.00002
O36 0.00078 0.00072 -0.00280
K1 -0.00084 0.00031 -0.00205
K2 0.00380 -0.00088 0.00861
K3 0.00064 -0.00069 0.00392
K4 -0.00100 -0.00014 -0.00010
K5 -0.00057 0.01130 0.00588
K6 0.00025 -0.00091 0.00408
K7 -0.00100 -0.00095 -0.00423
K8 0.00090 0.00507 -0.00303
Sb1 0.08352 0.03362 0.10409
Sb2 -0.00016 -0.00027 -0.00445
Sb3 -0.02295 0.02175 0.08609
Sb4 0.00113 0.00117 -0.00395
Sb5 0.00083 -0.00176 0.01114
Sb6 0.00194 0.00164 -0.00466
Sb7 -0.00549 0.00497 0.01021
Sb8 -0.00045 0.00149 -0.00285
Sb9 -0.00243 0.00051 0.00588
Sb10 0.00003 -0.00164 -0.00250
Sb11 -0.00225 -0.00423 0.00432
Sb12 -0.00046 -0.00173 -0.00357
Au1 -0.00069 0.00050 -0.00091
Au2 0.00062 -0.00017 -0.00125
Tl1 0.00056 0.00304 -0.00447
Tl2 0.00065 0.00096 -0.00437

O6 moved by -0.00338 0.00012 -0.01461
O1 -0.00184 -0.00198 -0.00113
O2 0.00034 -0.00052 -0.00230
O3 -0.00038 0.00058 -0.00305
O4 -0.00671 0.00897 0.00896
O5 -0.01459 -0.00642 0.00908
O6 0.08325 0.10188 0.24924
O7 -0.00001 -0.00077 -0.00065
O8 0.00063 0.00015 -0.00105
O9 -0.00006 0.00122 -0.00259
O10 0.00865 0.00416 0.00192
O11 0.00447 -0.00341 0.00182
O12 0.00406 -0.03155 -0.05358
O13 -0.00021 0.00066 -0.00294
O14 0.00125 -0.00081 -0.00329
O15 -0.00032 -0.00081 -0.00210
O16 0.00193 0.00037 0.00618
O17 0.00051 0.00258 0.00135
O18 -0.00210 -0.00001 0.00204
O19 0.00125 -0.00189 -0.00551
O20 0.00004 0.00125 -0.00261
O21 0.00131 0.00098 -0.00123
O22 0.00210 0.00197 0.00007
O23 -0.01077 0.00650 -0.00296
O24 -0.00158 0.00053 0.00285
O25 0.00011 0.00054 -0.00447
O26 -0.00044 0.00053 -0.00059
O27 -0.00141 -0.00017 -0.00372
O28 -0.00220 -0.00275 0.00251
O29 0.00069 0.00027 0.00593
O30 -0.00222 -0.00115 -0.00021
O31 -0.00068 -0.00040 0.00033
O32 -0.00273 -0.00190 -0.00156
O33 -0.00046 0.00021 -0.00107
O34 -0.00552 -0.00526 0.00097
O35 0.00016 -0.00134 0.00340
O36 0.00039 0.00026 -0.00076
K1 0.00205 -0.00009 -0.00382
K2 -0.00370 0.00186 -0.00181
K3 -0.00155 -0.00028 0.00354
K4 -0.00021 -0.00026 0.00196
K5 -0.00019 -0.01179 -0.01250
K6 0.00053 0.00013 0.00350
K7 0.00133 0.00176 0.00271
K8 -0.00051 -0.00373 -0.00421
Sb1 -0.08894 -0.03823 -0.11357
Sb2 0.00165 -0.00007 0.00401
Sb3 0.02492 -0.02476 -0.08699
Sb4 0.00018 -0.00253 0.00442
Sb5 -0.00163 0.00463 -0.01198
Sb6 -0.00271 -0.00099 0.00541
Sb7 0.00682 -0.00801 -0.00703
Sb8 -0.00034 0.00086 0.00459
Sb9 0.00022 -0.00009 -0.00866
Sb10 0.00223 0.00056 0.00635
Sb11 0.00316 0.00556 -0.00554
Sb12 0.00075 0.00384 0.00784
Au1 -0.00051 0.00080 0.00184
Au2 0.00033 0.00034 0.00125
Tl1 -0.00078 -0.00322 0.00964
Tl2 -0.00002 0.00126 -0.00026

O7 moved by 0.01500 0.00000 0.00001
O1 -0.00532 -0.00171 0.00199
O2 -0.00312 -0.01134 -0.02982
O3 0.00371 0.00357 -0.00640
O4 -0.00025 -0.00052 0.00025
O5 -0.00039 -0.00075 -0.00050
O6 0.00043 0.00003 -0.00083
O7 -0.18154 -0.07065 0.10596
O8 -0.00398 0.01173 -0.00143
O9 0.02771 0.00738 -0.00792
O10 0.00000 0.00047 -0.00046
O11 -0.00035 -0.00004 -0.00013
O12 0.00032 -0.00004 0.00098
O13 0.00434 -0.00196 -0.00091
O14 0.00289 0.00344 0.00005
O15 0.00511 0.00566 0.00900
O16 0.00093 0.00079 -0.00102
O17 -0.00061 0.00065 -0.00181
O18 -0.00059 0.00026 0.00007
O19 0.00306 0.00168 -0.00023
O20 0.00949 -0.00310 0.00024
O21 0.01694 0.02078 0.00333
O22 0.00182 0.00109 -0.00192
O23 -0.00001 0.00052 -0.00129
O24 0.00036 0.00037 0.00048
O25 -0.00254 0.00264 -0.00080
O26 0.00048 0.00020 0.00161
O27 0.00011 -0.00056 -0.00026
O28 -0.00070 -0.00187 -0.00240
O29 0.00077 0.00075 -0.00215
O30 -0.00212 -0.00109 -0.00339
O31 0.00219 0.00135 0.00149
O32 -0.00422 -0.00784 -0.00016
O33 0.00038 -0.00152 0.00282
O34 0.00037 -0.00015 0.00089
O35 0.00091 -0.00041 0.00103
O36 0.00038 0.00027 -0.00253
K1 0.00344 0.00037 -0.00222
K2 -0.00258 0.00352 0.00067
K3 -0.00074 -0.00298 0.00368
K4 -0.00101 -0.00030 0.00021
K5 0.00022 -0.00013 -0.00362
K6 0.01664 -0.00892 -0.00786
K7 -0.00072 0.00017 0.00081
K8 -0.00181 0.00038 -0.00468
Sb1 -0.00008 -0.00184 -0.00146
Sb2 0.09919 0.04716 -0.05903
Sb3 0.00027 -0.00046 -0.00020
Sb4 -0.01658 -0.00136 0.00772
Sb5 -0.00104 0.00212 0.00051
Sb6 -0.02019 0.00020 -0.00380
Sb7 0.00034 -0.00243 0.00252
Sb8 0.04337 0.00491 -0.00776
Sb9 0.00032 0.00046 -0.00120
Sb10 -0.00103 0.00069 0.00326
Sb11 0.00084 0.00079 0.00180
Sb12 0.00434 -0.00299 0.00456
Au1 -0.00090 0.00057 0.00060
Au2 0.00042 0.00006 0.00010
Tl1 -0.00017 0.00041 0.00341
Tl2 0.00049 -0.00043 -0.00188

O7 moved by -0.01500 0.00000 -0.00001
O1 0.00234 -0.00160 -0.00009
O2 0.00359 0.01048 0.02937
O3 -0.00442 -0.00338 0.00548
O4 0.00007 -0.00026 -0.00162
O5 0.00097 -0.00032 -0.00007
O6 -0.00078 0.00019 -0.00090
O7 0.18542 0.07472 -0.10890
O8 0.00456 -0.00948 0.00373
O9 -0.02836 -0.00920 0.00823
O10 0.00046 0.00074 0.00065
O11 0.00052 0.00017 -0.00048
O12 -0.00015 0.00011 0.00185
O13 -0.00398 0.00219 -0.00080
O14 -0.00233 -0.00346 -0.00100
O15 -0.00633 -0.00744 -0.01047
O16 0.00030 -0.00047 0.00082
O17 -0.00040 0.00009 -0.00189
O18 -0.00100 -0.00010 0.00033
O19 -0.00333 -0.00310 0.00019
O20 -0.01013 0.00370 -0.00117
O21 -0.01588 -0.01884 -0.00357
O22 0.00171 0.00088 -0.00117
O23 -0.00082 0.00001 -0.00008
O24 0.00056 0.00008 0.00103
O25 0.00259 -0.00046 -0.00259
O26 -0.00207 0.00062 0.00171
O27 -0.00067 0.00008 -0.00169
O28 -0.00131 0.00015 0.00096
O29 -0.00094 -0.00045 0.00108
O30 0.00033 -0.00047 -0.00116
O31 -0.00386 -0.00245 0.00172
O32 0.00323 0.00615 0.00267
O33 0.00055 0.00297 0.00021
O34 0.00013 -0.00016 0.00229
O35 0.00042 -0.00055 0.00236
O36 0.00079 0.00071 -0.00107
K1 -0.00223 -0.00016 -0.00368
K2 0.00215 -0.00239 0.00543
K3 -0.00018 0.00203 0.00376
K4 -0.00020 -0.00010 0.00167
K5 -0.00090 -0.00083 -0.00316
K6 -0.01528 0.00763 0.01476
K7 0.00103 0.00063 -0.00232
K8 0.00220 0.00096 -0.00259
Sb1 0.00223 -0.00005 -0.00426
Sb2 -0.10172 -0.05241 0.06325
Sb3 -0.00025 -0.00180 -0.00004
Sb4 0.01797 0.00007 -0.00742
Sb5 0.00015 0.00064 -0.00128
Sb6 0.01943 0.00035 0.00455
Sb7 0.00095 -0.00061 0.00078
Sb8 -0.04421 -0.00283 0.00923
Sb9 -0.00259 0.00006 -0.00143
Sb10 0.00330 -0.00160 0.00066
Sb11 0.00011 0.00055 -0.00290
Sb12 -0.00410 0.00511 -0.00031
Au1 -0.00030 0.00074 0.00034
Au2 0.00053 0.00011 -0.00008
Tl1 -0.00002 -0.00055 0.00177
Tl2 0.00014 0.00266 -0.00272

O7 moved by 0.00746 0.01301 0.00001
O1 -0.00364 0.00334 -0.00937
O2 -0.01138 -0.02082 -0.00122
O3 0.00510 0.00190 -0.00736
O4 -0.00009 -0.00127 -0.00006
O5 -0.00089 -0.00019 -0.00147
O6 0.00001 0.00024 -0.00083
O7 -0.15067 -0.24205 0.01834
O8 0.00299 0.03514 -0.00625
O9 0.02477 0.00143 -0.00668
O10 0.00007 0.00080 -0.00045
O11 -0.00014 -0.00052 -0.00006
O12 0.00024 -0.00014 0.00144
O13 0.00396 -0.00193 -0.00166
O14 0.00421 0.00713 -0.00044
O15 0.00790 0.00139 0.00819
O16 0.00162 0.00112 -0.00142
O17 -0.00021 0.00104 -0.00146
O18 -0.00052 0.00069 -0.00003
O19 0.00366 0.00565 -0.00015
O20 0.00762 -0.00439 -0.00116
O21 0.02930 0.02382 0.00587
O22 0.00166 0.00075 -0.00284
O23 -0.00036 0.00082 -0.00106
O24 0.00057 0.00059 0.00055
O25 -0.00168 0.00760 0.00500
O26 -0.00043 0.00127 0.00199
O27 -0.00335 0.00171 0.00008
O28 -0.00136 -0.00079 -0.00065
O29 0.00018 -0.00047 -0.00075
O30 -0.00162 -0.00186 -0.00202
O31 0.00229 0.00507 0.00176
O32 -0.01245 0.02447 0.00754
O33 -0.00727 0.00515 0.00193
O34 0.00030 -0.00043 0.00158
O35 0.00061 -0.00043 0.00170
O36 0.00027 0.00039 -0.00187
K1 0.00255 0.00453 -0.00351
K2 0.00124 0.00295 0.00306
K3 -0.00274 -0.00469 0.00376
K4 -0.00113 -0.00035 -0.00003
K5 0.00049 -0.00217 -0.00505
K6 0.00114 0.00156 0.00398
K7 -0.00015 0.00064 -0.00036
K8 -0.00088 0.00055 -0.00459
Sb1 0.00005 -0.00066 -0.00194
Sb2 0.08455 0.08709 -0.05073
Sb3 0.00054 0.00006 0.00012
Sb4 -0.01428 -0.00266 0.00660
Sb5 -0.00037 0.00040 0.00018
Sb6 -0.02637 0.00229 -0.00612
Sb7 -0.00015 -0.00404 0.00263
Sb8 0.03276 0.08721 0.03881
Sb9 -0.00012 0.00144 -0.00173
Sb10 0.00696 -0.01493 -0.00461
Sb11 0.00105 0.00122 -0.00035
Sb12 0.01384 -0.01765 0.01025
Au1 -0.00046 0.00204 0.00363
Au2 0.00054 0.00014 -0.00019
Tl1 0.00037 -0.00021 0.00191
Tl2 -0.00073 -0.00097 -0.00249

O7 moved by -0.00746 -0.01301 -0.00001
O1 0.00069 -0.00670 0.01146
O2 0.01180 0.01971 -0.00002
O3 -0.00582 -0.00168 0.00641
O4 -0.00009 0.00049 -0.00129
O5 0.00146 -0.00088 0.00089
O6 -0.00036 -0.00003 -0.00090
O7 0.15796 0.23870 -0.02992
O8 -0.00266 -0.03368 0.00860
O9 -0.02498 -0.00295 0.00687
O10 0.00038 0.00041 0.00064
O11 0.00031 0.00066 -0.00055
O12 -0.00007 0.00020 0.00139
O13 -0.00357 0.00213 -0.00006
O14 -0.00365 -0.00718 -0.00046
O15 -0.00911 -0.00330 -0.00966
O16 -0.00038 -0.00081 0.00122
O17 -0.00080 -0.00028 -0.00224
O18 -0.00108 -0.00052 0.00043
O19 -0.00386 -0.00712 0.00011
O20 -0.00827 0.00492 0.00021
O21 -0.02764 -0.02155 -0.00605
O22 0.00187 0.00123 -0.00023
O23 -0.00046 -0.00029 -0.00031
O24 0.00035 -0.00014 0.00097
O25 0.00174 -0.00544 -0.00835
O26 -0.00116 -0.00043 0.00134
O27 0.00279 -0.00220 -0.00201
O28 -0.00065 -0.00090 -0.00076
O29 -0.00036 0.00074 -0.00029
O30 -0.00016 0.00029 -0.00250
O31 -0.00391 -0.00607 0.00144
O32 0.01109 -0.02568 -0.00501
O33 0.00821 -0.00363 0.00108
O34 0.00021 0.00011 0.00160
O35 0.00072 -0.00052 0.00170
O36 0.00091 0.00059 -0.00172
K1 -0.00133 -0.00419 -0.00257
K2 -0.00171 -0.00176 0.00302
K3 0.00183 0.00371 0.00371
K4 -0.00009 -0.00005 0.00189
K5 -0.00120 0.00121 -0.00170
K6 -0.00057 -0.00221 0.00375
K7 0.00045 0.00014 -0.00114
K8 0.00128 0.00079 -0.00269
Sb1 0.00208 -0.00120 -0.00378
Sb2 -0.09092 -0.09315 0.05750
Sb3 -0.00053 -0.00231 -0.00036
Sb4 0.01561 0.00130 -0.00619
Sb5 -0.00050 0.00234 -0.00095
Sb6 0.02551 -0.00154 0.00679
Sb7 0.00144 0.00099 0.00068
Sb8 -0.03258 -0.07764 -0.03116
Sb9 -0.00218 -0.00095 -0.00092
Sb10 -0.00472 0.01386 0.00841
Sb11 -0.00011 0.00012 -0.00078
Sb12 -0.01372 0.01984 -0.00610
Au1 -0.00073 -0.00075 -0.00273
Au2 0.00041 0.00002 0.00020
Tl1 -0.00056 0.00008 0.00326
Tl2 0.00137 0.00318 -0.00214

O7 moved by 0.00338 -0.00012 0.01461
O1 -0.00295 -0.01023 0.00252
O2 -0.03024 0.01253 0.03939
O3 -0.00529 -0.00212 -0.00243
O4 0.00076 -0.00057 0.00192
O5 0.00146 -0.00164 0.00201
O6 0.00009 0.00019 0.00033
O7 0.06501 -0.05019 -0.21810
O8 0.00086 0.01172 -0.00668
O9 0.01279 0.00196 -0.00973
O10 0.00098 0.00045 0.00216
O11 0.00009 -0.00007 0.00163
O12 0.00023 0.00006 0.00329
O13 0.00128 -0.00125 -0.00314
O14 0.00132 0.00135 -0.00249
O15 0.01028 0.00697 0.00086
O16 -0.00090 -0.00092 0.00201
O17 0.00027 0.00096 -0.00009
O18 -0.00098 0.00003 0.00122
O19 0.00052 0.00004 -0.00188
O20 0.00138 -0.00176 -0.00382
O21 -0.00228 -0.00036 -0.00750
O22 0.00225 0.00125 0.00103
O23 -0.00114 -0.00009 0.00132
O24 0.00034 0.00021 0.00219
O25 -0.00187 0.00830 -0.00194
O26 -0.00067 0.00052 0.00070
O27 0.00057 0.00004 -0.00287
O28 -0.00169 -0.00012 0.00118
O29 -0.00089 -0.00043 0.00146
O30 -0.00137 0.00061 0.00254
O31 -0.00043 0.00013 -0.00033
O32 0.00100 -0.00789 -0.00675
O33 0.00071 0.00160 -0.00139
O34 0.00000 -0.00039 0.00358
O35 0.00029 -0.00058 0.00339
O36 0.00078 0.00136 0.00129
K1 0.00127 -0.00064 -0.00034
K2 -0.00430 0.00330 0.00291
K3 -0.00049 -0.00071 0.00447
K4 -0.00105 -0.00034 -0.00076
K5 -0.00044 -0.00193 -0.00375
K6 -0.00646 0.00395 0.01121
K7 0.00167 0.00104 -0.00366
K8 0.00006 0.00041 -0.00393
Sb1 0.00200 -0.00034 -0.00625
Sb2 -0.04433 -0.02780 0.09093
Sb3 -0.00119 -0.00043 -0.00397
Sb4 -0.00133 -0.00093 0.00850
Sb5 0.00016 0.00179 -0.00379
Sb6 -0.00843 -0.00177 0.01020
Sb7 0.00057 -0.00052 -0.00194
Sb8 0.00706 0.05495 0.09358
Sb9 -0.00305 -0.00179 -0.00717
Sb10 0.00219 -0.00220 0.00832
Sb11 0.00203 -0.00027 -0.00560
Sb12 0.00141 0.00240 0.01199
Au1 -0.00081 -0.00012 -0.00237
Au2 0.00031 0.00026 -0.00135
Tl1 0.00027 -0.00080 -0.00047
Tl2 0.00031 0.00086 -0.00361

O7 moved by -0.00338 0.00012 -0.01461
O1 -0.00012 0.00679 -0.00061
O2 0.02931 -0.01313 -0.03905
O3 0.00452 0.00228 0.00145
O4 -0.00096 -0.00021 -0.00329
O5 -0.00090 0.00058 -0.00259
O6 -0.00045 0.00003 -0.00204
O7 -0.06285 0.04454 0.21587
O8 -0.00032 -0.00913 0.00899
O9 -0.01246 -0.00353 0.00993
O10 -0.00052 0.00076 -0.00198
O11 0.00008 0.00020 -0.00224
O12 -0.00005 0.00001 -0.00046
O13 -0.00089 0.00144 0.00137
O14 -0.00076 -0.00136 0.00151
O15 -0.01134 -0.00867 -0.00238
O16 0.00215 0.00126 -0.00222
O17 -0.00129 -0.00022 -0.00360
O18 -0.00061 0.00014 -0.00081
O19 -0.00081 -0.00144 0.00183
O20 -0.00198 0.00231 0.00287
O21 0.00316 0.00188 0.00726
O22 0.00129 0.00072 -0.00412
O23 0.00031 0.00061 -0.00270
O24 0.00058 0.00024 -0.00067
O25 0.00194 -0.00606 -0.00142
O26 -0.00091 0.00032 0.00258
O27 -0.00115 -0.00051 0.00091
O28 -0.00032 -0.00159 -0.00260
O29 0.00073 0.00071 -0.00251
O30 -0.00040 -0.00220 -0.00712
O31 -0.00117 -0.00114 0.00351
O32 -0.00207 0.00622 0.00928
O33 0.00019 -0.00012 0.00441
O34 0.00050 0.00008 -0.00040
O35 0.00105 -0.00039 0.00000
O36 0.00039 -0.00039 -0.00491
K1 0.00000 0.00115 -0.00593
K2 0.00390 -0.00214 0.00314
K3 -0.00044 -0.00026 0.00294
K4 -0.00016 -0.00007 0.00264
K5 -0.00024 0.00098 -0.00305
K6 0.00745 -0.00483 -0.00370
K7 -0.00134 -0.00023 0.00214
K8 0.00033 0.00093 -0.00338
Sb1 0.00013 -0.00154 0.00052
Sb2 0.04397 0.02626 -0.09114
Sb3 0.00121 -0.00183 0.00373
Sb4 0.00255 -0.00046 -0.00791
Sb5 -0.00105 0.00095 0.00303
Sb6 0.00764 0.00238 -0.00930
Sb7 0.00073 -0.00254 0.00525
Sb8 -0.00734 -0.04792 -0.08956
Sb9 0.00079 0.00233 0.00457
Sb10 0.00008 0.00118 -0.00435
Sb11 -0.00111 0.00163 0.00450
Sb12 -0.00106 -0.00033 -0.00758
Au1 -0.00039 0.00142 0.00332
Au2 0.00063 -0.00008 0.00139
Tl1 -0.00046 0.00063 0.00564
Tl2 0.00031 0.00136 -0.00097

O8 moved by 0.01500 0.00000 0.00001
O1 -0.00359 0.00620 0.03188
O2 -0.00237 -0.00230 -0.00155
O3 0.00879 -0.00611 -0.01263
O4 -0.00021 -0.00078 0.00021
O5 0.00057 -0.00071 -0.00026
O6 -0.00023 -0.00061 -0.00123
O7 -0.00414 0.00483 0.00216
O8 -0.16555 0.07907 -0.07578
O9 0.01541 -0.01688 -0.00359
O10 0.00065 0.00071 0.00011
O11 0.00000 0.00033 0.00010
O12 -0.00007 -0.00018 0.00140
O13 0.00304 -0.00300 -0.00118
O14 -0.00471 0.00052 -0.00139
O15 -0.00036 -0.00080 -0.00144
O16 -0.00009 0.00100 0.00127
O17 -0.00106 0.00012 0.00007
O18 0.00015 0.00003 0.00181
O19 -0.00411 -0.01118 0.00252
O20 0.00290 -0.00173 -0.00014
O21 0.00037 0.00267 -0.00125
O22 0.00232 0.00023 0.00103
O23 -0.00068 -0.00002 -0.00009
O24 0.00014 0.00026 0.00098
O25 0.00161 0.00132 -0.00157
O26 0.00261 0.00238 0.00187
O27 0.00253 -0.00254 0.00449
O28 -0.00030 -0.00067 -0.00164
O29 0.00025 0.00040 -0.00059
O30 -0.00132 -0.00056 -0.00235
O31 0.00896 0.00367 0.00122
O32 0.00282 -0.00342 0.00172
O33 0.03523 -0.01022 0.00908
O34 0.00030 0.00000 0.00156
O35 0.00102 -0.00049 0.00147
O36 0.00072 0.00055 -0.00160
K1 0.00030 -0.00062 -0.00303
K2 -0.00055 0.00313 0.00296
K3 0.01255 0.00537 0.01214
K4 -0.00066 -0.00024 0.00099
K5 0.00321 -0.00132 -0.00405
K6 -0.00194 -0.00361 0.00612
K7 0.00065 0.00070 0.00020
K8 -0.00162 0.00127 -0.00520
Sb1 0.00211 -0.00122 -0.00325
Sb2 0.04079 -0.01118 0.00168
Sb3 -0.00019 -0.00066 -0.00055
Sb4 -0.01882 -0.00106 0.00331
Sb5 -0.00206 0.00139 -0.00036
Sb6 0.00371 0.00448 -0.00235
Sb7 0.00138 -0.00037 -0.00098
Sb8 -0.00265 0.00126 -0.00078
Sb9 -0.00116 -0.00005 -0.00298
Sb10 -0.01685 0.00082 -0.00707
Sb11 0.00010 -0.00013 -0.00016
Sb12 0.08159 -0.04223 0.04887
Au1 -0.00189 0.00263 -0.00449
Au2 0.00036 0.00013 0.00000
Tl1 -0.00065 0.00024 0.00169
Tl2 0.00066 -0.00077 0.00061

O8 moved by -0.01500 0.00000 -0.00001
O1 0.00031 -0.00938 -0.02987
O2 0.00252 0.00118 0.00077
O3 -0.00968 0.00636 0.01192
O4 0.00003 0.00000 -0.00157
O5 0.00001 -0.00036 -0.00032
O6 -0.00012 0.00082 -0.00049
O7 0.00439 -0.00655 -0.00111
O8 0.16321 -0.07176 0.07520
O9 -0.01536 0.01561 0.00379
O10 -0.00019 0.00050 0.00008
O11 0.00018 -0.00020 -0.00072
O12 0.00025 0.00024 0.00143
O13 -0.00268 0.00322 -0.00056
O14 0.00522 -0.00050 0.00045
O15 -0.00090 -0.00106 -0.00019
O16 0.00133 -0.00068 -0.00148
O17 0.00005 0.00064 -0.00377
O18 -0.00174 0.00014 -0.00142
O19 0.00379 0.00959 -0.00256
O20 -0.00353 0.00230 -0.00080
O21 0.00053 -0.00115 0.00105
O22 0.00122 0.00174 -0.00412
O23 -0.00015 0.00055 -0.00128
O24 0.00079 0.00019 0.00053
O25 -0.00155 0.00091 -0.00175
O26 -0.00419 -0.00152 0.00149
O27 -0.00322 0.00208 -0.00641
O28 -0.00171 -0.00104 0.00020
O29 -0.00043 -0.00012 -0.00046
O30 -0.00047 -0.00102 -0.00219
O31 -0.01054 -0.00463 0.00198
O32 -0.00384 0.00181 0.00086
O33 -0.03328 0.01143 -0.00605
O34 0.00019 -0.00032 0.00162
O35 0.00031 -0.00047 0.00192
O36 0.00045 0.00043 -0.00199
K1 0.00091 0.00087 -0.00288
K2 0.00013 -0.00194 0.00313
K3 -0.01401 -0.00676 -0.00527
K4 -0.00055 -0.00016 0.00089
K5 -0.00386 0.00031 -0.00281
K6 0.00275 0.00279 0.00145
K7 -0.00033 0.00011 -0.00172
K8 0.00200 0.00006 -0.00208
Sb1 0.00003 -0.00066 -0.00247
Sb2 -0.03907 0.01044 -0.00241
Sb3 0.00021 -0.00158 0.00031
Sb4 0.02013 -0.00040 -0.00289
Sb5 0.00118 0.00136 -0.00040
Sb6 -0.00447 -0.00388 0.00308
Sb7 -0.00010 -0.00270 0.00431
Sb8 0.00186 0.00126 0.00259
Sb9 -0.00111 0.00057 0.00036
Sb10 0.01904 -0.00182 0.01078
Sb11 0.00084 0.00147 -0.00095
Sb12 -0.07842 0.04037 -0.04093
Au1 0.00064 -0.00133 0.00546
Au2 0.00060 0.00005 0.00001
Tl1 0.00045 -0.00039 0.00347
Tl2 -0.00005 0.00300 -0.00522

O8 moved by 0.00746 0.01301 0.00001
O1 0.00499 -0.00866 0.03285
O2 -0.00070 0.00311 0.00532
O3 -0.00277 -0.00446 -0.00120
O4 -0.00042 -0.00006 -0.00076
O5 0.00015 -0.00024 -0.00020
O6 -0.00054 0.00071 0.00002
O7 0.00738 0.03166 0.00878
O8 -0.01459 -0.19373 -0.08596
O9 -0.01076 0.00083 0.00239
O10 0.00025 0.00070 0.00023
O11 0.00013 0.00052 -0.00024
O12 -0.00002 0.00034 0.00189
O13 -0.00125 0.00414 -0.00124
O14 -0.00038 0.00956 -0.01160
O15 0.00355 0.00163 -0.00036
O16 0.00057 0.00099 0.00145
O17 -0.00056 -0.00098 -0.00027
O18 -0.00011 -0.00025 0.00170
O19 -0.00735 0.02239 -0.00389
O20 -0.00065 0.00409 -0.00008
O21 0.00869 0.00764 -0.00062
O22 0.00196 0.00102 0.00124
O23 -0.00056 -0.00015 -0.00006
O24 0.00036 0.00016 0.00121
O25 0.00083 0.00233 -0.00162
O26 -0.00047 0.00055 0.00081
O27 -0.00348 -0.00146 -0.00215
O28 -0.00108 -0.00153 -0.00060
O29 0.00024 0.00061 -0.00074
O30 -0.00077 -0.00094 -0.00302
O31 0.00049 -0.00153 0.00046
O32 -0.00104 0.00327 0.00141
O33 0.00365 -0.00638 0.00305
O34 0.00028 0.00016 0.00166
O35 0.00086 -0.00084 0.00173
O36 0.00092 0.00043 -0.00170
K1 -0.00010 -0.00174 -0.00175
K2 0.00185 -0.00094 0.00301
K3 0.01116 0.00754 0.01213
K4 -0.00093 -0.00073 0.00165
K5 0.00086 0.00202 -0.00441
K6 -0.00355 -0.00074 0.00632
K7 0.00080 0.00022 -0.00128
K8 0.00020 0.00127 -0.00347
Sb1 0.00131 -0.00197 -0.00407
Sb2 0.00192 0.10932 0.05123
Sb3 0.00071 -0.00203 -0.00080
Sb4 0.00645 0.00047 -0.00235
Sb5 -0.00111 0.00114 -0.00089
Sb6 -0.01091 -0.01673 0.00386
Sb7 0.00115 0.00021 -0.00100
Sb8 -0.00817 -0.01526 -0.00814
Sb9 -0.00144 0.00039 -0.00201
Sb10 0.00035 -0.00232 0.00049
Sb11 -0.00054 0.00094 -0.00045
Sb12 0.01290 0.04139 0.00424
Au1 0.00009 -0.00059 -0.00475
Au2 0.00033 0.00004 0.00003
Tl1 -0.00002 -0.00010 0.00239
Tl2 -0.00117 0.00258 0.00015

O8 moved by -0.00746 -0.01301 -0.00001
O1 -0.00801 0.00503 -0.03082
O2 0.00079 -0.00426 -0.00602
O3 0.00196 0.00454 0.00029
O4 0.00023 -0.00072 -0.00060
O5 0.00042 -0.00083 -0.00038
O6 0.00019 -0.00049 -0.00173
O7 -0.00678 -0.03226 -0.00762
O8 0.01804 0.19046 0.08467
O9 0.01077 -0.00240 -0.00218
O10 0.00021 0.00051 -0.00004
O11 0.00005 -0.00039 -0.00037
O12 0.00019 -0.00028 0.00094
O13 0.00164 -0.00395 -0.00049
O14 0.00098 -0.00968 0.01084
O15 -0.00476 -0.00348 -0.00123
O16 0.00067 -0.00067 -0.00166
O17 -0.00044 0.00173 -0.00342
O18 -0.00149 0.00042 -0.00132
O19 0.00732 -0.02416 0.00382
O20 0.00004 -0.00355 -0.00086
O21 -0.00772 -0.00608 0.00041
O22 0.00159 0.00097 -0.00432
O23 -0.00027 0.00068 -0.00131
O24 0.00056 0.00029 0.00030
O25 -0.00078 -0.00006 -0.00170
O26 -0.00113 0.00028 0.00250
O27 0.00284 0.00102 0.00015
O28 -0.00094 -0.00019 -0.00082
O29 -0.00041 -0.00033 -0.00031
O30 -0.00102 -0.00065 -0.00154
O31 -0.00215 0.00052 0.00275
O32 -0.00010 -0.00467 0.00116
O33 -0.00297 0.00789 -0.00010
O34 0.00022 -0.00047 0.00152
O35 0.00047 -0.00013 0.00166
O36 0.00025 0.00054 -0.00190
K1 0.00131 0.00197 -0.00412
K2 -0.00227 0.00210 0.00308
K3 -0.01271 -0.00874 -0.00525
K4 -0.00029 0.00033 0.00022
K5 -0.00156 -0.00298 -0.00236
K6 0.00431 0.00000 0.00126
K7 -0.00048 0.00059 -0.00024
K8 0.00019 0.00007 -0.00383
Sb1 0.00081 0.00009 -0.00165
Sb2 -0.00272 -0.10400 -0.04756
Sb3 -0.00070 -0.00023 0.00057
Sb4 -0.00514 -0.00178 0.00277
Sb5 0.00024 0.00161 0.00012
Sb6 0.01003 0.01740 -0.00311
Sb7 0.00013 -0.00328 0.00432
Sb8 0.00741 0.01747 0.00974
Sb9 -0.00083 0.00013 -0.00061
Sb10 0.00207 0.00116 0.00344
Sb11 0.00148 0.00042 -0.00066
Sb12 -0.01269 -0.03902 -0.00013
Au1 -0.00131 0.00183 0.00572
Au2 0.00062 0.00014 0.00000
Tl1 -0.00017 -0.00006 0.00278
Tl2 0.00179 -0.00038 -0.00476

O8 moved by 0.00338 -0.00012 0.01461
O1 0.02229 0.01297 0.06543
O2 0.00046 0.00344 -0.00215
O3 -0.00737 0.00516 -0.00301
O4 -0.00010 -0.00090 0.00124
O5 0.00026 -0.00048 0.00096
O6 -0.00037 0.00182 0.00131
O7 -0.00343 -0.00679 -0.00648
O8 -0.11312 -0.03239 -0.24458
O9 0.01076 -0.01031 -0.00818
O10 0.00025 0.00046 0.00172
O11 -0.00010 0.00068 0.00137
O12 -0.00001 0.00029 0.00327
O13 0.00061 -0.00063 -0.00339
O14 -0.00013 -0.01035 -0.00090
O15 -0.00163 -0.00102 -0.00330
O16 0.00041 0.00111 0.00271
O17 0.00116 -0.00056 0.00448
O18 0.00011 0.00012 0.00305
O19 -0.00258 0.00559 -0.00704
O20 0.00078 -0.00018 -0.00225
O21 -0.00019 0.00221 -0.00355
O22 0.00242 -0.00052 0.00615
O23 -0.00052 -0.00034 0.00139
O24 0.00021 0.00017 0.00275
O25 0.00010 0.00090 -0.00320
O26 -0.00007 0.00021 -0.00067
O27 0.00560 -0.00227 -0.00100
O28 -0.00230 -0.00145 0.00149
O29 0.00002 0.00014 0.00062
O30 -0.00135 -0.00108 0.00022
O31 0.00196 -0.00052 -0.00162
O32 0.00037 -0.00134 -0.00057
O33 0.00103 -0.00056 -0.00399
O34 0.00036 0.00005 0.00294
O35 0.00038 -0.00055 0.00376
O36 0.00117 0.00095 0.00079
K1 0.00026 -0.00011 -0.00330
K2 0.00004 0.00100 0.00338
K3 0.01029 0.00519 0.01339
K4 -0.00068 0.00009 -0.00006
K5 0.00032 -0.00083 -0.00264
K6 0.00357 0.00101 0.00419
K7 0.00078 -0.00032 -0.00166
K8 -0.00130 0.00157 -0.00465
Sb1 0.00126 -0.00171 -0.00646
Sb2 0.00225 0.06933 0.09075
Sb3 0.00097 -0.00131 -0.00359
Sb4 -0.00169 -0.00350 0.01193
Sb5 -0.00026 0.00077 -0.00417
Sb6 0.00025 0.00489 0.01044
Sb7 -0.00032 0.00065 -0.00568
Sb8 -0.00176 0.00088 0.00682
Sb9 -0.00295 0.00020 -0.00857
Sb10 -0.00406 -0.00039 0.00598
Sb11 0.00052 0.00051 -0.00450
Sb12 0.07163 -0.04761 0.10430
Au1 0.00155 0.00352 -0.01181
Au2 -0.00008 -0.00015 -0.00091
Tl1 -0.00042 0.00057 0.00097
Tl2 0.00237 0.00174 -0.00392

O8 moved by -0.00338 0.00012 -0.01461
O1 -0.02425 -0.01551 -0.06124
O2 -0.00034 -0.00453 0.00134
O3 0.00658 -0.00498 0.00200
O4 -0.00009 0.00014 -0.00259
O5 0.00031 -0.00059 -0.00152
O6 0.00002 -0.00162 -0.00303
O7 0.00369 0.00496 0.00754
O8 0.10911 0.03653 0.24133
O9 -0.01048 0.00868 0.00843
O10 0.00021 0.00076 -0.00154
O11 0.00027 -0.00053 -0.00198
O12 0.00018 -0.00022 -0.00044
O13 -0.00023 0.00082 0.00163
O14 0.00067 0.01019 -0.00004
O15 0.00038 -0.00084 0.00165
O16 0.00082 -0.00080 -0.00291
O17 -0.00217 0.00131 -0.00818
O18 -0.00172 0.00004 -0.00265
O19 0.00230 -0.00699 0.00699
O20 -0.00138 0.00074 0.00130
O21 0.00109 -0.00069 0.00334
O22 0.00111 0.00247 -0.00912
O23 -0.00030 0.00085 -0.00276
O24 0.00070 0.00027 -0.00124
O25 -0.00004 0.00134 -0.00017
O26 -0.00150 0.00063 0.00394
O27 -0.00621 0.00181 -0.00101
O28 0.00030 -0.00025 -0.00292
O29 -0.00019 0.00014 -0.00166
O30 -0.00042 -0.00048 -0.00476
O31 -0.00358 -0.00047 0.00482
O32 -0.00145 -0.00019 0.00313
O33 -0.00028 0.00212 0.00692
O34 0.00015 -0.00037 0.00024
O35 0.00095 -0.00042 -0.00037
O36 0.00002 0.00003 -0.00439
K1 0.00096 0.00035 -0.00263
K2 -0.00046 0.00018 0.00267
K3 -0.01191 -0.00659 -0.00638
K4 -0.00054 -0.00050 0.00195
K5 -0.00085 -0.00027 -0.00442
K6 -0.00277 -0.00179 0.00331
K7 -0.00045 0.00112 0.00015
K8 0.00170 -0.00025 -0.00267
Sb1 0.00088 -0.00015 0.00073
Sb2 -0.00161 -0.06648 -0.09039
Sb3 -0.00095 -0.00096 0.00334
Sb4 0.00285 0.00211 -0.01138
Sb5 -0.00060 0.00199 0.00340
Sb6 -0.00108 -0.00426 -0.00958
Sb7 0.00163 -0.00364 0.00898
Sb8 0.00101 0.00159 -0.00493
Sb9 0.00064 0.00026 0.00594
Sb10 0.00639 -0.00069 -0.00200
Sb11 0.00040 0.00083 0.00338
Sb12 -0.06629 0.04491 -0.09668
Au1 -0.00270 -0.00216 0.01256
Au2 0.00101 0.00032 0.00096
Tl1 0.00022 -0.00071 0.00423
Tl2 -0.00172 0.00048 -0.00064

O9 moved by 0.01500 0.00000 0.00001
O1 0.00265 -0.00639 0.00841
O2 0.00634 0.00674 0.00917
O3 -0.02398 -0.00019 0.00049
O4 -0.00147 -0.00022 -0.00110
O5 0.00013 -0.00017 -0.00037
O6 -0.00055 -0.00039 -0.00060
O7 0.02861 0.01196 0.00717
O8 0.01572 -0.02020 0.00832
O9 -0.28818 0.00538 -0.01918
O10 0.00029 0.00069 0.00017
O11 0.00029 0.00022 -0.00030
O12 -0.00022 0.00010 0.00155
O13 0.00558 -0.00587 -0.00990
O14 0.00052 -0.00436 0.00034
O15 0.00792 -0.00096 -0.00083
O16 0.00081 0.00000 -0.00019
O17 -0.00090 0.00003 -0.00227
O18 -0.00124 0.00129 0.00134
O19 -0.00018 -0.00978 0.00043
O20 0.03162 -0.01309 -0.00728
O21 0.00750 0.00095 -0.00013
O22 0.00179 0.00095 -0.00069
O23 -0.00048 -0.00013 -0.00060
O24 0.00038 0.00028 0.00123
O25 0.00015 0.00547 -0.00248
O26 0.00337 0.00517 -0.00558
O27 0.00066 -0.00024 -0.00104
O28 -0.00049 -0.00066 -0.00059
O29 0.00116 -0.00035 0.00069
O30 -0.00010 -0.00101 -0.00332
O31 0.01574 0.02256 -0.00539
O32 -0.00080 0.00812 0.00057
O33 0.00756 0.00080 0.00133
O34 0.00035 -0.00025 0.00180
O35 0.00064 -0.00033 0.00188
O36 0.00101 0.00032 -0.00279
K1 -0.00045 -0.00146 -0.00109
K2 0.00211 0.00041 0.00329
K3 0.00242 -0.00056 0.00385
K4 -0.00125 0.00015 0.00170
K5 -0.00102 0.00040 -0.00232
K6 -0.00442 -0.00044 0.00392
K7 0.00172 0.00041 -0.00122
K8 0.00538 0.00125 -0.00269
Sb1 0.00120 0.00039 -0.00369
Sb2 0.11838 -0.02077 0.05114
Sb3 0.00052 -0.00146 -0.00025
Sb4 0.09681 0.01176 -0.03870
Sb5 -0.00101 0.00058 -0.00088
Sb6 -0.01184 0.02380 0.00709
Sb7 0.00196 -0.00098 0.00105
Sb8 -0.01211 -0.02187 -0.00493
Sb9 -0.00159 -0.00002 -0.00042
Sb10 -0.00841 -0.01306 0.00794
Sb11 -0.00086 0.00035 -0.00066
Sb12 -0.00968 0.01319 -0.00357
Au1 -0.00076 0.00070 -0.00159
Au2 -0.00002 0.00025 0.00204
Tl1 0.00006 -0.00051 0.00220
Tl2 0.00065 0.00114 -0.00247

O9 moved by -0.01500 0.00000 -0.00001
O1 -0.00574 0.00309 -0.00654
O2 -0.00624 -0.00769 -0.00970
O3 0.02313 0.00065 -0.00201
O4 0.00128 -0.00056 -0.00023
O5 0.00043 -0.00091 -0.00020
O6 0.00021 0.00061 -0.00112
O7 -0.02745 -0.01324 -0.00598
O8 -0.01505 0.02225 -0.00602
O9 0.28744 -0.00078 0.00627
O10 0.00018 0.00053 0.00001
O11 -0.00012 -0.00008 -0.00030
O12 0.00040 -0.00003 0.00128
O13 -0.00517 0.00614 0.00832
O14 0.00002 0.00434 -0.00126
O15 -0.00915 -0.00088 -0.00074
O16 0.00043 0.00034 -0.00001
O17 -0.00012 0.00073 -0.00141
O18 -0.00035 -0.00113 -0.00095
O19 -0.00005 0.00835 -0.00047
O20 -0.03319 0.01393 0.00639
O21 -0.00657 0.00069 -0.00008
O22 0.00174 0.00102 -0.00238
O23 -0.00035 0.00066 -0.00076
O24 0.00052 0.00016 0.00027
O25 -0.00007 -0.00320 -0.00082
O26 -0.00489 -0.00429 0.00888
O27 -0.00124 -0.00024 -0.00089
O28 -0.00152 -0.00106 -0.00085
O29 -0.00132 0.00064 -0.00175
O30 -0.00169 -0.00057 -0.00124
O31 -0.01749 -0.02397 0.00857
O32 -0.00031 -0.00963 0.00200
O33 -0.00665 0.00068 0.00169
O34 0.00015 -0.00006 0.00138
O35 0.00070 -0.00064 0.00150
O36 0.00016 0.00066 -0.00080
K1 0.00166 0.00167 -0.00478
K2 -0.00253 0.00053 0.00296
K3 -0.00334 -0.00046 0.00358
K4 0.00004 -0.00056 0.00016
K5 0.00033 -0.00135 -0.00444
K6 0.00520 -0.00032 0.00367
K7 -0.00140 0.00042 -0.00028
K8 -0.00512 0.00005 -0.00480
Sb1 0.00093 -0.00227 -0.00203
Sb2 -0.10824 0.01723 -0.04459
Sb3 -0.00051 -0.00080 -0.00001
Sb4 -0.10290 -0.01588 0.04568
Sb5 0.00012 0.00219 0.00013
Sb6 0.01099 -0.02329 -0.00644
Sb7 -0.00066 -0.00207 0.00226
Sb8 0.01136 0.02405 0.00654
Sb9 -0.00067 0.00052 -0.00222
Sb10 0.01070 0.01198 -0.00414
Sb11 0.00179 0.00101 -0.00044
Sb12 0.00995 -0.01105 0.00780
Au1 -0.00044 0.00060 0.00252
Au2 0.00097 -0.00007 -0.00202
Tl1 -0.00026 0.00036 0.00295
Tl2 -0.00002 0.00102 -0.00210

O9 moved by 0.00746 0.01301 0.00001
O1 -0.00105 -0.00445 0.00234
O2 0.00918 0.00222 0.01012
O3 -0.01212 0.00319 -0.03085
O4 -0.00053 -0.00131 -0.00219
O5 0.00085 0.00063 -0.00205
O6 -0.00143 0.00005 -0.00231
O7 0.02147 0.00354 0.00459
O8 -0.00623 0.00044 -0.00044
O9 -0.13775 -0.10667 0.07816
O10 0.00040 0.00110 -0.00076
O11 0.00040 -0.00001 -0.00075
O12 -0.00025 -0.00009 0.00080
O13 -0.00242 -0.00410 0.00000
O14 0.00005 0.00031 0.00043
O15 0.00368 0.00005 -0.00043
O16 0.00047 0.00064 -0.00007
O17 -0.00088 -0.00002 -0.00170
O18 -0.00060 0.00080 0.00103
O19 -0.00195 0.00016 0.00133
O20 0.00743 -0.00854 -0.00323
O21 0.00396 0.00245 -0.00042
O22 0.00173 0.00083 -0.00160
O23 -0.00069 0.00032 -0.00078
O24 0.00032 0.00053 0.00046
O25 0.00043 0.00585 -0.00164
O26 0.00290 0.00223 -0.00430
O27 0.00017 0.00117 -0.00106
O28 -0.00067 -0.00062 -0.00084
O29 0.00052 -0.00045 -0.00011
O30 -0.00039 -0.00124 -0.00317
O31 0.02286 0.02189 -0.00700
O32 0.00109 0.00895 0.00196
O33 0.00409 0.00243 0.00134
O34 0.00028 -0.00032 0.00155
O35 0.00079 -0.00050 0.00144
O36 0.00081 0.00024 -0.00283
K1 -0.00099 -0.00114 -0.00135
K2 0.00088 0.01779 -0.00706
K3 0.00095 -0.00432 0.00145
K4 -0.00075 -0.00031 0.00099
K5 0.00021 -0.00117 -0.00332
K6 -0.00205 0.00054 0.00392
K7 0.00105 0.00140 -0.00095
K8 0.00351 0.00353 -0.00204
Sb1 0.00229 -0.00022 -0.00251
Sb2 0.03184 0.03267 -0.00282
Sb3 0.00023 -0.00141 0.00201
Sb4 0.06863 0.04742 -0.04376
Sb5 -0.00145 -0.00029 0.00036
Sb6 -0.00199 0.00622 0.00286
Sb7 0.00151 -0.00185 0.00126
Sb8 -0.01038 -0.01595 -0.00256
Sb9 -0.00180 0.00168 -0.00010
Sb10 -0.00783 -0.01510 0.00916
Sb11 -0.00019 0.00094 0.00012
Sb12 -0.00043 -0.00093 0.00351
Au1 -0.00066 0.00059 0.00013
Au2 0.00014 0.00021 0.00172
Tl1 -0.00013 -0.00064 0.00236
Tl2 0.00050 -0.00130 -0.00038

O9 moved by -0.00746 -0.01301 -0.00001
O1 -0.00204 0.00115 -0.00052
O2 -0.00895 -0.00329 -0.01064
O3 0.01159 -0.00283 0.03009
O4 0.00035 0.00052 0.00083
O5 -0.00028 -0.00170 0.00146
O6 0.00106 0.00016 0.00058
O7 -0.02078 -0.00513 -0.00347
O8 0.00666 0.00215 0.00268
O9 0.14312 0.10494 -0.08078
O10 0.00006 0.00012 0.00094
O11 -0.00022 0.00015 0.00013
O12 0.00042 0.00015 0.00203
O13 0.00286 0.00432 -0.00173
O14 0.00051 -0.00032 -0.00139
O15 -0.00490 -0.00190 -0.00118
O16 0.00077 -0.00032 -0.00013
O17 -0.00013 0.00077 -0.00199
O18 -0.00099 -0.00063 -0.00064
O19 0.00167 -0.00155 -0.00135
O20 -0.00816 0.00922 0.00229
O21 -0.00302 -0.00090 0.00021
O22 0.00181 0.00114 -0.00149
O23 -0.00014 0.00021 -0.00058
O24 0.00059 -0.00008 0.00104
O25 -0.00034 -0.00362 -0.00164
O26 -0.00442 -0.00131 0.00764
O27 -0.00077 -0.00164 -0.00087
O28 -0.00134 -0.00108 -0.00059
O29 -0.00070 0.00073 -0.00094
O30 -0.00139 -0.00034 -0.00138
O31 -0.02516 -0.02359 0.01029
O32 -0.00215 -0.01050 0.00062
O33 -0.00331 -0.00094 0.00169
O34 0.00022 0.00000 0.00163
O35 0.00055 -0.00047 0.00195
O36 0.00037 0.00073 -0.00076
K1 0.00219 0.00137 -0.00454
K2 -0.00143 -0.01587 0.01253
K3 -0.00192 0.00335 0.00600
K4 -0.00047 -0.00009 0.00089
K5 -0.00088 0.00020 -0.00346
K6 0.00285 -0.00132 0.00364
K7 -0.00072 -0.00058 -0.00056
K8 -0.00320 -0.00218 -0.00537
Sb1 -0.00014 -0.00166 -0.00320
Sb2 -0.03073 -0.03305 0.00208
Sb3 -0.00022 -0.00085 -0.00223
Sb4 -0.07177 -0.04922 0.04782
Sb5 0.00056 0.00304 -0.00110
Sb6 0.00114 -0.00557 -0.00213
Sb7 -0.00022 -0.00120 0.00206
Sb8 0.00952 0.01835 0.00426
Sb9 -0.00048 -0.00116 -0.00253
Sb10 0.01018 0.01405 -0.00545
Sb11 0.00113 0.00041 -0.00123
Sb12 0.00085 0.00300 0.00082
Au1 -0.00054 0.00071 0.00083
Au2 0.00081 -0.00003 -0.00170
Tl1 -0.00006 0.00049 0.00280
Tl2 0.00012 0.00349 -0.00420

O9 moved by 0.00338 -0.00012 0.01461
O1 0.00340 -0.00638 0.00264
O2 0.01172 0.00609 0.00134
O3 -0.00527 -0.03529 0.05219
O4 -0.00154 -0.00143 0.00467
O5 -0.00016 -0.00179 0.00214
O6 0.00075 -0.00059 0.00168
O7 -0.00146 -0.00101 -0.00602
O8 0.00020 0.00101 -0.00467
O9 -0.07980 0.09924 -0.24954
O10 0.00008 -0.00033 0.00282
O11 -0.00082 -0.00026 0.00227
O12 0.00063 0.00000 0.00384
O13 -0.00786 0.00306 -0.00360
O14 0.00128 -0.00008 -0.00293
O15 0.00128 -0.00085 -0.00339
O16 0.00069 0.00005 0.00117
O17 -0.00074 0.00117 0.00055
O18 -0.00074 0.00222 0.00318
O19 0.00122 -0.00288 -0.00348
O20 0.01537 -0.00586 -0.01013
O21 0.00190 0.00068 -0.00220
O22 0.00213 0.00123 0.00134
O23 -0.00059 0.00006 0.00097
O24 0.00127 0.00056 0.00399
O25 -0.00111 0.00290 -0.00420
O26 -0.00418 -0.00244 -0.00007
O27 0.00005 -0.00040 -0.00216
O28 -0.00083 -0.00086 0.00068
O29 0.00201 -0.00078 0.00212
O30 -0.00162 -0.00041 -0.00089
O31 0.00645 0.00948 -0.00738
O32 -0.00196 0.00096 -0.00250
O33 0.00209 0.00062 -0.00027
O34 0.00049 -0.00011 0.00373
O35 0.00045 -0.00021 0.00379
O36 0.00043 0.00098 0.00021
K1 0.00177 0.00040 -0.00286
K2 0.00037 -0.00996 0.01181
K3 0.00021 -0.00484 0.00420
K4 -0.00068 0.00018 -0.00033
K5 -0.00041 0.00000 -0.00325
K6 -0.00106 -0.00058 0.00448
K7 0.00032 -0.00081 -0.00449
K8 0.00244 0.00134 -0.00077
Sb1 -0.00001 -0.00001 -0.00670
Sb2 0.09392 -0.03554 0.11203
Sb3 -0.00019 0.00201 -0.00583
Sb4 -0.03355 -0.02545 0.08931
Sb5 -0.00113 0.00152 -0.00534
Sb6 0.00012 0.00413 0.01281
Sb7 0.00053 -0.00238 -0.00259
Sb8 -0.00648 -0.00552 0.01072
Sb9 0.00134 -0.00186 -0.00706
Sb10 -0.00001 -0.00188 0.00939
Sb11 -0.00018 -0.00043 -0.00453
Sb12 -0.00301 0.00504 0.00707
Au1 -0.00061 0.00053 -0.00177
Au2 0.00048 -0.00016 -0.00126
Tl1 0.00040 -0.00006 0.00059
Tl2 0.00024 0.00599 -0.00753

O9 moved by -0.00338 0.00012 -0.01461
O1 -0.00645 0.00305 -0.00082
O2 -0.01137 -0.00702 -0.00194
O3 0.00419 0.03406 -0.05141
O4 0.00137 0.00066 -0.00606
O5 0.00074 0.00073 -0.00271
O6 -0.00112 0.00082 -0.00340
O7 0.00177 -0.00054 0.00710
O8 0.00020 0.00151 0.00688
O9 0.07464 -0.09687 0.24428
O10 0.00038 0.00154 -0.00263
O11 0.00101 0.00040 -0.00289
O12 -0.00046 0.00007 -0.00101
O13 0.00824 -0.00288 0.00179
O14 -0.00071 0.00004 0.00195
O15 -0.00249 -0.00102 0.00174
O16 0.00054 0.00028 -0.00135
O17 -0.00026 -0.00043 -0.00425
O18 -0.00085 -0.00207 -0.00279
O19 -0.00150 0.00145 0.00345
O20 -0.01593 0.00638 0.00924
O21 -0.00096 0.00085 0.00198
O22 0.00141 0.00074 -0.00443
O23 -0.00023 0.00046 -0.00234
O24 -0.00034 -0.00011 -0.00248
O25 0.00117 -0.00064 0.00084
O26 0.00261 0.00331 0.00332
O27 -0.00064 -0.00008 0.00020
O28 -0.00119 -0.00085 -0.00210
O29 -0.00221 0.00108 -0.00318
O30 -0.00016 -0.00117 -0.00365
O31 -0.00786 -0.01030 0.01055
O32 0.00089 -0.00245 0.00506
O33 -0.00117 0.00088 0.00328
O34 0.00001 -0.00021 -0.00056
O35 0.00088 -0.00076 -0.00039
O36 0.00074 -0.00001 -0.00382
K1 -0.00057 -0.00017 -0.00306
K2 -0.00075 0.01164 -0.00593
K3 -0.00114 0.00387 0.00319
K4 -0.00054 -0.00057 0.00222
K5 -0.00027 -0.00097 -0.00355
K6 0.00185 -0.00020 0.00304
K7 0.00001 0.00160 0.00297
K8 -0.00250 -0.00016 -0.00714
Sb1 0.00216 -0.00188 0.00098
Sb2 -0.08455 0.03253 -0.10840
Sb3 0.00021 -0.00429 0.00561
Sb4 0.03282 0.02336 -0.08831
Sb5 0.00026 0.00123 0.00456
Sb6 -0.00100 -0.00336 -0.01196
Sb7 0.00075 -0.00066 0.00590
Sb8 0.00565 0.00788 -0.00885
Sb9 -0.00364 0.00239 0.00445
Sb10 0.00222 0.00071 -0.00539
Sb11 0.00114 0.00178 0.00342
Sb12 0.00333 -0.00291 -0.00268
Au1 -0.00059 0.00077 0.00273
Au2 0.00047 0.00033 0.00131
Tl1 -0.00059 -0.00009 0.00459
Tl2 0.00038 -0.00368 0.00288

O10 moved by 0.01500 0.00000 0.00001
O1 -0.00100 -0.00210 0.00026
O2 -0.00014 0.00062 0.00075
O3 -0.00048 0.00224 -0.00191
O4 -0.00265 0.00009 -0.00154
O5 -0.00357 -0.01261 0.03045
O6 0.00435 0.00599 -0.01042
O7 -0.00007 -0.00082 0.00138
O8 0.00068 0.00102 0.00106
O9 0.00017 -0.00064 -0.00006
O10 -0.16153 -0.07221 -0.09276
O11 -0.00286 -0.00619 0.00110
O12 0.01369 0.01311 -0.00067
O13 0.00035 0.00018 -0.00059
O14 0.00196 -0.00046 -0.00150
O15 -0.00095 -0.00100 -0.00100
O16 0.00486 -0.00171 -0.00005
O17 0.00109 -0.00007 -0.00185
O18 0.00350 0.00282 0.00559
O19 0.00052 -0.00031 -0.00006
O20 -0.00031 0.00038 -0.00022
O21 0.00057 0.00080 0.00029
O22 0.00387 0.00281 -0.00203
O23 0.00879 -0.00340 -0.00166
O24 0.03119 0.00876 0.00689
O25 -0.00231 0.00082 -0.00038
O26 -0.00158 -0.00030 0.00217
O27 0.00299 -0.00244 0.00516
O28 -0.00623 0.00006 -0.00105
O29 0.00251 0.00342 -0.00069
O30 -0.00072 -0.00085 -0.00288
O31 -0.00128 -0.00058 0.00221
O32 -0.00082 -0.00045 0.00252
O33 0.00006 -0.00029 0.00379
O34 0.00304 0.00218 0.00161
O35 -0.00234 0.00984 0.00283
O36 0.00068 -0.00099 -0.00295
K1 -0.00072 0.00110 -0.00428
K2 0.00113 0.00077 0.00238
K3 -0.00100 -0.00044 0.00309
K4 -0.00252 0.00195 0.00322
K5 0.00007 0.00048 -0.00233
K6 0.00035 -0.00043 0.00329
K7 -0.00050 -0.00156 -0.00114
K8 0.00030 -0.00042 -0.00390
Sb1 -0.01617 -0.00057 0.00055
Sb2 -0.00030 -0.00101 -0.00064
Sb3 0.04194 0.01027 0.00523
Sb4 0.00227 -0.00083 -0.00020
Sb5 0.08495 0.03920 0.05385
Sb6 -0.00102 0.00056 0.00074
Sb7 -0.01712 -0.00323 -0.00551
Sb8 0.00051 0.00069 -0.00050
Sb9 -0.00314 0.00166 -0.00264
Sb10 0.00382 0.00023 -0.00107
Sb11 0.00520 -0.00477 -0.00245
Sb12 -0.00347 0.00214 0.00146
Au1 -0.00046 0.00055 0.00176
Au2 0.00054 0.00033 0.00026
Tl1 0.00749 0.00472 0.00319
Tl2 0.00181 0.00093 0.00186

O10 moved by -0.01500 0.00000 -0.00001
O1 -0.00203 -0.00122 0.00161
O2 0.00028 -0.00168 -0.00148
O3 -0.00033 -0.00206 0.00096
O4 0.00247 -0.00080 0.00012
O5 0.00375 0.01137 -0.03083
O6 -0.00471 -0.00585 0.00886
O7 0.00039 -0.00073 -0.00027
O8 -0.00016 0.00145 0.00123
O9 0.00006 -0.00097 0.00027
O10 0.15834 0.06876 0.08935
O11 0.00296 0.00651 -0.00176
O12 -0.01363 -0.01337 0.00349
O13 0.00002 0.00002 -0.00116
O14 -0.00140 0.00042 0.00053
O15 -0.00029 -0.00086 -0.00063
O16 -0.00361 0.00201 -0.00010
O17 -0.00210 0.00084 -0.00183
O18 -0.00520 -0.00268 -0.00516
O19 -0.00078 -0.00112 0.00000
O20 -0.00031 0.00018 -0.00073
O21 0.00035 0.00075 -0.00051
O22 -0.00029 -0.00075 -0.00105
O23 -0.00958 0.00387 0.00028
O24 -0.02934 -0.00815 -0.00531
O25 0.00237 0.00142 -0.00297
O26 0.00000 0.00114 0.00114
O27 -0.00358 0.00197 -0.00713
O28 0.00415 -0.00181 -0.00034
O29 -0.00269 -0.00316 -0.00035
O30 -0.00108 -0.00071 -0.00166
O31 -0.00034 -0.00042 0.00098
O32 -0.00025 -0.00107 0.00003
O33 0.00086 0.00177 -0.00079
O34 -0.00254 -0.00250 0.00158
O35 0.00366 -0.01061 0.00056
O36 0.00046 0.00199 -0.00062
K1 0.00194 -0.00087 -0.00161
K2 -0.00157 0.00039 0.00373
K3 0.00008 -0.00052 0.00435
K4 0.00132 -0.00232 -0.00134
K5 -0.00077 -0.00144 -0.00444
K6 0.00044 -0.00035 0.00428
K7 0.00082 0.00235 -0.00039
K8 0.00008 0.00175 -0.00339
Sb1 0.01827 -0.00123 -0.00632
Sb2 0.00180 0.00065 0.00023
Sb3 -0.04186 -0.01200 -0.00593
Sb4 -0.00096 -0.00055 0.00070
Sb5 -0.08205 -0.03216 -0.05038
Sb6 0.00023 0.00010 0.00006
Sb7 0.01833 0.00010 0.00865
Sb8 -0.00129 0.00167 0.00227
Sb9 0.00085 -0.00133 0.00005
Sb10 -0.00155 -0.00130 0.00496
Sb11 -0.00422 0.00615 0.00127
Sb12 0.00375 -0.00001 0.00286
Au1 -0.00074 0.00074 -0.00081
Au2 0.00040 -0.00017 -0.00025
Tl1 -0.00803 -0.00491 0.00160
Tl2 -0.00117 0.00129 -0.00645

O10 moved by 0.00746 0.01301 0.00001
O1 -0.00106 -0.00188 0.00058
O2 0.00017 0.00019 0.00023
O3 -0.00061 0.00275 -0.00241
O4 -0.00226 0.00497 -0.00707
O5 -0.01155 -0.02169 -0.00009
O6 0.00787 0.00203 -0.01009
O7 -0.00008 -0.00053 0.00086
O8 0.00056 0.00117 0.00095
O9 0.00021 -0.00027 -0.00082
O10 -0.14343 -0.23736 -0.00863
O11 -0.00976 0.02128 -0.00603
O12 0.02445 0.01475 -0.00169
O13 0.00014 0.00021 -0.00064
O14 0.00252 -0.00127 -0.00233
O15 -0.00100 -0.00109 -0.00066
O16 0.00455 -0.00168 0.00045
O17 0.00008 0.00127 -0.00190
O18 0.00532 0.00086 0.00628
O19 0.00062 -0.00070 -0.00082
O20 -0.00021 0.00049 -0.00038
O21 0.00034 0.00071 -0.00006
O22 0.00458 0.00573 -0.00132
O23 0.00729 -0.00377 -0.00081
O24 0.02598 0.00221 0.00528
O25 -0.00214 0.00069 -0.00135
O26 -0.00145 -0.00020 0.00206
O27 0.00221 -0.00157 0.00357
O28 -0.00371 0.00971 0.00990
O29 0.00388 0.00750 -0.00051
O30 -0.00508 0.00191 -0.00358
O31 -0.00110 -0.00060 0.00182
O32 -0.00096 -0.00076 0.00117
O33 0.00020 -0.00025 0.00319
O34 0.00344 0.00544 0.00167
O35 0.00385 0.02906 0.00410
O36 -0.00632 0.00442 -0.00302
K1 0.00085 0.00032 -0.00295
K2 0.00041 0.00059 0.00413
K3 -0.00072 -0.00030 0.00354
K4 0.00041 0.00156 0.00083
K5 0.00073 0.00140 -0.00357
K6 0.00056 -0.00100 0.00280
K7 -0.00109 -0.00215 -0.00133
K8 -0.00075 -0.00097 -0.00368
Sb1 -0.02239 0.00060 0.00257
Sb2 -0.00042 -0.00120 0.00012
Sb3 0.03159 0.10688 -0.04495
Sb4 0.00208 -0.00118 0.00066
Sb5 0.07260 0.07977 0.04828
Sb6 -0.00035 0.00100 0.00114
Sb7 -0.01498 -0.00413 -0.00389
Sb8 0.00012 0.00099 0.00046
Sb9 0.00361 -0.01405 0.00418
Sb10 0.00307 0.00053 0.00042
Sb11 0.01459 -0.02112 -0.00490
Sb12 -0.00277 0.00167 0.00206
Au1 -0.00041 0.00047 0.00058
Au2 0.00053 0.00026 0.00048
Tl1 0.00435 0.00431 0.00118
Tl2 0.00086 0.00207 0.00394

O10 moved by -0.00746 -0.01301 -0.00001
O1 -0.00197 -0.00145 0.00128
O2 -0.00004 -0.00123 -0.00096
O3 -0.00020 -0.00258 0.00147
O4 0.00208 -0.00565 0.00571
O5 0.01188 0.02081 -0.00104
O6 -0.00829 -0.00175 0.00857
O7 0.00039 -0.00101 0.00026
O8 -0.00004 0.00130 0.00134
O9 0.00002 -0.00134 0.00103
O10 0.13809 0.24281 -0.00348
O11 0.01019 -0.02138 0.00539
O12 -0.02494 -0.01529 0.00457
O13 0.00024 0.00000 -0.00111
O14 -0.00194 0.00124 0.00135
O15 -0.00025 -0.00077 -0.00098
O16 -0.00334 0.00202 -0.00063
O17 -0.00110 -0.00052 -0.00178
O18 -0.00700 -0.00075 -0.00589
O19 -0.00088 -0.00072 0.00077
O20 -0.00040 0.00007 -0.00057
O21 0.00057 0.00084 -0.00016
O22 -0.00105 -0.00376 -0.00176
O23 -0.00810 0.00432 -0.00059
O24 -0.02471 -0.00190 -0.00380
O25 0.00218 0.00155 -0.00200
O26 -0.00014 0.00103 0.00122
O27 -0.00277 0.00107 -0.00549
O28 0.00161 -0.01138 -0.01110
O29 -0.00406 -0.00721 -0.00048
O30 0.00328 -0.00347 -0.00093
O31 -0.00051 -0.00040 0.00136
O32 -0.00012 -0.00075 0.00137
O33 0.00071 0.00172 -0.00016
O34 -0.00300 -0.00571 0.00151
O35 -0.00229 -0.02922 -0.00069
O36 0.00747 -0.00346 -0.00056
K1 0.00039 -0.00012 -0.00293
K2 -0.00086 0.00057 0.00198
K3 -0.00019 -0.00067 0.00391
K4 -0.00160 -0.00198 0.00103
K5 -0.00143 -0.00235 -0.00320
K6 0.00023 0.00022 0.00475
K7 0.00141 0.00293 -0.00016
K8 0.00113 0.00232 -0.00363
Sb1 0.02464 -0.00260 -0.00842
Sb2 0.00192 0.00083 -0.00053
Sb3 -0.03240 -0.11827 0.05115
Sb4 -0.00078 -0.00020 -0.00017
Sb5 -0.06666 -0.07220 -0.04279
Sb6 -0.00044 -0.00036 -0.00034
Sb7 0.01627 0.00108 0.00715
Sb8 -0.00088 0.00136 0.00131
Sb9 -0.00585 0.01457 -0.00688
Sb10 -0.00078 -0.00156 0.00346
Sb11 -0.01351 0.02242 0.00365
Sb12 0.00303 0.00047 0.00224
Au1 -0.00080 0.00082 0.00038
Au2 0.00043 -0.00010 -0.00044
Tl1 -0.00461 -0.00439 0.00393
Tl2 -0.00023 0.00018 -0.00851

O10 moved by 0.00338 -0.00012 0.01461
O1 -0.00122 -0.00220 0.00148
O2 -0.00054 0.00020 0.00151
O3 0.00006 -0.00245 0.00274
O4 0.00027 -0.00759 -0.00151
O5 0.02946 -0.02174 0.05845
O6 -0.00912 -0.00524 -0.00257
O7 -0.00044 -0.00110 0.00294
O8 0.00037 0.00133 0.00276
O9 0.00020 -0.00178 0.00277
O10 -0.12647 0.03448 -0.24622
O11 -0.00208 0.00150 -0.00633
O12 0.00714 0.00665 -0.00602
O13 0.00066 0.00018 0.00025
O14 -0.00008 0.00155 0.00157
O15 -0.00079 -0.00080 0.00034
O16 0.00165 0.00097 -0.00272
O17 0.00005 -0.00012 -0.00335
O18 0.00711 0.00341 0.00100
O19 -0.00028 0.00007 0.00282
O20 -0.00003 0.00039 0.00128
O21 0.00095 0.00072 0.00200
O22 0.00228 0.00131 -0.00455
O23 0.00253 -0.00004 -0.00606
O24 0.00502 0.00243 -0.00417
O25 -0.00078 0.00160 0.00020
O26 -0.00130 -0.00025 0.00288
O27 0.00254 -0.00279 0.00677
O28 -0.00129 0.01174 -0.00039
O29 0.00005 0.00124 -0.00256
O30 -0.00211 -0.00090 -0.00474
O31 -0.00099 -0.00024 0.00359
O32 -0.00031 -0.00008 0.00497
O33 0.00002 -0.00044 0.00577
O34 0.00108 0.00047 -0.00054
O35 -0.00116 -0.00365 -0.00438
O36 -0.00003 -0.00045 -0.00572
K1 -0.00194 0.00167 -0.00573
K2 0.00123 0.00179 -0.00135
K3 -0.00103 -0.00083 0.00191
K4 0.00056 -0.00082 0.00225
K5 0.00165 -0.00141 -0.00584
K6 0.00038 -0.00058 0.00169
K7 -0.00014 -0.00041 0.00034
K8 0.00005 0.00063 -0.00509
Sb1 0.00246 0.00044 0.00879
Sb2 0.00162 0.00026 -0.00393
Sb3 0.01287 -0.05856 0.09074
Sb4 0.00003 -0.00016 -0.00351
Sb5 0.06951 0.03425 0.10034
Sb6 -0.00113 -0.00048 -0.00298
Sb7 -0.00780 -0.00225 0.00581
Sb8 -0.00008 0.00072 -0.00391
Sb9 -0.00321 0.00447 0.00445
Sb10 0.00339 -0.00034 -0.00414
Sb11 0.00274 -0.00566 0.00959
Sb12 -0.00196 0.00216 -0.00212
Au1 -0.00084 0.00050 0.00197
Au2 0.00054 0.00053 0.00157
Tl1 0.00827 0.00417 0.00811
Tl2 0.00038 0.00155 -0.00322

O10 moved by -0.00338 0.00012 -0.01461
O1 -0.00182 -0.00113 0.00039
O2 0.00068 -0.00127 -0.00223
O3 -0.00088 0.00264 -0.00369
O4 -0.00047 0.00682 0.00007
O5 -0.02776 0.01971 -0.05680
O6 0.00879 0.00546 0.00078
O7 0.00075 -0.00046 -0.00182
O8 0.00015 0.00114 -0.00047
O9 0.00002 0.00016 -0.00256
O10 0.12177 -0.03339 0.24002
O11 0.00218 -0.00107 0.00563
O12 -0.00687 -0.00656 0.00891
O13 -0.00029 0.00002 -0.00200
O14 0.00063 -0.00159 -0.00254
O15 -0.00045 -0.00106 -0.00197
O16 -0.00040 -0.00065 0.00251
O17 -0.00105 0.00087 -0.00034
O18 -0.00871 -0.00325 -0.00065
O19 0.00000 -0.00149 -0.00287
O20 -0.00059 0.00016 -0.00224
O21 -0.00002 0.00084 -0.00220
O22 0.00126 0.00068 0.00149
O23 -0.00334 0.00055 0.00471
O24 -0.00423 -0.00207 0.00558
O25 0.00084 0.00066 -0.00351
O26 -0.00029 0.00110 0.00043
O27 -0.00311 0.00232 -0.00875
O28 -0.00075 -0.01332 -0.00100
O29 -0.00021 -0.00094 0.00150
O30 0.00031 -0.00068 0.00018
O31 -0.00062 -0.00075 -0.00040
O32 -0.00076 -0.00143 -0.00239
O33 0.00089 0.00194 -0.00277
O34 -0.00056 -0.00079 0.00373
O35 0.00250 0.00268 0.00777
O36 0.00118 0.00145 0.00215
K1 0.00313 -0.00144 -0.00017
K2 -0.00163 -0.00061 0.00744
K3 0.00010 -0.00014 0.00554
K4 -0.00176 0.00041 -0.00042
K5 -0.00232 0.00045 -0.00091
K6 0.00040 -0.00020 0.00588
K7 0.00045 0.00122 -0.00191
K8 0.00033 0.00070 -0.00219
Sb1 -0.00049 -0.00232 -0.01447
Sb2 -0.00012 -0.00061 0.00351
Sb3 -0.01351 0.05257 -0.08967
Sb4 0.00129 -0.00122 0.00400
Sb5 -0.06488 -0.02700 -0.09762
Sb6 0.00034 0.00114 0.00377
Sb7 0.00912 -0.00076 -0.00243
Sb8 -0.00071 0.00164 0.00566
Sb9 0.00095 -0.00408 -0.00697
Sb10 -0.00112 -0.00075 0.00801
Sb11 -0.00185 0.00703 -0.01065
Sb12 0.00226 -0.00004 0.00643
Au1 -0.00035 0.00080 -0.00106
Au2 0.00040 -0.00037 -0.00160
Tl1 -0.00909 -0.00438 -0.00342
Tl2 0.00028 0.00068 -0.00141

O11 moved by 0.01500 0.00000 0.00001
O1 -0.00154 -0.00156 0.00100
O2 -0.00016 -0.00059 -0.00006
O3 0.00006 0.00030 -0.00066
O4 -0.00404 0.01035 -0.03048
O5 -0.00495 -0.00155 0.00026
O6 0.00388 -0.00239 -0.00629
O7 -0.00028 -0.00079 0.00066
O8 0.00017 0.00134 0.00098
O9 0.00032 -0.00057 -0.00088
O10 -0.00267 -0.00913 -0.00150
O11 -0.15669 0.05955 0.08804
O12 0.02658 -0.00832 -0.00479
O13 0.00072 -0.00025 -0.00191
O14 0.00061 0.00072 -0.00133
O15 -0.00145 -0.00083 -0.00176
O16 0.00225 0.00048 -0.00020
O17 -0.00265 0.00008 -0.00100
O18 -0.00071 0.00031 0.00105
O19 0.00028 -0.00077 -0.00069
O20 -0.00005 0.00030 -0.00112
O21 0.00045 0.00101 -0.00047
O22 -0.00078 0.00632 -0.00217
O23 0.00222 -0.00156 -0.00064
O24 0.00051 0.00258 0.00178
O25 -0.00028 0.00099 -0.00155
O26 -0.00073 -0.00004 -0.00007
O27 -0.00008 -0.00045 -0.00053
O28 0.00160 -0.00418 -0.00070
O29 0.00405 0.00211 -0.00042
O30 0.00614 -0.00871 0.00799
O31 -0.00043 -0.00050 0.00083
O32 -0.00088 -0.00087 0.00100
O33 0.00027 0.00040 0.00150
O34 0.01017 0.00319 0.00261
O35 0.00282 -0.00229 0.00191
O36 0.01438 -0.01473 -0.00249
K1 0.00122 -0.00082 -0.00441
K2 -0.00013 0.00126 0.00458
K3 -0.00048 -0.00075 0.00399
K4 0.00923 0.00370 -0.00623
K5 -0.00030 0.00068 -0.00329
K6 -0.00011 -0.00029 0.00318
K7 -0.00158 -0.00027 -0.00227
K8 -0.00121 -0.00030 -0.00249
Sb1 -0.01548 -0.00026 0.00338
Sb2 0.00116 -0.00049 0.00007
Sb3 0.08301 -0.03618 -0.04823
Sb4 -0.00085 -0.00084 0.00177
Sb5 0.00438 0.00612 0.00128
Sb6 -0.00067 -0.00005 0.00215
Sb7 -0.00173 -0.00257 0.00258
Sb8 0.00075 0.00098 0.00113
Sb9 0.04006 -0.00738 -0.00861
Sb10 0.00137 0.00083 0.00276
Sb11 -0.01711 0.00164 -0.00319
Sb12 -0.00025 0.00084 0.00257
Au1 -0.00048 0.00073 -0.00039
Au2 0.00064 0.00029 0.00490
Tl1 -0.00112 0.00226 -0.00069
Tl2 0.00059 0.00097 -0.00246

O11 moved by -0.01500 0.00000 -0.00001
O1 -0.00149 -0.00177 0.00089
O2 0.00029 -0.00048 -0.00067
O3 -0.00086 -0.00013 -0.00028
O4 0.00422 -0.01129 0.02933
O5 0.00559 0.00044 -0.00080
O6 -0.00413 0.00258 0.00460
O7 0.00059 -0.00077 0.00045
O8 0.00035 0.00114 0.00132
O9 -0.00009 -0.00105 0.00109
O10 0.00315 0.01053 0.00169
O11 0.16027 -0.06456 -0.09193
O12 -0.02720 0.00855 0.00771
O13 -0.00035 0.00045 0.00015
O14 -0.00004 -0.00074 0.00035
O15 0.00020 -0.00103 0.00012
O16 -0.00102 -0.00014 0.00002
O17 0.00163 0.00074 -0.00273
O18 -0.00087 -0.00013 -0.00065
O19 -0.00054 -0.00065 0.00065
O20 -0.00056 0.00025 0.00017
O21 0.00047 0.00054 0.00026
O22 0.00437 -0.00422 -0.00094
O23 -0.00310 0.00217 -0.00072
O24 0.00043 -0.00211 -0.00025
O25 0.00034 0.00126 -0.00179
O26 -0.00085 0.00088 0.00337
O27 -0.00051 -0.00002 -0.00142
O28 -0.00361 0.00247 -0.00071
O29 -0.00423 -0.00185 -0.00058
O30 -0.00788 0.00703 -0.01233
O31 -0.00118 -0.00050 0.00235
O32 -0.00020 -0.00064 0.00156
O33 0.00064 0.00108 0.00152
O34 -0.00967 -0.00353 0.00058
O35 -0.00148 0.00132 0.00149
O36 -0.01307 0.01539 -0.00115
K1 0.00000 0.00104 -0.00150
K2 -0.00030 -0.00007 0.00152
K3 -0.00044 -0.00023 0.00345
K4 -0.01008 -0.00383 0.00763
K5 -0.00038 -0.00164 -0.00349
K6 0.00090 -0.00049 0.00437
K7 0.00190 0.00109 0.00077
K8 0.00158 0.00164 -0.00480
Sb1 0.01768 -0.00170 -0.00926
Sb2 0.00034 0.00015 -0.00049
Sb3 -0.08664 0.03817 0.05203
Sb4 0.00215 -0.00054 -0.00127
Sb5 -0.00530 -0.00334 -0.00211
Sb6 -0.00013 0.00069 -0.00134
Sb7 0.00304 -0.00062 0.00076
Sb8 -0.00153 0.00138 0.00064
Sb9 -0.04247 0.00863 0.00534
Sb10 0.00091 -0.00190 0.00112
Sb11 0.01805 -0.00019 0.00201
Sb12 0.00054 0.00127 0.00173
Au1 -0.00072 0.00058 0.00130
Au2 0.00031 -0.00012 -0.00485
Tl1 0.00093 -0.00243 0.00589
Tl2 0.00003 0.00125 -0.00214

O11 moved by 0.00746 0.01301 0.00001
O1 -0.00126 -0.00160 0.00322
O2 -0.00005 -0.00112 -0.00038
O3 -0.00004 0.00061 -0.00116
O4 0.00687 -0.01007 -0.02931
O5 -0.00270 0.00776 0.00984
O6 -0.00209 -0.00176 0.00042
O7 -0.00015 -0.00132 0.00051
O8 0.00044 0.00161 0.00155
O9 0.00034 -0.00085 -0.00071
O10 -0.00683 0.02031 0.00191
O11 -0.02625 -0.18202 0.10024
O12 0.00270 -0.00532 0.00011
O13 0.00060 -0.00066 -0.00179
O14 0.00082 0.00095 -0.00110
O15 -0.00107 -0.00114 -0.00198
O16 0.00159 0.00132 -0.00020
O17 -0.00043 0.00454 -0.00551
O18 0.00246 0.00258 0.00037
O19 0.00005 -0.00064 -0.00031
O20 -0.00017 -0.00006 -0.00094
O21 0.00052 0.00095 -0.00037
O22 0.00830 0.02663 -0.00583
O23 -0.00056 0.00295 -0.00086
O24 0.00770 0.00704 0.00074
O25 -0.00011 0.00143 -0.00163
O26 -0.00093 0.00042 0.00249
O27 -0.00076 0.00030 -0.00126
O28 -0.00229 0.00309 -0.00035
O29 0.00015 0.00003 0.00025
O30 -0.00450 -0.00471 -0.00130
O31 -0.00075 -0.00023 0.00165
O32 -0.00067 -0.00085 0.00156
O33 0.00024 0.00101 0.00168
O34 0.00218 -0.00125 0.00254
O35 0.00039 0.00246 0.00118
O36 -0.00823 0.00249 -0.00329
K1 0.00007 0.00110 -0.00461
K2 0.00016 0.00184 0.00317
K3 -0.00074 -0.00099 0.00386
K4 0.00758 0.00532 -0.00551
K5 0.00058 -0.00098 -0.00360
K6 0.00047 -0.00042 0.00376
K7 -0.00076 0.00083 -0.00097
K8 -0.00124 0.00001 -0.00279
Sb1 -0.00083 -0.00201 -0.00204
Sb2 -0.00024 0.00089 -0.00058
Sb3 0.01633 0.03767 -0.00926
Sb4 0.00062 0.00025 0.00062
Sb5 -0.00917 -0.01453 -0.00298
Sb6 -0.00083 0.00020 0.00177
Sb7 -0.00625 -0.01578 0.00827
Sb8 0.00050 0.00156 0.00142
Sb9 0.00847 0.11001 -0.06511
Sb10 0.00125 -0.00143 0.00175
Sb11 0.00573 0.00223 0.00123
Sb12 0.00026 -0.00102 0.00145
Au1 -0.00025 0.00141 -0.00397
Au2 0.00053 0.00027 -0.00174
Tl1 0.00257 -0.00076 0.00463
Tl2 -0.00031 -0.00055 -0.00076

O11 moved by -0.00746 -0.01301 -0.00001
O1 -0.00178 -0.00172 -0.00138
O2 0.00019 0.00007 -0.00035
O3 -0.00077 -0.00044 0.00021
O4 -0.00701 0.00972 0.02814
O5 0.00321 -0.00877 -0.01024
O6 0.00180 0.00194 -0.00220
O7 0.00046 -0.00023 0.00061
O8 0.00008 0.00087 0.00074
O9 -0.00012 -0.00077 0.00091
O10 0.00708 -0.01888 -0.00173
O11 0.02368 0.18859 -0.10519
O12 -0.00235 0.00535 0.00269
O13 -0.00022 0.00086 0.00003
O14 -0.00026 -0.00098 0.00013
O15 -0.00018 -0.00072 0.00034
O16 -0.00034 -0.00101 0.00002
O17 -0.00055 -0.00368 0.00183
O18 -0.00408 -0.00242 0.00008
O19 -0.00031 -0.00079 0.00026
O20 -0.00044 0.00061 -0.00002
O21 0.00040 0.00060 0.00015
O22 -0.00507 -0.02549 0.00274
O23 -0.00021 -0.00251 -0.00049
O24 -0.00680 -0.00657 0.00079
O25 0.00017 0.00081 -0.00171
O26 -0.00066 0.00041 0.00081
O27 0.00018 -0.00077 -0.00069
O28 0.00026 -0.00480 -0.00106
O29 -0.00030 0.00026 -0.00130
O30 0.00273 0.00321 -0.00319
O31 -0.00086 -0.00076 0.00154
O32 -0.00041 -0.00066 0.00100
O33 0.00067 0.00047 0.00134
O34 -0.00164 0.00095 0.00066
O35 0.00094 -0.00341 0.00222
O36 0.00962 -0.00161 -0.00034
K1 0.00114 -0.00086 -0.00129
K2 -0.00058 -0.00065 0.00293
K3 -0.00019 0.00002 0.00358
K4 -0.00840 -0.00561 0.00696
K5 -0.00126 0.00002 -0.00318
K6 0.00031 -0.00036 0.00381
K7 0.00108 -0.00003 -0.00057
K8 0.00162 0.00132 -0.00449
Sb1 0.00283 0.00022 -0.00364
Sb2 0.00176 -0.00125 0.00017
Sb3 -0.01600 -0.04021 0.00864
Sb4 0.00068 -0.00163 -0.00012
Sb5 0.00838 0.01726 0.00216
Sb6 0.00004 0.00045 -0.00096
Sb7 0.00751 0.01286 -0.00514
Sb8 -0.00128 0.00079 0.00034
Sb9 -0.00865 -0.11576 0.06741
Sb10 0.00102 0.00036 0.00213
Sb11 -0.00479 -0.00094 -0.00241
Sb12 0.00002 0.00317 0.00288
Au1 -0.00096 -0.00015 0.00499
Au2 0.00043 -0.00011 0.00179
Tl1 -0.00277 0.00063 0.00052
Tl2 0.00095 0.00277 -0.00383

O11 moved by 0.00338 -0.00012 0.01461
O1 -0.00126 -0.00122 0.00257
O2 0.00043 -0.00034 0.00124
O3 -0.00020 -0.00040 0.00090
O4 -0.02993 -0.01391 0.04095
O5 -0.00191 0.00956 -0.00105
O6 -0.00542 0.00207 -0.00279
O7 0.00023 -0.00060 0.00248
O8 0.00064 0.00110 0.00269
O9 0.00015 -0.00125 0.00247
O10 0.00102 -0.00905 -0.00664
O11 0.05250 0.08352 -0.21919
O12 0.01080 -0.00199 -0.00682
O13 -0.00023 0.00067 0.00060
O14 0.00003 -0.00014 0.00098
O15 -0.00087 -0.00124 0.00184
O16 0.00078 0.00034 -0.00142
O17 -0.00196 -0.00635 -0.00316
O18 0.00018 -0.00025 -0.00192
O19 -0.00074 -0.00044 0.00146
O20 -0.00051 0.00082 0.00122
O21 0.00075 0.00036 0.00173
O22 0.00394 0.00820 -0.00835
O23 0.00006 -0.00006 -0.00280
O24 0.00115 0.00000 -0.00199
O25 0.00053 0.00095 -0.00060
O26 -0.00103 0.00058 0.00255
O27 -0.00056 -0.00023 0.00013
O28 0.00010 -0.00166 -0.00297
O29 0.00097 0.00144 -0.00266
O30 0.00956 -0.00884 -0.00107
O31 -0.00110 -0.00072 0.00303
O32 -0.00008 -0.00049 0.00296
O33 0.00029 0.00055 0.00281
O34 0.00185 0.00130 -0.00120
O35 0.00075 -0.00108 -0.00014
O36 -0.00361 0.00277 -0.00732
K1 -0.00107 -0.00103 -0.00529
K2 0.00029 -0.00072 0.00009
K3 -0.00061 -0.00008 0.00276
K4 -0.00535 -0.00311 0.00715
K5 -0.00010 -0.00020 -0.00413
K6 0.00016 -0.00028 0.00227
K7 -0.00095 0.00009 -0.00094
K8 0.00195 0.00169 -0.00521
Sb1 -0.00002 -0.00090 0.00447
Sb2 -0.00036 0.00029 -0.00362
Sb3 -0.03494 0.01877 0.08020
Sb4 0.00125 -0.00079 -0.00278
Sb5 0.00044 -0.00108 0.01045
Sb6 0.00080 0.00022 -0.00315
Sb7 0.00105 -0.00135 0.00872
Sb8 -0.00174 0.00171 -0.00297
Sb9 0.00673 -0.08119 0.10342
Sb10 0.00123 -0.00064 -0.00068
Sb11 -0.00572 0.00279 0.00970
Sb12 0.00073 0.00056 -0.00101
Au1 -0.00087 -0.00076 0.00031
Au2 0.00109 -0.00039 0.00014
Tl1 -0.00122 0.00058 0.00252
Tl2 -0.00007 0.00187 -0.00294

O11 moved by -0.00338 0.00012 -0.01461
O1 -0.00177 -0.00212 -0.00070
O2 -0.00030 -0.00072 -0.00197
O3 -0.00061 0.00056 -0.00183
O4 0.02866 0.01270 -0.04110
O5 0.00244 -0.01055 0.00050
O6 0.00510 -0.00184 0.00103
O7 0.00009 -0.00096 -0.00136
O8 -0.00012 0.00137 -0.00039
O9 0.00007 -0.00037 -0.00224
O10 -0.00056 0.01024 0.00685
O11 -0.05055 -0.07868 0.21520
O12 -0.01052 0.00199 0.00963
O13 0.00061 -0.00047 -0.00235
O14 0.00053 0.00012 -0.00194
O15 -0.00037 -0.00061 -0.00349
O16 0.00046 -0.00002 0.00122
O17 0.00096 0.00710 -0.00054
O18 -0.00178 0.00040 0.00231
O19 0.00047 -0.00098 -0.00150
O20 -0.00011 -0.00027 -0.00216
O21 0.00017 0.00120 -0.00195
O22 -0.00044 -0.00617 0.00525
O23 -0.00088 0.00058 0.00143
O24 -0.00024 0.00044 0.00351
O25 -0.00047 0.00130 -0.00273
O26 -0.00055 0.00026 0.00077
O27 -0.00002 -0.00025 -0.00207
O28 -0.00210 -0.00007 0.00153
O29 -0.00113 -0.00115 0.00160
O30 -0.01115 0.00710 -0.00334
O31 -0.00052 -0.00028 0.00017
O32 -0.00100 -0.00102 -0.00040
O33 0.00062 0.00093 0.00021
O34 -0.00133 -0.00160 0.00438
O35 0.00059 0.00011 0.00353
O36 0.00482 -0.00182 0.00370
K1 0.00227 0.00125 -0.00061
K2 -0.00071 0.00188 0.00600
K3 -0.00032 -0.00088 0.00468
K4 0.00439 0.00283 -0.00540
K5 -0.00058 -0.00076 -0.00265
K6 0.00063 -0.00050 0.00528
K7 0.00128 0.00071 -0.00060
K8 -0.00156 -0.00035 -0.00209
Sb1 0.00209 -0.00096 -0.01011
Sb2 0.00186 -0.00062 0.00319
Sb3 0.03340 -0.02000 -0.08027
Sb4 0.00006 -0.00058 0.00325
Sb5 -0.00128 0.00390 -0.01117
Sb6 -0.00161 0.00042 0.00395
Sb7 0.00025 -0.00172 -0.00535
Sb8 0.00097 0.00063 0.00474
Sb9 -0.00866 0.07631 -0.10411
Sb10 0.00104 -0.00044 0.00454
Sb11 0.00663 -0.00142 -0.01074
Sb12 -0.00045 0.00157 0.00532
Au1 -0.00032 0.00211 0.00061
Au2 -0.00015 0.00057 -0.00012
Tl1 0.00102 -0.00073 0.00261
Tl2 0.00070 0.00034 -0.00167

O12 moved by 0.01500 0.00000 0.00001
O1 -0.00165 -0.00160 0.00044
O2 -0.00058 -0.00079 -0.00020
O3 -0.00062 0.00111 0.00075
O4 0.00692 -0.00744 0.00977
O5 0.00359 0.00455 0.00564
O6 -0.02486 0.00077 0.00065
O7 0.00039 -0.00073 0.00065
O8 0.00011 0.00120 0.00108
O9 -0.00020 -0.00102 0.00073
O10 0.01395 0.02146 0.00428
O11 0.02738 -0.01256 0.00433
O12 -0.28500 -0.01895 -0.02821
O13 0.00069 -0.00015 -0.00020
O14 0.00026 -0.00038 -0.00051
O15 -0.00028 -0.00085 -0.00122
O16 0.00380 -0.00487 -0.00541
O17 -0.00020 -0.00439 -0.00284
O18 0.00011 0.00002 0.00014
O19 -0.00039 -0.00086 0.00012
O20 -0.00042 0.00032 -0.00051
O21 0.00054 0.00081 -0.00041
O22 0.00173 -0.00690 -0.00208
O23 0.01396 -0.02147 -0.00442
O24 0.00639 0.00020 0.00054
O25 -0.00025 0.00119 -0.00076
O26 -0.00069 0.00063 0.00163
O27 -0.00040 -0.00008 -0.00182
O28 -0.00056 0.00341 0.00002
O29 0.00564 0.00684 -0.00987
O30 0.00823 -0.00086 -0.00235
O31 -0.00074 -0.00043 0.00171
O32 -0.00024 -0.00071 0.00162
O33 0.00055 0.00108 0.00124
O34 0.03078 0.01399 -0.00218
O35 0.00077 0.00911 0.00159
O36 0.00668 0.00045 -0.00199
K1 -0.00136 0.00009 -0.00303
K2 0.00015 0.00009 0.00176
K3 -0.00049 -0.00017 0.00386
K4 -0.00440 -0.00025 0.00091
K5 -0.00005 -0.00050 -0.00339
K6 -0.00009 -0.00086 0.00459
K7 0.00839 0.00532 0.00709
K8 0.00247 0.00077 -0.00382
Sb1 0.09282 -0.01715 -0.04002
Sb2 0.00148 -0.00024 -0.00079
Sb3 0.12299 0.02784 0.05263
Sb4 0.00071 -0.00102 -0.00058
Sb5 -0.01060 -0.01054 -0.00573
Sb6 -0.00081 0.00104 0.00045
Sb7 -0.00925 0.01032 0.00713
Sb8 -0.00045 0.00085 0.00101
Sb9 -0.01316 0.02360 -0.00613
Sb10 0.00051 -0.00081 0.00169
Sb11 -0.01051 -0.02279 0.00536
Sb12 0.00032 0.00133 0.00247
Au1 -0.00071 0.00108 0.00129
Au2 0.00046 -0.00003 0.00014
Tl1 0.00605 -0.00029 0.00249
Tl2 0.00016 0.00028 -0.00134

O12 moved by -0.01500 0.00000 -0.00001
O1 -0.00138 -0.00173 0.00142
O2 0.00071 -0.00027 -0.00053
O3 -0.00019 -0.00095 -0.00170
O4 -0.00709 0.00654 -0.01088
O5 -0.00311 -0.00567 -0.00622
O6 0.02443 -0.00084 -0.00293
O7 -0.00008 -0.00082 0.00047
O8 0.00042 0.00126 0.00121
O9 0.00042 -0.00059 -0.00052
O10 -0.01337 -0.01980 -0.00412
O11 -0.02639 0.01243 -0.00491
O12 0.28325 0.01220 0.01882
O13 -0.00031 0.00035 -0.00155
O14 0.00031 0.00035 -0.00047
O15 -0.00096 -0.00100 -0.00042
O16 -0.00248 0.00514 0.00520
O17 -0.00081 0.00513 -0.00083
O18 -0.00170 0.00014 0.00028
O19 0.00013 -0.00056 -0.00018
O20 -0.00019 0.00024 -0.00043
O21 0.00039 0.00075 0.00020
O22 0.00178 0.00886 -0.00101
O23 -0.01491 0.02240 0.00303
O24 -0.00547 0.00025 0.00098
O25 0.00029 0.00107 -0.00256
O26 -0.00091 0.00020 0.00169
O27 -0.00015 -0.00040 -0.00010
O28 -0.00145 -0.00513 -0.00142
O29 -0.00580 -0.00663 0.00900
O30 -0.01001 -0.00074 -0.00213
O31 -0.00088 -0.00057 0.00149
O32 -0.00084 -0.00079 0.00095
O33 0.00035 0.00039 0.00179
O34 -0.03121 -0.01459 0.00536
O35 0.00060 -0.01007 0.00180
O36 -0.00549 0.00044 -0.00166
K1 0.00257 0.00013 -0.00289
K2 -0.00055 0.00107 0.00435
K3 -0.00044 -0.00080 0.00357
K4 0.00318 -0.00016 0.00100
K5 -0.00063 -0.00042 -0.00338
K6 0.00087 0.00009 0.00296
K7 -0.00805 -0.00463 -0.00881
K8 -0.00208 0.00055 -0.00347
Sb1 -0.09767 0.01836 0.04031
Sb2 0.00003 -0.00011 0.00037
Sb3 -0.11392 -0.02614 -0.04612
Sb4 0.00061 -0.00035 0.00106
Sb5 0.00969 0.01328 0.00489
Sb6 0.00000 -0.00040 0.00036
Sb7 0.01055 -0.01336 -0.00389
Sb8 -0.00032 0.00148 0.00075
Sb9 0.01088 -0.02290 0.00338
Sb10 0.00178 -0.00025 0.00216
Sb11 0.01142 0.02428 -0.00659
Sb12 -0.00005 0.00082 0.00185
Au1 -0.00048 0.00022 -0.00032
Au2 0.00049 0.00019 -0.00008
Tl1 -0.00625 0.00011 0.00267
Tl2 0.00048 0.00193 -0.00324

O12 moved by 0.00746 0.01301 0.00001
O1 -0.00180 -0.00117 0.00129
O2 -0.00073 -0.00133 0.00041
O3 -0.00036 0.00153 0.00090
O4 -0.00308 -0.00481 -0.00161
O5 0.00384 0.00155 0.00426
O6 -0.01201 0.00023 0.02752
O7 0.00021 -0.00089 0.00064
O8 0.00000 0.00163 0.00139
O9 0.00002 -0.00107 0.00037
O10 0.01881 0.01963 0.00550
O11 0.00621 -0.00735 0.00190
O12 -0.15779 -0.11176 -0.10155
O13 0.00097 -0.00024 -0.00007
O14 -0.00003 -0.00035 -0.00026
O15 -0.00043 -0.00111 -0.00084
O16 0.00023 -0.00259 -0.00130
O17 -0.00052 0.00049 -0.00240
O18 -0.00043 0.00163 0.00032
O19 -0.00061 -0.00096 0.00047
O20 -0.00033 0.00017 -0.00056
O21 0.00052 0.00052 -0.00030
O22 0.00048 0.00173 -0.00174
O23 -0.00541 -0.00155 0.00055
O24 0.00322 0.00124 0.00116
O25 0.00106 0.00069 -0.00259
O26 -0.00030 0.00108 0.00115
O27 -0.00205 0.00036 -0.00343
O28 -0.00045 0.00362 -0.00071
O29 0.00847 0.00263 -0.01091
O30 0.00363 0.00034 -0.00232
O31 -0.00048 -0.00011 0.00131
O32 -0.00022 -0.00104 0.00129
O33 0.00062 0.00153 0.00082
O34 0.02408 0.00577 -0.00043
O35 0.00265 0.01048 0.00125
O36 0.00367 0.00197 -0.00036
K1 -0.00041 0.00075 -0.00262
K2 -0.00066 0.00112 0.00207
K3 -0.00029 -0.00065 0.00383
K4 -0.00256 0.00034 0.00039
K5 -0.00016 -0.00199 -0.00402
K6 0.00001 -0.00090 0.00478
K7 0.00832 0.00639 0.00847
K8 0.00132 0.00045 -0.00178
Sb1 0.02204 0.03456 0.00880
Sb2 0.00138 -0.00055 -0.00118
Sb3 0.09755 0.05844 0.05986
Sb4 -0.00038 -0.00145 -0.00031
Sb5 -0.00955 -0.01205 -0.00703
Sb6 -0.00046 0.00157 -0.00016
Sb7 -0.00017 -0.00277 0.00048
Sb8 -0.00031 0.00280 0.00094
Sb9 -0.00180 0.00543 -0.00394
Sb10 0.00024 -0.00137 0.00315
Sb11 -0.01048 -0.01754 0.00266
Sb12 0.00152 -0.00009 0.00205
Au1 -0.00041 0.00060 -0.00031
Au2 0.00063 0.00050 -0.00047
Tl1 0.00331 0.00414 0.00500
Tl2 -0.00036 -0.00020 -0.00177

O12 moved by -0.00746 -0.01301 -0.00001
O1 -0.00123 -0.00216 0.00057
O2 0.00087 0.00027 -0.00114
O3 -0.00045 -0.00137 -0.00186
O4 0.00284 0.00399 0.00030
O5 -0.00335 -0.00270 -0.00481
O6 0.01131 -0.00027 -0.02908
O7 0.00011 -0.00067 0.00048
O8 0.00052 0.00084 0.00090
O9 0.00021 -0.00055 -0.00016
O10 -0.01777 -0.01774 -0.00526
O11 -0.00588 0.00736 -0.00251
O12 0.15169 0.11094 0.10097
O13 -0.00060 0.00045 -0.00168
O14 0.00059 0.00032 -0.00071
O15 -0.00082 -0.00075 -0.00080
O16 0.00107 0.00288 0.00106
O17 -0.00049 0.00024 -0.00129
O18 -0.00114 -0.00148 0.00009
O19 0.00034 -0.00046 -0.00052
O20 -0.00028 0.00039 -0.00039
O21 0.00040 0.00103 0.00009
O22 0.00307 0.00021 -0.00134
O23 0.00468 0.00193 -0.00195
O24 -0.00219 -0.00080 0.00037
O25 -0.00100 0.00156 -0.00074
O26 -0.00129 -0.00024 0.00216
O27 0.00147 -0.00083 0.00147
O28 -0.00158 -0.00531 -0.00067
O29 -0.00875 -0.00233 0.01004
O30 -0.00542 -0.00191 -0.00220
O31 -0.00114 -0.00089 0.00188
O32 -0.00085 -0.00048 0.00127
O33 0.00028 -0.00005 0.00219
O34 -0.02395 -0.00602 0.00357
O35 -0.00134 -0.01144 0.00216
O36 -0.00250 -0.00100 -0.00323
K1 0.00161 -0.00053 -0.00328
K2 0.00024 0.00005 0.00404
K3 -0.00064 -0.00031 0.00362
K4 0.00133 -0.00074 0.00149
K5 -0.00052 0.00105 -0.00275
K6 0.00077 0.00013 0.00278
K7 -0.00823 -0.00573 -0.01058
K8 -0.00094 0.00088 -0.00552
Sb1 -0.01957 -0.03664 -0.01492
Sb2 0.00012 0.00021 0.00077
Sb3 -0.09128 -0.05963 -0.05584
Sb4 0.00169 0.00008 0.00081
Sb5 0.00854 0.01478 0.00609
Sb6 -0.00034 -0.00093 0.00096
Sb7 0.00131 -0.00021 0.00286
Sb8 -0.00047 -0.00045 0.00082
Sb9 -0.00042 -0.00489 0.00124
Sb10 0.00203 0.00031 0.00073
Sb11 0.01151 0.01882 -0.00382
Sb12 -0.00123 0.00223 0.00227
Au1 -0.00080 0.00069 0.00124
Au2 0.00032 -0.00035 0.00050
Tl1 -0.00345 -0.00415 0.00007
Tl2 0.00098 0.00242 -0.00281

O12 moved by 0.00338 -0.00012 0.01461
O1 -0.00126 -0.00148 0.00185
O2 -0.00080 -0.00061 0.00193
O3 -0.00069 0.00107 0.00248
O4 0.01279 -0.00734 0.00170
O5 0.00645 0.00474 0.00009
O6 -0.00410 0.03571 0.05415
O7 -0.00021 -0.00050 0.00255
O8 0.00021 0.00177 0.00300
O9 0.00017 -0.00162 0.00263
O10 0.00112 0.00280 -0.00604
O11 0.00012 -0.00069 -0.00607
O12 -0.08897 -0.10503 -0.24408
O13 0.00110 -0.00073 0.00138
O14 0.00029 0.00027 0.00081
O15 -0.00088 -0.00110 0.00013
O16 -0.00449 0.00371 -0.00218
O17 -0.00092 -0.00143 -0.00455
O18 -0.00062 0.00034 -0.00097
O19 -0.00039 -0.00026 0.00310
O20 -0.00012 0.00005 0.00187
O21 0.00001 0.00063 0.00155
O22 0.00144 -0.00046 -0.00513
O23 0.00417 -0.00638 -0.00814
O24 0.00168 0.00053 -0.00142
O25 -0.00129 0.00202 0.00129
O26 -0.00157 -0.00002 0.00441
O27 0.00198 -0.00042 0.00299
O28 -0.00041 -0.00038 -0.00284
O29 -0.00912 -0.00369 -0.00280
O30 0.00113 -0.00157 -0.00556
O31 -0.00122 -0.00053 0.00366
O32 0.00015 -0.00019 0.00360
O33 0.00092 0.00027 0.00423
O34 0.01332 0.00475 -0.00653
O35 0.00093 0.00199 -0.00159
O36 0.00189 -0.00027 -0.00642
K1 0.00009 -0.00003 -0.00415
K2 -0.00188 0.00082 -0.00140
K3 0.00005 -0.00061 0.00229
K4 -0.00163 0.00046 0.00185
K5 -0.00020 -0.00327 -0.00556
K6 0.00052 -0.00034 0.00220
K7 0.01148 0.00983 0.01602
K8 0.00072 0.00300 -0.00624
Sb1 -0.01934 0.02417 0.07922
Sb2 0.00116 -0.00074 -0.00461
Sb3 0.08397 0.03807 0.10343
Sb4 0.00108 0.00042 -0.00463
Sb5 -0.00367 -0.00404 0.00445
Sb6 -0.00026 0.00127 -0.00316
Sb7 -0.00033 -0.00236 0.00882
Sb8 0.00057 0.00069 -0.00288
Sb9 -0.00933 0.00882 0.00981
Sb10 0.00106 -0.00088 -0.00311
Sb11 0.00350 -0.00141 0.01269
Sb12 -0.00151 0.00061 -0.00181
Au1 -0.00064 0.00027 0.00148
Au2 0.00042 -0.00122 0.00077
Tl1 0.00041 0.00024 0.00095
Tl2 0.00094 0.00031 -0.00153

O12 moved by -0.00338 0.00012 -0.01461
O1 -0.00177 -0.00185 0.00002
O2 0.00094 -0.00044 -0.00267
O3 -0.00011 -0.00093 -0.00345
O4 -0.01277 0.00646 -0.00294
O5 -0.00590 -0.00582 -0.00070
O6 0.00347 -0.03417 -0.05410
O7 0.00053 -0.00106 -0.00144
O8 0.00031 0.00071 -0.00070
O9 0.00005 0.00000 -0.00243
O10 -0.00078 -0.00165 0.00616
O11 0.00004 0.00084 0.00543
O12 0.08456 0.10109 0.24256
O13 -0.00074 0.00095 -0.00314
O14 0.00026 -0.00029 -0.00177
O15 -0.00036 -0.00075 -0.00176
O16 0.00572 -0.00341 0.00193
O17 -0.00010 0.00216 0.00085
O18 -0.00097 -0.00018 0.00136
O19 0.00011 -0.00116 -0.00314
O20 -0.00050 0.00051 -0.00283
O21 0.00091 0.00092 -0.00176
O22 0.00209 0.00240 0.00206
O23 -0.00480 0.00673 0.00675
O24 -0.00075 -0.00010 0.00294
O25 0.00135 0.00022 -0.00462
O26 -0.00001 0.00087 -0.00113
O27 -0.00256 -0.00007 -0.00493
O28 -0.00159 -0.00131 0.00140
O29 0.00896 0.00402 0.00168
O30 -0.00288 0.00001 0.00102
O31 -0.00039 -0.00047 -0.00048
O32 -0.00123 -0.00131 -0.00104
O33 0.00000 0.00122 -0.00121
O34 -0.01276 -0.00502 0.00980
O35 0.00041 -0.00294 0.00501
O36 -0.00070 0.00128 0.00288
K1 0.00111 0.00025 -0.00173
K2 0.00144 0.00035 0.00748
K3 -0.00096 -0.00036 0.00516
K4 0.00042 -0.00087 -0.00001
K5 -0.00048 0.00230 -0.00120
K6 0.00026 -0.00044 0.00537
K7 -0.01188 -0.00981 -0.01867
K8 -0.00032 -0.00165 -0.00103
Sb1 0.01964 -0.02527 -0.08449
Sb2 0.00032 0.00039 0.00421
Sb3 -0.07675 -0.03740 -0.10046
Sb4 0.00023 -0.00180 0.00514
Sb5 0.00282 0.00681 -0.00514
Sb6 -0.00052 -0.00063 0.00395
Sb7 0.00154 -0.00060 -0.00540
Sb8 -0.00136 0.00165 0.00464
Sb9 0.00705 -0.00834 -0.01238
Sb10 0.00121 -0.00018 0.00700
Sb11 -0.00267 0.00262 -0.01380
Sb12 0.00180 0.00152 0.00610
Au1 -0.00056 0.00104 -0.00057
Au2 0.00053 0.00137 -0.00077
Tl1 -0.00059 -0.00030 0.00412
Tl2 -0.00032 0.00192 -0.00310

O13 moved by 0.01500 0.00000 0.00001
O1 0.00059 -0.00350 0.00120
O2 0.01074 0.00362 -0.00097
O3 0.01470 -0.01702 -0.00236
O4 -0.00002 -0.00038 -0.00103
O5 0.00048 -0.00055 -0.00020
O6 -0.00046 0.00019 -0.00038
O7 0.00431 0.00116 0.00071
O8 0.00313 -0.00208 0.00088
O9 0.00550 -0.00697 -0.00954
O10 0.00040 0.00045 0.00055
O11 0.00062 0.00023 -0.00085
O12 0.00059 0.00065 0.00226
O13 -0.14157 0.05925 -0.06556
O14 -0.00227 -0.01033 0.00116
O15 0.02825 -0.00981 0.00703
O16 0.00057 0.00004 0.00030
O17 -0.00047 0.00028 -0.00181
O18 -0.00078 0.00012 0.00034
O19 -0.00497 -0.00154 -0.00056
O20 -0.00598 0.01102 0.02628
O21 0.00446 -0.00180 0.00556
O22 0.00182 0.00103 -0.00130
O23 -0.00055 0.00030 -0.00054
O24 0.00077 -0.00020 0.00083
O25 0.00266 -0.00150 -0.00164
O26 -0.00377 0.00506 0.00270
O27 -0.00013 0.00146 -0.00148
O28 -0.00115 -0.00068 -0.00027
O29 -0.00005 0.00011 0.00036
O30 -0.00077 -0.00074 -0.00205
O31 -0.00330 -0.00134 0.00042
O32 0.00107 -0.00047 0.00139
O33 0.00050 0.00083 0.00087
O34 -0.00041 0.00002 0.00252
O35 0.00052 -0.00103 0.00215
O36 0.00053 0.00055 -0.00185
K1 0.00006 0.00010 -0.00333
K2 0.00025 -0.00037 0.00443
K3 -0.00042 0.00066 0.00374
K4 0.00214 -0.00048 0.00162
K5 -0.00038 -0.00039 -0.00355
K6 -0.00076 -0.00132 0.00280
K7 0.00040 -0.00019 -0.00379
K8 0.00144 0.00043 -0.00381
Sb1 0.00148 -0.00106 -0.00415
Sb2 -0.01805 -0.00038 0.00315
Sb3 -0.00071 -0.00100 -0.00025
Sb4 0.04234 -0.00883 0.00749
Sb5 -0.00070 0.00148 -0.00091
Sb6 0.07275 -0.02587 0.03880
Sb7 0.00090 -0.00126 0.00135
Sb8 -0.01823 0.00222 -0.00673
Sb9 -0.00154 -0.00014 -0.00115
Sb10 -0.00072 -0.00106 0.00063
Sb11 0.00084 0.00077 -0.00157
Sb12 0.00454 0.00535 0.00010
Au1 -0.00063 0.00047 0.00029
Au2 0.00060 0.00022 0.00067
Tl1 -0.00089 -0.00081 0.00231
Tl2 -0.00029 0.00506 -0.00325

O13 moved by -0.01500 0.00000 -0.00001
O1 -0.00361 0.00016 0.00067
O2 -0.01059 -0.00471 0.00023
O3 -0.01539 0.01685 0.00145
O4 -0.00017 -0.00040 -0.00033
O5 0.00009 -0.00052 -0.00037
O6 0.00010 0.00003 -0.00133
O7 -0.00401 -0.00274 0.00037
O8 -0.00260 0.00453 0.00140
O9 -0.00524 0.00526 0.00957
O10 0.00006 0.00076 -0.00035
O11 -0.00045 -0.00010 0.00025
O12 -0.00041 -0.00058 0.00058
O13 0.14534 -0.06321 0.06689
O14 0.00285 0.01049 -0.00210
O15 -0.03037 0.00815 -0.00872
O16 0.00066 0.00028 -0.00050
O17 -0.00054 0.00047 -0.00188
O18 -0.00082 0.00004 0.00007
O19 0.00475 0.00009 0.00048
O20 0.00571 -0.01060 -0.02739
O21 -0.00344 0.00333 -0.00580
O22 0.00172 0.00094 -0.00178
O23 -0.00028 0.00022 -0.00081
O24 0.00015 0.00065 0.00069
O25 -0.00265 0.00385 -0.00170
O26 0.00224 -0.00410 0.00064
O27 -0.00044 -0.00192 -0.00046
O28 -0.00087 -0.00102 -0.00115
O29 -0.00012 0.00017 -0.00139
O30 -0.00101 -0.00084 -0.00249
O31 0.00168 0.00042 0.00282
O32 -0.00215 -0.00102 0.00117
O33 0.00042 0.00066 0.00216
O34 0.00091 -0.00033 0.00068
O35 0.00081 0.00006 0.00126
O36 0.00065 0.00042 -0.00175
K1 0.00114 0.00013 -0.00257
K2 -0.00067 0.00154 0.00166
K3 -0.00050 -0.00163 0.00370
K4 -0.00341 0.00013 0.00034
K5 -0.00030 -0.00057 -0.00323
K6 0.00153 0.00054 0.00476
K7 0.00005 0.00093 0.00238
K8 -0.00104 0.00090 -0.00350
Sb1 0.00066 -0.00082 -0.00159
Sb2 0.01955 0.00014 -0.00353
Sb3 0.00072 -0.00125 -0.00001
Sb4 -0.04118 0.00806 -0.00647
Sb5 -0.00019 0.00127 0.00012
Sb6 -0.07677 0.03013 -0.04160
Sb7 0.00039 -0.00179 0.00194
Sb8 0.01753 0.00004 0.00865
Sb9 -0.00075 0.00065 -0.00149
Sb10 0.00302 -0.00014 0.00319
Sb11 0.00011 0.00058 0.00044
Sb12 -0.00430 -0.00318 0.00424
Au1 -0.00057 0.00083 0.00065
Au2 0.00034 -0.00004 -0.00062
Tl1 0.00070 0.00065 0.00286
Tl2 0.00093 -0.00285 -0.00138

O13 moved by 0.00746 0.01301 0.00001
O1 -0.00180 0.00087 0.00162
O2 0.00202 -0.00132 -0.00087
O3 -0.00950 0.00198 0.00142
O4 -0.00017 -0.00067 -0.00056
O5 0.00039 -0.00047 -0.00031
O6 -0.00026 -0.00019 -0.00113
O7 0.00043 -0.00080 -0.00014
O8 -0.00101 0.00519 0.00103
O9 -0.00242 -0.00505 -0.00082
O10 0.00038 0.00060 0.00038
O11 0.00005 -0.00043 -0.00001
O12 0.00012 0.00011 0.00114
O13 -0.01916 -0.16849 -0.09019
O14 -0.00742 0.02107 -0.00176
O15 0.00174 -0.00639 0.00039
O16 0.00053 0.00011 -0.00006
O17 -0.00047 0.00064 -0.00204
O18 -0.00082 0.00040 0.00053
O19 -0.00245 0.00791 -0.00935
O20 0.00487 -0.00877 0.02454
O21 -0.00153 -0.00075 -0.00122
O22 0.00202 0.00112 -0.00163
O23 -0.00023 0.00032 -0.00046
O24 0.00032 0.00058 0.00100
O25 -0.00020 0.00350 -0.00143
O26 0.00565 0.02516 0.00644
O27 0.00724 0.00585 -0.00100
O28 -0.00104 -0.00051 -0.00064
O29 0.00006 -0.00005 0.00029
O30 -0.00079 -0.00106 -0.00262
O31 -0.00057 0.00334 0.00544
O32 0.00036 0.00039 0.00143
O33 0.00353 0.00311 0.00143
O34 0.00021 -0.00082 0.00231
O35 0.00029 -0.00019 0.00203
O36 0.00082 0.00003 -0.00367
K1 0.00038 0.00028 -0.00293
K2 -0.00083 0.00137 0.00468
K3 0.00046 -0.00101 0.00391
K4 0.00089 0.00166 -0.00044
K5 -0.00052 -0.00105 -0.00253
K6 -0.00091 -0.00106 0.00304
K7 0.00010 0.00230 -0.00127
K8 0.00080 0.00051 -0.00468
Sb1 0.00105 -0.00029 -0.00338
Sb2 0.00558 0.00209 -0.00253
Sb3 -0.00001 -0.00077 -0.00002
Sb4 0.00766 0.10382 0.06032
Sb5 -0.00036 0.00082 -0.00077
Sb6 0.01923 0.03470 0.01141
Sb7 0.00069 -0.00212 0.00126
Sb8 -0.00158 -0.00037 -0.00013
Sb9 -0.00244 0.00076 -0.00079
Sb10 -0.00504 -0.01352 -0.00437
Sb11 0.00161 0.00115 -0.00039
Sb12 -0.00861 -0.01504 0.00475
Au1 -0.00076 0.00057 0.00010
Au2 -0.00017 0.00141 0.00441
Tl1 -0.00137 -0.00125 0.00196
Tl2 0.00296 -0.00126 -0.00309

O13 moved by -0.00746 -0.01301 -0.00001
O1 -0.00123 -0.00419 0.00024
O2 -0.00185 0.00027 0.00014
O3 0.00892 -0.00192 -0.00236
O4 -0.00002 -0.00011 -0.00079
O5 0.00018 -0.00060 -0.00026
O6 -0.00009 0.00041 -0.00058
O7 -0.00010 -0.00074 0.00127
O8 0.00153 -0.00271 0.00125
O9 0.00266 0.00349 0.00099
O10 0.00008 0.00061 -0.00018
O11 0.00012 0.00057 -0.00060
O12 0.00005 -0.00006 0.00171
O13 0.01726 0.17444 0.09293
O14 0.00777 -0.02086 0.00084
O15 -0.00283 0.00451 -0.00196
O16 0.00070 0.00021 -0.00012
O17 -0.00054 0.00011 -0.00164
O18 -0.00077 -0.00023 -0.00012
O19 0.00213 -0.00926 0.00914
O20 -0.00545 0.00972 -0.02566
O21 0.00251 0.00226 0.00107
O22 0.00151 0.00085 -0.00144
O23 -0.00060 0.00021 -0.00089
O24 0.00060 -0.00014 0.00053
O25 0.00031 -0.00133 -0.00191
O26 -0.00754 -0.02516 -0.00317
O27 -0.00784 -0.00631 -0.00096
O28 -0.00098 -0.00120 -0.00078
O29 -0.00023 0.00033 -0.00132
O30 -0.00099 -0.00051 -0.00191
O31 -0.00102 -0.00422 -0.00225
O32 -0.00141 -0.00192 0.00113
O33 -0.00264 -0.00163 0.00156
O34 0.00029 0.00050 0.00088
O35 0.00105 -0.00077 0.00137
O36 0.00036 0.00095 0.00011
K1 0.00082 -0.00005 -0.00298
K2 0.00041 -0.00019 0.00141
K3 -0.00138 0.00004 0.00353
K4 -0.00209 -0.00205 0.00233
K5 -0.00016 0.00009 -0.00425
K6 0.00168 0.00027 0.00451
K7 0.00021 -0.00151 -0.00026
K8 -0.00041 0.00083 -0.00264
Sb1 0.00109 -0.00158 -0.00237
Sb2 -0.00409 -0.00251 0.00216
Sb3 0.00002 -0.00148 -0.00024
Sb4 -0.00427 -0.11072 -0.06437
Sb5 -0.00053 0.00193 -0.00001
Sb6 -0.01976 -0.03420 -0.01034
Sb7 0.00060 -0.00092 0.00203
Sb8 0.00067 0.00281 0.00182
Sb9 0.00018 -0.00026 -0.00186
Sb10 0.00728 0.01258 0.00840
Sb11 -0.00069 0.00019 -0.00075
Sb12 0.00899 0.01715 -0.00042
Au1 -0.00044 0.00072 0.00084
Au2 0.00113 -0.00128 -0.00446
Tl1 0.00117 0.00111 0.00318
Tl2 -0.00234 0.00350 -0.00153

O13 moved by 0.00338 -0.00012 0.01461
O1 -0.00091 -0.00199 -0.00112
O2 0.00327 0.00004 -0.00352
O3 0.00944 -0.00886 -0.00803
O4 -0.00071 -0.00065 0.00128
O5 0.00032 -0.00076 0.00111
O6 -0.00027 0.00031 0.00133
O7 0.00105 -0.00119 -0.00164
O8 0.00062 0.00020 -0.00134
O9 -0.00750 0.00388 -0.00264
O10 0.00055 0.00068 0.00126
O11 -0.00080 -0.00034 0.00127
O12 0.00087 0.00070 0.00373
O13 -0.09465 -0.04968 -0.23709
O14 -0.00174 0.00418 -0.00651
O15 0.00136 -0.00309 -0.00567
O16 0.00053 0.00005 0.00163
O17 -0.00053 0.00029 -0.00055
O18 -0.00074 0.00078 0.00193
O19 -0.00053 -0.01144 -0.00076
O20 0.02399 0.01916 0.05170
O21 0.00779 -0.00233 0.00044
O22 0.00164 0.00087 -0.00068
O23 -0.00038 0.00064 0.00059
O24 0.00038 0.00116 0.00222
O25 0.00092 0.00026 -0.00379
O26 -0.00362 -0.00400 -0.00604
O27 -0.00080 0.00036 -0.00372
O28 -0.00127 -0.00067 0.00119
O29 0.00074 -0.00036 0.00309
O30 -0.00070 -0.00063 -0.00023
O31 -0.00020 0.00634 -0.00006
O32 0.00004 -0.00078 0.00007
O33 -0.00054 0.00095 -0.00084
O34 0.00091 -0.00058 0.00557
O35 0.00069 -0.00149 0.00309
O36 0.00019 0.00055 0.00041
K1 0.00015 0.00040 -0.00429
K2 0.00161 0.00140 0.00126
K3 -0.00061 -0.00036 0.00287
K4 0.00093 -0.00065 0.00089
K5 -0.00039 -0.00023 -0.00489
K6 -0.00194 -0.00190 0.00154
K7 -0.00178 0.00074 -0.00217
K8 0.00148 -0.00050 -0.00715
Sb1 0.00011 -0.00133 -0.00797
Sb2 -0.00020 -0.00258 0.01155
Sb3 -0.00001 -0.00135 -0.00347
Sb4 0.01074 0.06571 0.10665
Sb5 -0.00028 0.00130 -0.00326
Sb6 0.05708 -0.02355 0.09460
Sb7 0.00088 -0.00191 -0.00127
Sb8 -0.00750 0.00166 0.00463
Sb9 -0.00005 0.00008 -0.00456
Sb10 -0.00026 -0.00092 0.00842
Sb11 -0.00040 0.00177 -0.00557
Sb12 0.00163 0.00633 0.01203
Au1 -0.00036 0.00055 0.00100
Au2 0.00068 0.00051 0.00060
Tl1 -0.00131 -0.00015 0.00237
Tl2 0.00038 0.00242 -0.00148

O13 moved by -0.00338 0.00012 -0.01461
O1 -0.00214 -0.00134 0.00298
O2 -0.00314 -0.00110 0.00279
O3 -0.01030 0.00905 0.00705
O4 0.00053 -0.00013 -0.00264
O5 0.00025 -0.00032 -0.00168
O6 -0.00008 -0.00008 -0.00305
O7 -0.00075 -0.00036 0.00278
O8 -0.00012 0.00228 0.00365
O9 0.00773 -0.00550 0.00292
O10 -0.00008 0.00054 -0.00107
O11 0.00097 0.00047 -0.00187
O12 -0.00068 -0.00063 -0.00089
O13 0.09986 0.05053 0.24192
O14 0.00229 -0.00424 0.00556
O15 -0.00246 0.00116 0.00414
O16 0.00069 0.00028 -0.00182
O17 -0.00048 0.00046 -0.00314
O18 -0.00085 -0.00062 -0.00153
O19 0.00027 0.01013 0.00070
O20 -0.02567 -0.01944 -0.05478
O21 -0.00688 0.00388 -0.00059
O22 0.00189 0.00110 -0.00241
O23 -0.00044 -0.00011 -0.00196
O24 0.00054 -0.00071 -0.00070
O25 -0.00085 0.00199 0.00046
O26 0.00208 0.00505 0.00937
O27 0.00024 -0.00083 0.00178
O28 -0.00074 -0.00105 -0.00262
O29 -0.00091 0.00064 -0.00414
O30 -0.00110 -0.00095 -0.00432
O31 -0.00139 -0.00736 0.00330
O32 -0.00112 -0.00074 0.00251
O33 0.00145 0.00053 0.00389
O34 -0.00041 0.00026 -0.00236
O35 0.00065 0.00051 0.00030
O36 0.00098 0.00041 -0.00400
K1 0.00107 -0.00018 -0.00162
K2 -0.00205 -0.00023 0.00481
K3 -0.00031 -0.00062 0.00456
K4 -0.00225 0.00033 0.00117
K5 -0.00029 -0.00073 -0.00190
K6 0.00275 0.00113 0.00602
K7 0.00228 -0.00001 0.00083
K8 -0.00112 0.00186 -0.00014
Sb1 0.00202 -0.00058 0.00223
Sb2 0.00183 0.00224 -0.01202
Sb3 0.00002 -0.00091 0.00322
Sb4 -0.00861 -0.07117 -0.10772
Sb5 -0.00061 0.00146 0.00248
Sb6 -0.06278 0.02819 -0.09716
Sb7 0.00041 -0.00116 0.00456
Sb8 0.00668 0.00072 -0.00297
Sb9 -0.00221 0.00044 0.00192
Sb10 0.00252 -0.00020 -0.00467
Sb11 0.00136 -0.00039 0.00445
Sb12 -0.00130 -0.00417 -0.00779
Au1 -0.00084 0.00074 -0.00004
Au2 0.00029 -0.00029 -0.00052
Tl1 0.00110 0.00000 0.00282
Tl2 0.00025 -0.00020 -0.00308

O14 moved by 0.01500 0.00000 0.00001
O1 -0.00392 0.00743 -0.00009
O2 0.00252 0.00116 -0.00042
O3 -0.00085 -0.00180 0.00158
O4 0.00016 -0.00043 -0.00109
O5 0.00052 -0.00037 -0.00081
O6 -0.00002 -0.00009 -0.00189
O7 0.00276 0.00225 0.00104
O8 -0.00474 0.00328 0.00188
O9 0.00036 -0.00122 0.00107
O10 0.00192 0.00221 -0.00064
O11 0.00041 0.00051 -0.00063
O12 0.00007 -0.00032 0.00144
O13 -0.00241 -0.00710 -0.00239
O14 -0.16698 -0.07054 0.09334
O15 0.01394 0.01474 0.00257
O16 0.00010 0.00008 -0.00006
O17 -0.00069 0.00040 -0.00192
O18 -0.00111 -0.00003 -0.00029
O19 -0.00379 -0.01105 -0.02946
O20 -0.00284 0.00074 0.00045
O21 0.00515 0.00623 0.00909
O22 0.00185 0.00093 -0.00083
O23 -0.00074 0.00008 -0.00042
O24 -0.00077 0.00045 -0.00020
O25 0.00848 -0.00223 -0.00146
O26 0.00132 0.00232 0.00297
O27 0.02922 0.00806 -0.00870
O28 -0.00027 -0.00023 -0.00221
O29 -0.00033 -0.00041 -0.00107
O30 -0.00072 -0.00067 -0.00244
O31 0.00064 -0.00049 0.00179
O32 0.00363 -0.00283 0.00099
O33 0.00436 0.00377 -0.00411
O34 -0.00003 -0.00073 0.00142
O35 0.00172 -0.00246 -0.00250
O36 0.00118 0.00051 -0.00175
K1 0.00008 0.00004 -0.00335
K2 -0.00163 0.00156 0.00433
K3 0.00013 0.00036 0.00264
K4 0.00149 -0.00002 0.00193
K5 -0.00029 -0.00122 -0.00172
K6 0.00038 -0.00146 0.00402
K7 0.00033 0.00169 -0.00112
K8 0.00026 0.00099 -0.00326
Sb1 0.00214 -0.00004 -0.00263
Sb2 0.00491 -0.00531 0.00117
Sb3 -0.00087 -0.00181 0.00093
Sb4 -0.00139 0.00115 0.00119
Sb5 -0.00039 -0.00036 0.00262
Sb6 0.04289 0.01166 -0.00552
Sb7 0.00219 -0.00083 0.00141
Sb8 -0.01803 0.00254 -0.00293
Sb9 -0.00207 -0.00030 -0.00101
Sb10 -0.01584 -0.00333 0.00885
Sb11 -0.00130 0.00180 0.00067
Sb12 0.09180 0.04147 -0.05446
Au1 -0.00089 0.00061 -0.00184
Au2 0.00083 -0.00027 -0.00131
Tl1 -0.00305 0.00017 -0.00043
Tl2 0.00821 -0.00124 -0.00448

O14 moved by -0.01500 0.00000 -0.00001
O1 0.00087 -0.01056 0.00198
O2 -0.00239 -0.00223 -0.00031
O3 0.00001 0.00199 -0.00252
O4 -0.00034 -0.00035 -0.00026
O5 0.00004 -0.00071 0.00024
O6 -0.00033 0.00031 0.00019
O7 -0.00245 -0.00381 0.00006
O8 0.00519 -0.00083 0.00037
O9 -0.00015 -0.00039 -0.00085
O10 -0.00145 -0.00100 0.00084
O11 -0.00023 -0.00037 0.00002
O12 0.00011 0.00038 0.00140
O13 0.00271 0.00747 0.00069
O14 0.16367 0.06556 -0.09014
O15 -0.01528 -0.01694 -0.00418
O16 0.00114 0.00024 -0.00013
O17 -0.00031 0.00035 -0.00176
O18 -0.00048 0.00020 0.00069
O19 0.00314 0.00946 0.02922
O20 0.00222 -0.00011 -0.00134
O21 -0.00425 -0.00477 -0.00946
O22 0.00169 0.00104 -0.00223
O23 -0.00010 0.00044 -0.00093
O24 0.00168 -0.00001 0.00172
O25 -0.00842 0.00446 -0.00187
O26 -0.00286 -0.00140 0.00034
O27 -0.02894 -0.00839 0.00668
O28 -0.00174 -0.00149 0.00080
O29 0.00016 0.00070 0.00002
O30 -0.00106 -0.00090 -0.00210
O31 -0.00225 -0.00049 0.00140
O32 -0.00469 0.00129 0.00153
O33 -0.00355 -0.00232 0.00711
O34 0.00053 0.00042 0.00177
O35 -0.00039 0.00150 0.00591
O36 -0.00001 0.00047 -0.00183
K1 0.00113 0.00019 -0.00255
K2 0.00122 -0.00040 0.00174
K3 -0.00106 -0.00133 0.00480
K4 -0.00271 -0.00039 -0.00004
K5 -0.00039 0.00027 -0.00508
K6 0.00040 0.00068 0.00353
K7 0.00000 -0.00090 -0.00040
K8 0.00012 0.00035 -0.00404
Sb1 0.00000 -0.00184 -0.00312
Sb2 -0.00335 0.00498 -0.00154
Sb3 0.00088 -0.00045 -0.00119
Sb4 0.00269 -0.00269 -0.00076
Sb5 -0.00050 0.00312 -0.00341
Sb6 -0.04361 -0.01072 0.00660
Sb7 -0.00090 -0.00222 0.00187
Sb8 0.01720 -0.00009 0.00471
Sb9 -0.00021 0.00080 -0.00164
Sb10 0.01804 0.00217 -0.00484
Sb11 0.00224 -0.00046 -0.00180
Sb12 -0.08745 -0.03480 0.05428
Au1 -0.00031 0.00069 0.00276
Au2 0.00012 0.00043 0.00133
Tl1 0.00283 -0.00030 0.00554
Tl2 -0.00788 0.00369 0.00016

O14 moved by 0.00746 0.01301 0.00001
O1 0.00114 0.02387 -0.00154
O2 0.00339 0.00406 -0.00052
O3 -0.00777 0.00405 0.00097
O4 -0.00008 -0.00003 -0.00053
O5 0.00060 -0.00080 0.00024
O6 -0.00032 -0.00011 -0.00060
O7 0.00445 0.00617 0.00133
O8 -0.00181 0.01167 -0.00776
O9 -0.00355 0.00147 0.00142
O10 0.00069 0.00038 0.00120
O11 0.00088 0.00089 -0.00072
O12 -0.00024 -0.00029 0.00175
O13 -0.00999 0.02249 0.00443
O14 -0.14408 -0.22241 0.02015
O15 0.02649 0.01762 0.00524
O16 0.00038 -0.00038 0.00059
O17 -0.00031 0.00012 -0.00116
O18 -0.00106 -0.00003 0.00043
O19 -0.01185 -0.02093 0.00136
O20 -0.00292 0.00602 0.00609
O21 0.00915 0.00233 0.00948
O22 0.00227 0.00081 0.00108
O23 -0.00066 -0.00051 -0.00014
O24 0.00023 -0.00045 0.00059
O25 0.00715 -0.00406 -0.00317
O26 0.00218 0.00544 0.00126
O27 0.02360 0.00214 -0.00790
O28 -0.00088 -0.00053 -0.00078
O29 -0.00019 0.00025 -0.00037
O30 -0.00060 -0.00037 -0.00212
O31 -0.00019 0.00078 0.00161
O32 0.00339 -0.00293 0.00021
O33 0.00540 0.00182 -0.00470
O34 -0.00034 0.00005 0.00088
O35 0.00081 -0.00030 0.00127
O36 0.00120 0.00076 -0.00170
K1 -0.00005 -0.00002 -0.00403
K2 -0.00001 0.00092 0.00275
K3 0.00052 0.00140 0.00343
K4 0.00022 0.00076 0.00464
K5 -0.00058 0.00014 -0.00266
K6 -0.00052 -0.00204 0.00347
K7 0.00155 0.00011 0.00018
K8 0.00051 0.00041 -0.00419
Sb1 0.00206 0.00008 -0.00337
Sb2 0.01297 -0.01972 0.00349
Sb3 -0.00031 -0.00068 -0.00046
Sb4 0.00546 -0.01551 -0.00572
Sb5 -0.00077 0.00099 -0.00070
Sb6 0.03049 0.08351 0.03117
Sb7 0.00161 0.00069 0.00012
Sb8 -0.02665 0.00494 -0.00574
Sb9 -0.00274 -0.00168 -0.00236
Sb10 -0.01321 -0.00388 0.00796
Sb11 -0.00007 -0.00034 -0.00062
Sb12 0.08334 0.08448 -0.04998
Au1 -0.00115 0.00133 -0.00494
Au2 0.00005 -0.00018 0.00048
Tl1 -0.00137 0.00059 0.00084
Tl2 0.00211 0.00465 -0.00164

O14 moved by -0.00746 -0.01301 -0.00001
O1 -0.00396 -0.02636 0.00343
O2 -0.00332 -0.00509 -0.00021
O3 0.00691 -0.00391 -0.00189
O4 -0.00011 -0.00074 -0.00081
O5 -0.00004 -0.00027 -0.00081
O6 -0.00004 0.00033 -0.00110
O7 -0.00414 -0.00772 -0.00027
O8 0.00224 -0.00910 0.00983
O9 0.00375 -0.00308 -0.00122
O10 -0.00022 0.00086 -0.00102
O11 -0.00071 -0.00074 0.00013
O12 0.00041 0.00036 0.00109
O13 0.01062 -0.02254 -0.00615
O14 0.13844 0.22517 -0.00924
O15 -0.02841 -0.02015 -0.00691
O16 0.00085 0.00070 -0.00079
O17 -0.00069 0.00062 -0.00251
O18 -0.00054 0.00019 -0.00003
O19 0.01132 0.01959 -0.00090
O20 0.00231 -0.00538 -0.00702
O21 -0.00828 -0.00073 -0.00988
O22 0.00127 0.00115 -0.00412
O23 -0.00017 0.00102 -0.00123
O24 0.00068 0.00090 0.00093
O25 -0.00708 0.00636 -0.00015
O26 -0.00377 -0.00460 0.00207
O27 -0.02378 -0.00274 0.00599
O28 -0.00113 -0.00117 -0.00065
O29 0.00002 0.00003 -0.00068
O30 -0.00118 -0.00121 -0.00243
O31 -0.00143 -0.00178 0.00158
O32 -0.00448 0.00143 0.00233
O33 -0.00457 -0.00039 0.00774
O34 0.00085 -0.00037 0.00231
O35 0.00054 -0.00070 0.00207
O36 -0.00001 0.00021 -0.00188
K1 0.00126 0.00024 -0.00186
K2 -0.00038 0.00023 0.00332
K3 -0.00145 -0.00235 0.00400
K4 -0.00147 -0.00124 -0.00272
K5 -0.00010 -0.00107 -0.00413
K6 0.00130 0.00126 0.00410
K7 -0.00122 0.00070 -0.00172
K8 -0.00013 0.00092 -0.00310
Sb1 0.00007 -0.00196 -0.00238
Sb2 -0.01131 0.01929 -0.00380
Sb3 0.00034 -0.00161 0.00020
Sb4 -0.00412 0.01415 0.00625
Sb5 -0.00010 0.00174 -0.00004
Sb6 -0.03212 -0.09043 -0.03606
Sb7 -0.00031 -0.00370 0.00316
Sb8 0.02597 -0.00269 0.00761
Sb9 0.00045 0.00219 -0.00031
Sb10 0.01548 0.00278 -0.00405
Sb11 0.00097 0.00172 -0.00050
Sb12 -0.07590 -0.07744 0.04782
Au1 -0.00005 -0.00001 0.00577
Au2 0.00090 0.00035 -0.00048
Tl1 0.00116 -0.00074 0.00429
Tl2 -0.00143 -0.00245 -0.00300

O14 moved by 0.00338 -0.00012 0.01461
O1 -0.00132 0.00605 -0.00581
O2 0.00063 0.00015 -0.00224
O3 0.00127 0.00109 -0.00449
O4 -0.00054 -0.00012 0.00116
O5 0.00025 -0.00112 0.00177
O6 -0.00031 0.00056 0.00176
O7 0.00123 -0.00043 -0.00145
O8 -0.00174 -0.01043 0.00107
O9 0.00098 -0.00035 -0.00229
O10 -0.00038 -0.00053 0.00219
O11 -0.00067 -0.00006 0.00127
O12 0.00007 0.00022 0.00271
O13 0.00128 -0.00408 -0.00767
O14 0.05190 -0.04648 -0.19656
O15 -0.00266 -0.00203 -0.00720
O16 0.00070 -0.00009 0.00213
O17 -0.00001 0.00001 0.00008
O18 -0.00043 0.00034 0.00209
O19 -0.02900 0.01196 0.04209
O20 -0.00221 0.00766 -0.00096
O21 0.01089 0.00831 0.00178
O22 0.00219 0.00113 0.00016
O23 0.00002 -0.00004 0.00112
O24 0.00026 0.00070 0.00251
O25 0.00193 -0.00161 -0.00535
O26 -0.00042 0.00077 -0.00132
O27 0.00862 0.00100 -0.00911
O28 -0.00183 -0.00130 0.00138
O29 0.00029 0.00058 0.00130
O30 -0.00093 -0.00054 -0.00075
O31 -0.00067 -0.00040 0.00007
O32 0.00065 -0.00229 -0.00112
O33 -0.00532 -0.00143 -0.00029
O34 0.00085 -0.00021 0.00307
O35 0.00005 0.00071 0.00515
O36 0.00046 0.00067 -0.00063
K1 0.00027 -0.00002 -0.00478
K2 0.00171 -0.00042 0.00114
K3 -0.00226 0.00085 0.00112
K4 0.00067 0.00107 0.00035
K5 0.00017 0.00090 -0.00673
K6 0.00065 -0.00073 0.00268
K7 -0.00016 0.00002 -0.00033
K8 0.00008 0.00019 -0.00492
Sb1 0.00006 -0.00125 -0.00656
Sb2 0.00080 0.00311 0.01099
Sb3 0.00113 -0.00087 -0.00370
Sb4 0.00160 -0.00424 0.00661
Sb5 0.00000 0.00216 -0.00479
Sb6 0.00503 0.04553 0.08220
Sb7 -0.00029 -0.00128 -0.00246
Sb8 -0.00912 0.00004 0.01028
Sb9 -0.00118 0.00010 -0.00485
Sb10 0.00116 -0.00004 0.00934
Sb11 0.00118 0.00002 -0.00390
Sb12 -0.03476 -0.01730 0.08452
Au1 -0.00059 0.00071 0.00072
Au2 -0.00017 0.00022 0.00094
Tl1 -0.00065 0.00039 0.00244
Tl2 -0.00139 0.00246 0.00205

O14 moved by -0.00338 0.00012 -0.01461
O1 -0.00172 -0.00942 0.00763
O2 -0.00049 -0.00122 0.00152
O3 -0.00207 -0.00092 0.00355
O4 0.00035 -0.00066 -0.00251
O5 0.00033 0.00005 -0.00234
O6 -0.00005 -0.00034 -0.00348
O7 -0.00092 -0.00114 0.00258
O8 0.00231 0.01299 0.00120
O9 -0.00076 -0.00127 0.00252
O10 0.00084 0.00173 -0.00200
O11 0.00084 0.00020 -0.00188
O12 0.00011 -0.00015 0.00012
O13 -0.00091 0.00442 0.00597
O14 -0.05348 0.05007 0.19896
O15 0.00145 0.00019 0.00559
O16 0.00053 0.00042 -0.00232
O17 -0.00100 0.00074 -0.00377
O18 -0.00116 -0.00017 -0.00168
O19 0.02977 -0.01383 -0.04336
O20 0.00159 -0.00709 0.00005
O21 -0.01012 -0.00691 -0.00210
O22 0.00134 0.00085 -0.00324
O23 -0.00084 0.00056 -0.00248
O24 0.00064 -0.00024 -0.00099
O25 -0.00188 0.00386 0.00201
O26 -0.00117 0.00007 0.00462
O27 -0.00936 -0.00156 0.00721
O28 -0.00019 -0.00041 -0.00280
O29 -0.00047 -0.00030 -0.00234
O30 -0.00085 -0.00103 -0.00379
O31 -0.00095 -0.00060 0.00313
O32 -0.00174 0.00079 0.00371
O33 0.00620 0.00291 0.00336
O34 -0.00034 -0.00011 0.00012
O35 0.00130 -0.00167 -0.00175
O36 0.00071 0.00030 -0.00296
K1 0.00094 0.00024 -0.00113
K2 -0.00214 0.00159 0.00494
K3 0.00134 -0.00184 0.00633
K4 -0.00191 -0.00158 0.00166
K5 -0.00085 -0.00188 -0.00004
K6 0.00013 -0.00004 0.00486
K7 0.00048 0.00079 -0.00118
K8 0.00030 0.00116 -0.00238
Sb1 0.00207 -0.00062 0.00083
Sb2 0.00067 -0.00340 -0.01147
Sb3 -0.00111 -0.00139 0.00345
Sb4 -0.00029 0.00279 -0.00621
Sb5 -0.00087 0.00059 0.00401
Sb6 -0.00620 -0.04911 -0.08319
Sb7 0.00157 -0.00179 0.00575
Sb8 0.00833 0.00235 -0.00862
Sb9 -0.00110 0.00042 0.00220
Sb10 0.00121 -0.00100 -0.00557
Sb11 -0.00024 0.00133 0.00278
Sb12 0.03684 0.02058 -0.08053
Au1 -0.00060 0.00057 0.00026
Au2 0.00113 -0.00006 -0.00089
Tl1 0.00046 -0.00054 0.00275
Tl2 0.00197 -0.00023 -0.00666

O15 moved by 0.01500 0.00000 0.00001
O1 -0.00154 0.00639 0.00054
O2 0.02595 0.01236 0.00513
O3 0.00655 0.00000 -0.00069
O4 0.00015 -0.00037 -0.00063
O5 0.00039 -0.00062 -0.00010
O6 -0.00004 0.00013 -0.00119
O7 0.00589 0.00570 0.01028
O8 0.00053 0.00586 0.00008
O9 0.00864 -0.00077 0.00004
O10 -0.00010 0.00036 0.00000
O11 -0.00074 0.00003 -0.00037
O12 0.00043 0.00006 0.00108
O13 0.02993 -0.01419 -0.00582
O14 0.01493 0.02344 -0.00576
O15 -0.28678 -0.00212 -0.00746
O16 0.00052 0.00030 -0.00008
O17 -0.00059 0.00040 -0.00197
O18 -0.00071 -0.00005 0.00036
O19 0.00293 0.00395 -0.00579
O20 0.00528 -0.00635 -0.01015
O21 -0.02314 -0.00017 0.00158
O22 0.00169 0.00103 -0.00199
O23 0.00037 0.00054 -0.00121
O24 0.00036 0.00100 0.00110
O25 0.01391 -0.01937 0.00318
O26 -0.00087 -0.00767 0.00170
O27 0.00581 -0.00019 -0.00113
O28 -0.00102 -0.00098 -0.00068
O29 -0.00017 0.00012 -0.00047
O30 -0.00121 -0.00064 -0.00174
O31 -0.00049 -0.00521 0.00241
O32 0.00282 -0.00560 0.00732
O33 0.00150 0.00076 0.00143
O34 0.00107 -0.00047 0.00246
O35 0.00080 -0.00063 0.00181
O36 0.00029 0.00047 -0.00128
K1 0.00095 0.00057 -0.00421
K2 -0.00205 0.00057 0.00303
K3 -0.00013 -0.00033 0.00364
K4 0.00459 0.00054 0.00302
K5 -0.00036 -0.00079 -0.00321
K6 0.00249 -0.00043 0.00370
K7 -0.00258 0.00038 -0.00032
K8 -0.00029 0.00110 -0.00284
Sb1 0.00046 -0.00185 -0.00287
Sb2 -0.01049 -0.02285 -0.00589
Sb3 -0.00009 -0.00116 0.00030
Sb4 -0.01055 0.02222 0.00698
Sb5 -0.00003 0.00181 -0.00067
Sb6 0.10916 0.02373 -0.05005
Sb7 0.00002 -0.00184 0.00165
Sb8 0.11221 -0.02301 0.04994
Sb9 -0.00058 0.00029 -0.00157
Sb10 -0.00889 0.01052 -0.00295
Sb11 0.00080 0.00128 -0.00118
Sb12 -0.01012 -0.01059 0.00824
Au1 -0.00076 0.00014 0.00110
Au2 0.00059 0.00030 -0.00068
Tl1 -0.00196 0.00089 0.00502
Tl2 0.00425 0.00101 -0.00218

O15 moved by -0.01500 0.00000 -0.00001
O1 -0.00147 -0.00973 0.00134
O2 -0.02658 -0.01368 -0.00592
O3 -0.00736 0.00007 -0.00023
O4 -0.00033 -0.00041 -0.00072
O5 0.00019 -0.00046 -0.00047
O6 -0.00032 0.00009 -0.00052
O7 -0.00555 -0.00734 -0.00936
O8 -0.00001 -0.00341 0.00220
O9 -0.00843 -0.00087 0.00012
O10 0.00056 0.00085 0.00020
O11 0.00092 0.00011 -0.00024
O12 -0.00025 0.00000 0.00177
O13 -0.02871 0.01414 0.00405
O14 -0.01431 -0.02308 0.00484
O15 0.28645 -0.00666 0.01883
O16 0.00071 0.00002 -0.00009
O17 -0.00042 0.00034 -0.00171
O18 -0.00088 0.00021 0.00006
O19 -0.00329 -0.00543 0.00578
O20 -0.00593 0.00683 0.00903
O21 0.02414 0.00143 -0.00121
O22 0.00185 0.00094 -0.00108
O23 -0.00121 -0.00002 -0.00014
O24 0.00056 -0.00055 0.00042
O25 -0.01393 0.02201 -0.00650
O26 -0.00075 0.00851 0.00162
O27 -0.00639 -0.00030 -0.00082
O28 -0.00099 -0.00072 -0.00074
O29 -0.00001 0.00017 -0.00057
O30 -0.00057 -0.00093 -0.00280
O31 -0.00112 0.00420 0.00076
O32 -0.00380 0.00404 -0.00475
O33 -0.00059 0.00072 0.00158
O34 -0.00057 0.00016 0.00073
O35 0.00054 -0.00034 0.00159
O36 0.00088 0.00051 -0.00230
K1 0.00023 -0.00036 -0.00172
K2 0.00163 0.00059 0.00307
K3 -0.00080 -0.00060 0.00378
K4 -0.00573 -0.00092 -0.00097
K5 -0.00032 -0.00017 -0.00357
K6 -0.00171 -0.00037 0.00385
K7 0.00290 0.00043 -0.00124
K8 0.00068 0.00024 -0.00445
Sb1 0.00169 -0.00003 -0.00289
Sb2 0.01196 0.02265 0.00559
Sb3 0.00010 -0.00109 -0.00056
Sb4 0.01191 -0.02347 -0.00638
Sb5 -0.00086 0.00094 -0.00012
Sb6 -0.10236 -0.01981 0.04428
Sb7 0.00127 -0.00120 0.00163
Sb8 -0.12172 0.02905 -0.05520
Sb9 -0.00170 0.00022 -0.00107
Sb10 0.01118 -0.01157 0.00687
Sb11 0.00013 0.00007 0.00004
Sb12 0.01041 0.01276 -0.00389
Au1 -0.00044 0.00115 -0.00018
Au2 0.00038 -0.00013 0.00069
Tl1 0.00177 -0.00105 0.00011
Tl2 -0.00363 0.00126 -0.00244

O15 moved by 0.00746 0.01301 0.00001
O1 -0.00042 0.00723 0.00076
O2 0.01990 0.00503 0.00270
O3 0.00299 0.00194 -0.00146
O4 0.00006 -0.00051 -0.00068
O5 0.00020 -0.00064 -0.00031
O6 0.00000 -0.00005 -0.00115
O7 0.00864 0.00155 0.01099
O8 0.00050 0.00605 0.00051
O9 0.00431 0.00021 0.00017
O10 0.00001 0.00035 0.00018
O11 -0.00024 -0.00021 -0.00064
O12 0.00032 -0.00017 0.00107
O13 0.00705 -0.00799 -0.00342
O14 0.02161 0.02294 -0.00723
O15 -0.14406 -0.09356 0.07591
O16 0.00067 0.00025 -0.00063
O17 -0.00045 0.00073 -0.00217
O18 -0.00083 0.00027 0.00020
O19 0.00336 0.00117 -0.00469
O20 -0.00329 -0.00377 0.00028
O21 -0.01204 -0.00068 -0.02513
O22 0.00181 0.00126 -0.00213
O23 -0.00011 0.00051 -0.00093
O24 0.00058 0.00061 0.00107
O25 -0.00529 -0.00015 -0.00306
O26 -0.00207 0.00116 0.00207
O27 0.00315 0.00080 -0.00140
O28 -0.00117 -0.00077 -0.00051
O29 -0.00011 -0.00007 -0.00039
O30 -0.00109 -0.00088 -0.00211
O31 -0.00079 -0.00036 0.00206
O32 -0.00083 -0.00362 0.00260
O33 0.00101 0.00221 0.00123
O34 0.00068 -0.00050 0.00191
O35 0.00038 -0.00009 0.00219
O36 0.00032 0.00042 -0.00206
K1 0.00139 0.00107 -0.00307
K2 -0.00111 0.00118 0.00289
K3 -0.00024 -0.00188 0.00451
K4 0.00270 0.00181 0.00349
K5 -0.00056 -0.00095 -0.00315
K6 0.00144 -0.00061 0.00217
K7 -0.00129 0.00012 0.00012
K8 0.00008 0.00066 -0.00368
Sb1 0.00044 -0.00080 -0.00242
Sb2 -0.00905 -0.01745 -0.00312
Sb3 -0.00018 -0.00043 0.00033
Sb4 -0.00033 0.00474 0.00333
Sb5 -0.00004 0.00143 -0.00082
Sb6 0.08157 0.05559 -0.05551
Sb7 0.00013 -0.00259 0.00215
Sb8 0.02727 0.03249 -0.00449
Sb9 -0.00105 0.00014 -0.00096
Sb10 0.00022 -0.00183 0.00334
Sb11 0.00133 0.00093 -0.00070
Sb12 -0.00944 -0.01194 0.00967
Au1 -0.00082 -0.00007 0.00166
Au2 0.00086 -0.00015 0.00074
Tl1 -0.00051 0.00041 0.00286
Tl2 0.00240 -0.00248 -0.00515

O15 moved by -0.00746 -0.01301 -0.00001
O1 -0.00264 -0.01053 0.00111
O2 -0.02008 -0.00605 -0.00341
O3 -0.00381 -0.00178 0.00052
O4 -0.00025 -0.00027 -0.00067
O5 0.00037 -0.00044 -0.00026
O6 -0.00036 0.00026 -0.00056
O7 -0.00843 -0.00311 -0.01006
O8 0.00001 -0.00355 0.00174
O9 -0.00411 -0.00183 0.00003
O10 0.00045 0.00085 0.00002
O11 0.00041 0.00035 0.00003
O12 -0.00014 0.00024 0.00176
O13 -0.00652 0.00806 0.00168
O14 -0.02043 -0.02222 0.00620
O15 0.13705 0.09090 -0.07381
O16 0.00056 0.00007 0.00045
O17 -0.00056 0.00002 -0.00151
O18 -0.00076 -0.00011 0.00021
O19 -0.00371 -0.00267 0.00463
O20 0.00263 0.00429 -0.00127
O21 0.01268 0.00197 0.02482
O22 0.00172 0.00071 -0.00093
O23 -0.00072 0.00001 -0.00043
O24 0.00034 -0.00016 0.00046
O25 0.00543 0.00229 -0.00024
O26 0.00050 -0.00035 0.00124
O27 -0.00362 -0.00128 -0.00055
O28 -0.00085 -0.00094 -0.00091
O29 -0.00006 0.00036 -0.00065
O30 -0.00069 -0.00069 -0.00244
O31 -0.00082 -0.00065 0.00114
O32 -0.00018 0.00208 0.00002
O33 -0.00008 -0.00073 0.00178
O34 -0.00017 0.00019 0.00128
O35 0.00096 -0.00087 0.00121
O36 0.00086 0.00055 -0.00154
K1 -0.00019 -0.00085 -0.00285
K2 0.00068 -0.00001 0.00320
K3 -0.00067 0.00093 0.00292
K4 -0.00387 -0.00223 -0.00152
K5 -0.00012 -0.00001 -0.00362
K6 -0.00066 -0.00018 0.00539
K7 0.00161 0.00068 -0.00164
K8 0.00030 0.00069 -0.00362
Sb1 0.00171 -0.00108 -0.00332
Sb2 0.01063 0.01705 0.00273
Sb3 0.00019 -0.00182 -0.00059
Sb4 0.00169 -0.00609 -0.00280
Sb5 -0.00085 0.00132 0.00003
Sb6 -0.07724 -0.05416 0.05223
Sb7 0.00116 -0.00045 0.00113
Sb8 -0.02754 -0.03024 0.00670
Sb9 -0.00124 0.00037 -0.00169
Sb10 0.00192 0.00081 0.00050
Sb11 -0.00040 0.00042 -0.00043
Sb12 0.00962 0.01405 -0.00521
Au1 -0.00038 0.00138 -0.00075
Au2 0.00009 0.00032 -0.00072
Tl1 0.00030 -0.00055 0.00231
Tl2 -0.00172 0.00469 0.00052

O15 moved by 0.00338 -0.00012 0.01461
O1 -0.00196 0.00034 -0.00199
O2 -0.00081 -0.00041 -0.00565
O3 0.00124 0.00054 -0.00312
O4 -0.00057 -0.00061 0.00134
O5 0.00077 -0.00070 0.00143
O6 -0.00050 0.00035 0.00044
O7 0.01078 0.00524 0.00213
O8 -0.00028 0.00309 -0.00141
O9 0.00198 -0.00036 -0.00244
O10 -0.00003 0.00084 0.00127
O11 -0.00102 -0.00072 0.00256
O12 -0.00023 0.00024 0.00238
O13 0.01453 -0.00614 -0.00872
O14 0.00664 0.00998 -0.00874
O15 -0.07532 0.08945 -0.24218
O16 0.00020 -0.00010 0.00259
O17 -0.00055 -0.00011 -0.00041
O18 -0.00037 0.00029 0.00216
O19 -0.00486 -0.00414 -0.00230
O20 -0.00825 0.00340 -0.00348
O21 -0.00333 -0.02998 0.04829
O22 0.00176 0.00052 -0.00070
O23 -0.00034 0.00025 0.00066
O24 0.00046 0.00149 0.00269
O25 0.00034 0.00035 -0.00753
O26 -0.00031 -0.00144 -0.00136
O27 0.00107 -0.00052 -0.00290
O28 -0.00119 -0.00083 0.00061
O29 0.00010 0.00025 0.00163
O30 -0.00068 -0.00038 -0.00027
O31 -0.00014 -0.00067 -0.00052
O32 0.00560 -0.00602 0.00187
O33 0.00068 0.00052 0.00029
O34 0.00179 -0.00082 0.00403
O35 0.00060 -0.00042 0.00297
O36 0.00071 0.00043 -0.00035
K1 -0.00088 -0.00020 -0.00671
K2 -0.00068 0.00071 0.00220
K3 -0.00047 0.00216 0.00190
K4 0.00342 0.00123 0.00669
K5 0.00011 -0.00038 -0.00443
K6 0.00090 -0.00237 0.00183
K7 -0.00045 0.00043 -0.00050
K8 0.00031 0.00071 -0.00480
Sb1 0.00115 -0.00188 -0.00646
Sb2 -0.00559 -0.00748 0.00879
Sb3 0.00138 -0.00204 -0.00379
Sb4 0.00164 0.00229 0.01209
Sb5 -0.00034 0.00112 -0.00341
Sb6 -0.03037 -0.02690 0.09032
Sb7 -0.00011 -0.00095 -0.00198
Sb8 0.08434 -0.03737 0.11209
Sb9 -0.00110 0.00176 -0.00498
Sb10 -0.00182 0.00458 0.00695
Sb11 0.00009 0.00093 -0.00388
Sb12 -0.00145 0.00089 0.00961
Au1 -0.00027 0.00117 0.00096
Au2 -0.00005 0.00069 0.00014
Tl1 0.00042 0.00001 0.00322
Tl2 0.00130 -0.00232 -0.00109

O15 moved by -0.00338 0.00012 -0.01461
O1 -0.00107 -0.00370 0.00386
O2 0.00091 -0.00066 0.00497
O3 -0.00206 -0.00036 0.00218
O4 0.00037 -0.00018 -0.00268
O5 -0.00021 -0.00037 -0.00200
O6 0.00015 -0.00013 -0.00215
O7 -0.01066 -0.00690 -0.00113
O8 0.00081 -0.00064 0.00373
O9 -0.00179 -0.00126 0.00267
O10 0.00048 0.00037 -0.00108
O11 0.00118 0.00085 -0.00316
O12 0.00040 -0.00018 0.00045
O13 -0.01417 0.00638 0.00691
O14 -0.00627 -0.01018 0.00780
O15 0.07939 -0.09614 0.24586
O16 0.00103 0.00043 -0.00279
O17 -0.00046 0.00087 -0.00328
O18 -0.00122 -0.00011 -0.00175
O19 0.00460 0.00269 0.00231
O20 0.00762 -0.00280 0.00260
O21 0.00454 0.03277 -0.05021
O22 0.00177 0.00145 -0.00239
O23 -0.00048 0.00027 -0.00203
O24 0.00045 -0.00102 -0.00117
O25 -0.00017 0.00186 0.00427
O26 -0.00128 0.00228 0.00464
O27 -0.00167 0.00004 0.00096
O28 -0.00082 -0.00088 -0.00203
O29 -0.00027 0.00003 -0.00266
O30 -0.00110 -0.00120 -0.00427
O31 -0.00148 -0.00031 0.00372
O32 -0.00667 0.00451 0.00073
O33 0.00023 0.00096 0.00275
O34 -0.00127 0.00049 -0.00083
O35 0.00074 -0.00055 0.00043
O36 0.00046 0.00053 -0.00324
K1 0.00210 0.00043 0.00082
K2 0.00027 0.00047 0.00387
K3 -0.00046 -0.00314 0.00553
K4 -0.00415 -0.00149 -0.00405
K5 -0.00080 -0.00059 -0.00236
K6 -0.00013 0.00160 0.00572
K7 0.00077 0.00037 -0.00100
K8 0.00008 0.00063 -0.00251
Sb1 0.00097 0.00000 0.00073
Sb2 0.00713 0.00714 -0.00931
Sb3 -0.00135 -0.00022 0.00352
Sb4 -0.00025 -0.00379 -0.01165
Sb5 -0.00053 0.00162 0.00263
Sb6 0.03149 0.02828 -0.08992
Sb7 0.00139 -0.00212 0.00528
Sb8 -0.09293 0.04273 -0.11426
Sb9 -0.00117 -0.00123 0.00233
Sb10 0.00407 -0.00565 -0.00315
Sb11 0.00084 0.00044 0.00276
Sb12 0.00181 0.00132 -0.00543
Au1 -0.00092 0.00013 0.00000
Au2 0.00099 -0.00050 -0.00009
Tl1 -0.00061 -0.00016 0.00198
Tl2 -0.00067 0.00453 -0.00344

O16 moved by 0.01500 0.00000 0.00001
O1 -0.00162 -0.00143 0.00065
O2 0.00030 -0.00070 -0.00113
O3 -0.00053 -0.00037 -0.00040
O4 0.00299 -0.00264 -0.00082
O5 0.01032 0.00309 0.00059
O6 0.02959 -0.00917 -0.00910
O7 0.00047 0.00019 -0.00106
O8 -0.00045 0.00159 0.00111
O9 0.00030 -0.00110 0.00014
O10 0.00447 0.00274 0.00016
O11 0.00172 0.00023 -0.00052
O12 0.00318 -0.00223 -0.00458
O13 0.00014 0.00003 -0.00094
O14 -0.00024 0.00001 -0.00027
O15 -0.00072 -0.00081 -0.00122
O16 -0.16760 0.07317 0.09041
O17 -0.00449 0.00638 -0.00365
O18 0.01518 -0.01805 0.00446
O19 -0.00040 -0.00066 0.00113
O20 -0.00036 -0.00002 -0.00024
O21 -0.00087 0.00107 -0.00118
O22 -0.00031 -0.00061 -0.00042
O23 -0.00453 0.01075 -0.03198
O24 0.00660 -0.00556 0.01084
O25 0.00062 0.00122 -0.00281
O26 -0.00052 0.00040 0.00114
O27 -0.00022 -0.00020 -0.00134
O28 0.00198 -0.00292 -0.00105
O29 -0.00413 -0.01004 -0.00279
O30 -0.00115 0.00091 -0.00102
O31 -0.00038 -0.00101 0.00079
O32 0.00029 -0.00129 -0.00020
O33 0.00108 0.00086 0.00165
O34 -0.00480 -0.00048 0.00209
O35 0.00343 -0.00367 0.00219
O36 0.00074 0.00060 -0.00127
K1 0.01543 0.00820 -0.01243
K2 -0.00230 0.00096 0.00178
K3 0.00240 -0.00102 0.00426
K4 -0.00018 -0.00090 0.00011
K5 -0.00279 -0.00395 -0.00610
K6 0.00093 -0.00081 0.00344
K7 0.00025 0.00108 -0.00009
K8 -0.00020 0.00325 -0.00373
Sb1 0.08913 -0.04634 -0.05258
Sb2 0.00035 -0.00075 0.00051
Sb3 -0.01758 0.00009 0.00810
Sb4 0.00014 0.00005 0.00081
Sb5 -0.02016 0.00093 -0.00439
Sb6 0.00122 0.00037 0.00008
Sb7 0.04486 -0.00929 -0.00316
Sb8 -0.00035 0.00137 0.00305
Sb9 -0.00319 -0.00014 0.00001
Sb10 0.00004 0.00011 0.00337
Sb11 0.00445 0.00500 0.00218
Sb12 0.00053 0.00025 0.00182
Au1 -0.00069 0.00052 0.00047
Au2 0.00046 0.00012 0.00028
Tl1 -0.00267 -0.00065 0.00625
Tl2 -0.00016 0.00129 -0.00340

O16 moved by -0.01500 0.00000 -0.00001
O1 -0.00141 -0.00190 0.00123
O2 -0.00017 -0.00036 0.00041
O3 -0.00028 0.00053 -0.00053
O4 -0.00312 0.00176 -0.00055
O5 -0.00973 -0.00413 -0.00118
O6 -0.02906 0.00917 0.00730
O7 -0.00016 -0.00176 0.00221
O8 0.00097 0.00088 0.00119
O9 -0.00008 -0.00053 0.00008
O10 -0.00401 -0.00150 -0.00002
O11 -0.00155 -0.00012 -0.00010
O12 -0.00310 0.00232 0.00739
O13 0.00023 0.00018 -0.00080
O14 0.00080 -0.00004 -0.00068
O15 -0.00053 -0.00105 -0.00041
O16 0.16595 -0.06785 -0.08732
O17 0.00342 -0.00580 0.00003
O18 -0.01693 0.01860 -0.00405
O19 0.00012 -0.00075 -0.00116
O20 -0.00025 0.00057 -0.00069
O21 0.00179 0.00049 0.00098
O22 0.00385 0.00251 -0.00260
O23 0.00335 -0.01009 0.03044
O24 -0.00573 0.00610 -0.00953
O25 -0.00057 0.00103 -0.00050
O26 -0.00107 0.00043 0.00218
O27 -0.00036 -0.00028 -0.00060
O28 -0.00400 0.00123 -0.00038
O29 0.00390 0.01015 0.00174
O30 -0.00066 -0.00252 -0.00354
O31 -0.00123 0.00001 0.00241
O32 -0.00136 -0.00021 0.00278
O33 -0.00017 0.00062 0.00139
O34 0.00525 0.00021 0.00106
O35 -0.00209 0.00272 0.00119
O36 0.00042 0.00037 -0.00232
K1 -0.01478 -0.00849 0.00711
K2 0.00187 0.00022 0.00428
K3 -0.00332 0.00004 0.00317
K4 -0.00104 0.00050 0.00176
K5 0.00213 0.00295 -0.00070
K6 -0.00015 0.00003 0.00411
K7 0.00007 -0.00028 -0.00144
K8 0.00058 -0.00189 -0.00357
Sb1 -0.08373 0.04016 0.04301
Sb2 0.00116 0.00041 -0.00095
Sb3 0.01751 -0.00228 -0.00817
Sb4 0.00117 -0.00141 -0.00034
Sb5 0.01927 0.00173 0.00367
Sb6 -0.00201 0.00028 0.00070
Sb7 -0.04346 0.00603 0.00672
Sb8 -0.00043 0.00096 -0.00133
Sb9 0.00091 0.00080 -0.00268
Sb10 0.00223 -0.00118 0.00047
Sb11 -0.00348 -0.00369 -0.00324
Sb12 -0.00024 0.00187 0.00246
Au1 -0.00051 0.00078 0.00046
Au2 0.00049 0.00005 -0.00026
Tl1 0.00250 0.00050 -0.00112
Tl2 0.00079 0.00093 -0.00119

O16 moved by 0.00746 0.01301 0.00001
O1 -0.00154 -0.00144 0.00018
O2 0.00024 -0.00066 -0.00102
O3 -0.00056 0.00040 -0.00043
O4 -0.00057 0.00363 -0.00068
O5 0.00211 -0.00179 0.00116
O6 0.00223 -0.00611 -0.00231
O7 0.00086 0.00036 -0.00133
O8 0.00064 0.00183 0.00182
O9 0.00006 -0.00038 0.00006
O10 0.00072 0.00073 0.00123
O11 0.00116 0.00117 -0.00031
O12 -0.00272 -0.00133 0.00265
O13 0.00006 0.00008 -0.00099
O14 -0.00005 -0.00050 -0.00059
O15 -0.00055 -0.00085 -0.00128
O16 -0.01981 -0.16787 0.08246
O17 0.00644 0.03144 -0.01219
O18 -0.01272 0.00260 -0.00261
O19 -0.00034 -0.00146 0.00016
O20 -0.00085 0.00058 -0.00123
O21 0.00000 -0.00018 -0.00179
O22 0.00140 0.00485 -0.00750
O23 0.00636 -0.01097 -0.02869
O24 -0.00139 -0.00482 0.00208
O25 0.00044 0.00074 -0.00320
O26 -0.00075 0.00065 0.00154
O27 -0.00030 -0.00031 -0.00139
O28 -0.00125 0.00309 -0.00093
O29 -0.00677 0.02206 0.00351
O30 0.00704 0.00541 -0.00123
O31 -0.00147 -0.00003 0.00195
O32 -0.00006 -0.00197 -0.00025
O33 0.00093 0.00096 0.00135
O34 -0.00192 0.00820 0.01108
O35 -0.00078 0.00380 0.00203
O36 0.00381 0.00245 -0.00176
K1 0.01488 0.01061 -0.01275
K2 -0.00112 0.00079 0.00315
K3 0.00021 0.00376 0.00539
K4 -0.00119 0.00037 -0.00018
K5 -0.00447 -0.00116 -0.00581
K6 0.00004 -0.00246 0.00536
K7 0.00086 0.00044 -0.00156
K8 0.00223 -0.00098 -0.00354
Sb1 0.01412 0.04130 -0.00622
Sb2 0.00031 -0.00214 0.00043
Sb3 -0.00115 -0.00276 0.00101
Sb4 0.00105 -0.00184 0.00061
Sb5 0.00522 0.00316 0.00228
Sb6 0.00068 0.00110 0.00131
Sb7 0.00776 0.08003 -0.04454
Sb8 -0.00087 0.00202 0.00327
Sb9 -0.00850 -0.01444 0.00574
Sb10 0.00116 0.00034 0.00277
Sb11 -0.00921 -0.01613 -0.00483
Sb12 -0.00018 0.00183 0.00215
Au1 -0.00079 0.00054 0.00216
Au2 0.00051 0.00018 -0.00006
Tl1 -0.00202 0.00009 0.00473
Tl2 0.00034 0.00103 -0.00237

O16 moved by -0.00746 -0.01301 -0.00001
O1 -0.00149 -0.00190 0.00170
O2 -0.00011 -0.00040 0.00030
O3 -0.00025 -0.00024 -0.00050
O4 0.00032 -0.00430 -0.00068
O5 -0.00158 0.00072 -0.00174
O6 -0.00275 0.00635 0.00065
O7 -0.00055 -0.00192 0.00248
O8 -0.00011 0.00064 0.00049
O9 0.00016 -0.00124 0.00016
O10 -0.00027 0.00047 -0.00104
O11 -0.00100 -0.00103 -0.00031
O12 0.00284 0.00143 0.00025
O13 0.00032 0.00013 -0.00076
O14 0.00061 0.00048 -0.00037
O15 -0.00070 -0.00100 -0.00035
O16 0.02370 0.16436 -0.08007
O17 -0.00719 -0.02978 0.00835
O18 0.01096 -0.00240 0.00301
O19 0.00006 0.00004 -0.00020
O20 0.00024 -0.00002 0.00028
O21 0.00093 0.00174 0.00159
O22 0.00210 -0.00298 0.00440
O23 -0.00727 0.01114 0.02721
O24 0.00233 0.00520 -0.00058
O25 -0.00039 0.00151 -0.00011
O26 -0.00084 0.00018 0.00177
O27 -0.00027 -0.00017 -0.00054
O28 -0.00076 -0.00482 -0.00050
O29 0.00682 -0.02210 -0.00454
O30 -0.00877 -0.00698 -0.00332
O31 -0.00015 -0.00096 0.00126
O32 -0.00102 0.00047 0.00284
O33 -0.00002 0.00052 0.00169
O34 0.00247 -0.00859 -0.00808
O35 0.00213 -0.00478 0.00135
O36 -0.00262 -0.00148 -0.00188
K1 -0.01446 -0.01074 0.00752
K2 0.00072 0.00038 0.00295
K3 -0.00118 -0.00466 0.00217
K4 -0.00003 -0.00078 0.00206
K5 0.00377 0.00024 -0.00098
K6 0.00074 0.00170 0.00218
K7 -0.00054 0.00036 0.00003
K8 -0.00183 0.00231 -0.00376
Sb1 -0.01218 -0.04286 0.00080
Sb2 0.00120 0.00179 -0.00087
Sb3 0.00130 0.00042 -0.00129
Sb4 0.00025 0.00046 -0.00014
Sb5 -0.00613 -0.00036 -0.00300
Sb6 -0.00149 -0.00046 -0.00053
Sb7 -0.00821 -0.07941 0.04441
Sb8 0.00009 0.00032 -0.00155
Sb9 0.00625 0.01487 -0.00822
Sb10 0.00111 -0.00140 0.00108
Sb11 0.01008 0.01753 0.00376
Sb12 0.00047 0.00031 0.00214
Au1 -0.00042 0.00075 -0.00121
Au2 0.00045 -0.00001 0.00009
Tl1 0.00185 -0.00023 0.00039
Tl2 0.00029 0.00119 -0.00224

O16 moved by 0.00338 -0.00012 0.01461
O1 -0.00101 -0.00160 0.00326
O2 -0.00036 -0.00015 0.00137
O3 -0.00045 -0.00062 0.00137
O4 0.00051 -0.00114 -0.00257
O5 0.00189 0.00153 -0.00366
O6 0.01306 -0.00309 -0.01052
O7 -0.00068 -0.00154 0.00251
O8 0.00144 0.00229 0.00365
O9 0.00007 -0.00079 0.00139
O10 0.00122 0.00168 -0.00250
O11 0.00034 0.00004 -0.00164
O12 -0.00435 0.00115 -0.00079
O13 0.00057 -0.00011 0.00074
O14 0.00019 0.00076 0.00179
O15 -0.00064 -0.00152 0.00179
O16 0.04848 0.05708 -0.22222
O17 0.00056 0.00554 -0.00947
O18 -0.00340 0.00115 -0.00670
O19 0.00095 -0.00028 0.00291
O20 0.00047 -0.00056 0.00101
O21 -0.00053 -0.00065 0.00543
O22 0.00013 -0.00570 -0.00083
O23 -0.03074 -0.01195 0.04405
O24 0.01080 -0.00688 0.00256
O25 -0.00093 0.00189 0.00259
O26 -0.00128 0.00028 0.00394
O27 0.00059 -0.00043 0.00101
O28 -0.00029 -0.00170 -0.00270
O29 0.00044 -0.01085 -0.00883
O30 -0.00053 -0.00137 -0.00517
O31 -0.00240 0.00018 0.00397
O32 -0.00123 0.00004 0.00374
O33 0.00075 0.00054 0.00306
O34 -0.00162 0.00984 0.00090
O35 0.00139 -0.00090 -0.00031
O36 0.00124 0.00037 -0.00337
K1 -0.00507 -0.00390 0.00337
K2 -0.00049 0.00085 0.00267
K3 0.00014 0.00065 0.00658
K4 -0.00168 -0.00101 -0.00102
K5 -0.00486 -0.00361 -0.00351
K6 0.00031 0.00097 0.00341
K7 0.00042 -0.00018 -0.00184
K8 0.00013 0.00088 -0.00296
Sb1 -0.03366 0.02559 0.08210
Sb2 0.00119 -0.00045 -0.00409
Sb3 -0.00257 -0.00072 0.00825
Sb4 0.00040 -0.00027 -0.00330
Sb5 -0.00798 0.00354 0.00884
Sb6 -0.00260 0.00157 -0.00524
Sb7 0.01280 -0.05954 0.10100
Sb8 0.00270 0.00084 -0.00473
Sb9 -0.00045 0.00225 0.00450
Sb10 0.00142 -0.00055 -0.00249
Sb11 0.00203 -0.00182 0.01027
Sb12 -0.00136 0.00000 -0.00222
Au1 -0.00084 0.00072 -0.00137
Au2 0.00068 0.00007 -0.00119
Tl1 0.00441 0.00020 -0.00387
Tl2 0.00029 0.00137 -0.00495

O16 moved by -0.00338 0.00012 -0.01461
O1 -0.00202 -0.00173 -0.00138
O2 0.00049 -0.00092 -0.00210
O3 -0.00036 0.00078 -0.00230
O4 -0.00070 0.00036 0.00122
O5 -0.00135 -0.00262 0.00310
O6 -0.01356 0.00337 0.00881
O7 0.00099 -0.00002 -0.00140
O8 -0.00091 0.00019 -0.00134
O9 0.00015 -0.00082 -0.00118
O10 -0.00077 -0.00048 0.00271
O11 -0.00017 0.00010 0.00105
O12 0.00449 -0.00109 0.00368
O13 -0.00019 0.00031 -0.00249
O14 0.00037 -0.00078 -0.00275
O15 -0.00060 -0.00034 -0.00340
O16 -0.04851 -0.06180 0.22640
O17 -0.00156 -0.00494 0.00585
O18 0.00182 -0.00099 0.00713
O19 -0.00121 -0.00114 -0.00294
O20 -0.00108 0.00110 -0.00196
O21 0.00144 0.00219 -0.00560
O22 0.00341 0.00766 -0.00222
O23 0.03108 0.01288 -0.04674
O24 -0.01007 0.00747 -0.00117
O25 0.00099 0.00037 -0.00592
O26 -0.00031 0.00056 -0.00062
O27 -0.00116 -0.00005 -0.00294
O28 -0.00171 0.00001 0.00129
O29 -0.00063 0.01124 0.00776
O30 -0.00125 -0.00020 0.00063
O31 0.00077 -0.00117 -0.00076
O32 0.00015 -0.00155 -0.00117
O33 0.00016 0.00094 -0.00005
O34 0.00216 -0.01024 0.00228
O35 -0.00006 -0.00004 0.00373
O36 -0.00006 0.00061 -0.00020
K1 0.00611 0.00405 -0.00925
K2 0.00007 0.00032 0.00344
K3 -0.00114 -0.00134 0.00121
K4 0.00047 0.00062 0.00288
K5 0.00417 0.00264 -0.00322
K6 0.00047 -0.00174 0.00417
K7 -0.00009 0.00099 0.00030
K8 0.00027 0.00045 -0.00431
Sb1 0.03742 -0.02863 -0.08808
Sb2 0.00032 0.00010 0.00365
Sb3 0.00268 -0.00154 -0.00862
Sb4 0.00090 -0.00111 0.00377
Sb5 0.00711 -0.00083 -0.00972
Sb6 0.00177 -0.00091 0.00599
Sb7 -0.01241 0.06206 -0.10076
Sb8 -0.00345 0.00153 0.00647
Sb9 -0.00182 -0.00170 -0.00723
Sb10 0.00087 -0.00053 0.00635
Sb11 -0.00115 0.00307 -0.01149
Sb12 0.00164 0.00212 0.00651
Au1 -0.00035 0.00057 0.00229
Au2 0.00027 0.00009 0.00120
Tl1 -0.00467 -0.00034 0.00908
Tl2 0.00034 0.00084 0.00035

O17 moved by 0.01500 0.00000 0.00001
O1 -0.00120 -0.00097 0.00333
O2 -0.00002 -0.00072 -0.00001
O3 -0.00020 -0.00011 -0.00026
O4 -0.00440 -0.00602 0.00092
O5 0.00354 0.00207 0.00006
O6 -0.00017 -0.00170 -0.00192
O7 0.00005 -0.00038 0.00139
O8 -0.00029 0.00149 0.00300
O9 -0.00028 -0.00102 -0.00005
O10 0.00182 0.00036 0.00028
O11 -0.00206 0.00133 -0.00127
O12 0.00040 -0.00017 0.00093
O13 0.00022 0.00013 -0.00091
O14 0.00009 0.00032 0.00007
O15 -0.00071 -0.00082 -0.00084
O16 -0.00332 0.01018 0.00199
O17 -0.16714 -0.07569 -0.08311
O18 0.03356 0.01078 0.00786
O19 -0.00072 -0.00145 0.00119
O20 -0.00001 0.00013 -0.00060
O21 0.00035 0.00143 -0.00045
O22 -0.00079 -0.00728 0.02959
O23 -0.00549 -0.00021 -0.00202
O24 0.00316 0.00268 0.00634
O25 0.00029 0.00117 -0.00139
O26 -0.00074 -0.00007 0.00030
O27 -0.00051 -0.00038 -0.00041
O28 0.00871 -0.00459 -0.00131
O29 0.00330 0.00225 -0.00016
O30 0.01782 0.01781 -0.00639
O31 0.00003 -0.00069 0.00048
O32 -0.00025 -0.00062 0.00131
O33 0.00135 0.00069 0.00309
O34 0.00293 0.00268 0.00112
O35 0.00452 -0.00272 0.00228
O36 0.00570 0.00431 -0.01384
K1 0.00034 -0.00240 -0.00312
K2 -0.00057 0.00133 0.00303
K3 0.00227 -0.00039 0.00466
K4 -0.00050 -0.00101 0.00095
K5 0.01358 -0.00740 0.00694
K6 -0.00133 -0.00095 0.00237
K7 -0.00031 0.00065 -0.00076
K8 -0.00206 0.00386 -0.00116
Sb1 0.00518 -0.00513 -0.00519
Sb2 0.00077 -0.00001 -0.00177
Sb3 -0.00247 -0.00115 -0.00178
Sb4 -0.00016 -0.00041 0.00103
Sb5 -0.01863 -0.00005 -0.00944
Sb6 0.00059 0.00042 0.00004
Sb7 0.08416 0.04304 0.04654
Sb8 -0.00053 0.00061 0.00049
Sb9 0.03663 0.01036 0.00156
Sb10 -0.00029 0.00034 0.00209
Sb11 -0.01753 0.00240 0.00460
Sb12 0.00078 0.00010 -0.00048
Au1 -0.00091 -0.00093 -0.00474
Au2 0.00166 0.00110 0.00384
Tl1 0.00001 0.00027 0.00276
Tl2 -0.00024 0.00115 -0.00306

O17 moved by -0.01500 0.00000 -0.00001
O1 -0.00184 -0.00235 -0.00145
O2 0.00016 -0.00034 -0.00071
O3 -0.00060 0.00028 -0.00068
O4 0.00429 0.00505 -0.00221
O5 -0.00303 -0.00325 -0.00064
O6 -0.00016 0.00189 0.00020
O7 0.00026 -0.00118 -0.00027
O8 0.00081 0.00099 -0.00069
O9 0.00050 -0.00060 0.00027
O10 -0.00137 0.00083 -0.00010
O11 0.00222 -0.00126 0.00072
O12 -0.00021 0.00022 0.00191
O13 0.00015 0.00008 -0.00084
O14 0.00047 -0.00034 -0.00103
O15 -0.00054 -0.00104 -0.00079
O16 0.00460 -0.01004 -0.00218
O17 0.16922 0.08164 0.08230
O18 -0.03623 -0.01087 -0.00746
O19 0.00045 0.00003 -0.00122
O20 -0.00061 0.00042 -0.00035
O21 0.00057 0.00011 0.00025
O22 0.00457 0.00938 -0.03281
O23 0.00472 0.00078 0.00063
O24 -0.00214 -0.00222 -0.00484
O25 -0.00023 0.00108 -0.00194
O26 -0.00084 0.00091 0.00301
O27 -0.00007 -0.00010 -0.00153
O28 -0.01076 0.00291 -0.00011
O29 -0.00346 -0.00195 -0.00089
O30 -0.01939 -0.01896 0.00188
O31 -0.00164 -0.00030 0.00273
O32 -0.00082 -0.00090 0.00126
O33 -0.00044 0.00079 -0.00005
O34 -0.00242 -0.00297 0.00205
O35 -0.00320 0.00179 0.00107
O36 -0.00446 -0.00327 0.01005
K1 0.00087 0.00263 -0.00278
K2 0.00015 -0.00014 0.00306
K3 -0.00322 -0.00062 0.00282
K4 -0.00072 0.00061 0.00093
K5 -0.01377 0.00601 -0.01312
K6 0.00211 0.00016 0.00518
K7 0.00062 0.00015 -0.00077
K8 0.00242 -0.00256 -0.00615
Sb1 -0.00308 0.00320 -0.00048
Sb2 0.00072 -0.00033 0.00133
Sb3 0.00250 -0.00094 0.00147
Sb4 0.00146 -0.00097 -0.00055
Sb5 0.01783 0.00287 0.00883
Sb6 -0.00138 0.00022 0.00074
Sb7 -0.08599 -0.05042 -0.04699
Sb8 -0.00025 0.00175 0.00125
Sb9 -0.03911 -0.01030 -0.00386
Sb10 0.00257 -0.00141 0.00176
Sb11 0.01847 -0.00114 -0.00568
Sb12 -0.00048 0.00201 0.00475
Au1 -0.00022 0.00223 0.00564
Au2 -0.00071 -0.00092 -0.00379
Tl1 -0.00019 -0.00042 0.00240
Tl2 0.00086 0.00106 -0.00153

O17 moved by 0.00746 0.01301 0.00001
O1 -0.00125 -0.00086 0.00025
O2 0.00002 -0.00020 -0.00005
O3 -0.00037 -0.00030 -0.00022
O4 -0.01200 0.02754 -0.00636
O5 0.00408 0.00630 -0.00038
O6 -0.00832 0.00491 -0.00140
O7 0.00034 -0.00006 0.00146
O8 -0.00023 0.00014 0.00128
O9 -0.00038 -0.00114 0.00081
O10 0.00062 0.00161 -0.00016
O11 -0.00126 0.00494 -0.00668
O12 -0.00389 0.00242 0.00053
O13 0.00012 0.00043 -0.00094
O14 0.00021 -0.00010 -0.00054
O15 -0.00064 -0.00053 -0.00127
O16 0.00383 0.03228 0.00462
O17 -0.14944 -0.27626 0.00911
O18 0.03003 0.00361 0.00625
O19 -0.00067 -0.00067 -0.00019
O20 -0.00033 0.00060 -0.00043
O21 0.00062 0.00203 -0.00126
O22 -0.00651 -0.01358 -0.00181
O23 -0.00445 0.01223 0.00961
O24 0.00617 0.00140 0.00739
O25 -0.00011 0.00105 -0.00098
O26 -0.00080 -0.00023 -0.00026
O27 -0.00017 -0.00051 -0.00082
O28 0.00707 -0.00581 -0.00017
O29 0.00371 0.00600 -0.00044
O30 0.03003 0.01945 -0.00871
O31 0.00005 -0.00142 0.00030
O32 -0.00007 -0.00032 0.00128
O33 0.00049 0.00034 0.00153
O34 0.00444 0.00700 0.00135
O35 0.00412 -0.00257 0.00300
O36 0.00724 0.00089 -0.01307
K1 -0.00169 -0.00396 -0.00323
K2 0.00017 -0.00047 0.00189
K3 0.00070 0.00176 0.00627
K4 -0.00139 -0.00144 0.00095
K5 0.00054 0.00164 -0.00367
K6 -0.00125 -0.00033 0.00222
K7 0.00016 0.00010 -0.00085
K8 0.00183 0.00354 -0.00372
Sb1 0.01552 -0.02268 -0.00770
Sb2 0.00111 0.00014 -0.00104
Sb3 0.00559 -0.01785 0.00722
Sb4 0.00053 -0.00030 0.00093
Sb5 -0.01736 -0.00187 -0.00771
Sb6 0.00043 -0.00051 0.00117
Sb7 0.07133 0.08342 0.04426
Sb8 -0.00114 -0.00045 0.00096
Sb9 0.03397 0.12231 -0.05467
Sb10 0.00029 0.00055 0.00258
Sb11 -0.02323 0.00410 0.00727
Sb12 0.00029 0.00184 0.00231
Au1 -0.00248 -0.00275 0.00062
Au2 0.00166 0.00080 0.00396
Tl1 0.00196 0.00030 0.00013
Tl2 0.00013 0.00152 -0.00278

O17 moved by -0.00746 -0.01301 -0.00001
O1 -0.00179 -0.00246 0.00168
O2 0.00011 -0.00088 -0.00067
O3 -0.00042 0.00046 -0.00072
O4 0.01148 -0.02795 0.00507
O5 -0.00350 -0.00736 -0.00019
O6 0.00798 -0.00466 -0.00031
O7 -0.00004 -0.00151 -0.00031
O8 0.00076 0.00233 0.00102
O9 0.00061 -0.00049 -0.00059
O10 -0.00017 -0.00040 0.00034
O11 0.00144 -0.00489 0.00609
O12 0.00407 -0.00237 0.00228
O13 0.00026 -0.00023 -0.00081
O14 0.00036 0.00009 -0.00042
O15 -0.00060 -0.00132 -0.00036
O16 -0.00281 -0.03293 -0.00478
O17 0.15453 0.27322 0.00081
O18 -0.03211 -0.00332 -0.00578
O19 0.00040 -0.00074 0.00015
O20 -0.00028 -0.00004 -0.00050
O21 0.00031 -0.00048 0.00107
O22 0.01018 0.01542 -0.00072
O23 0.00377 -0.01177 -0.01122
O24 -0.00519 -0.00092 -0.00585
O25 0.00017 0.00120 -0.00235
O26 -0.00079 0.00106 0.00356
O27 -0.00042 0.00005 -0.00113
O28 -0.00911 0.00407 -0.00124
O29 -0.00381 -0.00576 -0.00060
O30 -0.03098 -0.02034 0.00416
O31 -0.00166 0.00043 0.00290
O32 -0.00101 -0.00118 0.00131
O33 0.00040 0.00114 0.00149
O34 -0.00392 -0.00731 0.00177
O35 -0.00278 0.00160 0.00037
O36 -0.00596 0.00002 0.00925
K1 0.00291 0.00417 -0.00271
K2 -0.00059 0.00163 0.00418
K3 -0.00168 -0.00280 0.00124
K4 0.00018 0.00103 0.00094
K5 -0.00140 -0.00249 -0.00327
K6 0.00204 -0.00043 0.00530
K7 0.00014 0.00072 -0.00066
K8 -0.00149 -0.00217 -0.00357
Sb1 -0.01353 0.02082 0.00209
Sb2 0.00037 -0.00044 0.00058
Sb3 -0.00558 0.01556 -0.00743
Sb4 0.00075 -0.00107 -0.00046
Sb5 0.01649 0.00464 0.00699
Sb6 -0.00125 0.00114 -0.00039
Sb7 -0.07732 -0.09250 -0.04782
Sb8 0.00037 0.00281 0.00077
Sb9 -0.03493 -0.11199 0.04484
Sb10 0.00201 -0.00163 0.00128
Sb11 0.02406 -0.00264 -0.00826
Sb12 0.00001 0.00024 0.00198
Au1 0.00134 0.00402 0.00023
Au2 -0.00069 -0.00064 -0.00389
Tl1 -0.00216 -0.00046 0.00507
Tl2 0.00048 0.00070 -0.00181

O17 moved by 0.00338 -0.00012 0.01461
O1 -0.00109 -0.00036 0.00895
O2 -0.00001 -0.00091 0.00129
O3 -0.00007 -0.00044 0.00150
O4 -0.00342 0.00503 -0.00727
O5 0.00115 -0.00011 -0.00192
O6 -0.00045 -0.00161 -0.00422
O7 0.00017 -0.00027 0.00249
O8 0.00201 0.00200 0.00748
O9 -0.00040 -0.00045 0.00257
O10 0.00058 0.00048 -0.00135
O11 0.00045 -0.00429 -0.00198
O12 -0.00078 -0.00009 -0.00115
O13 0.00023 -0.00015 0.00040
O14 0.00015 0.00085 0.00160
O15 -0.00077 -0.00120 0.00065
O16 -0.00211 -0.00830 -0.00700
O17 -0.11621 0.03619 -0.24601
O18 -0.00091 0.00134 -0.00547
O19 -0.00036 -0.00162 0.00269
O20 -0.00025 0.00026 0.00067
O21 0.00032 -0.00061 0.00196
O22 0.02389 -0.01401 0.06164
O23 -0.00081 0.01172 -0.00178
O24 0.00583 0.00208 0.00058
O25 0.00010 0.00156 0.00034
O26 -0.00120 0.00067 0.00423
O27 -0.00046 -0.00011 0.00097
O28 0.00201 -0.00081 -0.00381
O29 0.00081 0.00028 -0.00218
O30 0.00964 0.00887 -0.01012
O31 -0.00197 -0.00007 0.00384
O32 -0.00054 -0.00073 0.00269
O33 0.00154 0.00074 0.00457
O34 0.00089 0.00085 -0.00105
O35 0.00139 -0.00010 -0.00057
O36 -0.00433 -0.00315 -0.00382
K1 0.00085 -0.00029 -0.00277
K2 -0.00066 0.00093 0.00265
K3 0.00132 0.00085 0.00223
K4 -0.00065 -0.00029 0.00055
K5 0.01251 -0.00788 0.00845
K6 -0.00098 -0.00128 0.00278
K7 -0.00059 0.00080 -0.00135
K8 0.00340 -0.00081 -0.00336
Sb1 0.00096 -0.00445 0.00785
Sb2 -0.00158 -0.00027 -0.00737
Sb3 -0.00161 -0.00018 0.00550
Sb4 0.00171 -0.00003 -0.00366
Sb5 -0.00561 0.00166 0.00356
Sb6 -0.00024 0.00082 -0.00301
Sb7 0.07053 0.04537 0.10121
Sb8 0.00062 0.00097 -0.00252
Sb9 0.00183 -0.06923 0.09196
Sb10 0.00096 -0.00032 -0.00206
Sb11 -0.00154 0.00252 0.00978
Sb12 -0.00093 -0.00111 -0.00536
Au1 0.00335 -0.00112 -0.01205
Au2 0.00051 -0.00017 -0.00148
Tl1 0.00122 -0.00064 0.00108
Tl2 -0.00041 0.00064 -0.00407

O17 moved by -0.00338 0.00012 -0.01461
O1 -0.00194 -0.00298 -0.00720
O2 0.00014 -0.00014 -0.00202
O3 -0.00075 0.00060 -0.00243
O4 0.00329 -0.00608 0.00597
O5 -0.00057 -0.00098 0.00135
O6 0.00011 0.00179 0.00249
O7 0.00015 -0.00127 -0.00138
O8 -0.00149 0.00047 -0.00517
O9 0.00061 -0.00116 -0.00235
O10 -0.00012 0.00073 0.00157
O11 -0.00027 0.00441 0.00145
O12 0.00096 0.00016 0.00401
O13 0.00014 0.00035 -0.00215
O14 0.00040 -0.00090 -0.00256
O15 -0.00047 -0.00065 -0.00227
O16 0.00334 0.00864 0.00679
O17 0.11933 -0.03435 0.24791
O18 -0.00050 -0.00109 0.00597
O19 0.00009 0.00018 -0.00273
O20 -0.00037 0.00029 -0.00163
O21 0.00060 0.00215 -0.00217
O22 -0.02146 0.01677 -0.06713
O23 0.00001 -0.01131 0.00040
O24 -0.00488 -0.00162 0.00101
O25 -0.00005 0.00069 -0.00367
O26 -0.00038 0.00017 -0.00090
O27 -0.00010 -0.00038 -0.00290
O28 -0.00401 -0.00089 0.00237
O29 -0.00101 0.00001 0.00114
O30 -0.01151 -0.01048 0.00553
O31 0.00034 -0.00092 -0.00065
O32 -0.00054 -0.00079 -0.00014
O33 -0.00061 0.00074 -0.00154
O34 -0.00040 -0.00117 0.00426
O35 -0.00006 -0.00087 0.00400
O36 0.00552 0.00415 0.00030
K1 0.00036 0.00052 -0.00310
K2 0.00023 0.00025 0.00347
K3 -0.00233 -0.00190 0.00539
K4 -0.00057 -0.00011 0.00130
K5 -0.01241 0.00642 -0.01470
K6 0.00175 0.00049 0.00480
K7 0.00093 -0.00001 -0.00019
K8 -0.00302 0.00215 -0.00388
Sb1 0.00122 0.00253 -0.01363
Sb2 0.00312 -0.00013 0.00694
Sb3 0.00159 -0.00197 -0.00589
Sb4 -0.00038 -0.00135 0.00414
Sb5 0.00466 0.00107 -0.00445
Sb6 -0.00056 -0.00015 0.00380
Sb7 -0.07410 -0.05316 -0.10080
Sb8 -0.00140 0.00137 0.00427
Sb9 -0.00316 0.07344 -0.09574
Sb10 0.00130 -0.00075 0.00591
Sb11 0.00259 -0.00119 -0.01099
Sb12 0.00119 0.00330 0.00965
Au1 -0.00462 0.00247 0.01319
Au2 0.00042 0.00033 0.00147
Tl1 -0.00142 0.00050 0.00404
Tl2 0.00105 0.00159 -0.00055

O18 moved by 0.01500 0.00000 0.00001
O1 -0.00158 -0.00196 -0.00002
O2 -0.00004 -0.00025 -0.00045
O3 -0.00077 0.00011 -0.00027
O4 -0.00021 0.00877 -0.00030
O5 0.01550 0.02079 0.00621
O6 0.00672 0.00004 -0.00113
O7 0.00036 -0.00057 0.00033
O8 0.00120 0.00149 0.00188
O9 -0.00034 -0.00033 0.00027
O10 0.00462 0.00523 0.00725
O11 0.00017 0.00379 0.00070
O12 0.00099 -0.00008 0.00138
O13 0.00021 0.00007 -0.00082
O14 -0.00004 -0.00014 -0.00002
O15 -0.00053 -0.00102 -0.00040
O16 0.01673 -0.02289 -0.00665
O17 0.03493 0.01637 -0.01004
O18 -0.28112 0.00600 0.00124
O19 0.00042 -0.00088 0.00019
O20 -0.00041 -0.00006 -0.00063
O21 0.00017 -0.00038 0.00093
O22 0.00438 0.00522 -0.01183
O23 0.00337 -0.00388 -0.00715
O24 -0.02283 0.00130 0.00322
O25 -0.00001 0.00117 -0.00194
O26 -0.00084 0.00036 0.00153
O27 0.00004 -0.00028 -0.00114
O28 0.02726 -0.01395 0.00514
O29 -0.00008 -0.00897 -0.00130
O30 0.00720 -0.00077 -0.00224
O31 -0.00202 -0.00061 0.00110
O32 -0.00116 -0.00036 0.00049
O33 0.00131 0.00083 0.00048
O34 0.00048 -0.00449 0.00051
O35 0.00766 -0.00798 0.01217
O36 0.00712 0.00053 -0.00197
K1 0.00339 0.00004 -0.00271
K2 -0.00089 -0.00022 0.00417
K3 0.00369 -0.00079 0.00349
K4 -0.00053 -0.00023 0.00079
K5 -0.00504 -0.00044 -0.00332
K6 -0.00059 0.00115 0.00558
K7 0.00066 0.00098 -0.00159
K8 0.00222 0.00035 -0.00367
Sb1 -0.00885 0.01141 0.00401
Sb2 0.00138 -0.00157 -0.00051
Sb3 -0.00989 -0.01286 -0.00636
Sb4 0.00115 -0.00053 0.00024
Sb5 0.10060 0.01988 0.03907
Sb6 -0.00121 0.00092 -0.00009
Sb7 0.10513 -0.02637 -0.04521
Sb8 0.00072 0.00093 0.00075
Sb9 -0.00974 -0.02217 0.00727
Sb10 0.00157 -0.00052 0.00313
Sb11 -0.01088 0.02333 -0.00571
Sb12 -0.00153 0.00220 0.00243
Au1 0.00004 0.00132 0.00357
Au2 0.00073 0.00012 -0.00018
Tl1 -0.00182 0.00010 0.00247
Tl2 0.00080 0.00076 -0.00433

O18 moved by -0.01500 0.00000 -0.00001
O1 -0.00146 -0.00137 0.00188
O2 0.00017 -0.00082 -0.00028
O3 -0.00005 0.00003 -0.00065
O4 -0.00002 -0.00955 -0.00104
O5 -0.01506 -0.02229 -0.00676
O6 -0.00708 0.00018 -0.00059
O7 -0.00005 -0.00098 0.00080
O8 -0.00069 0.00098 0.00043
O9 0.00055 -0.00129 -0.00005
O10 -0.00408 -0.00397 -0.00705
O11 0.00001 -0.00365 -0.00133
O12 -0.00082 0.00014 0.00144
O13 0.00017 0.00014 -0.00093
O14 0.00059 0.00011 -0.00093
O15 -0.00070 -0.00084 -0.00123
O16 -0.01538 0.02280 0.00651
O17 -0.03488 -0.01527 0.00628
O18 0.28025 0.00104 0.01174
O19 -0.00069 -0.00055 -0.00021
O20 -0.00019 0.00061 -0.00033
O21 0.00075 0.00193 -0.00113
O22 -0.00088 -0.00320 0.00859
O23 -0.00430 0.00446 0.00580
O24 0.02380 -0.00055 -0.00117
O25 0.00008 0.00109 -0.00139
O26 -0.00074 0.00047 0.00177
O27 -0.00062 -0.00020 -0.00080
O28 -0.03014 0.01252 -0.00661
O29 -0.00005 0.00926 0.00026
O30 -0.00898 -0.00072 -0.00230
O31 0.00041 -0.00039 0.00208
O32 0.00009 -0.00115 0.00208
O33 -0.00039 0.00065 0.00256
O34 0.00002 0.00419 0.00266
O35 -0.00630 0.00711 -0.00899
O36 -0.00594 0.00045 -0.00170
K1 -0.00219 0.00014 -0.00319
K2 0.00047 0.00141 0.00190
K3 -0.00451 -0.00022 0.00409
K4 -0.00068 -0.00021 0.00107
K5 0.00437 -0.00050 -0.00349
K6 0.00136 -0.00195 0.00194
K7 -0.00034 -0.00017 0.00008
K8 -0.00184 0.00074 -0.00380
Sb1 0.01097 -0.01331 -0.00969
Sb2 0.00015 0.00121 0.00007
Sb3 0.00993 0.01061 0.00617
Sb4 0.00015 -0.00085 0.00026
Sb5 -0.10971 -0.02048 -0.04637
Sb6 0.00041 -0.00026 0.00087
Sb7 -0.09665 0.01999 0.04211
Sb8 -0.00150 0.00141 0.00099
Sb9 0.00752 0.02255 -0.00976
Sb10 0.00068 -0.00055 0.00074
Sb11 0.01178 -0.02213 0.00473
Sb12 0.00183 -0.00006 0.00185
Au1 -0.00124 -0.00002 -0.00259
Au2 0.00022 0.00005 0.00024
Tl1 0.00162 -0.00025 0.00270
Tl2 -0.00019 0.00148 -0.00031

O18 moved by 0.00746 0.01301 0.00001
O1 -0.00173 -0.00188 0.00014
O2 0.00019 -0.00009 -0.00029
O3 -0.00062 -0.00076 0.00068
O4 0.00184 0.00978 -0.00164
O5 0.02193 0.02012 0.00747
O6 0.00300 0.00171 -0.00086
O7 0.00042 -0.00016 0.00036
O8 0.00068 0.00106 0.00155
O9 0.00094 -0.00046 0.00187
O10 0.00481 0.00237 0.00605
O11 0.00033 0.00430 -0.00013
O12 0.00047 0.00156 0.00165
O13 0.00023 0.00038 -0.00022
O14 0.00002 -0.00012 0.00000
O15 -0.00070 -0.00072 -0.00040
O16 -0.00735 0.00050 0.00138
O17 0.02647 0.00629 -0.00700
O18 -0.13518 -0.11591 -0.09567
O19 0.00007 -0.00066 0.00016
O20 -0.00102 0.00105 0.00108
O21 -0.00007 0.00040 0.00003
O22 0.00654 0.00202 -0.01283
O23 -0.00132 -0.00187 -0.00152
O24 -0.01030 0.00379 0.03188
O25 0.00015 0.00114 -0.00136
O26 -0.00091 0.00024 0.00195
O27 0.00008 -0.00052 -0.00077
O28 0.00549 -0.00904 0.00141
O29 -0.00189 0.00126 -0.00188
O30 0.00313 0.00078 -0.00213
O31 -0.00164 -0.00154 0.00261
O32 -0.00063 -0.00074 0.00044
O33 0.00075 0.00043 0.00130
O34 0.00017 0.00035 0.00088
O35 -0.00209 -0.00475 0.00068
O36 0.00358 0.00107 -0.00251
K1 0.00192 -0.00344 -0.00055
K2 -0.00143 -0.00099 0.00413
K3 0.00098 0.00202 0.00294
K4 -0.00059 -0.00143 -0.00019
K5 -0.00257 0.00054 -0.00332
K6 0.00099 -0.00011 0.00409
K7 0.00045 0.00028 -0.00085
K8 0.00106 0.01900 0.00823
Sb1 0.00103 -0.00395 -0.00423
Sb2 0.00038 -0.00092 -0.00105
Sb3 -0.00930 -0.01524 -0.00761
Sb4 0.00063 -0.00048 -0.00196
Sb5 0.07428 0.05469 0.04708
Sb6 -0.00013 -0.00076 -0.00052
Sb7 0.02502 0.03214 0.01167
Sb8 0.00016 0.00037 0.00101
Sb9 -0.00911 -0.01598 0.00484
Sb10 0.00153 0.00103 0.00197
Sb11 -0.00072 0.00621 -0.00231
Sb12 -0.00059 0.00221 0.00185
Au1 0.00037 0.00116 0.00343
Au2 0.00066 0.00013 0.00018
Tl1 -0.00091 0.00023 0.00158
Tl2 -0.00001 0.00196 -0.00478

O18 moved by -0.00746 -0.01301 -0.00001
O1 -0.00131 -0.00145 0.00173
O2 -0.00006 -0.00098 -0.00044
O3 -0.00019 0.00091 -0.00161
O4 -0.00200 -0.01060 0.00028
O5 -0.02197 -0.02185 -0.00812
O6 -0.00347 -0.00149 -0.00086
O7 -0.00010 -0.00139 0.00077
O8 -0.00016 0.00141 0.00075
O9 -0.00071 -0.00117 -0.00163
O10 -0.00428 -0.00108 -0.00587
O11 -0.00014 -0.00418 -0.00051
O12 -0.00032 -0.00149 0.00117
O13 0.00014 -0.00018 -0.00152
O14 0.00053 0.00010 -0.00096
O15 -0.00055 -0.00114 -0.00123
O16 0.00848 -0.00001 -0.00152
O17 -0.02702 -0.00560 0.00333
O18 0.13954 0.11600 0.09924
O19 -0.00035 -0.00076 -0.00019
O20 0.00039 -0.00048 -0.00200
O21 0.00100 0.00116 -0.00024
O22 -0.00294 -0.00004 0.00957
O23 0.00041 0.00242 0.00021
O24 0.01152 -0.00316 -0.03065
O25 -0.00008 0.00112 -0.00197
O26 -0.00067 0.00060 0.00137
O27 -0.00066 0.00004 -0.00117
O28 -0.00764 0.00746 -0.00284
O29 0.00170 -0.00094 0.00083
O30 -0.00490 -0.00235 -0.00242
O31 0.00003 0.00054 0.00059
O32 -0.00044 -0.00077 0.00214
O33 0.00015 0.00105 0.00173
O34 0.00033 -0.00065 0.00230
O35 0.00350 0.00380 0.00269
O36 -0.00239 -0.00010 -0.00110
K1 -0.00075 0.00368 -0.00537
K2 0.00101 0.00216 0.00193
K3 -0.00192 -0.00297 0.00450
K4 -0.00063 0.00101 0.00205
K5 0.00191 -0.00151 -0.00346
K6 -0.00020 -0.00067 0.00347
K7 -0.00013 0.00053 -0.00067
K8 -0.00083 -0.01689 -0.01485
Sb1 0.00125 0.00199 -0.00156
Sb2 0.00112 0.00059 0.00061
Sb3 0.00942 0.01301 0.00752
Sb4 0.00067 -0.00088 0.00241
Sb5 -0.08055 -0.05272 -0.05179
Sb6 -0.00066 0.00139 0.00130
Sb7 -0.02422 -0.03497 -0.00791
Sb8 -0.00094 0.00198 0.00073
Sb9 0.00675 0.01655 -0.00743
Sb10 0.00074 -0.00210 0.00188
Sb11 0.00161 -0.00488 0.00125
Sb12 0.00088 -0.00007 0.00244
Au1 -0.00156 0.00014 -0.00247
Au2 0.00029 0.00004 -0.00015
Tl1 0.00073 -0.00038 0.00358
Tl2 0.00063 0.00026 0.00016

O18 moved by 0.00338 -0.00012 0.01461
O1 -0.00099 -0.00153 0.00341
O2 -0.00004 -0.00070 0.00089
O3 -0.00021 -0.00134 0.00242
O4 0.00123 0.00190 -0.00383
O5 -0.00005 -0.00050 -0.00649
O6 0.00141 0.00041 -0.00275
O7 0.00007 -0.00092 0.00154
O8 0.00206 0.00210 0.00381
O9 0.00112 -0.00041 0.00286
O10 0.00644 0.00548 0.00135
O11 0.00093 0.00057 -0.00237
O12 0.00023 0.00016 0.00027
O13 0.00033 0.00038 0.00083
O14 -0.00027 0.00049 0.00162
O15 -0.00046 -0.00104 0.00120
O16 0.00844 -0.01055 -0.00953
O17 0.01469 0.00641 -0.01113
O18 -0.06668 -0.10262 -0.23623
O19 0.00011 -0.00055 0.00136
O20 -0.00076 0.00127 0.00167
O21 0.00057 -0.00106 0.00245
O22 -0.00498 -0.00176 -0.00232
O23 -0.00533 0.00326 -0.00305
O24 -0.00353 0.03310 0.04730
O25 0.00093 0.00171 0.00096
O26 -0.00158 0.00069 0.00491
O27 -0.00035 -0.00037 0.00050
O28 -0.00211 -0.00103 -0.00705
O29 -0.00145 -0.00187 -0.00414
O30 0.00078 -0.00044 -0.00387
O31 -0.00226 0.00048 0.00681
O32 -0.00084 -0.00149 0.00374
O33 -0.00034 0.00045 0.00276
O34 -0.00043 -0.00190 -0.00101
O35 0.01304 -0.00759 0.00468
O36 0.00245 0.00028 -0.00346
K1 0.00130 0.00411 -0.00252
K2 -0.00038 -0.00002 0.00322
K3 0.00063 -0.00063 0.00500
K4 -0.00063 -0.00232 -0.00138
K5 -0.00178 -0.00037 -0.00267
K6 0.00157 -0.00059 0.00388
K7 0.00040 0.00108 -0.00203
K8 0.00062 0.01305 0.00644
Sb1 -0.00019 0.00015 0.00508
Sb2 -0.00018 -0.00010 -0.00420
Sb3 -0.00323 -0.00571 0.00465
Sb4 0.00032 -0.00219 -0.00555
Sb5 0.07421 0.03537 0.10212
Sb6 -0.00135 -0.00055 -0.00361
Sb7 -0.02833 0.02756 0.09164
Sb8 0.00000 0.00180 -0.00279
Sb9 -0.00099 -0.00356 0.00961
Sb10 0.00324 0.00044 -0.00353
Sb11 -0.00561 0.00744 0.00895
Sb12 0.00011 0.00130 -0.00168
Au1 -0.00120 0.00057 -0.00166
Au2 0.00072 0.00018 -0.00138
Tl1 -0.00043 -0.00014 0.00093
Tl2 -0.00096 0.00169 -0.00863

O18 moved by -0.00338 0.00012 -0.01461
O1 -0.00204 -0.00179 -0.00151
O2 0.00017 -0.00037 -0.00162
O3 -0.00059 0.00150 -0.00335
O4 -0.00141 -0.00269 0.00247
O5 0.00075 -0.00051 0.00600
O6 -0.00177 -0.00018 0.00104
O7 0.00024 -0.00063 -0.00043
O8 -0.00151 0.00039 -0.00150
O9 -0.00089 -0.00120 -0.00264
O10 -0.00596 -0.00426 -0.00111
O11 -0.00076 -0.00044 0.00178
O12 -0.00005 -0.00010 0.00258
O13 0.00005 -0.00018 -0.00258
O14 0.00083 -0.00051 -0.00258
O15 -0.00079 -0.00082 -0.00283
O16 -0.00738 0.01102 0.00936
O17 -0.01579 -0.00571 0.00738
O18 0.07001 0.10695 0.24173
O19 -0.00037 -0.00086 -0.00140
O20 0.00014 -0.00071 -0.00261
O21 0.00035 0.00259 -0.00265
O22 0.00855 0.00372 -0.00071
O23 0.00450 -0.00272 0.00174
O24 0.00469 -0.03395 -0.04732
O25 -0.00087 0.00054 -0.00428
O26 -0.00002 0.00015 -0.00157
O27 -0.00022 -0.00011 -0.00244
O28 0.00011 -0.00069 0.00566
O29 0.00127 0.00218 0.00310
O30 -0.00258 -0.00115 -0.00066
O31 0.00064 -0.00146 -0.00358
O32 -0.00025 -0.00003 -0.00117
O33 0.00124 0.00103 0.00026
O34 0.00094 0.00160 0.00421
O35 -0.01192 0.00676 -0.00142
O36 -0.00130 0.00070 -0.00010
K1 -0.00009 -0.00388 -0.00334
K2 -0.00005 0.00119 0.00288
K3 -0.00121 -0.00047 0.00294
K4 -0.00058 0.00192 0.00325
K5 0.00110 -0.00060 -0.00407
K6 -0.00077 -0.00019 0.00370
K7 -0.00008 -0.00028 0.00050
K8 -0.00029 -0.01117 -0.01351
Sb1 0.00238 -0.00212 -0.01094
Sb2 0.00167 -0.00025 0.00376
Sb3 0.00321 0.00344 -0.00500
Sb4 0.00099 0.00079 0.00600
Sb5 -0.08226 -0.03538 -0.10659
Sb6 0.00054 0.00119 0.00439
Sb7 0.03153 -0.03145 -0.08880
Sb8 -0.00077 0.00057 0.00453
Sb9 -0.00122 0.00418 -0.01234
Sb10 -0.00093 -0.00150 0.00737
Sb11 0.00657 -0.00608 -0.01018
Sb12 0.00017 0.00083 0.00597
Au1 0.00000 0.00072 0.00257
Au2 0.00024 -0.00001 0.00138
Tl1 0.00024 -0.00001 0.00421
Tl2 0.00160 0.00052 0.00405

O19 moved by 0.01500 0.00000 0.00001
O1 -0.00359 -0.00020 0.00179
O2 0.00168 -0.00085 -0.00062
O3 -0.00032 -0.00021 0.00033
O4 0.00028 -0.00144 -0.00220
O5 0.00114 -0.00003 -0.00163
O6 -0.00163 -0.00013 -0.00196
O7 0.00333 0.00167 0.00053
O8 -0.00366 -0.00504 -0.00052
O9 0.00006 -0.00287 0.00151
O10 0.00088 0.00110 -0.00020
O11 0.00050 0.00004 -0.00103
O12 -0.00017 -0.00037 0.00122
O13 -0.00465 0.00026 -0.00014
O14 -0.00303 -0.01130 -0.02982
O15 0.00254 0.00138 -0.00636
O16 0.00036 0.00008 0.00107
O17 -0.00108 0.00009 -0.00195
O18 -0.00024 0.00001 0.00031
O19 -0.16564 -0.07034 0.08324
O20 -0.00437 0.01060 -0.00247
O21 0.03179 0.01041 -0.00823
O22 0.00170 0.00080 -0.00194
O23 -0.00104 0.00031 -0.00051
O24 0.00074 0.00019 0.00030
O25 0.00428 -0.00102 -0.00196
O26 0.00149 0.00320 0.00237
O27 0.00753 0.00679 0.00980
O28 -0.00068 -0.00018 -0.00151
O29 -0.00023 0.00036 -0.00031
O30 -0.00072 -0.00058 -0.00231
O31 0.00238 0.00209 0.00156
O32 0.00942 -0.00454 0.00228
O33 0.01658 0.01911 0.00519
O34 0.00008 -0.00008 0.00144
O35 0.00099 -0.00057 0.00083
O36 0.00056 0.00049 -0.00192
K1 -0.00141 -0.00019 -0.00419
K2 0.01643 -0.00779 -0.00887
K3 -0.00300 0.00278 0.00105
K4 -0.00057 -0.00073 0.00225
K5 0.00249 -0.00052 -0.00241
K6 0.00004 -0.00291 0.00359
K7 0.00034 0.00068 -0.00054
K8 0.00074 0.00114 -0.00397
Sb1 0.00305 -0.00088 -0.00319
Sb2 -0.00153 0.00051 0.00121
Sb3 -0.00009 -0.00095 0.00184
Sb4 0.00496 -0.00452 0.00212
Sb5 -0.00170 0.00026 0.00098
Sb6 0.08018 0.03819 -0.04542
Sb7 0.00099 -0.00086 0.00139
Sb8 -0.01813 0.00013 0.00894
Sb9 -0.00173 0.00096 -0.00050
Sb10 -0.01912 -0.00042 -0.00169
Sb11 0.00006 -0.00002 0.00006
Sb12 0.04359 0.01242 0.00011
Au1 -0.00070 0.00066 0.00052
Au2 0.00074 0.00009 -0.00031
Tl1 -0.00105 0.00010 0.00093
Tl2 -0.00182 0.00269 -0.00010

O19 moved by -0.01500 0.00000 -0.00001
O1 0.00056 -0.00320 0.00002
O2 -0.00155 -0.00023 -0.00010
O3 -0.00048 0.00036 -0.00126
O4 -0.00046 0.00065 0.00083
O5 -0.00058 -0.00104 0.00104
O6 0.00127 0.00035 0.00024
O7 -0.00306 -0.00333 0.00060
O8 0.00425 0.00735 0.00276
O9 0.00019 0.00122 -0.00128
O10 -0.00042 0.00012 0.00038
O11 -0.00032 0.00009 0.00041
O12 0.00034 0.00043 0.00161
O13 0.00507 -0.00002 -0.00157
O14 0.00391 0.01141 0.02903
O15 -0.00368 -0.00321 0.00475
O16 0.00088 0.00025 -0.00127
O17 0.00008 0.00066 -0.00174
O18 -0.00135 0.00016 0.00008
O19 0.16811 0.07375 -0.08631
O20 0.00381 -0.01021 0.00152
O21 -0.03182 -0.00910 0.00809
O22 0.00183 0.00117 -0.00115
O23 0.00021 0.00021 -0.00086
O24 0.00018 0.00026 0.00121
O25 -0.00422 0.00331 -0.00133
O26 -0.00308 -0.00235 0.00096
O27 -0.00804 -0.00717 -0.01152
O28 -0.00134 -0.00153 0.00008
O29 0.00005 -0.00008 -0.00074
O30 -0.00107 -0.00100 -0.00224
O31 -0.00398 -0.00308 0.00164
O32 -0.01052 0.00307 0.00030
O33 -0.01550 -0.01723 -0.00219
O34 0.00041 -0.00024 0.00174
O35 0.00035 -0.00039 0.00255
O36 0.00062 0.00048 -0.00168
K1 0.00262 0.00042 -0.00169
K2 -0.01624 0.00846 0.01427
K3 0.00206 -0.00379 0.00641
K4 -0.00065 0.00032 -0.00036
K5 -0.00317 -0.00045 -0.00437
K6 0.00075 0.00215 0.00397
K7 -0.00001 0.00013 -0.00098
K8 -0.00035 0.00020 -0.00333
Sb1 -0.00091 -0.00099 -0.00253
Sb2 0.00304 -0.00070 -0.00160
Sb3 0.00012 -0.00131 -0.00206
Sb4 -0.00369 0.00312 -0.00170
Sb5 0.00082 0.00247 -0.00173
Sb6 -0.08395 -0.04156 0.05000
Sb7 0.00030 -0.00220 0.00192
Sb8 0.01743 0.00229 -0.00735
Sb9 -0.00056 -0.00043 -0.00212
Sb10 0.02139 -0.00074 0.00550
Sb11 0.00087 0.00138 -0.00117
Sb12 -0.04352 -0.01063 0.00383
Au1 -0.00049 0.00063 0.00043
Au2 0.00022 0.00008 0.00033
Tl1 0.00086 -0.00024 0.00422
Tl2 0.00242 -0.00046 -0.00448

O19 moved by 0.00746 0.01301 0.00001
O1 -0.00320 0.00367 0.00755
O2 0.00056 0.00032 -0.00047
O3 -0.00437 0.00255 0.00049
O4 -0.00038 -0.00032 -0.00049
O5 0.00059 -0.00117 -0.00018
O6 -0.00100 -0.00106 -0.00032
O7 0.00382 0.00567 0.00076
O8 -0.01086 0.02676 0.00824
O9 -0.00778 0.00355 0.00073
O10 0.00091 0.00066 0.00056
O11 0.00023 0.00016 -0.00040
O12 -0.00017 -0.00034 0.00176
O13 -0.00289 0.00914 -0.00980
O14 -0.01022 -0.02088 -0.00195
O15 0.00503 -0.00017 -0.00757
O16 0.00053 -0.00065 0.00085
O17 -0.00144 0.00064 -0.00255
O18 -0.00066 0.00017 0.00043
O19 -0.14292 -0.25369 -0.01335
O20 0.00242 0.03302 -0.00611
O21 0.02895 0.00393 -0.00659
O22 0.00178 0.00100 -0.00116
O23 -0.00080 -0.00011 -0.00032
O24 0.00051 0.00003 0.00068
O25 0.00390 -0.00110 -0.00276
O26 0.00276 0.00664 0.00158
O27 0.00960 0.00179 0.00824
O28 -0.00005 0.00010 -0.00185
O29 0.00032 0.00069 0.00046
O30 -0.00067 -0.00020 -0.00236
O31 0.00294 0.00647 0.00177
O32 0.00768 -0.00565 0.00095
O33 0.02851 0.02146 0.00777
O34 0.00027 -0.00013 0.00156
O35 0.00087 -0.00013 0.00120
O36 0.00072 0.00057 -0.00208
K1 -0.00052 -0.00008 -0.00423
K2 0.00077 0.00238 0.00279
K3 0.00098 0.00220 0.00338
K4 -0.00093 0.00023 0.00221
K5 0.00141 0.00284 -0.00248
K6 -0.00198 -0.00458 0.00348
K7 0.00106 0.00022 0.00008
K8 0.00109 -0.00084 -0.00546
Sb1 0.00187 -0.00011 -0.00418
Sb2 0.00620 -0.01484 -0.00620
Sb3 0.00025 -0.00059 -0.00037
Sb4 0.01497 -0.02204 0.00593
Sb5 -0.00151 0.00147 0.00027
Sb6 0.06411 0.07826 -0.03981
Sb7 0.00140 -0.00013 0.00135
Sb8 -0.01680 -0.00159 0.00755
Sb9 -0.00142 -0.00091 -0.00112
Sb10 -0.02469 0.00179 -0.00405
Sb11 -0.00021 -0.00110 -0.00030
Sb12 0.03947 0.11147 0.05762
Au1 -0.00075 0.00063 -0.00115
Au2 0.00048 0.00022 0.00037
Tl1 -0.00105 0.00026 0.00078
Tl2 0.00028 0.00151 -0.00172

O19 moved by -0.00746 -0.01301 -0.00001
O1 0.00017 -0.00708 -0.00569
O2 -0.00043 -0.00138 -0.00025
O3 0.00357 -0.00242 -0.00139
O4 0.00019 -0.00044 -0.00086
O5 -0.00003 0.00009 -0.00039
O6 0.00065 0.00128 -0.00138
O7 -0.00351 -0.00722 0.00036
O8 0.01109 -0.02395 -0.00595
O9 0.00802 -0.00514 -0.00052
O10 -0.00044 0.00056 -0.00038
O11 -0.00006 -0.00002 -0.00020
O12 0.00035 0.00041 0.00109
O13 0.00335 -0.00898 0.00824
O14 0.01104 0.02073 0.00044
O15 -0.00620 -0.00163 0.00593
O16 0.00071 0.00098 -0.00104
O17 0.00042 0.00011 -0.00115
O18 -0.00093 -0.00002 -0.00003
O19 0.14810 0.24899 -0.00002
O20 -0.00323 -0.03340 0.00520
O21 -0.02850 -0.00227 0.00635
O22 0.00175 0.00097 -0.00192
O23 -0.00003 0.00063 -0.00105
O24 0.00041 0.00042 0.00083
O25 -0.00382 0.00336 -0.00054
O26 -0.00435 -0.00581 0.00181
O27 -0.01011 -0.00235 -0.00998
O28 -0.00196 -0.00181 0.00040
O29 -0.00049 -0.00040 -0.00153
O30 -0.00113 -0.00138 -0.00220
O31 -0.00448 -0.00751 0.00142
O32 -0.00878 0.00411 0.00161
O33 -0.02685 -0.01929 -0.00472
O34 0.00023 -0.00018 0.00162
O35 0.00048 -0.00085 0.00217
O36 0.00045 0.00041 -0.00151
K1 0.00174 0.00030 -0.00165
K2 -0.00141 -0.00109 0.00347
K3 -0.00194 -0.00314 0.00405
K4 -0.00029 -0.00065 -0.00032
K5 -0.00206 -0.00368 -0.00443
K6 0.00278 0.00380 0.00411
K7 -0.00074 0.00059 -0.00161
K8 -0.00072 0.00218 -0.00180
Sb1 0.00025 -0.00179 -0.00155
Sb2 -0.00472 0.01449 0.00570
Sb3 -0.00022 -0.00168 0.00011
Sb4 -0.01381 0.02072 -0.00559
Sb5 0.00062 0.00130 -0.00102
Sb6 -0.07155 -0.08300 0.04722
Sb7 -0.00010 -0.00291 0.00196
Sb8 0.01603 0.00395 -0.00586
Sb9 -0.00084 0.00141 -0.00151
Sb10 0.02686 -0.00275 0.00777
Sb11 0.00113 0.00245 -0.00080
Sb12 -0.03784 -0.10096 -0.04627
Au1 -0.00045 0.00067 0.00209
Au2 0.00048 -0.00005 -0.00037
Tl1 0.00085 -0.00040 0.00436
Tl2 0.00029 0.00075 -0.00286

O19 moved by 0.00338 -0.00012 0.01461
O1 -0.00305 0.00457 0.00088
O2 0.00033 -0.00043 -0.00167
O3 0.00103 0.00036 -0.00300
O4 -0.00081 0.00044 0.00120
O5 -0.00043 -0.00134 0.00197
O6 -0.00108 0.00151 0.00452
O7 0.00066 -0.00029 -0.00126
O8 0.00193 -0.00623 -0.00695
O9 0.00060 -0.00006 -0.00313
O10 0.00034 -0.00016 0.00287
O11 -0.00047 0.00011 0.00116
O12 0.00017 0.00041 0.00445
O13 -0.00143 -0.01008 -0.00132
O14 -0.02957 0.01545 0.04286
O15 -0.00557 -0.00241 -0.00307
O16 0.00166 -0.00029 0.00282
O17 0.00054 -0.00056 0.00057
O18 -0.00047 0.00015 0.00157
O19 0.04622 -0.07211 -0.22758
O20 0.00014 0.01057 -0.00837
O21 0.01370 0.00410 -0.00963
O22 0.00218 0.00087 0.00085
O23 -0.00065 -0.00012 0.00163
O24 0.00078 0.00026 0.00265
O25 0.00106 -0.00047 -0.00387
O26 -0.00017 0.00077 -0.00037
O27 0.01148 0.00771 0.00083
O28 -0.00254 -0.00174 0.00160
O29 0.00066 0.00109 0.00108
O30 -0.00096 -0.00075 -0.00099
O31 -0.00052 0.00011 -0.00028
O32 0.00074 -0.00262 -0.00199
O33 -0.00406 -0.00170 -0.00558
O34 0.00072 0.00011 0.00319
O35 0.00014 0.00015 0.00455
O36 0.00048 0.00080 0.00017
K1 0.00048 -0.00017 -0.00331
K2 -0.00691 0.00455 0.01024
K3 -0.00490 0.00240 0.00342
K4 -0.00013 0.00081 -0.00144
K5 0.00060 0.00026 -0.00323
K6 0.00039 -0.00053 0.00433
K7 -0.00028 0.00024 -0.00187
K8 0.00011 -0.00065 -0.00403
Sb1 -0.00102 -0.00238 -0.00863
Sb2 0.00095 -0.00143 0.00643
Sb3 0.00245 -0.00145 -0.00539
Sb4 0.00177 0.00189 0.01138
Sb5 0.00016 0.00199 -0.00454
Sb6 -0.03696 -0.02802 0.08556
Sb7 -0.00059 -0.00041 -0.00257
Sb8 -0.00239 0.00081 0.00894
Sb9 -0.00042 0.00001 -0.00521
Sb10 -0.00526 -0.00234 0.01235
Sb11 0.00009 0.00027 -0.00421
Sb12 0.01501 0.07629 0.10888
Au1 -0.00078 0.00057 -0.00117
Au2 0.00029 0.00001 -0.00110
Tl1 -0.00064 0.00060 -0.00081
Tl2 0.00420 -0.00146 -0.00636

O19 moved by -0.00338 0.00012 -0.01461
O1 0.00002 -0.00792 0.00095
O2 -0.00019 -0.00063 0.00092
O3 -0.00183 -0.00018 0.00204
O4 0.00063 -0.00123 -0.00255
O5 0.00101 0.00027 -0.00255
O6 0.00074 -0.00131 -0.00628
O7 -0.00033 -0.00127 0.00237
O8 -0.00141 0.00856 0.00920
O9 -0.00039 -0.00156 0.00335
O10 0.00012 0.00137 -0.00268
O11 0.00065 0.00002 -0.00178
O12 0.00000 -0.00036 -0.00164
O13 0.00176 0.01019 -0.00041
O14 0.02904 -0.01498 -0.04259
O15 0.00437 0.00055 0.00139
O16 -0.00045 0.00062 -0.00303
O17 -0.00156 0.00132 -0.00426
O18 -0.00112 0.00002 -0.00116
O19 -0.04497 0.06594 0.22339
O20 -0.00074 -0.00992 0.00744
O21 -0.01262 -0.00248 0.00942
O22 0.00136 0.00110 -0.00394
O23 -0.00017 0.00064 -0.00300
O24 0.00014 0.00019 -0.00113
O25 -0.00098 0.00271 0.00051
O26 -0.00141 0.00008 0.00366
O27 -0.01186 -0.00805 -0.00265
O28 0.00054 0.00005 -0.00303
O29 -0.00084 -0.00082 -0.00212
O30 -0.00083 -0.00082 -0.00355
O31 -0.00110 -0.00109 0.00347
O32 -0.00179 0.00111 0.00455
O33 0.00494 0.00316 0.00858
O34 -0.00022 -0.00042 -0.00001
O35 0.00119 -0.00111 -0.00115
O36 0.00070 0.00018 -0.00377
K1 0.00072 0.00040 -0.00262
K2 0.00669 -0.00347 -0.00420
K3 0.00399 -0.00338 0.00398
K4 -0.00108 -0.00120 0.00332
K5 -0.00123 -0.00101 -0.00382
K6 0.00039 -0.00025 0.00320
K7 0.00061 0.00056 0.00036
K8 0.00028 0.00200 -0.00329
Sb1 0.00317 0.00052 0.00294
Sb2 0.00054 0.00112 -0.00676
Sb3 -0.00246 -0.00079 0.00516
Sb4 -0.00042 -0.00336 -0.01080
Sb5 -0.00106 0.00076 0.00376
Sb6 0.03428 0.02729 -0.08427
Sb7 0.00189 -0.00266 0.00588
Sb8 0.00151 0.00154 -0.00707
Sb9 -0.00186 0.00049 0.00258
Sb10 0.00754 0.00125 -0.00838
Sb11 0.00086 0.00107 0.00310
Sb12 -0.01393 -0.06859 -0.10202
Au1 -0.00042 0.00072 0.00213
Au2 0.00066 0.00016 0.00114
Tl1 0.00044 -0.00074 0.00598
Tl2 -0.00352 0.00365 0.00173

O20 moved by 0.01500 0.00000 0.00001
O1 -0.00021 -0.00155 0.00113
O2 0.00436 0.00169 -0.00005
O3 0.00334 -0.00332 0.00534
O4 0.00066 -0.00018 -0.00169
O5 0.00063 -0.00030 -0.00030
O6 -0.00081 0.00033 -0.00107
O7 0.00998 0.00278 0.00005
O8 0.00350 -0.00106 0.00151
O9 0.03300 -0.01051 0.00863
O10 0.00023 0.00072 0.00038
O11 0.00035 0.00008 -0.00057
O12 -0.00003 0.00007 0.00164
O13 -0.00583 0.00947 0.02612
O14 -0.00225 -0.00161 -0.00189
O15 0.00497 -0.00750 -0.01022
O16 0.00056 -0.00043 0.00070
O17 -0.00020 0.00017 -0.00185
O18 -0.00090 -0.00067 -0.00025
O19 -0.00426 0.00480 0.00139
O20 -0.17771 0.07794 -0.09715
O21 0.01634 -0.01663 -0.00371
O22 0.00180 0.00093 -0.00148
O23 -0.00050 0.00019 -0.00038
O24 0.00060 0.00016 0.00086
O25 0.00281 -0.00244 -0.00219
O26 -0.00500 0.00072 0.00051
O27 0.00004 0.00005 -0.00165
O28 -0.00166 0.00010 0.00066
O29 -0.00111 0.00002 0.00118
O30 0.00019 -0.00071 -0.00067
O31 -0.00537 -0.01271 0.00416
O32 0.00287 -0.00298 0.00158
O33 0.00026 0.00281 0.00028
O34 0.00031 -0.00028 0.00249
O35 0.00042 -0.00052 0.00224
O36 0.00071 0.00068 -0.00097
K1 -0.00130 0.00075 -0.00443
K2 -0.00252 -0.00259 0.00546
K3 -0.00088 0.00218 0.00364
K4 0.00066 -0.00027 0.00091
K5 -0.00071 -0.00131 -0.00344
K6 0.01654 0.00780 0.01505
K7 -0.00066 0.00055 -0.00193
K8 0.00393 -0.00025 -0.00404
Sb1 0.00201 -0.00033 -0.00409
Sb2 -0.01746 0.00073 -0.00874
Sb3 -0.00011 -0.00172 0.00040
Sb4 0.09368 -0.04634 0.06073
Sb5 0.00058 0.00079 -0.00082
Sb6 0.04286 -0.00866 0.00480
Sb7 0.00021 -0.00078 0.00123
Sb8 -0.02013 0.00110 0.00455
Sb9 -0.00264 0.00021 -0.00156
Sb10 0.00561 0.00345 -0.00076
Sb11 0.00047 0.00056 -0.00292
Sb12 -0.00201 0.00059 0.00087
Au1 -0.00062 0.00057 0.00053
Au2 0.00043 0.00018 -0.00016
Tl1 -0.00043 -0.00009 0.00259
Tl2 0.00042 0.00263 -0.00263

O20 moved by -0.01500 0.00000 -0.00001
O1 -0.00282 -0.00180 0.00076
O2 -0.00422 -0.00272 -0.00063
O3 -0.00426 0.00351 -0.00626
O4 -0.00085 -0.00059 0.00032
O5 -0.00006 -0.00077 -0.00028
O6 0.00045 -0.00011 -0.00065
O7 -0.00964 -0.00429 0.00108
O8 -0.00292 0.00343 0.00081
O9 -0.03179 0.00865 -0.00835
O10 0.00023 0.00049 -0.00020
O11 -0.00017 0.00006 -0.00004
O12 0.00020 -0.00001 0.00119
O13 0.00587 -0.00912 -0.02771
O14 0.00281 0.00151 0.00087
O15 -0.00624 0.00573 0.00877
O16 0.00068 0.00076 -0.00090
O17 -0.00080 0.00057 -0.00184
O18 -0.00069 0.00083 0.00064
O19 0.00392 -0.00638 -0.00149
O20 0.17395 -0.07222 0.09272
O21 -0.01557 0.01855 0.00348
O22 0.00173 0.00104 -0.00161
O23 -0.00033 0.00033 -0.00099
O24 0.00032 0.00028 0.00066
O25 -0.00275 0.00470 -0.00113
O26 0.00337 0.00015 0.00282
O27 -0.00064 -0.00054 -0.00030
O28 -0.00034 -0.00181 -0.00210
O29 0.00094 0.00028 -0.00223
O30 -0.00198 -0.00086 -0.00390
O31 0.00369 0.01153 -0.00097
O32 -0.00396 0.00148 0.00099
O33 0.00062 -0.00136 0.00275
O34 0.00019 -0.00004 0.00069
O35 0.00092 -0.00044 0.00115
O36 0.00046 0.00029 -0.00264
K1 0.00251 -0.00054 -0.00146
K2 0.00212 0.00373 0.00065
K3 -0.00004 -0.00313 0.00380
K4 -0.00188 -0.00013 0.00098
K5 0.00003 0.00037 -0.00335
K6 -0.01634 -0.00909 -0.00817
K7 0.00099 0.00024 0.00042
K8 -0.00350 0.00154 -0.00335
Sb1 0.00013 -0.00155 -0.00163
Sb2 0.01889 -0.00099 0.00813
Sb3 0.00014 -0.00054 -0.00064
Sb4 -0.08901 0.04068 -0.05588
Sb5 -0.00147 0.00197 0.00006
Sb6 -0.04349 0.00900 -0.00431
Sb7 0.00108 -0.00227 0.00207
Sb8 0.01933 0.00116 -0.00284
Sb9 0.00036 0.00030 -0.00106
Sb10 -0.00331 -0.00455 0.00458
Sb11 0.00046 0.00078 0.00182
Sb12 0.00230 0.00170 0.00348
Au1 -0.00058 0.00072 0.00041
Au2 0.00052 0.00000 0.00019
Tl1 0.00024 -0.00006 0.00258
Tl2 0.00020 -0.00041 -0.00197

O20 moved by 0.00746 0.01301 0.00001
O1 -0.00064 -0.00066 0.00139
O2 0.00050 -0.00040 -0.00101
O3 -0.00196 -0.00149 -0.00131
O4 -0.00015 -0.00111 -0.00062
O5 0.00061 -0.00004 -0.00050
O6 -0.00018 -0.00005 -0.00191
O7 0.00206 -0.00198 -0.00085
O8 0.00008 0.00499 0.00136
O9 0.00440 -0.00773 0.00154
O10 0.00032 0.00082 0.00032
O11 0.00023 -0.00027 0.00004
O12 0.00006 -0.00008 0.00131
O13 0.00664 -0.01007 0.02752
O14 -0.00063 0.00465 0.00538
O15 -0.00355 -0.00500 -0.00144
O16 0.00033 0.00031 -0.00038
O17 -0.00048 0.00067 -0.00183
O18 -0.00114 0.00065 0.00094
O19 0.00699 0.03055 0.00799
O20 -0.02109 -0.18085 -0.09387
O21 -0.01070 0.00274 0.00200
O22 0.00185 0.00101 -0.00131
O23 -0.00037 0.00034 -0.00072
O24 0.00043 0.00059 0.00123
O25 -0.00141 0.00496 -0.00227
O26 -0.00233 0.00541 -0.00963
O27 0.00332 0.00200 -0.00059
O28 -0.00119 0.00008 0.00075
O29 -0.00056 -0.00130 0.00066
O30 -0.00002 -0.00114 -0.00112
O31 -0.00880 0.02587 -0.00271
O32 -0.00118 0.00298 0.00129
O33 0.00815 0.00725 0.00053
O34 0.00025 -0.00056 0.00246
O35 0.00032 -0.00047 0.00242
O36 0.00086 0.00024 -0.00205
K1 0.00052 0.00084 -0.00257
K2 -0.00415 -0.00004 0.00574
K3 0.00152 -0.00209 0.00394
K4 0.00002 -0.00017 -0.00044
K5 -0.00108 -0.00236 -0.00225
K6 0.01558 0.00972 0.01543
K7 -0.00060 0.00074 -0.00183
K8 0.00155 0.00321 -0.00442
Sb1 0.00176 0.00024 -0.00277
Sb2 -0.00174 -0.00165 -0.00164
Sb3 -0.00067 -0.00070 0.00028
Sb4 0.01244 0.04022 0.00555
Sb5 -0.00012 0.00008 -0.00153
Sb6 0.00470 0.09439 0.05171
Sb7 0.00107 -0.00223 0.00106
Sb8 0.00554 0.00284 -0.00118
Sb9 -0.00255 0.00030 -0.00174
Sb10 -0.00866 -0.01560 0.00760
Sb11 0.00116 0.00133 -0.00247
Sb12 -0.00769 -0.01430 -0.00584
Au1 -0.00056 0.00062 0.00018
Au2 -0.00021 0.00149 0.00268
Tl1 -0.00040 -0.00024 0.00248
Tl2 0.00152 0.00049 -0.00297

O20 moved by -0.00746 -0.01301 -0.00001
O1 -0.00241 -0.00266 0.00049
O2 -0.00039 -0.00067 0.00028
O3 0.00108 0.00170 0.00032
O4 -0.00004 0.00033 -0.00073
O5 -0.00004 -0.00103 -0.00008
O6 -0.00017 0.00026 0.00019
O7 -0.00179 0.00043 0.00198
O8 0.00038 -0.00242 0.00095
O9 -0.00436 0.00612 -0.00139
O10 0.00015 0.00038 -0.00014
O11 -0.00006 0.00041 -0.00065
O12 0.00011 0.00014 0.00152
O13 -0.00630 0.00993 -0.02907
O14 0.00116 -0.00478 -0.00632
O15 0.00232 0.00308 -0.00015
O16 0.00090 0.00002 0.00018
O17 -0.00053 0.00009 -0.00186
O18 -0.00045 -0.00047 -0.00054
O19 -0.00700 -0.03107 -0.00796
O20 0.02353 0.17655 0.08999
O21 0.01145 -0.00114 -0.00221
O22 0.00168 0.00096 -0.00177
O23 -0.00046 0.00018 -0.00065
O24 0.00049 -0.00014 0.00029
O25 0.00148 -0.00272 -0.00104
O26 0.00077 -0.00465 0.01313
O27 -0.00387 -0.00248 -0.00131
O28 -0.00082 -0.00179 -0.00219
O29 0.00039 0.00158 -0.00171
O30 -0.00178 -0.00043 -0.00344
O31 0.00748 -0.02725 0.00588
O32 0.00010 -0.00451 0.00128
O33 -0.00720 -0.00576 0.00250
O34 0.00025 0.00025 0.00071
O35 0.00102 -0.00049 0.00098
O36 0.00031 0.00074 -0.00154
K1 0.00069 -0.00062 -0.00333
K2 0.00370 0.00125 0.00036
K3 -0.00243 0.00111 0.00350
K4 -0.00124 -0.00023 0.00233
K5 0.00040 0.00140 -0.00451
K6 -0.01554 -0.01077 -0.00856
K7 0.00093 0.00006 0.00032
K8 -0.00118 -0.00186 -0.00288
Sb1 0.00038 -0.00211 -0.00294
Sb2 0.00338 0.00121 0.00126
Sb3 0.00069 -0.00154 -0.00052
Sb4 -0.01149 -0.04119 -0.00554
Sb5 -0.00078 0.00267 0.00077
Sb6 -0.00753 -0.08904 -0.04708
Sb7 0.00022 -0.00083 0.00224
Sb8 -0.00633 -0.00043 0.00287
Sb9 0.00029 0.00021 -0.00089
Sb10 0.01086 0.01457 -0.00378
Sb11 -0.00023 0.00000 0.00137
Sb12 0.00801 0.01634 0.00997
Au1 -0.00064 0.00068 0.00076
Au2 0.00117 -0.00133 -0.00267
Tl1 0.00020 0.00010 0.00268
Tl2 -0.00089 0.00173 -0.00162

O20 moved by 0.00338 -0.00012 0.01461
O1 -0.00098 -0.00152 0.00015
O2 0.00102 -0.00087 -0.00261
O3 0.00687 -0.00383 0.00006
O4 -0.00139 -0.00091 0.00133
O5 0.00032 -0.00067 0.00082
O6 -0.00103 -0.00051 0.00140
O7 0.00309 -0.00111 -0.00305
O8 0.00132 0.00093 -0.00063
O9 0.00080 -0.00219 -0.00615
O10 0.00048 0.00059 0.00186
O11 -0.00048 -0.00008 0.00147
O12 0.00002 -0.00003 0.00383
O13 0.02546 0.01593 0.05343
O14 0.00058 0.00644 -0.00153
O15 -0.00865 0.00381 -0.00385
O16 0.00082 -0.00094 0.00152
O17 -0.00056 0.00043 -0.00067
O18 -0.00096 0.00171 0.00228
O19 -0.00311 -0.00508 -0.00730
O20 -0.13567 -0.03004 -0.27302
O21 0.01034 -0.00851 -0.00878
O22 0.00175 0.00086 0.00021
O23 -0.00074 0.00005 0.00104
O24 0.00056 0.00076 0.00269
O25 0.00020 0.00082 -0.00389
O26 -0.00143 -0.00820 0.00224
O27 -0.00054 0.00017 -0.00306
O28 -0.00123 0.00043 0.00191
O29 0.00124 -0.00031 0.00549
O30 0.00050 -0.00047 0.00053
O31 -0.00362 0.00568 -0.00516
O32 0.00036 -0.00119 -0.00051
O33 0.00012 0.00255 -0.00192
O34 0.00121 -0.00064 0.00525
O35 0.00050 -0.00036 0.00394
O36 0.00060 0.00123 0.00121
K1 -0.00095 0.00111 -0.00351
K2 0.00295 0.00208 0.00396
K3 -0.00025 -0.00013 0.00447
K4 0.00085 -0.00098 -0.00251
K5 -0.00082 -0.00089 -0.00342
K6 0.01452 0.00769 0.01650
K7 -0.00184 0.00115 -0.00387
K8 0.00102 0.00031 -0.00273
Sb1 0.00091 0.00178 -0.00893
Sb2 -0.00559 -0.00011 0.00415
Sb3 0.00096 -0.00069 -0.00365
Sb4 0.08686 -0.04886 0.12344
Sb5 -0.00019 0.00019 -0.00395
Sb6 0.00652 0.06311 0.09982
Sb7 0.00128 -0.00106 -0.00183
Sb8 -0.00120 -0.00111 0.01244
Sb9 -0.00074 -0.00095 -0.00537
Sb10 0.00176 0.00262 0.01072
Sb11 -0.00223 -0.00071 -0.00723
Sb12 -0.00205 -0.00117 0.00809
Au1 -0.00050 0.00069 -0.00056
Au2 0.00098 -0.00060 -0.00313
Tl1 -0.00046 0.00018 0.00048
Tl2 0.00045 0.00145 -0.00389

O20 moved by -0.00338 0.00012 -0.01461
O1 -0.00206 -0.00181 0.00169
O2 -0.00086 -0.00019 0.00186
O3 -0.00767 0.00399 -0.00104
O4 0.00122 0.00014 -0.00268
O5 0.00025 -0.00041 -0.00139
O6 0.00069 0.00074 -0.00311
O7 -0.00277 -0.00043 0.00418
O8 -0.00080 0.00152 0.00291
O9 -0.00071 0.00065 0.00625
O10 -0.00002 0.00062 -0.00167
O11 0.00066 0.00022 -0.00208
O12 0.00016 0.00010 -0.00100
O13 -0.02401 -0.01491 -0.05303
O14 -0.00003 -0.00647 0.00050
O15 0.00741 -0.00567 0.00216
O16 0.00041 0.00128 -0.00171
O17 -0.00045 0.00031 -0.00302
O18 -0.00063 -0.00156 -0.00188
O19 0.00278 0.00338 0.00718
O20 0.12958 0.03243 0.26503
O21 -0.00934 0.01003 0.00861
O22 0.00179 0.00111 -0.00330
O23 -0.00009 0.00049 -0.00240
O24 0.00036 -0.00031 -0.00118
O25 -0.00012 0.00142 0.00053
O26 -0.00017 0.00893 0.00110
O27 -0.00005 -0.00064 0.00109
O28 -0.00078 -0.00215 -0.00335
O29 -0.00143 0.00059 -0.00658
O30 -0.00231 -0.00110 -0.00508
O31 0.00198 -0.00662 0.00834
O32 -0.00141 -0.00032 0.00306
O33 0.00077 -0.00109 0.00495
O34 -0.00071 0.00033 -0.00207
O35 0.00084 -0.00062 -0.00055
O36 0.00057 -0.00026 -0.00481
K1 0.00217 -0.00090 -0.00241
K2 -0.00336 -0.00091 0.00207
K3 -0.00067 -0.00083 0.00294
K4 -0.00203 0.00057 0.00438
K5 0.00014 -0.00006 -0.00339
K6 -0.01456 -0.00900 -0.00944
K7 0.00213 -0.00033 0.00234
K8 -0.00048 0.00090 -0.00482
Sb1 0.00122 -0.00370 0.00322
Sb2 0.00712 -0.00026 -0.00447
Sb3 -0.00096 -0.00158 0.00341
Sb4 -0.07942 0.04222 -0.11861
Sb5 -0.00070 0.00258 0.00318
Sb6 -0.00816 -0.05888 -0.09759
Sb7 0.00001 -0.00200 0.00513
Sb8 0.00028 0.00346 -0.01063
Sb9 -0.00153 0.00147 0.00275
Sb10 0.00047 -0.00371 -0.00677
Sb11 0.00319 0.00208 0.00615
Sb12 0.00238 0.00340 -0.00364
Au1 -0.00070 0.00060 0.00152
Au2 -0.00002 0.00077 0.00315
Tl1 0.00026 -0.00033 0.00470
Tl2 0.00018 0.00077 -0.00068

O21 moved by 0.01500 0.00000 0.00001
O1 -0.00151 0.00163 0.00010
O2 0.00401 0.00356 -0.00631
O3 0.00091 0.00007 -0.00051
O4 0.00046 -0.00026 -0.00052
O5 0.00151 -0.00098 0.00094
O6 0.00057 -0.00006 -0.00191
O7 0.01651 0.02242 -0.00585
O8 0.00016 0.01073 0.00058
O9 0.00715 -0.00082 -0.00005
O10 0.00034 0.00041 0.00056
O11 0.00008 0.00014 -0.00001
O12 0.00016 0.00005 0.00094
O13 0.00409 -0.00447 0.00570
O14 0.00496 0.00738 0.00937
O15 -0.02430 -0.00152 0.00037
O16 -0.00072 0.00039 -0.00079
O17 -0.00062 0.00061 -0.00195
O18 -0.00108 -0.00037 0.00038
O19 0.03214 0.01434 0.00627
O20 0.01572 -0.02185 0.00575
O21 -0.28272 0.00705 -0.01531
O22 0.00174 0.00091 -0.00149
O23 0.00014 0.00029 -0.00124
O24 0.00027 0.00028 0.00081
O25 0.00566 -0.00685 -0.01235
O26 -0.00082 -0.00304 0.00256
O27 0.00802 -0.00023 -0.00104
O28 -0.00085 -0.00100 -0.00083
O29 -0.00066 -0.00017 -0.00126
O30 -0.00124 0.00025 -0.00125
O31 -0.00086 -0.00982 0.00186
O32 0.03308 -0.01552 -0.00461
O33 0.00733 0.00107 0.00139
O34 0.00011 -0.00013 0.00157
O35 0.00070 -0.00056 0.00185
O36 0.00050 0.00063 -0.00135
K1 0.00480 0.00050 -0.00337
K2 -0.00498 0.00061 0.00328
K3 0.00167 -0.00083 0.00414
K4 -0.00028 0.00015 -0.00016
K5 -0.00117 -0.00205 -0.00168
K6 0.00340 -0.00031 0.00396
K7 -0.00042 0.00035 -0.00077
K8 -0.00051 0.00150 -0.00253
Sb1 0.00150 -0.00133 -0.00155
Sb2 -0.00976 -0.01218 0.00619
Sb3 -0.00143 -0.00134 -0.00030
Sb4 -0.00959 0.01150 -0.00592
Sb5 -0.00052 0.00247 -0.00122
Sb6 0.11055 -0.02253 0.05032
Sb7 0.00089 -0.00155 0.00161
Sb8 0.09326 0.01773 -0.03782
Sb9 -0.00167 -0.00027 -0.00192
Sb10 -0.00981 0.02187 0.00891
Sb11 0.00167 0.00079 -0.00077
Sb12 -0.01074 -0.02139 -0.00472
Au1 -0.00070 0.00076 0.00039
Au2 0.00048 0.00000 -0.00023
Tl1 -0.00113 0.00011 0.00424
Tl2 0.00358 0.00089 -0.00245

O21 moved by -0.01500 0.00000 -0.00001
O1 -0.00152 -0.00494 0.00180
O2 -0.00378 -0.00457 0.00557
O3 -0.00172 0.00009 -0.00041
O4 -0.00064 -0.00053 -0.00085
O5 -0.00093 -0.00009 -0.00153
O6 -0.00093 0.00027 0.00018
O7 -0.01631 -0.02439 0.00694
O8 0.00031 -0.00826 0.00171
O9 -0.00692 -0.00080 0.00027
O10 0.00012 0.00080 -0.00037
O11 0.00010 0.00000 -0.00061
O12 0.00001 0.00000 0.00189
O13 -0.00380 0.00472 -0.00745
O14 -0.00444 -0.00731 -0.01014
O15 0.02298 -0.00010 -0.00253
O16 0.00194 -0.00006 0.00062
O17 -0.00040 0.00013 -0.00172
O18 -0.00050 0.00053 0.00003
O19 -0.03146 -0.01543 -0.00627
O20 -0.01619 0.02197 -0.00672
O21 0.28281 0.00084 0.00240
O22 0.00179 0.00106 -0.00159
O23 -0.00097 0.00024 -0.00011
O24 0.00066 0.00017 0.00071
O25 -0.00555 0.00918 0.00921
O26 -0.00077 0.00389 0.00078
O27 -0.00859 -0.00023 -0.00083
O28 -0.00116 -0.00070 -0.00060
O29 0.00048 0.00046 0.00021
O30 -0.00054 -0.00183 -0.00330
O31 -0.00071 0.00881 0.00133
O32 -0.03518 0.01433 0.00719
O33 -0.00642 0.00050 0.00163
O34 0.00038 -0.00018 0.00161
O35 0.00064 -0.00040 0.00155
O36 0.00067 0.00034 -0.00224
K1 -0.00371 -0.00031 -0.00269
K2 0.00455 0.00058 0.00284
K3 -0.00258 -0.00038 0.00346
K4 -0.00091 -0.00054 0.00206
K5 0.00050 0.00107 -0.00507
K6 -0.00261 -0.00052 0.00359
K7 0.00074 0.00045 -0.00076
K8 0.00089 -0.00015 -0.00476
Sb1 0.00067 -0.00056 -0.00418
Sb2 0.01127 0.01181 -0.00667
Sb3 0.00144 -0.00091 0.00007
Sb4 0.01087 -0.01287 0.00634
Sb5 -0.00038 0.00027 0.00045
Sb6 -0.10319 0.01994 -0.04276
Sb7 0.00040 -0.00149 0.00167
Sb8 -0.10113 -0.01827 0.04589
Sb9 -0.00060 0.00078 -0.00071
Sb10 0.01201 -0.02308 -0.00519
Sb11 -0.00073 0.00055 -0.00035
Sb12 0.01108 0.02336 0.00887
Au1 -0.00051 0.00053 0.00054
Au2 0.00047 0.00016 0.00025
Tl1 0.00094 -0.00025 0.00090
Tl2 -0.00295 0.00134 -0.00216

O21 moved by 0.00746 0.01301 0.00001
O1 -0.00152 0.00201 0.00037
O2 0.00440 0.00107 -0.00554
O3 0.00022 0.00169 -0.00073
O4 0.00030 -0.00021 -0.00068
O5 0.00089 -0.00113 0.00026
O6 0.00037 -0.00030 -0.00160
O7 0.02515 0.02331 -0.00746
O8 0.00189 0.01184 0.00183
O9 0.00366 0.00080 -0.00006
O10 0.00030 0.00043 0.00027
O11 0.00028 0.00017 -0.00058
O12 0.00015 -0.00023 0.00104
O13 -0.00011 -0.00239 0.00012
O14 0.00744 0.00244 0.01013
O15 -0.01293 -0.00209 -0.02781
O16 0.00021 -0.00083 -0.00178
O17 0.00001 0.00142 -0.00326
O18 -0.00195 0.00005 -0.00111
O19 0.02434 0.00491 0.00405
O20 -0.00769 0.00015 -0.00204
O21 -0.13478 -0.10862 0.08307
O22 0.00173 0.00123 -0.00214
O23 -0.00010 0.00024 -0.00128
O24 0.00026 -0.00008 0.00029
O25 -0.00326 -0.00339 -0.00021
O26 -0.00082 0.00075 0.00219
O27 0.00388 0.00056 -0.00065
O28 -0.00114 -0.00044 -0.00056
O29 -0.00058 -0.00029 -0.00022
O30 -0.00072 -0.00006 -0.00136
O31 -0.00240 0.00048 0.00280
O32 0.00782 -0.01035 -0.00107
O33 0.00394 0.00249 0.00118
O34 0.00004 -0.00036 0.00137
O35 0.00041 -0.00018 0.00176
O36 0.00064 0.00068 -0.00174
K1 0.00329 0.00302 -0.00257
K2 -0.00265 0.00154 0.00304
K3 0.00059 0.01792 -0.00757
K4 0.00023 0.00056 0.00151
K5 -0.00187 -0.00181 -0.00203
K6 0.00196 -0.00413 0.00123
K7 -0.00014 0.00025 -0.00027
K8 0.00076 -0.00012 -0.00373
Sb1 0.00090 0.00050 -0.00179
Sb2 -0.00941 -0.01509 0.00793
Sb3 -0.00103 -0.00078 0.00036
Sb4 0.00011 -0.00318 0.00184
Sb5 0.00067 0.00201 -0.00029
Sb6 0.02868 0.03313 -0.00502
Sb7 0.00077 -0.00174 0.00367
Sb8 0.06579 0.05225 -0.04567
Sb9 -0.00204 -0.00134 -0.00106
Sb10 -0.00025 0.00523 0.00483
Sb11 0.00125 0.00021 -0.00105
Sb12 -0.00915 -0.01549 -0.00203
Au1 -0.00069 0.00066 0.00088
Au2 0.00052 0.00002 0.00022
Tl1 -0.00055 0.00018 0.00288
Tl2 0.00195 0.00045 -0.00416

O21 moved by -0.00746 -0.01301 -0.00001
O1 -0.00150 -0.00535 0.00155
O2 -0.00418 -0.00204 0.00483
O3 -0.00105 -0.00152 -0.00020
O4 -0.00048 -0.00057 -0.00068
O5 -0.00032 0.00005 -0.00084
O6 -0.00073 0.00051 -0.00012
O7 -0.02555 -0.02564 0.00865
O8 -0.00135 -0.00942 0.00049
O9 -0.00356 -0.00242 0.00029
O10 0.00015 0.00078 -0.00008
O11 -0.00011 -0.00003 -0.00004
O12 0.00002 0.00029 0.00179
O13 0.00041 0.00264 -0.00192
O14 -0.00678 -0.00247 -0.01090
O15 0.01195 0.00047 0.02629
O16 0.00103 0.00115 0.00158
O17 -0.00102 -0.00067 -0.00044
O18 0.00034 0.00011 0.00150
O19 -0.02419 -0.00639 -0.00410
O20 0.00697 0.00056 0.00104
O21 0.14103 0.11014 -0.08610
O22 0.00181 0.00075 -0.00094
O23 -0.00072 0.00028 -0.00009
O24 0.00066 0.00052 0.00123
O25 0.00339 0.00564 -0.00312
O26 -0.00076 0.00009 0.00112
O27 -0.00444 -0.00104 -0.00128
O28 -0.00087 -0.00127 -0.00087
O29 0.00041 0.00057 -0.00083
O30 -0.00106 -0.00152 -0.00319
O31 0.00077 -0.00144 0.00041
O32 -0.00901 0.00897 0.00363
O33 -0.00301 -0.00101 0.00184
O34 0.00046 0.00005 0.00181
O35 0.00093 -0.00078 0.00163
O36 0.00054 0.00029 -0.00186
K1 -0.00216 -0.00280 -0.00343
K2 0.00223 -0.00037 0.00304
K3 -0.00165 -0.01810 0.01435
K4 -0.00143 -0.00095 0.00039
K5 0.00117 0.00085 -0.00473
K6 -0.00121 0.00335 0.00634
K7 0.00046 0.00056 -0.00126
K8 -0.00036 0.00145 -0.00358
Sb1 0.00124 -0.00237 -0.00394
Sb2 0.01101 0.01476 -0.00853
Sb3 0.00105 -0.00147 -0.00059
Sb4 0.00134 0.00173 -0.00132
Sb5 -0.00154 0.00074 -0.00047
Sb6 -0.02987 -0.03241 0.00544
Sb7 0.00052 -0.00130 -0.00035
Sb8 -0.07120 -0.05050 0.05120
Sb9 -0.00024 0.00185 -0.00156
Sb10 0.00246 -0.00630 -0.00102
Sb11 -0.00031 0.00113 -0.00006
Sb12 0.00935 0.01766 0.00628
Au1 -0.00051 0.00063 0.00005
Au2 0.00043 0.00015 -0.00019
Tl1 0.00036 -0.00033 0.00229
Tl2 -0.00131 0.00178 -0.00045

O21 moved by 0.00338 -0.00012 0.01461
O1 -0.00189 -0.00056 -0.00092
O2 -0.00464 -0.00400 -0.00277
O3 -0.00005 -0.00030 -0.00177
O4 0.00006 -0.00034 0.00063
O5 0.00212 -0.00149 0.00223
O6 -0.00101 0.00037 0.00027
O7 0.00717 0.00924 -0.00897
O8 -0.00088 0.00340 -0.00218
O9 0.00168 -0.00116 -0.00202
O10 0.00064 0.00040 0.00221
O11 -0.00027 -0.00001 0.00169
O12 -0.00019 -0.00001 0.00303
O13 0.00663 -0.00539 -0.00019
O14 0.01042 0.00740 0.00161
O15 -0.00474 -0.03055 0.04934
O16 -0.00073 -0.00106 0.00548
O17 -0.00087 -0.00069 0.00027
O18 0.00014 -0.00043 0.00257
O19 -0.00101 -0.00005 -0.00635
O20 -0.00014 -0.00036 -0.00692
O21 -0.07448 0.10454 -0.25220
O22 0.00196 0.00054 0.00056
O23 -0.00160 -0.00012 0.00237
O24 0.00086 0.00051 0.00307
O25 -0.00911 0.00542 -0.00350
O26 -0.00046 0.00002 0.00028
O27 0.00188 -0.00017 -0.00314
O28 -0.00106 -0.00083 0.00038
O29 -0.00046 0.00117 0.00170
O30 -0.00071 0.00090 0.00027
O31 0.00036 -0.00264 -0.00152
O32 0.01621 -0.00716 -0.00780
O33 0.00200 0.00059 -0.00030
O34 0.00077 0.00005 0.00368
O35 0.00059 -0.00020 0.00353
O36 0.00064 0.00092 0.00066
K1 0.00135 0.00032 -0.00195
K2 -0.00162 0.00040 0.00386
K3 0.00004 -0.01192 0.01335
K4 -0.00218 -0.00055 -0.00320
K5 0.00079 -0.00025 -0.00324
K6 0.00113 -0.00464 0.00428
K7 0.00009 0.00037 -0.00180
K8 0.00005 0.00128 -0.00334
Sb1 0.00362 -0.00219 -0.00814
Sb2 -0.00071 -0.00038 0.00718
Sb3 -0.00011 -0.00186 -0.00381
Sb4 -0.00263 0.00470 0.00501
Sb5 -0.00136 0.00203 -0.00424
Sb6 0.08510 -0.03822 0.11433
Sb7 0.00037 0.00122 -0.00411
Sb8 -0.02969 -0.02640 0.09331
Sb9 -0.00172 0.00043 -0.00550
Sb10 0.00191 0.00378 0.01397
Sb11 0.00017 -0.00075 -0.00440
Sb12 -0.00591 -0.00550 0.01099
Au1 -0.00046 0.00104 -0.00087
Au2 0.00026 0.00024 -0.00163
Tl1 0.00060 0.00018 0.00006
Tl2 0.00113 -0.00125 -0.00540

O21 moved by -0.00338 0.00012 -0.01461
O1 -0.00115 -0.00276 0.00276
O2 0.00477 0.00295 0.00199
O3 -0.00076 0.00047 0.00081
O4 -0.00026 -0.00044 -0.00198
O5 -0.00157 0.00044 -0.00282
O6 0.00066 -0.00015 -0.00198
O7 -0.00664 -0.01061 0.01007
O8 0.00141 -0.00090 0.00447
O9 -0.00145 -0.00045 0.00223
O10 -0.00019 0.00082 -0.00203
O11 0.00044 0.00014 -0.00229
O12 0.00037 0.00007 -0.00020
O13 -0.00625 0.00559 -0.00160
O14 -0.00969 -0.00732 -0.00247
O15 0.00323 0.02745 -0.04923
O16 0.00198 0.00141 -0.00572
O17 -0.00013 0.00145 -0.00397
O18 -0.00174 0.00061 -0.00217
O19 0.00071 -0.00137 0.00626
O20 -0.00060 0.00097 0.00588
O21 0.07015 -0.09881 0.24604
O22 0.00157 0.00142 -0.00365
O23 0.00079 0.00065 -0.00376
O24 0.00006 -0.00005 -0.00156
O25 0.00918 -0.00321 0.00008
O26 -0.00112 0.00081 0.00300
O27 -0.00243 -0.00031 0.00118
O28 -0.00095 -0.00088 -0.00180
O29 0.00029 -0.00090 -0.00275
O30 -0.00107 -0.00250 -0.00483
O31 -0.00198 0.00164 0.00472
O32 -0.01723 0.00562 0.01044
O33 -0.00108 0.00088 0.00331
O34 -0.00026 -0.00037 -0.00050
O35 0.00074 -0.00077 -0.00014
O36 0.00054 0.00004 -0.00427
K1 -0.00049 -0.00023 -0.00444
K2 0.00120 0.00077 0.00220
K3 -0.00091 0.01149 -0.00612
K4 0.00095 0.00014 0.00506
K5 -0.00149 -0.00072 -0.00355
K6 -0.00035 0.00386 0.00323
K7 0.00023 0.00044 0.00029
K8 0.00034 0.00006 -0.00397
Sb1 -0.00152 0.00032 0.00244
Sb2 0.00214 -0.00006 -0.00746
Sb3 0.00014 -0.00039 0.00357
Sb4 0.00396 -0.00609 -0.00444
Sb5 0.00049 0.00070 0.00348
Sb6 -0.07818 0.03601 -0.10930
Sb7 0.00092 -0.00429 0.00744
Sb8 0.02687 0.02794 -0.09092
Sb9 -0.00054 0.00009 0.00287
Sb10 0.00029 -0.00473 -0.01004
Sb11 0.00076 0.00212 0.00329
Sb12 0.00617 0.00765 -0.00658
Au1 -0.00074 0.00026 0.00183
Au2 0.00068 -0.00007 0.00167
Tl1 -0.00079 -0.00033 0.00514
Tl2 -0.00048 0.00346 0.00082

O22 moved by 0.01500 0.00000 0.00001
O1 -0.01112 -0.00193 0.00770
O2 0.00008 -0.00084 -0.00020
O3 -0.00003 -0.00029 -0.00001
O4 -0.00397 -0.00022 -0.00091
O5 0.00243 0.00216 -0.00045
O6 -0.00014 0.00009 -0.00120
O7 0.00021 -0.00093 0.00104
O8 0.00081 0.00114 0.00170
O9 0.00014 -0.00087 0.00047
O10 0.00231 0.00266 0.00015
O11 -0.00251 0.00935 0.00261
O12 0.00005 -0.00144 0.00108
O13 0.00024 0.00037 -0.00101
O14 0.00036 0.00052 -0.00006
O15 -0.00070 -0.00083 -0.00080
O16 -0.00147 0.00098 -0.00132
O17 -0.00323 -0.00782 0.02216
O18 0.00184 0.00403 -0.00727
O19 -0.00020 -0.00065 0.00042
O20 -0.00027 0.00035 -0.00050
O21 0.00044 0.00074 0.00010
O22 -0.12955 -0.06475 -0.07378
O23 -0.00294 -0.00374 0.00022
O24 0.01238 0.01308 -0.00218
O25 0.00047 0.00122 -0.00126
O26 -0.00082 0.00003 0.00024
O27 -0.00086 -0.00010 -0.00090
O28 0.00173 -0.00200 -0.00080
O29 0.00105 -0.00005 -0.00018
O30 0.00280 0.00020 0.00100
O31 -0.00071 -0.00065 0.00120
O32 -0.00053 -0.00069 0.00148
O33 0.00013 0.00090 0.00202
O34 0.00209 0.00112 0.00202
O35 0.00853 -0.00331 0.00173
O36 0.02412 0.00649 0.00161
K1 0.00061 -0.00066 -0.00309
K2 -0.00027 0.00049 0.00279
K3 0.00042 -0.00022 0.00335
K4 -0.00091 -0.00171 0.00104
K5 -0.00134 0.00022 -0.00435
K6 0.00008 -0.00036 0.00337
K7 -0.00081 0.00116 -0.00134
K8 0.00067 0.00133 -0.00280
Sb1 -0.00016 -0.00070 -0.00399
Sb2 -0.00087 0.00046 -0.00196
Sb3 0.00467 -0.00549 -0.00286
Sb4 -0.00028 -0.00092 0.00060
Sb5 -0.01501 0.00187 0.00281
Sb6 -0.00025 -0.00026 0.00002
Sb7 0.03264 0.00346 0.01299
Sb8 -0.00005 0.00118 0.00065
Sb9 0.06376 0.03368 0.03617
Sb10 0.00145 0.00058 0.00236
Sb11 -0.01176 0.00005 -0.00627
Sb12 0.00002 -0.00123 0.00011
Au1 0.02367 0.01019 0.00017
Au2 0.00173 0.00063 0.00468
Tl1 -0.00039 0.00063 0.00335
Tl2 -0.00078 0.00135 -0.00390

O22 moved by -0.01500 0.00000 -0.00001
O1 0.00807 -0.00141 -0.00602
O2 0.00005 -0.00023 -0.00053
O3 -0.00077 0.00045 -0.00092
O4 0.00372 -0.00052 -0.00038
O5 -0.00186 -0.00323 -0.00010
O6 -0.00023 0.00013 -0.00052
O7 0.00010 -0.00062 0.00008
O8 -0.00029 0.00134 0.00060
O9 0.00009 -0.00075 -0.00025
O10 -0.00185 -0.00145 0.00003
O11 0.00265 -0.00900 -0.00322
O12 0.00010 0.00152 0.00175
O13 0.00014 -0.00016 -0.00074
O14 0.00020 -0.00054 -0.00091
O15 -0.00054 -0.00102 -0.00083
O16 0.00269 -0.00060 0.00107
O17 0.00212 0.00837 -0.02553
O18 -0.00342 -0.00389 0.00776
O19 -0.00007 -0.00076 -0.00046
O20 -0.00034 0.00020 -0.00044
O21 0.00049 0.00081 -0.00031
O22 0.12984 0.06314 0.06611
O23 0.00206 0.00436 -0.00163
O24 -0.01157 -0.01291 0.00371
O25 -0.00040 0.00103 -0.00207
O26 -0.00077 0.00080 0.00305
O27 0.00027 -0.00037 -0.00104
O28 -0.00373 0.00027 -0.00059
O29 -0.00121 0.00035 -0.00085
O30 -0.00466 -0.00179 -0.00554
O31 -0.00090 -0.00035 0.00200
O32 -0.00054 -0.00082 0.00109
O33 0.00077 0.00059 0.00101
O34 -0.00154 -0.00136 0.00118
O35 -0.00722 0.00232 0.00168
O36 -0.02214 -0.00537 -0.00519
K1 0.00060 0.00088 -0.00282
K2 -0.00015 0.00068 0.00330
K3 -0.00135 -0.00075 0.00410
K4 -0.00031 0.00130 0.00084
K5 0.00067 -0.00119 -0.00243
K6 0.00070 -0.00041 0.00418
K7 0.00112 -0.00037 -0.00017
K8 -0.00028 0.00002 -0.00450
Sb1 0.00229 -0.00129 -0.00170
Sb2 0.00235 -0.00078 0.00150
Sb3 -0.00460 0.00322 0.00258
Sb4 0.00157 -0.00046 -0.00011
Sb5 0.01409 0.00095 -0.00363
Sb6 -0.00055 0.00090 0.00077
Sb7 -0.03119 -0.00615 -0.00987
Sb8 -0.00072 0.00118 0.00110
Sb9 -0.06349 -0.02995 -0.03561
Sb10 0.00084 -0.00164 0.00151
Sb11 0.01261 0.00122 0.00500
Sb12 0.00027 0.00333 0.00417
Au1 -0.02463 -0.00883 0.00219
Au2 -0.00075 -0.00046 -0.00459
Tl1 0.00021 -0.00077 0.00182
Tl2 0.00140 0.00088 -0.00069

O22 moved by 0.00746 0.01301 0.00001
O1 -0.00591 -0.01535 0.00490
O2 0.00004 -0.00061 -0.00069
O3 -0.00019 -0.00048 -0.00006
O4 -0.00216 0.00384 0.00625
O5 0.00365 0.00562 -0.00016
O6 -0.00303 0.00207 -0.00121
O7 0.00027 -0.00115 0.00102
O8 -0.00012 0.00159 0.00027
O9 0.00010 -0.00098 0.00052
O10 0.00278 0.00551 0.00006
O11 0.00349 0.02850 0.00672
O12 -0.00678 0.00396 0.00158
O13 0.00025 0.00035 -0.00105
O14 0.00027 0.00012 -0.00013
O15 -0.00063 -0.00062 -0.00123
O16 -0.00176 0.00526 -0.00628
O17 -0.00906 -0.01400 -0.00219
O18 0.00414 0.00100 -0.00676
O19 -0.00033 -0.00057 0.00014
O20 -0.00034 0.00037 -0.00058
O21 0.00039 0.00104 -0.00037
O22 -0.12071 -0.20463 -0.01003
O23 -0.00903 0.01877 -0.00680
O24 0.02118 0.01522 -0.00418
O25 0.00022 0.00129 -0.00075
O26 -0.00072 -0.00002 0.00004
O27 -0.00028 -0.00043 -0.00077
O28 0.00174 -0.00209 -0.00023
O29 0.00036 0.00104 -0.00037
O30 0.00492 -0.00121 0.00246
O31 -0.00056 -0.00086 0.00097
O32 -0.00030 -0.00063 0.00149
O33 0.00047 0.00068 0.00154
O34 0.00260 0.00394 0.00193
O35 0.00704 -0.00404 0.00230
O36 0.02114 0.00224 0.00103
K1 -0.00021 -0.00114 -0.00307
K2 -0.00009 0.00010 0.00235
K3 0.00004 -0.00034 0.00452
K4 -0.00230 -0.00266 0.00110
K5 -0.00017 -0.00024 -0.00336
K6 0.00020 -0.00032 0.00359
K7 0.00045 0.00043 -0.00063
K8 0.00102 0.00210 -0.00364
Sb1 0.00566 -0.01303 0.00187
Sb2 -0.00082 0.00009 -0.00100
Sb3 0.01380 -0.01877 -0.00717
Sb4 -0.00014 -0.00081 0.00080
Sb5 -0.02110 0.00353 0.00468
Sb6 -0.00026 -0.00032 0.00059
Sb7 0.02454 0.06693 -0.01519
Sb8 -0.00014 0.00061 0.00114
Sb9 0.05506 0.06720 0.02725
Sb10 0.00094 0.00076 0.00232
Sb11 -0.01098 -0.00121 -0.00527
Sb12 -0.00015 0.00102 0.00123
Au1 0.01883 0.03903 -0.00177
Au2 0.00152 0.00035 0.00384
Tl1 0.00193 0.00021 0.00079
Tl2 -0.00076 0.00176 -0.00434

O22 moved by -0.00746 -0.01301 -0.00001
O1 0.00284 0.01205 -0.00311
O2 0.00009 -0.00047 -0.00002
O3 -0.00059 0.00064 -0.00088
O4 0.00194 -0.00460 -0.00747
O5 -0.00310 -0.00668 -0.00035
O6 0.00267 -0.00184 -0.00048
O7 0.00004 -0.00041 0.00012
O8 0.00065 0.00089 0.00206
O9 0.00014 -0.00064 -0.00029
O10 -0.00239 -0.00425 0.00010
O11 -0.00310 -0.02750 -0.00724
O12 0.00693 -0.00391 0.00123
O13 0.00013 -0.00015 -0.00070
O14 0.00030 -0.00012 -0.00083
O15 -0.00062 -0.00124 -0.00040
O16 0.00300 -0.00490 0.00610
O17 0.00805 0.01476 -0.00170
O18 -0.00577 -0.00081 0.00731
O19 0.00006 -0.00084 -0.00016
O20 -0.00028 0.00018 -0.00035
O21 0.00054 0.00051 0.00017
O22 0.11935 0.20894 -0.00326
O23 0.00846 -0.01853 0.00543
O24 -0.02085 -0.01535 0.00580
O25 -0.00016 0.00097 -0.00258
O26 -0.00087 0.00085 0.00328
O27 -0.00033 -0.00003 -0.00117
O28 -0.00376 0.00039 -0.00118
O29 -0.00054 -0.00075 -0.00067
O30 -0.00673 -0.00040 -0.00701
O31 -0.00105 -0.00014 0.00224
O32 -0.00078 -0.00088 0.00110
O33 0.00043 0.00080 0.00150
O34 -0.00210 -0.00427 0.00125
O35 -0.00571 0.00312 0.00107
O36 -0.01961 -0.00136 -0.00473
K1 0.00141 0.00137 -0.00286
K2 -0.00033 0.00107 0.00371
K3 -0.00097 -0.00064 0.00291
K4 0.00108 0.00227 0.00082
K5 -0.00049 -0.00074 -0.00343
K6 0.00059 -0.00045 0.00395
K7 -0.00014 0.00039 -0.00087
K8 -0.00064 -0.00075 -0.00367
Sb1 -0.00351 0.01119 -0.00765
Sb2 0.00225 -0.00037 0.00050
Sb3 -0.01361 0.01644 0.00681
Sb4 0.00144 -0.00055 -0.00034
Sb5 0.02036 -0.00090 -0.00556
Sb6 -0.00054 0.00095 0.00019
Sb7 -0.02378 -0.07579 0.02288
Sb8 -0.00062 0.00176 0.00060
Sb9 -0.05238 -0.06302 -0.02502
Sb10 0.00136 -0.00184 0.00153
Sb11 0.01191 0.00255 0.00412
Sb12 0.00046 0.00101 0.00300
Au1 -0.01977 -0.03782 0.00373
Au2 -0.00057 -0.00017 -0.00374
Tl1 -0.00212 -0.00038 0.00446
Tl2 0.00138 0.00043 -0.00022

O22 moved by 0.00338 -0.00012 0.01461
O1 -0.00062 -0.00182 0.01449
O2 0.00016 -0.00278 0.00121
O3 0.00191 -0.00052 0.00087
O4 -0.00007 0.01089 -0.00008
O5 0.00007 0.00042 -0.00212
O6 -0.00089 -0.00003 -0.00237
O7 -0.00019 -0.00204 0.00331
O8 0.00288 0.00287 0.00831
O9 0.00093 -0.00136 0.00288
O10 0.00022 0.00156 -0.00280
O11 -0.00115 -0.00251 -0.00645
O12 -0.00038 -0.00027 -0.00215
O13 0.00043 -0.00008 -0.00009
O14 0.00096 0.00262 0.00118
O15 -0.00108 -0.00132 0.00015
O16 0.00121 -0.00699 0.00003
O17 0.02994 -0.01991 0.06214
O18 -0.01022 -0.00590 -0.00004
O19 -0.00053 -0.00006 0.00257
O20 -0.00024 0.00051 0.00126
O21 0.00050 0.00006 0.00204
O22 -0.09749 0.02329 -0.38509
O23 -0.00168 -0.00022 -0.00653
O24 0.00535 0.00534 -0.00668
O25 0.00082 0.00152 -0.00049
O26 -0.00185 0.00022 0.00323
O27 -0.00273 0.00105 0.00023
O28 -0.00084 -0.00005 -0.00256
O29 0.00028 -0.00030 -0.00116
O30 0.00734 0.00168 -0.00252
O31 -0.00144 -0.00028 0.00411
O32 -0.00054 -0.00071 0.00351
O33 -0.00049 0.00118 0.00448
O34 0.00064 -0.00075 -0.00054
O35 0.00196 -0.00037 -0.00204
O36 0.00226 0.00119 -0.00991
K1 0.00044 0.00020 -0.00498
K2 -0.00030 0.00026 0.00045
K3 0.00042 0.00060 -0.00104
K4 -0.00055 -0.00045 0.00284
K5 -0.00279 0.00079 -0.00695
K6 0.00028 -0.00054 0.00136
K7 -0.00129 0.00182 0.00063
K8 0.00219 -0.00031 -0.00673
Sb1 -0.00073 0.00282 0.00136
Sb2 -0.00781 0.00688 -0.00963
Sb3 0.00227 -0.00810 0.00881
Sb4 -0.00006 0.00051 -0.00403
Sb5 0.00297 0.00297 0.01049
Sb6 -0.00033 -0.00105 -0.00316
Sb7 0.01442 -0.02893 0.07271
Sb8 0.00099 0.00299 -0.00222
Sb9 0.04351 0.02105 0.08207
Sb10 0.00292 -0.00054 -0.00134
Sb11 -0.00337 0.00139 0.00454
Sb12 0.00196 -0.00988 -0.00716
Au1 0.01059 0.00173 0.17019
Au2 -0.00060 0.00087 0.00451
Tl1 0.00024 -0.00143 0.00677
Tl2 -0.00080 0.00025 -0.00185

O22 moved by -0.00338 0.00012 -0.01461
O1 -0.00247 -0.00149 -0.01350
O2 -0.00003 0.00176 -0.00192
O3 -0.00276 0.00067 -0.00178
O4 -0.00015 -0.01145 -0.00119
O5 0.00052 -0.00147 0.00152
O6 0.00052 0.00024 0.00062
O7 0.00051 0.00053 -0.00220
O8 -0.00239 -0.00043 -0.00609
O9 -0.00073 -0.00026 -0.00266
O10 0.00027 -0.00035 0.00298
O11 0.00129 0.00271 0.00572
O12 0.00054 0.00033 0.00496
O13 -0.00006 0.00028 -0.00165
O14 -0.00043 -0.00267 -0.00213
O15 -0.00015 -0.00053 -0.00176
O16 0.00000 0.00731 -0.00031
O17 -0.02975 0.01966 -0.06323
O18 0.00855 0.00604 0.00041
O19 0.00026 -0.00138 -0.00260
O20 -0.00038 0.00004 -0.00221
O21 0.00042 0.00148 -0.00224
O22 0.09597 -0.02174 0.39084
O23 0.00085 0.00091 0.00501
O24 -0.00439 -0.00485 0.00814
O25 -0.00075 0.00074 -0.00281
O26 0.00027 0.00062 0.00008
O27 0.00219 -0.00155 -0.00216
O28 -0.00114 -0.00167 0.00111
O29 -0.00044 0.00058 0.00008
O30 -0.00911 -0.00323 -0.00206
O31 -0.00018 -0.00072 -0.00091
O32 -0.00053 -0.00079 -0.00094
O33 0.00143 0.00029 -0.00147
O34 -0.00013 0.00046 0.00370
O35 -0.00059 -0.00060 0.00542
O36 -0.00106 -0.00028 0.00618
K1 0.00077 0.00002 -0.00090
K2 -0.00013 0.00092 0.00564
K3 -0.00132 -0.00155 0.00848
K4 -0.00066 0.00004 -0.00100
K5 0.00208 -0.00174 0.00018
K6 0.00050 -0.00024 0.00621
K7 0.00160 -0.00100 -0.00219
K8 -0.00179 0.00166 -0.00055
Sb1 0.00287 -0.00477 -0.00695
Sb2 0.00945 -0.00734 0.00923
Sb3 -0.00229 0.00582 -0.00893
Sb4 0.00139 -0.00189 0.00450
Sb5 -0.00400 -0.00020 -0.01116
Sb6 -0.00047 0.00171 0.00394
Sb7 -0.01350 0.02274 -0.06772
Sb8 -0.00178 -0.00068 0.00395
Sb9 -0.04124 -0.01679 -0.08141
Sb10 -0.00069 -0.00053 0.00519
Sb11 0.00428 -0.00002 -0.00555
Sb12 -0.00170 0.01218 0.01149
Au1 -0.01186 -0.00004 -0.18438
Au2 0.00152 -0.00071 -0.00451
Tl1 -0.00043 0.00128 -0.00167
Tl2 0.00142 0.00197 -0.00282

O23 moved by 0.01500 0.00000 0.00001
O1 -0.00154 -0.00150 0.00215
O2 0.00008 -0.00227 -0.00147
O3 -0.00043 -0.00046 -0.00030
O4 0.00260 -0.00344 -0.00039
O5 0.00464 0.00153 -0.00070
O6 0.00511 -0.00553 0.00849
O7 0.00057 -0.00095 -0.00028
O8 0.00000 0.00122 0.00110
O9 0.00004 -0.00109 -0.00007
O10 0.00940 0.00419 0.00099
O11 0.00275 -0.00166 -0.00045
O12 0.01459 -0.01423 0.00256
O13 0.00005 0.00040 -0.00081
O14 -0.00004 -0.00012 0.00003
O15 0.00017 -0.00103 -0.00093
O16 -0.00312 0.01019 -0.03070
O17 -0.00556 -0.00144 -0.00107
O18 0.00309 -0.00312 -0.00575
O19 -0.00076 -0.00080 -0.00012
O20 -0.00040 0.00039 -0.00078
O21 0.00102 0.00082 -0.00147
O22 -0.00072 -0.00756 -0.00235
O23 -0.17692 0.08187 0.10162
O24 0.03059 -0.00905 -0.00669
O25 0.00371 0.00160 -0.00746
O26 -0.00037 0.00123 0.00095
O27 -0.00308 0.00061 -0.00263
O28 0.00056 -0.00047 -0.00100
O29 -0.00261 -0.00047 0.00012
O30 -0.00075 -0.00070 -0.00169
O31 -0.00032 -0.00014 0.00059
O32 -0.00059 -0.00113 -0.00004
O33 0.00045 0.00130 0.00061
O34 -0.00290 0.00737 0.00001
O35 0.00303 -0.00227 0.00189
O36 0.00076 0.00190 -0.00038
K1 -0.00084 -0.00091 -0.00147
K2 -0.00067 0.00071 0.00282
K3 -0.00049 0.00018 0.00568
K4 -0.00268 -0.00275 -0.00181
K5 0.00040 -0.00141 -0.00437
K6 0.00040 -0.00068 0.00432
K7 0.00113 0.00172 -0.00029
K8 0.00021 0.00182 -0.00328
Sb1 0.04355 -0.01252 -0.00672
Sb2 0.00038 0.00137 0.00027
Sb3 -0.01749 -0.00214 -0.00314
Sb4 0.00005 -0.00122 0.00079
Sb5 -0.01848 0.00378 0.00752
Sb6 -0.00020 -0.00004 0.00047
Sb7 0.09854 -0.04766 -0.05504
Sb8 -0.00206 0.00369 0.00360
Sb9 0.00261 0.00549 -0.00005
Sb10 0.00208 -0.00233 0.00518
Sb11 -0.00186 -0.00073 0.00098
Sb12 0.00214 0.00002 0.00204
Au1 -0.00037 0.00084 -0.00204
Au2 0.00063 -0.00021 -0.00030
Tl1 0.01190 -0.00316 -0.00372
Tl2 -0.00196 0.00099 -0.00499

O23 moved by -0.01500 0.00000 -0.00001
O1 -0.00150 -0.00182 -0.00029
O2 0.00005 0.00120 0.00075
O3 -0.00038 0.00063 -0.00065
O4 -0.00278 0.00265 -0.00095
O5 -0.00409 -0.00263 0.00017
O6 -0.00543 0.00567 -0.01004
O7 -0.00025 -0.00060 0.00140
O8 0.00052 0.00125 0.00119
O9 0.00018 -0.00053 0.00028
O10 -0.00897 -0.00302 -0.00083
O11 -0.00257 0.00179 -0.00015
O12 -0.01428 0.01393 0.00025
O13 0.00032 -0.00019 -0.00094
O14 0.00060 0.00009 -0.00100
O15 -0.00141 -0.00082 -0.00071
O16 0.00476 -0.01005 0.03072
O17 0.00465 0.00217 -0.00256
O18 -0.00458 0.00326 0.00617
O19 0.00049 -0.00062 0.00008
O20 -0.00022 0.00017 -0.00017
O21 -0.00009 0.00074 0.00125
O22 0.00428 0.00974 -0.00076
O23 0.18040 -0.08674 -0.10712
O24 -0.03061 0.00967 0.00826
O25 -0.00364 0.00064 0.00410
O26 -0.00122 -0.00038 0.00235
O27 0.00250 -0.00109 0.00069
O28 -0.00258 -0.00122 -0.00042
O29 0.00243 0.00083 -0.00122
O30 -0.00101 -0.00086 -0.00285
O31 -0.00129 -0.00086 0.00259
O32 -0.00048 -0.00038 0.00260
O33 0.00046 0.00019 0.00241
O34 0.00349 -0.00747 0.00312
O35 -0.00175 0.00141 0.00151
O36 0.00045 -0.00089 -0.00320
K1 0.00203 0.00113 -0.00443
K2 0.00025 0.00047 0.00327
K3 -0.00043 -0.00114 0.00178
K4 0.00145 0.00238 0.00369
K5 -0.00107 0.00045 -0.00240
K6 0.00038 -0.00011 0.00324
K7 -0.00079 -0.00094 -0.00125
K8 0.00018 -0.00048 -0.00401
Sb1 -0.04147 0.01090 0.00069
Sb2 0.00112 -0.00173 -0.00068
Sb3 0.01754 -0.00004 0.00287
Sb4 0.00126 -0.00017 -0.00030
Sb5 0.01771 -0.00113 -0.00845
Sb6 -0.00060 0.00069 0.00033
Sb7 -0.10190 0.04985 0.06311
Sb8 0.00127 -0.00133 -0.00183
Sb9 -0.00495 -0.00495 -0.00265
Sb10 0.00019 0.00125 -0.00129
Sb11 0.00281 0.00190 -0.00204
Sb12 -0.00185 0.00212 0.00227
Au1 -0.00083 0.00046 0.00301
Au2 0.00033 0.00037 0.00031
Tl1 -0.01169 0.00301 0.00832
Tl2 0.00259 0.00122 0.00042

O23 moved by 0.00746 0.01301 0.00001
O1 -0.00176 -0.00186 -0.00060
O2 -0.00008 -0.00116 -0.00118
O3 -0.00090 0.00021 -0.00032
O4 -0.00155 0.00356 -0.00084
O5 0.00053 -0.00050 0.00025
O6 -0.00348 -0.00388 -0.00039
O7 0.00058 -0.00043 -0.00022
O8 -0.00012 0.00095 0.00065
O9 -0.00026 -0.00070 -0.00007
O10 0.00167 0.00016 0.00100
O11 -0.00021 0.00288 -0.00026
O12 -0.01168 0.00216 0.00064
O13 0.00015 0.00029 -0.00052
O14 -0.00003 -0.00074 -0.00047
O15 0.00001 -0.00087 -0.00094
O16 0.00774 -0.01086 -0.02857
O17 -0.00351 0.01178 0.00910
O18 -0.00248 -0.00160 0.00071
O19 -0.00040 -0.00115 -0.00042
O20 -0.00041 0.00045 -0.00081
O21 0.00076 0.00077 -0.00113
O22 -0.00308 0.01747 -0.00148
O23 -0.01715 -0.14799 0.07562
O24 0.00432 -0.00595 -0.00052
O25 0.00127 0.00161 -0.00415
O26 -0.00065 0.00076 0.00146
O27 -0.00083 0.00005 -0.00156
O28 0.00012 0.00052 -0.00106
O29 -0.00027 0.00481 -0.00572
O30 0.00365 0.00188 -0.00310
O31 -0.00059 -0.00026 0.00104
O32 -0.00051 -0.00102 0.00036
O33 0.00073 0.00090 0.00087
O34 0.00792 0.03136 -0.00497
O35 -0.00023 0.00359 0.00159
O36 0.00744 0.00568 -0.00183
K1 -0.00092 -0.00059 -0.00160
K2 -0.00008 0.00054 0.00351
K3 -0.00014 0.00075 0.00437
K4 -0.00367 -0.00067 -0.00164
K5 -0.00093 0.00047 -0.00467
K6 0.00007 -0.00091 0.00450
K7 0.00172 -0.00076 -0.00322
K8 0.00121 0.00018 -0.00338
Sb1 0.01280 0.07700 -0.04632
Sb2 0.00182 -0.00060 0.00096
Sb3 0.00639 0.00059 0.00196
Sb4 0.00092 -0.00150 0.00063
Sb5 -0.00234 -0.00039 0.00126
Sb6 -0.00044 0.00071 0.00090
Sb7 0.00932 0.03851 -0.00275
Sb8 -0.00169 0.00178 0.00266
Sb9 -0.00970 -0.01545 -0.00262
Sb10 0.00120 -0.00128 0.00341
Sb11 -0.00650 -0.01513 0.00688
Sb12 0.00059 0.00255 0.00332
Au1 -0.00071 0.00081 0.00421
Au2 0.00042 -0.00028 0.00024
Tl1 0.00386 -0.00028 -0.00177
Tl2 0.00009 0.00112 -0.00302

O23 moved by -0.00746 -0.01301 -0.00001
O1 -0.00127 -0.00147 0.00246
O2 0.00021 0.00011 0.00044
O3 0.00010 -0.00005 -0.00062
O4 0.00135 -0.00432 -0.00050
O5 0.00006 -0.00056 -0.00082
O6 0.00312 0.00416 -0.00130
O7 -0.00027 -0.00112 0.00133
O8 0.00064 0.00152 0.00165
O9 0.00049 -0.00092 0.00029
O10 -0.00116 0.00105 -0.00080
O11 0.00038 -0.00272 -0.00035
O12 0.01203 -0.00218 0.00222
O13 0.00022 -0.00008 -0.00124
O14 0.00060 0.00072 -0.00050
O15 -0.00126 -0.00098 -0.00070
O16 -0.00642 0.01156 0.02850
O17 0.00243 -0.01092 -0.01255
O18 0.00095 0.00171 -0.00036
O19 0.00013 -0.00027 0.00038
O20 -0.00021 0.00011 -0.00014
O21 0.00016 0.00079 0.00091
O22 0.00643 -0.01524 -0.00164
O23 0.01423 0.15366 -0.08039
O24 -0.00326 0.00638 0.00199
O25 -0.00123 0.00065 0.00085
O26 -0.00094 0.00007 0.00183
O27 0.00026 -0.00053 -0.00038
O28 -0.00212 -0.00224 -0.00035
O29 0.00014 -0.00442 0.00470
O30 -0.00547 -0.00346 -0.00140
O31 -0.00102 -0.00074 0.00215
O32 -0.00056 -0.00049 0.00221
O33 0.00018 0.00057 0.00215
O34 -0.00772 -0.03260 0.00821
O35 0.00163 -0.00465 0.00182
O36 -0.00629 -0.00469 -0.00177
K1 0.00212 0.00080 -0.00430
K2 -0.00034 0.00062 0.00258
K3 -0.00078 -0.00171 0.00308
K4 0.00248 0.00024 0.00353
K5 0.00025 -0.00142 -0.00212
K6 0.00072 0.00013 0.00305
K7 -0.00141 0.00158 0.00172
K8 -0.00083 0.00116 -0.00392
Sb1 -0.00899 -0.08329 0.04430
Sb2 -0.00032 0.00025 -0.00138
Sb3 -0.00637 -0.00290 -0.00227
Sb4 0.00038 0.00012 -0.00014
Sb5 0.00133 0.00325 -0.00199
Sb6 -0.00035 -0.00007 -0.00010
Sb7 -0.00745 -0.04213 0.00545
Sb8 0.00092 0.00055 -0.00090
Sb9 0.00750 0.01590 -0.00007
Sb10 0.00106 0.00023 0.00045
Sb11 0.00740 0.01659 -0.00816
Sb12 -0.00031 -0.00040 0.00098
Au1 -0.00049 0.00049 -0.00324
Au2 0.00053 0.00047 -0.00018
Tl1 -0.00413 0.00004 0.00691
Tl2 0.00053 0.00112 -0.00159

O23 moved by 0.00338 -0.00012 0.01461
O1 -0.00109 -0.00182 0.00223
O2 0.00009 0.00056 0.00136
O3 -0.00028 -0.00036 0.00067
O4 0.00104 -0.00070 -0.00282
O5 0.00150 0.00131 -0.00324
O6 0.01090 -0.00736 0.00124
O7 -0.00035 -0.00090 0.00252
O8 0.00078 0.00160 0.00308
O9 0.00018 -0.00104 0.00170
O10 0.00139 0.00186 -0.00487
O11 0.00074 -0.00059 -0.00247
O12 -0.00012 0.00025 -0.00490
O13 0.00029 0.00033 0.00038
O14 0.00045 0.00044 0.00138
O15 -0.00096 -0.00094 0.00062
O16 -0.03134 -0.01161 0.04609
O17 -0.00296 0.01233 -0.00245
O18 -0.00619 0.00201 -0.00211
O19 -0.00011 -0.00041 0.00224
O20 -0.00003 0.00009 0.00111
O21 0.00004 0.00043 0.00279
O22 0.00214 -0.00853 -0.00774
O23 0.06115 0.05255 -0.20913
O24 0.01246 -0.00211 -0.00805
O25 -0.00212 0.00107 0.00461
O26 -0.00123 -0.00016 0.00302
O27 0.00041 -0.00062 0.00017
O28 -0.00071 -0.00122 -0.00205
O29 -0.00195 -0.00753 -0.00095
O30 0.00012 -0.00101 -0.00451
O31 -0.00144 -0.00073 0.00343
O32 -0.00019 -0.00001 0.00392
O33 0.00069 0.00038 0.00338
O34 0.00108 0.00397 -0.00545
O35 0.00112 -0.00157 -0.00037
O36 0.00074 -0.00002 -0.00508
K1 0.00261 0.00128 -0.00489
K2 -0.00065 0.00070 0.00117
K3 0.00014 -0.00197 0.00018
K4 -0.00317 -0.00223 0.00065
K5 -0.00217 -0.00197 -0.00613
K6 0.00033 0.00008 0.00248
K7 0.00035 -0.00082 -0.00014
K8 0.00038 0.00105 -0.00473
Sb1 0.00749 -0.05353 0.08425
Sb2 0.00041 -0.00055 -0.00353
Sb3 -0.00959 -0.00048 0.01011
Sb4 0.00099 -0.00016 -0.00257
Sb5 -0.00162 0.00286 0.00760
Sb6 -0.00071 0.00026 -0.00324
Sb7 -0.03684 0.01958 0.08250
Sb8 0.00100 -0.00080 -0.00392
Sb9 -0.00033 -0.00235 0.01052
Sb10 0.00007 0.00075 -0.00280
Sb11 0.00213 0.00409 0.00529
Sb12 -0.00054 0.00103 -0.00178
Au1 -0.00074 0.00089 -0.00002
Au2 0.00067 0.00031 0.00089
Tl1 -0.00716 0.00019 0.01087
Tl2 0.00071 0.00183 -0.00251

O23 moved by -0.00338 0.00012 -0.01461
O1 -0.00194 -0.00151 -0.00035
O2 0.00004 -0.00163 -0.00209
O3 -0.00053 0.00052 -0.00161
O4 -0.00121 -0.00010 0.00146
O5 -0.00092 -0.00238 0.00265
O6 -0.01109 0.00744 -0.00284
O7 0.00066 -0.00065 -0.00140
O8 -0.00026 0.00087 -0.00078
O9 0.00004 -0.00059 -0.00149
O10 -0.00092 -0.00064 0.00506
O11 -0.00057 0.00072 0.00185
O12 0.00028 -0.00020 0.00772
O13 0.00009 -0.00014 -0.00213
O14 0.00010 -0.00046 -0.00235
O15 -0.00028 -0.00092 -0.00225
O16 0.03146 0.01149 -0.04494
O17 0.00191 -0.01150 -0.00122
O18 0.00463 -0.00184 0.00247
O19 -0.00016 -0.00101 -0.00228
O20 -0.00058 0.00046 -0.00206
O21 0.00089 0.00112 -0.00299
O22 0.00140 0.01050 0.00470
O23 -0.06044 -0.04774 0.20421
O24 -0.01143 0.00248 0.00954
O25 0.00218 0.00118 -0.00795
O26 -0.00036 0.00101 0.00029
O27 -0.00096 0.00014 -0.00210
O28 -0.00130 -0.00049 0.00062
O29 0.00178 0.00783 -0.00013
O30 -0.00191 -0.00057 -0.00004
O31 -0.00017 -0.00027 -0.00024
O32 -0.00089 -0.00150 -0.00135
O33 0.00022 0.00111 -0.00036
O34 -0.00058 -0.00413 0.00858
O35 0.00022 0.00062 0.00376
O36 0.00044 0.00100 0.00150
K1 -0.00140 -0.00105 -0.00100
K2 0.00023 0.00047 0.00492
K3 -0.00106 0.00099 0.00725
K4 0.00197 0.00184 0.00120
K5 0.00148 0.00099 -0.00065
K6 0.00046 -0.00085 0.00509
K7 -0.00004 0.00163 -0.00141
K8 0.00000 0.00030 -0.00255
Sb1 -0.00486 0.04683 -0.08770
Sb2 0.00109 0.00021 0.00311
Sb3 0.00960 -0.00175 -0.01027
Sb4 0.00031 -0.00121 0.00305
Sb5 0.00065 -0.00009 -0.00827
Sb6 -0.00009 0.00039 0.00403
Sb7 0.03668 -0.02173 -0.07929
Sb8 -0.00178 0.00315 0.00567
Sb9 -0.00192 0.00293 -0.01313
Sb10 0.00220 -0.00183 0.00667
Sb11 -0.00120 -0.00281 -0.00632
Sb12 0.00082 0.00109 0.00609
Au1 -0.00046 0.00039 0.00094
Au2 0.00029 -0.00015 -0.00089
Tl1 0.00725 -0.00033 -0.00586
Tl2 -0.00009 0.00038 -0.00211

O24 moved by 0.01500 0.00000 0.00001
O1 -0.00208 -0.00188 -0.00105
O2 -0.00034 -0.00044 -0.00066
O3 -0.00107 -0.00274 0.00191
O4 0.00031 0.00334 0.00002
O5 0.00752 0.00603 -0.00968
O6 0.00815 -0.00001 -0.00068
O7 0.00005 -0.00059 0.00046
O8 -0.00007 0.00131 0.00097
O9 0.00004 -0.00093 0.00094
O10 0.03004 0.01237 -0.00208
O11 0.00015 0.00839 0.00046
O12 0.00602 -0.00028 0.00129
O13 0.00050 -0.00024 -0.00103
O14 -0.00095 0.00042 -0.00039
O15 -0.00072 -0.00073 -0.00078
O16 0.00678 -0.00557 0.00925
O17 0.00210 0.00538 0.00308
O18 -0.02414 0.00073 0.00114
O19 0.00015 -0.00082 0.00025
O20 -0.00016 0.00016 -0.00041
O21 0.00027 0.00065 0.00035
O22 0.01378 0.01852 0.00079
O23 0.03065 -0.01304 0.00438
O24 -0.28442 -0.01189 -0.02378
O25 0.00178 0.00227 -0.00178
O26 -0.00040 0.00040 0.00155
O27 0.00040 -0.00060 -0.00065
O28 0.00229 -0.00549 -0.00630
O29 0.00020 -0.00389 -0.00107
O30 0.00009 -0.00088 -0.00214
O31 -0.00080 -0.00040 0.00189
O32 -0.00075 -0.00063 0.00134
O33 0.00076 0.00056 0.00134
O34 0.00048 -0.00943 0.00100
O35 0.01295 -0.01827 -0.00219
O36 0.00500 0.00048 -0.00176
K1 0.00274 0.00019 -0.00309
K2 -0.00071 0.00020 0.00374
K3 -0.00009 -0.00103 0.00238
K4 0.00195 0.00008 0.00117
K5 -0.00218 -0.00055 -0.00360
K6 0.00035 -0.00009 0.00387
K7 0.00061 0.00148 -0.00087
K8 0.00039 0.00052 -0.00384
Sb1 -0.00967 0.02131 -0.00889
Sb2 0.00338 -0.00081 -0.00012
Sb3 -0.01117 -0.02215 0.00404
Sb4 -0.00081 -0.00031 -0.00038
Sb5 0.09214 -0.01939 -0.03940
Sb6 -0.00083 0.00044 0.00014
Sb7 0.12952 0.03155 0.06190
Sb8 0.00025 0.00050 0.00062
Sb9 -0.00912 -0.01010 -0.00624
Sb10 0.00077 -0.00022 0.00206
Sb11 -0.00811 0.01173 0.00442
Sb12 -0.00027 0.00236 0.00306
Au1 -0.00039 0.00090 0.00458
Au2 0.00005 0.00018 0.00011
Tl1 -0.00658 0.00014 0.00388
Tl2 0.00318 0.00083 -0.00552

O24 moved by -0.01500 0.00000 -0.00001
O1 -0.00095 -0.00145 0.00290
O2 0.00048 -0.00062 -0.00007
O3 0.00025 0.00291 -0.00285
O4 -0.00050 -0.00414 -0.00136
O5 -0.00695 -0.00720 0.00932
O6 -0.00849 0.00021 -0.00098
O7 0.00026 -0.00096 0.00066
O8 0.00058 0.00117 0.00132
O9 0.00017 -0.00070 -0.00074
O10 -0.03050 -0.01138 0.00224
O11 0.00007 -0.00826 -0.00107
O12 -0.00583 0.00028 0.00154
O13 -0.00013 0.00045 -0.00072
O14 0.00150 -0.00046 -0.00058
O15 -0.00052 -0.00112 -0.00084
O16 -0.00555 0.00580 -0.00922
O17 -0.00320 -0.00468 -0.00677
O18 0.02248 -0.00087 -0.00126
O19 -0.00042 -0.00060 -0.00028
O20 -0.00045 0.00039 -0.00054
O21 0.00065 0.00090 -0.00056
O22 -0.01016 -0.01618 -0.00394
O23 -0.03054 0.01329 -0.00577
O24 0.28344 0.00461 0.01254
O25 -0.00170 0.00000 -0.00155
O26 -0.00118 0.00044 0.00175
O27 -0.00098 0.00013 -0.00130
O28 -0.00422 0.00373 0.00485
O29 -0.00037 0.00415 0.00004
O30 -0.00187 -0.00070 -0.00240
O31 -0.00081 -0.00060 0.00128
O32 -0.00032 -0.00087 0.00122
O33 0.00015 0.00092 0.00168
O34 -0.00002 0.00910 0.00218
O35 -0.01167 0.01762 0.00555
O36 -0.00382 0.00049 -0.00184
K1 -0.00153 0.00001 -0.00280
K2 0.00028 0.00098 0.00234
K3 -0.00081 0.00005 0.00509
K4 -0.00317 -0.00037 0.00079
K5 0.00150 -0.00042 -0.00319
K6 0.00043 -0.00069 0.00369
K7 -0.00029 -0.00067 -0.00064
K8 -0.00001 0.00086 -0.00345
Sb1 0.01184 -0.02304 0.00305
Sb2 -0.00186 0.00047 -0.00029
Sb3 0.01113 0.02001 -0.00439
Sb4 0.00212 -0.00106 0.00088
Sb5 -0.10015 0.02570 0.04453
Sb6 0.00004 0.00021 0.00064
Sb7 -0.11917 -0.03029 -0.05145
Sb8 -0.00103 0.00184 0.00113
Sb9 0.00681 0.01061 0.00355
Sb10 0.00148 -0.00086 0.00182
Sb11 0.00906 -0.01035 -0.00558
Sb12 0.00056 -0.00022 0.00125
Au1 -0.00081 0.00040 -0.00359
Au2 0.00090 -0.00002 -0.00008
Tl1 0.00637 -0.00029 0.00142
Tl2 -0.00259 0.00140 0.00088

O24 moved by 0.00746 0.01301 0.00001
O1 -0.00197 -0.00197 -0.00099
O2 -0.00003 -0.00022 -0.00049
O3 -0.00088 -0.00129 0.00101
O4 0.00051 0.00358 -0.00092
O5 0.00970 0.00130 -0.01092
O6 0.00396 0.00082 -0.00105
O7 0.00023 -0.00039 0.00047
O8 0.00013 0.00118 0.00100
O9 0.00013 -0.00060 0.00081
O10 0.02245 0.00441 -0.00070
O11 0.00213 0.00985 -0.00053
O12 0.00301 0.00092 0.00165
O13 -0.00002 0.00050 -0.00003
O14 -0.00014 -0.00058 -0.00007
O15 0.00000 -0.00083 0.00016
O16 -0.00140 -0.00479 -0.00072
O17 0.00290 0.00278 0.00177
O18 -0.01177 0.00339 0.03065
O19 -0.00003 -0.00094 0.00015
O20 -0.00029 0.00062 0.00005
O21 0.00041 0.00039 0.00036
O22 0.01926 0.01875 0.00163
O23 0.00677 -0.00787 0.00166
O24 -0.15138 -0.11623 -0.10352
O25 0.00016 0.00109 -0.00203
O26 -0.00062 0.00053 0.00167
O27 0.00016 -0.00071 -0.00055
O28 -0.00192 -0.00315 -0.00157
O29 -0.00026 0.00050 -0.00119
O30 -0.00048 0.00072 -0.00223
O31 -0.00091 -0.00033 0.00239
O32 -0.00069 -0.00099 0.00111
O33 0.00051 0.00043 0.00160
O34 -0.00167 0.00124 0.00068
O35 -0.00613 0.00049 0.00288
O36 0.00243 0.00146 -0.00186
K1 0.00166 -0.00001 -0.00137
K2 -0.00057 0.00019 0.00376
K3 -0.00100 0.00005 0.00233
K4 0.00014 0.00634 0.00444
K5 -0.00126 0.00011 -0.00336
K6 0.00063 -0.00060 0.00364
K7 0.00073 0.00002 -0.00046
K8 0.00025 -0.00105 -0.00467
Sb1 -0.00020 0.00500 -0.00508
Sb2 0.00237 -0.00122 0.00011
Sb3 -0.00994 -0.01617 0.00241
Sb4 0.00002 -0.00170 -0.00071
Sb5 0.02199 0.03650 0.01046
Sb6 -0.00052 0.00048 -0.00091
Sb7 0.10126 0.06299 0.06953
Sb8 -0.00088 0.00120 0.00050
Sb9 -0.00910 -0.01249 -0.00702
Sb10 0.00136 0.00001 0.00151
Sb11 0.00103 -0.00181 -0.00173
Sb12 0.00007 0.00299 0.00261
Au1 -0.00010 0.00122 0.00475
Au2 0.00019 0.00013 0.00049
Tl1 -0.00311 0.00044 0.00155
Tl2 0.00070 0.00332 -0.00509

O24 moved by -0.00746 -0.01301 -0.00001
O1 -0.00107 -0.00136 0.00283
O2 0.00016 -0.00083 -0.00024
O3 0.00007 0.00144 -0.00194
O4 -0.00071 -0.00434 -0.00039
O5 -0.00922 -0.00235 0.01053
O6 -0.00432 -0.00060 -0.00065
O7 0.00008 -0.00116 0.00065
O8 0.00039 0.00129 0.00129
O9 0.00009 -0.00103 -0.00060
O10 -0.02231 -0.00311 0.00086
O11 -0.00199 -0.00971 -0.00006
O12 -0.00284 -0.00086 0.00119
O13 0.00040 -0.00030 -0.00173
O14 0.00069 0.00056 -0.00090
O15 -0.00124 -0.00102 -0.00180
O16 0.00258 0.00507 0.00057
O17 -0.00399 -0.00211 -0.00545
O18 0.00982 -0.00343 -0.02995
O19 -0.00024 -0.00048 -0.00019
O20 -0.00033 -0.00007 -0.00100
O21 0.00051 0.00117 -0.00057
O22 -0.01521 -0.01615 -0.00472
O23 -0.00740 0.00825 -0.00304
O24 0.14519 0.11587 0.10062
O25 -0.00008 0.00117 -0.00130
O26 -0.00097 0.00030 0.00163
O27 -0.00073 0.00023 -0.00139
O28 -0.00003 0.00141 0.00009
O29 0.00009 -0.00023 0.00014
O30 -0.00128 -0.00231 -0.00230
O31 -0.00070 -0.00067 0.00080
O32 -0.00039 -0.00051 0.00146
O33 0.00040 0.00105 0.00141
O34 0.00219 -0.00159 0.00251
O35 0.00754 -0.00157 0.00049
O36 -0.00116 -0.00049 -0.00172
K1 -0.00046 0.00023 -0.00453
K2 0.00015 0.00098 0.00233
K3 0.00008 -0.00103 0.00512
K4 -0.00129 -0.00705 -0.00289
K5 0.00057 -0.00107 -0.00342
K6 0.00015 -0.00018 0.00392
K7 -0.00040 0.00079 -0.00107
K8 0.00014 0.00240 -0.00262
Sb1 0.00238 -0.00685 -0.00071
Sb2 -0.00085 0.00086 -0.00052
Sb3 0.01003 0.01384 -0.00270
Sb4 0.00128 0.00033 0.00121
Sb5 -0.02239 -0.03401 -0.01170
Sb6 -0.00028 0.00016 0.00171
Sb7 -0.09332 -0.06473 -0.06141
Sb8 0.00011 0.00114 0.00126
Sb9 0.00670 0.01298 0.00422
Sb10 0.00090 -0.00108 0.00237
Sb11 -0.00023 0.00322 0.00064
Sb12 0.00021 -0.00084 0.00171
Au1 -0.00108 0.00009 -0.00373
Au2 0.00075 0.00004 -0.00046
Tl1 0.00290 -0.00059 0.00364
Tl2 -0.00005 -0.00114 0.00050

O24 moved by 0.00338 -0.00012 0.01461
O1 -0.00186 -0.00180 0.00178
O2 -0.00022 -0.00067 0.00034
O3 -0.00137 -0.00478 0.00445
O4 0.00067 -0.00040 -0.00261
O5 -0.00923 -0.00434 -0.00176
O6 0.00144 -0.00034 -0.00285
O7 -0.00014 -0.00081 0.00203
O8 0.00041 0.00164 0.00305
O9 0.00056 -0.00143 0.00341
O10 0.01294 0.00501 -0.00659
O11 0.00107 0.00131 -0.00311
O12 0.00121 0.00053 -0.00074
O13 0.00033 0.00024 0.00053
O14 -0.00093 0.00044 0.00151
O15 -0.00032 -0.00073 0.00104
O16 0.01209 -0.00535 0.00164
O17 0.00552 0.00582 -0.00219
O18 -0.00408 0.03476 0.04805
O19 -0.00051 -0.00056 0.00203
O20 -0.00018 0.00072 0.00145
O21 0.00047 0.00019 0.00229
O22 0.00145 0.00085 -0.00784
O23 -0.00071 0.00007 -0.00666
O24 -0.08412 -0.10739 -0.23250
O25 0.00347 0.00375 0.00171
O26 -0.00049 0.00047 0.00294
O27 -0.00032 -0.00043 -0.00013
O28 -0.00572 0.00249 -0.00251
O29 -0.00071 -0.00137 -0.00257
O30 -0.00081 -0.00059 -0.00356
O31 -0.00105 -0.00024 0.00449
O32 -0.00011 -0.00064 0.00424
O33 0.00030 0.00051 0.00296
O34 -0.00056 -0.00228 -0.00152
O35 0.00466 -0.00691 -0.00545
O36 0.00129 0.00033 -0.00455
K1 0.00107 0.00216 -0.00544
K2 -0.00012 0.00064 0.00137
K3 -0.00183 -0.00027 -0.00049
K4 -0.00053 0.00527 0.00690
K5 -0.00080 -0.00076 -0.00460
K6 0.00088 -0.00049 0.00235
K7 0.00040 0.00112 0.00024
K8 0.00021 -0.00175 -0.00596
Sb1 -0.00484 0.00603 0.00628
Sb2 0.00267 0.00043 -0.00390
Sb3 0.00119 -0.00294 0.01127
Sb4 -0.00143 -0.00060 -0.00422
Sb5 -0.02297 0.02817 0.07674
Sb6 -0.00060 -0.00050 -0.00390
Sb7 0.09372 0.04415 0.11359
Sb8 -0.00023 0.00016 -0.00292
Sb9 -0.00366 -0.00293 0.00462
Sb10 0.00028 0.00035 -0.00199
Sb11 0.00093 0.00074 0.00628
Sb12 0.00138 0.00156 -0.00124
Au1 -0.00058 0.00069 0.00258
Au2 0.00069 0.00025 0.00098
Tl1 -0.00170 -0.00054 0.00450
Tl2 0.00145 0.00101 -0.00582

O24 moved by -0.00338 0.00012 -0.01461
O1 -0.00117 -0.00153 0.00009
O2 0.00036 -0.00039 -0.00106
O3 0.00059 0.00499 -0.00541
O4 -0.00084 -0.00035 0.00124
O5 0.00980 0.00330 0.00112
O6 -0.00175 0.00056 0.00112
O7 0.00045 -0.00074 -0.00091
O8 0.00012 0.00083 -0.00076
O9 -0.00034 -0.00018 -0.00321
O10 -0.01245 -0.00376 0.00686
O11 -0.00089 -0.00116 0.00251
O12 -0.00103 -0.00046 0.00357
O13 0.00005 -0.00004 -0.00228
O14 0.00149 -0.00046 -0.00246
O15 -0.00092 -0.00112 -0.00267
O16 -0.01063 0.00556 -0.00169
O17 -0.00653 -0.00507 -0.00152
O18 0.00218 -0.03329 -0.04612
O19 0.00025 -0.00086 -0.00207
O20 -0.00044 -0.00016 -0.00240
O21 0.00045 0.00136 -0.00251
O22 0.00199 0.00110 0.00470
O23 -0.00008 0.00044 0.00523
O24 0.07901 0.10308 0.22898
O25 -0.00344 -0.00153 -0.00505
O26 -0.00111 0.00036 0.00038
O27 -0.00026 -0.00005 -0.00180
O28 0.00371 -0.00422 0.00103
O29 0.00053 0.00164 0.00150
O30 -0.00097 -0.00098 -0.00099
O31 -0.00057 -0.00076 -0.00129
O32 -0.00098 -0.00087 -0.00169
O33 0.00061 0.00097 0.00006
O34 0.00106 0.00193 0.00469
O35 -0.00314 0.00580 0.00881
O36 -0.00010 0.00064 0.00097
K1 0.00016 -0.00193 -0.00045
K2 -0.00031 0.00053 0.00474
K3 0.00090 -0.00069 0.00792
K4 -0.00063 -0.00606 -0.00526
K5 0.00011 -0.00020 -0.00216
K6 -0.00009 -0.00029 0.00522
K7 -0.00008 -0.00032 -0.00179
K8 0.00017 0.00308 -0.00133
Sb1 0.00693 -0.00790 -0.01190
Sb2 -0.00119 -0.00078 0.00347
Sb3 -0.00127 0.00057 -0.01149
Sb4 0.00275 -0.00079 0.00471
Sb5 0.02053 -0.02469 -0.07728
Sb6 -0.00020 0.00114 0.00469
Sb7 -0.08469 -0.04385 -0.10667
Sb8 -0.00054 0.00220 0.00469
Sb9 0.00141 0.00342 -0.00719
Sb10 0.00202 -0.00142 0.00586
Sb11 -0.00008 0.00068 -0.00728
Sb12 -0.00110 0.00057 0.00554
Au1 -0.00062 0.00060 -0.00168
Au2 0.00026 -0.00009 -0.00099
Tl1 0.00149 0.00040 0.00061
Tl2 -0.00094 0.00127 0.00108

O25 moved by 0.01500 0.00000 0.00001
O1 0.00064 -0.00343 -0.00025
O2 -0.00283 0.00443 0.00070
O3 -0.00075 0.00208 -0.00232
O4 -0.00034 -0.00007 -0.00033
O5 0.00007 -0.00062 0.00029
O6 -0.00008 0.00008 -0.00096
O7 -0.00241 -0.00124 -0.00078
O8 0.00184 0.00127 0.00085
O9 0.00023 -0.00042 -0.00109
O10 -0.00211 -0.00055 -0.00020
O11 -0.00022 0.00008 0.00028
O12 -0.00018 0.00137 0.00014
O13 0.00284 -0.00172 -0.00059
O14 0.00873 0.00333 -0.00045
O15 0.01335 -0.01524 -0.00388
O16 0.00121 0.00030 -0.00121
O17 -0.00024 0.00006 -0.00183
O18 -0.00084 0.00024 0.00114
O19 0.00410 0.00129 0.00004
O20 0.00248 -0.00299 -0.00098
O21 0.00608 -0.00631 -0.01094
O22 0.00220 0.00096 -0.00083
O23 0.00326 -0.00040 -0.00375
O24 0.00220 -0.00064 0.00390
O25 -0.16163 0.05929 -0.08460
O26 -0.00284 -0.00923 0.00197
O27 0.02653 -0.00788 0.00424
O28 -0.00149 -0.00157 0.00041
O29 0.00008 0.00067 -0.00041
O30 -0.00100 -0.00071 -0.00228
O31 -0.00591 -0.00247 0.00043
O32 -0.00434 0.01191 0.03086
O33 0.00504 -0.00216 0.00624
O34 0.00057 0.00060 0.00172
O35 -0.00105 0.00120 0.00502
O36 0.00052 0.00041 -0.00246
K1 0.00193 -0.00020 -0.00322
K2 -0.00160 -0.00036 0.00208
K3 0.00010 -0.00144 0.00541
K4 -0.00182 0.00032 -0.00044
K5 -0.00082 -0.00040 -0.00360
K6 0.00047 0.00067 0.00389
K7 0.00004 -0.00124 -0.00091
K8 0.00010 0.00069 -0.00380
Sb1 -0.00003 -0.00249 -0.00160
Sb2 -0.00103 -0.00168 -0.00082
Sb3 0.00116 -0.00134 -0.00032
Sb4 0.00491 0.00421 -0.00073
Sb5 0.00107 0.00340 -0.00333
Sb6 -0.01873 -0.00036 0.00356
Sb7 -0.00219 -0.00051 0.00137
Sb8 0.04136 -0.00810 0.00992
Sb9 -0.00168 0.00014 -0.00197
Sb10 0.08616 -0.03069 0.05513
Sb11 0.00244 -0.00035 -0.00120
Sb12 -0.01717 0.00365 -0.00427
Au1 0.00018 0.00090 0.00125
Au2 0.00007 -0.00019 0.00198
Tl1 0.00444 -0.00034 0.00392
Tl2 0.00695 0.00378 -0.00041

O25 moved by -0.01500 0.00000 -0.00001
O1 -0.00372 0.00019 0.00211
O2 0.00302 -0.00535 -0.00138
O3 -0.00003 -0.00188 0.00137
O4 0.00015 -0.00071 -0.00102
O5 0.00051 -0.00045 -0.00085
O6 -0.00027 0.00013 -0.00075
O7 0.00272 -0.00024 0.00196
O8 -0.00132 0.00122 0.00144
O9 0.00001 -0.00118 0.00130
O10 0.00258 0.00175 0.00040
O11 0.00039 0.00006 -0.00089
O12 0.00036 -0.00132 0.00270
O13 -0.00246 0.00192 -0.00116
O14 -0.00817 -0.00339 -0.00050
O15 -0.01450 0.01307 0.00227
O16 0.00002 0.00002 0.00102
O17 -0.00077 0.00069 -0.00185
O18 -0.00075 -0.00007 -0.00073
O19 -0.00439 -0.00274 -0.00012
O20 -0.00309 0.00353 0.00002
O21 -0.00514 0.00777 0.01055
O22 0.00133 0.00101 -0.00224
O23 -0.00409 0.00093 0.00238
O24 -0.00128 0.00108 -0.00238
O25 0.16587 -0.06174 0.08524
O26 0.00125 0.01026 0.00137
O27 -0.02801 0.00756 -0.00622
O28 -0.00052 -0.00014 -0.00183
O29 -0.00025 -0.00039 -0.00063
O30 -0.00078 -0.00086 -0.00225
O31 0.00438 0.00145 0.00272
O32 0.00367 -0.01359 -0.02847
O33 -0.00404 0.00361 -0.00324
O34 -0.00007 -0.00091 0.00147
O35 0.00238 -0.00216 -0.00161
O36 0.00065 0.00056 -0.00112
K1 -0.00071 0.00041 -0.00271
K2 0.00116 0.00153 0.00400
K3 -0.00101 0.00047 0.00203
K4 0.00061 -0.00072 0.00230
K5 0.00014 -0.00056 -0.00318
K6 0.00032 -0.00146 0.00367
K7 0.00028 0.00204 -0.00060
K8 0.00028 0.00066 -0.00351
Sb1 0.00217 0.00060 -0.00414
Sb2 0.00254 0.00117 0.00034
Sb3 -0.00115 -0.00091 0.00006
Sb4 -0.00365 -0.00557 0.00127
Sb5 -0.00196 -0.00064 0.00254
Sb6 0.01797 0.00111 -0.00272
Sb7 0.00348 -0.00253 0.00192
Sb8 -0.04222 0.01091 -0.00782
Sb9 -0.00059 0.00036 -0.00068
Sb10 -0.08809 0.03379 -0.05580
Sb11 -0.00150 0.00169 0.00007
Sb12 0.01755 -0.00161 0.00873
Au1 -0.00139 0.00038 -0.00032
Au2 0.00089 0.00037 -0.00198
Tl1 -0.00470 0.00020 0.00135
Tl2 -0.00606 -0.00137 -0.00392

O25 moved by 0.00746 0.01301 0.00001
O1 -0.00205 0.00094 -0.00102
O2 0.00610 0.02363 0.00560
O3 0.00623 0.00604 -0.00099
O4 -0.00003 0.00005 -0.00019
O5 0.00027 -0.00098 0.00094
O6 -0.00007 0.00017 -0.00040
O7 0.00024 0.00477 0.00600
O8 0.00123 0.00233 0.00077
O9 0.00391 0.00196 0.00022
O10 -0.00120 -0.00025 0.00042
O11 -0.00019 0.00045 -0.00013
O12 0.00000 0.00024 0.00156
O13 -0.00082 0.00295 -0.00094
O14 0.00160 -0.00189 -0.00226
O15 -0.01156 0.00106 0.00121
O16 0.00099 -0.00020 0.00000
O17 -0.00033 0.00012 -0.00146
O18 -0.00078 0.00015 0.00118
O19 0.00010 -0.00086 -0.00097
O20 -0.00203 0.00428 -0.00024
O21 -0.00371 -0.00321 -0.00002
O22 0.00207 0.00108 -0.00085
O23 0.00184 0.00017 -0.00236
O24 0.00231 -0.00081 0.00445
O25 -0.03024 -0.16638 -0.08770
O26 -0.00741 0.01868 0.00301
O27 0.00401 -0.00573 -0.00026
O28 -0.00142 -0.00140 0.00037
O29 -0.00014 0.00073 -0.00008
O30 -0.00101 -0.00021 -0.00139
O31 -0.00403 0.00977 -0.00897
O32 0.00896 -0.00832 0.03423
O33 -0.00013 -0.00125 0.00106
O34 0.00051 0.00062 0.00166
O35 -0.00055 0.00093 0.00422
O36 0.00027 0.00054 -0.00038
K1 0.00132 -0.00022 -0.00495
K2 -0.00189 -0.00014 0.00166
K3 -0.00094 0.00071 0.00495
K4 -0.00028 0.00042 0.00180
K5 -0.00056 -0.00027 -0.00384
K6 0.00139 -0.00102 0.00341
K7 -0.00073 -0.00099 0.00054
K8 -0.00006 0.00007 -0.00336
Sb1 0.00074 -0.00206 -0.00295
Sb2 -0.00566 -0.01597 -0.00609
Sb3 0.00016 -0.00121 -0.00096
Sb4 -0.00655 -0.01561 0.00191
Sb5 0.00122 0.00323 -0.00354
Sb6 0.00769 0.00241 -0.00163
Sb7 -0.00195 -0.00063 0.00065
Sb8 0.00930 0.09599 0.04636
Sb9 -0.00077 -0.00077 -0.00280
Sb10 0.01721 0.03729 0.01264
Sb11 0.00122 -0.00083 -0.00215
Sb12 -0.00266 0.00093 0.00163
Au1 0.00012 0.00073 0.00183
Au2 0.00101 0.00029 -0.00395
Tl1 0.00184 0.00043 0.00204
Tl2 0.00584 0.00709 0.00054

O25 moved by -0.00746 -0.01301 -0.00001
O1 -0.00093 -0.00434 0.00289
O2 -0.00622 -0.02541 -0.00641
O3 -0.00706 -0.00586 0.00007
O4 -0.00015 -0.00082 -0.00116
O5 0.00030 -0.00009 -0.00151
O6 -0.00029 0.00004 -0.00131
O7 0.00010 -0.00623 -0.00491
O8 -0.00070 0.00013 0.00152
O9 -0.00372 -0.00358 -0.00005
O10 0.00165 0.00145 -0.00023
O11 0.00036 -0.00032 -0.00047
O12 0.00017 -0.00016 0.00126
O13 0.00119 -0.00274 -0.00081
O14 -0.00100 0.00187 0.00130
O15 0.01050 -0.00299 -0.00284
O16 0.00024 0.00052 -0.00020
O17 -0.00067 0.00062 -0.00222
O18 -0.00081 0.00002 -0.00077
O19 -0.00036 -0.00055 0.00093
O20 0.00140 -0.00371 -0.00073
O21 0.00463 0.00485 -0.00023
O22 0.00147 0.00089 -0.00221
O23 -0.00264 0.00034 0.00097
O24 -0.00138 0.00125 -0.00290
O25 0.02762 0.17483 0.08800
O26 0.00561 -0.01759 0.00033
O27 -0.00445 0.00525 -0.00164
O28 -0.00059 -0.00032 -0.00179
O29 -0.00003 -0.00045 -0.00097
O30 -0.00078 -0.00136 -0.00314
O31 0.00236 -0.01068 0.01196
O32 -0.01001 0.00724 -0.03197
O33 0.00109 0.00269 0.00201
O34 -0.00001 -0.00093 0.00153
O35 0.00189 -0.00189 -0.00083
O36 0.00091 0.00043 -0.00320
K1 -0.00011 0.00044 -0.00097
K2 0.00145 0.00130 0.00442
K3 0.00002 -0.00167 0.00250
K4 -0.00094 -0.00082 0.00007
K5 -0.00013 -0.00068 -0.00294
K6 -0.00061 0.00024 0.00415
K7 0.00106 0.00179 -0.00209
K8 0.00044 0.00127 -0.00394
Sb1 0.00139 0.00016 -0.00278
Sb2 0.00713 0.01574 0.00583
Sb3 -0.00013 -0.00105 0.00070
Sb4 0.00794 0.01419 -0.00137
Sb5 -0.00209 -0.00047 0.00275
Sb6 -0.00849 -0.00182 0.00248
Sb7 0.00322 -0.00240 0.00264
Sb8 -0.00815 -0.09994 -0.04866
Sb9 -0.00150 0.00128 0.00015
Sb10 -0.01442 -0.03862 -0.00826
Sb11 -0.00030 0.00218 0.00103
Sb12 0.00282 0.00130 0.00262
Au1 -0.00133 0.00056 -0.00090
Au2 -0.00007 -0.00011 0.00396
Tl1 -0.00200 -0.00055 0.00317
Tl2 -0.00491 -0.00471 -0.00485

O25 moved by 0.00338 -0.00012 0.01461
O1 -0.00097 -0.00208 -0.00333
O2 -0.00157 -0.00075 -0.00603
O3 -0.00209 0.00167 -0.00530
O4 -0.00026 -0.00002 0.00149
O5 0.00074 -0.00122 0.00323
O6 0.00080 0.00020 0.00171
O7 0.00045 0.00607 -0.00017
O8 0.00070 0.00122 -0.00045
O9 -0.00070 -0.00028 -0.00248
O10 0.00096 -0.00001 0.00157
O11 0.00014 0.00005 0.00086
O12 0.00091 -0.00121 0.00386
O13 0.00083 -0.00008 -0.00294
O14 0.00240 -0.00104 -0.00420
O15 0.00736 -0.00848 -0.00859
O16 -0.00038 -0.00090 0.00416
O17 -0.00017 0.00092 0.00011
O18 -0.00108 0.00062 0.00310
O19 0.00052 -0.00131 -0.00211
O20 -0.00018 -0.00089 -0.00268
O21 -0.00873 0.00685 -0.00183
O22 0.00227 0.00179 -0.00030
O23 -0.00524 0.00053 0.00625
O24 0.00072 -0.00032 0.00486
O25 -0.11691 -0.03509 -0.23482
O26 -0.00195 0.00292 -0.00485
O27 0.00601 -0.00308 -0.00591
O28 -0.00149 -0.00148 0.00183
O29 0.00002 0.00006 0.00146
O30 -0.00092 -0.00001 -0.00035
O31 -0.00082 -0.01436 0.00183
O32 0.02808 0.02181 0.05886
O33 0.00853 -0.00288 0.00222
O34 -0.00002 -0.00066 0.00247
O35 -0.00093 0.00096 0.00525
O36 0.00065 0.00110 -0.00074
K1 0.00209 -0.00113 -0.00738
K2 -0.00288 -0.00074 0.00020
K3 0.00177 0.00052 0.00090
K4 -0.00097 0.00052 0.00130
K5 -0.00088 -0.00020 -0.00524
K6 0.00024 -0.00035 0.00227
K7 0.00024 -0.00027 0.00043
K8 0.00016 0.00091 -0.00584
Sb1 0.00069 0.00149 -0.00761
Sb2 -0.00086 -0.00485 0.00570
Sb3 -0.00176 -0.00088 -0.00471
Sb4 0.00259 0.00552 0.01102
Sb5 0.00073 0.00264 -0.00670
Sb6 0.00094 -0.00191 0.01186
Sb7 0.00148 -0.00382 -0.00317
Sb8 0.01391 0.04570 0.07948
Sb9 -0.00146 -0.00116 -0.00451
Sb10 0.06553 -0.02223 0.09853
Sb11 0.00166 -0.00002 -0.00415
Sb12 -0.00816 0.00336 0.00613
Au1 0.00059 0.00098 0.00255
Au2 0.00002 0.00008 0.00188
Tl1 -0.00206 -0.00110 0.00362
Tl2 0.00869 0.00637 0.00539

O25 moved by -0.00338 0.00012 -0.01461
O1 -0.00206 -0.00124 0.00516
O2 0.00176 -0.00006 0.00538
O3 0.00129 -0.00148 0.00435
O4 0.00008 -0.00077 -0.00284
O5 -0.00017 0.00015 -0.00382
O6 -0.00116 0.00001 -0.00342
O7 -0.00011 -0.00760 0.00137
O8 -0.00019 0.00125 0.00275
O9 0.00093 -0.00134 0.00272
O10 -0.00051 0.00122 -0.00141
O11 0.00004 0.00009 -0.00148
O12 -0.00072 0.00126 -0.00103
O13 -0.00048 0.00030 0.00119
O14 -0.00186 0.00099 0.00323
O15 -0.00868 0.00663 0.00692
O16 0.00161 0.00122 -0.00433
O17 -0.00083 -0.00016 -0.00378
O18 -0.00051 -0.00044 -0.00269
O19 -0.00082 -0.00011 0.00209
O20 -0.00046 0.00147 0.00174
O21 0.00962 -0.00528 0.00171
O22 0.00128 0.00019 -0.00277
O23 0.00438 0.00000 -0.00756
O24 0.00018 0.00075 -0.00332
O25 0.12318 0.03625 0.23770
O26 0.00036 -0.00210 0.00814
O27 -0.00646 0.00252 0.00408
O28 -0.00053 -0.00023 -0.00324
O29 -0.00020 0.00022 -0.00250
O30 -0.00086 -0.00156 -0.00419
O31 -0.00077 0.01350 0.00132
O32 -0.03028 -0.02434 -0.05851
O33 -0.00762 0.00435 0.00085
O34 0.00052 0.00034 0.00071
O35 0.00225 -0.00192 -0.00184
O36 0.00053 -0.00012 -0.00286
K1 -0.00091 0.00137 0.00147
K2 0.00248 0.00192 0.00587
K3 -0.00270 -0.00148 0.00651
K4 -0.00024 -0.00091 0.00060
K5 0.00020 -0.00077 -0.00155
K6 0.00054 -0.00043 0.00527
K7 0.00008 0.00106 -0.00192
K8 0.00023 0.00043 -0.00147
Sb1 0.00145 -0.00335 0.00186
Sb2 0.00235 0.00438 -0.00624
Sb3 0.00177 -0.00138 0.00446
Sb4 -0.00125 -0.00689 -0.01059
Sb5 -0.00160 0.00011 0.00592
Sb6 -0.00156 0.00256 -0.01112
Sb7 -0.00019 0.00076 0.00646
Sb8 -0.01421 -0.04618 -0.07845
Sb9 -0.00083 0.00167 0.00187
Sb10 -0.06926 0.02552 -0.09851
Sb11 -0.00072 0.00137 0.00302
Sb12 0.00841 -0.00117 -0.00191
Au1 -0.00180 0.00031 -0.00158
Au2 0.00092 0.00008 -0.00182
Tl1 0.00172 0.00091 0.00168
Tl2 -0.00758 -0.00383 -0.00970

O26 moved by 0.01500 0.00000 0.00001
O1 0.00572 -0.00424 0.00196
O2 0.00213 0.00132 -0.00029
O3 0.02295 0.00591 -0.00572
O4 0.00018 -0.00028 -0.00128
O5 0.00009 -0.00045 -0.00066
O6 -0.00022 0.00016 -0.00122
O7 0.00143 -0.00108 0.00038
O8 0.00368 -0.00035 0.00107
O9 0.00420 0.00104 -0.00433
O10 -0.00056 0.00030 -0.00024
O11 0.00015 -0.00012 -0.00057
O12 0.00020 0.00054 0.00060
O13 -0.00283 0.00953 -0.00303
O14 0.00237 0.00222 -0.00056
O15 -0.00069 -0.00236 -0.00031
O16 0.00089 0.00005 -0.00066
O17 -0.00045 0.00033 -0.00228
O18 -0.00085 -0.00002 -0.00058
O19 0.00216 0.00208 0.00010
O20 -0.00453 0.00089 -0.00017
O21 0.00043 0.00076 0.00024
O22 0.00174 0.00109 -0.00262
O23 0.00001 0.00018 -0.00123
O24 0.00086 0.00020 0.00099
O25 -0.00204 -0.00517 -0.00242
O26 -0.13883 -0.06603 0.09112
O27 0.01211 0.01424 0.00178
O28 -0.00154 -0.00074 -0.00101
O29 -0.00035 0.00017 -0.00100
O30 -0.00018 -0.00115 -0.00311
O31 -0.00198 -0.00910 -0.02349
O32 -0.00265 0.00009 0.00217
O33 0.00319 0.00484 0.00902
O34 -0.00003 -0.00041 0.00159
O35 0.00010 -0.00021 0.00185
O36 -0.01147 -0.00111 -0.00187
K1 0.00062 0.00035 -0.00256
K2 -0.00024 -0.00033 0.00329
K3 -0.00154 0.00036 0.00480
K4 -0.00039 0.00003 0.00039
K5 -0.00079 -0.00058 -0.00359
K6 0.00103 0.00030 0.00308
K7 -0.00039 -0.00028 -0.00248
K8 0.00025 0.00013 -0.00217
Sb1 0.00061 -0.00107 -0.00190
Sb2 -0.01340 -0.00163 0.00513
Sb3 0.00037 -0.00118 0.00076
Sb4 0.06917 0.03532 -0.03721
Sb5 0.00059 0.00128 -0.00012
Sb6 0.00441 -0.00444 0.00271
Sb7 -0.00030 -0.00196 0.00289
Sb8 -0.00161 0.00193 0.00216
Sb9 -0.00193 0.00037 -0.00011
Sb10 0.03420 0.00375 -0.01080
Sb11 0.00288 0.00165 0.00049
Sb12 -0.01521 0.00098 -0.00177
Au1 0.00083 0.00076 0.00089
Au2 0.02509 0.00781 -0.01643
Tl1 0.00111 0.00001 0.00463
Tl2 -0.00072 0.00330 -0.00631

O26 moved by -0.01500 0.00000 -0.00001
O1 -0.00877 0.00087 -0.00007
O2 -0.00195 -0.00231 -0.00044
O3 -0.02294 -0.00560 0.00467
O4 -0.00036 -0.00051 -0.00008
O5 0.00048 -0.00062 0.00008
O6 -0.00014 0.00005 -0.00050
O7 -0.00111 -0.00046 0.00073
O8 -0.00312 0.00279 0.00120
O9 -0.00405 -0.00267 0.00452
O10 0.00102 0.00090 0.00044
O11 0.00003 0.00025 -0.00004
O12 -0.00002 -0.00048 0.00223
O13 0.00317 -0.00911 0.00128
O14 -0.00181 -0.00224 -0.00040
O15 -0.00057 0.00053 -0.00131
O16 0.00034 0.00027 0.00047
O17 -0.00056 0.00041 -0.00141
O18 -0.00074 0.00019 0.00099
O19 -0.00242 -0.00349 -0.00016
O20 0.00384 -0.00032 -0.00082
O21 0.00048 0.00080 -0.00045
O22 0.00179 0.00088 -0.00046
O23 -0.00084 0.00034 -0.00014
O24 0.00007 0.00025 0.00054
O25 0.00205 0.00749 -0.00088
O26 0.13353 0.06329 -0.08340
O27 -0.01279 -0.01502 -0.00373
O28 -0.00047 -0.00097 -0.00041
O29 0.00018 0.00011 -0.00005
O30 -0.00161 -0.00042 -0.00143
O31 0.00024 0.00788 0.02629
O32 0.00156 -0.00153 0.00044
O33 -0.00225 -0.00338 -0.00608
O34 0.00053 0.00010 0.00159
O35 0.00123 -0.00075 0.00154
O36 0.01273 0.00211 -0.00148
K1 0.00059 -0.00013 -0.00334
K2 -0.00018 0.00149 0.00280
K3 0.00062 -0.00133 0.00264
K4 -0.00083 -0.00043 0.00148
K5 0.00010 -0.00038 -0.00319
K6 -0.00024 -0.00107 0.00448
K7 0.00071 0.00108 0.00092
K8 0.00014 0.00121 -0.00513
Sb1 0.00153 -0.00081 -0.00383
Sb2 0.01479 0.00120 -0.00541
Sb3 -0.00035 -0.00107 -0.00100
Sb4 -0.06491 -0.03321 0.03443
Sb5 -0.00147 0.00147 -0.00066
Sb6 -0.00517 0.00508 -0.00189
Sb7 0.00158 -0.00110 0.00040
Sb8 0.00081 0.00031 -0.00044
Sb9 -0.00036 0.00015 -0.00252
Sb10 -0.03174 -0.00460 0.01480
Sb11 -0.00194 -0.00029 -0.00161
Sb12 0.01545 0.00122 0.00612
Au1 -0.00200 0.00054 0.00002
Au2 -0.02391 -0.00778 0.01543
Tl1 -0.00131 -0.00013 0.00055
Tl2 0.00136 -0.00103 0.00166

O26 moved by 0.00746 0.01301 0.00001
O1 0.00437 -0.00488 0.00105
O2 0.00262 0.00385 -0.00016
O3 0.02005 0.00128 -0.00473
O4 -0.00009 -0.00019 -0.00091
O5 0.00021 -0.00032 -0.00042
O6 -0.00011 0.00029 -0.00116
O7 0.00061 0.00002 0.00061
O8 0.00364 -0.00037 0.00053
O9 0.00626 -0.00048 -0.00562
O10 -0.00079 0.00020 -0.00053
O11 -0.00028 0.00020 -0.00020
O12 0.00033 0.00084 0.00057
O13 0.00278 0.02806 -0.00675
O14 0.00289 0.00523 -0.00053
O15 -0.00769 0.00313 -0.00055
O16 0.00074 0.00035 -0.00050
O17 -0.00090 -0.00004 -0.00175
O18 -0.00087 -0.00012 0.00006
O19 0.00340 0.00553 -0.00020
O20 -0.00216 0.00548 -0.00804
O21 -0.00257 0.00282 0.00042
O22 0.00142 0.00080 -0.00219
O23 0.00049 0.00017 -0.00164
O24 0.00064 0.00034 0.00093
O25 -0.00932 0.02083 0.00234
O26 -0.12732 -0.20517 0.01787
O27 0.02179 0.01723 0.00352
O28 -0.00100 -0.00119 -0.00048
O29 -0.00010 0.00015 -0.00081
O30 -0.00052 -0.00064 -0.00282
O31 -0.00871 -0.01520 0.00081
O32 -0.00303 0.00470 0.00646
O33 0.00578 0.00192 0.00856
O34 0.00047 0.00008 0.00221
O35 0.00080 -0.00092 0.00193
O36 -0.00809 -0.00911 0.00312
K1 0.00084 -0.00008 -0.00304
K2 -0.00104 -0.00079 0.00318
K3 -0.00036 -0.00013 0.00382
K4 0.00024 -0.00108 -0.00055
K5 -0.00085 -0.00056 -0.00396
K6 0.00137 0.00111 0.00393
K7 -0.00149 -0.00023 -0.00280
K8 -0.00001 0.00111 -0.00258
Sb1 0.00022 -0.00195 -0.00227
Sb2 -0.01214 -0.00264 0.00404
Sb3 0.00048 -0.00175 0.00041
Sb4 0.06152 0.07019 -0.02859
Sb5 0.00008 0.00205 -0.00043
Sb6 0.01354 -0.01789 0.00663
Sb7 0.00020 -0.00121 0.00237
Sb8 0.00397 -0.01112 -0.00335
Sb9 0.00013 -0.00081 -0.00174
Sb10 0.02490 0.05650 0.01447
Sb11 0.00056 0.00076 -0.00143
Sb12 -0.02156 0.00281 -0.00351
Au1 0.00014 0.00066 0.00090
Au2 0.02100 0.03537 -0.00111
Tl1 0.00056 0.00077 0.00744
Tl2 0.00193 0.00404 -0.00286

O26 moved by -0.00746 -0.01301 -0.00001
O1 -0.00738 0.00158 0.00088
O2 -0.00248 -0.00491 -0.00055
O3 -0.02047 -0.00120 0.00380
O4 -0.00009 -0.00060 -0.00046
O5 0.00037 -0.00075 -0.00017
O6 -0.00024 -0.00007 -0.00057
O7 -0.00030 -0.00158 0.00051
O8 -0.00312 0.00286 0.00176
O9 -0.00605 -0.00116 0.00582
O10 0.00125 0.00101 0.00072
O11 0.00047 -0.00008 -0.00041
O12 -0.00015 -0.00078 0.00225
O13 -0.00220 -0.02697 0.00493
O14 -0.00241 -0.00519 -0.00039
O15 0.00641 -0.00500 -0.00106
O16 0.00049 -0.00002 0.00030
O17 -0.00010 0.00080 -0.00195
O18 -0.00072 0.00029 0.00034
O19 -0.00369 -0.00693 0.00010
O20 0.00150 -0.00489 0.00693
O21 0.00348 -0.00127 -0.00064
O22 0.00212 0.00118 -0.00091
O23 -0.00133 0.00035 0.00027
O24 0.00028 0.00011 0.00059
O25 0.00963 -0.01884 -0.00565
O26 0.12031 0.20723 -0.00482
O27 -0.02300 -0.01837 -0.00553
O28 -0.00101 -0.00051 -0.00096
O29 -0.00008 0.00013 -0.00025
O30 -0.00128 -0.00095 -0.00176
O31 0.00706 0.01417 0.00254
O32 0.00196 -0.00618 -0.00389
O33 -0.00492 -0.00042 -0.00566
O34 0.00001 -0.00042 0.00096
O35 0.00052 -0.00002 0.00145
O36 0.00931 0.01011 -0.00661
K1 0.00037 0.00031 -0.00284
K2 0.00060 0.00197 0.00294
K3 -0.00054 -0.00085 0.00363
K4 -0.00144 0.00069 0.00238
K5 0.00017 -0.00041 -0.00279
K6 -0.00059 -0.00189 0.00365
K7 0.00180 0.00103 0.00123
K8 0.00039 0.00024 -0.00471
Sb1 0.00192 0.00009 -0.00344
Sb2 0.01358 0.00227 -0.00444
Sb3 -0.00048 -0.00049 -0.00064
Sb4 -0.05475 -0.06759 0.02415
Sb5 -0.00096 0.00067 -0.00034
Sb6 -0.01416 0.01844 -0.00573
Sb7 0.00109 -0.00186 0.00094
Sb8 -0.00472 0.01350 0.00513
Sb9 -0.00249 0.00136 -0.00084
Sb10 -0.02299 -0.06245 -0.01459
Sb11 0.00046 0.00062 0.00038
Sb12 0.02198 -0.00081 0.00789
Au1 -0.00131 0.00064 0.00001
Au2 -0.02003 -0.03542 0.00027
Tl1 -0.00077 -0.00090 -0.00233
Tl2 -0.00128 -0.00183 -0.00182

O26 moved by 0.00338 -0.00012 0.01461
O1 -0.00061 -0.00260 -0.00444
O2 0.00046 0.00004 -0.00295
O3 0.00518 0.00137 -0.00818
O4 -0.00131 -0.00025 0.00173
O5 0.00061 -0.00043 0.00168
O6 -0.00014 0.00060 0.00130
O7 0.00040 -0.00045 -0.00039
O8 0.00118 -0.00016 -0.00121
O9 -0.00606 -0.00305 -0.00091
O10 0.00055 0.00073 0.00112
O11 -0.00159 0.00195 0.00092
O12 0.00008 -0.00041 0.00400
O13 0.00047 0.00679 -0.00919
O14 0.00203 -0.00075 -0.00377
O15 -0.00053 -0.00085 -0.00370
O16 0.00017 0.00030 0.00217
O17 -0.00182 -0.00104 0.00093
O18 -0.00093 0.00045 0.00329
O19 0.00104 -0.00067 -0.00215
O20 -0.00235 -0.01167 0.00036
O21 0.00135 0.00086 -0.00158
O22 0.00037 -0.00004 0.00010
O23 -0.00100 0.00043 0.00071
O24 0.00045 0.00029 0.00211
O25 -0.00005 0.00091 -0.00838
O26 0.05451 -0.04781 -0.33580
O27 0.00072 0.00113 -0.00729
O28 -0.00025 -0.00167 0.00222
O29 0.00099 -0.00002 0.00223
O30 0.00015 0.00124 0.00299
O31 -0.03114 0.01321 0.05338
O32 -0.00235 0.00691 0.00143
O33 0.01118 0.00821 0.00398
O34 0.00176 0.00135 0.00327
O35 0.00245 -0.00182 0.00367
O36 -0.00946 0.00307 0.00721
K1 0.00052 -0.00059 -0.00512
K2 0.00005 0.00030 0.00116
K3 0.00168 -0.00178 0.00100
K4 -0.00054 -0.00153 0.00184
K5 -0.00074 -0.00035 -0.00610
K6 -0.00170 0.00093 -0.00001
K7 -0.00052 0.00002 0.00037
K8 0.00081 0.00205 -0.00805
Sb1 0.00098 -0.00164 -0.00718
Sb2 0.00252 -0.00124 0.00675
Sb3 0.00022 -0.00228 -0.00429
Sb4 -0.01412 -0.00460 0.06269
Sb5 -0.00183 0.00268 -0.00427
Sb6 -0.00001 0.00617 0.01112
Sb7 0.00254 0.00015 -0.00210
Sb8 0.00022 -0.00261 0.00562
Sb9 0.00872 -0.00299 -0.00878
Sb10 -0.00106 0.01537 0.06094
Sb11 -0.00845 -0.00154 -0.00850
Sb12 -0.01015 0.00066 0.01171
Au1 -0.00236 0.00046 0.00305
Au2 -0.00301 0.01640 0.17139
Tl1 0.00006 -0.00245 0.00450
Tl2 -0.00035 0.00230 0.00137

O26 moved by -0.00338 0.00012 -0.01461
O1 -0.00246 -0.00072 0.00628
O2 -0.00034 -0.00109 0.00224
O3 -0.00612 -0.00128 0.00729
O4 0.00111 -0.00052 -0.00307
O5 -0.00004 -0.00064 -0.00225
O6 -0.00021 -0.00038 -0.00302
O7 -0.00009 -0.00109 0.00154
O8 -0.00068 0.00265 0.00353
O9 0.00624 0.00144 0.00120
O10 -0.00010 0.00048 -0.00095
O11 0.00173 -0.00176 -0.00153
O12 0.00009 0.00048 -0.00118
O13 -0.00011 -0.00665 0.00749
O14 -0.00146 0.00070 0.00282
O15 -0.00071 -0.00101 0.00208
O16 0.00107 0.00003 -0.00237
O17 0.00078 0.00175 -0.00459
O18 -0.00067 -0.00029 -0.00289
O19 -0.00132 -0.00078 0.00214
O20 0.00178 0.01241 -0.00138
O21 -0.00043 0.00069 0.00140
O22 0.00312 0.00198 -0.00318
O23 0.00019 0.00009 -0.00210
O24 0.00047 0.00015 -0.00060
O25 0.00013 0.00150 0.00515
O26 -0.05543 0.05000 0.32944
O27 -0.00130 -0.00160 0.00544
O28 -0.00174 -0.00006 -0.00363
O29 -0.00115 0.00031 -0.00327
O30 -0.00190 -0.00276 -0.00743
O31 0.03070 -0.01463 -0.05159
O32 0.00127 -0.00841 0.00119
O33 -0.01051 -0.00691 -0.00113
O34 -0.00123 -0.00163 -0.00009
O35 -0.00107 0.00084 -0.00028
O36 0.01039 -0.00196 -0.01000
K1 0.00068 0.00082 -0.00080
K2 -0.00047 0.00087 0.00491
K3 -0.00260 0.00081 0.00642
K4 -0.00068 0.00112 0.00007
K5 0.00005 -0.00060 -0.00069
K6 0.00249 -0.00172 0.00756
K7 0.00085 0.00078 -0.00185
K8 -0.00043 -0.00072 0.00075
Sb1 0.00114 -0.00026 0.00145
Sb2 -0.00091 0.00091 -0.00729
Sb3 -0.00017 0.00000 0.00403
Sb4 0.01684 0.00421 -0.06276
Sb5 0.00093 0.00011 0.00351
Sb6 -0.00086 -0.00545 -0.01046
Sb7 -0.00123 -0.00315 0.00541
Sb8 -0.00101 0.00489 -0.00398
Sb9 -0.01080 0.00344 0.00606
Sb10 0.00299 -0.01988 -0.05899
Sb11 0.00921 0.00283 0.00732
Sb12 0.01046 0.00155 -0.00754
Au1 0.00118 0.00083 -0.00208
Au2 0.00160 -0.01488 -0.15856
Tl1 -0.00026 0.00229 0.00073
Tl2 0.00100 -0.00008 -0.00591

O27 moved by 0.01500 0.00000 0.00001
O1 0.01137 -0.01961 0.00341
O2 0.00023 -0.00858 -0.00002
O3 0.00400 0.00027 -0.00075
O4 0.00003 -0.00082 -0.00053
O5 0.00033 -0.00097 0.00046
O6 -0.00040 0.00042 0.00036
O7 0.00055 -0.00455 0.00131
O8 0.00318 -0.00408 0.00651
O9 0.00106 -0.00082 0.00024
O10 0.00350 0.00159 0.00223
O11 0.00030 -0.00059 -0.00063
O12 -0.00004 -0.00193 0.00376
O13 0.00036 0.00869 -0.00138
O14 0.02893 0.01052 0.00213
O15 0.00548 -0.00055 -0.00082
O16 0.00069 0.00010 0.00079
O17 -0.00072 0.00064 -0.00197
O18 -0.00047 0.00032 0.00006
O19 0.00764 0.00613 0.01009
O20 0.00003 0.00421 -0.00078
O21 0.00876 0.00081 0.00016
O22 0.00121 0.00134 -0.00392
O23 -0.00321 0.00123 0.00069
O24 0.00114 0.00034 0.00058
O25 0.02775 -0.00972 -0.00164
O26 0.01168 0.01925 0.00001
O27 -0.29714 0.00502 -0.01129
O28 -0.00114 -0.00058 -0.00016
O29 -0.00020 -0.00002 -0.00015
O30 -0.00095 -0.00081 -0.00177
O31 0.00142 0.00427 -0.00245
O32 0.00631 -0.00742 -0.00765
O33 -0.02384 -0.00078 0.00493
O34 0.00004 -0.00017 0.00143
O35 0.00089 -0.00038 0.00134
O36 -0.00018 0.00065 -0.00028
K1 0.00014 0.00055 -0.00254
K2 0.00208 0.00041 0.00244
K3 -0.00233 -0.00051 0.00334
K4 -0.00142 -0.00142 0.00265
K5 -0.00006 0.00000 -0.00511
K6 0.00060 -0.00018 0.00328
K7 0.00017 0.00070 -0.00004
K8 0.00016 0.00042 -0.00390
Sb1 0.00206 -0.00073 -0.00437
Sb2 -0.00759 0.01042 -0.00539
Sb3 -0.00087 0.00031 -0.00188
Sb4 -0.00676 -0.01092 0.00462
Sb5 -0.00160 -0.00001 -0.00089
Sb6 -0.01180 -0.02161 -0.00416
Sb7 0.00063 -0.00375 0.00224
Sb8 -0.01093 0.02198 0.00448
Sb9 0.00097 0.00117 -0.00102
Sb10 0.11403 0.02635 -0.05673
Sb11 -0.00030 0.00053 -0.00122
Sb12 0.12157 -0.02801 0.05526
Au1 0.00047 0.00056 0.00522
Au2 0.00212 0.00068 -0.00306
Tl1 0.00620 -0.00166 0.00389
Tl2 -0.00612 0.00131 -0.00140

O27 moved by -0.01500 0.00000 -0.00001
O1 -0.01449 0.01666 -0.00147
O2 -0.00013 0.00752 -0.00071
O3 -0.00481 -0.00011 -0.00019
O4 -0.00021 0.00004 -0.00083
O5 0.00023 -0.00010 -0.00104
O6 0.00005 -0.00020 -0.00207
O7 -0.00023 0.00298 -0.00021
O8 -0.00257 0.00651 -0.00420
O9 -0.00084 -0.00080 -0.00003
O10 -0.00308 -0.00038 -0.00208
O11 -0.00013 0.00074 0.00003
O12 0.00022 0.00199 -0.00092
O13 0.00005 -0.00851 -0.00037
O14 -0.02923 -0.01076 -0.00305
O15 -0.00673 -0.00137 -0.00081
O16 0.00055 0.00022 -0.00098
O17 -0.00028 0.00011 -0.00170
O18 -0.00113 -0.00015 0.00035
O19 -0.00793 -0.00767 -0.01038
O20 -0.00065 -0.00368 -0.00018
O21 -0.00785 0.00073 -0.00042
O22 0.00233 0.00063 0.00086
O23 0.00237 -0.00071 -0.00202
O24 -0.00023 0.00011 0.00095
O25 -0.02679 0.01178 -0.00165
O26 -0.01323 -0.01809 0.00339
O27 0.29851 -0.01308 0.02256
O28 -0.00087 -0.00113 -0.00124
O29 0.00002 0.00029 -0.00089
O30 -0.00083 -0.00077 -0.00277
O31 -0.00312 -0.00532 0.00566
O32 -0.00738 0.00580 0.01001
O33 0.02481 0.00195 -0.00131
O34 0.00047 -0.00015 0.00177
O35 0.00044 -0.00058 0.00207
O36 0.00136 0.00032 -0.00330
K1 0.00107 -0.00032 -0.00335
K2 -0.00250 0.00074 0.00364
K3 0.00141 -0.00047 0.00411
K4 0.00021 0.00103 -0.00080
K5 -0.00066 -0.00097 -0.00169
K6 0.00019 -0.00055 0.00426
K7 0.00015 0.00009 -0.00149
K8 0.00024 0.00092 -0.00340
Sb1 0.00007 -0.00113 -0.00138
Sb2 0.00912 -0.01077 0.00501
Sb3 0.00087 -0.00260 0.00164
Sb4 0.00807 0.00957 -0.00410
Sb5 0.00075 0.00277 0.00010
Sb6 0.01098 0.02240 0.00506
Sb7 0.00066 0.00069 0.00104
Sb8 0.01019 -0.01950 -0.00262
Sb9 -0.00326 -0.00066 -0.00163
Sb10 -0.10416 -0.02390 0.05399
Sb11 0.00124 0.00083 0.00008
Sb12 -0.13091 0.03447 -0.05818
Au1 -0.00167 0.00073 -0.00432
Au2 -0.00116 -0.00049 0.00307
Tl1 -0.00632 0.00148 0.00144
Tl2 0.00676 0.00086 -0.00331

O27 moved by 0.00746 0.01301 0.00001
O1 -0.00650 -0.00232 -0.00020
O2 -0.00139 0.00058 -0.00010
O3 0.00189 0.00099 -0.00069
O4 -0.00013 -0.00022 -0.00048
O5 0.00015 -0.00073 -0.00050
O6 -0.00019 0.00016 -0.00034
O7 0.00008 -0.00054 0.00126
O8 -0.00028 -0.00151 0.00248
O9 0.00059 0.00058 0.00004
O10 -0.00006 0.00087 -0.00068
O11 0.00001 0.00038 -0.00041
O12 0.00017 -0.00043 0.00240
O13 0.00172 0.00962 -0.00091
O14 0.02171 0.00366 0.00030
O15 0.00245 0.00029 -0.00107
O16 0.00068 0.00004 0.00017
O17 -0.00074 0.00030 -0.00177
O18 -0.00067 -0.00006 0.00003
O19 0.00974 0.00132 0.01057
O20 0.00011 0.00434 -0.00032
O21 0.00458 0.00160 0.00010
O22 0.00160 0.00089 -0.00161
O23 -0.00107 0.00062 -0.00051
O24 0.00048 -0.00001 0.00057
O25 0.00699 -0.00593 -0.00262
O26 0.01839 0.02058 -0.00081
O27 -0.14354 -0.09354 0.08172
O28 -0.00084 -0.00090 -0.00123
O29 0.00004 0.00040 -0.00059
O30 -0.00100 -0.00049 -0.00202
O31 0.00218 0.00189 -0.00148
O32 -0.00300 -0.00529 0.00237
O33 -0.01262 0.00146 -0.02709
O34 0.00034 0.00023 0.00143
O35 0.00106 -0.00082 0.00124
O36 0.00016 0.00049 -0.00050
K1 0.00053 0.00005 -0.00310
K2 0.00090 0.00044 0.00113
K3 -0.00135 0.00015 0.00340
K4 -0.00132 -0.00124 0.00219
K5 0.00049 0.00052 -0.00348
K6 0.00044 -0.00192 0.00442
K7 0.00038 -0.00053 0.00014
K8 -0.00005 0.00023 -0.00363
Sb1 0.00129 -0.00146 -0.00325
Sb2 0.00059 -0.00189 0.00089
Sb3 -0.00026 -0.00161 -0.00049
Sb4 -0.00710 -0.01287 0.00614
Sb5 -0.00067 0.00205 0.00026
Sb6 -0.00985 -0.01550 -0.00163
Sb7 0.00076 -0.00102 0.00195
Sb8 -0.00185 0.00677 0.00307
Sb9 0.00000 -0.00023 -0.00173
Sb10 0.08463 0.05611 -0.06071
Sb11 -0.00056 0.00008 -0.00084
Sb12 0.02868 0.03049 -0.00307
Au1 -0.00076 0.00110 0.00044
Au2 0.00203 0.00065 -0.00408
Tl1 0.00264 -0.00141 0.00440
Tl2 -0.00269 0.00255 -0.00119

O27 moved by -0.00746 -0.01301 -0.00001
O1 0.00353 -0.00111 0.00209
O2 0.00154 -0.00166 -0.00063
O3 -0.00261 -0.00084 -0.00025
O4 -0.00005 -0.00056 -0.00087
O5 0.00042 -0.00034 -0.00008
O6 -0.00016 0.00006 -0.00138
O7 0.00024 -0.00103 -0.00014
O8 0.00087 0.00394 -0.00014
O9 -0.00035 -0.00221 0.00017
O10 0.00050 0.00033 0.00085
O11 0.00016 -0.00024 -0.00020
O12 0.00001 0.00049 0.00044
O13 -0.00137 -0.00941 -0.00086
O14 -0.02147 -0.00362 -0.00122
O15 -0.00371 -0.00214 -0.00057
O16 0.00055 0.00029 -0.00036
O17 -0.00027 0.00045 -0.00192
O18 -0.00092 0.00022 0.00038
O19 -0.01012 -0.00273 -0.01082
O20 -0.00074 -0.00377 -0.00066
O21 -0.00367 -0.00004 -0.00033
O22 0.00193 0.00108 -0.00149
O23 0.00023 -0.00009 -0.00084
O24 0.00043 0.00046 0.00095
O25 -0.00673 0.00806 -0.00071
O26 -0.01940 -0.01903 0.00414
O27 0.13696 0.09211 -0.07955
O28 -0.00118 -0.00081 -0.00018
O29 -0.00021 -0.00012 -0.00045
O30 -0.00079 -0.00109 -0.00251
O31 -0.00388 -0.00298 0.00467
O32 0.00188 0.00374 0.00016
O33 0.01318 -0.00023 0.02992
O34 0.00016 -0.00054 0.00177
O35 0.00028 -0.00015 0.00216
O36 0.00100 0.00049 -0.00307
K1 0.00068 0.00018 -0.00280
K2 -0.00133 0.00072 0.00496
K3 0.00042 -0.00112 0.00404
K4 0.00012 0.00083 -0.00033
K5 -0.00118 -0.00149 -0.00332
K6 0.00035 0.00116 0.00313
K7 -0.00007 0.00134 -0.00167
K8 0.00044 0.00111 -0.00367
Sb1 0.00084 -0.00041 -0.00249
Sb2 0.00080 0.00159 -0.00134
Sb3 0.00027 -0.00065 0.00024
Sb4 0.00829 0.01148 -0.00550
Sb5 -0.00021 0.00070 -0.00105
Sb6 0.00914 0.01608 0.00246
Sb7 0.00054 -0.00204 0.00134
Sb8 0.00112 -0.00438 -0.00126
Sb9 -0.00226 0.00074 -0.00092
Sb10 -0.07696 -0.05624 0.06025
Sb11 0.00148 0.00127 -0.00031
Sb12 -0.02764 -0.02851 0.00794
Au1 -0.00043 0.00019 0.00054
Au2 -0.00104 -0.00045 0.00404
Tl1 -0.00291 0.00127 0.00064
Tl2 0.00330 -0.00034 -0.00343

O27 moved by 0.00338 -0.00012 0.01461
O1 -0.00177 -0.00123 -0.00498
O2 0.00059 -0.00196 -0.00324
O3 0.00041 0.00057 -0.00293
O4 -0.00008 -0.00068 0.00100
O5 0.00097 -0.00128 0.00359
O6 -0.00031 0.00094 0.00219
O7 0.00094 -0.00086 -0.00131
O8 0.00624 -0.00429 0.00112
O9 0.00025 -0.00089 -0.00102
O10 0.00699 0.00250 0.00699
O11 0.00057 -0.00066 0.00062
O12 -0.00079 -0.00270 0.00609
O13 -0.00028 0.00224 -0.00362
O14 -0.00075 -0.00112 -0.00632
O15 0.00060 -0.00123 -0.00271
O16 0.00027 -0.00012 0.00216
O17 -0.00001 0.00030 -0.00007
O18 -0.00088 0.00046 0.00168
O19 0.01183 0.00506 0.00153
O20 -0.00089 0.00193 -0.00245
O21 0.00221 0.00119 -0.00217
O22 0.00170 0.00126 -0.00091
O23 -0.00265 0.00075 0.00111
O24 0.00094 0.00054 0.00148
O25 0.01132 -0.00341 -0.00788
O26 0.00450 0.00799 -0.00569
O27 -0.08127 0.10029 -0.24051
O28 -0.00163 -0.00044 0.00238
O29 -0.00050 -0.00060 0.00155
O30 -0.00047 -0.00063 -0.00018
O31 -0.00579 -0.00433 -0.00067
O32 -0.00942 0.00267 -0.00074
O33 -0.00173 -0.03345 0.05240
O34 -0.00005 -0.00054 0.00250
O35 0.00051 -0.00010 0.00266
O36 0.00072 0.00107 -0.00002
K1 0.00067 0.00014 -0.00473
K2 0.00024 -0.00162 0.00017
K3 -0.00091 -0.00025 0.00247
K4 -0.00053 -0.00035 0.00168
K5 -0.00183 -0.00077 -0.00774
K6 0.00060 0.00221 0.00142
K7 0.00058 0.00130 0.00010
K8 0.00065 0.00080 -0.00516
Sb1 0.00311 -0.00025 -0.00761
Sb2 -0.00150 0.00318 0.00515
Sb3 -0.00136 0.00097 -0.00595
Sb4 -0.00030 -0.00183 0.00726
Sb5 -0.00192 -0.00148 -0.00472
Sb6 -0.00650 -0.00641 0.00980
Sb7 0.00120 -0.00250 -0.00173
Sb8 0.00095 0.00324 0.01212
Sb9 -0.00107 0.00051 -0.00435
Sb10 -0.02346 -0.02652 0.08412
Sb11 -0.00008 0.00095 -0.00422
Sb12 0.08391 -0.03886 0.10606
Au1 -0.00042 0.00059 0.00271
Au2 0.00058 0.00046 0.00103
Tl1 0.00640 -0.00364 0.00850
Tl2 -0.00127 0.00092 -0.00004

O27 moved by -0.00338 0.00012 -0.01461
O1 -0.00117 -0.00209 0.00694
O2 -0.00046 0.00091 0.00252
O3 -0.00123 -0.00040 0.00200
O4 -0.00010 -0.00011 -0.00235
O5 -0.00039 0.00019 -0.00415
O6 -0.00004 -0.00072 -0.00391
O7 -0.00064 -0.00067 0.00245
O8 -0.00571 0.00676 0.00120
O9 -0.00003 -0.00073 0.00125
O10 -0.00649 -0.00127 -0.00678
O11 -0.00040 0.00079 -0.00123
O12 0.00095 0.00273 -0.00323
O13 0.00066 -0.00206 0.00188
O14 0.00125 0.00106 0.00541
O15 -0.00186 -0.00062 0.00109
O16 0.00096 0.00045 -0.00236
O17 -0.00100 0.00045 -0.00362
O18 -0.00070 -0.00029 -0.00128
O19 -0.01234 -0.00662 -0.00172
O20 0.00028 -0.00138 0.00153
O21 -0.00133 0.00037 0.00197
O22 0.00183 0.00071 -0.00218
O23 0.00185 -0.00022 -0.00252
O24 -0.00001 -0.00010 0.00004
O25 -0.01128 0.00569 0.00448
O26 -0.00625 -0.00731 0.00896
O27 0.08594 -0.10561 0.24354
O28 -0.00038 -0.00126 -0.00382
O29 0.00033 0.00089 -0.00260
O30 -0.00132 -0.00094 -0.00437
O31 0.00421 0.00331 0.00389
O32 0.00832 -0.00415 0.00339
O33 0.00299 0.03632 -0.05115
O34 0.00055 0.00023 0.00068
O35 0.00083 -0.00086 0.00072
O36 0.00045 -0.00009 -0.00358
K1 0.00054 0.00008 -0.00119
K2 -0.00068 0.00280 0.00591
K3 0.00000 -0.00072 0.00496
K4 -0.00068 -0.00005 0.00020
K5 0.00117 -0.00019 0.00098
K6 0.00018 -0.00300 0.00613
K7 -0.00026 -0.00049 -0.00161
K8 -0.00027 0.00055 -0.00214
Sb1 -0.00095 -0.00165 0.00188
Sb2 0.00299 -0.00355 -0.00565
Sb3 0.00136 -0.00321 0.00568
Sb4 0.00166 0.00051 -0.00690
Sb5 0.00103 0.00424 0.00395
Sb6 0.00574 0.00708 -0.00911
Sb7 0.00007 -0.00054 0.00504
Sb8 -0.00163 -0.00101 -0.01040
Sb9 -0.00120 0.00001 0.00172
Sb10 0.02770 0.02629 -0.08068
Sb11 0.00102 0.00039 0.00312
Sb12 -0.09139 0.04413 -0.10516
Au1 -0.00078 0.00071 -0.00175
Au2 0.00037 -0.00027 -0.00091
Tl1 -0.00616 0.00326 -0.00265
Tl2 0.00192 0.00130 -0.00453

O28 moved by 0.01500 0.00000 0.00001
O1 -0.00158 -0.00175 0.00031
O2 0.00034 -0.00059 -0.00075
O3 -0.00025 0.00035 -0.00098
O4 0.00302 -0.00262 -0.00096
O5 -0.00361 -0.01065 -0.00257
O6 -0.00030 0.00225 0.00041
O7 0.00047 -0.00136 -0.00022
O8 0.00096 0.00076 -0.00034
O9 0.00063 -0.00072 0.00018
O10 -0.00499 0.00054 0.00101
O11 0.00269 -0.00289 0.00019
O12 0.00052 0.00043 0.00192
O13 0.00005 0.00015 -0.00111
O14 0.00101 -0.00029 -0.00149
O15 -0.00063 -0.00110 -0.00100
O16 0.00363 -0.00189 -0.00008
O17 0.00925 0.00414 -0.00098
O18 0.02835 -0.00889 -0.00770
O19 0.00020 0.00020 -0.00166
O20 -0.00097 0.00044 -0.00055
O21 0.00062 0.00053 -0.00020
O22 0.00450 0.00260 -0.00203
O23 0.00116 0.00064 -0.00075
O24 0.00366 -0.00272 -0.00487
O25 -0.00045 0.00093 -0.00204
O26 -0.00133 0.00073 0.00255
O27 -0.00042 0.00003 -0.00157
O28 -0.16990 0.06602 0.09796
O29 -0.00402 0.00672 -0.00201
O30 0.01822 -0.02142 0.00287
O31 -0.00116 -0.00035 0.00273
O32 -0.00063 -0.00105 0.00137
O33 -0.00081 0.00113 0.00040
O34 -0.00194 -0.00060 0.00247
O35 -0.00311 0.01119 -0.02951
O36 0.00334 -0.00292 0.00884
K1 0.00031 0.00252 -0.00299
K2 0.00034 0.00019 0.00277
K3 -0.00239 -0.00019 0.00264
K4 -0.00051 0.00058 0.00106
K5 0.01511 0.00660 -0.01369
K6 0.00323 -0.00059 0.00443
K7 -0.00007 -0.00039 0.00021
K8 -0.00225 -0.00242 -0.00622
Sb1 -0.00162 -0.00202 -0.00158
Sb2 -0.00036 0.00044 0.00101
Sb3 0.00421 0.00307 0.00224
Sb4 0.00139 -0.00112 -0.00017
Sb5 0.08680 -0.04190 -0.05176
Sb6 -0.00098 0.00010 0.00122
Sb7 -0.01615 -0.00010 0.00935
Sb8 -0.00062 0.00212 0.00152
Sb9 -0.01855 -0.00105 -0.00751
Sb10 0.00261 -0.00121 0.00165
Sb11 0.04158 -0.00447 -0.00957
Sb12 0.00007 0.00081 0.00438
Au1 -0.00038 0.00069 0.00099
Au2 0.00137 -0.00073 -0.00282
Tl1 0.00008 -0.00052 0.00269
Tl2 0.00030 0.00165 0.00031

O28 moved by -0.01500 0.00000 -0.00001
O1 -0.00145 -0.00158 0.00156
O2 -0.00021 -0.00047 0.00003
O3 -0.00055 -0.00019 0.00005
O4 -0.00322 0.00185 -0.00039
O5 0.00414 0.00940 0.00199
O6 -0.00008 -0.00207 -0.00213
O7 -0.00014 -0.00019 0.00134
O8 -0.00044 0.00172 0.00265
O9 -0.00040 -0.00090 0.00005
O10 0.00539 0.00073 -0.00084
O11 -0.00252 0.00304 -0.00081
O12 -0.00036 -0.00038 0.00091
O13 0.00033 0.00006 -0.00064
O14 -0.00046 0.00026 0.00054
O15 -0.00061 -0.00075 -0.00062
O16 -0.00234 0.00211 -0.00012
O17 -0.01022 -0.00335 -0.00272
O18 -0.02907 0.00886 0.00802
O19 -0.00047 -0.00163 0.00165
O20 0.00035 0.00011 -0.00040
O21 0.00030 0.00102 0.00000
O22 -0.00096 -0.00061 -0.00110
O23 -0.00199 -0.00014 -0.00062
O24 -0.00285 0.00319 0.00637
O25 0.00052 0.00133 -0.00128
O26 -0.00026 0.00011 0.00076
O27 -0.00015 -0.00051 -0.00037
O28 0.16507 -0.06258 -0.09623
O29 0.00376 -0.00661 0.00102
O30 -0.02019 0.02029 -0.00739
O31 -0.00046 -0.00064 0.00048
O32 -0.00044 -0.00046 0.00120
O33 0.00173 0.00036 0.00262
O34 0.00245 0.00020 0.00077
O35 0.00413 -0.01199 0.03264
O36 -0.00220 0.00395 -0.01260
K1 0.00089 -0.00228 -0.00292
K2 -0.00077 0.00098 0.00332
K3 0.00147 -0.00078 0.00477
K4 -0.00071 -0.00098 0.00081
K5 -0.01640 -0.00805 0.00756
K6 -0.00245 -0.00021 0.00312
K7 0.00040 0.00121 -0.00176
K8 0.00265 0.00373 -0.00110
Sb1 0.00375 0.00031 -0.00420
Sb2 0.00186 -0.00080 -0.00145
Sb3 -0.00415 -0.00536 -0.00242
Sb4 -0.00008 -0.00027 0.00064
Sb5 -0.08436 0.04038 0.04708
Sb6 0.00019 0.00056 -0.00044
Sb7 0.01736 -0.00288 -0.00590
Sb8 -0.00016 0.00024 0.00022
Sb9 0.01627 0.00148 0.00492
Sb10 -0.00033 0.00014 0.00220
Sb11 -0.04058 0.00531 0.00890
Sb12 0.00021 0.00133 -0.00010
Au1 -0.00082 0.00061 -0.00004
Au2 -0.00042 0.00090 0.00286
Tl1 -0.00028 0.00037 0.00247
Tl2 0.00033 0.00056 -0.00494

O28 moved by 0.00746 0.01301 0.00001
O1 -0.00152 -0.00190 0.00036
O2 0.00009 -0.00030 -0.00033
O3 -0.00016 -0.00003 -0.00074
O4 -0.00043 0.00345 -0.00095
O5 -0.00626 0.02090 0.00350
O6 0.00770 0.00677 -0.00033
O7 -0.00057 -0.00051 0.00104
O8 0.00077 0.00024 -0.00016
O9 0.00054 -0.00063 0.00011
O10 -0.00152 0.01060 0.01150
O11 -0.00150 0.00419 -0.00006
O12 0.00402 0.00257 0.00122
O13 0.00027 0.00038 -0.00085
O14 0.00119 -0.00014 -0.00150
O15 -0.00074 -0.00087 -0.00086
O16 0.00027 0.00420 -0.00039
O17 0.00106 -0.00084 -0.00065
O18 0.00191 -0.00599 -0.00119
O19 0.00062 0.00036 -0.00176
O20 0.00020 0.00082 0.00046
O21 0.00041 0.00115 -0.00009
O22 0.00213 0.00111 -0.00082
O23 0.00069 0.00165 -0.00111
O24 -0.00196 -0.00121 0.00191
O25 -0.00083 0.00084 -0.00227
O26 -0.00096 0.00018 0.00136
O27 -0.00012 -0.00029 -0.00096
O28 -0.02717 -0.18583 0.09032
O29 0.00777 0.03260 -0.00833
O30 -0.01390 0.00148 -0.00523
O31 -0.00100 -0.00116 0.00172
O32 -0.00119 -0.00048 0.00038
O33 -0.00013 -0.00018 0.00008
O34 -0.00022 0.00449 -0.00374
O35 0.00822 -0.01000 -0.02739
O36 -0.00151 -0.00289 -0.00101
K1 0.00264 -0.00154 -0.00293
K2 -0.00060 -0.00138 0.00449
K3 -0.00133 -0.00037 0.00379
K4 0.00010 -0.00048 0.00095
K5 0.01366 0.00849 -0.01331
K6 0.00140 0.00369 0.00468
K7 -0.00035 -0.00038 0.00042
K8 -0.00375 0.00021 -0.00599
Sb1 -0.00733 -0.01751 0.00524
Sb2 0.00055 0.00083 0.00022
Sb3 -0.00961 -0.01780 -0.00376
Sb4 0.00013 -0.00037 0.00002
Sb5 0.01388 0.04236 -0.00622
Sb6 -0.00109 -0.00111 0.00081
Sb7 -0.00092 -0.00301 0.00306
Sb8 0.00017 0.00056 0.00126
Sb9 0.00476 0.00214 0.00156
Sb10 0.00272 0.00009 0.00300
Sb11 0.01065 0.09715 -0.05506
Sb12 -0.00060 0.00116 0.00429
Au1 -0.00064 0.00059 0.00059
Au2 0.00056 -0.00018 0.00019
Tl1 -0.00162 -0.00001 0.00055
Tl2 0.00043 0.00216 -0.00109

O28 moved by -0.00746 -0.01301 -0.00001
O1 -0.00152 -0.00142 0.00152
O2 0.00004 -0.00077 -0.00039
O3 -0.00065 0.00019 -0.00019
O4 0.00025 -0.00424 -0.00041
O5 0.00706 -0.02226 -0.00406
O6 -0.00800 -0.00655 -0.00139
O7 0.00088 -0.00104 0.00009
O8 -0.00025 0.00224 0.00248
O9 -0.00032 -0.00099 0.00012
O10 0.00202 -0.00946 -0.01152
O11 0.00168 -0.00406 -0.00057
O12 -0.00382 -0.00251 0.00157
O13 0.00011 -0.00018 -0.00089
O14 -0.00064 0.00012 0.00055
O15 -0.00050 -0.00099 -0.00077
O16 0.00090 -0.00378 0.00019
O17 -0.00211 0.00159 -0.00304
O18 -0.00368 0.00618 0.00165
O19 -0.00089 -0.00178 0.00174
O20 -0.00081 -0.00027 -0.00139
O21 0.00051 0.00041 -0.00011
O22 0.00139 0.00086 -0.00225
O23 -0.00153 -0.00112 -0.00026
O24 0.00282 0.00170 -0.00033
O25 0.00089 0.00141 -0.00106
O26 -0.00063 0.00066 0.00196
O27 -0.00046 -0.00019 -0.00098
O28 0.02782 0.17881 -0.08826
O29 -0.00767 -0.03135 0.00723
O30 0.01192 -0.00302 0.00069
O31 -0.00062 0.00016 0.00147
O32 0.00011 -0.00103 0.00219
O33 0.00105 0.00166 0.00294
O34 0.00070 -0.00492 0.00690
O35 -0.00690 0.00865 0.03057
O36 0.00269 0.00382 -0.00260
K1 -0.00143 0.00175 -0.00297
K2 0.00017 0.00256 0.00158
K3 0.00042 -0.00061 0.00366
K4 -0.00131 0.00008 0.00092
K5 -0.01506 -0.00969 0.00715
K6 -0.00065 -0.00440 0.00298
K7 0.00067 0.00120 -0.00195
K8 0.00411 0.00117 -0.00132
Sb1 0.00949 0.01552 -0.01079
Sb2 0.00095 -0.00118 -0.00067
Sb3 0.00954 0.01558 0.00356
Sb4 0.00117 -0.00100 0.00044
Sb5 -0.01499 -0.03931 0.00576
Sb6 0.00030 0.00176 -0.00004
Sb7 0.00234 -0.00013 0.00019
Sb8 -0.00095 0.00179 0.00048
Sb9 -0.00705 -0.00159 -0.00415
Sb10 -0.00046 -0.00117 0.00086
Sb11 -0.01150 -0.09076 0.04969
Sb12 0.00089 0.00097 -0.00002
Au1 -0.00056 0.00071 0.00035
Au2 0.00039 0.00034 -0.00018
Tl1 0.00143 -0.00014 0.00463
Tl2 0.00020 0.00005 -0.00353

O28 moved by 0.00338 -0.00012 0.01461
O1 -0.00150 -0.00150 0.00321
O2 -0.00042 -0.00049 0.00130
O3 -0.00042 -0.00056 0.00153
O4 0.00058 -0.00112 -0.00252
O5 0.00094 -0.01124 -0.00823
O6 0.00028 -0.00069 -0.00393
O7 -0.00141 0.00009 0.00266
O8 -0.00048 0.00177 0.00324
O9 0.00035 -0.00100 0.00148
O10 -0.00127 0.01243 0.00068
O11 0.00070 -0.00024 -0.00243
O12 0.00086 -0.00033 -0.00074
O13 0.00059 -0.00006 0.00088
O14 -0.00103 0.00069 0.00173
O15 -0.00059 -0.00076 0.00046
O16 0.00097 -0.00038 -0.00200
O17 0.00113 0.00218 -0.00460
O18 0.01143 -0.00276 -0.00927
O19 -0.00084 -0.00133 0.00211
O20 0.00088 0.00120 0.00183
O21 0.00038 0.00096 0.00099
O22 0.00229 0.00194 -0.00344
O23 -0.00035 0.00010 -0.00196
O24 -0.00422 0.00174 -0.00101
O25 0.00102 0.00167 0.00054
O26 -0.00120 0.00092 0.00487
O27 0.00021 -0.00108 0.00187
O28 0.05451 0.05939 -0.21535
O29 0.00154 0.00786 -0.00873
O30 -0.00237 -0.00012 -0.00848
O31 -0.00004 -0.00017 0.00458
O32 0.00024 -0.00128 0.00307
O33 -0.00025 -0.00076 0.00690
O34 -0.00089 -0.00701 0.00060
O35 -0.02778 -0.01375 0.04209
O36 0.00749 -0.00441 0.00142
K1 0.00062 0.00025 -0.00227
K2 -0.00025 0.00193 0.00264
K3 -0.00059 -0.00022 0.00329
K4 -0.00052 -0.00003 0.00030
K5 -0.00675 -0.00412 0.00346
K6 0.00102 0.00031 0.00594
K7 0.00063 0.00190 -0.00305
K8 -0.00408 -0.00211 -0.00391
Sb1 0.00177 0.00059 0.00386
Sb2 0.00173 0.00005 -0.00384
Sb3 0.00148 -0.00373 0.01096
Sb4 -0.00012 -0.00038 -0.00420
Sb5 -0.03503 0.02396 0.08373
Sb6 -0.00011 -0.00062 -0.00308
Sb7 -0.00096 -0.00099 0.00929
Sb8 -0.00062 0.00020 -0.00246
Sb9 -0.00716 0.00133 0.00605
Sb10 -0.00134 0.00032 -0.00427
Sb11 0.00610 -0.06208 0.09647
Sb12 0.00261 0.00190 -0.00311
Au1 -0.00053 0.00078 -0.00060
Au2 0.00119 -0.00049 -0.00355
Tl1 -0.00128 -0.00041 0.00043
Tl2 0.00088 -0.00022 -0.00740

O28 moved by -0.00338 0.00012 -0.01461
O1 -0.00154 -0.00183 -0.00133
O2 0.00055 -0.00057 -0.00202
O3 -0.00038 0.00071 -0.00246
O4 -0.00075 0.00035 0.00117
O5 -0.00038 0.01025 0.00764
O6 -0.00063 0.00090 0.00221
O7 0.00171 -0.00163 -0.00153
O8 0.00100 0.00070 -0.00094
O9 -0.00013 -0.00062 -0.00127
O10 0.00177 -0.01132 -0.00051
O11 -0.00053 0.00040 0.00184
O12 -0.00068 0.00039 0.00360
O13 -0.00021 0.00027 -0.00262
O14 0.00158 -0.00072 -0.00269
O15 -0.00065 -0.00109 -0.00209
O16 0.00025 0.00071 0.00182
O17 -0.00216 -0.00144 0.00092
O18 -0.01316 0.00298 0.00969
O19 0.00057 -0.00009 -0.00215
O20 -0.00149 -0.00063 -0.00277
O21 0.00054 0.00060 -0.00120
O22 0.00124 0.00002 0.00039
O23 -0.00049 0.00042 0.00061
O24 0.00510 -0.00129 0.00258
O25 -0.00096 0.00058 -0.00387
O26 -0.00038 -0.00009 -0.00155
O27 -0.00078 0.00059 -0.00379
O28 -0.05830 -0.06572 0.21748
O29 -0.00171 -0.00771 0.00773
O30 0.00061 -0.00149 0.00397
O31 -0.00156 -0.00082 -0.00138
O32 -0.00131 -0.00024 -0.00051
O33 0.00114 0.00223 -0.00383
O34 0.00138 0.00668 0.00262
O35 0.03021 0.01320 -0.03980
O36 -0.00646 0.00551 -0.00515
K1 0.00059 -0.00003 -0.00360
K2 -0.00017 -0.00075 0.00347
K3 -0.00034 -0.00075 0.00417
K4 -0.00069 -0.00037 0.00156
K5 0.00587 0.00307 -0.01020
K6 -0.00029 -0.00083 0.00196
K7 -0.00031 -0.00111 0.00152
K8 0.00444 0.00344 -0.00335
Sb1 0.00038 -0.00242 -0.00968
Sb2 -0.00021 -0.00040 0.00340
Sb3 -0.00152 0.00140 -0.01129
Sb4 0.00141 -0.00100 0.00466
Sb5 0.03580 -0.02234 -0.08479
Sb6 -0.00068 0.00125 0.00386
Sb7 0.00234 -0.00207 -0.00611
Sb8 -0.00016 0.00215 0.00420
Sb9 0.00488 -0.00086 -0.00880
Sb10 0.00360 -0.00136 0.00810
Sb11 -0.00557 0.06865 -0.09996
Sb12 -0.00229 0.00024 0.00739
Au1 -0.00067 0.00051 0.00153
Au2 -0.00025 0.00067 0.00360
Tl1 0.00109 0.00027 0.00471
Tl2 -0.00026 0.00246 0.00281

O29 moved by 0.01500 0.00000 0.00001
O1 -0.00143 -0.00159 0.00104
O2 0.00039 -0.00055 -0.00053
O3 -0.00036 -0.00019 0.00018
O4 0.00899 -0.00374 -0.00174
O5 0.00355 0.00166 -0.00012
O6 0.01491 0.01668 -0.00493
O7 0.00101 -0.00095 -0.00046
O8 0.00060 0.00141 0.00118
O9 0.00135 -0.00082 0.00200
O10 0.00283 0.00370 -0.00036
O11 0.00422 -0.00203 -0.00022
O12 0.00583 0.00672 -0.00923
O13 0.00022 0.00025 -0.00003
O14 0.00003 0.00001 -0.00003
O15 -0.00070 -0.00090 -0.00060
O16 -0.00337 -0.00544 0.00136
O17 0.00285 0.00272 -0.00167
O18 -0.00080 -0.00199 -0.00121
O19 -0.00028 -0.00016 0.00079
O20 -0.00133 0.00032 0.00114
O21 -0.00011 0.00053 -0.00036
O22 0.00290 0.00085 -0.00144
O23 -0.00294 0.00143 -0.00197
O24 0.00075 -0.00014 0.00005
O25 0.00020 0.00096 -0.00159
O26 -0.00106 0.00056 0.00282
O27 -0.00040 -0.00004 -0.00137
O28 -0.00488 0.01019 0.00195
O29 -0.15782 -0.06405 -0.08238
O30 0.03034 0.00875 0.00797
O31 -0.00159 -0.00142 0.00299
O32 -0.00015 -0.00100 0.00122
O33 0.00042 0.00171 0.00091
O34 -0.00545 -0.00972 0.02918
O35 -0.00455 -0.00072 0.00049
O36 0.00401 0.00285 0.00462
K1 -0.00213 0.00328 -0.00040
K2 -0.00216 -0.00015 0.00149
K3 -0.00079 0.00045 0.00370
K4 -0.00157 0.00034 -0.00009
K5 -0.00072 -0.00307 -0.00341
K6 0.00461 0.00126 0.00201
K7 0.00149 0.00055 -0.00045
K8 0.01789 -0.00840 0.00817
Sb1 0.04398 0.01042 0.00073
Sb2 -0.00113 -0.00015 -0.00054
Sb3 -0.01873 -0.00087 0.00431
Sb4 0.00122 -0.00030 -0.00224
Sb5 0.00396 -0.00283 -0.00281
Sb6 0.00053 -0.00024 -0.00081
Sb7 -0.00159 -0.00096 0.00032
Sb8 -0.00055 0.00187 0.00142
Sb9 -0.01789 -0.00012 -0.00879
Sb10 0.00194 -0.00045 0.00159
Sb11 0.07314 0.03265 0.04425
Sb12 -0.00014 0.00027 0.00180
Au1 -0.00058 0.00066 0.00048
Au2 0.00041 0.00011 -0.00200
Tl1 0.00035 -0.00123 0.00416
Tl2 0.00025 0.00108 -0.00254

O29 moved by -0.01500 0.00000 -0.00001
O1 -0.00161 -0.00174 0.00083
O2 -0.00025 -0.00051 -0.00019
O3 -0.00044 0.00035 -0.00111
O4 -0.00920 0.00300 0.00037
O5 -0.00297 -0.00272 -0.00046
O6 -0.01510 -0.01611 0.00322
O7 -0.00070 -0.00060 0.00160
O8 -0.00008 0.00106 0.00112
O9 -0.00113 -0.00080 -0.00176
O10 -0.00237 -0.00247 0.00053
O11 -0.00406 0.00220 -0.00043
O12 -0.00562 -0.00657 0.01187
O13 0.00015 -0.00004 -0.00171
O14 0.00053 -0.00003 -0.00093
O15 -0.00054 -0.00095 -0.00102
O16 0.00466 0.00562 -0.00150
O17 -0.00391 -0.00208 -0.00202
O18 -0.00078 0.00212 0.00161
O19 0.00000 -0.00126 -0.00082
O20 0.00071 0.00024 -0.00208
O21 0.00104 0.00102 0.00015
O22 0.00064 0.00111 -0.00165
O23 0.00210 -0.00098 0.00066
O24 0.00018 0.00058 0.00147
O25 -0.00013 0.00129 -0.00174
O26 -0.00053 0.00028 0.00049
O27 -0.00018 -0.00044 -0.00057
O28 0.00291 -0.01205 -0.00337
O29 0.15965 0.06868 0.08388
O30 -0.03308 -0.01057 -0.01265
O31 -0.00003 0.00041 0.00022
O32 -0.00093 -0.00051 0.00135
O33 0.00049 -0.00023 0.00212
O34 0.00629 0.00952 -0.02611
O35 0.00592 -0.00018 0.00289
O36 -0.00273 -0.00186 -0.00823
K1 0.00331 -0.00309 -0.00552
K2 0.00173 0.00131 0.00458
K3 -0.00014 -0.00140 0.00375
K4 0.00034 -0.00074 0.00195
K5 0.00004 0.00212 -0.00336
K6 -0.00387 -0.00212 0.00568
K7 -0.00115 0.00025 -0.00110
K8 -0.01683 0.00919 -0.01477
Sb1 -0.04204 -0.01262 -0.00613
Sb2 0.00263 -0.00019 0.00009
Sb3 0.01875 -0.00148 -0.00450
Sb4 0.00009 -0.00109 0.00269
Sb5 -0.00487 0.00552 0.00209
Sb6 -0.00132 0.00088 0.00159
Sb7 0.00289 -0.00195 0.00293
Sb8 -0.00024 0.00048 0.00032
Sb9 0.01566 0.00070 0.00632
Sb10 0.00034 -0.00062 0.00226
Sb11 -0.07445 -0.03469 -0.04882
Sb12 0.00043 0.00188 0.00249
Au1 -0.00062 0.00064 0.00046
Au2 0.00054 0.00006 0.00203
Tl1 -0.00053 0.00107 0.00100
Tl2 0.00038 0.00114 -0.00207

O29 moved by 0.00746 0.01301 0.00001
O1 -0.00145 -0.00162 0.00079
O2 0.00025 -0.00074 -0.00095
O3 -0.00045 -0.00021 -0.00044
O4 0.00734 -0.00507 -0.00030
O5 0.00406 0.00537 -0.00037
O6 0.02617 0.01846 -0.00722
O7 0.00110 -0.00176 -0.00058
O8 0.00065 0.00167 0.00112
O9 0.00029 -0.00116 0.00031
O10 0.00438 0.00786 0.00020
O11 0.00387 -0.00208 0.00048
O12 0.00881 0.00244 -0.00873
O13 0.00018 0.00000 -0.00090
O14 -0.00033 0.00038 0.00026
O15 -0.00068 -0.00112 -0.00061
O16 -0.01029 0.02469 -0.00697
O17 0.00300 0.00641 -0.00202
O18 -0.00871 0.00471 -0.00043
O19 -0.00002 0.00000 0.00120
O20 -0.00093 -0.00108 -0.00007
O21 -0.00010 0.00038 0.00076
O22 0.00216 0.00191 -0.00183
O23 -0.00223 0.00576 -0.00801
O24 -0.00288 0.00240 -0.00012
O25 0.00057 0.00137 -0.00180
O26 -0.00090 0.00049 0.00208
O27 -0.00048 0.00020 -0.00180
O28 0.00273 0.03286 0.00640
O29 -0.13443 -0.25126 0.01349
O30 0.02699 0.00206 0.00632
O31 -0.00146 -0.00050 0.00152
O32 -0.00050 -0.00048 0.00154
O33 0.00077 0.00233 0.00011
O34 -0.01167 -0.01993 -0.00046
O35 -0.00231 0.00695 0.01053
O36 0.00625 0.00160 0.00571
K1 0.00204 0.00290 -0.00314
K2 -0.00213 0.00056 0.00108
K3 -0.00002 -0.00157 0.00250
K4 -0.00041 -0.00012 0.00108
K5 -0.00277 -0.00478 -0.00359
K6 0.00369 0.00412 0.00239
K7 0.00088 0.00169 -0.00011
K8 0.00121 0.00242 -0.00373
Sb1 0.03953 0.11173 -0.05188
Sb2 -0.00006 -0.00026 0.00023
Sb3 -0.02479 0.00086 0.00675
Sb4 0.00086 0.00012 0.00007
Sb5 0.01392 -0.01962 -0.00686
Sb6 -0.00027 0.00073 -0.00090
Sb7 0.00647 -0.01663 0.00891
Sb8 0.00017 0.00224 0.00107
Sb9 -0.01606 -0.00154 -0.00767
Sb10 0.00179 -0.00162 0.00275
Sb11 0.05730 0.07609 0.03878
Sb12 -0.00056 -0.00024 0.00231
Au1 -0.00056 0.00065 0.00071
Au2 0.00049 0.00014 -0.00178
Tl1 -0.00095 -0.00165 0.00539
Tl2 0.00046 0.00054 -0.00358

O29 moved by -0.00746 -0.01301 -0.00001
O1 -0.00158 -0.00170 0.00108
O2 -0.00012 -0.00033 0.00022
O3 -0.00036 0.00038 -0.00050
O4 -0.00754 0.00425 -0.00105
O5 -0.00342 -0.00648 -0.00020
O6 -0.02583 -0.01765 0.00544
O7 -0.00079 0.00022 0.00171
O8 -0.00014 0.00081 0.00119
O9 -0.00008 -0.00046 -0.00010
O10 -0.00391 -0.00665 -0.00008
O11 -0.00368 0.00221 -0.00111
O12 -0.00857 -0.00243 0.01136
O13 0.00020 0.00020 -0.00085
O14 0.00088 -0.00041 -0.00121
O15 -0.00055 -0.00074 -0.00102
O16 0.01122 -0.02401 0.00680
O17 -0.00401 -0.00565 -0.00167
O18 0.00712 -0.00451 0.00084
O19 -0.00026 -0.00143 -0.00122
O20 0.00031 0.00163 -0.00090
O21 0.00102 0.00117 -0.00096
O22 0.00138 0.00005 -0.00126
O23 0.00140 -0.00532 0.00664
O24 0.00381 -0.00196 0.00162
O25 -0.00051 0.00088 -0.00153
O26 -0.00069 0.00035 0.00123
O27 -0.00010 -0.00067 -0.00014
O28 -0.00497 -0.03551 -0.00789
O29 0.13879 0.24719 -0.00159
O30 -0.02921 -0.00354 -0.01087
O31 -0.00015 -0.00049 0.00167
O32 -0.00057 -0.00103 0.00103
O33 0.00014 -0.00084 0.00292
O34 0.01235 0.01944 0.00421
O35 0.00372 -0.00789 -0.00730
O36 -0.00500 -0.00059 -0.00929
K1 -0.00087 -0.00264 -0.00275
K2 0.00169 0.00063 0.00498
K3 -0.00089 0.00059 0.00493
K4 -0.00084 -0.00027 0.00077
K5 0.00210 0.00380 -0.00322
K6 -0.00302 -0.00500 0.00540
K7 -0.00053 -0.00090 -0.00144
K8 -0.00104 -0.00094 -0.00374
Sb1 -0.03589 -0.10436 0.03932
Sb2 0.00158 -0.00010 -0.00066
Sb3 0.02469 -0.00301 -0.00685
Sb4 0.00045 -0.00151 0.00042
Sb5 -0.01494 0.02237 0.00622
Sb6 -0.00052 -0.00006 0.00168
Sb7 -0.00519 0.01356 -0.00554
Sb8 -0.00096 0.00012 0.00067
Sb9 0.01376 0.00208 0.00509
Sb10 0.00047 0.00054 0.00111
Sb11 -0.06199 -0.07957 -0.04639
Sb12 0.00086 0.00238 0.00197
Au1 -0.00064 0.00065 0.00023
Au2 0.00046 0.00003 0.00180
Tl1 0.00077 0.00149 -0.00019
Tl2 0.00016 0.00168 -0.00101

O29 moved by 0.00338 -0.00012 0.01461
O1 -0.00134 -0.00170 0.00273
O2 -0.00040 -0.00042 0.00157
O3 -0.00031 -0.00056 0.00188
O4 0.00292 -0.00021 -0.00436
O5 0.00118 0.00004 -0.00217
O6 0.00949 0.00900 -0.00962
O7 -0.00123 -0.00016 0.00269
O8 0.00027 0.00107 0.00231
O9 0.00159 -0.00102 0.00292
O10 0.00062 0.00132 -0.00199
O11 0.00108 0.00042 -0.00242
O12 -0.00787 -0.00495 -0.00104
O13 0.00105 0.00055 0.00274
O14 -0.00030 0.00048 0.00157
O15 -0.00060 -0.00080 0.00136
O16 -0.00239 0.00433 -0.00740
O17 0.00060 0.00074 -0.00354
O18 -0.00148 -0.00153 -0.00357
O19 0.00004 0.00041 0.00171
O20 0.00113 0.00067 0.00557
O21 -0.00039 0.00148 0.00223
O22 0.00235 0.00092 -0.00219
O23 -0.00032 -0.00574 -0.00149
O24 0.00002 -0.00031 -0.00129
O25 0.00017 0.00152 0.00032
O26 -0.00132 0.00039 0.00479
O27 0.00005 -0.00049 0.00094
O28 -0.00341 -0.00647 -0.00811
O29 -0.11387 0.04286 -0.26627
O30 0.00210 0.00132 -0.00768
O31 -0.00114 -0.00188 0.00436
O32 -0.00048 -0.00053 0.00245
O33 0.00035 -0.00110 0.00374
O34 0.02443 -0.01663 0.05720
O35 -0.00031 0.01087 0.00092
O36 0.00774 0.00350 0.00028
K1 0.00384 -0.00135 -0.00168
K2 -0.00183 -0.00049 0.00255
K3 -0.00085 -0.00012 0.00375
K4 -0.00288 0.00078 -0.00185
K5 -0.00007 -0.00083 -0.00250
K6 -0.00034 -0.00131 0.00713
K7 0.00206 -0.00035 -0.00449
K8 0.01513 -0.00771 0.00880
Sb1 0.00748 -0.06366 0.09563
Sb2 0.00050 0.00100 -0.00419
Sb3 -0.00098 0.00120 0.01113
Sb4 -0.00094 0.00125 -0.00645
Sb5 0.00043 -0.00362 0.00924
Sb6 -0.00070 -0.00258 -0.00574
Sb7 -0.00130 0.00050 0.00742
Sb8 0.00072 0.00033 -0.00270
Sb9 -0.00796 0.00004 0.00251
Sb10 0.00104 0.00011 -0.00204
Sb11 0.06493 0.03693 0.11183
Sb12 0.00081 0.00074 -0.00145
Au1 -0.00070 0.00067 -0.00069
Au2 0.00065 -0.00022 -0.00287
Tl1 0.00051 0.00047 0.00044
Tl2 0.00039 0.00081 -0.00488

O29 moved by -0.00338 0.00012 -0.01461
O1 -0.00170 -0.00163 -0.00085
O2 0.00054 -0.00064 -0.00229
O3 -0.00049 0.00071 -0.00281
O4 -0.00311 -0.00056 0.00299
O5 -0.00064 -0.00111 0.00161
O6 -0.00993 -0.00882 0.00788
O7 0.00154 -0.00139 -0.00156
O8 0.00025 0.00140 -0.00001
O9 -0.00135 -0.00059 -0.00269
O10 -0.00017 -0.00012 0.00220
O11 -0.00092 -0.00028 0.00183
O12 0.00804 0.00502 0.00395
O13 -0.00067 -0.00034 -0.00448
O14 0.00086 -0.00049 -0.00253
O15 -0.00066 -0.00105 -0.00299
O16 0.00367 -0.00426 0.00729
O17 -0.00160 -0.00001 -0.00013
O18 -0.00009 0.00167 0.00397
O19 -0.00031 -0.00181 -0.00175
O20 -0.00173 -0.00012 -0.00647
O21 0.00130 0.00008 -0.00243
O22 0.00118 0.00105 -0.00086
O23 -0.00050 0.00626 0.00020
O24 0.00091 0.00077 0.00284
O25 -0.00011 0.00073 -0.00364
O26 -0.00027 0.00043 -0.00146
O27 -0.00062 0.00001 -0.00287
O28 0.00140 0.00481 0.00670
O29 0.11844 -0.04092 0.27244
O30 -0.00377 -0.00283 0.00326
O31 -0.00047 0.00087 -0.00115
O32 -0.00060 -0.00098 0.00011
O33 0.00055 0.00256 -0.00071
O34 -0.02502 0.01716 -0.05629
O35 0.00167 -0.01194 0.00246
O36 -0.00659 -0.00253 -0.00383
K1 -0.00265 0.00158 -0.00416
K2 0.00139 0.00164 0.00356
K3 -0.00008 -0.00084 0.00371
K4 0.00169 -0.00119 0.00373
K5 -0.00061 -0.00012 -0.00425
K6 0.00091 0.00034 0.00076
K7 -0.00177 0.00116 0.00297
K8 -0.01394 0.00855 -0.01567
Sb1 -0.00444 0.06538 -0.10270
Sb2 0.00099 -0.00134 0.00375
Sb3 0.00113 -0.00347 -0.01145
Sb4 0.00222 -0.00260 0.00689
Sb5 -0.00127 0.00635 -0.01010
Sb6 -0.00009 0.00318 0.00650
Sb7 0.00255 -0.00346 -0.00426
Sb8 -0.00148 0.00200 0.00445
Sb9 0.00566 0.00045 -0.00524
Sb10 0.00123 -0.00116 0.00590
Sb11 -0.06933 -0.04071 -0.11748
Sb12 -0.00052 0.00139 0.00574
Au1 -0.00050 0.00063 0.00161
Au2 0.00030 0.00039 0.00287
Tl1 -0.00071 -0.00062 0.00468
Tl2 0.00024 0.00142 0.00026

O30 moved by 0.01500 0.00000 0.00001
O1 -0.00161 -0.00159 0.00182
O2 0.00022 -0.00061 -0.00036
O3 -0.00016 0.00013 -0.00090
O4 0.02817 -0.01412 0.00428
O5 0.00027 -0.01017 -0.00112
O6 0.00671 -0.00007 -0.00110
O7 -0.00107 -0.00092 0.00034
O8 -0.00016 0.00163 0.00077
O9 0.00091 -0.00069 -0.00081
O10 0.00040 -0.00431 -0.00124
O11 0.00710 -0.00806 0.00853
O12 0.00920 0.00003 0.00133
O13 0.00030 0.00015 -0.00069
O14 0.00045 0.00022 -0.00056
O15 -0.00094 -0.00098 -0.00053
O16 0.00035 0.00940 0.00041
O17 0.01801 0.02461 0.00492
O18 0.00729 0.00007 0.00005
O19 0.00004 -0.00054 -0.00012
O20 0.00077 0.00067 0.00073
O21 0.00010 0.00117 0.00017
O22 0.00552 0.00558 0.00607
O23 -0.00028 0.00544 0.00035
O24 0.00144 0.00012 0.00061
O25 -0.00008 0.00106 -0.00167
O26 -0.00008 0.00044 0.00257
O27 -0.00035 -0.00032 -0.00052
O28 0.01827 -0.02699 -0.00686
O29 0.03211 0.01452 -0.00472
O30 -0.32489 0.00341 -0.00687
O31 -0.00034 -0.00064 0.00183
O32 -0.00065 -0.00106 0.00121
O33 0.00005 -0.00029 0.00269
O34 0.00783 0.00809 -0.00850
O35 0.00455 -0.00520 -0.00506
O36 -0.01558 0.00057 -0.00073
K1 0.00301 -0.00012 -0.00303
K2 -0.00108 0.00204 0.00456
K3 -0.00109 -0.00130 0.00473
K4 0.00156 -0.00012 0.00091
K5 0.00298 -0.00063 -0.00331
K6 0.00408 -0.00058 0.00239
K7 -0.00093 0.00055 0.00050
K8 -0.00466 0.00067 -0.00350
Sb1 -0.01088 -0.02499 0.00246
Sb2 0.00067 0.00022 0.00054
Sb3 -0.01206 0.02261 -0.00440
Sb4 -0.00068 -0.00023 -0.00003
Sb5 -0.01216 0.01521 0.00724
Sb6 -0.00013 -0.00069 -0.00040
Sb7 -0.01005 -0.01462 -0.00489
Sb8 -0.00004 0.00150 0.00065
Sb9 0.11955 0.01849 0.05116
Sb10 0.00058 -0.00013 0.00125
Sb11 0.11962 -0.02104 -0.05298
Sb12 0.00130 0.00036 0.00151
Au1 -0.00064 0.00058 -0.00170
Au2 -0.00268 0.00025 -0.00081
Tl1 -0.00026 -0.00017 0.00257
Tl2 0.00009 0.00139 -0.00174

O30 moved by -0.01500 0.00000 -0.00001
O1 -0.00142 -0.00174 0.00005
O2 -0.00009 -0.00045 -0.00037
O3 -0.00065 0.00004 -0.00004
O4 -0.02923 0.01365 -0.00565
O5 0.00034 0.00909 0.00056
O6 -0.00707 0.00036 -0.00062
O7 0.00138 -0.00063 0.00077
O8 0.00068 0.00085 0.00153
O9 -0.00068 -0.00093 0.00105
O10 0.00005 0.00553 0.00140
O11 -0.00692 0.00833 -0.00935
O12 -0.00904 0.00005 0.00143
O13 0.00007 0.00005 -0.00105
O14 0.00011 -0.00025 -0.00040
O15 -0.00030 -0.00088 -0.00111
O16 0.00084 -0.00909 -0.00059
O17 -0.01920 -0.02436 -0.00857
O18 -0.00889 0.00009 0.00035
O19 -0.00031 -0.00087 0.00009
O20 -0.00139 -0.00011 -0.00166
O21 0.00081 0.00038 -0.00038
O22 -0.00194 -0.00358 -0.00916
O23 -0.00054 -0.00491 -0.00175
O24 -0.00052 0.00033 0.00090
O25 0.00014 0.00120 -0.00167
O26 -0.00152 0.00039 0.00079
O27 -0.00022 -0.00015 -0.00142
O28 -0.02014 0.02479 0.00551
O29 -0.03132 -0.01392 0.00370
O30 0.32366 0.00164 0.01666
O31 -0.00129 -0.00036 0.00140
O32 -0.00042 -0.00045 0.00135
O33 0.00086 0.00177 0.00034
O34 -0.00734 -0.00827 0.01149
O35 -0.00328 0.00428 0.00847
O36 0.01677 0.00058 -0.00230
K1 -0.00181 0.00014 -0.00303
K2 0.00064 -0.00089 0.00150
K3 0.00017 0.00034 0.00270
K4 -0.00278 -0.00027 0.00097
K5 -0.00366 -0.00038 -0.00347
K6 -0.00319 -0.00023 0.00527
K7 0.00126 0.00025 -0.00200
K8 0.00504 0.00069 -0.00383
Sb1 0.01305 0.02298 -0.00806
Sb2 0.00082 -0.00057 -0.00097
Sb3 0.01205 -0.02502 0.00428
Sb4 0.00201 -0.00111 0.00047
Sb5 0.01126 -0.01246 -0.00797
Sb6 -0.00066 0.00133 0.00118
Sb7 0.01136 0.01158 0.00824
Sb8 -0.00073 0.00086 0.00111
Sb9 -0.13138 -0.02114 -0.06148
Sb10 0.00169 -0.00096 0.00259
Sb11 -0.10986 0.01918 0.04480
Sb12 -0.00102 0.00177 0.00278
Au1 -0.00056 0.00072 0.00266
Au2 0.00363 -0.00005 0.00073
Tl1 0.00007 0.00000 0.00263
Tl2 0.00054 0.00082 -0.00285

O30 moved by 0.00746 0.01301 0.00001
O1 -0.00144 -0.00178 0.00189
O2 -0.00006 -0.00061 0.00010
O3 -0.00045 -0.00016 -0.00053
O4 0.00628 -0.00869 0.00126
O5 -0.00127 0.00049 -0.00144
O6 0.00323 0.00172 -0.00063
O7 -0.00072 -0.00177 0.00176
O8 0.00025 0.00117 0.00065
O9 0.00031 -0.00109 0.00003
O10 0.00026 0.00089 -0.00062
O11 -0.00322 -0.00404 -0.00140
O12 0.00458 0.00118 0.00070
O13 0.00029 -0.00018 -0.00065
O14 0.00047 0.00047 -0.00032
O15 -0.00065 -0.00112 -0.00033
O16 0.00199 0.01008 -0.00067
O17 0.02434 0.02294 0.00650
O18 0.00314 0.00166 0.00046
O19 0.00014 -0.00014 -0.00007
O20 0.00029 0.00008 0.00039
O21 0.00119 0.00118 0.00134
O22 0.00452 0.00240 0.00421
O23 -0.00027 0.00545 -0.00037
O24 0.00086 0.00173 0.00089
O25 0.00004 0.00163 -0.00099
O26 -0.00076 0.00077 0.00395
O27 -0.00034 0.00003 -0.00060
O28 -0.00961 -0.00102 0.00115
O29 0.02429 0.00520 -0.00270
O30 -0.15846 -0.10289 -0.08380
O31 -0.00089 -0.00042 0.00227
O32 -0.00124 0.00016 0.00290
O33 0.00002 0.00043 0.00183
O34 0.01124 0.00377 -0.00956
O35 0.00127 -0.00411 0.00063
O36 -0.00760 0.00189 0.02766
K1 0.00159 0.01512 0.00675
K2 0.00032 0.00075 0.00314
K3 -0.00152 -0.00198 0.00459
K4 0.00043 -0.00031 0.00230
K5 0.00112 -0.00418 -0.00086
K6 0.00176 0.00206 0.00243
K7 -0.00040 0.00091 0.00029
K8 -0.00212 0.00170 -0.00369
Sb1 -0.00944 -0.01904 -0.00015
Sb2 0.00102 0.00156 -0.00060
Sb3 -0.00167 0.00419 -0.00230
Sb4 0.00087 0.00066 -0.00099
Sb5 -0.00150 -0.00051 -0.00237
Sb6 -0.00146 -0.00011 -0.00061
Sb7 -0.00851 -0.01626 -0.00633
Sb8 -0.00010 0.00109 -0.00121
Sb9 0.08593 0.04904 0.04877
Sb10 0.00130 -0.00258 0.00049
Sb11 0.03108 0.03025 -0.00188
Sb12 0.00049 0.00010 0.00193
Au1 -0.00043 0.00054 -0.00102
Au2 -0.00095 -0.00030 -0.00504
Tl1 -0.00018 -0.00083 0.00288
Tl2 0.00034 0.00088 -0.00240

O30 moved by -0.00746 -0.01301 -0.00001
O1 -0.00159 -0.00155 -0.00002
O2 0.00019 -0.00045 -0.00082
O3 -0.00036 0.00032 -0.00040
O4 -0.00660 0.00805 -0.00261
O5 0.00183 -0.00152 0.00086
O6 -0.00357 -0.00150 -0.00109
O7 0.00104 0.00021 -0.00064
O8 0.00027 0.00130 0.00165
O9 -0.00009 -0.00053 0.00019
O10 0.00020 0.00034 0.00082
O11 0.00346 0.00421 0.00075
O12 -0.00439 -0.00112 0.00211
O13 0.00009 0.00038 -0.00110
O14 0.00009 -0.00049 -0.00064
O15 -0.00059 -0.00074 -0.00129
O16 -0.00075 -0.00980 0.00047
O17 -0.02607 -0.02292 -0.01024
O18 -0.00486 -0.00149 -0.00006
O19 -0.00040 -0.00128 0.00004
O20 -0.00091 0.00047 -0.00133
O21 -0.00026 0.00036 -0.00154
O22 -0.00092 -0.00035 -0.00732
O23 -0.00054 -0.00496 -0.00103
O24 0.00004 -0.00128 0.00062
O25 0.00003 0.00062 -0.00234
O26 -0.00083 0.00006 -0.00064
O27 -0.00024 -0.00051 -0.00134
O28 0.00748 -0.00052 -0.00250
O29 -0.02401 -0.00494 0.00170
O30 0.16234 0.10113 0.08243
O31 -0.00073 -0.00057 0.00094
O32 0.00016 -0.00166 -0.00031
O33 0.00089 0.00105 0.00119
O34 -0.01060 -0.00407 0.01252
O35 0.00001 0.00318 0.00282
O36 0.00901 -0.00077 -0.03134
K1 -0.00051 -0.01426 -0.01207
K2 -0.00074 0.00042 0.00294
K3 0.00060 0.00101 0.00283
K4 -0.00164 -0.00008 -0.00042
K5 -0.00184 0.00322 -0.00593
K6 -0.00098 -0.00283 0.00513
K7 0.00072 -0.00010 -0.00182
K8 0.00252 -0.00036 -0.00361
Sb1 0.01150 0.01721 -0.00553
Sb2 0.00048 -0.00191 0.00016
Sb3 0.00163 -0.00646 0.00212
Sb4 0.00044 -0.00203 0.00146
Sb5 0.00076 0.00318 0.00153
Sb6 0.00065 0.00076 0.00139
Sb7 0.00990 0.01324 0.00978
Sb8 -0.00068 0.00127 0.00294
Sb9 -0.09336 -0.04873 -0.05518
Sb10 0.00098 0.00149 0.00336
Sb11 -0.03047 -0.02901 0.00097
Sb12 -0.00021 0.00203 0.00236
Au1 -0.00077 0.00076 0.00197
Au2 0.00192 0.00050 0.00503
Tl1 -0.00002 0.00068 0.00230
Tl2 0.00029 0.00134 -0.00221

O30 moved by 0.00338 -0.00012 0.01461
O1 -0.00101 -0.00189 0.00374
O2 -0.00077 -0.00018 0.00217
O3 -0.00104 -0.00042 0.00105
O4 -0.00214 -0.00020 -0.00727
O5 -0.00092 -0.00257 -0.00369
O6 0.00140 0.00023 -0.00297
O7 -0.00121 0.00010 0.00560
O8 0.00008 0.00053 0.00357
O9 -0.00073 -0.00120 0.00150
O10 -0.00032 -0.00166 -0.00252
O11 0.01151 -0.00631 0.00052
O12 0.00202 0.00001 -0.00184
O13 0.00043 -0.00040 0.00116
O14 0.00015 0.00031 0.00106
O15 -0.00018 -0.00104 0.00113
O16 0.00178 0.00266 -0.00316
O17 -0.00042 0.00090 -0.00725
O18 0.00105 0.00022 -0.00144
O19 -0.00013 -0.00075 0.00124
O20 0.00152 0.00078 0.00224
O21 0.00138 0.00132 0.00227
O22 0.00580 0.00552 -0.00075
O23 0.00017 0.00012 -0.00281
O24 0.00081 0.00015 -0.00058
O25 -0.00001 0.00209 0.00026
O26 -0.00144 0.00030 0.00719
O27 0.00018 -0.00027 0.00111
O28 0.00837 -0.01290 -0.00959
O29 0.01703 0.00726 -0.00927
O30 -0.08219 -0.08465 -0.23682
O31 -0.00106 -0.00027 0.00389
O32 -0.00106 0.00058 0.00367
O33 0.00084 -0.00085 0.00434
O34 -0.00831 -0.00270 -0.00145
O35 -0.00188 0.00215 -0.00131
O36 -0.00361 0.02498 0.05418
K1 0.00107 0.01030 0.00592
K2 0.00078 0.00043 0.00291
K3 -0.00052 -0.00109 0.00364
K4 -0.00015 0.00121 -0.00060
K5 0.00051 0.00400 -0.00349
K6 0.00065 -0.00036 0.00347
K7 0.00044 0.00031 -0.00149
K8 -0.00120 0.00090 -0.00332
Sb1 0.00116 -0.00528 0.01000
Sb2 0.00290 0.00173 -0.00570
Sb3 -0.00585 0.00602 0.01031
Sb4 0.00219 0.00185 -0.00458
Sb5 -0.00297 0.00338 0.00730
Sb6 -0.00166 -0.00001 -0.00327
Sb7 -0.00236 -0.00596 0.00610
Sb8 -0.00045 -0.00138 -0.00453
Sb9 0.09652 0.02967 0.10718
Sb10 -0.00004 -0.00342 -0.00320
Sb11 -0.03720 0.02092 0.08042
Sb12 0.00002 0.00142 -0.00190
Au1 -0.00053 0.00069 -0.00110
Au2 0.00004 0.00270 -0.01152
Tl1 -0.00011 -0.00072 0.00192
Tl2 0.00065 0.00077 -0.00364

O30 moved by -0.00338 0.00012 -0.01461
O1 -0.00203 -0.00144 -0.00186
O2 0.00089 -0.00088 -0.00288
O3 0.00024 0.00058 -0.00198
O4 0.00196 -0.00058 0.00595
O5 0.00149 0.00154 0.00313
O6 -0.00176 -0.00003 0.00126
O7 0.00151 -0.00164 -0.00445
O8 0.00044 0.00193 -0.00127
O9 0.00094 -0.00042 -0.00129
O10 0.00079 0.00290 0.00274
O11 -0.01156 0.00659 -0.00124
O12 -0.00188 0.00004 0.00470
O13 -0.00005 0.00061 -0.00290
O14 0.00041 -0.00033 -0.00202
O15 -0.00106 -0.00081 -0.00275
O16 -0.00054 -0.00235 0.00296
O17 -0.00046 -0.00012 0.00366
O18 -0.00266 -0.00004 0.00186
O19 -0.00013 -0.00067 -0.00129
O20 -0.00211 -0.00021 -0.00318
O21 -0.00045 0.00024 -0.00248
O22 -0.00224 -0.00354 -0.00227
O23 -0.00102 0.00038 0.00147
O24 0.00011 0.00030 0.00212
O25 0.00007 0.00015 -0.00358
O26 -0.00013 0.00054 -0.00398
O27 -0.00077 -0.00021 -0.00305
O28 -0.01060 0.01136 0.00816
O29 -0.01720 -0.00699 0.00815
O30 0.08683 0.08644 0.23740
O31 -0.00054 -0.00073 -0.00072
O32 -0.00003 -0.00209 -0.00110
O33 0.00006 0.00231 -0.00132
O34 0.00879 0.00234 0.00471
O35 0.00319 -0.00308 0.00478
O36 0.00505 -0.02511 -0.05957
K1 0.00009 -0.00957 -0.01158
K2 -0.00119 0.00074 0.00319
K3 -0.00041 0.00012 0.00383
K4 -0.00109 -0.00162 0.00245
K5 -0.00119 -0.00496 -0.00323
K6 0.00043 -0.00051 0.00452
K7 -0.00011 0.00049 -0.00006
K8 0.00159 0.00044 -0.00395
Sb1 0.00108 0.00353 -0.01576
Sb2 -0.00138 -0.00207 0.00525
Sb3 0.00589 -0.00829 -0.01067
Sb4 -0.00092 -0.00324 0.00507
Sb5 0.00217 -0.00074 -0.00822
Sb6 0.00085 0.00064 0.00405
Sb7 0.00362 0.00290 -0.00289
Sb8 -0.00033 0.00372 0.00627
Sb9 -0.10712 -0.03163 -0.11380
Sb10 0.00231 0.00238 0.00707
Sb11 0.03970 -0.02009 -0.08153
Sb12 0.00028 0.00072 0.00620
Au1 -0.00066 0.00061 0.00202
Au2 0.00092 -0.00261 0.01169
Tl1 -0.00008 0.00059 0.00321
Tl2 -0.00003 0.00145 -0.00099

O31 moved by 0.01500 0.00000 0.00001
O1 0.00180 -0.00353 0.00079
O2 0.00293 0.00275 0.00012
O3 0.00831 0.00567 0.01146
O4 0.00034 0.00011 -0.00160
O5 0.00018 -0.00021 -0.00021
O6 -0.00005 0.00031 -0.00102
O7 0.00319 0.00107 0.00026
O8 0.00999 -0.00281 0.00171
O9 0.01682 0.01753 0.00374
O10 -0.00024 0.00054 0.00002
O11 0.00047 -0.00009 -0.00069
O12 0.00015 0.00037 0.00098
O13 -0.00231 0.00176 0.00029
O14 0.00173 -0.00014 -0.00067
O15 -0.00030 -0.00109 -0.00021
O16 0.00104 -0.00084 -0.00184
O17 0.00033 0.00089 -0.00322
O18 -0.00201 -0.00018 -0.00101
O19 0.00302 0.00169 -0.00044
O20 -0.00480 -0.00661 -0.00240
O21 0.00040 -0.00103 0.00111
O22 0.00186 0.00121 -0.00221
O23 0.00007 0.00024 -0.00145
O24 0.00046 0.00010 0.00051
O25 -0.00508 0.00041 -0.00049
O26 -0.00178 -0.00795 -0.02980
O27 0.00203 0.00197 -0.00660
O28 -0.00135 -0.00087 0.00014
O29 -0.00086 -0.00017 -0.00069
O30 -0.00042 -0.00115 -0.00265
O31 -0.16986 -0.08037 0.08467
O32 -0.00467 0.00783 -0.00089
O33 0.03089 0.01108 -0.00638
O34 -0.00006 -0.00058 0.00136
O35 0.00003 -0.00036 0.00177
O36 0.00148 0.00040 -0.00410
K1 0.00103 0.00055 -0.00307
K2 -0.00049 -0.00191 0.00305
K3 0.01404 -0.00769 -0.00617
K4 -0.00066 0.00018 0.00099
K5 -0.00229 -0.00081 -0.00441
K6 -0.00190 0.00293 0.00122
K7 0.00032 0.00001 -0.00172
K8 0.00298 0.00087 -0.00261
Sb1 0.00039 -0.00030 -0.00193
Sb2 -0.01892 0.00027 -0.00375
Sb3 -0.00014 -0.00179 0.00071
Sb4 0.04011 0.00751 -0.00212
Sb5 0.00135 0.00115 -0.00056
Sb6 -0.00269 0.00036 0.00201
Sb7 0.00031 -0.00181 0.00375
Sb8 0.00309 -0.00284 0.00335
Sb9 -0.00329 0.00025 0.00040
Sb10 0.08961 0.05161 -0.04525
Sb11 0.00186 0.00184 -0.00014
Sb12 -0.01708 -0.00037 0.01115
Au1 -0.00048 0.00057 0.00065
Au2 -0.00174 -0.00087 0.00509
Tl1 0.00025 -0.00065 0.00400
Tl2 0.00060 0.00300 -0.00501

O31 moved by -0.01500 0.00000 -0.00001
O1 -0.00484 0.00023 0.00112
O2 -0.00279 -0.00380 -0.00082
O3 -0.00904 -0.00542 -0.01218
O4 -0.00053 -0.00090 0.00024
O5 0.00039 -0.00086 -0.00037
O6 -0.00031 -0.00010 -0.00071
O7 -0.00286 -0.00261 0.00087
O8 -0.00951 0.00532 0.00060
O9 -0.01641 -0.01875 -0.00355
O10 0.00070 0.00067 0.00017
O11 -0.00029 0.00022 0.00008
O12 0.00002 -0.00031 0.00185
O13 0.00267 -0.00162 -0.00210
O14 -0.00117 0.00010 -0.00028
O15 -0.00093 -0.00077 -0.00143
O16 0.00020 0.00116 0.00162
O17 -0.00134 -0.00013 -0.00047
O18 0.00042 0.00035 0.00141
O19 -0.00335 -0.00321 0.00041
O20 0.00427 0.00697 0.00137
O21 0.00055 0.00254 -0.00131
O22 0.00167 0.00076 -0.00088
O23 -0.00090 0.00029 0.00008
O24 0.00046 0.00035 0.00101
O25 0.00521 0.00189 -0.00281
O26 0.00044 0.00892 0.03325
O27 -0.00251 -0.00243 0.00468
O28 -0.00066 -0.00083 -0.00158
O29 0.00069 0.00045 -0.00036
O30 -0.00137 -0.00042 -0.00190
O31 0.17116 0.08478 -0.08461
O32 0.00364 -0.00953 0.00346
O33 -0.03094 -0.00985 0.00944
O34 0.00056 0.00026 0.00182
O35 0.00130 -0.00060 0.00163
O36 -0.00032 0.00058 0.00051
K1 0.00017 -0.00032 -0.00283
K2 0.00007 0.00310 0.00304
K3 -0.01443 0.00625 0.01302
K4 -0.00055 -0.00058 0.00089
K5 0.00161 -0.00015 -0.00235
K6 0.00267 -0.00375 0.00636
K7 0.00001 0.00079 0.00020
K8 -0.00259 0.00046 -0.00469
Sb1 0.00174 -0.00157 -0.00379
Sb2 0.02043 -0.00069 0.00327
Sb3 0.00015 -0.00045 -0.00095
Sb4 -0.03897 -0.00916 0.00235
Sb5 -0.00224 0.00159 -0.00021
Sb6 0.00190 0.00046 -0.00116
Sb7 0.00098 -0.00125 -0.00043
Sb8 -0.00392 0.00516 -0.00166
Sb9 0.00101 0.00025 -0.00303
Sb10 -0.09051 -0.05738 0.05287
Sb11 -0.00091 -0.00049 -0.00097
Sb12 0.01747 0.00257 -0.00701
Au1 -0.00072 0.00073 0.00028
Au2 0.00273 0.00104 -0.00503
Tl1 -0.00045 0.00050 0.00116
Tl2 0.00003 -0.00077 0.00040

O31 moved by 0.00746 0.01301 0.00001
O1 0.00156 -0.00346 0.00005
O2 0.00442 0.00672 -0.00023
O3 0.01047 0.00088 0.01056
O4 0.00095 0.00046 -0.00202
O5 0.00076 0.00010 0.00054
O6 -0.00004 0.00077 -0.00105
O7 0.00335 0.00474 0.00063
O8 0.00869 -0.00388 0.00054
O9 0.02893 0.01971 0.00615
O10 -0.00008 0.00051 0.00030
O11 0.00028 0.00025 -0.00070
O12 0.00018 0.00056 0.00115
O13 -0.00181 0.00512 0.00603
O14 0.00099 0.00121 -0.00047
O15 -0.00454 0.00147 0.00031
O16 0.00039 0.00039 -0.00025
O17 -0.00026 -0.00020 -0.00212
O18 -0.00149 -0.00103 0.00049
O19 0.00369 0.00621 -0.00017
O20 -0.01325 0.02966 0.00674
O21 -0.00764 0.00550 0.00049
O22 0.00169 0.00082 -0.00165
O23 0.00014 0.00031 -0.00134
O24 0.00055 0.00029 0.00085
O25 -0.00415 0.01193 -0.01288
O26 -0.00862 -0.01427 -0.00027
O27 0.00503 0.00092 -0.00814
O28 -0.00105 -0.00159 -0.00003
O29 -0.00127 0.00044 -0.00165
O30 -0.00078 -0.00083 -0.00224
O31 -0.15390 -0.27047 0.00651
O32 0.00053 0.02786 -0.00513
O33 0.02925 0.00482 -0.00509
O34 0.00004 -0.00004 0.00142
O35 0.00058 -0.00093 0.00178
O36 0.00115 0.00094 -0.00242
K1 0.00145 -0.00137 -0.00441
K2 -0.00260 -0.00353 0.00300
K3 0.00022 0.00173 0.00410
K4 -0.00039 -0.00027 0.00059
K5 -0.00141 -0.00065 -0.00451
K6 0.00216 0.00269 0.00379
K7 -0.00020 -0.00003 -0.00204
K8 0.00200 0.00461 -0.00316
Sb1 0.00123 -0.00243 -0.00220
Sb2 -0.02474 0.00207 -0.00664
Sb3 -0.00057 -0.00280 0.00029
Sb4 0.03621 0.10327 0.04672
Sb5 0.00002 0.00188 -0.00141
Sb6 0.00551 -0.01656 -0.00744
Sb7 0.00068 -0.00104 0.00182
Sb8 0.01322 -0.01939 0.00655
Sb9 -0.00217 0.00099 -0.00036
Sb10 0.08045 0.09411 -0.04491
Sb11 0.00127 0.00210 -0.00023
Sb12 -0.01669 -0.00249 0.00988
Au1 -0.00063 0.00052 0.00054
Au2 -0.00118 -0.00293 0.00047
Tl1 -0.00061 -0.00056 0.00547
Tl2 0.00206 0.00424 -0.00264

O31 moved by -0.00746 -0.01301 -0.00001
O1 -0.00459 0.00013 0.00186
O2 -0.00428 -0.00780 -0.00043
O3 -0.01119 -0.00081 -0.01130
O4 -0.00113 -0.00125 0.00064
O5 -0.00018 -0.00116 -0.00113
O6 -0.00032 -0.00055 -0.00069
O7 -0.00296 -0.00634 0.00049
O8 -0.00820 0.00633 0.00175
O9 -0.02796 -0.02066 -0.00592
O10 0.00053 0.00070 -0.00011
O11 -0.00010 -0.00013 0.00008
O12 0.00000 -0.00049 0.00167
O13 0.00220 -0.00500 -0.00779
O14 -0.00044 -0.00123 -0.00048
O15 0.00331 -0.00333 -0.00191
O16 0.00085 -0.00005 0.00006
O17 -0.00075 0.00095 -0.00157
O18 -0.00010 0.00120 -0.00007
O19 -0.00397 -0.00764 0.00013
O20 0.01229 -0.02875 -0.00774
O21 0.00859 -0.00391 -0.00071
O22 0.00186 0.00115 -0.00143
O23 -0.00097 0.00021 -0.00003
O24 0.00037 0.00017 0.00067
O25 0.00436 -0.00974 0.00981
O26 0.00724 0.01505 0.00301
O27 -0.00555 -0.00137 0.00620
O28 -0.00096 -0.00011 -0.00140
O29 0.00109 -0.00015 0.00059
O30 -0.00100 -0.00076 -0.00233
O31 0.15905 0.26772 -0.01694
O32 -0.00173 -0.03023 0.00774
O33 -0.02887 -0.00324 0.00806
O34 0.00046 -0.00028 0.00176
O35 0.00075 -0.00002 0.00161
O36 0.00002 0.00003 -0.00122
K1 -0.00026 0.00160 -0.00146
K2 0.00219 0.00470 0.00312
K3 -0.00133 -0.00259 0.00349
K4 -0.00083 -0.00013 0.00128
K5 0.00074 -0.00031 -0.00225
K6 -0.00142 -0.00345 0.00377
K7 0.00052 0.00083 0.00050
K8 -0.00158 -0.00315 -0.00428
Sb1 0.00092 0.00055 -0.00352
Sb2 0.02616 -0.00229 0.00607
Sb3 0.00059 0.00054 -0.00051
Sb4 -0.03360 -0.09624 -0.03955
Sb5 -0.00092 0.00084 0.00064
Sb6 -0.00632 0.01719 0.00818
Sb7 0.00062 -0.00201 0.00147
Sb8 -0.01414 0.02178 -0.00494
Sb9 -0.00014 -0.00046 -0.00225
Sb10 -0.08621 -0.10220 0.05611
Sb11 -0.00030 -0.00073 -0.00085
Sb12 0.01702 0.00463 -0.00565
Au1 -0.00057 0.00077 0.00038
Au2 0.00214 0.00310 -0.00036
Tl1 0.00042 0.00040 -0.00033
Tl2 -0.00143 -0.00203 -0.00199

O31 moved by 0.00338 -0.00012 0.01461
O1 -0.00062 -0.00274 -0.00149
O2 0.00102 0.00024 -0.00283
O3 0.01014 0.00713 0.00247
O4 -0.00165 -0.00107 0.00148
O5 0.00100 0.00005 0.00141
O6 -0.00025 0.00008 0.00039
O7 0.00071 -0.00015 -0.00141
O8 0.00207 -0.00073 -0.00187
O9 -0.00313 -0.00264 -0.00656
O10 0.00072 0.00050 0.00193
O11 -0.00057 0.00052 0.00121
O12 0.00020 -0.00027 0.00337
O13 -0.00153 0.00541 -0.00206
O14 0.00080 -0.00015 -0.00211
O15 0.00029 -0.00093 -0.00300
O16 -0.00007 0.00077 0.00206
O17 -0.00141 -0.00034 0.00034
O18 -0.00154 0.00143 0.00522
O19 0.00053 0.00001 -0.00199
O20 0.00126 -0.00788 -0.00837
O21 0.00078 0.00152 -0.00301
O22 0.00140 0.00055 0.00090
O23 -0.00128 0.00019 0.00121
O24 0.00075 0.00092 0.00352
O25 -0.00225 -0.01032 -0.00087
O26 -0.02574 0.01171 0.05329
O27 -0.00375 -0.00093 -0.00361
O28 0.00000 -0.00134 0.00220
O29 0.00109 -0.00079 0.00188
O30 -0.00058 -0.00024 -0.00009
O31 0.04452 -0.05322 -0.21032
O32 -0.00030 0.00975 -0.00667
O33 0.01492 0.00456 -0.00744
O34 0.00087 0.00027 0.00345
O35 0.00110 -0.00092 0.00403
O36 0.00091 0.00108 0.00342
K1 0.00056 -0.00108 -0.00351
K2 -0.00032 0.00037 0.00341
K3 -0.00591 0.00292 0.00994
K4 -0.00066 -0.00070 0.00015
K5 -0.00052 -0.00068 -0.00404
K6 -0.00407 0.00263 0.00304
K7 -0.00010 -0.00013 -0.00199
K8 0.00094 0.00056 -0.00242
Sb1 0.00156 -0.00045 -0.00661
Sb2 -0.00592 -0.00245 0.00962
Sb3 -0.00046 -0.00084 -0.00362
Sb4 0.01669 0.06784 0.09200
Sb5 -0.00249 0.00043 -0.00608
Sb6 0.00017 -0.00061 0.00676
Sb7 0.00317 -0.00169 -0.00342
Sb8 0.00107 0.00378 0.01211
Sb9 0.00163 -0.00076 -0.00595
Sb10 -0.03773 -0.03662 0.08191
Sb11 -0.00286 0.00046 -0.00584
Sb12 -0.00314 0.00045 0.01048
Au1 -0.00058 0.00057 -0.00034
Au2 -0.00077 0.00050 -0.01047
Tl1 0.00063 0.00082 0.00012
Tl2 -0.00135 0.00269 -0.00532

O31 moved by -0.00338 0.00012 -0.01461
O1 -0.00241 -0.00060 0.00333
O2 -0.00088 -0.00129 0.00209
O3 -0.01072 -0.00682 -0.00326
O4 0.00148 0.00030 -0.00285
O5 -0.00044 -0.00113 -0.00198
O6 -0.00011 0.00014 -0.00210
O7 -0.00040 -0.00139 0.00252
O8 -0.00152 0.00319 0.00415
O9 0.00334 0.00100 0.00675
O10 -0.00026 0.00070 -0.00174
O11 0.00074 -0.00038 -0.00183
O12 -0.00003 0.00034 -0.00053
O13 0.00191 -0.00524 0.00026
O14 -0.00023 0.00011 0.00112
O15 -0.00153 -0.00092 0.00135
O16 0.00131 -0.00045 -0.00225
O17 0.00041 0.00109 -0.00402
O18 -0.00004 -0.00128 -0.00485
O19 -0.00079 -0.00143 0.00193
O20 -0.00189 0.00828 0.00738
O21 0.00015 0.00003 0.00280
O22 0.00213 0.00142 -0.00399
O23 0.00046 0.00033 -0.00258
O24 0.00016 -0.00048 -0.00202
O25 0.00227 0.01244 -0.00244
O26 0.02317 -0.01050 -0.04865
O27 0.00321 0.00046 0.00160
O28 -0.00203 -0.00037 -0.00363
O29 -0.00127 0.00108 -0.00293
O30 -0.00121 -0.00133 -0.00444
O31 -0.04492 0.04794 0.21035
O32 -0.00077 -0.01120 0.00925
O33 -0.01387 -0.00301 0.01047
O34 -0.00037 -0.00057 -0.00026
O35 0.00024 -0.00005 -0.00064
O36 0.00027 -0.00009 -0.00694
K1 0.00065 0.00132 -0.00241
K2 -0.00011 0.00080 0.00265
K3 0.00517 -0.00397 -0.00254
K4 -0.00055 0.00029 0.00174
K5 -0.00016 -0.00028 -0.00276
K6 0.00486 -0.00341 0.00447
K7 0.00042 0.00093 0.00047
K8 -0.00049 0.00102 -0.00518
Sb1 0.00057 -0.00144 0.00088
Sb2 0.00742 0.00207 -0.00994
Sb3 0.00049 -0.00143 0.00337
Sb4 -0.01466 -0.06425 -0.08947
Sb5 0.00162 0.00234 0.00534
Sb6 -0.00098 0.00132 -0.00587
Sb7 -0.00190 -0.00134 0.00673
Sb8 -0.00181 -0.00151 -0.01027
Sb9 -0.00389 0.00126 0.00331
Sb10 0.03849 0.03440 -0.07807
Sb11 0.00378 0.00087 0.00471
Sb12 0.00334 0.00168 -0.00606
Au1 -0.00061 0.00073 0.00129
Au2 0.00165 -0.00032 0.01038
Tl1 -0.00082 -0.00096 0.00506
Tl2 0.00197 -0.00045 0.00073

O32 moved by 0.01500 0.00000 0.00001
O1 0.00074 -0.00432 0.00027
O2 -0.00498 -0.00002 -0.00143
O3 -0.00038 0.00033 -0.00137
O4 -0.00076 0.00059 0.00059
O5 -0.00080 -0.00062 0.00126
O6 0.00130 0.00005 0.00105
O7 -0.00360 -0.01228 0.00291
O8 0.00359 -0.00120 0.00130
O9 -0.00014 0.00118 -0.00128
O10 -0.00005 0.00029 0.00039
O11 -0.00025 0.00011 0.00024
O12 0.00039 0.00022 0.00205
O13 0.00180 0.00019 -0.00064
O14 0.00444 0.00215 -0.00018
O15 0.00264 -0.00319 0.00471
O16 0.00144 0.00025 -0.00100
O17 -0.00022 0.00076 -0.00191
O18 -0.00142 0.00034 0.00005
O19 0.00985 0.00309 -0.00099
O20 0.00314 -0.00247 -0.00038
O21 0.03510 -0.00921 0.00912
O22 0.00177 0.00126 -0.00155
O23 -0.00047 0.00032 -0.00031
O24 0.00024 0.00017 0.00125
O25 -0.00414 0.01441 0.02940
O26 -0.00290 -0.00128 0.00024
O27 0.00653 -0.00693 -0.01161
O28 -0.00110 -0.00155 0.00009
O29 0.00030 -0.00005 -0.00056
O30 -0.00101 -0.00153 -0.00278
O31 -0.00499 0.00310 0.00280
O32 -0.16014 0.06320 -0.07245
O33 0.01533 -0.01464 -0.00278
O34 0.00038 -0.00029 0.00163
O35 0.00035 -0.00044 0.00227
O36 0.00063 0.00044 -0.00192
K1 0.00465 -0.00121 -0.00400
K2 0.01678 0.00866 0.01449
K3 -0.00284 -0.00398 0.00627
K4 -0.00094 -0.00016 0.00047
K5 -0.00221 0.00020 -0.00473
K6 0.00001 0.00226 0.00375
K7 0.00019 0.00024 -0.00085
K8 -0.00017 -0.00024 -0.00370
Sb1 -0.00117 -0.00071 -0.00314
Sb2 0.00562 0.00361 -0.00239
Sb3 0.00020 -0.00147 -0.00231
Sb4 -0.00141 -0.00053 -0.00066
Sb5 0.00084 0.00230 -0.00168
Sb6 -0.01862 0.00158 -0.00797
Sb7 0.00057 -0.00256 0.00218
Sb8 0.06966 -0.02792 0.04022
Sb9 -0.00011 -0.00035 -0.00157
Sb10 0.04518 -0.01440 0.00257
Sb11 0.00026 0.00147 -0.00092
Sb12 -0.01971 0.00073 0.00579
Au1 -0.00031 0.00064 0.00098
Au2 0.00037 0.00004 0.00020
Tl1 0.00197 -0.00039 0.00279
Tl2 -0.00143 -0.00020 -0.00429

O32 moved by -0.01500 0.00000 -0.00001
O1 -0.00378 0.00101 0.00162
O2 0.00507 -0.00098 0.00072
O3 -0.00043 -0.00017 0.00044
O4 0.00058 -0.00138 -0.00196
O5 0.00138 -0.00045 -0.00184
O6 -0.00167 0.00017 -0.00279
O7 0.00386 0.01058 -0.00178
O8 -0.00308 0.00369 0.00101
O9 0.00035 -0.00283 0.00151
O10 0.00052 0.00093 -0.00020
O11 0.00043 0.00002 -0.00086
O12 -0.00022 -0.00016 0.00077
O13 -0.00142 0.00000 -0.00109
O14 -0.00388 -0.00214 -0.00074
O15 -0.00399 0.00136 -0.00632
O16 -0.00021 0.00008 0.00079
O17 -0.00079 -0.00001 -0.00178
O18 -0.00017 -0.00017 0.00036
O19 -0.01009 -0.00447 0.00096
O20 -0.00370 0.00292 -0.00056
O21 -0.03315 0.01051 -0.00925
O22 0.00176 0.00071 -0.00154
O23 -0.00036 0.00020 -0.00107
O24 0.00067 0.00028 0.00026
O25 0.00387 -0.01204 -0.03259
O26 0.00131 0.00205 0.00301
O27 -0.00716 0.00654 0.00988
O28 -0.00091 -0.00016 -0.00152
O29 -0.00048 0.00033 -0.00050
O30 -0.00078 -0.00005 -0.00177
O31 0.00333 -0.00425 0.00034
O32 0.15663 -0.06059 0.07256
O33 -0.01458 0.01647 0.00580
O34 0.00012 -0.00003 0.00155
O35 0.00099 -0.00052 0.00111
O36 0.00055 0.00053 -0.00169
K1 -0.00340 0.00137 -0.00202
K2 -0.01790 -0.00801 -0.00913
K3 0.00194 0.00298 0.00119
K4 -0.00027 -0.00024 0.00140
K5 0.00154 -0.00117 -0.00204
K6 0.00077 -0.00303 0.00381
K7 0.00012 0.00057 -0.00067
K8 0.00056 0.00160 -0.00360
Sb1 0.00331 -0.00117 -0.00256
Sb2 -0.00409 -0.00401 0.00190
Sb3 -0.00020 -0.00079 0.00209
Sb4 0.00271 -0.00070 0.00117
Sb5 -0.00173 0.00044 0.00092
Sb6 0.01776 -0.00086 0.00859
Sb7 0.00073 -0.00049 0.00114
Sb8 -0.06792 0.02705 -0.03511
Sb9 -0.00217 0.00087 -0.00105
Sb10 -0.04266 0.01301 0.00099
Sb11 0.00068 -0.00011 -0.00019
Sb12 0.02002 0.00131 -0.00156
Au1 -0.00089 0.00065 -0.00004
Au2 0.00057 0.00013 -0.00016
Tl1 -0.00218 0.00024 0.00240
Tl2 0.00209 0.00243 -0.00030

O32 moved by 0.00746 0.01301 0.00001
O1 -0.00283 0.00177 -0.00008
O2 -0.00139 0.00913 -0.01064
O3 0.00343 0.00287 -0.00063
O4 -0.00018 0.00049 0.00085
O5 -0.00016 -0.00205 0.00095
O6 0.00100 -0.00024 0.00101
O7 -0.00764 0.02193 -0.00293
O8 -0.00035 0.00528 0.00128
O9 0.00771 0.00550 -0.00080
O10 0.00036 0.00029 0.00078
O11 -0.00018 0.00006 0.00023
O12 0.00027 -0.00017 0.00222
O13 0.00122 0.00117 -0.00082
O14 0.00056 -0.00011 -0.00131
O15 -0.00318 -0.00250 -0.00183
O16 0.00056 -0.00075 0.00026
O17 -0.00024 0.00092 -0.00188
O18 -0.00076 0.00003 -0.00061
O19 0.00150 -0.00182 -0.00142
O20 -0.00058 0.00385 -0.00032
O21 0.00438 -0.00636 0.00172
O22 0.00182 0.00122 -0.00152
O23 -0.00077 0.00021 0.00024
O24 0.00045 -0.00010 0.00108
O25 0.00909 -0.00661 0.03176
O26 -0.00115 0.00458 0.00768
O27 -0.00262 -0.00485 -0.00194
O28 -0.00131 -0.00078 -0.00071
O29 -0.00011 0.00045 -0.00029
O30 -0.00121 -0.00009 -0.00126
O31 0.00476 0.02645 0.01005
O32 -0.02398 -0.18585 -0.10213
O33 -0.00974 0.00214 0.00384
O34 0.00035 -0.00012 0.00171
O35 0.00051 -0.00014 0.00208
O36 0.00038 0.00082 -0.00060
K1 0.00170 0.00284 -0.00379
K2 0.01525 0.01023 0.01395
K3 -0.00452 -0.00116 0.00619
K4 -0.00065 -0.00012 0.00083
K5 -0.00042 0.00014 -0.00322
K6 0.00230 -0.00195 0.00374
K7 -0.00055 0.00002 0.00017
K8 -0.00058 -0.00119 -0.00282
Sb1 -0.00006 -0.00081 -0.00385
Sb2 -0.00892 -0.01815 0.00343
Sb3 0.00016 -0.00055 -0.00247
Sb4 -0.00694 -0.01489 -0.00658
Sb5 0.00038 0.00266 -0.00075
Sb6 -0.00182 -0.00109 -0.00080
Sb7 -0.00004 -0.00147 0.00174
Sb8 0.01827 0.03964 0.00843
Sb9 -0.00039 -0.00117 -0.00271
Sb10 0.00120 0.10650 0.05796
Sb11 0.00072 -0.00024 -0.00153
Sb12 0.00562 0.00286 0.00011
Au1 -0.00047 0.00082 0.00111
Au2 0.00075 -0.00009 -0.00170
Tl1 0.00085 0.00065 0.00071
Tl2 -0.00183 -0.00002 -0.00413

O32 moved by -0.00746 -0.01301 -0.00001
O1 -0.00020 -0.00511 0.00197
O2 0.00157 -0.01027 0.01011
O3 -0.00420 -0.00272 -0.00025
O4 0.00000 -0.00127 -0.00222
O5 0.00074 0.00098 -0.00153
O6 -0.00137 0.00046 -0.00275
O7 0.00820 -0.02381 0.00404
O8 0.00087 -0.00282 0.00102
O9 -0.00745 -0.00712 0.00103
O10 0.00010 0.00092 -0.00059
O11 0.00036 0.00008 -0.00084
O12 -0.00010 0.00024 0.00060
O13 -0.00086 -0.00096 -0.00092
O14 -0.00001 0.00007 0.00035
O15 0.00188 0.00068 0.00014
O16 0.00067 0.00107 -0.00046
O17 -0.00077 -0.00018 -0.00182
O18 -0.00083 0.00013 0.00100
O19 -0.00181 0.00039 0.00139
O20 -0.00010 -0.00319 -0.00061
O21 -0.00365 0.00792 -0.00199
O22 0.00171 0.00075 -0.00157
O23 -0.00006 0.00031 -0.00161
O24 0.00046 0.00055 0.00043
O25 -0.00905 0.00848 -0.03483
O26 -0.00046 -0.00383 -0.00434
O27 0.00205 0.00430 0.00003
O28 -0.00071 -0.00093 -0.00072
O29 -0.00007 -0.00016 -0.00077
O30 -0.00057 -0.00148 -0.00328
O31 -0.00617 -0.02665 -0.00674
O32 0.02612 0.17937 0.10116
O33 0.01045 -0.00060 -0.00081
O34 0.00015 -0.00019 0.00147
O35 0.00084 -0.00083 0.00131
O36 0.00080 0.00015 -0.00299
K1 -0.00051 -0.00260 -0.00212
K2 -0.01641 -0.00927 -0.00851
K3 0.00357 0.00023 0.00127
K4 -0.00057 -0.00029 0.00105
K5 -0.00026 -0.00111 -0.00356
K6 -0.00151 0.00116 0.00382
K7 0.00087 0.00079 -0.00170
K8 0.00097 0.00253 -0.00445
Sb1 0.00221 -0.00107 -0.00187
Sb2 0.01034 0.01785 -0.00392
Sb3 -0.00015 -0.00171 0.00224
Sb4 0.00827 0.01342 0.00689
Sb5 -0.00127 0.00010 0.00000
Sb6 0.00116 0.00165 0.00164
Sb7 0.00133 -0.00157 0.00157
Sb8 -0.01918 -0.03716 -0.00690
Sb9 -0.00189 0.00168 0.00008
Sb10 -0.00130 -0.10246 -0.05010
Sb11 0.00021 0.00159 0.00042
Sb12 -0.00534 -0.00067 0.00412
Au1 -0.00074 0.00048 -0.00017
Au2 0.00020 0.00026 0.00172
Tl1 -0.00105 -0.00080 0.00448
Tl2 0.00248 0.00226 -0.00045

O32 moved by 0.00338 -0.00012 0.01461
O1 -0.00111 -0.00262 -0.00154
O2 -0.00048 -0.01140 -0.00073
O3 -0.00183 0.00033 -0.00324
O4 -0.00032 0.00110 0.00188
O5 0.00161 -0.00117 0.00604
O6 0.00157 0.00019 0.00208
O7 -0.00200 0.00425 -0.00651
O8 0.00146 0.00054 -0.00077
O9 -0.00072 0.00073 -0.00381
O10 0.00137 -0.00027 0.00354
O11 -0.00026 0.00055 0.00156
O12 0.00048 -0.00010 0.00379
O13 0.00065 0.00022 -0.00207
O14 0.00098 -0.00056 -0.00278
O15 0.00604 -0.00336 -0.00037
O16 -0.00064 -0.00071 0.00248
O17 -0.00042 0.00042 -0.00044
O18 -0.00170 -0.00036 0.00280
O19 0.00311 -0.00075 -0.00373
O20 0.00076 -0.00053 -0.00231
O21 0.00245 -0.00073 -0.00585
O22 0.00196 0.00115 0.00064
O23 -0.00171 -0.00003 0.00233
O24 0.00047 -0.00002 0.00382
O25 0.02852 0.02535 0.05843
O26 -0.00044 0.00531 0.00121
O27 -0.00729 0.00442 -0.00349
O28 -0.00095 -0.00208 0.00124
O29 -0.00006 0.00042 0.00066
O30 -0.00099 0.00087 0.00002
O31 -0.00395 -0.00603 -0.00575
O32 -0.10942 -0.05798 -0.25661
O33 0.01119 -0.00840 -0.00742
O34 0.00026 -0.00005 0.00294
O35 0.00005 -0.00018 0.00426
O36 0.00053 0.00108 0.00072
K1 0.00107 0.00005 -0.00125
K2 0.01409 0.00801 0.01519
K3 0.00301 0.00100 0.00467
K4 -0.00087 0.00005 -0.00020
K5 -0.00187 0.00053 -0.00407
K6 0.00055 0.00010 0.00440
K7 0.00066 0.00022 -0.00205
K8 -0.00022 0.00029 -0.00382
Sb1 0.00045 -0.00111 -0.00687
Sb2 0.00185 0.00443 0.01021
Sb3 -0.00218 -0.00224 -0.00648
Sb4 -0.00031 -0.00164 0.00671
Sb5 -0.00002 0.00451 -0.00716
Sb6 -0.00657 0.00071 0.00451
Sb7 0.00168 -0.00118 -0.00254
Sb8 0.06042 -0.03318 0.10077
Sb9 -0.00069 -0.00193 -0.00535
Sb10 0.00293 0.07278 0.10424
Sb11 0.00082 0.00036 -0.00437
Sb12 -0.00220 -0.00102 0.01406
Au1 -0.00017 0.00079 -0.00037
Au2 0.00064 -0.00003 -0.00167
Tl1 0.00200 0.00039 -0.00396
Tl2 -0.00424 -0.00148 -0.00761

O32 moved by -0.00338 0.00012 -0.01461
O1 -0.00191 -0.00073 0.00337
O2 0.00060 0.01022 0.00003
O3 0.00101 -0.00016 0.00227
O4 0.00014 -0.00190 -0.00325
O5 -0.00106 0.00010 -0.00666
O6 -0.00194 0.00003 -0.00381
O7 0.00231 -0.00576 0.00762
O8 -0.00092 0.00193 0.00305
O9 0.00092 -0.00237 0.00403
O10 -0.00092 0.00149 -0.00337
O11 0.00044 -0.00042 -0.00218
O12 -0.00030 0.00016 -0.00097
O13 -0.00028 -0.00001 0.00031
O14 -0.00040 0.00053 0.00180
O15 -0.00729 0.00151 -0.00131
O16 0.00188 0.00104 -0.00267
O17 -0.00059 0.00032 -0.00323
O18 0.00012 0.00054 -0.00240
O19 -0.00338 -0.00066 0.00370
O20 -0.00138 0.00107 0.00136
O21 -0.00167 0.00235 0.00554
O22 0.00158 0.00082 -0.00373
O23 0.00088 0.00055 -0.00369
O24 0.00045 0.00046 -0.00230
O25 -0.02727 -0.02206 -0.05955
O26 -0.00116 -0.00450 0.00202
O27 0.00672 -0.00490 0.00147
O28 -0.00107 0.00038 -0.00266
O29 -0.00011 -0.00014 -0.00170
O30 -0.00080 -0.00246 -0.00457
O31 0.00229 0.00478 0.00887
O32 0.10408 0.05733 0.25280
O33 -0.01020 0.00985 0.01047
O34 0.00024 -0.00027 0.00024
O35 0.00128 -0.00078 -0.00086
O36 0.00065 -0.00011 -0.00432
K1 0.00031 0.00002 -0.00493
K2 -0.01535 -0.00734 -0.00958
K3 -0.00392 -0.00197 0.00271
K4 -0.00035 -0.00045 0.00208
K5 0.00120 -0.00151 -0.00273
K6 0.00023 -0.00087 0.00312
K7 -0.00033 0.00058 0.00054
K8 0.00061 0.00107 -0.00350
Sb1 0.00170 -0.00076 0.00115
Sb2 -0.00038 -0.00480 -0.01055
Sb3 0.00222 0.00001 0.00627
Sb4 0.00165 0.00035 -0.00610
Sb5 -0.00086 -0.00179 0.00641
Sb6 0.00582 -0.00008 -0.00363
Sb7 -0.00041 -0.00189 0.00585
Sb8 -0.05621 0.03105 -0.09505
Sb9 -0.00160 0.00246 0.00272
Sb10 -0.00165 -0.07027 -0.09922
Sb11 0.00012 0.00098 0.00326
Sb12 0.00234 0.00315 -0.00969
Au1 -0.00103 0.00051 0.00134
Au2 0.00031 0.00020 0.00172
Tl1 -0.00215 -0.00054 0.00912
Tl2 0.00478 0.00365 0.00296

O33 moved by 0.01500 0.00000 0.00001
O1 0.00104 -0.00543 -0.00895
O2 0.00018 -0.00422 0.00059
O3 0.00724 -0.00003 -0.00050
O4 0.00005 -0.00058 -0.00090
O5 -0.00033 -0.00092 -0.00117
O6 -0.00058 0.00134 0.00018
O7 0.00009 -0.00965 0.00077
O8 0.03401 -0.01441 -0.00620
O9 0.00722 -0.00058 0.00014
O10 -0.00019 0.00054 -0.00027
O11 -0.00010 -0.00007 -0.00043
O12 0.00019 0.00018 0.00186
O13 0.00023 0.00364 -0.00186
O14 0.00428 0.00349 -0.00728
O15 0.00042 -0.00089 -0.00082
O16 0.00124 0.00035 0.00006
O17 0.00039 -0.00008 -0.00095
O18 0.00005 -0.00006 -0.00082
O19 0.01584 0.02179 -0.00818
O20 -0.00051 0.00923 -0.00070
O21 0.00733 0.00084 -0.00011
O22 0.00145 0.00119 -0.00245
O23 -0.00041 0.00059 -0.00044
O24 0.00077 0.00011 0.00053
O25 0.00452 -0.00216 0.00555
O26 0.00191 0.00506 0.01231
O27 -0.02466 -0.00104 0.00198
O28 -0.00228 -0.00081 -0.00112
O29 -0.00013 0.00052 -0.00061
O30 -0.00129 -0.00107 -0.00178
O31 0.03058 0.01547 0.00938
O32 0.01449 -0.02118 0.00863
O33 -0.27461 0.01027 -0.02035
O34 0.00039 0.00011 0.00168
O35 0.00086 -0.00057 0.00169
O36 -0.00027 0.00052 -0.00028
K1 -0.00005 0.00091 -0.00187
K2 0.00295 0.00056 0.00321
K3 -0.00518 -0.00041 0.00390
K4 -0.00063 -0.00052 0.00105
K5 0.00430 -0.00012 -0.00326
K6 0.00230 -0.00013 0.00359
K7 -0.00015 0.00049 -0.00083
K8 -0.00076 -0.00085 -0.00193
Sb1 0.00020 -0.00182 -0.00340
Sb2 -0.00793 0.02168 0.00792
Sb3 0.00126 -0.00100 -0.00028
Sb4 -0.00776 -0.02176 -0.00839
Sb5 -0.00010 0.00152 0.00077
Sb6 -0.01023 -0.01147 0.00716
Sb7 -0.00107 -0.00235 0.00195
Sb8 -0.01039 0.01255 -0.00584
Sb9 0.00030 0.00138 -0.00201
Sb10 0.11683 -0.02859 0.05042
Sb11 0.00022 0.00026 -0.00103
Sb12 0.08535 0.01648 -0.02896
Au1 0.00064 -0.00025 0.00343
Au2 0.00222 0.00054 -0.00343
Tl1 0.00011 0.00026 0.00110
Tl2 -0.00182 0.00118 -0.00245

O33 moved by -0.01500 0.00000 -0.00001
O1 -0.00404 0.00216 0.01100
O2 -0.00005 0.00317 -0.00129
O3 -0.00804 0.00021 -0.00036
O4 -0.00023 -0.00020 -0.00047
O5 0.00089 -0.00014 0.00059
O6 0.00023 -0.00113 -0.00191
O7 0.00026 0.00809 0.00034
O8 -0.03452 0.01722 0.00856
O9 -0.00699 -0.00096 0.00008
O10 0.00061 0.00066 0.00043
O11 0.00027 0.00021 -0.00018
O12 -0.00001 -0.00010 0.00096
O13 0.00015 -0.00342 0.00014
O14 -0.00364 -0.00346 0.00631
O15 -0.00167 -0.00096 -0.00080
O16 0.00000 -0.00004 -0.00027
O17 -0.00140 0.00083 -0.00275
O18 -0.00165 0.00022 0.00120
O19 -0.01624 -0.02363 0.00812
O20 -0.00015 -0.00867 -0.00025
O21 -0.00641 0.00071 -0.00009
O22 0.00209 0.00078 -0.00063
O23 -0.00040 -0.00007 -0.00094
O24 0.00015 0.00033 0.00099
O25 -0.00455 0.00445 -0.00888
O26 -0.00353 -0.00415 -0.00878
O27 0.02399 0.00084 -0.00445
O28 0.00026 -0.00090 -0.00029
O29 -0.00006 -0.00025 -0.00043
O30 -0.00049 -0.00051 -0.00276
O31 -0.03123 -0.01610 -0.00612
O32 -0.01541 0.01924 -0.00608
O33 0.27378 -0.00218 0.01111
O34 0.00011 -0.00042 0.00151
O35 0.00047 -0.00040 0.00171
O36 0.00145 0.00046 -0.00330
K1 0.00126 -0.00068 -0.00402
K2 -0.00337 0.00056 0.00287
K3 0.00425 -0.00054 0.00357
K4 -0.00059 0.00012 0.00081
K5 -0.00511 -0.00088 -0.00369
K6 -0.00151 -0.00090 0.00415
K7 0.00047 0.00030 -0.00070
K8 0.00115 0.00217 -0.00533
Sb1 0.00193 -0.00005 -0.00232
Sb2 0.00937 -0.02216 -0.00849
Sb3 -0.00123 -0.00128 0.00006
Sb4 0.00911 0.02022 0.00871
Sb5 -0.00074 0.00124 -0.00154
Sb6 0.00944 0.01209 -0.00643
Sb7 0.00235 -0.00068 0.00137
Sb8 0.00959 -0.01019 0.00752
Sb9 -0.00258 -0.00088 -0.00062
Sb10 -0.10593 0.02391 -0.03981
Sb11 0.00071 0.00110 -0.00010
Sb12 -0.09165 -0.01718 0.03915
Au1 -0.00183 0.00156 -0.00252
Au2 -0.00126 -0.00036 0.00341
Tl1 -0.00027 -0.00041 0.00413
Tl2 0.00245 0.00105 -0.00219

O33 moved by 0.00746 0.01301 0.00001
O1 -0.00390 -0.00456 0.00224
O2 -0.00001 -0.00001 0.00041
O3 0.00341 0.00062 0.00022
O4 -0.00023 0.00012 -0.00066
O5 -0.00030 -0.00085 -0.00040
O6 0.00011 0.00088 0.00002
O7 -0.00184 0.00033 0.00193
O8 0.00785 -0.00831 -0.00156
O9 0.00371 0.00094 0.00001
O10 -0.00087 0.00010 -0.00094
O11 -0.00030 0.00044 -0.00047
O12 0.00044 0.00072 0.00115
O13 0.00029 0.00418 -0.00116
O14 0.00493 0.00135 -0.00640
O15 -0.00009 0.00055 -0.00100
O16 0.00103 0.00042 -0.00022
O17 -0.00011 -0.00023 -0.00140
O18 -0.00029 -0.00035 -0.00058
O19 0.02327 0.02156 -0.00974
O20 0.00142 0.01017 0.00066
O21 0.00406 0.00242 -0.00028
O22 0.00174 0.00095 -0.00163
O23 0.00007 0.00032 -0.00100
O24 0.00046 -0.00005 0.00048
O25 -0.00025 -0.00105 -0.00076
O26 0.00416 0.00184 0.01289
O27 -0.01341 0.00093 -0.03004
O28 -0.00130 -0.00195 -0.00234
O29 0.00074 0.00144 -0.00239
O30 -0.00199 -0.00073 -0.00323
O31 0.02386 0.00615 0.00671
O32 -0.00665 -0.00163 -0.00003
O33 -0.12787 -0.11058 0.08735
O34 0.00033 0.00035 0.00108
O35 0.00106 -0.00083 0.00113
O36 -0.00012 0.00037 -0.00121
K1 0.00123 -0.00073 -0.00293
K2 0.00135 -0.00314 0.00057
K3 -0.00284 0.00057 0.00378
K4 -0.00071 -0.00060 0.00125
K5 0.00258 0.00228 -0.00249
K6 0.00147 0.01908 -0.00832
K7 -0.00003 0.00008 -0.00074
K8 -0.00137 -0.00063 -0.00222
Sb1 -0.00037 -0.00298 -0.00239
Sb2 0.00015 0.00555 0.00208
Sb3 0.00083 -0.00196 -0.00029
Sb4 -0.00699 -0.01633 -0.00585
Sb5 -0.00038 0.00328 0.00087
Sb6 -0.00982 -0.01415 0.00834
Sb7 -0.00030 -0.00117 0.00232
Sb8 -0.00108 -0.00135 0.00205
Sb9 0.00067 0.00051 -0.00122
Sb10 0.02772 0.03075 -0.00538
Sb11 0.00019 0.00055 0.00122
Sb12 0.06250 0.05155 -0.04007
Au1 -0.00081 0.00056 0.00049
Au2 0.00219 0.00036 -0.00299
Tl1 0.00112 -0.00011 0.00507
Tl2 -0.00070 0.00204 -0.00201

O33 moved by -0.00746 -0.01301 -0.00001
O1 0.00091 0.00125 -0.00035
O2 0.00014 -0.00104 -0.00113
O3 -0.00420 -0.00046 -0.00114
O4 0.00005 -0.00090 -0.00070
O5 0.00087 -0.00022 -0.00018
O6 -0.00046 -0.00066 -0.00176
O7 0.00214 -0.00185 -0.00080
O8 -0.00744 0.01092 0.00385
O9 -0.00347 -0.00255 0.00021
O10 0.00131 0.00111 0.00112
O11 0.00047 -0.00030 -0.00014
O12 -0.00026 -0.00066 0.00167
O13 0.00010 -0.00399 -0.00054
O14 -0.00429 -0.00129 0.00546
O15 -0.00117 -0.00240 -0.00062
O16 0.00020 -0.00009 0.00002
O17 -0.00091 0.00098 -0.00230
O18 -0.00130 0.00051 0.00098
O19 -0.02423 -0.02371 0.00980
O20 -0.00202 -0.00966 -0.00160
O21 -0.00326 -0.00086 0.00008
O22 0.00179 0.00102 -0.00146
O23 -0.00089 0.00021 -0.00037
O24 0.00046 0.00050 0.00104
O25 0.00024 0.00332 -0.00264
O26 -0.00568 -0.00099 -0.00939
O27 0.01313 -0.00119 0.02829
O28 -0.00070 0.00023 0.00091
O29 -0.00091 -0.00115 0.00132
O30 0.00019 -0.00085 -0.00133
O31 -0.02503 -0.00719 -0.00353
O32 0.00547 0.00025 0.00254
O33 0.13404 0.11200 -0.08706
O34 0.00017 -0.00066 0.00210
O35 0.00028 -0.00014 0.00226
O36 0.00130 0.00060 -0.00238
K1 -0.00001 0.00094 -0.00298
K2 -0.00182 0.00431 0.00553
K3 0.00193 -0.00154 0.00367
K4 -0.00051 0.00020 0.00062
K5 -0.00333 -0.00324 -0.00439
K6 -0.00081 -0.01901 0.01516
K7 0.00035 0.00072 -0.00079
K8 0.00174 0.00197 -0.00507
Sb1 0.00251 0.00109 -0.00332
Sb2 0.00130 -0.00591 -0.00255
Sb3 -0.00082 -0.00031 0.00006
Sb4 0.00822 0.01500 0.00627
Sb5 -0.00050 -0.00051 -0.00164
Sb6 0.00912 0.01482 -0.00772
Sb7 0.00159 -0.00189 0.00099
Sb8 0.00044 0.00363 -0.00025
Sb9 -0.00294 0.00001 -0.00140
Sb10 -0.02593 -0.03169 0.00884
Sb11 0.00075 0.00081 -0.00231
Sb12 -0.06673 -0.05015 0.04806
Au1 -0.00038 0.00074 0.00046
Au2 -0.00123 -0.00019 0.00299
Tl1 -0.00130 -0.00004 0.00013
Tl2 0.00133 0.00018 -0.00260

O33 moved by 0.00338 -0.00012 0.01461
O1 -0.00815 0.00084 -0.00059
O2 0.00075 -0.00107 -0.00243
O3 0.00124 0.00016 -0.00269
O4 -0.00018 -0.00026 0.00048
O5 0.00011 0.00004 0.00261
O6 -0.00012 0.00200 0.00193
O7 0.00143 -0.00308 -0.00260
O8 0.01548 -0.00479 -0.00767
O9 0.00154 -0.00088 -0.00162
O10 0.00238 0.00120 0.00378
O11 0.00004 0.00023 0.00097
O12 -0.00017 -0.00056 0.00430
O13 -0.00044 0.00117 -0.00333
O14 -0.00431 -0.00307 -0.00261
O15 -0.00046 -0.00120 -0.00204
O16 0.00088 -0.00006 0.00147
O17 0.00122 -0.00058 0.00105
O18 -0.00161 0.00039 0.00146
O19 0.00703 0.00934 -0.00970
O20 -0.00157 0.00184 -0.00369
O21 0.00190 0.00048 -0.00189
O22 0.00218 0.00077 0.00110
O23 -0.00130 0.00012 0.00144
O24 0.00037 0.00040 0.00219
O25 0.00569 -0.00279 -0.00045
O26 0.00722 0.00527 0.00493
O27 -0.00285 -0.03493 0.05172
O28 -0.00237 -0.00181 0.00480
O29 -0.00069 -0.00102 0.00182
O30 0.00016 -0.00114 0.00041
O31 -0.00164 0.00011 -0.00389
O32 -0.00129 -0.00036 -0.00500
O33 -0.07919 0.11210 -0.24510
O34 0.00049 -0.00038 0.00316
O35 -0.00003 -0.00060 0.00443
O36 0.00056 0.00096 0.00171
K1 0.00044 0.00070 -0.00291
K2 0.00050 -0.00387 0.00332
K3 -0.00179 -0.00062 0.00438
K4 -0.00040 -0.00024 0.00014
K5 0.00102 -0.00021 -0.00195
K6 0.00072 -0.01251 0.01347
K7 0.00026 0.00077 -0.00159
K8 0.00131 0.00084 -0.00364
Sb1 0.00070 -0.00009 -0.00714
Sb2 0.00099 0.00373 0.01055
Sb3 0.00007 -0.00154 -0.00458
Sb4 -0.00360 -0.00611 0.00737
Sb5 0.00147 -0.00060 -0.00595
Sb6 -0.00161 -0.00016 0.00790
Sb7 0.00071 -0.00173 -0.00234
Sb8 -0.00320 0.00547 0.00565
Sb9 -0.00152 0.00000 -0.00577
Sb10 0.08980 -0.04208 0.11242
Sb11 -0.00086 0.00251 -0.00657
Sb12 -0.02668 -0.02615 0.09084
Au1 -0.00107 0.00070 -0.00147
Au2 0.00162 0.00014 -0.00355
Tl1 -0.00295 0.00134 -0.00578
Tl2 -0.00023 0.00091 -0.00326

O33 moved by -0.00338 0.00012 -0.01461
O1 0.00508 -0.00418 0.00240
O2 -0.00061 -0.00001 0.00169
O3 -0.00202 0.00001 0.00173
O4 -0.00001 -0.00052 -0.00183
O5 0.00046 -0.00113 -0.00319
O6 -0.00023 -0.00181 -0.00365
O7 -0.00112 0.00152 0.00373
O8 -0.01487 0.00721 0.01004
O9 -0.00131 -0.00075 0.00183
O10 -0.00191 0.00001 -0.00359
O11 0.00013 -0.00010 -0.00158
O12 0.00034 0.00062 -0.00147
O13 0.00080 -0.00095 0.00156
O14 0.00488 0.00306 0.00159
O15 -0.00079 -0.00065 0.00039
O16 0.00035 0.00038 -0.00166
O17 -0.00225 0.00134 -0.00475
O18 0.00003 -0.00022 -0.00105
O19 -0.00710 -0.01060 0.00962
O20 0.00096 -0.00126 0.00275
O21 -0.00096 0.00108 0.00167
O22 0.00134 0.00120 -0.00420
O23 0.00047 0.00041 -0.00281
O24 0.00056 0.00005 -0.00068
O25 -0.00565 0.00505 -0.00294
O26 -0.00865 -0.00435 -0.00148
O27 0.00206 0.03306 -0.05188
O28 0.00037 0.00012 -0.00626
O29 0.00052 0.00131 -0.00287
O30 -0.00196 -0.00042 -0.00496
O31 0.00001 -0.00110 0.00703
O32 0.00009 -0.00111 0.00748
O33 0.07500 -0.10626 0.24264
O34 0.00001 0.00007 0.00001
O35 0.00138 -0.00036 -0.00106
O36 0.00061 0.00002 -0.00531
K1 0.00078 -0.00048 -0.00301
K2 -0.00093 0.00504 0.00272
K3 0.00087 -0.00036 0.00303
K4 -0.00081 -0.00016 0.00175
K5 -0.00210 -0.00087 -0.00536
K6 0.00014 0.01227 -0.00612
K7 0.00006 0.00004 0.00008
K8 -0.00094 0.00050 -0.00368
Sb1 0.00145 -0.00179 0.00142
Sb2 0.00045 -0.00397 -0.01090
Sb3 -0.00006 -0.00069 0.00434
Sb4 0.00487 0.00474 -0.00679
Sb5 -0.00238 0.00337 0.00520
Sb6 0.00075 0.00072 -0.00698
Sb7 0.00059 -0.00132 0.00565
Sb8 0.00245 -0.00313 -0.00380
Sb9 -0.00074 0.00051 0.00315
Sb10 -0.08002 0.03809 -0.10479
Sb11 0.00179 -0.00119 0.00547
Sb12 0.02496 0.02748 -0.08586
Au1 -0.00012 0.00059 0.00244
Au2 -0.00065 0.00004 0.00356
Tl1 0.00270 -0.00148 0.01087
Tl2 0.00084 0.00131 -0.00131

O34 moved by 0.01500 0.00000 0.00001
O1 -0.00139 -0.00182 0.00120
O2 0.00080 -0.00022 -0.00107
O3 -0.00092 -0.00058 -0.00106
O4 0.00416 -0.00247 -0.00054
O5 0.00200 -0.00087 -0.00009
O6 0.00357 0.00244 0.00422
O7 0.00028 -0.00079 0.00027
O8 0.00032 0.00124 0.00124
O9 0.00021 -0.00084 0.00033
O10 0.00305 0.00276 0.00031
O11 0.01000 -0.00343 -0.00099
O12 0.03155 0.01005 0.00774
O13 -0.00047 0.00043 -0.00004
O14 0.00000 -0.00053 0.00019
O15 0.00020 -0.00091 0.00056
O16 -0.00443 0.00050 -0.00086
O17 0.00216 0.00365 -0.00177
O18 -0.00057 -0.00014 -0.00056
O19 -0.00030 -0.00059 0.00050
O20 -0.00025 0.00025 0.00049
O21 0.00033 0.00061 0.00045
O22 0.00358 0.00265 -0.00155
O23 -0.00363 0.01119 0.00099
O24 0.00070 -0.00213 -0.00014
O25 0.00035 0.00124 -0.00202
O26 -0.00107 0.00085 0.00325
O27 -0.00051 -0.00001 -0.00123
O28 -0.00319 -0.00009 -0.00140
O29 -0.00613 -0.01041 0.02620
O30 0.00667 0.00740 -0.01263
O31 -0.00112 -0.00056 0.00230
O32 -0.00040 -0.00071 0.00126
O33 0.00059 0.00076 0.00172
O34 -0.15605 -0.05353 -0.07292
O35 -0.00272 -0.00642 0.00293
O36 0.01320 0.01482 -0.00113
K1 0.00099 0.00107 -0.00135
K2 -0.00073 0.00059 0.00260
K3 -0.00048 -0.00055 0.00354
K4 0.00847 -0.00411 0.00774
K5 -0.00025 -0.00160 -0.00344
K6 0.00156 -0.00013 0.00351
K7 0.00763 -0.00104 -0.00455
K8 -0.00104 0.00159 -0.00467
Sb1 0.07586 0.02934 0.04143
Sb2 0.00015 0.00030 0.00026
Sb3 -0.01741 -0.00222 -0.00718
Sb4 0.00179 -0.00037 -0.00080
Sb5 -0.00296 0.00205 -0.00177
Sb6 0.00007 0.00027 -0.00149
Sb7 0.00569 -0.00531 -0.00039
Sb8 -0.00151 0.00136 0.00065
Sb9 -0.01920 -0.00062 0.00060
Sb10 0.00094 -0.00161 0.00122
Sb11 0.04002 0.00654 0.00676
Sb12 0.00065 0.00104 0.00161
Au1 -0.00062 0.00064 0.00044
Au2 0.00074 -0.00009 -0.00457
Tl1 -0.00099 -0.00265 0.00606
Tl2 0.00005 0.00175 -0.00233

O34 moved by -0.01500 0.00000 -0.00001
O1 -0.00164 -0.00151 0.00067
O2 -0.00067 -0.00084 0.00033
O3 0.00011 0.00074 0.00012
O4 -0.00433 0.00166 -0.00077
O5 -0.00142 -0.00018 -0.00047
O6 -0.00403 -0.00225 -0.00592
O7 0.00004 -0.00076 0.00084
O8 0.00020 0.00123 0.00105
O9 0.00001 -0.00079 -0.00012
O10 -0.00254 -0.00146 -0.00011
O11 -0.00983 0.00353 0.00039
O12 -0.03044 -0.00978 -0.00486
O13 0.00085 -0.00023 -0.00171
O14 0.00056 0.00051 -0.00115
O15 -0.00144 -0.00095 -0.00220
O16 0.00561 -0.00021 0.00070
O17 -0.00318 -0.00292 -0.00190
O18 -0.00103 0.00031 0.00096
O19 0.00003 -0.00083 -0.00054
O20 -0.00036 0.00030 -0.00145
O21 0.00060 0.00094 -0.00067
O22 -0.00005 -0.00069 -0.00153
O23 0.00276 -0.01049 -0.00236
O24 0.00020 0.00261 0.00167
O25 -0.00029 0.00101 -0.00132
O26 -0.00051 -0.00001 0.00005
O27 -0.00008 -0.00047 -0.00072
O28 0.00119 -0.00154 -0.00009
O29 0.00560 0.01058 -0.02713
O30 -0.00851 -0.00908 0.00831
O31 -0.00050 -0.00043 0.00088
O32 -0.00067 -0.00079 0.00130
O33 0.00032 0.00073 0.00130
O34 0.15351 0.04887 0.07364
O35 0.00400 0.00561 0.00042
O36 -0.01216 -0.01416 -0.00251
K1 0.00020 -0.00085 -0.00456
K2 0.00031 0.00058 0.00348
K3 -0.00044 -0.00042 0.00391
K4 -0.01002 0.00397 -0.00634
K5 -0.00043 0.00064 -0.00334
K6 -0.00079 -0.00066 0.00407
K7 -0.00710 0.00176 0.00272
K8 0.00144 -0.00025 -0.00261
Sb1 -0.07079 -0.02770 -0.04356
Sb2 0.00135 -0.00064 -0.00068
Sb3 0.01737 -0.00012 0.00678
Sb4 -0.00048 -0.00101 0.00130
Sb5 0.00205 0.00053 0.00105
Sb6 -0.00087 0.00038 0.00230
Sb7 -0.00436 0.00230 0.00363
Sb8 0.00073 0.00099 0.00112
Sb9 0.01693 0.00124 -0.00330
Sb10 0.00133 0.00054 0.00266
Sb11 -0.03899 -0.00449 -0.00840
Sb12 -0.00036 0.00109 0.00270
Au1 -0.00058 0.00066 0.00051
Au2 0.00021 0.00027 0.00462
Tl1 0.00080 0.00248 -0.00087
Tl2 0.00057 0.00046 -0.00229

O34 moved by 0.00746 0.01301 0.00001
O1 -0.00142 -0.00168 0.00122
O2 0.00015 -0.00075 -0.00069
O3 -0.00086 -0.00029 -0.00057
O4 0.00384 -0.00248 0.00025
O5 0.00097 0.00040 -0.00014
O6 0.00580 0.00082 0.00524
O7 0.00022 -0.00106 0.00021
O8 0.00042 0.00148 0.00135
O9 0.00007 -0.00093 0.00028
O10 0.00365 0.00607 0.00033
O11 0.00794 -0.00441 -0.00006
O12 0.02807 0.00370 0.00600
O13 0.00001 -0.00048 -0.00087
O14 -0.00036 0.00022 -0.00007
O15 -0.00048 -0.00110 -0.00064
O16 -0.00222 0.00892 0.00868
O17 0.00327 0.00776 -0.00141
O18 -0.00445 0.00263 -0.00083
O19 -0.00015 -0.00067 0.00046
O20 -0.00039 -0.00008 -0.00040
O21 0.00042 0.00047 0.00035
O22 0.00372 0.00532 -0.00231
O23 0.00456 0.03438 0.00249
O24 -0.00746 0.00506 0.00034
O25 0.00085 0.00158 -0.00245
O26 -0.00115 0.00101 0.00382
O27 -0.00041 0.00026 -0.00144
O28 -0.00244 0.00447 -0.00702
O29 -0.01145 -0.01987 -0.00076
O30 0.00991 0.00318 -0.01124
O31 -0.00132 -0.00020 0.00240
O32 -0.00059 -0.00064 0.00140
O33 0.00075 0.00112 0.00136
O34 -0.12373 -0.23819 0.01536
O35 -0.00895 0.02259 -0.00493
O36 0.02123 0.01622 -0.00244
K1 0.00163 0.00200 -0.00302
K2 -0.00052 0.00071 0.00263
K3 -0.00025 -0.00114 0.00272
K4 0.00094 0.00151 0.00150
K5 -0.00131 -0.00218 -0.00364
K6 0.00094 -0.00028 0.00470
K7 0.00257 0.00301 -0.00067
K8 0.00039 0.00100 -0.00384
Sb1 0.05781 0.06605 0.03256
Sb2 0.00069 0.00016 -0.00018
Sb3 -0.01566 -0.00378 -0.00599
Sb4 0.00176 0.00034 -0.00083
Sb5 0.00388 -0.01439 0.00591
Sb6 -0.00061 0.00076 -0.00012
Sb7 0.01591 -0.02230 -0.00355
Sb8 -0.00044 0.00164 0.00089
Sb9 -0.02381 0.00105 0.00209
Sb10 0.00102 -0.00253 0.00144
Sb11 0.03013 0.11522 -0.04745
Sb12 0.00016 0.00056 0.00203
Au1 -0.00058 0.00060 0.00086
Au2 0.00073 0.00017 -0.00610
Tl1 -0.00415 -0.00305 0.00861
Tl2 0.00072 0.00010 -0.00382

O34 moved by -0.00746 -0.01301 -0.00001
O1 -0.00162 -0.00165 0.00063
O2 -0.00003 -0.00032 -0.00003
O3 0.00006 0.00047 -0.00036
O4 -0.00405 0.00171 -0.00159
O5 -0.00040 -0.00147 -0.00042
O6 -0.00625 -0.00065 -0.00697
O7 0.00010 -0.00049 0.00091
O8 0.00010 0.00100 0.00094
O9 0.00014 -0.00068 -0.00007
O10 -0.00319 -0.00486 -0.00013
O11 -0.00775 0.00459 -0.00056
O12 -0.02753 -0.00375 -0.00321
O13 0.00036 0.00069 -0.00087
O14 0.00092 -0.00026 -0.00089
O15 -0.00075 -0.00075 -0.00098
O16 0.00338 -0.00857 -0.00871
O17 -0.00429 -0.00700 -0.00222
O18 0.00285 -0.00246 0.00126
O19 -0.00012 -0.00076 -0.00050
O20 -0.00023 0.00064 -0.00056
O21 0.00051 0.00107 -0.00056
O22 -0.00023 -0.00332 -0.00078
O23 -0.00514 -0.03296 -0.00386
O24 0.00837 -0.00464 0.00118
O25 -0.00078 0.00066 -0.00090
O26 -0.00042 -0.00017 -0.00054
O27 -0.00018 -0.00074 -0.00052
O28 0.00043 -0.00607 0.00558
O29 0.01106 0.02037 -0.00084
O30 -0.01183 -0.00471 0.00694
O31 -0.00029 -0.00079 0.00078
O32 -0.00049 -0.00088 0.00117
O33 0.00016 0.00037 0.00165
O34 0.11921 0.24322 -0.02453
O35 0.01059 -0.02384 0.00828
O36 -0.02067 -0.01585 -0.00122
K1 -0.00044 -0.00177 -0.00287
K2 0.00010 0.00046 0.00346
K3 -0.00067 0.00017 0.00472
K4 -0.00203 -0.00199 0.00049
K5 0.00062 0.00123 -0.00315
K6 -0.00018 -0.00051 0.00288
K7 -0.00232 -0.00219 -0.00078
K8 0.00004 0.00033 -0.00345
Sb1 -0.04987 -0.06358 -0.03257
Sb2 0.00083 -0.00053 -0.00024
Sb3 0.01570 0.00151 0.00570
Sb4 -0.00047 -0.00176 0.00133
Sb5 -0.00475 0.01716 -0.00673
Sb6 -0.00019 -0.00009 0.00091
Sb7 -0.01450 0.01924 0.00675
Sb8 -0.00035 0.00073 0.00087
Sb9 0.02165 -0.00063 -0.00484
Sb10 0.00125 0.00147 0.00246
Sb11 -0.02994 -0.12367 0.05311
Sb12 0.00014 0.00159 0.00229
Au1 -0.00061 0.00069 0.00011
Au2 0.00020 -0.00002 0.00624
Tl1 0.00392 0.00292 -0.00340
Tl2 -0.00010 0.00213 -0.00076

O34 moved by 0.00338 -0.00012 0.01461
O1 -0.00149 -0.00157 0.00183
O2 -0.00090 -0.00091 0.00163
O3 -0.00064 0.00067 0.00183
O4 0.00079 0.00001 -0.00296
O5 0.00090 -0.00058 -0.00157
O6 0.00729 0.00308 -0.00064
O7 -0.00050 -0.00040 0.00265
O8 0.00025 0.00133 0.00253
O9 0.00035 -0.00098 0.00225
O10 0.00086 0.00112 -0.00200
O11 0.00328 -0.00020 -0.00347
O12 0.00323 0.00210 -0.00455
O13 0.00093 0.00047 0.00307
O14 0.00005 -0.00083 0.00118
O15 0.00040 -0.00105 0.00173
O16 -0.00002 0.01069 -0.00107
O17 -0.00037 0.00109 -0.00438
O18 -0.00176 -0.00019 -0.00234
O19 -0.00031 -0.00063 0.00173
O20 0.00058 0.00075 0.00322
O21 0.00041 0.00051 0.00211
O22 0.00258 0.00148 -0.00375
O23 -0.00271 -0.00410 -0.00704
O24 0.00001 -0.00105 -0.00242
O25 0.00022 0.00115 -0.00088
O26 -0.00086 0.00121 0.00370
O27 -0.00050 -0.00029 -0.00008
O28 -0.00068 -0.00718 -0.00209
O29 0.02613 -0.02061 0.05712
O30 -0.00897 -0.00574 -0.00551
O31 -0.00110 -0.00058 0.00366
O32 -0.00047 -0.00064 0.00262
O33 0.00057 0.00011 0.00311
O34 -0.10792 0.05353 -0.25664
O35 -0.00255 0.00381 -0.00537
O36 0.01007 0.00912 -0.00792
K1 0.00258 -0.00067 -0.00469
K2 -0.00072 0.00031 0.00173
K3 -0.00048 -0.00076 0.00222
K4 0.00807 -0.00501 0.01061
K5 -0.00044 -0.00062 -0.00425
K6 0.00179 0.00090 0.00013
K7 -0.00273 0.00213 0.00452
K8 -0.00234 0.00209 -0.00579
Sb1 0.06364 0.02869 0.09797
Sb2 0.00166 -0.00023 -0.00375
Sb3 -0.00685 -0.00133 0.00404
Sb4 0.00022 -0.00140 -0.00499
Sb5 -0.00244 0.00302 0.00554
Sb6 -0.00131 0.00074 -0.00503
Sb7 0.00217 -0.00642 0.01180
Sb8 -0.00049 0.00180 -0.00247
Sb9 -0.00287 0.00245 0.01086
Sb10 0.00096 -0.00129 -0.00113
Sb11 0.01111 -0.07155 0.10085
Sb12 0.00082 0.00140 -0.00071
Au1 -0.00091 0.00069 0.00096
Au2 0.00052 -0.00010 -0.00168
Tl1 0.00082 -0.00044 0.00437
Tl2 0.00007 0.00093 -0.00237

O34 moved by -0.00338 0.00012 -0.01461
O1 -0.00154 -0.00176 0.00005
O2 0.00104 -0.00015 -0.00236
O3 -0.00017 -0.00052 -0.00277
O4 -0.00095 -0.00079 0.00159
O5 -0.00033 -0.00049 0.00098
O6 -0.00763 -0.00286 -0.00112
O7 0.00081 -0.00115 -0.00153
O8 0.00028 0.00115 -0.00023
O9 -0.00011 -0.00064 -0.00204
O10 -0.00040 0.00010 0.00219
O11 -0.00311 0.00034 0.00287
O12 -0.00318 -0.00211 0.00728
O13 -0.00056 -0.00027 -0.00484
O14 0.00051 0.00082 -0.00214
O15 -0.00166 -0.00081 -0.00337
O16 0.00124 -0.01026 0.00089
O17 -0.00062 -0.00033 0.00069
O18 0.00016 0.00035 0.00272
O19 0.00005 -0.00078 -0.00177
O20 -0.00120 -0.00020 -0.00416
O21 0.00051 0.00105 -0.00232
O22 0.00096 0.00049 0.00067
O23 0.00188 0.00459 0.00567
O24 0.00090 0.00151 0.00395
O25 -0.00016 0.00111 -0.00244
O26 -0.00073 -0.00038 -0.00037
O27 -0.00007 -0.00019 -0.00186
O28 -0.00135 0.00547 0.00060
O29 -0.02523 0.02000 -0.05587
O30 0.00721 0.00418 0.00090
O31 -0.00052 -0.00043 -0.00046
O32 -0.00061 -0.00087 -0.00005
O33 0.00034 0.00136 -0.00009
O34 0.10366 -0.05393 0.25374
O35 0.00384 -0.00451 0.00868
O36 -0.00888 -0.00816 0.00441
K1 -0.00135 0.00089 -0.00119
K2 0.00029 0.00085 0.00437
K3 -0.00045 -0.00020 0.00523
K4 -0.00998 0.00501 -0.00932
K5 -0.00024 -0.00034 -0.00252
K6 -0.00098 -0.00166 0.00742
K7 0.00336 -0.00144 -0.00634
K8 0.00270 -0.00073 -0.00150
Sb1 -0.05652 -0.02639 -0.10007
Sb2 -0.00017 -0.00011 0.00332
Sb3 0.00689 -0.00090 -0.00421
Sb4 0.00108 0.00006 0.00547
Sb5 0.00157 -0.00037 -0.00618
Sb6 0.00052 -0.00012 0.00584
Sb7 -0.00091 0.00340 -0.00844
Sb8 -0.00027 0.00054 0.00423
Sb9 0.00048 -0.00195 -0.01349
Sb10 0.00131 0.00022 0.00499
Sb11 -0.01087 0.06915 -0.10083
Sb12 -0.00054 0.00072 0.00501
Au1 -0.00028 0.00061 -0.00003
Au2 0.00045 0.00029 0.00166
Tl1 -0.00102 0.00030 0.00075
Tl2 0.00056 0.00128 -0.00226

O35 moved by 0.01500 0.00000 0.00001
O1 -0.00130 -0.00170 0.00055
O2 0.00019 -0.00047 -0.00054
O3 -0.00063 0.00077 -0.00104
O4 0.00143 0.00005 -0.00101
O5 -0.00219 -0.00113 0.00060
O6 -0.00004 0.00029 -0.00037
O7 0.00040 -0.00098 0.00011
O8 0.00062 0.00125 0.00077
O9 0.00008 -0.00066 -0.00010
O10 -0.00274 0.00593 -0.00106
O11 0.00222 -0.00144 -0.00073
O12 0.00018 0.00229 0.00169
O13 0.00004 -0.00026 -0.00082
O14 0.00133 -0.00046 -0.00136
O15 -0.00049 -0.00133 -0.00092
O16 0.00338 -0.00310 -0.00001
O17 0.00335 0.00213 -0.00196
O18 0.00620 -0.00719 0.01143
O19 0.00018 -0.00066 -0.00063
O20 -0.00056 0.00002 -0.00059
O21 0.00049 0.00046 -0.00019
O22 0.00965 0.00381 -0.00202
O23 0.00198 -0.00218 -0.00079
O24 0.01282 -0.01485 0.00178
O25 -0.00168 0.00070 -0.00291
O26 -0.00136 0.00090 0.00358
O27 -0.00007 0.00008 -0.00119
O28 -0.00445 0.00985 -0.02939
O29 -0.00529 -0.00034 -0.00031
O30 0.00308 -0.00232 -0.00579
O31 -0.00144 -0.00024 0.00218
O32 -0.00086 -0.00076 0.00073
O33 0.00064 0.00108 0.00074
O34 -0.00310 -0.00937 -0.00098
O35 -0.16179 0.06979 0.09457
O36 0.02380 -0.00560 -0.00462
K1 0.00060 0.00117 -0.00290
K2 -0.00019 0.00029 0.00324
K3 -0.00096 -0.00038 0.00305
K4 -0.00096 0.00160 0.00083
K5 -0.00178 -0.00138 -0.00240
K6 0.00048 0.00035 0.00515
K7 0.00188 -0.00019 -0.00059
K8 0.00070 -0.00032 -0.00525
Sb1 0.00558 0.00359 -0.00009
Sb2 0.00030 -0.00036 0.00050
Sb3 -0.00160 -0.00209 0.00142
Sb4 0.00237 -0.00024 -0.00018
Sb5 0.04083 0.00091 -0.01187
Sb6 -0.00078 0.00126 0.00096
Sb7 -0.01776 -0.00028 -0.00060
Sb8 -0.00043 0.00197 0.00147
Sb9 -0.01561 0.00079 0.00454
Sb10 0.00214 -0.00256 0.00191
Sb11 0.10041 -0.04965 -0.06291
Sb12 -0.00107 0.00079 0.00327
Au1 -0.00081 0.00052 0.00158
Au2 0.00142 -0.00032 -0.00425
Tl1 -0.00042 -0.00098 0.00204
Tl2 0.00159 0.00117 0.00167

O35 moved by -0.01500 0.00000 -0.00001
O1 -0.00174 -0.00163 0.00130
O2 -0.00006 -0.00059 -0.00019
O3 -0.00017 -0.00062 0.00011
O4 -0.00162 -0.00081 -0.00033
O5 0.00276 0.00013 -0.00123
O6 -0.00031 -0.00007 -0.00135
O7 -0.00009 -0.00057 0.00101
O8 -0.00009 0.00121 0.00152
O9 0.00014 -0.00096 0.00032
O10 0.00326 -0.00459 0.00122
O11 -0.00209 0.00166 0.00013
O12 0.00001 -0.00221 0.00116
O13 0.00033 0.00047 -0.00093
O14 -0.00078 0.00044 0.00041
O15 -0.00075 -0.00052 -0.00072
O16 -0.00214 0.00342 -0.00017
O17 -0.00437 -0.00140 -0.00169
O18 -0.00776 0.00727 -0.01084
O19 -0.00045 -0.00075 0.00059
O20 -0.00006 0.00053 -0.00036
O21 0.00043 0.00109 -0.00002
O22 -0.00610 -0.00186 -0.00105
O23 -0.00280 0.00270 -0.00057
O24 -0.01181 0.01502 -0.00028
O25 0.00175 0.00154 -0.00043
O26 -0.00022 -0.00007 -0.00030
O27 -0.00052 -0.00056 -0.00076
O28 0.00280 -0.01174 0.02823
O29 0.00518 0.00060 -0.00069
O30 -0.00475 0.00070 0.00125
O31 -0.00017 -0.00076 0.00100
O32 -0.00022 -0.00075 0.00183
O33 0.00026 0.00040 0.00227
O34 0.00363 0.00930 0.00418
O35 0.16747 -0.07611 -0.09589
O36 -0.02344 0.00672 0.00103
K1 0.00060 -0.00095 -0.00301
K2 -0.00023 0.00088 0.00286
K3 0.00004 -0.00059 0.00439
K4 -0.00025 -0.00202 0.00105
K5 0.00109 0.00042 -0.00437
K6 0.00030 -0.00111 0.00243
K7 -0.00158 0.00099 -0.00094
K8 -0.00031 0.00166 -0.00205
Sb1 -0.00349 -0.00544 -0.00571
Sb2 0.00121 0.00001 -0.00091
Sb3 0.00163 -0.00031 -0.00163
Sb4 -0.00108 -0.00115 0.00068
Sb5 -0.04170 0.00224 0.01070
Sb6 -0.00002 -0.00063 -0.00017
Sb7 0.01906 -0.00268 0.00385
Sb8 -0.00035 0.00038 0.00029
Sb9 0.01342 -0.00036 -0.00735
Sb10 0.00014 0.00150 0.00197
Sb11 -0.10376 0.05599 0.06654
Sb12 0.00136 0.00137 0.00104
Au1 -0.00039 0.00078 -0.00062
Au2 -0.00050 0.00050 0.00434
Tl1 0.00021 0.00085 0.00311
Tl2 -0.00095 0.00108 -0.00626

O35 moved by 0.00746 0.01301 0.00001
O1 -0.00149 -0.00203 0.00050
O2 0.00078 -0.00003 -0.00125
O3 -0.00031 -0.00154 -0.00080
O4 0.00108 0.00077 -0.00075
O5 0.00041 0.00439 -0.00486
O6 0.00339 0.00271 -0.00063
O7 0.00035 -0.00087 0.00023
O8 0.00043 0.00090 0.00090
O9 0.00023 -0.00083 0.00021
O10 0.00747 0.02688 -0.00513
O11 -0.00038 0.00309 -0.00065
O12 0.00844 0.00736 0.00187
O13 -0.00036 0.00048 -0.00162
O14 -0.00091 0.00095 0.00054
O15 -0.00068 -0.00067 -0.00078
O16 -0.00079 0.00443 0.00026
O17 -0.00054 0.00029 -0.00112
O18 -0.00387 -0.00400 0.00087
O19 -0.00006 -0.00028 0.00026
O20 -0.00047 0.00018 -0.00041
O21 0.00041 0.00096 0.00013
O22 0.00325 0.00022 -0.00113
O23 -0.00082 0.00409 -0.00130
O24 -0.00889 0.00270 -0.00071
O25 0.00064 0.00149 -0.00134
O26 -0.00084 0.00008 0.00138
O27 -0.00009 -0.00046 -0.00077
O28 0.00726 -0.01038 -0.02936
O29 -0.00296 0.00749 0.00992
O30 -0.00303 -0.00284 -0.00077
O31 -0.00102 -0.00088 0.00147
O32 -0.00066 -0.00043 0.00127
O33 0.00047 0.00061 0.00103
O34 -0.00676 0.02154 0.00542
O35 -0.01888 -0.15854 0.07295
O36 0.00231 -0.00412 -0.00260
K1 0.00162 -0.00042 -0.00324
K2 -0.00049 0.00007 0.00320
K3 -0.00040 -0.00056 0.00367
K4 0.00111 -0.00136 0.00154
K5 -0.00173 -0.00111 -0.00266
K6 0.00082 0.00093 0.00377
K7 -0.00035 0.00208 0.00157
K8 -0.00052 0.00160 -0.00538
Sb1 -0.00886 -0.01823 -0.00740
Sb2 0.00048 0.00038 0.00060
Sb3 -0.00748 -0.01556 0.00583
Sb4 0.00079 -0.00002 0.00078
Sb5 0.01357 0.08269 -0.04505
Sb6 -0.00030 -0.00114 0.00027
Sb7 0.00705 -0.00023 0.00348
Sb8 -0.00057 0.00020 0.00099
Sb9 -0.00230 -0.00081 -0.00038
Sb10 0.00149 -0.00007 0.00219
Sb11 0.01511 0.04198 -0.00958
Sb12 0.00006 0.00180 0.00239
Au1 -0.00074 0.00063 0.00116
Au2 0.00093 -0.00009 0.00013
Tl1 -0.00269 -0.00077 0.00105
Tl2 0.00029 0.00432 -0.00216

O35 moved by -0.00746 -0.01301 -0.00001
O1 -0.00154 -0.00130 0.00138
O2 -0.00064 -0.00103 0.00051
O3 -0.00050 0.00171 -0.00016
O4 -0.00125 -0.00156 -0.00060
O5 0.00019 -0.00536 0.00431
O6 -0.00377 -0.00249 -0.00104
O7 -0.00003 -0.00068 0.00088
O8 0.00010 0.00157 0.00139
O9 -0.00001 -0.00079 0.00000
O10 -0.00730 -0.02646 0.00537
O11 0.00061 -0.00303 0.00005
O12 -0.00829 -0.00726 0.00097
O13 0.00073 -0.00028 -0.00013
O14 0.00148 -0.00098 -0.00151
O15 -0.00056 -0.00118 -0.00086
O16 0.00201 -0.00409 -0.00043
O17 -0.00046 0.00046 -0.00256
O18 0.00227 0.00424 -0.00044
O19 -0.00021 -0.00113 -0.00030
O20 -0.00015 0.00037 -0.00054
O21 0.00051 0.00059 -0.00034
O22 0.00031 0.00175 -0.00195
O23 -0.00001 -0.00356 -0.00006
O24 0.01000 -0.00235 0.00223
O25 -0.00058 0.00076 -0.00200
O26 -0.00075 0.00076 0.00194
O27 -0.00049 -0.00001 -0.00119
O28 -0.00924 0.00907 0.02816
O29 0.00272 -0.00715 -0.01081
O30 0.00131 0.00123 -0.00381
O31 -0.00059 -0.00012 0.00172
O32 -0.00041 -0.00107 0.00130
O33 0.00043 0.00087 0.00198
O34 0.00703 -0.02158 -0.00225
O35 0.01827 0.16298 -0.07301
O36 -0.00100 0.00508 -0.00100
K1 -0.00041 0.00065 -0.00266
K2 0.00007 0.00110 0.00288
K3 -0.00052 -0.00041 0.00377
K4 -0.00233 0.00096 0.00034
K5 0.00104 0.00013 -0.00411
K6 -0.00004 -0.00169 0.00380
K7 0.00071 -0.00108 -0.00328
K8 0.00091 -0.00025 -0.00192
Sb1 0.01109 0.01631 0.00162
Sb2 0.00102 -0.00072 -0.00102
Sb3 0.00745 0.01341 -0.00623
Sb4 0.00053 -0.00135 -0.00029
Sb5 -0.01293 -0.08507 0.04821
Sb6 -0.00050 0.00178 0.00053
Sb7 -0.00576 -0.00288 -0.00024
Sb8 -0.00021 0.00215 0.00077
Sb9 -0.00008 0.00140 -0.00222
Sb10 0.00079 -0.00102 0.00169
Sb11 -0.01365 -0.04113 0.00790
Sb12 0.00023 0.00033 0.00192
Au1 -0.00046 0.00067 -0.00022
Au2 0.00003 0.00026 -0.00014
Tl1 0.00253 0.00060 0.00416
Tl2 0.00035 -0.00210 -0.00245

O35 moved by 0.00338 -0.00012 0.01461
O1 -0.00155 -0.00177 0.00220
O2 -0.00050 -0.00063 0.00098
O3 -0.00029 -0.00079 0.00133
O4 0.00015 -0.00054 -0.00184
O5 -0.00124 -0.00768 -0.00045
O6 0.00059 -0.00025 -0.00263
O7 -0.00043 -0.00045 0.00230
O8 0.00012 0.00141 0.00318
O9 0.00029 -0.00116 0.00210
O10 0.00059 0.00370 -0.00645
O11 0.00079 -0.00101 -0.00229
O12 -0.00007 0.00003 -0.00181
O13 0.00059 0.00014 0.00044
O14 -0.00355 0.00176 0.00371
O15 -0.00048 -0.00054 0.00041
O16 0.00176 -0.00053 -0.00223
O17 0.00098 0.00192 -0.00429
O18 0.01123 -0.00866 0.00343
O19 -0.00090 -0.00077 0.00288
O20 0.00017 0.00072 0.00162
O21 0.00061 0.00069 0.00167
O22 0.00359 0.00233 -0.00538
O23 0.00032 -0.00058 -0.00282
O24 -0.00040 0.00027 -0.00523
O25 0.00285 0.00201 0.00086
O26 -0.00078 0.00072 0.00403
O27 -0.00059 -0.00048 0.00003
O28 -0.03274 -0.01372 0.04128
O29 -0.00246 0.01069 -0.00098
O30 -0.00654 0.00144 -0.00460
O31 -0.00088 -0.00038 0.00405
O32 -0.00005 -0.00065 0.00358
O33 0.00049 0.00019 0.00408
O34 0.00077 -0.01063 -0.00640
O35 0.05689 0.04835 -0.19907
O36 0.01145 -0.00185 -0.00985
K1 0.00084 0.00040 -0.00417
K2 -0.00029 0.00100 0.00155
K3 -0.00081 -0.00030 0.00162
K4 -0.00065 -0.00003 0.00220
K5 0.00155 0.00059 -0.00545
K6 0.00091 -0.00174 0.00021
K7 0.00102 0.00003 0.00047
K8 -0.00154 -0.00066 -0.00657
Sb1 0.00228 -0.00392 0.00845
Sb2 0.00164 0.00023 -0.00373
Sb3 0.00119 0.00173 0.00548
Sb4 0.00013 -0.00011 -0.00405
Sb5 0.00244 -0.04767 0.08097
Sb6 -0.00077 -0.00143 -0.00348
Sb7 -0.00851 0.00005 0.01174
Sb8 -0.00051 0.00021 -0.00248
Sb9 -0.00334 0.00167 0.00734
Sb10 -0.00031 -0.00037 -0.00238
Sb11 -0.03855 0.02233 0.08344
Sb12 0.00218 0.00246 -0.00203
Au1 -0.00079 0.00070 0.00159
Au2 0.00110 0.00032 0.00042
Tl1 -0.00059 -0.00101 0.00474
Tl2 0.00061 0.00221 -0.00372

O35 moved by -0.00338 0.00012 -0.01461
O1 -0.00148 -0.00156 -0.00033
O2 0.00064 -0.00043 -0.00171
O3 -0.00052 0.00094 -0.00225
O4 -0.00033 -0.00023 0.00047
O5 0.00182 0.00663 -0.00016
O6 -0.00094 0.00046 0.00089
O7 0.00075 -0.00110 -0.00119
O8 0.00040 0.00107 -0.00088
O9 -0.00006 -0.00046 -0.00189
O10 -0.00012 -0.00234 0.00660
O11 -0.00062 0.00116 0.00168
O12 0.00024 0.00003 0.00465
O13 -0.00022 0.00006 -0.00219
O14 0.00414 -0.00180 -0.00470
O15 -0.00076 -0.00132 -0.00204
O16 -0.00052 0.00083 0.00202
O17 -0.00198 -0.00117 0.00060
O18 -0.01265 0.00866 -0.00290
O19 0.00063 -0.00065 -0.00293
O20 -0.00078 -0.00017 -0.00258
O21 0.00031 0.00086 -0.00189
O22 -0.00005 -0.00036 0.00232
O23 -0.00116 0.00108 0.00145
O24 0.00130 0.00018 0.00674
O25 -0.00280 0.00025 -0.00419
O26 -0.00081 0.00012 -0.00074
O27 0.00002 0.00000 -0.00196
O28 0.02967 0.01156 -0.04164
O29 0.00223 -0.01031 -0.00005
O30 0.00479 -0.00300 0.00004
O31 -0.00073 -0.00062 -0.00086
O32 -0.00103 -0.00086 -0.00102
O33 0.00042 0.00129 -0.00106
O34 -0.00026 0.01028 0.00960
O35 -0.05340 -0.04577 0.19957
O36 -0.01022 0.00278 0.00632
K1 0.00037 -0.00018 -0.00172
K2 -0.00013 0.00017 0.00454
K3 -0.00012 -0.00067 0.00583
K4 -0.00057 -0.00038 -0.00035
K5 -0.00223 -0.00154 -0.00132
K6 -0.00013 0.00095 0.00735
K7 -0.00065 0.00094 -0.00214
K8 0.00192 0.00199 -0.00073
Sb1 -0.00009 0.00212 -0.01411
Sb2 -0.00014 -0.00059 0.00331
Sb3 -0.00118 -0.00406 -0.00564
Sb4 0.00118 -0.00127 0.00455
Sb5 -0.00304 0.04609 -0.07997
Sb6 -0.00003 0.00208 0.00428
Sb7 0.00981 -0.00305 -0.00836
Sb8 -0.00026 0.00214 0.00424
Sb9 0.00102 -0.00118 -0.00992
Sb10 0.00258 -0.00069 0.00625
Sb11 0.03777 -0.01989 -0.08451
Sb12 -0.00190 -0.00033 0.00633
Au1 -0.00040 0.00060 -0.00067
Au2 -0.00014 -0.00015 -0.00045
Tl1 0.00039 0.00087 0.00038
Tl2 0.00005 -0.00008 -0.00098

O36 moved by 0.01500 0.00000 0.00001
O1 -0.00124 -0.00148 0.00379
O2 0.00031 -0.00092 -0.00020
O3 0.00029 0.00009 -0.00083
O4 0.00402 -0.00429 -0.00707
O5 0.00041 -0.00425 -0.00124
O6 0.00112 0.00012 -0.00096
O7 -0.00005 -0.00102 0.00081
O8 0.00039 0.00155 0.00172
O9 0.00053 -0.00080 -0.00014
O10 0.00032 -0.00741 -0.00063
O11 0.01375 -0.01789 -0.00795
O12 0.00617 0.00011 0.00131
O13 0.00013 0.00039 -0.00125
O14 0.00088 0.00034 -0.00075
O15 -0.00092 -0.00107 -0.00062
O16 0.00078 0.00377 0.00057
O17 0.00456 0.00503 -0.00797
O18 0.00574 -0.00023 0.00064
O19 -0.00017 -0.00054 -0.00012
O20 -0.00018 0.00052 -0.00048
O21 0.00037 0.00088 -0.00003
O22 0.02450 0.01111 -0.00513
O23 -0.00024 0.00807 -0.00051
O24 0.00487 -0.00027 0.00044
O25 -0.00004 0.00080 -0.00159
O26 -0.01289 -0.00267 -0.00582
O27 -0.00105 -0.00028 -0.00065
O28 0.00176 -0.00488 0.00584
O29 0.00327 0.00469 0.00610
O30 -0.01704 -0.00108 -0.00304
O31 0.00008 -0.00036 0.00174
O32 -0.00050 -0.00101 0.00122
O33 -0.00040 0.00042 0.00169
O34 0.01299 0.01689 0.00853
O35 0.02468 -0.01223 0.00731
O36 -0.22816 0.00196 0.00330
K1 0.00104 0.00009 -0.00296
K2 -0.00034 0.00086 0.00328
K3 -0.00085 -0.00085 0.00431
K4 0.00161 -0.00018 0.00086
K5 0.00129 -0.00053 -0.00332
K6 0.00086 -0.00077 0.00292
K7 -0.00168 -0.00002 0.00100
K8 -0.00139 0.00066 -0.00369
Sb1 -0.00825 -0.01120 -0.00841
Sb2 -0.00085 0.00099 -0.00110
Sb3 -0.01045 0.00914 0.00624
Sb4 -0.00114 -0.00086 0.00118
Sb5 -0.00753 0.02170 -0.00593
Sb6 0.00023 -0.00028 0.00024
Sb7 -0.00771 -0.01942 0.00637
Sb8 -0.00031 0.00180 0.00072
Sb9 0.06422 -0.01343 -0.01515
Sb10 0.00088 0.00212 0.00269
Sb11 0.07777 0.01514 0.02020
Sb12 0.00117 -0.00099 0.00076
Au1 0.00119 0.00093 -0.00483
Au2 0.04170 -0.00062 -0.00528
Tl1 0.00040 -0.00024 0.00231
Tl2 -0.00086 0.00192 -0.00043

O36 moved by -0.01500 0.00000 -0.00001
O1 -0.00178 -0.00185 -0.00194
O2 -0.00017 -0.00013 -0.00052
O3 -0.00112 0.00007 -0.00010
O4 -0.00418 0.00349 0.00572
O5 0.00016 0.00317 0.00069
O6 -0.00148 0.00009 -0.00076
O7 0.00036 -0.00053 0.00031
O8 0.00013 0.00093 0.00059
O9 -0.00032 -0.00082 0.00037
O10 0.00010 0.00860 0.00080
O11 -0.01370 0.01841 0.00735
O12 -0.00600 -0.00003 0.00147
O13 0.00025 -0.00021 -0.00048
O14 -0.00032 -0.00037 -0.00021
O15 -0.00032 -0.00079 -0.00101
O16 0.00045 -0.00345 -0.00075
O17 -0.00561 -0.00435 0.00443
O18 -0.00733 0.00037 -0.00018
O19 -0.00010 -0.00088 0.00009
O20 -0.00043 0.00003 -0.00045
O21 0.00055 0.00067 -0.00017
O22 -0.02177 -0.00936 0.00200
O23 -0.00055 -0.00757 -0.00087
O24 -0.00396 0.00065 0.00106
O25 0.00009 0.00146 -0.00174
O26 0.01130 0.00351 0.00900
O27 0.00049 -0.00020 -0.00128
O28 -0.00379 0.00314 -0.00715
O29 -0.00347 -0.00442 -0.00713
O30 0.01532 -0.00050 -0.00167
O31 -0.00171 -0.00063 0.00149
O32 -0.00058 -0.00049 0.00136
O33 0.00132 0.00107 0.00135
O34 -0.01236 -0.01686 -0.00533
O35 -0.02255 0.01103 -0.00382
O36 0.22905 -0.00604 -0.01627
K1 0.00017 0.00016 -0.00295
K2 -0.00009 0.00032 0.00279
K3 -0.00007 -0.00011 0.00311
K4 -0.00283 -0.00020 0.00104
K5 -0.00198 -0.00044 -0.00348
K6 -0.00006 -0.00002 0.00463
K7 0.00201 0.00081 -0.00248
K8 0.00178 0.00068 -0.00363
Sb1 0.01033 0.00932 0.00264
Sb2 0.00236 -0.00134 0.00066
Sb3 0.01054 -0.01141 -0.00652
Sb4 0.00252 -0.00046 -0.00077
Sb5 0.00668 -0.01880 0.00506
Sb6 -0.00104 0.00095 0.00053
Sb7 0.00899 0.01653 -0.00317
Sb8 -0.00047 0.00055 0.00101
Sb9 -0.07129 0.01626 0.01675
Sb10 0.00138 -0.00328 0.00111
Sb11 -0.07162 -0.01150 -0.01692
Sb12 -0.00091 0.00314 0.00353
Au1 -0.00242 0.00034 0.00588
Au2 -0.04088 0.00091 0.00611
Tl1 -0.00060 0.00013 0.00293
Tl2 0.00151 0.00030 -0.00412

O36 moved by 0.00746 0.01301 0.00001
O1 -0.00121 -0.00162 0.00295
O2 0.00005 -0.00054 0.00013
O3 -0.00034 -0.00007 -0.00049
O4 -0.00034 -0.00222 -0.00143
O5 0.00023 -0.00042 -0.00080
O6 0.00045 0.00125 -0.00069
O7 -0.00014 -0.00090 0.00151
O8 0.00038 0.00131 0.00183
O9 0.00018 -0.00097 0.00045
O10 -0.00100 0.00129 -0.00077
O11 -0.00613 0.00054 0.00101
O12 0.00316 0.00156 0.00069
O13 0.00021 -0.00024 -0.00102
O14 0.00060 0.00043 -0.00045
O15 -0.00079 -0.00105 -0.00076
O16 0.00079 0.00388 0.00013
O17 0.00530 0.00127 -0.00889
O18 0.00249 0.00050 0.00023
O19 -0.00015 -0.00054 0.00021
O20 -0.00008 0.00005 0.00015
O21 0.00054 0.00095 0.00030
O22 0.01826 0.00494 -0.00387
O23 0.00087 0.00864 -0.00129
O24 0.00264 0.00097 0.00048
O25 -0.00007 0.00106 -0.00107
O26 -0.00818 -0.00992 0.00036
O27 -0.00053 -0.00034 -0.00033
O28 -0.00262 -0.00452 -0.00120
O29 0.00361 0.00230 0.00500
O30 -0.00904 0.00040 0.01985
O31 -0.00044 0.00006 0.00220
O32 -0.00056 -0.00053 0.00179
O33 0.00005 0.00045 0.00201
O34 0.01941 0.01737 0.00998
O35 0.00713 -0.00785 0.00363
O36 -0.11172 -0.07741 -0.06894
K1 0.00082 -0.00110 -0.00409
K2 -0.00010 0.00049 0.00265
K3 -0.00070 -0.00085 0.00389
K4 0.00043 -0.00205 0.00345
K5 0.00046 -0.00040 -0.00272
K6 0.00008 -0.00006 0.00235
K7 -0.00107 0.00062 0.00091
K8 -0.00059 0.00113 -0.00398
Sb1 -0.00804 -0.01281 -0.00959
Sb2 0.00009 0.00094 -0.00170
Sb3 -0.00045 -0.00297 -0.00098
Sb4 0.00151 0.00064 -0.00069
Sb5 -0.00155 0.00763 -0.00230
Sb6 -0.00049 0.00013 0.00004
Sb7 -0.00596 -0.01437 0.00491
Sb8 -0.00006 0.00096 -0.00005
Sb9 0.01806 0.02540 0.01050
Sb10 0.00096 -0.00018 0.00112
Sb11 0.05317 0.03956 0.02886
Sb12 0.00034 -0.00022 0.00080
Au1 0.00079 0.00090 -0.00261
Au2 0.01903 0.01512 0.00590
Tl1 0.00026 0.00033 0.00204
Tl2 0.00001 0.00113 -0.00157

O36 moved by -0.00746 -0.01301 -0.00001
O1 -0.00182 -0.00171 -0.00108
O2 0.00008 -0.00052 -0.00086
O3 -0.00047 0.00023 -0.00045
O4 0.00021 0.00141 0.00002
O5 0.00034 -0.00067 0.00022
O6 -0.00078 -0.00104 -0.00102
O7 0.00045 -0.00066 -0.00039
O8 0.00014 0.00117 0.00047
O9 0.00005 -0.00065 -0.00023
O10 0.00148 -0.00011 0.00096
O11 0.00636 -0.00049 -0.00168
O12 -0.00289 -0.00149 0.00213
O13 0.00016 0.00044 -0.00073
O14 -0.00003 -0.00045 -0.00051
O15 -0.00046 -0.00080 -0.00087
O16 0.00043 -0.00352 -0.00029
O17 -0.00633 -0.00050 0.00531
O18 -0.00407 -0.00033 0.00020
O19 -0.00012 -0.00088 -0.00025
O20 -0.00054 0.00050 -0.00109
O21 0.00038 0.00060 -0.00050
O22 -0.01504 -0.00294 0.00076
O23 -0.00171 -0.00811 -0.00007
O24 -0.00174 -0.00053 0.00104
O25 0.00013 0.00120 -0.00227
O26 0.00664 0.01077 0.00274
O27 -0.00005 -0.00013 -0.00161
O28 0.00058 0.00276 -0.00018
O29 -0.00382 -0.00208 -0.00601
O30 0.00707 -0.00199 -0.02413
O31 -0.00117 -0.00107 0.00099
O32 -0.00052 -0.00098 0.00078
O33 0.00086 0.00103 0.00101
O34 -0.01835 -0.01707 -0.00663
O35 -0.00566 0.00678 -0.00022
O36 0.10860 0.07736 0.06120
K1 0.00040 0.00134 -0.00181
K2 -0.00033 0.00068 0.00344
K3 -0.00023 -0.00013 0.00355
K4 -0.00161 0.00163 -0.00155
K5 -0.00114 -0.00056 -0.00406
K6 0.00072 -0.00072 0.00521
K7 0.00137 0.00019 -0.00241
K8 0.00098 0.00021 -0.00332
Sb1 0.01005 0.01089 0.00371
Sb2 0.00141 -0.00128 0.00128
Sb3 0.00035 0.00077 0.00078
Sb4 -0.00019 -0.00201 0.00116
Sb5 0.00070 -0.00485 0.00149
Sb6 -0.00031 0.00052 0.00075
Sb7 0.00730 0.01125 -0.00167
Sb8 -0.00072 0.00139 0.00180
Sb9 -0.01997 -0.02496 -0.01332
Sb10 0.00131 -0.00091 0.00274
Sb11 -0.04850 -0.03756 -0.02712
Sb12 -0.00006 0.00235 0.00350
Au1 -0.00198 0.00040 0.00357
Au2 -0.01812 -0.01480 -0.00462
Tl1 -0.00047 -0.00045 0.00317
Tl2 0.00062 0.00109 -0.00302

O36 moved by 0.00338 -0.00012 0.01461
O1 -0.00058 -0.00171 0.00330
O2 -0.00032 -0.00006 0.00136
O3 -0.00211 -0.00019 0.00047
O4 -0.00551 0.00339 -0.00172
O5 -0.00033 -0.00180 -0.00220
O6 0.00014 0.00018 -0.00192
O7 -0.00060 -0.00051 0.00388
O8 0.00048 0.00132 0.00382
O9 -0.00075 -0.00141 0.00227
O10 -0.00087 -0.00199 -0.00375
O11 0.00275 -0.00546 -0.00750
O12 0.00131 0.00173 -0.00320
O13 0.00013 -0.00189 0.00124
O14 0.00045 0.00015 0.00062
O15 -0.00020 -0.00153 0.00056
O16 0.00117 0.00074 -0.00166
O17 -0.01104 -0.00441 -0.00263
O18 0.00056 -0.00070 -0.00137
O19 -0.00026 -0.00092 0.00194
O20 0.00053 -0.00040 0.00233
O21 0.00088 0.00062 0.00227
O22 0.01026 0.00465 -0.01113
O23 0.00099 0.00117 -0.00425
O24 0.00150 0.00002 -0.00208
O25 -0.00063 0.00299 -0.00041
O26 -0.00355 0.00532 0.00826
O27 0.00099 0.00034 0.00055
O28 0.01022 -0.00691 0.00171
O29 0.00691 0.00601 0.00157
O30 -0.00397 0.03245 0.05529
O31 -0.00283 0.00013 0.00727
O32 -0.00064 0.00059 0.00382
O33 0.00171 0.00047 0.00470
O34 0.00362 0.00251 -0.00329
O35 0.00331 -0.00242 -0.00454
O36 -0.04394 -0.07747 -0.34179
K1 0.00075 -0.00260 -0.00608
K2 0.00024 0.00048 0.00094
K3 -0.00007 -0.00062 0.00126
K4 -0.00023 0.00164 0.00291
K5 0.00008 0.00182 -0.00668
K6 -0.00127 -0.00004 -0.00132
K7 0.00024 0.00058 0.00137
K8 -0.00020 0.00059 -0.00586
Sb1 -0.00465 -0.00658 0.00079
Sb2 0.00166 0.00118 -0.00506
Sb3 0.00160 -0.00212 0.00592
Sb4 0.00758 0.00595 -0.00731
Sb5 -0.00709 0.01040 0.00832
Sb6 -0.00170 0.00187 -0.00313
Sb7 0.00328 -0.00262 0.01341
Sb8 -0.00021 -0.00051 -0.00374
Sb9 -0.00017 0.01634 0.06280
Sb10 -0.00139 -0.00993 -0.00604
Sb11 0.03653 0.02241 0.07104
Sb12 -0.00129 0.00049 -0.00190
Au1 0.00295 0.00076 0.00238
Au2 -0.00709 0.00360 0.15481
Tl1 -0.00002 0.00142 0.00793
Tl2 0.00070 0.00055 -0.00054

O36 moved by -0.00338 0.00012 -0.01461
O1 -0.00247 -0.00162 -0.00140
O2 0.00045 -0.00101 -0.00208
O3 0.00136 0.00035 -0.00139
O4 0.00533 -0.00420 0.00027
O5 0.00090 0.00069 0.00159
O6 -0.00049 0.00003 0.00018
O7 0.00091 -0.00105 -0.00275
O8 0.00005 0.00116 -0.00152
O9 0.00099 -0.00020 -0.00206
O10 0.00132 0.00316 0.00392
O11 -0.00237 0.00545 0.00678
O12 -0.00111 -0.00169 0.00603
O13 0.00025 0.00215 -0.00299
O14 0.00010 -0.00016 -0.00157
O15 -0.00105 -0.00032 -0.00218
O16 0.00008 -0.00040 0.00144
O17 0.01000 0.00516 -0.00108
O18 -0.00211 0.00087 0.00175
O19 -0.00001 -0.00049 -0.00199
O20 -0.00115 0.00099 -0.00329
O21 0.00005 0.00094 -0.00248
O22 -0.00670 -0.00266 0.00807
O23 -0.00181 -0.00062 0.00288
O24 -0.00057 0.00044 0.00360
O25 0.00071 -0.00078 -0.00289
O26 0.00226 -0.00459 -0.00574
O27 -0.00160 -0.00084 -0.00248
O28 -0.01197 0.00505 -0.00294
O29 -0.00709 -0.00572 -0.00267
O30 0.00182 -0.03273 -0.05791
O31 0.00127 -0.00115 -0.00419
O32 -0.00043 -0.00211 -0.00125
O33 -0.00084 0.00100 -0.00169
O34 -0.00321 -0.00279 0.00633
O35 -0.00193 0.00143 0.00782
O36 0.03987 0.07616 0.34634
K1 0.00046 0.00282 0.00019
K2 -0.00066 0.00070 0.00517
K3 -0.00086 -0.00035 0.00621
K4 -0.00098 -0.00201 -0.00109
K5 -0.00074 -0.00276 -0.00008
K6 0.00205 -0.00074 0.00888
K7 0.00007 0.00022 -0.00293
K8 0.00057 0.00075 -0.00141
Sb1 0.00682 0.00469 -0.00643
Sb2 -0.00019 -0.00152 0.00462
Sb3 -0.00169 -0.00003 -0.00601
Sb4 -0.00644 -0.00746 0.00786
Sb5 0.00614 -0.00762 -0.00896
Sb6 0.00092 -0.00127 0.00391
Sb7 -0.00208 -0.00056 -0.01004
Sb8 -0.00057 0.00288 0.00549
Sb9 -0.00356 -0.01513 -0.06467
Sb10 0.00371 0.00906 0.00997
Sb11 -0.03024 -0.01896 -0.06891
Sb12 0.00163 0.00162 0.00618
Au1 -0.00408 0.00055 -0.00148
Au2 0.00915 -0.00483 -0.16797
Tl1 -0.00017 -0.00157 -0.00284
Tl2 -0.00008 0.00167 -0.00411

K1 moved by 0.01500 0.00000 0.00001
O1 -0.00155 -0.00182 0.00087
O2 0.00020 -0.00092 0.00013
O3 -0.00049 -0.00021 0.00005
O4 -0.00268 -0.00349 -0.00467
O5 0.01482 -0.00822 0.00892
O6 -0.00508 0.00018 -0.00119
O7 0.00299 -0.00017 0.00059
O8 -0.00004 0.00059 0.00085
O9 -0.00095 -0.00203 0.00153
O10 -0.00110 0.00163 -0.00220
O11 0.00068 -0.00089 -0.00216
O12 -0.00188 -0.00001 0.00136
O13 -0.00035 0.00016 -0.00123
O14 -0.00024 -0.00047 -0.00071
O15 -0.00025 -0.00023 -0.00242
O16 0.01603 0.00869 -0.00958
O17 -0.00078 -0.00212 -0.00155
O18 0.00199 0.00003 0.00026
O19 -0.00215 -0.00086 0.00031
O20 -0.00221 0.00127 -0.00164
O21 0.00479 0.00150 -0.00004
O22 0.00177 0.00005 -0.00172
O23 -0.00185 -0.00067 0.00170
O24 0.00260 0.00022 0.00074
O25 0.00136 0.00120 -0.00043
O26 -0.00078 0.00068 0.00157
O27 -0.00076 -0.00006 -0.00080
O28 -0.00129 0.00166 -0.00061
O29 -0.00280 0.00340 0.00348
O30 0.00152 -0.00090 -0.00230
O31 -0.00038 0.00025 0.00145
O32 0.00346 -0.00175 0.00081
O33 -0.00020 0.00183 0.00149
O34 0.00066 0.00081 0.00353
O35 0.00067 0.00069 0.00195
O36 0.00102 0.00047 -0.00176
K1 -0.05398 0.00045 -0.00189
K2 0.01197 0.00009 -0.00145
K3 -0.00013 0.00574 0.00596
K4 -0.00099 -0.00020 0.00104
K5 0.00093 -0.00069 -0.00339
K6 0.00131 -0.00783 0.00641
K7 0.00036 0.00035 -0.00099
K8 0.00171 0.00097 -0.00365
Sb1 0.01145 -0.00013 -0.01079
Sb2 0.00028 0.00152 -0.00151
Sb3 0.00899 -0.00179 0.00703
Sb4 0.00282 -0.00139 0.00016
Sb5 -0.00193 -0.00595 0.00399
Sb6 0.00320 0.00055 0.00354
Sb7 -0.00094 0.00546 -0.00290
Sb8 -0.00847 0.00117 0.00074
Sb9 -0.00397 0.00652 0.00191
Sb10 0.00134 -0.00332 -0.00023
Sb11 -0.00241 -0.00522 -0.00352
Sb12 0.00117 0.00146 0.00218
Au1 -0.00060 0.00061 0.00055
Au2 0.00043 0.00009 0.00002
Tl1 0.00048 -0.00011 0.00241
Tl2 0.00018 0.00115 -0.00222

K1 moved by -0.01500 0.00000 -0.00001
O1 -0.00149 -0.00152 0.00101
O2 -0.00009 -0.00014 -0.00083
O3 -0.00033 0.00037 -0.00099
O4 0.00247 0.00274 0.00335
O5 -0.01488 0.00769 -0.01015
O6 0.00472 0.00003 -0.00049
O7 -0.00269 -0.00139 0.00058
O8 0.00056 0.00186 0.00144
O9 0.00116 0.00043 -0.00134
O10 0.00156 -0.00042 0.00238
O11 -0.00053 0.00103 0.00156
O12 0.00205 0.00007 0.00150
O13 0.00073 0.00004 -0.00053
O14 0.00081 0.00044 -0.00026
O15 -0.00098 -0.00163 0.00080
O16 -0.01417 -0.00781 0.00875
O17 -0.00024 0.00287 -0.00213
O18 -0.00358 0.00014 0.00013
O19 0.00189 -0.00057 -0.00038
O20 0.00159 -0.00071 0.00067
O21 -0.00372 0.00010 0.00004
O22 0.00176 0.00192 -0.00135
O23 0.00102 0.00119 -0.00306
O24 -0.00167 0.00023 0.00079
O25 -0.00129 0.00106 -0.00289
O26 -0.00081 0.00016 0.00174
O27 0.00017 -0.00042 -0.00114
O28 -0.00070 -0.00337 -0.00081
O29 0.00265 -0.00307 -0.00449
O30 -0.00330 -0.00057 -0.00219
O31 -0.00123 -0.00123 0.00174
O32 -0.00459 0.00032 0.00189
O33 0.00111 -0.00035 0.00152
O34 -0.00013 -0.00112 -0.00033
O35 0.00067 -0.00165 0.00146
O36 0.00015 0.00049 -0.00185
K1 0.05546 -0.00168 -0.00302
K2 -0.01271 0.00110 0.00767
K3 -0.00083 -0.00667 0.00150
K4 -0.00023 -0.00021 0.00083
K5 -0.00161 -0.00025 -0.00339
K6 -0.00058 0.00699 0.00117
K7 -0.00004 0.00046 -0.00054
K8 -0.00133 0.00035 -0.00365
Sb1 -0.00925 -0.00173 0.00491
Sb2 0.00129 -0.00183 0.00106
Sb3 -0.00901 -0.00044 -0.00740
Sb4 -0.00152 -0.00001 0.00033
Sb5 0.00104 0.00871 -0.00479
Sb6 -0.00404 0.00011 -0.00271
Sb7 0.00223 -0.00848 0.00618
Sb8 0.00768 0.00115 0.00088
Sb9 0.00179 -0.00602 -0.00454
Sb10 0.00094 0.00222 0.00410
Sb11 0.00325 0.00655 0.00239
Sb12 -0.00088 0.00069 0.00214
Au1 -0.00060 0.00069 0.00038
Au2 0.00052 0.00008 0.00000
Tl1 -0.00068 -0.00004 0.00274
Tl2 0.00045 0.00107 -0.00239

K1 moved by 0.00746 0.01301 0.00001
O1 -0.00144 -0.00220 0.00122
O2 -0.00044 0.00024 0.00117
O3 -0.00066 -0.00049 0.00003
O4 -0.00398 -0.00079 -0.00456
O5 0.00074 0.00181 -0.00087
O6 -0.00261 0.00111 -0.00085
O7 0.00179 0.00368 -0.00014
O8 -0.00054 -0.00057 0.00092
O9 -0.00176 -0.00190 0.00137
O10 0.00042 0.00085 0.00013
O11 -0.00042 0.00102 -0.00204
O12 -0.00091 0.00066 0.00127
O13 -0.00009 0.00030 -0.00079
O14 -0.00004 -0.00033 -0.00070
O15 -0.00004 0.00015 -0.00199
O16 0.01580 0.01100 -0.01018
O17 -0.00282 -0.00368 -0.00156
O18 0.00057 -0.00349 0.00380
O19 -0.00140 -0.00082 -0.00005
O20 -0.00069 0.00118 -0.00028
O21 0.00298 0.00384 0.00013
O22 0.00110 -0.00035 -0.00139
O23 -0.00202 -0.00038 0.00173
O24 0.00161 0.00007 0.00255
O25 0.00043 0.00098 -0.00210
O26 -0.00058 0.00023 0.00093
O27 -0.00015 -0.00043 -0.00095
O28 0.00093 -0.00243 -0.00103
O29 0.00133 0.00293 -0.00048
O30 0.00025 0.01354 0.00639
O31 -0.00020 -0.00183 0.00035
O32 0.00034 0.00210 0.00134
O33 0.00081 0.00006 0.00186
O34 0.00128 0.00173 0.00168
O35 0.00159 -0.00096 0.00186
O36 0.00077 -0.00072 -0.00419
K1 -0.02641 -0.04776 -0.00037
K2 0.00567 -0.00233 0.00091
K3 0.00519 0.00985 0.00850
K4 -0.00080 -0.00053 0.00097
K5 0.00059 0.00072 -0.00336
K6 -0.00524 0.00369 0.00140
K7 0.00025 0.00042 -0.00087
K8 0.00072 0.00195 -0.00362
Sb1 0.00731 -0.00609 -0.00797
Sb2 0.00253 0.00311 -0.00367
Sb3 0.00339 -0.00661 0.00219
Sb4 0.00210 0.00055 0.00018
Sb5 -0.00680 0.00234 -0.00296
Sb6 0.00211 -0.00091 0.00247
Sb7 0.00507 0.00623 -0.00548
Sb8 -0.00442 -0.00584 0.00105
Sb9 0.00290 0.00842 0.00634
Sb10 -0.00057 0.00022 0.00311
Sb11 -0.00621 0.00249 0.00365
Sb12 0.00041 0.00217 0.00209
Au1 -0.00065 0.00057 0.00030
Au2 0.00045 0.00003 0.00067
Tl1 0.00019 -0.00011 0.00229
Tl2 0.00028 0.00134 -0.00243

K1 moved by -0.00746 -0.01301 -0.00001
O1 -0.00160 -0.00114 0.00065
O2 0.00056 -0.00131 -0.00189
O3 -0.00015 0.00065 -0.00098
O4 0.00382 -0.00003 0.00324
O5 -0.00008 -0.00297 0.00036
O6 0.00223 -0.00090 -0.00086
O7 -0.00150 -0.00538 0.00148
O8 0.00105 0.00304 0.00135
O9 0.00200 0.00028 -0.00118
O10 0.00003 0.00037 0.00004
O11 0.00059 -0.00091 0.00145
O12 0.00109 -0.00060 0.00157
O13 0.00047 -0.00010 -0.00097
O14 0.00061 0.00031 -0.00027
O15 -0.00120 -0.00201 0.00036
O16 -0.01370 -0.01027 0.00926
O17 0.00181 0.00444 -0.00209
O18 -0.00212 0.00364 -0.00335
O19 0.00113 -0.00059 0.00000
O20 0.00008 -0.00063 -0.00067
O21 -0.00195 -0.00228 -0.00020
O22 0.00243 0.00232 -0.00167
O23 0.00118 0.00091 -0.00311
O24 -0.00067 0.00040 -0.00102
O25 -0.00036 0.00128 -0.00121
O26 -0.00101 0.00061 0.00238
O27 -0.00044 -0.00004 -0.00099
O28 -0.00295 0.00074 -0.00038
O29 -0.00150 -0.00265 -0.00057
O30 -0.00192 -0.01580 -0.01155
O31 -0.00139 0.00084 0.00283
O32 -0.00142 -0.00359 0.00128
O33 0.00008 0.00144 0.00116
O34 -0.00078 -0.00204 0.00151
O35 -0.00025 0.00000 0.00154
O36 0.00040 0.00169 0.00060
K1 0.02617 0.04826 -0.00454
K2 -0.00610 0.00357 0.00519
K3 -0.00598 -0.01057 -0.00093
K4 -0.00042 0.00013 0.00090
K5 -0.00125 -0.00169 -0.00342
K6 0.00610 -0.00447 0.00619
K7 0.00008 0.00039 -0.00066
K8 -0.00035 -0.00060 -0.00367
Sb1 -0.00515 0.00420 0.00221
Sb2 -0.00100 -0.00343 0.00328
Sb3 -0.00333 0.00445 -0.00243
Sb4 -0.00081 -0.00192 0.00031
Sb5 0.00586 0.00033 0.00218
Sb6 -0.00294 0.00156 -0.00168
Sb7 -0.00374 -0.00926 0.00866
Sb8 0.00362 0.00822 0.00058
Sb9 -0.00519 -0.00796 -0.00912
Sb10 0.00284 -0.00136 0.00074
Sb11 0.00717 -0.00115 -0.00479
Sb12 -0.00010 -0.00005 0.00223
Au1 -0.00055 0.00072 0.00063
Au2 0.00050 0.00014 -0.00065
Tl1 -0.00038 -0.00004 0.00286
Tl2 0.00034 0.00088 -0.00218

K1 moved by 0.00338 -0.00012 0.01461
O1 -0.00190 -0.00093 -0.00158
O2 0.00158 -0.00009 -0.00376
O3 -0.00015 0.00087 -0.00187
O4 -0.00325 -0.00255 -0.00117
O5 0.01306 -0.00834 0.01067
O6 -0.00118 0.00020 -0.00008
O7 0.00148 -0.00174 0.00338
O8 0.00013 0.00248 0.00078
O9 0.00169 -0.00032 0.00012
O10 -0.00138 0.00157 -0.00292
O11 -0.00117 -0.00120 -0.00273
O12 -0.00041 0.00043 0.00020
O13 -0.00031 0.00036 -0.00221
O14 -0.00023 -0.00112 -0.00228
O15 -0.00176 -0.00021 -0.00467
O16 -0.00546 -0.00391 0.00632
O17 -0.00071 -0.00035 -0.00158
O18 0.00006 0.00267 0.00055
O19 -0.00182 -0.00149 -0.00001
O20 -0.00220 0.00176 -0.00094
O21 0.00125 0.00164 0.00145
O22 0.00164 0.00075 -0.00360
O23 0.00072 0.00075 -0.00245
O24 0.00079 0.00206 -0.00171
O25 0.00009 -0.00096 -0.00578
O26 -0.00041 0.00014 -0.00061
O27 0.00000 -0.00059 -0.00280
O28 -0.00112 -0.00022 -0.00002
O29 0.00178 -0.00080 0.00102
O30 -0.00033 0.00932 0.00633
O31 -0.00083 -0.00191 0.00104
O32 -0.00066 -0.00134 0.00335
O33 0.00135 0.00043 0.00131
O34 0.00188 -0.00093 -0.00009
O35 0.00072 -0.00056 0.00051
O36 0.00068 -0.00078 -0.00493
K1 -0.01092 0.00281 -0.06737
K2 -0.00195 0.00070 -0.00148
K3 0.00165 0.00476 0.00092
K4 -0.00056 -0.00022 0.00361
K5 -0.00005 -0.00060 -0.00576
K6 0.00321 -0.00645 0.00095
K7 -0.00002 0.00050 0.00109
K8 0.00053 0.00073 -0.00604
Sb1 -0.00429 -0.00096 -0.00047
Sb2 -0.00319 -0.00542 0.00460
Sb3 0.00928 -0.00151 0.00575
Sb4 0.00074 -0.00170 0.00295
Sb5 0.00236 -0.00640 0.00499
Sb6 0.00678 -0.00028 0.00565
Sb7 -0.00301 -0.00647 0.00514
Sb8 -0.00246 0.00230 0.02471
Sb9 0.00202 0.00890 0.00457
Sb10 -0.00095 0.00504 0.00659
Sb11 -0.00346 0.00575 0.00316
Sb12 0.00052 0.00166 0.00384
Au1 -0.00055 0.00065 0.00308
Au2 0.00034 0.00022 0.00281
Tl1 -0.00019 -0.00041 0.00635
Tl2 0.00052 0.00138 0.00110

K1 moved by -0.00338 0.00012 -0.01461
O1 -0.00113 -0.00239 0.00345
O2 -0.00144 -0.00096 0.00302
O3 -0.00066 -0.00070 0.00093
O4 0.00307 0.00179 -0.00022
O5 -0.01331 0.00781 -0.01174
O6 0.00084 0.00001 -0.00164
O7 -0.00122 -0.00007 -0.00189
O8 0.00039 0.00000 0.00153
O9 -0.00145 -0.00130 0.00010
O10 0.00184 -0.00037 0.00308
O11 0.00137 0.00136 0.00213
O12 0.00060 -0.00037 0.00262
O13 0.00068 -0.00015 0.00045
O14 0.00079 0.00108 0.00131
O15 0.00050 -0.00165 0.00301
O16 0.00690 0.00435 -0.00657
O17 -0.00030 0.00112 -0.00212
O18 -0.00166 -0.00250 -0.00017
O19 0.00153 0.00007 -0.00003
O20 0.00156 -0.00119 0.00000
O21 0.00000 0.00002 -0.00119
O22 0.00189 0.00123 0.00050
O23 -0.00154 -0.00022 0.00105
O24 0.00012 -0.00165 0.00323
O25 -0.00002 0.00319 0.00242
O26 -0.00118 0.00069 0.00391
O27 -0.00058 0.00011 0.00085
O28 -0.00088 -0.00149 -0.00141
O29 -0.00193 0.00106 -0.00211
O30 -0.00142 -0.01145 -0.01115
O31 -0.00079 0.00091 0.00216
O32 -0.00056 -0.00004 -0.00052
O33 -0.00043 0.00105 0.00172
O34 -0.00141 0.00063 0.00326
O35 0.00062 -0.00040 0.00288
O36 0.00049 0.00175 0.00129
K1 0.01263 -0.00265 0.06080
K2 0.00160 0.00047 0.00751
K3 -0.00258 -0.00572 0.00645
K4 -0.00065 -0.00018 -0.00174
K5 -0.00064 -0.00036 -0.00103
K6 -0.00243 0.00566 0.00653
K7 0.00034 0.00031 -0.00260
K8 -0.00014 0.00061 -0.00127
Sb1 0.00642 -0.00089 -0.00517
Sb2 0.00467 0.00503 -0.00500
Sb3 -0.00939 -0.00070 -0.00600
Sb4 0.00058 0.00031 -0.00246
Sb5 -0.00331 0.00921 -0.00574
Sb6 -0.00751 0.00094 -0.00482
Sb7 0.00436 0.00341 -0.00177
Sb8 0.00162 0.00007 -0.02244
Sb9 -0.00429 -0.00849 -0.00718
Sb10 0.00320 -0.00608 -0.00270
Sb11 0.00440 -0.00443 -0.00422
Sb12 -0.00023 0.00048 0.00046
Au1 -0.00065 0.00065 -0.00213
Au2 0.00061 -0.00005 -0.00277
Tl1 -0.00001 0.00026 -0.00117
Tl2 0.00011 0.00084 -0.00569

K2 moved by 0.01500 0.00000 0.00001
O1 -0.00149 -0.00078 0.00078
O2 0.00058 0.00054 -0.00216
O3 -0.00005 0.00009 -0.00048
O4 0.00283 -0.00090 -0.00052
O5 0.00436 0.00028 -0.00066
O6 0.00577 -0.00100 0.00143
O7 -0.00220 0.00230 -0.00309
O8 -0.00007 0.00380 0.00150
O9 0.00243 -0.00075 0.00012
O10 0.00158 0.00056 0.00125
O11 0.00018 0.00045 0.00018
O12 0.00044 -0.00069 -0.00038
O13 0.00064 -0.00088 0.00088
O14 -0.00115 0.00101 0.00183
O15 -0.00246 -0.00090 -0.00089
O16 -0.00148 0.00029 0.00012
O17 -0.00086 0.00101 -0.00221
O18 -0.00147 -0.00093 0.00019
O19 0.01586 -0.00854 -0.01048
O20 -0.00263 -0.00290 0.00326
O21 -0.00430 0.00069 -0.00046
O22 0.00171 0.00115 -0.00162
O23 -0.00088 0.00068 -0.00102
O24 -0.00003 0.00010 0.00097
O25 -0.00135 -0.00001 -0.00411
O26 -0.00082 -0.00051 0.00192
O27 0.00200 -0.00027 -0.00104
O28 -0.00046 -0.00161 -0.00089
O29 -0.00203 -0.00094 -0.00172
O30 -0.00175 0.00032 -0.00104
O31 -0.00110 -0.00310 0.00154
O32 0.01719 0.00783 0.01284
O33 0.00361 0.00076 0.00152
O34 -0.00027 -0.00022 0.00120
O35 0.00069 -0.00081 0.00161
O36 0.00046 0.00069 -0.00130
K1 0.01310 -0.00018 -0.00770
K2 -0.06066 0.00010 -0.00042
K3 0.00099 -0.00019 0.00370
K4 -0.00040 -0.00019 0.00067
K5 0.00039 -0.00693 -0.00113
K6 0.00175 -0.00062 0.00374
K7 -0.00007 0.00045 -0.00059
K8 0.00074 0.00764 -0.00125
Sb1 0.00497 -0.00118 0.00072
Sb2 -0.00186 -0.00642 0.00257
Sb3 -0.00858 -0.00107 -0.00013
Sb4 -0.00215 0.00499 -0.00227
Sb5 -0.00024 0.00417 -0.00253
Sb6 0.00912 0.00014 -0.00692
Sb7 0.00169 -0.00192 0.00172
Sb8 0.00836 0.00130 0.00785
Sb9 -0.00138 -0.00136 -0.00238
Sb10 -0.00042 0.00739 0.00713
Sb11 0.00243 0.00148 -0.00042
Sb12 -0.00161 -0.00614 -0.00255
Au1 -0.00060 0.00068 0.00055
Au2 0.00053 0.00006 -0.00018
Tl1 -0.00039 -0.00012 0.00307
Tl2 0.00079 0.00111 -0.00233

K2 moved by -0.01500 0.00000 -0.00001
O1 -0.00154 -0.00255 0.00108
O2 -0.00043 -0.00159 0.00142
O3 -0.00075 0.00006 -0.00043
O4 -0.00299 0.00010 -0.00089
O5 -0.00373 -0.00127 -0.00005
O6 -0.00631 0.00128 -0.00345
O7 0.00253 -0.00381 0.00417
O8 0.00061 -0.00134 0.00079
O9 -0.00222 -0.00076 0.00004
O10 -0.00112 0.00065 -0.00106
O11 0.00001 -0.00031 -0.00081
O12 -0.00027 0.00075 0.00320
O13 -0.00028 0.00109 -0.00265
O14 0.00170 -0.00104 -0.00279
O15 0.00122 -0.00095 -0.00076
O16 0.00270 0.00002 -0.00028
O17 -0.00014 -0.00028 -0.00147
O18 -0.00011 0.00109 0.00022
O19 -0.01681 0.00766 0.01117
O20 0.00200 0.00350 -0.00424
O21 0.00523 0.00085 0.00023
O22 0.00182 0.00081 -0.00147
O23 0.00004 -0.00015 -0.00034
O24 0.00096 0.00035 0.00055
O25 0.00141 0.00226 0.00078
O26 -0.00076 0.00135 0.00139
O27 -0.00258 -0.00021 -0.00092
O28 -0.00156 -0.00008 -0.00053
O29 0.00186 0.00124 0.00070
O30 -0.00002 -0.00188 -0.00348
O31 -0.00053 0.00209 0.00166
O32 -0.01749 -0.00879 -0.00950
O33 -0.00271 0.00073 0.00151
O34 0.00077 -0.00010 0.00199
O35 0.00065 -0.00015 0.00179
O36 0.00072 0.00028 -0.00229
K1 -0.01158 0.00039 0.00166
K2 0.05987 -0.00042 0.00542
K3 -0.00192 -0.00076 0.00374
K4 -0.00082 -0.00021 0.00120
K5 -0.00104 0.00603 -0.00568
K6 -0.00097 -0.00018 0.00381
K7 0.00039 0.00036 -0.00093
K8 -0.00030 -0.00634 -0.00606
Sb1 -0.00279 -0.00069 -0.00650
Sb2 0.00326 0.00607 -0.00300
Sb3 0.00860 -0.00122 0.00002
Sb4 0.00356 -0.00638 0.00274
Sb5 -0.00066 -0.00145 0.00175
Sb6 -0.00997 0.00052 0.00784
Sb7 -0.00040 -0.00111 0.00156
Sb8 -0.00911 0.00108 -0.00599
Sb9 -0.00095 0.00191 -0.00024
Sb10 0.00269 -0.00843 -0.00324
Sb11 -0.00150 -0.00014 -0.00071
Sb12 0.00190 0.00830 0.00687
Au1 -0.00060 0.00061 0.00040
Au2 0.00042 0.00011 0.00021
Tl1 0.00020 -0.00003 0.00210
Tl2 -0.00016 0.00112 -0.00227

K2 moved by 0.00746 0.01301 0.00001
O1 -0.00076 -0.00212 0.00065
O2 0.00119 0.00135 -0.00038
O3 -0.00014 -0.00168 0.00183
O4 0.00123 0.00300 -0.00072
O5 0.00330 0.00310 -0.00075
O6 0.00194 0.00217 -0.00066
O7 0.00155 0.00163 0.00060
O8 0.00229 -0.00026 0.00116
O9 0.00127 0.01564 -0.00900
O10 0.00107 0.00051 0.00170
O11 0.00071 0.00117 -0.00135
O12 -0.00017 0.00044 0.00083
O13 -0.00042 0.00086 0.00093
O14 0.00042 0.00036 -0.00041
O15 -0.00155 -0.00031 -0.00074
O16 -0.00011 0.00025 0.00017
O17 -0.00005 -0.00073 -0.00188
O18 -0.00185 -0.00158 -0.00018
O19 0.00100 0.00101 -0.00018
O20 -0.00419 -0.00041 0.00335
O21 -0.00190 0.00168 -0.00044
O22 0.00166 0.00063 -0.00186
O23 -0.00055 0.00037 -0.00078
O24 -0.00012 -0.00004 0.00099
O25 -0.00148 0.00031 -0.00388
O26 -0.00160 -0.00097 0.00170
O27 0.00072 -0.00030 -0.00295
O28 -0.00107 -0.00302 0.00047
O29 -0.00169 -0.00008 -0.00192
O30 -0.00004 -0.00080 -0.00210
O31 -0.00312 -0.00467 0.00184
O32 0.01572 0.00911 0.01240
O33 0.00205 -0.00298 -0.00250
O34 0.00000 -0.00007 0.00116
O35 0.00042 -0.00101 0.00208
O36 0.00076 0.00036 -0.00171
K1 0.00631 -0.00276 -0.00511
K2 -0.03053 -0.04674 0.00045
K3 0.00004 0.00081 0.00372
K4 -0.00052 -0.00032 0.00077
K5 -0.00568 0.00324 -0.00567
K6 0.00136 0.00076 0.00378
K7 0.00004 0.00041 -0.00094
K8 0.00620 0.01179 0.00122
Sb1 0.00236 -0.00240 -0.00154
Sb2 -0.00631 0.00220 -0.00486
Sb3 -0.00416 -0.00831 -0.00014
Sb4 0.00463 0.00724 -0.00685
Sb5 0.00152 0.00445 -0.00360
Sb6 0.00359 -0.00493 -0.00241
Sb7 0.00137 -0.00088 0.00173
Sb8 0.00484 -0.00355 0.00538
Sb9 -0.00326 0.00187 0.00073
Sb10 0.00675 0.00801 0.01022
Sb11 0.00100 0.00292 -0.00051
Sb12 -0.00636 0.00127 0.00491
Au1 -0.00055 0.00060 0.00069
Au2 0.00047 0.00005 -0.00001
Tl1 -0.00020 -0.00021 0.00311
Tl2 0.00056 0.00154 -0.00249

K2 moved by -0.00746 -0.01301 -0.00001
O1 -0.00227 -0.00121 0.00122
O2 -0.00105 -0.00241 -0.00036
O3 -0.00068 0.00184 -0.00275
O4 -0.00137 -0.00387 -0.00075
O5 -0.00260 -0.00407 -0.00005
O6 -0.00231 -0.00195 -0.00110
O7 -0.00123 -0.00318 0.00053
O8 -0.00177 0.00275 0.00113
O9 -0.00093 -0.01810 0.00990
O10 -0.00060 0.00071 -0.00151
O11 -0.00053 -0.00104 0.00074
O12 0.00034 -0.00040 0.00198
O13 0.00079 -0.00067 -0.00269
O14 0.00013 -0.00038 -0.00053
O15 0.00030 -0.00154 -0.00090
O16 0.00132 0.00008 -0.00036
O17 -0.00097 0.00147 -0.00180
O18 0.00025 0.00177 0.00061
O19 -0.00115 -0.00248 0.00007
O20 0.00360 0.00093 -0.00433
O21 0.00281 -0.00014 0.00023
O22 0.00188 0.00134 -0.00122
O23 -0.00029 0.00016 -0.00059
O24 0.00105 0.00050 0.00053
O25 0.00153 0.00195 0.00055
O26 0.00001 0.00180 0.00159
O27 -0.00128 -0.00016 0.00099
O28 -0.00094 0.00130 -0.00187
O29 0.00152 0.00034 0.00089
O30 -0.00173 -0.00078 -0.00244
O31 0.00150 0.00367 0.00133
O32 -0.01598 -0.01037 -0.00913
O33 -0.00110 0.00445 0.00549
O34 0.00050 -0.00025 0.00203
O35 0.00091 0.00005 0.00132
O36 0.00042 0.00061 -0.00189
K1 -0.00508 0.00293 -0.00081
K2 0.02895 0.04895 0.00457
K3 -0.00095 -0.00179 0.00372
K4 -0.00069 -0.00008 0.00111
K5 0.00493 -0.00423 -0.00112
K6 -0.00059 -0.00153 0.00378
K7 0.00028 0.00039 -0.00058
K8 -0.00598 -0.01075 -0.00866
Sb1 -0.00015 0.00056 -0.00418
Sb2 0.00783 -0.00256 0.00446
Sb3 0.00413 0.00606 0.00004
Sb4 -0.00332 -0.00866 0.00745
Sb5 -0.00241 -0.00175 0.00278
Sb6 -0.00434 0.00566 0.00319
Sb7 -0.00006 -0.00218 0.00155
Sb8 -0.00559 0.00589 -0.00361
Sb9 0.00096 -0.00133 -0.00337
Sb10 -0.00443 -0.00903 -0.00619
Sb11 -0.00007 -0.00156 -0.00062
Sb12 0.00659 0.00078 -0.00061
Au1 -0.00064 0.00070 0.00026
Au2 0.00048 0.00012 0.00005
Tl1 0.00000 0.00005 0.00207
Tl2 0.00007 0.00068 -0.00211

K2 moved by 0.00338 -0.00012 0.01461
O1 -0.00169 -0.00140 -0.00099
O2 -0.00122 0.00065 -0.00285
O3 -0.00035 0.00179 -0.00281
O4 0.00147 -0.00084 0.00024
O5 0.00054 0.00032 0.00103
O6 0.00314 -0.00159 0.00404
O7 -0.00272 0.00126 0.00017
O8 0.00008 0.00186 0.00161
O9 0.00077 -0.01233 0.00907
O10 -0.00013 0.00217 -0.00387
O11 0.00159 -0.00057 -0.00348
O12 -0.00108 -0.00052 -0.00313
O13 0.00166 0.00094 -0.00256
O14 0.00121 -0.00082 -0.00213
O15 -0.00106 -0.00109 -0.00166
O16 -0.00107 0.00100 -0.00015
O17 -0.00061 -0.00074 -0.00235
O18 0.00016 0.00046 0.00012
O19 -0.00779 0.00355 0.00740
O20 0.00153 0.00122 0.00079
O21 -0.00040 0.00062 0.00060
O22 0.00151 0.00041 -0.00409
O23 -0.00074 0.00100 -0.00258
O24 0.00103 0.00061 -0.00103
O25 -0.00121 -0.00014 -0.00482
O26 -0.00056 0.00021 -0.00020
O27 -0.00035 -0.00208 -0.00372
O28 -0.00115 0.00078 -0.00111
O29 -0.00202 -0.00142 -0.00096
O30 0.00039 -0.00127 -0.00249
O31 -0.00085 -0.00113 0.00196
O32 0.01527 0.00735 0.01378
O33 0.00134 -0.00210 0.00180
O34 -0.00029 -0.00039 0.00029
O35 0.00086 -0.00048 0.00014
O36 0.00079 -0.00004 -0.00385
K1 -0.00109 0.00021 -0.00745
K2 -0.01681 0.00032 -0.06619
K3 -0.00014 -0.00041 0.00137
K4 -0.00079 -0.00022 0.00281
K5 0.00217 -0.00594 -0.00610
K6 0.00074 -0.00047 0.00137
K7 0.00020 0.00048 0.00143
K8 0.00252 0.00636 -0.00652
Sb1 0.00834 -0.00025 0.00282
Sb2 0.00430 -0.00848 0.00500
Sb3 -0.00226 -0.00134 0.02488
Sb4 -0.00395 -0.00624 0.00419
Sb5 -0.00261 -0.00366 0.00413
Sb6 -0.00531 0.00029 0.00293
Sb7 0.00079 -0.00221 0.00339
Sb8 0.00811 0.00151 0.00650
Sb9 -0.00516 0.00541 0.00358
Sb10 0.00481 0.00861 0.00812
Sb11 0.00148 0.00123 0.00220
Sb12 -0.00372 0.00638 0.00579
Au1 -0.00056 0.00056 0.00306
Au2 0.00030 0.00025 0.00253
Tl1 0.00018 -0.00068 0.00709
Tl2 0.00037 0.00108 0.00085

K2 moved by -0.00338 0.00012 -0.01461
O1 -0.00134 -0.00193 0.00288
O2 0.00132 -0.00169 0.00211
O3 -0.00045 -0.00163 0.00191
O4 -0.00162 -0.00013 -0.00187
O5 0.00016 -0.00128 -0.00184
O6 -0.00400 0.00196 -0.00645
O7 0.00303 -0.00280 0.00097
O8 0.00045 0.00063 0.00070
O9 -0.00058 0.01014 -0.00861
O10 0.00057 -0.00097 0.00409
O11 -0.00142 0.00072 0.00289
O12 0.00128 0.00058 0.00599
O13 -0.00126 -0.00072 0.00082
O14 -0.00066 0.00080 0.00121
O15 -0.00019 -0.00076 0.00004
O16 0.00232 -0.00068 -0.00005
O17 -0.00040 0.00150 -0.00134
O18 -0.00176 -0.00030 0.00028
O19 0.00726 -0.00483 -0.00737
O20 -0.00216 -0.00068 -0.00170
O21 0.00131 0.00092 -0.00080
O22 0.00203 0.00157 0.00102
O23 -0.00009 -0.00048 0.00122
O24 -0.00011 -0.00016 0.00256
O25 0.00127 0.00239 0.00152
O26 -0.00104 0.00062 0.00353
O27 -0.00022 0.00156 0.00177
O28 -0.00086 -0.00249 -0.00032
O29 0.00186 0.00172 -0.00009
O30 -0.00218 -0.00030 -0.00206
O31 -0.00077 0.00013 0.00124
O32 -0.01542 -0.00833 -0.01070
O33 -0.00042 0.00359 0.00126
O34 0.00080 0.00008 0.00290
O35 0.00048 -0.00048 0.00326
O36 0.00038 0.00102 0.00027
K1 0.00222 0.00001 0.00160
K2 0.01601 0.00065 0.07313
K3 -0.00079 -0.00056 0.00608
K4 -0.00043 -0.00017 -0.00094
K5 -0.00284 0.00499 -0.00060
K6 0.00005 -0.00031 0.00619
K7 0.00012 0.00032 -0.00296
K8 -0.00213 -0.00503 -0.00070
Sb1 -0.00628 -0.00161 -0.00861
Sb2 -0.00282 0.00803 -0.00546
Sb3 0.00235 -0.00092 -0.02571
Sb4 0.00526 0.00483 -0.00377
Sb5 0.00175 0.00644 -0.00493
Sb6 0.00451 0.00038 -0.00222
Sb7 0.00049 -0.00084 -0.00009
Sb8 -0.00877 0.00090 -0.00475
Sb9 0.00290 -0.00494 -0.00625
Sb10 -0.00247 -0.00961 -0.00428
Sb11 -0.00055 0.00011 -0.00333
Sb12 0.00395 -0.00425 -0.00156
Au1 -0.00064 0.00074 -0.00213
Au2 0.00065 -0.00008 -0.00252
Tl1 -0.00037 0.00054 -0.00194
Tl2 0.00025 0.00114 -0.00547

K3 moved by 0.01500 0.00000 0.00001
O1 -0.00255 -0.00241 -0.00134
O2 0.00010 -0.00162 -0.00012
O3 0.00175 0.00008 -0.00051
O4 0.00039 -0.00106 -0.00092
O5 -0.00160 -0.00158 -0.00156
O6 -0.00119 0.00139 0.00052
O7 -0.00013 -0.00325 0.00057
O8 0.01385 0.00761 0.00984
O9 0.00299 -0.00080 0.00014
O10 -0.00031 0.00060 -0.00035
O11 0.00007 -0.00023 -0.00045
O12 0.00006 0.00025 0.00195
O13 0.00023 0.00114 -0.00103
O14 0.00088 0.00079 -0.00247
O15 -0.00028 -0.00088 -0.00089
O16 0.00348 -0.00068 -0.00013
O17 0.00226 0.00020 -0.00064
O18 0.00324 -0.00057 0.00009
O19 -0.00265 0.00244 -0.00399
O20 -0.00072 0.00279 -0.00014
O21 0.00258 0.00091 -0.00014
O22 0.00265 0.00106 -0.00085
O23 -0.00044 0.00065 -0.00007
O24 0.00082 -0.00060 -0.00074
O25 0.00057 0.00026 0.00048
O26 -0.00188 0.00114 0.00411
O27 -0.00216 -0.00019 -0.00101
O28 -0.00295 -0.00076 -0.00038
O29 -0.00041 0.00082 -0.00083
O30 -0.00152 -0.00164 -0.00218
O31 0.01313 -0.00751 -0.00712
O32 -0.00294 -0.00402 0.00535
O33 -0.00426 0.00069 0.00122
O34 0.00023 0.00009 0.00158
O35 0.00016 -0.00012 0.00147
O36 0.00020 0.00044 -0.00130
K1 0.00098 0.00633 -0.00081
K2 0.00125 0.00031 0.00303
K3 -0.05174 0.00146 0.00360
K4 -0.00069 -0.00022 0.00111
K5 0.01240 -0.00015 -0.00860
K6 0.00177 -0.00017 0.00375
K7 0.00014 0.00038 -0.00075
K8 0.00072 -0.00572 -0.00139
Sb1 0.00060 -0.00264 -0.00413
Sb2 -0.00071 0.00706 0.00426
Sb3 0.00209 -0.00046 -0.00012
Sb4 -0.00075 -0.00739 -0.00415
Sb5 0.00303 0.00119 0.00276
Sb6 -0.00285 -0.00575 0.00332
Sb7 -0.00690 -0.00134 0.00185
Sb8 -0.00342 0.00665 -0.00167
Sb9 -0.00080 0.00263 -0.00297
Sb10 0.01120 -0.00107 -0.00608
Sb11 0.00127 0.00029 -0.00064
Sb12 0.00895 0.00145 0.00915
Au1 -0.00051 0.00062 0.00091
Au2 0.00050 0.00005 -0.00064
Tl1 0.00023 -0.00004 0.00217
Tl2 -0.00041 0.00111 -0.00211

K3 moved by -0.01500 0.00000 -0.00001
O1 -0.00048 -0.00092 0.00322
O2 0.00003 0.00056 -0.00061
O3 -0.00256 0.00008 -0.00043
O4 -0.00058 0.00029 -0.00044
O5 0.00218 0.00052 0.00101
O6 0.00085 -0.00116 -0.00221
O7 0.00043 0.00169 0.00054
O8 -0.01272 -0.00468 -0.00692
O9 -0.00277 -0.00081 0.00008
O10 0.00077 0.00060 0.00056
O11 0.00011 0.00037 -0.00016
O12 0.00012 -0.00019 0.00089
O13 0.00015 -0.00093 -0.00072
O14 -0.00030 -0.00081 0.00149
O15 -0.00096 -0.00099 -0.00072
O16 -0.00224 0.00099 -0.00011
O17 -0.00323 0.00060 -0.00312
O18 -0.00496 0.00078 0.00012
O19 0.00240 -0.00382 0.00391
O20 0.00012 -0.00224 -0.00081
O21 -0.00167 0.00077 -0.00014
O22 0.00088 0.00091 -0.00223
O23 -0.00038 -0.00012 -0.00132
O24 0.00009 0.00105 0.00225
O25 -0.00054 0.00200 -0.00384
O26 0.00029 -0.00031 -0.00080
O27 0.00158 -0.00029 -0.00095
O28 0.00092 -0.00096 -0.00102
O29 0.00024 -0.00055 -0.00021
O30 -0.00026 0.00007 -0.00235
O31 -0.01534 0.00702 0.01095
O32 0.00184 0.00256 -0.00282
O33 0.00518 0.00078 0.00177
O34 0.00027 -0.00042 0.00160
O35 0.00117 -0.00084 0.00194
O36 0.00098 0.00054 -0.00229
K1 0.00028 -0.00614 -0.00510
K2 -0.00167 0.00084 0.00305
K3 0.05051 -0.00378 0.00285
K4 -0.00053 -0.00018 0.00077
K5 -0.01274 -0.00080 0.00166
K6 -0.00098 -0.00059 0.00381
K7 0.00018 0.00042 -0.00077
K8 -0.00030 0.00711 -0.00593
Sb1 0.00148 0.00079 -0.00159
Sb2 0.00221 -0.00739 -0.00467
Sb3 -0.00208 -0.00181 -0.00015
Sb4 0.00206 0.00604 0.00466
Sb5 -0.00388 0.00157 -0.00358
Sb6 0.00195 0.00638 -0.00254
Sb7 0.00820 -0.00175 0.00157
Sb8 0.00274 -0.00430 0.00342
Sb9 -0.00149 -0.00214 0.00033
Sb10 -0.00899 0.00000 0.01010
Sb11 -0.00033 0.00108 -0.00050
Sb12 -0.00862 0.00070 -0.00473
Au1 -0.00069 0.00068 0.00004
Au2 0.00045 0.00012 0.00066
Tl1 -0.00043 -0.00011 0.00300
Tl2 0.00103 0.00111 -0.00249

K3 moved by 0.00746 0.01301 0.00001
O1 -0.00269 -0.00214 -0.00121
O2 -0.00097 -0.00219 -0.00026
O3 0.00062 0.00014 -0.00255
O4 -0.00021 -0.00249 0.00041
O5 -0.00126 -0.00072 -0.00174
O6 0.00070 0.00023 -0.00068
O7 -0.00216 -0.00496 0.00083
O8 0.01247 0.00955 0.00968
O9 0.00152 -0.00462 -0.00380
O10 0.00000 0.00077 -0.00044
O11 -0.00015 -0.00046 0.00003
O12 0.00035 -0.00019 0.00150
O13 0.00120 -0.00047 -0.00108
O14 0.00131 0.00184 -0.00043
O15 -0.00034 -0.00238 0.00147
O16 0.00161 0.00418 0.00086
O17 0.00100 0.00254 -0.00007
O18 0.00099 0.00238 0.00018
O19 0.00146 0.00188 -0.00006
O20 0.00179 -0.00138 -0.00055
O21 0.00140 0.01849 -0.00998
O22 0.00244 0.00104 -0.00030
O23 0.00015 0.00136 -0.00182
O24 0.00017 0.00061 0.00031
O25 -0.00053 0.00235 0.00049
O26 -0.00060 0.00072 0.00156
O27 -0.00124 0.00043 -0.00077
O28 -0.00172 -0.00083 -0.00037
O29 0.00055 -0.00106 -0.00055
O30 -0.00192 -0.00229 -0.00260
O31 0.00027 0.00149 0.00159
O32 -0.00474 -0.00138 0.00533
O33 -0.00185 0.00174 0.00125
O34 0.00018 -0.00066 0.00134
O35 0.00051 -0.00042 0.00172
O36 0.00007 0.00029 -0.00159
K1 0.00610 0.01022 0.00153
K2 0.00075 0.00162 0.00305
K3 -0.02410 -0.04670 0.00266
K4 -0.00066 -0.00016 0.00090
K5 0.00600 -0.00318 -0.00599
K6 0.00078 0.00094 0.00377
K7 0.00014 0.00054 -0.00058
K8 -0.00540 0.00508 -0.00627
Sb1 -0.00125 0.00077 -0.00070
Sb2 0.00602 0.00809 0.00714
Sb3 0.00048 0.00101 -0.00003
Sb4 -0.00548 0.00017 0.00305
Sb5 0.00053 -0.00005 0.00071
Sb6 -0.00777 0.00280 -0.00419
Sb7 -0.00279 -0.00845 0.00214
Sb8 0.00386 0.00893 -0.00633
Sb9 0.00063 0.00312 -0.00401
Sb10 0.00544 -0.00646 -0.00124
Sb11 0.00117 0.00144 -0.00052
Sb12 0.00529 -0.00393 0.00642
Au1 -0.00053 0.00057 0.00068
Au2 0.00045 0.00005 -0.00009
Tl1 0.00002 -0.00013 0.00237
Tl2 -0.00007 0.00039 -0.00219

K3 moved by -0.00746 -0.01301 -0.00001
O1 -0.00035 -0.00118 0.00308
O2 0.00110 0.00113 -0.00049
O3 -0.00141 0.00004 0.00160
O4 0.00004 0.00171 -0.00175
O5 0.00184 -0.00037 0.00119
O6 -0.00104 -0.00001 -0.00103
O7 0.00247 0.00341 0.00026
O8 -0.01127 -0.00681 -0.00679
O9 -0.00126 0.00299 0.00397
O10 0.00046 0.00043 0.00064
O11 0.00032 0.00059 -0.00063
O12 -0.00017 0.00025 0.00134
O13 -0.00082 0.00068 -0.00068
O14 -0.00075 -0.00186 -0.00054
O15 -0.00091 0.00052 -0.00309
O16 -0.00032 -0.00394 -0.00119
O17 -0.00193 -0.00170 -0.00374
O18 -0.00260 -0.00222 0.00017
O19 -0.00173 -0.00330 0.00003
O20 -0.00240 0.00195 -0.00040
O21 -0.00034 -0.01783 0.01048
O22 0.00110 0.00094 -0.00279
O23 -0.00097 -0.00083 0.00044
O24 0.00075 -0.00018 0.00119
O25 0.00058 -0.00012 -0.00385
O26 -0.00099 0.00012 0.00177
O27 0.00066 -0.00091 -0.00118
O28 -0.00031 -0.00087 -0.00104
O29 -0.00073 0.00134 -0.00049
O30 0.00013 0.00073 -0.00191
O31 -0.00178 -0.00254 0.00154
O32 0.00368 -0.00017 -0.00279
O33 0.00274 -0.00026 0.00176
O34 0.00032 0.00033 0.00184
O35 0.00082 -0.00053 0.00167
O36 0.00110 0.00069 -0.00199
K1 -0.00502 -0.01024 -0.00756
K2 -0.00119 -0.00044 0.00303
K3 0.02219 0.04679 0.00372
K4 -0.00056 -0.00024 0.00097
K5 -0.00664 0.00216 -0.00082
K6 0.00002 -0.00173 0.00379
K7 0.00018 0.00027 -0.00094
K8 0.00572 -0.00376 -0.00105
Sb1 0.00337 -0.00262 -0.00502
Sb2 -0.00448 -0.00839 -0.00743
Sb3 -0.00048 -0.00325 -0.00023
Sb4 0.00673 -0.00162 -0.00257
Sb5 -0.00136 0.00284 -0.00147
Sb6 0.00698 -0.00216 0.00500
Sb7 0.00404 0.00540 0.00129
Sb8 -0.00464 -0.00661 0.00820
Sb9 -0.00291 -0.00265 0.00134
Sb10 -0.00312 0.00547 0.00510
Sb11 -0.00022 -0.00010 -0.00062
Sb12 -0.00498 0.00604 -0.00209
Au1 -0.00067 0.00073 0.00027
Au2 0.00050 0.00012 0.00011
Tl1 -0.00021 -0.00002 0.00280
Tl2 0.00069 0.00183 -0.00240

K3 moved by 0.00338 -0.00012 0.01461
O1 -0.00276 -0.00226 -0.00267
O2 0.00012 -0.00065 -0.00112
O3 0.00009 -0.00099 -0.00301
O4 -0.00019 0.00099 -0.00096
O5 -0.00159 -0.00184 -0.00100
O6 0.00131 -0.00024 -0.00077
O7 0.00007 -0.00126 0.00134
O8 0.01207 0.00769 0.01119
O9 0.00090 -0.00340 0.00062
O10 -0.00050 0.00075 -0.00167
O11 0.00035 0.00002 -0.00136
O12 0.00022 0.00012 0.00007
O13 0.00021 0.00055 -0.00175
O14 -0.00066 0.00045 -0.00330
O15 -0.00061 0.00003 -0.00263
O16 0.00182 0.00131 0.00229
O17 0.00103 0.00264 -0.00341
O18 -0.00031 -0.00075 0.00105
O19 -0.00334 0.00111 -0.00058
O20 -0.00050 0.00117 0.00039
O21 0.00125 -0.01217 0.00967
O22 0.00160 0.00211 -0.00605
O23 0.00146 -0.00002 -0.00450
O24 -0.00076 -0.00078 -0.00347
O25 0.00182 0.00135 -0.00437
O26 0.00000 0.00009 -0.00071
O27 -0.00109 -0.00038 -0.00213
O28 -0.00247 -0.00017 -0.00084
O29 -0.00019 -0.00104 -0.00058
O30 -0.00004 -0.00055 -0.00257
O31 -0.00700 0.00357 0.00800
O32 0.00141 -0.00017 0.00262
O33 -0.00046 0.00069 0.00209
O34 0.00006 -0.00111 0.00012
O35 -0.00009 -0.00008 -0.00031
O36 0.00108 0.00033 -0.00429
K1 0.00281 0.00550 -0.00570
K2 0.00009 0.00053 0.00069
K3 -0.01181 -0.00017 -0.05586
K4 -0.00048 -0.00017 0.00285
K5 -0.00245 -0.00052 -0.00757
K6 0.00075 -0.00039 0.00145
K7 0.00014 0.00057 0.00097
K8 0.00264 -0.00499 -0.00622
Sb1 -0.00295 0.00327 0.00153
Sb2 0.00403 0.00708 0.00501
Sb3 0.00056 -0.00112 0.00239
Sb4 -0.00316 0.00301 0.00326
Sb5 0.00641 0.00221 0.00537
Sb6 0.00309 -0.00699 0.00513
Sb7 -0.00156 -0.00223 0.02500
Sb8 -0.00504 -0.00321 0.00442
Sb9 -0.00304 -0.00348 0.00320
Sb10 -0.00423 -0.00031 0.00467
Sb11 0.00132 0.00104 0.00113
Sb12 0.00916 0.00163 0.00802
Au1 -0.00062 0.00060 0.00373
Au2 0.00039 0.00027 0.00263
Tl1 -0.00061 -0.00042 0.00620
Tl2 0.00026 0.00119 0.00226

K3 moved by -0.00338 0.00012 -0.01461
O1 -0.00027 -0.00107 0.00458
O2 0.00001 -0.00042 0.00041
O3 -0.00089 0.00111 0.00208
O4 0.00001 -0.00177 -0.00040
O5 0.00218 0.00079 0.00043
O6 -0.00167 0.00045 -0.00096
O7 0.00024 -0.00030 -0.00021
O8 -0.01079 -0.00477 -0.00843
O9 -0.00067 0.00179 -0.00037
O10 0.00097 0.00046 0.00187
O11 -0.00017 0.00012 0.00075
O12 -0.00005 -0.00006 0.00276
O13 0.00017 -0.00034 0.00002
O14 0.00119 -0.00045 0.00233
O15 -0.00062 -0.00188 0.00104
O16 -0.00052 -0.00124 -0.00284
O17 -0.00199 -0.00184 -0.00042
O18 -0.00159 0.00102 -0.00112
O19 0.00307 -0.00252 0.00057
O20 -0.00011 -0.00060 -0.00133
O21 -0.00036 0.01311 -0.00963
O22 0.00193 -0.00015 0.00299
O23 -0.00231 0.00055 0.00315
O24 0.00170 0.00123 0.00502
O25 -0.00173 0.00091 0.00104
O26 -0.00160 0.00075 0.00407
O27 0.00051 -0.00010 0.00020
O28 0.00048 -0.00155 -0.00059
O29 0.00002 0.00133 -0.00047
O30 -0.00175 -0.00103 -0.00198
O31 0.00517 -0.00445 -0.00474
O32 -0.00251 -0.00136 -0.00001
O33 0.00135 0.00079 0.00094
O34 0.00044 0.00080 0.00307
O35 0.00144 -0.00088 0.00371
O36 0.00009 0.00064 0.00071
K1 -0.00160 -0.00528 -0.00013
K2 -0.00052 0.00064 0.00540
K3 0.01051 -0.00065 0.06389
K4 -0.00074 -0.00024 -0.00099
K5 0.00169 -0.00044 0.00085
K6 0.00004 -0.00039 0.00612
K7 0.00018 0.00023 -0.00250
K8 -0.00225 0.00635 -0.00100
Sb1 0.00511 -0.00519 -0.00729
Sb2 -0.00247 -0.00736 -0.00547
Sb3 -0.00055 -0.00114 -0.00265
Sb4 0.00442 -0.00439 -0.00285
Sb5 -0.00737 0.00055 -0.00620
Sb6 -0.00391 0.00753 -0.00438
Sb7 0.00291 -0.00082 -0.02222
Sb8 0.00427 0.00553 -0.00273
Sb9 0.00079 0.00402 -0.00586
Sb10 0.00652 -0.00074 -0.00089
Sb11 -0.00039 0.00031 -0.00226
Sb12 -0.00876 0.00054 -0.00373
Au1 -0.00058 0.00070 -0.00281
Au2 0.00056 -0.00010 -0.00262
Tl1 0.00042 0.00028 -0.00105
Tl2 0.00036 0.00103 -0.00686

K4 moved by 0.01500 0.00000 0.00001
O1 -0.00153 -0.00211 0.00063
O2 -0.00120 -0.00106 -0.00049
O3 -0.00114 0.00151 -0.00105
O4 -0.00136 -0.00099 0.00161
O5 0.00052 0.00044 0.00068
O6 -0.00156 0.00014 -0.00095
O7 -0.00025 -0.00115 0.00019
O8 0.00021 0.00091 0.00108
O9 -0.00053 -0.00061 0.00019
O10 -0.00169 0.00285 0.00174
O11 0.00953 0.00360 -0.00725
O12 -0.00370 -0.00004 0.00123
O13 0.00299 0.00020 0.00006
O14 0.00239 -0.00023 0.00034
O15 0.00448 -0.00012 0.00176
O16 0.00105 -0.00075 -0.00131
O17 -0.00039 -0.00059 -0.00192
O18 -0.00072 0.00006 0.00017
O19 -0.00009 -0.00111 0.00045
O20 0.00096 0.00027 0.00071
O21 0.00078 0.00155 -0.00179
O22 0.00147 -0.00079 -0.00143
O23 -0.00248 -0.00211 -0.00288
O24 0.00302 -0.00044 0.00020
O25 -0.00119 0.00220 -0.00174
O26 -0.00057 0.00126 0.00168
O27 -0.00110 -0.00060 -0.00070
O28 -0.00091 -0.00010 -0.00064
O29 -0.00104 0.00094 -0.00264
O30 0.00127 -0.00084 -0.00229
O31 -0.00086 -0.00022 0.00155
O32 -0.00087 -0.00061 0.00110
O33 0.00043 0.00064 0.00172
O34 0.00969 -0.00389 0.00895
O35 0.00031 0.00171 0.00176
O36 0.00281 0.00039 -0.00192
K1 0.00022 0.00011 -0.00281
K2 0.00000 0.00056 0.00281
K3 -0.00054 -0.00050 0.00387
K4 -0.03448 0.00828 -0.00388
K5 -0.00020 -0.00044 -0.00338
K6 0.00026 -0.00039 0.00398
K7 0.00475 -0.00228 -0.00148
K8 0.00044 0.00064 -0.00368
Sb1 0.00768 -0.00022 0.00280
Sb2 0.00165 0.00050 0.00001
Sb3 0.00747 -0.00239 -0.00558
Sb4 0.00149 -0.00354 -0.00174
Sb5 -0.00226 -0.00234 -0.00156
Sb6 -0.00824 0.00051 -0.00067
Sb7 -0.00136 0.00316 0.00361
Sb8 0.00270 0.00062 0.00418
Sb9 -0.00282 0.00662 -0.00523
Sb10 0.00242 -0.00133 0.00180
Sb11 -0.00124 -0.00567 0.00329
Sb12 0.00024 0.00274 0.00145
Au1 -0.00049 0.00091 0.00067
Au2 -0.00027 0.00000 0.00007
Tl1 0.00314 -0.00003 0.00241
Tl2 0.00072 -0.00582 0.00024

K4 moved by -0.01500 0.00000 -0.00001
O1 -0.00150 -0.00121 0.00125
O2 0.00133 0.00000 -0.00022
O3 0.00035 -0.00133 0.00011
O4 0.00117 0.00021 -0.00295
O5 0.00004 -0.00152 -0.00126
O6 0.00121 0.00008 -0.00078
O7 0.00056 -0.00041 0.00093
O8 0.00032 0.00158 0.00121
O9 0.00076 -0.00101 0.00003
O10 0.00215 -0.00167 -0.00158
O11 -0.00978 -0.00376 0.00716
O12 0.00388 0.00010 0.00159
O13 -0.00255 -0.00005 -0.00193
O14 -0.00181 0.00023 -0.00133
O15 -0.00583 -0.00177 -0.00363
O16 0.00020 0.00108 0.00111
O17 -0.00061 0.00134 -0.00177
O18 -0.00087 0.00011 0.00026
O19 -0.00017 -0.00032 -0.00050
O20 -0.00158 0.00028 -0.00166
O21 0.00014 0.00000 0.00157
O22 0.00207 0.00277 -0.00166
O23 0.00165 0.00260 0.00149
O24 -0.00210 0.00085 0.00128
O25 0.00125 0.00004 -0.00158
O26 -0.00102 -0.00043 0.00163
O27 0.00053 0.00012 -0.00123
O28 -0.00111 -0.00162 -0.00078
O29 0.00087 -0.00065 0.00160
O30 -0.00306 -0.00074 -0.00225
O31 -0.00075 -0.00079 0.00164
O32 -0.00021 -0.00090 0.00147
O33 0.00048 0.00084 0.00130
O34 -0.00880 0.00330 -0.00525
O35 0.00102 -0.00266 0.00164
O36 -0.00164 0.00058 -0.00166
K1 0.00098 0.00011 -0.00309
K2 -0.00042 0.00061 0.00328
K3 -0.00038 -0.00047 0.00357
K4 0.03325 -0.00795 0.00495
K5 -0.00048 -0.00052 -0.00339
K6 0.00053 -0.00039 0.00358
K7 -0.00437 0.00304 -0.00006
K8 -0.00005 0.00070 -0.00362
Sb1 -0.00554 -0.00168 -0.00845
Sb2 -0.00016 -0.00086 -0.00045
Sb3 -0.00748 0.00012 0.00543
Sb4 -0.00018 0.00219 0.00222
Sb5 0.00145 0.00510 0.00078
Sb6 0.00743 0.00014 0.00157
Sb7 0.00257 -0.00620 -0.00031
Sb8 -0.00345 0.00172 -0.00246
Sb9 0.00056 -0.00612 0.00261
Sb10 -0.00015 0.00027 0.00206
Sb11 0.00217 0.00702 -0.00440
Sb12 0.00001 -0.00063 0.00285
Au1 -0.00071 0.00038 0.00026
Au2 0.00122 0.00021 -0.00004
Tl1 -0.00333 -0.00010 0.00274
Tl2 -0.00004 0.00808 -0.00485

K4 moved by 0.00746 0.01301 0.00001
O1 -0.00169 -0.00248 0.00068
O2 -0.00070 -0.00099 -0.00073
O3 -0.00045 -0.00085 0.00038
O4 -0.00128 -0.00084 0.00146
O5 0.00110 0.00101 -0.00028
O6 -0.00091 0.00066 -0.00084
O7 -0.00013 -0.00107 0.00027
O8 0.00020 0.00056 0.00139
O9 0.00010 -0.00100 0.00040
O10 0.00112 0.00244 -0.00005
O11 0.00794 0.00542 -0.00703
O12 -0.00183 0.00056 0.00193
O13 0.00130 0.00216 -0.00076
O14 0.00151 0.00083 0.00104
O15 0.00255 0.00115 0.00155
O16 0.00022 0.00064 -0.00128
O17 -0.00116 -0.00094 -0.00181
O18 -0.00076 -0.00114 -0.00171
O19 -0.00057 -0.00020 0.00122
O20 0.00026 0.00034 -0.00057
O21 0.00092 0.00175 -0.00131
O22 0.00031 -0.00162 -0.00142
O23 -0.00368 -0.00008 -0.00308
O24 0.00190 0.00666 0.00572
O25 -0.00012 0.00203 -0.00117
O26 -0.00049 -0.00017 0.00044
O27 -0.00176 -0.00084 -0.00073
O28 -0.00028 -0.00114 -0.00069
O29 -0.00009 0.00035 -0.00080
O30 0.00024 -0.00097 -0.00104
O31 -0.00050 -0.00062 0.00106
O32 -0.00067 -0.00062 0.00140
O33 0.00017 0.00044 0.00165
O34 0.00132 0.00183 0.00148
O35 0.00206 -0.00146 0.00151
O36 0.00168 -0.00140 -0.00024
K1 0.00042 -0.00022 -0.00291
K2 -0.00010 0.00046 0.00290
K3 -0.00052 -0.00044 0.00383
K4 -0.01003 -0.02985 0.00275
K5 -0.00024 -0.00030 -0.00347
K6 0.00034 -0.00032 0.00380
K7 0.00070 -0.00037 -0.00077
K8 0.00029 0.00081 -0.00363
Sb1 0.00410 -0.00436 -0.00086
Sb2 0.00145 0.00103 -0.00015
Sb3 0.00416 -0.00554 -0.00384
Sb4 -0.00112 -0.00115 0.00083
Sb5 -0.00567 0.00271 0.00262
Sb6 -0.00448 -0.00518 -0.00100
Sb7 0.00397 0.00466 0.00688
Sb8 0.00163 -0.00006 0.00294
Sb9 0.00211 0.00657 -0.00704
Sb10 0.00209 0.00084 0.00238
Sb11 -0.00458 0.00055 -0.00246
Sb12 0.00213 0.00362 0.00016
Au1 -0.00048 0.00086 0.00058
Au2 0.00000 0.00623 0.00200
Tl1 0.00185 0.00068 0.00189
Tl2 -0.00585 0.00840 -0.00550

K4 moved by -0.00746 -0.01301 -0.00001
O1 -0.00133 -0.00085 0.00121
O2 0.00083 -0.00008 0.00001
O3 -0.00035 0.00101 -0.00132
O4 0.00109 0.00006 -0.00280
O5 -0.00053 -0.00208 -0.00029
O6 0.00056 -0.00044 -0.00088
O7 0.00044 -0.00049 0.00085
O8 0.00033 0.00192 0.00092
O9 0.00013 -0.00063 -0.00019
O10 -0.00067 -0.00123 0.00024
O11 -0.00820 -0.00542 0.00688
O12 0.00202 -0.00049 0.00090
O13 -0.00093 -0.00198 -0.00102
O14 -0.00091 -0.00075 -0.00210
O15 -0.00385 -0.00298 -0.00329
O16 0.00102 -0.00030 0.00108
O17 0.00014 0.00169 -0.00189
O18 -0.00082 0.00131 0.00213
O19 0.00030 -0.00121 -0.00126
O20 -0.00088 0.00021 -0.00040
O21 0.00001 -0.00019 0.00109
O22 0.00322 0.00358 -0.00168
O23 0.00282 0.00063 0.00168
O24 -0.00104 -0.00586 -0.00385
O25 0.00018 0.00023 -0.00216
O26 -0.00111 0.00100 0.00288
O27 0.00117 0.00037 -0.00121
O28 -0.00173 -0.00057 -0.00074
O29 -0.00007 -0.00007 -0.00023
O30 -0.00204 -0.00062 -0.00351
O31 -0.00111 -0.00038 0.00214
O32 -0.00041 -0.00089 0.00117
O33 0.00074 0.00104 0.00138
O34 -0.00088 -0.00211 0.00165
O35 -0.00073 0.00049 0.00189
O36 -0.00053 0.00238 -0.00334
K1 0.00079 0.00045 -0.00300
K2 -0.00032 0.00071 0.00318
K3 -0.00040 -0.00053 0.00361
K4 0.00957 0.02924 -0.00154
K5 -0.00044 -0.00066 -0.00331
K6 0.00045 -0.00046 0.00376
K7 -0.00042 0.00119 -0.00076
K8 0.00010 0.00053 -0.00367
Sb1 -0.00200 0.00241 -0.00488
Sb2 0.00002 -0.00137 -0.00030
Sb3 -0.00414 0.00329 0.00360
Sb4 0.00243 -0.00017 -0.00034
Sb5 0.00477 0.00004 -0.00339
Sb6 0.00369 0.00578 0.00190
Sb7 -0.00269 -0.00769 -0.00349
Sb8 -0.00237 0.00240 -0.00119
Sb9 -0.00440 -0.00606 0.00450
Sb10 0.00019 -0.00191 0.00148
Sb11 0.00556 0.00086 0.00133
Sb12 -0.00186 -0.00150 0.00411
Au1 -0.00072 0.00044 0.00036
Au2 0.00099 -0.00632 -0.00204
Tl1 -0.00203 -0.00084 0.00327
Tl2 0.00637 -0.00611 0.00085

K4 moved by 0.00338 -0.00012 0.01461
O1 -0.00124 -0.00108 0.00212
O2 -0.00144 -0.00130 -0.00033
O3 0.00046 -0.00061 -0.00036
O4 0.00074 0.00005 -0.00264
O5 0.00135 -0.00094 -0.00166
O6 -0.00057 -0.00005 -0.00189
O7 -0.00064 -0.00153 -0.00107
O8 0.00030 0.00193 0.00012
O9 0.00071 -0.00113 -0.00133
O10 0.00200 -0.00027 0.00130
O11 -0.00465 -0.00233 0.00599
O12 -0.00082 -0.00058 0.00231
O13 0.00147 -0.00183 -0.00103
O14 0.00171 0.00354 -0.00121
O15 0.00225 0.00087 0.00435
O16 -0.00009 -0.00086 -0.00214
O17 -0.00046 0.00016 -0.00224
O18 -0.00091 -0.00109 -0.00207
O19 0.00115 -0.00012 -0.00259
O20 -0.00006 -0.00125 -0.00364
O21 -0.00054 0.00219 -0.00433
O22 0.00181 0.00070 0.00039
O23 -0.00355 -0.00165 -0.00082
O24 0.00121 0.00421 0.00679
O25 -0.00157 0.00309 -0.00102
O26 -0.00127 -0.00072 0.00266
O27 0.00122 0.00014 -0.00057
O28 -0.00087 -0.00073 -0.00135
O29 -0.00130 0.00107 -0.00355
O30 -0.00043 0.00076 -0.00380
O31 -0.00077 -0.00085 0.00078
O32 -0.00107 -0.00059 0.00020
O33 0.00057 0.00100 0.00072
O34 0.00959 -0.00457 0.01190
O35 0.00046 0.00077 0.00302
O36 0.00100 0.00335 0.00021
K1 0.00062 0.00010 -0.00026
K2 -0.00042 0.00054 0.00492
K3 -0.00031 -0.00062 0.00563
K4 -0.01268 0.00694 -0.05601
K5 -0.00036 -0.00052 -0.00166
K6 0.00046 -0.00021 0.00577
K7 0.00070 -0.00015 -0.00399
K8 0.00021 0.00074 -0.00183
Sb1 0.00868 0.00060 0.00294
Sb2 0.00058 0.00078 0.00033
Sb3 -0.00446 0.00028 0.00261
Sb4 -0.00098 0.00485 0.00342
Sb5 -0.00454 0.00479 0.00232
Sb6 -0.00399 -0.00169 0.02197
Sb7 0.00397 0.00497 0.00573
Sb8 0.00712 -0.00069 0.00630
Sb9 -0.00384 -0.00553 0.00137
Sb10 0.00167 -0.00088 0.00340
Sb11 0.00209 -0.00786 0.00427
Sb12 -0.00348 -0.00279 0.00488
Au1 -0.00056 0.00079 -0.00238
Au2 0.00035 0.00035 -0.00443
Tl1 0.00079 0.00057 -0.00189
Tl2 0.00263 -0.00506 -0.00664

K4 moved by -0.00338 0.00012 -0.01461
O1 -0.00180 -0.00226 -0.00026
O2 0.00158 0.00025 -0.00040
O3 -0.00126 0.00080 -0.00060
O4 -0.00093 -0.00084 0.00132
O5 -0.00076 -0.00014 0.00110
O6 0.00020 0.00027 0.00018
O7 0.00096 -0.00002 0.00219
O8 0.00022 0.00053 0.00218
O9 -0.00049 -0.00049 0.00154
O10 -0.00155 0.00149 -0.00108
O11 0.00457 0.00235 -0.00644
O12 0.00098 0.00065 0.00053
O13 -0.00103 0.00198 -0.00089
O14 -0.00115 -0.00351 0.00012
O15 -0.00396 -0.00286 -0.00671
O16 0.00131 0.00117 0.00194
O17 -0.00055 0.00059 -0.00144
O18 -0.00068 0.00126 0.00250
O19 -0.00142 -0.00131 0.00256
O20 -0.00057 0.00182 0.00271
O21 0.00148 -0.00064 0.00415
O22 0.00172 0.00126 -0.00346
O23 0.00270 0.00216 -0.00053
O24 -0.00032 -0.00340 -0.00502
O25 0.00165 -0.00086 -0.00232
O26 -0.00031 0.00157 0.00063
O27 -0.00180 -0.00061 -0.00139
O28 -0.00115 -0.00098 -0.00007
O29 0.00113 -0.00078 0.00253
O30 -0.00135 -0.00231 -0.00075
O31 -0.00084 -0.00015 0.00241
O32 0.00000 -0.00093 0.00236
O33 0.00034 0.00048 0.00229
O34 -0.00835 0.00385 -0.00807
O35 0.00087 -0.00173 0.00038
O36 0.00018 -0.00236 -0.00378
K1 0.00059 0.00013 -0.00563
K2 0.00000 0.00064 0.00116
K3 -0.00061 -0.00034 0.00181
K4 0.01130 -0.00711 0.05819
K5 -0.00032 -0.00044 -0.00512
K6 0.00032 -0.00057 0.00178
K7 -0.00040 0.00097 0.00247
K8 0.00018 0.00060 -0.00547
Sb1 -0.00644 -0.00251 -0.00865
Sb2 0.00091 -0.00113 -0.00075
Sb3 0.00447 -0.00255 -0.00290
Sb4 0.00232 -0.00626 -0.00295
Sb5 0.00364 -0.00202 -0.00312
Sb6 0.00329 0.00237 -0.02164
Sb7 -0.00269 -0.00794 -0.00244
Sb8 -0.00797 0.00304 -0.00461
Sb9 0.00151 0.00604 -0.00404
Sb10 0.00060 -0.00018 0.00047
Sb11 -0.00109 0.00913 -0.00537
Sb12 0.00379 0.00495 -0.00058
Au1 -0.00064 0.00051 0.00333
Au2 0.00060 -0.00015 0.00447
Tl1 -0.00098 -0.00072 0.00706
Tl2 -0.00200 0.00729 0.00212

K5 moved by 0.01500 0.00000 0.00001
O1 -0.00055 -0.00174 0.00167
O2 0.00005 -0.00022 -0.00048
O3 -0.00088 0.00015 -0.00018
O4 -0.00043 0.00216 -0.00065
O5 -0.00216 0.00260 0.00341
O6 0.00192 -0.00089 -0.00151
O7 0.00072 -0.00012 0.00033
O8 0.00378 0.00064 0.00098
O9 -0.00057 0.00020 0.00019
O10 0.00066 0.00161 0.00206
O11 0.00012 0.00111 -0.00006
O12 0.00038 0.00006 0.00148
O13 0.00015 -0.00009 -0.00092
O14 0.00032 -0.00031 0.00004
O15 -0.00064 -0.00117 -0.00035
O16 -0.00185 -0.00316 -0.00417
O17 0.01289 -0.00612 0.00741
O18 -0.00550 0.00019 -0.00017
O19 0.00269 -0.00034 0.00029
O20 -0.00068 -0.00037 -0.00089
O21 -0.00038 -0.00049 0.00124
O22 0.00076 0.00174 -0.00381
O23 0.00031 -0.00083 -0.00273
O24 -0.00138 0.00023 0.00073
O25 -0.00045 0.00115 -0.00211
O26 -0.00123 0.00009 0.00135
O27 0.00001 0.00055 -0.00257
O28 0.01509 0.00694 -0.01112
O29 -0.00047 -0.00245 -0.00017
O30 0.00243 -0.00098 -0.00218
O31 -0.00275 -0.00063 0.00185
O32 -0.00242 0.00024 0.00014
O33 0.00524 0.00147 0.00214
O34 0.00034 -0.00132 0.00146
O35 -0.00077 -0.00126 0.00396
O36 0.00223 0.00047 -0.00175
K1 0.00188 0.00044 -0.00294
K2 0.00047 -0.00596 0.00541
K3 0.01194 -0.00040 -0.00123
K4 -0.00047 -0.00017 0.00088
K5 -0.05500 -0.00156 -0.00281
K6 0.00142 0.00656 0.00636
K7 0.00020 0.00046 -0.00086
K8 0.00162 0.00032 -0.00363
Sb1 -0.00186 0.00555 0.00009
Sb2 0.00103 -0.00274 -0.00208
Sb3 -0.00243 -0.00669 -0.00262
Sb4 0.00163 -0.00043 0.00031
Sb5 0.00934 0.00138 -0.00759
Sb6 -0.00100 0.00186 -0.00058
Sb7 0.00930 -0.00181 0.00881
Sb8 0.00159 0.00058 0.00092
Sb9 -0.00276 -0.00681 0.00292
Sb10 0.00495 -0.00050 0.00521
Sb11 -0.00084 0.00794 -0.00513
Sb12 -0.00776 0.00110 0.00257
Au1 -0.00063 0.00066 0.00088
Au2 0.00052 0.00009 0.00011
Tl1 -0.00070 -0.00006 0.00287
Tl2 0.00058 0.00111 -0.00278

K5 moved by -0.01500 0.00000 -0.00001
O1 -0.00248 -0.00159 0.00021
O2 0.00009 -0.00084 -0.00025
O3 0.00006 0.00002 -0.00076
O4 0.00026 -0.00295 -0.00071
O5 0.00274 -0.00362 -0.00394
O6 -0.00229 0.00125 -0.00013
O7 -0.00040 -0.00142 0.00078
O8 -0.00330 0.00190 0.00142
O9 0.00078 -0.00182 0.00002
O10 -0.00018 -0.00039 -0.00184
O11 0.00005 -0.00097 -0.00055
O12 -0.00021 -0.00002 0.00133
O13 0.00023 0.00028 -0.00083
O14 0.00023 0.00029 -0.00098
O15 -0.00061 -0.00069 -0.00129
O16 0.00306 0.00353 0.00401
O17 -0.01446 0.00733 -0.01174
O18 0.00391 -0.00003 0.00060
O19 -0.00297 -0.00110 -0.00028
O20 0.00006 0.00091 -0.00006
O21 0.00129 0.00206 -0.00147
O22 0.00277 0.00022 0.00072
O23 -0.00116 0.00137 0.00138
O24 0.00230 0.00022 0.00081
O25 0.00051 0.00110 -0.00123
O26 -0.00035 0.00075 0.00196
O27 -0.00059 -0.00103 0.00064
O28 -0.01642 -0.00811 0.00900
O29 0.00029 0.00272 -0.00087
O30 -0.00421 -0.00059 -0.00238
O31 0.00115 -0.00038 0.00132
O32 0.00134 -0.00174 0.00241
O33 -0.00417 0.00006 0.00111
O34 0.00016 0.00101 0.00173
O35 0.00211 0.00029 -0.00057
O36 -0.00105 0.00050 -0.00183
K1 -0.00067 -0.00023 -0.00296
K2 -0.00095 0.00709 0.00070
K3 -0.01320 -0.00058 0.00883
K4 -0.00075 -0.00024 0.00099
K5 0.05450 -0.00078 -0.00298
K6 -0.00066 -0.00727 0.00123
K7 0.00012 0.00034 -0.00066
K8 -0.00123 0.00104 -0.00367
Sb1 0.00410 -0.00743 -0.00581
Sb2 0.00049 0.00236 0.00165
Sb3 0.00234 0.00443 0.00237
Sb4 -0.00033 -0.00093 0.00019
Sb5 -0.01017 0.00138 0.00668
Sb6 0.00026 -0.00118 0.00136
Sb7 -0.00805 -0.00123 -0.00563
Sb8 -0.00237 0.00176 0.00085
Sb9 0.00049 0.00733 -0.00558
Sb10 -0.00271 -0.00056 -0.00130
Sb11 0.00178 -0.00656 0.00398
Sb12 0.00804 0.00100 0.00160
Au1 -0.00057 0.00063 0.00005
Au2 0.00043 0.00008 -0.00009
Tl1 0.00051 -0.00009 0.00229
Tl2 0.00005 0.00111 -0.00183

K5 moved by 0.00746 0.01301 0.00001
O1 -0.00126 -0.00168 0.00041
O2 0.00031 -0.00074 -0.00088
O3 -0.00026 -0.00005 -0.00050
O4 0.00186 -0.00203 -0.00096
O5 0.00183 0.00200 -0.00035
O6 0.00023 0.01837 0.00907
O7 0.00075 -0.00231 -0.00095
O8 0.00131 0.00384 0.00100
O9 0.00053 -0.00142 0.00040
O10 0.00127 0.00250 0.00006
O11 0.00111 -0.00050 -0.00017
O12 0.00019 -0.00145 -0.00103
O13 0.00024 -0.00061 -0.00070
O14 -0.00034 0.00080 0.00117
O15 -0.00090 -0.00136 -0.00043
O16 -0.00358 -0.00051 -0.00419
O17 0.00053 0.00240 -0.00202
O18 -0.00312 0.00114 0.00012
O19 0.00123 0.00268 0.00081
O20 -0.00123 -0.00150 -0.00090
O21 -0.00130 -0.00042 0.00108
O22 0.00187 0.00127 -0.00169
O23 -0.00086 0.00111 -0.00281
O24 -0.00051 0.00085 0.00052
O25 -0.00014 0.00130 -0.00165
O26 -0.00110 0.00023 0.00164
O27 0.00028 0.00092 -0.00212
O28 0.01357 0.00849 -0.01068
O29 -0.00253 -0.00414 -0.00015
O30 0.00067 -0.00452 0.00178
O31 -0.00206 -0.00056 0.00161
O32 -0.00087 0.00001 0.00149
O33 0.00317 0.00366 0.00207
O34 -0.00067 -0.00188 0.00163
O35 -0.00083 -0.00103 0.00394
O36 0.00137 0.00059 0.00028
K1 0.00104 0.00160 -0.00299
K2 -0.00545 0.00430 0.00072
K3 0.00605 -0.00323 0.00110
K4 -0.00051 -0.00002 0.00087
K5 -0.02862 -0.04906 -0.00492
K6 0.00723 0.01056 0.00877
K7 0.00022 0.00060 -0.00070
K8 0.00109 0.00169 -0.00367
Sb1 0.00580 0.00845 0.00523
Sb2 -0.00096 0.00019 0.00107
Sb3 -0.00699 0.00116 0.00449
Sb4 0.00097 0.00038 0.00025
Sb5 0.00525 -0.00390 -0.00481
Sb6 0.00123 0.00351 -0.00263
Sb7 0.00427 -0.00705 0.00466
Sb8 0.00119 0.00277 0.00092
Sb9 -0.00743 0.00103 -0.00433
Sb10 0.00358 -0.00191 0.00391
Sb11 0.00511 0.00823 -0.00758
Sb12 -0.00387 -0.00581 0.00184
Au1 -0.00055 0.00058 0.00070
Au2 0.00051 0.00003 -0.00055
Tl1 -0.00040 -0.00035 0.00339
Tl2 0.00049 0.00083 -0.00260

K5 moved by -0.00746 -0.01301 -0.00001
O1 -0.00176 -0.00164 0.00149
O2 -0.00018 -0.00032 0.00014
O3 -0.00056 0.00021 -0.00043
O4 -0.00205 0.00127 -0.00039
O5 -0.00126 -0.00308 -0.00023
O6 -0.00039 -0.01903 -0.01147
O7 -0.00042 0.00076 0.00205
O8 -0.00079 -0.00134 0.00135
O9 -0.00032 -0.00018 -0.00019
O10 -0.00081 -0.00130 0.00014
O11 -0.00093 0.00063 -0.00043
O12 -0.00003 0.00151 0.00386
O13 0.00013 0.00080 -0.00106
O14 0.00090 -0.00084 -0.00213
O15 -0.00034 -0.00049 -0.00121
O16 0.00484 0.00079 0.00404
O17 -0.00145 -0.00171 -0.00160
O18 0.00151 -0.00099 0.00029
O19 -0.00153 -0.00425 -0.00066
O20 0.00060 0.00205 -0.00007
O21 0.00223 0.00197 -0.00131
O22 0.00165 0.00071 -0.00141
O23 0.00003 -0.00061 0.00147
O24 0.00144 -0.00041 0.00101
O25 0.00020 0.00094 -0.00169
O26 -0.00048 0.00061 0.00168
O27 -0.00086 -0.00140 0.00018
O28 -0.01481 -0.00990 0.00858
O29 0.00236 0.00443 -0.00086
O30 -0.00241 0.00294 -0.00629
O31 0.00045 -0.00043 0.00158
O32 -0.00020 -0.00153 0.00107
O33 -0.00217 -0.00218 0.00108
O34 0.00118 0.00157 0.00158
O35 0.00216 0.00008 -0.00056
O36 -0.00018 0.00040 -0.00386
K1 0.00015 -0.00136 -0.00290
K2 0.00509 -0.00313 0.00540
K3 -0.00700 0.00234 0.00636
K4 -0.00071 -0.00038 0.00100
K5 0.02650 0.04861 -0.00079
K6 -0.00626 -0.01106 -0.00106
K7 0.00011 0.00020 -0.00083
K8 -0.00068 -0.00036 -0.00363
Sb1 -0.00368 -0.01039 -0.01111
Sb2 0.00247 -0.00061 -0.00150
Sb3 0.00703 -0.00343 -0.00476
Sb4 0.00036 -0.00177 0.00025
Sb5 -0.00612 0.00664 0.00402
Sb6 -0.00200 -0.00283 0.00346
Sb7 -0.00295 0.00410 -0.00136
Sb8 -0.00198 -0.00041 0.00085
Sb9 0.00510 -0.00061 0.00169
Sb10 -0.00134 0.00085 -0.00005
Sb11 -0.00414 -0.00687 0.00634
Sb12 0.00414 0.00798 0.00233
Au1 -0.00065 0.00072 0.00024
Au2 0.00044 0.00014 0.00057
Tl1 0.00021 0.00021 0.00177
Tl2 0.00014 0.00139 -0.00201

K5 moved by 0.00338 -0.00012 0.01461
O1 -0.00180 -0.00270 -0.00362
O2 0.00029 -0.00070 -0.00152
O3 0.00033 0.00032 -0.00227
O4 -0.00033 0.00033 0.00007
O5 0.00192 -0.00120 0.00089
O6 -0.00016 0.01206 0.00820
O7 0.00005 -0.00237 0.00021
O8 0.00040 0.00032 0.00225
O9 0.00099 -0.00109 0.00004
O10 0.00133 0.00003 -0.00217
O11 0.00019 0.00002 -0.00102
O12 0.00015 -0.00065 -0.00075
O13 0.00002 0.00112 -0.00234
O14 0.00194 -0.00019 -0.00411
O15 -0.00044 -0.00082 -0.00178
O16 -0.00254 -0.00180 -0.00057
O17 0.01197 -0.00675 0.00934
O18 -0.00177 0.00013 0.00079
O19 0.00144 -0.00020 0.00025
O20 -0.00043 0.00145 -0.00055
O21 0.00195 0.00106 -0.00002
O22 0.00060 0.00173 -0.00542
O23 -0.00119 -0.00087 -0.00366
O24 -0.00015 0.00036 -0.00043
O25 -0.00028 0.00074 -0.00358
O26 -0.00109 -0.00020 -0.00108
O27 -0.00190 0.00080 -0.00531
O28 -0.00775 -0.00470 0.00621
O29 -0.00018 -0.00060 0.00043
O30 -0.00007 0.00200 -0.00243
O31 -0.00226 -0.00122 0.00124
O32 -0.00228 0.00042 0.00067
O33 0.00191 0.00187 0.00354
O34 0.00023 -0.00065 0.00070
O35 0.00132 -0.00039 -0.00011
O36 0.00103 0.00118 -0.00512
K1 0.00089 0.00021 -0.00532
K2 0.00221 -0.00477 0.00028
K3 -0.00259 -0.00048 -0.00050
K4 -0.00057 -0.00029 0.00266
K5 -0.01238 -0.00254 -0.06701
K6 0.00319 0.00523 0.00103
K7 0.00016 0.00056 0.00093
K8 0.00049 0.00060 -0.00598
Sb1 0.00420 0.00698 0.00194
Sb2 -0.00101 0.00416 0.00434
Sb3 -0.00408 0.00300 0.00323
Sb4 0.00047 -0.00137 0.00194
Sb5 -0.00527 0.00185 0.00241
Sb6 -0.00406 -0.00376 0.00462
Sb7 0.00970 -0.00182 0.00790
Sb8 -0.00024 0.00159 0.00341
Sb9 0.00159 -0.00673 0.00479
Sb10 0.00823 -0.00100 0.00784
Sb11 -0.00252 -0.00322 0.00297
Sb12 -0.00137 0.00125 0.02658
Au1 -0.00056 0.00053 0.00381
Au2 0.00029 0.00040 0.00323
Tl1 -0.00015 -0.00043 0.00713
Tl2 -0.00007 0.00123 0.00082

K5 moved by -0.00338 0.00012 -0.01461
O1 -0.00122 -0.00064 0.00546
O2 -0.00016 -0.00036 0.00079
O3 -0.00114 -0.00016 0.00133
O4 0.00016 -0.00112 -0.00143
O5 -0.00133 0.00011 -0.00150
O6 -0.00014 -0.01238 -0.01011
O7 0.00026 0.00081 0.00092
O8 0.00000 0.00226 0.00030
O9 -0.00076 -0.00054 0.00018
O10 -0.00090 0.00119 0.00235
O11 -0.00001 0.00011 0.00040
O12 0.00002 0.00072 0.00354
O13 0.00035 -0.00091 0.00059
O14 -0.00137 0.00018 0.00313
O15 -0.00080 -0.00104 0.00015
O16 0.00377 0.00214 0.00033
O17 -0.01383 0.00803 -0.01360
O18 0.00019 0.00003 -0.00039
O19 -0.00174 -0.00140 -0.00003
O20 -0.00018 -0.00088 -0.00038
O21 -0.00101 0.00049 -0.00017
O22 0.00294 0.00024 0.00230
O23 0.00039 0.00142 0.00230
O24 0.00108 0.00008 0.00193
O25 0.00034 0.00151 0.00024
O26 -0.00050 0.00104 0.00438
O27 0.00130 -0.00128 0.00334
O28 0.00597 0.00311 -0.00770
O29 0.00000 0.00090 -0.00148
O30 -0.00173 -0.00358 -0.00215
O31 0.00062 0.00022 0.00196
O32 0.00119 -0.00191 0.00190
O33 -0.00063 -0.00029 -0.00002
O34 0.00027 0.00034 0.00247
O35 0.00003 -0.00057 0.00346
O36 0.00013 -0.00023 0.00153
K1 0.00031 0.00002 -0.00060
K2 -0.00264 0.00594 0.00574
K3 0.00174 -0.00050 0.00788
K4 -0.00065 -0.00011 -0.00078
K5 0.01210 0.00144 0.05964
K6 -0.00241 -0.00600 0.00646
K7 0.00017 0.00024 -0.00245
K8 -0.00010 0.00074 -0.00133
Sb1 -0.00204 -0.00897 -0.00763
Sb2 0.00248 -0.00447 -0.00475
Sb3 0.00408 -0.00528 -0.00341
Sb4 0.00084 -0.00001 -0.00146
Sb5 0.00437 0.00093 -0.00311
Sb6 0.00324 0.00436 -0.00381
Sb7 -0.00854 -0.00120 -0.00460
Sb8 -0.00053 0.00076 -0.00165
Sb9 -0.00393 0.00731 -0.00741
Sb10 -0.00589 -0.00006 -0.00392
Sb11 0.00352 0.00456 -0.00402
Sb12 0.00161 0.00086 -0.02175
Au1 -0.00064 0.00076 -0.00284
Au2 0.00066 -0.00023 -0.00320
Tl1 -0.00004 0.00028 -0.00196
Tl2 0.00069 0.00100 -0.00540

K6 moved by 0.01500 0.00000 0.00001
O1 -0.00108 -0.00238 0.00294
O2 -0.00130 0.00031 0.00170
O3 -0.00224 0.00013 -0.00054
O4 -0.00203 -0.00035 -0.00030
O5 -0.00008 0.00015 -0.00063
O6 -0.00085 -0.00105 -0.00085
O7 0.01580 -0.00866 -0.00998
O8 -0.00209 -0.00193 0.00489
O9 -0.00470 -0.00087 -0.00029
O10 0.00019 0.00081 0.00009
O11 -0.00042 0.00045 -0.00043
O12 -0.00039 -0.00013 0.00166
O13 -0.00096 -0.00074 -0.00302
O14 0.00027 -0.00106 -0.00023
O15 0.00148 -0.00092 -0.00078
O16 0.00115 -0.00054 -0.00031
O17 -0.00223 -0.00053 -0.00284
O18 -0.00176 0.00134 0.00165
O19 -0.00050 -0.00326 0.00004
O20 0.01648 0.00907 0.01109
O21 0.00346 0.00088 -0.00004
O22 0.00146 0.00094 -0.00158
O23 -0.00041 -0.00012 -0.00076
O24 0.00042 0.00052 0.00127
O25 0.00011 0.00224 -0.00184
O26 -0.00015 0.00119 -0.00064
O27 -0.00008 -0.00031 -0.00079
O28 0.00184 -0.00131 -0.00072
O29 0.00418 0.00163 -0.00220
O30 0.00267 -0.00128 -0.00309
O31 -0.00308 0.00290 -0.00245
O32 -0.00091 0.00165 0.00155
O33 0.00236 0.00103 0.00134
O34 0.00142 -0.00018 0.00274
O35 0.00077 -0.00004 0.00220
O36 0.00104 -0.00015 -0.00362
K1 0.00156 -0.00693 -0.00035
K2 0.00115 0.00094 0.00308
K3 0.00091 -0.00084 0.00376
K4 -0.00074 -0.00019 0.00104
K5 0.00073 0.00666 -0.00071
K6 -0.05738 -0.00273 0.00544
K7 0.00042 0.00039 -0.00092
K8 0.01299 0.00090 -0.00848
Sb1 0.00144 0.00198 -0.00504
Sb2 0.01051 -0.00031 -0.00753
Sb3 0.00103 -0.00142 -0.00018
Sb4 0.00932 -0.00069 0.00763
Sb5 -0.00102 -0.00032 -0.00150
Sb6 -0.00217 0.00773 0.00486
Sb7 0.00267 -0.00082 0.00141
Sb8 -0.00196 -0.00588 -0.00359
Sb9 0.00184 0.00009 0.00152
Sb10 -0.00176 -0.00649 0.00480
Sb11 -0.00724 0.00041 -0.00099
Sb12 -0.00213 0.00634 -0.00041
Au1 -0.00070 0.00059 -0.00015
Au2 0.00030 0.00016 0.00100
Tl1 -0.00013 -0.00008 0.00249
Tl2 0.00053 0.00109 -0.00243

K6 moved by -0.01500 0.00000 -0.00001
O1 -0.00197 -0.00094 -0.00109
O2 0.00142 -0.00138 -0.00242
O3 0.00143 0.00004 -0.00042
O4 0.00184 -0.00045 -0.00102
O5 0.00065 -0.00124 0.00006
O6 0.00051 0.00126 -0.00086
O7 -0.01612 0.00765 0.01181
O8 0.00260 0.00445 -0.00264
O9 0.00493 -0.00075 0.00047
O10 0.00027 0.00039 0.00009
O11 0.00059 -0.00032 -0.00018
O12 0.00057 0.00020 0.00118
O13 0.00134 0.00094 0.00128
O14 0.00029 0.00104 -0.00074
O15 -0.00272 -0.00094 -0.00086
O16 0.00007 0.00088 0.00012
O17 0.00122 0.00129 -0.00083
O18 0.00019 -0.00115 -0.00122
O19 0.00021 0.00183 -0.00008
O20 -0.01641 -0.00796 -0.01130
O21 -0.00254 0.00067 -0.00016
O22 0.00208 0.00103 -0.00149
O23 -0.00042 0.00065 -0.00061
O24 0.00050 -0.00007 0.00025
O25 -0.00005 0.00002 -0.00151
O26 -0.00142 -0.00034 0.00394
O27 -0.00050 -0.00018 -0.00113
O28 -0.00384 -0.00041 -0.00075
O29 -0.00430 -0.00125 0.00101
O30 -0.00459 -0.00026 -0.00163
O31 0.00149 -0.00385 0.00561
O32 -0.00015 -0.00318 0.00101
O33 -0.00146 0.00060 0.00161
O34 -0.00092 -0.00013 0.00044
O35 0.00058 -0.00092 0.00117
O36 0.00012 0.00112 0.00002
K1 -0.00033 0.00723 -0.00559
K2 -0.00157 0.00025 0.00300
K3 -0.00184 -0.00014 0.00368
K4 -0.00047 -0.00022 0.00083
K5 -0.00136 -0.00768 -0.00609
K6 0.05783 0.00044 0.00100
K7 -0.00010 0.00042 -0.00060
K8 -0.01228 0.00044 0.00104
Sb1 0.00069 -0.00389 -0.00069
Sb2 -0.00906 -0.00002 0.00724
Sb3 -0.00101 -0.00081 -0.00009
Sb4 -0.00799 -0.00066 -0.00703
Sb5 0.00007 0.00311 0.00074
Sb6 0.00138 -0.00707 -0.00405
Sb7 -0.00138 -0.00225 0.00187
Sb8 0.00119 0.00827 0.00536
Sb9 -0.00408 0.00043 -0.00419
Sb10 0.00393 0.00542 -0.00094
Sb11 0.00819 0.00090 0.00001
Sb12 0.00252 -0.00422 0.00470
Au1 -0.00050 0.00071 0.00110
Au2 0.00065 0.00001 -0.00097
Tl1 -0.00006 -0.00007 0.00267
Tl2 0.00010 0.00113 -0.00216

K6 moved by 0.00746 0.01301 0.00001
O1 -0.00192 -0.00093 0.00284
O2 0.00019 -0.00033 -0.00041
O3 -0.00132 0.00075 -0.00030
O4 -0.00085 -0.00035 -0.00028
O5 0.00085 -0.00171 -0.00026
O6 -0.00128 -0.00170 -0.00114
O7 0.00097 0.00114 0.00073
O8 -0.00366 0.00086 0.00490
O9 -0.00235 0.00012 -0.00023
O10 0.00017 0.00011 -0.00007
O11 -0.00008 0.00019 -0.00029
O12 -0.00056 -0.00032 0.00168
O13 -0.00119 -0.00051 -0.00310
O14 -0.00065 -0.00165 -0.00046
O15 0.00041 -0.00112 -0.00257
O16 0.00052 -0.00206 0.00108
O17 -0.00184 0.00024 -0.00301
O18 0.00007 0.00021 0.00043
O19 -0.00251 -0.00491 0.00036
O20 0.01561 0.01072 0.01126
O21 0.00207 -0.00297 -0.00393
O22 0.00164 0.00101 -0.00170
O23 -0.00066 -0.00031 -0.00025
O24 0.00070 0.00001 0.00086
O25 0.00100 0.00051 -0.00194
O26 0.00012 0.00196 0.00156
O27 -0.00003 -0.00191 0.00139
O28 0.00026 0.00301 -0.00019
O29 0.00356 0.00464 -0.00250
O30 0.00075 0.00149 -0.00254
O31 0.00096 0.00259 0.00163
O32 0.00156 -0.00242 0.00129
O33 0.00179 0.01923 -0.00914
O34 0.00106 -0.00018 0.00324
O35 0.00135 0.00069 0.00061
O36 0.00049 0.00069 -0.00232
K1 -0.00539 0.00434 -0.00550
K2 0.00028 0.00201 0.00304
K3 0.00040 0.00057 0.00371
K4 -0.00067 -0.00012 0.00115
K5 0.00609 0.01032 0.00154
K6 -0.03019 -0.05209 0.00499
K7 0.00033 0.00026 -0.00078
K8 0.00655 -0.00206 -0.00609
Sb1 0.00324 0.00252 -0.00632
Sb2 0.00466 -0.00540 -0.00295
Sb3 0.00079 -0.00037 -0.00018
Sb4 0.00616 -0.00600 0.00483
Sb5 -0.00270 0.00293 0.00167
Sb6 0.00451 0.00873 0.00781
Sb7 0.00107 0.00072 0.00137
Sb8 -0.00664 0.00159 0.00320
Sb9 -0.00014 -0.00106 -0.00039
Sb10 -0.00650 0.00217 -0.00289
Sb11 -0.00369 -0.00678 -0.00096
Sb12 0.00471 0.00859 -0.00471
Au1 -0.00076 0.00072 -0.00008
Au2 0.00047 0.00019 0.00021
Tl1 -0.00020 0.00011 0.00226
Tl2 0.00042 0.00133 -0.00217

K6 moved by -0.00746 -0.01301 -0.00001
O1 -0.00112 -0.00242 -0.00099
O2 -0.00007 -0.00073 -0.00030
O3 0.00052 -0.00059 -0.00064
O4 0.00065 -0.00043 -0.00107
O5 -0.00028 0.00063 -0.00030
O6 0.00092 0.00193 -0.00055
O7 -0.00054 -0.00275 0.00032
O8 0.00422 0.00158 -0.00264
O9 0.00255 -0.00174 0.00044
O10 0.00028 0.00109 0.00026
O11 0.00025 -0.00004 -0.00032
O12 0.00074 0.00040 0.00116
O13 0.00156 0.00072 0.00136
O14 0.00122 0.00162 -0.00052
O15 -0.00163 -0.00072 0.00092
O16 0.00072 0.00238 -0.00126
O17 0.00083 0.00049 -0.00066
O18 -0.00165 -0.00004 -0.00002
O19 0.00223 0.00349 -0.00043
O20 -0.01540 -0.00984 -0.01146
O21 -0.00110 0.00451 0.00368
O22 0.00190 0.00096 -0.00138
O23 -0.00017 0.00083 -0.00111
O24 0.00022 0.00043 0.00066
O25 -0.00093 0.00173 -0.00140
O26 -0.00171 -0.00112 0.00173
O27 -0.00056 0.00143 -0.00332
O28 -0.00223 -0.00481 -0.00136
O29 -0.00359 -0.00423 0.00117
O30 -0.00256 -0.00307 -0.00206
O31 -0.00256 -0.00359 0.00157
O32 -0.00264 0.00093 0.00127
O33 -0.00078 -0.01869 0.01292
O34 -0.00056 -0.00012 -0.00007
O35 -0.00001 -0.00165 0.00278
O36 0.00068 0.00028 -0.00130
K1 0.00652 -0.00414 -0.00042
K2 -0.00069 -0.00085 0.00304
K3 -0.00133 -0.00154 0.00373
K4 -0.00054 -0.00028 0.00073
K5 -0.00695 -0.01157 -0.00848
K6 0.02985 0.05238 0.00150
K7 -0.00001 0.00054 -0.00074
K8 -0.00613 0.00334 -0.00123
Sb1 -0.00111 -0.00444 0.00054
Sb2 -0.00310 0.00514 0.00252
Sb3 -0.00076 -0.00190 -0.00009
Sb4 -0.00483 0.00461 -0.00432
Sb5 0.00179 -0.00016 -0.00244
Sb6 -0.00527 -0.00805 -0.00689
Sb7 0.00021 -0.00376 0.00191
Sb8 0.00580 0.00068 -0.00145
Sb9 -0.00208 0.00160 -0.00224
Sb10 0.00880 -0.00325 0.00679
Sb11 0.00459 0.00813 -0.00002
Sb12 -0.00442 -0.00650 0.00912
Au1 -0.00044 0.00058 0.00102
Au2 0.00048 -0.00002 -0.00018
Tl1 0.00001 -0.00026 0.00290
Tl2 0.00021 0.00089 -0.00243

K6 moved by 0.00338 -0.00012 0.01461
O1 -0.00066 -0.00116 -0.00181
O2 0.00082 -0.00081 -0.00178
O3 -0.00082 0.00055 -0.00176
O4 -0.00142 0.00007 -0.00061
O5 0.00019 -0.00151 -0.00049
O6 0.00081 0.00049 -0.00083
O7 -0.00732 0.00384 0.00815
O8 0.00203 0.00203 0.00192
O9 -0.00086 -0.00075 0.00072
O10 -0.00026 -0.00016 -0.00189
O11 -0.00060 0.00046 -0.00170
O12 0.00077 0.00067 -0.00029
O13 -0.00102 -0.00037 -0.00335
O14 0.00052 -0.00072 -0.00156
O15 -0.00022 -0.00270 -0.00273
O16 0.00042 0.00198 -0.00045
O17 -0.00225 -0.00077 -0.00276
O18 0.00074 -0.00030 0.00020
O19 -0.00038 -0.00150 0.00060
O20 0.01509 0.00941 0.01268
O21 0.00133 -0.00213 0.00042
O22 0.00130 0.00100 -0.00388
O23 0.00011 0.00070 -0.00212
O24 0.00054 0.00009 -0.00058
O25 0.00015 0.00091 -0.00322
O26 -0.00135 0.00114 -0.00250
O27 -0.00072 0.00076 -0.00317
O28 0.00030 -0.00052 0.00097
O29 -0.00085 -0.00015 0.00257
O30 -0.00160 -0.00160 -0.00284
O31 -0.00386 0.00170 0.00056
O32 -0.00067 -0.00021 0.00200
O33 0.00057 -0.01271 0.01145
O34 0.00023 0.00101 -0.00172
O35 0.00200 -0.00116 -0.00205
O36 -0.00013 -0.00078 -0.00711
K1 0.00343 -0.00570 -0.00570
K2 0.00006 0.00067 0.00066
K3 -0.00018 -0.00057 0.00141
K4 -0.00045 -0.00029 0.00291
K5 0.00234 0.00515 -0.00604
K6 -0.01071 0.00040 -0.06391
K7 0.00004 0.00045 0.00119
K8 -0.00185 0.00066 -0.00805
Sb1 -0.00126 -0.00646 0.00131
Sb2 -0.00409 -0.00109 0.00285
Sb3 0.00018 -0.00134 0.00114
Sb4 0.00942 -0.00170 0.00677
Sb5 -0.00442 0.00593 0.00421
Sb6 0.00275 0.00872 0.00567
Sb7 0.00090 -0.00203 0.00444
Sb8 -0.00417 0.00618 0.00394
Sb9 0.00488 0.00198 0.00452
Sb10 0.00448 -0.00769 0.00750
Sb11 -0.00036 0.00104 0.02409
Sb12 -0.00379 -0.00288 0.00604
Au1 -0.00043 0.00065 0.00331
Au2 0.00007 0.00035 0.00407
Tl1 -0.00004 -0.00048 0.00596
Tl2 0.00027 0.00127 0.00068

K6 moved by -0.00338 0.00012 -0.01461
O1 -0.00235 -0.00216 0.00369
O2 -0.00070 -0.00024 0.00110
O3 0.00001 -0.00040 0.00083
O4 0.00126 -0.00086 -0.00075
O5 0.00038 0.00044 -0.00009
O6 -0.00117 -0.00028 -0.00090
O7 0.00738 -0.00525 -0.00695
O8 -0.00152 0.00043 0.00041
O9 0.00107 -0.00088 -0.00050
O10 0.00072 0.00137 0.00208
O11 0.00078 -0.00032 0.00109
O12 -0.00060 -0.00060 0.00313
O13 0.00139 0.00057 0.00164
O14 0.00003 0.00070 0.00062
O15 -0.00101 0.00082 0.00110
O16 0.00082 -0.00167 0.00025
O17 0.00126 0.00154 -0.00092
O18 -0.00234 0.00047 0.00020
O19 0.00010 0.00008 -0.00063
O20 -0.01480 -0.00828 -0.01308
O21 -0.00039 0.00369 -0.00059
O22 0.00224 0.00097 0.00081
O23 -0.00094 -0.00017 0.00076
O24 0.00038 0.00036 0.00210
O25 -0.00008 0.00135 -0.00010
O26 -0.00026 -0.00028 0.00580
O27 0.00014 -0.00124 0.00127
O28 -0.00226 -0.00142 -0.00272
O29 0.00085 0.00060 -0.00392
O30 -0.00044 0.00010 -0.00209
O31 0.00223 -0.00268 0.00267
O32 -0.00040 -0.00129 0.00058
O33 0.00028 0.01358 -0.00819
O34 0.00025 -0.00134 0.00492
O35 -0.00068 0.00021 0.00546
O36 0.00132 0.00176 0.00355
K1 -0.00222 0.00593 -0.00012
K2 -0.00049 0.00050 0.00544
K3 -0.00074 -0.00040 0.00604
K4 -0.00077 -0.00011 -0.00104
K5 -0.00302 -0.00613 -0.00066
K6 0.01085 -0.00129 0.07203
K7 0.00028 0.00035 -0.00273
K8 0.00216 0.00068 0.00081
Sb1 0.00344 0.00462 -0.00706
Sb2 0.00560 0.00078 -0.00336
Sb3 -0.00017 -0.00091 -0.00139
Sb4 -0.00799 0.00038 -0.00628
Sb5 0.00355 -0.00323 -0.00501
Sb6 -0.00348 -0.00801 -0.00490
Sb7 0.00039 -0.00103 -0.00115
Sb8 0.00334 -0.00384 -0.00225
Sb9 -0.00723 -0.00147 -0.00721
Sb10 -0.00223 0.00651 -0.00366
Sb11 0.00137 0.00031 -0.02576
Sb12 0.00409 0.00498 -0.00180
Au1 -0.00077 0.00065 -0.00238
Au2 0.00088 -0.00018 -0.00406
Tl1 -0.00015 0.00033 -0.00081
Tl2 0.00036 0.00095 -0.00529

K7 moved by 0.01500 0.00000 0.00001
O1 -0.00165 -0.00013 0.00221
O2 0.00450 0.00152 -0.00373
O3 0.00226 0.00072 0.00033
O4 -0.00046 -0.00031 -0.00127
O5 0.00009 -0.00090 -0.00041
O6 -0.00009 -0.00037 -0.00207
O7 -0.00071 -0.00062 0.00230
O8 0.00075 0.00169 0.00167
O9 0.00167 -0.00068 -0.00010
O10 -0.00043 -0.00047 -0.00006
O11 -0.00165 0.00000 -0.00106
O12 0.00831 0.00494 0.01168
O13 0.00029 -0.00003 -0.00307
O14 0.00045 0.00149 -0.00084
O15 -0.00336 -0.00103 -0.00080
O16 0.00070 0.00092 0.00015
O17 -0.00097 0.00066 -0.00252
O18 -0.00030 0.00013 0.00034
O19 0.00004 0.00022 -0.00051
O20 -0.00113 -0.00014 -0.00232
O21 -0.00012 0.00076 -0.00004
O22 0.00080 0.00189 -0.00279
O23 0.00054 0.00152 -0.00070
O24 0.00092 0.00061 0.00090
O25 -0.00009 0.00016 -0.00157
O26 -0.00134 -0.00116 0.00108
O27 -0.00028 0.00001 -0.00054
O28 -0.00124 -0.00131 -0.00017
O29 0.00123 0.00019 0.00113
O30 -0.00199 -0.00080 -0.00174
O31 -0.00066 -0.00100 0.00130
O32 -0.00050 -0.00159 0.00177
O33 0.00015 0.00069 0.00168
O34 0.00749 -0.00149 -0.00304
O35 0.00239 -0.00209 0.00215
O36 -0.00126 0.00014 -0.00129
K1 0.00080 0.00010 -0.00318
K2 -0.00044 0.00058 0.00314
K3 -0.00048 -0.00050 0.00371
K4 0.00393 -0.00214 0.00043
K5 -0.00030 -0.00044 -0.00340
K6 0.00065 -0.00034 0.00360
K7 -0.03023 -0.00747 0.00449
K8 -0.00004 0.00066 -0.00343
Sb1 -0.00574 -0.00350 -0.00473
Sb2 -0.00223 -0.00412 -0.00737
Sb3 0.00203 0.00109 0.00268
Sb4 0.00006 0.00371 0.00733
Sb5 -0.00052 0.00346 -0.00104
Sb6 0.00346 -0.00228 0.00244
Sb7 0.00014 -0.00403 0.00297
Sb8 0.00334 0.00380 -0.00142
Sb9 0.00264 -0.00014 -0.00026
Sb10 0.00130 0.00175 0.00249
Sb11 0.00309 0.00429 -0.00792
Sb12 -0.00020 -0.00195 0.00085
Au1 0.00418 -0.00323 0.00007
Au2 0.00223 0.00015 0.00017
Tl1 -0.00092 0.00457 0.00241
Tl2 -0.00111 0.00186 -0.00209

K7 moved by -0.01500 0.00000 -0.00001
O1 -0.00138 -0.00320 -0.00034
O2 -0.00419 -0.00246 0.00272
O3 -0.00306 -0.00051 -0.00118
O4 0.00028 -0.00048 -0.00009
O5 0.00048 -0.00018 -0.00016
O6 -0.00026 0.00059 0.00037
O7 0.00103 -0.00094 -0.00119
O8 -0.00022 0.00078 0.00063
O9 -0.00145 -0.00093 0.00030
O10 0.00089 0.00166 0.00026
O11 0.00182 0.00013 0.00042
O12 -0.00813 -0.00471 -0.00857
O13 -0.00006 0.00030 0.00119
O14 0.00011 -0.00152 -0.00012
O15 0.00212 -0.00083 -0.00081
O16 0.00053 -0.00059 -0.00035
O17 -0.00004 0.00010 -0.00118
O18 -0.00129 0.00003 0.00007
O19 -0.00031 -0.00164 0.00047
O20 0.00052 0.00069 0.00138
O21 0.00104 0.00079 -0.00016
O22 0.00273 0.00010 -0.00029
O23 -0.00138 -0.00099 -0.00067
O24 0.00001 -0.00017 0.00061
O25 0.00015 0.00209 -0.00177
O26 -0.00025 0.00201 0.00225
O27 -0.00031 -0.00048 -0.00140
O28 -0.00078 -0.00040 -0.00124
O29 -0.00141 0.00009 -0.00218
O30 0.00020 -0.00077 -0.00281
O31 -0.00097 0.00000 0.00190
O32 -0.00057 0.00008 0.00079
O33 0.00076 0.00079 0.00134
O34 -0.00723 0.00130 0.00664
O35 -0.00106 0.00111 0.00126
O36 0.00243 0.00084 -0.00231
K1 0.00040 0.00013 -0.00272
K2 0.00002 0.00060 0.00295
K3 -0.00044 -0.00047 0.00373
K4 -0.00519 0.00179 0.00145
K5 -0.00038 -0.00052 -0.00338
K6 0.00013 -0.00043 0.00396
K7 0.03071 0.00791 -0.00636
K8 0.00043 0.00069 -0.00386
Sb1 0.00791 0.00158 -0.00104
Sb2 0.00365 0.00378 0.00694
Sb3 -0.00205 -0.00331 -0.00289
Sb4 0.00131 -0.00510 -0.00689
Sb5 -0.00037 -0.00068 0.00025
Sb6 -0.00425 0.00292 -0.00167
Sb7 0.00115 0.00096 0.00035
Sb8 -0.00414 -0.00145 0.00315
Sb9 -0.00491 0.00064 -0.00234
Sb10 0.00098 -0.00284 0.00136
Sb11 -0.00210 -0.00295 0.00685
Sb12 0.00049 0.00408 0.00343
Au1 -0.00518 0.00436 0.00085
Au2 -0.00135 -0.00002 -0.00015
Tl1 0.00069 -0.00473 0.00276
Tl2 0.00174 0.00043 -0.00251

K7 moved by 0.00746 0.01301 0.00001
O1 -0.00115 -0.00111 0.00058
O2 0.00452 0.00344 -0.00404
O3 0.00169 0.00715 0.00945
O4 -0.00066 0.00019 -0.00130
O5 -0.00011 -0.00102 -0.00056
O6 -0.00050 -0.00060 -0.00258
O7 -0.00047 -0.00034 0.00203
O8 0.00077 0.00112 0.00070
O9 0.00088 0.00025 -0.00106
O10 -0.00179 -0.00149 -0.00033
O11 -0.00137 0.00081 -0.00081
O12 0.00862 0.00610 0.01452
O13 -0.00022 0.00220 -0.00148
O14 0.00148 -0.00020 -0.00126
O15 -0.00201 -0.00124 -0.00078
O16 0.00125 0.00024 -0.00064
O17 -0.00052 0.00008 -0.00187
O18 -0.00005 -0.00030 0.00075
O19 0.00020 -0.00056 -0.00046
O20 -0.00059 0.00033 -0.00077
O21 0.00013 0.00064 -0.00009
O22 0.00195 0.00107 -0.00106
O23 0.00122 -0.00095 -0.00207
O24 0.00162 -0.00050 0.00125
O25 -0.00145 0.00008 -0.00188
O26 -0.00166 -0.00067 0.00117
O27 -0.00001 -0.00121 -0.00002
O28 -0.00182 -0.00147 0.00105
O29 0.00070 0.00138 -0.00039
O30 -0.00131 -0.00037 -0.00212
O31 -0.00107 -0.00099 0.00105
O32 -0.00067 -0.00147 0.00140
O33 0.00039 0.00035 0.00190
O34 0.00271 0.00244 0.00108
O35 0.00100 0.00049 0.00174
O36 -0.00069 0.00073 -0.00130
K1 0.00066 0.00015 -0.00297
K2 -0.00029 0.00057 0.00315
K3 -0.00049 -0.00035 0.00387
K4 -0.00063 -0.00065 0.00072
K5 -0.00027 -0.00029 -0.00326
K6 0.00051 -0.00050 0.00373
K7 -0.02189 -0.03903 -0.02480
K8 0.00008 0.00045 -0.00349
Sb1 -0.00421 -0.00119 0.00369
Sb2 -0.00326 -0.00572 0.00015
Sb3 0.00375 0.00091 0.00305
Sb4 0.00347 -0.00142 0.00671
Sb5 -0.00014 0.00613 -0.00236
Sb6 0.00082 0.00018 0.00097
Sb7 -0.00193 -0.00003 0.00237
Sb8 0.00232 0.00338 -0.00105
Sb9 0.00040 -0.00152 -0.00184
Sb10 0.00219 0.00173 0.00182
Sb11 0.00458 -0.00199 -0.00737
Sb12 -0.00143 0.00137 0.00184
Au1 -0.00117 0.00043 0.00042
Au2 0.00174 -0.00034 0.00012
Tl1 0.00384 0.01252 0.00255
Tl2 0.00033 0.01062 0.00017

K7 moved by -0.00746 -0.01301 -0.00001
O1 -0.00188 -0.00222 0.00129
O2 -0.00421 -0.00445 0.00306
O3 -0.00247 -0.00715 -0.01081
O4 0.00048 -0.00097 -0.00006
O5 0.00068 -0.00005 -0.00001
O6 0.00014 0.00083 0.00088
O7 0.00079 -0.00122 -0.00093
O8 -0.00024 0.00134 0.00160
O9 -0.00066 -0.00187 0.00127
O10 0.00226 0.00271 0.00052
O11 0.00154 -0.00067 0.00019
O12 -0.00818 -0.00587 -0.01110
O13 0.00058 -0.00200 -0.00029
O14 -0.00093 0.00018 0.00032
O15 0.00076 -0.00060 -0.00085
O16 -0.00002 0.00009 0.00044
O17 -0.00049 0.00067 -0.00182
O18 -0.00154 0.00047 -0.00035
O19 -0.00046 -0.00085 0.00043
O20 -0.00003 0.00022 -0.00019
O21 0.00079 0.00091 -0.00011
O22 0.00159 0.00090 -0.00202
O23 -0.00204 0.00147 0.00069
O24 -0.00070 0.00095 0.00027
O25 0.00152 0.00218 -0.00144
O26 0.00007 0.00149 0.00216
O27 -0.00055 0.00072 -0.00191
O28 -0.00020 -0.00024 -0.00247
O29 -0.00087 -0.00111 -0.00065
O30 -0.00049 -0.00122 -0.00243
O31 -0.00055 -0.00002 0.00215
O32 -0.00041 -0.00003 0.00117
O33 0.00053 0.00113 0.00113
O34 -0.00218 -0.00276 0.00209
O35 0.00030 -0.00166 0.00185
O36 0.00187 0.00023 -0.00231
K1 0.00055 0.00008 -0.00293
K2 -0.00014 0.00060 0.00293
K3 -0.00044 -0.00062 0.00357
K4 -0.00055 0.00023 0.00115
K5 -0.00041 -0.00067 -0.00352
K6 0.00028 -0.00028 0.00382
K7 0.02174 0.03981 0.02313
K8 0.00031 0.00090 -0.00380
Sb1 0.00632 -0.00076 -0.00943
Sb2 0.00472 0.00539 -0.00052
Sb3 -0.00375 -0.00318 -0.00326
Sb4 -0.00213 0.00011 -0.00625
Sb5 -0.00075 -0.00338 0.00160
Sb6 -0.00159 0.00042 -0.00017
Sb7 0.00322 -0.00301 0.00094
Sb8 -0.00310 -0.00106 0.00278
Sb9 -0.00269 0.00203 -0.00078
Sb10 0.00009 -0.00280 0.00202
Sb11 -0.00362 0.00340 0.00628
Sb12 0.00171 0.00078 0.00245
Au1 -0.00006 0.00089 0.00052
Au2 -0.00086 0.00048 -0.00010
Tl1 -0.00393 -0.01226 0.00265
Tl2 0.00033 -0.00864 -0.00484

K7 moved by 0.00338 -0.00012 0.01461
O1 0.00011 -0.00320 0.00247
O2 -0.00056 -0.00089 0.00351
O3 0.00092 0.00684 0.01305
O4 -0.00107 0.00025 -0.00237
O5 -0.00015 -0.00058 -0.00103
O6 -0.00090 -0.00147 -0.00443
O7 0.00149 -0.00118 -0.00231
O8 0.00130 0.00023 0.00014
O9 0.00000 -0.00074 -0.00355
O10 -0.00027 -0.00007 0.00127
O11 -0.00179 0.00067 -0.00029
O12 0.01002 0.00771 0.01981
O13 -0.00285 0.00124 -0.00225
O14 -0.00004 0.00160 -0.00005
O15 -0.00079 -0.00022 -0.00066
O16 0.00129 -0.00094 -0.00127
O17 -0.00061 0.00034 -0.00257
O18 -0.00150 0.00047 -0.00085
O19 0.00012 0.00033 -0.00129
O20 -0.00164 -0.00037 -0.00374
O21 0.00033 0.00133 -0.00113
O22 0.00096 0.00166 -0.00028
O23 0.00026 -0.00248 -0.00016
O24 0.00044 0.00073 0.00184
O25 -0.00014 0.00247 -0.00043
O26 -0.00256 -0.00124 0.00300
O27 0.00042 0.00043 -0.00018
O28 -0.00009 -0.00017 -0.00310
O29 0.00054 0.00071 -0.00395
O30 0.00008 -0.00031 -0.00314
O31 -0.00170 -0.00150 0.00051
O32 -0.00062 0.00016 0.00012
O33 0.00032 0.00080 0.00072
O34 -0.00174 0.00164 0.00690
O35 0.00122 0.00169 0.00317
O36 0.00187 0.00130 0.00010
K1 0.00043 0.00012 -0.00111
K2 -0.00010 0.00029 0.00521
K3 -0.00046 -0.00029 0.00546
K4 -0.00024 -0.00026 -0.00224
K5 -0.00043 -0.00034 -0.00168
K6 0.00029 -0.00031 0.00574
K7 -0.00151 -0.03101 -0.07587
K8 0.00049 0.00051 -0.00125
Sb1 -0.00348 0.00941 0.01095
Sb2 -0.00832 0.00589 0.01258
Sb3 0.00686 0.00221 0.00499
Sb4 0.00969 0.00584 0.01307
Sb5 0.00076 -0.00279 0.00210
Sb6 0.00334 -0.00378 0.00439
Sb7 0.00002 -0.00085 0.00270
Sb8 -0.00369 -0.00302 0.00435
Sb9 0.00000 -0.00138 -0.00072
Sb10 0.00180 -0.00029 0.00240
Sb11 -0.00904 -0.00409 0.00780
Sb12 -0.00087 0.00073 0.00269
Au1 0.00054 -0.00022 -0.00347
Au2 0.00107 -0.00012 -0.00332
Tl1 0.00000 0.00254 -0.00437
Tl2 0.00016 0.00400 -0.00798

K7 moved by -0.00338 0.00012 -0.01461
O1 -0.00315 -0.00012 -0.00062
O2 0.00092 -0.00006 -0.00451
O3 -0.00178 -0.00734 -0.01486
O4 0.00088 -0.00104 0.00101
O5 0.00072 -0.00050 0.00046
O6 0.00052 0.00168 0.00273
O7 -0.00118 -0.00038 0.00342
O8 -0.00078 0.00225 0.00215
O9 0.00021 -0.00086 0.00378
O10 0.00073 0.00128 -0.00107
O11 0.00194 -0.00053 -0.00031
O12 -0.00910 -0.00691 -0.01583
O13 0.00308 -0.00097 0.00031
O14 0.00061 -0.00164 -0.00093
O15 -0.00044 -0.00164 -0.00097
O16 -0.00005 0.00126 0.00108
O17 -0.00040 0.00041 -0.00111
O18 -0.00009 -0.00029 0.00125
O19 -0.00039 -0.00175 0.00125
O20 0.00103 0.00092 0.00280
O21 0.00060 0.00022 0.00092
O22 0.00256 0.00032 -0.00278
O23 -0.00108 0.00299 -0.00119
O24 0.00048 -0.00028 -0.00031
O25 0.00020 -0.00023 -0.00293
O26 0.00099 0.00210 0.00029
O27 -0.00100 -0.00092 -0.00177
O28 -0.00192 -0.00153 0.00169
O29 -0.00069 -0.00043 0.00290
O30 -0.00186 -0.00126 -0.00139
O31 0.00009 0.00051 0.00268
O32 -0.00046 -0.00167 0.00244
O33 0.00059 0.00068 0.00229
O34 0.00201 -0.00185 -0.00342
O35 0.00009 -0.00280 0.00039
O36 -0.00069 -0.00032 -0.00367
K1 0.00078 0.00011 -0.00479
K2 -0.00033 0.00089 0.00087
K3 -0.00046 -0.00068 0.00198
K4 -0.00095 -0.00015 0.00412
K5 -0.00025 -0.00062 -0.00510
K6 0.00049 -0.00047 0.00182
K7 0.00150 0.03166 0.07415
K8 -0.00010 0.00083 -0.00604
Sb1 0.00550 -0.01111 -0.01651
Sb2 0.00997 -0.00634 -0.01316
Sb3 -0.00679 -0.00440 -0.00520
Sb4 -0.00853 -0.00735 -0.01280
Sb5 -0.00165 0.00552 -0.00288
Sb6 -0.00417 0.00445 -0.00361
Sb7 0.00127 -0.00221 0.00059
Sb8 0.00293 0.00539 -0.00260
Sb9 -0.00224 0.00187 -0.00193
Sb10 0.00048 -0.00079 0.00148
Sb11 0.00985 0.00540 -0.00889
Sb12 0.00116 0.00141 0.00162
Au1 -0.00174 0.00153 0.00439
Au2 -0.00012 0.00029 0.00335
Tl1 -0.00023 -0.00274 0.00950
Tl2 0.00048 -0.00173 0.00342

K8 moved by 0.01500 0.00000 0.00001
O1 -0.00191 -0.00161 0.00082
O2 -0.00046 -0.00094 -0.00056
O3 0.00001 0.00100 -0.00219
O4 0.01659 0.00817 -0.01206
O5 -0.00011 -0.00309 0.00004
O6 0.00301 0.00011 -0.00088
O7 -0.00184 -0.00088 0.00087
O8 -0.00155 0.00229 0.00003
O9 0.00545 0.00008 0.00156
O10 0.00034 -0.00054 -0.00008
O11 -0.00131 -0.00078 0.00181
O12 0.00236 0.00003 0.00142
O13 0.00143 0.00009 0.00018
O14 0.00035 0.00032 -0.00061
O15 -0.00111 -0.00078 -0.00059
O16 0.00023 0.00272 -0.00006
O17 -0.00274 0.00359 0.00202
O18 0.00124 0.00008 0.00024
O19 0.00041 0.00003 -0.00023
O20 0.00337 -0.00024 -0.00050
O21 -0.00024 0.00182 -0.00009
O22 0.00225 0.00168 0.00041
O23 -0.00040 0.00144 -0.00048
O24 0.00066 0.00017 0.00072
O25 -0.00006 0.00088 -0.00168
O26 -0.00074 0.00016 0.00229
O27 -0.00033 -0.00050 -0.00050
O28 -0.00346 -0.00396 -0.00452
O29 0.01689 -0.00823 0.00994
O30 -0.00574 -0.00068 -0.00256
O31 0.00197 -0.00004 0.00172
O32 -0.00091 -0.00145 0.00093
O33 -0.00051 -0.00050 0.00286
O34 -0.00099 0.00075 -0.00071
O35 0.00116 -0.00159 -0.00019
O36 -0.00100 0.00049 -0.00181
K1 0.00212 -0.00012 -0.00296
K2 0.00029 0.00733 0.00537
K3 0.00002 -0.00721 0.00607
K4 -0.00036 -0.00023 0.00089
K5 0.00108 -0.00029 -0.00341
K6 0.01286 -0.00032 -0.00113
K7 -0.00008 0.00041 -0.00041
K8 -0.05885 -0.00027 -0.00454
Sb1 -0.00056 -0.00890 0.00201
Sb2 0.00426 0.00004 0.00312
Sb3 -0.00183 0.00624 -0.00460
Sb4 -0.00761 -0.00066 0.00011
Sb5 -0.00306 0.00757 0.00230
Sb6 -0.00007 -0.00244 -0.00164
Sb7 -0.00203 -0.00682 -0.00069
Sb8 0.00066 0.00157 0.00090
Sb9 0.00838 0.00020 -0.00898
Sb10 0.00076 0.00122 0.00077
Sb11 0.00949 0.00067 0.00686
Sb12 0.00214 0.00024 0.00203
Au1 -0.00058 0.00073 -0.00010
Au2 0.00049 0.00002 -0.00016
Tl1 -0.00004 -0.00006 0.00251
Tl2 0.00018 0.00100 -0.00190

K8 moved by -0.01500 0.00000 -0.00001
O1 -0.00113 -0.00172 0.00104
O2 0.00060 -0.00013 -0.00017
O3 -0.00081 -0.00084 0.00126
O4 -0.01612 -0.00839 0.00998
O5 0.00067 0.00201 -0.00060
O6 -0.00337 0.00011 -0.00085
O7 0.00217 -0.00068 0.00022
O8 0.00207 0.00020 0.00225
O9 -0.00506 -0.00164 -0.00109
O10 0.00012 0.00175 0.00028
O11 0.00149 0.00091 -0.00243
O12 -0.00219 0.00003 0.00142
O13 -0.00105 0.00012 -0.00192
O14 0.00021 -0.00034 -0.00036
O15 -0.00014 -0.00107 -0.00104
O16 0.00102 -0.00241 -0.00013
O17 0.00174 -0.00280 -0.00567
O18 -0.00282 0.00022 0.00024
O19 -0.00068 -0.00144 0.00019
O20 -0.00405 0.00088 -0.00032
O21 0.00116 -0.00028 -0.00013
O22 0.00130 0.00030 -0.00347
O23 -0.00043 -0.00091 -0.00088
O24 0.00026 0.00026 0.00077
O25 0.00012 0.00135 -0.00165
O26 -0.00086 0.00068 0.00105
O27 -0.00025 0.00002 -0.00145
O28 0.00144 0.00229 0.00314
O29 -0.01784 0.00910 -0.01174
O30 0.00396 -0.00090 -0.00195
O31 -0.00360 -0.00098 0.00153
O32 -0.00017 -0.00008 0.00163
O33 0.00140 0.00199 0.00014
O34 0.00149 -0.00107 0.00388
O35 0.00015 0.00063 0.00360
O36 0.00217 0.00048 -0.00175
K1 -0.00092 0.00038 -0.00294
K2 -0.00075 -0.00611 0.00074
K3 -0.00100 0.00620 0.00139
K4 -0.00085 -0.00017 0.00098
K5 -0.00177 -0.00069 -0.00336
K6 -0.01241 -0.00046 0.00883
K7 0.00040 0.00040 -0.00112
K8 0.05965 0.00007 -0.00166
Sb1 0.00270 0.00704 -0.00776
Sb2 -0.00280 -0.00037 -0.00351
Sb3 0.00184 -0.00846 0.00433
Sb4 0.00891 -0.00075 0.00023
Sb5 0.00228 -0.00483 -0.00307
Sb6 -0.00072 0.00305 0.00243
Sb7 0.00322 0.00376 0.00399
Sb8 -0.00144 0.00081 0.00088
Sb9 -0.01061 0.00032 0.00620
Sb10 0.00157 -0.00226 0.00309
Sb11 -0.00860 0.00069 -0.00810
Sb12 -0.00185 0.00188 0.00229
Au1 -0.00062 0.00056 0.00103
Au2 0.00046 0.00015 0.00017
Tl1 -0.00015 -0.00009 0.00265
Tl2 0.00044 0.00122 -0.00271

K8 moved by 0.00746 0.01301 0.00001
O1 -0.00173 -0.00159 0.00099
O2 -0.00029 -0.00083 -0.00056
O3 0.00020 0.00132 -0.00165
O4 0.01581 0.00991 -0.01212
O5 -0.00217 -0.00468 0.00011
O6 0.00145 -0.00382 0.00303
O7 -0.00109 -0.00080 0.00054
O8 -0.00011 0.00205 0.00129
O9 0.00330 0.00217 0.00141
O10 -0.00066 -0.00107 0.00019
O11 -0.00145 -0.00052 0.00184
O12 0.00132 -0.00023 0.00347
O13 0.00060 0.00006 -0.00134
O14 0.00060 -0.00026 -0.00105
O15 -0.00049 -0.00108 -0.00076
O16 0.00265 -0.00148 -0.00042
O17 0.00117 0.00322 -0.00189
O18 0.00011 0.01767 0.01082
O19 0.00055 -0.00209 -0.00142
O20 0.00076 0.00299 -0.00055
O21 0.00082 0.00011 0.00027
O22 0.00257 0.00243 -0.00157
O23 0.00059 -0.00022 -0.00049
O24 0.00041 -0.00144 -0.00139
O25 -0.00001 0.00039 -0.00147
O26 -0.00124 0.00099 0.00332
O27 -0.00053 -0.00068 -0.00058
O28 -0.00488 -0.00138 -0.00444
O29 0.00098 0.00185 -0.00052
O30 -0.00332 0.00030 -0.00220
O31 0.00073 0.00343 0.00154
O32 -0.00153 -0.00250 0.00092
O33 -0.00133 -0.00043 0.00262
O34 0.00042 0.00018 0.00151
O35 0.00006 0.00037 -0.00020
O36 -0.00021 0.00096 -0.00187
K1 0.00164 0.00111 -0.00295
K2 0.00620 0.01187 0.00800
K3 -0.00573 0.00379 0.00120
K4 -0.00051 -0.00006 0.00098
K5 0.00005 0.00083 -0.00338
K6 0.00686 -0.00313 0.00124
K7 0.00003 0.00019 -0.00072
K8 -0.03015 -0.04894 -0.00387
Sb1 -0.00604 -0.00017 -0.00580
Sb2 0.00319 -0.00140 0.00201
Sb3 0.00458 0.00660 -0.00730
Sb4 -0.00340 -0.00759 0.00031
Sb5 0.00429 0.00993 0.00680
Sb6 -0.00204 0.00066 0.00144
Sb7 -0.00625 0.00086 0.00612
Sb8 -0.00010 0.00221 0.00088
Sb9 0.00466 -0.00501 -0.00600
Sb10 0.00285 0.00270 -0.00114
Sb11 0.00408 -0.00446 0.00211
Sb12 0.00162 0.00252 0.00220
Au1 -0.00054 0.00078 0.00047
Au2 0.00048 0.00008 -0.00025
Tl1 -0.00008 0.00023 0.00214
Tl2 0.00023 0.00112 -0.00186

K8 moved by -0.00746 -0.01301 -0.00001
O1 -0.00131 -0.00175 0.00088
O2 0.00043 -0.00023 -0.00016
O3 -0.00101 -0.00117 0.00072
O4 -0.01517 -0.01036 0.01002
O5 0.00274 0.00361 -0.00065
O6 -0.00176 0.00403 -0.00471
O7 0.00141 -0.00075 0.00057
O8 0.00064 0.00041 0.00101
O9 -0.00297 -0.00379 -0.00105
O10 0.00112 0.00228 0.00002
O11 0.00162 0.00067 -0.00247
O12 -0.00113 0.00030 -0.00062
O13 -0.00022 0.00015 -0.00038
O14 -0.00003 0.00024 0.00008
O15 -0.00076 -0.00077 -0.00087
O16 -0.00142 0.00182 0.00024
O17 -0.00218 -0.00248 -0.00180
O18 -0.00155 -0.01835 -0.01113
O19 -0.00080 0.00068 0.00136
O20 -0.00138 -0.00241 -0.00035
O21 0.00009 0.00145 -0.00048
O22 0.00096 -0.00046 -0.00150
O23 -0.00142 0.00074 -0.00087
O24 0.00050 0.00189 0.00290
O25 0.00006 0.00185 -0.00187
O26 -0.00036 -0.00016 0.00001
O27 -0.00005 0.00021 -0.00137
O28 0.00290 -0.00036 0.00306
O29 -0.00104 -0.00164 -0.00045
O30 0.00152 -0.00188 -0.00234
O31 -0.00239 -0.00459 0.00187
O32 0.00043 0.00099 0.00162
O33 0.00224 0.00191 0.00038
O34 0.00007 -0.00049 0.00165
O35 0.00127 -0.00136 0.00362
O36 0.00139 0.00001 -0.00171
K1 -0.00041 -0.00089 -0.00295
K2 -0.00645 -0.01040 -0.00177
K3 0.00488 -0.00476 0.00627
K4 -0.00071 -0.00034 0.00089
K5 -0.00074 -0.00178 -0.00339
K6 -0.00609 0.00243 0.00634
K7 0.00029 0.00062 -0.00081
K8 0.02907 0.05073 -0.00232
Sb1 0.00812 -0.00180 0.00007
Sb2 -0.00172 0.00106 -0.00244
Sb3 -0.00453 -0.00883 0.00693
Sb4 0.00469 0.00625 0.00003
Sb5 -0.00519 -0.00723 -0.00772
Sb6 0.00125 -0.00009 -0.00066
Sb7 0.00757 -0.00393 -0.00286
Sb8 -0.00066 0.00013 0.00089
Sb9 -0.00692 0.00551 0.00334
Sb10 -0.00054 -0.00374 0.00505
Sb11 -0.00310 0.00591 -0.00322
Sb12 -0.00135 -0.00038 0.00211
Au1 -0.00066 0.00052 0.00047
Au2 0.00047 0.00009 0.00026
Tl1 -0.00011 -0.00038 0.00301
Tl2 0.00040 0.00110 -0.00275

K8 moved by 0.00338 -0.00012 0.01461
O1 -0.00217 -0.00154 -0.00136
O2 -0.00069 -0.00109 -0.00187
O3 -0.00148 0.00191 -0.00494
O4 -0.00772 -0.00502 0.00712
O5 0.00016 -0.00110 0.00041
O6 0.00065 0.00303 -0.00033
O7 -0.00132 -0.00129 0.00060
O8 -0.00168 0.00255 0.00027
O9 0.00253 0.00071 0.00365
O10 0.00002 0.00048 -0.00135
O11 0.00091 0.00019 -0.00167
O12 0.00042 0.00221 -0.00115
O13 0.00032 -0.00096 -0.00412
O14 0.00068 -0.00076 -0.00187
O15 0.00005 -0.00137 -0.00210
O16 0.00043 0.00093 0.00061
O17 0.00140 -0.00040 -0.00129
O18 -0.00025 0.01251 0.01004
O19 -0.00033 -0.00241 -0.00036
O20 0.00015 -0.00050 0.00073
O21 0.00139 0.00031 -0.00004
O22 0.00269 0.00068 -0.00438
O23 -0.00006 0.00063 -0.00181
O24 0.00031 -0.00082 -0.00153
O25 -0.00013 0.00149 -0.00382
O26 0.00067 0.00073 -0.00296
O27 -0.00054 -0.00013 -0.00232
O28 -0.00402 -0.00275 -0.00129
O29 0.01461 -0.00799 0.01132
O30 -0.00182 -0.00092 -0.00207
O31 0.00081 -0.00048 0.00292
O32 -0.00066 0.00005 0.00107
O33 0.00192 0.00111 0.00146
O34 -0.00104 0.00040 -0.00086
O35 -0.00075 -0.00178 -0.00129
O36 0.00020 0.00013 -0.00404
K1 0.00095 0.00008 -0.00534
K2 0.00219 0.00624 0.00008
K3 0.00191 -0.00627 0.00109
K4 -0.00058 -0.00017 0.00276
K5 0.00000 -0.00048 -0.00573
K6 -0.00136 -0.00042 -0.00073
K7 0.00032 0.00046 0.00167
K8 -0.01434 0.00099 -0.07249
Sb1 0.00436 -0.00952 0.00245
Sb2 0.00803 -0.00164 0.00581
Sb3 -0.00359 -0.00603 0.00311
Sb4 -0.00193 -0.00167 0.02563
Sb5 0.00279 0.00883 0.00476
Sb6 -0.00244 0.00568 0.00431
Sb7 -0.00356 0.00247 0.00568
Sb8 -0.00044 0.00179 0.00210
Sb9 -0.00654 0.00140 0.00238
Sb10 -0.00251 -0.00431 0.00663
Sb11 0.01030 0.00125 0.00586
Sb12 0.00075 0.00150 0.00492
Au1 -0.00046 0.00051 0.00332
Au2 0.00023 0.00033 0.00317
Tl1 -0.00018 -0.00061 0.00600
Tl2 0.00044 0.00090 0.00120

K8 moved by -0.00338 0.00012 -0.01461
O1 -0.00087 -0.00179 0.00322
O2 0.00082 0.00003 0.00114
O3 0.00066 -0.00174 0.00397
O4 0.00781 0.00438 -0.00856
O5 0.00040 0.00004 -0.00099
O6 -0.00102 -0.00281 -0.00142
O7 0.00161 -0.00027 0.00053
O8 0.00218 -0.00006 0.00203
O9 -0.00189 -0.00220 -0.00285
O10 0.00044 0.00074 0.00152
O11 -0.00073 -0.00005 0.00103
O12 -0.00026 -0.00218 0.00398
O13 0.00006 0.00115 0.00235
O14 -0.00012 0.00074 0.00091
O15 -0.00129 -0.00049 0.00046
O16 0.00081 -0.00061 -0.00081
O17 -0.00240 0.00114 -0.00243
O18 -0.00129 -0.01296 -0.00989
O19 0.00006 0.00098 0.00033
O20 -0.00087 0.00115 -0.00145
O21 -0.00046 0.00123 -0.00016
O22 0.00083 0.00130 0.00129
O23 -0.00076 -0.00011 0.00044
O24 0.00060 0.00126 0.00300
O25 0.00019 0.00077 0.00048
O26 -0.00225 0.00012 0.00625
O27 -0.00004 -0.00034 0.00038
O28 0.00202 0.00106 -0.00017
O29 -0.01569 0.00882 -0.01286
O30 0.00004 -0.00067 -0.00248
O31 -0.00247 -0.00072 0.00058
O32 -0.00041 -0.00155 0.00151
O33 -0.00100 0.00037 0.00157
O34 0.00154 -0.00072 0.00401
O35 0.00212 0.00084 0.00469
O36 0.00098 0.00084 0.00043
K1 0.00026 0.00015 -0.00057
K2 -0.00262 -0.00506 0.00593
K3 -0.00284 0.00528 0.00627
K4 -0.00063 -0.00023 -0.00087
K5 -0.00068 -0.00049 -0.00106
K6 0.00222 -0.00036 0.00823
K7 0.00000 0.00035 -0.00319
K8 0.01513 0.00025 0.06446
Sb1 -0.00229 0.00770 -0.00815
Sb2 -0.00645 0.00131 -0.00617
Sb3 0.00366 0.00377 -0.00329
Sb4 0.00317 0.00029 -0.02458
Sb5 -0.00365 -0.00618 -0.00550
Sb6 0.00161 -0.00500 -0.00350
Sb7 0.00484 -0.00556 -0.00232
Sb8 -0.00034 0.00057 -0.00035
Sb9 0.00426 -0.00085 -0.00493
Sb10 0.00476 0.00320 -0.00274
Sb11 -0.00948 0.00015 -0.00697
Sb12 -0.00045 0.00063 -0.00062
Au1 -0.00074 0.00079 -0.00237
Au2 0.00072 -0.00015 -0.00313
Tl1 -0.00001 0.00046 -0.00082
Tl2 0.00019 0.00132 -0.00579

Sb1 moved by 0.01500 0.00000 0.00001
O1 -0.00141 -0.00183 0.00094
O2 -0.00032 -0.00042 0.00042
O3 -0.00002 0.00056 -0.00062
O4 -0.01961 0.01769 -0.00317
O5 -0.01784 -0.00912 -0.00194
O6 0.11859 0.03228 0.06491
O7 -0.00100 -0.00128 0.00178
O8 0.00130 0.00093 0.00110
O9 0.00025 0.00052 -0.00103
O10 -0.01705 -0.01665 0.00546
O11 -0.01647 0.00748 0.00254
O12 0.09875 -0.03204 -0.04382
O13 0.00060 -0.00015 -0.00195
O14 0.00135 0.00051 -0.00176
O15 -0.00124 -0.00131 -0.00059
O16 0.08524 -0.03218 -0.05478
O17 0.00364 0.01480 -0.00278
O18 -0.01074 0.00565 0.00121
O19 0.00185 -0.00091 -0.00263
O20 0.00064 0.00054 -0.00084
O21 0.00087 0.00034 0.00243
O22 0.00053 0.00701 -0.00305
O23 0.04228 -0.01189 -0.00403
O24 -0.01032 0.00484 -0.00277
O25 -0.00107 0.00138 -0.00180
O26 -0.00125 -0.00030 0.00166
O27 0.00071 -0.00055 0.00088
O28 -0.00371 -0.00905 0.00056
O29 0.04316 0.01923 -0.00436
O30 -0.01288 -0.00593 0.00052
O31 -0.00148 0.00006 0.00226
O32 -0.00278 -0.00078 0.00115
O33 -0.00041 -0.00043 0.00131
O34 0.07189 0.01818 0.04456
O35 0.00522 -0.01463 0.00173
O36 -0.00874 -0.00462 -0.00556
K1 0.01093 0.00137 -0.01077
K2 0.00368 -0.00019 0.00966
K3 -0.00090 -0.00289 -0.00033
K4 0.00599 -0.00048 0.00713
K5 -0.00334 0.00669 0.00056
K6 0.00078 0.00190 0.00130
K7 -0.00667 -0.00174 -0.00378
K8 -0.00145 -0.00657 0.00010
Sb1 -0.58958 -0.00093 0.00159
Sb2 0.00184 -0.00033 -0.00049
Sb3 0.15416 -0.00047 -0.00962
Sb4 -0.00051 -0.00110 0.00070
Sb5 0.02363 0.02120 -0.00125
Sb6 -0.00349 -0.00048 0.00143
Sb7 0.01751 -0.08245 0.02963
Sb8 0.00218 0.00111 -0.00068
Sb9 0.02243 -0.01882 -0.00109
Sb10 0.00348 0.00040 0.00153
Sb11 0.01674 0.08263 -0.01913
Sb12 -0.00156 0.00235 0.00346
Au1 -0.00047 0.00024 0.00064
Au2 0.00064 -0.00008 0.00278
Tl1 -0.00571 0.00952 -0.00990
Tl2 0.00117 0.00122 -0.00139

Sb1 moved by -0.01500 0.00000 -0.00001
O1 -0.00163 -0.00150 0.00092
O2 0.00045 -0.00064 -0.00116
O3 -0.00078 -0.00040 -0.00031
O4 0.01927 -0.01840 0.00185
O5 0.01848 0.00800 0.00134
O6 -0.11029 -0.02868 -0.05979
O7 0.00131 -0.00026 -0.00067
O8 -0.00078 0.00155 0.00120
O9 -0.00002 -0.00213 0.00124
O10 0.01740 0.01781 -0.00527
O11 0.01669 -0.00730 -0.00309
O12 -0.09174 0.02913 0.04080
O13 -0.00022 0.00036 0.00020
O14 -0.00079 -0.00054 0.00080
O15 0.00000 -0.00055 -0.00104
O16 -0.08763 0.03659 0.05874
O17 -0.00462 -0.01395 -0.00084
O18 0.00908 -0.00546 -0.00083
O19 -0.00211 -0.00051 0.00259
O20 -0.00125 0.00002 -0.00010
O21 0.00005 0.00121 -0.00264
O22 0.00297 -0.00497 -0.00002
O23 -0.04275 0.01173 0.00309
O24 0.01120 -0.00452 0.00426
O25 0.00113 0.00087 -0.00153
O26 -0.00033 0.00113 0.00164
O27 -0.00128 0.00007 -0.00281
O28 0.00166 0.00725 -0.00199
O29 -0.04286 -0.01833 0.00289
O30 0.01105 0.00448 -0.00501
O31 -0.00013 -0.00106 0.00093
O32 0.00170 -0.00073 0.00140
O33 0.00132 0.00190 0.00171
O34 -0.07476 -0.02181 -0.04522
O35 -0.00385 0.01357 0.00161
O36 0.00985 0.00557 0.00199
K1 -0.00977 -0.00113 0.00499
K2 -0.00409 0.00137 -0.00353
K3 -0.00002 0.00193 0.00777
K4 -0.00722 0.00007 -0.00533
K5 0.00263 -0.00765 -0.00734
K6 0.00002 -0.00268 0.00626
K7 0.00697 0.00258 0.00231
K8 0.00181 0.00788 -0.00736
Sb1 0.57924 -0.00219 -0.00862
Sb2 -0.00033 -0.00002 0.00008
Sb3 -0.15112 -0.00177 0.00917
Sb4 0.00180 -0.00028 -0.00022
Sb5 -0.02449 -0.01825 0.00056
Sb6 0.00270 0.00112 -0.00065
Sb7 -0.01593 0.08005 -0.02635
Sb8 -0.00296 0.00124 0.00244
Sb9 -0.02466 0.01911 -0.00167
Sb10 -0.00120 -0.00146 0.00235
Sb11 -0.01547 -0.08181 0.01797
Sb12 0.00184 -0.00021 0.00084
Au1 -0.00073 0.00106 0.00031
Au2 0.00032 0.00024 -0.00274
Tl1 0.00543 -0.00967 0.01509
Tl2 -0.00054 0.00101 -0.00323

Sb1 moved by 0.00746 0.01301 0.00001
O1 -0.00130 -0.00199 0.00170
O2 0.00050 0.00048 0.00009
O3 0.00032 -0.00081 -0.00104
O4 -0.00964 0.01059 0.00005
O5 -0.00964 -0.00665 -0.00120
O6 0.07909 0.05938 0.06010
O7 -0.00120 -0.00031 0.00189
O8 0.00054 0.00019 0.00047
O9 0.00133 -0.00009 0.00011
O10 -0.00808 -0.00648 0.00393
O11 -0.00749 0.00226 0.00097
O12 0.03162 0.02930 0.00663
O13 0.00028 0.00068 -0.00171
O14 0.00159 0.00082 -0.00157
O15 -0.00172 -0.00052 -0.00136
O16 0.00623 0.04630 0.00484
O17 -0.00200 -0.01218 -0.00473
O18 0.00497 -0.00624 -0.00083
O19 0.00090 0.00001 -0.00262
O20 0.00069 0.00127 0.00166
O21 0.00033 0.00218 0.00013
O22 0.00141 -0.00826 0.00094
O23 0.00991 0.08270 -0.04606
O24 0.01431 -0.00254 0.00070
O25 -0.00186 0.00091 0.00073
O26 -0.00114 -0.00089 0.00107
O27 0.00038 -0.00102 0.00053
O28 -0.00339 -0.02086 0.00135
O29 0.03060 0.10727 -0.05794
O30 -0.02759 -0.00953 -0.00002
O31 -0.00060 -0.00202 0.00223
O32 -0.00145 -0.00075 0.00102
O33 -0.00075 -0.00143 0.00233
O34 0.05871 0.05832 0.04043
O35 0.00686 -0.02694 -0.00204
O36 -0.01294 -0.00882 -0.00666
K1 0.00644 -0.00479 -0.00709
K2 0.00151 -0.00116 0.00697
K3 -0.00218 0.00086 0.00584
K4 0.00331 -0.00408 0.00524
K5 0.00382 0.00930 0.00449
K6 0.00313 0.00276 -0.00295
K7 -0.00543 0.00040 0.00738
K8 -0.00752 0.00186 -0.00782
Sb1 -0.28658 -0.50384 -0.00146
Sb2 -0.00011 0.00129 -0.00059
Sb3 0.07579 -0.02754 -0.02768
Sb4 -0.00110 0.00073 -0.00016
Sb5 -0.00523 0.03308 -0.00098
Sb6 -0.00097 -0.00400 0.00133
Sb7 -0.06097 0.05042 0.01937
Sb8 0.00122 -0.00154 0.00006
Sb9 0.02639 0.01066 -0.00122
Sb10 0.00198 0.00281 0.00074
Sb11 0.07699 0.13938 0.00782
Sb12 -0.00016 0.00185 0.00250
Au1 -0.00054 0.00089 -0.00196
Au2 0.00080 0.00042 0.00347
Tl1 0.00935 0.00328 -0.01800
Tl2 0.00025 0.00266 -0.00144

Sb1 moved by -0.00746 -0.01301 -0.00001
O1 -0.00173 -0.00134 0.00017
O2 -0.00037 -0.00154 -0.00082
O3 -0.00113 0.00097 0.00010
O4 0.00953 -0.01144 -0.00134
O5 0.01027 0.00563 0.00061
O6 -0.07393 -0.05803 -0.05753
O7 0.00151 -0.00124 -0.00077
O8 -0.00001 0.00228 0.00182
O9 -0.00111 -0.00153 0.00011
O10 0.00847 0.00779 -0.00376
O11 0.00775 -0.00214 -0.00157
O12 -0.03225 -0.02915 -0.00329
O13 0.00009 -0.00048 -0.00004
O14 -0.00104 -0.00085 0.00061
O15 0.00047 -0.00134 -0.00027
O16 -0.00470 -0.04666 -0.00546
O17 0.00112 0.01288 0.00109
O18 -0.00662 0.00648 0.00123
O19 -0.00116 -0.00142 0.00258
O20 -0.00131 -0.00072 -0.00261
O21 0.00059 -0.00064 -0.00033
O22 0.00213 0.01029 -0.00400
O23 -0.01203 -0.07750 0.04073
O24 -0.01347 0.00300 0.00077
O25 0.00191 0.00134 -0.00406
O26 -0.00045 0.00173 0.00225
O27 -0.00095 0.00054 -0.00247
O28 0.00131 0.01912 -0.00281
O29 -0.03224 -0.11605 0.06368
O30 0.02593 0.00805 -0.00446
O31 -0.00102 0.00103 0.00097
O32 0.00037 -0.00075 0.00155
O33 0.00165 0.00292 0.00068
O34 -0.06377 -0.06282 -0.04271
O35 -0.00549 0.02612 0.00540
O36 0.01411 0.00974 0.00313
K1 -0.00524 0.00505 0.00121
K2 -0.00193 0.00232 -0.00088
K3 0.00124 -0.00184 0.00160
K4 -0.00453 0.00369 -0.00337
K5 -0.00447 -0.01022 -0.01114
K6 -0.00234 -0.00355 0.01054
K7 0.00577 0.00045 -0.00891
K8 0.00792 -0.00050 0.00053
Sb1 0.29358 0.51292 -0.00585
Sb2 0.00161 -0.00164 0.00017
Sb3 -0.07543 0.02472 0.02741
Sb4 0.00241 -0.00210 0.00063
Sb5 0.00450 -0.03047 0.00030
Sb6 0.00017 0.00465 -0.00055
Sb7 0.06162 -0.05347 -0.01612
Sb8 -0.00199 0.00389 0.00169
Sb9 -0.02885 -0.01007 -0.00154
Sb10 0.00030 -0.00388 0.00312
Sb11 -0.07756 -0.14074 -0.00915
Sb12 0.00044 0.00028 0.00181
Au1 -0.00066 0.00041 0.00291
Au2 0.00015 -0.00024 -0.00346
Tl1 -0.00956 -0.00344 0.02307
Tl2 0.00039 -0.00044 -0.00317

Sb1 moved by 0.00338 -0.00012 0.01461
O1 -0.00210 -0.00196 -0.00252
O2 0.00105 -0.00070 -0.00401
O3 -0.00036 0.00008 -0.00429
O4 -0.00842 0.00849 0.00966
O5 -0.01169 -0.00566 0.00589
O6 0.07452 0.03897 0.11368
O7 0.00127 -0.00064 -0.00286
O8 0.00012 0.00003 -0.00237
O9 -0.00069 0.00034 -0.00379
O10 -0.00030 0.00101 0.01214
O11 0.00252 -0.00088 0.00618
O12 -0.01673 0.02813 0.08264
O13 -0.00096 0.00019 -0.00592
O14 0.00076 -0.00060 -0.00453
O15 -0.00073 -0.00052 -0.00436
O16 -0.02679 0.01504 0.08309
O17 -0.00182 -0.00036 0.00922
O18 0.00352 -0.00389 0.00687
O19 -0.00002 -0.00206 -0.00634
O20 -0.00130 0.00113 -0.00639
O21 0.00185 0.00114 -0.00512
O22 0.00037 0.00845 0.00254
O23 0.00535 -0.04968 0.08401
O24 -0.00797 0.00218 0.01035
O25 0.00103 0.00038 -0.00674
O26 0.00005 0.00039 -0.00288
O27 -0.00152 0.00010 -0.00496
O28 -0.00034 0.00569 0.00610
O29 0.01239 -0.05128 0.09791
O30 0.00167 -0.00182 0.01006
O31 -0.00005 -0.00013 -0.00221
O32 -0.00133 -0.00171 -0.00269
O33 -0.00026 0.00131 -0.00269
O34 0.05548 0.01465 0.09908
O35 0.00441 -0.01014 0.01229
O36 -0.00682 -0.00500 0.00217
K1 -0.00474 -0.00088 -0.00064
K2 0.00422 -0.00011 0.00942
K3 -0.00180 0.00210 0.00748
K4 0.00630 -0.00112 0.00683
K5 0.00183 0.00865 0.00162
K6 -0.00168 -0.00255 0.00792
K7 -0.00312 0.00821 0.01259
K8 0.00467 -0.00708 0.00140
Sb1 -0.12633 0.00340 -0.45123
Sb2 0.00104 -0.00029 0.00701
Sb3 0.03313 -0.02618 -0.07158
Sb4 0.00104 -0.00246 0.00894
Sb5 0.00503 0.00593 -0.02278
Sb6 -0.00031 -0.00027 0.01052
Sb7 0.02837 -0.01029 -0.06240
Sb8 -0.00237 0.00129 0.00847
Sb9 0.00533 -0.00394 -0.02180
Sb10 0.00176 0.00009 0.00987
Sb11 -0.01747 0.03499 -0.07668
Sb12 0.00093 0.00339 0.01046
Au1 -0.00025 0.00056 0.00294
Au2 0.00016 0.00075 0.00342
Tl1 -0.01214 -0.00632 0.01942
Tl2 0.00022 0.00149 -0.00042

Sb1 moved by -0.00338 0.00012 -0.01461
O1 -0.00094 -0.00137 0.00436
O2 -0.00093 -0.00035 0.00330
O3 -0.00045 0.00010 0.00336
O4 0.00821 -0.00931 -0.01092
O5 0.01233 0.00461 -0.00645
O6 -0.06738 -0.03603 -0.11109
O7 -0.00096 -0.00091 0.00399
O8 0.00041 0.00243 0.00467
O9 0.00089 -0.00196 0.00401
O10 0.00078 0.00029 -0.01203
O11 -0.00230 0.00102 -0.00679
O12 0.01827 -0.02863 -0.08021
O13 0.00134 0.00002 0.00418
O14 -0.00019 0.00056 0.00355
O15 -0.00050 -0.00134 0.00272
O16 0.02670 -0.01371 -0.08282
O17 0.00086 0.00117 -0.01286
O18 -0.00516 0.00410 -0.00646
O19 -0.00026 0.00061 0.00625
O20 0.00068 -0.00054 0.00541
O21 -0.00090 0.00041 0.00489
O22 0.00315 -0.00643 -0.00565
O23 -0.00671 0.05486 -0.08799
O24 0.00886 -0.00178 -0.00892
O25 -0.00098 0.00186 0.00342
O26 -0.00163 0.00045 0.00617
O27 0.00094 -0.00059 0.00302
O28 -0.00169 -0.00746 -0.00752
O29 -0.01340 0.04823 -0.09746
O30 -0.00355 0.00025 -0.01456
O31 -0.00156 -0.00086 0.00540
O32 0.00025 0.00019 0.00527
O33 0.00116 0.00016 0.00572
O34 -0.05989 -0.01903 -0.09990
O35 -0.00303 0.00914 -0.00899
O36 0.00797 0.00593 -0.00582
K1 0.00591 0.00111 -0.00531
K2 -0.00457 0.00129 -0.00333
K3 0.00085 -0.00304 -0.00006
K4 -0.00762 0.00070 -0.00498
K5 -0.00247 -0.00952 -0.00841
K6 0.00244 0.00174 -0.00038
K7 0.00351 -0.00758 -0.01429
K8 -0.00424 0.00831 -0.00870
Sb1 0.12694 -0.00550 0.44643
Sb2 0.00049 -0.00008 -0.00744
Sb3 -0.03320 0.02391 0.07111
Sb4 0.00028 0.00104 -0.00845
Sb5 -0.00592 -0.00318 0.02206
Sb6 -0.00051 0.00093 -0.00969
Sb7 -0.02695 0.00707 0.06592
Sb8 0.00156 0.00105 -0.00673
Sb9 -0.00760 0.00445 0.01917
Sb10 0.00052 -0.00115 -0.00602
Sb11 0.01852 -0.03359 0.07576
Sb12 -0.00064 -0.00120 -0.00614
Au1 -0.00095 0.00074 -0.00195
Au2 0.00079 -0.00059 -0.00335
Tl1 0.01206 0.00627 -0.01432
Tl2 0.00041 0.00073 -0.00414

Sb2 moved by 0.01500 0.00000 0.00001
O1 0.05515 -0.01973 0.02496
O2 0.04229 0.01079 -0.00504
O3 0.08293 0.01783 -0.03351
O4 0.00163 -0.00072 -0.00370
O5 0.00147 -0.00049 -0.00021
O6 -0.00111 0.00087 -0.00157
O7 0.10282 0.04506 -0.07013
O8 0.03995 -0.01857 -0.00600
O9 0.10916 -0.02814 0.06187
O10 -0.00082 -0.00014 0.00122
O11 0.00050 -0.00131 -0.00155
O12 0.00081 0.00034 0.00168
O13 -0.01854 0.01642 0.00258
O14 0.00440 0.01157 -0.00125
O15 -0.01182 -0.00591 -0.00477
O16 0.00021 -0.00012 0.00044
O17 -0.00048 0.00079 -0.00426
O18 -0.00018 -0.00069 -0.00089
O19 -0.00240 0.00685 0.00079
O20 -0.01852 0.00773 -0.00271
O21 -0.01002 -0.00496 0.00084
O22 0.00015 0.00015 -0.01000
O23 -0.00078 0.00170 -0.00093
O24 0.00308 0.00058 0.00214
O25 -0.00174 -0.00519 -0.00296
O26 -0.01491 -0.00630 0.00659
O27 -0.00862 0.00442 -0.00132
O28 -0.00212 -0.00044 0.00055
O29 -0.00197 0.00028 -0.00033
O30 -0.00096 -0.00043 -0.00006
O31 -0.02042 -0.01852 -0.00087
O32 0.00431 -0.01459 0.00117
O33 -0.00818 0.00510 0.00381
O34 -0.00035 0.00010 0.00267
O35 0.00021 -0.00053 0.00272
O36 -0.00102 0.00065 -0.00047
K1 0.00010 0.00244 -0.00685
K2 -0.00276 -0.00610 0.00723
K3 -0.00191 0.00639 0.00743
K4 0.00030 0.00011 0.00057
K5 -0.00008 -0.00261 -0.00526
K6 0.01020 -0.00152 -0.00353
K7 -0.00275 -0.00252 -0.00948
K8 0.00372 0.00148 0.00296
Sb1 0.00215 -0.00255 -0.00285
Sb2 -0.56189 -0.03543 0.02827
Sb3 -0.00128 -0.00069 0.00123
Sb4 0.15157 0.00014 -0.00638
Sb5 0.00016 0.00139 -0.00211
Sb6 0.02475 -0.01816 0.00134
Sb7 -0.00234 -0.00553 0.00456
Sb8 0.01608 0.08609 0.02783
Sb9 0.00014 0.00354 0.00133
Sb10 0.02230 0.01698 0.00117
Sb11 0.00317 0.00111 -0.00235
Sb12 0.01132 -0.06726 -0.01703
Au1 0.00253 0.00438 0.02428
Au2 0.00212 -0.00030 -0.00304
Tl1 0.00132 -0.00027 0.00426
Tl2 -0.00302 0.01447 -0.01510

Sb2 moved by -0.01500 0.00000 -0.00001
O1 -0.05533 0.01385 -0.02004
O2 -0.04250 -0.01277 0.00367
O3 -0.09038 -0.02087 0.03795
O4 -0.00182 -0.00006 0.00235
O5 -0.00090 -0.00058 -0.00036
O6 0.00075 -0.00066 -0.00014
O7 -0.09809 -0.04198 0.06628
O8 -0.03992 0.02176 0.00876
O9 -0.11744 0.02967 -0.06856
O10 0.00128 0.00135 -0.00103
O11 -0.00032 0.00145 0.00094
O12 -0.00064 -0.00028 0.00115
O13 0.01906 -0.01627 -0.00430
O14 -0.00386 -0.01170 0.00033
O15 0.01062 0.00392 0.00317
O16 0.00102 0.00044 -0.00063
O17 -0.00053 -0.00004 0.00058
O18 -0.00142 0.00086 0.00131
O19 0.00217 -0.00836 -0.00082
O20 0.01784 -0.00721 0.00180
O21 0.01101 0.00652 -0.00102
O22 0.00336 0.00184 0.00700
O23 -0.00005 -0.00119 -0.00043
O24 -0.00216 -0.00013 -0.00062
O25 0.00184 0.00750 -0.00039
O26 0.01328 0.00718 -0.00334
O27 0.00809 -0.00491 -0.00066
O28 0.00011 -0.00126 -0.00196
O29 0.00180 0.00000 -0.00070
O30 -0.00081 -0.00114 -0.00448
O31 0.01894 0.01759 0.00401
O32 -0.00540 0.01317 0.00134
O33 0.00912 -0.00349 -0.00082
O34 0.00085 -0.00042 0.00051
O35 0.00112 -0.00043 0.00068
O36 0.00220 0.00033 -0.00312
K1 0.00111 -0.00221 0.00094
K2 0.00236 0.00727 -0.00115
K3 0.00102 -0.00739 -0.00002
K4 -0.00152 -0.00050 0.00132
K5 -0.00062 0.00165 -0.00152
K6 -0.00937 0.00075 0.01097
K7 0.00313 0.00331 0.00797
K8 -0.00334 -0.00013 -0.01029
Sb1 -0.00001 0.00068 -0.00289
Sb2 0.57521 0.03316 -0.02504
Sb3 0.00130 -0.00156 -0.00148
Sb4 -0.15327 -0.00156 0.00697
Sb5 -0.00103 0.00135 0.00132
Sb6 -0.02558 0.01903 -0.00065
Sb7 0.00364 0.00249 -0.00128
Sb8 -0.01719 -0.08304 -0.02606
Sb9 -0.00244 -0.00304 -0.00398
Sb10 -0.02004 -0.01825 0.00280
Sb11 -0.00224 0.00023 0.00122
Sb12 -0.01133 0.06891 0.02133
Au1 -0.00362 -0.00318 -0.02335
Au2 -0.00118 0.00048 0.00308
Tl1 -0.00151 0.00011 0.00090
Tl2 0.00365 -0.01223 0.01050

Sb2 moved by 0.00746 0.01301 0.00001
O1 0.00570 0.03162 0.00753
O2 0.02578 0.10763 0.05708
O3 0.05815 0.05135 -0.04198
O4 0.00065 0.00050 -0.00031
O5 0.00134 -0.00150 0.00120
O6 -0.00010 -0.00088 -0.00144
O7 0.09722 0.08903 -0.07051
O8 0.01166 0.10032 0.05891
O9 0.04034 0.02718 0.00658
O10 -0.00101 -0.00037 0.00120
O11 0.00001 0.00062 -0.00044
O12 0.00039 -0.00016 0.00106
O13 -0.00941 0.01069 -0.00121
O14 -0.00219 -0.01117 0.00293
O15 -0.02600 -0.00936 -0.00476
O16 -0.00009 -0.00165 0.00004
O17 -0.00035 0.00079 -0.00313
O18 -0.00170 -0.00037 0.00001
O19 -0.00076 -0.01193 -0.00099
O20 -0.00865 0.00214 -0.00171
O21 -0.01518 -0.01100 0.00257
O22 0.00151 0.00049 0.00048
O23 0.00075 -0.00022 -0.00146
O24 0.00120 -0.00032 0.00210
O25 -0.00206 -0.01718 -0.00628
O26 -0.00905 -0.00470 0.00342
O27 0.00477 -0.00495 -0.00033
O28 -0.00102 0.00005 -0.00001
O29 -0.00101 0.00012 0.00061
O30 -0.00059 0.00093 0.00046
O31 -0.01013 -0.00758 -0.00173
O32 0.00517 -0.02764 0.00440
O33 0.01521 -0.00231 0.00162
O34 0.00036 0.00009 0.00198
O35 0.00028 0.00013 0.00261
O36 0.00080 0.00110 -0.00016
K1 0.00181 0.00371 -0.00988
K2 -0.00692 0.00274 -0.00094
K3 0.00507 0.00756 0.01053
K4 0.00043 0.00081 0.00148
K5 -0.00242 0.00013 0.00005
K6 0.00513 -0.00616 -0.00067
K7 -0.00472 -0.00465 0.00108
K8 0.00213 -0.00025 -0.00172
Sb1 0.00148 -0.00020 -0.00291
Sb2 -0.31530 -0.53703 -0.00643
Sb3 -0.00077 -0.00063 -0.00011
Sb4 0.07578 -0.02836 0.02067
Sb5 0.00102 0.00290 -0.00232
Sb6 0.02942 0.01127 0.00062
Sb7 0.00008 0.00124 0.00175
Sb8 0.08207 0.14437 0.00787
Sb9 -0.00305 -0.00344 -0.00284
Sb10 -0.00399 0.02878 0.00282
Sb11 0.00143 -0.00128 -0.00308
Sb12 -0.05517 0.04917 -0.02192
Au1 0.00053 0.00163 -0.00485
Au2 0.00070 -0.00068 -0.00203
Tl1 -0.00124 0.00303 0.00710
Tl2 0.00447 0.01388 -0.01464

Sb2 moved by -0.00746 -0.01301 -0.00001
O1 -0.00905 -0.03449 -0.00596
O2 -0.02506 -0.10068 -0.05146
O3 -0.06420 -0.05292 0.04522
O4 -0.00084 -0.00128 -0.00105
O5 -0.00076 0.00043 -0.00177
O6 -0.00026 0.00109 -0.00028
O7 -0.08914 -0.08499 0.06445
O8 -0.00921 -0.10369 -0.06096
O9 -0.03940 -0.02870 -0.00593
O10 0.00148 0.00158 -0.00101
O11 0.00017 -0.00047 -0.00016
O12 -0.00022 0.00023 0.00178
O13 0.00973 -0.01043 -0.00049
O14 0.00264 0.01116 -0.00388
O15 0.02464 0.00740 0.00316
O16 0.00132 0.00198 -0.00021
O17 -0.00066 -0.00005 -0.00054
O18 0.00010 0.00053 0.00041
O19 0.00047 0.01044 0.00096
O20 0.00794 -0.00157 0.00077
O21 0.01610 0.01262 -0.00275
O22 0.00203 0.00149 -0.00348
O23 -0.00158 0.00073 0.00011
O24 -0.00029 0.00076 -0.00059
O25 0.00219 0.01944 0.00288
O26 0.00742 0.00550 -0.00015
O27 -0.00530 0.00441 -0.00164
O28 -0.00099 -0.00176 -0.00141
O29 0.00083 0.00016 -0.00165
O30 -0.00119 -0.00250 -0.00499
O31 0.00861 0.00649 0.00488
O32 -0.00627 0.02596 -0.00189
O33 -0.01423 0.00377 0.00134
O34 0.00014 -0.00040 0.00121
O35 0.00106 -0.00111 0.00078
O36 0.00038 -0.00012 -0.00342
K1 -0.00060 -0.00348 0.00393
K2 0.00646 -0.00158 0.00700
K3 -0.00601 -0.00858 -0.00321
K4 -0.00164 -0.00122 0.00041
K5 0.00174 -0.00109 -0.00683
K6 -0.00435 0.00537 0.00822
K7 0.00507 0.00543 -0.00267
K8 -0.00174 0.00160 -0.00558
Sb1 0.00067 -0.00168 -0.00284
Sb2 0.30965 0.52723 0.00695
Sb3 0.00079 -0.00164 -0.00015
Sb4 -0.07483 0.02752 -0.02017
Sb5 -0.00191 -0.00015 0.00154
Sb6 -0.03002 -0.01069 0.00007
Sb7 0.00122 -0.00425 0.00151
Sb8 -0.08119 -0.13918 -0.00593
Sb9 0.00075 0.00394 0.00018
Sb10 0.00610 -0.02971 0.00117
Sb11 -0.00051 0.00263 0.00195
Sb12 0.05607 -0.04712 0.02626
Au1 -0.00174 -0.00035 0.00563
Au2 0.00025 0.00085 0.00205
Tl1 0.00104 -0.00320 -0.00194
Tl2 -0.00389 -0.01166 0.01014

Sb2 moved by 0.00338 -0.00012 0.01461
O1 0.04143 -0.00973 0.07378
O2 0.00001 0.06341 0.09978
O3 -0.01453 -0.02486 0.07472
O4 0.00035 0.00010 -0.00726
O5 0.00025 0.00075 -0.00403
O6 -0.00088 -0.00040 -0.00514
O7 -0.03637 -0.01762 0.08989
O8 0.01165 0.04853 0.08898
O9 0.06845 -0.03584 0.11190
O10 -0.00042 0.00105 -0.00326
O11 0.00045 -0.00084 -0.00406
O12 -0.00031 -0.00067 -0.00281
O13 -0.00081 -0.00070 0.01094
O14 0.00254 0.00607 0.01030
O15 -0.00855 -0.00207 0.00869
O16 0.00125 0.00044 -0.00401
O17 -0.00201 0.00044 -0.00918
O18 -0.00092 -0.00086 -0.00397
O19 0.00073 -0.00636 0.00639
O20 -0.01266 0.00506 0.00525
O21 0.00447 0.00524 0.00600
O22 -0.00030 0.00094 -0.01254
O23 -0.00005 0.00166 -0.00415
O24 0.00114 0.00062 -0.00263
O25 -0.00092 -0.00651 0.00414
O26 0.00115 0.00073 0.00864
O27 -0.00731 0.00502 0.00556
O28 -0.00006 -0.00095 -0.00433
O29 -0.00082 0.00086 -0.00439
O30 -0.00019 -0.00156 -0.00743
O31 -0.00866 -0.00978 0.01155
O32 -0.00159 0.00165 0.01211
O33 0.00636 -0.00022 0.01088
O34 0.00057 -0.00033 -0.00181
O35 0.00126 0.00002 -0.00175
O36 -0.00064 -0.00066 -0.00615
K1 -0.00076 -0.00256 0.00128
K2 0.00195 -0.00772 0.00859
K3 0.00348 0.00665 0.00880
K4 -0.00018 -0.00018 0.00132
K5 -0.00206 0.00149 0.00114
K6 -0.00458 0.00045 0.00695
K7 -0.00752 0.00418 0.01181
K8 0.00418 0.00151 0.00310
Sb1 0.00103 -0.00159 0.00443
Sb2 -0.09974 -0.02643 -0.43530
Sb3 0.00026 -0.00230 0.00812
Sb4 0.03641 0.02710 -0.07130
Sb5 -0.00090 0.00097 0.00650
Sb6 0.00498 -0.00444 -0.02103
Sb7 0.00027 -0.00529 0.01199
Sb8 0.02749 0.00700 -0.06283
Sb9 0.00103 0.00439 0.01113
Sb10 0.00490 0.00394 -0.01981
Sb11 0.00052 0.00197 0.00758
Sb12 -0.01878 -0.02735 -0.06956
Au1 0.00447 0.00061 0.02648
Au2 0.00190 0.00039 0.00128
Tl1 0.00015 0.00030 0.00659
Tl2 -0.00257 -0.00570 0.00210

Sb2 moved by -0.00338 0.00012 -0.01461
O1 -0.04050 0.00332 -0.06866
O2 0.00039 -0.05969 -0.09808
O3 0.01264 0.02454 -0.07541
O4 -0.00053 -0.00091 0.00595
O5 0.00032 -0.00183 0.00345
O6 0.00053 0.00061 0.00342
O7 0.03827 0.01714 -0.08919
O8 -0.01044 -0.04888 -0.08765
O9 -0.07605 0.03689 -0.11637
O10 0.00089 0.00016 0.00347
O11 -0.00029 0.00096 0.00346
O12 0.00049 0.00072 0.00564
O13 0.00115 0.00097 -0.01264
O14 -0.00203 -0.00614 -0.01118
O15 0.00734 0.00019 -0.01024
O16 -0.00001 -0.00011 0.00382
O17 0.00100 0.00033 0.00552
O18 -0.00066 0.00103 0.00438
O19 -0.00097 0.00489 -0.00643
O20 0.01198 -0.00449 -0.00621
O21 -0.00350 -0.00363 -0.00621
O22 0.00381 0.00107 0.00948
O23 -0.00079 -0.00112 0.00279
O24 -0.00021 -0.00017 0.00416
O25 0.00100 0.00882 -0.00744
O26 -0.00278 0.00010 -0.00530
O27 0.00676 -0.00552 -0.00749
O28 -0.00195 -0.00075 0.00290
O29 0.00064 -0.00057 0.00333
O30 -0.00163 -0.00001 0.00291
O31 0.00707 0.00874 -0.00844
O32 0.00047 -0.00310 -0.00960
O33 -0.00538 0.00171 -0.00790
O34 -0.00007 0.00001 0.00499
O35 0.00008 -0.00097 0.00515
O36 0.00181 0.00164 0.00258
K1 0.00200 0.00281 -0.00717
K2 -0.00242 0.00897 -0.00250
K3 -0.00445 -0.00773 -0.00135
K4 -0.00103 -0.00021 0.00053
K5 0.00140 -0.00248 -0.00790
K6 0.00540 -0.00123 0.00065
K7 0.00769 -0.00330 -0.01317
K8 -0.00386 -0.00016 -0.01040
Sb1 0.00110 -0.00029 -0.01015
Sb2 0.10386 0.02423 0.43487
Sb3 -0.00025 0.00010 -0.00838
Sb4 -0.03502 -0.02845 0.07202
Sb5 0.00000 0.00177 -0.00729
Sb6 -0.00576 0.00508 0.02179
Sb7 0.00098 0.00218 -0.00868
Sb8 -0.02841 -0.00484 0.06438
Sb9 -0.00326 -0.00387 -0.01380
Sb10 -0.00264 -0.00504 0.02367
Sb11 0.00044 -0.00064 -0.00871
Sb12 0.01901 0.02946 0.07364
Au1 -0.00549 0.00051 -0.02538
Au2 -0.00095 -0.00023 -0.00131
Tl1 -0.00033 -0.00045 -0.00148
Tl2 0.00315 0.00789 -0.00678

Sb3 moved by 0.01500 0.00000 0.00001
O1 -0.00132 -0.00152 0.00246
O2 0.00102 -0.00046 -0.00163
O3 -0.00041 -0.00111 -0.00109
O4 0.04283 -0.01447 -0.00180
O5 0.08241 0.02875 0.05524
O6 0.08405 -0.01869 -0.04302
O7 0.00042 -0.00031 -0.00073
O8 0.00006 0.00216 0.00219
O9 0.00063 -0.00085 -0.00022
O10 0.04194 0.01298 0.00437
O11 0.08695 -0.03194 -0.05741
O12 0.11412 0.03905 0.05354
O13 -0.00053 0.00050 -0.00072
O14 -0.00059 0.00011 0.00087
O15 -0.00071 -0.00108 0.00060
O16 -0.01695 0.00878 0.00132
O17 -0.00297 0.00819 -0.00284
O18 -0.01067 -0.00502 -0.00087
O19 -0.00024 -0.00038 0.00252
O20 -0.00044 -0.00043 0.00053
O21 -0.00098 0.00040 0.00009
O22 0.00638 0.01408 -0.00019
O23 -0.01787 0.01763 -0.00634
O24 -0.01068 -0.00497 0.00455
O25 0.00118 0.00063 -0.00375
O26 -0.00043 0.00077 0.00177
O27 -0.00115 -0.00005 -0.00216
O28 0.00316 -0.01423 -0.00021
O29 -0.01877 -0.01761 0.00260
O30 -0.01293 0.00428 -0.00544
O31 -0.00095 -0.00109 0.00114
O32 -0.00034 -0.00069 -0.00102
O33 0.00170 0.00098 0.00129
O34 -0.01717 -0.00824 -0.00148
O35 -0.00093 -0.00812 0.00323
O36 -0.00987 0.00602 0.00237
K1 0.00962 -0.00117 0.00460
K2 -0.00880 0.00073 0.00262
K3 0.00163 -0.00113 0.00381
K4 0.00688 0.00029 -0.00541
K5 -0.00272 -0.00718 -0.00708
K6 0.00141 -0.00008 0.00373
K7 0.00219 0.00354 0.00578
K8 -0.00163 0.00696 -0.00688
Sb1 0.15220 -0.00126 -0.00407
Sb2 -0.00054 -0.00033 0.00035
Sb3 -0.57721 -0.00555 -0.01567
Sb4 0.00017 0.00037 0.00057
Sb5 0.01308 0.08225 -0.02482
Sb6 0.00222 0.00040 -0.00227
Sb7 0.02494 -0.02035 0.00263
Sb8 -0.00060 0.00179 0.00206
Sb9 0.01621 -0.08523 0.01952
Sb10 0.00020 -0.00008 0.00419
Sb11 0.02358 0.02007 -0.00101
Sb12 0.00073 -0.00124 0.00025
Au1 -0.00085 0.00037 -0.00197
Au2 0.00073 0.00029 -0.00300
Tl1 -0.00321 -0.01003 0.01733
Tl2 -0.00018 0.00253 -0.00502

Sb3 moved by -0.01500 0.00000 -0.00001
O1 -0.00171 -0.00181 -0.00060
O2 -0.00088 -0.00060 0.00090
O3 -0.00040 0.00127 0.00015
O4 -0.04340 0.01436 -0.00005
O5 -0.07851 -0.02627 -0.05175
O6 -0.09086 0.02137 0.04694
O7 -0.00010 -0.00124 0.00185
O8 0.00046 0.00031 0.00011
O9 -0.00041 -0.00077 0.00044
O10 -0.04186 -0.01268 -0.00364
O11 -0.08270 0.02805 0.05248
O12 -0.12280 -0.04287 -0.05742
O13 0.00090 -0.00029 -0.00102
O14 0.00115 -0.00014 -0.00183
O15 -0.00053 -0.00077 -0.00224
O16 0.01813 -0.00850 -0.00155
O17 0.00200 -0.00754 -0.00084
O18 0.00915 0.00520 0.00124
O19 -0.00003 -0.00104 -0.00256
O20 -0.00018 0.00099 -0.00149
O21 0.00190 0.00115 -0.00031
O22 -0.00289 -0.01220 -0.00294
O23 0.01716 -0.01717 0.00497
O24 0.01162 0.00526 -0.00306
O25 -0.00113 0.00162 0.00043
O26 -0.00115 0.00007 0.00153
O27 0.00059 -0.00043 0.00023
O28 -0.00520 0.01263 -0.00115
O29 0.01872 0.01794 -0.00362
O30 0.01119 -0.00574 0.00094
O31 -0.00066 0.00009 0.00206
O32 -0.00073 -0.00083 0.00359
O33 -0.00079 0.00050 0.00173
O34 0.01762 0.00798 0.00471
O35 0.00230 0.00724 0.00017
O36 0.01112 -0.00508 -0.00595
K1 -0.00838 0.00141 -0.01039
K2 0.00838 0.00044 0.00336
K3 -0.00255 0.00016 0.00364
K4 -0.00807 -0.00071 0.00720
K5 0.00205 0.00623 0.00031
K6 -0.00063 -0.00071 0.00384
K7 -0.00189 -0.00276 -0.00734
K8 0.00204 -0.00564 -0.00039
Sb1 -0.15308 -0.00061 -0.00149
Sb2 0.00204 -0.00002 -0.00078
Sb3 0.58910 0.00554 0.01649
Sb4 0.00115 -0.00175 -0.00008
Sb5 -0.01429 -0.07889 0.02409
Sb6 -0.00301 0.00024 0.00306
Sb7 -0.02366 0.01751 0.00078
Sb8 -0.00018 0.00056 -0.00030
Sb9 -0.01879 0.08511 -0.02217
Sb10 0.00207 -0.00098 -0.00033
Sb11 -0.02269 -0.01893 -0.00020
Sb12 -0.00045 0.00338 0.00405
Au1 -0.00035 0.00094 0.00292
Au2 0.00021 -0.00013 0.00304
Tl1 0.00312 0.00988 -0.01218
Tl2 0.00080 -0.00031 0.00043

Sb3 moved by 0.00746 0.01301 0.00001
O1 -0.00149 -0.00199 -0.00038
O2 0.00038 0.00050 -0.00115
O3 -0.00035 -0.00300 0.00123
O4 0.01567 0.07953 -0.04918
O5 0.07519 0.07502 0.05779
O6 0.03253 0.03144 0.00021
O7 0.00087 0.00031 0.00042
O8 0.00056 0.00057 0.00141
O9 0.00008 -0.00095 0.00281
O10 0.03114 0.11849 -0.05201
O11 0.00977 0.04294 -0.00215
O12 0.07927 0.06525 0.05528
O13 -0.00006 0.00059 -0.00102
O14 -0.00074 0.00085 0.00056
O15 -0.00070 -0.00029 -0.00091
O16 -0.00712 0.00229 0.00072
O17 -0.00184 -0.01240 -0.00166
O18 -0.01592 -0.01072 -0.00213
O19 -0.00003 -0.00009 0.00092
O20 -0.00089 0.00063 0.00054
O21 -0.00044 0.00104 -0.00062
O22 0.00024 -0.00791 -0.00631
O23 -0.01007 0.01121 -0.00272
O24 -0.02346 -0.00690 0.00528
O25 0.00042 0.00091 -0.00244
O26 -0.00066 -0.00001 0.00070
O27 0.00054 -0.00135 0.00000
O28 0.00472 -0.02639 -0.00374
O29 -0.00910 -0.00696 0.00308
O30 0.01383 -0.00483 -0.00229
O31 -0.00146 -0.00213 0.00175
O32 -0.00073 0.00003 -0.00079
O33 0.00120 -0.00003 0.00098
O34 -0.00934 -0.00633 0.00007
O35 -0.00087 -0.01833 0.00513
O36 0.00431 -0.00377 -0.00277
K1 0.00449 -0.00573 0.00051
K2 -0.00442 -0.00657 0.00256
K3 0.00116 0.00099 0.00365
K4 0.00202 -0.00376 -0.00073
K5 -0.00637 0.00124 -0.00037
K6 0.00063 0.00069 0.00364
K7 0.00307 0.00292 0.00499
K8 0.00566 0.00785 -0.01101
Sb1 0.07732 -0.02727 -0.02616
Sb2 0.00048 0.00004 -0.00109
Sb3 -0.29672 -0.52337 -0.00275
Sb4 0.00061 0.00064 -0.00095
Sb5 0.07580 0.13540 -0.00264
Sb6 0.00040 -0.00170 -0.00017
Sb7 0.02912 0.00872 0.00248
Sb8 0.00030 -0.00128 0.00194
Sb9 -0.06436 0.05926 0.02333
Sb10 0.00190 0.00187 0.00338
Sb11 -0.00417 0.03099 -0.00106
Sb12 -0.00136 0.00236 0.00222
Au1 -0.00089 0.00039 0.00395
Au2 0.00033 0.00071 0.00067
Tl1 -0.01270 -0.00557 -0.00288
Tl2 0.00224 0.00398 -0.01013

Sb3 moved by -0.00746 -0.01301 -0.00001
O1 -0.00154 -0.00134 0.00226
O2 -0.00025 -0.00156 0.00043
O3 -0.00046 0.00315 -0.00217
O4 -0.01446 -0.08507 0.05182
O5 -0.06857 -0.07135 -0.05221
O6 -0.03221 -0.03123 -0.00240
O7 -0.00055 -0.00186 0.00070
O8 -0.00004 0.00190 0.00089
O9 0.00014 -0.00068 -0.00260
O10 -0.02990 -0.10836 0.04584
O11 -0.01009 -0.04208 0.00204
O12 -0.08532 -0.06671 -0.05703
O13 0.00043 -0.00039 -0.00073
O14 0.00130 -0.00088 -0.00152
O15 -0.00054 -0.00156 -0.00073
O16 0.00826 -0.00195 -0.00093
O17 0.00082 0.01308 -0.00203
O18 0.01431 0.01094 0.00249
O19 -0.00024 -0.00133 -0.00096
O20 0.00027 -0.00009 -0.00150
O21 0.00136 0.00051 0.00040
O22 0.00318 0.00990 0.00322
O23 0.00917 -0.01063 0.00131
O24 0.02422 0.00724 -0.00378
O25 -0.00036 0.00135 -0.00089
O26 -0.00093 0.00085 0.00260
O27 -0.00111 0.00087 -0.00193
O28 -0.00675 0.02453 0.00235
O29 0.00901 0.00715 -0.00409
O30 -0.01551 0.00322 -0.00220
O31 -0.00015 0.00113 0.00144
O32 -0.00034 -0.00153 0.00336
O33 -0.00029 0.00152 0.00203
O34 0.00979 0.00597 0.00314
O35 0.00228 0.01739 -0.00168
O36 -0.00309 0.00468 -0.00081
K1 -0.00329 0.00594 -0.00641
K2 0.00400 0.00773 0.00343
K3 -0.00208 -0.00196 0.00380
K4 -0.00323 0.00333 0.00258
K5 0.00565 -0.00221 -0.00638
K6 0.00015 -0.00146 0.00394
K7 -0.00278 -0.00211 -0.00656
K8 -0.00527 -0.00654 0.00383
Sb1 -0.07558 0.02596 0.02046
Sb2 0.00101 -0.00038 0.00066
Sb3 0.29291 0.51027 0.00307
Sb4 0.00069 -0.00201 0.00145
Sb5 -0.07514 -0.12991 0.00192
Sb6 -0.00119 0.00235 0.00096
Sb7 -0.02761 -0.01182 0.00092
Sb8 -0.00107 0.00363 -0.00017
Sb9 0.06283 -0.05882 -0.02595
Sb10 0.00038 -0.00295 0.00050
Sb11 0.00494 -0.02951 -0.00017
Sb12 0.00164 -0.00024 0.00207
Au1 -0.00031 0.00091 -0.00304
Au2 0.00062 -0.00054 -0.00064
Tl1 0.01255 0.00535 0.00813
Tl2 -0.00164 -0.00176 0.00552

Sb3 moved by 0.00338 -0.00012 0.01461
O1 -0.00200 -0.00190 -0.00183
O2 0.00046 -0.00096 -0.00456
O3 -0.00051 0.00146 -0.00513
O4 0.00360 -0.05385 0.09689
O5 0.06718 0.02723 0.11070
O6 -0.01288 0.02264 0.08325
O7 0.00013 -0.00036 -0.00356
O8 -0.00021 0.00093 -0.00199
O9 0.00011 0.00166 -0.00568
O10 0.01531 -0.05276 0.08929
O11 -0.02869 0.01026 0.07856
O12 0.07105 0.04476 0.10297
O13 -0.00009 0.00038 -0.00416
O14 0.00113 -0.00096 -0.00401
O15 -0.00023 -0.00069 -0.00423
O16 0.00455 -0.00112 0.00680
O17 -0.00264 0.01140 0.00406
O18 -0.00902 -0.00597 0.00618
O19 0.00177 -0.00201 -0.00519
O20 0.00018 0.00028 -0.00389
O21 -0.00004 0.00132 -0.00369
O22 0.00016 -0.00228 0.00821
O23 -0.00727 0.00824 0.00888
O24 0.00226 -0.00038 0.01200
O25 0.00009 0.00019 -0.00669
O26 0.00014 0.00060 -0.00267
O27 -0.00219 0.00038 -0.00664
O28 0.00214 -0.00910 0.01002
O29 -0.00005 0.00125 0.01053
O30 -0.00800 0.00035 0.00850
O31 -0.00002 -0.00064 -0.00219
O32 -0.00265 -0.00217 -0.00513
O33 0.00057 0.00069 -0.00295
O34 -0.01050 -0.00465 0.00656
O35 0.00180 0.00386 0.00727
O36 0.00437 -0.00278 0.00363
K1 0.00973 -0.00156 0.00299
K2 -0.00226 0.00062 0.02853
K3 0.00002 -0.00054 0.00624
K4 -0.00426 -0.00116 0.00351
K5 -0.00329 0.00457 -0.00035
K6 0.00058 -0.00036 0.00503
K7 0.00329 0.00307 0.00518
K8 -0.00465 -0.00346 -0.00018
Sb1 0.02639 -0.02645 -0.07228
Sb2 0.00178 -0.00097 0.00787
Sb3 -0.14639 0.00793 -0.45796
Sb4 -0.00121 -0.00225 0.00842
Sb5 -0.01813 0.03647 -0.07448
Sb6 -0.00140 -0.00040 0.00744
Sb7 0.00670 -0.00460 -0.02049
Sb8 0.00060 0.00100 0.00988
Sb9 0.02688 -0.00788 -0.06763
Sb10 0.00086 0.00151 0.01138
Sb11 0.00428 0.00552 -0.02188
Sb12 0.00112 0.00219 0.00970
Au1 -0.00028 0.00194 0.00108
Au2 0.00044 0.00064 0.00209
Tl1 0.01057 -0.01116 0.02360
Tl2 -0.00141 0.00005 0.00219

Sb3 moved by -0.00338 0.00012 -0.01461
O1 -0.00103 -0.00142 0.00367
O2 -0.00033 -0.00008 0.00385
O3 -0.00029 -0.00129 0.00417
O4 -0.00318 0.04840 -0.09562
O5 -0.06137 -0.02374 -0.10702
O6 0.01102 -0.02188 -0.08428
O7 0.00017 -0.00118 0.00469
O8 0.00073 0.00154 0.00429
O9 0.00011 -0.00323 0.00587
O10 -0.01418 0.05743 -0.09042
O11 0.03017 -0.01098 -0.07958
O12 -0.07800 -0.04762 -0.10377
O13 0.00047 -0.00017 0.00240
O14 -0.00055 0.00092 0.00303
O15 -0.00103 -0.00116 0.00261
O16 -0.00338 0.00146 -0.00700
O17 0.00165 -0.01072 -0.00774
O18 0.00747 0.00617 -0.00576
O19 -0.00199 0.00057 0.00512
O20 -0.00079 0.00029 0.00295
O21 0.00096 0.00022 0.00349
O22 0.00332 0.00419 -0.01138
O23 0.00647 -0.00766 -0.01036
O24 -0.00125 0.00081 -0.01054
O25 -0.00006 0.00205 0.00335
O26 -0.00174 0.00023 0.00597
O27 0.00165 -0.00088 0.00476
O28 -0.00420 0.00743 -0.01136
O29 -0.00017 -0.00105 -0.01152
O30 0.00627 -0.00190 -0.01297
O31 -0.00159 -0.00037 0.00539
O32 0.00153 0.00064 0.00767
O33 0.00034 0.00076 0.00599
O34 0.01093 0.00431 -0.00340
O35 -0.00045 -0.00477 -0.00389
O36 -0.00316 0.00370 -0.00728
K1 -0.00840 0.00179 -0.00887
K2 0.00178 0.00055 -0.02193
K3 -0.00094 -0.00043 0.00117
K4 0.00308 0.00076 -0.00160
K5 0.00256 -0.00548 -0.00646
K6 0.00021 -0.00042 0.00250
K7 -0.00303 -0.00230 -0.00670
K8 0.00500 0.00476 -0.00715
Sb1 -0.02412 0.02454 0.06676
Sb2 -0.00027 0.00058 -0.00828
Sb3 0.14749 -0.01052 0.45531
Sb4 0.00250 0.00086 -0.00792
Sb5 0.01716 -0.03379 0.07352
Sb6 0.00060 0.00104 -0.00664
Sb7 -0.00544 0.00158 0.02382
Sb8 -0.00135 0.00134 -0.00813
Sb9 -0.02933 0.00865 0.06484
Sb10 0.00144 -0.00252 -0.00752
Sb11 -0.00331 -0.00416 0.02075
Sb12 -0.00088 -0.00001 -0.00539
Au1 -0.00093 -0.00065 -0.00008
Au2 0.00051 -0.00049 -0.00202
Tl1 -0.01092 0.01118 -0.01860
Tl2 0.00205 0.00218 -0.00673

Sb4 moved by 0.01500 0.00000 0.00001
O1 -0.01521 0.00526 -0.00400
O2 -0.01903 -0.01838 -0.00406
O3 0.10679 -0.02877 0.04713
O4 -0.00020 -0.00064 0.00201
O5 -0.00009 -0.00132 0.00037
O6 0.00139 0.00028 -0.00073
O7 -0.01709 -0.00811 0.00253
O8 -0.01927 0.01910 0.00345
O9 0.10360 0.02424 -0.06005
O10 0.00184 0.00133 -0.00091
O11 -0.00142 0.00090 0.00066
O12 0.00014 -0.00120 0.00183
O13 0.04217 -0.01736 -0.00101
O14 -0.00178 0.00670 0.00101
O15 -0.01187 0.00427 0.00281
O16 0.00010 0.00092 -0.00023
O17 -0.00131 0.00071 -0.00058
O18 -0.00029 -0.00023 -0.00026
O19 0.00420 0.01345 0.00019
O20 0.08918 -0.03634 0.06114
O21 -0.00980 0.00594 -0.00106
O22 0.00084 0.00060 -0.00208
O23 -0.00102 0.00092 -0.00019
O24 -0.00101 0.00034 -0.00105
O25 0.00432 -0.00972 -0.00075
O26 0.06453 0.02735 -0.02777
O27 -0.00773 -0.00486 -0.00032
O28 -0.00028 -0.00187 -0.00167
O29 0.00047 0.00005 -0.00227
O30 -0.00224 0.00023 -0.00035
O31 0.03894 0.01737 0.00892
O32 -0.00261 -0.00838 0.00070
O33 -0.00800 -0.00313 -0.00093
O34 0.00139 0.00048 0.00089
O35 0.00239 -0.00132 0.00075
O36 -0.00123 0.00253 0.00587
K1 0.00277 0.00055 -0.00337
K2 -0.00308 0.00680 -0.00098
K3 -0.00188 -0.00672 0.00009
K4 0.00023 -0.00272 -0.00097
K5 0.00064 -0.00069 -0.00382
K6 0.00903 0.00099 0.01066
K7 -0.00048 0.00398 0.00879
K8 -0.00806 0.00074 -0.00430
Sb1 -0.00008 -0.00231 -0.00222
Sb2 0.15468 -0.00073 0.00110
Sb3 -0.00048 -0.00089 -0.00191
Sb4 -0.57470 0.03823 -0.02303
Sb5 -0.00182 0.00332 0.00138
Sb6 0.01780 -0.08322 -0.02273
Sb7 0.00177 -0.00226 0.00188
Sb8 0.02466 0.01899 -0.00010
Sb9 0.00550 -0.00099 -0.00500
Sb10 0.01198 0.06647 0.02365
Sb11 -0.00331 0.00011 -0.00150
Sb12 0.02136 -0.01662 0.00325
Au1 -0.00038 0.00090 0.00323
Au2 0.00608 -0.00483 -0.02481
Tl1 -0.00102 0.00229 -0.00006
Tl2 -0.00204 -0.01269 0.01075

Sb4 moved by -0.01500 0.00000 -0.00001
O1 0.01222 -0.00854 0.00581
O2 0.01899 0.01725 0.00337
O3 -0.09978 0.02509 -0.04211
O4 0.00002 -0.00014 -0.00337
O5 0.00066 0.00025 -0.00094
O6 -0.00174 -0.00006 -0.00098
O7 0.01746 0.00653 -0.00136
O8 0.01967 -0.01657 -0.00119
O9 -0.09613 -0.02320 0.05395
O10 -0.00139 -0.00012 0.00111
O11 0.00159 -0.00076 -0.00127
O12 0.00004 0.00125 0.00101
O13 -0.04135 0.01666 -0.00136
O14 0.00230 -0.00667 -0.00198
O15 0.01059 -0.00627 -0.00441
O16 0.00113 -0.00059 0.00004
O17 0.00031 0.00004 -0.00310
O18 -0.00130 0.00039 0.00066
O19 -0.00445 -0.01477 -0.00029
O20 -0.09351 0.04090 -0.06673
O21 0.01066 -0.00438 0.00088
O22 0.00269 0.00137 -0.00101
O23 0.00019 -0.00039 -0.00117
O24 0.00193 0.00011 0.00256
O25 -0.00423 0.01188 -0.00255
O26 -0.06955 -0.02978 0.03457
O27 0.00709 0.00437 -0.00166
O28 -0.00174 0.00017 0.00026
O29 -0.00065 0.00023 0.00123
O30 0.00046 -0.00180 -0.00417
O31 -0.04013 -0.01775 -0.00528
O32 0.00151 0.00679 0.00188
O33 0.00887 0.00473 0.00392
O34 -0.00088 -0.00079 0.00229
O35 -0.00105 0.00035 0.00265
O36 0.00243 -0.00152 -0.00939
K1 -0.00157 -0.00032 -0.00254
K2 0.00264 -0.00563 0.00705
K3 0.00093 0.00573 0.00732
K4 -0.00144 0.00232 0.00285
K5 -0.00132 -0.00028 -0.00298
K6 -0.00828 -0.00176 -0.00322
K7 0.00077 -0.00318 -0.01027
K8 0.00845 0.00060 -0.00290
Sb1 0.00222 0.00043 -0.00352
Sb2 -0.15016 0.00033 -0.00164
Sb3 0.00049 -0.00136 0.00166
Sb4 0.56407 -0.03891 0.02535
Sb5 0.00094 -0.00057 -0.00216
Sb6 -0.01827 0.08454 0.02348
Sb7 -0.00048 -0.00079 0.00142
Sb8 -0.02541 -0.01641 0.00174
Sb9 -0.00776 0.00150 0.00236
Sb10 -0.00942 -0.06802 -0.01983
Sb11 0.00424 0.00124 0.00036
Sb12 -0.02105 0.01856 0.00115
Au1 -0.00080 0.00040 -0.00227
Au2 -0.00522 0.00487 0.02484
Tl1 0.00083 -0.00242 0.00522
Tl2 0.00265 0.01494 -0.01536

Sb4 moved by 0.00746 0.01301 0.00001
O1 -0.00728 -0.00009 -0.00274
O2 -0.00968 -0.00714 -0.00425
O3 0.02532 0.03145 -0.00739
O4 -0.00042 -0.00005 0.00193
O5 -0.00050 -0.00206 0.00052
O6 0.00048 -0.00018 0.00088
O7 -0.00902 -0.00601 0.00147
O8 -0.00966 0.01135 -0.00014
O9 0.06396 0.05286 -0.05430
O10 0.00090 0.00054 0.00009
O11 -0.00079 0.00150 0.00012
O12 -0.00018 -0.00117 0.00268
O13 0.01273 0.10600 0.06527
O14 0.00093 -0.01244 -0.00338
O15 0.01357 -0.00424 -0.00091
O16 0.00099 -0.00097 0.00005
O17 -0.00066 0.00078 -0.00069
O18 -0.00041 0.00005 -0.00139
O19 -0.00124 -0.01319 0.00303
O20 0.00768 0.04301 0.00036
O21 0.00592 -0.00514 0.00171
O22 0.00110 0.00078 -0.00069
O23 -0.00117 0.00004 0.00013
O24 0.00006 -0.00092 -0.00014
O25 0.00640 -0.02150 0.00318
O26 0.05950 0.06438 -0.02182
O27 -0.01287 -0.00965 0.00029
O28 -0.00101 -0.00084 -0.00082
O29 0.00053 0.00072 0.00024
O30 -0.00118 0.00085 0.00087
O31 0.02541 0.09975 0.05991
O32 -0.00152 -0.01874 0.00000
O33 -0.02190 -0.00641 -0.00036
O34 0.00109 0.00105 0.00054
O35 0.00193 -0.00046 0.00166
O36 -0.00048 0.00293 0.00807
K1 0.00109 0.00191 -0.00390
K2 0.00332 0.00881 -0.00504
K3 -0.00699 0.00066 0.00660
K4 -0.00268 -0.00052 0.00552
K5 0.00036 0.00037 -0.00425
K6 0.00468 -0.00498 0.00625
K7 0.00367 -0.00079 0.00896
K8 -0.00387 -0.00624 -0.00487
Sb1 0.00013 0.00000 -0.00400
Sb2 0.07740 -0.02908 0.02476
Sb3 0.00069 -0.00022 -0.00260
Sb4 -0.24593 -0.48725 -0.02759
Sb5 -0.00033 0.00352 0.00069
Sb6 -0.06508 0.05866 -0.02126
Sb7 0.00049 -0.00009 0.00190
Sb8 -0.00511 0.02957 -0.00031
Sb9 0.00467 -0.00336 -0.00610
Sb10 0.06506 0.11260 0.00201
Sb11 -0.00472 -0.00323 -0.00379
Sb12 0.02614 0.01365 0.00366
Au1 -0.00045 0.00078 0.00150
Au2 0.00481 -0.00543 -0.02938
Tl1 0.00086 0.00285 -0.00068
Tl2 -0.00674 0.00101 -0.00205

Sb4 moved by -0.00746 -0.01301 -0.00001
O1 0.00432 -0.00325 0.00460
O2 0.00969 0.00616 0.00357
O3 -0.02710 -0.03111 0.00589
O4 0.00024 -0.00072 -0.00329
O5 0.00107 0.00098 -0.00108
O6 -0.00084 0.00040 -0.00258
O7 0.00939 0.00452 -0.00031
O8 0.01027 -0.00897 0.00239
O9 -0.05927 -0.05362 0.05066
O10 -0.00045 0.00066 0.00011
O11 0.00096 -0.00136 -0.00073
O12 0.00036 0.00124 0.00016
O13 -0.01407 -0.10002 -0.06212
O14 -0.00036 0.01248 0.00241
O15 -0.01491 0.00240 -0.00067
O16 0.00024 0.00130 -0.00025
O17 -0.00034 -0.00004 -0.00300
O18 -0.00118 0.00011 0.00179
O19 0.00110 0.01173 -0.00311
O20 -0.00777 -0.04326 -0.00067
O21 -0.00505 0.00676 -0.00191
O22 0.00242 0.00119 -0.00238
O23 0.00035 0.00048 -0.00150
O24 0.00086 0.00137 0.00166
O25 -0.00633 0.02391 -0.00652
O26 -0.06667 -0.06774 0.02999
O27 0.01228 0.00910 -0.00229
O28 -0.00100 -0.00088 -0.00059
O29 -0.00071 -0.00043 -0.00129
O30 -0.00060 -0.00241 -0.00540
O31 -0.02836 -0.10894 -0.06315
O32 0.00038 0.01720 0.00261
O33 0.02291 0.00796 0.00336
O34 -0.00059 -0.00136 0.00265
O35 -0.00058 -0.00051 0.00174
O36 0.00169 -0.00192 -0.01157
K1 0.00013 -0.00169 -0.00201
K2 -0.00371 -0.00762 0.01101
K3 0.00607 -0.00162 0.00083
K4 0.00146 0.00013 -0.00365
K5 -0.00105 -0.00132 -0.00254
K6 -0.00391 0.00424 0.00128
K7 -0.00336 0.00156 -0.01045
K8 0.00426 0.00758 -0.00232
Sb1 0.00199 -0.00189 -0.00173
Sb2 -0.07560 0.02818 -0.02525
Sb3 -0.00067 -0.00204 0.00235
Sb4 0.25346 0.49472 0.02860
Sb5 -0.00055 -0.00076 -0.00148
Sb6 0.06356 -0.05799 0.02203
Sb7 0.00080 -0.00295 0.00139
Sb8 0.00449 -0.02734 0.00197
Sb9 -0.00694 0.00387 0.00346
Sb10 -0.06401 -0.11592 0.00167
Sb11 0.00565 0.00459 0.00266
Sb12 -0.02602 -0.01143 0.00073
Au1 -0.00073 0.00052 -0.00056
Au2 -0.00401 0.00548 0.02950
Tl1 -0.00105 -0.00298 0.00589
Tl2 0.00740 0.00128 -0.00257

Sb4 moved by 0.00338 -0.00012 0.01461
O1 -0.00962 0.00185 0.00547
O2 -0.00741 -0.00866 0.01008
O3 0.06577 -0.03879 0.09666
O4 0.00215 0.00051 -0.00577
O5 -0.00018 0.00003 -0.00380
O6 -0.00005 0.00046 -0.00498
O7 0.00367 0.00054 0.00752
O8 -0.00109 0.00059 0.01259
O9 -0.01776 -0.02348 0.08526
O10 0.00016 0.00149 -0.00377
O11 0.00123 -0.00019 -0.00344
O12 -0.00071 -0.00042 -0.00321
O13 0.01605 0.06323 0.10556
O14 0.00074 -0.00560 0.00603
O15 0.00313 0.00002 0.01040
O16 0.00106 0.00044 -0.00379
O17 0.00008 0.00079 -0.00564
O18 -0.00069 -0.00242 -0.00567
O19 0.00275 0.00806 0.01067
O20 0.07435 -0.03278 0.11952
O21 -0.00793 0.00723 0.00580
O22 0.00191 0.00134 -0.00601
O23 -0.00002 0.00054 -0.00350
O24 -0.00049 -0.00046 -0.00397
O25 0.00001 0.00121 0.00958
O26 -0.02140 -0.00358 0.06563
O27 0.00234 0.00286 0.00531
O28 -0.00123 -0.00109 -0.00527
O29 -0.00234 0.00129 -0.00702
O30 -0.00144 -0.00180 -0.00664
O31 0.00548 0.04986 0.09308
O32 -0.00191 -0.00942 0.00771
O33 -0.00963 -0.00211 0.00992
O34 -0.00051 -0.00065 -0.00356
O35 0.00064 0.00018 -0.00272
O36 0.00114 -0.00064 -0.00793
K1 0.00101 0.00017 -0.00030
K2 -0.00332 -0.00467 0.00670
K3 -0.00500 0.00366 0.00697
K4 -0.00234 0.00100 0.00409
K5 -0.00007 -0.00057 -0.00178
K6 0.00942 0.00102 0.01022
K7 0.00699 0.00458 0.01280
K8 -0.00171 0.00093 0.02107
Sb1 0.00126 -0.00194 0.00588
Sb2 0.02855 0.02664 -0.07019
Sb3 0.00021 -0.00260 0.00756
Sb4 -0.15127 -0.00584 -0.47325
Sb5 0.00082 0.00154 0.00841
Sb6 -0.01746 -0.03489 -0.07615
Sb7 -0.00061 -0.00217 0.00964
Sb8 0.00527 0.00489 -0.02048
Sb9 -0.00410 0.00287 0.00759
Sb10 0.02774 0.00829 -0.06053
Sb11 0.00366 0.00209 0.00981
Sb12 0.00625 -0.00224 -0.01958
Au1 -0.00105 0.00084 0.00295
Au2 -0.00474 -0.00074 0.01562
Tl1 0.00022 -0.00156 0.00468
Tl2 0.00199 -0.01173 0.00814

Sb4 moved by -0.00338 0.00012 -0.01461
O1 0.00665 -0.00519 -0.00356
O2 0.00751 0.00763 -0.01071
O3 -0.06003 0.03600 -0.09404
O4 -0.00238 -0.00132 0.00444
O5 0.00076 -0.00110 0.00322
O6 -0.00031 -0.00026 0.00325
O7 -0.00330 -0.00209 -0.00640
O8 0.00166 0.00179 -0.01034
O9 0.01961 0.02239 -0.08568
O10 0.00031 -0.00028 0.00398
O11 -0.00106 0.00032 0.00284
O12 0.00087 0.00046 0.00603
O13 -0.01644 -0.05917 -0.10566
O14 -0.00021 0.00564 -0.00697
O15 -0.00446 -0.00188 -0.01198
O16 0.00018 -0.00012 0.00359
O17 -0.00109 -0.00003 0.00196
O18 -0.00091 0.00263 0.00610
O19 -0.00297 -0.00944 -0.01079
O20 -0.08107 0.03852 -0.12521
O21 0.00882 -0.00564 -0.00602
O22 0.00162 0.00063 0.00295
O23 -0.00082 -0.00002 0.00215
O24 0.00140 0.00092 0.00550
O25 0.00011 0.00098 -0.01285
O26 0.01872 0.00366 -0.06196
O27 -0.00297 -0.00338 -0.00724
O28 -0.00077 -0.00061 0.00385
O29 0.00221 -0.00103 0.00601
O30 -0.00034 0.00023 0.00210
O31 -0.00781 -0.05552 -0.09236
O32 0.00082 0.00784 -0.00515
O33 0.01050 0.00363 -0.00698
O34 0.00102 0.00032 0.00674
O35 0.00070 -0.00112 0.00612
O36 0.00006 0.00163 0.00438
K1 0.00019 0.00006 -0.00557
K2 0.00294 0.00589 -0.00058
K3 0.00411 -0.00468 0.00050
K4 0.00110 -0.00138 -0.00223
K5 -0.00062 -0.00039 -0.00497
K6 -0.00876 -0.00179 -0.00268
K7 -0.00651 -0.00370 -0.01412
K8 0.00215 0.00040 -0.02887
Sb1 0.00088 0.00011 -0.01161
Sb2 -0.02717 -0.02698 0.06951
Sb3 -0.00018 0.00037 -0.00782
Sb4 0.15291 0.00324 0.47616
Sb5 -0.00173 0.00117 -0.00920
Sb6 0.01672 0.03547 0.07712
Sb7 0.00193 -0.00089 -0.00637
Sb8 -0.00603 -0.00252 0.02221
Sb9 0.00183 -0.00237 -0.01025
Sb10 -0.02537 -0.00923 0.06455
Sb11 -0.00276 -0.00077 -0.01094
Sb12 -0.00597 0.00437 0.02390
Au1 -0.00014 0.00045 -0.00206
Au2 0.00560 0.00086 -0.01564
Tl1 -0.00041 0.00142 0.00043
Tl2 -0.00131 0.01387 -0.01277

Sb5 moved by 0.01500 0.00000 0.00001
O1 -0.00152 -0.00121 0.00311
O2 0.00016 -0.00108 -0.00059
O3 -0.00088 -0.00080 -0.00043
O4 -0.00248 -0.00794 0.00089
O5 0.04276 0.01504 -0.00222
O6 -0.01072 -0.00443 0.00282
O7 -0.00044 -0.00036 0.00133
O8 -0.00136 0.00139 0.00170
O9 -0.00046 -0.00164 -0.00048
O10 0.08166 0.03096 0.04780
O11 0.00493 -0.01285 -0.00067
O12 -0.01008 -0.00459 0.00041
O13 -0.00007 0.00035 -0.00064
O14 0.00034 -0.00043 -0.00006
O15 -0.00020 -0.00070 -0.00081
O16 -0.01917 0.01803 -0.00311
O17 -0.01871 -0.00871 -0.00298
O18 0.10837 0.03072 0.05969
O19 -0.00140 -0.00121 0.00089
O20 0.00072 0.00007 -0.00046
O21 0.00040 0.00209 -0.00103
O22 -0.01284 -0.01459 0.00528
O23 -0.01848 0.00853 0.00243
O24 0.10003 -0.03099 -0.04694
O25 0.00154 0.00217 -0.00081
O26 0.00024 0.00043 0.00000
O27 -0.00147 0.00018 -0.00221
O28 0.08272 -0.03129 -0.05503
O29 0.00434 0.01429 -0.00052
O30 -0.01264 0.00463 -0.00216
O31 0.00100 -0.00099 -0.00093
O32 0.00075 -0.00054 0.00142
O33 0.00077 0.00063 0.00341
O34 -0.00226 0.00630 0.00017
O35 0.04206 -0.00925 -0.00481
O36 -0.00654 0.00321 -0.00693
K1 -0.00090 -0.00635 0.00026
K2 0.00000 0.00273 0.00078
K3 0.00300 -0.00137 0.01001
K4 -0.00246 -0.00515 -0.00288
K5 0.00939 0.00049 -0.01053
K6 -0.00015 -0.00265 -0.00020
K7 0.00008 0.00079 0.00050
K8 -0.00249 0.00766 0.00033
Sb1 0.02513 -0.02044 -0.00303
Sb2 0.00134 0.00118 -0.00080
Sb3 0.01384 0.07767 -0.02080
Sb4 -0.00073 0.00023 0.00188
Sb5 -0.59996 0.00120 -0.00245
Sb6 0.00124 0.00011 -0.00031
Sb7 0.16367 -0.00253 -0.00431
Sb8 -0.00150 0.00022 0.00114
Sb9 0.02000 0.01923 -0.00121
Sb10 -0.00288 -0.00030 0.00279
Sb11 0.01486 -0.08036 0.02564
Sb12 0.00352 -0.00042 -0.00010
Au1 -0.00087 0.00086 -0.00495
Au2 0.00054 0.00029 0.00353
Tl1 0.01113 -0.00081 0.01280
Tl2 -0.00688 0.00232 -0.00562

Sb5 moved by -0.01500 0.00000 -0.00001
O1 -0.00151 -0.00212 -0.00123
O2 -0.00003 0.00002 -0.00013
O3 0.00007 0.00096 -0.00051
O4 0.00226 0.00708 -0.00225
O5 -0.04181 -0.01540 0.00110
O6 0.01034 0.00478 -0.00451
O7 0.00075 -0.00120 -0.00020
O8 0.00188 0.00108 0.00060
O9 0.00068 0.00002 0.00069
O10 -0.08534 -0.03376 -0.05210
O11 -0.00474 0.01292 0.00000
O12 0.01021 0.00464 0.00245
O13 0.00044 -0.00015 -0.00111
O14 0.00023 0.00040 -0.00092
O15 -0.00104 -0.00116 -0.00082
O16 0.02027 -0.01765 0.00296
O17 0.01776 0.00942 -0.00072
O18 -0.10195 -0.02726 -0.05285
O19 0.00113 -0.00021 -0.00094
O20 -0.00133 0.00048 -0.00049
O21 0.00053 -0.00054 0.00082
O22 0.01626 0.01652 -0.00836
O23 0.01770 -0.00797 -0.00375
O24 -0.09227 0.02803 0.04274
O25 -0.00148 0.00008 -0.00252
O26 -0.00182 0.00041 0.00331
O27 0.00089 -0.00065 0.00027
O28 -0.08845 0.03356 0.05781
O29 -0.00449 -0.01391 -0.00046
O30 0.01078 -0.00618 -0.00239
O31 -0.00260 -0.00001 0.00412
O32 -0.00182 -0.00097 0.00116
O33 0.00013 0.00085 -0.00039
O34 0.00274 -0.00652 0.00302
O35 -0.04046 0.00749 0.00872
O36 0.00767 -0.00234 0.00332
K1 0.00208 0.00655 -0.00614
K2 -0.00041 -0.00156 0.00531
K3 -0.00391 0.00041 -0.00253
K4 0.00125 0.00474 0.00474
K5 -0.01012 -0.00143 0.00386
K6 0.00094 0.00188 0.00776
K7 0.00023 0.00001 -0.00202
K8 0.00286 -0.00632 -0.00763
Sb1 -0.02298 0.01835 -0.00281
Sb2 0.00015 -0.00151 0.00037
Sb3 -0.01353 -0.08057 0.02054
Sb4 0.00204 -0.00160 -0.00140
Sb5 0.58788 0.00188 0.00114
Sb6 -0.00204 0.00054 0.00111
Sb7 -0.15909 -0.00058 0.00749
Sb8 0.00072 0.00214 0.00061
Sb9 -0.02224 -0.01855 -0.00134
Sb10 0.00516 -0.00078 0.00107
Sb11 -0.01360 0.08230 -0.02677
Sb12 -0.00323 0.00254 0.00441
Au1 -0.00033 0.00043 0.00586
Au2 0.00041 -0.00013 -0.00353
Tl1 -0.01131 0.00064 -0.00765
Tl2 0.00750 -0.00012 0.00115

Sb5 moved by 0.00746 0.01301 0.00001
O1 -0.00153 -0.00137 0.00218
O2 -0.00026 -0.00167 -0.00030
O3 -0.00094 0.00058 -0.00080
O4 -0.00227 -0.01970 0.00161
O5 0.02629 0.09761 -0.05398
O6 -0.02520 -0.00747 0.00269
O7 0.00050 -0.00190 0.00115
O8 -0.00053 0.00107 0.00087
O9 -0.00087 -0.00249 0.00008
O10 0.06942 0.07261 0.04249
O11 0.00660 -0.02450 -0.00380
O12 -0.01528 -0.00979 -0.00156
O13 0.00015 -0.00038 -0.00086
O14 -0.00120 0.00027 0.00078
O15 -0.00004 -0.00098 -0.00113
O16 -0.00950 0.01096 0.00047
O17 -0.01081 -0.00663 -0.00187
O18 0.07163 0.05880 0.05810
O19 -0.00172 -0.00033 0.00120
O20 -0.00031 -0.00082 -0.00142
O21 0.00138 0.00152 -0.00019
O22 -0.00511 -0.00472 0.00319
O23 -0.00723 0.00131 0.00166
O24 0.02821 0.03212 0.00726
O25 0.00253 0.00249 -0.00052
O26 -0.00036 0.00116 0.00200
O27 -0.00208 0.00134 -0.00385
O28 0.00607 0.04395 0.00038
O29 -0.00146 -0.01178 -0.00427
O30 0.00526 -0.00678 -0.00322
O31 -0.00010 -0.00011 -0.00047
O32 0.00090 0.00017 0.00397
O33 0.00074 0.00251 0.00067
O34 -0.00033 -0.01309 0.00213
O35 0.02006 0.08225 -0.04469
O36 0.01459 -0.00196 -0.00043
K1 -0.00649 0.00156 -0.00680
K2 0.00233 0.00335 -0.00311
K3 0.00109 -0.00228 0.00761
K4 -0.00474 0.00053 0.00284
K5 0.00450 -0.00526 -0.00658
K6 -0.00137 0.00088 0.00625
K7 0.00191 0.00433 -0.00423
K8 0.00426 0.00965 0.00388
Sb1 0.03004 0.01143 -0.00271
Sb2 0.00106 0.00201 -0.00085
Sb3 0.07594 0.12943 0.00541
Sb4 0.00166 0.00093 0.00085
Sb5 -0.29317 -0.49772 -0.01464
Sb6 -0.00024 0.00136 0.00004
Sb7 0.07973 -0.03125 -0.02520
Sb8 -0.00210 0.00174 0.00007
Sb9 -0.00689 0.03025 -0.00209
Sb10 -0.00141 -0.00472 0.00236
Sb11 -0.06473 0.05769 0.02032
Sb12 0.00262 -0.00100 0.00170
Au1 -0.00069 0.00073 -0.00269
Au2 0.00026 -0.00006 -0.00197
Tl1 0.01168 -0.00261 0.01693
Tl2 -0.00248 -0.00518 -0.00692

Sb5 moved by -0.00746 -0.01301 -0.00001
O1 -0.00150 -0.00196 -0.00030
O2 0.00040 0.00060 -0.00043
O3 0.00014 -0.00041 -0.00015
O4 0.00202 0.01890 -0.00300
O5 -0.02687 -0.10695 0.05970
O6 0.02499 0.00778 -0.00438
O7 -0.00019 0.00035 -0.00003
O8 0.00105 0.00141 0.00143
O9 0.00109 0.00087 0.00011
O10 -0.07560 -0.07607 -0.04844
O11 -0.00642 0.02482 0.00315
O12 0.01548 0.00979 0.00445
O13 0.00022 0.00059 -0.00090
O14 0.00176 -0.00030 -0.00175
O15 -0.00121 -0.00088 -0.00050
O16 0.01080 -0.01070 -0.00060
O17 0.00986 0.00744 -0.00183
O18 -0.06791 -0.05736 -0.05349
O19 0.00145 -0.00110 -0.00125
O20 -0.00030 0.00138 0.00046
O21 -0.00046 0.00003 -0.00002
O22 0.00857 0.00678 -0.00627
O23 0.00649 -0.00081 -0.00301
O24 -0.02826 -0.03147 -0.00514
O25 -0.00248 -0.00024 -0.00282
O26 -0.00122 -0.00032 0.00130
O27 0.00150 -0.00181 0.00190
O28 -0.00767 -0.04639 -0.00232
O29 0.00140 0.01203 0.00326
O30 -0.00711 0.00529 -0.00132
O31 -0.00151 -0.00088 0.00366
O32 -0.00199 -0.00168 -0.00141
O33 0.00017 -0.00103 0.00235
O34 0.00085 0.01284 0.00108
O35 -0.01981 -0.07785 0.04391
O36 -0.01349 0.00295 -0.00320
K1 0.00771 -0.00133 0.00091
K2 -0.00276 -0.00219 0.00924
K3 -0.00201 0.00131 -0.00016
K4 0.00356 -0.00092 -0.00099
K5 -0.00520 0.00434 -0.00016
K6 0.00215 -0.00167 0.00132
K7 -0.00161 -0.00351 0.00268
K8 -0.00384 -0.00829 -0.01106
Sb1 -0.02812 -0.01322 -0.00314
Sb2 0.00044 -0.00236 0.00043
Sb3 -0.07751 -0.13443 -0.00573
Sb4 -0.00035 -0.00232 -0.00035
Sb5 0.29814 0.51018 0.01341
Sb6 -0.00056 -0.00071 0.00076
Sb7 -0.07808 0.02761 0.02849
Sb8 0.00132 0.00062 0.00170
Sb9 0.00477 -0.02990 -0.00045
Sb10 0.00368 0.00365 0.00151
Sb11 0.06492 -0.05621 -0.02148
Sb12 -0.00233 0.00313 0.00261
Au1 -0.00051 0.00057 0.00360
Au2 0.00070 0.00022 0.00200
Tl1 -0.01187 0.00247 -0.01177
Tl2 0.00309 0.00738 0.00244

Sb5 moved by 0.00338 -0.00012 0.01461
O1 -0.00148 -0.00147 -0.00169
O2 0.00084 -0.00052 -0.00320
O3 -0.00063 0.00405 -0.00650
O4 0.00088 0.00641 0.00572
O5 0.01547 -0.04944 0.09568
O6 0.00471 0.00012 0.00990
O7 0.00089 -0.00053 -0.00288
O8 -0.00008 0.00070 -0.00251
O9 -0.00051 0.00011 -0.00484
O10 0.06680 0.02715 0.09674
O11 0.00281 -0.00653 0.01001
O12 -0.00730 -0.00535 0.00716
O13 -0.00037 0.00002 -0.00358
O14 0.00321 -0.00214 -0.00546
O15 -0.00080 -0.00119 -0.00377
O16 -0.00777 0.00937 0.00948
O17 -0.01347 -0.00479 0.00394
O18 0.06785 0.03924 0.10975
O19 0.00091 -0.00086 -0.00426
O20 -0.00050 -0.00081 -0.00393
O21 -0.00038 0.00164 -0.00398
O22 0.00163 0.00145 0.01007
O23 0.00330 -0.00049 0.00612
O24 -0.01796 0.02870 0.07708
O25 -0.00247 -0.00053 -0.00714
O26 -0.00029 0.00021 -0.00270
O27 -0.00103 0.00086 -0.00546
O28 -0.03021 0.01259 0.08212
O29 -0.00142 -0.00246 0.00971
O30 0.00374 -0.00590 0.00376
O31 -0.00057 -0.00168 -0.00467
O32 -0.00152 -0.00040 -0.00521
O33 0.00167 0.00146 -0.00389
O34 -0.00170 0.00934 0.00749
O35 -0.00119 -0.04712 0.08216
O36 -0.00656 0.00207 0.00684
K1 0.00462 -0.00677 0.00215
K2 -0.00229 -0.00135 0.00756
K3 0.00343 -0.00121 0.01019
K4 -0.00212 0.00266 0.00308
K5 -0.00512 -0.00119 -0.00068
K6 -0.00083 0.00203 0.00772
K7 -0.00051 -0.00139 0.00220
K8 0.00218 0.00889 0.00176
Sb1 0.00546 -0.00573 -0.02512
Sb2 -0.00076 -0.00109 0.00692
Sb3 -0.02130 0.02701 -0.07326
Sb4 0.00203 -0.00024 0.00902
Sb5 -0.13628 -0.00847 -0.42955
Sb6 0.00046 0.00196 0.00740
Sb7 0.03772 -0.02753 -0.06851
Sb8 0.00037 0.00172 0.00898
Sb9 0.00428 0.00302 -0.02427
Sb10 0.00136 -0.00074 0.01280
Sb11 0.02606 -0.00425 -0.06360
Sb12 -0.00178 -0.00051 0.00981
Au1 -0.00093 0.00016 -0.00017
Au2 0.00103 -0.00045 0.00177
Tl1 0.00841 -0.00019 0.01266
Tl2 -0.00204 0.00041 0.02309

Sb5 moved by -0.00338 0.00012 -0.01461
O1 -0.00157 -0.00186 0.00353
O2 -0.00071 -0.00054 0.00247
O3 -0.00018 -0.00399 0.00563
O4 -0.00109 -0.00725 -0.00706
O5 -0.01565 0.04494 -0.09457
O6 -0.00513 0.00011 -0.01156
O7 -0.00058 -0.00102 0.00401
O8 0.00060 0.00177 0.00482
O9 0.00072 -0.00174 0.00509
O10 -0.07177 -0.03034 -0.10023
O11 -0.00259 0.00663 -0.01069
O12 0.00744 0.00539 -0.00434
O13 0.00075 0.00018 0.00182
O14 -0.00272 0.00216 0.00456
O15 -0.00044 -0.00065 0.00214
O16 0.00897 -0.00907 -0.00957
O17 0.01253 0.00556 -0.00762
O18 -0.06235 -0.03633 -0.10509
O19 -0.00119 -0.00056 0.00425
O20 -0.00011 0.00136 0.00299
O21 0.00129 -0.00008 0.00378
O22 0.00193 0.00060 -0.01324
O23 -0.00406 0.00100 -0.00749
O24 0.02006 -0.02878 -0.07571
O25 0.00259 0.00281 0.00382
O26 -0.00128 0.00062 0.00597
O27 0.00044 -0.00133 0.00349
O28 0.02687 -0.01335 -0.08306
O29 0.00130 0.00280 -0.01069
O30 -0.00558 0.00438 -0.00830
O31 -0.00104 0.00066 0.00782
O32 0.00044 -0.00109 0.00776
O33 -0.00073 0.00001 0.00688
O34 0.00219 -0.00960 -0.00432
O35 0.00225 0.05031 -0.08082
O36 0.00768 -0.00113 -0.01055
K1 -0.00337 0.00689 -0.00806
K2 0.00184 0.00249 -0.00150
K3 -0.00430 0.00025 -0.00275
K4 0.00094 -0.00310 -0.00116
K5 0.00439 0.00023 -0.00615
K6 0.00159 -0.00277 -0.00018
K7 0.00083 0.00222 -0.00368
K8 -0.00175 -0.00746 -0.00908
Sb1 -0.00332 0.00382 0.01936
Sb2 0.00232 0.00075 -0.00737
Sb3 0.02138 -0.02918 0.07313
Sb4 -0.00077 -0.00109 -0.00854
Sb5 0.13471 0.01188 0.42848
Sb6 -0.00126 -0.00135 -0.00664
Sb7 -0.03656 0.02443 0.07151
Sb8 -0.00113 0.00058 -0.00723
Sb9 -0.00657 -0.00249 0.02168
Sb10 0.00087 -0.00030 -0.00889
Sb11 -0.02491 0.00538 0.06263
Sb12 0.00209 0.00267 -0.00552
Au1 -0.00028 0.00114 0.00117
Au2 -0.00009 0.00063 -0.00169
Tl1 -0.00866 0.00000 -0.00741
Tl2 0.00272 0.00184 -0.02803

Sb6 moved by 0.01500 0.00000 0.00001
O1 -0.00282 -0.00718 -0.00025
O2 -0.01743 -0.00866 0.00211
O3 -0.01167 0.00648 -0.00218
O4 -0.00124 0.00001 0.00051
O5 -0.00169 -0.00026 -0.00062
O6 0.00032 0.00050 0.00142
O7 -0.01958 -0.01929 -0.00327
O8 0.00434 -0.01312 0.00074
O9 -0.01129 0.00398 0.00334
O10 -0.00040 0.00101 -0.00051
O11 -0.00018 -0.00028 0.00100
O12 -0.00031 0.00020 0.00165
O13 0.07676 -0.02204 0.04515
O14 0.04335 0.01095 -0.00482
O15 0.10147 0.02841 -0.05361
O16 0.00223 0.00049 -0.00271
O17 0.00048 0.00078 -0.00190
O18 -0.00161 0.00086 -0.00057
O19 0.08359 0.03228 -0.05733
O20 0.04264 -0.01706 -0.00281
O21 0.10336 -0.02517 0.05548
O22 0.00192 0.00106 -0.00150
O23 -0.00021 0.00010 -0.00105
O24 0.00002 0.00033 0.00065
O25 -0.01825 0.02092 0.00403
O26 0.00398 0.01360 0.00111
O27 -0.01167 -0.00472 -0.00463
O28 -0.00159 -0.00132 -0.00029
O29 0.00084 -0.00025 -0.00106
O30 -0.00063 -0.00216 -0.00363
O31 -0.00308 0.00758 0.00279
O32 -0.01876 0.00793 -0.00078
O33 -0.00934 -0.00452 0.00254
O34 0.00072 -0.00067 0.00054
O35 0.00029 -0.00015 0.00141
O36 0.00122 0.00002 -0.00328
K1 0.00422 0.00094 0.00354
K2 0.00935 -0.00030 -0.00427
K3 -0.00285 -0.00761 0.00781
K4 -0.00844 -0.00041 -0.00102
K5 -0.00097 0.00174 -0.00697
K6 -0.00137 0.00625 0.00743
K7 0.00402 -0.00043 0.00220
K8 0.00051 -0.00141 -0.00582
Sb1 -0.00203 0.00017 -0.00204
Sb2 0.02590 0.01955 -0.00032
Sb3 0.00262 -0.00171 -0.00176
Sb4 0.01854 -0.08550 -0.02217
Sb5 0.00120 0.00062 0.00011
Sb6 -0.58550 -0.00151 0.01745
Sb7 0.00015 -0.00290 0.00314
Sb8 0.16062 -0.00017 -0.00334
Sb9 -0.00101 0.00107 -0.00126
Sb10 0.02528 -0.01947 0.00116
Sb11 -0.00016 0.00143 0.00060
Sb12 0.01568 0.08259 0.02746
Au1 -0.00021 0.00137 0.00037
Au2 -0.00080 0.00055 0.00186
Tl1 0.00308 -0.00072 0.00219
Tl2 -0.00364 -0.00475 -0.00401

Sb6 moved by -0.01500 0.00000 -0.00001
O1 -0.00018 0.00393 0.00211
O2 0.01751 0.00764 -0.00288
O3 0.01093 -0.00634 0.00122
O4 0.00105 -0.00078 -0.00186
O5 0.00226 -0.00081 0.00006
O6 -0.00067 -0.00029 -0.00313
O7 0.02005 0.01780 0.00435
O8 -0.00384 0.01569 0.00150
O9 0.01154 -0.00548 -0.00317
O10 0.00085 0.00019 0.00071
O11 0.00035 0.00042 -0.00160
O12 0.00049 -0.00013 0.00119
O13 -0.07275 0.01881 -0.04302
O14 -0.04314 -0.01165 0.00344
O15 -0.11008 -0.03346 0.05837
O16 -0.00100 -0.00016 0.00252
O17 -0.00149 -0.00003 -0.00178
O18 0.00002 -0.00069 0.00098
O19 -0.08055 -0.02995 0.05325
O20 -0.04370 0.01825 0.00231
O21 -0.11038 0.02989 -0.06236
O22 0.00162 0.00091 -0.00158
O23 -0.00061 0.00043 -0.00032
O24 0.00089 0.00012 0.00087
O25 0.01845 -0.01874 -0.00735
O26 -0.00560 -0.01284 0.00224
O27 0.01111 0.00410 0.00272
O28 -0.00042 -0.00039 -0.00113
O29 -0.00101 0.00053 0.00001
O30 -0.00116 0.00058 -0.00090
O31 0.00151 -0.00868 0.00040
O32 0.01762 -0.00948 0.00338
O33 0.01032 0.00603 0.00050
O34 -0.00022 0.00036 0.00265
O35 0.00105 -0.00082 0.00199
O36 -0.00004 0.00096 -0.00029
K1 -0.00302 -0.00071 -0.00948
K2 -0.00974 0.00149 0.01024
K3 0.00195 0.00664 -0.00038
K4 0.00724 0.00002 0.00281
K5 0.00029 -0.00270 0.00019
K6 0.00219 -0.00705 0.00011
K7 -0.00370 0.00121 -0.00371
K8 -0.00014 0.00275 -0.00148
Sb1 0.00416 -0.00206 -0.00369
Sb2 -0.02444 -0.02011 0.00000
Sb3 -0.00261 -0.00055 0.00150
Sb4 -0.01753 0.08345 0.02267
Sb5 -0.00208 0.00214 -0.00089
Sb6 0.59731 0.00197 -0.01610
Sb7 0.00114 -0.00014 0.00016
Sb8 -0.16471 0.00252 0.00521
Sb9 -0.00126 -0.00056 -0.00139
Sb10 -0.02304 0.01860 0.00260
Sb11 0.00110 -0.00008 -0.00172
Sb12 -0.01570 -0.07981 -0.02317
Au1 -0.00098 -0.00007 0.00056
Au2 0.00175 -0.00036 -0.00184
Tl1 -0.00327 0.00057 0.00301
Tl2 0.00434 0.00696 -0.00061

Sb6 moved by 0.00746 0.01301 0.00001
O1 -0.00250 -0.01703 -0.00200
O2 -0.00939 -0.00647 0.00069
O3 0.00392 -0.00590 0.00155
O4 -0.00007 0.00055 -0.00068
O5 -0.00081 -0.00042 -0.00017
O6 0.00020 0.00181 0.00143
O7 -0.00970 -0.00809 -0.00317
O8 0.00591 -0.02515 0.00403
O9 0.01492 -0.00428 0.00026
O10 0.00012 0.00138 -0.00097
O11 -0.00037 -0.00004 0.00033
O12 0.00051 0.00101 0.00224
O13 0.01289 0.03862 0.00384
O14 0.03189 0.09072 0.04086
O15 0.06826 0.05788 -0.05503
O16 0.00146 0.00108 -0.00030
O17 0.00007 -0.00029 -0.00147
O18 -0.00069 -0.00090 -0.00109
O19 0.07853 0.07819 -0.06290
O20 0.01427 0.08515 0.05310
O21 0.03562 0.03043 0.00100
O22 0.00134 0.00068 -0.00264
O23 -0.00063 0.00075 -0.00085
O24 0.00035 0.00038 -0.00005
O25 -0.00976 0.01350 -0.00064
O26 -0.00261 -0.00880 0.00739
O27 -0.02512 -0.00733 -0.00441
O28 -0.00150 -0.00240 -0.00129
O29 -0.00011 0.00062 -0.00323
O30 -0.00163 -0.00141 -0.00304
O31 -0.00200 -0.01335 0.00121
O32 -0.00857 0.00160 0.00034
O33 -0.01466 -0.01048 0.00394
O34 0.00044 0.00004 0.00147
O35 0.00130 -0.00224 -0.00022
O36 0.00037 0.00036 -0.00102
K1 0.00260 -0.00082 -0.00032
K2 0.00437 -0.00507 -0.00061
K3 -0.00693 0.00146 0.00054
K4 -0.00434 -0.00587 -0.00194
K5 0.00067 0.00304 -0.00909
K6 0.00593 0.00761 0.01155
K7 -0.00018 0.00117 -0.00243
K8 -0.00203 0.00137 0.00060
Sb1 -0.00117 -0.00431 -0.00285
Sb2 -0.00295 0.02997 -0.00058
Sb3 0.00138 -0.00348 -0.00161
Sb4 -0.06280 0.05734 -0.02462
Sb5 0.00019 0.00214 0.00138
Sb6 -0.29894 -0.50392 0.01069
Sb7 -0.00007 -0.00195 0.00298
Sb8 0.08135 -0.02659 0.02181
Sb9 0.00096 0.00225 -0.00103
Sb10 0.02964 0.00940 0.00056
Sb11 -0.00032 0.00314 0.00085
Sb12 0.07920 0.13623 0.00658
Au1 0.00015 0.00150 0.00280
Au2 0.00106 0.00010 -0.00421
Tl1 0.00222 -0.00089 0.00362
Tl2 -0.01223 0.00607 0.00681

Sb6 moved by -0.00746 -0.01301 -0.00001
O1 -0.00048 0.01373 0.00381
O2 0.00948 0.00536 -0.00145
O3 -0.00466 0.00600 -0.00250
O4 -0.00011 -0.00133 -0.00067
O5 0.00138 -0.00065 -0.00040
O6 -0.00056 -0.00159 -0.00314
O7 0.01013 0.00645 0.00425
O8 -0.00540 0.02747 -0.00177
O9 -0.01460 0.00264 -0.00011
O10 0.00034 -0.00017 0.00116
O11 0.00054 0.00017 -0.00093
O12 -0.00034 -0.00094 0.00060
O13 -0.01295 -0.03783 -0.00602
O14 -0.03052 -0.08334 -0.03629
O15 -0.07466 -0.06097 0.05776
O16 -0.00022 -0.00075 0.00010
O17 -0.00108 0.00104 -0.00222
O18 -0.00090 0.00107 0.00150
O19 -0.07235 -0.07438 0.05642
O20 -0.01327 -0.08950 -0.05820
O21 -0.03385 -0.02885 -0.00070
O22 0.00219 0.00129 -0.00045
O23 -0.00020 -0.00023 -0.00052
O24 0.00057 0.00007 0.00157
O25 0.00975 -0.01118 -0.00265
O26 0.00090 0.00965 -0.00407
O27 0.02440 0.00675 0.00250
O28 -0.00052 0.00070 -0.00012
O29 -0.00007 -0.00034 0.00219
O30 -0.00015 -0.00017 -0.00150
O31 0.00037 0.01226 0.00199
O32 0.00740 -0.00310 0.00223
O33 0.01556 0.01202 -0.00088
O34 0.00006 -0.00036 0.00173
O35 0.00004 0.00128 0.00362
O36 0.00081 0.00061 -0.00257
K1 -0.00139 0.00106 -0.00559
K2 -0.00480 0.00622 0.00669
K3 0.00597 -0.00244 0.00688
K4 0.00313 0.00548 0.00373
K5 -0.00135 -0.00400 0.00228
K6 -0.00514 -0.00843 -0.00411
K7 0.00049 -0.00036 0.00089
K8 0.00242 -0.00003 -0.00789
Sb1 0.00330 0.00243 -0.00288
Sb2 0.00428 -0.03020 0.00027
Sb3 -0.00136 0.00122 0.00136
Sb4 0.06481 -0.05872 0.02510
Sb5 -0.00107 0.00061 -0.00217
Sb6 0.29228 0.49447 -0.00910
Sb7 0.00135 -0.00112 0.00032
Sb8 -0.08254 0.02954 -0.02001
Sb9 -0.00324 -0.00172 -0.00161
Sb10 -0.02715 -0.01052 0.00321
Sb11 0.00127 -0.00178 -0.00198
Sb12 -0.07731 -0.13132 -0.00223
Au1 -0.00135 -0.00020 -0.00184
Au2 -0.00010 0.00008 0.00426
Tl1 -0.00240 0.00073 0.00156
Tl2 0.01286 -0.00386 -0.01143

Sb6 moved by 0.00338 -0.00012 0.01461
O1 -0.00308 -0.00924 0.00543
O2 0.00302 0.00060 0.00616
O3 -0.01006 0.00682 0.00528
O4 0.00100 -0.00064 -0.00412
O5 -0.00026 0.00027 -0.00401
O6 0.00105 -0.00030 -0.00564
O7 -0.00836 -0.00991 0.01032
O8 -0.00152 0.00362 0.01167
O9 0.00398 -0.00066 0.01168
O10 0.00042 0.00133 -0.00348
O11 0.00174 0.00056 -0.00396
O12 0.00004 -0.00059 -0.00210
O13 0.05882 -0.01715 0.09783
O14 0.00419 0.04485 0.08369
O15 -0.02363 -0.02882 0.08751
O16 0.00069 0.00142 -0.00621
O17 -0.00062 0.00154 -0.00518
O18 -0.00145 -0.00048 -0.00386
O19 -0.02767 -0.01584 0.08295
O20 0.01428 0.04667 0.09576
O21 0.06617 -0.03626 0.11212
O22 0.00144 0.00144 -0.00497
O23 -0.00031 0.00073 -0.00440
O24 0.00012 -0.00110 -0.00351
O25 -0.00106 0.00156 0.01040
O26 0.00253 0.00917 0.01184
O27 -0.00717 -0.00093 0.00875
O28 -0.00033 -0.00093 -0.00426
O29 -0.00104 -0.00071 -0.00646
O30 -0.00159 -0.00177 -0.00606
O31 0.00023 -0.00820 0.00775
O32 -0.01274 0.00448 0.00677
O33 0.00497 0.00487 0.00767
O34 -0.00150 0.00022 -0.00366
O35 0.00113 -0.00085 -0.00235
O36 0.00059 0.00007 -0.00563
K1 0.00443 0.00090 0.00305
K2 -0.00523 0.00141 0.00568
K3 0.00187 -0.00889 0.00873
K4 -0.00351 -0.00122 0.02280
K5 -0.00143 -0.00287 0.00026
K6 0.00425 0.00677 0.00887
K7 0.00306 -0.00031 0.00345
K8 -0.00169 0.00249 0.00020
Sb1 0.00141 -0.00017 0.00717
Sb2 0.00754 0.00387 -0.02187
Sb3 -0.00200 -0.00039 0.00716
Sb4 -0.01715 -0.03197 -0.07629
Sb5 -0.00077 0.00119 0.00689
Sb6 -0.11628 0.00623 -0.44264
Sb7 0.00154 -0.00371 0.00996
Sb8 0.03555 0.02626 -0.07132
Sb9 -0.00145 0.00036 0.00585
Sb10 0.00568 -0.00613 -0.02048
Sb11 0.00195 0.00149 0.00779
Sb12 0.02464 0.00411 -0.06256
Au1 -0.00059 0.00063 0.00281
Au2 0.00059 -0.00094 0.00196
Tl1 0.00068 -0.00060 0.00439
Tl2 -0.00713 0.00570 0.00438

Sb6 moved by -0.00338 0.00012 -0.01461
O1 0.00006 0.00596 -0.00354
O2 -0.00293 -0.00167 -0.00689
O3 0.00929 -0.00670 -0.00619
O4 -0.00119 -0.00013 0.00275
O5 0.00084 -0.00135 0.00343
O6 -0.00144 0.00051 0.00395
O7 0.00871 0.00832 -0.00930
O8 0.00199 -0.00109 -0.00943
O9 -0.00368 -0.00095 -0.01152
O10 0.00004 -0.00012 0.00368
O11 -0.00154 -0.00040 0.00333
O12 0.00013 0.00066 0.00495
O13 -0.05359 0.01348 -0.09584
O14 -0.00328 -0.04088 -0.08250
O15 0.02090 0.02641 -0.08872
O16 0.00056 -0.00112 0.00606
O17 -0.00039 -0.00080 0.00150
O18 -0.00014 0.00064 0.00426
O19 0.02895 0.01561 -0.08371
O20 -0.01412 -0.04937 -0.09828
O21 -0.07290 0.04064 -0.11711
O22 0.00210 0.00053 0.00191
O23 -0.00054 -0.00022 0.00305
O24 0.00081 0.00152 0.00502
O25 0.00109 0.00079 -0.01369
O26 -0.00418 -0.00838 -0.00843
O27 0.00662 0.00042 -0.01061
O28 -0.00169 -0.00077 0.00284
O29 0.00087 0.00103 0.00545
O30 -0.00018 0.00021 0.00152
O31 -0.00182 0.00714 -0.00457
O32 0.01161 -0.00598 -0.00422
O33 -0.00402 -0.00334 -0.00466
O34 0.00198 -0.00051 0.00683
O35 0.00021 -0.00010 0.00576
O36 0.00058 0.00092 0.00206
K1 -0.00328 -0.00067 -0.00896
K2 0.00485 -0.00024 0.00045
K3 -0.00284 0.00801 -0.00129
K4 0.00222 0.00079 -0.02047
K5 0.00077 0.00193 -0.00702
K6 -0.00351 -0.00767 -0.00132
K7 -0.00272 0.00109 -0.00500
K8 0.00209 -0.00117 -0.00749
Sb1 0.00077 -0.00169 -0.01295
Sb2 -0.00605 -0.00423 0.02146
Sb3 0.00202 -0.00186 -0.00741
Sb4 0.01837 0.03068 0.07660
Sb5 -0.00013 0.00157 -0.00767
Sb6 0.11737 -0.00576 0.44387
Sb7 -0.00025 0.00072 -0.00668
Sb8 -0.03629 -0.02393 0.07337
Sb9 -0.00084 0.00012 -0.00849
Sb10 -0.00339 0.00505 0.02431
Sb11 -0.00104 -0.00020 -0.00893
Sb12 -0.02450 -0.00219 0.06670
Au1 -0.00061 0.00067 -0.00192
Au2 0.00036 0.00111 -0.00198
Tl1 -0.00085 0.00046 0.00073
Tl2 0.00774 -0.00345 -0.00905

Sb7 moved by 0.01500 0.00000 0.00001
O1 -0.00177 -0.00140 0.00299
O2 0.00028 -0.00044 0.00047
O3 0.00074 0.00256 -0.00218
O4 0.00418 -0.01437 -0.00071
O5 -0.01959 -0.01839 0.00262
O6 -0.01126 0.00443 -0.00456
O7 -0.00015 -0.00151 0.00054
O8 0.00100 0.00139 -0.00003
O9 0.00142 -0.00056 -0.00031
O10 -0.01752 -0.00722 -0.00453
O11 -0.00228 -0.00644 0.00062
O12 -0.00978 0.00485 0.00280
O13 0.00044 0.00001 -0.00069
O14 0.00182 0.00020 -0.00180
O15 -0.00125 -0.00116 -0.00145
O16 0.04460 -0.01569 0.00231
O17 0.08630 0.03926 0.05501
O18 0.09660 -0.02772 -0.05101
O19 0.00021 -0.00004 -0.00137
O20 -0.00074 0.00101 0.00028
O21 0.00071 0.00077 -0.00044
O22 0.03356 0.01023 0.00570
O23 0.10233 -0.05005 -0.06456
O24 0.12035 0.03900 0.06039
O25 -0.00280 -0.00024 -0.00017
O26 -0.00173 0.00045 0.00380
O27 -0.00030 -0.00011 -0.00039
O28 -0.01779 0.00684 0.00151
O29 -0.00231 0.00811 -0.00192
O30 -0.01156 -0.00525 -0.00290
O31 -0.00114 -0.00027 0.00428
O32 -0.00062 -0.00150 0.00236
O33 -0.00126 0.00064 0.00196
O34 0.00527 0.01445 0.00211
O35 -0.01766 0.01742 -0.00331
O36 -0.00774 -0.00242 0.00287
K1 -0.00097 0.00609 -0.00630
K2 0.00083 0.00080 0.00297
K3 -0.00801 -0.00010 0.00314
K4 -0.00257 0.00476 0.00484
K5 0.00836 -0.00128 0.00402
K6 0.00242 -0.00105 0.00357
K7 -0.00034 -0.00227 -0.00131
K8 -0.00242 -0.00578 -0.00739
Sb1 0.01766 -0.08154 0.02102
Sb2 -0.00223 0.00087 0.00014
Sb3 0.02430 0.01753 0.00057
Sb4 0.00178 -0.00151 -0.00133
Sb5 0.15928 -0.00012 0.00043
Sb6 -0.00090 -0.00021 0.00143
Sb7 -0.62303 0.01485 -0.00289
Sb8 -0.00020 0.00220 0.00036
Sb9 0.01128 0.07148 -0.02407
Sb10 0.00337 -0.00059 -0.00112
Sb11 0.02252 -0.01927 -0.00119
Sb12 -0.00023 -0.00059 0.00249
Au1 0.00135 0.00050 -0.00539
Au2 0.00034 -0.00025 -0.00333
Tl1 0.01299 -0.00052 -0.01032
Tl2 0.00384 -0.00083 0.00938

Sb7 moved by -0.01500 0.00000 -0.00001
O1 -0.00127 -0.00194 -0.00119
O2 -0.00015 -0.00061 -0.00120
O3 -0.00155 -0.00240 0.00124
O4 -0.00440 0.01368 -0.00059
O5 0.02030 0.01738 -0.00316
O6 0.01094 -0.00409 0.00287
O7 0.00046 -0.00004 0.00058
O8 -0.00048 0.00107 0.00231
O9 -0.00120 -0.00105 0.00052
O10 0.01793 0.00848 0.00477
O11 0.00249 0.00668 -0.00121
O12 0.01002 -0.00480 0.00006
O13 -0.00007 0.00020 -0.00106
O14 -0.00127 -0.00024 0.00083
O15 0.00001 -0.00070 -0.00018
O16 -0.04371 0.01651 -0.00294
O17 -0.08384 -0.03445 -0.05474
O18 -0.10519 0.03112 0.05764
O19 -0.00047 -0.00138 0.00132
O20 0.00013 -0.00046 -0.00123
O21 0.00022 0.00077 0.00024
O22 -0.03028 -0.00884 -0.00843
O23 -0.09811 0.04552 0.05808
O24 -0.12834 -0.04281 -0.06601
O25 0.00287 0.00248 -0.00317
O26 0.00015 0.00039 -0.00050
O27 -0.00027 -0.00038 -0.00155
O28 0.01572 -0.00860 -0.00298
O29 0.00217 -0.00791 0.00086
O30 0.00985 0.00370 -0.00165
O31 -0.00047 -0.00072 -0.00108
O32 -0.00046 -0.00001 0.00019
O33 0.00217 0.00084 0.00105
O34 -0.00478 -0.01483 0.00103
O35 0.01916 -0.01845 0.00668
O36 0.00895 0.00329 -0.00646
K1 0.00221 -0.00589 0.00043
K2 -0.00125 0.00036 0.00314
K3 0.00709 -0.00087 0.00421
K4 0.00136 -0.00517 -0.00298
K5 -0.00900 0.00034 -0.01068
K6 -0.00163 0.00028 0.00399
K7 0.00067 0.00308 -0.00023
K8 0.00282 0.00713 0.00011
Sb1 -0.01578 0.07894 -0.02669
Sb2 0.00375 -0.00124 -0.00055
Sb3 -0.02431 -0.02000 -0.00094
Sb4 -0.00047 0.00013 0.00181
Sb5 -0.16347 0.00294 -0.00110
Sb6 0.00009 0.00085 -0.00064
Sb7 0.63568 -0.01563 0.00805
Sb8 -0.00057 0.00014 0.00140
Sb9 -0.01382 -0.07046 0.02140
Sb10 -0.00109 -0.00048 0.00499
Sb11 -0.02165 0.02081 0.00017
Sb12 0.00050 0.00275 0.00184
Au1 -0.00254 0.00080 0.00650
Au2 0.00061 0.00041 0.00331
Tl1 -0.01320 0.00035 0.01545
Tl2 -0.00320 0.00303 -0.01398

Sb7 moved by 0.00746 0.01301 0.00001
O1 -0.00008 -0.00052 0.01155
O2 0.00015 -0.00257 0.00033
O3 0.00155 0.00202 -0.00231
O4 0.00556 -0.02423 -0.00308
O5 -0.00966 -0.00772 0.00320
O6 0.01358 -0.00320 -0.00139
O7 -0.00078 -0.00320 0.00161
O8 0.00164 0.00249 0.00225
O9 0.00123 -0.00128 -0.00099
O10 -0.01006 -0.00510 -0.00254
O11 -0.00191 -0.01701 0.00042
O12 0.00547 -0.00477 -0.00112
O13 0.00054 -0.00067 -0.00117
O14 0.00165 0.00194 -0.00103
O15 -0.00121 -0.00195 -0.00055
O16 0.01660 0.07375 -0.04884
O17 0.08593 0.08639 0.06384
O18 0.02972 0.03045 0.00420
O19 0.00062 0.00068 0.00019
O20 0.00013 -0.00043 0.00016
O21 0.00055 0.00056 0.00218
O22 0.02214 0.07769 -0.02362
O23 0.00680 0.04154 -0.00213
O24 0.08573 0.06815 0.06297
O25 -0.00050 0.00083 -0.00316
O26 -0.00163 0.00097 0.00429
O27 -0.00222 0.00144 -0.00109
O28 -0.00817 0.00086 0.00058
O29 -0.00078 -0.01125 0.00032
O30 -0.01759 -0.01121 -0.00397
O31 -0.00122 0.00024 0.00284
O32 -0.00148 -0.00056 0.00234
O33 -0.00112 0.00147 0.00172
O34 -0.00062 -0.01173 -0.00192
O35 -0.00747 0.00920 0.00033
O36 -0.01920 -0.00484 0.00319
K1 0.00586 0.00735 -0.01033
K2 -0.00005 0.00155 0.00249
K3 -0.00404 -0.00732 0.00269
K4 0.00246 0.00610 0.00768
K5 0.00372 -0.00632 0.00001
K6 0.00202 0.00116 0.00310
K7 -0.00225 0.00181 0.00009
K8 -0.00572 0.00248 -0.00082
Sb1 -0.06078 0.05152 0.01834
Sb2 -0.00422 0.00509 -0.00252
Sb3 -0.00442 0.02795 0.00140
Sb4 0.00058 0.00069 -0.00095
Sb5 0.07875 -0.02803 -0.02319
Sb6 -0.00184 0.00034 -0.00078
Sb7 -0.30110 -0.47247 -0.04268
Sb8 0.00126 0.00460 -0.00042
Sb9 0.06513 0.11990 -0.00326
Sb10 0.00380 -0.00372 0.00116
Sb11 0.02641 0.01177 -0.00105
Sb12 0.00118 -0.00725 -0.00049
Au1 -0.00176 -0.00025 -0.02966
Au2 0.00082 -0.00026 -0.00425
Tl1 -0.00077 -0.00262 0.00806
Tl2 0.00110 -0.00245 0.00578

Sb7 moved by -0.00746 -0.01301 -0.00001
O1 -0.00296 -0.00285 -0.00975
O2 -0.00002 0.00151 -0.00106
O3 -0.00236 -0.00184 0.00136
O4 -0.00575 0.02332 0.00175
O5 0.01034 0.00655 -0.00374
O6 -0.01382 0.00339 -0.00028
O7 0.00110 0.00165 -0.00050
O8 -0.00112 -0.00001 0.00004
O9 -0.00101 -0.00034 0.00119
O10 0.01047 0.00626 0.00276
O11 0.00215 0.01718 -0.00099
O12 -0.00524 0.00476 0.00395
O13 -0.00017 0.00088 -0.00057
O14 -0.00109 -0.00198 0.00007
O15 -0.00003 0.00009 -0.00108
O16 -0.01402 -0.07731 0.05236
O17 -0.07985 -0.07970 -0.06089
O18 -0.03036 -0.03046 -0.00449
O19 -0.00089 -0.00210 -0.00023
O20 -0.00074 0.00098 -0.00110
O21 0.00036 0.00098 -0.00239
O22 -0.01798 -0.06975 0.01625
O23 -0.00829 -0.04006 0.00136
O24 -0.09153 -0.06950 -0.06664
O25 0.00056 0.00142 -0.00018
O26 0.00004 -0.00013 -0.00097
O27 0.00165 -0.00192 -0.00085
O28 0.00607 -0.00256 -0.00201
O29 0.00059 0.01146 -0.00139
O30 0.01580 0.00971 -0.00059
O31 -0.00040 -0.00123 0.00036
O32 0.00040 -0.00096 0.00021
O33 0.00203 0.00002 0.00129
O34 0.00099 0.01147 0.00506
O35 0.00875 -0.01009 0.00301
O36 0.02029 0.00575 -0.00677
K1 -0.00466 -0.00716 0.00454
K2 -0.00038 -0.00038 0.00361
K3 0.00312 0.00634 0.00466
K4 -0.00370 -0.00652 -0.00589
K5 -0.00441 0.00534 -0.00678
K6 -0.00123 -0.00194 0.00446
K7 0.00258 -0.00100 -0.00163
K8 0.00607 -0.00115 -0.00645
Sb1 0.06356 -0.05337 -0.02398
Sb2 0.00571 -0.00544 0.00210
Sb3 0.00426 -0.03008 -0.00174
Sb4 0.00073 -0.00208 0.00143
Sb5 -0.08001 0.03138 0.02244
Sb6 0.00104 0.00032 0.00156
Sb7 0.29841 0.45972 0.04517
Sb8 -0.00204 -0.00224 0.00218
Sb9 -0.06611 -0.11710 0.00067
Sb10 -0.00152 0.00264 0.00271
Sb11 -0.02532 -0.01051 0.00002
Sb12 -0.00090 0.00938 0.00479
Au1 0.00060 0.00170 0.03050
Au2 0.00012 0.00042 0.00422
Tl1 0.00052 0.00248 -0.00284
Tl2 -0.00046 0.00467 -0.01033

Sb7 moved by 0.00338 -0.00012 0.01461
O1 -0.00337 -0.00176 -0.00717
O2 0.00033 0.00012 -0.00332
O3 -0.00100 0.00214 -0.00457
O4 0.00293 -0.01092 0.00831
O5 -0.00080 -0.00020 0.01120
O6 -0.00965 0.00207 0.00854
O7 0.00094 -0.00031 -0.00323
O8 -0.00217 -0.00025 -0.00589
O9 -0.00019 -0.00087 -0.00408
O10 -0.01069 -0.00340 0.00473
O11 0.00045 0.00577 0.00678
O12 0.00315 -0.00324 0.00758
O13 -0.00004 -0.00018 -0.00368
O14 0.00040 -0.00155 -0.00484
O15 -0.00075 -0.00040 -0.00460
O16 0.00623 -0.05414 0.10437
O17 0.06620 0.03585 0.10255
O18 -0.02115 0.02866 0.08828
O19 -0.00032 -0.00076 -0.00450
O20 -0.00082 0.00003 -0.00369
O21 0.00049 0.00307 -0.00596
O22 0.02021 -0.02389 0.06697
O23 -0.03441 0.01690 0.07968
O24 0.07958 0.04918 0.11040
O25 -0.00087 -0.00014 -0.00607
O26 0.00021 0.00052 -0.00193
O27 0.00030 -0.00021 -0.00437
O28 0.00260 -0.00174 0.00575
O29 -0.00186 0.01089 0.00536
O30 -0.00958 -0.00708 0.00354
O31 0.00118 -0.00143 -0.00337
O32 -0.00003 -0.00112 -0.00279
O33 0.00036 0.00129 -0.00244
O34 -0.00057 -0.00138 0.01225
O35 -0.00565 0.00690 0.01110
O36 0.00354 0.00090 0.00985
K1 -0.00425 -0.00400 0.00076
K2 0.00011 0.00068 0.00474
K3 -0.00206 0.00006 0.02742
K4 0.00080 0.00558 0.00546
K5 0.00872 -0.00127 0.00289
K6 0.00062 -0.00073 0.00656
K7 0.00134 -0.00015 -0.00012
K8 -0.00266 0.00554 0.00003
Sb1 0.03271 -0.01547 -0.06811
Sb2 0.00294 -0.00145 0.00955
Sb3 0.00655 0.00329 -0.02234
Sb4 0.00112 -0.00072 0.00785
Sb5 0.03025 -0.02554 -0.06877
Sb6 0.00096 0.00084 0.00864
Sb7 -0.14554 -0.03913 -0.45470
Sb8 -0.00234 0.00082 0.00863
Sb9 -0.01841 0.02878 -0.07476
Sb10 -0.00017 -0.00121 0.00951
Sb11 0.00374 -0.00441 -0.02262
Sb12 0.00042 0.00353 0.01265
Au1 0.00094 -0.00446 0.02088
Au2 -0.00117 -0.00061 -0.00035
Tl1 -0.00466 0.00074 0.00823
Tl2 0.00488 0.00000 0.00725

Sb7 moved by -0.00338 0.00012 -0.01461
O1 0.00032 -0.00161 0.00902
O2 -0.00019 -0.00119 0.00259
O3 0.00021 -0.00198 0.00363
O4 -0.00315 0.01016 -0.00959
O5 0.00133 -0.00095 -0.01172
O6 0.00934 -0.00182 -0.01017
O7 -0.00063 -0.00124 0.00437
O8 0.00267 0.00271 0.00816
O9 0.00042 -0.00077 0.00430
O10 0.01107 0.00460 -0.00457
O11 -0.00026 -0.00557 -0.00740
O12 -0.00293 0.00327 -0.00476
O13 0.00042 0.00039 0.00193
O14 0.00016 0.00153 0.00389
O15 -0.00049 -0.00145 0.00296
O16 -0.00410 0.04908 -0.10100
O17 -0.06248 -0.03063 -0.10291
O18 0.01803 -0.02787 -0.08737
O19 0.00004 -0.00065 0.00446
O20 0.00020 0.00053 0.00275
O21 0.00044 -0.00148 0.00573
O22 -0.01631 0.02853 -0.07148
O23 0.03473 -0.01707 -0.08104
O24 -0.08629 -0.05209 -0.11288
O25 0.00096 0.00240 0.00273
O26 -0.00179 0.00031 0.00520
O27 -0.00090 -0.00026 0.00241
O28 -0.00467 0.00004 -0.00717
O29 0.00170 -0.01067 -0.00639
O30 0.00784 0.00555 -0.00806
O31 -0.00275 0.00041 0.00653
O32 -0.00103 -0.00039 0.00536
O33 0.00054 0.00019 0.00547
O34 0.00102 0.00101 -0.00913
O35 0.00701 -0.00783 -0.00779
O36 -0.00227 0.00005 -0.01353
K1 0.00543 0.00419 -0.00670
K2 -0.00053 0.00049 0.00132
K3 0.00109 -0.00103 -0.01952
K4 -0.00205 -0.00605 -0.00358
K5 -0.00927 0.00031 -0.00965
K6 0.00017 -0.00005 0.00096
K7 -0.00103 0.00096 -0.00137
K8 0.00300 -0.00415 -0.00735
Sb1 -0.03068 0.01372 0.06217
Sb2 -0.00146 0.00115 -0.00998
Sb3 -0.00651 -0.00554 0.02206
Sb4 0.00016 -0.00064 -0.00736
Sb5 -0.03104 0.02827 0.06826
Sb6 -0.00174 -0.00023 -0.00784
Sb7 0.14885 0.03761 0.45573
Sb8 0.00154 0.00153 -0.00686
Sb9 0.01610 -0.02827 0.07202
Sb10 0.00244 0.00014 -0.00562
Sb11 -0.00282 0.00578 0.02152
Sb12 -0.00008 -0.00142 -0.00836
Au1 -0.00205 0.00593 -0.01998
Au2 0.00213 0.00078 0.00043
Tl1 0.00447 -0.00091 -0.00295
Tl2 -0.00431 0.00221 -0.01185

Sb8 moved by 0.01500 0.00000 0.00001
O1 0.00323 -0.01476 0.00187
O2 0.09319 0.03411 -0.05614
O3 -0.01225 -0.00664 0.00191
O4 0.00020 -0.00088 -0.00196
O5 0.00052 -0.00085 -0.00200
O6 -0.00186 0.00029 -0.00052
O7 0.04411 0.01211 -0.00180
O8 -0.00202 -0.00650 0.00019
O9 -0.01165 -0.00549 -0.00345
O10 0.00112 0.00067 0.00021
O11 0.00123 0.00044 -0.00195
O12 0.00002 0.00016 0.00242
O13 -0.01766 0.00907 -0.00396
O14 -0.01741 -0.02028 -0.00551
O15 0.12059 -0.03822 0.06636
O16 0.00066 -0.00041 0.00304
O17 -0.00064 -0.00041 -0.00078
O18 0.00032 0.00008 0.00034
O19 -0.01789 -0.00946 0.00205
O20 -0.02010 0.01845 0.00346
O21 0.10112 0.02545 -0.05452
O22 0.00210 0.00107 -0.00019
O23 -0.00208 -0.00029 0.00112
O24 0.00110 -0.00071 0.00076
O25 0.04202 -0.01314 0.00280
O26 -0.00202 0.00615 0.00261
O27 -0.01087 0.00403 0.00285
O28 -0.00124 -0.00008 -0.00089
O29 -0.00024 0.00088 0.00065
O30 -0.00055 -0.00065 -0.00242
O31 0.00271 0.01332 0.00235
O32 0.06683 -0.01717 0.04333
O33 -0.00957 0.00560 0.00098
O34 -0.00087 0.00044 0.00174
O35 0.00063 -0.00067 0.00158
O36 0.00067 0.00082 -0.00163
K1 -0.00747 0.00011 -0.00312
K2 0.00850 0.00160 0.00964
K3 -0.00355 0.00617 -0.00029
K4 0.00247 0.00034 0.00800
K5 0.00164 0.00022 -0.00369
K6 -0.00120 -0.00666 0.00023
K7 0.00390 0.00137 -0.00501
K8 0.00124 0.00039 -0.00395
Sb1 0.00364 -0.00056 -0.00547
Sb2 0.01753 0.08399 0.02527
Sb3 -0.00020 -0.00022 0.00093
Sb4 0.02571 -0.02068 0.00012
Sb5 -0.00155 0.00004 0.00064
Sb6 0.16392 0.00159 -0.00042
Sb7 0.00083 0.00028 -0.00037
Sb8 -0.60462 -0.01061 -0.00043
Sb9 -0.00211 -0.00018 -0.00107
Sb10 0.01660 -0.07929 -0.02088
Sb11 -0.00014 -0.00072 -0.00097
Sb12 0.02461 0.02066 0.00203
Au1 -0.00103 0.00038 -0.00121
Au2 0.00088 -0.00018 0.00064
Tl1 0.00086 -0.00247 -0.00507
Tl2 -0.00394 0.00795 -0.00043

Sb8 moved by -0.01500 0.00000 -0.00001
O1 -0.00622 0.01137 0.00006
O2 -0.09790 -0.03976 0.06007
O3 0.01137 0.00677 -0.00285
O4 -0.00039 0.00010 0.00061
O5 0.00004 -0.00022 0.00143
O6 0.00151 -0.00007 -0.00118
O7 -0.04347 -0.01301 0.00342
O8 0.00250 0.00888 0.00211
O9 0.01183 0.00399 0.00364
O10 -0.00067 0.00054 -0.00003
O11 -0.00105 -0.00031 0.00135
O12 0.00015 -0.00010 0.00041
O13 0.01810 -0.00883 0.00217
O14 0.01783 0.02017 0.00458
O15 -0.11333 0.03272 -0.06105
O16 0.00058 0.00074 -0.00324
O17 -0.00036 0.00116 -0.00291
O18 -0.00191 0.00009 0.00007
O19 0.01767 0.00800 -0.00205
O20 0.01936 -0.01783 -0.00444
O21 -0.09329 -0.02109 0.04817
O22 0.00143 0.00090 -0.00288
O23 0.00125 0.00081 -0.00249
O24 -0.00018 0.00116 0.00076
O25 -0.04156 0.01457 -0.00658
O26 0.00040 -0.00525 0.00070
O27 0.01026 -0.00465 -0.00477
O28 -0.00078 -0.00163 -0.00053
O29 0.00007 -0.00060 -0.00170
O30 -0.00123 -0.00092 -0.00214
O31 -0.00430 -0.01420 0.00079
O32 -0.07075 0.01860 -0.04431
O33 0.01041 -0.00410 0.00207
O34 0.00137 -0.00075 0.00144
O35 0.00071 -0.00030 0.00182
O36 0.00051 0.00015 -0.00196
K1 0.00867 0.00012 -0.00269
K2 -0.00896 -0.00041 -0.00366
K3 0.00261 -0.00714 0.00772
K4 -0.00367 -0.00075 -0.00608
K5 -0.00232 -0.00117 -0.00309
K6 0.00196 0.00586 0.00731
K7 -0.00358 -0.00059 0.00350
K8 -0.00085 0.00094 -0.00336
Sb1 -0.00151 -0.00132 -0.00026
Sb2 -0.01574 -0.08503 -0.02573
Sb3 0.00022 -0.00204 -0.00119
Sb4 -0.02436 0.01909 0.00045
Sb5 0.00067 0.00271 -0.00141
Sb6 -0.16141 -0.00094 0.00112
Sb7 0.00046 -0.00332 0.00367
Sb8 0.59194 0.01575 0.00045
Sb9 -0.00016 0.00069 -0.00157
Sb10 -0.01404 0.07884 0.02468
Sb11 0.00106 0.00207 -0.00015
Sb12 -0.02429 -0.01832 0.00215
Au1 -0.00017 0.00093 0.00214
Au2 0.00006 0.00036 -0.00062
Tl1 -0.00101 0.00232 0.01024
Tl2 0.00450 -0.00573 -0.00418

Sb8 moved by 0.00746 0.01301 0.00001
O1 0.00485 -0.02382 0.00814
O2 0.08060 0.07352 -0.05156
O3 -0.01598 -0.01238 0.00405
O4 -0.00071 0.00025 -0.00183
O5 0.00052 0.00014 -0.00042
O6 -0.00096 0.00049 -0.00043
O7 0.02480 0.08248 0.04217
O8 -0.00090 -0.01898 0.00024
O9 -0.02560 -0.00887 -0.00308
O10 0.00026 0.00070 -0.00016
O11 0.00048 0.00074 -0.00059
O12 -0.00022 0.00188 0.00157
O13 -0.00771 0.00241 -0.00221
O14 -0.00738 -0.00687 -0.00424
O15 0.03450 0.02574 0.00050
O16 0.00082 0.00063 0.00112
O17 -0.00107 -0.00136 -0.00139
O18 -0.00045 -0.00060 0.00086
O19 -0.00989 -0.00726 0.00088
O20 -0.01010 0.01091 -0.00055
O21 0.06665 0.05531 -0.05508
O22 0.00193 0.00045 0.00075
O23 0.00094 -0.00064 -0.00205
O24 0.00020 0.00013 -0.00002
O25 0.01175 0.10023 0.04656
O26 -0.00069 -0.00943 -0.00148
O27 0.01242 -0.00282 -0.00136
O28 -0.00031 -0.00155 -0.00187
O29 0.00044 0.00122 -0.00082
O30 -0.00045 -0.00097 -0.00468
O31 -0.00248 -0.01226 0.00498
O32 0.01003 0.04216 0.00069
O33 0.00532 -0.00496 0.00273
O34 -0.00015 0.00050 0.00219
O35 0.00134 -0.00195 0.00060
O36 0.00117 0.00013 -0.00335
K1 -0.00340 -0.00693 -0.00207
K2 0.00423 -0.00368 0.00655
K3 0.00278 0.00789 -0.00328
K4 0.00044 -0.00089 0.00287
K5 0.00013 0.00175 -0.00304
K6 -0.00653 0.00048 0.00793
K7 0.00429 0.00180 -0.00713
K8 0.00104 0.00139 -0.00333
Sb1 0.00229 -0.00344 -0.00406
Sb2 0.08160 0.14016 0.00146
Sb3 0.00044 -0.00344 0.00011
Sb4 0.02836 0.00912 0.00010
Sb5 -0.00183 0.00174 0.00084
Sb6 0.07948 -0.02675 0.02238
Sb7 0.00163 0.00227 0.00015
Sb8 -0.30540 -0.49639 0.00405
Sb9 -0.00186 0.00092 -0.00004
Sb10 -0.05953 0.04854 -0.02144
Sb11 -0.00096 0.00147 0.00100
Sb12 -0.00382 0.02955 0.00110
Au1 -0.00139 0.00054 -0.00556
Au2 -0.00012 0.00019 0.00253
Tl1 -0.00432 -0.00342 0.00903
Tl2 0.00849 0.01185 0.00896

Sb8 moved by -0.00746 -0.01301 -0.00001
O1 -0.00785 0.02064 -0.00626
O2 -0.08798 -0.07970 0.05703
O3 0.01518 0.01247 -0.00501
O4 0.00052 -0.00104 0.00048
O5 0.00005 -0.00121 -0.00017
O6 0.00061 -0.00027 -0.00129
O7 -0.02544 -0.09102 -0.04673
O8 0.00135 0.02140 0.00208
O9 0.02592 0.00732 0.00326
O10 0.00021 0.00052 0.00034
O11 -0.00031 -0.00061 -0.00001
O12 0.00039 -0.00182 0.00127
O13 0.00818 -0.00222 0.00046
O14 0.00786 0.00692 0.00330
O15 -0.03669 -0.02760 -0.00267
O16 0.00042 -0.00030 -0.00131
O17 0.00006 0.00211 -0.00229
O18 -0.00113 0.00077 -0.00045
O19 0.00967 0.00589 -0.00090
O20 0.00956 -0.01042 -0.00045
O21 -0.06120 -0.05269 0.05085
O22 0.00160 0.00152 -0.00384
O23 -0.00177 0.00117 0.00069
O24 0.00072 0.00033 0.00153
O25 -0.01325 -0.09138 -0.04552
O26 -0.00090 0.01033 0.00478
O27 -0.01307 0.00235 -0.00053
O28 -0.00170 -0.00016 0.00044
O29 -0.00061 -0.00094 -0.00023
O30 -0.00134 -0.00061 0.00013
O31 0.00098 0.01125 -0.00182
O32 -0.01076 -0.04419 0.00236
O33 -0.00447 0.00650 0.00030
O34 0.00065 -0.00082 0.00099
O35 0.00000 0.00097 0.00278
O36 0.00000 0.00085 -0.00024
K1 0.00461 0.00715 -0.00373
K2 -0.00465 0.00488 -0.00049
K3 -0.00367 -0.00883 0.01061
K4 -0.00166 0.00048 -0.00100
K5 -0.00081 -0.00271 -0.00374
K6 0.00732 -0.00124 -0.00038
K7 -0.00399 -0.00101 0.00563
K8 -0.00066 -0.00004 -0.00398
Sb1 -0.00015 0.00155 -0.00167
Sb2 -0.08177 -0.14333 -0.00206
Sb3 -0.00042 0.00118 -0.00036
Sb4 -0.02724 -0.01043 0.00047
Sb5 0.00094 0.00100 -0.00160
Sb6 -0.07989 0.02679 -0.02162
Sb7 -0.00034 -0.00534 0.00315
Sb8 0.31251 0.50675 -0.00286
Sb9 -0.00040 -0.00039 -0.00260
Sb10 0.06116 -0.04955 0.02526
Sb11 0.00189 -0.00011 -0.00211
Sb12 0.00426 -0.02752 0.00309
Au1 0.00019 0.00077 0.00654
Au2 0.00107 -0.00001 -0.00252
Tl1 0.00416 0.00324 -0.00393
Tl2 -0.00788 -0.00958 -0.01347

Sb8 moved by 0.00338 -0.00012 0.01461
O1 -0.00261 0.00059 0.01114
O2 -0.03090 -0.01258 0.07662
O3 0.00345 0.00372 0.00565
O4 -0.00010 -0.00090 -0.00483
O5 -0.00173 0.00072 -0.00646
O6 -0.00091 -0.00044 -0.00443
O7 0.00144 0.04307 0.09206
O8 -0.00190 -0.00947 0.00711
O9 -0.00797 -0.00244 0.01035
O10 -0.00091 0.00091 -0.00434
O11 0.00058 0.00063 -0.00460
O12 0.00021 0.00004 -0.00214
O13 -0.01131 0.00532 0.00400
O14 -0.00744 -0.00994 0.00871
O15 0.08099 -0.04647 0.11710
O16 0.00275 0.00149 -0.00546
O17 -0.00090 0.00053 -0.00491
O18 -0.00066 0.00031 -0.00341
O19 0.00383 0.00032 0.00663
O20 -0.00113 -0.00003 0.01107
O21 -0.01773 -0.02514 0.08957
O22 0.00163 0.00144 -0.00428
O23 0.00185 0.00063 -0.00567
O24 0.00036 -0.00027 -0.00298
O25 0.01793 0.04664 0.07672
O26 0.00018 -0.00365 0.00638
O27 0.00059 0.00122 0.01041
O28 -0.00043 -0.00059 -0.00422
O29 0.00041 0.00023 -0.00395
O30 -0.00104 -0.00294 -0.00763
O31 0.00247 0.00785 0.01238
O32 0.04941 -0.01560 0.09848
O33 -0.00841 0.00694 0.00764
O34 -0.00023 0.00012 -0.00167
O35 0.00123 -0.00071 -0.00182
O36 0.00046 -0.00039 -0.00632
K1 -0.00127 0.00047 0.02034
K2 0.00844 0.00204 0.00861
K3 -0.00366 -0.00573 0.00697
K4 0.00335 0.00039 0.00725
K5 0.00014 -0.00032 -0.00093
K6 -0.00425 0.00325 0.00709
K7 -0.00126 -0.00026 0.00228
K8 0.00043 0.00059 -0.00249
Sb1 0.00013 -0.00089 0.00449
Sb2 0.03018 0.01081 -0.06400
Sb3 0.00109 -0.00038 0.00886
Sb4 0.00526 -0.00609 -0.02093
Sb5 -0.00043 0.00002 0.00786
Sb6 0.03210 0.02673 -0.07128
Sb7 0.00016 -0.00229 0.00905
Sb8 -0.13680 0.00730 -0.43916
Sb9 -0.00076 0.00099 0.00666
Sb10 -0.01202 -0.04221 -0.07054
Sb11 0.00012 0.00141 0.00699
Sb12 0.00690 0.00461 -0.02020
Au1 -0.00122 -0.00088 0.00097
Au2 0.00073 -0.00058 0.00257
Tl1 -0.00602 0.00171 0.01180
Tl2 0.00518 0.00820 0.00480

Sb8 moved by -0.00338 0.00012 -0.01461
O1 -0.00037 -0.00398 -0.00919
O2 0.02992 0.01084 -0.07719
O3 -0.00430 -0.00362 -0.00656
O4 -0.00007 0.00013 0.00347
O5 0.00234 -0.00182 0.00592
O6 0.00056 0.00065 0.00271
O7 -0.00164 -0.04905 -0.09362
O8 0.00241 0.01189 -0.00482
O9 0.00815 0.00085 -0.01022
O10 0.00138 0.00028 0.00454
O11 -0.00041 -0.00048 0.00397
O12 -0.00003 0.00002 0.00498
O13 0.01175 -0.00514 -0.00573
O14 0.00798 0.00996 -0.00958
O15 -0.07444 0.04159 -0.11426
O16 -0.00155 -0.00119 0.00528
O17 -0.00011 0.00022 0.00122
O18 -0.00094 -0.00016 0.00381
O19 -0.00404 -0.00173 -0.00667
O20 0.00056 0.00050 -0.01208
O21 0.02025 0.02726 -0.09039
O22 0.00191 0.00053 0.00122
O23 -0.00266 -0.00010 0.00429
O24 0.00056 0.00071 0.00451
O25 -0.01829 -0.04191 -0.07933
O26 -0.00179 0.00453 -0.00303
O27 -0.00123 -0.00171 -0.01229
O28 -0.00158 -0.00112 0.00279
O29 -0.00059 0.00007 0.00290
O30 -0.00075 0.00140 0.00312
O31 -0.00404 -0.00880 -0.00926
O32 -0.05539 0.01835 -0.10033
O33 0.00928 -0.00543 -0.00463
O34 0.00073 -0.00043 0.00486
O35 0.00011 -0.00026 0.00521
O36 0.00071 0.00137 0.00275
K1 0.00252 -0.00025 -0.02673
K2 -0.00898 -0.00086 -0.00254
K3 0.00278 0.00483 0.00050
K4 -0.00450 -0.00080 -0.00537
K5 -0.00083 -0.00064 -0.00582
K6 0.00507 -0.00407 0.00050
K7 0.00156 0.00105 -0.00384
K8 -0.00005 0.00075 -0.00478
Sb1 0.00202 -0.00101 -0.01023
Sb2 -0.02853 -0.01093 0.06378
Sb3 -0.00111 -0.00188 -0.00911
Sb4 -0.00396 0.00474 0.02143
Sb5 -0.00045 0.00277 -0.00865
Sb6 -0.03295 -0.02609 0.07182
Sb7 0.00112 -0.00071 -0.00576
Sb8 0.13337 -0.00431 0.44353
Sb9 -0.00153 -0.00053 -0.00932
Sb10 0.01437 0.04110 0.07464
Sb11 0.00083 -0.00008 -0.00813
Sb12 -0.00661 -0.00247 0.02447
Au1 0.00002 0.00217 -0.00008
Au2 0.00022 0.00075 -0.00260
Tl1 0.00577 -0.00183 -0.00665
Tl2 -0.00454 -0.00590 -0.00945

Sb9 moved by 0.01500 0.00000 0.00001
O1 -0.00235 -0.00074 -0.00729
O2 0.00031 0.00085 -0.00101
O3 -0.00279 -0.00003 0.00026
O4 0.08563 -0.03379 -0.06051
O5 0.00475 0.01374 -0.00058
O6 -0.01038 0.00539 0.00017
O7 0.00162 -0.00042 -0.00175
O8 0.00024 0.00089 -0.00070
O9 -0.00035 -0.00131 0.00276
O10 -0.00178 0.00725 -0.00152
O11 0.04157 -0.01426 -0.00167
O12 -0.01195 0.00605 -0.00418
O13 -0.00020 -0.00118 0.00031
O14 -0.00065 -0.00132 -0.00032
O15 -0.00006 -0.00113 -0.00092
O16 -0.00145 -0.00720 0.00102
O17 0.03760 0.01874 -0.00810
O18 -0.00944 -0.00405 0.00230
O19 -0.00072 -0.00071 0.00085
O20 -0.00181 -0.00050 0.00027
O21 -0.00007 0.00005 -0.00060
O22 0.06386 0.02493 0.02576
O23 0.00338 -0.01187 -0.00086
O24 -0.00753 -0.00432 -0.00001
O25 -0.00051 0.00186 -0.00186
O26 -0.00158 0.00238 0.01180
O27 0.00183 -0.00015 -0.00140
O28 -0.01848 0.01596 -0.00271
O29 -0.01683 -0.00745 -0.00372
O30 0.12928 0.03222 0.07730
O31 -0.00295 -0.00044 0.00491
O32 0.00049 -0.00048 0.00151
O33 0.00189 0.00200 0.00078
O34 -0.01789 -0.01603 0.00392
O35 -0.01382 0.00658 0.00291
O36 0.07086 -0.01756 -0.01794
K1 -0.00229 0.00643 0.00101
K2 -0.00043 -0.00171 -0.00106
K3 -0.00011 0.00136 0.00169
K4 -0.00231 0.00453 -0.00139
K5 -0.00198 -0.00679 -0.00021
K6 0.00335 -0.00097 0.00932
K7 0.00394 0.00002 -0.00051
K8 0.00967 0.00191 -0.01132
Sb1 0.02464 0.01750 -0.00148
Sb2 0.00205 -0.00311 0.00167
Sb3 0.01769 -0.08416 0.02399
Sb4 0.00728 0.00220 -0.00431
Sb5 0.02069 -0.01756 0.00009
Sb6 -0.00028 0.00268 0.00008
Sb7 0.01335 0.06666 -0.01844
Sb8 -0.00136 0.00089 0.00150
Sb9 -0.54550 0.01003 -0.01933
Sb10 0.00035 -0.00627 -0.00124
Sb11 0.13458 -0.00328 -0.00256
Sb12 -0.00258 0.00474 0.00497
Au1 -0.00011 -0.00408 0.02603
Au2 -0.00234 -0.00245 -0.03048
Tl1 -0.00122 -0.00300 0.00471
Tl2 0.00322 0.00054 -0.00195

Sb9 moved by -0.01500 0.00000 -0.00001
O1 -0.00068 -0.00256 0.00907
O2 -0.00018 -0.00191 0.00028
O3 0.00198 0.00020 -0.00119
O4 -0.08931 0.03694 0.06364
O5 -0.00415 -0.01471 0.00006
O6 0.00995 -0.00516 -0.00191
O7 -0.00130 -0.00112 0.00286
O8 0.00028 0.00158 0.00299
O9 0.00057 -0.00031 -0.00255
O10 0.00221 -0.00596 0.00173
O11 -0.04095 0.01331 0.00176
O12 0.01209 -0.00614 0.00698
O13 0.00058 0.00139 -0.00206
O14 0.00121 0.00129 -0.00064
O15 -0.00118 -0.00072 -0.00072
O16 0.00265 0.00744 -0.00122
O17 -0.03814 -0.01720 0.00390
O18 0.00782 0.00434 -0.00187
O19 0.00045 -0.00071 -0.00089
O20 0.00119 0.00105 -0.00123
O21 0.00100 0.00150 0.00038
O22 -0.06339 -0.02592 -0.03225
O23 -0.00418 0.01228 -0.00055
O24 0.00840 0.00476 0.00157
O25 0.00058 0.00039 -0.00147
O26 0.00000 -0.00154 -0.00863
O27 -0.00241 -0.00033 -0.00055
O28 0.01634 -0.01761 0.00131
O29 0.01672 0.00770 0.00262
O30 -0.12164 -0.03068 -0.07432
O31 0.00135 -0.00056 -0.00174
O32 -0.00156 -0.00103 0.00105
O33 -0.00098 -0.00052 0.00223
O34 0.01825 0.01566 -0.00076
O35 0.01521 -0.00749 0.00054
O36 -0.06466 0.01625 0.01024
K1 0.00347 -0.00620 -0.00690
K2 0.00000 0.00289 0.00715
K3 -0.00080 -0.00232 0.00575
K4 0.00107 -0.00491 0.00323
K5 0.00127 0.00580 -0.00654
K6 -0.00256 0.00020 -0.00173
K7 -0.00362 0.00078 -0.00106
K8 -0.00932 -0.00055 0.00414
Sb1 -0.02247 -0.01917 -0.00414
Sb2 -0.00053 0.00274 -0.00209
Sb3 -0.01731 0.08251 -0.02421
Sb4 -0.00598 -0.00359 0.00480
Sb5 -0.02154 0.02010 -0.00096
Sb6 -0.00052 -0.00202 0.00072
Sb7 -0.01175 -0.07018 0.02175
Sb8 0.00058 0.00146 0.00026
Sb9 0.53142 -0.01098 0.01203
Sb10 0.00192 0.00521 0.00512
Sb11 -0.13103 0.00457 0.00150
Sb12 0.00286 -0.00259 -0.00066
Au1 -0.00110 0.00528 -0.02506
Au2 0.00339 0.00252 0.03044
Tl1 0.00102 0.00288 0.00044
Tl2 -0.00259 0.00168 -0.00267

Sb9 moved by 0.00746 0.01301 0.00001
O1 -0.00229 -0.00117 -0.00962
O2 0.00044 0.00105 -0.00120
O3 -0.00227 0.00065 -0.00047
O4 0.00746 0.04413 -0.00041
O5 -0.00080 -0.01321 -0.00367
O6 0.00553 -0.00582 -0.00264
O7 0.00106 0.00051 -0.00246
O8 -0.00002 0.00135 0.00026
O9 -0.00035 0.00050 -0.00040
O10 0.00054 -0.01113 0.00269
O11 0.01281 0.11333 -0.07137
O12 0.01423 -0.00333 0.00156
O13 -0.00035 0.00017 -0.00036
O14 -0.00066 -0.00232 -0.00045
O15 -0.00031 -0.00116 0.00046
O16 -0.00085 -0.01792 0.00219
O17 0.02667 0.11654 -0.06608
O18 -0.02442 -0.00710 0.00226
O19 0.00018 -0.00222 0.00004
O20 -0.00109 -0.00003 -0.00117
O21 -0.00026 -0.00092 -0.00011
O22 0.05849 0.06100 0.02140
O23 0.00600 -0.02394 -0.00431
O24 -0.01248 -0.00966 -0.00041
O25 -0.00033 0.00052 -0.00301
O26 -0.00108 0.00025 0.00379
O27 0.00156 -0.00114 -0.00115
O28 -0.01073 0.00994 -0.00043
O29 -0.00876 -0.00520 -0.00222
O30 0.08124 0.05419 0.06107
O31 -0.00187 0.00025 0.00234
O32 -0.00055 -0.00174 -0.00045
O33 0.00215 0.00105 0.00069
O34 -0.00959 -0.00668 0.00490
O35 -0.00600 0.00162 0.00344
O36 0.02108 0.02470 0.00867
K1 0.00463 0.00833 0.00561
K2 -0.00174 0.00185 0.00596
K3 0.00178 0.00213 -0.00107
K4 0.00408 0.00531 -0.00667
K5 -0.00727 0.00073 -0.00661
K6 0.00172 -0.00192 0.00809
K7 0.00170 -0.00137 -0.00202
K8 0.00486 -0.00392 -0.00651
Sb1 -0.00359 0.02791 -0.00193
Sb2 0.00425 -0.00696 0.00370
Sb3 -0.06556 0.05886 0.02239
Sb4 0.00286 -0.00226 0.00055
Sb5 0.02636 0.01274 -0.00136
Sb6 0.00038 0.00306 0.00020
Sb7 0.06784 0.11456 0.00347
Sb8 -0.00125 0.00190 0.00197
Sb9 -0.25743 -0.52194 0.02279
Sb10 0.00026 -0.00072 0.00212
Sb11 0.06777 -0.02542 -0.02311
Sb12 -0.00214 0.00753 0.00512
Au1 -0.00173 -0.00382 0.03079
Au2 0.00029 0.00158 -0.00723
Tl1 -0.00510 0.00229 0.00269
Tl2 0.00272 0.00257 -0.00230

Sb9 moved by -0.00746 -0.01301 -0.00001
O1 -0.00074 -0.00213 0.01138
O2 -0.00031 -0.00210 0.00047
O3 0.00146 -0.00049 -0.00046
O4 -0.00723 -0.04563 -0.00149
O5 0.00151 0.01210 0.00313
O6 -0.00593 0.00612 0.00092
O7 -0.00074 -0.00204 0.00357
O8 0.00054 0.00112 0.00202
O9 0.00057 -0.00212 0.00062
O10 -0.00006 0.01241 -0.00247
O11 -0.01433 -0.10670 0.06550
O12 -0.01416 0.00341 0.00124
O13 0.00072 0.00004 -0.00139
O14 0.00122 0.00229 -0.00051
O15 -0.00092 -0.00069 -0.00209
O16 0.00202 0.01820 -0.00241
O17 -0.02899 -0.12538 0.06941
O18 0.02296 0.00736 -0.00182
O19 -0.00045 0.00080 -0.00009
O20 0.00048 0.00060 0.00022
O21 0.00118 0.00247 -0.00011
O22 -0.06005 -0.06287 -0.02925
O23 -0.00682 0.02461 0.00293
O24 0.01341 0.01003 0.00199
O25 0.00040 0.00173 -0.00032
O26 -0.00049 0.00058 -0.00057
O27 -0.00214 0.00065 -0.00080
O28 0.00878 -0.01173 -0.00094
O29 0.00864 0.00554 0.00115
O30 -0.07784 -0.05514 -0.06159
O31 0.00027 -0.00126 0.00083
O32 -0.00052 0.00023 0.00301
O33 -0.00125 0.00043 0.00232
O34 0.00999 0.00647 -0.00174
O35 0.00743 -0.00259 -0.00002
O36 -0.02053 -0.02361 -0.01192
K1 -0.00339 -0.00809 -0.01138
K2 0.00131 -0.00069 0.00013
K3 -0.00270 -0.00310 0.00855
K4 -0.00529 -0.00569 0.00844
K5 0.00660 -0.00168 -0.00016
K6 -0.00093 0.00114 -0.00053
K7 -0.00138 0.00217 0.00048
K8 -0.00448 0.00531 -0.00076
Sb1 0.00589 -0.02991 -0.00370
Sb2 -0.00274 0.00660 -0.00412
Sb3 0.06481 -0.06104 -0.02264
Sb4 -0.00157 0.00086 -0.00005
Sb5 -0.02743 -0.00990 0.00047
Sb6 -0.00116 -0.00243 0.00060
Sb7 -0.06782 -0.11991 -0.00017
Sb8 0.00047 0.00044 -0.00020
Sb9 0.25990 0.53179 -0.02623
Sb10 0.00202 -0.00031 0.00177
Sb11 -0.06657 0.02628 0.02199
Sb12 0.00243 -0.00538 -0.00081
Au1 0.00044 0.00502 -0.02993
Au2 0.00066 -0.00139 0.00742
Tl1 0.00493 -0.00244 0.00244
Tl2 -0.00209 -0.00034 -0.00232

Sb9 moved by 0.00338 -0.00012 0.01461
O1 -0.00352 -0.00151 -0.00952
O2 0.00038 0.00004 -0.00415
O3 -0.00097 0.00150 -0.00402
O4 -0.03557 0.01692 0.09226
O5 -0.00103 -0.00297 0.01039
O6 0.00413 -0.00399 0.00507
O7 0.00059 -0.00124 -0.00586
O8 -0.00137 0.00132 -0.00616
O9 0.00091 -0.00008 -0.00524
O10 -0.00155 0.00921 0.00576
O11 0.00245 -0.07201 0.10355
O12 -0.00746 0.00119 0.01226
O13 0.00027 0.00032 -0.00388
O14 0.00039 -0.00161 -0.00405
O15 -0.00074 -0.00043 -0.00444
O16 0.00146 0.00569 0.00577
O17 0.01015 -0.05558 0.09084
O18 0.00570 0.00132 0.00976
O19 0.00051 -0.00092 -0.00389
O20 -0.00088 -0.00023 -0.00430
O21 -0.00025 0.00124 -0.00426
O22 0.04864 0.01378 0.07700
O23 0.00169 -0.00448 0.01079
O24 -0.00605 -0.00433 0.00756
O25 -0.00072 0.00000 -0.00476
O26 0.00020 -0.00030 -0.00375
O27 0.00047 -0.00083 -0.00418
O28 -0.01099 0.00956 0.00775
O29 -0.01119 -0.00449 0.00433
O30 0.08612 0.03410 0.11492
O31 0.00039 -0.00039 -0.00266
O32 -0.00055 -0.00211 -0.00263
O33 0.00009 0.00152 -0.00295
O34 -0.00190 -0.00090 0.01384
O35 0.00321 -0.00118 0.00922
O36 0.00091 0.01841 0.06219
K1 0.00307 0.00841 0.00309
K2 -0.00130 0.00295 0.00724
K3 -0.00203 -0.00218 0.00817
K4 -0.00484 -0.00344 0.00404
K5 0.00351 -0.00775 0.00246
K6 0.00387 -0.00106 0.01023
K7 0.00202 -0.00084 -0.00031
K8 -0.00509 -0.00001 -0.00006
Sb1 0.00680 0.00304 -0.02311
Sb2 0.00358 -0.00396 0.01204
Sb3 0.02503 -0.00487 -0.06551
Sb4 -0.00145 -0.00333 0.00892
Sb5 0.00425 -0.00402 -0.02326
Sb6 -0.00031 0.00112 0.00748
Sb7 -0.01918 0.02366 -0.07110
Sb8 -0.00036 0.00243 0.00896
Sb9 -0.13878 0.04303 -0.44925
Sb10 0.00098 0.00150 0.00964
Sb11 0.03333 -0.02387 -0.06977
Sb12 0.00016 0.00473 0.01287
Au1 0.00457 0.00115 0.02825
Au2 -0.00370 0.00270 0.01315
Tl1 0.00020 0.00215 0.00253
Tl2 0.00177 0.00194 0.00076

Sb9 moved by -0.00338 0.00012 -0.01461
O1 0.00050 -0.00177 0.01137
O2 -0.00024 -0.00111 0.00341
O3 0.00018 -0.00133 0.00307
O4 0.03353 -0.01633 -0.09273
O5 0.00165 0.00196 -0.01089
O6 -0.00453 0.00426 -0.00678
O7 -0.00029 -0.00034 0.00694
O8 0.00189 0.00118 0.00843
O9 -0.00065 -0.00155 0.00543
O10 0.00199 -0.00794 -0.00559
O11 -0.00260 0.07735 -0.10644
O12 0.00760 -0.00116 -0.00951
O13 0.00011 -0.00011 0.00213
O14 0.00018 0.00160 0.00309
O15 -0.00051 -0.00143 0.00281
O16 -0.00025 -0.00543 -0.00595
O17 -0.01194 0.05298 -0.09320
O18 -0.00736 -0.00114 -0.00930
O19 -0.00079 -0.00049 0.00386
O20 0.00027 0.00079 0.00336
O21 0.00117 0.00030 0.00405
O22 -0.04943 -0.01533 -0.08334
O23 -0.00246 0.00495 -0.01223
O24 0.00693 0.00474 -0.00606
O25 0.00078 0.00224 0.00142
O26 -0.00179 0.00114 0.00700
O27 -0.00107 0.00036 0.00223
O28 0.00894 -0.01130 -0.00908
O29 0.01109 0.00479 -0.00535
O30 -0.07973 -0.03321 -0.11487
O31 -0.00199 -0.00061 0.00586
O32 -0.00052 0.00058 0.00520
O33 0.00080 -0.00003 0.00597
O34 0.00244 0.00067 -0.01069
O35 -0.00182 0.00020 -0.00583
O36 0.00119 -0.01785 -0.06618
K1 -0.00181 -0.00809 -0.00899
K2 0.00085 -0.00175 -0.00118
K3 0.00108 0.00118 -0.00075
K4 0.00366 0.00307 -0.00214
K5 -0.00415 0.00668 -0.00924
K6 -0.00302 0.00029 -0.00267
K7 -0.00172 0.00165 -0.00119
K8 0.00542 0.00135 -0.00727
Sb1 -0.00468 -0.00492 0.01739
Sb2 -0.00212 0.00363 -0.01244
Sb3 -0.02485 0.00242 0.06542
Sb4 0.00272 0.00194 -0.00843
Sb5 -0.00511 0.00674 0.02247
Sb6 -0.00048 -0.00048 -0.00670
Sb7 0.02052 -0.02669 0.07454
Sb8 -0.00041 -0.00002 -0.00719
Sb9 0.13437 -0.04396 0.44596
Sb10 0.00131 -0.00256 -0.00576
Sb11 -0.03235 0.02522 0.06841
Sb12 0.00016 -0.00266 -0.00858
Au1 -0.00592 -0.00005 -0.02752
Au2 0.00479 -0.00256 -0.01312
Tl1 -0.00039 -0.00231 0.00270
Tl2 -0.00116 0.00027 -0.00533

Sb10 moved by 0.01500 0.00000 0.00001
O1 -0.01641 0.01350 0.00794
O2 0.00411 0.01121 -0.00056
O3 -0.00989 -0.00301 -0.00438
O4 -0.00056 -0.00095 -0.00001
O5 0.00158 -0.00106 0.00006
O6 -0.00042 -0.00118 -0.00194
O7 -0.00198 0.00716 0.00221
O8 -0.01772 0.01051 0.00002
O9 -0.00940 -0.00570 0.00114
O10 0.00291 0.00129 0.00179
O11 0.00031 0.00007 -0.00026
O12 -0.00055 -0.00064 0.00148
O13 -0.00167 -0.00588 -0.00193
O14 -0.01668 -0.00682 0.00333
O15 -0.01063 0.00384 -0.00150
O16 -0.00048 0.00082 0.00045
O17 -0.00194 0.00020 -0.00168
O18 -0.00035 0.00028 0.00224
O19 -0.02032 -0.01878 -0.00207
O20 0.00413 -0.01347 -0.00098
O21 -0.01044 0.00554 0.00327
O22 0.00207 0.00057 0.00024
O23 0.00053 -0.00020 -0.00199
O24 0.00010 0.00069 -0.00006
O25 0.08945 -0.03259 0.04953
O26 0.03207 0.00886 -0.00813
O27 0.10516 0.02868 -0.04902
O28 0.00046 0.00014 -0.00358
O29 0.00072 0.00044 -0.00080
O30 -0.00145 -0.00028 -0.00334
O31 0.09101 0.04612 -0.05999
O32 0.04313 -0.02416 -0.00646
O33 0.10761 -0.03042 0.05935
O34 0.00006 -0.00018 0.00146
O35 0.00167 -0.00065 -0.00002
O36 0.00033 0.00043 -0.00432
K1 0.00080 -0.00197 -0.00515
K2 -0.00175 0.00790 0.00718
K3 0.00966 -0.00132 -0.00421
K4 0.00068 0.00015 0.00120
K5 0.00348 0.00016 0.00296
K6 -0.00244 -0.00758 0.00782
K7 0.00032 0.00153 -0.00011
K8 -0.00021 0.00286 -0.00727
Sb1 0.00341 -0.00131 -0.00278
Sb2 0.02190 -0.01803 -0.00143
Sb3 -0.00092 0.00029 -0.00020
Sb4 0.01122 0.06776 0.02557
Sb5 -0.00447 0.00074 0.00080
Sb6 0.02376 0.01909 -0.00033
Sb7 0.00288 0.00026 -0.00020
Sb8 0.01479 -0.07749 -0.01683
Sb9 -0.00191 -0.00031 -0.00132
Sb10 -0.60373 0.00729 0.01391
Sb11 0.00054 -0.00043 0.00160
Sb12 0.15710 0.00097 -0.00834
Au1 -0.00162 0.00032 -0.00535
Au2 0.00079 -0.00108 0.00496
Tl1 -0.01316 0.00218 -0.00377
Tl2 0.01234 0.00367 0.00976

Sb10 moved by -0.01500 0.00000 -0.00001
O1 0.01348 -0.01686 -0.00608
O2 -0.00400 -0.01235 -0.00013
O3 0.00912 0.00308 0.00345
O4 0.00038 0.00017 -0.00135
O5 -0.00102 -0.00001 -0.00064
O6 0.00006 0.00140 0.00023
O7 0.00234 -0.00878 -0.00109
O8 0.01817 -0.00808 0.00229
O9 0.00970 0.00410 -0.00091
O10 -0.00246 -0.00007 -0.00161
O11 -0.00014 0.00007 -0.00035
O12 0.00072 0.00070 0.00136
O13 0.00207 0.00618 0.00016
O14 0.01720 0.00683 -0.00435
O15 0.00944 -0.00571 -0.00017
O16 0.00171 -0.00049 -0.00063
O17 0.00092 0.00054 -0.00199
O18 -0.00123 -0.00012 -0.00183
O19 0.02020 0.01742 0.00198
O20 -0.00478 0.01412 -0.00002
O21 0.01139 -0.00385 -0.00352
O22 0.00146 0.00140 -0.00332
O23 -0.00136 0.00073 0.00064
O24 0.00081 -0.00024 0.00157
O25 -0.08480 0.03093 -0.04807
O26 -0.03387 -0.00857 0.01110
O27 -0.11303 -0.03257 0.05352
O28 -0.00248 -0.00185 0.00216
O29 -0.00089 -0.00016 -0.00024
O30 -0.00034 -0.00129 -0.00118
O31 -0.08911 -0.04264 0.05919
O32 -0.04471 0.02321 0.00947
O33 -0.11515 0.03547 -0.06305
O34 0.00045 -0.00013 0.00173
O35 -0.00033 -0.00032 0.00341
O36 0.00083 0.00055 0.00081
K1 0.00040 0.00219 -0.00076
K2 0.00136 -0.00676 -0.00113
K3 -0.01053 0.00037 0.01151
K4 -0.00189 -0.00056 0.00068
K5 -0.00418 -0.00111 -0.00978
K6 0.00325 0.00680 -0.00027
K7 0.00000 -0.00071 -0.00141
K8 0.00060 -0.00151 -0.00003
Sb1 -0.00127 -0.00058 -0.00297
Sb2 -0.02043 0.01786 0.00093
Sb3 0.00095 -0.00255 -0.00006
Sb4 -0.01018 -0.06866 -0.02504
Sb5 0.00358 0.00201 -0.00157
Sb6 -0.02457 -0.01866 0.00125
Sb7 -0.00159 -0.00331 0.00348
Sb8 -0.01584 0.07918 0.01864
Sb9 -0.00033 0.00082 -0.00134
Sb10 0.61767 -0.00897 -0.01057
Sb11 0.00037 0.00178 -0.00275
Sb12 -0.16005 0.00117 0.01286
Au1 0.00043 0.00096 0.00634
Au2 0.00022 0.00125 -0.00509
Tl1 0.01298 -0.00229 0.00879
Tl2 -0.01170 -0.00147 -0.01426

Sb10 moved by 0.00746 0.01301 0.00001
O1 -0.00916 0.00791 0.00346
O2 -0.00174 -0.01210 0.00370
O3 -0.02260 -0.00526 -0.00536
O4 -0.00052 -0.00223 -0.00110
O5 0.00028 -0.00006 -0.00261
O6 -0.00119 -0.00064 -0.00217
O7 0.00007 -0.01182 -0.00046
O8 -0.00757 0.00347 0.00044
O9 -0.01550 -0.01156 0.00193
O10 0.00222 0.00161 0.00097
O11 0.00138 -0.00150 -0.00066
O12 -0.00047 -0.00100 0.00119
O13 -0.00111 -0.01571 -0.00175
O14 -0.01056 -0.00539 0.00238
O15 0.00400 -0.00540 0.00114
O16 0.00064 0.00104 0.00004
O17 -0.00046 0.00094 -0.00174
O18 -0.00056 0.00174 0.00209
O19 -0.01002 -0.00757 -0.00265
O20 0.00537 -0.02373 0.00115
O21 0.01459 -0.00232 0.00079
O22 0.00288 0.00152 -0.00087
O23 -0.00150 0.00016 0.00018
O24 0.00056 0.00084 0.00108
O25 0.01507 0.03968 0.00796
O26 0.01948 0.06465 0.01412
O27 0.07301 0.05795 -0.05232
O28 -0.00086 0.00060 -0.00125
O29 0.00039 -0.00083 -0.00012
O30 -0.00081 -0.00278 -0.00549
O31 0.09527 0.09611 -0.07369
O32 0.01036 0.09608 0.06255
O33 0.03353 0.02860 0.00215
O34 -0.00077 -0.00163 0.00106
O35 -0.00059 0.00092 0.00141
O36 0.00280 -0.00052 -0.01202
K1 -0.00170 0.00125 0.00149
K2 0.00588 0.00880 0.01161
K3 0.00408 -0.00661 0.00006
K4 -0.00067 0.00175 0.00093
K5 0.00159 -0.00155 -0.00066
K6 -0.00621 0.00170 0.00069
K7 0.00223 0.00208 -0.00065
K8 0.00150 0.00412 -0.00914
Sb1 0.00303 0.00176 -0.00243
Sb2 0.02665 0.01135 -0.00023
Sb3 -0.00006 0.00176 0.00156
Sb4 0.06498 0.11517 0.00780
Sb5 -0.00224 -0.00324 -0.00007
Sb6 -0.00499 0.02919 -0.00095
Sb7 0.00171 -0.00379 0.00012
Sb8 -0.06104 0.05059 -0.02848
Sb9 -0.00650 0.00262 0.00166
Sb10 -0.29877 -0.47951 0.03813
Sb11 0.00437 0.00185 0.00317
Sb12 0.07965 -0.02537 0.01884
Au1 -0.00095 0.00022 -0.00226
Au2 -0.00693 -0.00033 0.02838
Tl1 -0.00493 -0.00047 -0.01379
Tl2 0.00339 -0.00511 -0.00128

Sb10 moved by -0.00746 -0.01301 -0.00001
O1 0.00607 -0.01117 -0.00155
O2 0.00174 0.01107 -0.00439
O3 0.02169 0.00535 0.00442
O4 0.00033 0.00146 -0.00024
O5 0.00029 -0.00102 0.00204
O6 0.00084 0.00085 0.00046
O7 0.00023 0.01019 0.00161
O8 0.00799 -0.00098 0.00186
O9 0.01572 0.01001 -0.00168
O10 -0.00177 -0.00040 -0.00078
O11 -0.00121 0.00164 0.00005
O12 0.00064 0.00107 0.00165
O13 0.00155 0.01594 -0.00005
O14 0.01106 0.00532 -0.00337
O15 -0.00519 0.00348 -0.00278
O16 0.00060 -0.00071 -0.00023
O17 -0.00056 -0.00020 -0.00193
O18 -0.00103 -0.00157 -0.00168
O19 0.00985 0.00606 0.00258
O20 -0.00600 0.02414 -0.00214
O21 -0.01356 0.00384 -0.00106
O22 0.00065 0.00044 -0.00219
O23 0.00067 0.00036 -0.00154
O24 0.00036 -0.00040 0.00044
O25 -0.01572 -0.03670 -0.01192
O26 -0.02055 -0.05883 -0.00705
O27 -0.07903 -0.05987 0.05502
O28 -0.00115 -0.00231 -0.00017
O29 -0.00056 0.00111 -0.00092
O30 -0.00098 0.00121 0.00096
O31 -0.08897 -0.09015 0.06965
O32 -0.00945 -0.10295 -0.06434
O33 -0.03172 -0.02718 0.00146
O34 0.00128 0.00132 0.00213
O35 0.00193 -0.00189 0.00199
O36 -0.00164 0.00149 0.00855
K1 0.00291 -0.00102 -0.00739
K2 -0.00631 -0.00767 -0.00565
K3 -0.00502 0.00562 0.00737
K4 -0.00055 -0.00215 0.00095
K5 -0.00227 0.00060 -0.00612
K6 0.00695 -0.00249 0.00683
K7 -0.00191 -0.00128 -0.00084
K8 -0.00111 -0.00277 0.00180
Sb1 -0.00090 -0.00364 -0.00331
Sb2 -0.02497 -0.01178 -0.00030
Sb3 0.00008 -0.00401 -0.00182
Sb4 -0.06241 -0.11431 -0.00724
Sb5 0.00135 0.00600 -0.00070
Sb6 0.00402 -0.02843 0.00185
Sb7 -0.00042 0.00074 0.00317
Sb8 0.06091 -0.04822 0.03024
Sb9 0.00424 -0.00212 -0.00431
Sb10 0.29455 0.47001 -0.03104
Sb11 -0.00345 -0.00051 -0.00430
Sb12 -0.07974 0.02808 -0.01451
Au1 -0.00022 0.00107 0.00319
Au2 0.00787 0.00062 -0.02828
Tl1 0.00475 0.00040 0.01889
Tl2 -0.00279 0.00727 -0.00333

Sb10 moved by 0.00338 -0.00012 0.01461
O1 -0.00108 -0.00274 0.01326
O2 0.00232 0.00539 0.01040
O3 -0.00530 -0.00117 0.00995
O4 0.00060 -0.00079 -0.00439
O5 -0.00068 -0.00095 -0.00675
O6 -0.00125 -0.00106 -0.00530
O7 0.00093 -0.00691 0.00692
O8 -0.01253 0.00669 0.00691
O9 0.00397 0.00301 0.00639
O10 -0.00213 0.00072 -0.00492
O11 0.00093 -0.00058 -0.00309
O12 -0.00028 0.00139 -0.00358
O13 -0.00147 -0.00757 0.00568
O14 0.00312 0.00139 0.00632
O15 -0.00775 0.00453 0.00521
O16 0.00179 0.00045 -0.00474
O17 -0.00067 0.00097 -0.00583
O18 0.00045 -0.00051 -0.00506
O19 -0.00820 -0.00946 0.01063
O20 -0.00196 0.00523 0.00878
O21 0.00473 0.00123 0.01106
O22 0.00224 0.00109 -0.00448
O23 0.00300 0.00000 -0.00649
O24 0.00049 -0.00023 -0.00338
O25 0.07688 -0.02790 0.09734
O26 -0.00577 0.02681 0.06339
O27 -0.03060 -0.03107 0.08245
O28 -0.00093 0.00071 -0.00746
O29 -0.00023 0.00133 -0.00448
O30 -0.00167 -0.00189 -0.00749
O31 -0.02814 -0.01994 0.07926
O32 0.01066 0.05142 0.10024
O33 0.06591 -0.03880 0.11158
O34 -0.00048 -0.00032 -0.00133
O35 0.00088 -0.00024 -0.00299
O36 0.00128 -0.00088 -0.01046
K1 -0.00143 0.00214 0.00167
K2 0.00440 0.00845 0.00900
K3 -0.00604 0.00033 0.00659
K4 -0.00044 0.00044 0.00248
K5 0.00366 0.00009 0.00320
K6 0.00257 -0.00905 0.00962
K7 0.00073 0.00021 -0.00030
K8 -0.00103 -0.00167 0.00051
Sb1 0.00117 -0.00217 0.00520
Sb2 0.00460 -0.00302 -0.02205
Sb3 0.00199 -0.00050 0.00880
Sb4 0.02369 0.00195 -0.06165
Sb5 -0.00050 0.00128 0.01051
Sb6 0.00450 0.00331 -0.02202
Sb7 -0.00183 -0.00024 0.00951
Sb8 -0.01851 -0.03075 -0.07060
Sb9 -0.00438 0.00207 0.00709
Sb10 -0.12409 0.03833 -0.43744
Sb11 0.00389 0.00009 0.00957
Sb12 0.03602 0.02609 -0.06946
Au1 -0.00219 0.00123 -0.00035
Au2 -0.00278 0.00432 0.02136
Tl1 -0.00418 -0.00694 0.02854
Tl2 0.01111 0.00465 0.00664

Sb10 moved by -0.00338 0.00012 -0.01461
O1 -0.00199 -0.00049 -0.01130
O2 -0.00223 -0.00648 -0.01103
O3 0.00455 0.00130 -0.01080
O4 -0.00079 0.00003 0.00303
O5 0.00125 -0.00009 0.00621
O6 0.00090 0.00127 0.00356
O7 -0.00060 0.00529 -0.00581
O8 0.01297 -0.00419 -0.00463
O9 -0.00370 -0.00458 -0.00618
O10 0.00255 0.00047 0.00510
O11 -0.00076 0.00073 0.00248
O12 0.00045 -0.00129 0.00637
O13 0.00186 0.00782 -0.00741
O14 -0.00262 -0.00141 -0.00726
O15 0.00653 -0.00641 -0.00683
O16 -0.00055 -0.00012 0.00451
O17 -0.00034 -0.00023 0.00214
O18 -0.00208 0.00066 0.00549
O19 0.00795 0.00800 -0.01076
O20 0.00130 -0.00461 -0.00979
O21 -0.00372 0.00033 -0.01132
O22 0.00129 0.00087 0.00144
O23 -0.00376 0.00050 0.00506
O24 0.00042 0.00067 0.00491
O25 -0.07091 0.02593 -0.09665
O26 0.00441 -0.02292 -0.05808
O27 0.02845 0.02998 -0.08411
O28 -0.00107 -0.00245 0.00608
O29 0.00006 -0.00105 0.00342
O30 -0.00011 0.00031 0.00294
O31 0.02772 0.01989 -0.07627
O32 -0.01082 -0.05623 -0.09903
O33 -0.07248 0.04318 -0.11290
O34 0.00099 0.00001 0.00452
O35 0.00045 -0.00073 0.00640
O36 -0.00011 0.00183 0.00693
K1 0.00266 -0.00195 -0.00754
K2 -0.00487 -0.00740 -0.00291
K3 0.00516 -0.00130 0.00091
K4 -0.00078 -0.00084 -0.00064
K5 -0.00441 -0.00104 -0.00997
K6 -0.00183 0.00836 -0.00205
K7 -0.00041 0.00058 -0.00126
K8 0.00144 0.00304 -0.00778
Sb1 0.00094 0.00026 -0.01089
Sb2 -0.00310 0.00267 0.02158
Sb3 -0.00197 -0.00181 -0.00903
Sb4 -0.02248 -0.00347 0.06193
Sb5 -0.00035 0.00150 -0.01133
Sb6 -0.00531 -0.00269 0.02281
Sb7 0.00312 -0.00277 -0.00620
Sb8 0.01768 0.03312 0.07215
Sb9 0.00209 -0.00158 -0.00973
Sb10 0.12723 -0.03817 0.44059
Sb11 -0.00297 0.00129 -0.01070
Sb12 -0.03562 -0.02398 0.07400
Au1 0.00099 0.00007 0.00123
Au2 0.00374 -0.00393 -0.02126
Tl1 0.00391 0.00669 -0.02305
Tl2 -0.01037 -0.00244 -0.01126

Sb11 moved by 0.01500 0.00000 0.00001
O1 -0.00210 -0.00184 -0.00056
O2 -0.00088 -0.00082 0.00016
O3 0.00037 -0.00034 0.00067
O4 -0.01671 0.00703 0.00205
O5 -0.00165 0.00675 -0.00120
O6 -0.01006 -0.00461 -0.00139
O7 0.00052 -0.00032 0.00209
O8 -0.00011 0.00029 0.00129
O9 -0.00121 -0.00082 -0.00027
O10 0.00492 0.01405 0.00145
O11 -0.01743 0.01618 -0.00246
O12 -0.01087 -0.00643 0.00706
O13 0.00055 0.00122 -0.00186
O14 -0.00148 0.00040 0.00065
O15 -0.00029 -0.00012 -0.00127
O16 0.00456 -0.01316 0.00054
O17 -0.01844 -0.01653 0.00008
O18 -0.01211 0.00530 -0.00337
O19 -0.00054 -0.00125 -0.00033
O20 -0.00030 0.00108 -0.00325
O21 0.00166 0.00099 -0.00069
O22 -0.01044 -0.00521 -0.00266
O23 -0.00273 -0.00636 0.00151
O24 -0.00810 0.00586 0.00333
O25 0.00200 0.00087 -0.00090
O26 0.00165 -0.00089 -0.00802
O27 -0.00106 -0.00098 -0.00136
O28 0.03990 -0.01119 -0.00461
O29 0.07502 0.02813 0.05341
O30 0.10952 -0.02949 -0.06517
O31 0.00058 -0.00039 -0.00214
O32 -0.00075 -0.00034 0.00169
O33 0.00021 0.00055 0.00021
O34 0.03955 0.01127 0.00421
O35 0.10513 -0.04484 -0.06401
O36 0.07258 0.01518 0.01325
K1 -0.00221 -0.00597 -0.00637
K2 0.00175 0.00008 0.00363
K3 0.00034 -0.00015 0.00442
K4 -0.00230 -0.00506 0.00291
K5 -0.00164 0.00558 -0.00612
K6 -0.00731 -0.00074 0.00463
K7 0.00274 0.00365 -0.01107
K8 0.00925 -0.00037 0.00447
Sb1 0.01698 0.07912 -0.02441
Sb2 0.00346 -0.00061 -0.00080
Sb3 0.02312 -0.01953 -0.00168
Sb4 -0.00313 -0.00450 0.00439
Sb5 0.01363 -0.08182 0.02180
Sb6 -0.00103 -0.00023 0.00207
Sb7 0.02273 0.01552 -0.00001
Sb8 -0.00099 -0.00012 0.00064
Sb9 0.13035 0.00159 0.00169
Sb10 0.00122 0.00392 0.00548
Sb11 -0.54511 0.03068 0.04344
Sb12 0.00120 0.00372 0.00312
Au1 -0.00065 0.00067 0.00184
Au2 -0.00345 0.00286 0.02921
Tl1 -0.00085 0.00356 -0.00032
Tl2 0.00044 -0.00106 -0.01107

Sb11 moved by -0.01500 0.00000 -0.00001
O1 -0.00093 -0.00149 0.00244
O2 0.00101 -0.00025 -0.00088
O3 -0.00116 0.00051 -0.00161
O4 0.01647 -0.00784 -0.00345
O5 0.00226 -0.00790 0.00062
O6 0.00979 0.00484 -0.00036
O7 -0.00021 -0.00124 -0.00097
O8 0.00063 0.00219 0.00101
O9 0.00143 -0.00080 0.00048
O10 -0.00449 -0.01294 -0.00131
O11 0.01773 -0.01610 0.00182
O12 0.01106 0.00634 -0.00426
O13 -0.00018 -0.00101 0.00011
O14 0.00205 -0.00043 -0.00163
O15 -0.00096 -0.00173 -0.00036
O16 -0.00336 0.01360 -0.00069
O17 0.01756 0.01734 -0.00373
O18 0.01054 -0.00500 0.00380
O19 0.00027 -0.00017 0.00028
O20 -0.00031 -0.00053 0.00230
O21 -0.00074 0.00057 0.00048
O22 0.01393 0.00721 -0.00035
O23 0.00194 0.00697 -0.00287
O24 0.00908 -0.00544 -0.00178
O25 -0.00194 0.00138 -0.00243
O26 -0.00318 0.00174 0.01125
O27 0.00048 0.00050 -0.00058
O28 -0.04225 0.01036 0.00252
O29 -0.07256 -0.02467 -0.05071
O30 -0.11998 0.03100 0.06743
O31 -0.00219 -0.00061 0.00532
O32 -0.00033 -0.00117 0.00087
O33 0.00070 0.00092 0.00282
O34 -0.03947 -0.01262 -0.00038
O35 -0.09905 0.03906 0.06227
O36 -0.07682 -0.01643 -0.02105
K1 0.00344 0.00621 0.00048
K2 -0.00218 0.00110 0.00247
K3 -0.00126 -0.00083 0.00303
K4 0.00111 0.00468 -0.00106
K5 0.00098 -0.00658 -0.00063
K6 0.00811 -0.00003 0.00283
K7 -0.00245 -0.00283 0.00947
K8 -0.00883 0.00173 -0.01164
Sb1 -0.01523 -0.08051 0.01876
Sb2 -0.00196 0.00026 0.00037
Sb3 -0.02314 0.01748 0.00154
Sb4 0.00443 0.00312 -0.00389
Sb5 -0.01483 0.08394 -0.02255
Sb6 0.00023 0.00088 -0.00128
Sb7 -0.02145 -0.01877 0.00321
Sb8 0.00022 0.00248 0.00111
Sb9 -0.13525 -0.00104 -0.00427
Sb10 0.00105 -0.00499 -0.00160
Sb11 0.55652 -0.02829 -0.04568
Sb12 -0.00091 -0.00160 0.00118
Au1 -0.00054 0.00063 -0.00093
Au2 0.00427 -0.00277 -0.02930
Tl1 0.00066 -0.00368 0.00548
Tl2 0.00018 0.00330 0.00651

Sb11 moved by 0.00746 0.01301 0.00001
O1 -0.00217 -0.00141 -0.00053
O2 -0.00062 -0.00089 0.00012
O3 0.00007 0.00143 0.00003
O4 -0.00797 0.00140 0.00062
O5 -0.00039 -0.01208 0.00047
O6 -0.01609 -0.01080 -0.00303
O7 0.00044 -0.00006 0.00046
O8 -0.00062 0.00142 0.00124
O9 -0.00083 -0.00038 -0.00099
O10 -0.00223 -0.01172 -0.00394
O11 -0.00789 0.00926 0.00031
O12 -0.02586 -0.00969 0.00709
O13 0.00045 0.00109 -0.00042
O14 0.00038 -0.00140 -0.00074
O15 0.00007 -0.00057 -0.00095
O16 0.00635 -0.02554 -0.00298
O17 -0.00788 -0.00560 0.00044
O18 0.01333 -0.00313 -0.00014
O19 -0.00094 -0.00240 -0.00040
O20 -0.00040 0.00140 -0.00307
O21 0.00117 0.00036 -0.00170
O22 -0.00482 -0.00371 -0.00137
O23 -0.00268 -0.01825 0.00364
O24 0.00580 -0.00501 -0.00022
O25 0.00012 0.00000 -0.00171
O26 0.00127 -0.00064 -0.00531
O27 -0.00080 -0.00113 -0.00089
O28 0.01585 0.08758 -0.05666
O29 0.06861 0.07673 0.05690
O30 0.03905 0.02388 -0.01274
O31 0.00090 0.00039 -0.00067
O32 0.00004 -0.00186 0.00104
O33 -0.00004 0.00073 0.00260
O34 0.02506 0.12729 -0.06352
O35 0.00530 0.04692 0.00060
O36 0.04739 0.03970 0.02122
K1 -0.00593 0.00182 0.00111
K2 0.00147 0.00217 0.00368
K3 -0.00041 0.00066 0.00449
K4 -0.00696 0.00038 -0.00434
K5 0.00529 0.00647 -0.00959
K6 -0.00365 -0.00790 0.00449
K7 0.00459 -0.00250 -0.01088
K8 0.00467 -0.00503 0.00081
Sb1 0.08115 0.13928 0.00134
Sb2 0.00248 -0.00257 0.00056
Sb3 0.02853 0.01018 -0.00031
Sb4 -0.00173 -0.00622 0.00366
Sb5 -0.06354 0.05750 0.02346
Sb6 -0.00006 0.00213 0.00185
Sb7 -0.00583 0.02817 0.00045
Sb8 -0.00190 0.00201 0.00171
Sb9 0.06135 -0.02275 -0.02112
Sb10 0.00023 0.00342 0.00340
Sb11 -0.25064 -0.52570 0.03340
Sb12 0.00195 0.00349 0.00224
Au1 -0.00069 0.00067 0.00172
Au2 -0.00276 0.00360 0.02280
Tl1 0.00380 0.00493 0.00013
Tl2 -0.00084 0.00251 0.00014

Sb11 moved by -0.00746 -0.01301 -0.00001
O1 -0.00087 -0.00192 0.00240
O2 0.00074 -0.00017 -0.00084
O3 -0.00087 -0.00127 -0.00096
O4 0.00769 -0.00216 -0.00198
O5 0.00095 0.01095 -0.00107
O6 0.01574 0.01109 0.00126
O7 -0.00013 -0.00149 0.00067
O8 0.00114 0.00105 0.00105
O9 0.00106 -0.00124 0.00121
O10 0.00256 0.01298 0.00410
O11 0.00800 -0.00904 -0.00097
O12 0.02589 0.00963 -0.00429
O13 -0.00007 -0.00088 -0.00133
O14 0.00018 0.00137 -0.00023
O15 -0.00132 -0.00128 -0.00068
O16 -0.00513 0.02575 0.00281
O17 0.00695 0.00626 -0.00409
O18 -0.01483 0.00326 0.00060
O19 0.00067 0.00099 0.00035
O20 -0.00021 -0.00084 0.00213
O21 -0.00024 0.00119 0.00149
O22 0.00831 0.00565 -0.00168
O23 0.00192 0.01880 -0.00497
O24 -0.00483 0.00539 0.00175
O25 -0.00007 0.00225 -0.00162
O26 -0.00282 0.00149 0.00857
O27 0.00023 0.00064 -0.00105
O28 -0.01650 -0.09449 0.05975
O29 -0.06328 -0.07171 -0.05159
O30 -0.04010 -0.02530 0.00782
O31 -0.00250 -0.00139 0.00386
O32 -0.00112 0.00035 0.00153
O33 0.00093 0.00075 0.00043
O34 -0.02386 -0.11800 0.05995
O35 -0.00459 -0.04700 0.00340
O36 -0.04999 -0.03988 -0.02785
K1 0.00710 -0.00161 -0.00699
K2 -0.00189 -0.00100 0.00241
K3 -0.00052 -0.00162 0.00297
K4 0.00574 -0.00079 0.00621
K5 -0.00599 -0.00746 0.00292
K6 0.00445 0.00712 0.00296
K7 -0.00427 0.00327 0.00930
K8 -0.00430 0.00636 -0.00810
Sb1 -0.07757 -0.13845 -0.00684
Sb2 -0.00097 0.00222 -0.00098
Sb3 -0.02831 -0.01252 0.00018
Sb4 0.00302 0.00483 -0.00318
Sb5 0.06342 -0.05485 -0.02419
Sb6 -0.00074 -0.00149 -0.00106
Sb7 0.00697 -0.03109 0.00276
Sb8 0.00112 0.00034 0.00004
Sb9 -0.06389 0.02374 0.01850
Sb10 0.00206 -0.00447 0.00046
Sb11 0.24604 0.51526 -0.03603
Sb12 -0.00166 -0.00135 0.00207
Au1 -0.00050 0.00063 -0.00078
Au2 0.00360 -0.00346 -0.02279
Tl1 -0.00401 -0.00506 0.00497
Tl2 0.00147 -0.00027 -0.00472

Sb11 moved by 0.00338 -0.00012 0.01461
O1 -0.00227 -0.00174 -0.00363
O2 0.00122 -0.00059 -0.00411
O3 0.00053 0.00059 -0.00413
O4 0.00281 -0.00137 0.00600
O5 -0.00158 0.00884 0.00552
O6 -0.00905 -0.00594 0.00550
O7 0.00255 -0.00176 -0.00469
O8 0.00057 0.00092 -0.00285
O9 -0.00030 0.00001 -0.00391
O10 -0.00051 0.00002 0.01093
O11 -0.00641 0.00720 0.00999
O12 0.00366 -0.00105 0.01453
O13 -0.00071 0.00111 -0.00588
O14 0.00108 -0.00066 -0.00384
O15 -0.00114 -0.00056 -0.00410
O16 0.00408 -0.00899 0.01033
O17 0.00041 0.00234 0.00787
O18 -0.00860 0.00223 0.01018
O19 0.00038 -0.00088 -0.00387
O20 -0.00263 -0.00039 -0.00727
O21 0.00053 0.00038 -0.00402
O22 -0.00649 -0.00253 0.00447
O23 0.00055 0.00652 0.00530
O24 0.00333 -0.00257 0.00697
O25 -0.00014 -0.00035 -0.00495
O26 0.00079 -0.00146 -0.00865
O27 -0.00109 -0.00033 -0.00460
O28 -0.00053 -0.06034 0.10027
O29 0.06426 0.02985 0.11779
O30 -0.02299 0.01783 0.07482
O31 -0.00011 -0.00036 -0.00461
O32 -0.00095 -0.00154 -0.00235
O33 -0.00004 0.00296 -0.00471
O34 0.01676 -0.05744 0.10072
O35 -0.03825 0.01529 0.08590
O36 0.03278 0.02377 0.06616
K1 -0.00289 0.00511 0.00061
K2 0.00036 0.00044 0.00588
K3 -0.00034 -0.00033 0.00557
K4 0.00279 -0.00556 0.00535
K5 -0.00515 -0.00444 0.00049
K6 -0.00186 -0.00066 0.02927
K7 -0.00642 -0.00235 0.00693
K8 0.00958 -0.00069 0.00289
Sb1 -0.01403 0.03603 -0.07983
Sb2 -0.00038 -0.00209 0.00818
Sb3 0.00468 -0.00574 -0.02171
Sb4 -0.00108 -0.00462 0.01172
Sb5 0.02888 -0.00922 -0.06455
Sb6 0.00057 0.00115 0.00888
Sb7 0.00513 0.00193 -0.02064
Sb8 -0.00092 0.00285 0.00849
Sb9 0.02688 -0.02338 -0.06913
Sb10 0.00329 0.00339 0.01240
Sb11 -0.08108 0.02584 -0.45875
Sb12 -0.00074 0.00170 0.01046
Au1 0.00005 0.00049 0.00266
Au2 0.00218 0.00407 0.02919
Tl1 -0.00120 0.00330 0.00228
Tl2 -0.00084 0.00384 0.00228

Sb11 moved by -0.00338 0.00012 -0.01461
O1 -0.00076 -0.00159 0.00547
O2 -0.00109 -0.00047 0.00338
O3 -0.00135 -0.00041 0.00319
O4 -0.00305 0.00060 -0.00735
O5 0.00217 -0.00997 -0.00609
O6 0.00874 0.00619 -0.00720
O7 -0.00220 0.00018 0.00579
O8 -0.00004 0.00156 0.00515
O9 0.00051 -0.00163 0.00413
O10 0.00091 0.00113 -0.01080
O11 0.00660 -0.00703 -0.01068
O12 -0.00340 0.00112 -0.01178
O13 0.00108 -0.00092 0.00414
O14 -0.00052 0.00063 0.00288
O15 -0.00010 -0.00130 0.00247
O16 -0.00290 0.00937 -0.01044
O17 -0.00146 -0.00167 -0.01152
O18 0.00704 -0.00202 -0.00968
O19 -0.00065 -0.00054 0.00384
O20 0.00198 0.00092 0.00629
O21 0.00040 0.00116 0.00382
O22 0.00997 0.00449 -0.00759
O23 -0.00135 -0.00594 -0.00668
O24 -0.00237 0.00298 -0.00546
O25 0.00020 0.00261 0.00160
O26 -0.00234 0.00234 0.01198
O27 0.00051 -0.00014 0.00263
O28 -0.00105 0.05362 -0.09889
O29 -0.05913 -0.02452 -0.11386
O30 0.02016 -0.01908 -0.07930
O31 -0.00153 -0.00063 0.00780
O32 -0.00013 0.00004 0.00493
O33 0.00096 -0.00143 0.00770
O34 -0.01563 0.06056 -0.09874
O35 0.04100 -0.01712 -0.08265
O36 -0.03679 -0.02489 -0.07321
K1 0.00405 -0.00483 -0.00655
K2 -0.00078 0.00073 0.00017
K3 -0.00058 -0.00065 0.00184
K4 -0.00404 0.00524 -0.00349
K5 0.00443 0.00344 -0.00731
K6 0.00260 -0.00012 -0.02121
K7 0.00686 0.00320 -0.00850
K8 -0.00906 0.00205 -0.01017
Sb1 0.01609 -0.03796 0.07392
Sb2 0.00188 0.00173 -0.00860
Sb3 -0.00466 0.00351 0.02148
Sb4 0.00244 0.00325 -0.01125
Sb5 -0.02992 0.01218 0.06359
Sb6 -0.00138 -0.00045 -0.00808
Sb7 -0.00383 -0.00499 0.02393
Sb8 0.00013 -0.00047 -0.00672
Sb9 -0.02911 0.02392 0.06679
Sb10 -0.00100 -0.00454 -0.00854
Sb11 0.08072 -0.02556 0.45452
Sb12 0.00100 0.00043 -0.00614
Au1 -0.00126 0.00080 -0.00167
Au2 -0.00147 -0.00397 -0.02938
Tl1 0.00100 -0.00347 0.00296
Tl2 0.00148 -0.00163 -0.00683

Sb12 moved by 0.01500 0.00000 0.00001
O1 0.03110 -0.01364 0.00744
O2 -0.00189 0.00617 0.00086
O3 -0.01026 0.00342 0.00356
O4 -0.00044 0.00051 -0.00090
O5 -0.00006 0.00061 0.00017
O6 0.00033 -0.00006 -0.00160
O7 0.00439 0.01274 0.00094
O8 0.07865 -0.02805 0.05129
O9 -0.00974 0.00409 -0.00083
O10 -0.00338 -0.00066 -0.00125
O11 -0.00031 0.00044 0.00040
O12 0.00027 0.00151 -0.00031
O13 0.00462 -0.01260 -0.00047
O14 0.08767 0.03820 -0.05523
O15 -0.01091 -0.00604 -0.00017
O16 0.00100 -0.00043 -0.00172
O17 0.00013 0.00017 -0.00307
O18 -0.00248 0.00020 0.00057
O19 0.04366 0.01920 0.00519
O20 -0.00248 -0.00757 -0.00230
O21 -0.01046 -0.00357 -0.00383
O22 0.00165 0.00070 0.00040
O23 0.00158 -0.00037 -0.00185
O24 0.00004 0.00038 0.00212
O25 -0.01730 0.00794 -0.00612
O26 -0.01619 -0.01592 -0.00551
O27 0.13067 -0.04230 0.06315
O28 -0.00108 -0.00167 0.00181
O29 -0.00037 -0.00052 0.00022
O30 0.00027 -0.00105 -0.00267
O31 -0.01805 -0.01004 0.00220
O32 -0.02046 0.01697 0.00368
O33 0.09214 0.02587 -0.04812
O34 0.00076 -0.00044 0.00217
O35 -0.00054 0.00011 0.00407
O36 0.00163 0.00012 -0.00354
K1 0.00162 -0.00018 -0.00282
K2 -0.00198 -0.00588 -0.00056
K3 0.00830 0.00041 0.01084
K4 -0.00050 0.00203 -0.00280
K5 -0.00824 -0.00057 -0.00304
K6 -0.00194 0.00621 0.00032
K7 -0.00018 -0.00121 -0.00173
K8 0.00219 0.00124 -0.00349
Sb1 -0.00062 -0.00031 -0.00167
Sb2 0.01221 -0.07054 -0.02282
Sb3 0.00060 -0.00320 0.00075
Sb4 0.02188 0.01730 0.00170
Sb5 0.00293 0.00229 -0.00314
Sb6 0.01543 0.08115 0.02261
Sb7 0.00029 -0.00010 0.00199
Sb8 0.02407 -0.01760 0.00205
Sb9 -0.00388 -0.00082 -0.00070
Sb10 0.16135 0.00049 0.00191
Sb11 0.00152 0.00216 -0.00168
Sb12 -0.60893 -0.00399 -0.01326
Au1 -0.00011 0.00158 -0.00493
Au2 -0.00090 0.00042 0.00548
Tl1 0.00673 -0.00291 0.01933
Tl2 0.01401 -0.00235 -0.01509

Sb12 moved by -0.01500 0.00000 -0.00001
O1 -0.03383 0.00959 -0.00600
O2 0.00199 -0.00714 -0.00160
O3 0.00943 -0.00336 -0.00448
O4 0.00025 -0.00129 -0.00045
O5 0.00063 -0.00168 -0.00073
O6 -0.00069 0.00028 -0.00012
O7 -0.00405 -0.01420 0.00014
O8 -0.08136 0.03426 -0.05282
O9 0.00989 -0.00569 0.00106
O10 0.00385 0.00188 0.00144
O11 0.00049 -0.00029 -0.00100
O12 -0.00010 -0.00145 0.00315
O13 -0.00422 0.01275 -0.00123
O14 -0.09158 -0.04255 0.05908
O15 0.00961 0.00416 -0.00149
O16 0.00023 0.00076 0.00154
O17 -0.00113 0.00057 -0.00060
O18 0.00088 -0.00003 -0.00015
O19 -0.04345 -0.01998 -0.00472
O20 0.00183 0.00805 0.00136
O21 0.01136 0.00525 0.00359
O22 0.00190 0.00126 -0.00341
O23 -0.00241 0.00088 0.00049
O24 0.00087 0.00007 -0.00061
O25 0.01741 -0.00565 0.00274
O26 0.01447 0.01669 0.00881
O27 -0.12181 0.03755 -0.05790
O28 -0.00093 -0.00004 -0.00324
O29 0.00020 0.00080 -0.00126
O30 -0.00205 -0.00052 -0.00187
O31 0.01650 0.00900 0.00101
O32 0.01927 -0.01843 -0.00114
O33 -0.08487 -0.02169 0.04549
O34 -0.00026 0.00012 0.00102
O35 0.00189 -0.00108 -0.00069
O36 -0.00045 0.00085 -0.00005
K1 -0.00042 0.00040 -0.00311
K2 0.00153 0.00703 0.00661
K3 -0.00927 -0.00136 -0.00351
K4 -0.00072 -0.00244 0.00467
K5 0.00756 -0.00039 -0.00365
K6 0.00271 -0.00698 0.00722
K7 0.00051 0.00202 0.00021
K8 -0.00180 0.00011 -0.00381
Sb1 0.00278 -0.00156 -0.00407
Sb2 -0.01044 0.07067 0.02239
Sb3 -0.00059 0.00093 -0.00101
Sb4 -0.02054 -0.01850 -0.00131
Sb5 -0.00381 0.00045 0.00237
Sb6 -0.01595 -0.08118 -0.02183
Sb7 0.00102 -0.00291 0.00128
Sb8 -0.02483 0.01975 -0.00018
Sb9 0.00157 0.00132 -0.00195
Sb10 -0.15580 -0.00152 0.00178
Sb11 -0.00059 -0.00080 0.00056
Sb12 0.59696 0.00857 0.01527
Au1 -0.00112 -0.00030 0.00569
Au2 0.00183 -0.00026 -0.00540
Tl1 -0.00694 0.00276 -0.01416
Tl2 -0.01341 0.00454 0.01061

Sb12 moved by 0.00746 0.01301 0.00001
O1 0.00822 0.07851 0.03676
O2 -0.00024 -0.01026 -0.00029
O3 0.01267 -0.00223 -0.00158
O4 0.00063 -0.00197 -0.00192
O5 0.00089 0.00050 -0.00059
O6 0.00029 0.00005 -0.00376
O7 -0.00120 -0.01082 0.00265
O8 0.00438 0.04617 -0.00516
O9 0.00571 -0.00633 0.00069
O10 -0.00063 0.00004 0.00020
O11 -0.00030 -0.00173 -0.00038
O12 0.00040 -0.00052 0.00009
O13 0.00609 -0.02432 0.00301
O14 0.07442 0.07966 -0.04972
O15 -0.01584 -0.01069 0.00158
O16 0.00010 0.00103 -0.00168
O17 -0.00102 0.00155 -0.00422
O18 -0.00065 0.00071 0.00036
O19 0.03085 0.10540 0.06208
O20 -0.00189 -0.01866 -0.00341
O21 -0.02432 -0.00682 -0.00337
O22 -0.00027 0.00197 -0.00992
O23 -0.00033 0.00194 -0.00106
O24 0.00137 0.00158 0.00163
O25 -0.00628 0.00300 -0.00239
O26 -0.00857 -0.00577 -0.00225
O27 0.03483 0.02496 -0.00150
O28 -0.00127 -0.00103 0.00134
O29 -0.00093 -0.00110 -0.00029
O30 -0.00092 -0.00153 -0.00202
O31 -0.01064 -0.00803 0.00163
O32 -0.01063 0.00991 0.00067
O33 0.06126 0.05563 -0.05062
O34 0.00048 -0.00080 0.00218
O35 -0.00019 0.00070 0.00419
O36 -0.00069 0.00005 -0.00275
K1 0.00144 0.00089 -0.00243
K2 -0.00734 0.00122 0.00747
K3 0.00423 -0.00520 0.00765
K4 0.00090 0.00263 -0.00467
K5 -0.00423 -0.00744 -0.00308
K6 0.00384 0.00782 -0.00251
K7 -0.00262 0.00139 -0.00092
K8 0.00048 0.00281 -0.00301
Sb1 0.00134 -0.00048 -0.00048
Sb2 -0.05299 0.04675 -0.02246
Sb3 -0.00171 0.00030 0.00178
Sb4 -0.00398 0.02942 0.00169
Sb5 -0.00005 0.00050 -0.00288
Sb6 0.07707 0.13271 -0.00136
Sb7 -0.00098 -0.00831 0.00430
Sb8 0.02858 0.01078 0.00087
Sb9 0.00068 0.00435 0.00159
Sb10 0.08007 -0.02700 0.02402
Sb11 0.00331 0.00250 -0.00108
Sb12 -0.30134 -0.48539 0.00530
Au1 0.00484 -0.00075 0.02573
Au2 0.00091 0.00041 0.00282
Tl1 0.00163 -0.00127 0.00558
Tl2 0.01015 -0.00934 -0.01409

Sb12 moved by -0.00746 -0.01301 -0.00001
O1 -0.01232 -0.07691 -0.03121
O2 0.00038 0.00926 -0.00046
O3 -0.01357 0.00243 0.00068
O4 -0.00081 0.00119 0.00057
O5 -0.00032 -0.00158 0.00002
O6 -0.00065 0.00016 0.00204
O7 0.00164 0.00924 -0.00155
O8 -0.00361 -0.04434 0.00783
O9 -0.00555 0.00478 -0.00046
O10 0.00110 0.00117 0.00000
O11 0.00048 0.00187 -0.00023
O12 -0.00023 0.00058 0.00274
O13 -0.00570 0.02472 -0.00472
O14 -0.08094 -0.08449 0.05521
O15 0.01462 0.00877 -0.00327
O16 0.00113 -0.00071 0.00149
O17 0.00001 -0.00080 0.00054
O18 -0.00095 -0.00055 0.00005
O19 -0.03245 -0.11505 -0.06903
O20 0.00122 0.01920 0.00251
O21 0.02536 0.00846 0.00313
O22 0.00381 -0.00003 0.00690
O23 -0.00050 -0.00143 -0.00030
O24 -0.00045 -0.00113 -0.00011
O25 0.00642 -0.00077 -0.00095
O26 0.00689 0.00670 0.00557
O27 -0.03655 -0.02540 -0.00101
O28 -0.00075 -0.00067 -0.00276
O29 0.00075 0.00138 -0.00075
O30 -0.00086 -0.00004 -0.00252
O31 0.00908 0.00709 0.00158
O32 0.00963 -0.01150 0.00184
O33 -0.05593 -0.05298 0.04970
O34 0.00002 0.00049 0.00100
O35 0.00152 -0.00166 -0.00079
O36 0.00187 0.00093 -0.00084
K1 -0.00024 -0.00066 -0.00349
K2 0.00693 -0.00003 -0.00139
K3 -0.00516 0.00427 -0.00023
K4 -0.00213 -0.00303 0.00658
K5 0.00355 0.00648 -0.00361
K6 -0.00302 -0.00857 0.00996
K7 0.00295 -0.00059 -0.00059
K8 -0.00008 -0.00147 -0.00430
Sb1 0.00080 -0.00139 -0.00526
Sb2 0.05388 -0.04704 0.02200
Sb3 0.00172 -0.00255 -0.00203
Sb4 0.00545 -0.03096 -0.00131
Sb5 -0.00083 0.00224 0.00210
Sb6 -0.07951 -0.13480 0.00206
Sb7 0.00228 0.00527 -0.00102
Sb8 -0.02956 -0.00834 0.00098
Sb9 -0.00297 -0.00385 -0.00423
Sb10 -0.07739 0.02535 -0.02021
Sb11 -0.00236 -0.00116 -0.00005
Sb12 0.30927 0.49789 0.00009
Au1 -0.00608 0.00214 -0.02477
Au2 0.00004 -0.00024 -0.00275
Tl1 -0.00185 0.00113 -0.00047
Tl2 -0.00948 0.01155 0.00947

Sb12 moved by 0.00338 -0.00012 0.01461
O1 0.01578 0.03303 0.07326
O2 0.00084 -0.00502 0.00649
O3 -0.00019 0.00045 0.01178
O4 0.00067 -0.00084 -0.00456
O5 0.00071 -0.00012 -0.00432
O6 -0.00006 -0.00230 -0.00671
O7 0.00353 0.01024 0.00989
O8 0.05987 -0.02671 0.10149
O9 -0.00776 0.00507 0.00607
O10 -0.00128 0.00060 -0.00432
O11 0.00041 -0.00087 -0.00341
O12 0.00043 0.00008 -0.00299
O13 -0.00084 0.00143 0.00962
O14 -0.03356 -0.01649 0.08165
O15 0.00304 0.00293 0.00551
O16 0.00041 0.00021 -0.00475
O17 -0.00289 0.00196 -0.00899
O18 -0.00089 -0.00039 -0.00361
O19 0.00736 0.05939 0.10536
O20 -0.00207 -0.00953 0.00522
O21 -0.00847 -0.00103 0.00934
O22 -0.00022 0.00104 -0.00989
O23 -0.00007 0.00149 -0.00484
O24 0.00125 0.00025 -0.00252
O25 -0.01020 0.00574 0.00285
O26 -0.00811 -0.00745 0.01058
O27 0.08741 -0.04905 0.10734
O28 0.00114 0.00012 -0.00588
O29 -0.00048 0.00039 -0.00387
O30 -0.00125 -0.00073 -0.00627
O31 0.00419 0.00103 0.00799
O32 -0.00141 -0.00113 0.01283
O33 -0.01211 -0.02449 0.08664
O34 -0.00017 -0.00006 -0.00101
O35 0.00148 -0.00071 -0.00220
O36 -0.00052 -0.00033 -0.00591
K1 0.00085 -0.00005 -0.00122
K2 -0.00512 0.00480 0.00698
K3 0.00821 0.00067 0.00964
K4 -0.00128 -0.00155 0.00299
K5 -0.00165 -0.00098 0.02048
K6 -0.00264 -0.00526 0.00750
K7 -0.00115 0.00040 -0.00017
K8 0.00052 0.00090 -0.00080
Sb1 0.00194 -0.00116 0.00539
Sb2 -0.01481 -0.03314 -0.07254
Sb3 -0.00168 -0.00047 0.00804
Sb4 0.00661 0.00423 -0.02141
Sb5 -0.00186 0.00234 0.00717
Sb6 0.02725 0.00871 -0.06480
Sb7 0.00087 -0.00431 0.01212
Sb8 0.00491 -0.00428 -0.02118
Sb9 0.00098 0.00175 0.00891
Sb10 0.02651 0.02458 -0.06751
Sb11 0.00163 0.00056 0.00725
Sb12 -0.15026 0.01580 -0.45528
Au1 0.00195 0.00699 0.02201
Au2 0.00234 0.00074 0.00194
Tl1 0.00599 -0.00304 0.01553
Tl2 -0.00609 0.00359 0.00111

Sb12 moved by -0.00338 0.00012 -0.01461
O1 -0.01922 -0.03369 -0.07030
O2 -0.00073 0.00402 -0.00721
O3 -0.00071 -0.00032 -0.01267
O4 -0.00085 0.00005 0.00319
O5 -0.00015 -0.00095 0.00375
O6 -0.00030 0.00256 0.00502
O7 -0.00317 -0.01177 -0.00885
O8 -0.06428 0.03377 -0.10295
O9 0.00794 -0.00665 -0.00587
O10 0.00173 0.00060 0.00452
O11 -0.00024 0.00100 0.00280
O12 -0.00025 -0.00002 0.00584
O13 0.00127 -0.00129 -0.01130
O14 0.03258 0.01549 -0.08219
O15 -0.00433 -0.00483 -0.00714
O16 0.00084 0.00013 0.00456
O17 0.00191 -0.00122 0.00533
O18 -0.00069 0.00056 0.00402
O19 -0.00842 -0.06617 -0.10844
O20 0.00144 0.01002 -0.00618
O21 0.00935 0.00262 -0.00963
O22 0.00375 0.00090 0.00682
O23 -0.00077 -0.00095 0.00348
O24 -0.00031 0.00020 0.00405
O25 0.01033 -0.00349 -0.00614
O26 0.00650 0.00833 -0.00716
O27 -0.08035 0.04543 -0.10556
O28 -0.00319 -0.00185 0.00448
O29 0.00031 -0.00011 0.00282
O30 -0.00054 -0.00086 0.00173
O31 -0.00574 -0.00202 -0.00480
O32 0.00038 -0.00046 -0.01031
O33 0.01460 0.02656 -0.08432
O34 0.00067 -0.00025 0.00420
O35 -0.00015 -0.00025 0.00562
O36 0.00168 0.00131 0.00234
K1 0.00036 0.00028 -0.00465
K2 0.00473 -0.00368 -0.00086
K3 -0.00926 -0.00163 -0.00222
K4 0.00005 0.00113 -0.00114
K5 0.00100 0.00003 -0.02775
K6 0.00347 0.00453 0.00009
K7 0.00146 0.00041 -0.00139
K8 -0.00014 0.00044 -0.00646
Sb1 0.00018 -0.00075 -0.01113
Sb2 0.01635 0.03280 0.07227
Sb3 0.00172 -0.00178 -0.00829
Sb4 -0.00528 -0.00558 0.02186
Sb5 0.00099 0.00041 -0.00796
Sb6 -0.02791 -0.00786 0.06576
Sb7 0.00038 0.00122 -0.00881
Sb8 -0.00570 0.00663 0.02296
Sb9 -0.00321 -0.00120 -0.01154
Sb10 -0.02435 -0.02567 0.07114
Sb11 -0.00068 0.00081 -0.00839
Sb12 0.14898 -0.01229 0.46214
Au1 -0.00320 -0.00554 -0.02101
Au2 -0.00137 -0.00057 -0.00196
Tl1 -0.00613 0.00288 -0.01040
Tl2 0.00669 -0.00139 -0.00582

Au1 moved by 0.01500 0.00000 0.00001
O1 0.02199 -0.01153 0.00103
O2 0.00009 -0.00027 -0.00040
O3 0.00035 -0.00022 0.00010
O4 -0.00039 0.00000 -0.00079
O5 0.00035 -0.00041 -0.00040
O6 -0.00016 0.00011 -0.00096
O7 -0.00014 -0.00041 0.00041
O8 -0.00107 0.00273 0.00355
O9 -0.00006 -0.00079 0.00014
O10 0.00037 0.00075 -0.00019
O11 0.00021 0.00042 -0.00062
O12 -0.00003 0.00032 0.00139
O13 0.00016 -0.00007 -0.00061
O14 -0.00002 -0.00050 -0.00040
O15 -0.00078 -0.00109 -0.00044
O16 0.00052 0.00000 -0.00033
O17 -0.00078 -0.00165 0.00237
O18 -0.00018 0.00082 -0.00056
O19 -0.00024 -0.00083 -0.00017
O20 -0.00033 0.00033 -0.00036
O21 0.00037 0.00073 0.00007
O22 0.02576 0.00933 0.00449
O23 -0.00018 -0.00001 -0.00088
O24 0.00066 0.00066 0.00073
O25 0.00082 0.00152 -0.00061
O26 0.00063 0.00044 -0.00049
O27 0.00078 -0.00105 -0.00103
O28 -0.00078 -0.00103 -0.00070
O29 -0.00007 0.00018 -0.00064
O30 -0.00092 -0.00057 -0.00221
O31 -0.00069 -0.00060 0.00160
O32 -0.00025 -0.00076 0.00167
O33 0.00171 -0.00022 0.00073
O34 0.00022 -0.00013 0.00127
O35 0.00046 -0.00052 0.00153
O36 0.00240 0.00105 0.00142
K1 0.00060 0.00005 -0.00290
K2 -0.00021 0.00064 0.00309
K3 -0.00037 -0.00045 0.00367
K4 -0.00050 -0.00012 0.00095
K5 -0.00038 -0.00040 -0.00334
K6 0.00029 -0.00052 0.00398
K7 0.00476 -0.00284 -0.00070
K8 0.00022 0.00073 -0.00351
Sb1 0.00120 -0.00093 -0.00253
Sb2 0.00395 -0.00070 0.00415
Sb3 -0.00024 -0.00134 0.00028
Sb4 0.00088 -0.00063 -0.00030
Sb5 -0.00070 0.00142 -0.00063
Sb6 -0.00002 0.00098 0.00031
Sb7 0.00263 -0.00388 0.00270
Sb8 -0.00082 0.00048 0.00031
Sb9 -0.00077 -0.00132 0.00397
Sb10 0.00011 -0.00038 0.00051
Sb11 0.00041 0.00061 0.00016
Sb12 0.00059 0.00720 0.00474
Au1 -0.07142 0.00364 -0.02174
Au2 0.00786 0.00045 -0.00169
Tl1 -0.00039 -0.00076 0.00270
Tl2 0.00149 0.00144 -0.00389

Au1 moved by -0.01500 0.00000 -0.00001
O1 -0.02518 0.00819 0.00096
O2 0.00003 -0.00077 -0.00030
O3 -0.00121 0.00038 -0.00104
O4 0.00020 -0.00073 -0.00056
O5 0.00022 -0.00066 -0.00019
O6 -0.00020 0.00011 -0.00077
O7 0.00046 -0.00108 0.00070
O8 0.00147 -0.00033 -0.00141
O9 0.00026 -0.00082 0.00009
O10 0.00009 0.00047 0.00037
O11 -0.00003 -0.00027 -0.00001
O12 0.00020 -0.00026 0.00142
O13 0.00022 0.00026 -0.00112
O14 0.00056 0.00044 -0.00054
O15 -0.00046 -0.00076 -0.00118
O16 0.00071 0.00031 0.00013
O17 -0.00009 0.00235 -0.00593
O18 -0.00146 -0.00067 0.00096
O19 -0.00003 -0.00060 0.00015
O20 -0.00029 0.00022 -0.00058
O21 0.00056 0.00083 -0.00026
O22 -0.02251 -0.00748 -0.00765
O23 -0.00064 0.00049 -0.00049
O24 0.00023 -0.00023 0.00077
O25 -0.00075 0.00075 -0.00271
O26 -0.00221 0.00040 0.00380
O27 -0.00135 0.00056 -0.00089
O28 -0.00123 -0.00068 -0.00074
O29 -0.00011 0.00010 -0.00042
O30 -0.00084 -0.00100 -0.00235
O31 -0.00093 -0.00040 0.00162
O32 -0.00083 -0.00074 0.00092
O33 -0.00076 0.00169 0.00230
O34 0.00027 -0.00020 0.00190
O35 0.00087 -0.00043 0.00183
O36 -0.00120 -0.00007 -0.00497
K1 0.00060 0.00018 -0.00300
K2 -0.00021 0.00053 0.00300
K3 -0.00054 -0.00051 0.00376
K4 -0.00072 -0.00028 0.00092
K5 -0.00031 -0.00055 -0.00343
K6 0.00049 -0.00026 0.00358
K7 -0.00460 0.00380 -0.00082
K8 0.00018 0.00061 -0.00379
Sb1 0.00093 -0.00092 -0.00319
Sb2 -0.00221 0.00024 -0.00465
Sb3 0.00026 -0.00095 -0.00049
Sb4 0.00046 -0.00072 0.00072
Sb5 -0.00016 0.00131 -0.00009
Sb6 -0.00078 -0.00031 0.00045
Sb7 -0.00125 0.00108 0.00056
Sb8 0.00004 0.00182 0.00140
Sb9 -0.00177 0.00173 -0.00656
Sb10 0.00215 -0.00071 0.00330
Sb11 0.00053 0.00076 -0.00121
Sb12 -0.00041 -0.00483 -0.00042
Au1 0.07001 -0.00249 0.02273
Au2 -0.00597 -0.00022 0.00168
Tl1 0.00021 0.00057 0.00248
Tl2 -0.00098 0.00072 -0.00075

Au1 moved by 0.00746 0.01301 0.00001
O1 0.00129 0.02679 -0.00437
O2 0.00020 0.00027 0.00060
O3 -0.00035 0.00013 -0.00035
O4 -0.00004 0.00133 -0.00015
O5 0.00037 -0.00032 -0.00045
O6 -0.00022 0.00012 -0.00103
O7 -0.00006 0.00086 -0.00017
O8 0.00129 -0.00025 0.00441
O9 0.00007 -0.00088 0.00001
O10 0.00022 0.00055 -0.00017
O11 0.00022 0.00099 -0.00177
O12 0.00041 -0.00008 0.00097
O13 0.00002 0.00003 -0.00079
O14 0.00009 0.00042 -0.00036
O15 -0.00114 -0.00149 -0.00005
O16 0.00046 0.00003 -0.00012
O17 -0.00199 -0.00325 -0.00100
O18 0.00008 0.00061 -0.00038
O19 -0.00018 -0.00080 -0.00016
O20 -0.00038 0.00031 -0.00036
O21 0.00051 0.00071 0.00031
O22 0.02197 0.03881 0.00074
O23 -0.00014 0.00018 -0.00060
O24 0.00078 0.00087 0.00074
O25 0.00066 0.00128 -0.00089
O26 0.00000 0.00039 0.00042
O27 0.00018 -0.00016 -0.00102
O28 -0.00086 -0.00102 -0.00060
O29 -0.00006 0.00015 -0.00057
O30 -0.00097 -0.00075 -0.00219
O31 -0.00082 -0.00063 0.00155
O32 -0.00040 -0.00059 0.00161
O33 0.00031 0.00061 0.00135
O34 0.00023 -0.00018 0.00147
O35 0.00045 -0.00046 0.00168
O36 0.00175 0.00087 -0.00019
K1 0.00057 0.00003 -0.00292
K2 -0.00018 0.00055 0.00298
K3 -0.00044 -0.00054 0.00366
K4 -0.00032 -0.00009 0.00102
K5 -0.00035 -0.00052 -0.00347
K6 0.00029 -0.00036 0.00389
K7 -0.00080 0.00040 -0.00074
K8 0.00028 0.00079 -0.00372
Sb1 0.00078 -0.00050 -0.00268
Sb2 0.00567 -0.00142 0.00128
Sb3 -0.00039 -0.00134 0.00131
Sb4 0.00100 -0.00066 0.00009
Sb5 -0.00039 0.00139 -0.00097
Sb6 0.00043 0.00113 0.00017
Sb7 0.00155 -0.00351 -0.00240
Sb8 -0.00085 0.00085 -0.00073
Sb9 -0.00504 -0.00274 0.00277
Sb10 0.00032 -0.00071 0.00179
Sb11 0.00046 0.00065 -0.00035
Sb12 0.00122 0.00232 0.00878
Au1 -0.03309 -0.06312 -0.00643
Au2 0.00430 0.00068 -0.00081
Tl1 -0.00078 -0.00017 0.00275
Tl2 0.00181 0.00147 -0.00340

Au1 moved by -0.00746 -0.01301 -0.00001
O1 -0.00451 -0.03016 0.00626
O2 -0.00006 -0.00129 -0.00129
O3 -0.00051 0.00003 -0.00057
O4 -0.00014 -0.00206 -0.00122
O5 0.00020 -0.00076 -0.00014
O6 -0.00014 0.00009 -0.00070
O7 0.00039 -0.00235 0.00129
O8 -0.00089 0.00262 -0.00228
O9 0.00014 -0.00073 0.00022
O10 0.00025 0.00066 0.00034
O11 -0.00003 -0.00083 0.00112
O12 -0.00022 0.00015 0.00185
O13 0.00035 0.00018 -0.00094
O14 0.00045 -0.00048 -0.00058
O15 -0.00011 -0.00037 -0.00154
O16 0.00078 0.00027 -0.00008
O17 0.00110 0.00393 -0.00251
O18 -0.00172 -0.00048 0.00078
O19 -0.00010 -0.00064 0.00014
O20 -0.00023 0.00025 -0.00058
O21 0.00042 0.00084 -0.00050
O22 -0.01854 -0.03695 -0.00371
O23 -0.00069 0.00030 -0.00077
O24 0.00013 -0.00046 0.00077
O25 -0.00057 0.00098 -0.00242
O26 -0.00160 0.00045 0.00292
O27 -0.00074 -0.00035 -0.00090
O28 -0.00115 -0.00068 -0.00084
O29 -0.00011 0.00013 -0.00049
O30 -0.00080 -0.00082 -0.00237
O31 -0.00079 -0.00036 0.00166
O32 -0.00067 -0.00092 0.00098
O33 0.00065 0.00084 0.00166
O34 0.00027 -0.00013 0.00170
O35 0.00088 -0.00051 0.00169
O36 -0.00055 0.00011 -0.00343
K1 0.00064 0.00020 -0.00298
K2 -0.00024 0.00063 0.00311
K3 -0.00048 -0.00043 0.00378
K4 -0.00089 -0.00032 0.00086
K5 -0.00034 -0.00044 -0.00330
K6 0.00049 -0.00042 0.00367
K7 0.00114 0.00039 -0.00079
K8 0.00011 0.00055 -0.00358
Sb1 0.00135 -0.00137 -0.00303
Sb2 -0.00396 0.00083 -0.00166
Sb3 0.00037 -0.00092 -0.00150
Sb4 0.00034 -0.00072 0.00036
Sb5 -0.00049 0.00139 0.00026
Sb6 -0.00120 -0.00050 0.00056
Sb7 -0.00012 0.00078 0.00573
Sb8 0.00005 0.00147 0.00242
Sb9 0.00256 0.00295 -0.00540
Sb10 0.00190 -0.00034 0.00202
Sb11 0.00048 0.00070 -0.00074
Sb12 -0.00090 0.00014 -0.00455
Au1 0.03193 0.06471 0.00722
Au2 -0.00313 -0.00051 0.00084
Tl1 0.00059 0.00002 0.00242
Tl2 -0.00130 0.00072 -0.00125

Au1 moved by 0.00338 -0.00012 0.01461
O1 0.00749 -0.00939 0.17225
O2 -0.00061 0.00408 -0.00006
O3 -0.00578 0.00030 0.00048
O4 0.00009 -0.00365 -0.00360
O5 0.00076 -0.00087 -0.00138
O6 -0.00018 -0.00026 -0.00226
O7 0.00023 0.00281 -0.00232
O8 -0.00492 -0.00152 -0.00947
O9 -0.00193 -0.00004 -0.00166
O10 0.00151 0.00003 0.00125
O11 -0.00071 -0.00440 -0.00036
O12 0.00085 -0.00123 0.00224
O13 0.00000 -0.00025 -0.00026
O14 -0.00203 -0.00486 0.00025
O15 -0.00003 0.00003 -0.00039
O16 0.00060 0.00202 -0.00197
O17 -0.00559 0.00304 -0.01225
O18 0.00232 0.00184 -0.00276
O19 -0.00011 -0.00258 -0.00173
O20 -0.00025 -0.00007 -0.00150
O21 0.00037 0.00127 -0.00139
O22 0.00608 -0.00026 0.18531
O23 -0.00281 0.00579 -0.00061
O24 0.00448 0.00280 0.00198
O25 0.00096 0.00230 0.00046
O26 -0.00006 0.00068 0.00364
O27 0.00461 -0.00314 0.00015
O28 -0.00045 -0.00105 -0.00190
O29 -0.00007 0.00041 -0.00170
O30 -0.00302 -0.00119 -0.00333
O31 -0.00060 -0.00054 0.00074
O32 0.00003 -0.00033 0.00040
O33 0.00366 -0.00112 -0.00131
O34 0.00022 0.00029 0.00202
O35 0.00170 -0.00033 0.00254
O36 -0.00421 0.00013 0.00206
K1 0.00069 -0.00014 -0.00036
K2 -0.00014 0.00080 0.00563
K3 -0.00002 -0.00048 0.00688
K4 -0.00038 -0.00017 -0.00196
K5 0.00005 -0.00044 -0.00015
K6 -0.00024 -0.00069 0.00680
K7 0.00086 -0.00019 -0.00459
K8 -0.00035 0.00100 -0.00064
Sb1 0.00126 -0.00377 -0.00039
Sb2 0.02451 -0.01940 0.02094
Sb3 -0.00242 0.00413 0.00115
Sb4 0.00338 -0.00107 0.00199
Sb5 -0.00578 0.00086 0.00012
Sb6 -0.00041 0.00312 0.00277
Sb7 -0.00472 -0.03266 0.02371
Sb8 -0.00213 -0.00482 0.00160
Sb9 0.02402 0.01983 0.02244
Sb10 -0.00477 -0.00030 0.00212
Sb11 0.00179 0.00129 0.00147
Sb12 -0.00494 0.03358 0.02535
Au1 -0.03776 0.00707 -0.41845
Au2 0.00313 -0.00050 -0.00763
Tl1 0.00003 0.00030 -0.00339
Tl2 0.00175 0.00195 -0.00902

Au1 moved by -0.00338 0.00012 -0.01461
O1 -0.01122 0.00643 -0.18662
O2 0.00075 -0.00511 -0.00066
O3 0.00493 -0.00013 -0.00141
O4 -0.00030 0.00292 0.00227
O5 -0.00019 -0.00020 0.00080
O6 -0.00018 0.00047 0.00054
O7 0.00011 -0.00431 0.00342
O8 0.00537 0.00394 0.01163
O9 0.00215 -0.00157 0.00189
O10 -0.00106 0.00117 -0.00106
O11 0.00087 0.00458 -0.00026
O12 -0.00067 0.00128 0.00058
O13 0.00037 0.00045 -0.00149
O14 0.00258 0.00481 -0.00119
O15 -0.00122 -0.00190 -0.00123
O16 0.00063 -0.00170 0.00176
O17 0.00464 -0.00235 0.00871
O18 -0.00396 -0.00167 0.00317
O19 -0.00015 0.00116 0.00170
O20 -0.00037 0.00063 0.00057
O21 0.00056 0.00028 0.00120
O22 -0.00255 0.00174 -0.17243
O23 0.00200 -0.00528 -0.00078
O24 -0.00357 -0.00235 -0.00048
O25 -0.00091 -0.00006 -0.00381
O26 -0.00154 0.00016 -0.00034
O27 -0.00517 0.00267 -0.00208
O28 -0.00156 -0.00066 0.00046
O29 -0.00010 -0.00013 0.00065
O30 0.00124 -0.00037 -0.00121
O31 -0.00102 -0.00046 0.00246
O32 -0.00111 -0.00118 0.00216
O33 -0.00271 0.00260 0.00432
O34 0.00029 -0.00061 0.00115
O35 -0.00035 -0.00063 0.00084
O36 0.00541 0.00084 -0.00565
K1 0.00052 0.00036 -0.00554
K2 -0.00028 0.00037 0.00045
K3 -0.00090 -0.00048 0.00055
K4 -0.00083 -0.00023 0.00384
K5 -0.00074 -0.00052 -0.00663
K6 0.00102 -0.00009 0.00075
K7 -0.00055 0.00100 0.00306
K8 0.00074 0.00034 -0.00666
Sb1 0.00087 0.00189 -0.00531
Sb2 -0.02321 0.01917 -0.02188
Sb3 0.00245 -0.00636 -0.00136
Sb4 -0.00207 -0.00032 -0.00153
Sb5 0.00488 0.00187 -0.00086
Sb6 -0.00038 -0.00247 -0.00202
Sb7 0.00601 0.02936 -0.01991
Sb8 0.00133 0.00720 0.00011
Sb9 -0.02605 -0.01917 -0.02448
Sb10 0.00708 -0.00078 0.00171
Sb11 -0.00088 0.00006 -0.00255
Sb12 0.00521 -0.03179 -0.02164
Au1 0.03720 -0.00526 0.41975
Au2 -0.00203 0.00066 0.00759
Tl1 -0.00020 -0.00046 0.00856
Tl2 -0.00124 0.00021 0.00442

Au2 moved by 0.01500 0.00000 0.00001
O1 -0.00099 -0.00197 0.00146
O2 -0.00010 -0.00011 -0.00062
O3 -0.00100 0.00024 -0.00075
O4 -0.00026 -0.00044 -0.00049
O5 0.00025 -0.00055 -0.00020
O6 -0.00020 0.00012 -0.00072
O7 0.00010 -0.00068 0.00042
O8 0.00015 0.00115 0.00064
O9 -0.00037 -0.00090 0.00024
O10 0.00030 0.00063 0.00014
O11 0.00023 0.00004 0.00029
O12 0.00007 0.00023 0.00134
O13 0.00033 -0.00069 -0.00069
O14 0.00063 -0.00069 -0.00122
O15 -0.00052 -0.00054 -0.00136
O16 0.00060 0.00021 0.00011
O17 0.00066 0.00104 -0.00208
O18 -0.00054 0.00015 0.00037
O19 0.00012 -0.00086 -0.00026
O20 -0.00036 -0.00046 0.00004
O21 0.00046 0.00083 -0.00031
O22 0.00299 0.00149 -0.00293
O23 -0.00027 0.00011 -0.00054
O24 0.00004 0.00015 0.00107
O25 -0.00036 0.00195 -0.00201
O26 0.02379 0.01004 -0.00634
O27 0.00133 0.00057 -0.00122
O28 -0.00008 -0.00128 -0.00019
O29 -0.00014 0.00020 -0.00034
O30 -0.00406 -0.00057 -0.00189
O31 -0.00297 -0.00117 0.00074
O32 -0.00064 -0.00039 0.00149
O33 0.00217 0.00171 0.00229
O34 0.00054 0.00001 0.00156
O35 0.00165 -0.00051 0.00209
O36 0.04212 -0.00173 -0.01944
K1 0.00056 0.00010 -0.00308
K2 -0.00016 0.00055 0.00285
K3 -0.00044 -0.00052 0.00363
K4 -0.00135 -0.00037 0.00098
K5 -0.00029 -0.00046 -0.00359
K6 0.00022 -0.00029 0.00341
K7 0.00198 0.00090 -0.00057
K8 0.00021 0.00066 -0.00389
Sb1 0.00121 -0.00066 -0.00320
Sb2 0.00237 -0.00084 0.00082
Sb3 0.00028 -0.00145 -0.00021
Sb4 0.00615 0.00106 -0.00638
Sb5 -0.00039 0.00106 0.00021
Sb6 -0.00167 0.00169 0.00080
Sb7 0.00052 -0.00106 0.00003
Sb8 0.00003 0.00028 0.00102
Sb9 -0.00382 0.00168 -0.00498
Sb10 0.00149 -0.00906 -0.00151
Sb11 -0.00358 -0.00080 0.00222
Sb12 -0.00120 0.00232 0.00434
Au1 0.00588 0.00094 0.00152
Au2 -0.07362 -0.00426 0.03315
Tl1 -0.00156 0.00071 0.00293
Tl2 0.00148 0.00056 -0.00120

Au2 moved by -0.01500 0.00000 -0.00001
O1 -0.00204 -0.00135 0.00046
O2 0.00023 -0.00097 -0.00007
O3 0.00027 -0.00008 -0.00017
O4 0.00006 -0.00034 -0.00088
O5 0.00032 -0.00052 -0.00039
O6 -0.00016 0.00009 -0.00102
O7 0.00021 -0.00088 0.00072
O8 0.00039 0.00133 0.00170
O9 0.00062 -0.00071 -0.00001
O10 0.00016 0.00058 0.00003
O11 -0.00010 0.00012 -0.00091
O12 0.00010 -0.00015 0.00144
O13 0.00006 0.00095 -0.00103
O14 -0.00008 0.00069 0.00028
O15 -0.00073 -0.00132 -0.00025
O16 0.00063 0.00012 -0.00032
O17 -0.00172 -0.00031 -0.00163
O18 -0.00105 0.00001 0.00000
O19 -0.00040 -0.00055 0.00023
O20 -0.00026 0.00108 -0.00100
O21 0.00046 0.00072 0.00012
O22 0.00051 0.00049 -0.00019
O23 -0.00057 0.00041 -0.00085
O24 0.00088 0.00031 0.00043
O25 0.00046 0.00023 -0.00129
O26 -0.02518 -0.00919 0.00935
O27 -0.00195 -0.00108 -0.00069
O28 -0.00187 -0.00045 -0.00125
O29 -0.00001 0.00009 -0.00073
O30 0.00226 -0.00087 -0.00245
O31 0.00150 0.00010 0.00221
O32 -0.00044 -0.00114 0.00110
O33 -0.00132 -0.00024 0.00075
O34 0.00001 -0.00029 0.00160
O35 -0.00026 -0.00044 0.00127
O36 -0.04046 0.00277 0.01620
K1 0.00065 0.00012 -0.00282
K2 -0.00027 0.00062 0.00324
K3 -0.00049 -0.00044 0.00382
K4 0.00014 -0.00008 0.00090
K5 -0.00039 -0.00049 -0.00320
K6 0.00057 -0.00048 0.00415
K7 -0.00159 -0.00004 -0.00097
K8 0.00017 0.00068 -0.00339
Sb1 0.00089 -0.00123 -0.00249
Sb2 -0.00093 0.00053 -0.00133
Sb3 -0.00024 -0.00082 -0.00001
Sb4 -0.00514 -0.00263 0.00680
Sb5 -0.00053 0.00166 -0.00090
Sb6 0.00088 -0.00111 -0.00005
Sb7 0.00079 -0.00203 0.00335
Sb8 -0.00080 0.00212 0.00070
Sb9 0.00193 -0.00119 0.00237
Sb10 0.00093 0.00830 0.00544
Sb11 0.00412 0.00211 -0.00331
Sb12 0.00153 -0.00024 -0.00012
Au1 -0.00794 0.00029 -0.00058
Au2 0.07461 0.00421 -0.03317
Tl1 0.00138 -0.00068 0.00225
Tl2 -0.00083 0.00163 -0.00345

Au2 moved by 0.00746 0.01301 0.00001
O1 -0.00131 -0.00177 0.00104
O2 0.00003 0.00010 -0.00010
O3 0.00007 0.00045 -0.00080
O4 -0.00018 -0.00038 -0.00087
O5 0.00025 -0.00055 -0.00024
O6 -0.00022 -0.00003 -0.00101
O7 0.00010 -0.00065 0.00065
O8 0.00024 0.00112 0.00068
O9 0.00001 -0.00082 -0.00007
O10 0.00047 0.00066 0.00046
O11 0.00033 0.00016 -0.00048
O12 -0.00002 0.00062 0.00024
O13 0.00038 0.00100 -0.00043
O14 0.00015 -0.00044 -0.00065
O15 -0.00038 -0.00108 -0.00060
O16 0.00064 0.00026 -0.00001
O17 0.00094 0.00091 -0.00238
O18 -0.00064 0.00015 0.00037
O19 -0.00001 -0.00065 -0.00020
O20 -0.00025 0.00130 -0.00083
O21 0.00039 0.00077 -0.00005
O22 0.00284 0.00122 -0.00167
O23 -0.00058 -0.00006 -0.00035
O24 0.00034 0.00018 0.00104
O25 -0.00041 0.00186 -0.00178
O26 0.01829 0.03687 0.01031
O27 0.00102 0.00040 -0.00089
O28 -0.00124 -0.00093 -0.00080
O29 -0.00008 0.00022 -0.00071
O30 -0.00233 -0.00111 0.00030
O31 -0.00269 -0.00340 0.00166
O32 -0.00063 -0.00073 0.00129
O33 0.00169 0.00126 0.00186
O34 0.00024 0.00012 0.00144
O35 0.00080 -0.00047 0.00217
O36 0.02051 0.01482 -0.00657
K1 0.00059 0.00005 -0.00290
K2 -0.00021 0.00055 0.00310
K3 -0.00048 -0.00053 0.00385
K4 -0.00109 0.00617 0.00127
K5 -0.00031 -0.00053 -0.00321
K6 0.00037 -0.00027 0.00382
K7 0.00115 0.00020 -0.00086
K8 0.00014 0.00069 -0.00354
Sb1 0.00100 -0.00039 -0.00239
Sb2 0.00121 -0.00108 0.00065
Sb3 0.00035 -0.00078 0.00031
Sb4 -0.00087 -0.00298 -0.00281
Sb5 -0.00024 0.00100 -0.00061
Sb6 -0.00065 0.00079 -0.00044
Sb7 0.00029 -0.00147 0.00030
Sb8 -0.00042 0.00096 0.00040
Sb9 -0.00456 0.00368 -0.00030
Sb10 0.00034 -0.00458 0.00410
Sb11 0.00086 0.00202 0.00387
Sb12 -0.00023 0.00186 0.00374
Au1 0.00303 0.00125 0.00043
Au2 -0.04020 -0.07593 -0.01029
Tl1 0.00065 0.01689 0.00173
Tl2 0.00051 0.00109 -0.00222

Au2 moved by -0.00746 -0.01301 -0.00001
O1 -0.00171 -0.00157 0.00088
O2 0.00010 -0.00115 -0.00060
O3 -0.00081 -0.00027 -0.00012
O4 -0.00003 -0.00040 -0.00049
O5 0.00031 -0.00052 -0.00034
O6 -0.00014 0.00025 -0.00072
O7 0.00021 -0.00090 0.00049
O8 0.00029 0.00135 0.00164
O9 0.00023 -0.00080 0.00030
O10 -0.00003 0.00053 -0.00030
O11 -0.00020 0.00003 -0.00014
O12 0.00019 -0.00053 0.00255
O13 0.00002 -0.00075 -0.00128
O14 0.00041 0.00043 -0.00029
O15 -0.00086 -0.00077 -0.00101
O16 0.00060 0.00007 -0.00020
O17 -0.00199 -0.00020 -0.00132
O18 -0.00095 0.00001 0.00002
O19 -0.00027 -0.00077 0.00018
O20 -0.00036 -0.00068 -0.00011
O21 0.00053 0.00078 -0.00014
O22 0.00066 0.00074 -0.00150
O23 -0.00023 0.00056 -0.00104
O24 0.00059 0.00027 0.00046
O25 0.00048 0.00033 -0.00154
O26 -0.01958 -0.03572 -0.00717
O27 -0.00163 -0.00093 -0.00105
O28 -0.00072 -0.00081 -0.00062
O29 -0.00007 0.00008 -0.00035
O30 0.00056 -0.00032 -0.00463
O31 0.00118 0.00231 0.00132
O32 -0.00045 -0.00080 0.00129
O33 -0.00082 0.00019 0.00119
O34 0.00029 -0.00039 0.00173
O35 0.00057 -0.00050 0.00119
O36 -0.01922 -0.01361 0.00303
K1 0.00062 0.00017 -0.00301
K2 -0.00022 0.00062 0.00298
K3 -0.00045 -0.00044 0.00359
K4 -0.00017 -0.00634 0.00065
K5 -0.00037 -0.00042 -0.00358
K6 0.00042 -0.00051 0.00373
K7 -0.00077 0.00063 -0.00066
K8 0.00024 0.00064 -0.00375
Sb1 0.00111 -0.00150 -0.00329
Sb2 0.00025 0.00075 -0.00112
Sb3 -0.00028 -0.00150 -0.00053
Sb4 0.00195 0.00129 0.00326
Sb5 -0.00067 0.00179 -0.00011
Sb6 -0.00017 -0.00017 0.00115
Sb7 0.00100 -0.00159 0.00306
Sb8 -0.00035 0.00140 0.00131
Sb9 0.00263 -0.00318 -0.00238
Sb10 0.00208 0.00383 -0.00026
Sb11 -0.00021 -0.00081 -0.00496
Sb12 0.00053 0.00027 0.00048
Au1 -0.00440 0.00006 0.00055
Au2 0.04083 0.07639 0.01039
Tl1 -0.00085 -0.01803 0.00359
Tl2 0.00010 0.00113 -0.00241

Au2 moved by 0.00338 -0.00012 0.01461
O1 -0.00187 -0.00179 0.00363
O2 0.00013 -0.00074 -0.00001
O3 0.00540 0.00045 0.00015
O4 0.00193 -0.00122 -0.00285
O5 0.00016 -0.00066 -0.00151
O6 -0.00026 -0.00011 -0.00206
O7 0.00024 -0.00102 -0.00087
O8 0.00023 0.00123 0.00010
O9 0.00198 -0.00004 -0.00159
O10 0.00050 0.00099 0.00164
O11 0.00488 -0.00463 -0.00119
O12 0.00019 -0.00054 0.00216
O13 0.00084 0.00454 -0.00039
O14 -0.00092 0.00111 0.00058
O15 -0.00127 0.00037 -0.00067
O16 0.00087 -0.00006 -0.00131
O17 0.00346 0.00278 -0.00420
O18 -0.00094 0.00040 -0.00109
O19 -0.00039 -0.00015 -0.00111
O20 -0.00050 0.00322 -0.00343
O21 0.00023 0.00115 -0.00175
O22 0.00656 0.00276 0.00161
O23 -0.00068 0.00065 0.00032
O24 0.00046 0.00069 0.00180
O25 0.00188 -0.00423 -0.00038
O26 -0.00963 0.00972 0.16168
O27 -0.00293 -0.00291 0.00060
O28 -0.00355 0.00083 -0.00351
O29 -0.00206 -0.00074 -0.00291
O30 -0.00236 -0.00593 -0.01364
O31 0.00367 -0.00299 -0.01022
O32 -0.00039 -0.00269 -0.00042
O33 -0.00251 -0.00049 -0.00112
O34 -0.00416 -0.00448 0.00091
O35 -0.00328 0.00205 0.00323
O36 0.00355 0.00962 0.16385
K1 0.00060 0.00085 -0.00019
K2 -0.00039 0.00065 0.00557
K3 -0.00109 -0.00024 0.00647
K4 -0.00072 0.00194 -0.00351
K5 -0.00023 -0.00116 -0.00025
K6 0.00131 -0.00070 0.00753
K7 0.00073 0.00055 -0.00409
K8 0.00004 0.00047 -0.00052
Sb1 0.00380 0.00146 -0.00016
Sb2 -0.00186 -0.00090 0.00199
Sb3 -0.00288 0.00122 0.00261
Sb4 -0.02212 -0.01941 0.01963
Sb5 0.00302 -0.00290 0.00066
Sb6 0.00112 -0.00515 0.00199
Sb7 -0.00262 -0.00432 0.00163
Sb8 0.00031 0.00345 0.00337
Sb9 -0.03152 0.00938 0.01808
Sb10 0.00614 0.02642 0.02133
Sb11 0.02817 0.00967 0.02308
Sb12 0.00512 0.00143 0.00335
Au1 -0.00073 0.00073 -0.00650
Au2 0.01553 -0.03034 -0.37347
Tl1 -0.00061 -0.00159 -0.00612
Tl2 -0.00056 0.00138 -0.00852

Au2 moved by -0.00338 0.00012 -0.01461
O1 -0.00116 -0.00154 -0.00178
O2 0.00001 -0.00032 -0.00072
O3 -0.00618 -0.00030 -0.00105
O4 -0.00212 0.00044 0.00148
O5 0.00041 -0.00041 0.00093
O6 -0.00009 0.00033 0.00034
O7 0.00008 -0.00053 0.00200
O8 0.00029 0.00124 0.00220
O9 -0.00175 -0.00158 0.00182
O10 -0.00003 0.00024 -0.00144
O11 -0.00469 0.00479 0.00055
O12 -0.00001 0.00059 0.00068
O13 -0.00047 -0.00430 -0.00137
O14 0.00148 -0.00113 -0.00153
O15 0.00002 -0.00222 -0.00097
O16 0.00036 0.00038 0.00111
O17 -0.00449 -0.00207 0.00053
O18 -0.00065 -0.00024 0.00149
O19 0.00012 -0.00126 0.00108
O20 -0.00014 -0.00262 0.00247
O21 0.00069 0.00040 0.00155
O22 -0.00302 -0.00081 -0.00471
O23 -0.00016 -0.00010 -0.00168
O24 0.00046 -0.00024 -0.00028
O25 -0.00180 0.00648 -0.00294
O26 0.01070 -0.01022 -0.17183
O27 0.00232 0.00243 -0.00256
O28 0.00156 -0.00257 0.00209
O29 0.00189 0.00101 0.00185
O30 0.00056 0.00443 0.00922
O31 -0.00521 0.00196 0.01329
O32 -0.00070 0.00118 0.00300
O33 0.00337 0.00197 0.00413
O34 0.00467 0.00418 0.00226
O35 0.00466 -0.00303 0.00021
O36 -0.00381 -0.00721 -0.15354
K1 0.00061 -0.00063 -0.00571
K2 -0.00004 0.00052 0.00052
K3 0.00016 -0.00073 0.00097
K4 -0.00050 -0.00235 0.00537
K5 -0.00045 0.00020 -0.00653
K6 -0.00052 -0.00008 0.00002
K7 -0.00040 0.00026 0.00256
K8 0.00035 0.00087 -0.00677
Sb1 -0.00165 -0.00335 -0.00556
Sb2 0.00336 0.00056 -0.00244
Sb3 0.00289 -0.00348 -0.00285
Sb4 0.02365 0.01811 -0.01954
Sb5 -0.00388 0.00563 -0.00140
Sb6 -0.00190 0.00580 -0.00123
Sb7 0.00390 0.00127 0.00169
Sb8 -0.00110 -0.00109 -0.00163
Sb9 0.02910 -0.00877 -0.02036
Sb10 -0.00379 -0.02766 -0.01786
Sb11 -0.02704 -0.00815 -0.02365
Sb12 -0.00485 0.00069 0.00091
Au1 -0.00056 0.00056 0.00748
Au2 -0.01614 0.03033 0.37295
Tl1 0.00042 0.00134 0.01126
Tl2 0.00123 0.00080 0.00390

Tl1 moved by 0.01500 0.00000 0.00001
O1 -0.00282 -0.00023 0.00044
O2 0.00129 0.00152 0.00018
O3 -0.00024 -0.00130 0.00053
O4 0.00018 0.00084 -0.00115
O5 -0.00186 0.00039 -0.00476
O6 0.00364 -0.00014 -0.00105
O7 0.00009 -0.00020 0.00095
O8 -0.00029 0.00164 0.00096
O9 0.00027 -0.00095 0.00058
O10 0.00820 0.00134 0.00749
O11 -0.00094 0.00375 -0.00119
O12 0.00625 0.00040 0.00055
O13 -0.00061 -0.00090 -0.00193
O14 -0.00267 0.00021 -0.00035
O15 -0.00249 -0.00032 0.00016
O16 -0.00196 -0.00059 0.00515
O17 -0.00041 0.00269 -0.00050
O18 -0.00252 0.00012 0.00025
O19 -0.00110 -0.00126 -0.00035
O20 -0.00065 0.00013 -0.00077
O21 -0.00057 0.00084 0.00085
O22 0.00146 0.00349 -0.00111
O23 0.01109 -0.00184 -0.01043
O24 -0.00602 0.00046 0.00061
O25 0.00468 0.00072 -0.00479
O26 0.00042 0.00049 0.00154
O27 0.00589 -0.00058 0.00388
O28 -0.00082 -0.00272 -0.00199
O29 0.00035 -0.00110 -0.00002
O30 -0.00106 -0.00078 -0.00225
O31 -0.00045 -0.00130 0.00225
O32 0.00154 -0.00085 0.00293
O33 0.00064 0.00204 -0.00145
O34 -0.00065 -0.00428 0.00271
O35 0.00035 -0.00332 0.00124
O36 0.00109 0.00062 -0.00183
K1 0.00118 0.00011 -0.00317
K2 -0.00051 0.00064 0.00340
K3 -0.00013 -0.00054 0.00312
K4 0.00262 0.00017 0.00109
K5 -0.00095 -0.00048 -0.00330
K6 0.00036 -0.00049 0.00385
K7 -0.00062 0.00535 -0.00043
K8 0.00025 0.00066 -0.00374
Sb1 -0.00444 0.01309 -0.01386
Sb2 0.00217 -0.00227 -0.00030
Sb3 -0.00322 -0.01395 0.01158
Sb4 -0.00029 0.00094 0.00080
Sb5 0.01082 0.00856 0.00589
Sb6 0.00278 0.00116 0.00044
Sb7 0.01371 -0.00975 -0.00608
Sb8 0.00052 -0.00425 -0.00543
Sb9 -0.00224 -0.00489 -0.00080
Sb10 -0.01196 0.00135 0.00089
Sb11 -0.00030 0.00561 -0.00148
Sb12 0.00702 -0.00084 0.00676
Au1 -0.00090 0.00003 0.00064
Au2 -0.00100 0.00173 -0.00016
Tl1 -0.04372 -0.00626 0.00779
Tl2 0.00953 0.00532 -0.00482

Tl1 moved by -0.01500 0.00000 -0.00001
O1 -0.00021 -0.00310 0.00145
O2 -0.00114 -0.00263 -0.00094
O3 -0.00056 0.00143 -0.00144
O4 -0.00035 -0.00162 -0.00021
O5 0.00242 -0.00146 0.00416
O6 -0.00399 0.00039 -0.00065
O7 0.00024 -0.00136 0.00015
O8 0.00081 0.00083 0.00135
O9 -0.00005 -0.00068 -0.00036
O10 -0.00731 -0.00008 -0.00674
O11 0.00111 -0.00358 0.00057
O12 -0.00605 -0.00033 0.00236
O13 0.00098 0.00112 0.00018
O14 0.00321 -0.00023 -0.00057
O15 0.00125 -0.00152 -0.00177
O16 0.00320 0.00091 -0.00535
O17 -0.00060 -0.00194 -0.00320
O18 0.00092 0.00004 0.00014
O19 0.00081 -0.00017 0.00032
O20 0.00003 0.00043 -0.00018
O21 0.00150 0.00071 -0.00106
O22 0.00207 -0.00153 -0.00198
O23 -0.01250 0.00246 0.00985
O24 0.00693 -0.00003 0.00089
O25 -0.00447 0.00154 0.00120
O26 -0.00200 0.00035 0.00177
O27 -0.00663 0.00020 -0.00612
O28 -0.00119 0.00100 0.00056
O29 -0.00053 0.00138 -0.00103
O30 -0.00073 -0.00079 -0.00229
O31 -0.00115 0.00030 0.00094
O32 -0.00261 -0.00066 -0.00037
O33 0.00027 -0.00054 0.00443
O34 0.00114 0.00399 0.00047
O35 0.00099 0.00233 0.00215
O36 0.00009 0.00036 -0.00175
K1 0.00002 0.00012 -0.00272
K2 0.00008 0.00053 0.00269
K3 -0.00079 -0.00043 0.00433
K4 -0.00384 -0.00060 0.00077
K5 0.00026 -0.00048 -0.00347
K6 0.00043 -0.00029 0.00372
K7 0.00099 -0.00451 -0.00111
K8 0.00014 0.00069 -0.00355
Sb1 0.00669 -0.01508 0.00816
Sb2 -0.00065 0.00197 -0.00011
Sb3 0.00311 0.01154 -0.01176
Sb4 0.00157 -0.00233 -0.00031
Sb5 -0.01163 -0.00573 -0.00656
Sb6 -0.00357 -0.00053 0.00033
Sb7 -0.01248 0.00674 0.00949
Sb8 -0.00135 0.00659 0.00718
Sb9 0.00000 0.00539 -0.00183
Sb10 0.01418 -0.00246 0.00310
Sb11 0.00121 -0.00425 0.00035
Sb12 -0.00666 0.00298 -0.00249
Au1 -0.00030 0.00126 0.00028
Au2 0.00193 -0.00167 0.00019
Tl1 0.04349 0.00607 -0.00371
Tl2 -0.00872 -0.00300 0.00013

Tl1 moved by 0.00746 0.01301 0.00001
O1 -0.00134 -0.00188 0.00135
O2 0.00129 -0.00035 -0.00184
O3 -0.00101 -0.00125 -0.00017
O4 0.00107 -0.00088 -0.00025
O5 -0.00018 0.00010 -0.00178
O6 0.00173 0.00145 0.00183
O7 0.00054 -0.00087 0.00002
O8 0.00026 0.00126 0.00156
O9 -0.00019 -0.00123 0.00044
O10 0.00826 0.00285 0.00653
O11 0.00161 0.00003 -0.00065
O12 0.00298 0.00435 0.00140
O13 -0.00084 -0.00122 -0.00132
O14 -0.00099 0.00064 -0.00005
O15 -0.00070 -0.00063 -0.00046
O16 -0.00117 0.00023 0.00287
O17 -0.00016 0.00173 -0.00174
O18 -0.00151 0.00032 0.00013
O19 -0.00047 -0.00075 0.00037
O20 -0.00049 0.00004 -0.00039
O21 0.00010 0.00098 0.00056
O22 0.00223 0.00218 -0.00267
O23 0.00280 0.00060 -0.00484
O24 -0.00258 0.00075 0.00023
O25 0.00207 0.00153 -0.00397
O26 -0.00011 0.00130 -0.00059
O27 0.00147 -0.00098 -0.00123
O28 -0.00130 -0.00149 -0.00156
O29 -0.00087 -0.00147 0.00043
O30 -0.00105 -0.00150 -0.00283
O31 -0.00113 -0.00109 0.00283
O32 0.00022 0.00007 0.00258
O33 0.00084 0.00119 0.00121
O34 -0.00241 -0.00392 0.00231
O35 -0.00029 -0.00212 0.00081
O36 0.00068 0.00108 -0.00037
K1 0.00086 0.00009 -0.00335
K2 -0.00039 0.00050 0.00268
K3 -0.00027 -0.00058 0.00310
K4 0.00103 0.00073 0.00159
K5 -0.00063 -0.00077 -0.00366
K6 0.00037 -0.00026 0.00346
K7 0.00375 0.01274 0.00089
K8 0.00023 0.00096 -0.00417
Sb1 0.00661 0.00467 -0.01582
Sb2 0.00130 0.00198 0.00014
Sb3 -0.01019 -0.00796 -0.00228
Sb4 0.00222 0.00186 -0.00128
Sb5 0.00452 0.00275 0.00277
Sb6 0.00062 0.00026 0.00007
Sb7 0.00679 -0.00796 -0.00142
Sb8 -0.00202 -0.00365 -0.00021
Sb9 -0.00425 0.00152 0.00155
Sb10 -0.00348 -0.00117 -0.00512
Sb11 0.00322 0.00633 0.00131
Sb12 0.00114 0.00032 0.00241
Au1 -0.00133 0.00058 0.00103
Au2 0.00034 0.01868 -0.00145
Tl1 -0.02717 -0.03563 0.02078
Tl2 0.00734 0.00295 -0.00378

Tl1 moved by -0.00746 -0.01301 -0.00001
O1 -0.00171 -0.00144 0.00053
O2 -0.00117 -0.00077 0.00109
O3 0.00019 0.00141 -0.00075
O4 -0.00125 0.00010 -0.00111
O5 0.00075 -0.00116 0.00119
O6 -0.00209 -0.00124 -0.00357
O7 -0.00022 -0.00069 0.00110
O8 0.00026 0.00121 0.00074
O9 0.00041 -0.00040 -0.00022
O10 -0.00780 -0.00177 -0.00626
O11 -0.00144 0.00011 0.00004
O12 -0.00280 -0.00451 0.00166
O13 0.00122 0.00142 -0.00042
O14 0.00153 -0.00067 -0.00090
O15 -0.00053 -0.00122 -0.00118
O16 0.00240 0.00008 -0.00306
O17 -0.00085 -0.00098 -0.00194
O18 -0.00009 -0.00016 0.00026
O19 0.00019 -0.00068 -0.00042
O20 -0.00012 0.00051 -0.00056
O21 0.00082 0.00058 -0.00077
O22 0.00131 -0.00021 -0.00041
O23 -0.00357 -0.00001 0.00350
O24 0.00348 -0.00030 0.00129
O25 -0.00201 0.00069 0.00067
O26 -0.00143 -0.00039 0.00376
O27 -0.00203 0.00051 -0.00068
O28 -0.00071 -0.00022 0.00012
O29 0.00069 0.00176 -0.00149
O30 -0.00073 -0.00007 -0.00171
O31 -0.00047 0.00009 0.00036
O32 -0.00129 -0.00159 -0.00002
O33 0.00007 0.00031 0.00177
O34 0.00293 0.00361 0.00085
O35 0.00162 0.00115 0.00257
O36 0.00050 -0.00002 -0.00308
K1 0.00034 0.00013 -0.00254
K2 -0.00003 0.00067 0.00341
K3 -0.00065 -0.00039 0.00434
K4 -0.00225 -0.00113 0.00028
K5 -0.00005 -0.00019 -0.00311
K6 0.00041 -0.00052 0.00411
K7 -0.00353 -0.01233 -0.00245
K8 0.00015 0.00038 -0.00312
Sb1 -0.00450 -0.00651 0.01021
Sb2 0.00022 -0.00233 -0.00057
Sb3 0.01021 0.00573 0.00202
Sb4 -0.00094 -0.00325 0.00174
Sb5 -0.00538 -0.00001 -0.00351
Sb6 -0.00142 0.00040 0.00071
Sb7 -0.00547 0.00490 0.00470
Sb8 0.00121 0.00601 0.00198
Sb9 0.00197 -0.00102 -0.00418
Sb10 0.00564 0.00004 0.00903
Sb11 -0.00231 -0.00497 -0.00240
Sb12 -0.00075 0.00179 0.00194
Au1 0.00012 0.00072 -0.00010
Au2 0.00059 -0.01725 0.00134
Tl1 0.02690 0.03481 -0.01593
Tl2 -0.00656 -0.00071 -0.00087

Tl1 moved by 0.00338 -0.00012 0.01461
O1 -0.00346 0.00030 0.00286
O2 0.00022 -0.00575 -0.00218
O3 -0.00029 -0.00110 0.00083
O4 -0.00150 0.00177 -0.00305
O5 -0.00316 0.00054 -0.00780
O6 0.00001 0.00080 -0.00783
O7 0.00093 -0.00185 -0.00259
O8 -0.00072 0.00160 -0.00033
O9 -0.00021 -0.00087 -0.00171
O10 0.00309 -0.00121 0.00762
O11 -0.00338 0.00508 0.00023
O12 0.00141 0.00283 -0.00022
O13 -0.00025 -0.00064 -0.00130
O14 -0.00326 -0.00024 0.00004
O15 0.00133 -0.00184 -0.00056
O16 0.00363 0.00035 -0.00618
O17 -0.00031 -0.00197 -0.00306
O18 -0.00130 -0.00097 -0.00140
O19 -0.00193 -0.00192 -0.00314
O20 -0.00038 0.00013 -0.00266
O21 0.00184 0.00020 -0.00281
O22 0.00244 -0.00093 0.00261
O23 -0.00384 -0.00176 0.00696
O24 0.00017 -0.00159 0.00239
O25 0.00234 -0.00030 -0.00174
O26 0.00145 0.00474 0.00306
O27 0.00210 0.00118 0.00509
O28 -0.00086 -0.00363 -0.00318
O29 0.00157 0.00212 -0.00286
O30 -0.00096 -0.00043 -0.00288
O31 0.00065 0.00177 -0.00104
O32 0.00010 -0.00300 -0.00493
O33 -0.00096 0.00463 -0.00708
O34 0.00345 0.00373 0.00293
O35 0.00008 -0.00258 0.00390
O36 0.00040 0.00005 0.00368
K1 0.00057 -0.00012 0.00079
K2 0.00019 0.00091 0.00753
K3 -0.00079 -0.00051 0.00730
K4 -0.00003 -0.00081 -0.00348
K5 -0.00021 0.00027 0.00112
K6 0.00030 -0.00072 0.00720
K7 -0.00022 0.00151 -0.00758
K8 0.00014 0.00021 -0.00025
Sb1 -0.01256 -0.01387 0.01432
Sb2 0.00269 0.00344 0.00346
Sb3 0.01384 -0.01858 0.02037
Sb4 -0.00215 -0.00254 0.00311
Sb5 0.01215 0.01346 0.00887
Sb6 -0.00008 0.00188 0.00236
Sb7 -0.00896 0.00994 0.00848
Sb8 -0.00756 0.01144 0.01046
Sb9 0.00073 -0.00201 -0.00183
Sb10 -0.00782 -0.01476 0.02857
Sb11 -0.00258 0.00068 -0.00051
Sb12 0.01785 -0.00526 0.01228
Au1 -0.00055 0.00064 -0.00548
Au2 0.00047 -0.00096 -0.00877
Tl1 -0.00429 0.01622 -0.06785
Tl2 -0.00159 0.00032 -0.01215

Tl1 moved by -0.00338 0.00012 -0.01461
O1 0.00045 -0.00367 -0.00103
O2 -0.00009 0.00473 0.00141
O3 -0.00051 0.00128 -0.00180
O4 0.00130 -0.00253 0.00170
O5 0.00371 -0.00163 0.00723
O6 -0.00034 -0.00054 0.00609
O7 -0.00062 0.00031 0.00371
O8 0.00126 0.00086 0.00262
O9 0.00044 -0.00074 0.00191
O10 -0.00188 0.00247 -0.00668
O11 0.00353 -0.00490 -0.00083
O12 -0.00119 -0.00291 0.00326
O13 0.00063 0.00087 -0.00049
O14 0.00388 0.00021 -0.00103
O15 -0.00259 0.00001 -0.00111
O16 -0.00240 -0.00005 0.00606
O17 -0.00069 0.00273 -0.00060
O18 -0.00030 0.00114 0.00182
O19 0.00170 0.00052 0.00310
O20 -0.00024 0.00043 0.00170
O21 -0.00094 0.00136 0.00260
O22 0.00110 0.00291 -0.00568
O23 0.00254 0.00227 -0.00787
O24 0.00070 0.00203 -0.00087
O25 -0.00222 0.00260 -0.00175
O26 -0.00306 -0.00397 0.00016
O27 -0.00314 -0.00150 -0.00784
O28 -0.00116 0.00190 0.00176
O29 -0.00173 -0.00184 0.00184
O30 -0.00083 -0.00113 -0.00163
O31 -0.00228 -0.00280 0.00422
O32 -0.00122 0.00151 0.00754
O33 0.00190 -0.00320 0.01018
O34 -0.00294 -0.00405 0.00028
O35 0.00125 0.00159 -0.00048
O36 0.00078 0.00092 -0.00719
K1 0.00064 0.00034 -0.00671
K2 -0.00062 0.00025 -0.00146
K3 -0.00013 -0.00046 0.00013
K4 -0.00117 0.00039 0.00535
K5 -0.00049 -0.00123 -0.00790
K6 0.00049 -0.00005 0.00035
K7 0.00056 -0.00062 0.00608
K8 0.00025 0.00113 -0.00706
Sb1 0.01447 0.01191 -0.01997
Sb2 -0.00122 -0.00382 -0.00388
Sb3 -0.01363 0.01600 -0.02035
Sb4 0.00346 0.00117 -0.00258
Sb5 -0.01285 -0.01060 -0.00956
Sb6 -0.00073 -0.00128 -0.00154
Sb7 0.01025 -0.01300 -0.00520
Sb8 0.00690 -0.00925 -0.00875
Sb9 -0.00298 0.00249 -0.00085
Sb10 0.01037 0.01405 -0.02524
Sb11 0.00347 0.00071 -0.00067
Sb12 -0.01790 0.00752 -0.00813
Au1 -0.00064 0.00066 0.00645
Au2 0.00048 0.00104 0.00884
Tl1 0.00403 -0.01642 0.07267
Tl2 0.00217 0.00189 0.00763

Tl2 moved by 0.01500 0.00000 0.00001
O1 -0.00210 -0.00379 0.00155
O2 -0.00015 -0.00373 -0.00057
O3 0.00350 0.00083 -0.00113
O4 0.00002 -0.00078 -0.00085
O5 0.00125 -0.00061 0.00025
O6 -0.00048 0.00015 -0.00045
O7 0.00034 -0.00209 0.00051
O8 0.00063 -0.00068 0.00316
O9 0.00044 -0.00076 -0.00008
O10 0.00170 0.00035 -0.00017
O11 0.00037 -0.00083 -0.00078
O12 -0.00007 -0.00065 0.00209
O13 -0.00044 0.00352 -0.00064
O14 0.00852 -0.00273 -0.00429
O15 0.00332 -0.00081 -0.00072
O16 0.00015 0.00047 -0.00001
O17 -0.00105 0.00048 -0.00247
O18 -0.00029 -0.00057 -0.00123
O19 -0.00226 0.00050 0.00445
O20 -0.00020 0.00161 -0.00035
O21 0.00372 0.00079 -0.00003
O22 0.00068 0.00038 -0.00242
O23 -0.00268 0.00132 0.00025
O24 0.00338 -0.00102 0.00136
O25 0.00635 0.00346 0.00496
O26 -0.00185 0.00285 0.00122
O27 -0.00673 0.00000 -0.00111
O28 -0.00104 -0.00072 -0.00010
O29 -0.00015 0.00036 -0.00043
O30 -0.00113 -0.00063 -0.00187
O31 -0.00054 0.00134 -0.00015
O32 -0.00230 -0.00222 -0.00295
O33 -0.00168 0.00079 0.00147
O34 -0.00001 0.00048 0.00140
O35 0.00191 -0.00121 0.00175
O36 -0.00061 0.00081 -0.00113
K1 0.00047 0.00016 -0.00271
K2 0.00026 0.00059 0.00299
K3 -0.00118 -0.00051 0.00383
K4 -0.00024 -0.00749 0.00318
K5 -0.00008 -0.00043 -0.00384
K6 0.00061 -0.00039 0.00368
K7 -0.00127 0.00117 -0.00060
K8 0.00006 0.00065 -0.00349
Sb1 0.00192 -0.00153 -0.00315
Sb2 -0.00269 0.00655 -0.00231
Sb3 -0.00048 0.00140 -0.00176
Sb4 -0.00158 -0.00750 0.00244
Sb5 -0.00763 0.00234 -0.00122
Sb6 -0.00439 -0.01190 -0.00644
Sb7 0.00415 -0.00266 0.00557
Sb8 -0.00461 0.01299 0.00692
Sb9 0.00177 0.00137 -0.00046
Sb10 0.01314 -0.00386 0.01008
Sb11 0.00066 -0.00076 -0.00180
Sb12 0.01390 0.00454 -0.00764
Au1 0.00072 0.00177 0.00175
Au2 0.00159 -0.00032 -0.00116
Tl1 0.00894 0.00265 -0.00139
Tl2 -0.03455 0.00455 -0.00299

Tl2 moved by -0.01500 0.00000 -0.00001
O1 -0.00089 0.00044 0.00029
O2 0.00032 0.00271 -0.00015
O3 -0.00431 -0.00069 0.00017
O4 -0.00020 0.00000 -0.00051
O5 -0.00068 -0.00047 -0.00083
O6 0.00012 0.00007 -0.00127
O7 -0.00002 0.00054 0.00061
O8 -0.00007 0.00313 -0.00085
O9 -0.00022 -0.00082 0.00022
O10 -0.00128 0.00080 0.00043
O11 -0.00019 0.00095 0.00016
O12 0.00025 0.00072 0.00074
O13 0.00078 -0.00328 -0.00110
O14 -0.00756 0.00241 0.00291
O15 -0.00456 -0.00104 -0.00092
O16 0.00109 -0.00014 -0.00019
O17 0.00004 0.00027 -0.00123
O18 -0.00128 0.00073 0.00165
O19 0.00198 -0.00191 -0.00447
O20 -0.00043 -0.00105 -0.00059
O21 -0.00280 0.00077 -0.00017
O22 0.00286 0.00160 -0.00065
O23 0.00187 -0.00078 -0.00164
O24 -0.00239 0.00142 0.00026
O25 -0.00666 -0.00147 -0.00878
O26 0.00023 -0.00204 0.00208
O27 0.00614 -0.00047 -0.00082
O28 -0.00101 -0.00101 -0.00128
O29 -0.00002 -0.00005 -0.00061
O30 -0.00067 -0.00095 -0.00268
O31 -0.00111 -0.00236 0.00335
O32 0.00123 0.00072 0.00553
O33 0.00259 0.00068 0.00158
O34 0.00051 -0.00077 0.00178
O35 -0.00064 0.00031 0.00179
O36 0.00176 0.00016 -0.00248
K1 0.00074 0.00007 -0.00320
K2 -0.00069 0.00058 0.00309
K3 0.00026 -0.00046 0.00361
K4 -0.00101 0.00704 -0.00128
K5 -0.00060 -0.00053 -0.00294
K6 0.00018 -0.00039 0.00387
K7 0.00158 -0.00047 -0.00094
K8 0.00032 0.00069 -0.00381
Sb1 0.00021 -0.00039 -0.00256
Sb2 0.00398 -0.00690 0.00191
Sb3 0.00050 -0.00363 0.00152
Sb4 0.00310 0.00612 -0.00193
Sb5 0.00674 0.00052 0.00031
Sb6 0.00359 0.01244 0.00718
Sb7 -0.00291 -0.00041 -0.00222
Sb8 0.00384 -0.01072 -0.00521
Sb9 -0.00404 -0.00085 -0.00214
Sb10 -0.01091 0.00280 -0.00636
Sb11 0.00040 0.00205 0.00066
Sb12 -0.01353 -0.00238 0.01176
Au1 -0.00175 -0.00040 -0.00076
Au2 -0.00071 0.00053 0.00122
Tl1 -0.00932 -0.00291 0.00665
Tl2 0.03525 -0.00148 -0.00074

Tl2 moved by 0.00746 0.01301 0.00001
O1 -0.00355 -0.00057 0.00174
O2 -0.00330 -0.00615 0.00014
O3 0.00187 0.01434 -0.01136
O4 -0.00017 -0.00101 -0.00048
O5 0.00076 -0.00068 0.00074
O6 -0.00053 -0.00019 -0.00074
O7 -0.00110 -0.00273 0.00062
O8 -0.00120 0.00272 0.00311
O9 0.00033 -0.00322 0.00431
O10 0.00078 0.00150 0.00041
O11 0.00010 -0.00196 0.00015
O12 -0.00071 -0.00121 0.00118
O13 0.00332 -0.00257 -0.00042
O14 0.00212 0.00349 -0.00055
O15 0.00120 -0.00439 -0.00380
O16 0.00055 0.00014 0.00015
O17 -0.00074 0.00082 -0.00258
O18 -0.00086 0.00080 0.00011
O19 0.00019 -0.00052 -0.00042
O20 0.00106 -0.00044 -0.00042
O21 0.00187 0.00022 -0.00212
O22 0.00144 0.00124 -0.00278
O23 -0.00162 0.00084 0.00045
O24 0.00169 0.00198 0.00107
O25 0.00529 0.00687 0.00556
O26 0.00057 0.00348 0.00209
O27 -0.00327 0.00122 -0.00125
O28 -0.00055 0.00000 -0.00171
O29 -0.00015 -0.00030 -0.00075
O30 -0.00076 -0.00108 -0.00244
O31 0.00097 0.00262 0.00177
O32 -0.00255 -0.00198 -0.00284
O33 -0.00055 0.00167 0.00130
O34 0.00069 -0.00118 0.00120
O35 0.00131 0.00235 0.00276
O36 0.00069 0.00027 -0.00213
K1 0.00057 0.00035 -0.00260
K2 0.00002 0.00102 0.00300
K3 -0.00082 -0.00122 0.00384
K4 -0.00639 0.00688 -0.00195
K5 -0.00021 -0.00073 -0.00351
K6 0.00048 -0.00016 0.00387
K7 0.00006 0.01021 0.00184
K8 0.00004 0.00072 -0.00374
Sb1 0.00158 0.00028 -0.00267
Sb2 0.01070 0.00932 -0.01002
Sb3 0.00100 0.00230 -0.00214
Sb4 -0.01253 0.00269 -0.00727
Sb5 -0.00290 -0.00506 -0.00177
Sb6 -0.00741 0.00223 0.00234
Sb7 0.00066 -0.00471 0.00295
Sb8 0.00344 0.01434 0.00878
Sb9 -0.00019 0.00254 -0.00003
Sb10 0.00930 -0.00963 0.00857
Sb11 -0.00134 0.00244 0.00172
Sb12 0.00392 -0.00601 0.00018
Au1 0.00039 0.00141 0.00183
Au2 0.00059 0.00012 -0.00021
Tl1 0.00797 0.00106 -0.00091
Tl2 -0.01416 -0.04672 0.00580

Tl2 moved by -0.00746 -0.01301 -0.00001
O1 0.00052 -0.00271 0.00008
O2 0.00343 0.00510 -0.00084
O3 -0.00276 -0.01351 0.00971
O4 -0.00001 0.00022 -0.00088
O5 -0.00020 -0.00040 -0.00131
O6 0.00017 0.00040 -0.00098
O7 0.00141 0.00118 0.00052
O8 0.00172 -0.00022 -0.00080
O9 -0.00010 0.00160 -0.00409
O10 -0.00039 -0.00035 -0.00015
O11 0.00007 0.00210 -0.00077
O12 0.00088 0.00127 0.00163
O13 -0.00293 0.00274 -0.00132
O14 -0.00160 -0.00352 -0.00043
O15 -0.00251 0.00254 0.00221
O16 0.00071 0.00017 -0.00033
O17 -0.00027 -0.00006 -0.00111
O18 -0.00073 -0.00061 0.00034
O19 -0.00044 -0.00091 0.00033
O20 -0.00168 0.00099 -0.00052
O21 -0.00098 0.00132 0.00193
O22 0.00212 0.00075 -0.00028
O23 0.00084 -0.00032 -0.00183
O24 -0.00069 -0.00154 0.00060
O25 -0.00564 -0.00482 -0.00939
O26 -0.00215 -0.00266 0.00123
O27 0.00274 -0.00169 -0.00069
O28 -0.00148 -0.00171 0.00030
O29 -0.00002 0.00060 -0.00029
O30 -0.00103 -0.00050 -0.00211
O31 -0.00258 -0.00362 0.00144
O32 0.00149 0.00047 0.00543
O33 0.00147 -0.00019 0.00173
O34 -0.00018 0.00087 0.00197
O35 -0.00003 -0.00326 0.00071
O36 0.00047 0.00070 -0.00148
K1 0.00063 -0.00012 -0.00331
K2 -0.00045 0.00015 0.00308
K3 -0.00010 0.00025 0.00359
K4 0.00529 -0.00732 0.00387
K5 -0.00047 -0.00023 -0.00327
K6 0.00030 -0.00062 0.00367
K7 0.00023 -0.00916 -0.00329
K8 0.00035 0.00062 -0.00357
Sb1 0.00054 -0.00215 -0.00304
Sb2 -0.00915 -0.00963 0.00943
Sb3 -0.00098 -0.00453 0.00192
Sb4 0.01376 -0.00402 0.00770
Sb5 0.00214 0.00781 0.00084
Sb6 0.00672 -0.00143 -0.00153
Sb7 0.00050 0.00160 0.00031
Sb8 -0.00423 -0.01208 -0.00719
Sb9 -0.00209 -0.00204 -0.00260
Sb10 -0.00712 0.00862 -0.00477
Sb11 0.00232 -0.00112 -0.00285
Sb12 -0.00373 0.00802 0.00414
Au1 -0.00146 -0.00006 -0.00083
Au2 0.00037 0.00005 0.00024
Tl1 -0.00832 -0.00123 0.00616
Tl2 0.01533 0.04819 -0.00927

Tl2 moved by 0.00338 -0.00012 0.01461
O1 0.00196 -0.00085 0.00589
O2 0.00077 -0.00132 0.00043
O3 0.00041 -0.00725 0.00884
O4 0.00033 0.00000 -0.00271
O5 0.00070 0.00163 -0.00451
O6 0.00044 0.00043 -0.00298
O7 0.00063 -0.00149 -0.00088
O8 0.00318 0.00191 -0.00071
O9 0.00001 0.00148 -0.00515
O10 0.00464 0.00524 -0.00176
O11 -0.00001 0.00171 -0.00099
O12 0.00099 -0.00006 0.00216
O13 -0.00089 0.00054 0.00018
O14 -0.00003 0.00135 0.00348
O15 0.00038 -0.00413 0.00033
O16 -0.00058 0.00078 -0.00248
O17 -0.00138 0.00027 -0.00356
O18 -0.00266 -0.00174 -0.00607
O19 0.00152 -0.00102 -0.00358
O20 -0.00061 0.00001 -0.00200
O21 0.00105 -0.00120 -0.00317
O22 -0.00006 -0.00059 -0.00087
O23 -0.00359 0.00121 -0.00005
O24 -0.00197 -0.00147 -0.00177
O25 0.00288 0.00351 0.00675
O26 -0.00492 0.00258 0.00608
O27 -0.00079 0.00053 0.00103
O28 0.00156 -0.00092 -0.00629
O29 -0.00033 -0.00113 -0.00304
O30 -0.00040 -0.00116 -0.00363
O31 -0.00337 0.00102 -0.00122
O32 -0.00286 -0.00203 -0.00451
O33 -0.00015 0.00115 0.00055
O34 0.00017 -0.00172 0.00150
O35 0.00485 -0.00271 -0.00053
O36 0.00212 0.00035 -0.00024
K1 0.00065 -0.00007 0.00049
K2 -0.00013 0.00038 0.00621
K3 -0.00043 -0.00047 0.00827
K4 0.00200 -0.00692 -0.00358
K5 -0.00075 -0.00053 -0.00026
K6 0.00031 -0.00017 0.00679
K7 0.00004 0.00317 -0.00651
K8 0.00056 0.00094 -0.00019
Sb1 0.00217 -0.00062 -0.00129
Sb2 -0.01257 -0.00546 0.00667
Sb3 -0.00280 -0.00790 0.00455
Sb4 0.01295 -0.00921 0.00827
Sb5 -0.00547 -0.00176 0.02605
Sb6 -0.00287 0.00871 0.00604
Sb7 0.01296 0.00081 0.00953
Sb8 0.00042 0.01524 0.00898
Sb9 -0.00012 0.00029 0.00182
Sb10 0.01543 -0.00677 0.00993
Sb11 -0.00813 0.00803 0.00577
Sb12 -0.00927 -0.00416 0.00629
Au1 -0.00185 0.00056 -0.00564
Au2 0.00184 -0.00053 -0.00674
Tl1 -0.00046 0.00031 -0.00769
Tl2 -0.00847 0.01124 -0.05827

Tl2 moved by -0.00338 0.00012 -0.01461
O1 -0.00499 -0.00247 -0.00404
O2 -0.00062 0.00029 -0.00116
O3 -0.00119 0.00815 -0.01031
O4 -0.00052 -0.00077 0.00136
O5 -0.00010 -0.00266 0.00390
O6 -0.00079 -0.00020 0.00126
O7 -0.00030 -0.00006 0.00198
O8 -0.00269 0.00056 0.00298
O9 0.00021 -0.00308 0.00528
O10 -0.00413 -0.00397 0.00199
O11 0.00017 -0.00155 0.00040
O12 -0.00080 0.00012 0.00070
O13 0.00127 -0.00036 -0.00193
O14 0.00082 -0.00152 -0.00465
O15 -0.00165 0.00226 -0.00201
O16 0.00178 -0.00045 0.00228
O17 0.00036 0.00047 -0.00012
O18 0.00103 0.00187 0.00639
O19 -0.00177 -0.00041 0.00345
O20 -0.00001 0.00053 0.00102
O21 -0.00015 0.00279 0.00295
O22 0.00356 0.00253 -0.00215
O23 0.00270 -0.00068 -0.00129
O24 0.00295 0.00182 0.00346
O25 -0.00342 -0.00161 -0.01061
O26 0.00334 -0.00177 -0.00281
O27 0.00026 -0.00100 -0.00298
O28 -0.00354 -0.00079 0.00481
O29 0.00016 0.00139 0.00198
O30 -0.00137 -0.00041 -0.00091
O31 0.00179 -0.00206 0.00441
O32 0.00179 0.00053 0.00705
O33 0.00107 0.00034 0.00245
O34 0.00034 0.00138 0.00170
O35 -0.00345 0.00178 0.00405
O36 -0.00092 0.00063 -0.00329
K1 0.00056 0.00029 -0.00637
K2 -0.00029 0.00079 -0.00010
K3 -0.00048 -0.00049 -0.00082
K4 -0.00324 0.00651 0.00533
K5 0.00006 -0.00043 -0.00649
K6 0.00047 -0.00060 0.00080
K7 0.00028 -0.00243 0.00491
K8 -0.00017 0.00041 -0.00708
Sb1 -0.00001 -0.00126 -0.00446
Sb2 0.01409 0.00515 -0.00708
Sb3 0.00277 0.00553 -0.00477
Sb4 -0.01165 0.00799 -0.00779
Sb5 0.00441 0.00444 -0.02622
Sb6 0.00215 -0.00803 -0.00517
Sb7 -0.01140 -0.00379 -0.00612
Sb8 -0.00122 -0.01306 -0.00725
Sb9 -0.00214 0.00021 -0.00447
Sb10 -0.01335 0.00571 -0.00612
Sb11 0.00890 -0.00656 -0.00682
Sb12 0.00953 0.00623 -0.00191
Au1 0.00066 0.00073 0.00654
Au2 -0.00089 0.00070 0.00674
Tl1 0.00030 -0.00043 0.01276
Tl2 0.00947 -0.00921 0.05437
```

### The stretched cell

Its vectors, as rows in Å, are:

```
 9.2997   0.0010  -0.0026
 4.6366   8.0955  -0.0029
 2.8591  -0.1057  12.4775
```

It returned this stress in GPa, positive in tension:

```
0.8950  0.0004  0.0001
0.0004  0.8952  0.0004
0.0001  0.0004  0.8850
```

So its pressure is -0.8937 GPa from the relaxed cell's 0.0020, at a volume +1.20% from it. The largest force left on an atom is 3.6 meV/Å. Its displaced cells returned these forces in eV/Å, with the shifts in Å:

```
at rest
O1 -0.00154 -0.00159 0.00047
O2 0.00000 -0.00050 -0.00023
O3 -0.00044 -0.00001 -0.00039
O4 -0.00017 -0.00036 -0.00050
O5 0.00028 -0.00064 -0.00016
O6 -0.00017 0.00016 -0.00077
O7 0.00023 -0.00076 0.00043
O8 0.00023 0.00110 0.00096
O9 0.00013 -0.00076 -0.00001
O10 0.00027 0.00071 -0.00003
O11 0.00012 0.00012 -0.00044
O12 0.00010 -0.00002 0.00134
O13 0.00026 0.00015 -0.00072
O14 0.00021 -0.00001 -0.00032
O15 -0.00066 -0.00098 -0.00072
O16 0.00054 0.00017 0.00005
O17 -0.00050 0.00019 -0.00157
O18 -0.00078 0.00012 0.00033
O19 -0.00006 -0.00067 -0.00016
O20 -0.00033 0.00020 -0.00055
O21 0.00050 0.00081 -0.00019
O22 0.00178 0.00104 -0.00106
O23 -0.00039 0.00029 -0.00076
O24 0.00048 0.00017 0.00064
O25 0.00007 0.00120 -0.00159
O26 -0.00077 0.00037 0.00120
O27 -0.00032 -0.00032 -0.00090
O28 -0.00108 -0.00086 -0.00060
O29 -0.00006 0.00005 -0.00038
O30 -0.00083 -0.00074 -0.00206
O31 -0.00070 -0.00042 0.00134
O32 -0.00050 -0.00089 0.00110
O33 0.00039 0.00077 0.00134
O34 0.00018 -0.00008 0.00147
O35 0.00073 -0.00045 0.00154
O36 0.00051 0.00049 -0.00134
K1 0.00054 0.00012 -0.00280
K2 -0.00017 0.00055 0.00291
K3 -0.00042 -0.00042 0.00348
K4 -0.00056 -0.00019 0.00094
K5 -0.00031 -0.00044 -0.00318
K6 0.00035 -0.00036 0.00360
K7 0.00010 0.00042 -0.00079
K8 0.00018 0.00059 -0.00346
Sb1 0.00109 -0.00107 -0.00289
Sb2 0.00072 0.00004 -0.00020
Sb3 0.00000 -0.00094 -0.00011
Sb4 0.00068 -0.00080 0.00018
Sb5 -0.00044 0.00124 -0.00047
Sb6 -0.00042 0.00044 0.00042
Sb7 0.00060 -0.00142 0.00169
Sb8 -0.00041 0.00102 0.00087
Sb9 -0.00106 0.00015 -0.00129
Sb10 0.00115 -0.00043 0.00193
Sb11 0.00047 0.00080 -0.00050
Sb12 0.00015 0.00092 0.00208
Au1 -0.00063 0.00069 0.00046
Au2 0.00046 0.00011 -0.00001
Tl1 -0.00009 -0.00010 0.00256
Tl2 0.00030 0.00107 -0.00217

O1 moved by 0.01500 0.00000 0.00000
O1 -0.11808 0.05242 -0.06006
O2 -0.00279 -0.00974 0.00220
O3 0.02287 -0.00571 0.00466
O4 -0.00015 -0.00032 0.00004
O5 0.00027 -0.00079 0.00006
O6 -0.00016 0.00027 -0.00046
O7 -0.00345 -0.00106 -0.00003
O8 -0.00189 0.00923 0.02479
O9 0.00412 -0.00253 0.00403
O10 0.00075 0.00090 0.00016
O11 0.00010 0.00042 -0.00020
O12 -0.00002 -0.00026 0.00159
O13 0.00235 -0.00138 -0.00055
O14 -0.00219 0.00433 0.00052
O15 -0.00070 0.00018 -0.00112
O16 0.00044 0.00019 0.00057
O17 -0.00015 0.00030 -0.00124
O18 -0.00085 -0.00007 0.00084
O19 -0.00213 -0.00150 -0.00124
O20 0.00094 0.00046 -0.00027
O21 0.00054 0.00078 -0.00054
O22 -0.00745 0.00150 0.00196
O23 -0.00042 0.00003 -0.00034
O24 -0.00007 -0.00002 0.00043
O25 0.00229 -0.00069 -0.00154
O26 0.00612 0.00300 0.00050
O27 0.01273 -0.01333 -0.00444
O28 -0.00114 -0.00082 -0.00056
O29 0.00003 0.00007 -0.00022
O30 -0.00090 -0.00060 -0.00153
O31 0.00255 0.00122 0.00150
O32 0.00173 -0.00365 0.00093
O33 0.00278 -0.00321 -0.00582
O34 0.00030 -0.00004 0.00146
O35 0.00094 -0.00054 0.00145
O36 0.00075 0.00067 -0.00049
K1 0.00051 0.00022 -0.00317
K2 -0.00015 0.00140 0.00273
K3 -0.00143 -0.00116 0.00248
K4 -0.00057 -0.00039 0.00123
K5 0.00059 -0.00070 -0.00371
K6 0.00079 -0.00105 0.00431
K7 -0.00003 0.00093 0.00089
K8 -0.00018 0.00057 -0.00402
Sb1 0.00118 -0.00087 -0.00347
Sb2 0.04990 -0.01882 0.02331
Sb3 0.00021 -0.00101 -0.00061
Sb4 -0.01277 0.00027 -0.00501
Sb5 -0.00043 0.00120 -0.00042
Sb6 -0.00176 0.00013 -0.00095
Sb7 0.00038 0.00035 -0.00005
Sb8 0.00416 0.00561 -0.00138
Sb9 -0.00190 -0.00029 -0.00304
Sb10 -0.01366 -0.00084 0.00588
Sb11 -0.00010 0.00042 -0.00111
Sb12 0.03282 -0.00593 0.01217
Au1 0.02314 -0.00955 0.00498
Au2 0.00096 0.00005 -0.00045
Tl1 -0.00132 0.00080 0.00091
Tl2 -0.00043 -0.00103 0.00148

O1 moved by -0.01500 0.00000 0.00000
O1 0.11776 -0.05855 0.06484
O2 0.00281 0.00893 -0.00266
O3 -0.02459 0.00584 -0.00555
O4 -0.00017 -0.00040 -0.00103
O5 0.00029 -0.00050 -0.00037
O6 -0.00018 0.00005 -0.00108
O7 0.00398 -0.00042 0.00084
O8 0.00246 -0.00724 -0.02317
O9 -0.00380 0.00100 -0.00408
O10 -0.00022 0.00051 -0.00021
O11 0.00015 -0.00019 -0.00070
O12 0.00023 0.00021 0.00110
O13 -0.00188 0.00176 -0.00090
O14 0.00266 -0.00427 -0.00111
O15 -0.00061 -0.00212 -0.00031
O16 0.00064 0.00016 -0.00048
O17 -0.00084 0.00009 -0.00191
O18 -0.00071 0.00032 -0.00019
O19 0.00202 0.00021 0.00098
O20 -0.00161 -0.00004 -0.00084
O21 0.00049 0.00085 0.00016
O22 0.01096 0.00054 -0.00387
O23 -0.00036 0.00056 -0.00119
O24 0.00104 0.00037 0.00084
O25 -0.00215 0.00309 -0.00164
O26 -0.00767 -0.00230 0.00192
O27 -0.01325 0.01240 0.00264
O28 -0.00102 -0.00090 -0.00063
O29 -0.00014 0.00003 -0.00054
O30 -0.00076 -0.00087 -0.00258
O31 -0.00398 -0.00209 0.00115
O32 -0.00274 0.00188 0.00125
O33 -0.00202 0.00474 0.00841
O34 0.00006 -0.00012 0.00148
O35 0.00052 -0.00036 0.00163
O36 0.00026 0.00031 -0.00218
K1 0.00056 0.00002 -0.00242
K2 -0.00020 -0.00029 0.00309
K3 0.00057 0.00032 0.00449
K4 -0.00055 0.00001 0.00065
K5 -0.00122 -0.00019 -0.00265
K6 -0.00007 0.00034 0.00289
K7 0.00024 -0.00011 -0.00250
K8 0.00055 0.00061 -0.00288
Sb1 0.00100 -0.00127 -0.00231
Sb2 -0.05055 0.02149 -0.02630
Sb3 -0.00021 -0.00086 0.00039
Sb4 0.01423 -0.00194 0.00552
Sb5 -0.00046 0.00128 -0.00051
Sb6 0.00093 0.00064 0.00174
Sb7 0.00081 -0.00323 0.00344
Sb8 -0.00502 -0.00358 0.00314
Sb9 -0.00019 0.00061 0.00047
Sb10 0.01602 0.00003 -0.00197
Sb11 0.00105 0.00119 0.00011
Sb12 -0.03273 0.00812 -0.00782
Au1 -0.02446 0.01100 -0.00527
Au2 -0.00006 0.00016 0.00040
Tl1 0.00115 -0.00101 0.00419
Tl2 0.00100 0.00321 -0.00586

O1 moved by 0.00745 0.01302 0.00000
O1 -0.01263 -0.14684 -0.06305
O2 -0.00514 0.01774 -0.00387
O3 0.00130 -0.00422 0.00050
O4 -0.00026 -0.00060 -0.00049
O5 0.00007 -0.00057 -0.00019
O6 -0.00016 0.00041 -0.00035
O7 -0.00154 0.00360 -0.00680
O8 0.00550 -0.00540 0.02331
O9 -0.00196 -0.00207 -0.00125
O10 0.00015 0.00082 -0.00030
O11 0.00020 0.00025 0.00004
O12 0.00011 0.00028 0.00165
O13 -0.00029 0.00283 -0.00053
O14 0.00662 0.02256 0.00561
O15 0.00618 0.00429 -0.00070
O16 0.00068 0.00028 0.00031
O17 0.00024 0.00075 -0.00044
O18 -0.00106 -0.00003 0.00073
O19 0.00014 0.00339 0.00459
O20 0.00038 0.00127 -0.00030
O21 0.00330 0.00277 -0.00002
O22 -0.00309 -0.01200 0.00035
O23 -0.00025 -0.00011 -0.00074
O24 0.00000 -0.00011 0.00044
O25 -0.00039 0.00384 -0.00151
O26 0.00042 -0.00025 0.00056
O27 -0.00940 0.00135 0.00157
O28 -0.00118 -0.00102 -0.00044
O29 0.00004 0.00006 -0.00034
O30 -0.00080 -0.00080 -0.00201
O31 -0.00070 -0.00045 0.00087
O32 -0.00164 0.00242 0.00078
O33 -0.00152 -0.00234 0.00067
O34 0.00011 -0.00001 0.00158
O35 0.00081 -0.00081 0.00142
O36 0.00078 0.00054 -0.00100
K1 0.00039 -0.00027 -0.00233
K2 0.00059 0.00010 0.00287
K3 -0.00153 -0.00088 0.00263
K4 -0.00095 -0.00086 0.00165
K5 0.00007 -0.00054 -0.00427
K6 -0.00003 0.00035 0.00451
K7 0.00135 0.00045 -0.00163
K8 0.00005 0.00063 -0.00363
Sb1 0.00102 -0.00121 -0.00341
Sb2 0.01399 0.02965 0.01226
Sb3 0.00019 -0.00135 -0.00060
Sb4 0.00000 -0.00214 -0.00064
Sb5 -0.00006 0.00130 -0.00036
Sb6 -0.00571 -0.01217 -0.00601
Sb7 0.00076 0.00049 0.00067
Sb8 -0.00952 -0.01208 0.00441
Sb9 -0.00068 -0.00004 -0.00219
Sb10 0.00681 0.00140 -0.00024
Sb11 0.00007 0.00095 -0.00082
Sb12 0.00666 0.07335 0.03483
Au1 0.00258 0.02930 -0.00200
Au2 0.00044 0.00012 -0.00029
Tl1 0.00044 -0.00051 0.00318
Tl2 -0.00195 0.00216 0.00081

O1 moved by -0.00745 -0.01302 0.00000
O1 0.00824 0.14852 0.06869
O2 0.00493 -0.01850 0.00342
O3 -0.00208 0.00419 -0.00124
O4 -0.00007 -0.00013 -0.00050
O5 0.00049 -0.00071 -0.00012
O6 -0.00018 -0.00010 -0.00120
O7 0.00197 -0.00511 0.00757
O8 -0.00515 0.00778 -0.02166
O9 0.00227 0.00053 0.00125
O10 0.00038 0.00059 0.00026
O11 0.00005 -0.00002 -0.00093
O12 0.00010 -0.00033 0.00104
O13 0.00086 -0.00261 -0.00091
O14 -0.00648 -0.02337 -0.00636
O15 -0.00755 -0.00625 -0.00073
O16 0.00040 0.00007 -0.00022
O17 -0.00123 -0.00035 -0.00271
O18 -0.00050 0.00029 -0.00008
O19 -0.00022 -0.00467 -0.00492
O20 -0.00103 -0.00087 -0.00081
O21 -0.00232 -0.00116 -0.00040
O22 0.00663 0.01407 -0.00228
O23 -0.00054 0.00071 -0.00079
O24 0.00096 0.00046 0.00083
O25 0.00053 -0.00143 -0.00166
O26 -0.00195 0.00098 0.00186
O27 0.00895 -0.00207 -0.00336
O28 -0.00098 -0.00070 -0.00076
O29 -0.00016 0.00003 -0.00042
O30 -0.00086 -0.00067 -0.00211
O31 -0.00069 -0.00038 0.00182
O32 0.00063 -0.00420 0.00141
O33 0.00236 0.00392 0.00195
O34 0.00025 -0.00015 0.00135
O35 0.00066 -0.00008 0.00167
O36 0.00022 0.00044 -0.00168
K1 0.00068 0.00051 -0.00325
K2 -0.00094 0.00101 0.00294
K3 0.00068 0.00003 0.00434
K4 -0.00017 0.00049 0.00021
K5 -0.00069 -0.00036 -0.00209
K6 0.00074 -0.00106 0.00269
K7 -0.00115 0.00039 0.00005
K8 0.00031 0.00055 -0.00328
Sb1 0.00116 -0.00093 -0.00237
Sb2 -0.01246 -0.02978 -0.01259
Sb3 -0.00019 -0.00052 0.00037
Sb4 0.00127 0.00062 0.00097
Sb5 -0.00083 0.00118 -0.00058
Sb6 0.00484 0.01320 0.00700
Sb7 0.00043 -0.00337 0.00273
Sb8 0.00880 0.01412 -0.00263
Sb9 -0.00142 0.00035 -0.00038
Sb10 -0.00453 -0.00232 0.00413
Sb11 0.00089 0.00067 -0.00017
Sb12 -0.00490 -0.07575 -0.03392
Au1 -0.00384 -0.02803 0.00158
Au2 0.00046 0.00010 0.00026
Tl1 -0.00061 0.00030 0.00192
Tl2 0.00257 -0.00007 -0.00518

O1 moved by 0.00335 -0.00012 0.01462
O1 -0.08749 -0.02631 -0.37176
O2 -0.00141 0.00063 -0.00623
O3 0.00452 -0.00140 -0.00532
O4 -0.00065 0.00097 0.00226
O5 0.00020 -0.00058 0.00167
O6 -0.00018 0.00093 0.00133
O7 0.00023 -0.01231 0.00119
O8 0.02858 0.02065 0.06237
O9 0.00833 -0.00368 0.00093
O10 -0.00023 0.00079 0.00068
O11 0.00014 0.00272 0.00123
O12 -0.00037 0.00054 0.00241
O13 0.00101 0.00043 -0.00273
O14 -0.00141 -0.00122 -0.00658
O15 -0.00112 -0.00077 -0.00354
O16 0.00026 -0.00055 0.00250
O17 0.00186 -0.00192 0.00600
O18 -0.00174 -0.00025 0.00303
O19 0.00040 0.00606 -0.00058
O20 0.00015 0.00065 -0.00126
O21 -0.00030 0.00062 -0.00184
O22 0.00621 0.00198 0.01191
O23 0.00077 -0.00215 0.00032
O24 -0.00157 -0.00089 0.00186
O25 -0.00060 -0.00086 -0.00551
O26 0.00176 0.00052 -0.00450
O27 0.00515 -0.00589 -0.00826
O28 -0.00168 -0.00113 0.00174
O29 0.00008 -0.00015 0.00138
O30 0.00003 -0.00013 0.00058
O31 -0.00010 -0.00096 -0.00100
O32 -0.00066 -0.00230 -0.00120
O33 -0.00850 0.00657 0.00023
O34 0.00047 0.00010 0.00227
O35 0.00043 -0.00074 0.00281
O36 0.00337 0.00118 0.00043
K1 0.00047 0.00049 -0.00537
K2 -0.00031 0.00054 0.00095
K3 -0.00291 -0.00176 0.00014
K4 -0.00086 -0.00037 0.00229
K5 0.00057 -0.00146 -0.00793
K6 0.00237 0.00049 0.00061
K7 0.00133 -0.00058 0.00089
K8 0.00000 0.00070 -0.00585
Sb1 0.00109 -0.00013 -0.00638
Sb2 0.02814 -0.00587 0.06756
Sb3 0.00153 -0.00326 -0.00326
Sb4 -0.00722 -0.00196 0.00447
Sb5 0.00166 0.00139 -0.00343
Sb6 -0.00185 -0.00219 0.00464
Sb7 0.00278 0.00967 -0.00703
Sb8 0.00170 0.00970 0.00988
Sb9 -0.00911 -0.00734 -0.01017
Sb10 0.00452 -0.00159 0.01331
Sb11 -0.00115 -0.00004 -0.00471
Sb12 0.01410 0.02809 0.07297
Au1 0.00632 -0.00762 0.17736
Au2 0.00097 -0.00007 0.00254
Tl1 -0.00090 0.00085 0.00420
Tl2 0.00084 0.00119 0.00353

O1 moved by -0.00335 0.00012 -0.01462
O1 0.08807 0.02388 0.36390
O2 0.00142 -0.00160 0.00588
O3 -0.00540 0.00130 0.00469
O4 0.00031 -0.00166 -0.00323
O5 0.00035 -0.00070 -0.00199
O6 -0.00015 -0.00062 -0.00287
O7 0.00026 0.01100 -0.00039
O8 -0.02929 -0.01938 -0.06294
O9 -0.00809 0.00217 -0.00090
O10 0.00075 0.00063 -0.00076
O11 0.00011 -0.00244 -0.00212
O12 0.00057 -0.00058 0.00026
O13 -0.00050 -0.00011 0.00131
O14 0.00183 0.00137 0.00608
O15 -0.00019 -0.00119 0.00213
O16 0.00083 0.00088 -0.00241
O17 -0.00282 0.00227 -0.00906
O18 0.00015 0.00049 -0.00236
O19 -0.00049 -0.00740 0.00036
O20 -0.00082 -0.00024 0.00018
O21 0.00133 0.00099 0.00150
O22 -0.00260 0.00009 -0.01318
O23 -0.00151 0.00270 -0.00187
O24 0.00248 0.00122 -0.00060
O25 0.00071 0.00325 0.00232
O26 -0.00332 0.00020 0.00688
O27 -0.00584 0.00527 0.00653
O28 -0.00048 -0.00059 -0.00294
O29 -0.00020 0.00025 -0.00214
O30 -0.00167 -0.00134 -0.00469
O31 -0.00132 0.00011 0.00371
O32 -0.00037 0.00054 0.00343
O33 0.00936 -0.00506 0.00246
O34 -0.00011 -0.00026 0.00065
O35 0.00104 -0.00016 0.00025
O36 -0.00230 -0.00019 -0.00312
K1 0.00060 -0.00025 -0.00023
K2 -0.00003 0.00056 0.00484
K3 0.00209 0.00094 0.00682
K4 -0.00026 -0.00001 -0.00038
K5 -0.00123 0.00059 0.00158
K6 -0.00168 -0.00120 0.00656
K7 -0.00113 0.00143 -0.00243
K8 0.00038 0.00047 -0.00108
Sb1 0.00108 -0.00199 0.00061
Sb2 -0.03066 0.00921 -0.07109
Sb3 -0.00151 0.00133 0.00305
Sb4 0.00858 0.00037 -0.00420
Sb5 -0.00250 0.00109 0.00252
Sb6 0.00101 0.00300 -0.00395
Sb7 -0.00156 -0.01235 0.01038
Sb8 -0.00248 -0.00766 -0.00826
Sb9 0.00686 0.00752 0.00755
Sb10 -0.00207 0.00076 -0.00955
Sb11 0.00207 0.00165 0.00372
Sb12 -0.01336 -0.02929 -0.07030
Au1 -0.00670 0.00862 -0.16170
Au2 -0.00009 0.00029 -0.00252
Tl1 0.00073 -0.00107 0.00098
Tl2 -0.00027 0.00094 -0.00781

O2 moved by 0.01500 0.00000 0.00000
O1 -0.00437 -0.00572 -0.00036
O2 -0.16173 -0.07225 0.08808
O3 0.01493 0.01739 0.00050
O4 -0.00058 -0.00036 -0.00030
O5 -0.00007 -0.00049 -0.00052
O6 -0.00004 -0.00004 -0.00107
O7 -0.00347 -0.01226 -0.02995
O8 -0.00217 0.00165 0.00201
O9 0.00630 0.00591 0.01005
O10 0.00007 0.00094 -0.00053
O11 -0.00009 0.00010 -0.00004
O12 -0.00051 -0.00054 0.00061
O13 0.01053 -0.00375 0.00002
O14 0.00270 0.00253 -0.00030
O15 0.02544 0.00708 -0.00768
O16 0.00077 0.00025 -0.00042
O17 -0.00059 0.00019 -0.00163
O18 -0.00087 0.00032 0.00025
O19 0.00153 -0.00101 -0.00027
O20 0.00390 -0.00175 -0.00061
O21 0.00425 0.00344 -0.00588
O22 0.00180 0.00100 -0.00101
O23 -0.00037 0.00012 -0.00077
O24 0.00011 0.00030 0.00044
O25 -0.00281 0.00995 -0.00263
O26 0.00130 0.00215 0.00112
O27 -0.00023 -0.00195 -0.00041
O28 -0.00082 -0.00097 -0.00112
O29 0.00024 0.00008 -0.00092
O30 -0.00068 -0.00096 -0.00289
O31 0.00215 0.00293 0.00165
O32 -0.00547 0.00023 0.00171
O33 0.00051 0.00063 0.00202
O34 0.00086 -0.00036 0.00038
O35 0.00086 0.00022 0.00097
O36 0.00073 0.00034 -0.00177
K1 0.00067 -0.00052 -0.00134
K2 0.00033 0.00153 0.00152
K3 -0.00038 -0.00163 0.00352
K4 -0.00178 -0.00035 -0.00030
K5 -0.00033 -0.00016 -0.00295
K6 -0.00100 0.00057 0.00466
K7 0.00363 0.00242 -0.00141
K8 -0.00034 0.00049 -0.00411
Sb1 0.00071 -0.00041 -0.00183
Sb2 0.04323 0.00607 -0.00939
Sb3 0.00092 -0.00109 0.00007
Sb4 -0.01818 -0.00083 -0.00297
Sb5 -0.00038 0.00083 0.00026
Sb6 -0.01766 -0.00041 0.00756
Sb7 0.00080 -0.00147 0.00192
Sb8 0.09278 0.04310 -0.05120
Sb9 -0.00082 0.00044 -0.00103
Sb10 0.00518 -0.00478 0.00333
Sb11 -0.00040 0.00058 0.00080
Sb12 -0.00182 0.00145 0.00323
Au1 -0.00064 0.00085 -0.00018
Au2 0.00031 0.00017 0.00012
Tl1 0.00102 0.00055 0.00246
Tl2 0.00004 -0.00271 -0.00145

O2 moved by -0.01500 0.00000 0.00000
O1 0.00124 0.00267 0.00132
O2 0.15766 0.06632 -0.08478
O3 -0.01593 -0.01775 -0.00124
O4 0.00025 -0.00037 -0.00069
O5 0.00063 -0.00079 0.00021
O6 -0.00030 0.00035 -0.00047
O7 0.00358 0.01054 0.03055
O8 0.00263 0.00062 -0.00005
O9 -0.00609 -0.00751 -0.01027
O10 0.00046 0.00048 0.00048
O11 0.00034 0.00013 -0.00084
O12 0.00072 0.00050 0.00208
O13 -0.01001 0.00402 -0.00147
O14 -0.00224 -0.00245 -0.00034
O15 -0.02600 -0.00888 0.00619
O16 0.00032 0.00010 0.00052
O17 -0.00041 0.00020 -0.00151
O18 -0.00069 -0.00007 0.00040
O19 -0.00164 -0.00031 -0.00005
O20 -0.00455 0.00213 -0.00053
O21 -0.00334 -0.00185 0.00547
O22 0.00177 0.00107 -0.00112
O23 -0.00041 0.00047 -0.00075
O24 0.00085 0.00005 0.00083
O25 0.00294 -0.00734 -0.00056
O26 -0.00286 -0.00143 0.00128
O27 -0.00043 0.00132 -0.00139
O28 -0.00134 -0.00075 -0.00006
O29 -0.00036 0.00002 0.00016
O30 -0.00097 -0.00051 -0.00121
O31 -0.00355 -0.00378 0.00101
O32 0.00439 -0.00202 0.00044
O33 0.00026 0.00092 0.00066
O34 -0.00050 0.00020 0.00256
O35 0.00061 -0.00112 0.00212
O36 0.00028 0.00064 -0.00090
K1 0.00041 0.00077 -0.00427
K2 -0.00068 -0.00042 0.00429
K3 -0.00046 0.00078 0.00345
K4 0.00066 -0.00003 0.00215
K5 -0.00030 -0.00073 -0.00341
K6 0.00172 -0.00128 0.00253
K7 -0.00356 -0.00168 0.00007
K8 0.00070 0.00069 -0.00281
Sb1 0.00147 -0.00174 -0.00396
Sb2 -0.04173 -0.00542 0.00950
Sb3 -0.00092 -0.00079 -0.00030
Sb4 0.01952 -0.00068 0.00338
Sb5 -0.00051 0.00166 -0.00120
Sb6 0.01673 0.00121 -0.00657
Sb7 0.00039 -0.00139 0.00147
Sb8 -0.08945 -0.03646 0.04878
Sb9 -0.00128 -0.00014 -0.00155
Sb10 -0.00281 0.00394 0.00059
Sb11 0.00135 0.00104 -0.00181
Sb12 0.00210 0.00026 0.00089
Au1 -0.00061 0.00054 0.00113
Au2 0.00061 0.00005 -0.00014
Tl1 -0.00119 -0.00077 0.00266
Tl2 0.00054 0.00483 -0.00291

O2 moved by 0.00745 0.01302 0.00000
O1 -0.01091 0.01898 0.00313
O2 -0.14271 -0.22772 0.00711
O3 0.02491 0.01992 0.00207
O4 -0.00036 -0.00082 -0.00024
O5 0.00012 -0.00074 -0.00045
O6 -0.00012 -0.00002 -0.00095
O7 -0.01103 -0.02142 -0.00064
O8 -0.00247 0.00575 0.00534
O9 0.00931 0.00175 0.00921
O10 0.00103 0.00093 0.00011
O11 -0.00003 -0.00044 -0.00007
O12 -0.00042 -0.00089 0.00095
O13 0.00895 -0.00462 -0.00069
O14 0.00295 0.00504 0.00004
O15 0.02374 0.00217 -0.00676
O16 0.00053 0.00018 0.00013
O17 -0.00071 0.00060 -0.00193
O18 -0.00059 0.00050 0.00008
O19 0.00047 0.00014 -0.00004
O20 0.00365 -0.00172 -0.00133
O21 0.00580 0.00162 -0.00697
O22 0.00154 0.00106 -0.00293
O23 -0.00172 0.00041 0.00039
O24 0.00040 0.00049 0.00041
O25 0.00295 0.02806 -0.00330
O26 0.00184 0.00478 0.00141
O27 -0.00718 0.00381 -0.00021
O28 -0.00100 -0.00067 -0.00083
O29 0.00007 -0.00011 -0.00056
O30 -0.00083 -0.00088 -0.00217
O31 0.00351 0.00687 0.00153
O32 -0.00262 0.00903 -0.00804
O33 -0.00270 0.00300 0.00196
O34 0.00076 -0.00055 0.00057
O35 0.00085 0.00030 0.00116
O36 0.00028 0.00058 -0.00108
K1 0.00029 0.00076 -0.00165
K2 0.00098 0.00237 0.00307
K3 -0.00135 -0.00212 0.00364
K4 -0.00162 -0.00045 -0.00027
K5 -0.00006 -0.00066 -0.00325
K6 0.00042 -0.00014 0.00373
K7 0.00317 0.00425 -0.00140
K8 -0.00042 0.00044 -0.00417
Sb1 0.00099 0.00010 -0.00249
Sb2 0.03247 0.09696 0.04428
Sb3 0.00052 -0.00009 -0.00037
Sb4 -0.02389 0.00135 -0.00500
Sb5 -0.00087 0.00024 0.00001
Sb6 -0.01606 -0.00190 0.00666
Sb7 0.00071 -0.00341 0.00238
Sb8 0.07816 0.08049 -0.04278
Sb9 0.00021 0.00119 -0.00090
Sb10 0.01348 -0.01996 0.00530
Sb11 -0.00017 0.00049 0.00015
Sb12 0.00493 -0.01158 -0.00293
Au1 -0.00040 0.00141 0.00416
Au2 0.00073 0.00054 -0.00026
Tl1 0.00216 -0.00075 -0.00226
Tl2 -0.00267 -0.00486 -0.00202

O2 moved by -0.00745 -0.01302 0.00000
O1 0.00808 -0.02237 -0.00212
O2 0.13632 0.22982 0.00450
O3 -0.02644 -0.02060 -0.00282
O4 0.00003 0.00009 -0.00074
O5 0.00044 -0.00055 0.00015
O6 -0.00021 0.00033 -0.00059
O7 0.01119 0.02002 0.00210
O8 0.00293 -0.00343 -0.00340
O9 -0.00912 -0.00321 -0.00943
O10 -0.00050 0.00048 -0.00015
O11 0.00027 0.00068 -0.00081
O12 0.00063 0.00084 0.00174
O13 -0.00841 0.00495 -0.00076
O14 -0.00254 -0.00505 -0.00068
O15 -0.02470 -0.00423 0.00536
O16 0.00055 0.00016 -0.00003
O17 -0.00028 -0.00021 -0.00121
O18 -0.00098 -0.00025 0.00057
O19 -0.00059 -0.00149 -0.00027
O20 -0.00433 0.00214 0.00021
O21 -0.00488 -0.00006 0.00660
O22 0.00202 0.00102 0.00082
O23 0.00093 0.00018 -0.00190
O24 0.00056 -0.00014 0.00087
O25 -0.00262 -0.02494 0.00011
O26 -0.00344 -0.00402 0.00100
O27 0.00651 -0.00448 -0.00159
O28 -0.00117 -0.00105 -0.00035
O29 -0.00019 0.00021 -0.00019
O30 -0.00083 -0.00058 -0.00192
O31 -0.00493 -0.00770 0.00110
O32 0.00153 -0.01074 0.01002
O33 0.00347 -0.00144 0.00070
O34 -0.00041 0.00039 0.00238
O35 0.00061 -0.00120 0.00193
O36 0.00073 0.00041 -0.00157
K1 0.00078 -0.00049 -0.00397
K2 -0.00135 -0.00125 0.00273
K3 0.00050 0.00128 0.00334
K4 0.00049 0.00008 0.00215
K5 -0.00057 -0.00024 -0.00311
K6 0.00032 -0.00059 0.00344
K7 -0.00308 -0.00347 -0.00002
K8 0.00079 0.00073 -0.00274
Sb1 0.00118 -0.00224 -0.00331
Sb2 -0.03175 -0.10520 -0.05115
Sb3 -0.00052 -0.00179 0.00014
Sb4 0.02534 -0.00305 0.00547
Sb5 -0.00001 0.00224 -0.00096
Sb6 0.01521 0.00276 -0.00577
Sb7 0.00048 0.00056 0.00100
Sb8 -0.07148 -0.07315 0.03838
Sb9 -0.00233 -0.00091 -0.00171
Sb10 -0.01104 0.01905 -0.00134
Sb11 0.00112 0.00111 -0.00118
Sb12 -0.00460 0.01342 0.00713
Au1 -0.00084 -0.00006 -0.00326
Au2 0.00018 -0.00033 0.00022
Tl1 -0.00231 0.00056 0.00733
Tl2 0.00322 0.00702 -0.00240

O2 moved by 0.00335 -0.00012 0.01462
O1 0.00030 -0.00816 -0.00639
O2 0.04825 -0.05864 -0.20380
O3 -0.00365 -0.00157 -0.00658
O4 -0.00018 -0.00050 0.00143
O5 0.00077 -0.00098 0.00163
O6 0.00011 0.00047 0.00097
O7 -0.02905 0.01278 0.04026
O8 -0.00142 0.00813 -0.00035
O9 0.01025 0.00685 0.00143
O10 0.00119 0.00082 0.00138
O11 0.00037 -0.00006 0.00116
O12 0.00011 0.00062 0.00343
O13 0.00193 -0.00090 -0.00347
O14 0.00068 0.00032 -0.00216
O15 0.01030 0.00112 -0.00867
O16 -0.00010 -0.00010 0.00173
O17 -0.00019 0.00032 -0.00007
O18 -0.00088 0.00029 0.00153
O19 0.00005 -0.00075 -0.00140
O20 0.00082 -0.00109 -0.00282
O21 -0.00451 -0.00109 -0.00247
O22 0.00193 0.00057 0.00047
O23 -0.00132 -0.00001 0.00102
O24 0.00014 0.00022 0.00135
O25 0.00036 0.00927 -0.00760
O26 -0.00032 0.00090 -0.00130
O27 0.00015 -0.00063 -0.00362
O28 -0.00139 -0.00066 0.00095
O29 -0.00015 -0.00046 0.00138
O30 -0.00078 -0.00031 0.00016
O31 0.00032 0.00012 -0.00115
O32 -0.00257 -0.01133 0.00077
O33 0.00131 0.00107 -0.00075
O34 -0.00032 -0.00013 0.00328
O35 0.00058 -0.00113 0.00273
O36 0.00071 0.00088 0.00014
K1 0.00101 0.00138 -0.00585
K2 -0.00179 0.00173 0.00060
K3 -0.00018 -0.00067 0.00271
K4 -0.00100 -0.00054 0.00071
K5 -0.00043 -0.00088 -0.00423
K6 0.00211 -0.00139 0.00194
K7 -0.00127 -0.00082 0.00269
K8 -0.00011 0.00046 -0.00502
Sb1 0.00178 -0.00092 -0.00631
Sb2 0.00626 0.06073 0.09594
Sb3 -0.00097 -0.00120 -0.00383
Sb4 -0.00666 -0.00315 0.01052
Sb5 -0.00063 0.00135 -0.00295
Sb6 -0.00174 0.00012 0.00783
Sb7 0.00140 -0.00106 -0.00125
Sb8 -0.03353 -0.01734 0.07837
Sb9 -0.00164 -0.00032 -0.00472
Sb10 0.00183 0.00323 0.01277
Sb11 0.00076 0.00101 -0.00385
Sb12 0.00078 0.00073 0.00899
Au1 -0.00068 0.00182 0.00046
Au2 0.00015 0.00053 0.00041
Tl1 0.00065 -0.00194 0.00069
Tl2 0.00008 0.00093 -0.00123

O2 moved by -0.00335 0.00012 -0.01462
O1 -0.00335 0.00506 0.00734
O2 -0.04988 0.06227 0.20640
O3 0.00275 0.00152 0.00582
O4 -0.00015 -0.00022 -0.00242
O5 -0.00021 -0.00031 -0.00195
O6 -0.00045 -0.00015 -0.00251
O7 0.03059 -0.01472 -0.04048
O8 0.00187 -0.00592 0.00229
O9 -0.01018 -0.00852 -0.00158
O10 -0.00066 0.00060 -0.00143
O11 -0.00012 0.00030 -0.00204
O12 0.00009 -0.00066 -0.00074
O13 -0.00144 0.00122 0.00204
O14 -0.00028 -0.00035 0.00153
O15 -0.01173 -0.00315 0.00727
O16 0.00119 0.00045 -0.00163
O17 -0.00081 0.00007 -0.00307
O18 -0.00068 -0.00004 -0.00087
O19 -0.00018 -0.00060 0.00111
O20 -0.00150 0.00151 0.00174
O21 0.00548 0.00271 0.00214
O22 0.00163 0.00150 -0.00259
O23 0.00054 0.00060 -0.00254
O24 0.00081 0.00012 -0.00009
O25 -0.00022 -0.00690 0.00439
O26 -0.00122 -0.00018 0.00369
O27 -0.00079 -0.00002 0.00182
O28 -0.00077 -0.00106 -0.00215
O29 0.00003 0.00056 -0.00215
O30 -0.00087 -0.00116 -0.00427
O31 -0.00174 -0.00099 0.00384
O32 0.00161 0.00963 0.00141
O33 -0.00053 0.00047 0.00344
O34 0.00067 -0.00002 -0.00035
O35 0.00089 0.00022 0.00035
O36 0.00030 0.00010 -0.00282
K1 0.00006 -0.00115 0.00026
K2 0.00145 -0.00063 0.00521
K3 -0.00066 -0.00016 0.00425
K4 -0.00012 0.00016 0.00118
K5 -0.00020 -0.00001 -0.00213
K6 -0.00141 0.00067 0.00524
K7 0.00124 0.00155 -0.00404
K8 0.00048 0.00072 -0.00190
Sb1 0.00041 -0.00123 0.00052
Sb2 -0.00521 -0.06558 -0.09833
Sb3 0.00096 -0.00069 0.00358
Sb4 0.00804 0.00157 -0.01024
Sb5 -0.00027 0.00113 0.00202
Sb6 0.00098 0.00078 -0.00710
Sb7 -0.00020 -0.00179 0.00463
Sb8 0.03410 0.02029 -0.07664
Sb9 -0.00047 0.00062 0.00213
Sb10 0.00045 -0.00402 -0.00895
Sb11 0.00018 0.00061 0.00285
Sb12 -0.00047 0.00109 -0.00489
Au1 -0.00058 -0.00040 0.00049
Au2 0.00075 -0.00032 -0.00041
Tl1 -0.00082 0.00170 0.00443
Tl2 0.00051 0.00121 -0.00308

O3 moved by 0.01500 0.00000 0.00000
O1 0.02260 -0.01335 0.00006
O2 0.01547 0.02045 -0.00685
O3 -0.24505 0.00172 -0.00319
O4 -0.00029 -0.00020 -0.00029
O5 0.00039 -0.00051 -0.00010
O6 -0.00023 -0.00010 -0.00078
O7 0.00418 0.00303 -0.00561
O8 0.00903 -0.00667 -0.00796
O9 -0.02324 -0.00113 0.00088
O10 0.00020 0.00057 0.00036
O11 0.00057 0.00028 -0.00033
O12 -0.00008 0.00017 0.00113
O13 0.01517 -0.01851 0.00605
O14 -0.00028 -0.00810 0.00135
O15 0.00631 -0.00105 -0.00063
O16 0.00043 0.00006 0.00002
O17 -0.00028 0.00011 -0.00123
O18 -0.00113 0.00008 0.00058
O19 0.00000 -0.00520 0.00122
O20 0.00341 -0.00361 0.00606
O21 0.00181 0.00079 -0.00014
O22 0.00214 0.00107 0.00127
O23 -0.00037 -0.00027 -0.00067
O24 -0.00013 -0.00001 -0.00010
O25 -0.00030 0.00892 -0.00309
O26 0.02176 0.01065 0.00173
O27 0.00420 -0.00031 -0.00104
O28 -0.00095 -0.00068 -0.00065
O29 -0.00003 -0.00002 -0.00031
O30 -0.00059 -0.00093 -0.00278
O31 0.00770 0.00687 0.00955
O32 -0.00049 0.00343 -0.00031
O33 0.00792 0.00078 0.00123
O34 -0.00031 -0.00032 0.00133
O35 0.00047 -0.00022 0.00167
O36 0.00120 0.00018 -0.00327
K1 0.00046 -0.00011 -0.00252
K2 0.00017 0.00067 0.00288
K3 0.00166 -0.00050 0.00347
K4 -0.00130 0.00017 0.00196
K5 -0.00077 -0.00001 -0.00234
K6 -0.00144 -0.00037 0.00360
K7 0.00289 0.00119 -0.00015
K8 0.00058 0.00101 -0.00455
Sb1 0.00145 -0.00048 -0.00292
Sb2 0.08734 0.02041 -0.03391
Sb3 0.00001 -0.00094 -0.00020
Sb4 0.09585 -0.02522 0.03451
Sb5 -0.00081 0.00091 -0.00055
Sb6 -0.01163 0.01172 -0.00681
Sb7 0.00167 0.00016 0.00081
Sb8 -0.01221 -0.01008 0.00763
Sb9 -0.00347 -0.00066 -0.00136
Sb10 -0.00814 -0.02028 -0.00114
Sb11 0.00125 0.00091 0.00028
Sb12 -0.00939 0.02151 0.00509
Au1 0.00013 0.00031 -0.00536
Au2 -0.00017 0.00104 0.00607
Tl1 0.00001 -0.00083 0.00265
Tl2 0.00463 0.00152 -0.00230

O3 moved by -0.01500 0.00000 0.00000
O1 -0.02486 0.00993 0.00094
O2 -0.01539 -0.02105 0.00642
O3 0.24526 -0.00835 0.01359
O4 -0.00004 -0.00052 -0.00068
O5 0.00016 -0.00078 -0.00022
O6 -0.00010 0.00041 -0.00077
O7 -0.00380 -0.00460 0.00650
O8 -0.00853 0.00874 0.00966
O9 0.02353 -0.00068 -0.00040
O10 0.00036 0.00087 -0.00044
O11 -0.00033 -0.00002 -0.00054
O12 0.00028 -0.00022 0.00155
O13 -0.01477 0.01922 -0.00746
O14 0.00065 0.00806 -0.00196
O15 -0.00764 -0.00091 -0.00079
O16 0.00065 0.00028 0.00007
O17 -0.00073 0.00028 -0.00190
O18 -0.00044 0.00016 0.00006
O19 -0.00012 0.00384 -0.00155
O20 -0.00399 0.00397 -0.00715
O21 -0.00080 0.00082 -0.00025
O22 0.00141 0.00100 -0.00334
O23 -0.00041 0.00085 -0.00085
O24 0.00104 0.00035 0.00132
O25 0.00048 -0.00655 -0.00008
O26 -0.02411 -0.01015 0.00073
O27 -0.00483 -0.00040 -0.00075
O28 -0.00120 -0.00105 -0.00055
O29 -0.00008 0.00012 -0.00045
O30 -0.00106 -0.00053 -0.00132
O31 -0.00915 -0.00785 -0.00710
O32 -0.00052 -0.00522 0.00249
O33 -0.00715 0.00075 0.00140
O34 0.00068 0.00016 0.00159
O35 0.00101 -0.00069 0.00140
O36 -0.00017 0.00082 0.00065
K1 0.00062 0.00036 -0.00307
K2 -0.00052 0.00047 0.00292
K3 -0.00250 -0.00036 0.00349
K4 0.00019 -0.00058 -0.00009
K5 0.00014 -0.00087 -0.00401
K6 0.00215 -0.00035 0.00360
K7 -0.00271 -0.00047 -0.00158
K8 -0.00023 0.00015 -0.00238
Sb1 0.00072 -0.00165 -0.00286
Sb2 -0.07926 -0.01722 0.02814
Sb3 0.00000 -0.00097 -0.00003
Sb4 -0.10224 0.02730 -0.03997
Sb5 -0.00008 0.00159 -0.00033
Sb6 0.01083 -0.01083 0.00770
Sb7 -0.00043 -0.00297 0.00256
Sb8 0.01136 0.01213 -0.00586
Sb9 0.00138 0.00092 -0.00126
Sb10 0.01045 0.01957 0.00511
Sb11 -0.00035 0.00069 -0.00129
Sb12 0.00971 -0.01952 -0.00084
Au1 -0.00134 0.00106 0.00617
Au2 0.00106 -0.00085 -0.00621
Tl1 -0.00021 0.00064 0.00242
Tl2 -0.00403 0.00074 -0.00212

O3 moved by 0.00745 0.01302 0.00000
O1 0.00532 -0.00877 0.00019
O2 0.02321 0.02169 -0.00833
O3 -0.12056 -0.11231 0.07434
O4 0.00007 -0.00018 -0.00150
O5 0.00035 0.00005 -0.00127
O6 -0.00014 0.00053 -0.00120
O7 0.00514 0.00112 -0.00527
O8 -0.00059 -0.00415 0.00208
O9 -0.01205 0.00183 -0.03074
O10 0.00189 0.00207 -0.00225
O11 0.00054 0.00058 -0.00085
O12 0.00083 0.00096 0.00189
O13 -0.00669 0.00085 -0.00186
O14 -0.00164 0.00077 0.00187
O15 0.00284 0.00089 -0.00026
O16 0.00013 0.00063 -0.00048
O17 -0.00055 -0.00011 -0.00183
O18 -0.00093 -0.00071 -0.00080
O19 -0.00027 -0.00032 0.00089
O20 -0.00136 -0.00162 -0.00001
O21 0.00116 0.00237 -0.00049
O22 0.00166 0.00070 -0.00039
O23 -0.00081 0.00042 -0.00102
O24 -0.00203 0.00009 -0.00324
O25 0.00150 0.00986 -0.00122
O26 0.01552 0.00402 0.00146
O27 0.00205 0.00054 -0.00058
O28 -0.00079 -0.00099 -0.00124
O29 -0.00027 -0.00014 -0.00084
O30 -0.00068 -0.00109 -0.00287
O31 0.00813 0.00137 0.01032
O32 -0.00031 0.00392 0.00061
O33 0.00402 0.00137 0.00140
O34 -0.00061 -0.00025 0.00200
O35 0.00119 -0.00217 0.00068
O36 0.00085 0.00018 -0.00256
K1 0.00026 -0.00040 -0.00192
K2 0.00002 -0.00114 0.00435
K3 0.00061 -0.00040 0.00259
K4 0.00027 -0.00164 0.00059
K5 -0.00049 -0.00039 -0.00257
K6 -0.00050 0.00028 0.00402
K7 0.00201 0.00690 0.00478
K8 0.00115 0.00155 -0.00256
Sb1 0.00169 -0.00186 -0.00297
Sb2 0.05940 0.05157 -0.04135
Sb3 -0.00100 -0.00324 0.00120
Sb4 0.02924 0.02954 -0.00690
Sb5 -0.00138 0.00191 0.00301
Sb6 -0.00069 -0.00301 0.00141
Sb7 0.00318 -0.00001 0.00257
Sb8 -0.01201 -0.01355 0.00884
Sb9 -0.00235 0.00037 -0.00007
Sb10 -0.00592 -0.01413 -0.00013
Sb11 0.00052 0.00237 0.00046
Sb12 -0.00178 0.00717 0.00314
Au1 -0.00050 0.00068 -0.00212
Au2 0.00028 0.00085 0.00336
Tl1 -0.00117 -0.00107 0.00193
Tl2 0.00302 0.01363 -0.00827

O3 moved by -0.00745 -0.01302 0.00000
O1 -0.00824 0.00548 0.00077
O2 -0.02263 -0.02199 0.00781
O3 0.11428 0.11159 -0.07234
O4 -0.00040 -0.00055 0.00052
O5 0.00020 -0.00134 0.00096
O6 -0.00020 -0.00022 -0.00033
O7 -0.00474 -0.00272 0.00611
O8 0.00098 0.00631 -0.00019
O9 0.01199 -0.00360 0.03051
O10 -0.00135 -0.00065 0.00219
O11 -0.00030 -0.00034 -0.00003
O12 -0.00062 -0.00101 0.00079
O13 0.00733 -0.00068 0.00049
O14 0.00206 -0.00084 -0.00251
O15 -0.00405 -0.00285 -0.00117
O16 0.00096 -0.00029 0.00058
O17 -0.00044 0.00050 -0.00130
O18 -0.00063 0.00096 0.00146
O19 0.00015 -0.00104 -0.00119
O20 0.00077 0.00200 -0.00102
O21 -0.00014 -0.00077 0.00010
O22 0.00191 0.00137 -0.00172
O23 0.00003 0.00017 -0.00050
O24 0.00299 0.00026 0.00453
O25 -0.00138 -0.00745 -0.00195
O26 -0.01738 -0.00325 0.00097
O27 -0.00270 -0.00120 -0.00122
O28 -0.00137 -0.00073 0.00005
O29 0.00016 0.00024 0.00008
O30 -0.00098 -0.00038 -0.00124
O31 -0.00963 -0.00220 -0.00783
O32 -0.00072 -0.00567 0.00155
O33 -0.00326 0.00018 0.00126
O34 0.00097 0.00010 0.00094
O35 0.00028 0.00128 0.00240
O36 0.00017 0.00081 -0.00010
K1 0.00082 0.00064 -0.00367
K2 -0.00036 0.00227 0.00145
K3 -0.00146 -0.00045 0.00438
K4 -0.00140 0.00127 0.00130
K5 -0.00014 -0.00050 -0.00379
K6 0.00121 -0.00100 0.00318
K7 -0.00180 -0.00595 -0.00606
K8 -0.00080 -0.00038 -0.00437
Sb1 0.00048 -0.00028 -0.00282
Sb2 -0.05301 -0.05031 0.03725
Sb3 0.00101 0.00136 -0.00144
Sb4 -0.02745 -0.03135 0.00763
Sb5 0.00051 0.00057 -0.00396
Sb6 -0.00031 0.00397 -0.00064
Sb7 -0.00198 -0.00284 0.00080
Sb8 0.01107 0.01557 -0.00695
Sb9 0.00024 -0.00008 -0.00253
Sb10 0.00830 0.01321 0.00404
Sb11 0.00042 -0.00076 -0.00146
Sb12 0.00213 -0.00529 0.00108
Au1 -0.00075 0.00069 0.00302
Au2 0.00061 -0.00064 -0.00339
Tl1 0.00100 0.00085 0.00317
Tl2 -0.00239 -0.01198 0.00440

O3 moved by 0.00335 -0.00012 0.01462
O1 0.00879 -0.00605 -0.00584
O2 0.00404 0.00620 -0.00801
O3 -0.06112 0.08681 -0.22664
O4 -0.00061 -0.00081 0.00234
O5 0.00043 -0.00136 0.00214
O6 -0.00002 0.00025 0.00170
O7 -0.00466 -0.00434 -0.00148
O8 -0.00922 0.00523 -0.00107
O9 -0.00372 -0.03501 0.05194
O10 -0.00095 -0.00056 0.00327
O11 0.00003 -0.00046 0.00094
O12 0.00118 0.00086 0.00393
O13 0.00200 -0.00101 -0.00609
O14 0.00212 -0.00147 -0.00439
O15 0.00066 -0.00201 -0.00328
O16 0.00057 0.00014 0.00180
O17 -0.00025 0.00033 0.00035
O18 -0.00067 0.00124 0.00312
O19 0.00075 -0.00115 -0.00253
O20 0.00617 -0.00483 0.00017
O21 0.00074 0.00051 -0.00143
O22 0.00228 0.00123 0.00066
O23 -0.00026 0.00024 0.00036
O24 0.00243 0.00046 0.00457
O25 -0.00185 0.00320 -0.00625
O26 -0.00102 0.00063 -0.00523
O27 0.00044 -0.00047 -0.00328
O28 -0.00154 -0.00086 0.00144
O29 0.00056 -0.00027 0.00176
O30 -0.00117 -0.00060 -0.00065
O31 0.01221 0.00677 0.00299
O32 -0.00137 0.00031 -0.00175
O33 0.00199 0.00157 -0.00086
O34 -0.00046 0.00007 0.00377
O35 0.00011 -0.00043 0.00351
O36 0.00032 0.00059 -0.00077
K1 0.00101 0.00034 -0.00423
K2 -0.00013 0.00324 0.00058
K3 0.00000 -0.00271 0.00104
K4 -0.00130 0.00120 0.00140
K5 -0.00014 -0.00054 -0.00481
K6 -0.00010 -0.00017 0.00234
K7 0.00147 0.01019 0.01189
K8 -0.00137 0.00030 -0.00768
Sb1 0.00103 -0.00146 -0.00657
Sb2 -0.01247 -0.02326 0.07444
Sb3 -0.00059 0.00114 -0.00443
Sb4 0.06045 -0.03618 0.09087
Sb5 -0.00046 0.00089 -0.00623
Sb6 -0.00463 0.00635 0.00475
Sb7 -0.00072 -0.00209 -0.00207
Sb8 -0.00064 0.00247 0.00775
Sb9 -0.00092 -0.00046 -0.00488
Sb10 -0.00459 -0.00796 0.01230
Sb11 0.00171 0.00072 -0.00410
Sb12 0.00181 0.00211 0.01386
Au1 0.00005 0.00042 -0.00008
Au2 0.00007 0.00011 0.00195
Tl1 0.00086 -0.00045 0.00352
Tl2 0.00070 -0.00914 0.00716

O3 moved by -0.00335 0.00012 -0.01462
O1 -0.01185 0.00288 0.00669
O2 -0.00426 -0.00737 0.00761
O3 0.06502 -0.09166 0.23010
O4 0.00028 0.00008 -0.00334
O5 0.00014 0.00008 -0.00245
O6 -0.00032 0.00007 -0.00324
O7 0.00512 0.00280 0.00241
O8 0.00966 -0.00300 0.00306
O9 0.00423 0.03482 -0.05376
O10 0.00147 0.00197 -0.00331
O11 0.00022 0.00070 -0.00184
O12 -0.00096 -0.00090 -0.00123
O13 -0.00135 0.00128 0.00474
O14 -0.00170 0.00145 0.00375
O15 -0.00200 0.00003 0.00185
O16 0.00052 0.00021 -0.00169
O17 -0.00074 0.00006 -0.00349
O18 -0.00089 -0.00099 -0.00246
O19 -0.00088 -0.00018 0.00223
O20 -0.00682 0.00524 -0.00122
O21 0.00027 0.00111 0.00107
O22 0.00129 0.00084 -0.00279
O23 -0.00052 0.00035 -0.00188
O24 -0.00146 -0.00011 -0.00330
O25 0.00198 -0.00084 0.00306
O26 -0.00053 0.00011 0.00764
O27 -0.00109 -0.00017 0.00148
O28 -0.00063 -0.00086 -0.00263
O29 -0.00067 0.00037 -0.00252
O30 -0.00048 -0.00087 -0.00345
O31 -0.01382 -0.00773 -0.00044
O32 0.00037 -0.00210 0.00397
O33 -0.00125 -0.00003 0.00354
O34 0.00081 -0.00023 -0.00082
O35 0.00136 -0.00048 -0.00043
O36 0.00069 0.00039 -0.00190
K1 0.00006 -0.00010 -0.00137
K2 -0.00022 -0.00215 0.00522
K3 -0.00086 0.00188 0.00592
K4 0.00017 -0.00156 0.00050
K5 -0.00048 -0.00035 -0.00157
K6 0.00082 -0.00055 0.00484
K7 -0.00123 -0.00865 -0.01265
K8 0.00175 0.00088 0.00077
Sb1 0.00116 -0.00070 0.00077
Sb2 0.01548 0.02402 -0.07522
Sb3 0.00059 -0.00303 0.00419
Sb4 -0.06556 0.03741 -0.09360
Sb5 -0.00043 0.00159 0.00528
Sb6 0.00374 -0.00544 -0.00400
Sb7 0.00191 -0.00077 0.00545
Sb8 -0.00008 -0.00033 -0.00614
Sb9 -0.00120 0.00077 0.00230
Sb10 0.00692 0.00711 -0.00851
Sb11 -0.00076 0.00090 0.00308
Sb12 -0.00141 -0.00036 -0.00971
Au1 -0.00128 0.00096 0.00105
Au2 0.00084 0.00011 -0.00196
Tl1 -0.00102 0.00023 0.00162
Tl2 -0.00016 0.01083 -0.01127

O4 moved by 0.01500 0.00000 0.00000
O1 -0.00153 -0.00171 -0.00002
O2 -0.00042 -0.00048 -0.00015
O3 -0.00057 0.00033 -0.00082
O4 -0.16453 0.06650 0.09723
O5 -0.00357 0.00566 -0.00153
O6 0.01536 -0.01765 0.00201
O7 0.00008 -0.00068 0.00130
O8 0.00011 0.00081 0.00096
O9 -0.00115 -0.00048 -0.00115
O10 -0.00226 -0.00034 0.00101
O11 -0.00426 0.01068 -0.02993
O12 0.00690 -0.00733 0.01235
O13 0.00033 0.00004 -0.00135
O14 0.00045 -0.00014 -0.00082
O15 -0.00044 -0.00094 -0.00122
O16 0.00357 -0.00208 -0.00002
O17 -0.00485 -0.01070 -0.00411
O18 -0.00089 0.00231 0.00167
O19 0.00029 -0.00119 -0.00097
O20 0.00036 -0.00024 -0.00199
O21 0.00103 0.00094 -0.00017
O22 -0.00198 0.00075 -0.00030
O23 0.00228 -0.00293 -0.00027
O24 0.00087 0.00062 0.00135
O25 -0.00015 0.00138 -0.00172
O26 -0.00052 0.00021 -0.00007
O27 -0.00022 -0.00043 -0.00093
O28 0.00206 -0.00310 -0.00064
O29 0.00888 0.00341 0.00062
O30 0.02762 -0.00968 -0.01091
O31 -0.00029 0.00040 -0.00020
O32 -0.00112 -0.00064 0.00101
O33 0.00052 0.00055 0.00121
O34 0.00437 0.00203 0.00142
O35 0.00224 0.00001 0.00144
O36 0.00450 -0.00202 -0.00781
K1 -0.00202 -0.00287 -0.00540
K2 0.00267 0.00064 0.00411
K3 0.00002 -0.00082 0.00331
K4 -0.00182 -0.00083 0.00206
K5 -0.00064 0.00199 -0.00332
K6 -0.00149 -0.00014 0.00274
K7 -0.00025 -0.00003 -0.00172
K8 0.01446 0.00757 -0.01336
Sb1 -0.01817 -0.00106 -0.00689
Sb2 0.00236 -0.00009 -0.00010
Sb3 0.04339 -0.00809 -0.00700
Sb4 0.00055 -0.00116 0.00237
Sb5 -0.00283 0.00033 0.00099
Sb6 -0.00151 0.00109 0.00174
Sb7 0.00493 0.00267 0.00377
Sb8 -0.00014 0.00021 0.00081
Sb9 0.08280 -0.03879 -0.05459
Sb10 0.00075 -0.00060 0.00272
Sb11 -0.01591 0.00122 0.00622
Sb12 -0.00016 0.00191 0.00293
Au1 -0.00091 0.00089 0.00075
Au2 0.00028 0.00012 0.00208
Tl1 0.00018 0.00111 0.00112
Tl2 0.00040 0.00092 -0.00179

O4 moved by -0.01500 0.00000 0.00000
O1 -0.00154 -0.00148 0.00097
O2 0.00041 -0.00052 -0.00030
O3 -0.00032 -0.00035 0.00004
O4 0.16166 -0.06259 -0.09485
O5 0.00405 -0.00711 0.00128
O6 -0.01584 0.01833 -0.00352
O7 0.00038 -0.00084 -0.00042
O8 0.00035 0.00139 0.00097
O9 0.00140 -0.00103 0.00113
O10 0.00280 0.00168 -0.00101
O11 0.00414 -0.01028 0.02884
O12 -0.00673 0.00738 -0.00986
O13 0.00019 0.00027 -0.00009
O14 -0.00003 0.00012 0.00018
O15 -0.00089 -0.00102 -0.00020
O16 -0.00249 0.00243 0.00011
O17 0.00379 0.01091 0.00097
O18 -0.00069 -0.00210 -0.00103
O19 -0.00040 -0.00016 0.00066
O20 -0.00103 0.00066 0.00090
O21 -0.00002 0.00068 -0.00020
O22 0.00550 0.00134 -0.00185
O23 -0.00306 0.00353 -0.00128
O24 0.00007 -0.00029 -0.00007
O25 0.00028 0.00101 -0.00146
O26 -0.00103 0.00052 0.00247
O27 -0.00042 -0.00022 -0.00086
O28 -0.00417 0.00128 -0.00055
O29 -0.00897 -0.00327 -0.00139
O30 -0.02844 0.00799 0.00668
O31 -0.00112 -0.00126 0.00290
O32 0.00010 -0.00113 0.00119
O33 0.00026 0.00099 0.00148
O34 -0.00400 -0.00216 0.00147
O35 -0.00077 -0.00092 0.00163
O36 -0.00358 0.00304 0.00512
K1 0.00311 0.00308 -0.00020
K2 -0.00302 0.00046 0.00171
K3 -0.00087 -0.00001 0.00365
K4 0.00071 0.00045 -0.00019
K5 0.00001 -0.00286 -0.00304
K6 0.00220 -0.00057 0.00443
K7 0.00045 0.00086 0.00014
K8 -0.01464 -0.00685 0.00707
Sb1 0.02033 -0.00117 0.00115
Sb2 -0.00093 0.00018 -0.00030
Sb3 -0.04328 0.00596 0.00704
Sb4 0.00080 -0.00045 -0.00202
Sb5 0.00195 0.00231 -0.00198
Sb6 0.00067 -0.00021 -0.00092
Sb7 -0.00370 -0.00554 -0.00034
Sb8 -0.00067 0.00183 0.00092
Sb9 -0.08196 0.03513 0.04807
Sb10 0.00157 -0.00025 0.00114
Sb11 0.01679 0.00046 -0.00707
Sb12 0.00047 -0.00006 0.00122
Au1 -0.00034 0.00049 0.00017
Au2 0.00062 0.00009 -0.00209
Tl1 -0.00036 -0.00132 0.00400
Tl2 0.00019 0.00121 -0.00255

O4 moved by 0.00745 0.01302 0.00000
O1 -0.00150 -0.00190 0.00138
O2 -0.00021 -0.00095 -0.00032
O3 -0.00037 0.00027 -0.00103
O4 -0.02386 -0.17122 0.08588
O5 0.00736 0.03059 -0.00851
O6 -0.01175 0.00240 -0.00295
O7 0.00005 -0.00149 0.00074
O8 -0.00014 0.00145 0.00063
O9 -0.00038 -0.00155 -0.00146
O10 -0.00064 0.00514 -0.00596
O11 0.00750 -0.01015 -0.02989
O12 -0.00251 -0.00456 0.00216
O13 0.00030 -0.00017 -0.00125
O14 0.00029 0.00029 -0.00032
O15 -0.00054 -0.00108 -0.00115
O16 0.00014 0.00409 -0.00022
O17 -0.00714 0.02484 0.00346
O18 0.00705 0.00677 0.00121
O19 -0.00070 -0.00039 0.00034
O20 0.00017 -0.00077 -0.00172
O21 0.00088 0.00098 -0.00016
O22 0.00005 0.00459 0.00872
O23 -0.00168 0.00412 -0.00013
O24 0.00385 0.00246 0.00027
O25 0.00021 0.00155 -0.00138
O26 -0.00056 0.00043 0.00068
O27 -0.00062 -0.00003 -0.00106
O28 -0.00147 0.00297 -0.00082
O29 0.00145 -0.00126 0.00086
O30 0.00108 -0.00651 -0.00341
O31 -0.00009 0.00053 -0.00005
O32 -0.00003 -0.00040 0.00214
O33 0.00029 0.00122 0.00144
O34 0.00045 -0.00010 0.00218
O35 0.00185 0.00073 0.00127
O36 -0.00075 -0.00072 -0.00038
K1 -0.00341 -0.00019 -0.00537
K2 0.00097 0.00343 0.00235
K3 -0.00075 -0.00230 0.00467
K4 -0.00171 -0.00066 0.00201
K5 0.00171 -0.00213 -0.00312
K6 -0.00051 -0.00023 0.00356
K7 0.00001 0.00074 -0.00069
K8 0.01315 0.00971 -0.01324
Sb1 0.00710 0.00098 -0.00054
Sb2 0.00123 0.00101 0.00030
Sb3 0.00823 0.08536 -0.04454
Sb4 0.00040 -0.00054 0.00203
Sb5 -0.00806 -0.01465 0.00774
Sb6 -0.00065 0.00144 0.00078
Sb7 -0.00946 -0.01599 -0.00391
Sb8 -0.00066 0.00146 0.00050
Sb9 0.01333 0.04151 -0.00792
Sb10 0.00052 -0.00197 0.00206
Sb11 -0.00121 -0.00094 0.00043
Sb12 0.00075 -0.00052 0.00192
Au1 -0.00049 0.00221 -0.00232
Au2 0.00033 0.00015 0.00031
Tl1 0.00112 -0.00062 0.00343
Tl2 0.00002 0.00060 -0.00161

O4 moved by -0.00745 -0.01302 0.00000
O1 -0.00158 -0.00128 -0.00045
O2 0.00020 -0.00005 -0.00014
O3 -0.00052 -0.00029 0.00025
O4 0.02622 0.16578 -0.08410
O5 -0.00654 -0.03098 0.00813
O6 0.01124 -0.00205 0.00140
O7 0.00041 -0.00003 0.00013
O8 0.00060 0.00075 0.00130
O9 0.00063 0.00003 0.00143
O10 0.00113 -0.00383 0.00588
O11 -0.00732 0.01002 0.02881
O12 0.00275 0.00444 0.00050
O13 0.00021 0.00048 -0.00018
O14 0.00012 -0.00031 -0.00031
O15 -0.00079 -0.00089 -0.00027
O16 0.00095 -0.00376 0.00031
O17 0.00640 -0.02480 -0.00659
O18 -0.00857 -0.00652 -0.00057
O19 0.00058 -0.00095 -0.00064
O20 -0.00084 0.00119 0.00063
O21 0.00013 0.00063 -0.00022
O22 0.00354 -0.00258 -0.01101
O23 0.00091 -0.00355 -0.00142
O24 -0.00287 -0.00212 0.00096
O25 -0.00008 0.00085 -0.00180
O26 -0.00099 0.00030 0.00173
O27 -0.00002 -0.00062 -0.00073
O28 -0.00075 -0.00460 -0.00038
O29 -0.00160 0.00136 -0.00163
O30 -0.00292 0.00507 -0.00065
O31 -0.00132 -0.00138 0.00275
O32 -0.00097 -0.00138 0.00007
O33 0.00049 0.00032 0.00125
O34 -0.00011 -0.00007 0.00075
O35 -0.00041 -0.00162 0.00180
O36 0.00170 0.00175 -0.00222
K1 0.00447 0.00047 -0.00024
K2 -0.00133 -0.00226 0.00353
K3 -0.00010 0.00146 0.00229
K4 0.00060 0.00029 -0.00014
K5 -0.00233 0.00123 -0.00323
K6 0.00123 -0.00049 0.00364
K7 0.00020 0.00009 -0.00090
K8 -0.01345 -0.00878 0.00694
Sb1 -0.00495 -0.00307 -0.00517
Sb2 0.00020 -0.00092 -0.00070
Sb3 -0.01004 -0.08265 0.04071
Sb4 0.00096 -0.00107 -0.00169
Sb5 0.00721 0.01704 -0.00851
Sb6 -0.00019 -0.00055 0.00004
Sb7 0.01058 0.01319 0.00734
Sb8 -0.00016 0.00059 0.00122
Sb9 -0.01570 -0.04095 0.00569
Sb10 0.00179 0.00110 0.00179
Sb11 0.00228 0.00247 -0.00147
Sb12 -0.00044 0.00237 0.00223
Au1 -0.00075 -0.00084 0.00326
Au2 0.00058 0.00007 -0.00035
Tl1 -0.00130 0.00041 0.00169
Tl2 0.00057 0.00153 -0.00272

O4 moved by 0.00335 -0.00012 0.01462
O1 -0.00101 -0.00191 0.00297
O2 0.00009 -0.00032 0.00168
O3 -0.00028 -0.00119 0.00231
O4 0.05537 0.05589 -0.21685
O5 0.00191 0.00680 -0.00825
O6 -0.00411 0.00227 -0.00791
O7 0.00106 -0.00057 0.00298
O8 0.00105 0.00047 0.00266
O9 -0.00054 -0.00207 0.00492
O10 -0.00113 -0.00620 -0.00052
O11 -0.02997 -0.01342 0.04136
O12 0.01133 -0.00826 0.00340
O13 -0.00004 0.00042 0.00109
O14 -0.00013 0.00034 0.00141
O15 -0.00057 -0.00100 0.00109
O16 0.00106 -0.00023 -0.00181
O17 0.00000 -0.00952 -0.00902
O18 -0.00049 -0.00065 -0.00256
O19 -0.00134 0.00020 0.00177
O20 -0.00109 0.00069 0.00129
O21 0.00078 0.00074 0.00104
O22 0.00079 0.00827 -0.00061
O23 0.00052 -0.00081 -0.00285
O24 0.00119 -0.00043 -0.00129
O25 0.00036 0.00159 0.00036
O26 -0.00127 0.00042 0.00340
O27 -0.00018 -0.00021 0.00065
O28 -0.00067 -0.00149 -0.00235
O29 0.00089 0.00174 -0.00352
O30 0.01009 -0.00319 -0.01159
O31 -0.00148 -0.00112 0.00325
O32 0.00050 0.00016 0.00328
O33 0.00023 0.00084 0.00248
O34 0.00123 0.00134 -0.00081
O35 0.00071 -0.00025 0.00044
O36 -0.00487 0.00266 -0.00228
K1 -0.00391 -0.00267 -0.00295
K2 0.00089 -0.00073 0.00268
K3 -0.00054 0.00079 0.00319
K4 0.00142 0.00080 -0.00129
K5 -0.00039 -0.00019 -0.00249
K6 0.00027 -0.00007 0.00338
K7 -0.00056 -0.00005 -0.00252
K8 -0.00597 -0.00328 0.00385
Sb1 -0.00558 0.00107 0.00695
Sb2 -0.00167 0.00205 -0.00583
Sb3 0.00834 -0.05448 0.09122
Sb4 0.00314 0.00051 -0.00477
Sb5 0.00061 0.00269 0.00585
Sb6 0.00040 -0.00007 -0.00282
Sb7 0.00144 -0.00305 0.01089
Sb8 -0.00153 0.00025 -0.00286
Sb9 -0.03689 0.02160 0.08986
Sb10 0.00167 -0.00132 -0.00160
Sb11 -0.00048 0.00083 0.00692
Sb12 -0.00013 -0.00006 -0.00141
Au1 -0.00082 0.00137 -0.00227
Au2 0.00059 -0.00021 -0.00174
Tl1 -0.00047 0.00090 0.00014
Tl2 0.00015 0.00133 -0.00398

O4 moved by -0.00335 0.00012 -0.01462
O1 -0.00206 -0.00128 -0.00203
O2 -0.00010 -0.00068 -0.00213
O3 -0.00061 0.00115 -0.00308
O4 -0.05776 -0.06040 0.21976
O5 -0.00135 -0.00823 0.00798
O6 0.00381 -0.00199 0.00637
O7 -0.00058 -0.00094 -0.00210
O8 -0.00058 0.00172 -0.00073
O9 0.00077 0.00054 -0.00491
O10 0.00165 0.00760 0.00050
O11 0.03133 0.01416 -0.04348
O12 -0.01130 0.00836 -0.00083
O13 0.00055 -0.00012 -0.00253
O14 0.00055 -0.00036 -0.00204
O15 -0.00076 -0.00096 -0.00252
O16 0.00004 0.00060 0.00191
O17 -0.00102 0.01002 0.00587
O18 -0.00107 0.00090 0.00322
O19 0.00120 -0.00154 -0.00207
O20 0.00042 -0.00028 -0.00239
O21 0.00023 0.00088 -0.00143
O22 0.00281 -0.00628 -0.00153
O23 -0.00131 0.00142 0.00134
O24 -0.00023 0.00078 0.00258
O25 -0.00022 0.00081 -0.00354
O26 -0.00028 0.00031 -0.00099
O27 -0.00046 -0.00044 -0.00244
O28 -0.00150 -0.00024 0.00117
O29 -0.00102 -0.00165 0.00276
O30 -0.01187 0.00178 0.00751
O31 0.00007 0.00027 -0.00057
O32 -0.00150 -0.00192 -0.00107
O33 0.00055 0.00071 0.00020
O34 -0.00087 -0.00151 0.00376
O35 0.00075 -0.00065 0.00266
O36 0.00586 -0.00168 -0.00034
K1 0.00497 0.00290 -0.00260
K2 -0.00127 0.00200 0.00335
K3 -0.00030 -0.00162 0.00379
K4 -0.00255 -0.00118 0.00317
K5 -0.00024 -0.00070 -0.00383
K6 0.00043 -0.00064 0.00383
K7 0.00077 0.00088 0.00094
K8 0.00612 0.00436 -0.01071
Sb1 0.00774 -0.00324 -0.01283
Sb2 0.00309 -0.00194 0.00540
Sb3 -0.00889 0.05728 -0.09348
Sb4 -0.00176 -0.00210 0.00511
Sb5 -0.00148 -0.00015 -0.00689
Sb6 -0.00124 0.00095 0.00365
Sb7 -0.00030 0.00014 -0.00761
Sb8 0.00071 0.00178 0.00458
Sb9 0.03686 -0.02278 -0.09318
Sb10 0.00065 0.00045 0.00545
Sb11 0.00150 0.00078 -0.00802
Sb12 0.00042 0.00189 0.00555
Au1 -0.00043 0.00001 0.00319
Au2 0.00032 0.00042 0.00171
Tl1 0.00030 -0.00112 0.00496
Tl2 0.00044 0.00080 -0.00037

O5 moved by 0.01500 0.00000 0.00000
O1 -0.00154 -0.00183 0.00039
O2 -0.00035 -0.00048 0.00035
O3 -0.00033 0.00001 -0.00027
O4 -0.00395 0.00975 0.00214
O5 -0.15686 -0.05738 -0.08115
O6 0.03108 0.00936 0.00680
O7 -0.00040 -0.00164 0.00170
O8 0.00049 0.00080 0.00088
O9 -0.00001 -0.00010 -0.00038
O10 -0.00323 -0.01068 0.03036
O11 -0.00503 -0.00018 -0.00138
O12 0.00346 0.00211 0.00687
O13 0.00044 0.00017 -0.00071
O14 0.00045 0.00019 -0.00042
O15 -0.00057 -0.00113 -0.00025
O16 0.01038 -0.00342 -0.00061
O17 0.00276 0.00268 -0.00146
O18 0.01418 0.01615 -0.00355
O19 0.00074 -0.00079 -0.00104
O20 -0.00001 0.00038 -0.00059
O21 0.00165 0.00079 0.00133
O22 0.00388 0.00364 -0.00177
O23 0.00389 -0.00187 -0.00063
O24 0.00751 0.00674 -0.01038
O25 -0.00013 0.00131 -0.00108
O26 -0.00096 0.00038 0.00158
O27 -0.00026 -0.00049 -0.00023
O28 -0.00491 -0.00598 0.00085
O29 0.00317 0.00243 -0.00017
O30 -0.00088 -0.00242 -0.00327
O31 -0.00081 0.00014 0.00209
O32 -0.00153 -0.00077 0.00263
O33 -0.00018 0.00046 0.00131
O34 0.00187 -0.00027 0.00170
O35 -0.00171 0.00099 0.00056
O36 0.00062 0.00038 -0.00200
K1 0.01407 -0.00708 0.00615
K2 0.00326 0.00113 0.00309
K3 -0.00224 -0.00111 0.00201
K4 -0.00030 0.00060 0.00194
K5 -0.00275 0.00270 -0.00098
K6 0.00001 0.00047 0.00357
K7 -0.00009 0.00007 -0.00119
K8 -0.00018 -0.00198 -0.00352
Sb1 -0.01682 -0.00199 -0.01090
Sb2 0.00181 0.00054 -0.00051
Sb3 0.07664 0.03204 0.04285
Sb4 0.00036 -0.00144 -0.00022
Sb5 0.04209 0.00614 0.00708
Sb6 -0.00229 0.00033 0.00029
Sb7 -0.01909 -0.00143 0.00520
Sb8 -0.00018 0.00115 -0.00114
Sb9 0.00332 -0.00381 -0.00367
Sb10 0.00238 -0.00114 0.00069
Sb11 -0.00149 0.00111 -0.00191
Sb12 -0.00020 0.00177 0.00256
Au1 -0.00056 0.00076 0.00094
Au2 0.00043 0.00009 -0.00012
Tl1 -0.00229 0.00060 -0.00039
Tl2 0.00117 0.00107 -0.00201

O5 moved by -0.01500 0.00000 0.00000
O1 -0.00152 -0.00135 0.00055
O2 0.00034 -0.00051 -0.00081
O3 -0.00056 -0.00003 -0.00051
O4 0.00367 -0.01064 -0.00313
O5 0.16011 0.06061 0.08382
O6 -0.03236 -0.00928 -0.00839
O7 0.00086 0.00011 -0.00082
O8 -0.00003 0.00140 0.00106
O9 0.00026 -0.00143 0.00036
O10 0.00410 0.01223 -0.03058
O11 0.00532 0.00047 0.00047
O12 -0.00314 -0.00213 -0.00421
O13 0.00008 0.00014 -0.00072
O14 -0.00004 -0.00021 -0.00021
O15 -0.00076 -0.00083 -0.00118
O16 -0.00932 0.00381 0.00069
O17 -0.00374 -0.00228 -0.00169
O18 -0.01560 -0.01556 0.00421
O19 -0.00086 -0.00055 0.00074
O20 -0.00066 0.00003 -0.00051
O21 -0.00063 0.00083 -0.00170
O22 -0.00032 -0.00154 -0.00036
O23 -0.00467 0.00248 -0.00095
O24 -0.00650 -0.00631 0.01144
O25 0.00026 0.00109 -0.00210
O26 -0.00059 0.00035 0.00082
O27 -0.00036 -0.00017 -0.00154
O28 0.00281 0.00410 -0.00199
O29 -0.00334 -0.00244 -0.00060
O30 -0.00076 0.00092 -0.00085
O31 -0.00060 -0.00099 0.00060
O32 0.00051 -0.00099 -0.00042
O33 0.00097 0.00108 0.00137
O34 -0.00151 0.00009 0.00122
O35 0.00317 -0.00196 0.00258
O36 0.00040 0.00060 -0.00067
K1 -0.01250 0.00686 -0.01119
K2 -0.00365 -0.00007 0.00280
K3 0.00139 0.00025 0.00494
K4 -0.00081 -0.00097 -0.00006
K5 0.00211 -0.00363 -0.00540
K6 0.00069 -0.00117 0.00362
K7 0.00030 0.00076 -0.00038
K8 0.00056 0.00317 -0.00340
Sb1 0.01907 -0.00008 0.00529
Sb2 -0.00038 -0.00045 0.00010
Sb3 -0.07955 -0.03767 -0.04675
Sb4 0.00100 -0.00016 0.00057
Sb5 -0.04304 -0.00394 -0.00771
Sb6 0.00144 0.00056 0.00052
Sb7 0.02028 -0.00152 -0.00176
Sb8 -0.00063 0.00089 0.00285
Sb9 -0.00547 0.00406 0.00114
Sb10 -0.00006 0.00027 0.00317
Sb11 0.00245 0.00066 0.00087
Sb12 0.00049 0.00007 0.00159
Au1 -0.00070 0.00061 -0.00001
Au2 0.00048 0.00013 0.00010
Tl1 0.00209 -0.00081 0.00548
Tl2 -0.00057 0.00106 -0.00233

O5 moved by 0.00745 0.01302 0.00000
O1 -0.00167 -0.00157 0.00051
O2 -0.00005 -0.00066 -0.00027
O3 -0.00027 0.00062 -0.00099
O4 0.00338 0.03186 0.00644
O5 -0.12707 -0.22703 0.00914
O6 0.02787 0.00271 0.00543
O7 -0.00026 -0.00076 0.00015
O8 0.00022 0.00132 0.00100
O9 0.00037 0.00049 -0.00131
O10 -0.01199 -0.02042 -0.00086
O11 -0.00326 0.00844 0.00796
O12 0.00609 0.00057 0.00781
O13 0.00034 0.00023 -0.00090
O14 0.00048 -0.00024 -0.00091
O15 -0.00069 -0.00111 -0.00062
O16 0.00857 -0.00470 0.00081
O17 0.00343 0.00689 -0.00164
O18 0.02509 0.01807 -0.00594
O19 0.00074 -0.00155 -0.00137
O20 0.00002 0.00066 -0.00072
O21 0.00071 0.00045 -0.00016
O22 0.00510 0.00702 -0.00111
O23 0.00354 -0.00178 0.00049
O24 0.00967 0.00195 -0.00946
O25 -0.00012 0.00086 -0.00191
O26 -0.00080 0.00053 0.00145
O27 -0.00063 -0.00041 -0.00107
O28 -0.01152 0.02268 -0.00727
O29 0.00347 0.00610 -0.00015
O30 -0.00912 0.00416 -0.00250
O31 -0.00050 0.00029 0.00216
O32 -0.00109 -0.00223 0.00130
O33 -0.00021 0.00049 0.00189
O34 0.00074 0.00092 0.00162
O35 -0.00102 0.00534 -0.00511
O36 -0.00256 0.00235 -0.00199
K1 0.00112 0.00277 -0.00341
K2 0.00171 0.00363 0.00429
K3 -0.00220 -0.00041 0.00182
K4 0.00040 0.00124 0.00091
K5 0.00114 0.00213 -0.00326
K6 0.00077 -0.00142 0.00259
K7 -0.00031 -0.00006 -0.00096
K8 -0.00218 -0.00353 -0.00351
Sb1 -0.01528 -0.00346 -0.00985
Sb2 0.00127 -0.00067 0.00072
Sb3 0.05795 0.07257 0.03463
Sb4 -0.00013 -0.00219 0.00060
Sb5 0.03344 0.09531 -0.03916
Sb6 -0.00111 0.00036 0.00099
Sb7 -0.02471 0.00045 0.00738
Sb8 -0.00052 0.00188 0.00101
Sb9 0.01341 -0.02117 -0.00763
Sb10 0.00134 -0.00005 0.00110
Sb11 0.00569 -0.01411 0.00562
Sb12 0.00091 0.00179 0.00247
Au1 -0.00048 0.00090 0.00040
Au2 0.00042 0.00010 -0.00017
Tl1 -0.00034 0.00043 0.00188
Tl2 0.00068 0.00098 -0.00033

O5 moved by -0.00745 -0.01302 0.00000
O1 -0.00140 -0.00162 0.00041
O2 0.00004 -0.00033 -0.00019
O3 -0.00062 -0.00066 0.00022
O4 -0.00391 -0.03350 -0.00749
O5 0.13281 0.22253 0.00246
O6 -0.02863 -0.00230 -0.00694
O7 0.00073 -0.00074 0.00072
O8 0.00025 0.00088 0.00094
O9 -0.00011 -0.00201 0.00130
O10 0.01276 0.02167 0.00138
O11 0.00359 -0.00820 -0.00901
O12 -0.00580 -0.00057 -0.00512
O13 0.00018 0.00008 -0.00054
O14 -0.00007 0.00023 0.00028
O15 -0.00065 -0.00085 -0.00081
O16 -0.00750 0.00501 -0.00072
O17 -0.00436 -0.00655 -0.00151
O18 -0.02599 -0.01724 0.00653
O19 -0.00086 0.00021 0.00107
O20 -0.00069 -0.00024 -0.00037
O21 0.00029 0.00116 -0.00023
O22 -0.00153 -0.00495 -0.00108
O23 -0.00429 0.00236 -0.00206
O24 -0.00863 -0.00168 0.01052
O25 0.00024 0.00153 -0.00128
O26 -0.00076 0.00019 0.00095
O27 0.00001 -0.00025 -0.00069
O28 0.00906 -0.02408 0.00610
O29 -0.00359 -0.00600 -0.00061
O30 0.00748 -0.00559 -0.00161
O31 -0.00092 -0.00114 0.00054
O32 0.00008 0.00046 0.00089
O33 0.00099 0.00104 0.00079
O34 -0.00038 -0.00108 0.00130
O35 0.00249 -0.00632 0.00819
O36 0.00359 -0.00138 -0.00072
K1 -0.00022 -0.00240 -0.00233
K2 -0.00214 -0.00260 0.00164
K3 0.00135 -0.00041 0.00511
K4 -0.00151 -0.00162 0.00098
K5 -0.00181 -0.00299 -0.00310
K6 -0.00006 0.00070 0.00458
K7 0.00052 0.00089 -0.00061
K8 0.00256 0.00470 -0.00344
Sb1 0.01745 0.00133 0.00413
Sb2 0.00016 0.00074 -0.00112
Sb3 -0.06405 -0.07929 -0.04099
Sb4 0.00149 0.00059 -0.00025
Sb5 -0.03314 -0.08474 0.03211
Sb6 0.00028 0.00051 -0.00016
Sb7 0.02578 -0.00319 -0.00385
Sb8 -0.00028 0.00014 0.00073
Sb9 -0.01567 0.02150 0.00519
Sb10 0.00098 -0.00078 0.00276
Sb11 -0.00475 0.01569 -0.00655
Sb12 -0.00063 0.00007 0.00168
Au1 -0.00077 0.00047 0.00056
Au2 0.00049 0.00011 0.00016
Tl1 0.00010 -0.00063 0.00319
Tl2 -0.00007 0.00117 -0.00401

O5 moved by 0.00335 -0.00012 0.01462
O1 -0.00132 -0.00181 0.00224
O2 -0.00044 -0.00063 0.00178
O3 -0.00036 -0.00130 0.00192
O4 -0.00244 -0.00689 -0.00783
O5 -0.11278 0.03823 -0.24567
O6 -0.00013 0.00140 -0.00679
O7 -0.00010 -0.00210 0.00297
O8 0.00032 0.00111 0.00215
O9 -0.00002 -0.00239 0.00221
O10 0.02937 -0.01793 0.05713
O11 -0.00049 0.01061 -0.00168
O12 0.00659 0.00226 0.00155
O13 0.00038 0.00006 0.00061
O14 -0.00023 0.00088 0.00175
O15 -0.00047 -0.00114 0.00101
O16 0.00351 0.00053 -0.00365
O17 0.00054 0.00037 -0.00321
O18 0.00850 0.00845 -0.00801
O19 -0.00112 0.00011 0.00211
O20 -0.00026 0.00002 0.00052
O21 0.00191 0.00071 0.00230
O22 0.00203 0.00175 -0.00291
O23 0.00016 0.00067 -0.00356
O24 -0.00707 -0.00489 -0.00133
O25 0.00058 0.00227 0.00183
O26 -0.00118 0.00043 0.00331
O27 0.00038 -0.00094 0.00279
O28 -0.00403 0.00299 -0.00742
O29 0.00079 0.00030 -0.00225
O30 -0.00154 -0.00196 -0.00548
O31 -0.00066 0.00057 0.00317
O32 0.00070 -0.00032 0.00720
O33 -0.00054 0.00104 0.00433
O34 0.00075 -0.00009 0.00022
O35 0.00110 -0.00590 0.00098
O36 -0.00035 0.00042 -0.00310
K1 0.01177 -0.00692 0.00760
K2 0.00124 0.00123 0.00295
K3 -0.00205 -0.00149 0.00272
K4 0.00042 -0.00056 -0.00041
K5 0.00266 -0.00185 -0.00229
K6 -0.00006 0.00004 0.00347
K7 -0.00006 0.00009 -0.00160
K8 0.00042 0.00027 -0.00284
Sb1 -0.00434 -0.00133 0.00185
Sb2 0.00105 0.00175 -0.00387
Sb3 0.06420 0.03372 0.10254
Sb4 0.00124 -0.00041 -0.00344
Sb5 0.00868 -0.05367 0.09254
Sb6 -0.00118 0.00073 -0.00310
Sb7 -0.00074 0.00082 0.01302
Sb8 -0.00197 0.00181 -0.00511
Sb9 -0.00051 -0.00414 0.00863
Sb10 0.00175 -0.00330 -0.00466
Sb11 -0.00094 0.00242 0.00499
Sb12 0.00049 0.00054 -0.00180
Au1 -0.00071 0.00060 -0.00049
Au2 0.00055 0.00009 -0.00126
Tl1 -0.00501 0.00087 -0.00444
Tl2 0.00096 0.00182 -0.00615

O5 moved by -0.00335 0.00012 -0.01462
O1 -0.00175 -0.00138 -0.00129
O2 0.00043 -0.00037 -0.00223
O3 -0.00053 0.00127 -0.00270
O4 0.00211 0.00621 0.00684
O5 0.11800 -0.03860 0.25193
O6 -0.00004 -0.00101 0.00533
O7 0.00056 0.00056 -0.00210
O8 0.00013 0.00108 -0.00023
O9 0.00026 0.00086 -0.00224
O10 -0.03007 0.02020 -0.05944
O11 0.00075 -0.01046 0.00078
O12 -0.00638 -0.00231 0.00119
O13 0.00014 0.00024 -0.00205
O14 0.00064 -0.00090 -0.00238
O15 -0.00086 -0.00083 -0.00243
O16 -0.00242 -0.00018 0.00373
O17 -0.00156 0.00002 0.00009
O18 -0.01014 -0.00823 0.00863
O19 0.00099 -0.00145 -0.00242
O20 -0.00041 0.00038 -0.00163
O21 -0.00089 0.00090 -0.00268
O22 0.00152 0.00032 0.00082
O23 -0.00096 -0.00008 0.00206
O24 0.00802 0.00524 0.00267
O25 -0.00044 0.00014 -0.00499
O26 -0.00037 0.00031 -0.00091
O27 -0.00102 0.00030 -0.00459
O28 0.00193 -0.00497 0.00630
O29 -0.00090 -0.00021 0.00149
O30 -0.00009 0.00047 0.00137
O31 -0.00074 -0.00141 -0.00049
O32 -0.00169 -0.00145 -0.00495
O33 0.00131 0.00052 -0.00166
O34 -0.00040 -0.00007 0.00273
O35 0.00037 0.00500 0.00216
O36 0.00137 0.00057 0.00046
K1 -0.01001 0.00669 -0.01277
K2 -0.00172 -0.00024 0.00309
K3 0.00119 0.00063 0.00427
K4 -0.00155 0.00018 0.00226
K5 -0.00330 0.00097 -0.00401
K6 0.00076 -0.00074 0.00374
K7 0.00027 0.00074 0.00001
K8 -0.00005 0.00091 -0.00404
Sb1 0.00647 -0.00082 -0.00773
Sb2 0.00038 -0.00164 0.00347
Sb3 -0.06930 -0.04019 -0.10640
Sb4 0.00013 -0.00119 0.00379
Sb5 -0.00874 0.05980 -0.09498
Sb6 0.00033 0.00017 0.00393
Sb7 0.00208 -0.00367 -0.00970
Sb8 0.00113 0.00025 0.00681
Sb9 -0.00156 0.00439 -0.01130
Sb10 0.00056 0.00239 0.00849
Sb11 0.00185 -0.00071 -0.00612
Sb12 -0.00017 0.00130 0.00595
Au1 -0.00054 0.00078 0.00139
Au2 0.00036 0.00012 0.00123
Tl1 0.00493 -0.00107 0.00962
Tl2 -0.00039 0.00030 0.00181

O6 moved by 0.01500 0.00000 0.00000
O1 -0.00152 -0.00159 0.00045
O2 0.00013 -0.00052 0.00003
O3 -0.00051 0.00006 -0.00022
O4 0.01549 -0.02275 -0.00832
O5 0.03245 0.01389 -0.00738
O6 -0.26163 -0.00348 -0.01074
O7 0.00081 -0.00089 0.00058
O8 0.00018 0.00072 0.00077
O9 -0.00024 -0.00188 0.00097
O10 0.00448 0.00727 -0.00996
O11 0.00401 -0.00424 -0.00686
O12 -0.02446 0.00078 0.00347
O13 0.00000 0.00020 -0.00076
O14 0.00034 -0.00024 -0.00047
O15 -0.00053 -0.00086 -0.00107
O16 0.02849 -0.01350 0.00697
O17 -0.00049 -0.00912 -0.00186
O18 0.00604 -0.00008 0.00035
O19 -0.00144 -0.00079 -0.00071
O20 -0.00093 0.00055 -0.00126
O21 0.00124 0.00099 -0.00119
O22 0.00183 -0.00220 -0.00180
O23 0.00455 -0.00627 0.00879
O24 0.00869 0.00019 0.00033
O25 0.00017 0.00129 -0.00068
O26 -0.00082 0.00046 0.00125
O27 -0.00052 -0.00023 -0.00097
O28 -0.00123 0.00816 -0.00006
O29 0.01473 0.02075 0.00644
O30 0.00603 -0.00075 -0.00201
O31 -0.00058 -0.00032 0.00126
O32 0.00088 -0.00041 0.00249
O33 0.00002 0.00130 0.00151
O34 0.00385 0.00457 0.00828
O35 0.00089 0.00356 0.00228
O36 0.00183 0.00046 -0.00133
K1 -0.00431 0.00015 -0.00272
K2 0.00493 -0.00009 0.00392
K3 -0.00141 0.00108 0.00517
K4 -0.00192 -0.00023 0.00089
K5 0.00211 -0.00128 -0.00369
K6 -0.00030 -0.00121 0.00472
K7 0.00020 0.00002 -0.00150
K8 0.00337 0.00058 -0.00336
Sb1 0.10440 0.01689 0.03517
Sb2 -0.00012 0.00064 -0.00067
Sb3 0.08706 -0.01315 -0.03205
Sb4 0.00216 -0.00095 -0.00005
Sb5 -0.01069 -0.02153 0.00693
Sb6 0.00004 0.00060 0.00152
Sb7 -0.01015 0.02046 -0.00536
Sb8 -0.00203 0.00108 0.00054
Sb9 -0.01127 0.01235 0.00573
Sb10 0.00093 -0.00142 0.00093
Sb11 -0.00943 -0.01170 -0.00752
Sb12 0.00066 0.00118 0.00209
Au1 -0.00061 0.00061 0.00047
Au2 0.00044 0.00007 -0.00008
Tl1 0.00366 -0.00005 0.00190
Tl2 0.00003 0.00085 -0.00155

O6 moved by -0.01500 0.00000 0.00000
O1 -0.00155 -0.00160 0.00048
O2 -0.00014 -0.00048 -0.00048
O3 -0.00038 -0.00008 -0.00056
O4 -0.01571 0.02162 0.00733
O5 -0.03098 -0.01489 0.00700
O6 0.26305 0.00965 0.02103
O7 -0.00035 -0.00064 0.00030
O8 0.00029 0.00147 0.00115
O9 0.00048 0.00036 -0.00100
O10 -0.00401 -0.00579 0.00974
O11 -0.00384 0.00453 0.00598
O12 0.02476 -0.00057 -0.00018
O13 0.00052 0.00010 -0.00068
O14 0.00008 0.00022 -0.00018
O15 -0.00080 -0.00111 -0.00035
O16 -0.02825 0.01415 -0.00693
O17 -0.00046 0.00951 -0.00128
O18 -0.00761 0.00042 0.00030
O19 0.00133 -0.00056 0.00038
O20 0.00027 -0.00013 0.00016
O21 -0.00022 0.00062 0.00083
O22 0.00174 0.00429 -0.00034
O23 -0.00530 0.00696 -0.01052
O24 -0.00774 0.00017 0.00088
O25 -0.00004 0.00111 -0.00250
O26 -0.00074 0.00027 0.00114
O27 -0.00011 -0.00042 -0.00082
O28 -0.00097 -0.00989 -0.00112
O29 -0.01499 -0.02109 -0.00719
O30 -0.00770 -0.00072 -0.00211
O31 -0.00083 -0.00052 0.00143
O32 -0.00190 -0.00136 -0.00028
O33 0.00075 0.00024 0.00116
O34 -0.00341 -0.00468 -0.00535
O35 0.00058 -0.00445 0.00077
O36 -0.00082 0.00053 -0.00136
K1 0.00539 0.00011 -0.00290
K2 -0.00516 0.00116 0.00208
K3 0.00056 -0.00194 0.00177
K4 0.00080 -0.00014 0.00100
K5 -0.00272 0.00017 -0.00281
K6 0.00102 0.00051 0.00245
K7 -0.00001 0.00080 -0.00010
K8 -0.00301 0.00054 -0.00355
Sb1 -0.11074 -0.02224 -0.04753
Sb2 0.00156 -0.00055 0.00027
Sb3 -0.08054 0.00882 0.02614
Sb4 -0.00080 -0.00066 0.00040
Sb5 0.00988 0.02390 -0.00773
Sb6 -0.00091 0.00029 -0.00069
Sb7 0.01130 -0.02348 0.00889
Sb8 0.00122 0.00097 0.00118
Sb9 0.00914 -0.01208 -0.00826
Sb10 0.00140 0.00054 0.00293
Sb11 0.01041 0.01332 0.00660
Sb12 -0.00035 0.00068 0.00209
Au1 -0.00064 0.00076 0.00047
Au2 0.00047 0.00014 0.00007
Tl1 -0.00385 -0.00012 0.00319
Tl2 0.00056 0.00127 -0.00277

O6 moved by 0.00745 0.01302 0.00000
O1 -0.00143 -0.00139 0.00113
O2 -0.00011 -0.00059 0.00021
O3 -0.00069 0.00052 -0.00018
O4 -0.00808 -0.00014 0.00122
O5 0.02433 0.00436 -0.00452
O6 -0.13345 -0.10898 -0.09100
O7 0.00045 -0.00066 0.00060
O8 -0.00035 0.00181 0.00243
O9 -0.00047 -0.00113 -0.00002
O10 0.00733 0.00287 -0.01073
O11 -0.00005 -0.00272 -0.00138
O12 -0.01126 -0.00030 0.03278
O13 0.00019 -0.00015 -0.00060
O14 0.00010 -0.00023 0.00003
O15 -0.00058 -0.00108 -0.00069
O16 0.00675 -0.00817 0.00241
O17 -0.00199 0.00118 -0.00283
O18 0.00256 0.00165 0.00063
O19 -0.00095 -0.00173 0.00081
O20 -0.00044 0.00012 -0.00148
O21 0.00074 0.00059 -0.00043
O22 0.00181 0.00133 -0.00154
O23 -0.00251 -0.00424 -0.00122
O24 0.00449 0.00095 0.00013
O25 0.00011 0.00131 -0.00106
O26 -0.00075 0.00056 0.00164
O27 -0.00019 -0.00037 -0.00031
O28 0.00066 0.00909 -0.00143
O29 0.02091 0.01966 0.00766
O30 0.00235 0.00096 -0.00183
O31 -0.00047 0.00015 0.00126
O32 0.00015 -0.00096 0.00189
O33 0.00119 0.00118 0.00278
O34 0.00398 0.00181 0.00698
O35 0.00096 0.00399 0.00155
O36 0.00117 0.00157 -0.00123
K1 -0.00181 0.00110 -0.00269
K2 0.00163 0.00283 0.00240
K3 0.00015 -0.00017 0.00377
K4 -0.00121 0.00031 0.00077
K5 -0.00003 0.01684 0.00674
K6 -0.00094 -0.00199 0.00468
K7 -0.00026 -0.00026 -0.00244
K8 0.00175 -0.00331 -0.00088
Sb1 0.07566 0.05107 0.04154
Sb2 0.00094 -0.00094 -0.00102
Sb3 0.02580 0.03431 0.00839
Sb4 0.00154 -0.00123 0.00032
Sb5 -0.00941 -0.01533 0.00408
Sb6 0.00014 0.00197 0.00055
Sb7 -0.00126 0.00410 -0.00096
Sb8 -0.00107 0.00134 0.00020
Sb9 -0.00159 -0.00223 -0.00264
Sb10 -0.00003 -0.00104 0.00069
Sb11 -0.00836 -0.01385 -0.00844
Sb12 0.00029 0.00105 0.00009
Au1 -0.00062 0.00068 0.00015
Au2 0.00046 -0.00007 -0.00026
Tl1 0.00158 0.00137 0.00295
Tl2 0.00020 0.00067 -0.00163

O6 moved by -0.00745 -0.01302 0.00000
O1 -0.00164 -0.00180 -0.00019
O2 0.00010 -0.00041 -0.00067
O3 -0.00019 -0.00054 -0.00060
O4 0.00764 -0.00043 -0.00214
O5 -0.02336 -0.00570 0.00422
O6 0.13865 0.10912 0.09262
O7 0.00001 -0.00086 0.00027
O8 0.00080 0.00040 -0.00048
O9 0.00072 -0.00038 -0.00001
O10 -0.00672 -0.00147 0.01050
O11 0.00023 0.00300 0.00055
O12 0.01179 0.00051 -0.03026
O13 0.00033 0.00046 -0.00084
O14 0.00032 0.00021 -0.00067
O15 -0.00075 -0.00088 -0.00074
O16 -0.00579 0.00865 -0.00232
O17 0.00097 -0.00075 -0.00033
O18 -0.00411 -0.00139 0.00002
O19 0.00084 0.00037 -0.00112
O20 -0.00022 0.00029 0.00039
O21 0.00027 0.00103 0.00006
O22 0.00176 0.00076 -0.00057
O23 0.00180 0.00485 -0.00034
O24 -0.00352 -0.00060 0.00113
O25 0.00002 0.00109 -0.00212
O26 -0.00080 0.00017 0.00076
O27 -0.00045 -0.00028 -0.00147
O28 -0.00280 -0.01085 0.00022
O29 -0.02163 -0.02019 -0.00851
O30 -0.00411 -0.00242 -0.00229
O31 -0.00093 -0.00100 0.00143
O32 -0.00117 -0.00082 0.00031
O33 -0.00040 0.00036 -0.00009
O34 -0.00355 -0.00189 -0.00407
O35 0.00052 -0.00490 0.00149
O36 -0.00018 -0.00058 -0.00145
K1 0.00290 -0.00086 -0.00290
K2 -0.00199 -0.00172 0.00340
K3 -0.00099 -0.00067 0.00320
K4 0.00009 -0.00069 0.00110
K5 -0.00077 -0.01697 -0.01250
K6 0.00166 0.00127 0.00249
K7 0.00045 0.00109 0.00084
K8 -0.00143 0.00450 -0.00605
Sb1 -0.07873 -0.05384 -0.05101
Sb2 0.00050 0.00102 0.00061
Sb3 -0.02595 -0.03613 -0.00840
Sb4 -0.00019 -0.00038 0.00004
Sb5 0.00846 0.01787 -0.00497
Sb6 -0.00098 -0.00109 0.00028
Sb7 0.00240 -0.00697 0.00440
Sb8 0.00026 0.00069 0.00153
Sb9 -0.00038 0.00244 0.00000
Sb10 0.00234 0.00019 0.00316
Sb11 0.00941 0.01549 0.00761
Sb12 0.00001 0.00080 0.00404
Au1 -0.00063 0.00070 0.00076
Au2 0.00045 0.00028 0.00024
Tl1 -0.00175 -0.00156 0.00215
Tl2 0.00039 0.00146 -0.00270

O6 moved by 0.00335 -0.00012 0.01462
O1 -0.00123 -0.00129 0.00250
O2 -0.00027 -0.00053 0.00163
O3 -0.00046 -0.00049 0.00211
O4 0.00606 -0.00933 -0.01007
O5 0.01465 0.00528 -0.00952
O6 -0.07185 -0.09259 -0.23819
O7 0.00039 -0.00077 0.00162
O8 -0.00008 0.00214 0.00306
O9 0.00031 -0.00269 0.00260
O10 -0.00790 -0.00281 -0.00195
O11 -0.00426 0.00369 -0.00250
O12 -0.00352 0.03007 0.05567
O13 0.00064 -0.00039 0.00128
O14 -0.00075 0.00078 0.00241
O15 -0.00095 -0.00109 0.00054
O16 -0.00082 0.00007 -0.00604
O17 -0.00145 -0.00196 -0.00463
O18 0.00050 0.00019 -0.00147
O19 -0.00141 0.00047 0.00516
O20 -0.00066 -0.00075 0.00156
O21 -0.00033 0.00060 0.00091
O22 0.00149 0.00006 -0.00256
O23 0.00937 -0.00570 0.00112
O24 0.00243 -0.00015 -0.00141
O25 0.00003 0.00179 0.00106
O26 -0.00113 0.00026 0.00342
O27 0.00073 -0.00037 0.00172
O28 0.00006 0.00099 -0.00376
O29 -0.00072 -0.00014 -0.00662
O30 0.00046 -0.00036 -0.00406
O31 -0.00083 -0.00051 0.00259
O32 0.00156 0.00020 0.00382
O33 0.00126 0.00129 0.00380
O34 0.00593 0.00503 0.00210
O35 0.00122 0.00035 -0.00013
O36 0.00071 0.00074 -0.00230
K1 -0.00085 0.00031 -0.00190
K2 0.00211 -0.00030 0.00627
K3 0.00063 -0.00062 0.00365
K4 -0.00094 -0.00012 -0.00007
K5 -0.00040 0.00962 0.00530
K6 0.00023 -0.00085 0.00388
K7 -0.00105 -0.00097 -0.00427
K8 0.00087 0.00499 -0.00283
Sb1 0.07700 0.03061 0.10025
Sb2 -0.00015 -0.00001 -0.00428
Sb3 -0.02082 0.02079 0.08493
Sb4 0.00113 0.00103 -0.00389
Sb5 0.00089 -0.00184 0.01084
Sb6 0.00182 0.00170 -0.00445
Sb7 -0.00538 0.00501 0.00995
Sb8 -0.00044 0.00134 -0.00270
Sb9 -0.00238 0.00032 0.00575
Sb10 0.00009 -0.00152 -0.00231
Sb11 -0.00219 -0.00406 0.00425
Sb12 -0.00041 -0.00181 -0.00337
Au1 -0.00073 0.00056 -0.00090
Au2 0.00060 -0.00019 -0.00125
Tl1 0.00056 0.00307 -0.00416
Tl2 0.00061 0.00090 -0.00413

O6 moved by -0.00335 0.00012 -0.01462
O1 -0.00184 -0.00190 -0.00155
O2 0.00026 -0.00047 -0.00209
O3 -0.00043 0.00046 -0.00289
O4 -0.00659 0.00877 0.00912
O5 -0.01415 -0.00660 0.00915
O6 0.07635 0.09696 0.24206
O7 0.00008 -0.00075 -0.00076
O8 0.00054 0.00007 -0.00112
O9 -0.00006 0.00114 -0.00261
O10 0.00843 0.00419 0.00197
O11 0.00451 -0.00342 0.00166
O12 0.00400 -0.03142 -0.05482
O13 -0.00013 0.00070 -0.00272
O14 0.00115 -0.00079 -0.00303
O15 -0.00038 -0.00087 -0.00196
O16 0.00192 0.00028 0.00618
O17 0.00045 0.00238 0.00150
O18 -0.00207 0.00004 0.00213
O19 0.00128 -0.00181 -0.00543
O20 -0.00001 0.00115 -0.00266
O21 0.00133 0.00101 -0.00130
O22 0.00208 0.00202 0.00047
O23 -0.01032 0.00638 -0.00275
O24 -0.00150 0.00049 0.00270
O25 0.00011 0.00062 -0.00424
O26 -0.00042 0.00047 -0.00102
O27 -0.00136 -0.00028 -0.00350
O28 -0.00222 -0.00272 0.00257
O29 0.00072 0.00029 0.00595
O30 -0.00212 -0.00110 -0.00003
O31 -0.00057 -0.00034 0.00008
O32 -0.00254 -0.00195 -0.00160
O33 -0.00047 0.00027 -0.00112
O34 -0.00556 -0.00518 0.00087
O35 0.00024 -0.00126 0.00323
O36 0.00030 0.00025 -0.00034
K1 0.00192 -0.00008 -0.00365
K2 -0.00203 0.00126 0.00013
K3 -0.00146 -0.00022 0.00333
K4 -0.00018 -0.00026 0.00194
K5 -0.00030 -0.01008 -0.01151
K6 0.00047 0.00013 0.00333
K7 0.00127 0.00181 0.00270
K8 -0.00050 -0.00381 -0.00403
Sb1 -0.08206 -0.03531 -0.10967
Sb2 0.00157 0.00011 0.00387
Sb3 0.02276 -0.02341 -0.08584
Sb4 0.00024 -0.00261 0.00424
Sb5 -0.00170 0.00443 -0.01184
Sb6 -0.00263 -0.00081 0.00526
Sb7 0.00661 -0.00784 -0.00668
Sb8 -0.00038 0.00071 0.00443
Sb9 0.00033 -0.00012 -0.00848
Sb10 0.00221 0.00064 0.00617
Sb11 0.00310 0.00565 -0.00535
Sb12 0.00072 0.00363 0.00750
Au1 -0.00053 0.00082 0.00181
Au2 0.00031 0.00040 0.00122
Tl1 -0.00076 -0.00331 0.00928
Tl2 -0.00002 0.00123 -0.00023

O7 moved by 0.01500 0.00000 0.00000
O1 -0.00523 -0.00148 0.00132
O2 -0.00335 -0.01120 -0.02999
O3 0.00359 0.00341 -0.00628
O4 -0.00032 -0.00048 0.00037
O5 -0.00035 -0.00085 -0.00036
O6 0.00041 0.00008 -0.00075
O7 -0.17311 -0.06643 0.10049
O8 -0.00402 0.01129 -0.00165
O9 0.02701 0.00732 -0.00804
O10 0.00006 0.00057 -0.00053
O11 -0.00029 0.00001 -0.00029
O12 0.00032 -0.00010 0.00091
O13 0.00435 -0.00189 -0.00073
O14 0.00280 0.00344 0.00021
O15 0.00492 0.00550 0.00882
O16 0.00084 0.00077 -0.00084
O17 -0.00061 0.00046 -0.00155
O18 -0.00058 0.00029 0.00019
O19 0.00310 0.00170 -0.00035
O20 0.00929 -0.00317 0.00017
O21 0.01671 0.02018 0.00317
O22 0.00182 0.00113 -0.00145
O23 -0.00002 0.00054 -0.00133
O24 0.00039 0.00031 0.00037
O25 -0.00245 0.00262 -0.00067
O26 0.00048 0.00018 0.00112
O27 0.00005 -0.00063 -0.00019
O28 -0.00079 -0.00177 -0.00215
O29 0.00073 0.00060 -0.00192
O30 -0.00196 -0.00103 -0.00312
O31 0.00229 0.00144 0.00120
O32 -0.00419 -0.00741 -0.00022
O33 0.00030 -0.00142 0.00261
O34 0.00029 -0.00007 0.00078
O35 0.00097 -0.00038 0.00091
O36 0.00031 0.00029 -0.00203
K1 0.00337 0.00017 -0.00180
K2 -0.00253 0.00347 0.00058
K3 -0.00069 -0.00290 0.00345
K4 -0.00095 -0.00028 0.00022
K5 0.00022 -0.00010 -0.00339
K6 0.01473 -0.00757 -0.00636
K7 -0.00076 0.00019 0.00076
K8 -0.00175 0.00031 -0.00444
Sb1 -0.00002 -0.00191 -0.00155
Sb2 0.09347 0.04275 -0.05439
Sb3 0.00024 -0.00029 -0.00017
Sb4 -0.01631 -0.00141 0.00761
Sb5 -0.00100 0.00194 0.00037
Sb6 -0.01997 0.00040 -0.00373
Sb7 0.00031 -0.00232 0.00254
Sb8 0.04356 0.00444 -0.00834
Sb9 0.00033 0.00034 -0.00115
Sb10 -0.00103 0.00068 0.00317
Sb11 0.00083 0.00092 0.00169
Sb12 0.00436 -0.00316 0.00445
Au1 -0.00090 0.00062 0.00063
Au2 0.00041 0.00008 0.00009
Tl1 -0.00016 0.00034 0.00331
Tl2 0.00047 -0.00049 -0.00178

O7 moved by -0.01500 0.00000 0.00000
O1 0.00220 -0.00169 -0.00035
O2 0.00369 0.01040 0.02978
O3 -0.00438 -0.00341 0.00552
O4 -0.00001 -0.00024 -0.00138
O5 0.00091 -0.00044 0.00004
O6 -0.00075 0.00024 -0.00080
O7 0.17691 0.07019 -0.10350
O8 0.00453 -0.00930 0.00358
O9 -0.02760 -0.00903 0.00810
O10 0.00047 0.00084 0.00047
O11 0.00054 0.00023 -0.00061
O12 -0.00012 0.00006 0.00176
O13 -0.00384 0.00222 -0.00067
O14 -0.00239 -0.00345 -0.00083
O15 -0.00622 -0.00738 -0.01009
O16 0.00024 -0.00042 0.00093
O17 -0.00039 -0.00008 -0.00160
O18 -0.00098 -0.00005 0.00046
O19 -0.00321 -0.00304 0.00004
O20 -0.00999 0.00362 -0.00126
O21 -0.01557 -0.01820 -0.00359
O22 0.00174 0.00094 -0.00068
O23 -0.00076 0.00005 -0.00020
O24 0.00057 0.00004 0.00089
O25 0.00258 -0.00030 -0.00257
O26 -0.00203 0.00054 0.00129
O27 -0.00067 -0.00002 -0.00162
O28 -0.00137 0.00004 0.00094
O29 -0.00085 -0.00049 0.00114
O30 0.00030 -0.00043 -0.00100
O31 -0.00375 -0.00239 0.00149
O32 0.00326 0.00546 0.00237
O33 0.00051 0.00293 0.00007
O34 0.00007 -0.00009 0.00214
O35 0.00050 -0.00052 0.00217
O36 0.00070 0.00070 -0.00065
K1 -0.00229 0.00006 -0.00380
K2 0.00217 -0.00240 0.00525
K3 -0.00014 0.00208 0.00352
K4 -0.00018 -0.00010 0.00167
K5 -0.00085 -0.00078 -0.00297
K6 -0.01349 0.00640 0.01295
K7 0.00096 0.00064 -0.00232
K8 0.00212 0.00087 -0.00245
Sb1 0.00220 -0.00024 -0.00422
Sb2 -0.09584 -0.04731 0.05838
Sb3 -0.00024 -0.00160 -0.00005
Sb4 0.01776 -0.00012 -0.00742
Sb5 0.00011 0.00055 -0.00130
Sb6 0.01917 0.00040 0.00452
Sb7 0.00089 -0.00053 0.00085
Sb8 -0.04441 -0.00261 0.00983
Sb9 -0.00244 -0.00004 -0.00143
Sb10 0.00334 -0.00138 0.00074
Sb11 0.00012 0.00068 -0.00267
Sb12 -0.00410 0.00499 -0.00034
Au1 -0.00035 0.00076 0.00030
Au2 0.00050 0.00014 -0.00011
Tl1 -0.00002 -0.00055 0.00182
Tl2 0.00013 0.00263 -0.00255

O7 moved by 0.00745 0.01302 0.00000
O1 -0.00363 0.00296 -0.00929
O2 -0.01149 -0.02095 -0.00098
O3 0.00489 0.00173 -0.00727
O4 -0.00017 -0.00119 0.00008
O5 -0.00080 -0.00032 -0.00126
O6 0.00001 0.00027 -0.00075
O7 -0.14281 -0.23037 0.01489
O8 0.00269 0.03453 -0.00653
O9 0.02433 0.00153 -0.00688
O10 0.00012 0.00088 -0.00052
O11 -0.00009 -0.00044 -0.00021
O12 0.00025 -0.00018 0.00135
O13 0.00400 -0.00186 -0.00149
O14 0.00411 0.00709 -0.00029
O15 0.00771 0.00133 0.00808
O16 0.00146 0.00108 -0.00120
O17 -0.00024 0.00082 -0.00123
O18 -0.00051 0.00070 0.00010
O19 0.00368 0.00567 -0.00027
O20 0.00751 -0.00445 -0.00119
O21 0.02877 0.02305 0.00570
O22 0.00166 0.00080 -0.00231
O23 -0.00035 0.00082 -0.00112
O24 0.00059 0.00052 0.00044
O25 -0.00160 0.00749 0.00511
O26 -0.00039 0.00122 0.00151
O27 -0.00331 0.00159 0.00009
O28 -0.00142 -0.00080 -0.00053
O29 0.00021 -0.00052 -0.00063
O30 -0.00150 -0.00174 -0.00186
O31 0.00237 0.00510 0.00149
O32 -0.01194 0.02363 0.00755
O33 -0.00728 0.00512 0.00172
O34 0.00022 -0.00033 0.00143
O35 0.00069 -0.00041 0.00153
O36 0.00020 0.00039 -0.00140
K1 0.00235 0.00355 -0.00211
K2 0.00128 0.00289 0.00293
K3 -0.00267 -0.00459 0.00353
K4 -0.00107 -0.00033 -0.00002
K5 0.00049 -0.00207 -0.00478
K6 0.00133 0.00187 0.00375
K7 -0.00018 0.00066 -0.00041
K8 -0.00087 0.00048 -0.00437
Sb1 0.00013 -0.00082 -0.00200
Sb2 0.07767 0.08256 -0.04526
Sb3 0.00050 0.00020 0.00012
Sb4 -0.01409 -0.00276 0.00658
Sb5 -0.00039 0.00032 0.00006
Sb6 -0.02619 0.00242 -0.00604
Sb7 -0.00016 -0.00383 0.00263
Sb8 0.03255 0.08338 0.03485
Sb9 -0.00006 0.00130 -0.00163
Sb10 0.00686 -0.01468 -0.00461
Sb11 0.00102 0.00134 -0.00028
Sb12 0.01387 -0.01753 0.01025
Au1 -0.00042 0.00198 0.00354
Au2 0.00051 0.00016 -0.00020
Tl1 0.00034 -0.00021 0.00196
Tl2 -0.00077 -0.00103 -0.00235

O7 moved by -0.00745 -0.01302 0.00000
O1 0.00063 -0.00617 0.01043
O2 0.01177 0.01990 -0.00001
O3 -0.00569 -0.00170 0.00647
O4 -0.00016 0.00047 -0.00107
O5 0.00135 -0.00097 0.00095
O6 -0.00035 0.00003 -0.00081
O7 0.14978 0.22702 -0.02620
O8 -0.00242 -0.03332 0.00852
O9 -0.02451 -0.00295 0.00683
O10 0.00041 0.00053 0.00047
O11 0.00034 0.00068 -0.00067
O12 -0.00004 0.00013 0.00133
O13 -0.00347 0.00216 0.00007
O14 -0.00370 -0.00713 -0.00028
O15 -0.00900 -0.00334 -0.00936
O16 -0.00037 -0.00074 0.00129
O17 -0.00076 -0.00042 -0.00193
O18 -0.00106 -0.00045 0.00055
O19 -0.00373 -0.00707 -0.00005
O20 -0.00820 0.00483 0.00008
O21 -0.02705 -0.02074 -0.00606
O22 0.00190 0.00127 0.00020
O23 -0.00042 -0.00023 -0.00042
O24 0.00036 -0.00017 0.00083
O25 0.00173 -0.00519 -0.00831
O26 -0.00116 -0.00049 0.00090
O27 0.00269 -0.00224 -0.00187
O28 -0.00074 -0.00091 -0.00065
O29 -0.00033 0.00061 -0.00012
O30 -0.00014 0.00027 -0.00223
O31 -0.00378 -0.00594 0.00120
O32 0.01066 -0.02510 -0.00538
O33 0.00809 -0.00355 0.00095
O34 0.00014 0.00017 0.00150
O35 0.00078 -0.00048 0.00155
O36 0.00082 0.00059 -0.00126
K1 -0.00125 -0.00321 -0.00362
K2 -0.00167 -0.00176 0.00287
K3 0.00185 0.00374 0.00347
K4 -0.00005 -0.00004 0.00189
K5 -0.00113 0.00118 -0.00155
K6 -0.00081 -0.00248 0.00360
K7 0.00036 0.00016 -0.00113
K8 0.00125 0.00069 -0.00253
Sb1 0.00205 -0.00130 -0.00377
Sb2 -0.08371 -0.08799 0.05174
Sb3 -0.00049 -0.00208 -0.00034
Sb4 0.01547 0.00118 -0.00629
Sb5 -0.00048 0.00216 -0.00099
Sb6 0.02528 -0.00143 0.00675
Sb7 0.00135 0.00098 0.00076
Sb8 -0.03236 -0.07424 -0.02743
Sb9 -0.00208 -0.00103 -0.00096
Sb10 -0.00458 0.01381 0.00842
Sb11 -0.00007 0.00027 -0.00074
Sb12 -0.01373 0.01943 -0.00625
Au1 -0.00082 -0.00061 -0.00266
Au2 0.00040 0.00005 0.00018
Tl1 -0.00053 0.00002 0.00316
Tl2 0.00137 0.00315 -0.00200

O7 moved by 0.00335 -0.00012 0.01462
O1 -0.00281 -0.00949 0.00159
O2 -0.03072 0.01283 0.04077
O3 -0.00547 -0.00227 -0.00231
O4 0.00063 -0.00052 0.00204
O5 0.00137 -0.00171 0.00205
O6 0.00010 0.00024 0.00039
O7 0.06199 -0.05002 -0.21246
O8 0.00072 0.01130 -0.00669
O9 0.01239 0.00192 -0.00973
O10 0.00097 0.00056 0.00194
O11 0.00011 0.00000 0.00142
O12 0.00024 0.00002 0.00316
O13 0.00131 -0.00117 -0.00295
O14 0.00126 0.00131 -0.00233
O15 0.00992 0.00670 0.00062
O16 -0.00085 -0.00085 0.00204
O17 0.00025 0.00074 0.00015
O18 -0.00096 0.00009 0.00131
O19 0.00055 0.00001 -0.00199
O20 0.00126 -0.00176 -0.00383
O21 -0.00253 -0.00052 -0.00750
O22 0.00223 0.00128 0.00143
O23 -0.00107 -0.00005 0.00114
O24 0.00035 0.00016 0.00200
O25 -0.00181 0.00836 -0.00191
O26 -0.00070 0.00047 0.00030
O27 0.00050 -0.00002 -0.00276
O28 -0.00174 -0.00019 0.00121
O29 -0.00081 -0.00048 0.00153
O30 -0.00124 0.00059 0.00250
O31 -0.00035 0.00019 -0.00056
O32 0.00106 -0.00794 -0.00680
O33 0.00065 0.00157 -0.00150
O34 -0.00005 -0.00029 0.00337
O35 0.00038 -0.00056 0.00315
O36 0.00069 0.00130 0.00164
K1 0.00144 0.00068 -0.00191
K2 -0.00425 0.00326 0.00280
K3 -0.00046 -0.00065 0.00422
K4 -0.00100 -0.00031 -0.00072
K5 -0.00041 -0.00185 -0.00355
K6 -0.00525 0.00329 0.01045
K7 0.00162 0.00106 -0.00373
K8 0.00003 0.00033 -0.00374
Sb1 0.00195 -0.00050 -0.00613
Sb2 -0.04091 -0.02501 0.08939
Sb3 -0.00114 -0.00028 -0.00380
Sb4 -0.00114 -0.00103 0.00829
Sb5 0.00014 0.00164 -0.00372
Sb6 -0.00815 -0.00161 0.01013
Sb7 0.00054 -0.00046 -0.00175
Sb8 0.00654 0.05107 0.09101
Sb9 -0.00280 -0.00182 -0.00687
Sb10 0.00222 -0.00202 0.00823
Sb11 0.00189 -0.00007 -0.00529
Sb12 0.00129 0.00224 0.01162
Au1 -0.00085 -0.00003 -0.00228
Au2 0.00031 0.00025 -0.00135
Tl1 0.00024 -0.00075 -0.00031
Tl2 0.00029 0.00082 -0.00340

O7 moved by -0.00335 0.00012 -0.01462
O1 -0.00030 0.00620 -0.00062
O2 0.02963 -0.01336 -0.04013
O3 0.00462 0.00224 0.00148
O4 -0.00097 -0.00021 -0.00304
O5 -0.00082 0.00044 -0.00237
O6 -0.00044 0.00007 -0.00193
O7 -0.05963 0.04465 0.20991
O8 -0.00024 -0.00899 0.00863
O9 -0.01203 -0.00339 0.00968
O10 -0.00044 0.00085 -0.00200
O11 0.00014 0.00024 -0.00232
O12 -0.00004 -0.00006 -0.00048
O13 -0.00078 0.00147 0.00149
O14 -0.00083 -0.00132 0.00167
O15 -0.01109 -0.00852 -0.00194
O16 0.00195 0.00121 -0.00195
O17 -0.00125 -0.00036 -0.00330
O18 -0.00060 0.00017 -0.00065
O19 -0.00069 -0.00134 0.00167
O20 -0.00191 0.00217 0.00272
O21 0.00350 0.00210 0.00709
O22 0.00133 0.00079 -0.00356
O23 0.00029 0.00064 -0.00267
O24 0.00060 0.00019 -0.00073
O25 0.00194 -0.00598 -0.00131
O26 -0.00085 0.00026 0.00207
O27 -0.00114 -0.00062 0.00094
O28 -0.00042 -0.00153 -0.00240
O29 0.00070 0.00058 -0.00230
O30 -0.00040 -0.00208 -0.00665
O31 -0.00105 -0.00104 0.00323
O32 -0.00206 0.00603 0.00896
O33 0.00013 -0.00003 0.00418
O34 0.00041 0.00013 -0.00044
O35 0.00109 -0.00034 -0.00007
O36 0.00032 -0.00033 -0.00433
K1 -0.00032 -0.00023 -0.00399
K2 0.00392 -0.00216 0.00298
K3 -0.00039 -0.00019 0.00272
K4 -0.00012 -0.00007 0.00261
K5 -0.00021 0.00097 -0.00283
K6 0.00615 -0.00409 -0.00330
K7 -0.00141 -0.00022 0.00215
K8 0.00034 0.00085 -0.00319
Sb1 0.00022 -0.00164 0.00036
Sb2 0.04048 0.02389 -0.08947
Sb3 0.00116 -0.00162 0.00359
Sb4 0.00241 -0.00058 -0.00782
Sb5 -0.00103 0.00083 0.00280
Sb6 0.00731 0.00247 -0.00919
Sb7 0.00066 -0.00240 0.00514
Sb8 -0.00685 -0.04454 -0.08712
Sb9 0.00070 0.00213 0.00433
Sb10 0.00007 0.00122 -0.00427
Sb11 -0.00096 0.00169 0.00431
Sb12 -0.00092 -0.00046 -0.00736
Au1 -0.00040 0.00141 0.00321
Au2 0.00060 -0.00003 0.00135
Tl1 -0.00041 0.00053 0.00543
Tl2 0.00030 0.00130 -0.00091

O8 moved by 0.01500 0.00000 0.00000
O1 -0.00383 0.00586 0.03074
O2 -0.00240 -0.00227 -0.00141
O3 0.00830 -0.00591 -0.01203
O4 -0.00028 -0.00072 0.00036
O5 0.00054 -0.00081 -0.00012
O6 -0.00022 -0.00048 -0.00109
O7 -0.00407 0.00455 0.00192
O8 -0.15916 0.07653 -0.07279
O9 0.01528 -0.01642 -0.00373
O10 0.00065 0.00079 0.00000
O11 0.00003 0.00038 -0.00005
O12 -0.00004 -0.00022 0.00133
O13 0.00309 -0.00289 -0.00101
O14 -0.00473 0.00058 -0.00124
O15 -0.00041 -0.00089 -0.00133
O16 -0.00010 0.00091 0.00132
O17 -0.00097 -0.00006 0.00025
O18 0.00006 0.00010 0.00181
O19 -0.00403 -0.01081 0.00233
O20 0.00287 -0.00176 -0.00022
O21 0.00042 0.00260 -0.00128
O22 0.00236 0.00033 0.00146
O23 -0.00063 0.00000 -0.00020
O24 0.00017 0.00020 0.00086
O25 0.00162 0.00138 -0.00148
O26 0.00256 0.00230 0.00137
O27 0.00236 -0.00257 0.00456
O28 -0.00044 -0.00070 -0.00145
O29 0.00027 0.00029 -0.00043
O30 -0.00121 -0.00052 -0.00212
O31 0.00895 0.00378 0.00095
O32 0.00284 -0.00358 0.00153
O33 0.03452 -0.01006 0.00895
O34 0.00023 0.00006 0.00144
O35 0.00106 -0.00046 0.00132
O36 0.00066 0.00055 -0.00116
K1 0.00026 -0.00057 -0.00289
K2 -0.00049 0.00306 0.00280
K3 0.01073 0.00418 0.01036
K4 -0.00061 -0.00024 0.00101
K5 0.00273 -0.00087 -0.00305
K6 -0.00194 -0.00352 0.00590
K7 0.00059 0.00071 0.00016
K8 -0.00154 0.00116 -0.00497
Sb1 0.00203 -0.00131 -0.00328
Sb2 0.04087 -0.01025 0.00223
Sb3 -0.00016 -0.00051 -0.00053
Sb4 -0.01856 -0.00141 0.00331
Sb5 -0.00193 0.00125 -0.00045
Sb6 0.00362 0.00462 -0.00230
Sb7 0.00133 -0.00028 -0.00077
Sb8 -0.00270 0.00126 -0.00075
Sb9 -0.00113 -0.00024 -0.00289
Sb10 -0.01663 0.00097 -0.00704
Sb11 0.00011 0.00006 -0.00016
Sb12 0.07887 -0.04028 0.04601
Au1 -0.00218 0.00263 -0.00441
Au2 0.00035 0.00015 0.00000
Tl1 -0.00062 0.00020 0.00171
Tl2 0.00064 -0.00082 0.00069

O8 moved by -0.01500 0.00000 0.00000
O1 0.00051 -0.00891 -0.02970
O2 0.00240 0.00121 0.00089
O3 -0.00926 0.00597 0.01147
O4 -0.00004 -0.00001 -0.00136
O5 0.00002 -0.00048 -0.00020
O6 -0.00012 0.00079 -0.00046
O7 0.00447 -0.00624 -0.00112
O8 0.15686 -0.06971 0.07192
O9 -0.01521 0.01526 0.00368
O10 -0.00012 0.00062 -0.00006
O11 0.00022 -0.00014 -0.00085
O12 0.00025 0.00017 0.00135
O13 -0.00258 0.00322 -0.00042
O14 0.00509 -0.00056 0.00062
O15 -0.00093 -0.00107 -0.00010
O16 0.00119 -0.00057 -0.00124
O17 -0.00002 0.00046 -0.00341
O18 -0.00162 0.00015 -0.00117
O19 0.00387 0.00929 -0.00264
O20 -0.00355 0.00219 -0.00088
O21 0.00057 -0.00102 0.00090
O22 0.00121 0.00174 -0.00358
O23 -0.00015 0.00059 -0.00133
O24 0.00079 0.00014 0.00040
O25 -0.00148 0.00100 -0.00169
O26 -0.00410 -0.00155 0.00107
O27 -0.00310 0.00194 -0.00633
O28 -0.00172 -0.00102 0.00025
O29 -0.00038 -0.00019 -0.00033
O30 -0.00045 -0.00095 -0.00199
O31 -0.01032 -0.00458 0.00174
O32 -0.00379 0.00170 0.00069
O33 -0.03272 0.01135 -0.00626
O34 0.00013 -0.00022 0.00149
O35 0.00040 -0.00044 0.00175
O36 0.00035 0.00043 -0.00151
K1 0.00082 0.00083 -0.00271
K2 0.00014 -0.00194 0.00301
K3 -0.01206 -0.00540 -0.00389
K4 -0.00051 -0.00014 0.00087
K5 -0.00333 -0.00005 -0.00336
K6 0.00266 0.00277 0.00131
K7 -0.00039 0.00013 -0.00173
K8 0.00191 0.00001 -0.00193
Sb1 0.00015 -0.00082 -0.00249
Sb2 -0.03924 0.01000 -0.00289
Sb3 0.00016 -0.00137 0.00031
Sb4 0.01993 -0.00027 -0.00300
Sb5 0.00105 0.00123 -0.00046
Sb6 -0.00442 -0.00378 0.00308
Sb7 -0.00015 -0.00259 0.00418
Sb8 0.00187 0.00094 0.00255
Sb9 -0.00098 0.00054 0.00031
Sb10 0.01885 -0.00177 0.01075
Sb11 0.00084 0.00155 -0.00083
Sb12 -0.07578 0.03825 -0.03836
Au1 0.00088 -0.00125 0.00537
Au2 0.00057 0.00007 -0.00003
Tl1 0.00044 -0.00041 0.00340
Tl2 -0.00007 0.00296 -0.00503

O8 moved by 0.00745 0.01302 0.00000
O1 0.00453 -0.00875 0.03162
O2 -0.00077 0.00293 0.00540
O3 -0.00276 -0.00441 -0.00103
O4 -0.00048 -0.00005 -0.00057
O5 0.00014 -0.00036 -0.00007
O6 -0.00052 0.00073 0.00008
O7 0.00718 0.03120 0.00843
O8 -0.01344 -0.18676 -0.08042
O9 -0.01044 0.00071 0.00227
O10 0.00028 0.00080 0.00009
O11 0.00016 0.00056 -0.00038
O12 0.00000 0.00027 0.00181
O13 -0.00117 0.00418 -0.00107
O14 -0.00040 0.00956 -0.01129
O15 0.00349 0.00155 -0.00024
O16 0.00052 0.00093 0.00150
O17 -0.00052 -0.00107 -0.00005
O18 -0.00018 -0.00017 0.00169
O19 -0.00685 0.02186 -0.00397
O20 -0.00069 0.00396 -0.00016
O21 0.00866 0.00752 -0.00066
O22 0.00200 0.00113 0.00164
O23 -0.00052 -0.00011 -0.00018
O24 0.00037 0.00010 0.00105
O25 0.00085 0.00239 -0.00153
O26 -0.00049 0.00049 0.00035
O27 -0.00347 -0.00152 -0.00210
O28 -0.00114 -0.00148 -0.00049
O29 0.00025 0.00049 -0.00057
O30 -0.00070 -0.00088 -0.00274
O31 0.00052 -0.00142 0.00025
O32 -0.00102 0.00314 0.00128
O33 0.00331 -0.00616 0.00278
O34 0.00021 0.00021 0.00153
O35 0.00091 -0.00078 0.00157
O36 0.00085 0.00045 -0.00126
K1 -0.00014 -0.00166 -0.00165
K2 0.00188 -0.00095 0.00285
K3 0.00922 0.00660 0.01035
K4 -0.00088 -0.00071 0.00164
K5 0.00106 0.00188 -0.00450
K6 -0.00352 -0.00067 0.00606
K7 0.00073 0.00024 -0.00129
K8 0.00019 0.00115 -0.00330
Sb1 0.00131 -0.00204 -0.00404
Sb2 0.00249 0.10503 0.04791
Sb3 0.00069 -0.00181 -0.00077
Sb4 0.00646 0.00032 -0.00243
Sb5 -0.00105 0.00103 -0.00092
Sb6 -0.01093 -0.01642 0.00369
Sb7 0.00109 0.00028 -0.00078
Sb8 -0.00814 -0.01528 -0.00820
Sb9 -0.00141 0.00021 -0.00199
Sb10 0.00049 -0.00231 0.00052
Sb11 -0.00048 0.00105 -0.00042
Sb12 0.01331 0.04098 0.00467
Au1 -0.00016 -0.00067 -0.00469
Au2 0.00032 0.00006 0.00004
Tl1 -0.00003 -0.00011 0.00239
Tl2 -0.00119 0.00256 0.00030

O8 moved by -0.00745 -0.01302 0.00000
O1 -0.00760 0.00527 -0.03056
O2 0.00072 -0.00401 -0.00584
O3 0.00187 0.00430 0.00028
O4 0.00015 -0.00068 -0.00043
O5 0.00041 -0.00093 -0.00025
O6 0.00018 -0.00042 -0.00162
O7 -0.00644 -0.03178 -0.00753
O8 0.01668 0.18345 0.07888
O9 0.01049 -0.00218 -0.00231
O10 0.00024 0.00062 -0.00015
O11 0.00009 -0.00032 -0.00052
O12 0.00020 -0.00032 0.00087
O13 0.00169 -0.00388 -0.00035
O14 0.00086 -0.00968 0.01085
O15 -0.00479 -0.00351 -0.00115
O16 0.00058 -0.00059 -0.00142
O17 -0.00048 0.00146 -0.00310
O18 -0.00138 0.00042 -0.00105
O19 0.00697 -0.02355 0.00363
O20 0.00002 -0.00356 -0.00094
O21 -0.00760 -0.00589 0.00028
O22 0.00157 0.00096 -0.00376
O23 -0.00026 0.00070 -0.00135
O24 0.00059 0.00025 0.00022
O25 -0.00073 0.00002 -0.00165
O26 -0.00107 0.00023 0.00204
O27 0.00278 0.00091 0.00025
O28 -0.00102 -0.00025 -0.00070
O29 -0.00036 -0.00039 -0.00020
O30 -0.00095 -0.00060 -0.00138
O31 -0.00198 0.00056 0.00244
O32 -0.00006 -0.00480 0.00093
O33 -0.00275 0.00774 -0.00017
O34 0.00015 -0.00037 0.00140
O35 0.00055 -0.00012 0.00150
O36 0.00016 0.00054 -0.00142
K1 0.00121 0.00189 -0.00392
K2 -0.00222 0.00205 0.00296
K3 -0.01062 -0.00765 -0.00387
K4 -0.00024 0.00033 0.00024
K5 -0.00169 -0.00278 -0.00186
K6 0.00420 0.00000 0.00115
K7 -0.00053 0.00060 -0.00029
K8 0.00018 0.00002 -0.00361
Sb1 0.00085 -0.00010 -0.00173
Sb2 -0.00328 -0.09947 -0.04438
Sb3 -0.00068 -0.00007 0.00055
Sb4 -0.00510 -0.00186 0.00273
Sb5 0.00018 0.00145 0.00000
Sb6 0.01001 0.01733 -0.00289
Sb7 0.00009 -0.00315 0.00419
Sb8 0.00734 0.01718 0.00978
Sb9 -0.00070 0.00010 -0.00057
Sb10 0.00197 0.00136 0.00341
Sb11 0.00142 0.00057 -0.00057
Sb12 -0.01304 -0.03894 -0.00066
Au1 -0.00110 0.00199 0.00564
Au2 0.00059 0.00015 -0.00005
Tl1 -0.00014 -0.00011 0.00273
Tl2 0.00178 -0.00044 -0.00464

O8 moved by 0.00335 -0.00012 0.01462
O1 0.02183 0.01242 0.06564
O2 0.00045 0.00339 -0.00210
O3 -0.00699 0.00487 -0.00315
O4 -0.00020 -0.00082 0.00140
O5 0.00025 -0.00060 0.00106
O6 -0.00036 0.00174 0.00130
O7 -0.00338 -0.00696 -0.00646
O8 -0.10844 -0.02875 -0.23700
O9 0.01074 -0.01005 -0.00817
O10 0.00030 0.00059 0.00151
O11 -0.00006 0.00075 0.00118
O12 0.00001 0.00022 0.00311
O13 0.00068 -0.00056 -0.00323
O14 -0.00015 -0.01011 -0.00096
O15 -0.00169 -0.00112 -0.00319
O16 0.00036 0.00101 0.00275
O17 0.00111 -0.00075 0.00450
O18 0.00001 0.00019 0.00303
O19 -0.00240 0.00574 -0.00705
O20 0.00076 -0.00022 -0.00230
O21 -0.00011 0.00219 -0.00354
O22 0.00242 -0.00039 0.00656
O23 -0.00048 -0.00035 0.00122
O24 0.00018 0.00010 0.00253
O25 0.00013 0.00095 -0.00315
O26 -0.00009 0.00016 -0.00113
O27 0.00549 -0.00228 -0.00101
O28 -0.00230 -0.00140 0.00154
O29 0.00006 0.00004 0.00075
O30 -0.00122 -0.00098 0.00038
O31 0.00199 -0.00040 -0.00181
O32 0.00040 -0.00150 -0.00073
O33 0.00074 -0.00049 -0.00407
O34 0.00029 0.00012 0.00276
O35 0.00046 -0.00053 0.00349
O36 0.00113 0.00094 0.00114
K1 0.00021 -0.00008 -0.00320
K2 0.00006 0.00100 0.00318
K3 0.00828 0.00401 0.01182
K4 -0.00064 0.00009 0.00001
K5 0.00112 -0.00150 -0.00390
K6 0.00351 0.00104 0.00394
K7 0.00074 -0.00031 -0.00164
K8 -0.00124 0.00145 -0.00449
Sb1 0.00126 -0.00174 -0.00636
Sb2 0.00242 0.06598 0.08855
Sb3 0.00093 -0.00114 -0.00344
Sb4 -0.00169 -0.00362 0.01167
Sb5 -0.00022 0.00067 -0.00406
Sb6 0.00014 0.00490 0.01033
Sb7 -0.00017 0.00089 -0.00533
Sb8 -0.00179 0.00093 0.00677
Sb9 -0.00289 -0.00019 -0.00826
Sb10 -0.00388 -0.00033 0.00593
Sb11 0.00044 0.00064 -0.00431
Sb12 0.06836 -0.04552 0.10131
Au1 0.00124 0.00357 -0.01195
Au2 -0.00008 -0.00013 -0.00084
Tl1 -0.00042 0.00054 0.00104
Tl2 0.00238 0.00171 -0.00356

O8 moved by -0.00335 0.00012 -0.01462
O1 -0.02386 -0.01485 -0.06237
O2 -0.00047 -0.00442 0.00156
O3 0.00613 -0.00489 0.00228
O4 -0.00014 0.00011 -0.00238
O5 0.00031 -0.00069 -0.00137
O6 0.00003 -0.00144 -0.00284
O7 0.00380 0.00517 0.00727
O8 0.10454 0.03251 0.23344
O9 -0.01044 0.00852 0.00818
O10 0.00023 0.00083 -0.00157
O11 0.00031 -0.00050 -0.00207
O12 0.00019 -0.00027 -0.00044
O13 -0.00015 0.00086 0.00177
O14 0.00055 0.00997 0.00034
O15 0.00035 -0.00084 0.00174
O16 0.00073 -0.00069 -0.00266
O17 -0.00210 0.00114 -0.00765
O18 -0.00159 0.00006 -0.00238
O19 0.00228 -0.00707 0.00674
O20 -0.00140 0.00063 0.00119
O21 0.00110 -0.00061 0.00316
O22 0.00114 0.00244 -0.00856
O23 -0.00029 0.00092 -0.00276
O24 0.00076 0.00024 -0.00127
O25 0.00000 0.00144 -0.00006
O26 -0.00143 0.00057 0.00348
O27 -0.00615 0.00164 -0.00085
O28 0.00015 -0.00031 -0.00274
O29 -0.00017 0.00006 -0.00150
O30 -0.00042 -0.00048 -0.00449
O31 -0.00340 -0.00044 0.00449
O32 -0.00141 -0.00029 0.00292
O33 -0.00011 0.00211 0.00666
O34 0.00007 -0.00028 0.00017
O35 0.00100 -0.00037 -0.00042
O36 -0.00010 0.00004 -0.00382
K1 0.00087 0.00033 -0.00242
K2 -0.00041 0.00012 0.00259
K3 -0.00974 -0.00523 -0.00524
K4 -0.00049 -0.00047 0.00188
K5 -0.00164 0.00050 -0.00268
K6 -0.00280 -0.00175 0.00320
K7 -0.00052 0.00114 0.00008
K8 0.00162 -0.00029 -0.00245
Sb1 0.00091 -0.00037 0.00058
Sb2 -0.00183 -0.06278 -0.08818
Sb3 -0.00093 -0.00076 0.00322
Sb4 0.00290 0.00200 -0.01125
Sb5 -0.00065 0.00182 0.00314
Sb6 -0.00101 -0.00403 -0.00942
Sb7 0.00139 -0.00368 0.00871
Sb8 0.00100 0.00124 -0.00489
Sb9 0.00075 0.00043 0.00568
Sb10 0.00624 -0.00055 -0.00195
Sb11 0.00049 0.00096 0.00331
Sb12 -0.06320 0.04268 -0.09399
Au1 -0.00244 -0.00213 0.01268
Au2 0.00097 0.00035 0.00085
Tl1 0.00024 -0.00075 0.00411
Tl2 -0.00177 0.00042 -0.00072

O9 moved by 0.01500 0.00000 0.00000
O1 0.00240 -0.00628 0.00794
O2 0.00618 0.00662 0.00899
O3 -0.02386 -0.00031 0.00057
O4 -0.00144 -0.00021 -0.00086
O5 0.00013 -0.00029 -0.00026
O6 -0.00052 -0.00032 -0.00050
O7 0.02795 0.01189 0.00684
O8 0.01555 -0.01991 0.00816
O9 -0.27644 0.00492 -0.01608
O10 0.00030 0.00078 0.00003
O11 0.00032 0.00026 -0.00043
O12 -0.00018 0.00005 0.00148
O13 0.00558 -0.00579 -0.00952
O14 0.00046 -0.00431 0.00048
O15 0.00783 -0.00101 -0.00073
O16 0.00073 0.00001 -0.00005
O17 -0.00085 -0.00013 -0.00195
O18 -0.00119 0.00122 0.00139
O19 -0.00014 -0.00962 0.00027
O20 0.03091 -0.01317 -0.00725
O21 0.00751 0.00098 -0.00022
O22 0.00183 0.00101 -0.00021
O23 -0.00042 -0.00009 -0.00071
O24 0.00040 0.00023 0.00107
O25 0.00020 0.00552 -0.00238
O26 0.00315 0.00501 -0.00605
O27 0.00064 -0.00033 -0.00095
O28 -0.00060 -0.00068 -0.00048
O29 0.00108 -0.00040 0.00075
O30 -0.00009 -0.00095 -0.00307
O31 0.01566 0.02220 -0.00581
O32 -0.00077 0.00787 0.00046
O33 0.00752 0.00083 0.00119
O34 0.00027 -0.00017 0.00166
O35 0.00070 -0.00030 0.00171
O36 0.00093 0.00033 -0.00233
K1 -0.00047 -0.00136 -0.00102
K2 0.00248 0.00046 0.00310
K3 0.00242 -0.00050 0.00359
K4 -0.00120 0.00016 0.00169
K5 -0.00097 0.00041 -0.00216
K6 -0.00439 -0.00042 0.00371
K7 0.00161 0.00042 -0.00127
K8 0.00444 0.00080 -0.00371
Sb1 0.00120 0.00016 -0.00365
Sb2 0.11269 -0.01779 0.04623
Sb3 0.00051 -0.00126 -0.00023
Sb4 0.09326 0.00987 -0.03535
Sb5 -0.00096 0.00050 -0.00091
Sb6 -0.01173 0.02383 0.00696
Sb7 0.00182 -0.00087 0.00112
Sb8 -0.01202 -0.02196 -0.00478
Sb9 -0.00154 -0.00014 -0.00048
Sb10 -0.00834 -0.01279 0.00788
Sb11 -0.00074 0.00049 -0.00058
Sb12 -0.00962 0.01294 -0.00362
Au1 -0.00080 0.00074 -0.00157
Au2 -0.00005 0.00029 0.00199
Tl1 0.00004 -0.00051 0.00224
Tl2 0.00064 0.00110 -0.00231

O9 moved by -0.01500 0.00000 0.00000
O1 -0.00552 0.00313 -0.00700
O2 -0.00621 -0.00752 -0.00925
O3 0.02292 0.00058 -0.00195
O4 0.00111 -0.00051 -0.00011
O5 0.00041 -0.00100 -0.00005
O6 0.00020 0.00063 -0.00104
O7 -0.02667 -0.01313 -0.00591
O8 -0.01494 0.02168 -0.00623
O9 0.27581 -0.00058 0.00338
O10 0.00024 0.00064 -0.00009
O11 -0.00008 -0.00002 -0.00045
O12 0.00039 -0.00010 0.00121
O13 -0.00502 0.00616 0.00823
O14 -0.00006 0.00430 -0.00108
O15 -0.00915 -0.00094 -0.00063
O16 0.00036 0.00034 0.00014
O17 -0.00015 0.00052 -0.00119
O18 -0.00037 -0.00097 -0.00075
O19 0.00006 0.00826 -0.00058
O20 -0.03251 0.01387 0.00621
O21 -0.00650 0.00072 -0.00017
O22 0.00174 0.00107 -0.00190
O23 -0.00036 0.00068 -0.00081
O24 0.00054 0.00012 0.00018
O25 -0.00005 -0.00310 -0.00076
O26 -0.00464 -0.00425 0.00843
O27 -0.00127 -0.00032 -0.00084
O28 -0.00156 -0.00105 -0.00073
O29 -0.00119 0.00050 -0.00153
O30 -0.00157 -0.00052 -0.00106
O31 -0.01721 -0.02346 0.00848
O32 -0.00028 -0.00964 0.00174
O33 -0.00673 0.00071 0.00149
O34 0.00009 0.00002 0.00126
O35 0.00077 -0.00060 0.00136
O36 0.00008 0.00066 -0.00034
K1 0.00155 0.00158 -0.00454
K2 -0.00282 0.00045 0.00285
K3 -0.00326 -0.00039 0.00337
K4 0.00008 -0.00054 0.00018
K5 0.00033 -0.00128 -0.00419
K6 0.00509 -0.00027 0.00351
K7 -0.00140 0.00043 -0.00029
K8 -0.00418 0.00034 -0.00335
Sb1 0.00096 -0.00231 -0.00212
Sb2 -0.10284 0.01487 -0.03994
Sb3 -0.00051 -0.00062 0.00000
Sb4 -0.09917 -0.01408 0.04202
Sb5 0.00007 0.00200 0.00000
Sb6 0.01083 -0.02308 -0.00626
Sb7 -0.00062 -0.00198 0.00227
Sb8 0.01124 0.02384 0.00638
Sb9 -0.00055 0.00042 -0.00211
Sb10 0.01066 0.01191 -0.00408
Sb11 0.00168 0.00112 -0.00041
Sb12 0.00990 -0.01108 0.00770
Au1 -0.00045 0.00064 0.00249
Au2 0.00096 -0.00007 -0.00201
Tl1 -0.00022 0.00030 0.00286
Tl2 -0.00005 0.00097 -0.00199

O9 moved by 0.00745 0.01302 0.00000
O1 -0.00112 -0.00433 0.00190
O2 0.00895 0.00216 0.00990
O3 -0.01214 0.00271 -0.03070
O4 -0.00056 -0.00122 -0.00191
O5 0.00079 0.00045 -0.00179
O6 -0.00133 0.00010 -0.00213
O7 0.02108 0.00361 0.00432
O8 -0.00599 0.00014 -0.00053
O9 -0.13223 -0.10240 0.07547
O10 0.00039 0.00115 -0.00082
O11 0.00042 0.00004 -0.00086
O12 -0.00022 -0.00014 0.00075
O13 -0.00230 -0.00400 0.00012
O14 -0.00002 0.00031 0.00059
O15 0.00360 0.00000 -0.00034
O16 0.00041 0.00063 0.00006
O17 -0.00084 -0.00018 -0.00146
O18 -0.00059 0.00077 0.00109
O19 -0.00182 0.00016 0.00115
O20 0.00717 -0.00850 -0.00326
O21 0.00399 0.00248 -0.00051
O22 0.00175 0.00090 -0.00112
O23 -0.00063 0.00034 -0.00088
O24 0.00037 0.00046 0.00037
O25 0.00045 0.00588 -0.00154
O26 0.00275 0.00211 -0.00474
O27 0.00014 0.00105 -0.00099
O28 -0.00076 -0.00064 -0.00073
O29 0.00047 -0.00048 -0.00003
O30 -0.00037 -0.00117 -0.00293
O31 0.02246 0.02136 -0.00735
O32 0.00104 0.00866 0.00180
O33 0.00403 0.00243 0.00117
O34 0.00020 -0.00023 0.00141
O35 0.00084 -0.00046 0.00128
O36 0.00073 0.00026 -0.00237
K1 -0.00098 -0.00107 -0.00126
K2 0.00115 0.01542 -0.00562
K3 0.00096 -0.00423 0.00126
K4 -0.00071 -0.00029 0.00099
K5 0.00020 -0.00109 -0.00309
K6 -0.00204 0.00056 0.00374
K7 0.00097 0.00140 -0.00096
K8 0.00277 0.00319 -0.00278
Sb1 0.00224 -0.00042 -0.00252
Sb2 0.03125 0.03368 -0.00346
Sb3 0.00021 -0.00120 0.00187
Sb4 0.06531 0.04588 -0.04087
Sb5 -0.00138 -0.00033 0.00024
Sb6 -0.00206 0.00631 0.00286
Sb7 0.00139 -0.00172 0.00135
Sb8 -0.01023 -0.01608 -0.00245
Sb9 -0.00172 0.00149 -0.00012
Sb10 -0.00762 -0.01475 0.00905
Sb11 -0.00011 0.00107 0.00018
Sb12 -0.00056 -0.00102 0.00339
Au1 -0.00069 0.00062 0.00013
Au2 0.00011 0.00024 0.00169
Tl1 -0.00013 -0.00063 0.00240
Tl2 0.00049 -0.00137 -0.00038

O9 moved by -0.00745 -0.01302 0.00000
O1 -0.00200 0.00118 -0.00102
O2 -0.00886 -0.00316 -0.01016
O3 0.01152 -0.00251 0.03007
O4 0.00023 0.00049 0.00091
O5 -0.00023 -0.00174 0.00146
O6 0.00098 0.00021 0.00057
O7 -0.02025 -0.00517 -0.00346
O8 0.00635 0.00218 0.00240
O9 0.13732 0.10079 -0.07828
O10 0.00014 0.00027 0.00076
O11 -0.00017 0.00020 -0.00003
O12 0.00042 0.00009 0.00193
O13 0.00288 0.00433 -0.00154
O14 0.00043 -0.00032 -0.00122
O15 -0.00491 -0.00197 -0.00107
O16 0.00068 -0.00028 0.00003
O17 -0.00016 0.00057 -0.00169
O18 -0.00097 -0.00052 -0.00045
O19 0.00168 -0.00148 -0.00145
O20 -0.00795 0.00904 0.00216
O21 -0.00296 -0.00087 0.00013
O22 0.00181 0.00117 -0.00100
O23 -0.00016 0.00025 -0.00065
O24 0.00058 -0.00011 0.00088
O25 -0.00029 -0.00351 -0.00159
O26 -0.00423 -0.00131 0.00716
O27 -0.00080 -0.00169 -0.00080
O28 -0.00140 -0.00108 -0.00047
O29 -0.00059 0.00058 -0.00074
O30 -0.00129 -0.00030 -0.00118
O31 -0.02453 -0.02288 0.01012
O32 -0.00203 -0.01047 0.00041
O33 -0.00337 -0.00088 0.00151
O34 0.00016 0.00008 0.00152
O35 0.00063 -0.00044 0.00179
O36 0.00028 0.00073 -0.00030
K1 0.00204 0.00131 -0.00432
K2 -0.00160 -0.01363 0.01088
K3 -0.00185 0.00339 0.00573
K4 -0.00042 -0.00009 0.00090
K5 -0.00082 0.00019 -0.00327
K6 0.00276 -0.00128 0.00345
K7 -0.00076 -0.00055 -0.00059
K8 -0.00247 -0.00201 -0.00423
Sb1 -0.00006 -0.00172 -0.00325
Sb2 -0.03012 -0.03362 0.00281
Sb3 -0.00021 -0.00068 -0.00207
Sb4 -0.06824 -0.04787 0.04464
Sb5 0.00049 0.00280 -0.00114
Sb6 0.00116 -0.00542 -0.00208
Sb7 -0.00020 -0.00113 0.00204
Sb8 0.00933 0.01816 0.00413
Sb9 -0.00039 -0.00119 -0.00245
Sb10 0.01001 0.01391 -0.00535
Sb11 0.00105 0.00054 -0.00117
Sb12 0.00100 0.00281 0.00079
Au1 -0.00056 0.00076 0.00081
Au2 0.00080 -0.00002 -0.00171
Tl1 -0.00005 0.00042 0.00271
Tl2 0.00010 0.00348 -0.00394

O9 moved by 0.00335 -0.00012 0.01462
O1 0.00331 -0.00631 0.00211
O2 0.01133 0.00595 0.00109
O3 -0.00516 -0.03559 0.05347
O4 -0.00156 -0.00130 0.00458
O5 -0.00011 -0.00183 0.00213
O6 0.00072 -0.00051 0.00168
O7 -0.00161 -0.00115 -0.00610
O8 0.00009 0.00103 -0.00473
O9 -0.07374 0.09449 -0.24210
O10 0.00016 -0.00015 0.00251
O11 -0.00075 -0.00018 0.00203
O12 0.00062 -0.00004 0.00368
O13 -0.00757 0.00306 -0.00361
O14 0.00123 -0.00011 -0.00279
O15 0.00120 -0.00091 -0.00330
O16 0.00060 0.00006 0.00128
O17 -0.00071 0.00091 0.00078
O18 -0.00070 0.00213 0.00320
O19 0.00126 -0.00283 -0.00358
O20 0.01512 -0.00602 -0.01008
O21 0.00192 0.00069 -0.00227
O22 0.00212 0.00126 0.00176
O23 -0.00057 0.00009 0.00083
O24 0.00119 0.00051 0.00369
O25 -0.00107 0.00296 -0.00414
O26 -0.00420 -0.00254 -0.00050
O27 0.00002 -0.00049 -0.00207
O28 -0.00093 -0.00087 0.00076
O29 0.00190 -0.00078 0.00214
O30 -0.00151 -0.00036 -0.00068
O31 0.00641 0.00933 -0.00754
O32 -0.00188 0.00075 -0.00260
O33 0.00200 0.00066 -0.00039
O34 0.00041 -0.00003 0.00352
O35 0.00053 -0.00021 0.00354
O36 0.00037 0.00096 0.00062
K1 0.00165 0.00040 -0.00276
K2 0.00044 -0.00808 0.01080
K3 0.00023 -0.00476 0.00395
K4 -0.00064 0.00020 -0.00030
K5 -0.00036 0.00000 -0.00307
K6 -0.00104 -0.00055 0.00426
K7 0.00024 -0.00081 -0.00446
K8 0.00092 0.00074 -0.00255
Sb1 0.00005 -0.00021 -0.00658
Sb2 0.08778 -0.03254 0.10797
Sb3 -0.00017 0.00199 -0.00552
Sb4 -0.03132 -0.02444 0.08789
Sb5 -0.00109 0.00140 -0.00516
Sb6 0.00009 0.00433 0.01268
Sb7 0.00051 -0.00218 -0.00239
Sb8 -0.00636 -0.00552 0.01064
Sb9 0.00126 -0.00188 -0.00679
Sb10 0.00001 -0.00173 0.00927
Sb11 -0.00016 -0.00024 -0.00433
Sb12 -0.00293 0.00482 0.00699
Au1 -0.00062 0.00055 -0.00175
Au2 0.00045 -0.00015 -0.00128
Tl1 0.00038 -0.00006 0.00065
Tl2 0.00024 0.00613 -0.00708

O9 moved by -0.00335 0.00012 -0.01462
O1 -0.00640 0.00312 -0.00123
O2 -0.01114 -0.00683 -0.00144
O3 0.00400 0.03418 -0.05250
O4 0.00124 0.00059 -0.00560
O5 0.00068 0.00055 -0.00245
O6 -0.00106 0.00083 -0.00323
O7 0.00207 -0.00038 0.00693
O8 0.00025 0.00121 0.00657
O9 0.06883 -0.09218 0.23657
O10 0.00036 0.00156 -0.00256
O11 0.00101 0.00043 -0.00293
O12 -0.00041 0.00000 -0.00101
O13 0.00810 -0.00278 0.00211
O14 -0.00080 0.00008 0.00213
O15 -0.00249 -0.00106 0.00185
O16 0.00049 0.00028 -0.00118
O17 -0.00028 -0.00053 -0.00393
O18 -0.00086 -0.00190 -0.00255
O19 -0.00138 0.00147 0.00327
O20 -0.01574 0.00640 0.00904
O21 -0.00090 0.00090 0.00188
O22 0.00145 0.00081 -0.00389
O23 -0.00021 0.00050 -0.00236
O24 -0.00023 -0.00016 -0.00242
O25 0.00119 -0.00055 0.00092
O26 0.00266 0.00330 0.00283
O27 -0.00066 -0.00015 0.00026
O28 -0.00124 -0.00085 -0.00195
O29 -0.00204 0.00090 -0.00291
O30 -0.00013 -0.00111 -0.00343
O31 -0.00762 -0.01001 0.01019
O32 0.00088 -0.00250 0.00480
O33 -0.00121 0.00089 0.00306
O34 -0.00005 -0.00013 -0.00060
O35 0.00093 -0.00068 -0.00047
O36 0.00064 0.00002 -0.00331
K1 -0.00059 -0.00016 -0.00285
K2 -0.00074 0.00965 -0.00519
K3 -0.00107 0.00392 0.00297
K4 -0.00049 -0.00057 0.00220
K5 -0.00027 -0.00090 -0.00330
K6 0.00175 -0.00017 0.00290
K7 -0.00002 0.00163 0.00288
K8 -0.00090 0.00032 -0.00487
Sb1 0.00214 -0.00194 0.00081
Sb2 -0.07880 0.03014 -0.10447
Sb3 0.00018 -0.00390 0.00531
Sb4 0.03065 0.02214 -0.08697
Sb5 0.00022 0.00108 0.00423
Sb6 -0.00101 -0.00331 -0.01179
Sb7 0.00067 -0.00066 0.00578
Sb8 0.00550 0.00757 -0.00880
Sb9 -0.00341 0.00220 0.00424
Sb10 0.00224 0.00077 -0.00528
Sb11 0.00112 0.00186 0.00334
Sb12 0.00326 -0.00299 -0.00274
Au1 -0.00063 0.00082 0.00270
Au2 0.00046 0.00037 0.00129
Tl1 -0.00055 -0.00016 0.00448
Tl2 0.00034 -0.00391 0.00270

O10 moved by 0.01500 0.00000 0.00000
O1 -0.00105 -0.00200 -0.00015
O2 -0.00019 0.00049 0.00077
O3 -0.00053 0.00191 -0.00161
O4 -0.00269 0.00010 -0.00137
O5 -0.00358 -0.01288 0.03113
O6 0.00408 0.00578 -0.01000
O7 0.00002 -0.00080 0.00120
O8 0.00062 0.00090 0.00090
O9 0.00015 -0.00063 -0.00013
O10 -0.15786 -0.06991 -0.09050
O11 -0.00285 -0.00596 0.00087
O12 0.01405 0.01326 -0.00091
O13 0.00041 0.00020 -0.00045
O14 0.00176 -0.00039 -0.00123
O15 -0.00097 -0.00104 -0.00089
O16 0.00473 -0.00170 0.00008
O17 0.00108 -0.00024 -0.00160
O18 0.00343 0.00285 0.00570
O19 0.00054 -0.00030 -0.00017
O20 -0.00033 0.00029 -0.00030
O21 0.00061 0.00083 0.00020
O22 0.00389 0.00285 -0.00163
O23 0.00868 -0.00332 -0.00172
O24 0.03062 0.00863 0.00677
O25 -0.00211 0.00100 -0.00033
O26 -0.00154 -0.00033 0.00176
O27 0.00269 -0.00225 0.00483
O28 -0.00624 0.00009 -0.00090
O29 0.00252 0.00330 -0.00056
O30 -0.00067 -0.00079 -0.00269
O31 -0.00115 -0.00048 0.00196
O32 -0.00076 -0.00058 0.00231
O33 0.00004 -0.00020 0.00351
O34 0.00301 0.00229 0.00148
O35 -0.00234 0.00976 0.00275
O36 0.00054 -0.00084 -0.00254
K1 -0.00080 0.00110 -0.00410
K2 0.00114 0.00076 0.00221
K3 -0.00094 -0.00039 0.00286
K4 -0.00244 0.00196 0.00321
K5 0.00011 0.00050 -0.00214
K6 0.00031 -0.00040 0.00311
K7 -0.00054 -0.00148 -0.00119
K8 0.00029 -0.00049 -0.00372
Sb1 -0.01602 -0.00052 0.00067
Sb2 -0.00021 -0.00067 -0.00063
Sb3 0.04239 0.01022 0.00559
Sb4 0.00220 -0.00088 -0.00031
Sb5 0.08276 0.03774 0.05096
Sb6 -0.00102 0.00066 0.00071
Sb7 -0.01705 -0.00312 -0.00538
Sb8 0.00039 0.00053 -0.00043
Sb9 -0.00306 0.00149 -0.00253
Sb10 0.00367 0.00023 -0.00098
Sb11 0.00520 -0.00476 -0.00235
Sb12 -0.00327 0.00195 0.00137
Au1 -0.00048 0.00061 0.00174
Au2 0.00052 0.00036 0.00026
Tl1 0.00672 0.00405 0.00263
Tl2 0.00149 0.00073 0.00194

O10 moved by -0.01500 0.00000 0.00000
O1 -0.00202 -0.00118 0.00108
O2 0.00019 -0.00149 -0.00123
O3 -0.00036 -0.00192 0.00081
O4 0.00237 -0.00076 0.00032
O5 0.00375 0.01143 -0.03126
O6 -0.00442 -0.00554 0.00861
O7 0.00044 -0.00071 -0.00035
O8 -0.00016 0.00130 0.00102
O9 0.00010 -0.00088 0.00009
O10 0.15483 0.06676 0.08693
O11 0.00302 0.00638 -0.00181
O12 -0.01395 -0.01363 0.00358
O13 0.00010 0.00011 -0.00100
O14 -0.00134 0.00037 0.00058
O15 -0.00037 -0.00092 -0.00054
O16 -0.00363 0.00202 0.00005
O17 -0.00208 0.00065 -0.00153
O18 -0.00510 -0.00263 -0.00503
O19 -0.00066 -0.00105 -0.00015
O20 -0.00034 0.00012 -0.00081
O21 0.00039 0.00078 -0.00059
O22 -0.00028 -0.00068 -0.00048
O23 -0.00943 0.00386 0.00017
O24 -0.02876 -0.00812 -0.00544
O25 0.00224 0.00139 -0.00288
O26 0.00000 0.00106 0.00063
O27 -0.00334 0.00160 -0.00665
O28 0.00402 -0.00185 -0.00026
O29 -0.00264 -0.00322 -0.00018
O30 -0.00100 -0.00067 -0.00142
O31 -0.00026 -0.00037 0.00071
O32 -0.00025 -0.00120 -0.00013
O33 0.00074 0.00175 -0.00085
O34 -0.00266 -0.00246 0.00145
O35 0.00378 -0.01047 0.00033
O36 0.00045 0.00186 -0.00011
K1 0.00189 -0.00087 -0.00148
K2 -0.00150 0.00034 0.00363
K3 0.00010 -0.00045 0.00412
K4 0.00133 -0.00231 -0.00132
K5 -0.00075 -0.00139 -0.00421
K6 0.00040 -0.00031 0.00409
K7 0.00074 0.00231 -0.00039
K8 0.00008 0.00167 -0.00319
Sb1 0.01817 -0.00154 -0.00649
Sb2 0.00164 0.00075 0.00026
Sb3 -0.04234 -0.01164 -0.00623
Sb4 -0.00084 -0.00072 0.00069
Sb5 -0.07992 -0.03101 -0.04780
Sb6 0.00019 0.00024 0.00014
Sb7 0.01817 0.00019 0.00861
Sb8 -0.00120 0.00152 0.00218
Sb9 0.00094 -0.00137 -0.00001
Sb10 -0.00137 -0.00110 0.00487
Sb11 -0.00421 0.00641 0.00129
Sb12 0.00357 -0.00010 0.00281
Au1 -0.00077 0.00077 -0.00081
Au2 0.00039 -0.00015 -0.00029
Tl1 -0.00723 -0.00428 0.00214
Tl2 -0.00088 0.00140 -0.00625

O10 moved by 0.00745 0.01302 0.00000
O1 -0.00112 -0.00178 0.00019
O2 0.00010 0.00011 0.00032
O3 -0.00061 0.00237 -0.00208
O4 -0.00230 0.00489 -0.00682
O5 -0.01161 -0.02194 0.00024
O6 0.00758 0.00192 -0.00972
O7 0.00001 -0.00054 0.00072
O8 0.00050 0.00105 0.00081
O9 0.00020 -0.00028 -0.00084
O10 -0.13956 -0.23130 -0.00869
O11 -0.00961 0.02129 -0.00606
O12 0.02475 0.01488 -0.00209
O13 0.00021 0.00023 -0.00050
O14 0.00222 -0.00113 -0.00197
O15 -0.00101 -0.00113 -0.00056
O16 0.00440 -0.00167 0.00062
O17 0.00007 0.00110 -0.00166
O18 0.00524 0.00093 0.00641
O19 0.00062 -0.00068 -0.00090
O20 -0.00023 0.00041 -0.00045
O21 0.00041 0.00074 -0.00014
O22 0.00456 0.00576 -0.00093
O23 0.00724 -0.00371 -0.00081
O24 0.02576 0.00228 0.00525
O25 -0.00189 0.00081 -0.00132
O26 -0.00139 -0.00021 0.00165
O27 0.00185 -0.00141 0.00314
O28 -0.00374 0.00962 0.00983
O29 0.00388 0.00737 -0.00038
O30 -0.00501 0.00194 -0.00339
O31 -0.00097 -0.00050 0.00159
O32 -0.00088 -0.00090 0.00101
O33 0.00018 -0.00013 0.00287
O34 0.00344 0.00557 0.00154
O35 0.00358 0.02882 0.00417
O36 -0.00628 0.00431 -0.00262
K1 0.00077 0.00032 -0.00281
K2 0.00043 0.00058 0.00390
K3 -0.00067 -0.00024 0.00329
K4 0.00046 0.00157 0.00086
K5 0.00075 0.00142 -0.00337
K6 0.00051 -0.00097 0.00262
K7 -0.00116 -0.00205 -0.00139
K8 -0.00075 -0.00104 -0.00350
Sb1 -0.02233 0.00063 0.00273
Sb2 -0.00033 -0.00087 0.00007
Sb3 0.03167 0.10267 -0.04195
Sb4 0.00198 -0.00123 0.00052
Sb5 0.07027 0.07868 0.04517
Sb6 -0.00039 0.00107 0.00108
Sb7 -0.01497 -0.00412 -0.00380
Sb8 0.00003 0.00087 0.00048
Sb9 0.00371 -0.01406 0.00420
Sb10 0.00289 0.00048 0.00052
Sb11 0.01463 -0.02094 -0.00474
Sb12 -0.00247 0.00147 0.00196
Au1 -0.00043 0.00055 0.00057
Au2 0.00049 0.00023 0.00047
Tl1 0.00376 0.00415 0.00091
Tl2 0.00055 0.00177 0.00382

O10 moved by -0.00745 -0.01302 0.00000
O1 -0.00195 -0.00141 0.00073
O2 -0.00011 -0.00109 -0.00078
O3 -0.00027 -0.00240 0.00129
O4 0.00197 -0.00552 0.00582
O5 0.01192 0.02084 -0.00112
O6 -0.00798 -0.00155 0.00837
O7 0.00045 -0.00098 0.00015
O8 -0.00004 0.00115 0.00112
O9 0.00005 -0.00123 0.00081
O10 0.13438 0.23671 -0.00338
O11 0.01011 -0.02129 0.00514
O12 -0.02521 -0.01553 0.00482
O13 0.00031 0.00008 -0.00095
O14 -0.00179 0.00110 0.00132
O15 -0.00032 -0.00083 -0.00088
O16 -0.00333 0.00202 -0.00051
O17 -0.00107 -0.00072 -0.00148
O18 -0.00688 -0.00073 -0.00577
O19 -0.00072 -0.00066 0.00058
O20 -0.00043 0.00000 -0.00065
O21 0.00059 0.00087 -0.00025
O22 -0.00100 -0.00370 -0.00118
O23 -0.00799 0.00433 -0.00075
O24 -0.02446 -0.00206 -0.00402
O25 0.00200 0.00158 -0.00188
O26 -0.00015 0.00093 0.00072
O27 -0.00248 0.00073 -0.00490
O28 0.00149 -0.01129 -0.01080
O29 -0.00401 -0.00726 -0.00033
O30 0.00335 -0.00340 -0.00069
O31 -0.00044 -0.00036 0.00108
O32 -0.00013 -0.00088 0.00117
O33 0.00061 0.00166 -0.00018
O34 -0.00314 -0.00569 0.00139
O35 -0.00190 -0.02893 -0.00108
O36 0.00727 -0.00333 -0.00005
K1 0.00034 -0.00010 -0.00277
K2 -0.00081 0.00051 0.00193
K3 -0.00016 -0.00059 0.00368
K4 -0.00156 -0.00197 0.00101
K5 -0.00140 -0.00229 -0.00297
K6 0.00020 0.00025 0.00456
K7 0.00136 0.00287 -0.00015
K8 0.00111 0.00222 -0.00343
Sb1 0.02461 -0.00290 -0.00863
Sb2 0.00176 0.00094 -0.00046
Sb3 -0.03253 -0.11348 0.04800
Sb4 -0.00063 -0.00038 -0.00014
Sb5 -0.06438 -0.07133 -0.03997
Sb6 -0.00045 -0.00019 -0.00023
Sb7 0.01616 0.00127 0.00714
Sb8 -0.00082 0.00116 0.00127
Sb9 -0.00578 0.01437 -0.00684
Sb10 -0.00056 -0.00131 0.00335
Sb11 -0.01355 0.02250 0.00361
Sb12 0.00274 0.00039 0.00220
Au1 -0.00082 0.00082 0.00037
Au2 0.00043 -0.00002 -0.00046
Tl1 -0.00401 -0.00430 0.00415
Tl2 0.00004 0.00039 -0.00812

O10 moved by 0.00335 -0.00012 0.01462
O1 -0.00125 -0.00210 0.00101
O2 -0.00054 0.00015 0.00152
O3 -0.00007 -0.00230 0.00252
O4 0.00026 -0.00752 -0.00146
O5 0.02985 -0.02195 0.05940
O6 -0.00886 -0.00499 -0.00266
O7 -0.00030 -0.00105 0.00269
O8 0.00035 0.00118 0.00248
O9 0.00019 -0.00166 0.00248
O10 -0.12313 0.03379 -0.24150
O11 -0.00207 0.00172 -0.00637
O12 0.00738 0.00667 -0.00606
O13 0.00068 0.00021 0.00038
O14 -0.00012 0.00139 0.00162
O15 -0.00083 -0.00085 0.00044
O16 0.00159 0.00096 -0.00260
O17 0.00005 -0.00030 -0.00310
O18 0.00698 0.00335 0.00097
O19 -0.00020 0.00005 0.00252
O20 -0.00007 0.00031 0.00113
O21 0.00095 0.00074 0.00183
O22 0.00230 0.00135 -0.00399
O23 0.00248 0.00010 -0.00604
O24 0.00453 0.00224 -0.00420
O25 -0.00065 0.00170 0.00040
O26 -0.00128 -0.00030 0.00245
O27 0.00230 -0.00256 0.00634
O28 -0.00133 0.01142 -0.00055
O29 0.00008 0.00114 -0.00244
O30 -0.00205 -0.00085 -0.00457
O31 -0.00090 -0.00019 0.00325
O32 -0.00026 -0.00022 0.00466
O33 0.00001 -0.00035 0.00537
O34 0.00102 0.00052 -0.00062
O35 -0.00109 -0.00394 -0.00441
O36 -0.00009 -0.00041 -0.00517
K1 -0.00205 0.00171 -0.00550
K2 0.00123 0.00173 -0.00134
K3 -0.00098 -0.00076 0.00174
K4 0.00067 -0.00082 0.00216
K5 0.00166 -0.00137 -0.00553
K6 0.00034 -0.00054 0.00158
K7 -0.00018 -0.00041 0.00023
K8 0.00006 0.00055 -0.00484
Sb1 0.00242 0.00027 0.00858
Sb2 0.00150 0.00048 -0.00372
Sb3 0.01306 -0.05579 0.08948
Sb4 0.00021 -0.00026 -0.00339
Sb5 0.06698 0.03278 0.09793
Sb6 -0.00108 -0.00029 -0.00281
Sb7 -0.00764 -0.00202 0.00591
Sb8 -0.00017 0.00050 -0.00371
Sb9 -0.00317 0.00423 0.00449
Sb10 0.00322 -0.00027 -0.00391
Sb11 0.00263 -0.00535 0.00960
Sb12 -0.00189 0.00197 -0.00198
Au1 -0.00082 0.00054 0.00192
Au2 0.00050 0.00058 0.00144
Tl1 0.00684 0.00333 0.00744
Tl2 0.00073 0.00176 -0.00347

O10 moved by -0.00335 0.00012 -0.01462
O1 -0.00183 -0.00108 -0.00007
O2 0.00053 -0.00115 -0.00198
O3 -0.00082 0.00230 -0.00332
O4 -0.00060 0.00680 0.00039
O5 -0.02815 0.01972 -0.05747
O6 0.00855 0.00531 0.00104
O7 0.00076 -0.00047 -0.00182
O8 0.00011 0.00102 -0.00056
O9 0.00006 0.00014 -0.00252
O10 0.11866 -0.03244 0.23515
O11 0.00225 -0.00120 0.00540
O12 -0.00708 -0.00669 0.00879
O13 -0.00017 0.00009 -0.00182
O14 0.00053 -0.00143 -0.00227
O15 -0.00049 -0.00112 -0.00187
O16 -0.00048 -0.00062 0.00268
O17 -0.00104 0.00068 -0.00006
O18 -0.00855 -0.00311 -0.00037
O19 0.00008 -0.00141 -0.00285
O20 -0.00059 0.00010 -0.00224
O21 0.00006 0.00087 -0.00222
O22 0.00126 0.00075 0.00189
O23 -0.00325 0.00048 0.00453
O24 -0.00371 -0.00198 0.00537
O25 0.00078 0.00070 -0.00357
O26 -0.00026 0.00104 -0.00005
O27 -0.00293 0.00192 -0.00818
O28 -0.00085 -0.01302 -0.00063
O29 -0.00018 -0.00103 0.00167
O30 0.00038 -0.00062 0.00044
O31 -0.00051 -0.00066 -0.00058
O32 -0.00074 -0.00155 -0.00244
O33 0.00077 0.00190 -0.00272
O34 -0.00064 -0.00068 0.00355
O35 0.00255 0.00303 0.00750
O36 0.00108 0.00142 0.00253
K1 0.00311 -0.00146 -0.00009
K2 -0.00155 -0.00061 0.00715
K3 0.00012 -0.00009 0.00524
K4 -0.00178 0.00044 -0.00033
K5 -0.00228 0.00048 -0.00080
K6 0.00036 -0.00017 0.00563
K7 0.00038 0.00124 -0.00185
K8 0.00031 0.00063 -0.00206
Sb1 -0.00040 -0.00241 -0.01431
Sb2 -0.00007 -0.00039 0.00333
Sb3 -0.01371 0.05023 -0.08839
Sb4 0.00116 -0.00135 0.00377
Sb5 -0.06256 -0.02593 -0.09555
Sb6 0.00024 0.00118 0.00365
Sb7 0.00887 -0.00079 -0.00243
Sb8 -0.00065 0.00155 0.00544
Sb9 0.00108 -0.00406 -0.00696
Sb10 -0.00092 -0.00062 0.00778
Sb11 -0.00174 0.00699 -0.01054
Sb12 0.00220 -0.00013 0.00615
Au1 -0.00043 0.00083 -0.00102
Au2 0.00040 -0.00037 -0.00151
Tl1 -0.00760 -0.00358 -0.00277
Tl2 -0.00012 0.00038 -0.00088

O11 moved by 0.01500 0.00000 0.00000
O1 -0.00156 -0.00149 0.00050
O2 -0.00022 -0.00055 0.00006
O3 0.00001 0.00021 -0.00060
O4 -0.00417 0.01050 -0.03079
O5 -0.00486 -0.00165 0.00041
O6 0.00380 -0.00227 -0.00617
O7 -0.00018 -0.00078 0.00051
O8 0.00014 0.00120 0.00079
O9 0.00032 -0.00053 -0.00097
O10 -0.00266 -0.00887 -0.00165
O11 -0.15142 0.05795 0.08483
O12 0.02611 -0.00826 -0.00498
O13 0.00075 -0.00015 -0.00170
O14 0.00052 0.00065 -0.00111
O15 -0.00144 -0.00089 -0.00162
O16 0.00215 0.00048 -0.00006
O17 -0.00258 -0.00004 -0.00069
O18 -0.00067 0.00035 0.00119
O19 0.00033 -0.00074 -0.00081
O20 -0.00010 0.00023 -0.00119
O21 0.00049 0.00103 -0.00056
O22 -0.00083 0.00570 -0.00153
O23 0.00229 -0.00159 -0.00070
O24 0.00048 0.00238 0.00163
O25 -0.00021 0.00105 -0.00151
O26 -0.00072 -0.00008 -0.00051
O27 -0.00015 -0.00052 -0.00051
O28 0.00150 -0.00418 -0.00058
O29 0.00401 0.00201 -0.00027
O30 0.00616 -0.00861 0.00790
O31 -0.00033 -0.00043 0.00058
O32 -0.00082 -0.00101 0.00081
O33 0.00021 0.00046 0.00131
O34 0.00975 0.00326 0.00246
O35 0.00292 -0.00228 0.00178
O36 0.01433 -0.01444 -0.00214
K1 0.00114 -0.00078 -0.00421
K2 -0.00010 0.00121 0.00441
K3 -0.00045 -0.00067 0.00376
K4 0.00841 0.00314 -0.00540
K5 -0.00027 0.00069 -0.00307
K6 -0.00014 -0.00026 0.00303
K7 -0.00163 -0.00027 -0.00232
K8 -0.00122 -0.00037 -0.00231
Sb1 -0.01524 -0.00049 0.00336
Sb2 0.00109 -0.00028 0.00010
Sb3 0.07914 -0.03304 -0.04543
Sb4 -0.00078 -0.00099 0.00167
Sb5 0.00434 0.00602 0.00117
Sb6 -0.00068 0.00009 0.00208
Sb7 -0.00183 -0.00229 0.00250
Sb8 0.00069 0.00087 0.00114
Sb9 0.04030 -0.00802 -0.00833
Sb10 0.00140 0.00091 0.00277
Sb11 -0.01685 0.00158 -0.00315
Sb12 -0.00020 0.00072 0.00250
Au1 -0.00055 0.00075 -0.00037
Au2 0.00062 0.00027 0.00488
Tl1 -0.00107 0.00222 -0.00060
Tl2 0.00053 0.00092 -0.00227

O11 moved by -0.01500 0.00000 0.00000
O1 -0.00151 -0.00170 0.00045
O2 0.00021 -0.00045 -0.00053
O3 -0.00089 -0.00024 -0.00020
O4 0.00422 -0.01139 0.03000
O5 0.00548 0.00033 -0.00069
O6 -0.00404 0.00256 0.00465
O7 0.00064 -0.00075 0.00035
O8 0.00032 0.00101 0.00114
O9 -0.00007 -0.00099 0.00093
O10 0.00321 0.01048 0.00160
O11 0.15488 -0.06263 -0.08889
O12 -0.02668 0.00839 0.00775
O13 -0.00024 0.00046 0.00025
O14 -0.00010 -0.00066 0.00046
O15 0.00011 -0.00108 0.00019
O16 -0.00107 -0.00011 0.00016
O17 0.00157 0.00050 -0.00250
O18 -0.00088 -0.00009 -0.00054
O19 -0.00044 -0.00061 0.00050
O20 -0.00057 0.00018 0.00008
O21 0.00052 0.00058 0.00017
O22 0.00445 -0.00350 -0.00061
O23 -0.00311 0.00226 -0.00082
O24 0.00049 -0.00201 -0.00036
O25 0.00034 0.00135 -0.00168
O26 -0.00083 0.00081 0.00290
O27 -0.00049 -0.00013 -0.00129
O28 -0.00365 0.00245 -0.00059
O29 -0.00413 -0.00193 -0.00045
O30 -0.00777 0.00703 -0.01181
O31 -0.00107 -0.00041 0.00209
O32 -0.00019 -0.00076 0.00139
O33 0.00057 0.00108 0.00137
O34 -0.00939 -0.00345 0.00048
O35 -0.00144 0.00138 0.00130
O36 -0.01318 0.01511 -0.00059
K1 -0.00005 0.00101 -0.00138
K2 -0.00025 -0.00009 0.00142
K3 -0.00040 -0.00017 0.00321
K4 -0.00919 -0.00327 0.00683
K5 -0.00036 -0.00158 -0.00329
K6 0.00084 -0.00045 0.00417
K7 0.00184 0.00112 0.00076
K8 0.00157 0.00154 -0.00459
Sb1 0.01748 -0.00173 -0.00929
Sb2 0.00034 0.00037 -0.00049
Sb3 -0.08259 0.03522 0.04908
Sb4 0.00213 -0.00061 -0.00129
Sb5 -0.00527 -0.00351 -0.00216
Sb6 -0.00016 0.00080 -0.00122
Sb7 0.00305 -0.00069 0.00092
Sb8 -0.00150 0.00118 0.00061
Sb9 -0.04255 0.00901 0.00517
Sb10 0.00091 -0.00177 0.00111
Sb11 0.01779 0.00012 0.00210
Sb12 0.00051 0.00111 0.00165
Au1 -0.00070 0.00063 0.00126
Au2 0.00029 -0.00005 -0.00487
Tl1 0.00089 -0.00245 0.00574
Tl2 0.00005 0.00121 -0.00206

O11 moved by 0.00745 0.01302 0.00000
O1 -0.00128 -0.00156 0.00270
O2 -0.00013 -0.00108 -0.00025
O3 -0.00009 0.00049 -0.00104
O4 0.00687 -0.01000 -0.02999
O5 -0.00260 0.00738 0.00971
O6 -0.00199 -0.00174 0.00054
O7 -0.00007 -0.00128 0.00038
O8 0.00041 0.00146 0.00138
O9 0.00034 -0.00079 -0.00079
O10 -0.00665 0.02037 0.00189
O11 -0.02502 -0.17887 0.09824
O12 0.00239 -0.00525 0.00011
O13 0.00064 -0.00055 -0.00157
O14 0.00072 0.00089 -0.00089
O15 -0.00109 -0.00118 -0.00181
O16 0.00152 0.00130 -0.00007
O17 -0.00042 0.00425 -0.00520
O18 0.00238 0.00256 0.00053
O19 0.00011 -0.00060 -0.00042
O20 -0.00020 -0.00011 -0.00099
O21 0.00056 0.00097 -0.00044
O22 0.00773 0.02545 -0.00524
O23 -0.00052 0.00295 -0.00099
O24 0.00759 0.00672 0.00059
O25 -0.00007 0.00150 -0.00158
O26 -0.00089 0.00038 0.00200
O27 -0.00078 0.00018 -0.00116
O28 -0.00232 0.00307 -0.00022
O29 0.00017 -0.00005 0.00038
O30 -0.00439 -0.00459 -0.00110
O31 -0.00065 -0.00017 0.00141
O32 -0.00063 -0.00098 0.00136
O33 0.00018 0.00103 0.00151
O34 0.00194 -0.00115 0.00236
O35 0.00044 0.00253 0.00100
O36 -0.00795 0.00227 -0.00285
K1 0.00003 0.00110 -0.00443
K2 0.00017 0.00179 0.00308
K3 -0.00069 -0.00091 0.00360
K4 0.00670 0.00493 -0.00466
K5 0.00060 -0.00094 -0.00340
K6 0.00043 -0.00039 0.00356
K7 -0.00082 0.00084 -0.00100
K8 -0.00125 -0.00009 -0.00263
Sb1 -0.00073 -0.00219 -0.00213
Sb2 -0.00025 0.00109 -0.00056
Sb3 0.01701 0.03786 -0.00981
Sb4 0.00063 0.00009 0.00053
Sb5 -0.00921 -0.01443 -0.00305
Sb6 -0.00085 0.00033 0.00168
Sb7 -0.00635 -0.01528 0.00840
Sb8 0.00046 0.00142 0.00139
Sb9 0.00815 0.10876 -0.06272
Sb10 0.00128 -0.00129 0.00176
Sb11 0.00567 0.00218 0.00132
Sb12 0.00030 -0.00109 0.00139
Au1 -0.00031 0.00144 -0.00394
Au2 0.00047 0.00028 -0.00171
Tl1 0.00259 -0.00081 0.00460
Tl2 -0.00030 -0.00048 -0.00076

O11 moved by -0.00745 -0.01302 0.00000
O1 -0.00179 -0.00162 -0.00180
O2 0.00012 0.00008 -0.00022
O3 -0.00080 -0.00051 0.00025
O4 -0.00715 0.00972 0.02921
O5 0.00310 -0.00860 -0.00986
O6 0.00171 0.00202 -0.00214
O7 0.00053 -0.00024 0.00048
O8 0.00005 0.00074 0.00054
O9 -0.00009 -0.00072 0.00075
O10 0.00698 -0.01873 -0.00196
O11 0.02252 0.18546 -0.10340
O12 -0.00200 0.00517 0.00253
O13 -0.00012 0.00085 0.00012
O14 -0.00031 -0.00091 0.00024
O15 -0.00025 -0.00078 0.00038
O16 -0.00041 -0.00097 0.00017
O17 -0.00056 -0.00375 0.00206
O18 -0.00397 -0.00231 0.00016
O19 -0.00023 -0.00075 0.00010
O20 -0.00047 0.00052 -0.00012
O21 0.00045 0.00064 0.00005
O22 -0.00445 -0.02417 0.00311
O23 -0.00020 -0.00244 -0.00053
O24 -0.00666 -0.00635 0.00070
O25 0.00020 0.00090 -0.00161
O26 -0.00066 0.00035 0.00039
O27 0.00015 -0.00083 -0.00063
O28 0.00016 -0.00478 -0.00096
O29 -0.00026 0.00015 -0.00114
O30 0.00276 0.00319 -0.00296
O31 -0.00075 -0.00068 0.00127
O32 -0.00038 -0.00079 0.00083
O33 0.00060 0.00051 0.00116
O34 -0.00154 0.00100 0.00058
O35 0.00103 -0.00342 0.00208
O36 0.00918 -0.00138 0.00014
K1 0.00105 -0.00086 -0.00116
K2 -0.00051 -0.00067 0.00275
K3 -0.00016 0.00007 0.00337
K4 -0.00746 -0.00521 0.00615
K5 -0.00123 0.00005 -0.00296
K6 0.00027 -0.00032 0.00364
K7 0.00102 -0.00002 -0.00059
K8 0.00161 0.00125 -0.00427
Sb1 0.00277 0.00014 -0.00360
Sb2 0.00169 -0.00102 0.00019
Sb3 -0.01673 -0.03997 0.00926
Sb4 0.00072 -0.00170 -0.00014
Sb5 0.00843 0.01690 0.00207
Sb6 0.00001 0.00057 -0.00083
Sb7 0.00751 0.01255 -0.00518
Sb8 -0.00127 0.00063 0.00036
Sb9 -0.00813 -0.11474 0.06493
Sb10 0.00103 0.00043 0.00211
Sb11 -0.00474 -0.00063 -0.00239
Sb12 0.00000 0.00295 0.00280
Au1 -0.00095 -0.00010 0.00494
Au2 0.00044 -0.00007 0.00172
Tl1 -0.00278 0.00062 0.00050
Tl2 0.00090 0.00261 -0.00356

O11 moved by 0.00335 -0.00012 0.01462
O1 -0.00130 -0.00117 0.00207
O2 0.00034 -0.00031 0.00135
O3 -0.00024 -0.00048 0.00093
O4 -0.03038 -0.01456 0.04231
O5 -0.00180 0.00914 -0.00106
O6 -0.00550 0.00213 -0.00267
O7 0.00030 -0.00059 0.00229
O8 0.00060 0.00097 0.00245
O9 0.00018 -0.00118 0.00226
O10 0.00096 -0.00873 -0.00665
O11 0.05090 0.08258 -0.21648
O12 0.01053 -0.00198 -0.00682
O13 -0.00012 0.00068 0.00068
O14 -0.00004 -0.00011 0.00107
O15 -0.00089 -0.00128 0.00181
O16 0.00068 0.00036 -0.00127
O17 -0.00192 -0.00643 -0.00295
O18 0.00015 -0.00024 -0.00177
O19 -0.00063 -0.00041 0.00127
O20 -0.00052 0.00071 0.00108
O21 0.00077 0.00041 0.00157
O22 0.00402 0.00844 -0.00765
O23 0.00007 0.00001 -0.00285
O24 0.00119 -0.00003 -0.00208
O25 0.00055 0.00103 -0.00055
O26 -0.00100 0.00051 0.00208
O27 -0.00058 -0.00031 0.00014
O28 0.00001 -0.00165 -0.00282
O29 0.00091 0.00131 -0.00248
O30 0.00937 -0.00862 -0.00117
O31 -0.00098 -0.00063 0.00271
O32 -0.00007 -0.00063 0.00271
O33 0.00024 0.00060 0.00258
O34 0.00166 0.00131 -0.00126
O35 0.00075 -0.00099 -0.00026
O36 -0.00407 0.00297 -0.00678
K1 -0.00113 -0.00099 -0.00507
K2 0.00029 -0.00072 0.00002
K3 -0.00056 -0.00003 0.00254
K4 -0.00462 -0.00271 0.00670
K5 -0.00009 -0.00018 -0.00390
K6 0.00013 -0.00025 0.00214
K7 -0.00107 0.00010 -0.00099
K8 0.00200 0.00162 -0.00504
Sb1 0.00013 -0.00107 0.00437
Sb2 -0.00035 0.00048 -0.00348
Sb3 -0.03318 0.01769 0.07931
Sb4 0.00124 -0.00087 -0.00271
Sb5 0.00039 -0.00119 0.01013
Sb6 0.00071 0.00034 -0.00295
Sb7 0.00093 -0.00137 0.00880
Sb8 -0.00165 0.00153 -0.00281
Sb9 0.00716 -0.07923 0.10097
Sb10 0.00122 -0.00054 -0.00056
Sb11 -0.00539 0.00288 0.00968
Sb12 0.00072 0.00041 -0.00093
Au1 -0.00089 -0.00067 0.00019
Au2 0.00106 -0.00034 0.00003
Tl1 -0.00114 0.00051 0.00258
Tl2 -0.00007 0.00177 -0.00281

O11 moved by -0.00335 0.00012 -0.01462
O1 -0.00177 -0.00203 -0.00114
O2 -0.00035 -0.00069 -0.00181
O3 -0.00065 0.00045 -0.00171
O4 0.02895 0.01338 -0.04207
O5 0.00232 -0.01035 0.00076
O6 0.00519 -0.00181 0.00107
O7 0.00017 -0.00093 -0.00142
O8 -0.00014 0.00122 -0.00053
O9 0.00007 -0.00034 -0.00228
O10 -0.00043 0.01013 0.00661
O11 -0.04883 -0.07783 0.21230
O12 -0.01022 0.00187 0.00947
O13 0.00064 -0.00037 -0.00213
O14 0.00046 0.00010 -0.00170
O15 -0.00044 -0.00068 -0.00325
O16 0.00041 -0.00001 0.00135
O17 0.00093 0.00682 -0.00021
O18 -0.00172 0.00048 0.00241
O19 0.00052 -0.00094 -0.00158
O20 -0.00015 -0.00030 -0.00218
O21 0.00023 0.00121 -0.00196
O22 -0.00049 -0.00631 0.00551
O23 -0.00084 0.00057 0.00132
O24 -0.00024 0.00037 0.00335
O25 -0.00043 0.00138 -0.00263
O26 -0.00055 0.00021 0.00032
O27 -0.00005 -0.00034 -0.00193
O28 -0.00215 -0.00009 0.00162
O29 -0.00102 -0.00120 0.00170
O30 -0.01083 0.00700 -0.00282
O31 -0.00043 -0.00022 -0.00003
O32 -0.00094 -0.00114 -0.00051
O33 0.00054 0.00095 0.00010
O34 -0.00129 -0.00145 0.00418
O35 0.00072 0.00009 0.00334
O36 0.00511 -0.00201 0.00408
K1 0.00219 0.00122 -0.00053
K2 -0.00064 0.00181 0.00578
K3 -0.00028 -0.00081 0.00443
K4 0.00374 0.00244 -0.00495
K5 -0.00055 -0.00071 -0.00246
K6 0.00057 -0.00046 0.00505
K7 0.00129 0.00073 -0.00060
K8 -0.00162 -0.00044 -0.00187
Sb1 0.00197 -0.00106 -0.01006
Sb2 0.00178 -0.00038 0.00308
Sb3 0.03160 -0.01851 -0.07928
Sb4 0.00012 -0.00073 0.00306
Sb5 -0.00124 0.00374 -0.01101
Sb6 -0.00156 0.00054 0.00379
Sb7 0.00027 -0.00150 -0.00535
Sb8 0.00084 0.00050 0.00456
Sb9 -0.00891 0.07432 -0.10178
Sb10 0.00109 -0.00033 0.00442
Sb11 0.00630 -0.00126 -0.01060
Sb12 -0.00042 0.00143 0.00509
Au1 -0.00035 0.00209 0.00071
Au2 -0.00016 0.00057 -0.00005
Tl1 0.00097 -0.00072 0.00250
Tl2 0.00067 0.00035 -0.00153

O12 moved by 0.01500 0.00000 0.00000
O1 -0.00166 -0.00153 0.00001
O2 -0.00062 -0.00075 -0.00009
O3 -0.00063 0.00093 0.00075
O4 0.00665 -0.00736 0.00961
O5 0.00354 0.00429 0.00578
O6 -0.02482 0.00081 0.00072
O7 0.00045 -0.00072 0.00053
O8 0.00009 0.00106 0.00090
O9 -0.00016 -0.00096 0.00058
O10 0.01433 0.02170 0.00435
O11 0.02692 -0.01260 0.00406
O12 -0.27873 -0.01713 -0.02594
O13 0.00071 -0.00006 -0.00010
O14 0.00020 -0.00034 -0.00033
O15 -0.00034 -0.00092 -0.00111
O16 0.00364 -0.00472 -0.00530
O17 -0.00021 -0.00459 -0.00259
O18 0.00013 0.00005 0.00026
O19 -0.00029 -0.00081 -0.00003
O20 -0.00044 0.00024 -0.00058
O21 0.00058 0.00084 -0.00049
O22 0.00171 -0.00670 -0.00157
O23 0.01441 -0.02169 -0.00464
O24 0.00656 0.00015 0.00041
O25 -0.00017 0.00128 -0.00083
O26 -0.00069 0.00056 0.00118
O27 -0.00041 -0.00020 -0.00163
O28 -0.00066 0.00338 0.00016
O29 0.00533 0.00656 -0.00937
O30 0.00820 -0.00080 -0.00213
O31 -0.00064 -0.00035 0.00144
O32 -0.00023 -0.00084 0.00141
O33 0.00047 0.00108 0.00110
O34 0.03039 0.01425 -0.00241
O35 0.00080 0.00899 0.00144
O36 0.00664 0.00051 -0.00152
K1 -0.00141 0.00009 -0.00286
K2 0.00019 0.00008 0.00172
K3 -0.00046 -0.00011 0.00363
K4 -0.00434 -0.00024 0.00093
K5 -0.00002 -0.00046 -0.00318
K6 -0.00011 -0.00082 0.00438
K7 0.00762 0.00471 0.00593
K8 0.00241 0.00068 -0.00364
Sb1 0.09129 -0.01577 -0.03841
Sb2 0.00140 -0.00001 -0.00074
Sb3 0.11922 0.02540 0.04990
Sb4 0.00074 -0.00112 -0.00058
Sb5 -0.01075 -0.01058 -0.00588
Sb6 -0.00082 0.00110 0.00047
Sb7 -0.00936 0.01038 0.00723
Sb8 -0.00047 0.00074 0.00102
Sb9 -0.01292 0.02340 -0.00587
Sb10 0.00062 -0.00071 0.00171
Sb11 -0.01023 -0.02258 0.00541
Sb12 0.00030 0.00118 0.00236
Au1 -0.00074 0.00104 0.00121
Au2 0.00048 -0.00002 0.00010
Tl1 0.00616 -0.00028 0.00244
Tl2 0.00015 0.00031 -0.00130

O12 moved by -0.01500 0.00000 0.00000
O1 -0.00141 -0.00167 0.00091
O2 0.00060 -0.00024 -0.00038
O3 -0.00027 -0.00095 -0.00154
O4 -0.00698 0.00651 -0.01036
O5 -0.00307 -0.00562 -0.00610
O6 0.02440 -0.00079 -0.00284
O7 0.00001 -0.00080 0.00034
O8 0.00037 0.00113 0.00102
O9 0.00041 -0.00055 -0.00061
O10 -0.01367 -0.01983 -0.00443
O11 -0.02587 0.01257 -0.00493
O12 0.27715 0.01057 0.01657
O13 -0.00019 0.00037 -0.00135
O14 0.00022 0.00032 -0.00032
O15 -0.00099 -0.00104 -0.00034
O16 -0.00247 0.00501 0.00538
O17 -0.00078 0.00496 -0.00053
O18 -0.00169 0.00020 0.00041
O19 0.00018 -0.00053 -0.00030
O20 -0.00022 0.00017 -0.00052
O21 0.00043 0.00078 0.00011
O22 0.00182 0.00877 -0.00057
O23 -0.01531 0.02270 0.00309
O24 -0.00561 0.00020 0.00086
O25 0.00029 0.00112 -0.00235
O26 -0.00087 0.00016 0.00122
O27 -0.00020 -0.00045 -0.00014
O28 -0.00150 -0.00511 -0.00133
O29 -0.00543 -0.00653 0.00878
O30 -0.00985 -0.00069 -0.00193
O31 -0.00076 -0.00050 0.00124
O32 -0.00078 -0.00093 0.00079
O33 0.00030 0.00046 0.00158
O34 -0.03094 -0.01470 0.00534
O35 0.00070 -0.00988 0.00164
O36 -0.00561 0.00040 -0.00121
K1 0.00248 0.00014 -0.00275
K2 -0.00051 0.00101 0.00411
K3 -0.00039 -0.00072 0.00333
K4 0.00321 -0.00014 0.00099
K5 -0.00061 -0.00038 -0.00317
K6 0.00082 0.00011 0.00280
K7 -0.00738 -0.00397 -0.00767
K8 -0.00204 0.00048 -0.00327
Sb1 -0.09610 0.01660 0.03860
Sb2 0.00004 0.00009 0.00035
Sb3 -0.11030 -0.02354 -0.04350
Sb4 0.00063 -0.00048 0.00094
Sb5 0.00984 0.01306 0.00489
Sb6 -0.00004 -0.00023 0.00038
Sb7 0.01057 -0.01321 -0.00390
Sb8 -0.00033 0.00128 0.00072
Sb9 0.01081 -0.02292 0.00318
Sb10 0.00171 -0.00015 0.00214
Sb11 0.01114 0.02433 -0.00651
Sb12 -0.00001 0.00069 0.00181
Au1 -0.00050 0.00033 -0.00026
Au2 0.00043 0.00023 -0.00008
Tl1 -0.00634 0.00006 0.00266
Tl2 0.00045 0.00182 -0.00301

O12 moved by 0.00745 0.01302 0.00000
O1 -0.00180 -0.00113 0.00079
O2 -0.00076 -0.00123 0.00051
O3 -0.00036 0.00134 0.00092
O4 -0.00320 -0.00467 -0.00145
O5 0.00372 0.00130 0.00442
O6 -0.01198 -0.00031 0.02738
O7 0.00027 -0.00086 0.00053
O8 -0.00001 0.00147 0.00119
O9 0.00005 -0.00101 0.00024
O10 0.01918 0.01989 0.00553
O11 0.00609 -0.00727 0.00172
O12 -0.15302 -0.10699 -0.09722
O13 0.00097 -0.00014 0.00000
O14 -0.00007 -0.00031 -0.00012
O15 -0.00049 -0.00115 -0.00074
O16 0.00022 -0.00259 -0.00116
O17 -0.00048 0.00032 -0.00209
O18 -0.00041 0.00165 0.00048
O19 -0.00049 -0.00089 0.00032
O20 -0.00036 0.00010 -0.00063
O21 0.00055 0.00057 -0.00037
O22 0.00062 0.00166 -0.00124
O23 -0.00540 -0.00153 0.00042
O24 0.00331 0.00120 0.00104
O25 0.00095 0.00078 -0.00240
O26 -0.00030 0.00099 0.00069
O27 -0.00185 0.00018 -0.00306
O28 -0.00057 0.00360 -0.00054
O29 0.00813 0.00246 -0.01034
O30 0.00364 0.00040 -0.00207
O31 -0.00039 -0.00007 0.00107
O32 -0.00022 -0.00114 0.00112
O33 0.00053 0.00149 0.00072
O34 0.02387 0.00606 -0.00061
O35 0.00254 0.01023 0.00110
O36 0.00362 0.00200 0.00011
K1 -0.00046 0.00076 -0.00248
K2 -0.00060 0.00106 0.00197
K3 -0.00026 -0.00058 0.00358
K4 -0.00250 0.00034 0.00041
K5 -0.00013 -0.00193 -0.00379
K6 -0.00001 -0.00086 0.00457
K7 0.00738 0.00594 0.00725
K8 0.00128 0.00038 -0.00166
Sb1 0.02274 0.03416 0.00797
Sb2 0.00131 -0.00032 -0.00111
Sb3 0.09312 0.05606 0.05649
Sb4 -0.00032 -0.00152 -0.00031
Sb5 -0.00954 -0.01207 -0.00724
Sb6 -0.00047 0.00159 -0.00009
Sb7 -0.00035 -0.00262 0.00048
Sb8 -0.00031 0.00252 0.00092
Sb9 -0.00178 0.00525 -0.00392
Sb10 0.00035 -0.00117 0.00303
Sb11 -0.01013 -0.01739 0.00265
Sb12 0.00141 -0.00015 0.00197
Au1 -0.00049 0.00067 -0.00025
Au2 0.00063 0.00057 -0.00051
Tl1 0.00334 0.00308 0.00549
Tl2 -0.00033 -0.00014 -0.00165

O12 moved by -0.00745 -0.01302 0.00000
O1 -0.00127 -0.00206 0.00014
O2 0.00075 0.00024 -0.00097
O3 -0.00052 -0.00137 -0.00172
O4 0.00281 0.00391 0.00050
O5 -0.00324 -0.00266 -0.00471
O6 0.01131 0.00036 -0.02880
O7 0.00019 -0.00066 0.00034
O8 0.00047 0.00072 0.00073
O9 0.00020 -0.00051 -0.00028
O10 -0.01807 -0.01780 -0.00553
O11 -0.00569 0.00738 -0.00261
O12 0.14725 0.10616 0.09662
O13 -0.00045 0.00045 -0.00144
O14 0.00049 0.00028 -0.00053
O15 -0.00084 -0.00081 -0.00069
O16 0.00093 0.00289 0.00121
O17 -0.00052 0.00005 -0.00106
O18 -0.00113 -0.00141 0.00018
O19 0.00038 -0.00046 -0.00064
O20 -0.00031 0.00031 -0.00048
O21 0.00046 0.00104 -0.00002
O22 0.00295 0.00038 -0.00087
O23 0.00473 0.00197 -0.00199
O24 -0.00225 -0.00086 0.00024
O25 -0.00082 0.00161 -0.00079
O26 -0.00125 -0.00026 0.00170
O27 0.00121 -0.00082 0.00125
O28 -0.00161 -0.00530 -0.00061
O29 -0.00835 -0.00236 0.00975
O30 -0.00531 -0.00187 -0.00202
O31 -0.00101 -0.00078 0.00161
O32 -0.00079 -0.00063 0.00108
O33 0.00025 0.00005 0.00195
O34 -0.02390 -0.00616 0.00350
O35 -0.00110 -0.01111 0.00198
O36 -0.00261 -0.00102 -0.00278
K1 0.00153 -0.00052 -0.00311
K2 0.00027 0.00004 0.00386
K3 -0.00059 -0.00026 0.00339
K4 0.00136 -0.00072 0.00147
K5 -0.00049 0.00106 -0.00256
K6 0.00072 0.00015 0.00263
K7 -0.00738 -0.00525 -0.00936
K8 -0.00092 0.00079 -0.00526
Sb1 -0.02029 -0.03646 -0.01409
Sb2 0.00012 0.00041 0.00073
Sb3 -0.08714 -0.05700 -0.05266
Sb4 0.00169 -0.00009 0.00069
Sb5 0.00853 0.01453 0.00615
Sb6 -0.00037 -0.00071 0.00094
Sb7 0.00140 -0.00016 0.00295
Sb8 -0.00050 -0.00049 0.00083
Sb9 -0.00028 -0.00492 0.00127
Sb10 0.00196 0.00031 0.00084
Sb11 0.01116 0.01894 -0.00369
Sb12 -0.00110 0.00200 0.00220
Au1 -0.00077 0.00071 0.00117
Au2 0.00028 -0.00037 0.00050
Tl1 -0.00345 -0.00316 -0.00046
Tl2 0.00092 0.00227 -0.00265

O12 moved by 0.00335 -0.00012 0.01462
O1 -0.00132 -0.00138 0.00139
O2 -0.00085 -0.00058 0.00204
O3 -0.00069 0.00092 0.00248
O4 0.01234 -0.00722 0.00143
O5 0.00639 0.00464 0.00011
O6 -0.00402 0.03542 0.05540
O7 -0.00013 -0.00050 0.00236
O8 0.00019 0.00162 0.00273
O9 0.00019 -0.00154 0.00242
O10 0.00103 0.00260 -0.00606
O11 -0.00013 -0.00047 -0.00616
O12 -0.08491 -0.10115 -0.24082
O13 0.00112 -0.00064 0.00144
O14 0.00016 0.00026 0.00097
O15 -0.00091 -0.00117 0.00023
O16 -0.00450 0.00377 -0.00213
O17 -0.00091 -0.00161 -0.00429
O18 -0.00061 0.00038 -0.00085
O19 -0.00033 -0.00025 0.00284
O20 -0.00014 -0.00003 0.00172
O21 0.00008 0.00065 0.00139
O22 0.00149 -0.00035 -0.00454
O23 0.00448 -0.00669 -0.00818
O24 0.00177 0.00047 -0.00146
O25 -0.00100 0.00202 0.00104
O26 -0.00151 -0.00003 0.00387
O27 0.00164 -0.00047 0.00266
O28 -0.00048 -0.00039 -0.00272
O29 -0.00871 -0.00365 -0.00290
O30 0.00117 -0.00148 -0.00536
O31 -0.00108 -0.00041 0.00333
O32 0.00015 -0.00037 0.00330
O33 0.00084 0.00036 0.00388
O34 0.01325 0.00503 -0.00659
O35 0.00096 0.00198 -0.00163
O36 0.00180 -0.00020 -0.00584
K1 0.00004 0.00000 -0.00393
K2 -0.00182 0.00082 -0.00139
K3 0.00007 -0.00055 0.00211
K4 -0.00156 0.00046 0.00182
K5 -0.00018 -0.00332 -0.00528
K6 0.00048 -0.00032 0.00207
K7 0.00998 0.00886 0.01436
K8 0.00069 0.00288 -0.00594
Sb1 -0.01890 0.02302 0.07903
Sb2 0.00113 -0.00051 -0.00443
Sb3 0.08085 0.03584 0.10207
Sb4 0.00105 0.00030 -0.00448
Sb5 -0.00358 -0.00409 0.00431
Sb6 -0.00028 0.00138 -0.00303
Sb7 -0.00050 -0.00222 0.00886
Sb8 0.00052 0.00070 -0.00272
Sb9 -0.00905 0.00843 0.00976
Sb10 0.00103 -0.00088 -0.00278
Sb11 0.00344 -0.00143 0.01252
Sb12 -0.00133 0.00039 -0.00170
Au1 -0.00068 0.00033 0.00141
Au2 0.00040 -0.00126 0.00074
Tl1 0.00051 0.00136 0.00075
Tl2 0.00087 0.00029 -0.00157

O12 moved by -0.00335 0.00012 -0.01462
O1 -0.00175 -0.00181 -0.00045
O2 0.00085 -0.00041 -0.00251
O3 -0.00019 -0.00096 -0.00329
O4 -0.01248 0.00640 -0.00232
O5 -0.00585 -0.00593 -0.00047
O6 0.00341 -0.03379 -0.05513
O7 0.00060 -0.00102 -0.00151
O8 0.00027 0.00058 -0.00080
O9 0.00006 0.00003 -0.00246
O10 -0.00062 -0.00124 0.00593
O11 0.00036 0.00073 0.00524
O12 0.08061 0.09725 0.23900
O13 -0.00061 0.00096 -0.00289
O14 0.00025 -0.00028 -0.00160
O15 -0.00041 -0.00079 -0.00166
O16 0.00558 -0.00345 0.00218
O17 -0.00010 0.00198 0.00113
O18 -0.00095 -0.00014 0.00148
O19 0.00021 -0.00109 -0.00315
O20 -0.00053 0.00044 -0.00283
O21 0.00093 0.00097 -0.00179
O22 0.00207 0.00240 0.00244
O23 -0.00506 0.00710 0.00664
O24 -0.00079 -0.00013 0.00273
O25 0.00114 0.00037 -0.00422
O26 -0.00003 0.00077 -0.00150
O27 -0.00228 -0.00019 -0.00445
O28 -0.00166 -0.00131 0.00152
O29 0.00862 0.00380 0.00206
O30 -0.00279 0.00002 0.00125
O31 -0.00032 -0.00044 -0.00066
O32 -0.00116 -0.00140 -0.00110
O33 -0.00006 0.00118 -0.00121
O34 -0.01284 -0.00514 0.00960
O35 0.00052 -0.00286 0.00473
O36 -0.00078 0.00121 0.00321
K1 0.00103 0.00024 -0.00164
K2 0.00146 0.00029 0.00720
K3 -0.00091 -0.00029 0.00487
K4 0.00043 -0.00084 0.00003
K5 -0.00045 0.00242 -0.00107
K6 0.00022 -0.00040 0.00514
K7 -0.01042 -0.00876 -0.01699
K8 -0.00031 -0.00170 -0.00095
Sb1 0.01923 -0.02440 -0.08432
Sb2 0.00028 0.00060 0.00406
Sb3 -0.07377 -0.03495 -0.09911
Sb4 0.00032 -0.00190 0.00488
Sb5 0.00273 0.00659 -0.00515
Sb6 -0.00055 -0.00050 0.00387
Sb7 0.00162 -0.00053 -0.00536
Sb8 -0.00134 0.00133 0.00447
Sb9 0.00694 -0.00817 -0.01228
Sb10 0.00128 0.00003 0.00666
Sb11 -0.00261 0.00289 -0.01351
Sb12 0.00163 0.00145 0.00585
Au1 -0.00057 0.00105 -0.00051
Au2 0.00050 0.00146 -0.00078
Tl1 -0.00068 -0.00151 0.00428
Tl2 -0.00028 0.00185 -0.00279

O13 moved by 0.01500 0.00000 0.00000
O1 0.00059 -0.00347 0.00074
O2 0.01027 0.00361 -0.00083
O3 0.01459 -0.01683 -0.00223
O4 -0.00010 -0.00035 -0.00081
O5 0.00046 -0.00065 -0.00007
O6 -0.00043 0.00023 -0.00031
O7 0.00432 0.00118 0.00056
O8 0.00306 -0.00218 0.00071
O9 0.00544 -0.00683 -0.00941
O10 0.00042 0.00057 0.00037
O11 0.00062 0.00028 -0.00095
O12 0.00056 0.00054 0.00213
O13 -0.13743 0.05775 -0.06381
O14 -0.00235 -0.01005 0.00130
O15 0.02784 -0.00980 0.00714
O16 0.00050 0.00005 0.00043
O17 -0.00047 0.00010 -0.00153
O18 -0.00077 0.00016 0.00047
O19 -0.00481 -0.00143 -0.00071
O20 -0.00622 0.01102 0.02651
O21 0.00438 -0.00171 0.00547
O22 0.00183 0.00108 -0.00081
O23 -0.00051 0.00033 -0.00063
O24 0.00075 -0.00020 0.00072
O25 0.00272 -0.00147 -0.00154
O26 -0.00384 0.00451 0.00216
O27 -0.00020 0.00123 -0.00139
O28 -0.00121 -0.00070 -0.00017
O29 -0.00002 0.00002 0.00047
O30 -0.00072 -0.00069 -0.00185
O31 -0.00315 -0.00127 0.00014
O32 0.00109 -0.00061 0.00121
O33 0.00044 0.00086 0.00069
O34 -0.00042 0.00007 0.00235
O35 0.00059 -0.00093 0.00196
O36 0.00046 0.00056 -0.00138
K1 0.00002 0.00010 -0.00317
K2 0.00028 -0.00038 0.00427
K3 -0.00038 0.00072 0.00350
K4 0.00174 -0.00023 0.00214
K5 -0.00036 -0.00036 -0.00332
K6 -0.00080 -0.00128 0.00264
K7 -0.00034 0.00015 -0.00435
K8 0.00139 0.00034 -0.00365
Sb1 0.00147 -0.00117 -0.00411
Sb2 -0.01788 -0.00031 0.00309
Sb3 -0.00065 -0.00084 -0.00024
Sb4 0.04252 -0.00934 0.00704
Sb5 -0.00066 0.00133 -0.00096
Sb6 0.07057 -0.02453 0.03707
Sb7 0.00083 -0.00116 0.00139
Sb8 -0.01803 0.00198 -0.00670
Sb9 -0.00143 -0.00024 -0.00116
Sb10 -0.00075 -0.00078 0.00070
Sb11 0.00080 0.00089 -0.00144
Sb12 0.00448 0.00520 0.00009
Au1 -0.00064 0.00052 0.00026
Au2 0.00057 0.00020 0.00060
Tl1 -0.00081 -0.00077 0.00231
Tl2 -0.00027 0.00502 -0.00307

O13 moved by -0.01500 0.00000 0.00000
O1 -0.00365 0.00028 0.00020
O2 -0.01027 -0.00464 0.00035
O3 -0.01534 0.01647 0.00147
O4 -0.00023 -0.00038 -0.00017
O5 0.00010 -0.00063 -0.00024
O6 0.00009 0.00008 -0.00122
O7 -0.00387 -0.00273 0.00026
O8 -0.00260 0.00436 0.00120
O9 -0.00515 0.00522 0.00920
O10 0.00011 0.00085 -0.00042
O11 -0.00037 -0.00004 0.00007
O12 -0.00035 -0.00058 0.00056
O13 0.14121 -0.06147 0.06541
O14 0.00278 0.01022 -0.00193
O15 -0.03003 0.00804 -0.00863
O16 0.00059 0.00029 -0.00034
O17 -0.00053 0.00029 -0.00161
O18 -0.00079 0.00009 0.00019
O19 0.00474 0.00006 0.00037
O20 0.00590 -0.01074 -0.02776
O21 -0.00327 0.00330 -0.00588
O22 0.00174 0.00100 -0.00130
O23 -0.00027 0.00026 -0.00090
O24 0.00020 0.00055 0.00056
O25 -0.00264 0.00397 -0.00165
O26 0.00235 -0.00366 0.00026
O27 -0.00043 -0.00186 -0.00041
O28 -0.00095 -0.00102 -0.00101
O29 -0.00009 0.00008 -0.00122
O30 -0.00093 -0.00079 -0.00226
O31 0.00174 0.00049 0.00259
O32 -0.00210 -0.00114 0.00099
O33 0.00035 0.00069 0.00199
O34 0.00078 -0.00023 0.00059
O35 0.00087 0.00003 0.00113
O36 0.00056 0.00042 -0.00131
K1 0.00105 0.00014 -0.00242
K2 -0.00062 0.00149 0.00155
K3 -0.00046 -0.00156 0.00347
K4 -0.00291 -0.00011 -0.00020
K5 -0.00027 -0.00053 -0.00304
K6 0.00149 0.00056 0.00455
K7 0.00065 0.00063 0.00285
K8 -0.00101 0.00083 -0.00328
Sb1 0.00071 -0.00096 -0.00169
Sb2 0.01931 0.00050 -0.00344
Sb3 0.00066 -0.00105 0.00000
Sb4 -0.04130 0.00828 -0.00618
Sb5 -0.00022 0.00114 0.00002
Sb6 -0.07452 0.02895 -0.03970
Sb7 0.00036 -0.00169 0.00198
Sb8 0.01729 -0.00002 0.00860
Sb9 -0.00069 0.00054 -0.00143
Sb10 0.00308 -0.00021 0.00312
Sb11 0.00015 0.00072 0.00043
Sb12 -0.00422 -0.00332 0.00412
Au1 -0.00061 0.00086 0.00066
Au2 0.00034 0.00002 -0.00059
Tl1 0.00064 0.00055 0.00280
Tl2 0.00087 -0.00289 -0.00129

O13 moved by 0.00745 0.01302 0.00000
O1 -0.00184 0.00098 0.00118
O2 0.00174 -0.00129 -0.00072
O3 -0.00926 0.00181 0.00151
O4 -0.00024 -0.00062 -0.00039
O5 0.00038 -0.00058 -0.00019
O6 -0.00025 -0.00014 -0.00104
O7 0.00049 -0.00077 -0.00027
O8 -0.00102 0.00503 0.00085
O9 -0.00241 -0.00492 -0.00088
O10 0.00038 0.00069 0.00022
O11 0.00011 -0.00035 -0.00017
O12 0.00014 0.00006 0.00107
O13 -0.01838 -0.16555 -0.08799
O14 -0.00723 0.02077 -0.00161
O15 0.00135 -0.00629 0.00039
O16 0.00046 0.00012 0.00007
O17 -0.00045 0.00045 -0.00176
O18 -0.00081 0.00043 0.00064
O19 -0.00228 0.00786 -0.00932
O20 0.00480 -0.00889 0.02499
O21 -0.00144 -0.00070 -0.00134
O22 0.00204 0.00118 -0.00113
O23 -0.00019 0.00033 -0.00056
O24 0.00035 0.00051 0.00088
O25 -0.00019 0.00360 -0.00128
O26 0.00540 0.02463 0.00573
O27 0.00704 0.00549 -0.00085
O28 -0.00111 -0.00053 -0.00053
O29 0.00007 -0.00014 0.00038
O30 -0.00073 -0.00100 -0.00243
O31 -0.00045 0.00328 0.00508
O32 0.00038 0.00024 0.00127
O33 0.00342 0.00310 0.00126
O34 0.00013 -0.00071 0.00214
O35 0.00036 -0.00017 0.00183
O36 0.00074 0.00004 -0.00316
K1 0.00032 0.00028 -0.00276
K2 -0.00079 0.00134 0.00452
K3 0.00049 -0.00093 0.00368
K4 0.00096 0.00163 -0.00047
K5 -0.00049 -0.00101 -0.00232
K6 -0.00094 -0.00104 0.00289
K7 0.00000 0.00231 -0.00136
K8 0.00078 0.00043 -0.00444
Sb1 0.00108 -0.00043 -0.00336
Sb2 0.00553 0.00219 -0.00250
Sb3 -0.00001 -0.00060 0.00000
Sb4 0.00736 0.10163 0.05797
Sb5 -0.00034 0.00070 -0.00082
Sb6 0.01914 0.03500 0.01143
Sb7 0.00064 -0.00198 0.00132
Sb8 -0.00148 -0.00060 -0.00008
Sb9 -0.00236 0.00060 -0.00077
Sb10 -0.00506 -0.01316 -0.00447
Sb11 0.00158 0.00125 -0.00030
Sb12 -0.00864 -0.01498 0.00451
Au1 -0.00078 0.00062 0.00006
Au2 -0.00022 0.00141 0.00438
Tl1 -0.00127 -0.00122 0.00204
Tl2 0.00297 -0.00131 -0.00298

O13 moved by -0.00745 -0.01302 0.00000
O1 -0.00123 -0.00416 -0.00025
O2 -0.00172 0.00031 0.00026
O3 0.00860 -0.00193 -0.00229
O4 -0.00010 -0.00011 -0.00060
O5 0.00018 -0.00071 -0.00011
O6 -0.00008 0.00045 -0.00050
O7 -0.00001 -0.00074 0.00114
O8 0.00147 -0.00283 0.00105
O9 0.00268 0.00346 0.00081
O10 0.00015 0.00073 -0.00027
O11 0.00014 0.00060 -0.00071
O12 0.00006 -0.00012 0.00162
O13 0.01662 0.17148 0.09090
O14 0.00744 -0.02055 0.00101
O15 -0.00252 0.00430 -0.00176
O16 0.00062 0.00022 0.00004
O17 -0.00055 -0.00006 -0.00138
O18 -0.00076 -0.00018 0.00002
O19 0.00211 -0.00912 0.00884
O20 -0.00543 0.00970 -0.02626
O21 0.00252 0.00228 0.00102
O22 0.00152 0.00090 -0.00098
O23 -0.00059 0.00025 -0.00096
O24 0.00061 -0.00016 0.00039
O25 0.00037 -0.00129 -0.00191
O26 -0.00723 -0.02471 -0.00336
O27 -0.00770 -0.00613 -0.00095
O28 -0.00105 -0.00119 -0.00065
O29 -0.00019 0.00024 -0.00113
O30 -0.00092 -0.00046 -0.00167
O31 -0.00093 -0.00401 -0.00240
O32 -0.00138 -0.00203 0.00093
O33 -0.00266 -0.00155 0.00138
O34 0.00023 0.00056 0.00079
O35 0.00111 -0.00073 0.00126
O36 0.00027 0.00095 0.00052
K1 0.00074 -0.00004 -0.00284
K2 0.00044 -0.00022 0.00129
K3 -0.00133 0.00009 0.00329
K4 -0.00207 -0.00200 0.00237
K5 -0.00014 0.00012 -0.00404
K6 0.00164 0.00031 0.00429
K7 0.00020 -0.00149 -0.00021
K8 -0.00040 0.00075 -0.00249
Sb1 0.00111 -0.00170 -0.00244
Sb2 -0.00411 -0.00217 0.00216
Sb3 0.00001 -0.00128 -0.00024
Sb4 -0.00391 -0.10869 -0.06201
Sb5 -0.00055 0.00178 -0.00012
Sb6 -0.01975 -0.03422 -0.01034
Sb7 0.00057 -0.00086 0.00205
Sb8 0.00054 0.00273 0.00176
Sb9 0.00026 -0.00033 -0.00183
Sb10 0.00733 0.01242 0.00849
Sb11 -0.00066 0.00035 -0.00072
Sb12 0.00903 0.01680 -0.00031
Au1 -0.00046 0.00076 0.00086
Au2 0.00114 -0.00123 -0.00447
Tl1 0.00108 0.00103 0.00305
Tl2 -0.00239 0.00346 -0.00137

O13 moved by 0.00335 -0.00012 0.01462
O1 -0.00089 -0.00193 -0.00154
O2 0.00304 0.00008 -0.00329
O3 0.00961 -0.00891 -0.00782
O4 -0.00076 -0.00061 0.00138
O5 0.00033 -0.00085 0.00119
O6 -0.00026 0.00034 0.00135
O7 0.00112 -0.00117 -0.00173
O8 0.00059 0.00009 -0.00152
O9 -0.00730 0.00380 -0.00292
O10 0.00057 0.00077 0.00110
O11 -0.00072 -0.00024 0.00106
O12 0.00082 0.00057 0.00355
O13 -0.09202 -0.04878 -0.23267
O14 -0.00170 0.00422 -0.00621
O15 0.00110 -0.00310 -0.00547
O16 0.00046 0.00005 0.00171
O17 -0.00053 0.00011 -0.00034
O18 -0.00074 0.00079 0.00198
O19 -0.00046 -0.01110 -0.00107
O20 0.02421 0.01951 0.05273
O21 0.00779 -0.00223 0.00031
O22 0.00165 0.00093 -0.00023
O23 -0.00038 0.00067 0.00049
O24 0.00040 0.00104 0.00202
O25 0.00094 0.00027 -0.00364
O26 -0.00377 -0.00467 -0.00636
O27 -0.00089 0.00019 -0.00360
O28 -0.00132 -0.00069 0.00123
O29 0.00073 -0.00043 0.00309
O30 -0.00064 -0.00056 -0.00009
O31 -0.00007 0.00637 -0.00048
O32 0.00008 -0.00092 -0.00010
O33 -0.00058 0.00099 -0.00102
O34 0.00082 -0.00048 0.00525
O35 0.00077 -0.00137 0.00287
O36 0.00012 0.00056 0.00084
K1 0.00009 0.00040 -0.00411
K2 0.00163 0.00136 0.00118
K3 -0.00057 -0.00028 0.00267
K4 0.00152 -0.00098 0.00010
K5 -0.00036 -0.00020 -0.00464
K6 -0.00201 -0.00189 0.00138
K7 -0.00264 0.00114 -0.00292
K8 0.00146 -0.00055 -0.00687
Sb1 0.00019 -0.00141 -0.00776
Sb2 -0.00037 -0.00242 0.01138
Sb3 -0.00001 -0.00116 -0.00332
Sb4 0.01042 0.06338 0.10462
Sb5 -0.00029 0.00116 -0.00320
Sb6 0.05487 -0.02226 0.09305
Sb7 0.00085 -0.00177 -0.00109
Sb8 -0.00737 0.00149 0.00458
Sb9 0.00003 -0.00004 -0.00440
Sb10 -0.00018 -0.00058 0.00852
Sb11 -0.00043 0.00182 -0.00527
Sb12 0.00157 0.00608 0.01181
Au1 -0.00038 0.00060 0.00097
Au2 0.00069 0.00057 0.00041
Tl1 -0.00119 -0.00013 0.00226
Tl2 0.00035 0.00238 -0.00140

O13 moved by -0.00335 0.00012 -0.01462
O1 -0.00220 -0.00126 0.00247
O2 -0.00305 -0.00107 0.00282
O3 -0.01055 0.00890 0.00699
O4 0.00043 -0.00012 -0.00237
O5 0.00023 -0.00043 -0.00150
O6 -0.00007 -0.00002 -0.00289
O7 -0.00068 -0.00035 0.00262
O8 -0.00015 0.00212 0.00346
O9 0.00755 -0.00532 0.00296
O10 -0.00004 0.00065 -0.00116
O11 0.00096 0.00048 -0.00194
O12 -0.00060 -0.00061 -0.00087
O13 0.09728 0.04965 0.23774
O14 0.00211 -0.00426 0.00558
O15 -0.00229 0.00106 0.00414
O16 0.00062 0.00031 -0.00161
O17 -0.00047 0.00028 -0.00280
O18 -0.00082 -0.00055 -0.00132
O19 0.00035 0.00985 0.00074
O20 -0.02595 -0.01995 -0.05599
O21 -0.00679 0.00385 -0.00064
O22 0.00192 0.00115 -0.00190
O23 -0.00039 -0.00007 -0.00202
O24 0.00055 -0.00069 -0.00076
O25 -0.00080 0.00212 0.00046
O26 0.00227 0.00561 0.00877
O27 0.00027 -0.00083 0.00180
O28 -0.00084 -0.00104 -0.00242
O29 -0.00085 0.00053 -0.00386
O30 -0.00102 -0.00091 -0.00402
O31 -0.00132 -0.00724 0.00320
O32 -0.00109 -0.00085 0.00232
O33 0.00136 0.00054 0.00371
O34 -0.00046 0.00032 -0.00230
O35 0.00070 0.00045 0.00020
O36 0.00088 0.00042 -0.00352
K1 0.00100 -0.00017 -0.00149
K2 -0.00199 -0.00025 0.00461
K3 -0.00028 -0.00056 0.00429
K4 -0.00273 0.00066 0.00194
K5 -0.00026 -0.00068 -0.00173
K6 0.00275 0.00119 0.00581
K7 0.00298 -0.00035 0.00149
K8 -0.00111 0.00174 -0.00003
Sb1 0.00198 -0.00076 0.00197
Sb2 0.00192 0.00251 -0.01182
Sb3 0.00000 -0.00073 0.00308
Sb4 -0.00825 -0.06892 -0.10570
Sb5 -0.00059 0.00133 0.00228
Sb6 -0.06048 0.02709 -0.09550
Sb7 0.00034 -0.00109 0.00447
Sb8 0.00652 0.00058 -0.00294
Sb9 -0.00214 0.00035 0.00182
Sb10 0.00248 -0.00033 -0.00476
Sb11 0.00139 -0.00018 0.00426
Sb12 -0.00123 -0.00421 -0.00771
Au1 -0.00087 0.00078 -0.00002
Au2 0.00024 -0.00031 -0.00037
Tl1 0.00099 -0.00009 0.00288
Tl2 0.00024 -0.00026 -0.00289

O14 moved by 0.01500 0.00000 0.00000
O1 -0.00397 0.00745 -0.00055
O2 0.00246 0.00124 -0.00029
O3 -0.00093 -0.00186 0.00166
O4 0.00007 -0.00040 -0.00090
O5 0.00052 -0.00047 -0.00066
O6 -0.00004 -0.00004 -0.00178
O7 0.00282 0.00225 0.00093
O8 -0.00472 0.00318 0.00172
O9 0.00037 -0.00115 0.00097
O10 0.00182 0.00213 -0.00070
O11 0.00044 0.00054 -0.00077
O12 0.00009 -0.00034 0.00130
O13 -0.00235 -0.00674 -0.00212
O14 -0.16385 -0.06879 0.09115
O15 0.01404 0.01460 0.00277
O16 0.00004 0.00010 0.00006
O17 -0.00067 0.00021 -0.00163
O18 -0.00108 0.00000 -0.00016
O19 -0.00352 -0.01118 -0.03042
O20 -0.00283 0.00061 0.00039
O21 0.00502 0.00612 0.00884
O22 0.00185 0.00096 -0.00036
O23 -0.00069 0.00012 -0.00054
O24 -0.00070 0.00037 -0.00034
O25 0.00842 -0.00215 -0.00138
O26 0.00136 0.00221 0.00249
O27 0.02822 0.00790 -0.00839
O28 -0.00038 -0.00028 -0.00203
O29 -0.00029 -0.00046 -0.00088
O30 -0.00067 -0.00062 -0.00221
O31 0.00074 -0.00044 0.00154
O32 0.00360 -0.00292 0.00085
O33 0.00426 0.00379 -0.00423
O34 -0.00008 -0.00061 0.00129
O35 0.00173 -0.00222 -0.00226
O36 0.00107 0.00052 -0.00129
K1 0.00002 0.00004 -0.00320
K2 -0.00161 0.00153 0.00416
K3 0.00016 0.00042 0.00240
K4 0.00143 -0.00019 0.00208
K5 -0.00028 -0.00117 -0.00155
K6 0.00035 -0.00142 0.00382
K7 0.00028 0.00167 -0.00110
K8 0.00025 0.00091 -0.00308
Sb1 0.00211 -0.00024 -0.00262
Sb2 0.00483 -0.00518 0.00121
Sb3 -0.00083 -0.00157 0.00092
Sb4 -0.00140 0.00099 0.00108
Sb5 -0.00044 -0.00037 0.00237
Sb6 0.04321 0.01133 -0.00609
Sb7 0.00211 -0.00073 0.00149
Sb8 -0.01790 0.00246 -0.00300
Sb9 -0.00195 -0.00041 -0.00100
Sb10 -0.01570 -0.00306 0.00878
Sb11 -0.00117 0.00188 0.00066
Sb12 0.08974 0.03966 -0.05193
Au1 -0.00094 0.00068 -0.00186
Au2 0.00083 -0.00023 -0.00129
Tl1 -0.00287 0.00010 -0.00024
Tl2 0.00753 -0.00069 -0.00406

O14 moved by -0.01500 0.00000 0.00000
O1 0.00088 -0.01043 0.00150
O2 -0.00248 -0.00225 -0.00017
O3 0.00000 0.00187 -0.00245
O4 -0.00041 -0.00033 -0.00009
O5 0.00004 -0.00082 0.00035
O6 -0.00030 0.00036 0.00024
O7 -0.00236 -0.00378 -0.00008
O8 0.00510 -0.00100 0.00015
O9 -0.00014 -0.00035 -0.00099
O10 -0.00128 -0.00072 0.00065
O11 -0.00018 -0.00030 -0.00012
O12 0.00011 0.00029 0.00139
O13 0.00279 0.00722 0.00073
O14 0.16045 0.06392 -0.08773
O15 -0.01547 -0.01691 -0.00417
O16 0.00105 0.00024 0.00004
O17 -0.00033 0.00017 -0.00150
O18 -0.00048 0.00025 0.00081
O19 0.00301 0.00966 0.02991
O20 0.00217 -0.00013 -0.00143
O21 -0.00403 -0.00459 -0.00937
O22 0.00171 0.00111 -0.00173
O23 -0.00009 0.00046 -0.00098
O24 0.00166 -0.00003 0.00161
O25 -0.00828 0.00452 -0.00179
O26 -0.00286 -0.00139 -0.00010
O27 -0.02803 -0.00840 0.00652
O28 -0.00178 -0.00145 0.00085
O29 0.00018 0.00056 0.00012
O30 -0.00099 -0.00085 -0.00190
O31 -0.00214 -0.00038 0.00113
O32 -0.00459 0.00112 0.00131
O33 -0.00358 -0.00227 0.00689
O34 0.00044 0.00046 0.00164
O35 -0.00027 0.00132 0.00536
O36 -0.00005 0.00047 -0.00138
K1 0.00105 0.00020 -0.00240
K2 0.00128 -0.00043 0.00164
K3 -0.00102 -0.00126 0.00457
K4 -0.00257 -0.00020 -0.00017
K5 -0.00035 0.00030 -0.00482
K6 0.00035 0.00070 0.00337
K7 -0.00006 -0.00084 -0.00046
K8 0.00012 0.00027 -0.00384
Sb1 0.00007 -0.00190 -0.00317
Sb2 -0.00334 0.00528 -0.00155
Sb3 0.00083 -0.00031 -0.00116
Sb4 0.00275 -0.00276 -0.00077
Sb5 -0.00045 0.00286 -0.00331
Sb6 -0.04399 -0.01018 0.00717
Sb7 -0.00092 -0.00211 0.00188
Sb8 0.01704 -0.00032 0.00476
Sb9 -0.00017 0.00069 -0.00160
Sb10 0.01793 0.00211 -0.00477
Sb11 0.00211 -0.00028 -0.00167
Sb12 -0.08540 -0.03332 0.05173
Au1 -0.00032 0.00069 0.00276
Au2 0.00009 0.00044 0.00127
Tl1 0.00267 -0.00029 0.00530
Tl2 -0.00723 0.00304 0.00001

O14 moved by 0.00745 0.01302 0.00000
O1 0.00109 0.02410 -0.00185
O2 0.00335 0.00419 -0.00043
O3 -0.00771 0.00387 0.00099
O4 -0.00016 -0.00001 -0.00035
O5 0.00057 -0.00089 0.00034
O6 -0.00030 -0.00005 -0.00052
O7 0.00451 0.00614 0.00119
O8 -0.00177 0.01152 -0.00773
O9 -0.00350 0.00150 0.00126
O10 0.00071 0.00050 0.00095
O11 0.00085 0.00091 -0.00082
O12 -0.00019 -0.00031 0.00163
O13 -0.00969 0.02225 0.00459
O14 -0.14104 -0.21735 0.01913
O15 0.02645 0.01735 0.00546
O16 0.00032 -0.00035 0.00072
O17 -0.00029 -0.00006 -0.00086
O18 -0.00104 0.00002 0.00055
O19 -0.01176 -0.02103 0.00104
O20 -0.00291 0.00583 0.00597
O21 0.00897 0.00230 0.00923
O22 0.00226 0.00084 0.00155
O23 -0.00062 -0.00047 -0.00024
O24 0.00024 -0.00047 0.00050
O25 0.00712 -0.00397 -0.00310
O26 0.00215 0.00534 0.00076
O27 0.02295 0.00215 -0.00768
O28 -0.00096 -0.00057 -0.00065
O29 -0.00015 0.00016 -0.00021
O30 -0.00054 -0.00034 -0.00190
O31 -0.00011 0.00082 0.00133
O32 0.00334 -0.00302 0.00004
O33 0.00523 0.00184 -0.00486
O34 -0.00034 0.00011 0.00083
O35 0.00084 -0.00026 0.00120
O36 0.00111 0.00076 -0.00126
K1 -0.00011 -0.00001 -0.00387
K2 0.00001 0.00087 0.00261
K3 0.00054 0.00144 0.00319
K4 0.00010 0.00030 0.00501
K5 -0.00054 0.00016 -0.00253
K6 -0.00055 -0.00198 0.00328
K7 0.00145 0.00011 0.00012
K8 0.00050 0.00034 -0.00399
Sb1 0.00198 -0.00010 -0.00339
Sb2 0.01284 -0.01940 0.00363
Sb3 -0.00025 -0.00056 -0.00043
Sb4 0.00548 -0.01551 -0.00568
Sb5 -0.00072 0.00091 -0.00077
Sb6 0.03031 0.08065 0.02875
Sb7 0.00154 0.00075 0.00019
Sb8 -0.02653 0.00479 -0.00573
Sb9 -0.00263 -0.00176 -0.00234
Sb10 -0.01306 -0.00368 0.00796
Sb11 -0.00003 -0.00016 -0.00059
Sb12 0.08081 0.08280 -0.04701
Au1 -0.00124 0.00143 -0.00503
Au2 0.00005 -0.00012 0.00047
Tl1 -0.00129 0.00052 0.00090
Tl2 0.00233 0.00485 -0.00154

O14 moved by -0.00745 -0.01302 0.00000
O1 -0.00396 -0.02644 0.00282
O2 -0.00342 -0.00516 -0.00004
O3 0.00678 -0.00392 -0.00175
O4 -0.00017 -0.00071 -0.00063
O5 -0.00002 -0.00039 -0.00066
O6 -0.00004 0.00036 -0.00100
O7 -0.00405 -0.00765 -0.00038
O8 0.00213 -0.00923 0.00943
O9 0.00372 -0.00301 -0.00130
O10 -0.00017 0.00094 -0.00102
O11 -0.00060 -0.00066 -0.00005
O12 0.00040 0.00027 0.00106
O13 0.01045 -0.02220 -0.00601
O14 0.13535 0.21995 -0.00820
O15 -0.02845 -0.01998 -0.00692
O16 0.00077 0.00069 -0.00063
O17 -0.00070 0.00044 -0.00227
O18 -0.00053 0.00023 0.00009
O19 0.01137 0.01977 -0.00085
O20 0.00224 -0.00534 -0.00707
O21 -0.00802 -0.00064 -0.00979
O22 0.00131 0.00123 -0.00362
O23 -0.00016 0.00105 -0.00129
O24 0.00071 0.00082 0.00077
O25 -0.00698 0.00642 -0.00008
O26 -0.00370 -0.00460 0.00165
O27 -0.02320 -0.00291 0.00592
O28 -0.00119 -0.00115 -0.00056
O29 0.00004 -0.00007 -0.00056
O30 -0.00111 -0.00114 -0.00222
O31 -0.00131 -0.00166 0.00135
O32 -0.00436 0.00126 0.00214
O33 -0.00453 -0.00035 0.00755
O34 0.00071 -0.00028 0.00211
O35 0.00063 -0.00067 0.00183
O36 -0.00008 0.00022 -0.00141
K1 0.00118 0.00025 -0.00171
K2 -0.00033 0.00022 0.00319
K3 -0.00140 -0.00227 0.00377
K4 -0.00126 -0.00074 -0.00311
K5 -0.00009 -0.00102 -0.00384
K6 0.00125 0.00127 0.00393
K7 -0.00123 0.00073 -0.00171
K8 -0.00013 0.00083 -0.00292
Sb1 0.00019 -0.00204 -0.00241
Sb2 -0.01125 0.01942 -0.00391
Sb3 0.00027 -0.00136 0.00019
Sb4 -0.00409 0.01391 0.00608
Sb5 -0.00015 0.00155 -0.00012
Sb6 -0.03200 -0.08721 -0.03345
Sb7 -0.00033 -0.00357 0.00318
Sb8 0.02581 -0.00286 0.00758
Sb9 0.00050 0.00205 -0.00027
Sb10 0.01536 0.00278 -0.00405
Sb11 0.00094 0.00179 -0.00041
Sb12 -0.07340 -0.07604 0.04487
Au1 -0.00001 -0.00003 0.00585
Au2 0.00086 0.00034 -0.00051
Tl1 0.00110 -0.00072 0.00418
Tl2 -0.00170 -0.00273 -0.00282

O14 moved by 0.00335 -0.00012 0.01462
O1 -0.00133 0.00645 -0.00623
O2 0.00055 0.00024 -0.00208
O3 0.00114 0.00107 -0.00437
O4 -0.00060 -0.00010 0.00125
O5 0.00023 -0.00121 0.00181
O6 -0.00028 0.00059 0.00175
O7 0.00128 -0.00044 -0.00157
O8 -0.00175 -0.01040 0.00067
O9 0.00097 -0.00029 -0.00242
O10 -0.00027 -0.00031 0.00194
O11 -0.00058 0.00001 0.00105
O12 0.00010 0.00015 0.00262
O13 0.00134 -0.00396 -0.00735
O14 0.05058 -0.04593 -0.19245
O15 -0.00275 -0.00209 -0.00701
O16 0.00062 -0.00009 0.00220
O17 -0.00003 -0.00015 0.00027
O18 -0.00045 0.00039 0.00214
O19 -0.02948 0.01226 0.04271
O20 -0.00224 0.00750 -0.00111
O21 0.01064 0.00814 0.00147
O22 0.00219 0.00119 0.00061
O23 -0.00001 -0.00001 0.00100
O24 0.00032 0.00061 0.00239
O25 0.00187 -0.00151 -0.00520
O26 -0.00044 0.00072 -0.00172
O27 0.00853 0.00095 -0.00885
O28 -0.00186 -0.00128 0.00140
O29 0.00031 0.00046 0.00137
O30 -0.00086 -0.00050 -0.00060
O31 -0.00058 -0.00033 -0.00020
O32 0.00063 -0.00241 -0.00132
O33 -0.00534 -0.00138 -0.00054
O34 0.00073 -0.00013 0.00288
O35 0.00013 0.00062 0.00472
O36 0.00040 0.00067 -0.00022
K1 0.00021 -0.00001 -0.00458
K2 0.00179 -0.00048 0.00103
K3 -0.00220 0.00092 0.00095
K4 0.00084 0.00160 -0.00025
K5 0.00017 0.00091 -0.00642
K6 0.00060 -0.00070 0.00254
K7 -0.00020 0.00003 -0.00040
K8 0.00008 0.00012 -0.00470
Sb1 0.00011 -0.00133 -0.00645
Sb2 0.00078 0.00315 0.01095
Sb3 0.00108 -0.00071 -0.00353
Sb4 0.00167 -0.00431 0.00652
Sb5 0.00001 0.00197 -0.00464
Sb6 0.00466 0.04327 0.08033
Sb7 -0.00027 -0.00116 -0.00224
Sb8 -0.00898 -0.00006 0.01015
Sb9 -0.00110 -0.00007 -0.00467
Sb10 0.00118 0.00005 0.00935
Sb11 0.00109 0.00017 -0.00369
Sb12 -0.03300 -0.01624 0.08270
Au1 -0.00064 0.00069 0.00059
Au2 -0.00018 0.00024 0.00088
Tl1 -0.00060 0.00033 0.00231
Tl2 -0.00087 0.00216 0.00226

O14 moved by -0.00335 0.00012 -0.01462
O1 -0.00175 -0.00967 0.00711
O2 -0.00055 -0.00124 0.00163
O3 -0.00202 -0.00109 0.00358
O4 0.00027 -0.00063 -0.00224
O5 0.00033 -0.00008 -0.00212
O6 -0.00006 -0.00028 -0.00330
O7 -0.00083 -0.00109 0.00245
O8 0.00225 0.01268 0.00123
O9 -0.00072 -0.00123 0.00241
O10 0.00079 0.00172 -0.00200
O11 0.00082 0.00022 -0.00193
O12 0.00011 -0.00019 0.00006
O13 -0.00082 0.00440 0.00596
O14 -0.05228 0.04943 0.19511
O15 0.00145 0.00014 0.00560
O16 0.00046 0.00044 -0.00210
O17 -0.00097 0.00054 -0.00341
O18 -0.00111 -0.00013 -0.00148
O19 0.03041 -0.01405 -0.04426
O20 0.00157 -0.00708 0.00004
O21 -0.00978 -0.00667 -0.00196
O22 0.00138 0.00089 -0.00273
O23 -0.00076 0.00060 -0.00253
O24 0.00062 -0.00025 -0.00112
O25 -0.00175 0.00390 0.00201
O26 -0.00112 0.00001 0.00409
O27 -0.00933 -0.00168 0.00710
O28 -0.00031 -0.00044 -0.00259
O29 -0.00043 -0.00037 -0.00212
O30 -0.00080 -0.00098 -0.00351
O31 -0.00083 -0.00052 0.00289
O32 -0.00165 0.00065 0.00354
O33 0.00609 0.00292 0.00327
O34 -0.00036 -0.00003 0.00005
O35 0.00134 -0.00151 -0.00164
O36 0.00061 0.00032 -0.00246
K1 0.00086 0.00025 -0.00102
K2 -0.00214 0.00159 0.00477
K3 0.00136 -0.00177 0.00602
K4 -0.00197 -0.00205 0.00224
K5 -0.00080 -0.00181 0.00006
K6 0.00011 -0.00001 0.00465
K7 0.00041 0.00080 -0.00116
K8 0.00029 0.00107 -0.00222
Sb1 0.00206 -0.00080 0.00066
Sb2 0.00062 -0.00300 -0.01140
Sb3 -0.00107 -0.00117 0.00331
Sb4 -0.00031 0.00264 -0.00623
Sb5 -0.00089 0.00051 0.00370
Sb6 -0.00588 -0.04649 -0.08122
Sb7 0.00146 -0.00170 0.00561
Sb8 0.00816 0.00214 -0.00850
Sb9 -0.00102 0.00037 0.00208
Sb10 0.00122 -0.00088 -0.00558
Sb11 -0.00014 0.00144 0.00268
Sb12 0.03502 0.01919 -0.07883
Au1 -0.00060 0.00066 0.00037
Au2 0.00110 -0.00003 -0.00087
Tl1 0.00042 -0.00054 0.00284
Tl2 0.00141 -0.00002 -0.00659

O15 moved by 0.01500 0.00000 0.00000
O1 -0.00157 0.00634 0.00008
O2 0.02534 0.01256 0.00527
O3 0.00653 -0.00008 -0.00061
O4 0.00006 -0.00035 -0.00045
O5 0.00038 -0.00072 0.00002
O6 -0.00004 0.00018 -0.00110
O7 0.00582 0.00563 0.00989
O8 0.00049 0.00571 -0.00012
O9 0.00861 -0.00072 -0.00009
O10 -0.00003 0.00048 -0.00013
O11 -0.00065 0.00008 -0.00050
O12 0.00043 -0.00001 0.00102
O13 0.02961 -0.01432 -0.00574
O14 0.01499 0.02336 -0.00563
O15 -0.28114 -0.00251 -0.00466
O16 0.00045 0.00030 0.00007
O17 -0.00058 0.00022 -0.00169
O18 -0.00070 0.00000 0.00047
O19 0.00295 0.00386 -0.00592
O20 0.00508 -0.00634 -0.01004
O21 -0.02322 -0.00019 0.00156
O22 0.00171 0.00106 -0.00148
O23 0.00034 0.00058 -0.00123
O24 0.00040 0.00086 0.00096
O25 0.01413 -0.01944 0.00328
O26 -0.00089 -0.00761 0.00124
O27 0.00584 -0.00027 -0.00105
O28 -0.00109 -0.00099 -0.00056
O29 -0.00014 0.00003 -0.00033
O30 -0.00112 -0.00059 -0.00155
O31 -0.00040 -0.00511 0.00217
O32 0.00276 -0.00562 0.00708
O33 0.00142 0.00079 0.00126
O34 0.00092 -0.00034 0.00226
O35 0.00085 -0.00058 0.00165
O36 0.00022 0.00047 -0.00084
K1 0.00088 0.00056 -0.00398
K2 -0.00200 0.00054 0.00289
K3 -0.00010 -0.00026 0.00341
K4 0.00391 0.00027 0.00184
K5 -0.00033 -0.00074 -0.00300
K6 0.00242 -0.00040 0.00352
K7 -0.00256 0.00038 -0.00032
K8 -0.00029 0.00101 -0.00267
Sb1 0.00053 -0.00192 -0.00289
Sb2 -0.01040 -0.02259 -0.00577
Sb3 -0.00010 -0.00098 0.00028
Sb4 -0.01037 0.02208 0.00683
Sb5 -0.00005 0.00166 -0.00074
Sb6 0.10786 0.02259 -0.04853
Sb7 0.00001 -0.00172 0.00169
Sb8 0.10934 -0.02105 0.04734
Sb9 -0.00051 0.00018 -0.00153
Sb10 -0.00889 0.01061 -0.00304
Sb11 0.00078 0.00137 -0.00108
Sb12 -0.01015 -0.01063 0.00813
Au1 -0.00078 0.00026 0.00103
Au2 0.00054 0.00029 -0.00065
Tl1 -0.00179 0.00077 0.00478
Tl2 0.00430 0.00099 -0.00208

O15 moved by -0.01500 0.00000 0.00000
O1 -0.00147 -0.00953 0.00087
O2 -0.02610 -0.01381 -0.00578
O3 -0.00742 -0.00003 -0.00015
O4 -0.00039 -0.00038 -0.00054
O5 0.00019 -0.00057 -0.00033
O6 -0.00031 0.00014 -0.00044
O7 -0.00533 -0.00724 -0.00922
O8 -0.00003 -0.00353 0.00202
O9 -0.00837 -0.00081 0.00001
O10 0.00057 0.00093 0.00008
O11 0.00090 0.00016 -0.00039
O12 -0.00022 -0.00004 0.00168
O13 -0.02825 0.01436 0.00427
O14 -0.01451 -0.02300 0.00503
O15 0.28067 -0.00614 0.01608
O16 0.00063 0.00005 0.00005
O17 -0.00042 0.00016 -0.00145
O18 -0.00086 0.00025 0.00019
O19 -0.00317 -0.00527 0.00563
O20 -0.00577 0.00668 0.00877
O21 0.02431 0.00151 -0.00135
O22 0.00186 0.00101 -0.00062
O23 -0.00113 0.00001 -0.00028
O24 0.00056 -0.00052 0.00032
O25 -0.01408 0.02223 -0.00644
O26 -0.00069 0.00834 0.00116
O27 -0.00648 -0.00038 -0.00075
O28 -0.00106 -0.00073 -0.00063
O29 0.00002 0.00007 -0.00042
O30 -0.00053 -0.00087 -0.00255
O31 -0.00100 0.00426 0.00049
O32 -0.00368 0.00380 -0.00487
O33 -0.00064 0.00074 0.00141
O34 -0.00057 0.00019 0.00068
O35 0.00062 -0.00032 0.00143
O36 0.00079 0.00052 -0.00182
K1 0.00016 -0.00033 -0.00164
K2 0.00165 0.00056 0.00293
K3 -0.00075 -0.00053 0.00355
K4 -0.00496 -0.00063 0.00018
K5 -0.00029 -0.00014 -0.00336
K6 -0.00172 -0.00034 0.00366
K7 0.00277 0.00046 -0.00129
K8 0.00066 0.00017 -0.00424
Sb1 0.00166 -0.00023 -0.00291
Sb2 0.01180 0.02283 0.00550
Sb3 0.00010 -0.00091 -0.00051
Sb4 0.01178 -0.02356 -0.00635
Sb5 -0.00084 0.00082 -0.00020
Sb6 -0.10109 -0.01850 0.04285
Sb7 0.00119 -0.00112 0.00167
Sb8 -0.11884 0.02663 -0.05248
Sb9 -0.00160 0.00011 -0.00106
Sb10 0.01122 -0.01146 0.00695
Sb11 0.00016 0.00025 0.00006
Sb12 0.01045 0.01251 -0.00393
Au1 -0.00047 0.00112 -0.00012
Au2 0.00038 -0.00007 0.00063
Tl1 0.00161 -0.00099 0.00031
Tl2 -0.00371 0.00119 -0.00227

O15 moved by 0.00745 0.01302 0.00000
O1 -0.00057 0.00707 0.00027
O2 0.01954 0.00531 0.00284
O3 0.00296 0.00188 -0.00139
O4 -0.00002 -0.00047 -0.00049
O5 0.00020 -0.00074 -0.00018
O6 0.00001 0.00001 -0.00106
O7 0.00854 0.00157 0.01057
O8 0.00043 0.00590 0.00029
O9 0.00430 0.00027 0.00004
O10 0.00006 0.00047 0.00005
O11 -0.00018 -0.00014 -0.00075
O12 0.00032 -0.00022 0.00100
O13 0.00697 -0.00790 -0.00329
O14 0.02152 0.02271 -0.00704
O15 -0.14144 -0.09154 0.07547
O16 0.00060 0.00025 -0.00046
O17 -0.00045 0.00053 -0.00187
O18 -0.00081 0.00030 0.00033
O19 0.00335 0.00109 -0.00483
O20 -0.00331 -0.00376 0.00016
O21 -0.01211 -0.00094 -0.02539
O22 0.00183 0.00129 -0.00160
O23 -0.00011 0.00052 -0.00099
O24 0.00059 0.00052 0.00093
O25 -0.00505 -0.00027 -0.00291
O26 -0.00195 0.00098 0.00157
O27 0.00311 0.00072 -0.00134
O28 -0.00123 -0.00078 -0.00041
O29 -0.00008 -0.00015 -0.00027
O30 -0.00101 -0.00082 -0.00191
O31 -0.00067 -0.00029 0.00178
O32 -0.00076 -0.00374 0.00242
O33 0.00094 0.00223 0.00104
O34 0.00055 -0.00038 0.00173
O35 0.00046 -0.00009 0.00198
O36 0.00026 0.00043 -0.00157
K1 0.00130 0.00104 -0.00288
K2 -0.00107 0.00115 0.00275
K3 -0.00021 -0.00181 0.00425
K4 0.00218 0.00169 0.00259
K5 -0.00052 -0.00090 -0.00295
K6 0.00138 -0.00058 0.00202
K7 -0.00131 0.00012 0.00010
K8 0.00007 0.00058 -0.00349
Sb1 0.00050 -0.00091 -0.00246
Sb2 -0.00889 -0.01729 -0.00299
Sb3 -0.00017 -0.00028 0.00032
Sb4 -0.00036 0.00460 0.00331
Sb5 -0.00005 0.00128 -0.00087
Sb6 0.07980 0.05429 -0.05365
Sb7 0.00011 -0.00242 0.00215
Sb8 0.02746 0.03251 -0.00435
Sb9 -0.00097 0.00003 -0.00096
Sb10 0.00008 -0.00166 0.00333
Sb11 0.00128 0.00103 -0.00062
Sb12 -0.00937 -0.01192 0.00959
Au1 -0.00082 0.00005 0.00155
Au2 0.00082 -0.00012 0.00070
Tl1 -0.00047 0.00032 0.00280
Tl2 0.00240 -0.00259 -0.00494

O15 moved by -0.00745 -0.01302 0.00000
O1 -0.00252 -0.01022 0.00067
O2 -0.01987 -0.00627 -0.00328
O3 -0.00385 -0.00191 0.00060
O4 -0.00031 -0.00026 -0.00050
O5 0.00036 -0.00054 -0.00013
O6 -0.00035 0.00031 -0.00048
O7 -0.00818 -0.00310 -0.00989
O8 0.00001 -0.00367 0.00160
O9 -0.00407 -0.00179 -0.00008
O10 0.00047 0.00094 -0.00010
O11 0.00043 0.00039 -0.00013
O12 -0.00011 0.00017 0.00169
O13 -0.00630 0.00808 0.00185
O14 -0.02048 -0.02200 0.00634
O15 0.13451 0.08881 -0.07324
O16 0.00049 0.00009 0.00057
O17 -0.00055 -0.00014 -0.00127
O18 -0.00075 -0.00006 0.00033
O19 -0.00354 -0.00253 0.00450
O20 0.00260 0.00414 -0.00130
O21 0.01284 0.00229 0.02492
O22 0.00173 0.00078 -0.00050
O23 -0.00067 0.00007 -0.00054
O24 0.00036 -0.00017 0.00035
O25 0.00528 0.00256 -0.00024
O26 0.00041 -0.00028 0.00082
O27 -0.00364 -0.00137 -0.00046
O28 -0.00093 -0.00094 -0.00079
O29 -0.00004 0.00025 -0.00049
O30 -0.00064 -0.00065 -0.00220
O31 -0.00074 -0.00057 0.00090
O32 -0.00018 0.00193 -0.00017
O33 -0.00014 -0.00069 0.00163
O34 -0.00019 0.00022 0.00120
O35 0.00100 -0.00080 0.00111
O36 0.00076 0.00055 -0.00110
K1 -0.00024 -0.00081 -0.00273
K2 0.00072 -0.00005 0.00306
K3 -0.00063 0.00099 0.00271
K4 -0.00326 -0.00208 -0.00064
K5 -0.00011 0.00001 -0.00340
K6 -0.00068 -0.00015 0.00518
K7 0.00152 0.00071 -0.00168
K8 0.00030 0.00061 -0.00342
Sb1 0.00169 -0.00123 -0.00334
Sb2 0.01040 0.01733 0.00263
Sb3 0.00017 -0.00161 -0.00055
Sb4 0.00178 -0.00618 -0.00289
Sb5 -0.00083 0.00120 -0.00007
Sb6 -0.07562 -0.05267 0.05053
Sb7 0.00108 -0.00041 0.00121
Sb8 -0.02783 -0.03054 0.00649
Sb9 -0.00115 0.00026 -0.00163
Sb10 0.00209 0.00085 0.00051
Sb11 -0.00033 0.00058 -0.00040
Sb12 0.00956 0.01374 -0.00527
Au1 -0.00043 0.00133 -0.00066
Au2 0.00008 0.00034 -0.00071
Tl1 0.00028 -0.00053 0.00232
Tl2 -0.00175 0.00471 0.00058

O15 moved by 0.00335 -0.00012 0.01462
O1 -0.00195 0.00037 -0.00236
O2 -0.00110 -0.00049 -0.00543
O3 0.00119 0.00044 -0.00301
O4 -0.00062 -0.00057 0.00144
O5 0.00075 -0.00081 0.00150
O6 -0.00049 0.00039 0.00049
O7 0.01055 0.00516 0.00167
O8 -0.00031 0.00295 -0.00158
O9 0.00196 -0.00032 -0.00258
O10 0.00003 0.00094 0.00114
O11 -0.00094 -0.00061 0.00228
O12 -0.00020 0.00017 0.00230
O13 0.01447 -0.00622 -0.00846
O14 0.00665 0.00999 -0.00849
O15 -0.07104 0.08724 -0.23781
O16 0.00014 -0.00009 0.00264
O17 -0.00053 -0.00027 -0.00021
O18 -0.00038 0.00032 0.00221
O19 -0.00473 -0.00415 -0.00250
O20 -0.00807 0.00326 -0.00370
O21 -0.00322 -0.03018 0.04949
O22 0.00177 0.00059 -0.00023
O23 -0.00034 0.00028 0.00055
O24 0.00051 0.00135 0.00249
O25 0.00021 0.00065 -0.00735
O26 -0.00033 -0.00145 -0.00172
O27 0.00103 -0.00060 -0.00277
O28 -0.00126 -0.00084 0.00068
O29 0.00012 0.00016 0.00168
O30 -0.00061 -0.00034 -0.00015
O31 -0.00004 -0.00059 -0.00079
O32 0.00556 -0.00616 0.00153
O33 0.00060 0.00055 0.00012
O34 0.00160 -0.00066 0.00375
O35 0.00068 -0.00039 0.00274
O36 0.00064 0.00043 0.00007
K1 -0.00092 -0.00021 -0.00645
K2 -0.00064 0.00066 0.00210
K3 -0.00044 0.00229 0.00171
K4 0.00202 0.00075 0.00466
K5 0.00013 -0.00034 -0.00419
K6 0.00085 -0.00232 0.00172
K7 -0.00045 0.00044 -0.00055
K8 0.00030 0.00062 -0.00458
Sb1 0.00121 -0.00196 -0.00635
Sb2 -0.00550 -0.00710 0.00872
Sb3 0.00128 -0.00180 -0.00361
Sb4 0.00166 0.00223 0.01189
Sb5 -0.00036 0.00099 -0.00336
Sb6 -0.02963 -0.02595 0.08974
Sb7 -0.00011 -0.00084 -0.00177
Sb8 0.08113 -0.03531 0.10969
Sb9 -0.00100 0.00156 -0.00478
Sb10 -0.00167 0.00462 0.00694
Sb11 0.00006 0.00101 -0.00368
Sb12 -0.00152 0.00074 0.00946
Au1 -0.00031 0.00118 0.00092
Au2 -0.00007 0.00068 0.00010
Tl1 0.00041 -0.00002 0.00305
Tl2 0.00125 -0.00240 -0.00098

O15 moved by -0.00335 0.00012 -0.01462
O1 -0.00112 -0.00358 0.00329
O2 0.00107 -0.00052 0.00500
O3 -0.00209 -0.00044 0.00222
O4 0.00028 -0.00016 -0.00242
O5 -0.00020 -0.00047 -0.00181
O6 0.00015 -0.00008 -0.00203
O7 -0.01027 -0.00677 -0.00091
O8 0.00077 -0.00077 0.00353
O9 -0.00174 -0.00119 0.00256
O10 0.00050 0.00048 -0.00120
O11 0.00118 0.00085 -0.00315
O12 0.00041 -0.00021 0.00038
O13 -0.01396 0.00656 0.00696
O14 -0.00643 -0.01018 0.00788
O15 0.07491 -0.09385 0.24170
O16 0.00095 0.00044 -0.00256
O17 -0.00046 0.00066 -0.00294
O18 -0.00118 -0.00006 -0.00155
O19 0.00463 0.00278 0.00224
O20 0.00739 -0.00281 0.00267
O21 0.00451 0.03305 -0.05163
O22 0.00179 0.00148 -0.00189
O23 -0.00042 0.00031 -0.00209
O24 0.00044 -0.00099 -0.00121
O25 0.00003 0.00171 0.00424
O26 -0.00122 0.00218 0.00409
O27 -0.00169 -0.00005 0.00098
O28 -0.00090 -0.00088 -0.00187
O29 -0.00023 -0.00007 -0.00244
O30 -0.00104 -0.00114 -0.00396
O31 -0.00137 -0.00024 0.00348
O32 -0.00657 0.00439 0.00071
O33 0.00018 0.00099 0.00257
O34 -0.00122 0.00048 -0.00080
O35 0.00079 -0.00051 0.00033
O36 0.00038 0.00055 -0.00275
K1 0.00201 0.00045 0.00087
K2 0.00030 0.00045 0.00370
K3 -0.00041 -0.00314 0.00525
K4 -0.00275 -0.00101 -0.00212
K5 -0.00076 -0.00055 -0.00217
K6 -0.00016 0.00162 0.00546
K7 0.00066 0.00039 -0.00100
K8 0.00008 0.00055 -0.00235
Sb1 0.00095 -0.00018 0.00057
Sb2 0.00696 0.00719 -0.00920
Sb3 -0.00126 -0.00009 0.00338
Sb4 -0.00022 -0.00396 -0.01156
Sb5 -0.00051 0.00148 0.00243
Sb6 0.03072 0.02756 -0.08930
Sb7 0.00129 -0.00202 0.00516
Sb8 -0.08958 0.04021 -0.11176
Sb9 -0.00111 -0.00125 0.00219
Sb10 0.00396 -0.00548 -0.00315
Sb11 0.00088 0.00062 0.00267
Sb12 0.00189 0.00118 -0.00543
Au1 -0.00093 0.00021 0.00003
Au2 0.00097 -0.00045 -0.00009
Tl1 -0.00059 -0.00019 0.00209
Tl2 -0.00066 0.00452 -0.00329

O16 moved by 0.01500 0.00000 0.00000
O1 -0.00163 -0.00137 0.00020
O2 0.00022 -0.00064 -0.00094
O3 -0.00055 -0.00043 -0.00035
O4 0.00289 -0.00262 -0.00069
O5 0.01014 0.00299 0.00066
O6 0.02863 -0.00898 -0.00879
O7 0.00053 0.00012 -0.00105
O8 -0.00042 0.00143 0.00093
O9 0.00031 -0.00103 0.00000
O10 0.00444 0.00278 0.00007
O11 0.00174 0.00030 -0.00068
O12 0.00311 -0.00217 -0.00456
O13 0.00022 0.00008 -0.00079
O14 -0.00030 0.00002 -0.00012
O15 -0.00075 -0.00086 -0.00110
O16 -0.16100 0.06927 0.08603
O17 -0.00444 0.00579 -0.00329
O18 0.01496 -0.01752 0.00458
O19 -0.00031 -0.00063 0.00094
O20 -0.00039 -0.00007 -0.00034
O21 -0.00075 0.00109 -0.00124
O22 -0.00028 -0.00045 0.00009
O23 -0.00448 0.01069 -0.03246
O24 0.00645 -0.00546 0.01047
O25 0.00061 0.00125 -0.00267
O26 -0.00051 0.00035 0.00068
O27 -0.00026 -0.00029 -0.00125
O28 0.00187 -0.00291 -0.00094
O29 -0.00407 -0.00959 -0.00265
O30 -0.00108 0.00088 -0.00085
O31 -0.00029 -0.00091 0.00055
O32 0.00026 -0.00137 -0.00029
O33 0.00097 0.00089 0.00145
O34 -0.00474 -0.00045 0.00191
O35 0.00349 -0.00361 0.00204
O36 0.00064 0.00058 -0.00079
K1 0.01356 0.00698 -0.01085
K2 -0.00217 0.00091 0.00170
K3 0.00241 -0.00067 0.00437
K4 -0.00015 -0.00089 0.00012
K5 -0.00275 -0.00389 -0.00580
K6 0.00085 -0.00076 0.00329
K7 0.00019 0.00109 -0.00014
K8 -0.00020 0.00314 -0.00351
Sb1 0.08528 -0.04330 -0.04863
Sb2 0.00034 -0.00051 0.00049
Sb3 -0.01733 0.00014 0.00808
Sb4 0.00019 -0.00012 0.00074
Sb5 -0.01997 0.00070 -0.00434
Sb6 0.00114 0.00048 0.00014
Sb7 0.04499 -0.00820 -0.00413
Sb8 -0.00038 0.00120 0.00289
Sb9 -0.00311 -0.00015 -0.00001
Sb10 0.00012 0.00018 0.00331
Sb11 0.00434 0.00514 0.00220
Sb12 0.00052 0.00015 0.00179
Au1 -0.00072 0.00055 0.00046
Au2 0.00043 0.00015 0.00023
Tl1 -0.00267 -0.00071 0.00608
Tl2 -0.00014 0.00123 -0.00319

O16 moved by -0.01500 0.00000 0.00000
O1 -0.00144 -0.00181 0.00074
O2 -0.00023 -0.00035 0.00049
O3 -0.00033 0.00041 -0.00044
O4 -0.00317 0.00179 -0.00031
O5 -0.00956 -0.00424 -0.00099
O6 -0.02811 0.00907 0.00717
O7 -0.00007 -0.00165 0.00194
O8 0.00088 0.00076 0.00100
O9 -0.00006 -0.00050 -0.00003
O10 -0.00391 -0.00135 -0.00018
O11 -0.00149 -0.00008 -0.00023
O12 -0.00300 0.00215 0.00721
O13 0.00030 0.00022 -0.00065
O14 0.00071 -0.00004 -0.00052
O15 -0.00058 -0.00110 -0.00032
O16 0.15935 -0.06418 -0.08279
O17 0.00338 -0.00556 0.00021
O18 -0.01667 0.01815 -0.00392
O19 0.00019 -0.00071 -0.00123
O20 -0.00027 0.00048 -0.00076
O21 0.00176 0.00053 0.00086
O22 0.00384 0.00246 -0.00215
O23 0.00335 -0.00996 0.03076
O24 -0.00554 0.00589 -0.00939
O25 -0.00048 0.00115 -0.00049
O26 -0.00104 0.00037 0.00173
O27 -0.00037 -0.00036 -0.00053
O28 -0.00404 0.00120 -0.00025
O29 0.00390 0.00951 0.00188
O30 -0.00060 -0.00238 -0.00327
O31 -0.00111 0.00005 0.00213
O32 -0.00126 -0.00039 0.00251
O33 -0.00019 0.00065 0.00124
O34 0.00505 0.00033 0.00098
O35 -0.00202 0.00273 0.00102
O36 0.00036 0.00040 -0.00188
K1 -0.01299 -0.00721 0.00579
K2 0.00182 0.00020 0.00408
K3 -0.00325 -0.00018 0.00260
K4 -0.00099 0.00051 0.00176
K5 0.00214 0.00296 -0.00057
K6 -0.00015 0.00005 0.00389
K7 0.00002 -0.00026 -0.00144
K8 0.00056 -0.00194 -0.00341
Sb1 -0.07996 0.03701 0.03922
Sb2 0.00109 0.00061 -0.00090
Sb3 0.01725 -0.00196 -0.00813
Sb4 0.00117 -0.00148 -0.00039
Sb5 0.01908 0.00169 0.00346
Sb6 -0.00198 0.00040 0.00068
Sb7 -0.04372 0.00520 0.00774
Sb8 -0.00043 0.00083 -0.00118
Sb9 0.00099 0.00059 -0.00260
Sb10 0.00218 -0.00105 0.00053
Sb11 -0.00336 -0.00356 -0.00314
Sb12 -0.00021 0.00168 0.00236
Au1 -0.00053 0.00082 0.00045
Au2 0.00048 0.00006 -0.00025
Tl1 0.00252 0.00050 -0.00099
Tl2 0.00073 0.00090 -0.00114

O16 moved by 0.00745 0.01302 0.00000
O1 -0.00157 -0.00138 -0.00031
O2 0.00017 -0.00059 -0.00084
O3 -0.00059 0.00029 -0.00037
O4 -0.00065 0.00364 -0.00047
O5 0.00202 -0.00190 0.00125
O6 0.00185 -0.00585 -0.00207
O7 0.00090 0.00029 -0.00133
O8 0.00055 0.00165 0.00156
O9 0.00007 -0.00035 -0.00006
O10 0.00072 0.00081 0.00109
O11 0.00117 0.00121 -0.00044
O12 -0.00262 -0.00140 0.00262
O13 0.00013 0.00013 -0.00085
O14 -0.00010 -0.00048 -0.00044
O15 -0.00060 -0.00091 -0.00117
O16 -0.01991 -0.16004 0.08019
O17 0.00614 0.03025 -0.01198
O18 -0.01255 0.00258 -0.00249
O19 -0.00025 -0.00140 0.00000
O20 -0.00085 0.00049 -0.00129
O21 0.00006 -0.00009 -0.00181
O22 0.00149 0.00478 -0.00705
O23 0.00643 -0.01110 -0.02906
O24 -0.00141 -0.00476 0.00186
O25 0.00042 0.00080 -0.00299
O26 -0.00073 0.00058 0.00105
O27 -0.00033 -0.00040 -0.00131
O28 -0.00133 0.00306 -0.00081
O29 -0.00638 0.02137 0.00368
O30 0.00700 0.00533 -0.00098
O31 -0.00128 0.00000 0.00164
O32 -0.00007 -0.00200 -0.00031
O33 0.00084 0.00098 0.00116
O34 -0.00198 0.00793 0.01057
O35 -0.00069 0.00379 0.00184
O36 0.00365 0.00240 -0.00123
K1 0.01285 0.00967 -0.01121
K2 -0.00103 0.00075 0.00303
K3 0.00045 0.00304 0.00414
K4 -0.00113 0.00037 -0.00015
K5 -0.00442 -0.00113 -0.00555
K6 0.00002 -0.00234 0.00512
K7 0.00080 0.00045 -0.00157
K8 0.00219 -0.00103 -0.00335
Sb1 0.01513 0.04104 -0.00706
Sb2 0.00032 -0.00184 0.00044
Sb3 -0.00104 -0.00267 0.00092
Sb4 0.00106 -0.00189 0.00057
Sb5 0.00531 0.00302 0.00218
Sb6 0.00063 0.00119 0.00132
Sb7 0.00853 0.07600 -0.04093
Sb8 -0.00087 0.00180 0.00309
Sb9 -0.00826 -0.01429 0.00561
Sb10 0.00114 0.00039 0.00274
Sb11 -0.00924 -0.01572 -0.00480
Sb12 -0.00016 0.00167 0.00213
Au1 -0.00080 0.00059 0.00215
Au2 0.00049 0.00021 -0.00009
Tl1 -0.00207 0.00003 0.00465
Tl2 0.00034 0.00100 -0.00220

O16 moved by -0.00745 -0.01302 0.00000
O1 -0.00150 -0.00180 0.00124
O2 -0.00018 -0.00040 0.00039
O3 -0.00029 -0.00032 -0.00041
O4 0.00026 -0.00426 -0.00052
O5 -0.00150 0.00062 -0.00158
O6 -0.00235 0.00619 0.00058
O7 -0.00044 -0.00182 0.00222
O8 -0.00009 0.00054 0.00038
O9 0.00017 -0.00117 0.00004
O10 -0.00021 0.00060 -0.00115
O11 -0.00094 -0.00096 -0.00045
O12 0.00277 0.00139 0.00012
O13 0.00039 0.00018 -0.00059
O14 0.00052 0.00046 -0.00019
O15 -0.00073 -0.00105 -0.00026
O16 0.02349 0.15678 -0.07754
O17 -0.00690 -0.02899 0.00868
O18 0.01082 -0.00229 0.00314
O19 0.00013 0.00005 -0.00031
O20 0.00019 -0.00008 0.00019
O21 0.00096 0.00171 0.00143
O22 0.00204 -0.00281 0.00491
O23 -0.00729 0.01133 0.02745
O24 0.00239 0.00505 -0.00061
O25 -0.00030 0.00160 -0.00017
O26 -0.00082 0.00014 0.00134
O27 -0.00030 -0.00025 -0.00048
O28 -0.00083 -0.00480 -0.00039
O29 0.00649 -0.02159 -0.00443
O30 -0.00860 -0.00679 -0.00314
O31 -0.00013 -0.00084 0.00105
O32 -0.00094 0.00024 0.00253
O33 -0.00006 0.00056 0.00152
O34 0.00239 -0.00817 -0.00782
O35 0.00217 -0.00470 0.00122
O36 -0.00261 -0.00143 -0.00149
K1 -0.01250 -0.00976 0.00623
K2 0.00070 0.00035 0.00279
K3 -0.00132 -0.00383 0.00292
K4 0.00001 -0.00075 0.00203
K5 0.00377 0.00028 -0.00082
K6 0.00068 0.00163 0.00206
K7 -0.00059 0.00038 -0.00001
K8 -0.00181 0.00220 -0.00357
Sb1 -0.01311 -0.04293 0.00155
Sb2 0.00112 0.00192 -0.00086
Sb3 0.00117 0.00070 -0.00118
Sb4 0.00030 0.00028 -0.00022
Sb5 -0.00623 -0.00049 -0.00305
Sb6 -0.00148 -0.00031 -0.00049
Sb7 -0.00900 -0.07531 0.04104
Sb8 0.00006 0.00023 -0.00138
Sb9 0.00618 0.01450 -0.00803
Sb10 0.00117 -0.00125 0.00110
Sb11 0.01012 0.01738 0.00386
Sb12 0.00045 0.00019 0.00202
Au1 -0.00046 0.00079 -0.00123
Au2 0.00043 0.00001 0.00009
Tl1 0.00191 -0.00023 0.00042
Tl2 0.00026 0.00113 -0.00214

O16 moved by 0.00335 -0.00012 0.01462
O1 -0.00104 -0.00154 0.00276
O2 -0.00041 -0.00018 0.00140
O3 -0.00049 -0.00069 0.00136
O4 0.00046 -0.00116 -0.00238
O5 0.00186 0.00141 -0.00351
O6 0.01298 -0.00304 -0.01025
O7 -0.00057 -0.00147 0.00230
O8 0.00133 0.00210 0.00339
O9 0.00007 -0.00075 0.00124
O10 0.00122 0.00180 -0.00264
O11 0.00037 0.00008 -0.00177
O12 -0.00440 0.00115 -0.00093
O13 0.00063 -0.00006 0.00084
O14 0.00011 0.00075 0.00189
O15 -0.00067 -0.00154 0.00180
O16 0.04577 0.05594 -0.21575
O17 0.00052 0.00506 -0.00901
O18 -0.00341 0.00116 -0.00648
O19 0.00097 -0.00026 0.00271
O20 0.00043 -0.00061 0.00092
O21 -0.00042 -0.00057 0.00511
O22 0.00012 -0.00560 -0.00029
O23 -0.03130 -0.01198 0.04513
O24 0.01057 -0.00674 0.00220
O25 -0.00080 0.00201 0.00239
O26 -0.00126 0.00022 0.00346
O27 0.00053 -0.00049 0.00103
O28 -0.00038 -0.00171 -0.00257
O29 0.00037 -0.01082 -0.00856
O30 -0.00052 -0.00131 -0.00489
O31 -0.00217 0.00021 0.00362
O32 -0.00116 -0.00013 0.00347
O33 0.00068 0.00058 0.00285
O34 -0.00166 0.00954 0.00051
O35 0.00147 -0.00089 -0.00047
O36 0.00114 0.00038 -0.00288
K1 -0.00404 -0.00331 0.00313
K2 -0.00045 0.00082 0.00252
K3 0.00051 -0.00068 0.00461
K4 -0.00162 -0.00099 -0.00094
K5 -0.00480 -0.00356 -0.00327
K6 0.00026 0.00095 0.00321
K7 0.00037 -0.00016 -0.00185
K8 0.00010 0.00084 -0.00279
Sb1 -0.03082 0.02338 0.08007
Sb2 0.00113 -0.00014 -0.00393
Sb3 -0.00261 -0.00053 0.00827
Sb4 0.00047 -0.00033 -0.00324
Sb5 -0.00789 0.00338 0.00869
Sb6 -0.00253 0.00163 -0.00498
Sb7 0.01206 -0.05507 0.09791
Sb8 0.00254 0.00069 -0.00446
Sb9 -0.00035 0.00218 0.00443
Sb10 0.00141 -0.00051 -0.00234
Sb11 0.00204 -0.00155 0.01016
Sb12 -0.00128 -0.00014 -0.00214
Au1 -0.00089 0.00074 -0.00138
Au2 0.00067 0.00008 -0.00119
Tl1 0.00451 0.00021 -0.00378
Tl2 0.00030 0.00130 -0.00469

O16 moved by -0.00335 0.00012 -0.01462
O1 -0.00203 -0.00165 -0.00181
O2 0.00040 -0.00082 -0.00186
O3 -0.00040 0.00067 -0.00214
O4 -0.00080 0.00043 0.00140
O5 -0.00133 -0.00270 0.00321
O6 -0.01346 0.00341 0.00871
O7 0.00103 -0.00005 -0.00143
O8 -0.00086 0.00011 -0.00145
O9 0.00017 -0.00076 -0.00127
O10 -0.00070 -0.00039 0.00260
O11 -0.00013 0.00016 0.00090
O12 0.00457 -0.00120 0.00367
O13 -0.00011 0.00036 -0.00228
O14 0.00031 -0.00077 -0.00252
O15 -0.00065 -0.00043 -0.00322
O16 -0.04594 -0.06043 0.22021
O17 -0.00151 -0.00481 0.00593
O18 0.00186 -0.00092 0.00716
O19 -0.00107 -0.00109 -0.00300
O20 -0.00108 0.00101 -0.00202
O21 0.00142 0.00217 -0.00545
O22 0.00345 0.00767 -0.00180
O23 0.03170 0.01297 -0.04801
O24 -0.00979 0.00723 -0.00105
O25 0.00094 0.00040 -0.00558
O26 -0.00029 0.00051 -0.00105
O27 -0.00116 -0.00016 -0.00282
O28 -0.00177 0.00001 0.00139
O29 -0.00050 0.01102 0.00778
O30 -0.00113 -0.00016 0.00079
O31 0.00075 -0.00105 -0.00093
O32 0.00014 -0.00164 -0.00127
O33 0.00010 0.00097 -0.00018
O34 0.00207 -0.00976 0.00242
O35 -0.00001 0.00002 0.00357
O36 -0.00013 0.00061 0.00024
K1 0.00495 0.00348 -0.00869
K2 0.00011 0.00029 0.00331
K3 -0.00141 0.00006 0.00265
K4 0.00049 0.00062 0.00281
K5 0.00416 0.00267 -0.00304
K6 0.00044 -0.00165 0.00400
K7 -0.00016 0.00100 0.00026
K8 0.00028 0.00033 -0.00410
Sb1 0.03455 -0.02664 -0.08612
Sb2 0.00031 0.00022 0.00353
Sb3 0.00272 -0.00136 -0.00862
Sb4 0.00089 -0.00128 0.00360
Sb5 0.00702 -0.00093 -0.00972
Sb6 0.00167 -0.00073 0.00578
Sb7 -0.01177 0.05762 -0.09754
Sb8 -0.00332 0.00137 0.00619
Sb9 -0.00175 -0.00185 -0.00710
Sb10 0.00091 -0.00036 0.00621
Sb11 -0.00116 0.00307 -0.01126
Sb12 0.00157 0.00198 0.00629
Au1 -0.00036 0.00064 0.00229
Au2 0.00025 0.00013 0.00116
Tl1 -0.00475 -0.00040 0.00894
Tl2 0.00030 0.00083 0.00035

O17 moved by 0.01500 0.00000 0.00000
O1 -0.00119 -0.00094 0.00280
O2 -0.00010 -0.00069 0.00011
O3 -0.00022 -0.00020 -0.00019
O4 -0.00445 -0.00578 0.00101
O5 0.00350 0.00193 0.00020
O6 -0.00017 -0.00156 -0.00176
O7 0.00012 -0.00040 0.00123
O8 -0.00025 0.00135 0.00272
O9 -0.00022 -0.00095 -0.00016
O10 0.00184 0.00045 0.00017
O11 -0.00196 0.00136 -0.00139
O12 0.00040 -0.00017 0.00086
O13 0.00029 0.00019 -0.00076
O14 0.00004 0.00033 0.00021
O15 -0.00075 -0.00088 -0.00073
O16 -0.00334 0.00984 0.00208
O17 -0.16183 -0.07441 -0.08034
O18 0.03274 0.01070 0.00772
O19 -0.00059 -0.00132 0.00095
O20 -0.00005 0.00008 -0.00066
O21 0.00041 0.00139 -0.00048
O22 -0.00102 -0.00692 0.02965
O23 -0.00542 -0.00021 -0.00203
O24 0.00305 0.00256 0.00616
O25 0.00032 0.00124 -0.00134
O26 -0.00073 -0.00012 -0.00010
O27 -0.00057 -0.00044 -0.00038
O28 0.00851 -0.00459 -0.00114
O29 0.00331 0.00214 -0.00002
O30 0.01782 0.01754 -0.00615
O31 0.00007 -0.00060 0.00029
O32 -0.00024 -0.00076 0.00113
O33 0.00117 0.00070 0.00277
O34 0.00282 0.00270 0.00100
O35 0.00452 -0.00266 0.00209
O36 0.00518 0.00406 -0.01276
K1 0.00029 -0.00235 -0.00298
K2 -0.00050 0.00124 0.00288
K3 0.00184 -0.00063 0.00497
K4 -0.00045 -0.00100 0.00096
K5 0.01165 -0.00600 0.00543
K6 -0.00128 -0.00088 0.00224
K7 -0.00036 0.00068 -0.00078
K8 -0.00200 0.00371 -0.00103
Sb1 0.00511 -0.00531 -0.00518
Sb2 0.00069 0.00028 -0.00169
Sb3 -0.00248 -0.00104 -0.00176
Sb4 -0.00012 -0.00058 0.00089
Sb5 -0.01849 -0.00020 -0.00945
Sb6 0.00047 0.00051 0.00007
Sb7 0.08284 0.04234 0.04451
Sb8 -0.00051 0.00051 0.00049
Sb9 0.03674 0.00914 0.00237
Sb10 -0.00011 0.00043 0.00209
Sb11 -0.01734 0.00269 0.00466
Sb12 0.00078 -0.00004 -0.00036
Au1 -0.00116 -0.00087 -0.00469
Au2 0.00154 0.00112 0.00373
Tl1 0.00005 0.00025 0.00277
Tl2 -0.00023 0.00110 -0.00288

O17 moved by -0.01500 0.00000 0.00000
O1 -0.00189 -0.00224 -0.00185
O2 0.00009 -0.00031 -0.00057
O3 -0.00066 0.00018 -0.00059
O4 0.00419 0.00486 -0.00193
O5 -0.00300 -0.00333 -0.00051
O6 -0.00014 0.00183 0.00021
O7 0.00034 -0.00112 -0.00036
O8 0.00070 0.00086 -0.00079
O9 0.00048 -0.00056 0.00013
O10 -0.00132 0.00094 -0.00023
O11 0.00219 -0.00118 0.00056
O12 -0.00018 0.00012 0.00182
O13 0.00023 0.00012 -0.00068
O14 0.00038 -0.00034 -0.00084
O15 -0.00059 -0.00108 -0.00070
O16 0.00448 -0.00968 -0.00197
O17 0.16391 0.07989 0.08004
O18 -0.03534 -0.01070 -0.00707
O19 0.00047 -0.00003 -0.00125
O20 -0.00061 0.00033 -0.00044
O21 0.00060 0.00022 0.00011
O22 0.00482 0.00912 -0.03188
O23 0.00471 0.00085 0.00047
O24 -0.00199 -0.00220 -0.00491
O25 -0.00019 0.00116 -0.00184
O26 -0.00081 0.00085 0.00250
O27 -0.00007 -0.00020 -0.00141
O28 -0.01070 0.00291 -0.00005
O29 -0.00341 -0.00203 -0.00075
O30 -0.01926 -0.01859 0.00207
O31 -0.00147 -0.00025 0.00240
O32 -0.00076 -0.00101 0.00108
O33 -0.00039 0.00084 -0.00007
O34 -0.00245 -0.00284 0.00192
O35 -0.00307 0.00180 0.00094
O36 -0.00410 -0.00302 0.00989
K1 0.00079 0.00260 -0.00261
K2 0.00015 -0.00012 0.00293
K3 -0.00272 -0.00023 0.00203
K4 -0.00067 0.00062 0.00092
K5 -0.01183 0.00473 -0.01125
K6 0.00199 0.00016 0.00494
K7 0.00056 0.00016 -0.00080
K8 0.00235 -0.00257 -0.00590
Sb1 -0.00298 0.00313 -0.00054
Sb2 0.00073 -0.00019 0.00128
Sb3 0.00250 -0.00067 0.00147
Sb4 0.00147 -0.00103 -0.00054
Sb5 0.01769 0.00276 0.00868
Sb6 -0.00131 0.00038 0.00075
Sb7 -0.08476 -0.04950 -0.04476
Sb8 -0.00030 0.00154 0.00123
Sb9 -0.03902 -0.00924 -0.00465
Sb10 0.00242 -0.00129 0.00176
Sb11 0.01828 -0.00117 -0.00562
Sb12 -0.00047 0.00187 0.00449
Au1 -0.00002 0.00225 0.00558
Au2 -0.00063 -0.00089 -0.00372
Tl1 -0.00022 -0.00045 0.00235
Tl2 0.00082 0.00103 -0.00145

O17 moved by 0.00745 0.01302 0.00000
O1 -0.00128 -0.00077 -0.00023
O2 -0.00005 -0.00019 0.00006
O3 -0.00040 -0.00037 -0.00016
O4 -0.01186 0.02736 -0.00601
O5 0.00405 0.00615 -0.00027
O6 -0.00825 0.00493 -0.00129
O7 0.00041 -0.00010 0.00128
O8 -0.00023 0.00009 0.00104
O9 -0.00033 -0.00107 0.00062
O10 0.00066 0.00171 -0.00028
O11 -0.00115 0.00484 -0.00673
O12 -0.00389 0.00241 0.00046
O13 0.00020 0.00048 -0.00079
O14 0.00014 -0.00009 -0.00038
O15 -0.00068 -0.00061 -0.00114
O16 0.00343 0.03136 0.00456
O17 -0.14535 -0.26767 0.00634
O18 0.02954 0.00374 0.00626
O19 -0.00055 -0.00062 -0.00035
O20 -0.00035 0.00051 -0.00052
O21 0.00066 0.00195 -0.00127
O22 -0.00631 -0.01333 -0.00117
O23 -0.00443 0.01229 0.00946
O24 0.00603 0.00132 0.00723
O25 -0.00005 0.00114 -0.00099
O26 -0.00079 -0.00027 -0.00064
O27 -0.00022 -0.00059 -0.00075
O28 0.00693 -0.00580 -0.00005
O29 0.00373 0.00584 -0.00029
O30 0.02975 0.01906 -0.00847
O31 0.00008 -0.00125 0.00010
O32 -0.00007 -0.00048 0.00108
O33 0.00042 0.00040 0.00135
O34 0.00431 0.00700 0.00122
O35 0.00415 -0.00251 0.00282
O36 0.00674 0.00079 -0.01210
K1 -0.00172 -0.00389 -0.00307
K2 0.00021 -0.00046 0.00181
K3 0.00019 0.00128 0.00678
K4 -0.00133 -0.00142 0.00095
K5 0.00075 0.00194 -0.00345
K6 -0.00120 -0.00029 0.00213
K7 0.00012 0.00012 -0.00088
K8 0.00178 0.00341 -0.00351
Sb1 0.01545 -0.02269 -0.00746
Sb2 0.00108 0.00036 -0.00091
Sb3 0.00551 -0.01764 0.00718
Sb4 0.00054 -0.00050 0.00084
Sb5 -0.01732 -0.00210 -0.00775
Sb6 0.00034 -0.00034 0.00115
Sb7 0.06982 0.08257 0.04176
Sb8 -0.00112 -0.00049 0.00097
Sb9 0.03310 0.11605 -0.05056
Sb10 0.00042 0.00063 0.00256
Sb11 -0.02306 0.00437 0.00728
Sb12 0.00031 0.00167 0.00226
Au1 -0.00256 -0.00279 0.00062
Au2 0.00155 0.00084 0.00385
Tl1 0.00201 0.00032 0.00010
Tl2 0.00013 0.00145 -0.00262

O17 moved by -0.00745 -0.01302 0.00000
O1 -0.00180 -0.00241 0.00123
O2 0.00004 -0.00081 -0.00051
O3 -0.00047 0.00034 -0.00063
O4 0.01120 -0.02772 0.00510
O5 -0.00349 -0.00744 -0.00004
O6 0.00793 -0.00458 -0.00024
O7 0.00005 -0.00143 -0.00039
O8 0.00070 0.00211 0.00089
O9 0.00059 -0.00045 -0.00065
O10 -0.00014 -0.00030 0.00021
O11 0.00140 -0.00469 0.00586
O12 0.00411 -0.00246 0.00219
O13 0.00032 -0.00017 -0.00065
O14 0.00028 0.00009 -0.00026
O15 -0.00065 -0.00135 -0.00028
O16 -0.00254 -0.03195 -0.00444
O17 0.15043 0.26462 0.00372
O18 -0.03159 -0.00338 -0.00554
O19 0.00044 -0.00071 0.00004
O20 -0.00030 -0.00010 -0.00057
O21 0.00035 -0.00034 0.00091
O22 0.01001 0.01528 -0.00040
O23 0.00379 -0.01178 -0.01123
O24 -0.00500 -0.00094 -0.00595
O25 0.00018 0.00125 -0.00219
O26 -0.00076 0.00100 0.00302
O27 -0.00043 -0.00005 -0.00104
O28 -0.00911 0.00404 -0.00113
O29 -0.00377 -0.00578 -0.00046
O30 -0.03058 -0.01987 0.00435
O31 -0.00149 0.00041 0.00258
O32 -0.00094 -0.00128 0.00114
O33 0.00034 0.00114 0.00132
O34 -0.00394 -0.00716 0.00165
O35 -0.00268 0.00161 0.00024
O36 -0.00563 0.00014 0.00921
K1 0.00281 0.00412 -0.00256
K2 -0.00054 0.00156 0.00399
K3 -0.00108 -0.00219 0.00022
K4 0.00021 0.00104 0.00095
K5 -0.00153 -0.00274 -0.00305
K6 0.00190 -0.00040 0.00503
K7 0.00007 0.00072 -0.00068
K8 -0.00146 -0.00221 -0.00340
Sb1 -0.01342 0.02058 0.00180
Sb2 0.00033 -0.00022 0.00049
Sb3 -0.00550 0.01572 -0.00737
Sb4 0.00080 -0.00110 -0.00049
Sb5 0.01645 0.00460 0.00687
Sb6 -0.00119 0.00122 -0.00032
Sb7 -0.07591 -0.09151 -0.04508
Sb8 0.00031 0.00254 0.00075
Sb9 -0.03391 -0.10625 0.04104
Sb10 0.00191 -0.00150 0.00130
Sb11 0.02390 -0.00265 -0.00815
Sb12 0.00001 0.00013 0.00188
Au1 0.00137 0.00414 0.00022
Au2 -0.00062 -0.00063 -0.00381
Tl1 -0.00219 -0.00054 0.00506
Tl2 0.00045 0.00067 -0.00170

O17 moved by 0.00335 -0.00012 0.01462
O1 -0.00113 -0.00037 0.00841
O2 -0.00008 -0.00091 0.00135
O3 -0.00007 -0.00054 0.00150
O4 -0.00349 0.00509 -0.00690
O5 0.00110 -0.00026 -0.00175
O6 -0.00037 -0.00153 -0.00401
O7 0.00023 -0.00029 0.00232
O8 0.00191 0.00186 0.00704
O9 -0.00033 -0.00045 0.00239
O10 0.00059 0.00056 -0.00148
O11 0.00055 -0.00423 -0.00218
O12 -0.00079 -0.00008 -0.00123
O13 0.00030 -0.00008 0.00049
O14 0.00010 0.00089 0.00167
O15 -0.00080 -0.00123 0.00067
O16 -0.00208 -0.00853 -0.00671
O17 -0.11248 0.03178 -0.23827
O18 -0.00144 0.00126 -0.00526
O19 -0.00028 -0.00147 0.00245
O20 -0.00026 0.00020 0.00058
O21 0.00037 -0.00045 0.00177
O22 0.02356 -0.01364 0.06287
O23 -0.00071 0.01138 -0.00212
O24 0.00570 0.00193 0.00028
O25 0.00017 0.00164 0.00028
O26 -0.00117 0.00060 0.00365
O27 -0.00056 -0.00017 0.00095
O28 0.00184 -0.00083 -0.00360
O29 0.00083 0.00012 -0.00200
O30 0.00962 0.00871 -0.00969
O31 -0.00178 -0.00005 0.00351
O32 -0.00050 -0.00084 0.00249
O33 0.00134 0.00074 0.00423
O34 0.00079 0.00088 -0.00117
O35 0.00141 -0.00006 -0.00075
O36 -0.00401 -0.00285 -0.00367
K1 0.00077 -0.00029 -0.00269
K2 -0.00060 0.00087 0.00245
K3 0.00194 0.00145 0.00083
K4 -0.00059 -0.00026 0.00062
K5 0.01033 -0.00650 0.00720
K6 -0.00094 -0.00121 0.00256
K7 -0.00066 0.00084 -0.00130
K8 0.00336 -0.00089 -0.00328
Sb1 0.00082 -0.00434 0.00772
Sb2 -0.00163 0.00024 -0.00706
Sb3 -0.00161 -0.00006 0.00542
Sb4 0.00165 -0.00011 -0.00358
Sb5 -0.00535 0.00164 0.00351
Sb6 -0.00027 0.00084 -0.00285
Sb7 0.06838 0.04409 0.09853
Sb8 0.00055 0.00082 -0.00237
Sb9 0.00249 -0.06545 0.08962
Sb10 0.00102 -0.00027 -0.00187
Sb11 -0.00148 0.00256 0.00962
Sb12 -0.00073 -0.00139 -0.00509
Au1 0.00315 -0.00107 -0.01221
Au2 0.00050 -0.00014 -0.00136
Tl1 0.00125 -0.00069 0.00127
Tl2 -0.00043 0.00059 -0.00382

O17 moved by -0.00335 0.00012 -0.01462
O1 -0.00194 -0.00284 -0.00760
O2 0.00007 -0.00007 -0.00182
O3 -0.00083 0.00051 -0.00227
O4 0.00321 -0.00608 0.00596
O5 -0.00054 -0.00104 0.00144
O6 0.00005 0.00182 0.00245
O7 0.00024 -0.00121 -0.00147
O8 -0.00145 0.00033 -0.00510
O9 0.00056 -0.00106 -0.00242
O10 -0.00005 0.00085 0.00145
O11 -0.00029 0.00446 0.00136
O12 0.00101 0.00004 0.00394
O13 0.00021 0.00039 -0.00193
O14 0.00030 -0.00093 -0.00230
O15 -0.00053 -0.00073 -0.00210
O16 0.00317 0.00889 0.00679
O17 0.11547 -0.03045 0.24058
O18 0.00006 -0.00092 0.00599
O19 0.00016 0.00010 -0.00275
O20 -0.00040 0.00021 -0.00169
O21 0.00064 0.00205 -0.00215
O22 -0.02107 0.01646 -0.06741
O23 -0.00005 -0.01088 0.00059
O24 -0.00472 -0.00157 0.00106
O25 -0.00004 0.00076 -0.00346
O26 -0.00037 0.00014 -0.00124
O27 -0.00006 -0.00049 -0.00274
O28 -0.00399 -0.00089 0.00240
O29 -0.00096 -0.00002 0.00124
O30 -0.01135 -0.01022 0.00554
O31 0.00036 -0.00079 -0.00083
O32 -0.00051 -0.00093 -0.00029
O33 -0.00053 0.00080 -0.00155
O34 -0.00044 -0.00104 0.00412
O35 0.00005 -0.00084 0.00386
O36 0.00503 0.00386 0.00107
K1 0.00030 0.00054 -0.00287
K2 0.00024 0.00025 0.00339
K3 -0.00283 -0.00234 0.00628
K4 -0.00053 -0.00011 0.00123
K5 -0.01026 0.00516 -0.01306
K6 0.00164 0.00048 0.00466
K7 0.00088 -0.00002 -0.00029
K8 -0.00299 0.00207 -0.00358
Sb1 0.00140 0.00217 -0.01356
Sb2 0.00310 -0.00021 0.00667
Sb3 0.00158 -0.00172 -0.00578
Sb4 -0.00026 -0.00150 0.00394
Sb5 0.00440 0.00082 -0.00455
Sb6 -0.00057 0.00007 0.00368
Sb7 -0.07185 -0.05151 -0.09781
Sb8 -0.00137 0.00120 0.00411
Sb9 -0.00368 0.06937 -0.09334
Sb10 0.00127 -0.00059 0.00572
Sb11 0.00253 -0.00097 -0.01071
Sb12 0.00100 0.00330 0.00925
Au1 -0.00447 0.00250 0.01334
Au2 0.00039 0.00034 0.00130
Tl1 -0.00143 0.00049 0.00381
Tl2 0.00104 0.00155 -0.00053

O18 moved by 0.01500 0.00000 0.00000
O1 -0.00161 -0.00187 -0.00049
O2 -0.00010 -0.00022 -0.00031
O3 -0.00079 0.00000 -0.00020
O4 -0.00029 0.00869 -0.00009
O5 0.01511 0.02006 0.00619
O6 0.00665 0.00009 -0.00102
O7 0.00043 -0.00056 0.00021
O8 0.00107 0.00131 0.00159
O9 -0.00029 -0.00031 0.00016
O10 0.00457 0.00527 0.00700
O11 0.00023 0.00372 0.00051
O12 0.00102 -0.00013 0.00130
O13 0.00027 0.00012 -0.00068
O14 -0.00009 -0.00014 0.00009
O15 -0.00058 -0.00106 -0.00032
O16 0.01641 -0.02256 -0.00644
O17 0.03405 0.01609 -0.01004
O18 -0.26811 0.00642 0.00350
O19 0.00046 -0.00083 0.00004
O20 -0.00043 -0.00012 -0.00071
O21 0.00024 -0.00025 0.00076
O22 0.00408 0.00499 -0.01091
O23 0.00331 -0.00374 -0.00720
O24 -0.02292 0.00134 0.00318
O25 0.00003 0.00124 -0.00185
O26 -0.00082 0.00031 0.00108
O27 0.00000 -0.00036 -0.00108
O28 0.02627 -0.01370 0.00522
O29 -0.00006 -0.00897 -0.00114
O30 0.00730 -0.00070 -0.00198
O31 -0.00181 -0.00051 0.00090
O32 -0.00109 -0.00051 0.00035
O33 0.00119 0.00086 0.00035
O34 0.00043 -0.00436 0.00041
O35 0.00767 -0.00783 0.01167
O36 0.00689 0.00052 -0.00151
K1 0.00326 0.00004 -0.00257
K2 -0.00082 -0.00023 0.00398
K3 0.00291 -0.00040 0.00222
K4 -0.00050 -0.00022 0.00079
K5 -0.00494 -0.00041 -0.00313
K6 -0.00059 0.00111 0.00534
K7 0.00060 0.00099 -0.00159
K8 0.00254 0.00030 -0.00348
Sb1 -0.00875 0.01117 0.00394
Sb2 0.00132 -0.00128 -0.00044
Sb3 -0.00981 -0.01254 -0.00626
Sb4 0.00117 -0.00065 0.00018
Sb5 0.09495 0.01734 0.03416
Sb6 -0.00117 0.00101 -0.00002
Sb7 0.10094 -0.02438 -0.04133
Sb8 0.00063 0.00077 0.00076
Sb9 -0.00944 -0.02215 0.00733
Sb10 0.00154 -0.00041 0.00303
Sb11 -0.01076 0.02338 -0.00556
Sb12 -0.00143 0.00202 0.00239
Au1 0.00000 0.00132 0.00351
Au2 0.00072 0.00015 -0.00021
Tl1 -0.00182 0.00006 0.00246
Tl2 0.00076 0.00075 -0.00399

O18 moved by -0.01500 0.00000 0.00000
O1 -0.00146 -0.00131 0.00142
O2 0.00009 -0.00078 -0.00015
O3 -0.00010 -0.00004 -0.00058
O4 -0.00008 -0.00942 -0.00089
O5 -0.01468 -0.02176 -0.00647
O6 -0.00699 0.00022 -0.00053
O7 0.00003 -0.00096 0.00066
O8 -0.00062 0.00089 0.00034
O9 0.00053 -0.00121 -0.00019
O10 -0.00396 -0.00381 -0.00705
O11 0.00002 -0.00347 -0.00142
O12 -0.00081 0.00009 0.00137
O13 0.00025 0.00019 -0.00076
O14 0.00050 0.00011 -0.00072
O15 -0.00074 -0.00090 -0.00110
O16 -0.01521 0.02250 0.00658
O17 -0.03402 -0.01536 0.00682
O18 0.26722 0.00042 0.00921
O19 -0.00058 -0.00052 -0.00034
O20 -0.00022 0.00053 -0.00040
O21 0.00077 0.00186 -0.00114
O22 -0.00055 -0.00288 0.00864
O23 -0.00419 0.00439 0.00569
O24 0.02393 -0.00069 -0.00137
O25 0.00011 0.00117 -0.00133
O26 -0.00072 0.00042 0.00130
O27 -0.00064 -0.00029 -0.00072
O28 -0.02927 0.01225 -0.00646
O29 -0.00002 0.00907 0.00039
O30 -0.00895 -0.00069 -0.00213
O31 0.00042 -0.00033 0.00176
O32 0.00009 -0.00125 0.00185
O33 -0.00040 0.00068 0.00234
O34 -0.00007 0.00422 0.00250
O35 -0.00618 0.00703 -0.00880
O36 -0.00588 0.00047 -0.00124
K1 -0.00219 0.00015 -0.00302
K2 0.00048 0.00135 0.00182
K3 -0.00367 -0.00047 0.00486
K4 -0.00063 -0.00020 0.00107
K5 0.00432 -0.00046 -0.00325
K6 0.00129 -0.00184 0.00182
K7 -0.00039 -0.00015 0.00002
K8 -0.00218 0.00067 -0.00359
Sb1 0.01091 -0.01333 -0.00967
Sb2 0.00014 0.00136 0.00004
Sb3 0.00984 0.01066 0.00609
Sb4 0.00018 -0.00095 0.00020
Sb5 -0.10384 -0.01808 -0.04129
Sb6 0.00033 -0.00011 0.00084
Sb7 -0.09271 0.01828 0.03853
Sb8 -0.00144 0.00126 0.00097
Sb9 0.00739 0.02231 -0.00977
Sb10 0.00074 -0.00045 0.00084
Sb11 0.01167 -0.02192 0.00470
Sb12 0.00174 -0.00016 0.00175
Au1 -0.00125 0.00006 -0.00255
Au2 0.00020 0.00007 0.00022
Tl1 0.00164 -0.00027 0.00267
Tl2 -0.00019 0.00140 -0.00037

O18 moved by 0.00745 0.01302 0.00000
O1 -0.00174 -0.00180 -0.00030
O2 0.00012 -0.00008 -0.00016
O3 -0.00065 -0.00082 0.00070
O4 0.00171 0.00966 -0.00138
O5 0.02115 0.01921 0.00731
O6 0.00295 0.00177 -0.00076
O7 0.00048 -0.00018 0.00026
O8 0.00062 0.00092 0.00134
O9 0.00088 -0.00043 0.00166
O10 0.00480 0.00247 0.00578
O11 0.00038 0.00422 -0.00033
O12 0.00048 0.00149 0.00158
O13 0.00030 0.00042 -0.00011
O14 -0.00005 -0.00012 0.00014
O15 -0.00073 -0.00078 -0.00032
O16 -0.00713 0.00036 0.00141
O17 0.02592 0.00622 -0.00693
O18 -0.12835 -0.11217 -0.09122
O19 0.00013 -0.00062 0.00002
O20 -0.00097 0.00091 0.00087
O21 0.00001 0.00046 -0.00007
O22 0.00605 0.00180 -0.01169
O23 -0.00133 -0.00176 -0.00161
O24 -0.01032 0.00390 0.03211
O25 0.00018 0.00122 -0.00131
O26 -0.00088 0.00019 0.00147
O27 0.00003 -0.00058 -0.00071
O28 0.00513 -0.00882 0.00156
O29 -0.00180 0.00112 -0.00168
O30 0.00323 0.00083 -0.00191
O31 -0.00148 -0.00138 0.00229
O32 -0.00058 -0.00087 0.00032
O33 0.00067 0.00047 0.00113
O34 0.00012 0.00040 0.00076
O35 -0.00192 -0.00470 0.00058
O36 0.00341 0.00106 -0.00205
K1 0.00182 -0.00336 -0.00050
K2 -0.00133 -0.00096 0.00392
K3 0.00085 0.00214 0.00249
K4 -0.00055 -0.00143 -0.00017
K5 -0.00252 0.00058 -0.00314
K6 0.00092 -0.00009 0.00388
K7 0.00039 0.00030 -0.00087
K8 0.00126 0.01664 0.00681
Sb1 0.00099 -0.00405 -0.00419
Sb2 0.00038 -0.00067 -0.00099
Sb3 -0.00912 -0.01489 -0.00745
Sb4 0.00068 -0.00061 -0.00185
Sb5 0.06947 0.05292 0.04315
Sb6 -0.00015 -0.00058 -0.00044
Sb7 0.02453 0.03293 0.01253
Sb8 0.00009 0.00024 0.00098
Sb9 -0.00877 -0.01592 0.00496
Sb10 0.00151 0.00103 0.00194
Sb11 -0.00079 0.00637 -0.00221
Sb12 -0.00054 0.00203 0.00180
Au1 0.00030 0.00117 0.00332
Au2 0.00065 0.00016 0.00017
Tl1 -0.00090 0.00021 0.00158
Tl2 0.00001 0.00186 -0.00447

O18 moved by -0.00745 -0.01302 0.00000
O1 -0.00133 -0.00139 0.00123
O2 -0.00013 -0.00092 -0.00030
O3 -0.00024 0.00078 -0.00147
O4 -0.00202 -0.01043 0.00038
O5 -0.02117 -0.02113 -0.00770
O6 -0.00340 -0.00145 -0.00079
O7 -0.00002 -0.00134 0.00061
O8 -0.00017 0.00127 0.00059
O9 -0.00062 -0.00109 -0.00167
O10 -0.00419 -0.00098 -0.00586
O11 -0.00011 -0.00400 -0.00060
O12 -0.00030 -0.00153 0.00110
O13 0.00022 -0.00011 -0.00133
O14 0.00046 0.00010 -0.00077
O15 -0.00060 -0.00118 -0.00110
O16 0.00811 0.00015 -0.00126
O17 -0.02647 -0.00589 0.00379
O18 0.13248 0.11237 0.09492
O19 -0.00025 -0.00072 -0.00033
O20 0.00030 -0.00049 -0.00195
O21 0.00100 0.00116 -0.00032
O22 -0.00243 0.00028 0.00941
O23 0.00047 0.00238 0.00014
O24 0.01159 -0.00336 -0.03114
O25 -0.00004 0.00119 -0.00187
O26 -0.00067 0.00054 0.00093
O27 -0.00067 -0.00007 -0.00108
O28 -0.00743 0.00722 -0.00276
O29 0.00167 -0.00098 0.00091
O30 -0.00487 -0.00229 -0.00220
O31 0.00007 0.00052 0.00040
O32 -0.00042 -0.00090 0.00189
O33 0.00011 0.00107 0.00155
O34 0.00024 -0.00055 0.00218
O35 0.00346 0.00382 0.00248
O36 -0.00238 -0.00008 -0.00063
K1 -0.00078 0.00361 -0.00511
K2 0.00099 0.00207 0.00187
K3 -0.00170 -0.00297 0.00449
K4 -0.00057 0.00103 0.00203
K5 0.00191 -0.00147 -0.00322
K6 -0.00021 -0.00063 0.00331
K7 -0.00018 0.00054 -0.00071
K8 -0.00102 -0.01477 -0.01312
Sb1 0.00134 0.00183 -0.00164
Sb2 0.00106 0.00077 0.00058
Sb3 0.00923 0.01303 0.00738
Sb4 0.00068 -0.00099 0.00219
Sb5 -0.07559 -0.05123 -0.04781
Sb6 -0.00068 0.00145 0.00126
Sb7 -0.02376 -0.03556 -0.00873
Sb8 -0.00091 0.00180 0.00075
Sb9 0.00658 0.01627 -0.00750
Sb10 0.00079 -0.00190 0.00191
Sb11 0.00169 -0.00478 0.00127
Sb12 0.00085 -0.00018 0.00235
Au1 -0.00154 0.00021 -0.00238
Au2 0.00026 0.00006 -0.00019
Tl1 0.00074 -0.00042 0.00353
Tl2 0.00058 0.00027 0.00012

O18 moved by 0.00335 -0.00012 0.01462
O1 -0.00104 -0.00148 0.00285
O2 -0.00010 -0.00067 0.00097
O3 -0.00026 -0.00141 0.00237
O4 0.00111 0.00185 -0.00359
O5 -0.00024 -0.00087 -0.00624
O6 0.00138 0.00045 -0.00263
O7 0.00015 -0.00090 0.00139
O8 0.00188 0.00186 0.00349
O9 0.00107 -0.00039 0.00265
O10 0.00643 0.00558 0.00105
O11 0.00098 0.00063 -0.00251
O12 0.00024 0.00014 0.00019
O13 0.00040 0.00041 0.00091
O14 -0.00033 0.00049 0.00169
O15 -0.00051 -0.00108 0.00122
O16 0.00827 -0.01043 -0.00926
O17 0.01417 0.00620 -0.01073
O18 -0.06112 -0.09910 -0.22753
O19 0.00015 -0.00051 0.00119
O20 -0.00073 0.00114 0.00149
O21 0.00063 -0.00092 0.00225
O22 -0.00452 -0.00157 -0.00209
O23 -0.00531 0.00334 -0.00317
O24 -0.00346 0.03366 0.04767
O25 0.00094 0.00178 0.00089
O26 -0.00149 0.00062 0.00432
O27 -0.00039 -0.00043 0.00051
O28 -0.00242 -0.00086 -0.00685
O29 -0.00138 -0.00193 -0.00393
O30 0.00080 -0.00037 -0.00360
O31 -0.00209 0.00046 0.00626
O32 -0.00078 -0.00157 0.00348
O33 -0.00037 0.00049 0.00256
O34 -0.00050 -0.00180 -0.00111
O35 0.01292 -0.00745 0.00418
O36 0.00234 0.00027 -0.00294
K1 0.00120 0.00403 -0.00238
K2 -0.00033 -0.00003 0.00304
K3 -0.00070 -0.00003 0.00290
K4 -0.00059 -0.00235 -0.00135
K5 -0.00167 -0.00034 -0.00249
K6 0.00150 -0.00056 0.00364
K7 0.00033 0.00107 -0.00201
K8 0.00069 0.01114 0.00577
Sb1 -0.00019 0.00001 0.00498
Sb2 -0.00018 0.00020 -0.00403
Sb3 -0.00308 -0.00542 0.00469
Sb4 0.00038 -0.00214 -0.00530
Sb5 0.06798 0.03300 0.09778
Sb6 -0.00133 -0.00041 -0.00340
Sb7 -0.02580 0.02689 0.08998
Sb8 -0.00005 0.00161 -0.00264
Sb9 -0.00092 -0.00352 0.00939
Sb10 0.00307 0.00042 -0.00325
Sb11 -0.00548 0.00747 0.00893
Sb12 0.00017 0.00111 -0.00158
Au1 -0.00122 0.00061 -0.00159
Au2 0.00069 0.00020 -0.00137
Tl1 -0.00041 -0.00017 0.00100
Tl2 -0.00088 0.00161 -0.00807

O18 moved by -0.00335 0.00012 -0.01462
O1 -0.00202 -0.00170 -0.00189
O2 0.00009 -0.00033 -0.00142
O3 -0.00062 0.00139 -0.00314
O4 -0.00144 -0.00258 0.00259
O5 0.00093 -0.00035 0.00601
O6 -0.00172 -0.00013 0.00109
O7 0.00032 -0.00062 -0.00053
O8 -0.00140 0.00035 -0.00154
O9 -0.00081 -0.00112 -0.00268
O10 -0.00589 -0.00416 -0.00106
O11 -0.00074 -0.00039 0.00164
O12 -0.00003 -0.00019 0.00251
O13 0.00012 -0.00010 -0.00235
O14 0.00074 -0.00051 -0.00233
O15 -0.00083 -0.00088 -0.00264
O16 -0.00736 0.01091 0.00937
O17 -0.01526 -0.00585 0.00753
O18 0.06422 0.10339 0.23320
O19 -0.00026 -0.00083 -0.00150
O20 0.00006 -0.00072 -0.00258
O21 0.00038 0.00252 -0.00263
O22 0.00812 0.00363 0.00002
O23 0.00453 -0.00273 0.00169
O24 0.00465 -0.03463 -0.04794
O25 -0.00081 0.00061 -0.00407
O26 -0.00006 0.00011 -0.00191
O27 -0.00025 -0.00021 -0.00230
O28 0.00027 -0.00087 0.00569
O29 0.00126 0.00205 0.00317
O30 -0.00247 -0.00112 -0.00049
O31 0.00067 -0.00130 -0.00355
O32 -0.00024 -0.00022 -0.00127
O33 0.00114 0.00105 0.00012
O34 0.00086 0.00166 0.00406
O35 -0.01166 0.00668 -0.00123
O36 -0.00135 0.00071 0.00030
K1 -0.00012 -0.00378 -0.00317
K2 -0.00003 0.00114 0.00279
K3 0.00011 -0.00090 0.00446
K4 -0.00053 0.00198 0.00323
K5 0.00104 -0.00055 -0.00383
K6 -0.00078 -0.00016 0.00357
K7 -0.00013 -0.00024 0.00042
K8 -0.00038 -0.00947 -0.01246
Sb1 0.00243 -0.00223 -0.01089
Sb2 0.00159 -0.00011 0.00362
Sb3 0.00305 0.00352 -0.00501
Sb4 0.00098 0.00052 0.00564
Sb5 -0.07565 -0.03314 -0.10217
Sb6 0.00048 0.00130 0.00422
Sb7 0.02888 -0.03057 -0.08708
Sb8 -0.00075 0.00045 0.00437
Sb9 -0.00113 0.00392 -0.01206
Sb10 -0.00073 -0.00127 0.00708
Sb11 0.00645 -0.00585 -0.01004
Sb12 0.00012 0.00073 0.00573
Au1 -0.00003 0.00076 0.00249
Au2 0.00022 0.00002 0.00133
Tl1 0.00024 -0.00004 0.00409
Tl2 0.00148 0.00051 0.00376

O19 moved by 0.01500 0.00000 0.00000
O1 -0.00361 -0.00023 0.00138
O2 0.00158 -0.00081 -0.00047
O3 -0.00038 -0.00029 0.00043
O4 0.00018 -0.00131 -0.00190
O5 0.00108 -0.00018 -0.00143
O6 -0.00155 -0.00008 -0.00184
O7 0.00336 0.00166 0.00037
O8 -0.00369 -0.00468 -0.00061
O9 0.00003 -0.00273 0.00135
O10 0.00086 0.00114 -0.00031
O11 0.00051 0.00009 -0.00113
O12 -0.00013 -0.00039 0.00111
O13 -0.00449 0.00038 -0.00003
O14 -0.00289 -0.01142 -0.03031
O15 0.00245 0.00125 -0.00619
O16 0.00029 0.00010 0.00115
O17 -0.00103 -0.00007 -0.00168
O18 -0.00026 0.00005 0.00041
O19 -0.15943 -0.06613 0.07955
O20 -0.00433 0.01005 -0.00257
O21 0.03057 0.01017 -0.00812
O22 0.00172 0.00087 -0.00143
O23 -0.00099 0.00033 -0.00060
O24 0.00074 0.00014 0.00019
O25 0.00422 -0.00087 -0.00181
O26 0.00149 0.00309 0.00192
O27 0.00716 0.00646 0.00949
O28 -0.00076 -0.00022 -0.00137
O29 -0.00020 0.00026 -0.00018
O30 -0.00066 -0.00054 -0.00210
O31 0.00249 0.00217 0.00129
O32 0.00930 -0.00466 0.00203
O33 0.01624 0.01860 0.00512
O34 0.00003 -0.00001 0.00132
O35 0.00104 -0.00053 0.00073
O36 0.00048 0.00050 -0.00145
K1 -0.00140 -0.00017 -0.00397
K2 0.01478 -0.00675 -0.00756
K3 -0.00294 0.00281 0.00090
K4 -0.00054 -0.00071 0.00221
K5 0.00245 -0.00066 -0.00200
K6 0.00001 -0.00286 0.00345
K7 0.00028 0.00069 -0.00057
K8 0.00071 0.00105 -0.00375
Sb1 0.00297 -0.00101 -0.00317
Sb2 -0.00153 0.00059 0.00112
Sb3 -0.00009 -0.00075 0.00174
Sb4 0.00493 -0.00471 0.00203
Sb5 -0.00164 0.00018 0.00084
Sb6 0.07687 0.03544 -0.04180
Sb7 0.00092 -0.00080 0.00147
Sb8 -0.01788 0.00004 0.00884
Sb9 -0.00159 0.00081 -0.00052
Sb10 -0.01889 -0.00020 -0.00167
Sb11 0.00008 0.00014 0.00009
Sb12 0.04392 0.01120 -0.00110
Au1 -0.00072 0.00070 0.00051
Au2 0.00072 0.00011 -0.00034
Tl1 -0.00097 0.00005 0.00100
Tl2 -0.00188 0.00268 -0.00006

O19 moved by -0.01500 0.00000 0.00000
O1 0.00054 -0.00302 -0.00051
O2 -0.00159 -0.00021 0.00002
O3 -0.00050 0.00026 -0.00121
O4 -0.00051 0.00057 0.00089
O5 -0.00052 -0.00110 0.00109
O6 0.00121 0.00040 0.00029
O7 -0.00295 -0.00328 0.00050
O8 0.00421 0.00671 0.00247
O9 0.00024 0.00118 -0.00137
O10 -0.00033 0.00028 0.00025
O11 -0.00026 0.00015 0.00023
O12 0.00034 0.00034 0.00157
O13 0.00506 -0.00004 -0.00138
O14 0.00363 0.01153 0.02984
O15 -0.00367 -0.00319 0.00478
O16 0.00080 0.00025 -0.00107
O17 0.00003 0.00046 -0.00146
O18 -0.00130 0.00020 0.00023
O19 0.16196 0.06940 -0.08279
O20 0.00371 -0.00981 0.00147
O21 -0.03047 -0.00879 0.00780
O22 0.00185 0.00120 -0.00069
O23 0.00021 0.00026 -0.00094
O24 0.00022 0.00021 0.00107
O25 -0.00410 0.00330 -0.00133
O26 -0.00303 -0.00235 0.00049
O27 -0.00774 -0.00702 -0.01107
O28 -0.00140 -0.00150 0.00018
O29 0.00008 -0.00016 -0.00059
O30 -0.00099 -0.00094 -0.00201
O31 -0.00388 -0.00301 0.00139
O32 -0.01034 0.00293 0.00018
O33 -0.01530 -0.01667 -0.00246
O34 0.00033 -0.00015 0.00160
O35 0.00043 -0.00037 0.00234
O36 0.00054 0.00049 -0.00123
K1 0.00247 0.00042 -0.00160
K2 -0.01456 0.00739 0.01275
K3 0.00209 -0.00369 0.00609
K4 -0.00059 0.00032 -0.00032
K5 -0.00307 -0.00023 -0.00436
K6 0.00071 0.00216 0.00374
K7 -0.00006 0.00015 -0.00100
K8 -0.00034 0.00013 -0.00316
Sb1 -0.00079 -0.00113 -0.00260
Sb2 0.00297 -0.00035 -0.00148
Sb3 0.00010 -0.00114 -0.00194
Sb4 -0.00360 0.00308 -0.00173
Sb5 0.00076 0.00229 -0.00175
Sb6 -0.08063 -0.03845 0.04624
Sb7 0.00027 -0.00206 0.00193
Sb8 0.01715 0.00207 -0.00726
Sb9 -0.00052 -0.00050 -0.00206
Sb10 0.02120 -0.00075 0.00548
Sb11 0.00085 0.00148 -0.00108
Sb12 -0.04380 -0.00964 0.00494
Au1 -0.00053 0.00067 0.00043
Au2 0.00020 0.00010 0.00033
Tl1 0.00079 -0.00026 0.00410
Tl2 0.00244 -0.00054 -0.00425

O19 moved by 0.00745 0.01302 0.00000
O1 -0.00331 0.00352 0.00713
O2 0.00048 0.00034 -0.00034
O3 -0.00433 0.00244 0.00053
O4 -0.00044 -0.00029 -0.00030
O5 0.00057 -0.00124 -0.00008
O6 -0.00095 -0.00095 -0.00026
O7 0.00385 0.00566 0.00057
O8 -0.01060 0.02614 0.00813
O9 -0.00767 0.00355 0.00057
O10 0.00089 0.00073 0.00041
O11 0.00026 0.00021 -0.00053
O12 -0.00013 -0.00035 0.00163
O13 -0.00272 0.00910 -0.00939
O14 -0.01031 -0.02100 -0.00190
O15 0.00486 -0.00031 -0.00744
O16 0.00046 -0.00060 0.00095
O17 -0.00133 0.00043 -0.00220
O18 -0.00066 0.00021 0.00054
O19 -0.13616 -0.24173 -0.01449
O20 0.00206 0.03169 -0.00624
O21 0.02817 0.00398 -0.00664
O22 0.00181 0.00105 -0.00064
O23 -0.00076 -0.00008 -0.00040
O24 0.00052 -0.00001 0.00057
O25 0.00387 -0.00096 -0.00263
O26 0.00272 0.00648 0.00114
O27 0.00926 0.00160 0.00808
O28 -0.00020 0.00003 -0.00166
O29 0.00033 0.00057 0.00057
O30 -0.00061 -0.00018 -0.00214
O31 0.00308 0.00652 0.00146
O32 0.00764 -0.00577 0.00073
O33 0.02789 0.02084 0.00774
O34 0.00020 -0.00005 0.00145
O35 0.00092 -0.00012 0.00108
O36 0.00064 0.00057 -0.00159
K1 -0.00055 -0.00007 -0.00403
K2 0.00091 0.00265 0.00271
K3 0.00098 0.00223 0.00316
K4 -0.00088 0.00022 0.00215
K5 0.00127 0.00203 -0.00134
K6 -0.00198 -0.00450 0.00334
K7 0.00097 0.00023 0.00001
K8 0.00104 -0.00086 -0.00520
Sb1 0.00183 -0.00027 -0.00412
Sb2 0.00610 -0.01446 -0.00611
Sb3 0.00027 -0.00042 -0.00033
Sb4 0.01489 -0.02197 0.00581
Sb5 -0.00143 0.00130 0.00014
Sb6 0.05977 0.07517 -0.03523
Sb7 0.00130 -0.00008 0.00137
Sb8 -0.01664 -0.00175 0.00756
Sb9 -0.00134 -0.00097 -0.00115
Sb10 -0.02453 0.00200 -0.00398
Sb11 -0.00018 -0.00088 -0.00028
Sb12 0.03891 0.10580 0.05278
Au1 -0.00079 0.00068 -0.00116
Au2 0.00046 0.00025 0.00032
Tl1 -0.00098 0.00021 0.00083
Tl2 0.00026 0.00147 -0.00162

O19 moved by -0.00745 -0.01302 0.00000
O1 0.00024 -0.00679 -0.00620
O2 -0.00049 -0.00134 -0.00011
O3 0.00345 -0.00249 -0.00127
O4 0.00011 -0.00043 -0.00068
O5 -0.00002 -0.00006 -0.00024
O6 0.00062 0.00127 -0.00126
O7 -0.00339 -0.00717 0.00030
O8 0.01077 -0.02361 -0.00621
O9 0.00794 -0.00503 -0.00060
O10 -0.00035 0.00069 -0.00046
O11 -0.00001 0.00003 -0.00036
O12 0.00034 0.00031 0.00106
O13 0.00333 -0.00883 0.00814
O14 0.01099 0.02086 0.00071
O15 -0.00611 -0.00160 0.00600
O16 0.00064 0.00095 -0.00086
O17 0.00032 -0.00004 -0.00095
O18 -0.00090 0.00003 0.00010
O19 0.14126 0.23729 0.00137
O20 -0.00290 -0.03217 0.00518
O21 -0.02762 -0.00226 0.00622
O22 0.00175 0.00103 -0.00148
O23 -0.00002 0.00066 -0.00112
O24 0.00044 0.00036 0.00070
O25 -0.00372 0.00337 -0.00052
O26 -0.00427 -0.00576 0.00133
O27 -0.00984 -0.00232 -0.00968
O28 -0.00195 -0.00175 0.00045
O29 -0.00044 -0.00047 -0.00135
O30 -0.00105 -0.00129 -0.00198
O31 -0.00441 -0.00741 0.00122
O32 -0.00868 0.00397 0.00147
O33 -0.02638 -0.01863 -0.00501
O34 0.00015 -0.00010 0.00148
O35 0.00055 -0.00079 0.00198
O36 0.00037 0.00041 -0.00107
K1 0.00164 0.00030 -0.00155
K2 -0.00145 -0.00144 0.00326
K3 -0.00186 -0.00304 0.00380
K4 -0.00025 -0.00062 -0.00026
K5 -0.00187 -0.00282 -0.00511
K6 0.00271 0.00378 0.00388
K7 -0.00077 0.00061 -0.00159
K8 -0.00069 0.00204 -0.00168
Sb1 0.00033 -0.00189 -0.00166
Sb2 -0.00469 0.01454 0.00564
Sb3 -0.00026 -0.00148 0.00009
Sb4 -0.01368 0.02043 -0.00559
Sb5 0.00055 0.00119 -0.00105
Sb6 -0.06707 -0.07959 0.04240
Sb7 -0.00011 -0.00275 0.00202
Sb8 0.01584 0.00380 -0.00589
Sb9 -0.00075 0.00125 -0.00143
Sb10 0.02674 -0.00275 0.00770
Sb11 0.00111 0.00249 -0.00070
Sb12 -0.03726 -0.09584 -0.04183
Au1 -0.00046 0.00070 0.00208
Au2 0.00046 -0.00004 -0.00036
Tl1 0.00080 -0.00041 0.00426
Tl2 0.00028 0.00071 -0.00268

O19 moved by 0.00335 -0.00012 0.01462
O1 -0.00307 0.00463 0.00043
O2 0.00025 -0.00039 -0.00152
O3 0.00096 0.00030 -0.00291
O4 -0.00088 0.00042 0.00130
O5 -0.00040 -0.00141 0.00202
O6 -0.00100 0.00149 0.00439
O7 0.00073 -0.00027 -0.00138
O8 0.00185 -0.00616 -0.00698
O9 0.00059 -0.00002 -0.00322
O10 0.00038 -0.00002 0.00258
O11 -0.00043 0.00018 0.00097
O12 0.00019 0.00035 0.00425
O13 -0.00135 -0.00982 -0.00134
O14 -0.03039 0.01573 0.04382
O15 -0.00563 -0.00249 -0.00303
O16 0.00154 -0.00027 0.00289
O17 0.00046 -0.00070 0.00075
O18 -0.00048 0.00020 0.00165
O19 0.04440 -0.07041 -0.22112
O20 0.00001 0.01033 -0.00833
O21 0.01351 0.00407 -0.00952
O22 0.00216 0.00092 0.00128
O23 -0.00064 -0.00010 0.00149
O24 0.00078 0.00021 0.00246
O25 0.00105 -0.00038 -0.00380
O26 -0.00017 0.00068 -0.00077
O27 0.01099 0.00735 0.00062
O28 -0.00249 -0.00170 0.00160
O29 0.00067 0.00097 0.00118
O30 -0.00087 -0.00067 -0.00079
O31 -0.00044 0.00020 -0.00052
O32 0.00078 -0.00274 -0.00215
O33 -0.00405 -0.00158 -0.00565
O34 0.00063 0.00018 0.00301
O35 0.00024 0.00012 0.00422
O36 0.00041 0.00080 0.00058
K1 0.00041 -0.00016 -0.00317
K2 -0.00582 0.00401 0.00967
K3 -0.00480 0.00244 0.00322
K4 -0.00010 0.00079 -0.00136
K5 0.00081 0.00131 -0.00427
K6 0.00033 -0.00053 0.00414
K7 -0.00032 0.00024 -0.00188
K8 0.00011 -0.00070 -0.00386
Sb1 -0.00093 -0.00242 -0.00841
Sb2 0.00090 -0.00122 0.00639
Sb3 0.00238 -0.00126 -0.00514
Sb4 0.00182 0.00171 0.01118
Sb5 0.00014 0.00185 -0.00442
Sb6 -0.03414 -0.02554 0.08331
Sb7 -0.00054 -0.00029 -0.00237
Sb8 -0.00243 0.00065 0.00893
Sb9 -0.00035 -0.00015 -0.00505
Sb10 -0.00516 -0.00216 0.01218
Sb11 0.00003 0.00038 -0.00402
Sb12 0.01416 0.07146 0.10553
Au1 -0.00081 0.00063 -0.00118
Au2 0.00028 0.00003 -0.00111
Tl1 -0.00056 0.00056 -0.00070
Tl2 0.00429 -0.00159 -0.00607

O19 moved by -0.00335 0.00012 -0.01462
O1 0.00000 -0.00783 0.00047
O2 -0.00025 -0.00061 0.00105
O3 -0.00184 -0.00032 0.00211
O4 0.00055 -0.00116 -0.00229
O5 0.00097 0.00012 -0.00233
O6 0.00068 -0.00120 -0.00597
O7 -0.00026 -0.00125 0.00223
O8 -0.00140 0.00822 0.00885
O9 -0.00034 -0.00149 0.00319
O10 0.00015 0.00144 -0.00264
O11 0.00068 0.00006 -0.00186
O12 0.00002 -0.00041 -0.00158
O13 0.00182 0.01005 -0.00009
O14 0.02970 -0.01526 -0.04323
O15 0.00434 0.00053 0.00155
O16 -0.00047 0.00062 -0.00281
O17 -0.00147 0.00109 -0.00390
O18 -0.00108 0.00006 -0.00099
O19 -0.04301 0.06450 0.21671
O20 -0.00066 -0.00982 0.00724
O21 -0.01235 -0.00239 0.00913
O22 0.00140 0.00116 -0.00341
O23 -0.00014 0.00069 -0.00302
O24 0.00018 0.00014 -0.00120
O25 -0.00090 0.00276 0.00059
O26 -0.00136 0.00006 0.00314
O27 -0.01143 -0.00786 -0.00230
O28 0.00034 -0.00001 -0.00280
O29 -0.00080 -0.00088 -0.00194
O30 -0.00078 -0.00079 -0.00332
O31 -0.00098 -0.00103 0.00319
O32 -0.00176 0.00096 0.00434
O33 0.00481 0.00310 0.00831
O34 -0.00028 -0.00034 -0.00008
O35 0.00122 -0.00101 -0.00114
O36 0.00060 0.00019 -0.00326
K1 0.00066 0.00041 -0.00245
K2 0.00567 -0.00299 -0.00391
K3 0.00398 -0.00328 0.00371
K4 -0.00103 -0.00117 0.00325
K5 -0.00141 -0.00204 -0.00230
K6 0.00037 -0.00019 0.00303
K7 0.00053 0.00059 0.00031
K8 0.00027 0.00189 -0.00308
Sb1 0.00313 0.00030 0.00267
Sb2 0.00052 0.00135 -0.00669
Sb3 -0.00240 -0.00061 0.00493
Sb4 -0.00041 -0.00340 -0.01073
Sb5 -0.00103 0.00064 0.00349
Sb6 0.03150 0.02510 -0.08198
Sb7 0.00175 -0.00257 0.00577
Sb8 0.00152 0.00138 -0.00708
Sb9 -0.00177 0.00044 0.00247
Sb10 0.00748 0.00128 -0.00821
Sb11 0.00092 0.00123 0.00302
Sb12 -0.01307 -0.06423 -0.09888
Au1 -0.00044 0.00074 0.00212
Au2 0.00063 0.00019 0.00111
Tl1 0.00038 -0.00076 0.00582
Tl2 -0.00365 0.00368 0.00171

O20 moved by 0.01500 0.00000 0.00000
O1 -0.00026 -0.00152 0.00067
O2 0.00422 0.00169 0.00003
O3 0.00320 -0.00334 0.00540
O4 0.00053 -0.00018 -0.00143
O5 0.00060 -0.00042 -0.00016
O6 -0.00077 0.00038 -0.00097
O7 0.00988 0.00279 -0.00011
O8 0.00347 -0.00120 0.00132
O9 0.03232 -0.01032 0.00851
O10 0.00027 0.00082 0.00024
O11 0.00036 0.00014 -0.00069
O12 0.00000 0.00001 0.00156
O13 -0.00598 0.00959 0.02653
O14 -0.00229 -0.00159 -0.00174
O15 0.00475 -0.00746 -0.00986
O16 0.00048 -0.00039 0.00083
O17 -0.00022 0.00000 -0.00157
O18 -0.00088 -0.00055 -0.00007
O19 -0.00411 0.00441 0.00113
O20 -0.17091 0.07342 -0.09446
O21 0.01608 -0.01603 -0.00372
O22 0.00181 0.00098 -0.00098
O23 -0.00048 0.00023 -0.00046
O24 0.00060 0.00012 0.00073
O25 0.00280 -0.00233 -0.00211
O26 -0.00486 0.00050 0.00025
O27 0.00000 -0.00005 -0.00159
O28 -0.00169 0.00001 0.00069
O29 -0.00102 -0.00008 0.00124
O30 0.00016 -0.00064 -0.00057
O31 -0.00527 -0.01227 0.00397
O32 0.00288 -0.00311 0.00134
O33 0.00020 0.00278 0.00012
O34 0.00024 -0.00019 0.00233
O35 0.00050 -0.00049 0.00207
O36 0.00062 0.00067 -0.00052
K1 -0.00128 0.00073 -0.00424
K2 -0.00246 -0.00259 0.00526
K3 -0.00083 0.00222 0.00340
K4 0.00067 -0.00027 0.00088
K5 -0.00067 -0.00124 -0.00325
K6 0.01502 0.00680 0.01358
K7 -0.00069 0.00056 -0.00191
K8 0.00343 0.00007 -0.00313
Sb1 0.00199 -0.00049 -0.00407
Sb2 -0.01726 0.00088 -0.00862
Sb3 -0.00012 -0.00152 0.00035
Sb4 0.08971 -0.04302 0.05683
Sb5 0.00051 0.00068 -0.00090
Sb6 0.04302 -0.00754 0.00571
Sb7 0.00021 -0.00071 0.00127
Sb8 -0.01991 0.00083 0.00455
Sb9 -0.00243 0.00011 -0.00155
Sb10 0.00561 0.00358 -0.00067
Sb11 0.00043 0.00070 -0.00270
Sb12 -0.00203 0.00055 0.00087
Au1 -0.00064 0.00062 0.00051
Au2 0.00043 0.00018 -0.00021
Tl1 -0.00039 -0.00012 0.00256
Tl2 0.00041 0.00260 -0.00247

O20 moved by -0.01500 0.00000 0.00000
O1 -0.00281 -0.00169 0.00027
O2 -0.00422 -0.00266 -0.00045
O3 -0.00420 0.00335 -0.00616
O4 -0.00086 -0.00055 0.00043
O5 -0.00005 -0.00086 -0.00016
O6 0.00043 -0.00006 -0.00057
O7 -0.00939 -0.00427 0.00099
O8 -0.00296 0.00330 0.00062
O9 -0.03111 0.00857 -0.00847
O10 0.00026 0.00059 -0.00030
O11 -0.00011 0.00010 -0.00020
O12 0.00021 -0.00006 0.00112
O13 0.00614 -0.00914 -0.02783
O14 0.00271 0.00149 0.00105
O15 -0.00611 0.00558 0.00860
O16 0.00061 0.00073 -0.00074
O17 -0.00078 0.00038 -0.00158
O18 -0.00068 0.00080 0.00071
O19 0.00393 -0.00592 -0.00149
O20 0.16724 -0.06813 0.08995
O21 -0.01522 0.01799 0.00332
O22 0.00175 0.00109 -0.00114
O23 -0.00030 0.00035 -0.00108
O24 0.00036 0.00023 0.00053
O25 -0.00267 0.00474 -0.00106
O26 0.00328 0.00025 0.00217
O27 -0.00066 -0.00061 -0.00021
O28 -0.00047 -0.00173 -0.00190
O29 0.00090 0.00019 -0.00200
O30 -0.00181 -0.00083 -0.00356
O31 0.00379 0.01124 -0.00130
O32 -0.00389 0.00135 0.00086
O33 0.00055 -0.00127 0.00256
O34 0.00012 0.00004 0.00059
O35 0.00097 -0.00041 0.00101
O36 0.00040 0.00031 -0.00216
K1 0.00236 -0.00050 -0.00134
K2 0.00214 0.00366 0.00057
K3 -0.00002 -0.00304 0.00356
K4 -0.00181 -0.00010 0.00102
K5 0.00005 0.00037 -0.00312
K6 -0.01487 -0.00799 -0.00701
K7 0.00092 0.00027 0.00034
K8 -0.00302 0.00106 -0.00386
Sb1 0.00019 -0.00165 -0.00170
Sb2 0.01862 -0.00071 0.00805
Sb3 0.00013 -0.00037 -0.00057
Sb4 -0.08513 0.03730 -0.05230
Sb5 -0.00140 0.00180 -0.00002
Sb6 -0.04374 0.00818 -0.00513
Sb7 0.00098 -0.00213 0.00213
Sb8 0.01909 0.00112 -0.00286
Sb9 0.00031 0.00019 -0.00102
Sb10 -0.00327 -0.00448 0.00449
Sb11 0.00051 0.00090 0.00172
Sb12 0.00233 0.00145 0.00333
Au1 -0.00061 0.00076 0.00042
Au2 0.00048 0.00004 0.00021
Tl1 0.00022 -0.00009 0.00257
Tl2 0.00017 -0.00047 -0.00187

O20 moved by 0.00745 0.01302 0.00000
O1 -0.00069 -0.00060 0.00093
O2 0.00040 -0.00039 -0.00089
O3 -0.00193 -0.00157 -0.00127
O4 -0.00021 -0.00103 -0.00044
O5 0.00059 -0.00017 -0.00035
O6 -0.00017 0.00001 -0.00179
O7 0.00205 -0.00196 -0.00094
O8 0.00008 0.00477 0.00120
O9 0.00406 -0.00749 0.00132
O10 0.00034 0.00092 0.00018
O11 0.00026 -0.00020 -0.00012
O12 0.00008 -0.00013 0.00123
O13 0.00667 -0.01007 0.02814
O14 -0.00073 0.00457 0.00546
O15 -0.00361 -0.00497 -0.00129
O16 0.00027 0.00031 -0.00023
O17 -0.00047 0.00046 -0.00155
O18 -0.00111 0.00066 0.00103
O19 0.00668 0.02932 0.00776
O20 -0.02148 -0.17317 -0.08989
O21 -0.01035 0.00263 0.00193
O22 0.00187 0.00107 -0.00083
O23 -0.00033 0.00037 -0.00080
O24 0.00045 0.00052 0.00108
O25 -0.00133 0.00498 -0.00219
O26 -0.00229 0.00474 -0.00942
O27 0.00316 0.00186 -0.00058
O28 -0.00125 0.00000 0.00080
O29 -0.00050 -0.00132 0.00074
O30 -0.00005 -0.00105 -0.00103
O31 -0.00833 0.02561 -0.00322
O32 -0.00115 0.00287 0.00114
O33 0.00800 0.00718 0.00038
O34 0.00018 -0.00047 0.00230
O35 0.00040 -0.00044 0.00221
O36 0.00078 0.00025 -0.00159
K1 0.00046 0.00083 -0.00244
K2 -0.00408 -0.00008 0.00553
K3 0.00154 -0.00202 0.00366
K4 0.00005 -0.00016 -0.00040
K5 -0.00103 -0.00225 -0.00211
K6 0.01391 0.00897 0.01393
K7 -0.00066 0.00074 -0.00183
K8 0.00167 0.00300 -0.00442
Sb1 0.00176 0.00005 -0.00280
Sb2 -0.00167 -0.00148 -0.00150
Sb3 -0.00065 -0.00056 0.00028
Sb4 0.01346 0.03991 0.00639
Sb5 -0.00012 0.00000 -0.00155
Sb6 0.00559 0.08985 0.04759
Sb7 0.00101 -0.00209 0.00113
Sb8 0.00556 0.00265 -0.00120
Sb9 -0.00240 0.00020 -0.00168
Sb10 -0.00865 -0.01518 0.00769
Sb11 0.00111 0.00145 -0.00226
Sb12 -0.00755 -0.01419 -0.00581
Au1 -0.00059 0.00066 0.00016
Au2 -0.00022 0.00145 0.00256
Tl1 -0.00037 -0.00025 0.00248
Tl2 0.00152 0.00044 -0.00279

O20 moved by -0.00745 -0.01302 0.00000
O1 -0.00240 -0.00257 0.00002
O2 -0.00043 -0.00062 0.00043
O3 0.00098 0.00160 0.00043
O4 -0.00012 0.00030 -0.00055
O5 -0.00003 -0.00112 0.00003
O6 -0.00017 0.00030 0.00023
O7 -0.00163 0.00044 0.00181
O8 0.00032 -0.00247 0.00074
O9 -0.00400 0.00599 -0.00141
O10 0.00019 0.00049 -0.00024
O11 -0.00001 0.00044 -0.00077
O12 0.00013 0.00008 0.00145
O13 -0.00619 0.01003 -0.02940
O14 0.00111 -0.00470 -0.00608
O15 0.00229 0.00294 -0.00010
O16 0.00081 0.00003 0.00032
O17 -0.00053 -0.00007 -0.00160
O18 -0.00044 -0.00040 -0.00038
O19 -0.00655 -0.02980 -0.00800
O20 0.02371 0.16894 0.08596
O21 0.01119 -0.00097 -0.00231
O22 0.00170 0.00101 -0.00129
O23 -0.00045 0.00022 -0.00073
O24 0.00051 -0.00018 0.00018
O25 0.00148 -0.00259 -0.00098
O26 0.00077 -0.00408 0.01200
O27 -0.00377 -0.00251 -0.00118
O28 -0.00090 -0.00173 -0.00201
O29 0.00039 0.00142 -0.00151
O30 -0.00162 -0.00041 -0.00309
O31 0.00721 -0.02684 0.00587
O32 0.00015 -0.00466 0.00106
O33 -0.00717 -0.00563 0.00231
O34 0.00017 0.00031 0.00063
O35 0.00107 -0.00045 0.00086
O36 0.00023 0.00074 -0.00108
K1 0.00062 -0.00059 -0.00315
K2 0.00370 0.00122 0.00029
K3 -0.00238 0.00117 0.00331
K4 -0.00119 -0.00021 0.00230
K5 0.00041 0.00136 -0.00423
K6 -0.01390 -0.00995 -0.00738
K7 0.00088 0.00008 0.00027
K8 -0.00131 -0.00182 -0.00250
Sb1 0.00043 -0.00219 -0.00296
Sb2 0.00324 0.00148 0.00116
Sb3 0.00066 -0.00132 -0.00049
Sb4 -0.01242 -0.04118 -0.00645
Sb5 -0.00078 0.00248 0.00063
Sb6 -0.00840 -0.08439 -0.04312
Sb7 0.00019 -0.00076 0.00225
Sb8 -0.00639 -0.00055 0.00287
Sb9 0.00030 0.00009 -0.00090
Sb10 0.01088 0.01436 -0.00387
Sb11 -0.00018 0.00015 0.00127
Sb12 0.00788 0.01594 0.00980
Au1 -0.00066 0.00072 0.00076
Au2 0.00114 -0.00124 -0.00259
Tl1 0.00019 0.00005 0.00264
Tl2 -0.00092 0.00168 -0.00154

O20 moved by 0.00335 -0.00012 0.01462
O1 -0.00098 -0.00146 -0.00029
O2 0.00093 -0.00085 -0.00246
O3 0.00686 -0.00388 0.00010
O4 -0.00141 -0.00083 0.00145
O5 0.00031 -0.00078 0.00093
O6 -0.00099 -0.00044 0.00145
O7 0.00311 -0.00105 -0.00312
O8 0.00128 0.00079 -0.00078
O9 0.00069 -0.00210 -0.00619
O10 0.00052 0.00070 0.00166
O11 -0.00044 0.00000 0.00126
O12 0.00005 -0.00008 0.00367
O13 0.02582 0.01645 0.05471
O14 0.00052 0.00641 -0.00144
O15 -0.00856 0.00364 -0.00388
O16 0.00073 -0.00090 0.00164
O17 -0.00054 0.00023 -0.00041
O18 -0.00095 0.00163 0.00232
O19 -0.00304 -0.00520 -0.00735
O20 -0.13132 -0.02846 -0.26520
O21 0.01044 -0.00828 -0.00874
O22 0.00175 0.00091 0.00065
O23 -0.00071 0.00008 0.00092
O24 0.00056 0.00068 0.00248
O25 0.00020 0.00090 -0.00379
O26 -0.00145 -0.00776 0.00151
O27 -0.00058 0.00010 -0.00298
O28 -0.00128 0.00033 0.00193
O29 0.00120 -0.00041 0.00536
O30 0.00047 -0.00039 0.00061
O31 -0.00333 0.00554 -0.00525
O32 0.00041 -0.00136 -0.00067
O33 0.00004 0.00249 -0.00203
O34 0.00110 -0.00053 0.00500
O35 0.00059 -0.00035 0.00367
O36 0.00051 0.00120 0.00160
K1 -0.00097 0.00108 -0.00339
K2 0.00298 0.00204 0.00380
K3 -0.00024 -0.00003 0.00421
K4 0.00089 -0.00094 -0.00244
K5 -0.00078 -0.00083 -0.00324
K6 0.01281 0.00669 0.01527
K7 -0.00187 0.00115 -0.00382
K8 0.00171 -0.00036 -0.00368
Sb1 0.00091 0.00151 -0.00871
Sb2 -0.00553 0.00006 0.00411
Sb3 0.00095 -0.00055 -0.00352
Sb4 0.08208 -0.04508 0.11972
Sb5 -0.00019 0.00012 -0.00387
Sb6 0.00730 0.05854 0.09692
Sb7 0.00122 -0.00095 -0.00167
Sb8 -0.00128 -0.00125 0.01230
Sb9 -0.00061 -0.00102 -0.00522
Sb10 0.00188 0.00275 0.01047
Sb11 -0.00217 -0.00050 -0.00686
Sb12 -0.00204 -0.00118 0.00799
Au1 -0.00053 0.00073 -0.00055
Au2 0.00096 -0.00056 -0.00306
Tl1 -0.00042 0.00016 0.00052
Tl2 0.00043 0.00142 -0.00365

O20 moved by -0.00335 0.00012 -0.01462
O1 -0.00209 -0.00173 0.00119
O2 -0.00091 -0.00015 0.00198
O3 -0.00773 0.00386 -0.00094
O4 0.00109 0.00011 -0.00245
O5 0.00025 -0.00051 -0.00124
O6 0.00066 0.00076 -0.00300
O7 -0.00264 -0.00046 0.00399
O8 -0.00083 0.00139 0.00270
O9 -0.00057 0.00066 0.00606
O10 0.00001 0.00072 -0.00172
O11 0.00069 0.00024 -0.00216
O12 0.00016 0.00003 -0.00100
O13 -0.02423 -0.01532 -0.05397
O14 -0.00012 -0.00644 0.00074
O15 0.00724 -0.00561 0.00238
O16 0.00035 0.00126 -0.00154
O17 -0.00046 0.00015 -0.00273
O18 -0.00060 -0.00140 -0.00167
O19 0.00286 0.00358 0.00696
O20 0.12529 0.03060 0.25710
O21 -0.00935 0.00986 0.00839
O22 0.00181 0.00116 -0.00278
O23 -0.00006 0.00051 -0.00246
O24 0.00040 -0.00034 -0.00121
O25 -0.00005 0.00147 0.00058
O26 -0.00011 0.00839 0.00091
O27 -0.00007 -0.00075 0.00116
O28 -0.00088 -0.00207 -0.00313
O29 -0.00133 0.00051 -0.00617
O30 -0.00214 -0.00108 -0.00473
O31 0.00191 -0.00634 0.00792
O32 -0.00139 -0.00041 0.00286
O33 0.00072 -0.00097 0.00471
O34 -0.00075 0.00038 -0.00207
O35 0.00088 -0.00056 -0.00060
O36 0.00050 -0.00021 -0.00428
K1 0.00206 -0.00086 -0.00223
K2 -0.00331 -0.00093 0.00195
K3 -0.00061 -0.00079 0.00272
K4 -0.00199 0.00055 0.00431
K5 0.00016 -0.00005 -0.00314
K6 -0.01287 -0.00790 -0.00856
K7 0.00205 -0.00030 0.00224
K8 -0.00122 0.00144 -0.00345
Sb1 0.00126 -0.00370 0.00295
Sb2 0.00699 0.00001 -0.00441
Sb3 -0.00096 -0.00135 0.00330
Sb4 -0.07481 0.03838 -0.11511
Sb5 -0.00070 0.00238 0.00294
Sb6 -0.00893 -0.05425 -0.09471
Sb7 -0.00003 -0.00191 0.00506
Sb8 0.00032 0.00328 -0.01050
Sb9 -0.00150 0.00133 0.00265
Sb10 0.00038 -0.00363 -0.00652
Sb11 0.00314 0.00213 0.00589
Sb12 0.00238 0.00312 -0.00369
Au1 -0.00072 0.00065 0.00149
Au2 -0.00005 0.00078 0.00305
Tl1 0.00024 -0.00038 0.00462
Tl2 0.00016 0.00072 -0.00066

O21 moved by 0.01500 0.00000 0.00000
O1 -0.00151 0.00164 -0.00033
O2 0.00384 0.00351 -0.00620
O3 0.00086 -0.00001 -0.00045
O4 0.00036 -0.00024 -0.00034
O5 0.00142 -0.00105 0.00101
O6 0.00055 0.00001 -0.00180
O7 0.01632 0.02195 -0.00617
O8 0.00013 0.01051 0.00044
O9 0.00713 -0.00077 -0.00017
O10 0.00038 0.00054 0.00040
O11 0.00012 0.00019 -0.00017
O12 0.00018 -0.00002 0.00089
O13 0.00404 -0.00429 0.00584
O14 0.00471 0.00723 0.00927
O15 -0.02447 -0.00161 0.00047
O16 -0.00072 0.00038 -0.00059
O17 -0.00060 0.00043 -0.00168
O18 -0.00104 -0.00030 0.00052
O19 0.03092 0.01416 0.00627
O20 0.01540 -0.02139 0.00582
O21 -0.26881 0.00651 -0.01347
O22 0.00176 0.00097 -0.00101
O23 0.00012 0.00035 -0.00128
O24 0.00031 0.00022 0.00071
O25 0.00523 -0.00644 -0.01182
O26 -0.00080 -0.00300 0.00205
O27 0.00787 -0.00032 -0.00098
O28 -0.00093 -0.00101 -0.00070
O29 -0.00061 -0.00025 -0.00109
O30 -0.00115 0.00022 -0.00109
O31 -0.00078 -0.00968 0.00160
O32 0.03220 -0.01563 -0.00514
O33 0.00719 0.00106 0.00123
O34 0.00005 -0.00005 0.00143
O35 0.00076 -0.00053 0.00168
O36 0.00042 0.00062 -0.00091
K1 0.00404 0.00025 -0.00403
K2 -0.00491 0.00057 0.00311
K3 0.00198 -0.00074 0.00388
K4 -0.00022 0.00014 -0.00006
K5 -0.00111 -0.00194 -0.00155
K6 0.00334 -0.00025 0.00377
K7 -0.00046 0.00037 -0.00078
K8 -0.00050 0.00140 -0.00237
Sb1 0.00151 -0.00144 -0.00165
Sb2 -0.00977 -0.01182 0.00629
Sb3 -0.00141 -0.00114 -0.00027
Sb4 -0.00954 0.01119 -0.00606
Sb5 -0.00051 0.00228 -0.00126
Sb6 0.10465 -0.01962 0.04521
Sb7 0.00084 -0.00147 0.00165
Sb8 0.08888 0.01552 -0.03370
Sb9 -0.00154 -0.00034 -0.00185
Sb10 -0.00947 0.02184 0.00905
Sb11 0.00161 0.00094 -0.00069
Sb12 -0.01051 -0.02134 -0.00477
Au1 -0.00072 0.00080 0.00038
Au2 0.00047 0.00002 -0.00024
Tl1 -0.00103 0.00005 0.00406
Tl2 0.00355 0.00086 -0.00232

O21 moved by -0.01500 0.00000 0.00000
O1 -0.00156 -0.00481 0.00129
O2 -0.00375 -0.00445 0.00573
O3 -0.00175 -0.00001 -0.00033
O4 -0.00069 -0.00049 -0.00067
O5 -0.00086 -0.00024 -0.00133
O6 -0.00090 0.00030 0.00024
O7 -0.01596 -0.02388 0.00702
O8 0.00028 -0.00831 0.00148
O9 -0.00688 -0.00075 0.00015
O10 0.00015 0.00088 -0.00046
O11 0.00014 0.00005 -0.00073
O12 0.00002 -0.00003 0.00179
O13 -0.00361 0.00465 -0.00728
O14 -0.00433 -0.00716 -0.00972
O15 0.02307 -0.00011 -0.00244
O16 0.00180 -0.00003 0.00072
O17 -0.00041 -0.00005 -0.00145
O18 -0.00051 0.00054 0.00014
O19 -0.03014 -0.01519 -0.00654
O20 -0.01592 0.02137 -0.00694
O21 0.26905 0.00109 0.00089
O22 0.00181 0.00111 -0.00110
O23 -0.00091 0.00024 -0.00024
O24 0.00066 0.00012 0.00057
O25 -0.00505 0.00891 0.00881
O26 -0.00075 0.00374 0.00037
O27 -0.00850 -0.00031 -0.00075
O28 -0.00122 -0.00070 -0.00050
O29 0.00049 0.00036 0.00033
O30 -0.00050 -0.00169 -0.00302
O31 -0.00059 0.00882 0.00108
O32 -0.03419 0.01417 0.00738
O33 -0.00640 0.00057 0.00145
O34 0.00031 -0.00010 0.00150
O35 0.00071 -0.00037 0.00141
O36 0.00059 0.00036 -0.00176
K1 -0.00307 -0.00004 -0.00169
K2 0.00456 0.00055 0.00273
K3 -0.00282 -0.00032 0.00324
K4 -0.00087 -0.00051 0.00197
K5 0.00049 0.00104 -0.00478
K6 -0.00263 -0.00052 0.00341
K7 0.00067 0.00047 -0.00080
K8 0.00087 -0.00021 -0.00453
Sb1 0.00070 -0.00070 -0.00413
Sb2 0.01122 0.01188 -0.00673
Sb3 0.00140 -0.00073 0.00006
Sb4 0.01087 -0.01280 0.00635
Sb5 -0.00039 0.00020 0.00033
Sb6 -0.09757 0.01745 -0.03790
Sb7 0.00036 -0.00137 0.00171
Sb8 -0.09663 -0.01624 0.04153
Sb9 -0.00057 0.00064 -0.00073
Sb10 0.01171 -0.02284 -0.00533
Sb11 -0.00067 0.00066 -0.00031
Sb12 0.01086 0.02303 0.00878
Au1 -0.00053 0.00057 0.00053
Au2 0.00045 0.00019 0.00021
Tl1 0.00085 -0.00025 0.00103
Tl2 -0.00296 0.00129 -0.00202

O21 moved by 0.00745 0.01302 0.00000
O1 -0.00155 0.00198 -0.00005
O2 0.00421 0.00105 -0.00540
O3 0.00019 0.00157 -0.00067
O4 0.00021 -0.00019 -0.00050
O5 0.00083 -0.00119 0.00034
O6 0.00036 -0.00023 -0.00150
O7 0.02456 0.02261 -0.00768
O8 0.00177 0.01155 0.00165
O9 0.00366 0.00085 -0.00019
O10 0.00034 0.00054 0.00012
O11 0.00031 0.00021 -0.00071
O12 0.00017 -0.00027 0.00096
O13 -0.00005 -0.00229 0.00030
O14 0.00715 0.00237 0.01001
O15 -0.01310 -0.00242 -0.02792
O16 0.00017 -0.00077 -0.00156
O17 -0.00004 0.00117 -0.00286
O18 -0.00184 0.00009 -0.00091
O19 0.02354 0.00501 0.00400
O20 -0.00737 -0.00010 -0.00201
O21 -0.12821 -0.10498 0.08042
O22 0.00175 0.00126 -0.00162
O23 -0.00009 0.00028 -0.00134
O24 0.00029 -0.00011 0.00019
O25 -0.00303 -0.00328 -0.00030
O26 -0.00079 0.00067 0.00173
O27 0.00379 0.00047 -0.00059
O28 -0.00121 -0.00047 -0.00046
O29 -0.00054 -0.00036 -0.00009
O30 -0.00067 -0.00006 -0.00121
O31 -0.00225 0.00051 0.00252
O32 0.00750 -0.01031 -0.00134
O33 0.00382 0.00250 0.00101
O34 -0.00002 -0.00028 0.00126
O35 0.00048 -0.00017 0.00159
O36 0.00054 0.00067 -0.00128
K1 0.00267 0.00281 -0.00308
K2 -0.00258 0.00151 0.00291
K3 0.00076 0.01640 -0.00663
K4 0.00026 0.00053 0.00156
K5 -0.00178 -0.00173 -0.00187
K6 0.00191 -0.00406 0.00111
K7 -0.00019 0.00026 -0.00030
K8 0.00073 -0.00017 -0.00351
Sb1 0.00092 0.00031 -0.00185
Sb2 -0.00930 -0.01467 0.00796
Sb3 -0.00098 -0.00060 0.00037
Sb4 0.00002 -0.00325 0.00172
Sb5 0.00062 0.00183 -0.00037
Sb6 0.02803 0.03394 -0.00583
Sb7 0.00069 -0.00166 0.00357
Sb8 0.06189 0.05052 -0.04227
Sb9 -0.00189 -0.00134 -0.00104
Sb10 -0.00026 0.00533 0.00483
Sb11 0.00121 0.00037 -0.00095
Sb12 -0.00885 -0.01547 -0.00207
Au1 -0.00071 0.00071 0.00084
Au2 0.00050 0.00005 0.00018
Tl1 -0.00051 0.00012 0.00283
Tl2 0.00193 0.00041 -0.00399

O21 moved by -0.00745 -0.01302 0.00000
O1 -0.00151 -0.00518 0.00103
O2 -0.00414 -0.00196 0.00496
O3 -0.00109 -0.00158 -0.00011
O4 -0.00054 -0.00053 -0.00050
O5 -0.00027 -0.00009 -0.00066
O6 -0.00070 0.00054 -0.00004
O7 -0.02479 -0.02487 0.00862
O8 -0.00129 -0.00941 0.00029
O9 -0.00353 -0.00236 0.00018
O10 0.00019 0.00087 -0.00018
O11 -0.00006 0.00003 -0.00019
O12 0.00004 0.00022 0.00171
O13 0.00050 0.00264 -0.00180
O14 -0.00664 -0.00240 -0.01046
O15 0.01203 0.00070 0.02659
O16 0.00093 0.00111 0.00165
O17 -0.00096 -0.00077 -0.00030
O18 0.00027 0.00015 0.00155
O19 -0.02325 -0.00640 -0.00432
O20 0.00659 0.00065 0.00086
O21 0.13426 0.10657 -0.08354
O22 0.00181 0.00082 -0.00050
O23 -0.00069 0.00030 -0.00019
O24 0.00067 0.00046 0.00107
O25 0.00324 0.00567 -0.00288
O26 -0.00075 0.00007 0.00066
O27 -0.00441 -0.00112 -0.00119
O28 -0.00095 -0.00125 -0.00074
O29 0.00042 0.00046 -0.00067
O30 -0.00098 -0.00141 -0.00291
O31 0.00082 -0.00132 0.00018
O32 -0.00862 0.00867 0.00354
O33 -0.00302 -0.00095 0.00166
O34 0.00037 0.00012 0.00167
O35 0.00098 -0.00073 0.00148
O36 0.00047 0.00031 -0.00141
K1 -0.00167 -0.00258 -0.00260
K2 0.00225 -0.00040 0.00290
K3 -0.00173 -0.01648 0.01299
K4 -0.00137 -0.00090 0.00035
K5 0.00114 0.00084 -0.00447
K6 -0.00125 0.00335 0.00610
K7 0.00040 0.00057 -0.00128
K8 -0.00035 0.00133 -0.00340
Sb1 0.00126 -0.00245 -0.00393
Sb2 0.01083 0.01477 -0.00852
Sb3 0.00099 -0.00128 -0.00058
Sb4 0.00148 0.00157 -0.00132
Sb5 -0.00150 0.00065 -0.00055
Sb6 -0.02919 -0.03299 0.00634
Sb7 0.00050 -0.00117 -0.00016
Sb8 -0.06717 -0.04906 0.04760
Sb9 -0.00022 0.00162 -0.00153
Sb10 0.00251 -0.00620 -0.00102
Sb11 -0.00027 0.00123 -0.00005
Sb12 0.00908 0.01736 0.00618
Au1 -0.00055 0.00066 0.00008
Au2 0.00041 0.00017 -0.00019
Tl1 0.00033 -0.00033 0.00229
Tl2 -0.00133 0.00173 -0.00035

O21 moved by 0.00335 -0.00012 0.01462
O1 -0.00188 -0.00048 -0.00131
O2 -0.00472 -0.00405 -0.00264
O3 -0.00010 -0.00039 -0.00168
O4 -0.00004 -0.00031 0.00078
O5 0.00200 -0.00153 0.00225
O6 -0.00099 0.00041 0.00033
O7 0.00707 0.00905 -0.00902
O8 -0.00087 0.00324 -0.00227
O9 0.00167 -0.00112 -0.00213
O10 0.00067 0.00052 0.00200
O11 -0.00024 0.00006 0.00147
O12 -0.00017 -0.00005 0.00289
O13 0.00667 -0.00534 -0.00008
O14 0.01013 0.00726 0.00153
O15 -0.00467 -0.03083 0.05076
O16 -0.00076 -0.00099 0.00540
O17 -0.00081 -0.00082 0.00043
O18 0.00009 -0.00035 0.00260
O19 -0.00109 -0.00017 -0.00633
O20 -0.00019 -0.00029 -0.00687
O21 -0.06921 0.10050 -0.24543
O22 0.00195 0.00061 0.00099
O23 -0.00154 -0.00010 0.00219
O24 0.00085 0.00045 0.00284
O25 -0.00869 0.00535 -0.00360
O26 -0.00046 -0.00003 -0.00013
O27 0.00178 -0.00023 -0.00302
O28 -0.00114 -0.00084 0.00047
O29 -0.00041 0.00104 0.00181
O30 -0.00062 0.00085 0.00041
O31 0.00041 -0.00251 -0.00172
O32 0.01568 -0.00731 -0.00796
O33 0.00190 0.00060 -0.00043
O34 0.00068 0.00012 0.00348
O35 0.00068 -0.00020 0.00327
O36 0.00057 0.00091 0.00106
K1 0.00018 -0.00008 -0.00318
K2 -0.00152 0.00037 0.00371
K3 0.00012 -0.01044 0.01244
K4 -0.00210 -0.00052 -0.00312
K5 0.00078 -0.00021 -0.00307
K6 0.00108 -0.00456 0.00412
K7 0.00005 0.00038 -0.00182
K8 0.00006 0.00117 -0.00317
Sb1 0.00352 -0.00223 -0.00797
Sb2 -0.00077 -0.00010 0.00710
Sb3 -0.00007 -0.00165 -0.00365
Sb4 -0.00251 0.00452 0.00485
Sb5 -0.00132 0.00185 -0.00414
Sb6 0.07875 -0.03536 0.11028
Sb7 0.00037 0.00124 -0.00380
Sb8 -0.02697 -0.02539 0.09164
Sb9 -0.00158 0.00027 -0.00532
Sb10 0.00201 0.00374 0.01372
Sb11 0.00009 -0.00057 -0.00422
Sb12 -0.00581 -0.00554 0.01072
Au1 -0.00050 0.00105 -0.00086
Au2 0.00025 0.00023 -0.00163
Tl1 0.00056 0.00017 0.00014
Tl2 0.00109 -0.00132 -0.00509

O21 moved by -0.00335 0.00012 -0.01462
O1 -0.00120 -0.00270 0.00222
O2 0.00470 0.00307 0.00212
O3 -0.00079 0.00037 0.00087
O4 -0.00030 -0.00042 -0.00177
O5 -0.00146 0.00026 -0.00257
O6 0.00066 -0.00010 -0.00188
O7 -0.00640 -0.01039 0.00985
O8 0.00133 -0.00101 0.00419
O9 -0.00141 -0.00039 0.00209
O10 -0.00015 0.00090 -0.00207
O11 0.00048 0.00018 -0.00236
O12 0.00038 0.00000 -0.00022
O13 -0.00615 0.00564 -0.00140
O14 -0.00956 -0.00717 -0.00207
O15 0.00307 0.02762 -0.05041
O16 0.00186 0.00135 -0.00534
O17 -0.00018 0.00121 -0.00358
O18 -0.00166 0.00061 -0.00195
O19 0.00095 -0.00119 0.00598
O20 -0.00060 0.00076 0.00568
O21 0.06519 -0.09485 0.23911
O22 0.00161 0.00146 -0.00312
O23 0.00078 0.00070 -0.00375
O24 0.00010 -0.00010 -0.00158
O25 0.00883 -0.00299 0.00033
O26 -0.00108 0.00074 0.00249
O27 -0.00239 -0.00042 0.00121
O28 -0.00102 -0.00089 -0.00165
O29 0.00030 -0.00096 -0.00258
O30 -0.00103 -0.00234 -0.00454
O31 -0.00182 0.00166 0.00440
O32 -0.01664 0.00550 0.01024
O33 -0.00111 0.00093 0.00310
O34 -0.00032 -0.00028 -0.00056
O35 0.00079 -0.00070 -0.00020
O36 0.00045 0.00007 -0.00375
K1 0.00061 0.00021 -0.00282
K2 0.00118 0.00074 0.00207
K3 -0.00092 0.01010 -0.00567
K4 0.00096 0.00014 0.00499
K5 -0.00142 -0.00069 -0.00330
K6 -0.00037 0.00385 0.00303
K7 0.00016 0.00046 0.00026
K8 0.00031 0.00001 -0.00376
Sb1 -0.00137 0.00010 0.00222
Sb2 0.00213 0.00010 -0.00736
Sb3 0.00009 -0.00023 0.00343
Sb4 0.00389 -0.00614 -0.00440
Sb5 0.00044 0.00062 0.00322
Sb6 -0.07219 0.03356 -0.10536
Sb7 0.00083 -0.00411 0.00721
Sb8 0.02414 0.02664 -0.08924
Sb9 -0.00052 0.00003 0.00275
Sb10 0.00022 -0.00448 -0.00979
Sb11 0.00085 0.00220 0.00323
Sb12 0.00609 0.00740 -0.00646
Au1 -0.00075 0.00033 0.00180
Au2 0.00065 -0.00001 0.00163
Tl1 -0.00074 -0.00038 0.00501
Tl2 -0.00048 0.00344 0.00079

O22 moved by 0.01500 0.00000 0.00000
O1 -0.01075 -0.00192 0.00700
O2 0.00001 -0.00079 -0.00008
O3 -0.00007 -0.00037 0.00003
O4 -0.00394 -0.00022 -0.00064
O5 0.00238 0.00197 -0.00035
O6 -0.00013 0.00016 -0.00109
O7 0.00027 -0.00092 0.00089
O8 0.00080 0.00102 0.00149
O9 0.00017 -0.00082 0.00032
O10 0.00235 0.00272 0.00004
O11 -0.00254 0.00876 0.00255
O12 0.00004 -0.00132 0.00104
O13 0.00030 0.00043 -0.00087
O14 0.00028 0.00050 0.00008
O15 -0.00074 -0.00088 -0.00071
O16 -0.00152 0.00106 -0.00121
O17 -0.00348 -0.00763 0.02205
O18 0.00154 0.00368 -0.00661
O19 -0.00012 -0.00060 0.00025
O20 -0.00030 0.00029 -0.00059
O21 0.00048 0.00079 -0.00001
O22 -0.12460 -0.06175 -0.07061
O23 -0.00296 -0.00345 0.00011
O24 0.01230 0.01252 -0.00258
O25 0.00049 0.00128 -0.00122
O26 -0.00080 -0.00004 -0.00022
O27 -0.00089 -0.00019 -0.00085
O28 0.00155 -0.00199 -0.00067
O29 0.00104 -0.00012 -0.00002
O30 0.00259 0.00017 0.00116
O31 -0.00059 -0.00058 0.00092
O32 -0.00050 -0.00084 0.00128
O33 0.00005 0.00091 0.00180
O34 0.00205 0.00127 0.00195
O35 0.00823 -0.00331 0.00162
O36 0.02371 0.00660 0.00219
K1 0.00054 -0.00063 -0.00293
K2 -0.00023 0.00046 0.00267
K3 0.00039 -0.00017 0.00313
K4 -0.00085 -0.00171 0.00103
K5 -0.00127 0.00023 -0.00409
K6 0.00007 -0.00033 0.00321
K7 -0.00086 0.00118 -0.00137
K8 0.00064 0.00121 -0.00267
Sb1 -0.00016 -0.00103 -0.00398
Sb2 -0.00088 0.00068 -0.00179
Sb3 0.00448 -0.00520 -0.00287
Sb4 -0.00026 -0.00107 0.00057
Sb5 -0.01471 0.00202 0.00278
Sb6 -0.00027 -0.00014 0.00008
Sb7 0.03271 0.00318 0.01313
Sb8 -0.00008 0.00103 0.00068
Sb9 0.05945 0.03126 0.03244
Sb10 0.00149 0.00070 0.00238
Sb11 -0.01149 0.00026 -0.00645
Sb12 0.00007 -0.00133 0.00017
Au1 0.02393 0.01037 0.00117
Au2 0.00167 0.00068 0.00465
Tl1 -0.00039 0.00066 0.00331
Tl2 -0.00074 0.00129 -0.00366

O22 moved by -0.01500 0.00000 0.00000
O1 0.00766 -0.00127 -0.00624
O2 -0.00002 -0.00022 -0.00038
O3 -0.00080 0.00034 -0.00082
O4 0.00355 -0.00047 -0.00029
O5 -0.00182 -0.00325 0.00005
O6 -0.00022 0.00016 -0.00046
O7 0.00019 -0.00060 -0.00002
O8 -0.00034 0.00118 0.00044
O9 0.00008 -0.00070 -0.00035
O10 -0.00182 -0.00130 -0.00010
O11 0.00275 -0.00832 -0.00344
O12 0.00015 0.00129 0.00164
O13 0.00021 -0.00012 -0.00058
O14 0.00014 -0.00051 -0.00072
O15 -0.00059 -0.00108 -0.00072
O16 0.00260 -0.00066 0.00126
O17 0.00237 0.00782 -0.02490
O18 -0.00309 -0.00345 0.00735
O19 0.00001 -0.00074 -0.00056
O20 -0.00036 0.00013 -0.00051
O21 0.00053 0.00083 -0.00037
O22 0.12515 0.06051 0.06421
O23 0.00213 0.00413 -0.00169
O24 -0.01145 -0.01244 0.00386
O25 -0.00035 0.00112 -0.00196
O26 -0.00075 0.00076 0.00259
O27 0.00025 -0.00045 -0.00094
O28 -0.00369 0.00024 -0.00049
O29 -0.00115 0.00023 -0.00074
O30 -0.00432 -0.00166 -0.00527
O31 -0.00081 -0.00027 0.00175
O32 -0.00051 -0.00093 0.00093
O33 0.00072 0.00063 0.00088
O34 -0.00165 -0.00135 0.00099
O35 -0.00678 0.00239 0.00147
O36 -0.02191 -0.00546 -0.00485
K1 0.00053 0.00086 -0.00267
K2 -0.00012 0.00065 0.00313
K3 -0.00124 -0.00068 0.00385
K4 -0.00028 0.00132 0.00085
K5 0.00066 -0.00113 -0.00227
K6 0.00064 -0.00038 0.00398
K7 0.00106 -0.00036 -0.00018
K8 -0.00027 -0.00003 -0.00425
Sb1 0.00232 -0.00122 -0.00176
Sb2 0.00229 -0.00056 0.00137
Sb3 -0.00442 0.00330 0.00262
Sb4 0.00160 -0.00054 -0.00021
Sb5 0.01379 0.00052 -0.00375
Sb6 -0.00057 0.00102 0.00076
Sb7 -0.03138 -0.00578 -0.00986
Sb8 -0.00073 0.00101 0.00105
Sb9 -0.05926 -0.02791 -0.03205
Sb10 0.00083 -0.00155 0.00149
Sb11 0.01234 0.00128 0.00530
Sb12 0.00024 0.00314 0.00397
Au1 -0.02491 -0.00895 0.00105
Au2 -0.00073 -0.00046 -0.00459
Tl1 0.00023 -0.00086 0.00181
Tl2 0.00132 0.00084 -0.00066

O22 moved by 0.00745 0.01302 0.00000
O1 -0.00571 -0.01502 0.00435
O2 -0.00003 -0.00062 -0.00056
O3 -0.00022 -0.00054 -0.00002
O4 -0.00230 0.00344 0.00605
O5 0.00356 0.00536 -0.00006
O6 -0.00297 0.00206 -0.00113
O7 0.00034 -0.00113 0.00086
O8 -0.00009 0.00150 0.00012
O9 0.00013 -0.00091 0.00036
O10 0.00280 0.00558 -0.00006
O11 0.00290 0.02730 0.00694
O12 -0.00665 0.00380 0.00153
O13 0.00032 0.00041 -0.00090
O14 0.00018 0.00010 0.00003
O15 -0.00068 -0.00069 -0.00111
O16 -0.00174 0.00514 -0.00614
O17 -0.00893 -0.01396 -0.00191
O18 0.00377 0.00072 -0.00619
O19 -0.00024 -0.00054 -0.00002
O20 -0.00036 0.00030 -0.00066
O21 0.00043 0.00105 -0.00046
O22 -0.11559 -0.19395 -0.01108
O23 -0.00890 0.01886 -0.00715
O24 0.02091 0.01450 -0.00473
O25 0.00027 0.00136 -0.00076
O26 -0.00072 -0.00008 -0.00041
O27 -0.00033 -0.00051 -0.00069
O28 0.00156 -0.00206 -0.00012
O29 0.00040 0.00096 -0.00022
O30 0.00477 -0.00119 0.00265
O31 -0.00046 -0.00076 0.00072
O32 -0.00028 -0.00078 0.00128
O33 0.00038 0.00072 0.00136
O34 0.00258 0.00412 0.00185
O35 0.00695 -0.00402 0.00217
O36 0.02115 0.00246 0.00166
K1 -0.00025 -0.00109 -0.00291
K2 -0.00006 0.00009 0.00226
K3 0.00004 -0.00027 0.00422
K4 -0.00224 -0.00264 0.00112
K5 -0.00015 -0.00020 -0.00314
K6 0.00017 -0.00030 0.00342
K7 0.00041 0.00045 -0.00065
K8 0.00098 0.00194 -0.00345
Sb1 0.00549 -0.01312 0.00192
Sb2 -0.00088 0.00032 -0.00095
Sb3 0.01371 -0.01810 -0.00725
Sb4 -0.00013 -0.00097 0.00075
Sb5 -0.02076 0.00366 0.00474
Sb6 -0.00029 -0.00018 0.00062
Sb7 0.02430 0.05932 -0.01028
Sb8 -0.00016 0.00051 0.00114
Sb9 0.05074 0.06521 0.02391
Sb10 0.00101 0.00088 0.00234
Sb11 -0.01088 -0.00112 -0.00551
Sb12 -0.00015 0.00088 0.00125
Au1 0.01906 0.03948 -0.00161
Au2 0.00153 0.00038 0.00388
Tl1 0.00199 0.00024 0.00071
Tl2 -0.00071 0.00167 -0.00406

O22 moved by -0.00745 -0.01302 0.00000
O1 0.00260 0.01186 -0.00349
O2 0.00002 -0.00040 0.00011
O3 -0.00065 0.00052 -0.00077
O4 0.00193 -0.00415 -0.00692
O5 -0.00302 -0.00664 -0.00019
O6 0.00262 -0.00174 -0.00040
O7 0.00012 -0.00041 0.00002
O8 0.00057 0.00070 0.00184
O9 0.00014 -0.00061 -0.00038
O10 -0.00234 -0.00412 -0.00003
O11 -0.00246 -0.02624 -0.00772
O12 0.00683 -0.00387 0.00113
O13 0.00020 -0.00010 -0.00054
O14 0.00024 -0.00009 -0.00066
O15 -0.00065 -0.00127 -0.00032
O16 0.00283 -0.00476 0.00625
O17 0.00792 0.01436 -0.00145
O18 -0.00536 -0.00044 0.00697
O19 0.00012 -0.00079 -0.00028
O20 -0.00030 0.00011 -0.00043
O21 0.00058 0.00056 0.00009
O22 0.11457 0.19792 -0.00070
O23 0.00838 -0.01856 0.00562
O24 -0.02053 -0.01470 0.00610
O25 -0.00013 0.00104 -0.00242
O26 -0.00084 0.00081 0.00282
O27 -0.00034 -0.00012 -0.00109
O28 -0.00373 0.00035 -0.00106
O29 -0.00052 -0.00086 -0.00053
O30 -0.00645 -0.00031 -0.00677
O31 -0.00095 -0.00009 0.00198
O32 -0.00073 -0.00099 0.00094
O33 0.00038 0.00083 0.00133
O34 -0.00222 -0.00428 0.00107
O35 -0.00548 0.00315 0.00088
O36 -0.01977 -0.00156 -0.00443
K1 0.00132 0.00133 -0.00271
K2 -0.00029 0.00102 0.00352
K3 -0.00090 -0.00058 0.00274
K4 0.00110 0.00227 0.00082
K5 -0.00045 -0.00071 -0.00323
K6 0.00054 -0.00041 0.00375
K7 -0.00022 0.00041 -0.00090
K8 -0.00061 -0.00076 -0.00349
Sb1 -0.00330 0.01101 -0.00775
Sb2 0.00224 -0.00016 0.00048
Sb3 -0.01354 0.01614 0.00691
Sb4 0.00147 -0.00062 -0.00041
Sb5 0.02001 -0.00129 -0.00576
Sb6 -0.00056 0.00105 0.00020
Sb7 -0.02371 -0.06753 0.01779
Sb8 -0.00063 0.00155 0.00058
Sb9 -0.04816 -0.06126 -0.02179
Sb10 0.00132 -0.00175 0.00151
Sb11 0.01181 0.00272 0.00448
Sb12 0.00048 0.00085 0.00284
Au1 -0.02006 -0.03820 0.00343
Au2 -0.00062 -0.00016 -0.00382
Tl1 -0.00216 -0.00047 0.00448
Tl2 0.00129 0.00044 -0.00023

O22 moved by 0.00335 -0.00012 0.01462
O1 -0.00078 -0.00168 0.01341
O2 0.00006 -0.00268 0.00131
O3 0.00186 -0.00063 0.00092
O4 -0.00026 0.01038 -0.00019
O5 0.00005 0.00028 -0.00192
O6 -0.00085 0.00000 -0.00221
O7 -0.00013 -0.00197 0.00310
O8 0.00280 0.00269 0.00806
O9 0.00095 -0.00131 0.00269
O10 0.00017 0.00158 -0.00282
O11 -0.00097 -0.00259 -0.00641
O12 -0.00034 -0.00029 -0.00212
O13 0.00050 -0.00001 0.00003
O14 0.00088 0.00261 0.00131
O15 -0.00110 -0.00134 0.00022
O16 0.00117 -0.00702 0.00022
O17 0.02952 -0.01952 0.06320
O18 -0.00986 -0.00547 -0.00014
O19 -0.00043 0.00001 0.00237
O20 -0.00025 0.00043 0.00114
O21 0.00054 0.00014 0.00189
O22 -0.09374 0.02046 -0.36941
O23 -0.00159 -0.00034 -0.00656
O24 0.00521 0.00499 -0.00668
O25 0.00082 0.00158 -0.00043
O26 -0.00175 0.00015 0.00264
O27 -0.00275 0.00093 0.00031
O28 -0.00088 -0.00007 -0.00240
O29 0.00030 -0.00039 -0.00098
O30 0.00728 0.00168 -0.00244
O31 -0.00128 -0.00023 0.00373
O32 -0.00052 -0.00083 0.00328
O33 -0.00058 0.00117 0.00421
O34 0.00055 -0.00071 -0.00062
O35 0.00186 -0.00031 -0.00209
O36 0.00182 0.00119 -0.00932
K1 0.00038 0.00020 -0.00483
K2 -0.00026 0.00024 0.00033
K3 0.00041 0.00060 -0.00117
K4 -0.00050 -0.00042 0.00289
K5 -0.00279 0.00087 -0.00676
K6 0.00025 -0.00051 0.00119
K7 -0.00136 0.00185 0.00065
K8 0.00213 -0.00038 -0.00648
Sb1 -0.00072 0.00275 0.00117
Sb2 -0.00761 0.00718 -0.00938
Sb3 0.00219 -0.00773 0.00848
Sb4 -0.00011 0.00038 -0.00392
Sb5 0.00303 0.00280 0.00998
Sb6 -0.00038 -0.00097 -0.00303
Sb7 0.01454 -0.02357 0.07045
Sb8 0.00098 0.00274 -0.00215
Sb9 0.03933 0.01885 0.07992
Sb10 0.00292 -0.00038 -0.00121
Sb11 -0.00316 0.00153 0.00452
Sb12 0.00210 -0.00987 -0.00700
Au1 0.01153 0.00137 0.15964
Au2 -0.00059 0.00093 0.00441
Tl1 0.00029 -0.00152 0.00682
Tl2 -0.00086 0.00019 -0.00179

O22 moved by -0.00335 0.00012 -0.01462
O1 -0.00235 -0.00149 -0.01332
O2 -0.00007 0.00173 -0.00176
O3 -0.00279 0.00060 -0.00168
O4 -0.00011 -0.01090 -0.00073
O5 0.00053 -0.00154 0.00158
O6 0.00050 0.00031 0.00063
O7 0.00060 0.00048 -0.00224
O8 -0.00238 -0.00052 -0.00621
O9 -0.00071 -0.00021 -0.00271
O10 0.00039 -0.00017 0.00276
O11 0.00118 0.00290 0.00540
O12 0.00053 0.00023 0.00478
O13 0.00001 0.00031 -0.00146
O14 -0.00049 -0.00266 -0.00193
O15 -0.00023 -0.00062 -0.00163
O16 -0.00011 0.00736 -0.00022
O17 -0.02934 0.01893 -0.06374
O18 0.00822 0.00570 0.00077
O19 0.00031 -0.00137 -0.00268
O20 -0.00042 -0.00002 -0.00224
O21 0.00047 0.00147 -0.00227
O22 0.09266 -0.01884 0.37537
O23 0.00081 0.00109 0.00488
O24 -0.00420 -0.00460 0.00789
O25 -0.00067 0.00083 -0.00273
O26 0.00022 0.00058 -0.00025
O27 0.00216 -0.00161 -0.00210
O28 -0.00125 -0.00165 0.00117
O29 -0.00041 0.00049 0.00019
O30 -0.00892 -0.00313 -0.00172
O31 -0.00012 -0.00062 -0.00105
O32 -0.00049 -0.00094 -0.00107
O33 0.00139 0.00036 -0.00154
O34 -0.00018 0.00058 0.00353
O35 -0.00036 -0.00060 0.00515
O36 -0.00078 -0.00028 0.00651
K1 0.00069 0.00003 -0.00075
K2 -0.00008 0.00087 0.00549
K3 -0.00123 -0.00142 0.00813
K4 -0.00062 0.00003 -0.00104
K5 0.00214 -0.00174 0.00041
K6 0.00045 -0.00021 0.00602
K7 0.00156 -0.00101 -0.00226
K8 -0.00174 0.00156 -0.00041
Sb1 0.00291 -0.00496 -0.00681
Sb2 0.00918 -0.00721 0.00903
Sb3 -0.00222 0.00583 -0.00858
Sb4 0.00149 -0.00199 0.00428
Sb5 -0.00406 -0.00029 -0.01081
Sb6 -0.00046 0.00187 0.00386
Sb7 -0.01374 0.01766 -0.06529
Sb8 -0.00180 -0.00074 0.00387
Sb9 -0.03713 -0.01486 -0.07927
Sb10 -0.00066 -0.00048 0.00505
Sb11 0.00407 0.00010 -0.00542
Sb12 -0.00182 0.01189 0.01119
Au1 -0.01299 0.00039 -0.17317
Au2 0.00146 -0.00072 -0.00446
Tl1 -0.00046 0.00131 -0.00177
Tl2 0.00144 0.00194 -0.00260

O23 moved by 0.01500 0.00000 0.00000
O1 -0.00157 -0.00141 0.00164
O2 0.00002 -0.00204 -0.00121
O3 -0.00042 -0.00050 -0.00027
O4 0.00251 -0.00339 -0.00019
O5 0.00455 0.00140 -0.00053
O6 0.00477 -0.00518 0.00823
O7 0.00060 -0.00093 -0.00035
O8 -0.00001 0.00109 0.00092
O9 0.00009 -0.00101 -0.00019
O10 0.00930 0.00428 0.00086
O11 0.00283 -0.00161 -0.00061
O12 0.01503 -0.01455 0.00270
O13 0.00014 0.00045 -0.00068
O14 -0.00009 -0.00011 0.00013
O15 0.00007 -0.00108 -0.00085
O16 -0.00316 0.01023 -0.03120
O17 -0.00552 -0.00166 -0.00074
O18 0.00303 -0.00308 -0.00560
O19 -0.00066 -0.00076 -0.00028
O20 -0.00043 0.00032 -0.00087
O21 0.00102 0.00086 -0.00150
O22 -0.00075 -0.00735 -0.00179
O23 -0.17198 0.07925 0.09818
O24 0.02973 -0.00903 -0.00684
O25 0.00340 0.00143 -0.00691
O26 -0.00032 0.00116 0.00041
O27 -0.00300 0.00046 -0.00258
O28 0.00047 -0.00047 -0.00088
O29 -0.00254 -0.00052 0.00028
O30 -0.00069 -0.00066 -0.00144
O31 -0.00022 -0.00011 0.00036
O32 -0.00056 -0.00126 -0.00019
O33 0.00036 0.00131 0.00045
O34 -0.00302 0.00713 -0.00002
O35 0.00314 -0.00226 0.00169
O36 0.00060 0.00176 0.00014
K1 -0.00091 -0.00091 -0.00135
K2 -0.00063 0.00067 0.00268
K3 -0.00047 0.00024 0.00539
K4 -0.00260 -0.00271 -0.00174
K5 0.00043 -0.00135 -0.00414
K6 0.00036 -0.00063 0.00413
K7 0.00102 0.00174 -0.00029
K8 0.00021 0.00172 -0.00310
Sb1 0.04384 -0.01235 -0.00727
Sb2 0.00033 0.00148 0.00026
Sb3 -0.01734 -0.00215 -0.00332
Sb4 0.00003 -0.00135 0.00078
Sb5 -0.01832 0.00357 0.00745
Sb6 -0.00020 0.00008 0.00053
Sb7 0.09518 -0.04539 -0.05185
Sb8 -0.00194 0.00342 0.00340
Sb9 0.00259 0.00545 -0.00004
Sb10 0.00200 -0.00206 0.00509
Sb11 -0.00192 -0.00050 0.00095
Sb12 0.00213 -0.00012 0.00202
Au1 -0.00041 0.00081 -0.00203
Au2 0.00058 -0.00017 -0.00032
Tl1 0.01118 -0.00255 -0.00289
Tl2 -0.00186 0.00094 -0.00460

O23 moved by -0.01500 0.00000 0.00000
O1 -0.00151 -0.00178 -0.00072
O2 -0.00003 0.00104 0.00074
O3 -0.00046 0.00049 -0.00052
O4 -0.00284 0.00266 -0.00079
O5 -0.00401 -0.00272 0.00025
O6 -0.00508 0.00542 -0.00963
O7 -0.00014 -0.00059 0.00121
O8 0.00047 0.00111 0.00100
O9 0.00016 -0.00051 0.00016
O10 -0.00881 -0.00290 -0.00094
O11 -0.00257 0.00185 -0.00028
O12 -0.01468 0.01414 -0.00004
O13 0.00038 -0.00014 -0.00076
O14 0.00051 0.00008 -0.00078
O15 -0.00140 -0.00089 -0.00059
O16 0.00467 -0.01006 0.03149
O17 0.00461 0.00202 -0.00235
O18 -0.00448 0.00330 0.00627
O19 0.00054 -0.00059 -0.00004
O20 -0.00024 0.00009 -0.00024
O21 -0.00001 0.00076 0.00111
O22 0.00434 0.00964 -0.00036
O23 0.17533 -0.08392 -0.10367
O24 -0.02968 0.00954 0.00817
O25 -0.00325 0.00096 0.00370
O26 -0.00123 -0.00043 0.00198
O27 0.00236 -0.00111 0.00078
O28 -0.00263 -0.00123 -0.00030
O29 0.00242 0.00069 -0.00110
O30 -0.00094 -0.00080 -0.00268
O31 -0.00118 -0.00074 0.00232
O32 -0.00044 -0.00052 0.00238
O33 0.00042 0.00023 0.00222
O34 0.00347 -0.00707 0.00290
O35 -0.00173 0.00147 0.00139
O36 0.00044 -0.00074 -0.00280
K1 0.00196 0.00114 -0.00423
K2 0.00028 0.00044 0.00313
K3 -0.00038 -0.00106 0.00160
K4 0.00146 0.00236 0.00363
K5 -0.00104 0.00046 -0.00222
K6 0.00034 -0.00009 0.00307
K7 -0.00080 -0.00092 -0.00130
K8 0.00016 -0.00055 -0.00381
Sb1 -0.04171 0.01042 0.00123
Sb2 0.00111 -0.00140 -0.00064
Sb3 0.01739 0.00034 0.00306
Sb4 0.00133 -0.00026 -0.00041
Sb5 0.01755 -0.00118 -0.00853
Sb6 -0.00065 0.00081 0.00032
Sb7 -0.09851 0.04769 0.05978
Sb8 0.00112 -0.00137 -0.00164
Sb9 -0.00476 -0.00513 -0.00261
Sb10 0.00031 0.00120 -0.00121
Sb11 0.00287 0.00193 -0.00190
Sb12 -0.00183 0.00197 0.00215
Au1 -0.00084 0.00057 0.00299
Au2 0.00034 0.00038 0.00029
Tl1 -0.01095 0.00236 0.00747
Tl2 0.00245 0.00118 0.00030

O23 moved by 0.00745 0.01302 0.00000
O1 -0.00178 -0.00178 -0.00106
O2 -0.00015 -0.00106 -0.00095
O3 -0.00092 0.00014 -0.00027
O4 -0.00165 0.00358 -0.00064
O5 0.00053 -0.00061 0.00041
O6 -0.00347 -0.00371 -0.00039
O7 0.00063 -0.00044 -0.00031
O8 -0.00015 0.00083 0.00043
O9 -0.00023 -0.00065 -0.00021
O10 0.00167 0.00026 0.00094
O11 -0.00021 0.00292 -0.00036
O12 -0.01168 0.00208 0.00038
O13 0.00023 0.00032 -0.00039
O14 -0.00009 -0.00073 -0.00033
O15 -0.00005 -0.00094 -0.00085
O16 0.00761 -0.01094 -0.02877
O17 -0.00350 0.01164 0.00906
O18 -0.00241 -0.00154 0.00086
O19 -0.00033 -0.00110 -0.00058
O20 -0.00043 0.00037 -0.00089
O21 0.00081 0.00080 -0.00121
O22 -0.00286 0.01754 -0.00115
O23 -0.01691 -0.14579 0.07373
O24 0.00408 -0.00578 -0.00052
O25 0.00130 0.00154 -0.00415
O26 -0.00062 0.00073 0.00099
O27 -0.00092 -0.00005 -0.00156
O28 0.00004 0.00051 -0.00097
O29 -0.00023 0.00462 -0.00559
O30 0.00370 0.00191 -0.00284
O31 -0.00048 -0.00018 0.00079
O32 -0.00050 -0.00116 0.00015
O33 0.00065 0.00095 0.00068
O34 0.00756 0.03098 -0.00508
O35 -0.00012 0.00365 0.00140
O36 0.00716 0.00539 -0.00130
K1 -0.00099 -0.00060 -0.00146
K2 -0.00004 0.00052 0.00338
K3 -0.00014 0.00078 0.00422
K4 -0.00359 -0.00065 -0.00158
K5 -0.00087 0.00050 -0.00442
K6 0.00004 -0.00086 0.00432
K7 0.00165 -0.00072 -0.00320
K8 0.00120 0.00011 -0.00317
Sb1 0.01306 0.07396 -0.04408
Sb2 0.00175 -0.00041 0.00095
Sb3 0.00649 0.00077 0.00200
Sb4 0.00093 -0.00161 0.00058
Sb5 -0.00233 -0.00067 0.00115
Sb6 -0.00046 0.00084 0.00093
Sb7 0.00926 0.03906 -0.00270
Sb8 -0.00165 0.00173 0.00260
Sb9 -0.00958 -0.01531 -0.00256
Sb10 0.00123 -0.00123 0.00347
Sb11 -0.00655 -0.01482 0.00693
Sb12 0.00062 0.00234 0.00327
Au1 -0.00072 0.00090 0.00420
Au2 0.00041 -0.00032 0.00013
Tl1 0.00390 0.00038 -0.00158
Tl2 0.00006 0.00105 -0.00282

O23 moved by -0.00745 -0.01302 0.00000
O1 -0.00129 -0.00141 0.00198
O2 0.00014 0.00007 0.00048
O3 0.00003 -0.00017 -0.00052
O4 0.00130 -0.00429 -0.00033
O5 0.00004 -0.00067 -0.00072
O6 0.00312 0.00408 -0.00112
O7 -0.00016 -0.00107 0.00117
O8 0.00060 0.00136 0.00149
O9 0.00048 -0.00087 0.00018
O10 -0.00110 0.00116 -0.00100
O11 0.00045 -0.00266 -0.00052
O12 0.01207 -0.00221 0.00232
O13 0.00029 -0.00001 -0.00106
O14 0.00051 0.00071 -0.00031
O15 -0.00128 -0.00101 -0.00059
O16 -0.00643 0.01167 0.02899
O17 0.00244 -0.01113 -0.01197
O18 0.00091 0.00173 -0.00026
O19 0.00021 -0.00024 0.00027
O20 -0.00024 0.00004 -0.00022
O21 0.00020 0.00082 0.00082
O22 0.00625 -0.01520 -0.00102
O23 0.01411 0.15134 -0.07854
O24 -0.00298 0.00610 0.00174
O25 -0.00119 0.00085 0.00099
O26 -0.00092 -0.00001 0.00139
O27 0.00030 -0.00061 -0.00023
O28 -0.00219 -0.00224 -0.00022
O29 0.00015 -0.00441 0.00485
O30 -0.00538 -0.00338 -0.00122
O31 -0.00092 -0.00067 0.00189
O32 -0.00051 -0.00061 0.00205
O33 0.00013 0.00059 0.00200
O34 -0.00749 -0.03204 0.00807
O35 0.00164 -0.00464 0.00169
O36 -0.00618 -0.00440 -0.00139
K1 0.00205 0.00082 -0.00413
K2 -0.00031 0.00059 0.00244
K3 -0.00070 -0.00161 0.00276
K4 0.00249 0.00025 0.00348
K5 0.00024 -0.00138 -0.00194
K6 0.00067 0.00014 0.00287
K7 -0.00146 0.00157 0.00165
K8 -0.00083 0.00107 -0.00375
Sb1 -0.00924 -0.08038 0.04189
Sb2 -0.00032 0.00050 -0.00134
Sb3 -0.00649 -0.00271 -0.00229
Sb4 0.00043 0.00000 -0.00020
Sb5 0.00132 0.00325 -0.00203
Sb6 -0.00037 0.00003 -0.00008
Sb7 -0.00756 -0.04244 0.00554
Sb8 0.00084 0.00029 -0.00086
Sb9 0.00754 0.01555 -0.00008
Sb10 0.00106 0.00039 0.00039
Sb11 0.00746 0.01653 -0.00809
Sb12 -0.00032 -0.00048 0.00089
Au1 -0.00054 0.00048 -0.00325
Au2 0.00050 0.00056 -0.00012
Tl1 -0.00412 -0.00068 0.00666
Tl2 0.00054 0.00110 -0.00152

O23 moved by 0.00335 -0.00012 0.01462
O1 -0.00112 -0.00176 0.00175
O2 -0.00001 0.00045 0.00135
O3 -0.00035 -0.00047 0.00073
O4 0.00096 -0.00066 -0.00263
O5 0.00142 0.00117 -0.00310
O6 0.01048 -0.00697 0.00104
O7 -0.00024 -0.00088 0.00229
O8 0.00073 0.00144 0.00283
O9 0.00017 -0.00098 0.00153
O10 0.00140 0.00203 -0.00490
O11 0.00080 -0.00060 -0.00258
O12 -0.00017 0.00019 -0.00486
O13 0.00036 0.00036 0.00051
O14 0.00035 0.00044 0.00150
O15 -0.00096 -0.00099 0.00068
O16 -0.03178 -0.01171 0.04737
O17 -0.00287 0.01202 -0.00246
O18 -0.00618 0.00203 -0.00203
O19 -0.00003 -0.00038 0.00204
O20 -0.00005 0.00002 0.00100
O21 0.00011 0.00046 0.00260
O22 0.00212 -0.00873 -0.00718
O23 0.05918 0.05158 -0.20620
O24 0.01223 -0.00217 -0.00807
O25 -0.00185 0.00135 0.00419
O26 -0.00123 -0.00021 0.00261
O27 0.00039 -0.00070 0.00033
O28 -0.00081 -0.00122 -0.00192
O29 -0.00193 -0.00756 -0.00085
O30 0.00015 -0.00098 -0.00432
O31 -0.00132 -0.00061 0.00312
O32 -0.00017 -0.00017 0.00364
O33 0.00061 0.00041 0.00315
O34 0.00098 0.00396 -0.00542
O35 0.00115 -0.00150 -0.00049
O36 0.00061 -0.00005 -0.00460
K1 0.00259 0.00134 -0.00472
K2 -0.00060 0.00066 0.00107
K3 0.00015 -0.00188 0.00002
K4 -0.00310 -0.00218 0.00068
K5 -0.00213 -0.00193 -0.00584
K6 0.00029 0.00010 0.00231
K7 0.00033 -0.00077 -0.00016
K8 0.00035 0.00096 -0.00453
Sb1 0.00728 -0.05117 0.08257
Sb2 0.00042 -0.00022 -0.00338
Sb3 -0.00948 -0.00038 0.00982
Sb4 0.00104 -0.00026 -0.00257
Sb5 -0.00156 0.00276 0.00746
Sb6 -0.00078 0.00038 -0.00310
Sb7 -0.03490 0.01861 0.08124
Sb8 0.00089 -0.00085 -0.00364
Sb9 -0.00023 -0.00227 0.01050
Sb10 0.00021 0.00072 -0.00263
Sb11 0.00221 0.00420 0.00532
Sb12 -0.00052 0.00088 -0.00170
Au1 -0.00078 0.00094 -0.00011
Au2 0.00066 0.00035 0.00083
Tl1 -0.00617 -0.00034 0.01041
Tl2 0.00069 0.00174 -0.00246

O23 moved by -0.00335 0.00012 -0.01462
O1 -0.00195 -0.00142 -0.00081
O2 0.00000 -0.00145 -0.00181
O3 -0.00054 0.00045 -0.00151
O4 -0.00128 -0.00009 0.00164
O5 -0.00085 -0.00245 0.00277
O6 -0.01066 0.00714 -0.00248
O7 0.00070 -0.00064 -0.00143
O8 -0.00027 0.00076 -0.00090
O9 0.00008 -0.00054 -0.00156
O10 -0.00086 -0.00060 0.00485
O11 -0.00056 0.00083 0.00169
O12 0.00036 -0.00024 0.00753
O13 0.00016 -0.00006 -0.00196
O14 0.00006 -0.00046 -0.00214
O15 -0.00037 -0.00097 -0.00211
O16 0.03174 0.01162 -0.04591
O17 0.00183 -0.01156 -0.00068
O18 0.00464 -0.00178 0.00263
O19 -0.00009 -0.00097 -0.00235
O20 -0.00061 0.00039 -0.00210
O21 0.00090 0.00115 -0.00298
O22 0.00145 0.01080 0.00511
O23 -0.05845 -0.04679 0.20116
O24 -0.01116 0.00244 0.00931
O25 0.00199 0.00106 -0.00738
O26 -0.00032 0.00094 -0.00021
O27 -0.00101 0.00005 -0.00211
O28 -0.00135 -0.00050 0.00072
O29 0.00182 0.00767 0.00005
O30 -0.00181 -0.00050 0.00019
O31 -0.00009 -0.00023 -0.00044
O32 -0.00084 -0.00160 -0.00143
O33 0.00017 0.00114 -0.00048
O34 -0.00063 -0.00397 0.00830
O35 0.00032 0.00061 0.00356
O36 0.00040 0.00104 0.00194
K1 -0.00151 -0.00109 -0.00087
K2 0.00026 0.00045 0.00475
K3 -0.00099 0.00103 0.00694
K4 0.00199 0.00181 0.00117
K5 0.00149 0.00102 -0.00052
K6 0.00042 -0.00081 0.00489
K7 -0.00012 0.00161 -0.00143
K8 0.00002 0.00022 -0.00238
Sb1 -0.00458 0.04430 -0.08609
Sb2 0.00102 0.00031 0.00298
Sb3 0.00948 -0.00149 -0.00997
Sb4 0.00032 -0.00134 0.00294
Sb5 0.00059 -0.00025 -0.00828
Sb6 -0.00006 0.00051 0.00393
Sb7 0.03470 -0.02058 -0.07794
Sb8 -0.00170 0.00289 0.00538
Sb9 -0.00185 0.00264 -0.01306
Sb10 0.00209 -0.00159 0.00650
Sb11 -0.00127 -0.00266 -0.00624
Sb12 0.00083 0.00095 0.00586
Au1 -0.00047 0.00042 0.00101
Au2 0.00026 -0.00014 -0.00087
Tl1 0.00626 0.00015 -0.00544
Tl2 -0.00011 0.00038 -0.00189

O24 moved by 0.01500 0.00000 0.00000
O1 -0.00209 -0.00183 -0.00150
O2 -0.00037 -0.00038 -0.00050
O3 -0.00104 -0.00256 0.00171
O4 0.00023 0.00327 0.00019
O5 0.00728 0.00584 -0.00934
O6 0.00805 0.00006 -0.00062
O7 0.00014 -0.00058 0.00033
O8 -0.00009 0.00115 0.00073
O9 0.00005 -0.00084 0.00073
O10 0.02951 0.01253 -0.00252
O11 0.00014 0.00833 0.00036
O12 0.00619 -0.00034 0.00126
O13 0.00053 -0.00015 -0.00087
O14 -0.00097 0.00039 -0.00020
O15 -0.00074 -0.00080 -0.00065
O16 0.00654 -0.00550 0.00918
O17 0.00197 0.00508 0.00323
O18 -0.02424 0.00076 0.00126
O19 0.00020 -0.00078 0.00009
O20 -0.00021 0.00010 -0.00050
O21 0.00033 0.00069 0.00023
O22 0.01371 0.01830 0.00115
O23 0.02977 -0.01278 0.00431
O24 -0.27612 -0.01180 -0.02273
O25 0.00162 0.00217 -0.00171
O26 -0.00040 0.00034 0.00107
O27 0.00032 -0.00065 -0.00063
O28 0.00215 -0.00540 -0.00624
O29 0.00022 -0.00391 -0.00094
O30 0.00015 -0.00082 -0.00192
O31 -0.00070 -0.00034 0.00158
O32 -0.00071 -0.00078 0.00111
O33 0.00069 0.00061 0.00115
O34 0.00039 -0.00921 0.00089
O35 0.01314 -0.01832 -0.00255
O36 0.00497 0.00049 -0.00121
K1 0.00263 0.00020 -0.00290
K2 -0.00066 0.00017 0.00361
K3 -0.00005 -0.00094 0.00226
K4 0.00216 0.00011 0.00115
K5 -0.00214 -0.00052 -0.00335
K6 0.00031 -0.00007 0.00371
K7 0.00055 0.00145 -0.00093
K8 0.00037 0.00044 -0.00361
Sb1 -0.00944 0.02101 -0.00890
Sb2 0.00317 -0.00063 -0.00005
Sb3 -0.01100 -0.02191 0.00407
Sb4 -0.00065 -0.00047 -0.00035
Sb5 0.08900 -0.01761 -0.03640
Sb6 -0.00081 0.00055 0.00018
Sb7 0.12641 0.02952 0.05895
Sb8 0.00017 0.00040 0.00063
Sb9 -0.00887 -0.01017 -0.00636
Sb10 0.00080 -0.00013 0.00208
Sb11 -0.00816 0.01181 0.00454
Sb12 -0.00025 0.00222 0.00298
Au1 -0.00038 0.00099 0.00455
Au2 0.00006 0.00021 0.00006
Tl1 -0.00659 0.00007 0.00372
Tl2 0.00271 0.00102 -0.00556

O24 moved by -0.01500 0.00000 0.00000
O1 -0.00098 -0.00136 0.00241
O2 0.00036 -0.00062 0.00003
O3 0.00014 0.00254 -0.00250
O4 -0.00057 -0.00402 -0.00116
O5 -0.00672 -0.00722 0.00923
O6 -0.00837 0.00024 -0.00088
O7 0.00032 -0.00094 0.00054
O8 0.00054 0.00105 0.00119
O9 0.00019 -0.00068 -0.00076
O10 -0.02987 -0.01133 0.00243
O11 0.00015 -0.00809 -0.00125
O12 -0.00598 0.00023 0.00142
O13 -0.00002 0.00046 -0.00058
O14 0.00138 -0.00042 -0.00044
O15 -0.00058 -0.00116 -0.00077
O16 -0.00546 0.00575 -0.00887
O17 -0.00306 -0.00475 -0.00639
O18 0.02261 -0.00082 -0.00115
O19 -0.00032 -0.00057 -0.00040
O20 -0.00045 0.00030 -0.00060
O21 0.00068 0.00093 -0.00062
O22 -0.01005 -0.01586 -0.00335
O23 -0.02964 0.01310 -0.00586
O24 0.27517 0.00467 0.01157
O25 -0.00147 0.00024 -0.00147
O26 -0.00115 0.00039 0.00131
O27 -0.00096 0.00001 -0.00117
O28 -0.00423 0.00363 0.00503
O29 -0.00033 0.00399 0.00020
O30 -0.00180 -0.00066 -0.00219
O31 -0.00070 -0.00051 0.00108
O32 -0.00029 -0.00098 0.00109
O33 0.00010 0.00094 0.00153
O34 -0.00007 0.00904 0.00203
O35 -0.01173 0.01773 0.00560
O36 -0.00395 0.00049 -0.00146
K1 -0.00156 0.00002 -0.00268
K2 0.00031 0.00094 0.00219
K3 -0.00077 0.00008 0.00473
K4 -0.00328 -0.00040 0.00080
K5 0.00151 -0.00038 -0.00302
K6 0.00039 -0.00064 0.00348
K7 -0.00034 -0.00060 -0.00063
K8 0.00000 0.00078 -0.00329
Sb1 0.01165 -0.02300 0.00300
Sb2 -0.00172 0.00072 -0.00033
Sb3 0.01095 0.02014 -0.00440
Sb4 0.00201 -0.00113 0.00073
Sb5 -0.09694 0.02354 0.04124
Sb6 -0.00003 0.00035 0.00065
Sb7 -0.11621 -0.02818 -0.04860
Sb8 -0.00099 0.00163 0.00111
Sb9 0.00673 0.01047 0.00372
Sb10 0.00149 -0.00073 0.00180
Sb11 0.00911 -0.01017 -0.00559
Sb12 0.00056 -0.00037 0.00119
Au1 -0.00087 0.00039 -0.00358
Au2 0.00085 0.00000 -0.00006
Tl1 0.00639 -0.00029 0.00153
Tl2 -0.00215 0.00112 0.00120

O24 moved by 0.00745 0.01302 0.00000
O1 -0.00199 -0.00190 -0.00142
O2 -0.00008 -0.00018 -0.00034
O3 -0.00090 -0.00128 0.00094
O4 0.00042 0.00352 -0.00076
O5 0.00937 0.00118 -0.01050
O6 0.00392 0.00088 -0.00098
O7 0.00030 -0.00039 0.00034
O8 0.00010 0.00104 0.00078
O9 0.00014 -0.00055 0.00064
O10 0.02213 0.00469 -0.00108
O11 0.00201 0.00965 -0.00061
O12 0.00310 0.00087 0.00158
O13 0.00007 0.00053 0.00005
O14 -0.00021 -0.00055 0.00008
O15 -0.00011 -0.00089 0.00021
O16 -0.00143 -0.00473 -0.00055
O17 0.00278 0.00254 0.00190
O18 -0.01172 0.00354 0.03128
O19 0.00004 -0.00089 0.00000
O20 -0.00032 0.00053 -0.00006
O21 0.00046 0.00044 0.00025
O22 0.01877 0.01822 0.00191
O23 0.00642 -0.00753 0.00154
O24 -0.14709 -0.11309 -0.10029
O25 0.00020 0.00116 -0.00187
O26 -0.00060 0.00046 0.00120
O27 0.00012 -0.00077 -0.00050
O28 -0.00200 -0.00313 -0.00147
O29 -0.00021 0.00042 -0.00104
O30 -0.00043 0.00076 -0.00200
O31 -0.00081 -0.00028 0.00207
O32 -0.00064 -0.00111 0.00095
O33 0.00045 0.00048 0.00142
O34 -0.00162 0.00122 0.00060
O35 -0.00578 0.00028 0.00269
O36 0.00236 0.00149 -0.00138
K1 0.00158 -0.00001 -0.00125
K2 -0.00052 0.00016 0.00362
K3 -0.00094 0.00011 0.00215
K4 0.00035 0.00520 0.00347
K5 -0.00121 0.00015 -0.00314
K6 0.00058 -0.00056 0.00347
K7 0.00065 0.00002 -0.00052
K8 0.00024 -0.00112 -0.00444
Sb1 -0.00026 0.00476 -0.00508
Sb2 0.00225 -0.00100 0.00013
Sb3 -0.00965 -0.01592 0.00244
Sb4 0.00011 -0.00176 -0.00069
Sb5 0.02202 0.03669 0.01068
Sb6 -0.00051 0.00058 -0.00078
Sb7 0.09770 0.06130 0.06652
Sb8 -0.00088 0.00101 0.00050
Sb9 -0.00870 -0.01249 -0.00707
Sb10 0.00133 0.00011 0.00152
Sb11 0.00089 -0.00163 -0.00162
Sb12 0.00005 0.00281 0.00254
Au1 -0.00011 0.00125 0.00471
Au2 0.00019 0.00015 0.00046
Tl1 -0.00313 0.00042 0.00150
Tl2 0.00075 0.00317 -0.00468

O24 moved by -0.00745 -0.01302 0.00000
O1 -0.00109 -0.00129 0.00232
O2 0.00007 -0.00081 -0.00013
O3 0.00000 0.00124 -0.00172
O4 -0.00077 -0.00423 -0.00020
O5 -0.00890 -0.00245 0.01037
O6 -0.00426 -0.00057 -0.00055
O7 0.00016 -0.00113 0.00052
O8 0.00036 0.00116 0.00114
O9 0.00011 -0.00097 -0.00067
O10 -0.02191 -0.00319 0.00099
O11 -0.00179 -0.00940 -0.00027
O12 -0.00290 -0.00093 0.00110
O13 0.00045 -0.00022 -0.00150
O14 0.00062 0.00053 -0.00072
O15 -0.00123 -0.00107 -0.00165
O16 0.00246 0.00503 0.00069
O17 -0.00386 -0.00223 -0.00504
O18 0.00979 -0.00350 -0.03032
O19 -0.00016 -0.00045 -0.00031
O20 -0.00035 -0.00012 -0.00105
O21 0.00055 0.00118 -0.00064
O22 -0.01471 -0.01554 -0.00405
O23 -0.00700 0.00798 -0.00309
O24 0.14116 0.11267 0.09728
O25 -0.00006 0.00125 -0.00130
O26 -0.00094 0.00027 0.00118
O27 -0.00075 0.00012 -0.00129
O28 -0.00010 0.00138 0.00023
O29 0.00010 -0.00033 0.00028
O30 -0.00120 -0.00224 -0.00210
O31 -0.00059 -0.00057 0.00060
O32 -0.00036 -0.00066 0.00126
O33 0.00033 0.00107 0.00125
O34 0.00199 -0.00141 0.00234
O35 0.00733 -0.00130 0.00036
O36 -0.00126 -0.00051 -0.00129
K1 -0.00051 0.00024 -0.00435
K2 0.00018 0.00095 0.00219
K3 0.00011 -0.00095 0.00483
K4 -0.00142 -0.00587 -0.00188
K5 0.00058 -0.00104 -0.00322
K6 0.00012 -0.00015 0.00373
K7 -0.00043 0.00082 -0.00106
K8 0.00014 0.00232 -0.00246
Sb1 0.00248 -0.00687 -0.00076
Sb2 -0.00080 0.00108 -0.00051
Sb3 0.00973 0.01396 -0.00271
Sb4 0.00124 0.00016 0.00107
Sb5 -0.02247 -0.03445 -0.01203
Sb6 -0.00033 0.00030 0.00164
Sb7 -0.09000 -0.06290 -0.05850
Sb8 0.00007 0.00101 0.00125
Sb9 0.00647 0.01276 0.00433
Sb10 0.00097 -0.00097 0.00235
Sb11 -0.00009 0.00331 0.00066
Sb12 0.00025 -0.00094 0.00163
Au1 -0.00112 0.00014 -0.00372
Au2 0.00071 0.00006 -0.00047
Tl1 0.00295 -0.00063 0.00364
Tl2 -0.00014 -0.00107 0.00034

O24 moved by 0.00335 -0.00012 0.01462
O1 -0.00185 -0.00175 0.00132
O2 -0.00027 -0.00062 0.00047
O3 -0.00125 -0.00453 0.00412
O4 0.00062 -0.00034 -0.00245
O5 -0.00884 -0.00428 -0.00181
O6 0.00142 -0.00028 -0.00274
O7 -0.00004 -0.00080 0.00183
O8 0.00039 0.00145 0.00277
O9 0.00055 -0.00131 0.00309
O10 0.01278 0.00521 -0.00668
O11 0.00108 0.00130 -0.00320
O12 0.00125 0.00048 -0.00072
O13 0.00040 0.00032 0.00061
O14 -0.00101 0.00048 0.00169
O15 -0.00038 -0.00079 0.00107
O16 0.01172 -0.00527 0.00155
O17 0.00544 0.00560 -0.00211
O18 -0.00394 0.03520 0.04866
O19 -0.00043 -0.00052 0.00183
O20 -0.00021 0.00063 0.00128
O21 0.00053 0.00025 0.00209
O22 0.00114 0.00048 -0.00721
O23 -0.00098 0.00032 -0.00665
O24 -0.08071 -0.10439 -0.22744
O25 0.00321 0.00355 0.00151
O26 -0.00047 0.00040 0.00239
O27 -0.00037 -0.00051 -0.00009
O28 -0.00573 0.00247 -0.00246
O29 -0.00069 -0.00141 -0.00243
O30 -0.00076 -0.00052 -0.00335
O31 -0.00094 -0.00019 0.00405
O32 -0.00012 -0.00079 0.00387
O33 0.00023 0.00055 0.00271
O34 -0.00061 -0.00215 -0.00156
O35 0.00489 -0.00706 -0.00547
O36 0.00117 0.00036 -0.00396
K1 0.00098 0.00212 -0.00516
K2 -0.00009 0.00060 0.00129
K3 -0.00173 -0.00019 -0.00055
K4 -0.00038 0.00399 0.00600
K5 -0.00076 -0.00071 -0.00433
K6 0.00083 -0.00046 0.00221
K7 0.00031 0.00110 0.00014
K8 0.00020 -0.00186 -0.00573
Sb1 -0.00463 0.00569 0.00612
Sb2 0.00245 0.00063 -0.00370
Sb3 0.00112 -0.00281 0.01107
Sb4 -0.00127 -0.00074 -0.00402
Sb5 -0.02192 0.02744 0.07608
Sb6 -0.00063 -0.00040 -0.00366
Sb7 0.09016 0.04228 0.11110
Sb8 -0.00028 0.00010 -0.00274
Sb9 -0.00339 -0.00290 0.00469
Sb10 0.00037 0.00040 -0.00176
Sb11 0.00087 0.00087 0.00631
Sb12 0.00136 0.00140 -0.00116
Au1 -0.00055 0.00082 0.00237
Au2 0.00066 0.00030 0.00093
Tl1 -0.00160 -0.00054 0.00433
Tl2 0.00070 0.00138 -0.00638

O24 moved by -0.00335 0.00012 -0.01462
O1 -0.00121 -0.00144 -0.00038
O2 0.00027 -0.00037 -0.00093
O3 0.00039 0.00455 -0.00493
O4 -0.00094 -0.00036 0.00144
O5 0.00941 0.00303 0.00143
O6 -0.00171 0.00059 0.00119
O7 0.00051 -0.00072 -0.00097
O8 0.00008 0.00075 -0.00084
O9 -0.00029 -0.00020 -0.00313
O10 -0.01223 -0.00376 0.00669
O11 -0.00083 -0.00103 0.00231
O12 -0.00103 -0.00052 0.00340
O13 0.00012 -0.00001 -0.00205
O14 0.00142 -0.00049 -0.00231
O15 -0.00096 -0.00117 -0.00250
O16 -0.01042 0.00551 -0.00133
O17 -0.00644 -0.00521 -0.00106
O18 0.00208 -0.03364 -0.04648
O19 0.00032 -0.00083 -0.00214
O20 -0.00046 -0.00022 -0.00239
O21 0.00048 0.00137 -0.00248
O22 0.00233 0.00158 0.00503
O23 0.00024 0.00025 0.00506
O24 0.07585 0.10009 0.22377
O25 -0.00311 -0.00119 -0.00471
O26 -0.00109 0.00033 0.00001
O27 -0.00027 -0.00014 -0.00170
O28 0.00358 -0.00422 0.00121
O29 0.00057 0.00149 0.00164
O30 -0.00089 -0.00095 -0.00077
O31 -0.00048 -0.00066 -0.00136
O32 -0.00090 -0.00098 -0.00168
O33 0.00055 0.00099 -0.00004
O34 0.00097 0.00196 0.00448
O35 -0.00325 0.00602 0.00852
O36 -0.00015 0.00063 0.00130
K1 0.00011 -0.00187 -0.00042
K2 -0.00026 0.00051 0.00454
K3 0.00088 -0.00065 0.00751
K4 -0.00070 -0.00471 -0.00433
K5 0.00012 -0.00018 -0.00201
K6 -0.00012 -0.00025 0.00499
K7 -0.00011 -0.00027 -0.00174
K8 0.00017 0.00303 -0.00117
Sb1 0.00677 -0.00781 -0.01180
Sb2 -0.00104 -0.00055 0.00331
Sb3 -0.00121 0.00081 -0.01127
Sb4 0.00264 -0.00087 0.00438
Sb5 0.01949 -0.02425 -0.07677
Sb6 -0.00022 0.00128 0.00451
Sb7 -0.08148 -0.04193 -0.10427
Sb8 -0.00053 0.00195 0.00449
Sb9 0.00130 0.00318 -0.00721
Sb10 0.00197 -0.00126 0.00562
Sb11 -0.00001 0.00082 -0.00719
Sb12 -0.00107 0.00044 0.00532
Au1 -0.00070 0.00055 -0.00148
Au2 0.00025 -0.00009 -0.00098
Tl1 0.00141 0.00034 0.00074
Tl2 -0.00020 0.00079 0.00196

O25 moved by 0.01500 0.00000 0.00000
O1 0.00066 -0.00335 -0.00073
O2 -0.00285 0.00444 0.00079
O3 -0.00082 0.00189 -0.00226
O4 -0.00038 -0.00007 -0.00014
O5 0.00008 -0.00073 0.00042
O6 -0.00006 0.00015 -0.00083
O7 -0.00228 -0.00121 -0.00089
O8 0.00178 0.00113 0.00067
O9 0.00025 -0.00040 -0.00120
O10 -0.00190 -0.00029 -0.00027
O11 -0.00015 0.00012 0.00012
O12 -0.00013 0.00113 0.00031
O13 0.00294 -0.00171 -0.00046
O14 0.00855 0.00332 -0.00034
O15 0.01349 -0.01517 -0.00396
O16 0.00108 0.00027 -0.00097
O17 -0.00024 -0.00008 -0.00152
O18 -0.00082 0.00028 0.00124
O19 0.00409 0.00130 -0.00011
O20 0.00240 -0.00299 -0.00108
O21 0.00566 -0.00580 -0.01050
O22 0.00220 0.00103 -0.00039
O23 0.00293 -0.00017 -0.00351
O24 0.00203 -0.00057 0.00351
O25 -0.15767 0.05896 -0.08338
O26 -0.00290 -0.00893 0.00155
O27 0.02634 -0.00811 0.00454
O28 -0.00154 -0.00151 0.00048
O29 0.00008 0.00051 -0.00028
O30 -0.00093 -0.00068 -0.00208
O31 -0.00569 -0.00235 0.00018
O32 -0.00442 0.01161 0.03111
O33 0.00483 -0.00213 0.00615
O34 0.00046 0.00060 0.00160
O35 -0.00083 0.00103 0.00452
O36 0.00047 0.00041 -0.00200
K1 0.00182 -0.00020 -0.00312
K2 -0.00157 -0.00039 0.00195
K3 0.00015 -0.00134 0.00510
K4 -0.00173 0.00035 -0.00040
K5 -0.00078 -0.00037 -0.00340
K6 0.00043 0.00069 0.00369
K7 -0.00001 -0.00116 -0.00092
K8 0.00010 0.00061 -0.00360
Sb1 0.00014 -0.00249 -0.00181
Sb2 -0.00112 -0.00137 -0.00079
Sb3 0.00098 -0.00117 -0.00039
Sb4 0.00480 0.00415 -0.00083
Sb5 0.00098 0.00311 -0.00321
Sb6 -0.01844 -0.00047 0.00377
Sb7 -0.00203 -0.00048 0.00138
Sb8 0.04182 -0.00816 0.00981
Sb9 -0.00163 0.00005 -0.00191
Sb10 0.08402 -0.02978 0.05254
Sb11 0.00233 -0.00013 -0.00110
Sb12 -0.01706 0.00342 -0.00442
Au1 0.00018 0.00094 0.00128
Au2 0.00003 -0.00016 0.00197
Tl1 0.00356 -0.00065 0.00473
Tl2 0.00629 0.00309 -0.00061

O25 moved by -0.01500 0.00000 0.00000
O1 -0.00378 0.00025 0.00166
O2 0.00290 -0.00528 -0.00121
O3 -0.00004 -0.00188 0.00146
O4 0.00005 -0.00066 -0.00084
O5 0.00048 -0.00056 -0.00071
O6 -0.00027 0.00016 -0.00070
O7 0.00274 -0.00024 0.00181
O8 -0.00132 0.00109 0.00125
O9 0.00001 -0.00111 0.00117
O10 0.00244 0.00170 0.00023
O11 0.00040 0.00012 -0.00101
O12 0.00033 -0.00118 0.00238
O13 -0.00242 0.00201 -0.00098
O14 -0.00814 -0.00337 -0.00029
O15 -0.01472 0.01290 0.00255
O16 0.00000 0.00007 0.00107
O17 -0.00075 0.00047 -0.00162
O18 -0.00074 -0.00003 -0.00058
O19 -0.00423 -0.00268 -0.00024
O20 -0.00307 0.00339 -0.00003
O21 -0.00463 0.00732 0.00994
O22 0.00137 0.00104 -0.00172
O23 -0.00371 0.00077 0.00198
O24 -0.00107 0.00091 -0.00225
O25 0.16181 -0.06115 0.08408
O26 0.00135 0.00985 0.00088
O27 -0.02786 0.00762 -0.00638
O28 -0.00062 -0.00021 -0.00166
O29 -0.00019 -0.00041 -0.00048
O30 -0.00073 -0.00079 -0.00203
O31 0.00436 0.00148 0.00245
O32 0.00382 -0.01354 -0.02907
O33 -0.00395 0.00364 -0.00350
O34 -0.00010 -0.00075 0.00133
O35 0.00229 -0.00192 -0.00142
O36 0.00054 0.00057 -0.00066
K1 -0.00073 0.00044 -0.00250
K2 0.00120 0.00150 0.00385
K3 -0.00098 0.00050 0.00187
K4 0.00061 -0.00073 0.00228
K5 0.00015 -0.00052 -0.00296
K6 0.00027 -0.00141 0.00350
K7 0.00021 0.00199 -0.00064
K8 0.00027 0.00057 -0.00332
Sb1 0.00204 0.00035 -0.00398
Sb2 0.00256 0.00129 0.00035
Sb3 -0.00098 -0.00071 0.00015
Sb4 -0.00349 -0.00573 0.00125
Sb5 -0.00187 -0.00062 0.00226
Sb6 0.01763 0.00146 -0.00290
Sb7 0.00322 -0.00236 0.00199
Sb8 -0.04269 0.01057 -0.00777
Sb9 -0.00048 0.00024 -0.00069
Sb10 -0.08579 0.03305 -0.05304
Sb11 -0.00138 0.00173 0.00008
Sb12 0.01744 -0.00166 0.00874
Au1 -0.00145 0.00042 -0.00037
Au2 0.00089 0.00039 -0.00201
Tl1 -0.00380 0.00045 0.00046
Tl2 -0.00544 -0.00077 -0.00346

O25 moved by 0.00745 0.01302 0.00000
O1 -0.00205 0.00105 -0.00155
O2 0.00595 0.02377 0.00590
O3 0.00606 0.00574 -0.00101
O4 -0.00012 0.00004 -0.00001
O5 0.00028 -0.00108 0.00105
O6 -0.00004 0.00022 -0.00030
O7 0.00027 0.00466 0.00588
O8 0.00117 0.00219 0.00057
O9 0.00391 0.00197 0.00011
O10 -0.00099 -0.00008 0.00033
O11 -0.00014 0.00049 -0.00028
O12 0.00006 0.00010 0.00153
O13 -0.00077 0.00303 -0.00084
O14 0.00148 -0.00188 -0.00211
O15 -0.01164 0.00095 0.00141
O16 0.00086 -0.00020 0.00024
O17 -0.00034 -0.00002 -0.00116
O18 -0.00077 0.00020 0.00129
O19 0.00020 -0.00081 -0.00111
O20 -0.00205 0.00417 -0.00033
O21 -0.00360 -0.00307 -0.00006
O22 0.00206 0.00115 -0.00040
O23 0.00148 0.00029 -0.00205
O24 0.00209 -0.00072 0.00399
O25 -0.02847 -0.15988 -0.08424
O26 -0.00703 0.01842 0.00251
O27 0.00393 -0.00576 -0.00030
O28 -0.00147 -0.00137 0.00046
O29 -0.00011 0.00058 0.00007
O30 -0.00093 -0.00018 -0.00118
O31 -0.00384 0.00961 -0.00882
O32 0.00878 -0.00862 0.03422
O33 -0.00019 -0.00117 0.00085
O34 0.00042 0.00062 0.00155
O35 -0.00037 0.00080 0.00387
O36 0.00021 0.00055 0.00009
K1 0.00123 -0.00021 -0.00476
K2 -0.00185 -0.00018 0.00153
K3 -0.00086 0.00076 0.00464
K4 -0.00021 0.00042 0.00179
K5 -0.00053 -0.00025 -0.00365
K6 0.00134 -0.00097 0.00320
K7 -0.00080 -0.00096 0.00054
K8 -0.00006 0.00000 -0.00320
Sb1 0.00077 -0.00200 -0.00309
Sb2 -0.00568 -0.01568 -0.00609
Sb3 0.00009 -0.00100 -0.00096
Sb4 -0.00657 -0.01536 0.00192
Sb5 0.00111 0.00298 -0.00345
Sb6 0.00774 0.00254 -0.00165
Sb7 -0.00174 -0.00065 0.00067
Sb8 0.01001 0.08928 0.04291
Sb9 -0.00066 -0.00087 -0.00274
Sb10 0.01639 0.03820 0.01182
Sb11 0.00112 -0.00062 -0.00207
Sb12 -0.00260 0.00066 0.00160
Au1 0.00014 0.00081 0.00187
Au2 0.00101 0.00024 -0.00394
Tl1 0.00130 0.00043 0.00263
Tl2 0.00498 0.00668 0.00031

O25 moved by -0.00745 -0.01302 0.00000
O1 -0.00097 -0.00431 0.00248
O2 -0.00620 -0.02547 -0.00644
O3 -0.00697 -0.00576 0.00024
O4 -0.00022 -0.00077 -0.00098
O5 0.00028 -0.00021 -0.00136
O6 -0.00030 0.00009 -0.00124
O7 0.00023 -0.00609 -0.00505
O8 -0.00070 -0.00001 0.00135
O9 -0.00369 -0.00349 -0.00018
O10 0.00151 0.00149 -0.00039
O11 0.00039 -0.00025 -0.00060
O12 0.00015 -0.00014 0.00114
O13 0.00129 -0.00271 -0.00060
O14 -0.00102 0.00187 0.00147
O15 0.01049 -0.00299 -0.00285
O16 0.00023 0.00054 -0.00015
O17 -0.00066 0.00040 -0.00198
O18 -0.00079 0.00005 -0.00063
O19 -0.00031 -0.00053 0.00080
O20 0.00137 -0.00375 -0.00080
O21 0.00460 0.00477 -0.00037
O22 0.00150 0.00092 -0.00170
O23 -0.00223 0.00029 0.00050
O24 -0.00112 0.00106 -0.00269
O25 0.02604 0.16809 0.08453
O26 0.00527 -0.01743 -0.00008
O27 -0.00441 0.00510 -0.00145
O28 -0.00068 -0.00036 -0.00165
O29 -0.00001 -0.00048 -0.00083
O30 -0.00072 -0.00129 -0.00293
O31 0.00237 -0.01037 0.01130
O32 -0.00975 0.00727 -0.03230
O33 0.00103 0.00267 0.00187
O34 -0.00006 -0.00078 0.00139
O35 0.00183 -0.00170 -0.00079
O36 0.00081 0.00044 -0.00275
K1 -0.00015 0.00044 -0.00085
K2 0.00150 0.00128 0.00428
K3 0.00002 -0.00158 0.00233
K4 -0.00092 -0.00080 0.00008
K5 -0.00010 -0.00064 -0.00271
K6 -0.00063 0.00025 0.00399
K7 0.00102 0.00179 -0.00214
K8 0.00043 0.00118 -0.00372
Sb1 0.00140 -0.00015 -0.00269
Sb2 0.00708 0.01587 0.00585
Sb3 -0.00008 -0.00089 0.00073
Sb4 0.00801 0.01372 -0.00150
Sb5 -0.00198 -0.00049 0.00250
Sb6 -0.00858 -0.00170 0.00255
Sb7 0.00291 -0.00218 0.00271
Sb8 -0.00897 -0.09317 -0.04503
Sb9 -0.00145 0.00116 0.00015
Sb10 -0.01362 -0.03931 -0.00748
Sb11 -0.00019 0.00223 0.00106
Sb12 0.00277 0.00128 0.00250
Au1 -0.00140 0.00056 -0.00096
Au2 -0.00011 -0.00002 0.00392
Tl1 -0.00145 -0.00062 0.00252
Tl2 -0.00410 -0.00437 -0.00437

O25 moved by 0.00335 -0.00012 0.01462
O1 -0.00098 -0.00197 -0.00373
O2 -0.00170 -0.00084 -0.00580
O3 -0.00206 0.00162 -0.00513
O4 -0.00034 0.00000 0.00156
O5 0.00073 -0.00130 0.00325
O6 0.00074 0.00024 0.00166
O7 0.00059 0.00609 -0.00034
O8 0.00067 0.00110 -0.00067
O9 -0.00067 -0.00022 -0.00262
O10 0.00102 0.00009 0.00160
O11 0.00015 0.00009 0.00070
O12 0.00080 -0.00110 0.00355
O13 0.00092 0.00003 -0.00272
O14 0.00229 -0.00105 -0.00398
O15 0.00735 -0.00841 -0.00842
O16 -0.00040 -0.00078 0.00405
O17 -0.00020 0.00067 0.00026
O18 -0.00104 0.00062 0.00307
O19 0.00064 -0.00127 -0.00227
O20 -0.00021 -0.00094 -0.00274
O21 -0.00835 0.00656 -0.00208
O22 0.00224 0.00177 0.00017
O23 -0.00483 0.00026 0.00562
O24 0.00070 -0.00025 0.00440
O25 -0.11479 -0.03210 -0.23040
O26 -0.00192 0.00335 -0.00514
O27 0.00538 -0.00315 -0.00564
O28 -0.00152 -0.00143 0.00182
O29 0.00005 -0.00002 0.00149
O30 -0.00084 -0.00001 -0.00022
O31 -0.00073 -0.01380 0.00118
O32 0.02819 0.02140 0.05940
O33 0.00830 -0.00279 0.00200
O34 -0.00004 -0.00055 0.00232
O35 -0.00069 0.00082 0.00477
O36 0.00059 0.00110 -0.00027
K1 0.00197 -0.00108 -0.00706
K2 -0.00288 -0.00081 0.00013
K3 0.00177 0.00059 0.00080
K4 -0.00097 0.00052 0.00124
K5 -0.00083 -0.00017 -0.00496
K6 0.00021 -0.00031 0.00215
K7 0.00018 -0.00027 0.00030
K8 0.00016 0.00081 -0.00555
Sb1 0.00067 0.00121 -0.00732
Sb2 -0.00095 -0.00459 0.00566
Sb3 -0.00155 -0.00064 -0.00448
Sb4 0.00248 0.00513 0.01082
Sb5 0.00057 0.00237 -0.00641
Sb6 0.00090 -0.00172 0.01165
Sb7 0.00139 -0.00350 -0.00286
Sb8 0.01401 0.04266 0.07877
Sb9 -0.00132 -0.00121 -0.00439
Sb10 0.06374 -0.02189 0.09706
Sb11 0.00148 0.00012 -0.00392
Sb12 -0.00801 0.00311 0.00607
Au1 0.00058 0.00102 0.00249
Au2 0.00005 0.00008 0.00167
Tl1 -0.00096 -0.00054 0.00257
Tl2 0.00722 0.00535 0.00489

O25 moved by -0.00335 0.00012 -0.01462
O1 -0.00209 -0.00120 0.00462
O2 0.00174 0.00010 0.00542
O3 0.00118 -0.00162 0.00433
O4 0.00001 -0.00073 -0.00255
O5 -0.00018 0.00002 -0.00357
O6 -0.00108 0.00007 -0.00320
O7 -0.00011 -0.00759 0.00129
O8 -0.00022 0.00109 0.00260
O9 0.00093 -0.00130 0.00261
O10 -0.00050 0.00133 -0.00168
O11 0.00011 0.00015 -0.00160
O12 -0.00058 0.00104 -0.00087
O13 -0.00043 0.00029 0.00128
O14 -0.00189 0.00101 0.00333
O15 -0.00876 0.00646 0.00694
O16 0.00148 0.00112 -0.00393
O17 -0.00080 -0.00027 -0.00339
O18 -0.00052 -0.00037 -0.00241
O19 -0.00078 -0.00008 0.00198
O20 -0.00048 0.00137 0.00165
O21 0.00933 -0.00494 0.00179
O22 0.00133 0.00032 -0.00227
O23 0.00402 0.00032 -0.00710
O24 0.00025 0.00058 -0.00312
O25 0.12092 0.03347 0.23338
O26 0.00037 -0.00265 0.00751
O27 -0.00589 0.00242 0.00395
O28 -0.00064 -0.00029 -0.00300
O29 -0.00017 0.00012 -0.00224
O30 -0.00081 -0.00147 -0.00389
O31 -0.00066 0.01307 0.00147
O32 -0.03032 -0.02417 -0.05943
O33 -0.00752 0.00433 0.00073
O34 0.00039 0.00038 0.00061
O35 0.00214 -0.00171 -0.00168
O36 0.00042 -0.00011 -0.00241
K1 -0.00092 0.00133 0.00146
K2 0.00256 0.00193 0.00567
K3 -0.00263 -0.00143 0.00614
K4 -0.00015 -0.00089 0.00067
K5 0.00021 -0.00073 -0.00140
K6 0.00049 -0.00041 0.00502
K7 0.00003 0.00109 -0.00184
K8 0.00022 0.00037 -0.00138
Sb1 0.00150 -0.00332 0.00152
Sb2 0.00237 0.00456 -0.00617
Sb3 0.00156 -0.00123 0.00426
Sb4 -0.00109 -0.00671 -0.01050
Sb5 -0.00145 0.00011 0.00547
Sb6 -0.00156 0.00261 -0.01086
Sb7 -0.00020 0.00064 0.00623
Sb8 -0.01433 -0.04345 -0.07783
Sb9 -0.00081 0.00150 0.00180
Sb10 -0.06722 0.02533 -0.09687
Sb11 -0.00054 0.00149 0.00291
Sb12 0.00827 -0.00121 -0.00199
Au1 -0.00184 0.00035 -0.00153
Au2 0.00085 0.00013 -0.00164
Tl1 0.00067 0.00032 0.00265
Tl2 -0.00620 -0.00293 -0.00896

O26 moved by 0.01500 0.00000 0.00000
O1 0.00536 -0.00419 0.00148
O2 0.00210 0.00139 -0.00023
O3 0.02289 0.00589 -0.00590
O4 0.00009 -0.00026 -0.00106
O5 0.00009 -0.00056 -0.00053
O6 -0.00021 0.00020 -0.00113
O7 0.00149 -0.00103 0.00022
O8 0.00358 -0.00049 0.00086
O9 0.00399 0.00103 -0.00442
O10 -0.00051 0.00043 -0.00038
O11 0.00018 -0.00005 -0.00069
O12 0.00020 0.00047 0.00057
O13 -0.00286 0.00930 -0.00303
O14 0.00231 0.00216 -0.00043
O15 -0.00078 -0.00227 -0.00024
O16 0.00081 0.00008 -0.00051
O17 -0.00046 0.00015 -0.00199
O18 -0.00083 0.00003 -0.00040
O19 0.00221 0.00207 -0.00005
O20 -0.00444 0.00078 -0.00032
O21 0.00048 0.00080 0.00014
O22 0.00176 0.00112 -0.00206
O23 0.00007 0.00021 -0.00133
O24 0.00086 0.00015 0.00087
O25 -0.00209 -0.00463 -0.00231
O26 -0.13291 -0.06205 0.08676
O27 0.01201 0.01354 0.00206
O28 -0.00158 -0.00075 -0.00089
O29 -0.00031 0.00008 -0.00084
O30 -0.00011 -0.00109 -0.00290
O31 -0.00213 -0.00882 -0.02342
O32 -0.00260 0.00002 0.00202
O33 0.00293 0.00460 0.00847
O34 -0.00010 -0.00033 0.00146
O35 0.00016 -0.00017 0.00168
O36 -0.01124 -0.00105 -0.00132
K1 0.00055 0.00034 -0.00240
K2 -0.00020 -0.00033 0.00316
K3 -0.00146 0.00040 0.00453
K4 -0.00036 0.00007 0.00041
K5 -0.00074 -0.00054 -0.00336
K6 0.00096 0.00030 0.00295
K7 -0.00043 -0.00028 -0.00248
K8 0.00024 0.00009 -0.00204
Sb1 0.00067 -0.00120 -0.00195
Sb2 -0.01321 -0.00133 0.00528
Sb3 0.00035 -0.00100 0.00072
Sb4 0.06359 0.03147 -0.03321
Sb5 0.00054 0.00115 -0.00021
Sb6 0.00431 -0.00423 0.00282
Sb7 -0.00033 -0.00180 0.00286
Sb8 -0.00169 0.00157 0.00215
Sb9 -0.00185 0.00025 -0.00016
Sb10 0.03431 0.00363 -0.01084
Sb11 0.00288 0.00171 0.00059
Sb12 -0.01498 0.00104 -0.00184
Au1 0.00077 0.00080 0.00081
Au2 0.02548 0.00772 -0.01642
Tl1 0.00103 0.00008 0.00454
Tl2 -0.00088 0.00337 -0.00611

O26 moved by -0.01500 0.00000 0.00000
O1 -0.00843 0.00097 -0.00053
O2 -0.00206 -0.00230 -0.00023
O3 -0.02298 -0.00576 0.00500
O4 -0.00042 -0.00047 0.00007
O5 0.00047 -0.00073 0.00021
O6 -0.00013 0.00011 -0.00042
O7 -0.00102 -0.00048 0.00064
O8 -0.00309 0.00266 0.00104
O9 -0.00381 -0.00255 0.00437
O10 0.00103 0.00098 0.00032
O11 0.00007 0.00028 -0.00020
O12 0.00001 -0.00051 0.00211
O13 0.00333 -0.00880 0.00159
O14 -0.00190 -0.00217 -0.00021
O15 -0.00057 0.00033 -0.00118
O16 0.00028 0.00027 0.00061
O17 -0.00054 0.00024 -0.00116
O18 -0.00073 0.00022 0.00105
O19 -0.00231 -0.00341 -0.00028
O20 0.00370 -0.00035 -0.00082
O21 0.00052 0.00082 -0.00052
O22 0.00181 0.00096 -0.00005
O23 -0.00084 0.00038 -0.00020
O24 0.00011 0.00020 0.00041
O25 0.00217 0.00711 -0.00084
O26 0.12794 0.05954 -0.08030
O27 -0.01275 -0.01448 -0.00387
O28 -0.00058 -0.00098 -0.00031
O29 0.00019 0.00002 0.00008
O30 -0.00155 -0.00038 -0.00120
O31 0.00059 0.00775 0.02573
O32 0.00158 -0.00173 0.00023
O33 -0.00212 -0.00308 -0.00586
O34 0.00046 0.00018 0.00147
O35 0.00130 -0.00073 0.00139
O36 0.01234 0.00207 -0.00112
K1 0.00052 -0.00011 -0.00319
K2 -0.00015 0.00144 0.00265
K3 0.00062 -0.00124 0.00243
K4 -0.00076 -0.00044 0.00147
K5 0.00011 -0.00035 -0.00300
K6 -0.00026 -0.00101 0.00424
K7 0.00063 0.00110 0.00087
K8 0.00013 0.00110 -0.00487
Sb1 0.00151 -0.00094 -0.00383
Sb2 0.01453 0.00134 -0.00552
Sb3 -0.00034 -0.00088 -0.00095
Sb4 -0.05958 -0.02984 0.03055
Sb5 -0.00143 0.00133 -0.00072
Sb6 -0.00511 0.00512 -0.00195
Sb7 0.00151 -0.00105 0.00052
Sb8 0.00086 0.00036 -0.00044
Sb9 -0.00028 0.00005 -0.00241
Sb10 -0.03183 -0.00435 0.01479
Sb11 -0.00194 -0.00010 -0.00159
Sb12 0.01523 0.00087 0.00604
Au1 -0.00199 0.00058 0.00008
Au2 -0.02434 -0.00766 0.01549
Tl1 -0.00121 -0.00027 0.00058
Tl2 0.00147 -0.00119 0.00173

O26 moved by 0.00745 0.01302 0.00000
O1 0.00420 -0.00480 0.00060
O2 0.00259 0.00393 -0.00007
O3 0.02017 0.00131 -0.00495
O4 -0.00017 -0.00017 -0.00071
O5 0.00020 -0.00044 -0.00029
O6 -0.00011 0.00032 -0.00107
O7 0.00070 0.00005 0.00046
O8 0.00356 -0.00051 0.00034
O9 0.00607 -0.00047 -0.00573
O10 -0.00072 0.00035 -0.00066
O11 -0.00022 0.00026 -0.00035
O12 0.00033 0.00074 0.00056
O13 0.00236 0.02772 -0.00710
O14 0.00277 0.00518 -0.00036
O15 -0.00765 0.00296 -0.00046
O16 0.00067 0.00035 -0.00036
O17 -0.00090 -0.00022 -0.00149
O18 -0.00085 -0.00007 0.00020
O19 0.00342 0.00547 -0.00035
O20 -0.00227 0.00485 -0.00767
O21 -0.00244 0.00278 0.00031
O22 0.00143 0.00084 -0.00168
O23 0.00052 0.00023 -0.00172
O24 0.00065 0.00027 0.00079
O25 -0.00901 0.02074 0.00278
O26 -0.12084 -0.19594 0.01643
O27 0.02143 0.01623 0.00391
O28 -0.00107 -0.00118 -0.00038
O29 -0.00006 0.00007 -0.00064
O30 -0.00043 -0.00053 -0.00256
O31 -0.00856 -0.01489 0.00078
O32 -0.00291 0.00446 0.00635
O33 0.00545 0.00175 0.00806
O34 0.00038 0.00015 0.00206
O35 0.00085 -0.00087 0.00179
O36 -0.00807 -0.00879 0.00344
K1 0.00075 -0.00007 -0.00289
K2 -0.00098 -0.00078 0.00304
K3 -0.00031 -0.00008 0.00358
K4 0.00026 -0.00104 -0.00049
K5 -0.00080 -0.00051 -0.00372
K6 0.00129 0.00109 0.00373
K7 -0.00150 -0.00023 -0.00276
K8 0.00001 0.00102 -0.00247
Sb1 0.00030 -0.00206 -0.00232
Sb2 -0.01206 -0.00244 0.00421
Sb3 0.00045 -0.00156 0.00039
Sb4 0.05533 0.06653 -0.02444
Sb5 0.00006 0.00193 -0.00048
Sb6 0.01355 -0.01734 0.00686
Sb7 0.00016 -0.00108 0.00239
Sb8 0.00380 -0.01122 -0.00346
Sb9 0.00024 -0.00091 -0.00170
Sb10 0.02493 0.05169 0.01069
Sb11 0.00057 0.00084 -0.00128
Sb12 -0.02122 0.00278 -0.00363
Au1 0.00008 0.00070 0.00085
Au2 0.02118 0.03573 -0.00077
Tl1 0.00051 0.00085 0.00716
Tl2 0.00194 0.00408 -0.00271

O26 moved by -0.00745 -0.01302 0.00000
O1 -0.00725 0.00163 0.00040
O2 -0.00259 -0.00492 -0.00038
O3 -0.02067 -0.00141 0.00417
O4 -0.00015 -0.00056 -0.00030
O5 0.00036 -0.00085 -0.00003
O6 -0.00023 -0.00002 -0.00049
O7 -0.00024 -0.00157 0.00040
O8 -0.00310 0.00271 0.00158
O9 -0.00584 -0.00107 0.00569
O10 0.00126 0.00107 0.00061
O11 0.00049 -0.00004 -0.00055
O12 -0.00012 -0.00079 0.00211
O13 -0.00165 -0.02655 0.00558
O14 -0.00244 -0.00513 -0.00024
O15 0.00630 -0.00494 -0.00095
O16 0.00042 0.00000 0.00045
O17 -0.00010 0.00061 -0.00167
O18 -0.00071 0.00033 0.00044
O19 -0.00355 -0.00679 -0.00001
O20 0.00156 -0.00442 0.00643
O21 0.00344 -0.00117 -0.00071
O22 0.00214 0.00125 -0.00045
O23 -0.00130 0.00036 0.00019
O24 0.00031 0.00008 0.00048
O25 0.00939 -0.01861 -0.00595
O26 0.11435 0.19779 -0.00482
O27 -0.02268 -0.01750 -0.00577
O28 -0.00109 -0.00053 -0.00083
O29 -0.00006 0.00003 -0.00014
O30 -0.00123 -0.00095 -0.00159
O31 0.00713 0.01402 0.00205
O32 0.00190 -0.00619 -0.00414
O33 -0.00471 -0.00019 -0.00550
O34 -0.00004 -0.00032 0.00086
O35 0.00059 -0.00002 0.00128
O36 0.00913 0.00980 -0.00601
K1 0.00032 0.00031 -0.00268
K2 0.00062 0.00190 0.00280
K3 -0.00051 -0.00078 0.00340
K4 -0.00137 0.00068 0.00233
K5 0.00018 -0.00038 -0.00261
K6 -0.00058 -0.00180 0.00348
K7 0.00170 0.00106 0.00114
K8 0.00036 0.00017 -0.00443
Sb1 0.00188 -0.00006 -0.00343
Sb2 0.01344 0.00251 -0.00457
Sb3 -0.00045 -0.00030 -0.00059
Sb4 -0.04891 -0.06430 0.02010
Sb5 -0.00094 0.00053 -0.00043
Sb6 -0.01422 0.01814 -0.00592
Sb7 0.00103 -0.00180 0.00101
Sb8 -0.00459 0.01329 0.00522
Sb9 -0.00244 0.00124 -0.00082
Sb10 -0.02307 -0.05721 -0.01061
Sb11 0.00046 0.00080 0.00035
Sb12 0.02166 -0.00106 0.00787
Au1 -0.00130 0.00068 0.00004
Au2 -0.02026 -0.03573 0.00000
Tl1 -0.00070 -0.00104 -0.00209
Tl2 -0.00133 -0.00196 -0.00170

O26 moved by 0.00335 -0.00012 0.01462
O1 -0.00073 -0.00248 -0.00485
O2 0.00036 0.00015 -0.00270
O3 0.00500 0.00126 -0.00811
O4 -0.00135 -0.00022 0.00186
O5 0.00060 -0.00055 0.00179
O6 -0.00012 0.00063 0.00136
O7 0.00043 -0.00044 -0.00046
O8 0.00110 -0.00027 -0.00139
O9 -0.00612 -0.00299 -0.00100
O10 0.00064 0.00086 0.00101
O11 -0.00154 0.00196 0.00078
O12 0.00010 -0.00047 0.00385
O13 0.00045 0.00650 -0.00889
O14 0.00193 -0.00080 -0.00354
O15 -0.00058 -0.00092 -0.00352
O16 0.00009 0.00028 0.00230
O17 -0.00177 -0.00115 0.00106
O18 -0.00090 0.00047 0.00330
O19 0.00112 -0.00063 -0.00223
O20 -0.00216 -0.01112 -0.00004
O21 0.00134 0.00092 -0.00160
O22 0.00039 0.00001 0.00047
O23 -0.00105 0.00049 0.00069
O24 0.00044 0.00024 0.00190
O25 0.00001 0.00102 -0.00814
O26 0.05228 -0.04588 -0.32200
O27 0.00064 0.00089 -0.00702
O28 -0.00035 -0.00167 0.00226
O29 0.00100 -0.00009 0.00230
O30 0.00018 0.00126 0.00321
O31 -0.03048 0.01329 0.05396
O32 -0.00230 0.00674 0.00128
O33 0.01070 0.00784 0.00340
O34 0.00166 0.00139 0.00311
O35 0.00249 -0.00177 0.00350
O36 -0.00930 0.00284 0.00711
K1 0.00046 -0.00058 -0.00498
K2 0.00006 0.00029 0.00101
K3 0.00178 -0.00175 0.00073
K4 -0.00050 -0.00154 0.00188
K5 -0.00069 -0.00032 -0.00586
K6 -0.00170 0.00093 -0.00012
K7 -0.00058 0.00007 0.00040
K8 0.00077 0.00193 -0.00779
Sb1 0.00098 -0.00175 -0.00711
Sb2 0.00261 -0.00110 0.00662
Sb3 0.00021 -0.00208 -0.00418
Sb4 -0.01183 -0.00326 0.06177
Sb5 -0.00181 0.00255 -0.00421
Sb6 -0.00014 0.00627 0.01071
Sb7 0.00248 0.00017 -0.00193
Sb8 0.00027 -0.00277 0.00540
Sb9 0.00878 -0.00289 -0.00859
Sb10 -0.00121 0.01167 0.05869
Sb11 -0.00832 -0.00126 -0.00824
Sb12 -0.00996 0.00060 0.01137
Au1 -0.00227 0.00050 0.00308
Au2 -0.00316 0.01691 0.16060
Tl1 0.00005 -0.00246 0.00425
Tl2 -0.00049 0.00232 0.00155

O26 moved by -0.00335 0.00012 -0.01462
O1 -0.00237 -0.00070 0.00576
O2 -0.00038 -0.00115 0.00225
O3 -0.00604 -0.00136 0.00738
O4 0.00101 -0.00050 -0.00284
O5 -0.00005 -0.00073 -0.00210
O6 -0.00021 -0.00032 -0.00291
O7 0.00003 -0.00107 0.00135
O8 -0.00066 0.00248 0.00334
O9 0.00633 0.00148 0.00104
O10 -0.00013 0.00056 -0.00109
O11 0.00175 -0.00167 -0.00166
O12 0.00010 0.00043 -0.00118
O13 0.00006 -0.00626 0.00751
O14 -0.00150 0.00076 0.00292
O15 -0.00074 -0.00104 0.00210
O16 0.00099 0.00006 -0.00221
O17 0.00074 0.00151 -0.00419
O18 -0.00066 -0.00022 -0.00265
O19 -0.00124 -0.00074 0.00195
O20 0.00153 0.01170 -0.00112
O21 -0.00033 0.00069 0.00125
O22 0.00313 0.00203 -0.00259
O23 0.00029 0.00010 -0.00224
O24 0.00051 0.00010 -0.00064
O25 0.00015 0.00154 0.00505
O26 -0.05319 0.04772 0.31564
O27 -0.00126 -0.00153 0.00532
O28 -0.00179 -0.00007 -0.00344
O29 -0.00110 0.00020 -0.00306
O30 -0.00181 -0.00267 -0.00721
O31 0.03024 -0.01457 -0.05271
O32 0.00129 -0.00849 0.00097
O33 -0.01013 -0.00646 -0.00088
O34 -0.00127 -0.00152 -0.00018
O35 -0.00099 0.00085 -0.00042
O36 0.01007 -0.00173 -0.00901
K1 0.00062 0.00082 -0.00063
K2 -0.00041 0.00082 0.00478
K3 -0.00262 0.00091 0.00622
K4 -0.00063 0.00115 0.00004
K5 0.00006 -0.00056 -0.00051
K6 0.00241 -0.00166 0.00730
K7 0.00080 0.00076 -0.00194
K8 -0.00040 -0.00076 0.00087
Sb1 0.00118 -0.00041 0.00133
Sb2 -0.00107 0.00120 -0.00713
Sb3 -0.00017 0.00017 0.00395
Sb4 0.01466 0.00273 -0.06210
Sb5 0.00091 -0.00003 0.00330
Sb6 -0.00078 -0.00531 -0.01000
Sb7 -0.00127 -0.00297 0.00532
Sb8 -0.00108 0.00474 -0.00378
Sb9 -0.01071 0.00313 0.00593
Sb10 0.00312 -0.01586 -0.05675
Sb11 0.00909 0.00282 0.00717
Sb12 0.01028 0.00132 -0.00733
Au1 0.00104 0.00087 -0.00212
Au2 0.00174 -0.01529 -0.14852
Tl1 -0.00023 0.00224 0.00093
Tl2 0.00111 -0.00019 -0.00582

O27 moved by 0.01500 0.00000 0.00000
O1 0.01141 -0.01942 0.00301
O2 0.00008 -0.00844 0.00016
O3 0.00406 0.00014 -0.00064
O4 -0.00007 -0.00077 -0.00038
O5 0.00033 -0.00103 0.00054
O6 -0.00037 0.00043 0.00035
O7 0.00060 -0.00443 0.00115
O8 0.00301 -0.00409 0.00627
O9 0.00108 -0.00077 0.00011
O10 0.00326 0.00147 0.00195
O11 0.00029 -0.00051 -0.00075
O12 0.00000 -0.00173 0.00336
O13 0.00039 0.00857 -0.00127
O14 0.02792 0.01037 0.00250
O15 0.00549 -0.00065 -0.00073
O16 0.00060 0.00013 0.00090
O17 -0.00074 0.00045 -0.00177
O18 -0.00047 0.00034 0.00018
O19 0.00739 0.00601 0.00958
O20 -0.00001 0.00400 -0.00086
O21 0.00868 0.00084 0.00004
O22 0.00121 0.00137 -0.00343
O23 -0.00308 0.00113 0.00059
O24 0.00111 0.00031 0.00044
O25 0.02760 -0.00961 -0.00209
O26 0.01163 0.01884 -0.00046
O27 -0.28834 0.00321 -0.00779
O28 -0.00119 -0.00062 -0.00010
O29 -0.00014 -0.00009 -0.00004
O30 -0.00089 -0.00074 -0.00155
O31 0.00140 0.00424 -0.00271
O32 0.00606 -0.00742 -0.00762
O33 -0.02398 -0.00075 0.00456
O34 0.00001 -0.00008 0.00132
O35 0.00098 -0.00036 0.00124
O36 -0.00028 0.00067 0.00019
K1 0.00008 0.00055 -0.00238
K2 0.00206 0.00040 0.00234
K3 -0.00226 -0.00045 0.00314
K4 -0.00134 -0.00135 0.00253
K5 -0.00001 0.00001 -0.00475
K6 0.00054 -0.00017 0.00313
K7 0.00007 0.00073 -0.00012
K8 0.00014 0.00035 -0.00368
Sb1 0.00191 -0.00084 -0.00424
Sb2 -0.00750 0.01053 -0.00556
Sb3 -0.00072 0.00045 -0.00167
Sb4 -0.00669 -0.01089 0.00478
Sb5 -0.00157 -0.00005 -0.00093
Sb6 -0.01154 -0.02124 -0.00407
Sb7 0.00059 -0.00361 0.00230
Sb8 -0.01071 0.02178 0.00466
Sb9 0.00109 0.00105 -0.00100
Sb10 0.11273 0.02501 -0.05459
Sb11 -0.00032 0.00065 -0.00116
Sb12 0.11663 -0.02526 0.05180
Au1 0.00047 0.00058 0.00522
Au2 0.00210 0.00064 -0.00320
Tl1 0.00535 -0.00108 0.00258
Tl2 -0.00619 0.00123 -0.00137

O27 moved by -0.01500 0.00000 0.00000
O1 -0.01457 0.01660 -0.00201
O2 -0.00012 0.00745 -0.00062
O3 -0.00496 -0.00017 -0.00014
O4 -0.00026 0.00004 -0.00061
O5 0.00022 -0.00024 -0.00086
O6 0.00004 -0.00011 -0.00189
O7 -0.00013 0.00289 -0.00030
O8 -0.00246 0.00624 -0.00433
O9 -0.00083 -0.00075 -0.00015
O10 -0.00277 -0.00006 -0.00204
O11 -0.00005 0.00075 -0.00013
O12 0.00021 0.00168 -0.00067
O13 0.00016 -0.00828 -0.00017
O14 -0.02833 -0.01060 -0.00311
O15 -0.00683 -0.00138 -0.00070
O16 0.00048 0.00022 -0.00080
O17 -0.00025 -0.00006 -0.00137
O18 -0.00110 -0.00009 0.00048
O19 -0.00752 -0.00747 -0.01012
O20 -0.00066 -0.00362 -0.00026
O21 -0.00768 0.00076 -0.00048
O22 0.00235 0.00071 0.00133
O23 0.00228 -0.00054 -0.00209
O24 -0.00017 0.00004 0.00084
O25 -0.02660 0.01181 -0.00105
O26 -0.01313 -0.01779 0.00294
O27 0.28936 -0.01116 0.01896
O28 -0.00097 -0.00111 -0.00107
O29 0.00002 0.00018 -0.00071
O30 -0.00076 -0.00074 -0.00256
O31 -0.00289 -0.00514 0.00541
O32 -0.00707 0.00556 0.00963
O33 0.02482 0.00197 -0.00128
O34 0.00035 -0.00009 0.00162
O35 0.00048 -0.00053 0.00186
O36 0.00130 0.00032 -0.00285
K1 0.00099 -0.00030 -0.00320
K2 -0.00241 0.00069 0.00345
K3 0.00142 -0.00040 0.00385
K4 0.00022 0.00098 -0.00068
K5 -0.00064 -0.00091 -0.00163
K6 0.00017 -0.00050 0.00404
K7 0.00014 0.00010 -0.00145
K8 0.00023 0.00083 -0.00323
Sb1 0.00025 -0.00129 -0.00155
Sb2 0.00895 -0.01044 0.00522
Sb3 0.00071 -0.00236 0.00144
Sb4 0.00804 0.00932 -0.00438
Sb5 0.00072 0.00254 -0.00002
Sb6 0.01068 0.02227 0.00501
Sb7 0.00061 0.00076 0.00107
Sb8 0.00994 -0.01962 -0.00282
Sb9 -0.00322 -0.00076 -0.00160
Sb10 -0.10278 -0.02242 0.05192
Sb11 0.00127 0.00098 0.00013
Sb12 -0.12571 0.03121 -0.05466
Au1 -0.00172 0.00080 -0.00433
Au2 -0.00118 -0.00040 0.00316
Tl1 -0.00546 0.00084 0.00268
Tl2 0.00680 0.00085 -0.00306

O27 moved by 0.00745 0.01302 0.00000
O1 -0.00621 -0.00249 -0.00061
O2 -0.00137 0.00050 0.00006
O3 0.00188 0.00091 -0.00065
O4 -0.00021 -0.00021 -0.00031
O5 0.00017 -0.00084 -0.00033
O6 -0.00019 0.00020 -0.00027
O7 0.00015 -0.00052 0.00114
O8 -0.00034 -0.00158 0.00232
O9 0.00060 0.00061 -0.00009
O10 0.00008 0.00097 -0.00066
O11 0.00004 0.00041 -0.00054
O12 0.00016 -0.00043 0.00220
O13 0.00164 0.00940 -0.00081
O14 0.02110 0.00372 0.00064
O15 0.00244 0.00022 -0.00097
O16 0.00060 0.00006 0.00032
O17 -0.00073 0.00012 -0.00151
O18 -0.00065 -0.00001 0.00016
O19 0.00943 0.00129 0.01006
O20 0.00006 0.00415 -0.00038
O21 0.00456 0.00162 0.00002
O22 0.00161 0.00095 -0.00115
O23 -0.00105 0.00060 -0.00058
O24 0.00051 -0.00004 0.00044
O25 0.00681 -0.00570 -0.00277
O26 0.01782 0.01971 -0.00126
O27 -0.14051 -0.09229 0.08086
O28 -0.00092 -0.00090 -0.00108
O29 0.00006 0.00030 -0.00044
O30 -0.00092 -0.00044 -0.00179
O31 0.00217 0.00190 -0.00169
O32 -0.00292 -0.00535 0.00209
O33 -0.01273 0.00141 -0.02759
O34 0.00028 0.00030 0.00131
O35 0.00112 -0.00075 0.00113
O36 0.00007 0.00050 -0.00005
K1 0.00046 0.00005 -0.00296
K2 0.00091 0.00043 0.00105
K3 -0.00130 0.00021 0.00317
K4 -0.00125 -0.00118 0.00214
K5 0.00051 0.00051 -0.00321
K6 0.00039 -0.00188 0.00422
K7 0.00030 -0.00049 0.00009
K8 -0.00005 0.00017 -0.00345
Sb1 0.00128 -0.00154 -0.00324
Sb2 0.00041 -0.00166 0.00081
Sb3 -0.00021 -0.00134 -0.00047
Sb4 -0.00681 -0.01281 0.00620
Sb5 -0.00070 0.00186 0.00012
Sb6 -0.00958 -0.01524 -0.00161
Sb7 0.00071 -0.00097 0.00197
Sb8 -0.00190 0.00659 0.00310
Sb9 0.00009 -0.00030 -0.00170
Sb10 0.08315 0.05490 -0.05866
Sb11 -0.00054 0.00022 -0.00079
Sb12 0.02844 0.03104 -0.00350
Au1 -0.00078 0.00112 0.00048
Au2 0.00198 0.00054 -0.00409
Tl1 0.00255 -0.00098 0.00416
Tl2 -0.00275 0.00251 -0.00107

O27 moved by -0.00745 -0.01302 0.00000
O1 0.00320 -0.00079 0.00157
O2 0.00137 -0.00152 -0.00052
O3 -0.00268 -0.00094 -0.00014
O4 -0.00012 -0.00051 -0.00068
O5 0.00039 -0.00044 0.00002
O6 -0.00015 0.00012 -0.00127
O7 0.00032 -0.00101 -0.00027
O8 0.00086 0.00374 -0.00035
O9 -0.00033 -0.00214 0.00006
O10 0.00043 0.00044 0.00059
O11 0.00021 -0.00017 -0.00035
O12 0.00005 0.00038 0.00049
O13 -0.00115 -0.00907 -0.00065
O14 -0.02100 -0.00368 -0.00124
O15 -0.00378 -0.00218 -0.00046
O16 0.00048 0.00029 -0.00022
O17 -0.00027 0.00027 -0.00164
O18 -0.00091 0.00026 0.00049
O19 -0.00966 -0.00263 -0.01057
O20 -0.00074 -0.00373 -0.00076
O21 -0.00357 -0.00001 -0.00042
O22 0.00195 0.00113 -0.00098
O23 0.00026 -0.00001 -0.00093
O24 0.00045 0.00039 0.00083
O25 -0.00648 0.00798 -0.00041
O26 -0.01881 -0.01830 0.00368
O27 0.13401 0.09074 -0.07864
O28 -0.00124 -0.00082 -0.00010
O29 -0.00018 -0.00020 -0.00032
O30 -0.00073 -0.00103 -0.00231
O31 -0.00366 -0.00283 0.00436
O32 0.00187 0.00354 0.00007
O33 0.01316 -0.00013 0.03008
O34 0.00008 -0.00045 0.00164
O35 0.00035 -0.00015 0.00196
O36 0.00093 0.00049 -0.00260
K1 0.00061 0.00019 -0.00264
K2 -0.00127 0.00067 0.00477
K3 0.00045 -0.00104 0.00380
K4 0.00014 0.00080 -0.00027
K5 -0.00115 -0.00141 -0.00316
K6 0.00032 0.00118 0.00297
K7 -0.00011 0.00134 -0.00167
K8 0.00042 0.00101 -0.00346
Sb1 0.00090 -0.00059 -0.00255
Sb2 0.00091 0.00179 -0.00124
Sb3 0.00020 -0.00056 0.00024
Sb4 0.00806 0.01119 -0.00568
Sb5 -0.00018 0.00063 -0.00107
Sb6 0.00882 0.01607 0.00248
Sb7 0.00049 -0.00190 0.00140
Sb8 0.00113 -0.00452 -0.00131
Sb9 -0.00218 0.00060 -0.00090
Sb10 -0.07552 -0.05487 0.05831
Sb11 0.00147 0.00140 -0.00024
Sb12 -0.02748 -0.02933 0.00817
Au1 -0.00047 0.00025 0.00047
Au2 -0.00103 -0.00030 0.00401
Tl1 -0.00279 0.00077 0.00086
Tl2 0.00333 -0.00039 -0.00329

O27 moved by 0.00335 -0.00012 0.01462
O1 -0.00194 -0.00095 -0.00547
O2 0.00050 -0.00181 -0.00297
O3 0.00042 0.00046 -0.00279
O4 -0.00018 -0.00062 0.00109
O5 0.00093 -0.00132 0.00355
O6 -0.00029 0.00091 0.00211
O7 0.00101 -0.00088 -0.00140
O8 0.00617 -0.00442 0.00084
O9 0.00029 -0.00085 -0.00113
O10 0.00657 0.00220 0.00644
O11 0.00054 -0.00054 0.00042
O12 -0.00065 -0.00243 0.00550
O13 -0.00021 0.00230 -0.00342
O14 -0.00088 -0.00115 -0.00601
O15 0.00056 -0.00132 -0.00256
O16 0.00021 -0.00010 0.00224
O17 -0.00005 0.00013 0.00011
O18 -0.00088 0.00049 0.00174
O19 0.01146 0.00502 0.00113
O20 -0.00093 0.00176 -0.00252
O21 0.00220 0.00121 -0.00221
O22 0.00170 0.00131 -0.00041
O23 -0.00262 0.00067 0.00111
O24 0.00089 0.00050 0.00134
O25 0.01149 -0.00357 -0.00777
O26 0.00468 0.00807 -0.00599
O27 -0.07545 0.09682 -0.23540
O28 -0.00165 -0.00049 0.00233
O29 -0.00041 -0.00064 0.00159
O30 -0.00043 -0.00058 -0.00004
O31 -0.00566 -0.00425 -0.00099
O32 -0.00906 0.00244 -0.00106
O33 -0.00199 -0.03362 0.05278
O34 -0.00007 -0.00045 0.00235
O35 0.00060 -0.00011 0.00249
O36 0.00063 0.00108 0.00042
K1 0.00059 0.00015 -0.00452
K2 0.00026 -0.00160 0.00016
K3 -0.00085 -0.00020 0.00228
K4 -0.00047 -0.00034 0.00164
K5 -0.00174 -0.00074 -0.00736
K6 0.00056 0.00227 0.00125
K7 0.00047 0.00129 0.00001
K8 0.00062 0.00070 -0.00493
Sb1 0.00286 -0.00030 -0.00735
Sb2 -0.00146 0.00326 0.00515
Sb3 -0.00114 0.00106 -0.00547
Sb4 -0.00036 -0.00199 0.00731
Sb5 -0.00184 -0.00148 -0.00458
Sb6 -0.00632 -0.00614 0.00962
Sb7 0.00121 -0.00237 -0.00156
Sb8 0.00092 0.00320 0.01189
Sb9 -0.00094 0.00032 -0.00422
Sb10 -0.02307 -0.02592 0.08384
Sb11 -0.00014 0.00106 -0.00402
Sb12 0.07981 -0.03683 0.10402
Au1 -0.00039 0.00054 0.00262
Au2 0.00051 0.00039 0.00083
Tl1 0.00462 -0.00249 0.00602
Tl2 -0.00124 0.00091 -0.00004

O27 moved by -0.00335 0.00012 -0.01462
O1 -0.00104 -0.00224 0.00649
O2 -0.00052 0.00083 0.00251
O3 -0.00131 -0.00048 0.00201
O4 -0.00015 -0.00011 -0.00207
O5 -0.00037 0.00002 -0.00385
O6 -0.00005 -0.00060 -0.00365
O7 -0.00055 -0.00061 0.00228
O8 -0.00571 0.00662 0.00112
O9 -0.00003 -0.00066 0.00112
O10 -0.00600 -0.00077 -0.00646
O11 -0.00029 0.00078 -0.00131
O12 0.00084 0.00235 -0.00280
O13 0.00073 -0.00202 0.00200
O14 0.00123 0.00110 0.00542
O15 -0.00190 -0.00064 0.00113
O16 0.00088 0.00045 -0.00215
O17 -0.00095 0.00026 -0.00326
O18 -0.00068 -0.00024 -0.00109
O19 -0.01180 -0.00649 -0.00157
O20 0.00027 -0.00136 0.00144
O21 -0.00123 0.00041 0.00184
O22 0.00186 0.00076 -0.00171
O23 0.00186 -0.00008 -0.00268
O24 0.00008 -0.00015 -0.00007
O25 -0.01138 0.00599 0.00452
O26 -0.00639 -0.00748 0.00834
O27 0.07995 -0.10220 0.23862
O28 -0.00051 -0.00123 -0.00353
O29 0.00029 0.00074 -0.00235
O30 -0.00123 -0.00089 -0.00407
O31 0.00428 0.00338 0.00369
O32 0.00802 -0.00417 0.00335
O33 0.00312 0.03655 -0.05187
O34 0.00043 0.00029 0.00057
O35 0.00087 -0.00078 0.00058
O36 0.00038 -0.00008 -0.00310
K1 0.00049 0.00008 -0.00109
K2 -0.00063 0.00272 0.00564
K3 0.00002 -0.00064 0.00468
K4 -0.00065 -0.00004 0.00025
K5 0.00113 -0.00014 0.00102
K6 0.00015 -0.00300 0.00594
K7 -0.00026 -0.00045 -0.00157
K8 -0.00026 0.00048 -0.00199
Sb1 -0.00066 -0.00185 0.00157
Sb2 0.00288 -0.00319 -0.00562
Sb3 0.00113 -0.00293 0.00522
Sb4 0.00176 0.00044 -0.00706
Sb5 0.00094 0.00397 0.00366
Sb6 0.00551 0.00705 -0.00888
Sb7 -0.00002 -0.00048 0.00495
Sb8 -0.00164 -0.00128 -0.01018
Sb9 -0.00117 -0.00001 0.00164
Sb10 0.02733 0.02587 -0.08037
Sb11 0.00109 0.00054 0.00303
Sb12 -0.08707 0.04165 -0.10320
Au1 -0.00086 0.00083 -0.00167
Au2 0.00040 -0.00016 -0.00075
Tl1 -0.00446 0.00210 -0.00034
Tl2 0.00185 0.00123 -0.00426

O28 moved by 0.01500 0.00000 0.00000
O1 -0.00159 -0.00167 -0.00013
O2 0.00026 -0.00055 -0.00061
O3 -0.00031 0.00025 -0.00088
O4 0.00295 -0.00256 -0.00080
O5 -0.00360 -0.01038 -0.00241
O6 -0.00031 0.00220 0.00044
O7 0.00052 -0.00131 -0.00031
O8 0.00087 0.00067 -0.00044
O9 0.00061 -0.00067 0.00004
O10 -0.00489 0.00066 0.00089
O11 0.00270 -0.00278 0.00004
O12 0.00052 0.00033 0.00185
O13 0.00013 0.00019 -0.00093
O14 0.00090 -0.00028 -0.00127
O15 -0.00068 -0.00114 -0.00089
O16 0.00353 -0.00186 0.00006
O17 0.00912 0.00396 -0.00076
O18 0.02741 -0.00864 -0.00753
O19 0.00026 0.00015 -0.00166
O20 -0.00094 0.00035 -0.00062
O21 0.00065 0.00057 -0.00028
O22 0.00440 0.00259 -0.00148
O23 0.00116 0.00068 -0.00085
O24 0.00361 -0.00274 -0.00491
O25 -0.00039 0.00101 -0.00194
O26 -0.00127 0.00066 0.00205
O27 -0.00043 -0.00007 -0.00145
O28 -0.16309 0.06195 0.09398
O29 -0.00399 0.00627 -0.00175
O30 0.01820 -0.02093 0.00327
O31 -0.00104 -0.00029 0.00240
O32 -0.00060 -0.00116 0.00120
O33 -0.00078 0.00114 0.00029
O34 -0.00195 -0.00046 0.00236
O35 -0.00316 0.01118 -0.02989
O36 0.00274 -0.00262 0.00868
K1 0.00026 0.00250 -0.00280
K2 0.00034 0.00018 0.00265
K3 -0.00226 -0.00013 0.00246
K4 -0.00046 0.00058 0.00106
K5 0.01340 0.00552 -0.01209
K6 0.00316 -0.00035 0.00449
K7 -0.00015 -0.00039 0.00017
K8 -0.00223 -0.00246 -0.00596
Sb1 -0.00161 -0.00206 -0.00167
Sb2 -0.00034 0.00061 0.00096
Sb3 0.00413 0.00327 0.00223
Sb4 0.00138 -0.00119 -0.00019
Sb5 0.08282 -0.03872 -0.04803
Sb6 -0.00096 0.00024 0.00119
Sb7 -0.01594 0.00002 0.00932
Sb8 -0.00062 0.00191 0.00148
Sb9 -0.01817 -0.00136 -0.00758
Sb10 0.00253 -0.00108 0.00168
Sb11 0.04184 -0.00351 -0.01038
Sb12 0.00006 0.00067 0.00414
Au1 -0.00039 0.00073 0.00096
Au2 0.00132 -0.00068 -0.00272
Tl1 0.00009 -0.00054 0.00264
Tl2 0.00027 0.00156 0.00026

O28 moved by -0.01500 0.00000 0.00000
O1 -0.00148 -0.00151 0.00107
O2 -0.00027 -0.00044 0.00015
O3 -0.00057 -0.00028 0.00011
O4 -0.00329 0.00184 -0.00019
O5 0.00412 0.00891 0.00209
O6 -0.00006 -0.00193 -0.00200
O7 -0.00005 -0.00021 0.00118
O8 -0.00041 0.00154 0.00238
O9 -0.00036 -0.00085 -0.00006
O10 0.00537 0.00081 -0.00097
O11 -0.00246 0.00303 -0.00095
O12 -0.00033 -0.00038 0.00083
O13 0.00039 0.00011 -0.00051
O14 -0.00050 0.00026 0.00065
O15 -0.00065 -0.00082 -0.00053
O16 -0.00239 0.00211 0.00003
O17 -0.01009 -0.00353 -0.00240
O18 -0.02812 0.00870 0.00810
O19 -0.00038 -0.00150 0.00137
O20 0.00028 0.00006 -0.00048
O21 0.00036 0.00104 -0.00009
O22 -0.00083 -0.00050 -0.00068
O23 -0.00194 -0.00011 -0.00069
O24 -0.00276 0.00311 0.00616
O25 0.00053 0.00139 -0.00124
O26 -0.00027 0.00007 0.00034
O27 -0.00021 -0.00058 -0.00034
O28 0.15826 -0.05878 -0.09215
O29 0.00379 -0.00636 0.00104
O30 -0.02004 0.01989 -0.00737
O31 -0.00036 -0.00055 0.00029
O32 -0.00041 -0.00061 0.00102
O33 0.00156 0.00041 0.00239
O34 0.00232 0.00022 0.00062
O35 0.00429 -0.01191 0.03271
O36 -0.00176 0.00365 -0.01150
K1 0.00081 -0.00224 -0.00279
K2 -0.00069 0.00093 0.00316
K3 0.00142 -0.00070 0.00448
K4 -0.00067 -0.00096 0.00082
K5 -0.01459 -0.00685 0.00633
K6 -0.00246 -0.00038 0.00271
K7 0.00036 0.00123 -0.00177
K8 0.00261 0.00360 -0.00097
Sb1 0.00379 0.00009 -0.00416
Sb2 0.00177 -0.00053 -0.00137
Sb3 -0.00408 -0.00519 -0.00240
Sb4 -0.00002 -0.00042 0.00054
Sb5 -0.08050 0.03707 0.04341
Sb6 0.00012 0.00066 -0.00036
Sb7 0.01706 -0.00279 -0.00578
Sb8 -0.00019 0.00014 0.00025
Sb9 0.01604 0.00156 0.00504
Sb10 -0.00022 0.00022 0.00217
Sb11 -0.04087 0.00467 0.00978
Sb12 0.00024 0.00118 0.00000
Au1 -0.00085 0.00065 -0.00002
Au2 -0.00041 0.00091 0.00272
Tl1 -0.00027 0.00033 0.00248
Tl2 0.00032 0.00056 -0.00462

O28 moved by 0.00745 0.01302 0.00000
O1 -0.00153 -0.00181 -0.00008
O2 0.00003 -0.00028 -0.00021
O3 -0.00022 -0.00010 -0.00067
O4 -0.00051 0.00341 -0.00073
O5 -0.00590 0.02031 0.00350
O6 0.00762 0.00667 -0.00026
O7 -0.00041 -0.00053 0.00085
O8 0.00069 0.00019 -0.00025
O9 0.00053 -0.00059 -0.00003
O10 -0.00142 0.01060 0.01110
O11 -0.00147 0.00425 -0.00019
O12 0.00401 0.00249 0.00116
O13 0.00033 0.00042 -0.00070
O14 0.00106 -0.00014 -0.00128
O15 -0.00078 -0.00092 -0.00075
O16 0.00020 0.00419 -0.00026
O17 0.00100 -0.00100 -0.00042
O18 0.00167 -0.00574 -0.00096
O19 0.00066 0.00031 -0.00177
O20 0.00012 0.00071 0.00032
O21 0.00044 0.00116 -0.00018
O22 0.00211 0.00115 -0.00033
O23 0.00070 0.00169 -0.00120
O24 -0.00188 -0.00127 0.00179
O25 -0.00073 0.00093 -0.00214
O26 -0.00092 0.00013 0.00089
O27 -0.00016 -0.00036 -0.00090
O28 -0.02729 -0.17829 0.08774
O29 0.00760 0.03189 -0.00805
O30 -0.01358 0.00138 -0.00508
O31 -0.00088 -0.00105 0.00143
O32 -0.00111 -0.00063 0.00023
O33 -0.00016 -0.00008 0.00001
O34 -0.00026 0.00448 -0.00384
O35 0.00813 -0.01020 -0.02772
O36 -0.00168 -0.00271 -0.00077
K1 0.00256 -0.00150 -0.00278
K2 -0.00055 -0.00132 0.00430
K3 -0.00123 -0.00031 0.00357
K4 0.00015 -0.00048 0.00096
K5 0.01188 0.00769 -0.01176
K6 0.00148 0.00303 0.00368
K7 -0.00042 -0.00035 0.00035
K8 -0.00370 0.00013 -0.00574
Sb1 -0.00727 -0.01744 0.00514
Sb2 0.00050 0.00096 0.00024
Sb3 -0.00962 -0.01747 -0.00362
Sb4 0.00019 -0.00051 0.00001
Sb5 0.01481 0.04209 -0.00716
Sb6 -0.00105 -0.00091 0.00082
Sb7 -0.00090 -0.00297 0.00306
Sb8 0.00013 0.00044 0.00125
Sb9 0.00488 0.00201 0.00153
Sb10 0.00264 0.00019 0.00295
Sb11 0.01145 0.09256 -0.05141
Sb12 -0.00056 0.00101 0.00405
Au1 -0.00066 0.00063 0.00056
Au2 0.00053 -0.00013 0.00023
Tl1 -0.00165 -0.00002 0.00053
Tl2 0.00038 0.00204 -0.00097

O28 moved by -0.00745 -0.01302 0.00000
O1 -0.00154 -0.00138 0.00102
O2 -0.00004 -0.00072 -0.00024
O3 -0.00067 0.00007 -0.00011
O4 0.00019 -0.00415 -0.00027
O5 0.00668 -0.02188 -0.00379
O6 -0.00791 -0.00635 -0.00129
O7 0.00087 -0.00099 0.00003
O8 -0.00023 0.00202 0.00220
O9 -0.00028 -0.00093 0.00001
O10 0.00199 -0.00927 -0.01136
O11 0.00172 -0.00401 -0.00071
O12 -0.00377 -0.00254 0.00148
O13 0.00019 -0.00012 -0.00074
O14 -0.00065 0.00013 0.00065
O15 -0.00055 -0.00104 -0.00067
O16 0.00082 -0.00374 0.00034
O17 -0.00204 0.00139 -0.00273
O18 -0.00341 0.00602 0.00166
O19 -0.00078 -0.00166 0.00148
O20 -0.00078 -0.00030 -0.00141
O21 0.00056 0.00046 -0.00020
O22 0.00144 0.00092 -0.00178
O23 -0.00150 -0.00109 -0.00034
O24 0.00278 0.00166 -0.00046
O25 0.00086 0.00148 -0.00104
O26 -0.00062 0.00060 0.00152
O27 -0.00048 -0.00029 -0.00090
O28 0.02764 0.17150 -0.08551
O29 -0.00744 -0.03087 0.00724
O30 0.01174 -0.00282 0.00097
O31 -0.00053 0.00020 0.00125
O32 0.00011 -0.00114 0.00198
O33 0.00095 0.00162 0.00267
O34 0.00059 -0.00476 0.00675
O35 -0.00670 0.00890 0.03060
O36 0.00270 0.00365 -0.00192
K1 -0.00148 0.00173 -0.00281
K2 0.00020 0.00244 0.00150
K3 0.00040 -0.00054 0.00341
K4 -0.00127 0.00010 0.00092
K5 -0.01315 -0.00881 0.00597
K6 -0.00080 -0.00369 0.00360
K7 0.00063 0.00120 -0.00193
K8 0.00404 0.00108 -0.00119
Sb1 0.00947 0.01520 -0.01075
Sb2 0.00094 -0.00088 -0.00065
Sb3 0.00954 0.01562 0.00344
Sb4 0.00117 -0.00108 0.00034
Sb5 -0.01588 -0.03937 0.00650
Sb6 0.00021 0.00179 0.00000
Sb7 0.00223 0.00003 0.00028
Sb8 -0.00094 0.00160 0.00047
Sb9 -0.00701 -0.00167 -0.00408
Sb10 -0.00034 -0.00105 0.00091
Sb11 -0.01223 -0.08606 0.04633
Sb12 0.00086 0.00083 0.00008
Au1 -0.00059 0.00074 0.00036
Au2 0.00038 0.00034 -0.00025
Tl1 0.00147 -0.00019 0.00460
Tl2 0.00021 0.00008 -0.00338

O28 moved by 0.00335 -0.00012 0.01462
O1 -0.00152 -0.00145 0.00267
O2 -0.00046 -0.00048 0.00135
O3 -0.00047 -0.00064 0.00154
O4 0.00051 -0.00111 -0.00232
O5 0.00084 -0.01131 -0.00796
O6 0.00025 -0.00066 -0.00379
O7 -0.00121 0.00005 0.00242
O8 -0.00046 0.00160 0.00299
O9 0.00035 -0.00095 0.00132
O10 -0.00119 0.01231 0.00028
O11 0.00073 -0.00016 -0.00255
O12 0.00089 -0.00034 -0.00082
O13 0.00064 -0.00001 0.00096
O14 -0.00104 0.00069 0.00180
O15 -0.00063 -0.00082 0.00051
O16 0.00088 -0.00036 -0.00184
O17 0.00114 0.00196 -0.00426
O18 0.01114 -0.00260 -0.00902
O19 -0.00075 -0.00125 0.00188
O20 0.00079 0.00110 0.00168
O21 0.00044 0.00097 0.00087
O22 0.00228 0.00196 -0.00290
O23 -0.00033 0.00011 -0.00203
O24 -0.00428 0.00171 -0.00117
O25 0.00101 0.00175 0.00051
O26 -0.00117 0.00085 0.00432
O27 0.00013 -0.00110 0.00180
O28 0.05226 0.05768 -0.20934
O29 0.00157 0.00765 -0.00846
O30 -0.00226 -0.00016 -0.00809
O31 0.00000 -0.00011 0.00425
O32 0.00024 -0.00138 0.00285
O33 -0.00021 -0.00064 0.00642
O34 -0.00098 -0.00697 0.00043
O35 -0.02806 -0.01394 0.04285
O36 0.00692 -0.00401 0.00141
K1 0.00054 0.00029 -0.00213
K2 -0.00022 0.00185 0.00248
K3 -0.00056 -0.00016 0.00304
K4 -0.00048 -0.00001 0.00032
K5 -0.00566 -0.00355 0.00325
K6 0.00119 -0.00085 0.00426
K7 0.00059 0.00193 -0.00304
K8 -0.00403 -0.00215 -0.00370
Sb1 0.00182 0.00044 0.00378
Sb2 0.00163 0.00029 -0.00369
Sb3 0.00152 -0.00342 0.01087
Sb4 -0.00005 -0.00047 -0.00410
Sb5 -0.03230 0.02166 0.08200
Sb6 -0.00016 -0.00046 -0.00291
Sb7 -0.00096 -0.00083 0.00924
Sb8 -0.00063 0.00011 -0.00232
Sb9 -0.00702 0.00110 0.00582
Sb10 -0.00119 0.00030 -0.00396
Sb11 0.00537 -0.05736 0.09368
Sb12 0.00249 0.00169 -0.00291
Au1 -0.00058 0.00082 -0.00058
Au2 0.00114 -0.00047 -0.00346
Tl1 -0.00127 -0.00045 0.00051
Tl2 0.00082 -0.00019 -0.00698

O28 moved by -0.00335 0.00012 -0.01462
O1 -0.00156 -0.00174 -0.00173
O2 0.00045 -0.00051 -0.00181
O3 -0.00042 0.00062 -0.00232
O4 -0.00083 0.00041 0.00133
O5 -0.00029 0.01010 0.00763
O6 -0.00058 0.00097 0.00225
O7 0.00166 -0.00156 -0.00155
O8 0.00091 0.00060 -0.00106
O9 -0.00010 -0.00057 -0.00136
O10 0.00176 -0.01099 -0.00035
O11 -0.00049 0.00042 0.00167
O12 -0.00068 0.00030 0.00352
O13 -0.00012 0.00032 -0.00240
O14 0.00146 -0.00070 -0.00243
O15 -0.00069 -0.00114 -0.00194
O16 0.00020 0.00070 0.00195
O17 -0.00216 -0.00158 0.00113
O18 -0.01285 0.00292 0.00969
O19 0.00063 -0.00010 -0.00219
O20 -0.00145 -0.00068 -0.00277
O21 0.00057 0.00065 -0.00126
O22 0.00128 0.00010 0.00081
O23 -0.00045 0.00047 0.00052
O24 0.00521 -0.00137 0.00249
O25 -0.00088 0.00065 -0.00369
O26 -0.00038 -0.00012 -0.00192
O27 -0.00077 0.00044 -0.00358
O28 -0.05621 -0.06382 0.21174
O29 -0.00168 -0.00768 0.00774
O30 0.00063 -0.00134 0.00402
O31 -0.00139 -0.00074 -0.00155
O32 -0.00124 -0.00039 -0.00065
O33 0.00098 0.00217 -0.00370
O34 0.00133 0.00680 0.00253
O35 0.03063 0.01346 -0.04091
O36 -0.00603 0.00511 -0.00421
K1 0.00054 -0.00006 -0.00343
K2 -0.00013 -0.00073 0.00335
K3 -0.00029 -0.00068 0.00395
K4 -0.00064 -0.00037 0.00155
K5 0.00485 0.00258 -0.00955
K6 -0.00053 0.00034 0.00321
K7 -0.00039 -0.00110 0.00147
K8 0.00438 0.00332 -0.00317
Sb1 0.00037 -0.00254 -0.00964
Sb2 -0.00019 -0.00020 0.00329
Sb3 -0.00157 0.00146 -0.01118
Sb4 0.00139 -0.00115 0.00445
Sb5 0.03302 -0.02029 -0.08324
Sb6 -0.00068 0.00134 0.00374
Sb7 0.00224 -0.00202 -0.00598
Sb8 -0.00018 0.00192 0.00405
Sb9 0.00490 -0.00084 -0.00851
Sb10 0.00348 -0.00114 0.00779
Sb11 -0.00483 0.06402 -0.09701
Sb12 -0.00216 0.00017 0.00705
Au1 -0.00068 0.00056 0.00150
Au2 -0.00024 0.00069 0.00346
Tl1 0.00109 0.00025 0.00458
Tl2 -0.00023 0.00234 0.00266

O29 moved by 0.01500 0.00000 0.00000
O1 -0.00145 -0.00153 0.00059
O2 0.00030 -0.00052 -0.00039
O3 -0.00042 -0.00027 0.00023
O4 0.00875 -0.00370 -0.00159
O5 0.00354 0.00156 -0.00002
O6 0.01477 0.01632 -0.00477
O7 0.00102 -0.00090 -0.00052
O8 0.00055 0.00126 0.00101
O9 0.00127 -0.00080 0.00176
O10 0.00284 0.00378 -0.00047
O11 0.00419 -0.00195 -0.00042
O12 0.00550 0.00644 -0.00882
O13 0.00029 0.00029 0.00009
O14 -0.00003 0.00002 0.00012
O15 -0.00074 -0.00096 -0.00052
O16 -0.00342 -0.00503 0.00139
O17 0.00284 0.00254 -0.00141
O18 -0.00080 -0.00187 -0.00105
O19 -0.00020 -0.00015 0.00064
O20 -0.00129 0.00024 0.00097
O21 -0.00004 0.00057 -0.00044
O22 0.00288 0.00093 -0.00095
O23 -0.00288 0.00147 -0.00208
O24 0.00076 -0.00017 -0.00008
O25 0.00020 0.00106 -0.00151
O26 -0.00102 0.00051 0.00233
O27 -0.00040 -0.00014 -0.00124
O28 -0.00495 0.00996 0.00205
O29 -0.15084 -0.06102 -0.07944
O30 0.02952 0.00865 0.00827
O31 -0.00142 -0.00124 0.00262
O32 -0.00013 -0.00110 0.00106
O33 0.00037 0.00164 0.00081
O34 -0.00594 -0.00952 0.02896
O35 -0.00436 -0.00063 0.00044
O36 0.00378 0.00272 0.00506
K1 -0.00219 0.00327 -0.00028
K2 -0.00204 -0.00015 0.00139
K3 -0.00072 0.00047 0.00344
K4 -0.00153 0.00035 -0.00005
K5 -0.00068 -0.00300 -0.00320
K6 0.00395 0.00070 0.00286
K7 0.00141 0.00056 -0.00047
K8 0.01595 -0.00712 0.00675
Sb1 0.04429 0.00942 0.00129
Sb2 -0.00105 0.00006 -0.00053
Sb3 -0.01853 -0.00057 0.00438
Sb4 0.00123 -0.00039 -0.00212
Sb5 0.00394 -0.00300 -0.00286
Sb6 0.00047 -0.00008 -0.00072
Sb7 -0.00165 -0.00099 0.00044
Sb8 -0.00055 0.00165 0.00136
Sb9 -0.01750 -0.00018 -0.00862
Sb10 0.00187 -0.00038 0.00157
Sb11 0.07001 0.03019 0.04088
Sb12 -0.00012 0.00016 0.00171
Au1 -0.00060 0.00069 0.00046
Au2 0.00041 0.00012 -0.00200
Tl1 0.00034 -0.00127 0.00406
Tl2 0.00024 0.00103 -0.00240

O29 moved by -0.01500 0.00000 0.00000
O1 -0.00162 -0.00166 0.00035
O2 -0.00031 -0.00048 -0.00006
O3 -0.00047 0.00025 -0.00101
O4 -0.00910 0.00301 0.00059
O5 -0.00297 -0.00283 -0.00030
O6 -0.01495 -0.01566 0.00324
O7 -0.00056 -0.00062 0.00140
O8 -0.00009 0.00093 0.00092
O9 -0.00101 -0.00072 -0.00177
O10 -0.00231 -0.00235 0.00040
O11 -0.00395 0.00222 -0.00051
O12 -0.00525 -0.00640 0.01132
O13 0.00022 0.00002 -0.00152
O14 0.00044 -0.00004 -0.00075
O15 -0.00058 -0.00100 -0.00091
O16 0.00455 0.00523 -0.00124
O17 -0.00389 -0.00226 -0.00174
O18 -0.00075 0.00209 0.00169
O19 0.00008 -0.00119 -0.00094
O20 0.00063 0.00017 -0.00207
O21 0.00106 0.00104 0.00005
O22 0.00068 0.00113 -0.00117
O23 0.00209 -0.00095 0.00061
O24 0.00021 0.00051 0.00135
O25 -0.00007 0.00133 -0.00167
O26 -0.00052 0.00022 0.00006
O27 -0.00024 -0.00051 -0.00056
O28 0.00284 -0.01183 -0.00325
O29 0.15259 0.06519 0.08116
O30 -0.03209 -0.01037 -0.01253
O31 0.00001 0.00038 0.00007
O32 -0.00087 -0.00067 0.00115
O33 0.00041 -0.00010 0.00187
O34 0.00664 0.00947 -0.02611
O35 0.00587 -0.00021 0.00262
O36 -0.00266 -0.00171 -0.00775
K1 0.00324 -0.00306 -0.00532
K2 0.00169 0.00125 0.00441
K3 -0.00013 -0.00130 0.00354
K4 0.00038 -0.00072 0.00191
K5 0.00005 0.00213 -0.00315
K6 -0.00327 -0.00148 0.00444
K7 -0.00118 0.00027 -0.00113
K8 -0.01494 0.00780 -0.01303
Sb1 -0.04228 -0.01181 -0.00679
Sb2 0.00248 0.00003 0.00012
Sb3 0.01853 -0.00140 -0.00456
Sb4 0.00014 -0.00122 0.00246
Sb5 -0.00484 0.00543 0.00198
Sb6 -0.00131 0.00096 0.00155
Sb7 0.00285 -0.00172 0.00290
Sb8 -0.00027 0.00038 0.00037
Sb9 0.01543 0.00054 0.00619
Sb10 0.00044 -0.00048 0.00228
Sb11 -0.07121 -0.03183 -0.04515
Sb12 0.00043 0.00169 0.00244
Au1 -0.00065 0.00068 0.00046
Au2 0.00050 0.00009 0.00199
Tl1 -0.00050 0.00105 0.00105
Tl2 0.00035 0.00110 -0.00195

O29 moved by 0.00745 0.01302 0.00000
O1 -0.00147 -0.00156 0.00034
O2 0.00017 -0.00069 -0.00078
O3 -0.00049 -0.00029 -0.00035
O4 0.00716 -0.00502 -0.00022
O5 0.00404 0.00528 -0.00030
O6 0.02570 0.01791 -0.00706
O7 0.00110 -0.00166 -0.00063
O8 0.00060 0.00151 0.00094
O9 0.00030 -0.00109 0.00020
O10 0.00438 0.00793 0.00009
O11 0.00386 -0.00200 0.00029
O12 0.00849 0.00230 -0.00839
O13 0.00025 0.00004 -0.00074
O14 -0.00035 0.00037 0.00037
O15 -0.00072 -0.00117 -0.00051
O16 -0.00988 0.02402 -0.00689
O17 0.00298 0.00616 -0.00180
O18 -0.00862 0.00469 -0.00028
O19 0.00005 0.00000 0.00103
O20 -0.00092 -0.00108 -0.00020
O21 -0.00003 0.00042 0.00063
O22 0.00218 0.00198 -0.00136
O23 -0.00215 0.00566 -0.00805
O24 -0.00281 0.00234 -0.00022
O25 0.00054 0.00143 -0.00171
O26 -0.00087 0.00045 0.00162
O27 -0.00047 0.00008 -0.00165
O28 0.00236 0.03234 0.00649
O29 -0.12810 -0.24000 0.01133
O30 0.02651 0.00217 0.00671
O31 -0.00131 -0.00041 0.00125
O32 -0.00048 -0.00062 0.00135
O33 0.00070 0.00223 0.00003
O34 -0.01178 -0.01980 -0.00078
O35 -0.00217 0.00672 0.01008
O36 0.00593 0.00144 0.00621
K1 0.00195 0.00289 -0.00296
K2 -0.00200 0.00054 0.00101
K3 0.00002 -0.00146 0.00230
K4 -0.00037 -0.00010 0.00107
K5 -0.00271 -0.00470 -0.00334
K6 0.00277 0.00339 0.00359
K7 0.00079 0.00167 -0.00013
K8 0.00141 0.00261 -0.00350
Sb1 0.03892 0.10553 -0.04715
Sb2 -0.00003 -0.00003 0.00020
Sb3 -0.02458 0.00111 0.00684
Sb4 0.00090 -0.00002 0.00002
Sb5 0.01391 -0.01958 -0.00684
Sb6 -0.00031 0.00086 -0.00080
Sb7 0.00629 -0.01637 0.00900
Sb8 0.00014 0.00201 0.00103
Sb9 -0.01579 -0.00166 -0.00758
Sb10 0.00175 -0.00148 0.00267
Sb11 0.05339 0.07337 0.03462
Sb12 -0.00053 -0.00033 0.00221
Au1 -0.00058 0.00068 0.00069
Au2 0.00048 0.00015 -0.00179
Tl1 -0.00095 -0.00169 0.00519
Tl2 0.00044 0.00053 -0.00336

O29 moved by -0.00745 -0.01302 0.00000
O1 -0.00160 -0.00163 0.00059
O2 -0.00018 -0.00031 0.00032
O3 -0.00040 0.00027 -0.00043
O4 -0.00751 0.00425 -0.00077
O5 -0.00341 -0.00660 -0.00001
O6 -0.02536 -0.01703 0.00546
O7 -0.00064 0.00015 0.00150
O8 -0.00014 0.00070 0.00100
O9 -0.00006 -0.00043 -0.00023
O10 -0.00384 -0.00651 -0.00022
O11 -0.00360 0.00223 -0.00120
O12 -0.00822 -0.00240 0.01087
O13 0.00027 0.00026 -0.00069
O14 0.00076 -0.00039 -0.00100
O15 -0.00060 -0.00080 -0.00091
O16 0.01066 -0.02332 0.00700
O17 -0.00398 -0.00577 -0.00135
O18 0.00706 -0.00440 0.00094
O19 -0.00018 -0.00135 -0.00132
O20 0.00026 0.00149 -0.00092
O21 0.00104 0.00118 -0.00102
O22 0.00139 0.00009 -0.00077
O23 0.00137 -0.00517 0.00652
O24 0.00377 -0.00200 0.00146
O25 -0.00040 0.00097 -0.00148
O26 -0.00068 0.00029 0.00077
O27 -0.00017 -0.00073 -0.00014
O28 -0.00473 -0.03498 -0.00776
O29 0.13219 0.23591 0.00036
O30 -0.02859 -0.00355 -0.01083
O31 -0.00009 -0.00042 0.00142
O32 -0.00052 -0.00115 0.00086
O33 0.00009 -0.00068 0.00266
O34 0.01232 0.01945 0.00428
O35 0.00370 -0.00759 -0.00715
O36 -0.00485 -0.00042 -0.00887
K1 -0.00092 -0.00262 -0.00262
K2 0.00164 0.00059 0.00477
K3 -0.00085 0.00061 0.00465
K4 -0.00079 -0.00026 0.00079
K5 0.00209 0.00379 -0.00305
K6 -0.00216 -0.00420 0.00378
K7 -0.00055 -0.00085 -0.00147
K8 -0.00123 -0.00132 -0.00357
Sb1 -0.03519 -0.09867 0.03482
Sb2 0.00148 0.00010 -0.00060
Sb3 0.02447 -0.00289 -0.00693
Sb4 0.00047 -0.00160 0.00036
Sb5 -0.01492 0.02207 0.00604
Sb6 -0.00053 0.00006 0.00163
Sb7 -0.00511 0.01350 -0.00554
Sb8 -0.00097 0.00004 0.00070
Sb9 0.01366 0.00198 0.00506
Sb10 0.00055 0.00060 0.00119
Sb11 -0.05785 -0.07649 -0.04187
Sb12 0.00084 0.00218 0.00194
Au1 -0.00067 0.00070 0.00024
Au2 0.00043 0.00006 0.00178
Tl1 0.00078 0.00147 -0.00004
Tl2 0.00015 0.00160 -0.00096

O29 moved by 0.00335 -0.00012 0.01462
O1 -0.00136 -0.00163 0.00223
O2 -0.00046 -0.00041 0.00163
O3 -0.00036 -0.00063 0.00187
O4 0.00278 -0.00024 -0.00411
O5 0.00118 -0.00006 -0.00203
O6 0.00958 0.00889 -0.00940
O7 -0.00109 -0.00021 0.00249
O8 0.00025 0.00095 0.00211
O9 0.00150 -0.00100 0.00266
O10 0.00062 0.00141 -0.00213
O11 0.00110 0.00047 -0.00254
O12 -0.00760 -0.00480 -0.00133
O13 0.00109 0.00057 0.00275
O14 -0.00033 0.00047 0.00164
O15 -0.00064 -0.00088 0.00138
O16 -0.00245 0.00446 -0.00716
O17 0.00059 0.00057 -0.00323
O18 -0.00145 -0.00142 -0.00337
O19 0.00011 0.00041 0.00153
O20 0.00104 0.00059 0.00522
O21 -0.00031 0.00148 0.00211
O22 0.00238 0.00098 -0.00168
O23 -0.00026 -0.00574 -0.00162
O24 0.00002 -0.00035 -0.00142
O25 0.00019 0.00161 0.00028
O26 -0.00128 0.00037 0.00425
O27 0.00000 -0.00054 0.00093
O28 -0.00336 -0.00648 -0.00791
O29 -0.10949 0.03960 -0.25804
O30 0.00203 0.00133 -0.00731
O31 -0.00102 -0.00168 0.00398
O32 -0.00046 -0.00065 0.00224
O33 0.00029 -0.00092 0.00347
O34 0.02432 -0.01681 0.05814
O35 -0.00023 0.01052 0.00052
O36 0.00764 0.00344 0.00076
K1 0.00380 -0.00135 -0.00154
K2 -0.00172 -0.00048 0.00239
K3 -0.00078 -0.00009 0.00349
K4 -0.00291 0.00083 -0.00182
K5 -0.00006 -0.00082 -0.00231
K6 0.00067 -0.00032 0.00529
K7 0.00202 -0.00034 -0.00444
K8 0.01301 -0.00649 0.00779
Sb1 0.00802 -0.05920 0.09303
Sb2 0.00048 0.00120 -0.00404
Sb3 -0.00102 0.00135 0.01100
Sb4 -0.00081 0.00111 -0.00619
Sb5 0.00043 -0.00370 0.00902
Sb6 -0.00075 -0.00229 -0.00544
Sb7 -0.00134 0.00050 0.00742
Sb8 0.00070 0.00024 -0.00258
Sb9 -0.00778 -0.00002 0.00247
Sb10 0.00105 0.00007 -0.00189
Sb11 0.06085 0.03391 0.10843
Sb12 0.00077 0.00055 -0.00138
Au1 -0.00074 0.00071 -0.00068
Au2 0.00066 -0.00021 -0.00287
Tl1 0.00051 0.00043 0.00056
Tl2 0.00036 0.00077 -0.00460

O29 moved by -0.00335 0.00012 -0.01462
O1 -0.00171 -0.00156 -0.00128
O2 0.00045 -0.00058 -0.00208
O3 -0.00052 0.00060 -0.00265
O4 -0.00311 -0.00047 0.00311
O5 -0.00065 -0.00123 0.00173
O6 -0.00999 -0.00861 0.00783
O7 0.00154 -0.00130 -0.00162
O8 0.00021 0.00125 -0.00019
O9 -0.00123 -0.00052 -0.00267
O10 -0.00010 -0.00001 0.00209
O11 -0.00087 -0.00023 0.00167
O12 0.00780 0.00475 0.00409
O13 -0.00057 -0.00025 -0.00419
O14 0.00075 -0.00048 -0.00227
O15 -0.00070 -0.00108 -0.00281
O16 0.00359 -0.00437 0.00733
O17 -0.00159 -0.00019 0.00009
O18 -0.00010 0.00164 0.00402
O19 -0.00023 -0.00174 -0.00185
O20 -0.00169 -0.00018 -0.00628
O21 0.00131 0.00015 -0.00249
O22 0.00118 0.00109 -0.00041
O23 -0.00051 0.00632 0.00017
O24 0.00094 0.00070 0.00271
O25 -0.00006 0.00079 -0.00345
O26 -0.00027 0.00035 -0.00183
O27 -0.00063 -0.00011 -0.00271
O28 0.00121 0.00480 0.00673
O29 0.11396 -0.03795 0.26443
O30 -0.00356 -0.00274 0.00331
O31 -0.00038 0.00082 -0.00129
O32 -0.00056 -0.00112 -0.00005
O33 0.00049 0.00244 -0.00079
O34 -0.02504 0.01751 -0.05751
O35 0.00172 -0.01152 0.00255
O36 -0.00665 -0.00246 -0.00339
K1 -0.00274 0.00159 -0.00400
K2 0.00136 0.00157 0.00344
K3 -0.00007 -0.00073 0.00350
K4 0.00181 -0.00121 0.00370
K5 -0.00056 -0.00006 -0.00401
K6 -0.00013 -0.00055 0.00218
K7 -0.00184 0.00118 0.00286
K8 -0.01190 0.00721 -0.01429
Sb1 -0.00498 0.06051 -0.10012
Sb2 0.00094 -0.00110 0.00363
Sb3 0.00116 -0.00325 -0.01130
Sb4 0.00215 -0.00268 0.00652
Sb5 -0.00127 0.00616 -0.01003
Sb6 -0.00008 0.00313 0.00625
Sb7 0.00250 -0.00326 -0.00419
Sb8 -0.00149 0.00179 0.00432
Sb9 0.00564 0.00030 -0.00515
Sb10 0.00126 -0.00091 0.00574
Sb11 -0.06502 -0.03727 -0.11383
Sb12 -0.00046 0.00129 0.00553
Au1 -0.00051 0.00067 0.00159
Au2 0.00025 0.00043 0.00284
Tl1 -0.00069 -0.00063 0.00451
Tl2 0.00023 0.00136 0.00025

O30 moved by 0.01500 0.00000 0.00000
O1 -0.00161 -0.00152 0.00135
O2 0.00014 -0.00058 -0.00022
O3 -0.00021 0.00003 -0.00080
O4 0.02744 -0.01396 0.00423
O5 0.00024 -0.01018 -0.00096
O6 0.00670 -0.00001 -0.00102
O7 -0.00090 -0.00089 0.00025
O8 -0.00015 0.00146 0.00065
O9 0.00087 -0.00065 -0.00088
O10 0.00042 -0.00420 -0.00137
O11 0.00709 -0.00791 0.00815
O12 0.00912 -0.00003 0.00126
O13 0.00037 0.00020 -0.00055
O14 0.00037 0.00022 -0.00038
O15 -0.00096 -0.00103 -0.00043
O16 0.00028 0.00929 0.00050
O17 0.01795 0.02409 0.00516
O18 0.00734 0.00014 0.00014
O19 0.00010 -0.00051 -0.00024
O20 0.00065 0.00054 0.00057
O21 0.00018 0.00117 0.00010
O22 0.00526 0.00554 0.00649
O23 -0.00026 0.00546 0.00024
O24 0.00145 0.00006 0.00047
O25 -0.00004 0.00114 -0.00159
O26 -0.00005 0.00041 0.00207
O27 -0.00038 -0.00040 -0.00047
O28 0.01811 -0.02664 -0.00664
O29 0.03121 0.01432 -0.00443
O30 -0.31538 0.00393 -0.00409
O31 -0.00028 -0.00055 0.00157
O32 -0.00060 -0.00118 0.00103
O33 0.00003 -0.00014 0.00244
O34 0.00770 0.00803 -0.00833
O35 0.00445 -0.00504 -0.00518
O36 -0.01542 0.00052 -0.00052
K1 0.00324 -0.00004 -0.00282
K2 -0.00099 0.00193 0.00433
K3 -0.00102 -0.00120 0.00442
K4 0.00158 -0.00011 0.00090
K5 0.00295 -0.00060 -0.00311
K6 0.00317 -0.00029 0.00120
K7 -0.00101 0.00057 0.00044
K8 -0.00458 0.00059 -0.00331
Sb1 -0.01073 -0.02501 0.00228
Sb2 0.00061 0.00043 0.00046
Sb3 -0.01193 0.02276 -0.00412
Sb4 -0.00056 -0.00038 -0.00007
Sb5 -0.01219 0.01500 0.00717
Sb6 -0.00018 -0.00049 -0.00034
Sb7 -0.01010 -0.01441 -0.00473
Sb8 -0.00006 0.00133 0.00064
Sb9 0.11453 0.01637 0.04719
Sb10 0.00066 -0.00008 0.00129
Sb11 0.11769 -0.01969 -0.05027
Sb12 0.00123 0.00022 0.00146
Au1 -0.00067 0.00062 -0.00167
Au2 -0.00278 0.00025 -0.00081
Tl1 -0.00021 -0.00020 0.00256
Tl2 0.00008 0.00132 -0.00166

O30 moved by -0.01500 0.00000 0.00000
O1 -0.00146 -0.00167 -0.00042
O2 -0.00015 -0.00041 -0.00024
O3 -0.00068 -0.00005 0.00002
O4 -0.02863 0.01354 -0.00523
O5 0.00036 0.00889 0.00066
O6 -0.00703 0.00040 -0.00052
O7 0.00137 -0.00062 0.00060
O8 0.00061 0.00074 0.00128
O9 -0.00061 -0.00087 0.00087
O10 0.00010 0.00562 0.00128
O11 -0.00684 0.00829 -0.00924
O12 -0.00893 0.00000 0.00134
O13 0.00015 0.00010 -0.00089
O14 0.00005 -0.00024 -0.00025
O15 -0.00037 -0.00094 -0.00100
O16 0.00076 -0.00896 -0.00039
O17 -0.01913 -0.02419 -0.00827
O18 -0.00891 0.00011 0.00051
O19 -0.00022 -0.00083 -0.00006
O20 -0.00132 -0.00014 -0.00165
O21 0.00082 0.00044 -0.00048
O22 -0.00165 -0.00343 -0.00862
O23 -0.00051 -0.00487 -0.00180
O24 -0.00049 0.00029 0.00079
O25 0.00016 0.00126 -0.00160
O26 -0.00150 0.00032 0.00037
O27 -0.00025 -0.00025 -0.00132
O28 -0.02012 0.02444 0.00551
O29 -0.03039 -0.01390 0.00370
O30 0.31402 0.00097 0.01393
O31 -0.00114 -0.00030 0.00114
O32 -0.00040 -0.00060 0.00117
O33 0.00076 0.00168 0.00025
O34 -0.00734 -0.00805 0.01107
O35 -0.00304 0.00419 0.00827
O36 0.01643 0.00064 -0.00159
K1 -0.00217 0.00011 -0.00291
K2 0.00063 -0.00083 0.00145
K3 0.00018 0.00037 0.00253
K4 -0.00271 -0.00026 0.00098
K5 -0.00358 -0.00034 -0.00324
K6 -0.00238 -0.00045 0.00606
K7 0.00122 0.00027 -0.00200
K8 0.00495 0.00060 -0.00364
Sb1 0.01294 0.02274 -0.00794
Sb2 0.00080 -0.00035 -0.00085
Sb3 0.01191 -0.02479 0.00402
Sb4 0.00195 -0.00120 0.00040
Sb5 0.01128 -0.01252 -0.00806
Sb6 -0.00066 0.00138 0.00116
Sb7 0.01132 0.01157 0.00817
Sb8 -0.00075 0.00072 0.00111
Sb9 -0.12594 -0.01908 -0.05720
Sb10 0.00165 -0.00081 0.00255
Sb11 -0.10789 0.01815 0.04235
Sb12 -0.00093 0.00162 0.00269
Au1 -0.00057 0.00076 0.00261
Au2 0.00369 -0.00001 0.00069
Tl1 0.00003 -0.00003 0.00259
Tl2 0.00052 0.00081 -0.00267

O30 moved by 0.00745 0.01302 0.00000
O1 -0.00145 -0.00169 0.00141
O2 -0.00013 -0.00058 0.00020
O3 -0.00050 -0.00025 -0.00044
O4 0.00604 -0.00853 0.00139
O5 -0.00120 0.00034 -0.00126
O6 0.00324 0.00175 -0.00055
O7 -0.00059 -0.00169 0.00159
O8 0.00023 0.00103 0.00054
O9 0.00031 -0.00103 -0.00007
O10 0.00030 0.00097 -0.00075
O11 -0.00317 -0.00389 -0.00154
O12 0.00455 0.00113 0.00066
O13 0.00036 -0.00012 -0.00049
O14 0.00038 0.00045 -0.00016
O15 -0.00069 -0.00116 -0.00024
O16 0.00184 0.00993 -0.00052
O17 0.02403 0.02233 0.00666
O18 0.00319 0.00169 0.00059
O19 0.00020 -0.00014 -0.00018
O20 0.00024 0.00001 0.00028
O21 0.00117 0.00119 0.00119
O22 0.00433 0.00241 0.00463
O23 -0.00025 0.00545 -0.00048
O24 0.00089 0.00166 0.00077
O25 0.00006 0.00170 -0.00094
O26 -0.00072 0.00077 0.00344
O27 -0.00035 -0.00006 -0.00054
O28 -0.00935 -0.00123 0.00111
O29 0.02372 0.00518 -0.00247
O30 -0.15321 -0.09845 -0.07815
O31 -0.00081 -0.00035 0.00202
O32 -0.00112 -0.00004 0.00256
O33 0.00000 0.00050 0.00166
O34 0.01102 0.00378 -0.00932
O35 0.00134 -0.00405 0.00045
O36 -0.00764 0.00147 0.02738
K1 0.00171 0.01295 0.00537
K2 0.00032 0.00071 0.00297
K3 -0.00141 -0.00184 0.00427
K4 0.00046 -0.00029 0.00229
K5 0.00112 -0.00407 -0.00072
K6 0.00148 0.00212 0.00200
K7 -0.00046 0.00092 0.00027
K8 -0.00209 0.00161 -0.00352
Sb1 -0.00921 -0.01912 -0.00030
Sb2 0.00097 0.00170 -0.00062
Sb3 -0.00171 0.00437 -0.00226
Sb4 0.00092 0.00053 -0.00103
Sb5 -0.00166 -0.00059 -0.00241
Sb6 -0.00144 0.00003 -0.00056
Sb7 -0.00844 -0.01600 -0.00616
Sb8 -0.00011 0.00091 -0.00108
Sb9 0.08172 0.04745 0.04556
Sb10 0.00129 -0.00240 0.00054
Sb11 0.03110 0.03054 -0.00154
Sb12 0.00045 -0.00001 0.00182
Au1 -0.00047 0.00058 -0.00100
Au2 -0.00096 -0.00050 -0.00496
Tl1 -0.00016 -0.00087 0.00288
Tl2 0.00032 0.00084 -0.00226

O30 moved by -0.00745 -0.01302 0.00000
O1 -0.00162 -0.00150 -0.00048
O2 0.00012 -0.00042 -0.00066
O3 -0.00039 0.00022 -0.00034
O4 -0.00650 0.00794 -0.00237
O5 0.00175 -0.00159 0.00094
O6 -0.00356 -0.00144 -0.00100
O7 0.00105 0.00016 -0.00072
O8 0.00023 0.00117 0.00139
O9 -0.00006 -0.00049 0.00005
O10 0.00024 0.00046 0.00070
O11 0.00348 0.00417 0.00061
O12 -0.00432 -0.00118 0.00199
O13 0.00016 0.00042 -0.00095
O14 0.00003 -0.00047 -0.00048
O15 -0.00064 -0.00080 -0.00118
O16 -0.00074 -0.00963 0.00061
O17 -0.02575 -0.02265 -0.00987
O18 -0.00488 -0.00144 0.00007
O19 -0.00031 -0.00121 -0.00013
O20 -0.00091 0.00040 -0.00138
O21 -0.00016 0.00042 -0.00156
O22 -0.00070 -0.00026 -0.00677
O23 -0.00050 -0.00489 -0.00109
O24 0.00006 -0.00130 0.00049
O25 0.00007 0.00070 -0.00224
O26 -0.00083 -0.00005 -0.00105
O27 -0.00028 -0.00058 -0.00125
O28 0.00707 -0.00033 -0.00223
O29 -0.02339 -0.00511 0.00176
O30 0.15695 0.09685 0.07710
O31 -0.00060 -0.00049 0.00067
O32 0.00011 -0.00172 -0.00035
O33 0.00078 0.00105 0.00101
O34 -0.01053 -0.00392 0.01204
O35 0.00007 0.00317 0.00269
O36 0.00888 -0.00033 -0.03010
K1 -0.00074 -0.01215 -0.01045
K2 -0.00067 0.00040 0.00284
K3 0.00057 0.00100 0.00268
K4 -0.00158 -0.00008 -0.00041
K5 -0.00179 0.00318 -0.00566
K6 -0.00077 -0.00282 0.00520
K7 0.00067 -0.00009 -0.00185
K8 0.00247 -0.00044 -0.00340
Sb1 0.01131 0.01703 -0.00544
Sb2 0.00047 -0.00162 0.00021
Sb3 0.00166 -0.00626 0.00209
Sb4 0.00045 -0.00213 0.00138
Sb5 0.00092 0.00300 0.00142
Sb6 0.00059 0.00086 0.00139
Sb7 0.00974 0.01319 0.00969
Sb8 -0.00071 0.00114 0.00279
Sb9 -0.08879 -0.04735 -0.05175
Sb10 0.00102 0.00152 0.00331
Sb11 -0.03043 -0.02905 0.00071
Sb12 -0.00015 0.00186 0.00233
Au1 -0.00078 0.00080 0.00194
Au2 0.00190 0.00075 0.00490
Tl1 -0.00003 0.00067 0.00224
Tl2 0.00027 0.00129 -0.00208

O30 moved by 0.00335 -0.00012 0.01462
O1 -0.00104 -0.00181 0.00318
O2 -0.00079 -0.00018 0.00218
O3 -0.00109 -0.00051 0.00108
O4 -0.00240 -0.00006 -0.00697
O5 -0.00090 -0.00264 -0.00348
O6 0.00141 0.00032 -0.00285
O7 -0.00105 0.00002 0.00521
O8 0.00008 0.00045 0.00334
O9 -0.00069 -0.00115 0.00138
O10 -0.00032 -0.00157 -0.00268
O11 0.01124 -0.00607 0.00008
O12 0.00200 -0.00002 -0.00193
O13 0.00049 -0.00037 0.00123
O14 0.00009 0.00031 0.00116
O15 -0.00024 -0.00110 0.00114
O16 0.00166 0.00269 -0.00296
O17 -0.00046 0.00060 -0.00681
O18 0.00110 0.00025 -0.00128
O19 -0.00007 -0.00070 0.00110
O20 0.00135 0.00061 0.00204
O21 0.00137 0.00131 0.00212
O22 0.00569 0.00555 -0.00041
O23 0.00024 0.00015 -0.00293
O24 0.00083 0.00011 -0.00071
O25 0.00002 0.00217 0.00025
O26 -0.00143 0.00031 0.00672
O27 0.00016 -0.00033 0.00110
O28 0.00844 -0.01297 -0.00930
O29 0.01688 0.00726 -0.00893
O30 -0.07686 -0.08007 -0.22923
O31 -0.00101 -0.00018 0.00368
O32 -0.00096 0.00040 0.00338
O33 0.00081 -0.00067 0.00406
O34 -0.00799 -0.00242 -0.00184
O35 -0.00175 0.00218 -0.00160
O36 -0.00389 0.02460 0.05556
K1 0.00108 0.00849 0.00515
K2 0.00078 0.00039 0.00269
K3 -0.00046 -0.00101 0.00332
K4 -0.00010 0.00124 -0.00051
K5 0.00052 0.00400 -0.00336
K6 -0.00074 0.00009 0.00146
K7 0.00037 0.00032 -0.00144
K8 -0.00114 0.00083 -0.00320
Sb1 0.00106 -0.00557 0.00978
Sb2 0.00272 0.00189 -0.00544
Sb3 -0.00566 0.00603 0.01025
Sb4 0.00230 0.00175 -0.00453
Sb5 -0.00309 0.00331 0.00722
Sb6 -0.00166 0.00018 -0.00309
Sb7 -0.00236 -0.00581 0.00611
Sb8 -0.00045 -0.00143 -0.00427
Sb9 0.09164 0.02759 0.10373
Sb10 -0.00001 -0.00337 -0.00305
Sb11 -0.03581 0.02024 0.07890
Sb12 -0.00001 0.00122 -0.00181
Au1 -0.00055 0.00074 -0.00102
Au2 0.00010 0.00248 -0.01167
Tl1 -0.00011 -0.00079 0.00212
Tl2 0.00063 0.00072 -0.00341

O30 moved by -0.00335 0.00012 -0.01462
O1 -0.00203 -0.00138 -0.00224
O2 0.00078 -0.00081 -0.00263
O3 0.00021 0.00048 -0.00185
O4 0.00208 -0.00066 0.00602
O5 0.00145 0.00138 0.00318
O6 -0.00176 -0.00002 0.00131
O7 0.00151 -0.00153 -0.00432
O8 0.00037 0.00174 -0.00141
O9 0.00093 -0.00037 -0.00141
O10 0.00085 0.00300 0.00266
O11 -0.01121 0.00645 -0.00107
O12 -0.00183 -0.00004 0.00464
O13 0.00003 0.00068 -0.00267
O14 0.00032 -0.00032 -0.00179
O15 -0.00108 -0.00086 -0.00257
O16 -0.00057 -0.00236 0.00304
O17 -0.00042 -0.00018 0.00375
O18 -0.00267 0.00002 0.00195
O19 -0.00005 -0.00064 -0.00141
O20 -0.00200 -0.00019 -0.00314
O21 -0.00036 0.00031 -0.00251
O22 -0.00210 -0.00347 -0.00165
O23 -0.00103 0.00041 0.00142
O24 0.00013 0.00024 0.00200
O25 0.00011 0.00022 -0.00343
O26 -0.00011 0.00043 -0.00443
O27 -0.00080 -0.00032 -0.00289
O28 -0.01081 0.01141 0.00810
O29 -0.01699 -0.00717 0.00808
O30 0.08148 0.08182 0.23021
O31 -0.00038 -0.00068 -0.00102
O32 -0.00006 -0.00216 -0.00117
O33 -0.00003 0.00220 -0.00138
O34 0.00832 0.00222 0.00485
O35 0.00319 -0.00304 0.00475
O36 0.00518 -0.02469 -0.06006
K1 -0.00006 -0.00779 -0.01051
K2 -0.00112 0.00071 0.00314
K3 -0.00039 0.00016 0.00367
K4 -0.00104 -0.00162 0.00237
K5 -0.00115 -0.00489 -0.00294
K6 0.00165 -0.00087 0.00606
K7 -0.00016 0.00051 -0.00016
K8 0.00151 0.00035 -0.00368
Sb1 0.00122 0.00355 -0.01559
Sb2 -0.00127 -0.00179 0.00502
Sb3 0.00569 -0.00792 -0.01058
Sb4 -0.00097 -0.00337 0.00491
Sb5 0.00229 -0.00094 -0.00830
Sb6 0.00081 0.00069 0.00392
Sb7 0.00353 0.00295 -0.00282
Sb8 -0.00036 0.00345 0.00599
Sb9 -0.10181 -0.02965 -0.11017
Sb10 0.00232 0.00254 0.00693
Sb11 0.03825 -0.01911 -0.07987
Sb12 0.00033 0.00063 0.00596
Au1 -0.00069 0.00064 0.00192
Au2 0.00082 -0.00235 0.01180
Tl1 -0.00006 0.00061 0.00296
Tl2 -0.00005 0.00141 -0.00094

O31 moved by 0.01500 0.00000 0.00000
O1 0.00173 -0.00346 0.00035
O2 0.00285 0.00274 0.00021
O3 0.00802 0.00544 0.01118
O4 0.00025 0.00010 -0.00138
O5 0.00017 -0.00034 -0.00009
O6 -0.00005 0.00035 -0.00094
O7 0.00326 0.00106 0.00012
O8 0.00985 -0.00296 0.00149
O9 0.01666 0.01710 0.00355
O10 -0.00018 0.00066 -0.00013
O11 0.00050 -0.00004 -0.00082
O12 0.00016 0.00030 0.00093
O13 -0.00219 0.00180 0.00047
O14 0.00164 -0.00015 -0.00051
O15 -0.00036 -0.00112 -0.00010
O16 0.00095 -0.00073 -0.00156
O17 0.00027 0.00066 -0.00285
O18 -0.00190 -0.00013 -0.00084
O19 0.00310 0.00176 -0.00058
O20 -0.00482 -0.00624 -0.00229
O21 0.00043 -0.00093 0.00096
O22 0.00189 0.00126 -0.00168
O23 0.00010 0.00027 -0.00151
O24 0.00048 0.00005 0.00040
O25 -0.00493 0.00052 -0.00047
O26 -0.00201 -0.00784 -0.02966
O27 0.00187 0.00181 -0.00646
O28 -0.00142 -0.00087 0.00019
O29 -0.00077 -0.00024 -0.00055
O30 -0.00040 -0.00110 -0.00249
O31 -0.16323 -0.07752 0.07961
O32 -0.00460 0.00748 -0.00103
O33 0.03028 0.01105 -0.00646
O34 -0.00012 -0.00048 0.00125
O35 0.00011 -0.00032 0.00160
O36 0.00143 0.00039 -0.00362
K1 0.00093 0.00055 -0.00287
K2 -0.00044 -0.00191 0.00294
K3 0.01227 -0.00636 -0.00501
K4 -0.00062 0.00020 0.00097
K5 -0.00216 -0.00076 -0.00413
K6 -0.00189 0.00291 0.00109
K7 0.00026 0.00002 -0.00175
K8 0.00288 0.00047 -0.00204
Sb1 0.00048 -0.00047 -0.00199
Sb2 -0.01876 0.00068 -0.00368
Sb3 -0.00014 -0.00158 0.00069
Sb4 0.04016 0.00708 -0.00268
Sb5 0.00128 0.00104 -0.00059
Sb6 -0.00274 0.00036 0.00199
Sb7 0.00023 -0.00168 0.00363
Sb8 0.00304 -0.00304 0.00330
Sb9 -0.00317 0.00018 0.00036
Sb10 0.08604 0.04848 -0.04216
Sb11 0.00185 0.00189 -0.00004
Sb12 -0.01690 -0.00056 0.01105
Au1 -0.00051 0.00060 0.00061
Au2 -0.00193 -0.00072 0.00498
Tl1 0.00022 -0.00066 0.00392
Tl2 0.00058 0.00297 -0.00486

O31 moved by -0.01500 0.00000 0.00000
O1 -0.00481 0.00029 0.00063
O2 -0.00285 -0.00372 -0.00065
O3 -0.00883 -0.00538 -0.01176
O4 -0.00058 -0.00083 0.00039
O5 0.00039 -0.00095 -0.00023
O6 -0.00029 -0.00005 -0.00061
O7 -0.00278 -0.00257 0.00075
O8 -0.00943 0.00520 0.00045
O9 -0.01622 -0.01823 -0.00361
O10 0.00071 0.00076 0.00007
O11 -0.00025 0.00028 -0.00007
O12 0.00004 -0.00035 0.00174
O13 0.00270 -0.00156 -0.00197
O14 -0.00123 0.00011 -0.00011
O15 -0.00096 -0.00086 -0.00133
O16 0.00014 0.00107 0.00164
O17 -0.00127 -0.00027 -0.00031
O18 0.00033 0.00038 0.00149
O19 -0.00327 -0.00322 0.00028
O20 0.00424 0.00646 0.00111
O21 0.00061 0.00251 -0.00134
O22 0.00167 0.00082 -0.00044
O23 -0.00087 0.00032 -0.00003
O24 0.00048 0.00030 0.00087
O25 0.00512 0.00192 -0.00269
O26 0.00071 0.00871 0.03216
O27 -0.00242 -0.00244 0.00469
O28 -0.00074 -0.00085 -0.00139
O29 0.00066 0.00034 -0.00021
O30 -0.00125 -0.00037 -0.00164
O31 0.16465 0.08183 -0.07996
O32 0.00364 -0.00943 0.00323
O33 -0.03044 -0.00975 0.00916
O34 0.00048 0.00031 0.00168
O35 0.00136 -0.00057 0.00148
O36 -0.00043 0.00060 0.00094
K1 0.00014 -0.00031 -0.00272
K2 0.00010 0.00303 0.00287
K3 -0.01263 0.00510 0.01144
K4 -0.00050 -0.00057 0.00091
K5 0.00154 -0.00013 -0.00220
K6 0.00257 -0.00366 0.00612
K7 -0.00005 0.00081 0.00018
K8 -0.00250 0.00070 -0.00489
Sb1 0.00170 -0.00166 -0.00378
Sb2 0.02020 -0.00067 0.00324
Sb3 0.00015 -0.00030 -0.00090
Sb4 -0.03895 -0.00892 0.00283
Sb5 -0.00216 0.00144 -0.00033
Sb6 0.00190 0.00070 -0.00109
Sb7 0.00097 -0.00117 -0.00023
Sb8 -0.00391 0.00505 -0.00163
Sb9 0.00104 0.00011 -0.00293
Sb10 -0.08679 -0.05387 0.04962
Sb11 -0.00090 -0.00028 -0.00095
Sb12 0.01731 0.00248 -0.00705
Au1 -0.00075 0.00077 0.00031
Au2 0.00289 0.00095 -0.00495
Tl1 -0.00041 0.00045 0.00120
Tl2 0.00002 -0.00084 0.00051

O31 moved by 0.00745 0.01302 0.00000
O1 0.00153 -0.00338 -0.00039
O2 0.00433 0.00672 -0.00011
O3 0.01017 0.00076 0.01038
O4 0.00077 0.00041 -0.00173
O5 0.00071 -0.00005 0.00064
O6 -0.00003 0.00078 -0.00095
O7 0.00343 0.00469 0.00048
O8 0.00863 -0.00401 0.00038
O9 0.02848 0.01912 0.00593
O10 -0.00001 0.00064 0.00014
O11 0.00030 0.00030 -0.00081
O12 0.00019 0.00046 0.00114
O13 -0.00171 0.00504 0.00614
O14 0.00089 0.00118 -0.00031
O15 -0.00457 0.00142 0.00040
O16 0.00033 0.00039 -0.00008
O17 -0.00027 -0.00032 -0.00184
O18 -0.00141 -0.00091 0.00055
O19 0.00377 0.00624 -0.00029
O20 -0.01296 0.02930 0.00648
O21 -0.00756 0.00548 0.00040
O22 0.00171 0.00089 -0.00117
O23 0.00012 0.00037 -0.00137
O24 0.00055 0.00022 0.00072
O25 -0.00403 0.01176 -0.01240
O26 -0.00853 -0.01412 -0.00050
O27 0.00485 0.00078 -0.00800
O28 -0.00113 -0.00156 0.00004
O29 -0.00112 0.00031 -0.00142
O30 -0.00072 -0.00079 -0.00203
O31 -0.14815 -0.26171 0.00363
O32 0.00039 0.02721 -0.00511
O33 0.02881 0.00492 -0.00524
O34 -0.00002 0.00003 0.00131
O35 0.00063 -0.00086 0.00164
O36 0.00107 0.00094 -0.00196
K1 0.00134 -0.00128 -0.00417
K2 -0.00252 -0.00350 0.00288
K3 0.00046 0.00202 0.00381
K4 -0.00034 -0.00025 0.00060
K5 -0.00135 -0.00060 -0.00426
K6 0.00211 0.00269 0.00361
K7 -0.00025 -0.00001 -0.00204
K8 0.00173 0.00342 -0.00161
Sb1 0.00125 -0.00246 -0.00229
Sb2 -0.02459 0.00240 -0.00655
Sb3 -0.00058 -0.00252 0.00024
Sb4 0.03607 0.10071 0.04372
Sb5 0.00002 0.00175 -0.00140
Sb6 0.00544 -0.01643 -0.00740
Sb7 0.00061 -0.00097 0.00186
Sb8 0.01320 -0.01947 0.00635
Sb9 -0.00202 0.00083 -0.00040
Sb10 0.07571 0.09034 -0.04096
Sb11 0.00122 0.00214 -0.00020
Sb12 -0.01657 -0.00273 0.00979
Au1 -0.00065 0.00057 0.00052
Au2 -0.00124 -0.00296 0.00045
Tl1 -0.00058 -0.00057 0.00524
Tl2 0.00207 0.00426 -0.00248

O31 moved by -0.00745 -0.01302 0.00000
O1 -0.00459 0.00019 0.00137
O2 -0.00433 -0.00773 -0.00029
O3 -0.01097 -0.00088 -0.01097
O4 -0.00109 -0.00114 0.00072
O5 -0.00015 -0.00123 -0.00097
O6 -0.00032 -0.00047 -0.00061
O7 -0.00290 -0.00625 0.00038
O8 -0.00820 0.00618 0.00154
O9 -0.02749 -0.01999 -0.00595
O10 0.00053 0.00078 -0.00020
O11 -0.00005 -0.00007 -0.00009
O12 0.00001 -0.00050 0.00154
O13 0.00224 -0.00481 -0.00760
O14 -0.00048 -0.00119 -0.00031
O15 0.00326 -0.00339 -0.00181
O16 0.00076 -0.00003 0.00018
O17 -0.00073 0.00071 -0.00130
O18 -0.00015 0.00116 0.00012
O19 -0.00389 -0.00759 -0.00002
O20 0.01195 -0.02853 -0.00763
O21 0.00859 -0.00383 -0.00080
O22 0.00186 0.00118 -0.00095
O23 -0.00090 0.00022 -0.00016
O24 0.00041 0.00013 0.00056
O25 0.00430 -0.00942 0.00946
O26 0.00718 0.01478 0.00232
O27 -0.00542 -0.00140 0.00620
O28 -0.00102 -0.00016 -0.00124
O29 0.00100 -0.00021 0.00065
O30 -0.00093 -0.00070 -0.00210
O31 0.15318 0.25902 -0.01418
O32 -0.00152 -0.02983 0.00735
O33 -0.02854 -0.00328 0.00787
O34 0.00038 -0.00019 0.00162
O35 0.00083 -0.00003 0.00144
O36 -0.00006 0.00004 -0.00077
K1 -0.00028 0.00152 -0.00139
K2 0.00219 0.00460 0.00297
K3 -0.00147 -0.00276 0.00330
K4 -0.00078 -0.00012 0.00127
K5 0.00073 -0.00029 -0.00208
K6 -0.00145 -0.00338 0.00358
K7 0.00046 0.00084 0.00045
K8 -0.00133 -0.00214 -0.00540
Sb1 0.00094 0.00032 -0.00347
Sb2 0.02594 -0.00220 0.00602
Sb3 0.00059 0.00064 -0.00044
Sb4 -0.03337 -0.09392 -0.03682
Sb5 -0.00092 0.00071 0.00047
Sb6 -0.00630 0.01730 0.00819
Sb7 0.00059 -0.00188 0.00151
Sb8 -0.01416 0.02155 -0.00475
Sb9 -0.00014 -0.00051 -0.00215
Sb10 -0.08116 -0.09806 0.05189
Sb11 -0.00025 -0.00051 -0.00077
Sb12 0.01692 0.00459 -0.00570
Au1 -0.00060 0.00081 0.00038
Au2 0.00216 0.00317 -0.00037
Tl1 0.00040 0.00035 -0.00015
Tl2 -0.00148 -0.00214 -0.00189

O31 moved by 0.00335 -0.00012 0.01462
O1 -0.00064 -0.00265 -0.00197
O2 0.00092 0.00025 -0.00271
O3 0.00960 0.00683 0.00209
O4 -0.00158 -0.00096 0.00156
O5 0.00097 -0.00008 0.00152
O6 -0.00023 0.00015 0.00047
O7 0.00075 -0.00015 -0.00150
O8 0.00197 -0.00080 -0.00199
O9 -0.00337 -0.00275 -0.00658
O10 0.00077 0.00063 0.00172
O11 -0.00053 0.00059 0.00102
O12 0.00021 -0.00031 0.00322
O13 -0.00147 0.00536 -0.00206
O14 0.00073 -0.00018 -0.00197
O15 0.00026 -0.00101 -0.00292
O16 -0.00013 0.00073 0.00214
O17 -0.00135 -0.00050 0.00054
O18 -0.00144 0.00137 0.00506
O19 0.00059 -0.00001 -0.00210
O20 0.00132 -0.00817 -0.00826
O21 0.00081 0.00154 -0.00304
O22 0.00140 0.00061 0.00128
O23 -0.00124 0.00022 0.00107
O24 0.00073 0.00083 0.00323
O25 -0.00217 -0.00978 -0.00121
O26 -0.02544 0.01182 0.05378
O27 -0.00382 -0.00098 -0.00358
O28 -0.00013 -0.00134 0.00223
O29 0.00103 -0.00082 0.00193
O30 -0.00052 -0.00017 0.00016
O31 0.04165 -0.05273 -0.20442
O32 -0.00031 0.00956 -0.00668
O33 0.01462 0.00453 -0.00742
O34 0.00080 0.00035 0.00325
O35 0.00118 -0.00091 0.00377
O36 0.00077 0.00108 0.00390
K1 0.00048 -0.00103 -0.00341
K2 -0.00029 0.00032 0.00320
K3 -0.00488 0.00241 0.00928
K4 -0.00062 -0.00070 0.00020
K5 -0.00049 -0.00064 -0.00387
K6 -0.00408 0.00263 0.00278
K7 -0.00016 -0.00010 -0.00194
K8 0.00124 0.00182 -0.00404
Sb1 0.00155 -0.00064 -0.00650
Sb2 -0.00565 -0.00217 0.00954
Sb3 -0.00044 -0.00074 -0.00348
Sb4 0.01644 0.06502 0.08933
Sb5 -0.00236 0.00040 -0.00584
Sb6 0.00015 -0.00028 0.00681
Sb7 0.00301 -0.00151 -0.00313
Sb8 0.00103 0.00352 0.01198
Sb9 0.00173 -0.00085 -0.00580
Sb10 -0.03542 -0.03483 0.08034
Sb11 -0.00286 0.00060 -0.00564
Sb12 -0.00310 0.00028 0.01031
Au1 -0.00060 0.00061 -0.00026
Au2 -0.00062 0.00037 -0.01063
Tl1 0.00060 0.00077 0.00019
Tl2 -0.00140 0.00264 -0.00492

O31 moved by -0.00335 0.00012 -0.01462
O1 -0.00242 -0.00055 0.00288
O2 -0.00092 -0.00122 0.00223
O3 -0.01027 -0.00672 -0.00275
O4 0.00127 0.00025 -0.00256
O5 -0.00042 -0.00121 -0.00183
O6 -0.00011 0.00017 -0.00201
O7 -0.00029 -0.00136 0.00236
O8 -0.00149 0.00299 0.00390
O9 0.00361 0.00122 0.00654
O10 -0.00025 0.00078 -0.00178
O11 0.00077 -0.00034 -0.00191
O12 -0.00001 0.00026 -0.00054
O13 0.00199 -0.00508 0.00057
O14 -0.00031 0.00015 0.00131
O15 -0.00159 -0.00095 0.00147
O16 0.00122 -0.00039 -0.00205
O17 0.00035 0.00089 -0.00368
O18 -0.00010 -0.00114 -0.00443
O19 -0.00069 -0.00134 0.00177
O20 -0.00199 0.00843 0.00711
O21 0.00020 0.00007 0.00266
O22 0.00216 0.00146 -0.00340
O23 0.00046 0.00037 -0.00260
O24 0.00023 -0.00049 -0.00197
O25 0.00226 0.01207 -0.00196
O26 0.02293 -0.01071 -0.05002
O27 0.00322 0.00033 0.00172
O28 -0.00204 -0.00038 -0.00343
O29 -0.00115 0.00093 -0.00270
O30 -0.00114 -0.00129 -0.00425
O31 -0.04181 0.04785 0.20395
O32 -0.00069 -0.01127 0.00889
O33 -0.01370 -0.00291 0.01009
O34 -0.00044 -0.00050 -0.00032
O35 0.00029 0.00001 -0.00070
O36 0.00025 -0.00009 -0.00649
K1 0.00059 0.00127 -0.00220
K2 -0.00006 0.00079 0.00258
K3 0.00421 -0.00333 -0.00236
K4 -0.00051 0.00031 0.00169
K5 -0.00014 -0.00025 -0.00251
K6 0.00480 -0.00335 0.00436
K7 0.00036 0.00093 0.00037
K8 -0.00082 -0.00047 -0.00311
Sb1 0.00062 -0.00151 0.00073
Sb2 0.00708 0.00223 -0.00983
Sb3 0.00045 -0.00115 0.00325
Sb4 -0.01436 -0.06184 -0.08705
Sb5 0.00149 0.00210 0.00494
Sb6 -0.00100 0.00123 -0.00587
Sb7 -0.00184 -0.00132 0.00652
Sb8 -0.00180 -0.00156 -0.01017
Sb9 -0.00382 0.00114 0.00321
Sb10 0.03623 0.03281 -0.07646
Sb11 0.00379 0.00099 0.00463
Sb12 0.00331 0.00156 -0.00603
Au1 -0.00064 0.00076 0.00120
Au2 0.00147 -0.00015 0.01051
Tl1 -0.00077 -0.00097 0.00494
Tl2 0.00199 -0.00049 0.00060

O32 moved by 0.01500 0.00000 0.00000
O1 0.00069 -0.00417 -0.00021
O2 -0.00496 -0.00003 -0.00123
O3 -0.00043 0.00021 -0.00128
O4 -0.00077 0.00052 0.00067
O5 -0.00074 -0.00073 0.00130
O6 0.00122 0.00012 0.00100
O7 -0.00352 -0.01172 0.00280
O8 0.00354 -0.00135 0.00111
O9 -0.00013 0.00114 -0.00135
O10 0.00001 0.00042 0.00027
O11 -0.00019 0.00016 0.00008
O12 0.00038 0.00015 0.00195
O13 0.00186 0.00024 -0.00048
O14 0.00430 0.00210 -0.00005
O15 0.00250 -0.00315 0.00476
O16 0.00130 0.00024 -0.00080
O17 -0.00024 0.00055 -0.00163
O18 -0.00137 0.00036 0.00018
O19 0.00978 0.00313 -0.00106
O20 0.00308 -0.00253 -0.00042
O21 0.03420 -0.00903 0.00873
O22 0.00178 0.00129 -0.00108
O23 -0.00045 0.00033 -0.00042
O24 0.00027 0.00013 0.00108
O25 -0.00422 0.01429 0.02951
O26 -0.00286 -0.00124 -0.00021
O27 0.00622 -0.00680 -0.01111
O28 -0.00117 -0.00151 0.00018
O29 0.00031 -0.00014 -0.00042
O30 -0.00093 -0.00139 -0.00250
O31 -0.00484 0.00296 0.00249
O32 -0.15477 0.05985 -0.07167
O33 0.01503 -0.01425 -0.00293
O34 0.00030 -0.00021 0.00150
O35 0.00044 -0.00042 0.00207
O36 0.00054 0.00046 -0.00144
K1 0.00392 -0.00058 -0.00274
K2 0.01498 0.00759 0.01291
K3 -0.00278 -0.00390 0.00600
K4 -0.00089 -0.00015 0.00047
K5 -0.00210 0.00020 -0.00446
K6 -0.00001 0.00225 0.00356
K7 0.00014 0.00026 -0.00088
K8 -0.00016 -0.00028 -0.00352
Sb1 -0.00101 -0.00084 -0.00316
Sb2 0.00548 0.00387 -0.00236
Sb3 0.00018 -0.00126 -0.00214
Sb4 -0.00139 -0.00055 -0.00071
Sb5 0.00076 0.00211 -0.00168
Sb6 -0.01846 0.00161 -0.00792
Sb7 0.00053 -0.00241 0.00218
Sb8 0.06825 -0.02717 0.03814
Sb9 -0.00011 -0.00042 -0.00155
Sb10 0.04537 -0.01238 0.00386
Sb11 0.00028 0.00155 -0.00085
Sb12 -0.01951 0.00045 0.00567
Au1 -0.00034 0.00068 0.00098
Au2 0.00036 0.00005 0.00016
Tl1 0.00183 -0.00037 0.00272
Tl2 -0.00150 -0.00029 -0.00404

O32 moved by -0.01500 0.00000 0.00000
O1 -0.00377 0.00100 0.00116
O2 0.00490 -0.00090 0.00079
O3 -0.00047 -0.00024 0.00050
O4 0.00045 -0.00126 -0.00167
O5 0.00130 -0.00055 -0.00162
O6 -0.00156 0.00019 -0.00257
O7 0.00393 0.01005 -0.00192
O8 -0.00309 0.00356 0.00082
O9 0.00037 -0.00268 0.00133
O10 0.00052 0.00100 -0.00033
O11 0.00044 0.00009 -0.00097
O12 -0.00017 -0.00020 0.00072
O13 -0.00134 0.00004 -0.00095
O14 -0.00388 -0.00209 -0.00054
O15 -0.00394 0.00121 -0.00617
O16 -0.00022 0.00011 0.00088
O17 -0.00076 -0.00016 -0.00152
O18 -0.00020 -0.00012 0.00047
O19 -0.00987 -0.00443 0.00077
O20 -0.00369 0.00284 -0.00067
O21 -0.03220 0.01041 -0.00905
O22 0.00178 0.00078 -0.00105
O23 -0.00033 0.00026 -0.00112
O24 0.00068 0.00022 0.00018
O25 0.00402 -0.01178 -0.03257
O26 0.00132 0.00191 0.00254
O27 -0.00691 0.00624 0.00953
O28 -0.00099 -0.00021 -0.00138
O29 -0.00043 0.00023 -0.00035
O30 -0.00072 -0.00009 -0.00162
O31 0.00339 -0.00396 0.00014
O32 0.15142 -0.05764 0.07142
O33 -0.01441 0.01613 0.00560
O34 0.00005 0.00005 0.00142
O35 0.00103 -0.00048 0.00100
O36 0.00047 0.00052 -0.00125
K1 -0.00282 0.00077 -0.00293
K2 -0.01595 -0.00696 -0.00776
K3 0.00196 0.00303 0.00099
K4 -0.00023 -0.00023 0.00140
K5 0.00147 -0.00111 -0.00188
K6 0.00071 -0.00296 0.00364
K7 0.00006 0.00058 -0.00069
K8 0.00054 0.00148 -0.00339
Sb1 0.00320 -0.00130 -0.00260
Sb2 -0.00401 -0.00384 0.00190
Sb3 -0.00018 -0.00063 0.00194
Sb4 0.00274 -0.00091 0.00110
Sb5 -0.00165 0.00037 0.00076
Sb6 0.01755 -0.00066 0.00860
Sb7 0.00067 -0.00044 0.00122
Sb8 -0.06657 0.02601 -0.03316
Sb9 -0.00201 0.00072 -0.00102
Sb10 -0.04287 0.01126 -0.00026
Sb11 0.00066 0.00007 -0.00013
Sb12 0.01983 0.00130 -0.00158
Au1 -0.00092 0.00070 -0.00006
Au2 0.00055 0.00016 -0.00016
Tl1 -0.00202 0.00017 0.00241
Tl2 0.00213 0.00243 -0.00027

O32 moved by 0.00745 0.01302 0.00000
O1 -0.00282 0.00180 -0.00053
O2 -0.00146 0.00901 -0.01011
O3 0.00333 0.00274 -0.00058
O4 -0.00025 0.00045 0.00096
O5 -0.00013 -0.00209 0.00103
O6 0.00093 -0.00016 0.00097
O7 -0.00709 0.02123 -0.00311
O8 -0.00041 0.00515 0.00107
O9 0.00762 0.00540 -0.00092
O10 0.00041 0.00040 0.00065
O11 -0.00014 0.00011 0.00007
O12 0.00028 -0.00021 0.00209
O13 0.00127 0.00122 -0.00068
O14 0.00048 -0.00011 -0.00116
O15 -0.00318 -0.00254 -0.00179
O16 0.00050 -0.00067 0.00039
O17 -0.00026 0.00071 -0.00158
O18 -0.00075 0.00007 -0.00043
O19 0.00151 -0.00179 -0.00152
O20 -0.00061 0.00379 -0.00042
O21 0.00398 -0.00610 0.00144
O22 0.00182 0.00124 -0.00103
O23 -0.00074 0.00022 0.00011
O24 0.00046 -0.00012 0.00091
O25 0.00892 -0.00671 0.03160
O26 -0.00107 0.00443 0.00717
O27 -0.00268 -0.00482 -0.00179
O28 -0.00136 -0.00079 -0.00060
O29 -0.00007 0.00034 -0.00015
O30 -0.00113 -0.00007 -0.00107
O31 0.00469 0.02600 0.00978
O32 -0.02409 -0.17686 -0.09626
O33 -0.00965 0.00214 0.00370
O34 0.00029 -0.00004 0.00159
O35 0.00060 -0.00015 0.00188
O36 0.00030 0.00082 -0.00014
K1 0.00190 0.00264 -0.00400
K2 0.01344 0.00951 0.01250
K3 -0.00445 -0.00110 0.00591
K4 -0.00060 -0.00011 0.00084
K5 -0.00038 0.00015 -0.00303
K6 0.00225 -0.00190 0.00355
K7 -0.00059 0.00004 0.00014
K8 -0.00057 -0.00119 -0.00270
Sb1 0.00000 -0.00092 -0.00383
Sb2 -0.00898 -0.01770 0.00340
Sb3 0.00015 -0.00038 -0.00231
Sb4 -0.00683 -0.01481 -0.00649
Sb5 0.00032 0.00245 -0.00083
Sb6 -0.00173 -0.00107 -0.00070
Sb7 -0.00003 -0.00138 0.00175
Sb8 0.01839 0.03967 0.00868
Sb9 -0.00030 -0.00120 -0.00263
Sb10 0.00298 0.09941 0.05337
Sb11 0.00066 -0.00006 -0.00145
Sb12 0.00571 0.00274 0.00007
Au1 -0.00050 0.00086 0.00110
Au2 0.00074 -0.00009 -0.00171
Tl1 0.00080 0.00056 0.00073
Tl2 -0.00189 -0.00011 -0.00389

O32 moved by -0.00745 -0.01302 0.00000
O1 -0.00024 -0.00500 0.00149
O2 0.00150 -0.01008 0.00984
O3 -0.00419 -0.00278 -0.00016
O4 -0.00007 -0.00117 -0.00196
O5 0.00070 0.00080 -0.00135
O6 -0.00128 0.00048 -0.00253
O7 0.00779 -0.02307 0.00396
O8 0.00087 -0.00297 0.00086
O9 -0.00733 -0.00692 0.00091
O10 0.00012 0.00102 -0.00071
O11 0.00039 0.00013 -0.00096
O12 -0.00007 0.00017 0.00058
O13 -0.00077 -0.00090 -0.00076
O14 -0.00008 0.00008 0.00053
O15 0.00179 0.00061 0.00030
O16 0.00059 0.00101 -0.00030
O17 -0.00074 -0.00032 -0.00157
O18 -0.00081 0.00017 0.00107
O19 -0.00167 0.00043 0.00122
O20 -0.00011 -0.00328 -0.00067
O21 -0.00317 0.00773 -0.00189
O22 0.00174 0.00083 -0.00109
O23 -0.00004 0.00037 -0.00165
O24 0.00049 0.00047 0.00034
O25 -0.00881 0.00872 -0.03454
O26 -0.00051 -0.00379 -0.00475
O27 0.00206 0.00410 0.00003
O28 -0.00080 -0.00093 -0.00060
O29 -0.00005 -0.00024 -0.00062
O30 -0.00052 -0.00139 -0.00304
O31 -0.00589 -0.02607 -0.00698
O32 0.02608 0.17044 0.09509
O33 0.01024 -0.00054 -0.00101
O34 0.00007 -0.00011 0.00134
O35 0.00087 -0.00075 0.00119
O36 0.00072 0.00016 -0.00253
K1 -0.00083 -0.00240 -0.00160
K2 -0.01447 -0.00861 -0.00729
K3 0.00358 0.00030 0.00108
K4 -0.00052 -0.00027 0.00105
K5 -0.00024 -0.00104 -0.00332
K6 -0.00153 0.00117 0.00365
K7 0.00080 0.00079 -0.00171
K8 0.00094 0.00237 -0.00419
Sb1 0.00219 -0.00122 -0.00194
Sb2 0.01033 0.01783 -0.00385
Sb3 -0.00015 -0.00151 0.00211
Sb4 0.00821 0.01310 0.00669
Sb5 -0.00121 0.00003 -0.00008
Sb6 0.00103 0.00187 0.00158
Sb7 0.00122 -0.00146 0.00164
Sb8 -0.01931 -0.03754 -0.00713
Sb9 -0.00182 0.00150 0.00006
Sb10 -0.00290 -0.09544 -0.04573
Sb11 0.00028 0.00167 0.00045
Sb12 -0.00541 -0.00083 0.00402
Au1 -0.00076 0.00051 -0.00018
Au2 0.00017 0.00030 0.00169
Tl1 -0.00099 -0.00077 0.00441
Tl2 0.00250 0.00226 -0.00043

O32 moved by 0.00335 -0.00012 0.01462
O1 -0.00116 -0.00249 -0.00198
O2 -0.00050 -0.01104 -0.00090
O3 -0.00185 0.00027 -0.00315
O4 -0.00039 0.00103 0.00196
O5 0.00153 -0.00127 0.00587
O6 0.00148 0.00026 0.00201
O7 -0.00181 0.00455 -0.00652
O8 0.00141 0.00046 -0.00093
O9 -0.00064 0.00075 -0.00385
O10 0.00139 -0.00013 0.00329
O11 -0.00022 0.00058 0.00135
O12 0.00046 -0.00013 0.00360
O13 0.00072 0.00030 -0.00192
O14 0.00092 -0.00059 -0.00265
O15 0.00592 -0.00335 -0.00042
O16 -0.00064 -0.00062 0.00253
O17 -0.00042 0.00022 -0.00020
O18 -0.00164 -0.00028 0.00284
O19 0.00306 -0.00073 -0.00381
O20 0.00067 -0.00054 -0.00235
O21 0.00186 -0.00056 -0.00592
O22 0.00195 0.00119 0.00107
O23 -0.00165 -0.00004 0.00213
O24 0.00045 -0.00002 0.00350
O25 0.02899 0.02534 0.05916
O26 -0.00038 0.00535 0.00079
O27 -0.00719 0.00418 -0.00351
O28 -0.00101 -0.00203 0.00131
O29 -0.00002 0.00030 0.00077
O30 -0.00091 0.00077 0.00014
O31 -0.00379 -0.00582 -0.00587
O32 -0.10706 -0.05301 -0.24952
O33 0.01090 -0.00808 -0.00743
O34 0.00021 0.00002 0.00276
O35 0.00018 -0.00021 0.00394
O36 0.00045 0.00105 0.00111
K1 0.00201 -0.00085 -0.00280
K2 0.01219 0.00703 0.01395
K3 0.00305 0.00109 0.00440
K4 -0.00083 0.00006 -0.00016
K5 -0.00178 0.00054 -0.00387
K6 0.00049 0.00015 0.00418
K7 0.00058 0.00023 -0.00205
K8 -0.00022 0.00022 -0.00365
Sb1 0.00046 -0.00120 -0.00673
Sb2 0.00170 0.00447 0.01009
Sb3 -0.00205 -0.00201 -0.00614
Sb4 -0.00028 -0.00177 0.00655
Sb5 -0.00006 0.00418 -0.00688
Sb6 -0.00632 0.00075 0.00461
Sb7 0.00164 -0.00107 -0.00234
Sb8 0.05808 -0.03186 0.09825
Sb9 -0.00057 -0.00195 -0.00519
Sb10 0.00413 0.06740 0.10181
Sb11 0.00070 0.00053 -0.00416
Sb12 -0.00211 -0.00110 0.01379
Au1 -0.00019 0.00082 -0.00034
Au2 0.00063 -0.00001 -0.00168
Tl1 0.00189 0.00036 -0.00364
Tl2 -0.00442 -0.00166 -0.00717

O32 moved by -0.00335 0.00012 -0.01462
O1 -0.00189 -0.00071 0.00288
O2 0.00048 0.00994 0.00047
O3 0.00094 -0.00028 0.00234
O4 0.00006 -0.00178 -0.00296
O5 -0.00099 -0.00002 -0.00623
O6 -0.00184 0.00005 -0.00357
O7 0.00227 -0.00603 0.00738
O8 -0.00093 0.00173 0.00284
O9 0.00087 -0.00228 0.00383
O10 -0.00087 0.00155 -0.00337
O11 0.00048 -0.00035 -0.00224
O12 -0.00026 0.00008 -0.00093
O13 -0.00020 0.00001 0.00045
O14 -0.00049 0.00056 0.00199
O15 -0.00725 0.00139 -0.00105
O16 0.00174 0.00097 -0.00243
O17 -0.00058 0.00016 -0.00294
O18 0.00009 0.00054 -0.00219
O19 -0.00318 -0.00061 0.00351
O20 -0.00135 0.00094 0.00124
O21 -0.00100 0.00224 0.00544
O22 0.00161 0.00088 -0.00319
O23 0.00087 0.00063 -0.00366
O24 0.00052 0.00036 -0.00223
O25 -0.02767 -0.02192 -0.06011
O26 -0.00118 -0.00464 0.00153
O27 0.00658 -0.00483 0.00164
O28 -0.00115 0.00032 -0.00249
O29 -0.00010 -0.00021 -0.00153
O30 -0.00074 -0.00226 -0.00425
O31 0.00234 0.00473 0.00847
O32 0.10192 0.05197 0.24540
O33 -0.01004 0.00959 0.01014
O34 0.00015 -0.00018 0.00017
O35 0.00128 -0.00068 -0.00086
O36 0.00056 -0.00007 -0.00380
K1 -0.00082 0.00098 -0.00302
K2 -0.01330 -0.00638 -0.00858
K3 -0.00388 -0.00192 0.00251
K4 -0.00030 -0.00043 0.00206
K5 0.00116 -0.00144 -0.00251
K6 0.00021 -0.00086 0.00298
K7 -0.00037 0.00060 0.00049
K8 0.00059 0.00097 -0.00329
Sb1 0.00172 -0.00092 0.00095
Sb2 -0.00030 -0.00441 -0.01041
Sb3 0.00207 0.00015 0.00594
Sb4 0.00168 0.00024 -0.00606
Sb5 -0.00082 -0.00173 0.00597
Sb6 0.00553 0.00013 -0.00368
Sb7 -0.00046 -0.00179 0.00573
Sb8 -0.05409 0.02954 -0.09276
Sb9 -0.00155 0.00226 0.00261
Sb10 -0.00278 -0.06475 -0.09673
Sb11 0.00025 0.00108 0.00317
Sb12 0.00227 0.00295 -0.00956
Au1 -0.00106 0.00055 0.00130
Au2 0.00028 0.00022 0.00170
Tl1 -0.00202 -0.00057 0.00875
Tl2 0.00492 0.00375 0.00279

O33 moved by 0.01500 0.00000 0.00000
O1 0.00088 -0.00517 -0.00919
O2 0.00012 -0.00412 0.00067
O3 0.00710 -0.00013 -0.00042
O4 -0.00003 -0.00055 -0.00069
O5 -0.00030 -0.00100 -0.00098
O6 -0.00053 0.00128 0.00020
O7 0.00015 -0.00956 0.00065
O8 0.03334 -0.01450 -0.00641
O9 0.00725 -0.00054 0.00000
O10 -0.00010 0.00066 -0.00035
O11 -0.00005 -0.00001 -0.00056
O12 0.00019 0.00010 0.00178
O13 0.00031 0.00364 -0.00169
O14 0.00417 0.00339 -0.00706
O15 0.00036 -0.00094 -0.00073
O16 0.00112 0.00035 0.00021
O17 0.00028 -0.00020 -0.00080
O18 0.00001 -0.00001 -0.00064
O19 0.01564 0.02135 -0.00813
O20 -0.00053 0.00905 -0.00079
O21 0.00730 0.00086 -0.00020
O22 0.00145 0.00123 -0.00199
O23 -0.00041 0.00061 -0.00054
O24 0.00077 0.00007 0.00040
O25 0.00441 -0.00199 0.00549
O26 0.00174 0.00480 0.01145
O27 -0.02476 -0.00111 0.00178
O28 -0.00225 -0.00084 -0.00093
O29 -0.00008 0.00041 -0.00047
O30 -0.00118 -0.00097 -0.00154
O31 0.03013 0.01543 0.00908
O32 0.01430 -0.02099 0.00830
O33 -0.26264 0.00906 -0.01617
O34 0.00031 0.00017 0.00155
O35 0.00092 -0.00054 0.00155
O36 -0.00033 0.00053 0.00016
K1 -0.00008 0.00089 -0.00178
K2 0.00291 0.00053 0.00305
K3 -0.00507 -0.00035 0.00366
K4 -0.00058 -0.00050 0.00105
K5 0.00322 -0.00043 -0.00440
K6 0.00261 -0.00010 0.00341
K7 -0.00020 0.00052 -0.00084
K8 -0.00072 -0.00084 -0.00183
Sb1 0.00029 -0.00190 -0.00339
Sb2 -0.00784 0.02177 0.00791
Sb3 0.00115 -0.00080 -0.00028
Sb4 -0.00760 -0.02180 -0.00834
Sb5 -0.00014 0.00137 0.00059
Sb6 -0.01022 -0.01122 0.00710
Sb7 -0.00101 -0.00223 0.00202
Sb8 -0.01031 0.01229 -0.00574
Sb9 0.00037 0.00122 -0.00192
Sb10 0.10989 -0.02564 0.04526
Sb11 0.00020 0.00043 -0.00097
Sb12 0.08303 0.01538 -0.02646
Au1 0.00062 -0.00019 0.00341
Au2 0.00217 0.00048 -0.00338
Tl1 0.00013 0.00018 0.00122
Tl2 -0.00187 0.00113 -0.00229

O33 moved by -0.01500 0.00000 0.00000
O1 -0.00392 0.00204 0.01030
O2 -0.00013 0.00313 -0.00111
O3 -0.00797 0.00011 -0.00029
O4 -0.00029 -0.00017 -0.00031
O5 0.00085 -0.00027 0.00066
O6 0.00020 -0.00097 -0.00176
O7 0.00036 0.00803 0.00021
O8 -0.03389 0.01703 0.00839
O9 -0.00700 -0.00090 -0.00003
O10 0.00060 0.00075 0.00027
O11 0.00030 0.00026 -0.00033
O12 0.00002 -0.00013 0.00089
O13 0.00021 -0.00332 0.00027
O14 -0.00367 -0.00336 0.00641
O15 -0.00169 -0.00102 -0.00069
O16 -0.00003 -0.00001 -0.00013
O17 -0.00127 0.00059 -0.00236
O18 -0.00158 0.00025 0.00128
O19 -0.01589 -0.02312 0.00780
O20 -0.00018 -0.00863 -0.00032
O21 -0.00629 0.00075 -0.00018
O22 0.00212 0.00084 -0.00012
O23 -0.00035 -0.00003 -0.00101
O24 0.00018 0.00027 0.00087
O25 -0.00437 0.00444 -0.00868
O26 -0.00332 -0.00401 -0.00884
O27 0.02404 0.00074 -0.00411
O28 0.00009 -0.00089 -0.00024
O29 -0.00004 -0.00032 -0.00028
O30 -0.00046 -0.00050 -0.00256
O31 -0.03060 -0.01590 -0.00634
O32 -0.01516 0.01880 -0.00610
O33 0.26196 -0.00117 0.00704
O34 0.00005 -0.00033 0.00138
O35 0.00054 -0.00036 0.00155
O36 0.00135 0.00045 -0.00281
K1 0.00115 -0.00064 -0.00380
K2 -0.00326 0.00052 0.00275
K3 0.00422 -0.00047 0.00334
K4 -0.00054 0.00012 0.00082
K5 -0.00396 -0.00048 -0.00208
K6 -0.00190 -0.00084 0.00394
K7 0.00040 0.00031 -0.00074
K8 0.00110 0.00200 -0.00505
Sb1 0.00188 -0.00023 -0.00238
Sb2 0.00921 -0.02182 -0.00844
Sb3 -0.00114 -0.00111 0.00007
Sb4 0.00901 0.02003 0.00855
Sb5 -0.00071 0.00112 -0.00152
Sb6 0.00939 0.01209 -0.00633
Sb7 0.00219 -0.00060 0.00139
Sb8 0.00947 -0.01024 0.00740
Sb9 -0.00249 -0.00093 -0.00066
Sb10 -0.09930 0.02133 -0.03498
Sb11 0.00073 0.00119 -0.00005
Sb12 -0.08928 -0.01635 0.03635
Au1 -0.00187 0.00157 -0.00252
Au2 -0.00125 -0.00026 0.00333
Tl1 -0.00027 -0.00040 0.00396
Tl2 0.00246 0.00102 -0.00208

O33 moved by 0.00745 0.01302 0.00000
O1 -0.00377 -0.00453 0.00159
O2 -0.00007 0.00000 0.00053
O3 0.00332 0.00052 0.00030
O4 -0.00029 0.00010 -0.00049
O5 -0.00027 -0.00094 -0.00027
O6 0.00011 0.00086 0.00006
O7 -0.00172 0.00030 0.00174
O8 0.00759 -0.00830 -0.00175
O9 0.00372 0.00096 -0.00011
O10 -0.00076 0.00027 -0.00100
O11 -0.00024 0.00047 -0.00060
O12 0.00042 0.00060 0.00113
O13 0.00036 0.00415 -0.00098
O14 0.00482 0.00130 -0.00617
O15 -0.00014 0.00049 -0.00091
O16 0.00093 0.00041 -0.00007
O17 -0.00018 -0.00034 -0.00120
O18 -0.00031 -0.00028 -0.00042
O19 0.02274 0.02099 -0.00956
O20 0.00135 0.00998 0.00052
O21 0.00404 0.00244 -0.00037
O22 0.00174 0.00100 -0.00119
O23 0.00007 0.00036 -0.00108
O24 0.00048 -0.00009 0.00035
O25 -0.00030 -0.00088 -0.00071
O26 0.00385 0.00162 0.01192
O27 -0.01348 0.00078 -0.03029
O28 -0.00134 -0.00188 -0.00211
O29 0.00069 0.00126 -0.00210
O30 -0.00180 -0.00067 -0.00290
O31 0.02363 0.00628 0.00640
O32 -0.00642 -0.00182 -0.00012
O33 -0.12291 -0.10757 0.08644
O34 0.00026 0.00040 0.00098
O35 0.00111 -0.00077 0.00102
O36 -0.00018 0.00039 -0.00076
K1 0.00113 -0.00068 -0.00276
K2 0.00136 -0.00311 0.00050
K3 -0.00276 0.00063 0.00355
K4 -0.00066 -0.00058 0.00124
K5 0.00181 0.00206 -0.00328
K6 0.00158 0.01667 -0.00694
K7 -0.00008 0.00011 -0.00076
K8 -0.00130 -0.00064 -0.00209
Sb1 -0.00025 -0.00300 -0.00245
Sb2 0.00006 0.00580 0.00204
Sb3 0.00075 -0.00172 -0.00028
Sb4 -0.00680 -0.01634 -0.00588
Sb5 -0.00038 0.00304 0.00072
Sb6 -0.00974 -0.01389 0.00826
Sb7 -0.00029 -0.00108 0.00236
Sb8 -0.00114 -0.00151 0.00202
Sb9 0.00067 0.00038 -0.00118
Sb10 0.02668 0.03180 -0.00653
Sb11 0.00020 0.00068 0.00111
Sb12 0.06048 0.05079 -0.03812
Au1 -0.00081 0.00060 0.00053
Au2 0.00212 0.00031 -0.00294
Tl1 0.00107 -0.00016 0.00497
Tl2 -0.00074 0.00200 -0.00188

O33 moved by -0.00745 -0.01302 0.00000
O1 0.00074 0.00136 -0.00064
O2 0.00006 -0.00098 -0.00099
O3 -0.00419 -0.00055 -0.00106
O4 -0.00004 -0.00083 -0.00051
O5 0.00083 -0.00034 -0.00004
O6 -0.00044 -0.00055 -0.00161
O7 0.00216 -0.00179 -0.00087
O8 -0.00724 0.01063 0.00368
O9 -0.00346 -0.00247 0.00008
O10 0.00128 0.00114 0.00093
O11 0.00048 -0.00022 -0.00030
O12 -0.00021 -0.00064 0.00154
O13 0.00017 -0.00387 -0.00042
O14 -0.00434 -0.00124 0.00556
O15 -0.00121 -0.00245 -0.00051
O16 0.00015 -0.00006 0.00015
O17 -0.00083 0.00073 -0.00195
O18 -0.00125 0.00053 0.00107
O19 -0.02353 -0.02305 0.00934
O20 -0.00199 -0.00961 -0.00161
O21 -0.00314 -0.00082 0.00000
O22 0.00182 0.00107 -0.00093
O23 -0.00084 0.00023 -0.00046
O24 0.00048 0.00043 0.00092
O25 0.00035 0.00329 -0.00254
O26 -0.00533 -0.00088 -0.00935
O27 0.01315 -0.00119 0.02868
O28 -0.00081 0.00015 0.00091
O29 -0.00080 -0.00115 0.00132
O30 0.00014 -0.00080 -0.00122
O31 -0.02460 -0.00716 -0.00373
O32 0.00530 0.00018 0.00227
O33 0.12880 0.10912 -0.08653
O34 0.00010 -0.00056 0.00195
O35 0.00036 -0.00013 0.00206
O36 0.00119 0.00059 -0.00191
K1 -0.00005 0.00091 -0.00284
K2 -0.00175 0.00422 0.00533
K3 0.00193 -0.00147 0.00342
K4 -0.00046 0.00020 0.00064
K5 -0.00250 -0.00296 -0.00315
K6 -0.00098 -0.01661 0.01349
K7 0.00028 0.00072 -0.00082
K8 0.00166 0.00182 -0.00481
Sb1 0.00242 0.00084 -0.00331
Sb2 0.00133 -0.00573 -0.00248
Sb3 -0.00075 -0.00017 0.00006
Sb4 0.00808 0.01478 0.00620
Sb5 -0.00050 -0.00055 -0.00164
Sb6 0.00900 0.01480 -0.00759
Sb7 0.00148 -0.00177 0.00104
Sb8 0.00047 0.00348 -0.00024
Sb9 -0.00277 -0.00008 -0.00139
Sb10 -0.02478 -0.03252 0.01002
Sb11 0.00075 0.00094 -0.00209
Sb12 -0.06467 -0.04969 0.04588
Au1 -0.00043 0.00077 0.00040
Au2 -0.00119 -0.00010 0.00290
Tl1 -0.00124 -0.00005 0.00018
Tl2 0.00134 0.00013 -0.00245

O33 moved by 0.00335 -0.00012 0.01462
O1 -0.00792 0.00086 -0.00130
O2 0.00069 -0.00101 -0.00229
O3 0.00117 0.00008 -0.00260
O4 -0.00027 -0.00023 0.00064
O5 0.00013 -0.00010 0.00266
O6 -0.00009 0.00191 0.00188
O7 0.00146 -0.00305 -0.00265
O8 0.01528 -0.00502 -0.00776
O9 0.00158 -0.00085 -0.00171
O10 0.00232 0.00120 0.00347
O11 0.00006 0.00030 0.00078
O12 -0.00012 -0.00056 0.00403
O13 -0.00037 0.00121 -0.00317
O14 -0.00436 -0.00311 -0.00252
O15 -0.00051 -0.00128 -0.00194
O16 0.00077 -0.00005 0.00158
O17 0.00105 -0.00066 0.00116
O18 -0.00157 0.00042 0.00156
O19 0.00710 0.00931 -0.00968
O20 -0.00157 0.00174 -0.00372
O21 0.00192 0.00050 -0.00194
O22 0.00215 0.00084 0.00149
O23 -0.00126 0.00012 0.00130
O24 0.00036 0.00035 0.00200
O25 0.00576 -0.00278 -0.00048
O26 0.00682 0.00501 0.00404
O27 -0.00300 -0.03527 0.05233
O28 -0.00236 -0.00174 0.00461
O29 -0.00058 -0.00105 0.00185
O30 0.00016 -0.00103 0.00054
O31 -0.00163 0.00008 -0.00401
O32 -0.00130 -0.00037 -0.00508
O33 -0.07210 0.10867 -0.23694
O34 0.00042 -0.00029 0.00298
O35 0.00010 -0.00059 0.00414
O36 0.00046 0.00096 0.00204
K1 0.00038 0.00069 -0.00281
K2 0.00052 -0.00384 0.00314
K3 -0.00167 -0.00055 0.00410
K4 -0.00036 -0.00023 0.00017
K5 -0.00060 -0.00070 -0.00386
K6 0.00078 -0.01071 0.01256
K7 0.00019 0.00077 -0.00159
K8 0.00126 0.00075 -0.00350
Sb1 0.00071 -0.00021 -0.00697
Sb2 0.00092 0.00390 0.01046
Sb3 0.00008 -0.00134 -0.00434
Sb4 -0.00341 -0.00619 0.00719
Sb5 0.00133 -0.00062 -0.00573
Sb6 -0.00171 -0.00002 0.00788
Sb7 0.00075 -0.00158 -0.00212
Sb8 -0.00313 0.00528 0.00561
Sb9 -0.00136 -0.00019 -0.00557
Sb10 0.08269 -0.03950 0.10829
Sb11 -0.00087 0.00253 -0.00621
Sb12 -0.02472 -0.02571 0.08936
Au1 -0.00107 0.00072 -0.00141
Au2 0.00156 0.00012 -0.00346
Tl1 -0.00280 0.00124 -0.00547
Tl2 -0.00023 0.00088 -0.00302

O33 moved by -0.00335 0.00012 -0.01462
O1 0.00482 -0.00406 0.00217
O2 -0.00069 0.00000 0.00181
O3 -0.00203 -0.00011 0.00180
O4 -0.00007 -0.00050 -0.00162
O5 0.00043 -0.00120 -0.00298
O6 -0.00025 -0.00162 -0.00343
O7 -0.00100 0.00153 0.00353
O8 -0.01474 0.00717 0.00974
O9 -0.00131 -0.00068 0.00167
O10 -0.00179 0.00021 -0.00353
O11 0.00019 -0.00006 -0.00167
O12 0.00032 0.00051 -0.00136
O13 0.00088 -0.00089 0.00170
O14 0.00478 0.00310 0.00183
O15 -0.00082 -0.00068 0.00049
O16 0.00031 0.00039 -0.00148
O17 -0.00207 0.00106 -0.00432
O18 0.00002 -0.00017 -0.00091
O19 -0.00703 -0.01050 0.00933
O20 0.00091 -0.00130 0.00262
O21 -0.00090 0.00112 0.00155
O22 0.00140 0.00124 -0.00363
O23 0.00049 0.00047 -0.00283
O24 0.00060 -0.00001 -0.00074
O25 -0.00565 0.00518 -0.00276
O26 -0.00822 -0.00421 -0.00153
O27 0.00215 0.03323 -0.05233
O28 0.00022 0.00003 -0.00584
O29 0.00047 0.00116 -0.00262
O30 -0.00183 -0.00043 -0.00466
O31 0.00021 -0.00093 0.00664
O32 0.00018 -0.00136 0.00719
O33 0.06798 -0.10288 0.23416
O34 -0.00006 0.00013 -0.00006
O35 0.00138 -0.00031 -0.00108
O36 0.00054 0.00003 -0.00472
K1 0.00070 -0.00046 -0.00280
K2 -0.00086 0.00495 0.00261
K3 0.00083 -0.00030 0.00284
K4 -0.00076 -0.00015 0.00172
K5 -0.00031 -0.00028 -0.00290
K6 -0.00001 0.01050 -0.00558
K7 0.00001 0.00007 0.00003
K8 -0.00091 0.00043 -0.00343
Sb1 0.00148 -0.00193 0.00120
Sb2 0.00046 -0.00371 -0.01077
Sb3 -0.00008 -0.00052 0.00412
Sb4 0.00474 0.00460 -0.00673
Sb5 -0.00225 0.00311 0.00483
Sb6 0.00081 0.00083 -0.00691
Sb7 0.00045 -0.00128 0.00552
Sb8 0.00234 -0.00326 -0.00379
Sb9 -0.00073 0.00048 0.00300
Sb10 -0.07322 0.03585 -0.10080
Sb11 0.00181 -0.00094 0.00524
Sb12 0.02307 0.02677 -0.08455
Au1 -0.00016 0.00065 0.00237
Au2 -0.00063 0.00011 0.00343
Tl1 0.00257 -0.00144 0.01052
Tl2 0.00081 0.00125 -0.00129

O34 moved by 0.01500 0.00000 0.00000
O1 -0.00141 -0.00175 0.00073
O2 0.00068 -0.00021 -0.00090
O3 -0.00094 -0.00064 -0.00094
O4 0.00402 -0.00245 -0.00037
O5 0.00197 -0.00095 0.00005
O6 0.00341 0.00240 0.00432
O7 0.00034 -0.00078 0.00017
O8 0.00028 0.00110 0.00106
O9 0.00021 -0.00079 0.00020
O10 0.00313 0.00293 0.00020
O11 0.00969 -0.00337 -0.00115
O12 0.03123 0.01005 0.00781
O13 -0.00034 0.00044 0.00007
O14 -0.00005 -0.00047 0.00029
O15 0.00008 -0.00098 0.00056
O16 -0.00437 0.00044 -0.00073
O17 0.00213 0.00343 -0.00151
O18 -0.00054 -0.00009 -0.00043
O19 -0.00021 -0.00056 0.00035
O20 -0.00027 0.00017 0.00038
O21 0.00037 0.00066 0.00035
O22 0.00362 0.00273 -0.00109
O23 -0.00366 0.01092 0.00090
O24 0.00070 -0.00202 -0.00024
O25 0.00035 0.00132 -0.00188
O26 -0.00106 0.00077 0.00276
O27 -0.00049 -0.00011 -0.00112
O28 -0.00321 -0.00008 -0.00132
O29 -0.00653 -0.01029 0.02631
O30 0.00667 0.00732 -0.01197
O31 -0.00100 -0.00048 0.00204
O32 -0.00038 -0.00083 0.00110
O33 0.00052 0.00079 0.00155
O34 -0.15074 -0.05412 -0.07018
O35 -0.00266 -0.00597 0.00268
O36 0.01329 0.01478 -0.00050
K1 0.00093 0.00104 -0.00123
K2 -0.00067 0.00056 0.00247
K3 -0.00044 -0.00049 0.00331
K4 0.00713 -0.00316 0.00617
K5 -0.00022 -0.00155 -0.00324
K6 0.00146 -0.00008 0.00328
K7 0.00668 -0.00058 -0.00349
K8 -0.00104 0.00149 -0.00445
Sb1 0.07332 0.02766 0.03908
Sb2 0.00017 0.00051 0.00022
Sb3 -0.01720 -0.00192 -0.00724
Sb4 0.00178 -0.00045 -0.00083
Sb5 -0.00303 0.00174 -0.00181
Sb6 0.00001 0.00040 -0.00133
Sb7 0.00551 -0.00519 -0.00030
Sb8 -0.00145 0.00114 0.00063
Sb9 -0.01885 -0.00054 0.00061
Sb10 0.00094 -0.00149 0.00121
Sb11 0.04019 0.00710 0.00637
Sb12 0.00061 0.00089 0.00156
Au1 -0.00062 0.00068 0.00041
Au2 0.00078 -0.00005 -0.00461
Tl1 -0.00095 -0.00267 0.00590
Tl2 0.00008 0.00165 -0.00222

O34 moved by -0.01500 0.00000 0.00000
O1 -0.00166 -0.00144 0.00020
O2 -0.00068 -0.00078 0.00043
O3 0.00005 0.00061 0.00015
O4 -0.00434 0.00170 -0.00058
O5 -0.00141 -0.00031 -0.00035
O6 -0.00385 -0.00211 -0.00584
O7 0.00012 -0.00075 0.00069
O8 0.00018 0.00109 0.00086
O9 0.00003 -0.00073 -0.00023
O10 -0.00254 -0.00142 -0.00024
O11 -0.00944 0.00358 0.00027
O12 -0.03011 -0.00988 -0.00508
O13 0.00086 -0.00013 -0.00152
O14 0.00047 0.00045 -0.00094
O15 -0.00141 -0.00099 -0.00200
O16 0.00541 -0.00013 0.00085
O17 -0.00314 -0.00306 -0.00162
O18 -0.00104 0.00034 0.00108
O19 0.00009 -0.00079 -0.00066
O20 -0.00039 0.00023 -0.00149
O21 0.00064 0.00096 -0.00074
O22 -0.00007 -0.00067 -0.00103
O23 0.00284 -0.01016 -0.00243
O24 0.00024 0.00240 0.00152
O25 -0.00021 0.00108 -0.00131
O26 -0.00049 -0.00004 -0.00038
O27 -0.00015 -0.00054 -0.00069
O28 0.00107 -0.00156 0.00007
O29 0.00605 0.01027 -0.02698
O30 -0.00837 -0.00890 0.00807
O31 -0.00040 -0.00037 0.00063
O32 -0.00063 -0.00094 0.00110
O33 0.00026 0.00076 0.00112
O34 0.14823 0.04982 0.07068
O35 0.00407 0.00523 0.00035
O36 -0.01242 -0.01411 -0.00222
K1 0.00013 -0.00080 -0.00436
K2 0.00032 0.00055 0.00334
K3 -0.00041 -0.00035 0.00367
K4 -0.00856 0.00301 -0.00471
K5 -0.00041 0.00066 -0.00312
K6 -0.00077 -0.00064 0.00394
K7 -0.00628 0.00134 0.00164
K8 0.00142 -0.00031 -0.00245
Sb1 -0.06837 -0.02640 -0.04142
Sb2 0.00127 -0.00042 -0.00061
Sb3 0.01715 -0.00004 0.00686
Sb4 -0.00041 -0.00116 0.00121
Sb5 0.00212 0.00057 0.00093
Sb6 -0.00086 0.00049 0.00219
Sb7 -0.00427 0.00238 0.00363
Sb8 0.00063 0.00089 0.00112
Sb9 0.01674 0.00093 -0.00325
Sb10 0.00137 0.00062 0.00267
Sb11 -0.03915 -0.00487 -0.00785
Sb12 -0.00031 0.00096 0.00261
Au1 -0.00063 0.00070 0.00052
Au2 0.00012 0.00027 0.00462
Tl1 0.00078 0.00244 -0.00076
Tl2 0.00052 0.00047 -0.00213

O34 moved by 0.00745 0.01302 0.00000
O1 -0.00144 -0.00161 0.00074
O2 0.00009 -0.00069 -0.00056
O3 -0.00090 -0.00037 -0.00048
O4 0.00372 -0.00245 0.00041
O5 0.00096 0.00029 -0.00002
O6 0.00560 0.00081 0.00537
O7 0.00030 -0.00102 0.00011
O8 0.00038 0.00132 0.00116
O9 0.00008 -0.00088 0.00015
O10 0.00373 0.00624 0.00019
O11 0.00780 -0.00433 -0.00026
O12 0.02809 0.00380 0.00617
O13 0.00009 -0.00041 -0.00072
O14 -0.00039 0.00022 0.00005
O15 -0.00052 -0.00115 -0.00053
O16 -0.00226 0.00857 0.00847
O17 0.00321 0.00751 -0.00117
O18 -0.00438 0.00263 -0.00070
O19 -0.00007 -0.00063 0.00031
O20 -0.00040 -0.00014 -0.00048
O21 0.00046 0.00052 0.00025
O22 0.00381 0.00545 -0.00188
O23 0.00428 0.03396 0.00242
O24 -0.00733 0.00491 0.00023
O25 0.00079 0.00162 -0.00229
O26 -0.00113 0.00093 0.00331
O27 -0.00040 0.00015 -0.00134
O28 -0.00244 0.00435 -0.00697
O29 -0.01153 -0.01986 -0.00094
O30 0.00982 0.00316 -0.01058
O31 -0.00119 -0.00014 0.00214
O32 -0.00055 -0.00076 0.00122
O33 0.00067 0.00113 0.00121
O34 -0.12154 -0.23281 0.01459
O35 -0.00848 0.02243 -0.00523
O36 0.02127 0.01612 -0.00178
K1 0.00153 0.00196 -0.00286
K2 -0.00047 0.00068 0.00249
K3 -0.00021 -0.00106 0.00250
K4 0.00108 0.00177 0.00147
K5 -0.00127 -0.00212 -0.00343
K6 0.00087 -0.00024 0.00443
K7 0.00243 0.00317 -0.00055
K8 0.00037 0.00090 -0.00364
Sb1 0.05526 0.06467 0.03034
Sb2 0.00067 0.00038 -0.00018
Sb3 -0.01558 -0.00356 -0.00609
Sb4 0.00176 0.00024 -0.00085
Sb5 0.00380 -0.01445 0.00592
Sb6 -0.00062 0.00087 -0.00007
Sb7 0.01575 -0.02191 -0.00336
Sb8 -0.00045 0.00143 0.00086
Sb9 -0.02343 0.00101 0.00218
Sb10 0.00099 -0.00238 0.00142
Sb11 0.03034 0.11153 -0.04460
Sb12 0.00015 0.00043 0.00196
Au1 -0.00059 0.00065 0.00085
Au2 0.00079 0.00019 -0.00615
Tl1 -0.00409 -0.00313 0.00840
Tl2 0.00068 0.00013 -0.00358

O34 moved by -0.00745 -0.01302 0.00000
O1 -0.00163 -0.00157 0.00017
O2 -0.00011 -0.00031 0.00010
O3 0.00001 0.00036 -0.00030
O4 -0.00407 0.00173 -0.00138
O5 -0.00040 -0.00158 -0.00029
O6 -0.00603 -0.00054 -0.00693
O7 0.00017 -0.00050 0.00076
O8 0.00008 0.00087 0.00076
O9 0.00016 -0.00063 -0.00019
O10 -0.00321 -0.00482 -0.00024
O11 -0.00754 0.00461 -0.00063
O12 -0.02751 -0.00395 -0.00352
O13 0.00042 0.00072 -0.00072
O14 0.00080 -0.00025 -0.00069
O15 -0.00080 -0.00081 -0.00089
O16 0.00328 -0.00821 -0.00822
O17 -0.00422 -0.00712 -0.00193
O18 0.00281 -0.00237 0.00138
O19 -0.00005 -0.00072 -0.00062
O20 -0.00026 0.00055 -0.00064
O21 0.00055 0.00109 -0.00063
O22 -0.00030 -0.00335 -0.00024
O23 -0.00482 -0.03249 -0.00395
O24 0.00828 -0.00460 0.00103
O25 -0.00066 0.00077 -0.00091
O26 -0.00040 -0.00020 -0.00095
O27 -0.00024 -0.00080 -0.00047
O28 0.00028 -0.00596 0.00576
O29 0.01120 0.02018 -0.00039
O30 -0.01161 -0.00460 0.00671
O31 -0.00021 -0.00070 0.00052
O32 -0.00046 -0.00101 0.00098
O33 0.00011 0.00042 0.00146
O34 0.11718 0.23791 -0.02372
O35 0.01025 -0.02362 0.00828
O36 -0.02087 -0.01572 -0.00098
K1 -0.00048 -0.00172 -0.00272
K2 0.00013 0.00044 0.00332
K3 -0.00063 0.00022 0.00446
K4 -0.00210 -0.00221 0.00051
K5 0.00063 0.00124 -0.00294
K6 -0.00019 -0.00049 0.00279
K7 -0.00228 -0.00233 -0.00096
K8 0.00003 0.00025 -0.00326
Sb1 -0.04746 -0.06248 -0.03050
Sb2 0.00078 -0.00031 -0.00021
Sb3 0.01561 0.00166 0.00582
Sb4 -0.00041 -0.00189 0.00124
Sb5 -0.00467 0.01696 -0.00691
Sb6 -0.00023 0.00004 0.00091
Sb7 -0.01444 0.01905 0.00664
Sb8 -0.00037 0.00063 0.00088
Sb9 0.02144 -0.00081 -0.00487
Sb10 0.00131 0.00152 0.00247
Sb11 -0.03025 -0.11960 0.05025
Sb12 0.00016 0.00143 0.00222
Au1 -0.00066 0.00072 0.00010
Au2 0.00009 0.00001 0.00625
Tl1 0.00388 0.00293 -0.00323
Tl2 -0.00010 0.00201 -0.00073

O34 moved by 0.00335 -0.00012 0.01462
O1 -0.00152 -0.00150 0.00135
O2 -0.00091 -0.00084 0.00167
O3 -0.00068 0.00051 0.00182
O4 0.00074 0.00000 -0.00276
O5 0.00090 -0.00068 -0.00142
O6 0.00726 0.00307 -0.00059
O7 -0.00041 -0.00042 0.00243
O8 0.00022 0.00119 0.00229
O9 0.00035 -0.00094 0.00205
O10 0.00089 0.00123 -0.00207
O11 0.00320 -0.00018 -0.00354
O12 0.00299 0.00203 -0.00451
O13 0.00098 0.00049 0.00303
O14 -0.00001 -0.00073 0.00126
O15 0.00026 -0.00112 0.00167
O16 -0.00010 0.01027 -0.00118
O17 -0.00037 0.00089 -0.00411
O18 -0.00171 -0.00016 -0.00220
O19 -0.00023 -0.00058 0.00153
O20 0.00053 0.00065 0.00301
O21 0.00044 0.00056 0.00195
O22 0.00265 0.00155 -0.00324
O23 -0.00260 -0.00421 -0.00701
O24 0.00004 -0.00103 -0.00246
O25 0.00026 0.00124 -0.00082
O26 -0.00084 0.00112 0.00319
O27 -0.00050 -0.00038 -0.00002
O28 -0.00071 -0.00718 -0.00203
O29 0.02601 -0.02077 0.05839
O30 -0.00865 -0.00550 -0.00552
O31 -0.00098 -0.00049 0.00333
O32 -0.00044 -0.00076 0.00238
O33 0.00050 0.00018 0.00289
O34 -0.10385 0.05100 -0.25108
O35 -0.00252 0.00409 -0.00543
O36 0.01037 0.00925 -0.00730
K1 0.00250 -0.00065 -0.00447
K2 -0.00067 0.00029 0.00162
K3 -0.00044 -0.00069 0.00202
K4 0.00612 -0.00383 0.00887
K5 -0.00040 -0.00060 -0.00401
K6 0.00173 0.00090 0.00003
K7 -0.00176 0.00167 0.00349
K8 -0.00241 0.00203 -0.00557
Sb1 0.06088 0.02715 0.09627
Sb2 0.00158 0.00002 -0.00359
Sb3 -0.00673 -0.00109 0.00400
Sb4 0.00028 -0.00141 -0.00481
Sb5 -0.00244 0.00279 0.00542
Sb6 -0.00131 0.00082 -0.00471
Sb7 0.00201 -0.00619 0.01166
Sb8 -0.00046 0.00159 -0.00233
Sb9 -0.00291 0.00238 0.01072
Sb10 0.00097 -0.00120 -0.00102
Sb11 0.01067 -0.06805 0.09898
Sb12 0.00078 0.00121 -0.00066
Au1 -0.00092 0.00073 0.00092
Au2 0.00050 -0.00008 -0.00180
Tl1 0.00079 -0.00050 0.00433
Tl2 0.00008 0.00089 -0.00230

O34 moved by -0.00335 0.00012 -0.01462
O1 -0.00155 -0.00169 -0.00040
O2 0.00090 -0.00016 -0.00214
O3 -0.00021 -0.00055 -0.00260
O4 -0.00105 -0.00073 0.00175
O5 -0.00033 -0.00060 0.00110
O6 -0.00758 -0.00275 -0.00101
O7 0.00087 -0.00111 -0.00157
O8 0.00025 0.00101 -0.00036
O9 -0.00009 -0.00058 -0.00208
O10 -0.00036 0.00020 0.00201
O11 -0.00295 0.00042 0.00266
O12 -0.00291 -0.00215 0.00710
O13 -0.00046 -0.00018 -0.00449
O14 0.00043 0.00073 -0.00190
O15 -0.00161 -0.00084 -0.00311
O16 0.00117 -0.00983 0.00129
O17 -0.00061 -0.00049 0.00096
O18 0.00014 0.00041 0.00283
O19 0.00012 -0.00076 -0.00185
O20 -0.00120 -0.00025 -0.00410
O21 0.00056 0.00106 -0.00234
O22 0.00092 0.00052 0.00113
O23 0.00182 0.00476 0.00548
O24 0.00090 0.00139 0.00373
O25 -0.00013 0.00116 -0.00236
O26 -0.00071 -0.00041 -0.00079
O27 -0.00013 -0.00027 -0.00177
O28 -0.00146 0.00545 0.00077
O29 -0.02507 0.01997 -0.05682
O30 0.00703 0.00405 0.00135
O31 -0.00043 -0.00036 -0.00065
O32 -0.00057 -0.00101 -0.00018
O33 0.00028 0.00136 -0.00021
O34 0.09955 -0.05128 0.24787
O35 0.00394 -0.00473 0.00843
O36 -0.00934 -0.00827 0.00471
K1 -0.00141 0.00089 -0.00110
K2 0.00031 0.00082 0.00420
K3 -0.00041 -0.00015 0.00496
K4 -0.00785 0.00380 -0.00749
K5 -0.00023 -0.00029 -0.00233
K6 -0.00100 -0.00160 0.00715
K7 0.00224 -0.00093 -0.00534
K8 0.00275 -0.00084 -0.00134
Sb1 -0.05388 -0.02517 -0.09848
Sb2 -0.00016 0.00008 0.00319
Sb3 0.00677 -0.00077 -0.00414
Sb4 0.00107 -0.00016 0.00517
Sb5 0.00157 -0.00041 -0.00621
Sb6 0.00047 0.00004 0.00557
Sb7 -0.00084 0.00337 -0.00822
Sb8 -0.00033 0.00044 0.00407
Sb9 0.00069 -0.00211 -0.01330
Sb10 0.00134 0.00034 0.00488
Sb11 -0.01044 0.06603 -0.09888
Sb12 -0.00048 0.00062 0.00482
Au1 -0.00032 0.00064 -0.00002
Au2 0.00043 0.00032 0.00175
Tl1 -0.00097 0.00030 0.00074
Tl2 0.00052 0.00123 -0.00206

O35 moved by 0.01500 0.00000 0.00000
O1 -0.00133 -0.00163 0.00010
O2 0.00012 -0.00043 -0.00042
O3 -0.00071 0.00066 -0.00097
O4 0.00134 0.00009 -0.00085
O5 -0.00216 -0.00123 0.00075
O6 -0.00001 0.00033 -0.00031
O7 0.00047 -0.00095 0.00001
O8 0.00056 0.00111 0.00060
O9 0.00009 -0.00062 -0.00021
O10 -0.00276 0.00568 -0.00117
O11 0.00228 -0.00142 -0.00094
O12 0.00016 0.00205 0.00158
O13 0.00012 -0.00020 -0.00066
O14 0.00120 -0.00046 -0.00117
O15 -0.00055 -0.00136 -0.00080
O16 0.00330 -0.00305 0.00016
O17 0.00329 0.00195 -0.00171
O18 0.00617 -0.00698 0.01138
O19 0.00025 -0.00063 -0.00073
O20 -0.00057 -0.00004 -0.00065
O21 0.00053 0.00051 -0.00026
O22 0.00929 0.00388 -0.00161
O23 0.00205 -0.00212 -0.00092
O24 0.01296 -0.01464 0.00183
O25 -0.00150 0.00083 -0.00269
O26 -0.00134 0.00084 0.00310
O27 -0.00007 -0.00002 -0.00109
O28 -0.00462 0.00972 -0.02964
O29 -0.00514 -0.00042 -0.00019
O30 0.00298 -0.00217 -0.00546
O31 -0.00133 -0.00018 0.00194
O32 -0.00080 -0.00087 0.00060
O33 0.00058 0.00109 0.00063
O34 -0.00317 -0.00882 -0.00114
O35 -0.15795 0.06859 0.09200
O36 0.02334 -0.00564 -0.00405
K1 0.00055 0.00115 -0.00276
K2 -0.00016 0.00027 0.00308
K3 -0.00090 -0.00031 0.00280
K4 -0.00088 0.00161 0.00087
K5 -0.00175 -0.00133 -0.00223
K6 0.00044 0.00036 0.00490
K7 0.00180 -0.00037 -0.00040
K8 0.00069 -0.00038 -0.00503
Sb1 0.00538 0.00340 -0.00011
Sb2 0.00029 -0.00014 0.00048
Sb3 -0.00163 -0.00179 0.00142
Sb4 0.00237 -0.00032 -0.00025
Sb5 0.04096 0.00070 -0.01203
Sb6 -0.00078 0.00135 0.00095
Sb7 -0.01769 -0.00037 -0.00047
Sb8 -0.00045 0.00172 0.00140
Sb9 -0.01532 0.00050 0.00472
Sb10 0.00205 -0.00239 0.00186
Sb11 0.09735 -0.04814 -0.06035
Sb12 -0.00103 0.00067 0.00313
Au1 -0.00080 0.00057 0.00156
Au2 0.00137 -0.00033 -0.00430
Tl1 -0.00049 -0.00105 0.00208
Tl2 0.00155 0.00120 0.00165

O35 moved by -0.01500 0.00000 0.00000
O1 -0.00175 -0.00156 0.00082
O2 -0.00013 -0.00057 -0.00005
O3 -0.00018 -0.00069 0.00019
O4 -0.00167 -0.00079 -0.00013
O5 0.00272 0.00001 -0.00111
O6 -0.00032 -0.00001 -0.00124
O7 0.00000 -0.00057 0.00085
O8 -0.00010 0.00108 0.00131
O9 0.00016 -0.00090 0.00018
O10 0.00335 -0.00413 0.00108
O11 -0.00208 0.00175 0.00006
O12 0.00007 -0.00208 0.00111
O13 0.00040 0.00051 -0.00079
O14 -0.00080 0.00045 0.00054
O15 -0.00078 -0.00060 -0.00063
O16 -0.00221 0.00339 -0.00005
O17 -0.00430 -0.00158 -0.00140
O18 -0.00769 0.00714 -0.01054
O19 -0.00036 -0.00071 0.00041
O20 -0.00010 0.00046 -0.00046
O21 0.00048 0.00111 -0.00013
O22 -0.00572 -0.00184 -0.00050
O23 -0.00282 0.00270 -0.00061
O24 -0.01191 0.01471 -0.00057
O25 0.00163 0.00157 -0.00050
O26 -0.00020 -0.00011 -0.00074
O27 -0.00057 -0.00063 -0.00071
O28 0.00283 -0.01163 0.02870
O29 0.00509 0.00049 -0.00053
O30 -0.00452 0.00066 0.00135
O31 -0.00008 -0.00067 0.00073
O32 -0.00021 -0.00090 0.00159
O33 0.00020 0.00045 0.00203
O34 0.00356 0.00890 0.00409
O35 0.16353 -0.07471 -0.09345
O36 -0.02312 0.00678 0.00136
K1 0.00052 -0.00092 -0.00283
K2 -0.00019 0.00084 0.00274
K3 0.00006 -0.00053 0.00417
K4 -0.00024 -0.00201 0.00101
K5 0.00111 0.00044 -0.00412
K6 0.00027 -0.00106 0.00231
K7 -0.00161 0.00121 -0.00118
K8 -0.00031 0.00156 -0.00188
Sb1 -0.00325 -0.00552 -0.00573
Sb2 0.00115 0.00022 -0.00086
Sb3 0.00165 -0.00024 -0.00161
Sb4 -0.00103 -0.00130 0.00063
Sb5 -0.04182 0.00214 0.01074
Sb6 -0.00007 -0.00048 -0.00010
Sb7 0.01890 -0.00239 0.00381
Sb8 -0.00037 0.00032 0.00034
Sb9 0.01329 -0.00028 -0.00746
Sb10 0.00027 0.00154 0.00203
Sb11 -0.10052 0.05465 0.06391
Sb12 0.00134 0.00120 0.00105
Au1 -0.00045 0.00081 -0.00060
Au2 -0.00049 0.00056 0.00435
Tl1 0.00030 0.00086 0.00302
Tl2 -0.00095 0.00095 -0.00597

O35 moved by 0.00745 0.01302 0.00000
O1 -0.00151 -0.00193 0.00004
O2 0.00065 -0.00005 -0.00106
O3 -0.00037 -0.00151 -0.00073
O4 0.00099 0.00079 -0.00058
O5 0.00036 0.00419 -0.00479
O6 0.00337 0.00270 -0.00058
O7 0.00041 -0.00085 0.00011
O8 0.00039 0.00079 0.00071
O9 0.00024 -0.00077 0.00006
O10 0.00738 0.02661 -0.00547
O11 -0.00036 0.00318 -0.00077
O12 0.00830 0.00700 0.00179
O13 -0.00023 0.00050 -0.00140
O14 -0.00083 0.00085 0.00056
O15 -0.00072 -0.00075 -0.00068
O16 -0.00084 0.00440 0.00038
O17 -0.00054 0.00012 -0.00087
O18 -0.00379 -0.00392 0.00097
O19 0.00003 -0.00028 0.00008
O20 -0.00048 0.00010 -0.00050
O21 0.00045 0.00098 0.00002
O22 0.00305 0.00029 -0.00065
O23 -0.00080 0.00417 -0.00136
O24 -0.00889 0.00258 -0.00092
O25 0.00057 0.00153 -0.00131
O26 -0.00082 0.00004 0.00093
O27 -0.00012 -0.00051 -0.00072
O28 0.00711 -0.01064 -0.02962
O29 -0.00281 0.00711 0.00970
O30 -0.00294 -0.00277 -0.00053
O31 -0.00090 -0.00078 0.00120
O32 -0.00063 -0.00059 0.00106
O33 0.00041 0.00066 0.00088
O34 -0.00647 0.02147 0.00542
O35 -0.01793 -0.15392 0.07096
O36 0.00184 -0.00401 -0.00208
K1 0.00155 -0.00040 -0.00306
K2 -0.00044 0.00006 0.00307
K3 -0.00035 -0.00049 0.00345
K4 0.00113 -0.00131 0.00150
K5 -0.00170 -0.00108 -0.00245
K6 0.00075 0.00092 0.00365
K7 -0.00057 0.00131 0.00217
K8 -0.00051 0.00150 -0.00512
Sb1 -0.00899 -0.01808 -0.00746
Sb2 0.00046 0.00055 0.00058
Sb3 -0.00733 -0.01526 0.00589
Sb4 0.00082 -0.00018 0.00069
Sb5 0.01350 0.07963 -0.04283
Sb6 -0.00033 -0.00088 0.00032
Sb7 0.00706 -0.00017 0.00358
Sb8 -0.00056 0.00012 0.00100
Sb9 -0.00211 -0.00102 -0.00043
Sb10 0.00149 0.00000 0.00219
Sb11 0.01472 0.04293 -0.00897
Sb12 0.00003 0.00158 0.00234
Au1 -0.00074 0.00066 0.00111
Au2 0.00084 -0.00007 0.00011
Tl1 -0.00274 -0.00078 0.00093
Tl2 0.00041 0.00373 -0.00251

O35 moved by -0.00745 -0.01302 0.00000
O1 -0.00156 -0.00125 0.00089
O2 -0.00065 -0.00095 0.00059
O3 -0.00052 0.00150 -0.00007
O4 -0.00131 -0.00153 -0.00041
O5 0.00023 -0.00538 0.00449
O6 -0.00373 -0.00238 -0.00093
O7 0.00006 -0.00067 0.00075
O8 0.00008 0.00141 0.00121
O9 0.00001 -0.00075 -0.00010
O10 -0.00713 -0.02596 0.00547
O11 0.00066 -0.00302 -0.00011
O12 -0.00812 -0.00702 0.00090
O13 0.00074 -0.00019 -0.00005
O14 0.00125 -0.00087 -0.00120
O15 -0.00061 -0.00121 -0.00075
O16 0.00192 -0.00404 -0.00027
O17 -0.00044 0.00027 -0.00228
O18 0.00222 0.00424 -0.00029
O19 -0.00014 -0.00106 -0.00040
O20 -0.00018 0.00030 -0.00060
O21 0.00056 0.00063 -0.00041
O22 0.00053 0.00179 -0.00146
O23 0.00002 -0.00357 -0.00017
O24 0.01003 -0.00232 0.00219
O25 -0.00044 0.00086 -0.00189
O26 -0.00074 0.00069 0.00148
O27 -0.00052 -0.00013 -0.00109
O28 -0.00923 0.00933 0.02863
O29 0.00263 -0.00696 -0.01030
O30 0.00135 0.00127 -0.00362
O31 -0.00050 -0.00007 0.00148
O32 -0.00038 -0.00118 0.00114
O33 0.00037 0.00089 0.00179
O34 0.00660 -0.02135 -0.00250
O35 0.01750 0.15824 -0.07129
O36 -0.00069 0.00498 -0.00060
K1 -0.00048 0.00064 -0.00253
K2 0.00009 0.00104 0.00273
K3 -0.00049 -0.00035 0.00353
K4 -0.00226 0.00094 0.00038
K5 0.00106 0.00018 -0.00390
K6 -0.00005 -0.00162 0.00356
K7 0.00081 -0.00031 -0.00389
K8 0.00088 -0.00031 -0.00180
Sb1 0.01125 0.01591 0.00163
Sb2 0.00097 -0.00046 -0.00096
Sb3 0.00730 0.01347 -0.00627
Sb4 0.00055 -0.00141 -0.00032
Sb5 -0.01287 -0.08213 0.04570
Sb6 -0.00051 0.00177 0.00052
Sb7 -0.00586 -0.00274 -0.00025
Sb8 -0.00026 0.00192 0.00075
Sb9 -0.00011 0.00139 -0.00212
Sb10 0.00082 -0.00089 0.00169
Sb11 -0.01333 -0.04178 0.00745
Sb12 0.00027 0.00025 0.00183
Au1 -0.00052 0.00072 -0.00019
Au2 0.00008 0.00028 -0.00016
Tl1 0.00259 0.00056 0.00423
Tl2 0.00019 -0.00161 -0.00183

O35 moved by 0.00335 -0.00012 0.01462
O1 -0.00158 -0.00169 0.00169
O2 -0.00054 -0.00059 0.00105
O3 -0.00037 -0.00089 0.00141
O4 0.00008 -0.00051 -0.00167
O5 -0.00126 -0.00773 -0.00034
O6 0.00057 -0.00022 -0.00253
O7 -0.00033 -0.00046 0.00209
O8 0.00009 0.00127 0.00289
O9 0.00028 -0.00111 0.00190
O10 0.00068 0.00393 -0.00646
O11 0.00086 -0.00100 -0.00242
O12 -0.00006 -0.00006 -0.00177
O13 0.00064 0.00016 0.00054
O14 -0.00326 0.00165 0.00351
O15 -0.00053 -0.00064 0.00045
O16 0.00168 -0.00055 -0.00207
O17 0.00093 0.00173 -0.00404
O18 0.01089 -0.00831 0.00324
O19 -0.00077 -0.00072 0.00257
O20 0.00013 0.00061 0.00145
O21 0.00064 0.00072 0.00149
O22 0.00356 0.00238 -0.00481
O23 0.00031 -0.00055 -0.00286
O24 -0.00058 0.00038 -0.00514
O25 0.00260 0.00207 0.00073
O26 -0.00076 0.00068 0.00356
O27 -0.00056 -0.00054 0.00009
O28 -0.03304 -0.01383 0.04231
O29 -0.00229 0.01021 -0.00112
O30 -0.00649 0.00147 -0.00451
O31 -0.00078 -0.00029 0.00370
O32 -0.00005 -0.00079 0.00326
O33 0.00043 0.00026 0.00379
O34 0.00061 -0.01056 -0.00642
O35 0.05560 0.04722 -0.19680
O36 0.01172 -0.00192 -0.00922
K1 0.00075 0.00040 -0.00396
K2 -0.00025 0.00096 0.00146
K3 -0.00075 -0.00024 0.00145
K4 -0.00063 0.00004 0.00212
K5 0.00161 0.00065 -0.00521
K6 0.00084 -0.00168 0.00013
K7 0.00113 0.00082 -0.00019
K8 -0.00150 -0.00071 -0.00625
Sb1 0.00233 -0.00387 0.00821
Sb2 0.00160 0.00046 -0.00356
Sb3 0.00118 0.00187 0.00543
Sb4 0.00019 -0.00016 -0.00393
Sb5 0.00267 -0.04631 0.08028
Sb6 -0.00079 -0.00115 -0.00322
Sb7 -0.00832 0.00011 0.01164
Sb8 -0.00049 0.00014 -0.00231
Sb9 -0.00337 0.00156 0.00747
Sb10 -0.00022 -0.00040 -0.00217
Sb11 -0.03737 0.02229 0.08303
Sb12 0.00204 0.00217 -0.00184
Au1 -0.00081 0.00074 0.00152
Au2 0.00093 0.00034 0.00015
Tl1 -0.00059 -0.00111 0.00459
Tl2 0.00075 0.00137 -0.00442

O35 moved by -0.00335 0.00012 -0.01462
O1 -0.00149 -0.00150 -0.00076
O2 0.00053 -0.00040 -0.00152
O3 -0.00052 0.00086 -0.00219
O4 -0.00041 -0.00020 0.00067
O5 0.00182 0.00647 -0.00001
O6 -0.00091 0.00052 0.00097
O7 0.00080 -0.00106 -0.00123
O8 0.00037 0.00093 -0.00097
O9 -0.00003 -0.00041 -0.00194
O10 -0.00014 -0.00236 0.00636
O11 -0.00061 0.00126 0.00152
O12 0.00027 0.00001 0.00445
O13 -0.00012 0.00015 -0.00198
O14 0.00370 -0.00168 -0.00417
O15 -0.00080 -0.00132 -0.00188
O16 -0.00059 0.00087 0.00215
O17 -0.00192 -0.00134 0.00089
O18 -0.01228 0.00840 -0.00247
O19 0.00066 -0.00063 -0.00289
O20 -0.00080 -0.00020 -0.00255
O21 0.00036 0.00089 -0.00188
O22 0.00001 -0.00031 0.00271
O23 -0.00110 0.00112 0.00132
O24 0.00151 -0.00004 0.00640
O25 -0.00248 0.00034 -0.00391
O26 -0.00079 0.00005 -0.00119
O27 -0.00007 -0.00011 -0.00187
O28 0.02981 0.01167 -0.04241
O29 0.00212 -0.01003 0.00037
O30 0.00487 -0.00292 0.00038
O31 -0.00062 -0.00056 -0.00102
O32 -0.00096 -0.00098 -0.00107
O33 0.00035 0.00128 -0.00111
O34 -0.00024 0.01037 0.00937
O35 -0.05200 -0.04462 0.19691
O36 -0.01066 0.00287 0.00661
K1 0.00032 -0.00016 -0.00162
K2 -0.00010 0.00015 0.00436
K3 -0.00009 -0.00060 0.00552
K4 -0.00050 -0.00042 -0.00027
K5 -0.00225 -0.00153 -0.00114
K6 -0.00013 0.00095 0.00706
K7 -0.00088 0.00015 -0.00151
K8 0.00186 0.00188 -0.00066
Sb1 -0.00011 0.00181 -0.01392
Sb2 -0.00016 -0.00038 0.00318
Sb3 -0.00118 -0.00382 -0.00558
Sb4 0.00117 -0.00144 0.00431
Sb5 -0.00324 0.04452 -0.07944
Sb6 -0.00005 0.00205 0.00407
Sb7 0.00953 -0.00291 -0.00819
Sb8 -0.00032 0.00190 0.00405
Sb9 0.00122 -0.00128 -0.01000
Sb10 0.00253 -0.00045 0.00604
Sb11 0.03662 -0.01958 -0.08397
Sb12 -0.00174 -0.00033 0.00601
Au1 -0.00043 0.00064 -0.00061
Au2 -0.00001 -0.00013 -0.00021
Tl1 0.00040 0.00091 0.00048
Tl2 -0.00014 0.00070 0.00002

O36 moved by 0.01500 0.00000 0.00000
O1 -0.00128 -0.00142 0.00331
O2 0.00022 -0.00088 -0.00007
O3 0.00023 -0.00001 -0.00074
O4 0.00389 -0.00410 -0.00696
O5 0.00039 -0.00425 -0.00108
O6 0.00116 0.00017 -0.00087
O7 0.00003 -0.00100 0.00067
O8 0.00038 0.00141 0.00157
O9 0.00055 -0.00075 -0.00024
O10 0.00029 -0.00713 -0.00071
O11 0.01381 -0.01743 -0.00845
O12 0.00623 0.00007 0.00124
O13 0.00021 0.00044 -0.00109
O14 0.00077 0.00035 -0.00055
O15 -0.00095 -0.00111 -0.00052
O16 0.00069 0.00370 0.00070
O17 0.00412 0.00463 -0.00717
O18 0.00561 -0.00020 0.00078
O19 -0.00009 -0.00050 -0.00024
O20 -0.00022 0.00045 -0.00056
O21 0.00042 0.00089 -0.00010
O22 0.02420 0.01143 -0.00488
O23 -0.00029 0.00793 -0.00062
O24 0.00494 -0.00033 0.00028
O25 0.00003 0.00088 -0.00150
O26 -0.01257 -0.00280 -0.00613
O27 -0.00110 -0.00036 -0.00058
O28 0.00116 -0.00469 0.00555
O29 0.00315 0.00441 0.00625
O30 -0.01672 -0.00115 -0.00315
O31 0.00022 -0.00030 0.00142
O32 -0.00047 -0.00114 0.00104
O33 -0.00045 0.00047 0.00150
O34 0.01310 0.01702 0.00879
O35 0.02435 -0.01242 0.00765
O36 -0.21888 0.00215 0.00419
K1 0.00098 0.00011 -0.00280
K2 -0.00030 0.00081 0.00314
K3 -0.00079 -0.00077 0.00401
K4 0.00168 -0.00016 0.00084
K5 0.00123 -0.00050 -0.00311
K6 0.00082 -0.00070 0.00281
K7 -0.00176 0.00002 0.00091
K8 -0.00135 0.00057 -0.00351
Sb1 -0.00822 -0.01120 -0.00857
Sb2 -0.00087 0.00120 -0.00109
Sb3 -0.01047 0.00916 0.00633
Sb4 -0.00112 -0.00100 0.00104
Sb5 -0.00714 0.02144 -0.00625
Sb6 0.00019 -0.00017 0.00025
Sb7 -0.00742 -0.01907 0.00671
Sb8 -0.00031 0.00164 0.00071
Sb9 0.06016 -0.01101 -0.01168
Sb10 0.00096 0.00227 0.00270
Sb11 0.07256 0.01219 0.01626
Sb12 0.00118 -0.00112 0.00070
Au1 0.00114 0.00100 -0.00485
Au2 0.04217 -0.00058 -0.00505
Tl1 0.00045 -0.00029 0.00228
Tl2 -0.00087 0.00179 -0.00048

O36 moved by -0.01500 0.00000 0.00000
O1 -0.00178 -0.00177 -0.00239
O2 -0.00023 -0.00010 -0.00038
O3 -0.00114 -0.00001 -0.00004
O4 -0.00419 0.00336 0.00597
O5 0.00017 0.00296 0.00079
O6 -0.00150 0.00013 -0.00068
O7 0.00043 -0.00051 0.00021
O8 0.00008 0.00079 0.00037
O9 -0.00030 -0.00077 0.00023
O10 0.00020 0.00854 0.00063
O11 -0.01370 0.01806 0.00757
O12 -0.00602 -0.00009 0.00139
O13 0.00031 -0.00016 -0.00033
O14 -0.00035 -0.00038 -0.00009
O15 -0.00038 -0.00086 -0.00091
O16 0.00040 -0.00336 -0.00059
O17 -0.00516 -0.00431 0.00416
O18 -0.00716 0.00043 -0.00007
O19 -0.00003 -0.00085 -0.00006
O20 -0.00044 -0.00005 -0.00052
O21 0.00059 0.00071 -0.00027
O22 -0.02142 -0.00960 0.00272
O23 -0.00045 -0.00736 -0.00093
O24 -0.00399 0.00061 0.00098
O25 0.00009 0.00153 -0.00168
O26 0.01101 0.00353 0.00840
O27 0.00048 -0.00028 -0.00120
O28 -0.00334 0.00294 -0.00664
O29 -0.00329 -0.00433 -0.00700
O30 0.01514 -0.00033 -0.00112
O31 -0.00164 -0.00054 0.00130
O32 -0.00054 -0.00062 0.00117
O33 0.00124 0.00108 0.00120
O34 -0.01261 -0.01682 -0.00583
O35 -0.02212 0.01128 -0.00447
O36 0.21972 -0.00575 -0.01574
K1 0.00010 0.00015 -0.00280
K2 -0.00004 0.00030 0.00266
K3 -0.00005 -0.00007 0.00293
K4 -0.00281 -0.00019 0.00106
K5 -0.00186 -0.00039 -0.00327
K6 -0.00010 -0.00002 0.00437
K7 0.00197 0.00080 -0.00245
K8 0.00172 0.00060 -0.00344
Sb1 0.01034 0.00906 0.00275
Sb2 0.00232 -0.00112 0.00069
Sb3 0.01055 -0.01106 -0.00659
Sb4 0.00255 -0.00055 -0.00074
Sb5 0.00630 -0.01881 0.00523
Sb6 -0.00104 0.00108 0.00057
Sb7 0.00860 0.01638 -0.00342
Sb8 -0.00051 0.00040 0.00100
Sb9 -0.06693 0.01341 0.01316
Sb10 0.00133 -0.00322 0.00110
Sb11 -0.06669 -0.00854 -0.01308
Sb12 -0.00089 0.00298 0.00345
Au1 -0.00242 0.00036 0.00589
Au2 -0.04137 0.00091 0.00573
Tl1 -0.00063 0.00012 0.00291
Tl2 0.00148 0.00035 -0.00380

O36 moved by 0.00745 0.01302 0.00000
O1 -0.00126 -0.00154 0.00246
O2 -0.00002 -0.00054 0.00022
O3 -0.00038 -0.00017 -0.00042
O4 -0.00033 -0.00221 -0.00130
O5 0.00024 -0.00052 -0.00065
O6 0.00047 0.00125 -0.00058
O7 -0.00004 -0.00088 0.00131
O8 0.00036 0.00118 0.00165
O9 0.00019 -0.00091 0.00032
O10 -0.00088 0.00129 -0.00087
O11 -0.00583 0.00043 0.00078
O12 0.00324 0.00150 0.00067
O13 0.00029 -0.00019 -0.00087
O14 0.00051 0.00043 -0.00028
O15 -0.00083 -0.00109 -0.00067
O16 0.00069 0.00381 0.00028
O17 0.00487 0.00099 -0.00804
O18 0.00242 0.00053 0.00035
O19 -0.00007 -0.00051 0.00007
O20 -0.00012 0.00000 0.00003
O21 0.00057 0.00097 0.00020
O22 0.01819 0.00529 -0.00351
O23 0.00073 0.00837 -0.00139
O24 0.00269 0.00094 0.00035
O25 -0.00002 0.00113 -0.00100
O26 -0.00796 -0.00973 -0.00024
O27 -0.00056 -0.00043 -0.00026
O28 -0.00269 -0.00441 -0.00100
O29 0.00344 0.00202 0.00512
O30 -0.00888 -0.00002 0.01950
O31 -0.00033 0.00014 0.00191
O32 -0.00052 -0.00067 0.00158
O33 0.00001 0.00050 0.00182
O34 0.01939 0.01738 0.01019
O35 0.00695 -0.00780 0.00365
O36 -0.10699 -0.07424 -0.06483
K1 0.00075 -0.00103 -0.00389
K2 -0.00008 0.00047 0.00252
K3 -0.00064 -0.00076 0.00362
K4 0.00049 -0.00213 0.00349
K5 0.00044 -0.00038 -0.00257
K6 0.00007 -0.00004 0.00225
K7 -0.00113 0.00063 0.00085
K8 -0.00057 0.00104 -0.00379
Sb1 -0.00783 -0.01273 -0.00972
Sb2 0.00005 0.00113 -0.00163
Sb3 -0.00067 -0.00271 -0.00094
Sb4 0.00148 0.00049 -0.00074
Sb5 -0.00153 0.00742 -0.00248
Sb6 -0.00052 0.00024 0.00007
Sb7 -0.00563 -0.01411 0.00510
Sb8 -0.00007 0.00081 0.00001
Sb9 0.01833 0.02524 0.01013
Sb10 0.00102 0.00001 0.00121
Sb11 0.04795 0.03695 0.02486
Sb12 0.00034 -0.00035 0.00076
Au1 0.00075 0.00093 -0.00266
Au2 0.01917 0.01530 0.00661
Tl1 0.00029 0.00027 0.00197
Tl2 -0.00002 0.00106 -0.00153

O36 moved by -0.00745 -0.01302 0.00000
O1 -0.00181 -0.00164 -0.00152
O2 0.00001 -0.00046 -0.00069
O3 -0.00050 0.00014 -0.00037
O4 0.00005 0.00145 0.00026
O5 0.00032 -0.00078 0.00033
O6 -0.00079 -0.00095 -0.00096
O7 0.00051 -0.00064 -0.00045
O8 0.00010 0.00102 0.00028
O9 0.00006 -0.00061 -0.00035
O10 0.00142 0.00009 0.00081
O11 0.00614 -0.00027 -0.00173
O12 -0.00294 -0.00154 0.00199
O13 0.00022 0.00049 -0.00058
O14 -0.00009 -0.00045 -0.00036
O15 -0.00050 -0.00087 -0.00077
O16 0.00039 -0.00343 -0.00015
O17 -0.00589 -0.00059 0.00500
O18 -0.00398 -0.00027 0.00032
O19 -0.00005 -0.00084 -0.00038
O20 -0.00054 0.00041 -0.00113
O21 0.00044 0.00065 -0.00058
O22 -0.01495 -0.00319 0.00136
O23 -0.00152 -0.00777 -0.00014
O24 -0.00174 -0.00060 0.00092
O25 0.00015 0.00127 -0.00220
O26 0.00646 0.01047 0.00244
O27 -0.00008 -0.00022 -0.00153
O28 0.00052 0.00263 -0.00015
O29 -0.00359 -0.00198 -0.00585
O30 0.00705 -0.00147 -0.02337
O31 -0.00107 -0.00099 0.00077
O32 -0.00049 -0.00110 0.00062
O33 0.00077 0.00105 0.00086
O34 -0.01847 -0.01693 -0.00708
O35 -0.00536 0.00679 -0.00056
O36 0.10413 0.07427 0.05832
K1 0.00033 0.00129 -0.00170
K2 -0.00027 0.00064 0.00329
K3 -0.00020 -0.00008 0.00335
K4 -0.00159 0.00174 -0.00158
K5 -0.00107 -0.00052 -0.00379
K6 0.00064 -0.00067 0.00494
K7 0.00132 0.00021 -0.00240
K8 0.00094 0.00014 -0.00312
Sb1 0.00988 0.01055 0.00379
Sb2 0.00138 -0.00104 0.00124
Sb3 0.00057 0.00088 0.00076
Sb4 -0.00011 -0.00209 0.00109
Sb5 0.00067 -0.00490 0.00152
Sb6 -0.00033 0.00065 0.00077
Sb7 0.00687 0.01120 -0.00177
Sb8 -0.00074 0.00123 0.00173
Sb9 -0.02016 -0.02497 -0.01283
Sb10 0.00129 -0.00089 0.00265
Sb11 -0.04362 -0.03482 -0.02324
Sb12 -0.00004 0.00219 0.00340
Au1 -0.00199 0.00044 0.00360
Au2 -0.01830 -0.01492 -0.00547
Tl1 -0.00049 -0.00045 0.00320
Tl2 0.00061 0.00107 -0.00280

O36 moved by 0.00335 -0.00012 0.01462
O1 -0.00066 -0.00165 0.00270
O2 -0.00038 -0.00007 0.00139
O3 -0.00217 -0.00030 0.00053
O4 -0.00554 0.00344 -0.00150
O5 -0.00034 -0.00183 -0.00202
O6 0.00014 0.00026 -0.00179
O7 -0.00049 -0.00051 0.00362
O8 0.00044 0.00116 0.00354
O9 -0.00074 -0.00136 0.00211
O10 -0.00090 -0.00187 -0.00377
O11 0.00267 -0.00525 -0.00760
O12 0.00133 0.00168 -0.00314
O13 0.00022 -0.00180 0.00136
O14 0.00038 0.00014 0.00074
O15 -0.00025 -0.00155 0.00063
O16 0.00111 0.00079 -0.00150
O17 -0.01054 -0.00444 -0.00270
O18 0.00054 -0.00067 -0.00119
O19 -0.00017 -0.00086 0.00176
O20 0.00049 -0.00046 0.00218
O21 0.00090 0.00067 0.00213
O22 0.01027 0.00485 -0.01058
O23 0.00105 0.00120 -0.00434
O24 0.00161 -0.00006 -0.00211
O25 -0.00058 0.00308 -0.00033
O26 -0.00334 0.00505 0.00730
O27 0.00097 0.00024 0.00060
O28 0.00940 -0.00675 0.00139
O29 0.00688 0.00593 0.00174
O30 -0.00404 0.03182 0.05645
O31 -0.00269 0.00019 0.00699
O32 -0.00059 0.00044 0.00357
O33 0.00163 0.00051 0.00441
O34 0.00373 0.00269 -0.00323
O35 0.00336 -0.00242 -0.00446
O36 -0.04139 -0.07373 -0.32727
K1 0.00066 -0.00265 -0.00595
K2 0.00026 0.00044 0.00080
K3 -0.00004 -0.00056 0.00104
K4 -0.00018 0.00172 0.00292
K5 0.00010 0.00180 -0.00639
K6 -0.00126 0.00000 -0.00138
K7 0.00019 0.00058 0.00137
K8 -0.00019 0.00052 -0.00568
Sb1 -0.00462 -0.00682 0.00053
Sb2 0.00165 0.00139 -0.00484
Sb3 0.00159 -0.00204 0.00571
Sb4 0.00746 0.00585 -0.00723
Sb5 -0.00686 0.01025 0.00776
Sb6 -0.00172 0.00195 -0.00302
Sb7 0.00311 -0.00251 0.01320
Sb8 -0.00024 -0.00069 -0.00358
Sb9 0.00202 0.01486 0.06179
Sb10 -0.00147 -0.00971 -0.00586
Sb11 0.03169 0.01984 0.06845
Sb12 -0.00127 0.00040 -0.00181
Au1 0.00278 0.00081 0.00234
Au2 -0.00666 0.00414 0.14467
Tl1 -0.00001 0.00141 0.00808
Tl2 0.00072 0.00051 -0.00055

O36 moved by -0.00335 0.00012 -0.01462
O1 -0.00242 -0.00154 -0.00173
O2 0.00037 -0.00093 -0.00184
O3 0.00133 0.00027 -0.00130
O4 0.00522 -0.00418 0.00041
O5 0.00090 0.00051 0.00167
O6 -0.00048 0.00005 0.00022
O7 0.00095 -0.00102 -0.00275
O8 0.00002 0.00104 -0.00161
O9 0.00101 -0.00015 -0.00214
O10 0.00143 0.00325 0.00369
O11 -0.00221 0.00534 0.00660
O12 -0.00110 -0.00175 0.00583
O13 0.00031 0.00216 -0.00281
O14 0.00003 -0.00014 -0.00137
O15 -0.00108 -0.00041 -0.00205
O16 -0.00001 -0.00043 0.00157
O17 0.00952 0.00483 -0.00047
O18 -0.00206 0.00093 0.00181
O19 0.00005 -0.00048 -0.00208
O20 -0.00116 0.00090 -0.00330
O21 0.00011 0.00095 -0.00252
O22 -0.00667 -0.00276 0.00849
O23 -0.00183 -0.00059 0.00280
O24 -0.00063 0.00041 0.00337
O25 0.00073 -0.00072 -0.00282
O26 0.00209 -0.00443 -0.00566
O27 -0.00164 -0.00091 -0.00238
O28 -0.01132 0.00489 -0.00242
O29 -0.00700 -0.00582 -0.00256
O30 0.00201 -0.03201 -0.05861
O31 0.00134 -0.00106 -0.00443
O32 -0.00042 -0.00222 -0.00137
O33 -0.00089 0.00102 -0.00174
O34 -0.00345 -0.00282 0.00602
O35 -0.00185 0.00149 0.00742
O36 0.03738 0.07270 0.33187
K1 0.00042 0.00288 0.00037
K2 -0.00060 0.00067 0.00503
K3 -0.00082 -0.00028 0.00595
K4 -0.00094 -0.00207 -0.00110
K5 -0.00071 -0.00268 0.00005
K6 0.00196 -0.00072 0.00857
K7 0.00001 0.00026 -0.00298
K8 0.00055 0.00066 -0.00121
Sb1 0.00682 0.00468 -0.00622
Sb2 -0.00025 -0.00129 0.00443
Sb3 -0.00169 0.00026 -0.00577
Sb4 -0.00626 -0.00758 0.00767
Sb5 0.00591 -0.00774 -0.00856
Sb6 0.00089 -0.00112 0.00385
Sb7 -0.00200 -0.00047 -0.00973
Sb8 -0.00057 0.00274 0.00532
Sb9 -0.00561 -0.01389 -0.06351
Sb10 0.00384 0.00904 0.00980
Sb11 -0.02556 -0.01631 -0.06619
Sb12 0.00162 0.00142 0.00594
Au1 -0.00397 0.00058 -0.00146
Au2 0.00866 -0.00539 -0.15715
Tl1 -0.00016 -0.00163 -0.00304
Tl2 -0.00014 0.00163 -0.00383

K1 moved by 0.01500 0.00000 0.00000
O1 -0.00156 -0.00175 0.00041
O2 0.00012 -0.00086 0.00023
O3 -0.00053 -0.00029 0.00011
O4 -0.00274 -0.00341 -0.00447
O5 0.01328 -0.00724 0.00761
O6 -0.00502 0.00021 -0.00106
O7 0.00305 -0.00031 0.00072
O8 -0.00005 0.00047 0.00069
O9 -0.00089 -0.00191 0.00135
O10 -0.00108 0.00172 -0.00236
O11 0.00071 -0.00081 -0.00228
O12 -0.00184 -0.00006 0.00129
O13 -0.00026 0.00021 -0.00107
O14 -0.00030 -0.00046 -0.00054
O15 -0.00030 -0.00030 -0.00229
O16 0.01410 0.00743 -0.00784
O17 -0.00076 -0.00227 -0.00129
O18 0.00194 0.00007 0.00038
O19 -0.00199 -0.00083 0.00014
O20 -0.00216 0.00116 -0.00169
O21 0.00413 0.00129 -0.00114
O22 0.00179 0.00013 -0.00122
O23 -0.00182 -0.00064 0.00166
O24 0.00258 0.00017 0.00061
O25 0.00135 0.00127 -0.00040
O26 -0.00076 0.00061 0.00111
O27 -0.00078 -0.00015 -0.00074
O28 -0.00135 0.00162 -0.00051
O29 -0.00276 0.00328 0.00364
O30 0.00189 -0.00082 -0.00207
O31 -0.00030 0.00029 0.00119
O32 0.00284 -0.00121 0.00183
O33 -0.00023 0.00180 0.00132
O34 0.00059 0.00086 0.00340
O35 0.00075 0.00072 0.00177
O36 0.00095 0.00048 -0.00132
K1 -0.04863 0.00040 -0.00237
K2 0.01121 0.00009 -0.00154
K3 -0.00019 0.00542 0.00569
K4 -0.00094 -0.00018 0.00105
K5 0.00093 -0.00062 -0.00318
K6 0.00115 -0.00733 0.00619
K7 0.00031 0.00036 -0.00101
K8 0.00170 0.00087 -0.00346
Sb1 0.01130 -0.00028 -0.01067
Sb2 0.00030 0.00162 -0.00139
Sb3 0.00893 -0.00158 0.00687
Sb4 0.00277 -0.00149 0.00013
Sb5 -0.00197 -0.00598 0.00384
Sb6 0.00304 0.00065 0.00340
Sb7 -0.00103 0.00545 -0.00276
Sb8 -0.00803 0.00097 0.00075
Sb9 -0.00387 0.00624 0.00184
Sb10 0.00134 -0.00309 -0.00007
Sb11 -0.00244 -0.00503 -0.00340
Sb12 0.00112 0.00133 0.00211
Au1 -0.00062 0.00065 0.00054
Au2 0.00041 0.00011 0.00001
Tl1 0.00050 -0.00013 0.00240
Tl2 0.00016 0.00111 -0.00209

K1 moved by -0.01500 0.00000 0.00000
O1 -0.00151 -0.00145 0.00053
O2 -0.00014 -0.00014 -0.00067
O3 -0.00036 0.00026 -0.00090
O4 0.00239 0.00273 0.00352
O5 -0.01329 0.00644 -0.00852
O6 0.00468 0.00009 -0.00045
O7 -0.00260 -0.00122 0.00020
O8 0.00051 0.00171 0.00124
O9 0.00113 0.00041 -0.00139
O10 0.00161 -0.00031 0.00230
O11 -0.00048 0.00105 0.00141
O12 0.00205 0.00001 0.00141
O13 0.00078 0.00010 -0.00038
O14 0.00072 0.00044 -0.00010
O15 -0.00102 -0.00167 0.00087
O16 -0.01245 -0.00658 0.00736
O17 -0.00025 0.00266 -0.00185
O18 -0.00350 0.00019 0.00027
O19 0.00189 -0.00053 -0.00048
O20 0.00149 -0.00074 0.00057
O21 -0.00299 0.00036 0.00093
O22 0.00177 0.00195 -0.00088
O23 0.00104 0.00122 -0.00319
O24 -0.00162 0.00017 0.00067
O25 -0.00121 0.00113 -0.00278
O26 -0.00079 0.00012 0.00128
O27 0.00013 -0.00050 -0.00106
O28 -0.00080 -0.00335 -0.00068
O29 0.00267 -0.00314 -0.00436
O30 -0.00353 -0.00056 -0.00199
O31 -0.00110 -0.00112 0.00148
O32 -0.00390 -0.00049 0.00048
O33 0.00100 -0.00026 0.00135
O34 -0.00021 -0.00101 -0.00045
O35 0.00072 -0.00161 0.00131
O36 0.00007 0.00050 -0.00137
K1 0.04998 -0.00147 -0.00229
K2 -0.01184 0.00104 0.00749
K3 -0.00069 -0.00622 0.00130
K4 -0.00018 -0.00019 0.00083
K5 -0.00156 -0.00024 -0.00317
K6 -0.00050 0.00656 0.00102
K7 -0.00010 0.00047 -0.00057
K8 -0.00133 0.00029 -0.00345
Sb1 -0.00906 -0.00184 0.00475
Sb2 0.00120 -0.00150 0.00099
Sb3 -0.00896 -0.00028 -0.00721
Sb4 -0.00141 -0.00013 0.00025
Sb5 0.00108 0.00848 -0.00479
Sb6 -0.00392 0.00025 -0.00253
Sb7 0.00222 -0.00827 0.00612
Sb8 0.00721 0.00103 0.00087
Sb9 0.00185 -0.00596 -0.00443
Sb10 0.00098 0.00220 0.00393
Sb11 0.00329 0.00662 0.00239
Sb12 -0.00082 0.00054 0.00206
Au1 -0.00063 0.00073 0.00037
Au2 0.00050 0.00010 -0.00002
Tl1 -0.00068 -0.00007 0.00270
Tl2 0.00043 0.00102 -0.00225

K1 moved by 0.00745 0.01302 0.00000
O1 -0.00146 -0.00211 0.00074
O2 -0.00050 0.00027 0.00126
O3 -0.00069 -0.00055 0.00009
O4 -0.00401 -0.00076 -0.00434
O5 0.00087 0.00197 -0.00074
O6 -0.00258 0.00116 -0.00074
O7 0.00167 0.00275 0.00108
O8 -0.00052 -0.00064 0.00076
O9 -0.00165 -0.00180 0.00119
O10 0.00045 0.00093 0.00002
O11 -0.00036 0.00107 -0.00215
O12 -0.00088 0.00061 0.00122
O13 -0.00001 0.00035 -0.00064
O14 -0.00011 -0.00032 -0.00053
O15 -0.00010 0.00006 -0.00187
O16 0.01369 0.01004 -0.00844
O17 -0.00277 -0.00380 -0.00132
O18 0.00054 -0.00337 0.00384
O19 -0.00128 -0.00078 -0.00020
O20 -0.00070 0.00107 -0.00037
O21 0.00244 0.00367 -0.00079
O22 0.00114 -0.00026 -0.00092
O23 -0.00199 -0.00037 0.00172
O24 0.00161 0.00001 0.00238
O25 0.00043 0.00107 -0.00200
O26 -0.00057 0.00018 0.00048
O27 -0.00018 -0.00051 -0.00087
O28 0.00084 -0.00241 -0.00089
O29 0.00134 0.00282 -0.00033
O30 0.00050 0.01148 0.00502
O31 -0.00013 -0.00168 0.00014
O32 0.00058 0.00180 0.00081
O33 0.00074 0.00011 0.00168
O34 0.00118 0.00177 0.00156
O35 0.00164 -0.00091 0.00169
O36 0.00071 -0.00066 -0.00380
K1 -0.02381 -0.04275 -0.00032
K2 0.00532 -0.00223 0.00079
K3 0.00482 0.00927 0.00822
K4 -0.00075 -0.00052 0.00097
K5 0.00059 0.00076 -0.00315
K6 -0.00498 0.00344 0.00124
K7 0.00019 0.00043 -0.00089
K8 0.00073 0.00183 -0.00343
Sb1 0.00726 -0.00623 -0.00794
Sb2 0.00246 0.00315 -0.00342
Sb3 0.00335 -0.00640 0.00209
Sb4 0.00206 0.00036 0.00013
Sb5 -0.00666 0.00219 -0.00289
Sb6 0.00200 -0.00076 0.00240
Sb7 0.00485 0.00622 -0.00522
Sb8 -0.00423 -0.00562 0.00104
Sb9 0.00285 0.00799 0.00612
Sb10 -0.00042 0.00030 0.00301
Sb11 -0.00615 0.00249 0.00358
Sb12 0.00039 0.00201 0.00202
Au1 -0.00068 0.00061 0.00029
Au2 0.00042 0.00006 0.00066
Tl1 0.00021 -0.00013 0.00225
Tl2 0.00027 0.00129 -0.00228

K1 moved by -0.00745 -0.01302 0.00000
O1 -0.00161 -0.00108 0.00019
O2 0.00048 -0.00127 -0.00172
O3 -0.00020 0.00053 -0.00089
O4 0.00370 0.00000 0.00339
O5 -0.00024 -0.00333 0.00048
O6 0.00222 -0.00085 -0.00080
O7 -0.00123 -0.00440 -0.00003
O8 0.00097 0.00283 0.00114
O9 0.00191 0.00028 -0.00124
O10 0.00007 0.00049 -0.00009
O11 0.00060 -0.00085 0.00128
O12 0.00109 -0.00066 0.00147
O13 0.00053 -0.00004 -0.00081
O14 0.00053 0.00031 -0.00011
O15 -0.00123 -0.00203 0.00045
O16 -0.01182 -0.00930 0.00788
O17 0.00177 0.00420 -0.00179
O18 -0.00206 0.00360 -0.00314
O19 0.00116 -0.00056 -0.00012
O20 0.00004 -0.00067 -0.00074
O21 -0.00134 -0.00204 0.00051
O22 0.00242 0.00233 -0.00118
O23 0.00121 0.00096 -0.00326
O24 -0.00063 0.00035 -0.00110
O25 -0.00028 0.00134 -0.00116
O26 -0.00097 0.00055 0.00191
O27 -0.00047 -0.00013 -0.00092
O28 -0.00300 0.00071 -0.00030
O29 -0.00145 -0.00273 -0.00045
O30 -0.00206 -0.01356 -0.00968
O31 -0.00126 0.00084 0.00252
O32 -0.00160 -0.00355 0.00145
O33 0.00003 0.00144 0.00100
O34 -0.00082 -0.00192 0.00137
O35 -0.00017 0.00001 0.00139
O36 0.00030 0.00165 0.00112
K1 0.02358 0.04320 -0.00434
K2 -0.00567 0.00340 0.00503
K3 -0.00554 -0.00990 -0.00112
K4 -0.00037 0.00014 0.00091
K5 -0.00120 -0.00166 -0.00321
K6 0.00576 -0.00415 0.00598
K7 0.00002 0.00040 -0.00069
K8 -0.00038 -0.00064 -0.00349
Sb1 -0.00507 0.00408 0.00214
Sb2 -0.00099 -0.00303 0.00306
Sb3 -0.00331 0.00460 -0.00231
Sb4 -0.00072 -0.00196 0.00025
Sb5 0.00572 0.00021 0.00196
Sb6 -0.00288 0.00165 -0.00156
Sb7 -0.00362 -0.00905 0.00849
Sb8 0.00339 0.00769 0.00058
Sb9 -0.00498 -0.00774 -0.00883
Sb10 0.00273 -0.00123 0.00084
Sb11 0.00712 -0.00089 -0.00460
Sb12 -0.00007 -0.00017 0.00216
Au1 -0.00057 0.00076 0.00062
Au2 0.00049 0.00015 -0.00068
Tl1 -0.00038 -0.00008 0.00285
Tl2 0.00032 0.00083 -0.00206

K1 moved by 0.00335 -0.00012 0.01462
O1 -0.00191 -0.00090 -0.00204
O2 0.00146 -0.00010 -0.00353
O3 -0.00019 0.00076 -0.00177
O4 -0.00324 -0.00248 -0.00100
O5 0.01139 -0.00743 0.00967
O6 -0.00116 0.00023 0.00001
O7 0.00182 -0.00050 0.00146
O8 0.00009 0.00231 0.00055
O9 0.00163 -0.00027 -0.00005
O10 -0.00132 0.00165 -0.00298
O11 -0.00110 -0.00113 -0.00280
O12 -0.00039 0.00035 0.00019
O13 -0.00023 0.00042 -0.00203
O14 -0.00030 -0.00110 -0.00206
O15 -0.00174 -0.00027 -0.00447
O16 -0.00456 -0.00340 0.00609
O17 -0.00072 -0.00050 -0.00138
O18 0.00004 0.00261 0.00066
O19 -0.00165 -0.00144 -0.00018
O20 -0.00217 0.00163 -0.00105
O21 0.00029 0.00131 -0.00014
O22 0.00166 0.00081 -0.00312
O23 0.00070 0.00079 -0.00250
O24 0.00083 0.00196 -0.00172
O25 0.00006 -0.00081 -0.00554
O26 -0.00039 0.00009 -0.00109
O27 -0.00002 -0.00070 -0.00268
O28 -0.00116 -0.00026 0.00008
O29 0.00178 -0.00085 0.00116
O30 -0.00016 0.00772 0.00563
O31 -0.00070 -0.00177 0.00072
O32 0.00030 -0.00235 0.00144
O33 0.00123 0.00049 0.00110
O34 0.00177 -0.00083 -0.00015
O35 0.00076 -0.00050 0.00041
O36 0.00060 -0.00073 -0.00450
K1 -0.01031 0.00298 -0.05761
K2 -0.00207 0.00067 -0.00134
K3 0.00163 0.00470 0.00092
K4 -0.00051 -0.00022 0.00357
K5 -0.00002 -0.00056 -0.00552
K6 0.00312 -0.00627 0.00102
K7 -0.00008 0.00052 0.00105
K8 0.00051 0.00064 -0.00582
Sb1 -0.00411 -0.00108 -0.00058
Sb2 -0.00313 -0.00503 0.00448
Sb3 0.00905 -0.00128 0.00557
Sb4 0.00073 -0.00183 0.00289
Sb5 0.00219 -0.00628 0.00471
Sb6 0.00655 -0.00019 0.00550
Sb7 -0.00292 -0.00619 0.00510
Sb8 -0.00240 0.00213 0.02269
Sb9 0.00197 0.00846 0.00448
Sb10 -0.00076 0.00501 0.00646
Sb11 -0.00335 0.00570 0.00317
Sb12 0.00052 0.00154 0.00378
Au1 -0.00056 0.00068 0.00307
Au2 0.00030 0.00027 0.00279
Tl1 -0.00016 -0.00046 0.00618
Tl2 0.00049 0.00135 0.00106

K1 moved by -0.00335 0.00012 -0.01462
O1 -0.00117 -0.00228 0.00296
O2 -0.00146 -0.00089 0.00305
O3 -0.00069 -0.00079 0.00098
O4 0.00292 0.00177 -0.00003
O5 -0.01157 0.00664 -0.01043
O6 0.00084 0.00008 -0.00156
O7 -0.00139 -0.00122 -0.00029
O8 0.00037 -0.00010 0.00138
O9 -0.00137 -0.00124 0.00003
O10 0.00185 -0.00024 0.00289
O11 0.00138 0.00140 0.00193
O12 0.00060 -0.00040 0.00248
O13 0.00074 -0.00011 0.00058
O14 0.00071 0.00107 0.00142
O15 0.00039 -0.00169 0.00301
O16 0.00584 0.00387 -0.00605
O17 -0.00029 0.00090 -0.00177
O18 -0.00161 -0.00236 -0.00003
O19 0.00152 0.00009 -0.00012
O20 0.00149 -0.00120 -0.00005
O21 0.00098 0.00039 0.00015
O22 0.00190 0.00127 0.00099
O23 -0.00147 -0.00019 0.00093
O24 0.00011 -0.00165 0.00299
O25 0.00009 0.00319 0.00233
O26 -0.00115 0.00064 0.00347
O27 -0.00061 0.00005 0.00088
O28 -0.00099 -0.00147 -0.00127
O29 -0.00187 0.00093 -0.00196
O30 -0.00146 -0.00971 -0.01001
O31 -0.00071 0.00092 0.00196
O32 -0.00140 0.00067 0.00097
O33 -0.00045 0.00105 0.00158
O34 -0.00144 0.00069 0.00307
O35 0.00070 -0.00040 0.00266
O36 0.00041 0.00172 0.00179
K1 0.01185 -0.00282 0.05158
K2 0.00179 0.00044 0.00710
K3 -0.00248 -0.00553 0.00599
K4 -0.00061 -0.00016 -0.00169
K5 -0.00060 -0.00033 -0.00085
K6 -0.00242 0.00554 0.00610
K7 0.00028 0.00031 -0.00262
K8 -0.00014 0.00054 -0.00110
Sb1 0.00628 -0.00103 -0.00512
Sb2 0.00454 0.00508 -0.00485
Sb3 -0.00917 -0.00055 -0.00580
Sb4 0.00063 0.00022 -0.00252
Sb5 -0.00314 0.00882 -0.00562
Sb6 -0.00733 0.00109 -0.00461
Sb7 0.00417 0.00333 -0.00165
Sb8 0.00154 -0.00007 -0.02049
Sb9 -0.00407 -0.00827 -0.00704
Sb10 0.00305 -0.00584 -0.00257
Sb11 0.00430 -0.00411 -0.00411
Sb12 -0.00021 0.00031 0.00038
Au1 -0.00069 0.00069 -0.00214
Au2 0.00061 -0.00005 -0.00280
Tl1 -0.00002 0.00025 -0.00105
Tl2 0.00010 0.00078 -0.00538

K2 moved by 0.01500 0.00000 0.00000
O1 -0.00151 -0.00073 0.00032
O2 0.00051 0.00056 -0.00201
O3 -0.00010 0.00000 -0.00041
O4 0.00269 -0.00068 -0.00007
O5 0.00376 -0.00037 0.00052
O6 0.00480 -0.00062 0.00006
O7 -0.00212 0.00231 -0.00321
O8 -0.00008 0.00364 0.00130
O9 0.00277 -0.00064 -0.00004
O10 0.00158 0.00067 0.00109
O11 0.00021 0.00047 0.00001
O12 0.00045 -0.00073 -0.00043
O13 0.00070 -0.00081 0.00102
O14 -0.00124 0.00101 0.00204
O15 -0.00249 -0.00096 -0.00078
O16 -0.00146 0.00031 0.00023
O17 -0.00083 0.00081 -0.00192
O18 -0.00143 -0.00084 0.00032
O19 0.01429 -0.00747 -0.00914
O20 -0.00264 -0.00294 0.00316
O21 -0.00423 0.00073 -0.00051
O22 0.00173 0.00120 -0.00114
O23 -0.00085 0.00071 -0.00109
O24 0.00000 0.00005 0.00083
O25 -0.00131 0.00006 -0.00407
O26 -0.00080 -0.00054 0.00143
O27 0.00192 -0.00035 -0.00096
O28 -0.00056 -0.00158 -0.00076
O29 -0.00192 -0.00098 -0.00153
O30 -0.00163 0.00031 -0.00088
O31 -0.00098 -0.00299 0.00126
O32 0.01532 0.00660 0.01105
O33 0.00348 0.00080 0.00134
O34 -0.00032 -0.00014 0.00108
O35 0.00075 -0.00076 0.00146
O36 0.00038 0.00068 -0.00086
K1 0.01220 -0.00015 -0.00749
K2 -0.05482 -0.00009 -0.00023
K3 0.00101 -0.00013 0.00346
K4 -0.00035 -0.00018 0.00069
K5 0.00029 -0.00646 -0.00097
K6 0.00169 -0.00056 0.00356
K7 -0.00012 0.00046 -0.00061
K8 0.00067 0.00722 -0.00105
Sb1 0.00483 -0.00126 0.00049
Sb2 -0.00192 -0.00608 0.00250
Sb3 -0.00812 -0.00089 -0.00008
Sb4 -0.00211 0.00479 -0.00224
Sb5 -0.00025 0.00393 -0.00248
Sb6 0.00897 0.00031 -0.00672
Sb7 0.00159 -0.00184 0.00177
Sb8 0.00828 0.00112 0.00771
Sb9 -0.00127 -0.00134 -0.00226
Sb10 -0.00045 0.00732 0.00699
Sb11 0.00235 0.00159 -0.00036
Sb12 -0.00162 -0.00620 -0.00252
Au1 -0.00062 0.00073 0.00054
Au2 0.00051 0.00008 -0.00019
Tl1 -0.00037 -0.00015 0.00301
Tl2 0.00078 0.00106 -0.00219

K2 moved by -0.01500 0.00000 0.00000
O1 -0.00156 -0.00246 0.00060
O2 -0.00050 -0.00154 0.00153
O3 -0.00079 -0.00004 -0.00035
O4 -0.00300 -0.00007 -0.00098
O5 -0.00314 -0.00085 -0.00094
O6 -0.00529 0.00099 -0.00185
O7 0.00259 -0.00378 0.00404
O8 0.00055 -0.00145 0.00062
O9 -0.00253 -0.00078 -0.00003
O10 -0.00106 0.00075 -0.00116
O11 0.00005 -0.00023 -0.00092
O12 -0.00025 0.00067 0.00310
O13 -0.00020 0.00112 -0.00247
O14 0.00165 -0.00104 -0.00267
O15 0.00116 -0.00100 -0.00066
O16 0.00253 0.00002 -0.00011
O17 -0.00017 -0.00044 -0.00122
O18 -0.00013 0.00108 0.00034
O19 -0.01504 0.00662 0.00950
O20 0.00196 0.00339 -0.00430
O21 0.00524 0.00088 0.00009
O22 0.00184 0.00087 -0.00098
O23 0.00006 -0.00012 -0.00043
O24 0.00097 0.00030 0.00044
O25 0.00145 0.00233 0.00089
O26 -0.00075 0.00128 0.00096
O27 -0.00256 -0.00030 -0.00085
O28 -0.00160 -0.00013 -0.00043
O29 0.00181 0.00109 0.00079
O30 -0.00001 -0.00177 -0.00322
O31 -0.00044 0.00213 0.00142
O32 -0.01562 -0.00786 -0.00814
O33 -0.00270 0.00075 0.00134
O34 0.00067 -0.00002 0.00186
O35 0.00072 -0.00013 0.00163
O36 0.00064 0.00031 -0.00181
K1 -0.01085 0.00038 0.00176
K2 0.05414 -0.00014 0.00501
K3 -0.00185 -0.00068 0.00351
K4 -0.00077 -0.00019 0.00119
K5 -0.00089 0.00562 -0.00542
K6 -0.00099 -0.00017 0.00363
K7 0.00033 0.00037 -0.00096
K8 -0.00024 -0.00608 -0.00587
Sb1 -0.00261 -0.00086 -0.00632
Sb2 0.00326 0.00616 -0.00290
Sb3 0.00813 -0.00103 -0.00002
Sb4 0.00357 -0.00640 0.00260
Sb5 -0.00064 -0.00148 0.00155
Sb6 -0.00986 0.00059 0.00769
Sb7 -0.00040 -0.00099 0.00160
Sb8 -0.00906 0.00095 -0.00586
Sb9 -0.00090 0.00167 -0.00031
Sb10 0.00276 -0.00816 -0.00310
Sb11 -0.00141 0.00000 -0.00066
Sb12 0.00193 0.00807 0.00670
Au1 -0.00063 0.00065 0.00039
Au2 0.00040 0.00014 0.00018
Tl1 0.00020 -0.00006 0.00211
Tl2 -0.00019 0.00107 -0.00214

K2 moved by 0.00745 0.01302 0.00000
O1 -0.00079 -0.00204 0.00021
O2 0.00109 0.00135 -0.00025
O3 -0.00019 -0.00176 0.00196
O4 0.00134 0.00225 -0.00153
O5 0.00257 0.00234 0.00068
O6 0.00179 0.00234 -0.00087
O7 0.00162 0.00162 0.00047
O8 0.00224 -0.00037 0.00100
O9 0.00149 0.01342 -0.00749
O10 0.00111 0.00062 0.00153
O11 0.00073 0.00120 -0.00146
O12 -0.00013 0.00036 0.00078
O13 -0.00033 0.00091 0.00105
O14 0.00033 0.00034 -0.00025
O15 -0.00158 -0.00037 -0.00064
O16 -0.00015 0.00027 0.00030
O17 -0.00007 -0.00085 -0.00162
O18 -0.00179 -0.00147 -0.00004
O19 0.00115 0.00136 -0.00024
O20 -0.00417 -0.00048 0.00323
O21 -0.00185 0.00172 -0.00050
O22 0.00167 0.00070 -0.00137
O23 -0.00052 0.00041 -0.00086
O24 -0.00010 -0.00009 0.00085
O25 -0.00144 0.00038 -0.00386
O26 -0.00155 -0.00099 0.00124
O27 0.00068 -0.00038 -0.00282
O28 -0.00114 -0.00292 0.00054
O29 -0.00159 -0.00015 -0.00172
O30 -0.00003 -0.00075 -0.00190
O31 -0.00298 -0.00452 0.00154
O32 0.01387 0.00828 0.01075
O33 0.00195 -0.00289 -0.00263
O34 -0.00006 0.00001 0.00104
O35 0.00049 -0.00095 0.00191
O36 0.00066 0.00037 -0.00126
K1 0.00586 -0.00262 -0.00493
K2 -0.02774 -0.04209 0.00008
K3 0.00010 0.00086 0.00349
K4 -0.00048 -0.00030 0.00077
K5 -0.00530 0.00299 -0.00542
K6 0.00130 0.00079 0.00359
K7 -0.00002 0.00042 -0.00096
K8 0.00590 0.01113 0.00142
Sb1 0.00231 -0.00245 -0.00165
Sb2 -0.00628 0.00232 -0.00476
Sb3 -0.00396 -0.00770 -0.00018
Sb4 0.00461 0.00692 -0.00672
Sb5 0.00140 0.00421 -0.00347
Sb6 0.00350 -0.00476 -0.00227
Sb7 0.00130 -0.00081 0.00178
Sb8 0.00476 -0.00375 0.00530
Sb9 -0.00309 0.00167 0.00062
Sb10 0.00652 0.00787 0.00992
Sb11 0.00098 0.00296 -0.00045
Sb12 -0.00624 0.00111 0.00471
Au1 -0.00058 0.00064 0.00067
Au2 0.00045 0.00007 -0.00003
Tl1 -0.00019 -0.00023 0.00305
Tl2 0.00054 0.00151 -0.00233

K2 moved by -0.00745 -0.01302 0.00000
O1 -0.00228 -0.00115 0.00072
O2 -0.00110 -0.00235 -0.00022
O3 -0.00071 0.00174 -0.00274
O4 -0.00164 -0.00305 0.00045
O5 -0.00191 -0.00353 -0.00117
O6 -0.00214 -0.00203 -0.00072
O7 -0.00115 -0.00314 0.00040
O8 -0.00178 0.00259 0.00092
O9 -0.00114 -0.01570 0.00807
O10 -0.00057 0.00080 -0.00159
O11 -0.00047 -0.00096 0.00057
O12 0.00033 -0.00042 0.00187
O13 0.00085 -0.00062 -0.00251
O14 0.00007 -0.00035 -0.00036
O15 0.00025 -0.00160 -0.00079
O16 0.00122 0.00008 -0.00020
O17 -0.00093 0.00124 -0.00152
O18 0.00023 0.00174 0.00072
O19 -0.00117 -0.00275 -0.00013
O20 0.00354 0.00086 -0.00438
O21 0.00284 -0.00011 0.00011
O22 0.00189 0.00137 -0.00075
O23 -0.00027 0.00019 -0.00067
O24 0.00106 0.00044 0.00042
O25 0.00157 0.00203 0.00068
O26 0.00001 0.00172 0.00114
O27 -0.00130 -0.00025 0.00101
O28 -0.00101 0.00119 -0.00171
O29 0.00148 0.00023 0.00098
O30 -0.00161 -0.00072 -0.00221
O31 0.00157 0.00367 0.00111
O32 -0.01412 -0.00980 -0.00791
O33 -0.00112 0.00443 0.00526
O34 0.00042 -0.00017 0.00190
O35 0.00097 0.00006 0.00118
O36 0.00035 0.00061 -0.00142
K1 -0.00477 0.00281 -0.00069
K2 0.02637 0.04413 0.00472
K3 -0.00092 -0.00171 0.00348
K4 -0.00065 -0.00008 0.00111
K5 0.00462 -0.00391 -0.00095
K6 -0.00060 -0.00149 0.00360
K7 0.00022 0.00041 -0.00061
K8 -0.00568 -0.01023 -0.00848
Sb1 -0.00007 0.00034 -0.00412
Sb2 0.00773 -0.00224 0.00438
Sb3 0.00392 0.00583 0.00008
Sb4 -0.00325 -0.00857 0.00720
Sb5 -0.00229 -0.00177 0.00250
Sb6 -0.00430 0.00573 0.00310
Sb7 -0.00009 -0.00205 0.00159
Sb8 -0.00556 0.00578 -0.00354
Sb9 0.00095 -0.00135 -0.00321
Sb10 -0.00417 -0.00869 -0.00591
Sb11 -0.00005 -0.00134 -0.00057
Sb12 0.00649 0.00065 -0.00056
Au1 -0.00067 0.00073 0.00026
Au2 0.00046 0.00014 0.00002
Tl1 0.00002 0.00002 0.00208
Tl2 0.00005 0.00062 -0.00200

K2 moved by 0.00335 -0.00012 0.01462
O1 -0.00171 -0.00133 -0.00146
O2 -0.00127 0.00070 -0.00263
O3 -0.00039 0.00165 -0.00270
O4 0.00165 -0.00186 -0.00110
O5 0.00123 0.00084 -0.00019
O6 0.00166 -0.00106 0.00201
O7 -0.00260 0.00126 0.00006
O8 0.00004 0.00170 0.00136
O9 0.00083 -0.01047 0.00806
O10 -0.00014 0.00219 -0.00385
O11 0.00159 -0.00045 -0.00354
O12 -0.00097 -0.00059 -0.00307
O13 0.00170 0.00098 -0.00234
O14 0.00110 -0.00080 -0.00193
O15 -0.00109 -0.00115 -0.00152
O16 -0.00106 0.00100 -0.00004
O17 -0.00060 -0.00086 -0.00213
O18 0.00013 0.00047 0.00021
O19 -0.00674 0.00313 0.00686
O20 0.00146 0.00111 0.00070
O21 -0.00037 0.00067 0.00052
O22 0.00155 0.00050 -0.00360
O23 -0.00071 0.00104 -0.00262
O24 0.00106 0.00055 -0.00110
O25 -0.00116 -0.00007 -0.00469
O26 -0.00053 0.00016 -0.00068
O27 -0.00035 -0.00212 -0.00352
O28 -0.00121 0.00070 -0.00101
O29 -0.00193 -0.00144 -0.00084
O30 0.00038 -0.00123 -0.00235
O31 -0.00071 -0.00104 0.00163
O32 0.01339 0.00627 0.01245
O33 0.00123 -0.00198 0.00160
O34 -0.00035 -0.00031 0.00019
O35 0.00090 -0.00042 0.00004
O36 0.00071 -0.00003 -0.00340
K1 -0.00132 0.00023 -0.00701
K2 -0.01509 -0.00028 -0.05668
K3 -0.00011 -0.00035 0.00116
K4 -0.00073 -0.00022 0.00279
K5 0.00211 -0.00572 -0.00566
K6 0.00069 -0.00044 0.00122
K7 0.00014 0.00051 0.00138
K8 0.00250 0.00618 -0.00610
Sb1 0.00812 -0.00035 0.00258
Sb2 0.00415 -0.00802 0.00489
Sb3 -0.00214 -0.00116 0.02283
Sb4 -0.00383 -0.00615 0.00407
Sb5 -0.00247 -0.00366 0.00389
Sb6 -0.00517 0.00039 0.00287
Sb7 0.00071 -0.00214 0.00343
Sb8 0.00794 0.00131 0.00635
Sb9 -0.00501 0.00511 0.00351
Sb10 0.00461 0.00842 0.00796
Sb11 0.00150 0.00135 0.00224
Sb12 -0.00356 0.00608 0.00566
Au1 -0.00057 0.00060 0.00306
Au2 0.00027 0.00030 0.00251
Tl1 0.00016 -0.00073 0.00687
Tl2 0.00037 0.00106 0.00084

K2 moved by -0.00335 0.00012 -0.01462
O1 -0.00136 -0.00185 0.00241
O2 0.00123 -0.00167 0.00216
O3 -0.00050 -0.00168 0.00196
O4 -0.00196 0.00100 -0.00010
O5 -0.00058 -0.00204 -0.00032
O6 -0.00241 0.00150 -0.00413
O7 0.00305 -0.00276 0.00083
O8 0.00042 0.00051 0.00057
O9 -0.00060 0.00844 -0.00786
O10 0.00066 -0.00080 0.00382
O11 -0.00135 0.00070 0.00267
O12 0.00120 0.00054 0.00578
O13 -0.00116 -0.00067 0.00091
O14 -0.00069 0.00079 0.00133
O15 -0.00024 -0.00082 0.00010
O16 0.00216 -0.00066 0.00013
O17 -0.00040 0.00126 -0.00102
O18 -0.00170 -0.00023 0.00044
O19 0.00638 -0.00435 -0.00709
O20 -0.00214 -0.00072 -0.00176
O21 0.00137 0.00093 -0.00090
O22 0.00202 0.00158 0.00150
O23 -0.00007 -0.00045 0.00110
O24 -0.00011 -0.00021 0.00237
O25 0.00129 0.00247 0.00154
O26 -0.00103 0.00057 0.00309
O27 -0.00027 0.00144 0.00173
O28 -0.00095 -0.00243 -0.00019
O29 0.00183 0.00156 0.00007
O30 -0.00204 -0.00024 -0.00177
O31 -0.00070 0.00019 0.00106
O32 -0.01355 -0.00755 -0.00976
O33 -0.00044 0.00353 0.00111
O34 0.00072 0.00016 0.00275
O35 0.00056 -0.00048 0.00305
O36 0.00030 0.00102 0.00074
K1 0.00233 0.00001 0.00147
K2 0.01440 0.00119 0.06308
K3 -0.00073 -0.00049 0.00582
K4 -0.00039 -0.00016 -0.00092
K5 -0.00274 0.00484 -0.00063
K6 0.00002 -0.00028 0.00599
K7 0.00006 0.00032 -0.00296
K8 -0.00212 -0.00501 -0.00074
Sb1 -0.00602 -0.00178 -0.00842
Sb2 -0.00274 0.00801 -0.00531
Sb3 0.00221 -0.00072 -0.02357
Sb4 0.00519 0.00452 -0.00376
Sb5 0.00161 0.00617 -0.00485
Sb6 0.00433 0.00053 -0.00211
Sb7 0.00048 -0.00071 -0.00005
Sb8 -0.00864 0.00077 -0.00462
Sb9 0.00292 -0.00486 -0.00612
Sb10 -0.00224 -0.00922 -0.00412
Sb11 -0.00056 0.00025 -0.00325
Sb12 0.00381 -0.00424 -0.00157
Au1 -0.00068 0.00078 -0.00214
Au2 0.00064 -0.00009 -0.00254
Tl1 -0.00034 0.00053 -0.00177
Tl2 0.00023 0.00107 -0.00519

K3 moved by 0.01500 0.00000 0.00000
O1 -0.00253 -0.00230 -0.00187
O2 0.00003 -0.00158 -0.00001
O3 0.00164 -0.00001 -0.00043
O4 0.00028 -0.00099 -0.00073
O5 -0.00153 -0.00165 -0.00140
O6 -0.00115 0.00139 0.00055
O7 -0.00005 -0.00321 0.00044
O8 0.01190 0.00620 0.00791
O9 0.00296 -0.00076 0.00000
O10 -0.00025 0.00071 -0.00047
O11 0.00010 -0.00017 -0.00059
O12 0.00007 0.00018 0.00186
O13 0.00030 0.00118 -0.00087
O14 0.00081 0.00077 -0.00228
O15 -0.00034 -0.00093 -0.00079
O16 0.00338 -0.00043 0.00036
O17 0.00180 -0.00036 0.00032
O18 0.00246 -0.00027 -0.00092
O19 -0.00257 0.00243 -0.00408
O20 -0.00073 0.00269 -0.00025
O21 0.00290 0.00094 -0.00024
O22 0.00260 0.00111 -0.00040
O23 -0.00042 0.00065 -0.00018
O24 0.00084 -0.00064 -0.00080
O25 0.00062 0.00037 0.00052
O26 -0.00181 0.00107 0.00370
O27 -0.00216 -0.00028 -0.00093
O28 -0.00292 -0.00076 -0.00030
O29 -0.00035 0.00071 -0.00067
O30 -0.00143 -0.00153 -0.00196
O31 0.01148 -0.00622 -0.00595
O32 -0.00289 -0.00413 0.00515
O33 -0.00425 0.00073 0.00111
O34 0.00016 0.00017 0.00145
O35 0.00025 -0.00009 0.00132
O36 0.00014 0.00045 -0.00085
K1 0.00081 0.00594 -0.00070
K2 0.00126 0.00031 0.00289
K3 -0.04570 0.00137 0.00379
K4 -0.00064 -0.00021 0.00111
K5 0.01137 -0.00013 -0.00824
K6 0.00171 -0.00017 0.00357
K7 0.00008 0.00040 -0.00078
K8 0.00058 -0.00536 -0.00125
Sb1 0.00066 -0.00268 -0.00409
Sb2 -0.00077 0.00712 0.00416
Sb3 0.00202 -0.00028 -0.00011
Sb4 -0.00079 -0.00739 -0.00407
Sb5 0.00283 0.00108 0.00248
Sb6 -0.00284 -0.00555 0.00326
Sb7 -0.00639 -0.00120 0.00183
Sb8 -0.00343 0.00647 -0.00159
Sb9 -0.00072 0.00240 -0.00281
Sb10 0.01088 -0.00093 -0.00586
Sb11 0.00122 0.00041 -0.00057
Sb12 0.00877 0.00127 0.00885
Au1 -0.00054 0.00066 0.00091
Au2 0.00049 0.00007 -0.00066
Tl1 0.00023 -0.00007 0.00217
Tl2 -0.00044 0.00106 -0.00199

K3 moved by -0.01500 0.00000 0.00000
O1 -0.00054 -0.00089 0.00281
O2 -0.00004 0.00059 -0.00046
O3 -0.00252 -0.00001 -0.00036
O4 -0.00061 0.00028 -0.00026
O5 0.00209 0.00037 0.00111
O6 0.00082 -0.00106 -0.00207
O7 0.00050 0.00168 0.00042
O8 -0.01089 -0.00360 -0.00543
O9 -0.00272 -0.00075 -0.00002
O10 0.00078 0.00070 0.00042
O11 0.00015 0.00041 -0.00030
O12 0.00014 -0.00023 0.00083
O13 0.00022 -0.00087 -0.00057
O14 -0.00037 -0.00078 0.00163
O15 -0.00099 -0.00104 -0.00061
O16 -0.00228 0.00076 -0.00031
O17 -0.00276 0.00079 -0.00352
O18 -0.00413 0.00056 0.00143
O19 0.00246 -0.00373 0.00373
O20 0.00008 -0.00229 -0.00086
O21 -0.00190 0.00080 -0.00021
O22 0.00097 0.00097 -0.00172
O23 -0.00034 -0.00005 -0.00138
O24 0.00011 0.00098 0.00206
O25 -0.00051 0.00203 -0.00372
O26 0.00026 -0.00035 -0.00130
O27 0.00152 -0.00037 -0.00089
O28 0.00075 -0.00098 -0.00087
O29 0.00024 -0.00063 -0.00009
O30 -0.00022 0.00006 -0.00215
O31 -0.01342 0.00583 0.00920
O32 0.00186 0.00240 -0.00299
O33 0.00504 0.00081 0.00154
O34 0.00019 -0.00034 0.00147
O35 0.00121 -0.00080 0.00176
O36 0.00088 0.00053 -0.00182
K1 0.00032 -0.00572 -0.00490
K2 -0.00160 0.00078 0.00291
K3 0.04458 -0.00341 0.00227
K4 -0.00049 -0.00016 0.00078
K5 -0.01170 -0.00075 0.00174
K6 -0.00100 -0.00052 0.00362
K7 0.00012 0.00043 -0.00079
K8 -0.00018 0.00658 -0.00568
Sb1 0.00145 0.00058 -0.00168
Sb2 0.00220 -0.00702 -0.00454
Sb3 -0.00202 -0.00162 -0.00013
Sb4 0.00215 0.00581 0.00445
Sb5 -0.00367 0.00141 -0.00345
Sb6 0.00190 0.00643 -0.00242
Sb7 0.00759 -0.00168 0.00166
Sb8 0.00272 -0.00443 0.00332
Sb9 -0.00140 -0.00213 0.00022
Sb10 -0.00862 0.00008 0.00987
Sb11 -0.00027 0.00123 -0.00044
Sb12 -0.00843 0.00059 -0.00458
Au1 -0.00071 0.00072 0.00002
Au2 0.00042 0.00015 0.00065
Tl1 -0.00041 -0.00014 0.00295
Tl2 0.00103 0.00107 -0.00234

K3 moved by 0.00745 0.01302 0.00000
O1 -0.00267 -0.00203 -0.00175
O2 -0.00103 -0.00214 -0.00013
O3 0.00054 0.00006 -0.00245
O4 -0.00029 -0.00236 0.00054
O5 -0.00121 -0.00082 -0.00157
O6 0.00066 0.00026 -0.00060
O7 -0.00207 -0.00491 0.00069
O8 0.01035 0.00841 0.00774
O9 0.00151 -0.00455 -0.00391
O10 0.00004 0.00087 -0.00055
O11 -0.00011 -0.00039 -0.00012
O12 0.00035 -0.00023 0.00141
O13 0.00127 -0.00042 -0.00091
O14 0.00123 0.00182 -0.00025
O15 -0.00039 -0.00242 0.00163
O16 0.00176 0.00339 -0.00009
O17 0.00049 0.00178 0.00108
O18 0.00087 0.00245 0.00011
O19 0.00152 0.00187 -0.00018
O20 0.00175 -0.00145 -0.00061
O21 0.00157 0.01696 -0.00883
O22 0.00241 0.00111 0.00011
O23 0.00016 0.00134 -0.00189
O24 0.00021 0.00055 0.00023
O25 -0.00045 0.00240 0.00054
O26 -0.00058 0.00066 0.00110
O27 -0.00125 0.00034 -0.00070
O28 -0.00175 -0.00083 -0.00028
O29 0.00056 -0.00110 -0.00043
O30 -0.00181 -0.00215 -0.00237
O31 0.00056 0.00180 0.00129
O32 -0.00468 -0.00150 0.00515
O33 -0.00187 0.00177 0.00111
O34 0.00011 -0.00056 0.00123
O35 0.00058 -0.00040 0.00157
O36 0.00002 0.00031 -0.00115
K1 0.00565 0.00960 0.00164
K2 0.00077 0.00159 0.00292
K3 -0.02121 -0.04244 0.00351
K4 -0.00061 -0.00015 0.00090
K5 0.00553 -0.00299 -0.00571
K6 0.00074 0.00093 0.00359
K7 0.00008 0.00055 -0.00061
K8 -0.00509 0.00475 -0.00605
Sb1 -0.00114 0.00055 -0.00087
Sb2 0.00585 0.00809 0.00694
Sb3 0.00046 0.00113 0.00000
Sb4 -0.00539 0.00004 0.00293
Sb5 0.00043 -0.00014 0.00056
Sb6 -0.00777 0.00286 -0.00412
Sb7 -0.00254 -0.00785 0.00212
Sb8 0.00384 0.00871 -0.00622
Sb9 0.00059 0.00286 -0.00375
Sb10 0.00530 -0.00629 -0.00115
Sb11 0.00115 0.00153 -0.00046
Sb12 0.00517 -0.00406 0.00622
Au1 -0.00056 0.00060 0.00069
Au2 0.00043 0.00007 -0.00010
Tl1 0.00002 -0.00016 0.00237
Tl2 -0.00009 0.00033 -0.00208

K3 moved by -0.00745 -0.01302 0.00000
O1 -0.00040 -0.00116 0.00269
O2 0.00102 0.00114 -0.00035
O3 -0.00141 -0.00007 0.00165
O4 -0.00003 0.00163 -0.00151
O5 0.00177 -0.00049 0.00128
O6 -0.00099 0.00005 -0.00094
O7 0.00252 0.00339 0.00015
O8 -0.00929 -0.00596 -0.00529
O9 -0.00122 0.00302 0.00384
O10 0.00049 0.00054 0.00050
O11 0.00035 0.00063 -0.00076
O12 -0.00014 0.00018 0.00127
O13 -0.00075 0.00072 -0.00054
O14 -0.00081 -0.00184 -0.00039
O15 -0.00095 0.00046 -0.00304
O16 -0.00063 -0.00312 0.00008
O17 -0.00143 -0.00131 -0.00432
O18 -0.00246 -0.00221 0.00048
O19 -0.00163 -0.00322 -0.00012
O20 -0.00241 0.00188 -0.00049
O21 -0.00043 -0.01619 0.00911
O22 0.00116 0.00097 -0.00224
O23 -0.00093 -0.00075 0.00035
O24 0.00074 -0.00022 0.00102
O25 0.00058 -0.00003 -0.00375
O26 -0.00098 0.00007 0.00132
O27 0.00062 -0.00099 -0.00110
O28 -0.00042 -0.00089 -0.00091
O29 -0.00068 0.00119 -0.00033
O30 0.00015 0.00070 -0.00172
O31 -0.00188 -0.00269 0.00134
O32 0.00369 -0.00031 -0.00298
O33 0.00264 -0.00024 0.00156
O34 0.00024 0.00039 0.00170
O35 0.00087 -0.00049 0.00151
O36 0.00099 0.00068 -0.00152
K1 -0.00469 -0.00958 -0.00736
K2 -0.00113 -0.00047 0.00289
K3 0.01950 0.04259 0.00246
K4 -0.00051 -0.00023 0.00098
K5 -0.00613 0.00205 -0.00068
K6 -0.00002 -0.00166 0.00360
K7 0.00013 0.00028 -0.00096
K8 0.00540 -0.00359 -0.00088
Sb1 0.00329 -0.00266 -0.00491
Sb2 -0.00437 -0.00797 -0.00720
Sb3 -0.00047 -0.00300 -0.00024
Sb4 0.00669 -0.00171 -0.00256
Sb5 -0.00125 0.00265 -0.00147
Sb6 0.00694 -0.00198 0.00497
Sb7 0.00369 0.00500 0.00138
Sb8 -0.00465 -0.00671 0.00807
Sb9 -0.00270 -0.00260 0.00113
Sb10 -0.00295 0.00551 0.00501
Sb11 -0.00019 0.00006 -0.00056
Sb12 -0.00485 0.00589 -0.00204
Au1 -0.00069 0.00078 0.00024
Au2 0.00048 0.00015 0.00008
Tl1 -0.00020 -0.00005 0.00276
Tl2 0.00068 0.00180 -0.00225

K3 moved by 0.00335 -0.00012 0.01462
O1 -0.00273 -0.00215 -0.00315
O2 0.00005 -0.00058 -0.00095
O3 0.00002 -0.00103 -0.00283
O4 -0.00023 0.00093 -0.00081
O5 -0.00154 -0.00189 -0.00088
O6 0.00125 -0.00019 -0.00071
O7 0.00016 -0.00123 0.00119
O8 0.01002 0.00636 0.00961
O9 0.00087 -0.00329 0.00049
O10 -0.00046 0.00084 -0.00173
O11 0.00039 0.00004 -0.00148
O12 0.00024 0.00005 0.00004
O13 0.00028 0.00061 -0.00156
O14 -0.00074 0.00045 -0.00306
O15 -0.00066 -0.00006 -0.00249
O16 0.00206 0.00010 0.00076
O17 0.00146 0.00292 -0.00424
O18 -0.00145 -0.00034 -0.00061
O19 -0.00318 0.00110 -0.00069
O20 -0.00052 0.00104 0.00028
O21 0.00134 -0.01081 0.00890
O22 0.00161 0.00208 -0.00547
O23 0.00144 0.00013 -0.00449
O24 -0.00063 -0.00083 -0.00344
O25 0.00179 0.00140 -0.00415
O26 0.00001 0.00004 -0.00119
O27 -0.00108 -0.00048 -0.00202
O28 -0.00247 -0.00019 -0.00076
O29 -0.00018 -0.00107 -0.00046
O30 -0.00004 -0.00054 -0.00241
O31 -0.00599 0.00312 0.00735
O32 0.00142 -0.00032 0.00241
O33 -0.00050 0.00073 0.00189
O34 0.00000 -0.00102 0.00003
O35 -0.00004 -0.00003 -0.00039
O36 0.00095 0.00033 -0.00380
K1 0.00268 0.00537 -0.00532
K2 0.00012 0.00051 0.00059
K3 -0.00997 0.00076 -0.04674
K4 -0.00043 -0.00016 0.00282
K5 -0.00254 -0.00049 -0.00704
K6 0.00070 -0.00037 0.00130
K7 0.00008 0.00059 0.00094
K8 0.00255 -0.00491 -0.00580
Sb1 -0.00284 0.00297 0.00135
Sb2 0.00383 0.00697 0.00485
Sb3 0.00052 -0.00091 0.00235
Sb4 -0.00298 0.00276 0.00318
Sb5 0.00616 0.00211 0.00502
Sb6 0.00300 -0.00667 0.00499
Sb7 -0.00157 -0.00220 0.02277
Sb8 -0.00493 -0.00325 0.00432
Sb9 -0.00283 -0.00336 0.00308
Sb10 -0.00404 -0.00019 0.00468
Sb11 0.00137 0.00116 0.00119
Sb12 0.00882 0.00148 0.00774
Au1 -0.00063 0.00063 0.00370
Au2 0.00035 0.00032 0.00261
Tl1 -0.00059 -0.00047 0.00605
Tl2 0.00023 0.00117 0.00221

K3 moved by -0.00335 0.00012 -0.01462
O1 -0.00034 -0.00104 0.00412
O2 -0.00006 -0.00042 0.00050
O3 -0.00089 0.00097 0.00205
O4 -0.00010 -0.00167 -0.00018
O5 0.00212 0.00063 0.00057
O6 -0.00160 0.00051 -0.00085
O7 0.00030 -0.00029 -0.00032
O8 -0.00889 -0.00376 -0.00726
O9 -0.00062 0.00178 -0.00048
O10 0.00100 0.00058 0.00168
O11 -0.00014 0.00020 0.00060
O12 -0.00003 -0.00009 0.00264
O13 0.00024 -0.00030 0.00013
O14 0.00113 -0.00044 0.00241
O15 -0.00067 -0.00191 0.00110
O16 -0.00093 0.00005 -0.00096
O17 -0.00243 -0.00251 0.00099
O18 -0.00035 0.00066 0.00090
O19 0.00305 -0.00243 0.00041
O20 -0.00014 -0.00062 -0.00138
O21 -0.00036 0.01185 -0.00904
O22 0.00195 -0.00002 0.00338
O23 -0.00223 0.00047 0.00298
O24 0.00161 0.00118 0.00474
O25 -0.00162 0.00101 0.00098
O26 -0.00156 0.00069 0.00363
O27 0.00043 -0.00017 0.00023
O28 0.00033 -0.00154 -0.00044
O29 0.00006 0.00118 -0.00031
O30 -0.00162 -0.00094 -0.00170
O31 0.00438 -0.00385 -0.00459
O32 -0.00245 -0.00147 -0.00016
O33 0.00126 0.00080 0.00079
O34 0.00036 0.00086 0.00290
O35 0.00151 -0.00087 0.00347
O36 0.00006 0.00065 0.00114
K1 -0.00160 -0.00514 -0.00021
K2 -0.00046 0.00060 0.00523
K3 0.00880 -0.00145 0.05407
K4 -0.00069 -0.00022 -0.00095
K5 0.00184 -0.00040 0.00074
K6 0.00001 -0.00034 0.00591
K7 0.00012 0.00024 -0.00252
K8 -0.00218 0.00611 -0.00104
Sb1 0.00504 -0.00515 -0.00716
Sb2 -0.00234 -0.00682 -0.00527
Sb3 -0.00052 -0.00098 -0.00258
Sb4 0.00429 -0.00437 -0.00288
Sb5 -0.00712 0.00038 -0.00600
Sb6 -0.00387 0.00745 -0.00418
Sb7 0.00282 -0.00064 -0.01983
Sb8 0.00413 0.00526 -0.00264
Sb9 0.00074 0.00368 -0.00569
Sb10 0.00635 -0.00064 -0.00089
Sb11 -0.00044 0.00045 -0.00220
Sb12 -0.00840 0.00040 -0.00359
Au1 -0.00062 0.00074 -0.00280
Au2 0.00056 -0.00011 -0.00264
Tl1 0.00041 0.00026 -0.00095
Tl2 0.00035 0.00097 -0.00653

K4 moved by 0.01500 0.00000 0.00000
O1 -0.00154 -0.00203 0.00016
O2 -0.00123 -0.00102 -0.00040
O3 -0.00118 0.00139 -0.00096
O4 -0.00143 -0.00097 0.00183
O5 0.00053 0.00031 0.00080
O6 -0.00153 0.00018 -0.00086
O7 -0.00016 -0.00113 0.00007
O8 0.00018 0.00076 0.00090
O9 -0.00051 -0.00056 0.00005
O10 -0.00162 0.00294 0.00166
O11 0.00872 0.00311 -0.00648
O12 -0.00367 -0.00009 0.00118
O13 0.00261 0.00054 0.00088
O14 0.00222 -0.00036 0.00065
O15 0.00372 -0.00040 0.00062
O16 0.00097 -0.00072 -0.00114
O17 -0.00039 -0.00076 -0.00164
O18 -0.00071 0.00010 0.00029
O19 -0.00003 -0.00105 0.00031
O20 0.00091 0.00021 0.00064
O21 0.00083 0.00157 -0.00184
O22 0.00150 -0.00072 -0.00095
O23 -0.00242 -0.00205 -0.00294
O24 0.00320 -0.00038 0.00015
O25 -0.00110 0.00227 -0.00173
O26 -0.00057 0.00119 0.00123
O27 -0.00110 -0.00068 -0.00062
O28 -0.00098 -0.00010 -0.00054
O29 -0.00101 0.00084 -0.00257
O30 0.00132 -0.00079 -0.00207
O31 -0.00076 -0.00014 0.00130
O32 -0.00083 -0.00074 0.00091
O33 0.00037 0.00067 0.00155
O34 0.00820 -0.00286 0.00703
O35 0.00041 0.00170 0.00157
O36 0.00275 0.00040 -0.00146
K1 0.00016 0.00012 -0.00266
K2 0.00003 0.00053 0.00268
K3 -0.00050 -0.00043 0.00364
K4 -0.03067 0.00714 -0.00242
K5 -0.00018 -0.00041 -0.00317
K6 0.00022 -0.00036 0.00379
K7 0.00451 -0.00209 -0.00147
K8 0.00044 0.00056 -0.00348
Sb1 0.00755 -0.00028 0.00257
Sb2 0.00160 0.00073 0.00005
Sb3 0.00727 -0.00223 -0.00545
Sb4 0.00153 -0.00361 -0.00169
Sb5 -0.00227 -0.00244 -0.00157
Sb6 -0.00783 0.00065 -0.00069
Sb7 -0.00135 0.00317 0.00354
Sb8 0.00250 0.00048 0.00402
Sb9 -0.00281 0.00648 -0.00512
Sb10 0.00242 -0.00125 0.00181
Sb11 -0.00130 -0.00547 0.00323
Sb12 0.00027 0.00255 0.00144
Au1 -0.00054 0.00090 0.00066
Au2 -0.00026 -0.00004 0.00004
Tl1 0.00302 -0.00006 0.00241
Tl2 0.00052 -0.00525 0.00031

K4 moved by -0.01500 0.00000 0.00000
O1 -0.00153 -0.00115 0.00078
O2 0.00121 0.00002 -0.00005
O3 0.00030 -0.00140 0.00018
O4 0.00110 0.00025 -0.00281
O5 0.00002 -0.00160 -0.00113
O6 0.00119 0.00013 -0.00070
O7 0.00061 -0.00040 0.00080
O8 0.00028 0.00144 0.00103
O9 0.00077 -0.00096 -0.00009
O10 0.00215 -0.00156 -0.00175
O11 -0.00887 -0.00314 0.00608
O12 0.00388 0.00004 0.00149
O13 -0.00203 -0.00029 -0.00242
O14 -0.00179 0.00037 -0.00131
O15 -0.00515 -0.00159 -0.00224
O16 0.00013 0.00107 0.00123
O17 -0.00061 0.00115 -0.00151
O18 -0.00085 0.00016 0.00039
O19 -0.00008 -0.00030 -0.00063
O20 -0.00157 0.00020 -0.00175
O21 0.00018 0.00005 0.00144
O22 0.00207 0.00280 -0.00117
O23 0.00164 0.00262 0.00138
O24 -0.00224 0.00070 0.00109
O25 0.00123 0.00012 -0.00145
O26 -0.00098 -0.00047 0.00117
O27 0.00046 0.00003 -0.00116
O28 -0.00119 -0.00163 -0.00066
O29 0.00090 -0.00074 0.00182
O30 -0.00297 -0.00068 -0.00205
O31 -0.00064 -0.00071 0.00138
O32 -0.00018 -0.00103 0.00130
O33 0.00041 0.00087 0.00113
O34 -0.00749 0.00246 -0.00365
O35 0.00105 -0.00258 0.00151
O36 -0.00174 0.00058 -0.00120
K1 0.00092 0.00012 -0.00293
K2 -0.00038 0.00058 0.00313
K3 -0.00035 -0.00041 0.00334
K4 0.02953 -0.00687 0.00354
K5 -0.00045 -0.00048 -0.00318
K6 0.00049 -0.00035 0.00341
K7 -0.00425 0.00287 -0.00012
K8 -0.00007 0.00061 -0.00343
Sb1 -0.00536 -0.00188 -0.00827
Sb2 -0.00017 -0.00066 -0.00046
Sb3 -0.00729 0.00033 0.00531
Sb4 -0.00017 0.00203 0.00206
Sb5 0.00146 0.00493 0.00064
Sb6 0.00697 0.00024 0.00162
Sb7 0.00247 -0.00602 -0.00016
Sb8 -0.00327 0.00156 -0.00231
Sb9 0.00070 -0.00620 0.00255
Sb10 -0.00010 0.00040 0.00205
Sb11 0.00224 0.00707 -0.00423
Sb12 0.00000 -0.00072 0.00273
Au1 -0.00071 0.00047 0.00026
Au2 0.00116 0.00029 -0.00005
Tl1 -0.00319 -0.00013 0.00269
Tl2 0.00012 0.00741 -0.00465

K4 moved by 0.00745 0.01302 0.00000
O1 -0.00171 -0.00238 0.00020
O2 -0.00075 -0.00094 -0.00060
O3 -0.00048 -0.00096 0.00046
O4 -0.00135 -0.00083 0.00168
O5 0.00109 0.00087 -0.00016
O6 -0.00089 0.00070 -0.00074
O7 -0.00004 -0.00105 0.00016
O8 0.00017 0.00044 0.00119
O9 0.00012 -0.00094 0.00029
O10 0.00117 0.00253 -0.00016
O11 0.00708 0.00508 -0.00626
O12 -0.00181 0.00050 0.00185
O13 0.00136 0.00220 -0.00062
O14 0.00122 0.00037 0.00177
O15 0.00191 0.00098 0.00066
O16 0.00015 0.00064 -0.00112
O17 -0.00115 -0.00111 -0.00153
O18 -0.00075 -0.00111 -0.00163
O19 -0.00049 -0.00018 0.00106
O20 0.00021 0.00027 -0.00061
O21 0.00095 0.00174 -0.00137
O22 0.00033 -0.00155 -0.00093
O23 -0.00361 -0.00005 -0.00312
O24 0.00203 0.00547 0.00442
O25 -0.00005 0.00208 -0.00114
O26 -0.00046 -0.00021 -0.00004
O27 -0.00172 -0.00091 -0.00067
O28 -0.00036 -0.00115 -0.00057
O29 -0.00006 0.00025 -0.00066
O30 0.00030 -0.00091 -0.00081
O31 -0.00040 -0.00054 0.00080
O32 -0.00063 -0.00076 0.00122
O33 0.00011 0.00049 0.00147
O34 0.00138 0.00214 0.00135
O35 0.00214 -0.00142 0.00138
O36 0.00162 -0.00149 0.00027
K1 0.00035 -0.00021 -0.00276
K2 -0.00007 0.00043 0.00277
K3 -0.00048 -0.00038 0.00359
K4 -0.00911 -0.02733 0.00342
K5 -0.00022 -0.00027 -0.00326
K6 0.00030 -0.00029 0.00361
K7 0.00070 -0.00031 -0.00078
K8 0.00028 0.00073 -0.00344
Sb1 0.00407 -0.00440 -0.00096
Sb2 0.00143 0.00122 -0.00014
Sb3 0.00404 -0.00533 -0.00376
Sb4 -0.00104 -0.00133 0.00073
Sb5 -0.00566 0.00255 0.00249
Sb6 -0.00426 -0.00467 -0.00099
Sb7 0.00396 0.00462 0.00672
Sb8 0.00149 -0.00015 0.00281
Sb9 0.00217 0.00643 -0.00697
Sb10 0.00209 0.00091 0.00239
Sb11 -0.00456 0.00063 -0.00237
Sb12 0.00212 0.00339 0.00022
Au1 -0.00054 0.00083 0.00058
Au2 -0.00008 0.00611 0.00209
Tl1 0.00179 0.00067 0.00185
Tl2 -0.00540 0.00789 -0.00532

K4 moved by -0.00745 -0.01302 0.00000
O1 -0.00135 -0.00080 0.00075
O2 0.00074 -0.00006 0.00014
O3 -0.00040 0.00093 -0.00125
O4 0.00102 0.00009 -0.00265
O5 -0.00053 -0.00216 -0.00016
O6 0.00055 -0.00038 -0.00081
O7 0.00050 -0.00048 0.00071
O8 0.00030 0.00177 0.00074
O9 0.00014 -0.00058 -0.00032
O10 -0.00065 -0.00111 0.00011
O11 -0.00723 -0.00497 0.00579
O12 0.00203 -0.00055 0.00083
O13 -0.00084 -0.00191 -0.00086
O14 -0.00077 -0.00031 -0.00247
O15 -0.00329 -0.00293 -0.00218
O16 0.00094 -0.00028 0.00120
O17 0.00015 0.00150 -0.00163
O18 -0.00080 0.00137 0.00229
O19 0.00038 -0.00116 -0.00137
O20 -0.00088 0.00013 -0.00051
O21 0.00006 -0.00011 0.00097
O22 0.00323 0.00362 -0.00121
O23 0.00281 0.00066 0.00156
O24 -0.00112 -0.00480 -0.00285
O25 0.00017 0.00033 -0.00204
O26 -0.00110 0.00093 0.00244
O27 0.00108 0.00027 -0.00112
O28 -0.00180 -0.00057 -0.00063
O29 -0.00004 -0.00016 -0.00008
O30 -0.00197 -0.00057 -0.00331
O31 -0.00101 -0.00032 0.00189
O32 -0.00038 -0.00101 0.00099
O33 0.00067 0.00106 0.00122
O34 -0.00106 -0.00227 0.00154
O35 -0.00068 0.00051 0.00170
O36 -0.00064 0.00248 -0.00294
K1 0.00072 0.00045 -0.00283
K2 -0.00028 0.00068 0.00304
K3 -0.00036 -0.00046 0.00338
K4 0.00865 0.02680 -0.00216
K5 -0.00041 -0.00062 -0.00310
K6 0.00041 -0.00042 0.00359
K7 -0.00052 0.00115 -0.00079
K8 0.00008 0.00045 -0.00347
Sb1 -0.00192 0.00219 -0.00482
Sb2 -0.00002 -0.00112 -0.00027
Sb3 -0.00403 0.00344 0.00354
Sb4 0.00240 -0.00022 -0.00036
Sb5 0.00476 -0.00007 -0.00342
Sb6 0.00342 0.00552 0.00192
Sb7 -0.00278 -0.00745 -0.00325
Sb8 -0.00227 0.00219 -0.00107
Sb9 -0.00430 -0.00614 0.00447
Sb10 0.00023 -0.00177 0.00147
Sb11 0.00554 0.00104 0.00137
Sb12 -0.00183 -0.00156 0.00391
Au1 -0.00071 0.00054 0.00034
Au2 0.00103 -0.00615 -0.00217
Tl1 -0.00195 -0.00089 0.00326
Tl2 0.00588 -0.00570 0.00094

K4 moved by 0.00335 -0.00012 0.01462
O1 -0.00126 -0.00104 0.00167
O2 -0.00146 -0.00128 -0.00023
O3 0.00039 -0.00065 -0.00033
O4 0.00065 0.00008 -0.00244
O5 0.00131 -0.00104 -0.00150
O6 -0.00053 0.00000 -0.00178
O7 -0.00056 -0.00151 -0.00116
O8 0.00029 0.00177 0.00000
O9 0.00071 -0.00108 -0.00142
O10 0.00203 -0.00014 0.00110
O11 -0.00401 -0.00193 0.00543
O12 -0.00077 -0.00062 0.00220
O13 0.00194 -0.00204 -0.00161
O14 0.00175 0.00385 -0.00163
O15 0.00095 0.00044 0.00250
O16 -0.00016 -0.00081 -0.00192
O17 -0.00045 -0.00002 -0.00189
O18 -0.00090 -0.00103 -0.00193
O19 0.00118 -0.00012 -0.00264
O20 -0.00013 -0.00126 -0.00364
O21 -0.00041 0.00222 -0.00436
O22 0.00182 0.00077 0.00091
O23 -0.00345 -0.00159 -0.00088
O24 0.00124 0.00307 0.00576
O25 -0.00150 0.00313 -0.00103
O26 -0.00125 -0.00073 0.00224
O27 0.00108 0.00006 -0.00050
O28 -0.00095 -0.00073 -0.00122
O29 -0.00124 0.00094 -0.00340
O30 -0.00038 0.00081 -0.00348
O31 -0.00069 -0.00075 0.00058
O32 -0.00103 -0.00071 0.00005
O33 0.00050 0.00102 0.00059
O34 0.00758 -0.00338 0.00991
O35 0.00058 0.00072 0.00276
O36 0.00091 0.00341 0.00069
K1 0.00055 0.00010 -0.00016
K2 -0.00037 0.00050 0.00476
K3 -0.00028 -0.00056 0.00536
K4 -0.01034 0.00655 -0.04728
K5 -0.00034 -0.00048 -0.00148
K6 0.00042 -0.00018 0.00556
K7 0.00060 -0.00010 -0.00392
K8 0.00020 0.00065 -0.00166
Sb1 0.00835 0.00050 0.00266
Sb2 0.00052 0.00104 0.00032
Sb3 -0.00433 0.00044 0.00259
Sb4 -0.00084 0.00461 0.00318
Sb5 -0.00442 0.00453 0.00219
Sb6 -0.00391 -0.00151 0.02013
Sb7 0.00391 0.00484 0.00554
Sb8 0.00686 -0.00083 0.00609
Sb9 -0.00369 -0.00563 0.00129
Sb10 0.00172 -0.00082 0.00333
Sb11 0.00194 -0.00744 0.00410
Sb12 -0.00337 -0.00281 0.00462
Au1 -0.00060 0.00082 -0.00238
Au2 0.00034 0.00032 -0.00445
Tl1 0.00076 0.00056 -0.00179
Tl2 0.00250 -0.00491 -0.00600

K4 moved by -0.00335 0.00012 -0.01462
O1 -0.00182 -0.00215 -0.00074
O2 0.00147 0.00029 -0.00023
O3 -0.00128 0.00064 -0.00048
O4 -0.00099 -0.00081 0.00149
O5 -0.00074 -0.00025 0.00119
O6 0.00018 0.00031 0.00024
O7 0.00103 -0.00001 0.00202
O8 0.00017 0.00042 0.00192
O9 -0.00046 -0.00043 0.00139
O10 -0.00150 0.00157 -0.00113
O11 0.00402 0.00205 -0.00616
O12 0.00097 0.00057 0.00049
O13 -0.00137 0.00230 0.00003
O14 -0.00134 -0.00385 0.00089
O15 -0.00266 -0.00250 -0.00456
O16 0.00123 0.00114 0.00201
O17 -0.00055 0.00041 -0.00125
O18 -0.00066 0.00128 0.00260
O19 -0.00131 -0.00123 0.00234
O20 -0.00055 0.00169 0.00255
O21 0.00144 -0.00060 0.00400
O22 0.00174 0.00129 -0.00303
O23 0.00265 0.00216 -0.00063
O24 -0.00031 -0.00240 -0.00427
O25 0.00165 -0.00076 -0.00216
O26 -0.00030 0.00146 0.00014
O27 -0.00172 -0.00071 -0.00130
O28 -0.00121 -0.00099 0.00004
O29 0.00112 -0.00084 0.00266
O30 -0.00126 -0.00225 -0.00063
O31 -0.00071 -0.00009 0.00210
O32 0.00002 -0.00106 0.00215
O33 0.00028 0.00052 0.00209
O34 -0.00658 0.00287 -0.00642
O35 0.00088 -0.00161 0.00032
O36 0.00012 -0.00241 -0.00334
K1 0.00051 0.00014 -0.00543
K2 0.00003 0.00060 0.00104
K3 -0.00057 -0.00028 0.00160
K4 0.00908 -0.00674 0.04934
K5 -0.00029 -0.00041 -0.00488
K6 0.00029 -0.00054 0.00163
K7 -0.00042 0.00094 0.00235
K8 0.00017 0.00053 -0.00526
Sb1 -0.00608 -0.00267 -0.00842
Sb2 0.00090 -0.00097 -0.00070
Sb3 0.00433 -0.00234 -0.00286
Sb4 0.00223 -0.00625 -0.00282
Sb5 0.00353 -0.00203 -0.00315
Sb6 0.00315 0.00243 -0.01970
Sb7 -0.00272 -0.00761 -0.00216
Sb8 -0.00775 0.00287 -0.00441
Sb9 0.00152 0.00592 -0.00391
Sb10 0.00059 -0.00003 0.00054
Sb11 -0.00094 0.00899 -0.00509
Sb12 0.00369 0.00468 -0.00047
Au1 -0.00065 0.00056 0.00332
Au2 0.00057 -0.00007 0.00445
Tl1 -0.00094 -0.00077 0.00691
Tl2 -0.00190 0.00705 0.00175

K5 moved by 0.01500 0.00000 0.00000
O1 -0.00063 -0.00167 0.00119
O2 -0.00002 -0.00020 -0.00034
O3 -0.00091 0.00005 -0.00011
O4 -0.00049 0.00214 -0.00047
O5 -0.00215 0.00247 0.00350
O6 0.00224 -0.00074 -0.00136
O7 0.00077 -0.00013 0.00021
O8 0.00324 0.00098 0.00173
O9 -0.00053 0.00020 0.00009
O10 0.00071 0.00170 0.00192
O11 0.00017 0.00115 -0.00021
O12 0.00039 0.00001 0.00141
O13 0.00022 -0.00003 -0.00076
O14 0.00024 -0.00029 0.00018
O15 -0.00068 -0.00121 -0.00026
O16 -0.00192 -0.00313 -0.00400
O17 0.01099 -0.00502 0.00597
O18 -0.00541 0.00023 0.00001
O19 0.00269 -0.00046 0.00038
O20 -0.00069 -0.00043 -0.00096
O21 -0.00030 -0.00041 0.00110
O22 0.00082 0.00176 -0.00337
O23 0.00033 -0.00076 -0.00279
O24 -0.00134 0.00018 0.00061
O25 -0.00040 0.00122 -0.00202
O26 -0.00120 0.00004 0.00090
O27 0.00000 0.00045 -0.00243
O28 0.01323 0.00579 -0.00947
O29 -0.00043 -0.00251 -0.00006
O30 0.00244 -0.00093 -0.00195
O31 -0.00255 -0.00057 0.00157
O32 -0.00229 0.00006 0.00000
O33 0.00405 0.00121 0.00045
O34 0.00028 -0.00123 0.00135
O35 -0.00069 -0.00122 0.00384
O36 0.00205 0.00048 -0.00127
K1 0.00178 0.00043 -0.00278
K2 0.00039 -0.00552 0.00521
K3 0.01097 -0.00031 -0.00133
K4 -0.00043 -0.00015 0.00088
K5 -0.04866 -0.00184 -0.00198
K6 0.00130 0.00622 0.00617
K7 0.00014 0.00048 -0.00089
K8 0.00159 0.00026 -0.00344
Sb1 -0.00182 0.00532 -0.00004
Sb2 0.00097 -0.00241 -0.00193
Sb3 -0.00242 -0.00649 -0.00254
Sb4 0.00163 -0.00053 0.00025
Sb5 0.00913 0.00120 -0.00749
Sb6 -0.00098 0.00191 -0.00050
Sb7 0.00904 -0.00170 0.00862
Sb8 0.00150 0.00043 0.00090
Sb9 -0.00273 -0.00670 0.00278
Sb10 0.00473 -0.00044 0.00496
Sb11 -0.00087 0.00796 -0.00495
Sb12 -0.00720 0.00094 0.00241
Au1 -0.00066 0.00071 0.00088
Au2 0.00050 0.00011 0.00008
Tl1 -0.00071 -0.00009 0.00281
Tl2 0.00055 0.00106 -0.00262

K5 moved by -0.01500 0.00000 0.00000
O1 -0.00244 -0.00151 -0.00024
O2 0.00001 -0.00080 -0.00012
O3 0.00001 -0.00007 -0.00067
O4 0.00017 -0.00288 -0.00051
O5 0.00271 -0.00371 -0.00377
O6 -0.00259 0.00117 -0.00013
O7 -0.00030 -0.00138 0.00065
O8 -0.00282 0.00128 0.00028
O9 0.00077 -0.00172 -0.00013
O10 -0.00016 -0.00028 -0.00195
O11 0.00008 -0.00090 -0.00068
O12 -0.00019 -0.00007 0.00125
O13 0.00030 0.00033 -0.00067
O14 0.00016 0.00027 -0.00079
O15 -0.00065 -0.00075 -0.00118
O16 0.00298 0.00351 0.00413
O17 -0.01249 0.00580 -0.00968
O18 0.00385 0.00002 0.00067
O19 -0.00283 -0.00091 -0.00063
O20 0.00002 0.00082 -0.00015
O21 0.00130 0.00204 -0.00150
O22 0.00275 0.00031 0.00124
O23 -0.00113 0.00136 0.00128
O24 0.00230 0.00016 0.00068
O25 0.00053 0.00118 -0.00117
O26 -0.00035 0.00069 0.00149
O27 -0.00063 -0.00110 0.00064
O28 -0.01476 -0.00703 0.00764
O29 0.00030 0.00260 -0.00070
O30 -0.00409 -0.00053 -0.00217
O31 0.00115 -0.00029 0.00109
O32 0.00128 -0.00182 0.00218
O33 -0.00313 0.00036 0.00240
O34 0.00008 0.00107 0.00159
O35 0.00216 0.00032 -0.00076
O36 -0.00104 0.00051 -0.00139
K1 -0.00071 -0.00020 -0.00281
K2 -0.00079 0.00659 0.00061
K3 -0.01210 -0.00054 0.00845
K4 -0.00070 -0.00022 0.00099
K5 0.04820 -0.00027 -0.00344
K6 -0.00062 -0.00687 0.00105
K7 0.00006 0.00036 -0.00069
K8 -0.00122 0.00094 -0.00348
Sb1 0.00410 -0.00746 -0.00574
Sb2 0.00047 0.00247 0.00153
Sb3 0.00233 0.00460 0.00231
Sb4 -0.00028 -0.00105 0.00013
Sb5 -0.00997 0.00130 0.00643
Sb6 0.00019 -0.00099 0.00132
Sb7 -0.00788 -0.00114 -0.00535
Sb8 -0.00231 0.00160 0.00085
Sb9 0.00062 0.00701 -0.00538
Sb10 -0.00246 -0.00041 -0.00106
Sb11 0.00181 -0.00633 0.00392
Sb12 0.00749 0.00087 0.00163
Au1 -0.00059 0.00067 0.00004
Au2 0.00041 0.00010 -0.00010
Tl1 0.00053 -0.00012 0.00230
Tl2 0.00004 0.00107 -0.00172

K5 moved by 0.00745 0.01302 0.00000
O1 -0.00130 -0.00159 -0.00003
O2 0.00024 -0.00070 -0.00073
O3 -0.00031 -0.00013 -0.00042
O4 0.00178 -0.00200 -0.00077
O5 0.00182 0.00188 -0.00023
O6 0.00048 0.01654 0.00767
O7 0.00080 -0.00224 -0.00103
O8 0.00138 0.00357 0.00056
O9 0.00053 -0.00134 0.00026
O10 0.00130 0.00259 -0.00006
O11 0.00114 -0.00043 -0.00033
O12 0.00021 -0.00148 -0.00118
O13 0.00031 -0.00054 -0.00055
O14 -0.00041 0.00080 0.00129
O15 -0.00093 -0.00140 -0.00034
O16 -0.00363 -0.00050 -0.00404
O17 0.00072 0.00248 -0.00174
O18 -0.00307 0.00118 0.00026
O19 0.00111 0.00191 0.00172
O20 -0.00122 -0.00152 -0.00096
O21 -0.00118 -0.00035 0.00095
O22 0.00189 0.00132 -0.00118
O23 -0.00081 0.00114 -0.00288
O24 -0.00048 0.00080 0.00040
O25 -0.00010 0.00136 -0.00157
O26 -0.00107 0.00019 0.00118
O27 0.00024 0.00079 -0.00201
O28 0.01160 0.00764 -0.00907
O29 -0.00246 -0.00419 -0.00006
O30 0.00071 -0.00440 0.00197
O31 -0.00189 -0.00049 0.00135
O32 -0.00082 -0.00016 0.00131
O33 0.00224 0.00349 0.00073
O34 -0.00073 -0.00178 0.00149
O35 -0.00075 -0.00101 0.00383
O36 0.00124 0.00059 0.00071
K1 0.00098 0.00158 -0.00284
K2 -0.00510 0.00400 0.00062
K3 0.00558 -0.00301 0.00094
K4 -0.00046 -0.00001 0.00087
K5 -0.02571 -0.04474 -0.00442
K6 0.00682 0.00996 0.00856
K7 0.00016 0.00062 -0.00072
K8 0.00104 0.00160 -0.00348
Sb1 0.00579 0.00813 0.00504
Sb2 -0.00089 0.00037 0.00100
Sb3 -0.00699 0.00127 0.00445
Sb4 0.00097 0.00023 0.00020
Sb5 0.00514 -0.00405 -0.00480
Sb6 0.00118 0.00349 -0.00243
Sb7 0.00414 -0.00694 0.00462
Sb8 0.00112 0.00256 0.00090
Sb9 -0.00717 0.00088 -0.00419
Sb10 0.00347 -0.00177 0.00376
Sb11 0.00496 0.00826 -0.00729
Sb12 -0.00358 -0.00551 0.00173
Au1 -0.00058 0.00062 0.00067
Au2 0.00049 0.00005 -0.00057
Tl1 -0.00040 -0.00039 0.00334
Tl2 0.00047 0.00080 -0.00245

K5 moved by -0.00745 -0.01302 0.00000
O1 -0.00176 -0.00159 0.00098
O2 -0.00024 -0.00030 0.00027
O3 -0.00059 0.00012 -0.00036
O4 -0.00211 0.00129 -0.00022
O5 -0.00126 -0.00317 -0.00009
O6 -0.00066 -0.01705 -0.00984
O7 -0.00032 0.00072 0.00187
O8 -0.00092 -0.00135 0.00142
O9 -0.00029 -0.00017 -0.00029
O10 -0.00077 -0.00117 0.00001
O11 -0.00088 0.00067 -0.00056
O12 -0.00001 0.00143 0.00386
O13 0.00020 0.00085 -0.00089
O14 0.00082 -0.00083 -0.00192
O15 -0.00040 -0.00056 -0.00110
O16 0.00474 0.00081 0.00417
O17 -0.00164 -0.00215 -0.00135
O18 0.00149 -0.00094 0.00039
O19 -0.00126 -0.00338 -0.00189
O20 0.00054 0.00192 -0.00017
O21 0.00220 0.00196 -0.00135
O22 0.00167 0.00076 -0.00095
O23 0.00003 -0.00058 0.00138
O24 0.00144 -0.00046 0.00087
O25 0.00023 0.00103 -0.00162
O26 -0.00048 0.00055 0.00122
O27 -0.00088 -0.00145 0.00022
O28 -0.01305 -0.00908 0.00726
O29 0.00235 0.00429 -0.00067
O30 -0.00232 0.00293 -0.00604
O31 0.00049 -0.00035 0.00133
O32 -0.00018 -0.00162 0.00089
O33 -0.00137 -0.00193 0.00204
O34 0.00109 0.00162 0.00146
O35 0.00221 0.00012 -0.00075
O36 -0.00021 0.00041 -0.00336
K1 0.00008 -0.00134 -0.00275
K2 0.00480 -0.00289 0.00522
K3 -0.00643 0.00223 0.00605
K4 -0.00066 -0.00037 0.00100
K5 0.02378 0.04432 -0.00092
K6 -0.00595 -0.01042 -0.00122
K7 0.00005 0.00022 -0.00087
K8 -0.00066 -0.00043 -0.00344
Sb1 -0.00363 -0.01034 -0.01097
Sb2 0.00232 -0.00035 -0.00141
Sb3 0.00703 -0.00317 -0.00470
Sb4 0.00041 -0.00185 0.00018
Sb5 -0.00602 0.00653 0.00386
Sb6 -0.00199 -0.00258 0.00330
Sb7 -0.00291 0.00418 -0.00124
Sb8 -0.00195 -0.00052 0.00085
Sb9 0.00501 -0.00066 0.00161
Sb10 -0.00119 0.00091 0.00010
Sb11 -0.00399 -0.00663 0.00618
Sb12 0.00386 0.00739 0.00231
Au1 -0.00067 0.00076 0.00025
Au2 0.00042 0.00016 0.00054
Tl1 0.00022 0.00019 0.00177
Tl2 0.00012 0.00134 -0.00189

K5 moved by 0.00335 -0.00012 0.01462
O1 -0.00185 -0.00255 -0.00402
O2 0.00021 -0.00063 -0.00136
O3 0.00027 0.00022 -0.00214
O4 -0.00039 0.00036 0.00021
O5 0.00188 -0.00129 0.00101
O6 -0.00003 0.01059 0.00751
O7 0.00014 -0.00230 0.00007
O8 0.00102 -0.00049 0.00057
O9 0.00097 -0.00101 -0.00011
O10 0.00135 0.00012 -0.00219
O11 0.00024 0.00005 -0.00115
O12 0.00016 -0.00069 -0.00075
O13 0.00011 0.00116 -0.00215
O14 0.00182 -0.00025 -0.00384
O15 -0.00049 -0.00087 -0.00166
O16 -0.00252 -0.00177 -0.00040
O17 0.00993 -0.00571 0.00817
O18 -0.00175 0.00015 0.00090
O19 0.00170 0.00075 -0.00119
O20 -0.00047 0.00131 -0.00066
O21 0.00192 0.00110 -0.00014
O22 0.00067 0.00175 -0.00498
O23 -0.00114 -0.00080 -0.00366
O24 -0.00009 0.00031 -0.00050
O25 -0.00026 0.00079 -0.00343
O26 -0.00104 -0.00023 -0.00152
O27 -0.00179 0.00069 -0.00509
O28 -0.00687 -0.00423 0.00591
O29 -0.00014 -0.00064 0.00054
O30 -0.00004 0.00199 -0.00229
O31 -0.00206 -0.00114 0.00093
O32 -0.00218 0.00022 0.00047
O33 0.00019 0.00146 0.00109
O34 0.00015 -0.00057 0.00061
O35 0.00134 -0.00032 -0.00022
O36 0.00092 0.00112 -0.00457
K1 0.00081 0.00021 -0.00513
K2 0.00217 -0.00462 0.00037
K3 -0.00268 -0.00041 -0.00041
K4 -0.00053 -0.00028 0.00263
K5 -0.01024 -0.00264 -0.05658
K6 0.00311 0.00513 0.00107
K7 0.00010 0.00059 0.00090
K8 0.00047 0.00052 -0.00576
Sb1 0.00411 0.00658 0.00171
Sb2 -0.00091 0.00418 0.00421
Sb3 -0.00397 0.00307 0.00312
Sb4 0.00048 -0.00149 0.00188
Sb5 -0.00512 0.00174 0.00225
Sb6 -0.00400 -0.00347 0.00448
Sb7 0.00932 -0.00167 0.00777
Sb8 -0.00026 0.00142 0.00334
Sb9 0.00145 -0.00651 0.00469
Sb10 0.00795 -0.00092 0.00759
Sb11 -0.00234 -0.00295 0.00298
Sb12 -0.00128 0.00118 0.02416
Au1 -0.00058 0.00058 0.00379
Au2 0.00025 0.00044 0.00316
Tl1 -0.00016 -0.00047 0.00696
Tl2 -0.00007 0.00119 0.00080

K5 moved by -0.00335 0.00012 -0.01462
O1 -0.00122 -0.00065 0.00493
O2 -0.00022 -0.00037 0.00089
O3 -0.00115 -0.00024 0.00135
O4 0.00007 -0.00110 -0.00121
O5 -0.00130 -0.00001 -0.00136
O6 -0.00026 -0.01076 -0.00923
O7 0.00032 0.00077 0.00080
O8 -0.00064 0.00276 0.00155
O9 -0.00071 -0.00052 0.00009
O10 -0.00085 0.00131 0.00213
O11 0.00001 0.00019 0.00025
O12 0.00004 0.00064 0.00339
O13 0.00041 -0.00085 0.00070
O14 -0.00140 0.00024 0.00318
O15 -0.00084 -0.00109 0.00023
O16 0.00361 0.00213 0.00045
O17 -0.01168 0.00657 -0.01185
O18 0.00020 0.00010 -0.00026
O19 -0.00184 -0.00222 0.00109
O20 -0.00019 -0.00089 -0.00044
O21 -0.00090 0.00051 -0.00023
O22 0.00289 0.00032 0.00283
O23 0.00039 0.00141 0.00214
O24 0.00105 0.00004 0.00176
O25 0.00038 0.00160 0.00024
O26 -0.00051 0.00096 0.00390
O27 0.00113 -0.00133 0.00326
O28 0.00493 0.00263 -0.00718
O29 0.00002 0.00074 -0.00131
O30 -0.00163 -0.00346 -0.00185
O31 0.00064 0.00029 0.00176
O32 0.00115 -0.00197 0.00174
O33 0.00085 0.00016 0.00196
O34 0.00020 0.00042 0.00231
O35 0.00013 -0.00057 0.00326
O36 0.00008 -0.00016 0.00190
K1 0.00026 0.00002 -0.00048
K2 -0.00253 0.00572 0.00537
K3 0.00190 -0.00043 0.00732
K4 -0.00060 -0.00010 -0.00075
K5 0.01000 0.00162 0.04991
K6 -0.00241 -0.00583 0.00605
K7 0.00011 0.00025 -0.00246
K8 -0.00010 0.00066 -0.00117
Sb1 -0.00191 -0.00883 -0.00745
Sb2 0.00232 -0.00406 -0.00459
Sb3 0.00397 -0.00497 -0.00329
Sb4 0.00088 -0.00012 -0.00152
Sb5 0.00422 0.00078 -0.00311
Sb6 0.00313 0.00433 -0.00362
Sb7 -0.00824 -0.00115 -0.00439
Sb8 -0.00055 0.00062 -0.00160
Sb9 -0.00362 0.00688 -0.00726
Sb10 -0.00557 0.00006 -0.00367
Sb11 0.00333 0.00455 -0.00393
Sb12 0.00154 0.00066 -0.01953
Au1 -0.00067 0.00080 -0.00285
Au2 0.00066 -0.00023 -0.00317
Tl1 -0.00001 0.00026 -0.00184
Tl2 0.00066 0.00094 -0.00512

K6 moved by 0.01500 0.00000 0.00000
O1 -0.00111 -0.00228 0.00243
O2 -0.00137 0.00033 0.00190
O3 -0.00224 0.00003 -0.00046
O4 -0.00202 -0.00031 -0.00014
O5 -0.00006 0.00002 -0.00049
O6 -0.00083 -0.00097 -0.00075
O7 0.01404 -0.00737 -0.00839
O8 -0.00208 -0.00201 0.00468
O9 -0.00462 -0.00081 -0.00037
O10 0.00022 0.00091 -0.00003
O11 -0.00037 0.00049 -0.00055
O12 -0.00036 -0.00018 0.00158
O13 -0.00088 -0.00068 -0.00290
O14 0.00021 -0.00104 -0.00008
O15 0.00140 -0.00097 -0.00068
O16 0.00104 -0.00049 -0.00016
O17 -0.00213 -0.00065 -0.00252
O18 -0.00171 0.00132 0.00173
O19 -0.00041 -0.00318 -0.00012
O20 0.01492 0.00792 0.00959
O21 0.00349 0.00092 -0.00013
O22 0.00150 0.00099 -0.00109
O23 -0.00038 -0.00007 -0.00084
O24 0.00044 0.00047 0.00114
O25 0.00015 0.00229 -0.00175
O26 -0.00015 0.00109 -0.00105
O27 -0.00013 -0.00040 -0.00072
O28 0.00174 -0.00117 -0.00039
O29 0.00358 0.00087 -0.00085
O30 0.00189 -0.00102 -0.00399
O31 -0.00292 0.00293 -0.00269
O32 -0.00086 0.00149 0.00135
O33 0.00264 0.00102 0.00119
O34 0.00129 -0.00010 0.00260
O35 0.00083 -0.00003 0.00201
O36 0.00096 -0.00010 -0.00310
K1 0.00138 -0.00651 -0.00021
K2 0.00117 0.00089 0.00295
K3 0.00094 -0.00077 0.00352
K4 -0.00070 -0.00017 0.00104
K5 0.00067 0.00633 -0.00052
K6 -0.05200 -0.00279 0.00454
K7 0.00036 0.00040 -0.00095
K8 0.01220 0.00084 -0.00823
Sb1 0.00144 0.00175 -0.00492
Sb2 0.01020 0.00000 -0.00728
Sb3 0.00099 -0.00124 -0.00017
Sb4 0.00918 -0.00086 0.00738
Sb5 -0.00100 -0.00036 -0.00151
Sb6 -0.00225 0.00777 0.00478
Sb7 0.00255 -0.00074 0.00145
Sb8 -0.00204 -0.00598 -0.00348
Sb9 0.00172 0.00001 0.00132
Sb10 -0.00174 -0.00618 0.00466
Sb11 -0.00666 0.00054 -0.00091
Sb12 -0.00209 0.00609 -0.00038
Au1 -0.00073 0.00063 -0.00015
Au2 0.00029 0.00018 0.00095
Tl1 -0.00013 -0.00010 0.00247
Tl2 0.00051 0.00105 -0.00228

K6 moved by -0.01500 0.00000 0.00000
O1 -0.00197 -0.00090 -0.00151
O2 0.00135 -0.00134 -0.00235
O3 0.00135 -0.00005 -0.00034
O4 0.00167 -0.00043 -0.00082
O5 0.00062 -0.00133 0.00018
O6 0.00049 0.00127 -0.00079
O7 -0.01417 0.00634 0.00990
O8 0.00253 0.00426 -0.00280
O9 0.00487 -0.00071 0.00032
O10 0.00031 0.00049 -0.00003
O11 0.00061 -0.00025 -0.00033
O12 0.00057 0.00013 0.00110
O13 0.00140 0.00098 0.00147
O14 0.00021 0.00103 -0.00056
O15 -0.00273 -0.00099 -0.00076
O16 0.00004 0.00085 0.00026
O17 0.00113 0.00105 -0.00061
O18 0.00016 -0.00105 -0.00106
O19 0.00028 0.00183 -0.00020
O20 -0.01496 -0.00701 -0.01002
O21 -0.00248 0.00070 -0.00025
O22 0.00207 0.00108 -0.00102
O23 -0.00040 0.00067 -0.00069
O24 0.00052 -0.00012 0.00014
O25 -0.00001 0.00011 -0.00145
O26 -0.00138 -0.00036 0.00343
O27 -0.00050 -0.00026 -0.00106
O28 -0.00388 -0.00057 -0.00086
O29 -0.00364 -0.00069 -0.00003
O30 -0.00366 -0.00042 -0.00025
O31 0.00153 -0.00373 0.00534
O32 -0.00014 -0.00327 0.00085
O33 -0.00187 0.00064 0.00142
O34 -0.00094 -0.00005 0.00032
O35 0.00065 -0.00086 0.00105
O36 0.00004 0.00108 0.00042
K1 -0.00027 0.00681 -0.00541
K2 -0.00151 0.00024 0.00286
K3 -0.00178 -0.00009 0.00344
K4 -0.00043 -0.00021 0.00084
K5 -0.00125 -0.00727 -0.00586
K6 0.05236 0.00071 0.00158
K7 -0.00016 0.00043 -0.00062
K8 -0.01153 0.00035 0.00118
Sb1 0.00072 -0.00392 -0.00086
Sb2 -0.00882 0.00010 0.00702
Sb3 -0.00098 -0.00062 -0.00007
Sb4 -0.00779 -0.00072 -0.00690
Sb5 0.00006 0.00287 0.00059
Sb6 0.00141 -0.00686 -0.00393
Sb7 -0.00135 -0.00212 0.00192
Sb8 0.00123 0.00805 0.00524
Sb9 -0.00379 0.00030 -0.00394
Sb10 0.00395 0.00531 -0.00080
Sb11 0.00762 0.00104 0.00003
Sb12 0.00249 -0.00426 0.00454
Au1 -0.00052 0.00074 0.00108
Au2 0.00062 0.00003 -0.00096
Tl1 -0.00005 -0.00011 0.00264
Tl2 0.00008 0.00108 -0.00204

K6 moved by 0.00745 0.01302 0.00000
O1 -0.00192 -0.00090 0.00234
O2 0.00011 -0.00031 -0.00027
O3 -0.00134 0.00065 -0.00025
O4 -0.00090 -0.00031 -0.00011
O5 0.00082 -0.00178 -0.00015
O6 -0.00125 -0.00159 -0.00103
O7 0.00124 0.00145 0.00058
O8 -0.00363 0.00076 0.00468
O9 -0.00231 0.00017 -0.00034
O10 0.00020 0.00022 -0.00019
O11 -0.00004 0.00023 -0.00043
O12 -0.00053 -0.00037 0.00159
O13 -0.00111 -0.00047 -0.00300
O14 -0.00071 -0.00162 -0.00031
O15 0.00035 -0.00117 -0.00245
O16 0.00044 -0.00195 0.00118
O17 -0.00176 0.00007 -0.00268
O18 0.00004 0.00025 0.00055
O19 -0.00241 -0.00481 0.00017
O20 0.01389 0.00985 0.00973
O21 0.00212 -0.00292 -0.00398
O22 0.00166 0.00106 -0.00121
O23 -0.00062 -0.00026 -0.00034
O24 0.00071 -0.00003 0.00073
O25 0.00102 0.00060 -0.00185
O26 0.00010 0.00184 0.00111
O27 -0.00009 -0.00197 0.00149
O28 0.00035 0.00231 -0.00104
O29 0.00274 0.00375 -0.00079
O30 0.00061 0.00154 -0.00258
O31 0.00104 0.00264 0.00137
O32 0.00158 -0.00252 0.00113
O33 0.00187 0.01690 -0.00775
O34 0.00098 -0.00010 0.00309
O35 0.00139 0.00068 0.00047
O36 0.00044 0.00068 -0.00183
K1 -0.00512 0.00405 -0.00533
K2 0.00033 0.00195 0.00291
K3 0.00040 0.00062 0.00347
K4 -0.00063 -0.00011 0.00115
K5 0.00577 0.00974 0.00171
K6 -0.02760 -0.04699 0.00425
K7 0.00027 0.00028 -0.00080
K8 0.00619 -0.00200 -0.00589
Sb1 0.00313 0.00228 -0.00612
Sb2 0.00450 -0.00507 -0.00281
Sb3 0.00079 -0.00021 -0.00017
Sb4 0.00610 -0.00610 0.00469
Sb5 -0.00261 0.00273 0.00147
Sb6 0.00434 0.00875 0.00765
Sb7 0.00100 0.00072 0.00141
Sb8 -0.00661 0.00141 0.00311
Sb9 -0.00014 -0.00109 -0.00044
Sb10 -0.00637 0.00214 -0.00275
Sb11 -0.00342 -0.00618 -0.00092
Sb12 0.00469 0.00824 -0.00453
Au1 -0.00079 0.00076 -0.00008
Au2 0.00045 0.00021 0.00018
Tl1 -0.00018 0.00007 0.00225
Tl2 0.00040 0.00129 -0.00204

K6 moved by -0.00745 -0.01302 0.00000
O1 -0.00115 -0.00230 -0.00142
O2 -0.00014 -0.00068 -0.00017
O3 0.00045 -0.00068 -0.00054
O4 0.00055 -0.00041 -0.00087
O5 -0.00026 0.00049 -0.00016
O6 0.00090 0.00192 -0.00049
O7 -0.00068 -0.00302 0.00023
O8 0.00412 0.00141 -0.00279
O9 0.00254 -0.00169 0.00030
O10 0.00032 0.00119 0.00013
O11 0.00028 0.00002 -0.00047
O12 0.00074 0.00033 0.00110
O13 0.00162 0.00078 0.00156
O14 0.00113 0.00160 -0.00034
O15 -0.00166 -0.00078 0.00101
O16 0.00065 0.00229 -0.00106
O17 0.00076 0.00030 -0.00044
O18 -0.00159 0.00000 0.00011
O19 0.00229 0.00346 -0.00051
O20 -0.01380 -0.00914 -0.01015
O21 -0.00107 0.00452 0.00356
O22 0.00190 0.00102 -0.00090
O23 -0.00016 0.00085 -0.00118
O24 0.00025 0.00037 0.00054
O25 -0.00089 0.00179 -0.00135
O26 -0.00165 -0.00111 0.00127
O27 -0.00056 0.00132 -0.00327
O28 -0.00247 -0.00411 -0.00026
O29 -0.00274 -0.00354 -0.00020
O30 -0.00229 -0.00302 -0.00159
O31 -0.00244 -0.00348 0.00132
O32 -0.00259 0.00077 0.00107
O33 -0.00100 -0.01620 0.01112
O34 -0.00062 -0.00004 -0.00016
O35 0.00008 -0.00157 0.00260
O36 0.00057 0.00029 -0.00087
K1 0.00613 -0.00383 -0.00028
K2 -0.00066 -0.00085 0.00290
K3 -0.00126 -0.00146 0.00350
K4 -0.00049 -0.00026 0.00073
K5 -0.00655 -0.01089 -0.00821
K6 0.02729 0.04722 0.00192
K7 -0.00006 0.00056 -0.00077
K8 -0.00579 0.00313 -0.00105
Sb1 -0.00096 -0.00446 0.00030
Sb2 -0.00302 0.00524 0.00242
Sb3 -0.00076 -0.00169 -0.00008
Sb4 -0.00472 0.00448 -0.00430
Sb5 0.00170 -0.00022 -0.00240
Sb6 -0.00515 -0.00783 -0.00668
Sb7 0.00018 -0.00356 0.00196
Sb8 0.00573 0.00055 -0.00138
Sb9 -0.00192 0.00141 -0.00213
Sb10 0.00870 -0.00302 0.00664
Sb11 0.00433 0.00779 0.00004
Sb12 -0.00438 -0.00643 0.00880
Au1 -0.00046 0.00062 0.00100
Au2 0.00046 0.00001 -0.00019
Tl1 0.00000 -0.00028 0.00287
Tl2 0.00019 0.00084 -0.00229

K6 moved by 0.00335 -0.00012 0.01462
O1 -0.00073 -0.00112 -0.00222
O2 0.00072 -0.00074 -0.00162
O3 -0.00085 0.00046 -0.00165
O4 -0.00139 0.00007 -0.00046
O5 0.00017 -0.00158 -0.00038
O6 0.00079 0.00051 -0.00074
O7 -0.00608 0.00320 0.00746
O8 0.00197 0.00186 0.00167
O9 -0.00084 -0.00068 0.00057
O10 -0.00022 -0.00006 -0.00194
O11 -0.00054 0.00047 -0.00180
O12 0.00077 0.00059 -0.00031
O13 -0.00092 -0.00029 -0.00319
O14 0.00044 -0.00072 -0.00137
O15 -0.00027 -0.00272 -0.00256
O16 0.00037 0.00193 -0.00033
O17 -0.00217 -0.00086 -0.00253
O18 0.00071 -0.00027 0.00028
O19 -0.00026 -0.00143 0.00044
O20 0.01340 0.00831 0.01152
O21 0.00135 -0.00203 0.00036
O22 0.00134 0.00105 -0.00339
O23 0.00013 0.00074 -0.00218
O24 0.00058 0.00003 -0.00066
O25 0.00017 0.00096 -0.00308
O26 -0.00129 0.00102 -0.00288
O27 -0.00072 0.00063 -0.00310
O28 0.00043 -0.00150 -0.00036
O29 0.00004 0.00059 0.00114
O30 -0.00266 -0.00124 -0.00438
O31 -0.00368 0.00174 0.00022
O32 -0.00064 -0.00035 0.00177
O33 0.00061 -0.01095 0.01056
O34 0.00010 0.00101 -0.00176
O35 0.00200 -0.00103 -0.00209
O36 -0.00014 -0.00072 -0.00653
K1 0.00330 -0.00554 -0.00530
K2 0.00009 0.00063 0.00055
K3 -0.00015 -0.00050 0.00120
K4 -0.00041 -0.00028 0.00288
K5 0.00234 0.00507 -0.00561
K6 -0.01018 0.00011 -0.05453
K7 -0.00001 0.00047 0.00115
K8 -0.00200 0.00057 -0.00761
Sb1 -0.00110 -0.00647 0.00114
Sb2 -0.00391 -0.00091 0.00285
Sb3 0.00014 -0.00112 0.00111
Sb4 0.00917 -0.00186 0.00662
Sb5 -0.00434 0.00565 0.00396
Sb6 0.00256 0.00865 0.00552
Sb7 0.00079 -0.00194 0.00446
Sb8 -0.00404 0.00585 0.00384
Sb9 0.00465 0.00191 0.00433
Sb10 0.00442 -0.00722 0.00742
Sb11 -0.00013 0.00110 0.02185
Sb12 -0.00374 -0.00280 0.00594
Au1 -0.00044 0.00068 0.00328
Au2 0.00005 0.00041 0.00399
Tl1 -0.00003 -0.00052 0.00584
Tl2 0.00026 0.00122 0.00067

K6 moved by -0.00335 0.00012 -0.01462
O1 -0.00232 -0.00205 0.00317
O2 -0.00074 -0.00025 0.00120
O3 -0.00005 -0.00049 0.00088
O4 0.00108 -0.00081 -0.00054
O5 0.00039 0.00030 0.00005
O6 -0.00114 -0.00020 -0.00081
O7 0.00631 -0.00459 -0.00652
O8 -0.00152 0.00033 0.00030
O9 0.00108 -0.00085 -0.00060
O10 0.00075 0.00148 0.00189
O11 0.00079 -0.00024 0.00091
O12 -0.00057 -0.00064 0.00299
O13 0.00143 0.00059 0.00178
O14 -0.00003 0.00070 0.00074
O15 -0.00105 0.00073 0.00113
O16 0.00072 -0.00159 0.00042
O17 0.00119 0.00127 -0.00061
O18 -0.00228 0.00052 0.00037
O19 0.00014 0.00008 -0.00074
O20 -0.01323 -0.00737 -0.01210
O21 -0.00033 0.00365 -0.00070
O22 0.00222 0.00102 0.00128
O23 -0.00091 -0.00015 0.00066
O24 0.00038 0.00032 0.00194
O25 -0.00003 0.00144 -0.00009
O26 -0.00029 -0.00028 0.00527
O27 0.00009 -0.00128 0.00134
O28 -0.00255 -0.00040 -0.00111
O29 -0.00002 -0.00037 -0.00215
O30 0.00083 -0.00017 -0.00001
O31 0.00227 -0.00257 0.00249
O32 -0.00036 -0.00141 0.00044
O33 0.00012 0.01192 -0.00763
O34 0.00025 -0.00118 0.00471
O35 -0.00055 0.00015 0.00519
O36 0.00117 0.00171 0.00389
K1 -0.00223 0.00579 -0.00022
K2 -0.00044 0.00048 0.00528
K3 -0.00070 -0.00034 0.00578
K4 -0.00072 -0.00010 -0.00101
K5 -0.00296 -0.00597 -0.00068
K6 0.01025 -0.00093 0.06201
K7 0.00022 0.00036 -0.00273
K8 0.00230 0.00061 0.00075
Sb1 0.00331 0.00437 -0.00694
Sb2 0.00535 0.00104 -0.00332
Sb3 -0.00014 -0.00076 -0.00134
Sb4 -0.00769 0.00031 -0.00625
Sb5 0.00348 -0.00321 -0.00492
Sb6 -0.00334 -0.00770 -0.00471
Sb7 0.00039 -0.00092 -0.00108
Sb8 0.00318 -0.00383 -0.00216
Sb9 -0.00682 -0.00161 -0.00696
Sb10 -0.00214 0.00626 -0.00358
Sb11 0.00113 0.00051 -0.02333
Sb12 0.00405 0.00462 -0.00184
Au1 -0.00080 0.00069 -0.00236
Au2 0.00086 -0.00019 -0.00402
Tl1 -0.00015 0.00031 -0.00074
Tl2 0.00033 0.00091 -0.00502

K7 moved by 0.01500 0.00000 0.00000
O1 -0.00167 -0.00008 0.00177
O2 0.00367 0.00109 -0.00245
O3 0.00236 0.00060 0.00038
O4 -0.00051 -0.00028 -0.00110
O5 0.00009 -0.00102 -0.00028
O6 -0.00006 -0.00031 -0.00198
O7 -0.00063 -0.00059 0.00219
O8 0.00073 0.00154 0.00150
O9 0.00163 -0.00062 -0.00023
O10 -0.00037 -0.00038 -0.00018
O11 -0.00162 0.00005 -0.00128
O12 0.00760 0.00425 0.01024
O13 -0.00030 0.00035 -0.00353
O14 0.00038 0.00143 -0.00066
O15 -0.00333 -0.00109 -0.00067
O16 0.00062 0.00093 0.00030
O17 -0.00096 0.00049 -0.00226
O18 -0.00028 0.00017 0.00045
O19 0.00011 0.00023 -0.00062
O20 -0.00114 -0.00022 -0.00238
O21 -0.00006 0.00079 -0.00011
O22 0.00082 0.00195 -0.00233
O23 0.00052 0.00157 -0.00073
O24 0.00093 0.00054 0.00075
O25 -0.00005 0.00022 -0.00150
O26 -0.00131 -0.00117 0.00061
O27 -0.00035 -0.00006 -0.00051
O28 -0.00134 -0.00132 -0.00003
O29 0.00124 0.00008 0.00131
O30 -0.00195 -0.00075 -0.00153
O31 -0.00055 -0.00092 0.00104
O32 -0.00046 -0.00171 0.00157
O33 0.00009 0.00073 0.00150
O34 0.00655 -0.00103 -0.00190
O35 0.00243 -0.00223 0.00218
O36 -0.00136 0.00015 -0.00083
K1 0.00074 0.00010 -0.00303
K2 -0.00040 0.00055 0.00300
K3 -0.00044 -0.00044 0.00347
K4 0.00379 -0.00197 0.00045
K5 -0.00027 -0.00040 -0.00319
K6 0.00061 -0.00032 0.00342
K7 -0.02650 -0.00635 0.00360
K8 -0.00006 0.00057 -0.00326
Sb1 -0.00557 -0.00367 -0.00481
Sb2 -0.00236 -0.00375 -0.00692
Sb3 0.00190 0.00129 0.00266
Sb4 0.00007 0.00337 0.00680
Sb5 -0.00055 0.00336 -0.00113
Sb6 0.00333 -0.00210 0.00234
Sb7 0.00010 -0.00393 0.00301
Sb8 0.00320 0.00362 -0.00137
Sb9 0.00274 -0.00029 -0.00019
Sb10 0.00132 0.00182 0.00250
Sb11 0.00309 0.00435 -0.00748
Sb12 -0.00014 -0.00205 0.00078
Au1 0.00387 -0.00302 0.00006
Au2 0.00200 0.00006 0.00019
Tl1 -0.00092 0.00400 0.00240
Tl2 -0.00105 0.00185 -0.00195

K7 moved by -0.01500 0.00000 0.00000
O1 -0.00140 -0.00311 -0.00084
O2 -0.00352 -0.00199 0.00175
O3 -0.00324 -0.00058 -0.00110
O4 0.00019 -0.00045 0.00010
O5 0.00047 -0.00028 -0.00003
O6 -0.00027 0.00063 0.00046
O7 0.00109 -0.00094 -0.00133
O8 -0.00026 0.00065 0.00043
O9 -0.00138 -0.00089 0.00019
O10 0.00091 0.00179 0.00012
O11 0.00186 0.00018 0.00036
O12 -0.00740 -0.00416 -0.00731
O13 0.00069 0.00001 0.00200
O14 0.00004 -0.00146 0.00002
O15 0.00200 -0.00088 -0.00075
O16 0.00046 -0.00058 -0.00021
O17 -0.00004 -0.00010 -0.00089
O18 -0.00127 0.00008 0.00020
O19 -0.00023 -0.00158 0.00031
O20 0.00047 0.00063 0.00128
O21 0.00107 0.00083 -0.00026
O22 0.00274 0.00014 0.00021
O23 -0.00130 -0.00097 -0.00080
O24 0.00004 -0.00020 0.00052
O25 0.00018 0.00218 -0.00169
O26 -0.00024 0.00191 0.00180
O27 -0.00029 -0.00058 -0.00129
O28 -0.00083 -0.00041 -0.00115
O29 -0.00135 0.00002 -0.00207
O30 0.00028 -0.00072 -0.00259
O31 -0.00086 0.00007 0.00165
O32 -0.00055 -0.00006 0.00063
O33 0.00069 0.00081 0.00118
O34 -0.00641 0.00097 0.00520
O35 -0.00098 0.00132 0.00092
O36 0.00236 0.00084 -0.00186
K1 0.00033 0.00014 -0.00257
K2 0.00005 0.00056 0.00282
K3 -0.00040 -0.00040 0.00350
K4 -0.00496 0.00163 0.00144
K5 -0.00035 -0.00049 -0.00316
K6 0.00009 -0.00040 0.00378
K7 0.02686 0.00690 -0.00551
K8 0.00042 0.00061 -0.00366
Sb1 0.00778 0.00150 -0.00101
Sb2 0.00372 0.00384 0.00653
Sb3 -0.00193 -0.00313 -0.00286
Sb4 0.00135 -0.00499 -0.00647
Sb5 -0.00034 -0.00085 0.00018
Sb6 -0.00417 0.00299 -0.00152
Sb7 0.00109 0.00107 0.00038
Sb8 -0.00404 -0.00157 0.00309
Sb9 -0.00485 0.00057 -0.00236
Sb10 0.00100 -0.00270 0.00136
Sb11 -0.00210 -0.00275 0.00653
Sb12 0.00044 0.00389 0.00337
Au1 -0.00494 0.00423 0.00085
Au2 -0.00115 0.00013 -0.00021
Tl1 0.00071 -0.00422 0.00272
Tl2 0.00164 0.00034 -0.00238

K7 moved by 0.00745 0.01302 0.00000
O1 -0.00115 -0.00107 0.00011
O2 0.00364 0.00314 -0.00282
O3 0.00168 0.00622 0.00806
O4 -0.00072 0.00023 -0.00112
O5 -0.00012 -0.00113 -0.00044
O6 -0.00046 -0.00056 -0.00253
O7 -0.00039 -0.00031 0.00192
O8 0.00073 0.00099 0.00052
O9 0.00087 0.00029 -0.00120
O10 -0.00169 -0.00135 -0.00047
O11 -0.00134 0.00087 -0.00099
O12 0.00772 0.00558 0.01297
O13 -0.00021 0.00225 -0.00138
O14 0.00137 -0.00022 -0.00108
O15 -0.00203 -0.00130 -0.00066
O16 0.00117 0.00025 -0.00048
O17 -0.00050 -0.00009 -0.00159
O18 -0.00004 -0.00025 0.00086
O19 0.00026 -0.00054 -0.00060
O20 -0.00061 0.00025 -0.00085
O21 0.00018 0.00067 -0.00018
O22 0.00198 0.00112 -0.00057
O23 0.00122 -0.00088 -0.00210
O24 0.00159 -0.00056 0.00109
O25 -0.00135 0.00012 -0.00184
O26 -0.00164 -0.00071 0.00074
O27 -0.00006 -0.00127 0.00001
O28 -0.00191 -0.00146 0.00119
O29 0.00072 0.00125 -0.00023
O30 -0.00126 -0.00032 -0.00191
O31 -0.00098 -0.00090 0.00081
O32 -0.00062 -0.00159 0.00120
O33 0.00034 0.00039 0.00171
O34 0.00258 0.00265 0.00107
O35 0.00088 -0.00022 0.00240
O36 -0.00076 0.00072 -0.00087
K1 0.00059 0.00015 -0.00281
K2 -0.00025 0.00053 0.00303
K3 -0.00044 -0.00029 0.00364
K4 -0.00052 -0.00059 0.00073
K5 -0.00024 -0.00025 -0.00304
K6 0.00047 -0.00047 0.00356
K7 -0.01911 -0.03484 -0.02360
K8 0.00007 0.00037 -0.00330
Sb1 -0.00415 -0.00142 0.00327
Sb2 -0.00330 -0.00536 0.00025
Sb3 0.00368 0.00106 0.00304
Sb4 0.00343 -0.00153 0.00621
Sb5 -0.00015 0.00598 -0.00235
Sb6 0.00080 0.00032 0.00097
Sb7 -0.00192 0.00005 0.00238
Sb8 0.00221 0.00321 -0.00101
Sb9 0.00047 -0.00166 -0.00179
Sb10 0.00217 0.00176 0.00185
Sb11 0.00447 -0.00181 -0.00693
Sb12 -0.00137 0.00121 0.00179
Au1 -0.00120 0.00054 0.00040
Au2 0.00153 -0.00046 0.00012
Tl1 0.00329 0.01132 0.00256
Tl2 0.00036 0.00994 0.00033

K7 moved by -0.00745 -0.01302 0.00000
O1 -0.00191 -0.00213 0.00082
O2 -0.00349 -0.00408 0.00214
O3 -0.00254 -0.00640 -0.00922
O4 0.00040 -0.00096 0.00013
O5 0.00068 -0.00015 0.00013
O6 0.00011 0.00088 0.00100
O7 0.00086 -0.00121 -0.00107
O8 -0.00027 0.00120 0.00141
O9 -0.00062 -0.00180 0.00116
O10 0.00223 0.00277 0.00041
O11 0.00159 -0.00062 0.00009
O12 -0.00727 -0.00547 -0.00975
O13 0.00070 -0.00194 -0.00009
O14 -0.00097 0.00021 0.00046
O15 0.00069 -0.00066 -0.00076
O16 -0.00008 0.00010 0.00057
O17 -0.00050 0.00047 -0.00156
O18 -0.00152 0.00050 -0.00021
O19 -0.00037 -0.00080 0.00029
O20 -0.00006 0.00015 -0.00027
O21 0.00083 0.00095 -0.00020
O22 0.00159 0.00095 -0.00154
O23 -0.00199 0.00147 0.00055
O24 -0.00063 0.00090 0.00018
O25 0.00149 0.00229 -0.00134
O26 0.00009 0.00143 0.00168
O27 -0.00057 0.00062 -0.00179
O28 -0.00025 -0.00026 -0.00238
O29 -0.00083 -0.00116 -0.00052
O30 -0.00041 -0.00116 -0.00221
O31 -0.00044 0.00005 0.00188
O32 -0.00039 -0.00017 0.00101
O33 0.00045 0.00115 0.00097
O34 -0.00220 -0.00281 0.00185
O35 0.00055 -0.00086 0.00084
O36 0.00177 0.00026 -0.00182
K1 0.00048 0.00008 -0.00279
K2 -0.00010 0.00057 0.00278
K3 -0.00040 -0.00055 0.00333
K4 -0.00057 0.00020 0.00115
K5 -0.00039 -0.00064 -0.00331
K6 0.00024 -0.00025 0.00363
K7 0.01893 0.03565 0.02189
K8 0.00030 0.00081 -0.00361
Sb1 0.00631 -0.00079 -0.00906
Sb2 0.00469 0.00548 -0.00058
Sb3 -0.00370 -0.00296 -0.00324
Sb4 -0.00204 -0.00001 -0.00586
Sb5 -0.00074 -0.00349 0.00144
Sb6 -0.00161 0.00053 -0.00013
Sb7 0.00311 -0.00290 0.00101
Sb8 -0.00303 -0.00120 0.00272
Sb9 -0.00260 0.00196 -0.00078
Sb10 0.00014 -0.00262 0.00199
Sb11 -0.00351 0.00349 0.00596
Sb12 0.00166 0.00065 0.00236
Au1 -0.00008 0.00085 0.00052
Au2 -0.00068 0.00065 -0.00014
Tl1 -0.00339 -0.01117 0.00260
Tl2 0.00025 -0.00804 -0.00473

K7 moved by 0.00335 -0.00012 0.01462
O1 0.00007 -0.00314 0.00202
O2 0.00016 -0.00050 0.00271
O3 0.00084 0.00546 0.01145
O4 -0.00115 0.00029 -0.00215
O5 -0.00016 -0.00070 -0.00089
O6 -0.00083 -0.00140 -0.00437
O7 0.00154 -0.00118 -0.00247
O8 0.00125 0.00011 0.00000
O9 -0.00002 -0.00067 -0.00360
O10 -0.00025 0.00000 0.00107
O11 -0.00177 0.00073 -0.00046
O12 0.00872 0.00676 0.01797
O13 -0.00341 0.00156 -0.00280
O14 -0.00007 0.00152 0.00007
O15 -0.00078 -0.00028 -0.00059
O16 0.00119 -0.00089 -0.00109
O17 -0.00060 0.00015 -0.00224
O18 -0.00146 0.00050 -0.00068
O19 0.00019 0.00031 -0.00139
O20 -0.00161 -0.00045 -0.00375
O21 0.00039 0.00135 -0.00121
O22 0.00097 0.00172 0.00025
O23 0.00031 -0.00243 -0.00024
O24 0.00042 0.00066 0.00164
O25 -0.00008 0.00256 -0.00046
O26 -0.00251 -0.00123 0.00259
O27 0.00032 0.00036 -0.00018
O28 -0.00019 -0.00022 -0.00295
O29 0.00056 0.00061 -0.00372
O30 0.00012 -0.00024 -0.00284
O31 -0.00160 -0.00139 0.00032
O32 -0.00059 0.00003 -0.00003
O33 0.00027 0.00083 0.00057
O34 -0.00096 0.00137 0.00580
O35 0.00149 0.00227 0.00234
O36 0.00173 0.00130 0.00059
K1 0.00037 0.00012 -0.00097
K2 -0.00005 0.00026 0.00505
K3 -0.00042 -0.00023 0.00521
K4 -0.00021 -0.00022 -0.00215
K5 -0.00041 -0.00029 -0.00148
K6 0.00025 -0.00027 0.00553
K7 -0.00154 -0.02895 -0.06727
K8 0.00047 0.00043 -0.00110
Sb1 -0.00346 0.00881 0.01034
Sb2 -0.00794 0.00597 0.01215
Sb3 0.00677 0.00232 0.00495
Sb4 0.00934 0.00532 0.01207
Sb5 0.00077 -0.00272 0.00196
Sb6 0.00309 -0.00350 0.00427
Sb7 0.00002 -0.00073 0.00268
Sb8 -0.00368 -0.00313 0.00430
Sb9 0.00016 -0.00156 -0.00076
Sb10 0.00181 -0.00028 0.00236
Sb11 -0.00863 -0.00380 0.00726
Sb12 -0.00083 0.00062 0.00261
Au1 0.00040 -0.00013 -0.00348
Au2 0.00101 -0.00017 -0.00333
Tl1 0.00002 0.00243 -0.00401
Tl2 0.00016 0.00398 -0.00745

K7 moved by -0.00335 0.00012 -0.01462
O1 -0.00316 -0.00004 -0.00111
O2 0.00003 -0.00040 -0.00342
O3 -0.00179 -0.00608 -0.01304
O4 0.00081 -0.00102 0.00116
O5 0.00072 -0.00060 0.00058
O6 0.00048 0.00171 0.00284
O7 -0.00108 -0.00034 0.00333
O8 -0.00080 0.00209 0.00191
O9 0.00027 -0.00084 0.00359
O10 0.00078 0.00141 -0.00111
O11 0.00200 -0.00049 -0.00042
O12 -0.00784 -0.00613 -0.01421
O13 0.00383 -0.00121 0.00122
O14 0.00050 -0.00155 -0.00072
O15 -0.00054 -0.00168 -0.00085
O16 -0.00010 0.00124 0.00120
O17 -0.00040 0.00024 -0.00090
O18 -0.00010 -0.00024 0.00134
O19 -0.00030 -0.00166 0.00108
O20 0.00095 0.00085 0.00265
O21 0.00062 0.00027 0.00083
O22 0.00258 0.00037 -0.00234
O23 -0.00107 0.00300 -0.00127
O24 0.00054 -0.00031 -0.00036
O25 0.00021 -0.00017 -0.00274
O26 0.00098 0.00197 -0.00021
O27 -0.00096 -0.00101 -0.00163
O28 -0.00198 -0.00150 0.00176
O29 -0.00065 -0.00052 0.00295
O30 -0.00177 -0.00123 -0.00126
O31 0.00020 0.00055 0.00235
O32 -0.00042 -0.00180 0.00223
O33 0.00051 0.00071 0.00210
O34 0.00112 -0.00144 -0.00260
O35 -0.00005 -0.00328 0.00087
O36 -0.00072 -0.00031 -0.00325
K1 0.00070 0.00012 -0.00463
K2 -0.00029 0.00085 0.00076
K3 -0.00042 -0.00061 0.00176
K4 -0.00089 -0.00017 0.00403
K5 -0.00022 -0.00059 -0.00488
K6 0.00045 -0.00044 0.00166
K7 0.00143 0.02963 0.06550
K8 -0.00010 0.00074 -0.00581
Sb1 0.00553 -0.01079 -0.01595
Sb2 0.00951 -0.00598 -0.01269
Sb3 -0.00672 -0.00415 -0.00514
Sb4 -0.00811 -0.00705 -0.01189
Sb5 -0.00167 0.00519 -0.00290
Sb6 -0.00397 0.00442 -0.00344
Sb7 0.00118 -0.00213 0.00069
Sb8 0.00288 0.00519 -0.00257
Sb9 -0.00224 0.00184 -0.00184
Sb10 0.00050 -0.00059 0.00152
Sb11 0.00946 0.00537 -0.00823
Sb12 0.00113 0.00124 0.00157
Au1 -0.00166 0.00151 0.00439
Au2 -0.00010 0.00038 0.00332
Tl1 -0.00022 -0.00269 0.00910
Tl2 0.00044 -0.00181 0.00316

K8 moved by 0.01500 0.00000 0.00000
O1 -0.00190 -0.00153 0.00035
O2 -0.00052 -0.00090 -0.00042
O3 -0.00003 0.00088 -0.00207
O4 0.01469 0.00688 -0.01031
O5 -0.00010 -0.00317 0.00015
O6 0.00302 0.00016 -0.00080
O7 -0.00170 -0.00088 0.00070
O8 -0.00150 0.00210 -0.00011
O9 0.00450 -0.00019 0.00003
O10 0.00037 -0.00042 -0.00019
O11 -0.00127 -0.00073 0.00172
O12 0.00233 -0.00003 0.00135
O13 0.00146 0.00015 0.00032
O14 0.00027 0.00031 -0.00044
O15 -0.00114 -0.00084 -0.00049
O16 0.00017 0.00269 0.00006
O17 -0.00266 0.00333 0.00223
O18 0.00159 0.00014 0.00036
O19 0.00047 0.00003 -0.00035
O20 0.00286 0.00011 0.00027
O21 -0.00019 0.00182 -0.00016
O22 0.00224 0.00170 0.00084
O23 -0.00037 0.00145 -0.00058
O24 0.00066 0.00012 0.00060
O25 -0.00002 0.00096 -0.00160
O26 -0.00072 0.00013 0.00180
O27 -0.00036 -0.00057 -0.00044
O28 -0.00351 -0.00391 -0.00436
O29 0.01503 -0.00701 0.00846
O30 -0.00560 -0.00064 -0.00231
O31 0.00198 -0.00022 0.00181
O32 -0.00086 -0.00157 0.00076
O33 -0.00052 -0.00040 0.00264
O34 -0.00105 0.00082 -0.00089
O35 0.00122 -0.00153 -0.00030
O36 -0.00103 0.00050 -0.00135
K1 0.00205 -0.00010 -0.00281
K2 0.00026 0.00699 0.00524
K3 -0.00007 -0.00669 0.00578
K4 -0.00031 -0.00022 0.00090
K5 0.00109 -0.00028 -0.00321
K6 0.01207 -0.00025 -0.00126
K7 -0.00014 0.00042 -0.00044
K8 -0.05300 -0.00025 -0.00409
Sb1 -0.00061 -0.00893 0.00189
Sb2 0.00404 0.00021 0.00293
Sb3 -0.00190 0.00637 -0.00446
Sb4 -0.00706 -0.00076 0.00003
Sb5 -0.00305 0.00729 0.00208
Sb6 -0.00011 -0.00224 -0.00152
Sb7 -0.00203 -0.00660 -0.00051
Sb8 0.00062 0.00143 0.00089
Sb9 0.00812 0.00000 -0.00867
Sb10 0.00081 0.00121 0.00087
Sb11 0.00929 0.00088 0.00670
Sb12 0.00207 0.00011 0.00196
Au1 -0.00060 0.00077 -0.00009
Au2 0.00047 0.00005 -0.00016
Tl1 -0.00003 -0.00009 0.00249
Tl2 0.00017 0.00095 -0.00180

K8 moved by -0.01500 0.00000 0.00000
O1 -0.00117 -0.00166 0.00058
O2 0.00052 -0.00010 -0.00005
O3 -0.00084 -0.00091 0.00130
O4 -0.01441 -0.00711 0.00866
O5 0.00064 0.00187 -0.00046
O6 -0.00336 0.00016 -0.00075
O7 0.00217 -0.00065 0.00013
O8 0.00195 0.00011 0.00202
O9 -0.00411 -0.00129 0.00014
O10 0.00016 0.00184 0.00014
O11 0.00152 0.00096 -0.00262
O12 -0.00212 -0.00002 0.00134
O13 -0.00094 0.00016 -0.00176
O14 0.00014 -0.00033 -0.00020
O15 -0.00019 -0.00112 -0.00094
O16 0.00093 -0.00236 0.00004
O17 0.00168 -0.00290 -0.00533
O18 -0.00314 0.00022 0.00035
O19 -0.00058 -0.00137 0.00004
O20 -0.00359 0.00036 -0.00127
O21 0.00119 -0.00021 -0.00023
O22 0.00134 0.00038 -0.00294
O23 -0.00041 -0.00086 -0.00094
O24 0.00030 0.00021 0.00065
O25 0.00015 0.00142 -0.00158
O26 -0.00084 0.00060 0.00063
O27 -0.00028 -0.00008 -0.00136
O28 0.00134 0.00224 0.00321
O29 -0.01585 0.00763 -0.00990
O30 0.00394 -0.00084 -0.00178
O31 -0.00341 -0.00065 0.00093
O32 -0.00016 -0.00022 0.00144
O33 0.00129 0.00196 0.00002
O34 0.00141 -0.00098 0.00382
O35 0.00022 0.00064 0.00340
O36 0.00204 0.00049 -0.00130
K1 -0.00098 0.00036 -0.00279
K2 -0.00065 -0.00583 0.00059
K3 -0.00083 0.00583 0.00120
K4 -0.00081 -0.00016 0.00098
K5 -0.00172 -0.00063 -0.00315
K6 -0.01166 -0.00047 0.00859
K7 0.00034 0.00041 -0.00114
K8 0.05378 0.00004 -0.00179
Sb1 0.00279 0.00682 -0.00769
Sb2 -0.00265 -0.00011 -0.00329
Sb3 0.00190 -0.00823 0.00421
Sb4 0.00842 -0.00087 0.00021
Sb5 0.00227 -0.00482 -0.00301
Sb6 -0.00073 0.00310 0.00235
Sb7 0.00312 0.00375 0.00390
Sb8 -0.00144 0.00063 0.00087
Sb9 -0.01018 0.00031 0.00595
Sb10 0.00155 -0.00205 0.00299
Sb11 -0.00838 0.00075 -0.00782
Sb12 -0.00177 0.00172 0.00221
Au1 -0.00064 0.00061 0.00101
Au2 0.00044 0.00017 0.00013
Tl1 -0.00015 -0.00012 0.00262
Tl2 0.00042 0.00118 -0.00254

K8 moved by 0.00745 0.01302 0.00000
O1 -0.00173 -0.00152 0.00051
O2 -0.00035 -0.00079 -0.00042
O3 0.00013 0.00118 -0.00156
O4 0.01369 0.00893 -0.01033
O5 -0.00214 -0.00473 0.00021
O6 0.00146 -0.00376 0.00311
O7 -0.00097 -0.00078 0.00040
O8 -0.00012 0.00187 0.00109
O9 0.00251 0.00200 0.00017
O10 -0.00062 -0.00095 0.00007
O11 -0.00140 -0.00049 0.00173
O12 0.00131 -0.00027 0.00337
O13 0.00065 0.00012 -0.00116
O14 0.00052 -0.00025 -0.00087
O15 -0.00054 -0.00113 -0.00065
O16 0.00256 -0.00144 -0.00025
O17 0.00114 0.00299 -0.00163
O18 0.00030 0.01552 0.00935
O19 0.00061 -0.00200 -0.00152
O20 0.00084 0.00281 -0.00083
O21 0.00085 0.00017 0.00017
O22 0.00254 0.00241 -0.00109
O23 0.00061 -0.00018 -0.00058
O24 0.00042 -0.00149 -0.00154
O25 0.00004 0.00048 -0.00142
O26 -0.00119 0.00092 0.00280
O27 -0.00055 -0.00075 -0.00053
O28 -0.00489 -0.00138 -0.00428
O29 0.00120 0.00205 -0.00036
O30 -0.00321 0.00034 -0.00196
O31 0.00051 0.00246 0.00270
O32 -0.00145 -0.00257 0.00075
O33 -0.00129 -0.00034 0.00240
O34 0.00034 0.00025 0.00138
O35 0.00014 0.00039 -0.00032
O36 -0.00027 0.00095 -0.00140
K1 0.00155 0.00109 -0.00280
K2 0.00590 0.01125 0.00786
K3 -0.00538 0.00361 0.00098
K4 -0.00046 -0.00005 0.00098
K5 0.00008 0.00083 -0.00318
K6 0.00646 -0.00296 0.00107
K7 -0.00003 0.00020 -0.00076
K8 -0.02713 -0.04398 -0.00382
Sb1 -0.00594 -0.00037 -0.00574
Sb2 0.00304 -0.00114 0.00188
Sb3 0.00449 0.00667 -0.00709
Sb4 -0.00309 -0.00719 0.00024
Sb5 0.00422 0.00955 0.00645
Sb6 -0.00198 0.00075 0.00140
Sb7 -0.00622 0.00088 0.00605
Sb8 -0.00012 0.00203 0.00088
Sb9 0.00456 -0.00505 -0.00583
Sb10 0.00279 0.00259 -0.00088
Sb11 0.00400 -0.00424 0.00206
Sb12 0.00157 0.00232 0.00215
Au1 -0.00056 0.00082 0.00047
Au2 0.00046 0.00010 -0.00026
Tl1 -0.00007 0.00020 0.00215
Tl2 0.00021 0.00107 -0.00176

K8 moved by -0.00745 -0.01302 0.00000
O1 -0.00133 -0.00167 0.00042
O2 0.00035 -0.00020 -0.00004
O3 -0.00102 -0.00121 0.00078
O4 -0.01328 -0.00936 0.00867
O5 0.00269 0.00345 -0.00049
O6 -0.00175 0.00406 -0.00462
O7 0.00143 -0.00073 0.00046
O8 0.00059 0.00032 0.00083
O9 -0.00217 -0.00351 -0.00009
O10 0.00115 0.00236 -0.00010
O11 0.00165 0.00074 -0.00263
O12 -0.00108 0.00024 -0.00067
O13 -0.00012 0.00020 -0.00026
O14 -0.00010 0.00023 0.00023
O15 -0.00080 -0.00083 -0.00077
O16 -0.00147 0.00181 0.00035
O17 -0.00214 -0.00261 -0.00152
O18 -0.00173 -0.01604 -0.00935
O19 -0.00071 0.00065 0.00119
O20 -0.00151 -0.00237 -0.00022
O21 0.00014 0.00146 -0.00056
O22 0.00102 -0.00033 -0.00101
O23 -0.00138 0.00077 -0.00094
O24 0.00053 0.00183 0.00280
O25 0.00009 0.00191 -0.00177
O26 -0.00037 -0.00019 -0.00039
O27 -0.00009 0.00010 -0.00128
O28 0.00277 -0.00037 0.00313
O29 -0.00121 -0.00202 -0.00034
O30 0.00154 -0.00182 -0.00214
O31 -0.00196 -0.00344 0.00013
O32 0.00042 0.00079 0.00143
O33 0.00208 0.00188 0.00026
O34 0.00000 -0.00040 0.00153
O35 0.00132 -0.00131 0.00342
O36 0.00129 0.00003 -0.00127
K1 -0.00046 -0.00086 -0.00279
K2 -0.00609 -0.00987 -0.00190
K3 0.00461 -0.00445 0.00602
K4 -0.00066 -0.00033 0.00089
K5 -0.00072 -0.00172 -0.00318
K6 -0.00577 0.00231 0.00614
K7 0.00024 0.00063 -0.00082
K8 0.02618 0.04553 -0.00205
Sb1 0.00806 -0.00185 -0.00003
Sb2 -0.00164 0.00123 -0.00228
Sb3 -0.00445 -0.00854 0.00675
Sb4 0.00442 0.00562 0.00000
Sb5 -0.00512 -0.00712 -0.00752
Sb6 0.00114 0.00007 -0.00057
Sb7 0.00744 -0.00375 -0.00269
Sb8 -0.00067 0.00000 0.00087
Sb9 -0.00666 0.00533 0.00322
Sb10 -0.00045 -0.00343 0.00478
Sb11 -0.00302 0.00595 -0.00306
Sb12 -0.00128 -0.00047 0.00203
Au1 -0.00069 0.00056 0.00046
Au2 0.00045 0.00011 0.00024
Tl1 -0.00011 -0.00041 0.00296
Tl2 0.00038 0.00107 -0.00258

K8 moved by 0.00335 -0.00012 0.01462
O1 -0.00217 -0.00146 -0.00182
O2 -0.00076 -0.00102 -0.00169
O3 -0.00142 0.00180 -0.00475
O4 -0.00680 -0.00441 0.00690
O5 0.00016 -0.00118 0.00052
O6 0.00063 0.00304 -0.00023
O7 -0.00118 -0.00127 0.00045
O8 -0.00165 0.00235 0.00005
O9 0.00108 0.00030 0.00142
O10 0.00004 0.00058 -0.00140
O11 0.00093 0.00022 -0.00182
O12 0.00042 0.00208 -0.00111
O13 0.00035 -0.00085 -0.00388
O14 0.00059 -0.00075 -0.00167
O15 -0.00001 -0.00142 -0.00196
O16 0.00039 0.00091 0.00072
O17 0.00137 -0.00055 -0.00113
O18 -0.00018 0.01084 0.00931
O19 -0.00023 -0.00232 -0.00052
O20 0.00071 -0.00109 -0.00049
O21 0.00140 0.00038 -0.00014
O22 0.00264 0.00076 -0.00385
O23 -0.00004 0.00069 -0.00188
O24 0.00036 -0.00085 -0.00162
O25 -0.00009 0.00153 -0.00365
O26 0.00062 0.00062 -0.00334
O27 -0.00055 -0.00024 -0.00221
O28 -0.00402 -0.00272 -0.00116
O29 0.01269 -0.00688 0.01027
O30 -0.00173 -0.00089 -0.00192
O31 0.00127 0.00086 0.00077
O32 -0.00064 -0.00015 0.00087
O33 0.00177 0.00115 0.00125
O34 -0.00108 0.00046 -0.00098
O35 -0.00067 -0.00168 -0.00131
O36 0.00013 0.00013 -0.00358
K1 0.00087 0.00009 -0.00516
K2 0.00222 0.00613 0.00017
K3 0.00187 -0.00603 0.00109
K4 -0.00053 -0.00017 0.00274
K5 0.00002 -0.00045 -0.00549
K6 -0.00155 -0.00040 -0.00066
K7 0.00025 0.00048 0.00161
K8 -0.01269 0.00056 -0.06220
Sb1 0.00423 -0.00944 0.00229
Sb2 0.00775 -0.00151 0.00562
Sb3 -0.00347 -0.00574 0.00306
Sb4 -0.00179 -0.00187 0.02321
Sb5 0.00272 0.00840 0.00448
Sb6 -0.00236 0.00568 0.00419
Sb7 -0.00354 0.00236 0.00570
Sb8 -0.00045 0.00164 0.00205
Sb9 -0.00626 0.00134 0.00244
Sb10 -0.00237 -0.00395 0.00645
Sb11 0.01001 0.00142 0.00578
Sb12 0.00073 0.00137 0.00483
Au1 -0.00047 0.00055 0.00329
Au2 0.00020 0.00037 0.00314
Tl1 -0.00017 -0.00065 0.00587
Tl2 0.00043 0.00085 0.00116

K8 moved by -0.00335 0.00012 -0.01462
O1 -0.00090 -0.00172 0.00275
O2 0.00074 0.00003 0.00123
O3 0.00052 -0.00182 0.00394
O4 0.00673 0.00382 -0.00798
O5 0.00039 -0.00010 -0.00084
O6 -0.00098 -0.00272 -0.00135
O7 0.00162 -0.00025 0.00043
O8 0.00209 -0.00014 0.00188
O9 -0.00050 -0.00172 -0.00097
O10 0.00049 0.00085 0.00134
O11 -0.00068 0.00002 0.00090
O12 -0.00022 -0.00216 0.00379
O13 0.00018 0.00114 0.00242
O14 -0.00017 0.00073 0.00103
O15 -0.00132 -0.00054 0.00053
O16 0.00070 -0.00057 -0.00063
O17 -0.00235 0.00093 -0.00205
O18 -0.00134 -0.01116 -0.00891
O19 0.00011 0.00096 0.00022
O20 -0.00145 0.00158 -0.00042
O21 -0.00038 0.00123 -0.00024
O22 0.00091 0.00133 0.00172
O23 -0.00073 -0.00010 0.00034
O24 0.00059 0.00119 0.00285
O25 0.00023 0.00087 0.00046
O26 -0.00216 0.00012 0.00571
O27 -0.00009 -0.00040 0.00042
O28 0.00187 0.00101 -0.00006
O29 -0.01362 0.00746 -0.01148
O30 0.00009 -0.00059 -0.00220
O31 -0.00271 -0.00184 0.00214
O32 -0.00037 -0.00162 0.00134
O33 -0.00098 0.00040 0.00144
O34 0.00144 -0.00062 0.00388
O35 0.00216 0.00080 0.00440
O36 0.00089 0.00085 0.00089
K1 0.00020 0.00015 -0.00044
K2 -0.00257 -0.00501 0.00557
K3 -0.00272 0.00518 0.00581
K4 -0.00059 -0.00021 -0.00085
K5 -0.00065 -0.00044 -0.00088
K6 0.00233 -0.00032 0.00779
K7 -0.00004 0.00035 -0.00318
K8 0.01344 0.00050 0.05485
Sb1 -0.00212 0.00736 -0.00804
Sb2 -0.00625 0.00160 -0.00596
Sb3 0.00353 0.00385 -0.00323
Sb4 0.00309 0.00027 -0.02236
Sb5 -0.00358 -0.00601 -0.00538
Sb6 0.00149 -0.00476 -0.00334
Sb7 0.00472 -0.00524 -0.00226
Sb8 -0.00036 0.00041 -0.00031
Sb9 0.00414 -0.00101 -0.00495
Sb10 0.00466 0.00305 -0.00256
Sb11 -0.00918 0.00024 -0.00678
Sb12 -0.00042 0.00047 -0.00066
Au1 -0.00078 0.00082 -0.00236
Au2 0.00071 -0.00015 -0.00314
Tl1 -0.00001 0.00044 -0.00074
Tl2 0.00016 0.00127 -0.00548

Sb1 moved by 0.01500 0.00000 0.00000
O1 -0.00145 -0.00173 0.00045
O2 -0.00038 -0.00039 0.00056
O3 -0.00008 0.00048 -0.00054
O4 -0.01949 0.01764 -0.00274
O5 -0.01763 -0.00924 -0.00168
O6 0.11157 0.02913 0.05966
O7 -0.00088 -0.00123 0.00157
O8 0.00117 0.00082 0.00092
O9 0.00025 0.00050 -0.00110
O10 -0.01688 -0.01658 0.00519
O11 -0.01621 0.00750 0.00245
O12 0.09722 -0.03034 -0.04292
O13 0.00064 -0.00008 -0.00173
O14 0.00122 0.00044 -0.00155
O15 -0.00123 -0.00134 -0.00046
O16 0.08140 -0.02895 -0.05076
O17 0.00356 0.01456 -0.00265
O18 -0.01065 0.00557 0.00127
O19 0.00182 -0.00088 -0.00267
O20 0.00057 0.00045 -0.00093
O21 0.00091 0.00038 0.00222
O22 0.00053 0.00684 -0.00258
O23 0.04256 -0.01163 -0.00442
O24 -0.01008 0.00457 -0.00278
O25 -0.00089 0.00138 -0.00180
O26 -0.00119 -0.00031 0.00118
O27 0.00052 -0.00058 0.00072
O28 -0.00380 -0.00901 0.00070
O29 0.04344 0.01825 -0.00369
O30 -0.01268 -0.00572 0.00056
O31 -0.00131 0.00010 0.00196
O32 -0.00261 -0.00095 0.00093
O33 -0.00040 -0.00031 0.00111
O34 0.06943 0.01693 0.04238
O35 0.00507 -0.01463 0.00165
O36 -0.00881 -0.00441 -0.00511
K1 0.01069 0.00140 -0.01039
K2 0.00355 -0.00020 0.00932
K3 -0.00082 -0.00274 -0.00049
K4 0.00589 -0.00044 0.00682
K5 -0.00329 0.00668 0.00065
K6 0.00072 0.00179 0.00127
K7 -0.00658 -0.00177 -0.00386
K8 -0.00153 -0.00651 0.00014
Sb1 -0.57126 -0.00078 0.00285
Sb2 0.00176 -0.00014 -0.00045
Sb3 0.15072 -0.00015 -0.00928
Sb4 -0.00045 -0.00122 0.00063
Sb5 0.02322 0.02120 -0.00141
Sb6 -0.00338 -0.00030 0.00138
Sb7 0.01701 -0.07989 0.02981
Sb8 0.00205 0.00103 -0.00058
Sb9 0.02218 -0.01896 -0.00122
Sb10 0.00334 0.00044 0.00164
Sb11 0.01699 0.08040 -0.01856
Sb12 -0.00141 0.00214 0.00333
Au1 -0.00052 0.00036 0.00068
Au2 0.00056 -0.00012 0.00276
Tl1 -0.00571 0.00946 -0.00911
Tl2 0.00103 0.00114 -0.00129

Sb1 moved by -0.01500 0.00000 0.00000
O1 -0.00163 -0.00146 0.00048
O2 0.00038 -0.00061 -0.00103
O3 -0.00081 -0.00051 -0.00024
O4 0.01901 -0.01830 0.00179
O5 0.01825 0.00792 0.00134
O6 -0.10358 -0.02566 -0.05469
O7 0.00134 -0.00029 -0.00072
O8 -0.00071 0.00138 0.00100
O9 0.00001 -0.00201 0.00107
O10 0.01730 0.01794 -0.00524
O11 0.01650 -0.00721 -0.00329
O12 -0.09019 0.02744 0.03979
O13 -0.00012 0.00039 0.00028
O14 -0.00081 -0.00046 0.00091
O15 -0.00010 -0.00062 -0.00097
O16 -0.08383 0.03323 0.05480
O17 -0.00453 -0.01407 -0.00044
O18 0.00902 -0.00530 -0.00064
O19 -0.00193 -0.00047 0.00235
O20 -0.00123 -0.00004 -0.00017
O21 0.00009 0.00123 -0.00260
O22 0.00301 -0.00470 0.00048
O23 -0.04300 0.01157 0.00329
O24 0.01100 -0.00435 0.00402
O25 0.00102 0.00102 -0.00139
O26 -0.00035 0.00104 0.00120
O27 -0.00114 -0.00007 -0.00250
O28 0.00160 0.00720 -0.00190
O29 -0.04312 -0.01761 0.00255
O30 0.01099 0.00438 -0.00462
O31 -0.00009 -0.00095 0.00072
O32 0.00160 -0.00083 0.00126
O33 0.00118 0.00185 0.00156
O34 -0.07227 -0.02027 -0.04314
O35 -0.00357 0.01364 0.00138
O36 0.00976 0.00537 0.00246
K1 -0.00967 -0.00115 0.00492
K2 -0.00389 0.00132 -0.00347
K3 -0.00003 0.00191 0.00746
K4 -0.00703 0.00005 -0.00501
K5 0.00264 -0.00757 -0.00701
K6 0.00000 -0.00251 0.00592
K7 0.00677 0.00264 0.00234
K8 0.00187 0.00766 -0.00703
Sb1 0.56118 -0.00243 -0.00962
Sb2 -0.00032 0.00023 0.00006
Sb3 -0.14778 -0.00172 0.00887
Sb4 0.00179 -0.00039 -0.00026
Sb5 -0.02407 -0.01852 0.00056
Sb6 0.00254 0.00118 -0.00055
Sb7 -0.01555 0.07767 -0.02646
Sb8 -0.00286 0.00101 0.00233
Sb9 -0.02424 0.01904 -0.00148
Sb10 -0.00103 -0.00129 0.00224
Sb11 -0.01573 -0.07930 0.01752
Sb12 0.00171 -0.00028 0.00083
Au1 -0.00074 0.00102 0.00025
Au2 0.00036 0.00032 -0.00276
Tl1 0.00544 -0.00968 0.01425
Tl2 -0.00045 0.00100 -0.00305

Sb1 moved by 0.00745 0.01302 0.00000
O1 -0.00132 -0.00190 0.00124
O2 0.00038 0.00040 0.00018
O3 0.00025 -0.00085 -0.00093
O4 -0.00966 0.01053 0.00033
O5 -0.00943 -0.00680 -0.00097
O6 0.07284 0.05704 0.05543
O7 -0.00105 -0.00034 0.00168
O8 0.00049 0.00011 0.00037
O9 0.00126 -0.00010 -0.00003
O10 -0.00782 -0.00631 0.00366
O11 -0.00743 0.00230 0.00084
O12 0.03226 0.02900 0.00573
O13 0.00036 0.00072 -0.00148
O14 0.00143 0.00077 -0.00132
O15 -0.00168 -0.00058 -0.00120
O16 0.00692 0.04636 0.00439
O17 -0.00209 -0.01225 -0.00433
O18 0.00493 -0.00616 -0.00072
O19 0.00092 0.00001 -0.00261
O20 0.00062 0.00116 0.00147
O21 0.00038 0.00216 0.00006
O22 0.00125 -0.00818 0.00150
O23 0.01032 0.07963 -0.04414
O24 0.01429 -0.00273 0.00051
O25 -0.00164 0.00107 0.00061
O26 -0.00110 -0.00090 0.00061
O27 0.00030 -0.00104 0.00055
O28 -0.00338 -0.02069 0.00144
O29 0.02990 0.10137 -0.05334
O30 -0.02736 -0.00941 -0.00011
O31 -0.00049 -0.00185 0.00191
O32 -0.00135 -0.00088 0.00085
O33 -0.00073 -0.00127 0.00214
O34 0.05616 0.05723 0.03838
O35 0.00677 -0.02662 -0.00198
O36 -0.01290 -0.00857 -0.00635
K1 0.00627 -0.00477 -0.00681
K2 0.00150 -0.00112 0.00675
K3 -0.00203 0.00083 0.00547
K4 0.00334 -0.00400 0.00509
K5 0.00378 0.00917 0.00443
K6 0.00299 0.00266 -0.00292
K7 -0.00544 0.00030 0.00691
K8 -0.00749 0.00173 -0.00755
Sb1 -0.27709 -0.48805 -0.00043
Sb2 -0.00012 0.00149 -0.00057
Sb3 0.07405 -0.02609 -0.02720
Sb4 -0.00100 0.00053 -0.00018
Sb5 -0.00556 0.03270 -0.00106
Sb6 -0.00099 -0.00369 0.00127
Sb7 -0.05905 0.04956 0.01914
Sb8 0.00110 -0.00155 0.00012
Sb9 0.02627 0.01017 -0.00118
Sb10 0.00200 0.00275 0.00082
Sb11 0.07542 0.13607 0.00832
Sb12 -0.00012 0.00166 0.00236
Au1 -0.00057 0.00087 -0.00198
Au2 0.00071 0.00039 0.00353
Tl1 0.00922 0.00349 -0.01729
Tl2 0.00021 0.00249 -0.00138

Sb1 moved by -0.00745 -0.01302 0.00000
O1 -0.00175 -0.00129 -0.00031
O2 -0.00039 -0.00139 -0.00064
O3 -0.00113 0.00082 0.00015
O4 0.00939 -0.01133 -0.00126
O5 0.01005 0.00557 0.00064
O6 -0.06797 -0.05565 -0.05295
O7 0.00151 -0.00118 -0.00082
O8 -0.00002 0.00208 0.00155
O9 -0.00101 -0.00142 0.00000
O10 0.00828 0.00782 -0.00373
O11 0.00776 -0.00207 -0.00173
O12 -0.03280 -0.02900 -0.00258
O13 0.00016 -0.00041 0.00004
O14 -0.00102 -0.00079 0.00069
O15 0.00035 -0.00138 -0.00023
O16 -0.00559 -0.04663 -0.00467
O17 0.00121 0.01259 0.00123
O18 -0.00655 0.00649 0.00137
O19 -0.00104 -0.00135 0.00230
O20 -0.00128 -0.00075 -0.00258
O21 0.00062 -0.00055 -0.00043
O22 0.00232 0.01031 -0.00360
O23 -0.01235 -0.07450 0.03876
O24 -0.01341 0.00309 0.00071
O25 0.00177 0.00133 -0.00378
O26 -0.00045 0.00164 0.00178
O27 -0.00092 0.00039 -0.00233
O28 0.00116 0.01893 -0.00266
O29 -0.03151 -0.11010 0.05908
O30 0.02583 0.00803 -0.00394
O31 -0.00092 0.00100 0.00078
O32 0.00034 -0.00089 0.00135
O33 0.00151 0.00282 0.00053
O34 -0.06119 -0.06155 -0.04081
O35 -0.00527 0.02586 0.00503
O36 0.01391 0.00950 0.00374
K1 -0.00521 0.00505 0.00124
K2 -0.00184 0.00222 -0.00094
K3 0.00118 -0.00168 0.00150
K4 -0.00447 0.00363 -0.00322
K5 -0.00437 -0.01002 -0.01066
K6 -0.00228 -0.00339 0.01014
K7 0.00567 0.00057 -0.00849
K8 0.00787 -0.00053 0.00063
Sb1 0.28420 0.49663 -0.00663
Sb2 0.00155 -0.00140 0.00018
Sb3 -0.07370 0.02367 0.02695
Sb4 0.00236 -0.00212 0.00055
Sb5 0.00483 -0.03035 0.00022
Sb6 0.00014 0.00457 -0.00044
Sb7 0.05963 -0.05241 -0.01580
Sb8 -0.00191 0.00359 0.00161
Sb9 -0.02856 -0.00979 -0.00152
Sb10 0.00032 -0.00362 0.00304
Sb11 -0.07593 -0.13707 -0.00954
Sb12 0.00042 0.00019 0.00180
Au1 -0.00068 0.00051 0.00291
Au2 0.00021 -0.00017 -0.00356
Tl1 -0.00941 -0.00370 0.02231
Tl2 0.00038 -0.00036 -0.00296

Sb1 moved by 0.00335 -0.00012 0.01462
O1 -0.00208 -0.00189 -0.00292
O2 0.00094 -0.00061 -0.00370
O3 -0.00040 0.00005 -0.00409
O4 -0.00839 0.00846 0.00985
O5 -0.01157 -0.00586 0.00608
O6 0.06757 0.03608 0.10983
O7 0.00129 -0.00062 -0.00285
O8 0.00006 -0.00004 -0.00243
O9 -0.00061 0.00036 -0.00378
O10 -0.00006 0.00127 0.01177
O11 0.00265 -0.00093 0.00597
O12 -0.01561 0.02671 0.08222
O13 -0.00083 0.00026 -0.00553
O14 0.00070 -0.00063 -0.00422
O15 -0.00077 -0.00058 -0.00411
O16 -0.02406 0.01282 0.08127
O17 -0.00179 -0.00030 0.00934
O18 0.00354 -0.00379 0.00692
O19 0.00008 -0.00197 -0.00621
O20 -0.00129 0.00102 -0.00623
O21 0.00182 0.00117 -0.00502
O22 0.00042 0.00852 0.00284
O23 0.00488 -0.04672 0.08234
O24 -0.00787 0.00209 0.01012
O25 0.00091 0.00040 -0.00632
O26 0.00005 0.00033 -0.00323
O27 -0.00145 -0.00002 -0.00470
O28 -0.00047 0.00568 0.00618
O29 0.01309 -0.04665 0.09543
O30 0.00167 -0.00176 0.01008
O31 0.00002 -0.00012 -0.00233
O32 -0.00125 -0.00180 -0.00271
O33 -0.00028 0.00130 -0.00268
O34 0.05268 0.01330 0.09736
O35 0.00442 -0.01011 0.01194
O36 -0.00701 -0.00499 0.00242
K1 -0.00473 -0.00090 -0.00054
K2 0.00401 -0.00011 0.00906
K3 -0.00168 0.00199 0.00710
K4 0.00611 -0.00107 0.00656
K5 0.00177 0.00853 0.00163
K6 -0.00158 -0.00239 0.00759
K7 -0.00318 0.00782 0.01198
K8 0.00457 -0.00698 0.00144
Sb1 -0.12021 0.00361 -0.43881
Sb2 0.00099 -0.00016 0.00675
Sb3 0.03226 -0.02558 -0.07105
Sb4 0.00102 -0.00258 0.00851
Sb5 0.00482 0.00577 -0.02270
Sb6 -0.00030 -0.00011 0.01004
Sb7 0.02820 -0.00998 -0.06137
Sb8 -0.00229 0.00110 0.00810
Sb9 0.00531 -0.00403 -0.02148
Sb10 0.00176 0.00030 0.00952
Sb11 -0.01698 0.03454 -0.07563
Sb12 0.00087 0.00321 0.01002
Au1 -0.00028 0.00065 0.00292
Au2 0.00010 0.00078 0.00337
Tl1 -0.01175 -0.00625 0.01842
Tl2 0.00020 0.00144 -0.00030

Sb1 moved by -0.00335 0.00012 -0.01462
O1 -0.00099 -0.00130 0.00384
O2 -0.00095 -0.00038 0.00325
O3 -0.00049 -0.00005 0.00331
O4 0.00804 -0.00922 -0.01075
O5 0.01220 0.00460 -0.00639
O6 -0.06076 -0.03323 -0.10718
O7 -0.00083 -0.00089 0.00373
O8 0.00040 0.00223 0.00436
O9 0.00085 -0.00187 0.00375
O10 0.00061 0.00024 -0.01190
O11 -0.00236 0.00117 -0.00686
O12 0.01718 -0.02730 -0.07997
O13 0.00135 0.00006 0.00410
O14 -0.00028 0.00059 0.00357
O15 -0.00055 -0.00138 0.00267
O16 0.02391 -0.01151 -0.08072
O17 0.00084 0.00075 -0.01245
O18 -0.00515 0.00408 -0.00627
O19 -0.00021 0.00059 0.00586
O20 0.00062 -0.00058 0.00510
O21 -0.00078 0.00044 0.00462
O22 0.00313 -0.00640 -0.00499
O23 -0.00620 0.05186 -0.08647
O24 0.00880 -0.00179 -0.00893
O25 -0.00079 0.00199 0.00315
O26 -0.00159 0.00041 0.00561
O27 0.00081 -0.00064 0.00291
O28 -0.00171 -0.00747 -0.00737
O29 -0.01400 0.04360 -0.09475
O30 -0.00341 0.00030 -0.01415
O31 -0.00143 -0.00072 0.00502
O32 0.00024 0.00003 0.00492
O33 0.00105 0.00023 0.00536
O34 -0.05706 -0.01744 -0.09838
O35 -0.00291 0.00918 -0.00895
O36 0.00799 0.00593 -0.00515
K1 0.00576 0.00114 -0.00510
K2 -0.00429 0.00123 -0.00325
K3 0.00081 -0.00280 -0.00015
K4 -0.00733 0.00068 -0.00470
K5 -0.00236 -0.00933 -0.00799
K6 0.00227 0.00164 -0.00042
K7 0.00346 -0.00716 -0.01373
K8 -0.00415 0.00804 -0.00836
Sb1 0.12094 -0.00592 0.43408
Sb2 0.00047 0.00024 -0.00714
Sb3 -0.03231 0.02368 0.07060
Sb4 0.00036 0.00093 -0.00814
Sb5 -0.00571 -0.00328 0.02182
Sb6 -0.00056 0.00101 -0.00916
Sb7 -0.02689 0.00699 0.06497
Sb8 0.00145 0.00093 -0.00636
Sb9 -0.00742 0.00432 0.01890
Sb10 0.00055 -0.00116 -0.00567
Sb11 0.01801 -0.03291 0.07483
Sb12 -0.00056 -0.00131 -0.00584
Au1 -0.00097 0.00073 -0.00195
Au2 0.00081 -0.00057 -0.00334
Tl1 0.01167 0.00613 -0.01336
Tl2 0.00039 0.00069 -0.00400

Sb2 moved by 0.01500 0.00000 0.00000
O1 0.04998 -0.01630 0.02037
O2 0.04229 0.01173 -0.00430
O3 0.07960 0.01557 -0.03113
O4 0.00148 -0.00071 -0.00331
O5 0.00138 -0.00063 -0.00006
O6 -0.00101 0.00089 -0.00145
O7 0.09698 0.04017 -0.06510
O8 0.04005 -0.01816 -0.00600
O9 0.10376 -0.02560 0.05720
O10 -0.00066 0.00003 0.00099
O11 0.00050 -0.00121 -0.00163
O12 0.00078 0.00027 0.00162
O13 -0.01827 0.01634 0.00252
O14 0.00428 0.01148 -0.00105
O15 -0.01175 -0.00581 -0.00459
O16 0.00017 -0.00007 0.00056
O17 -0.00052 0.00063 -0.00399
O18 -0.00019 -0.00060 -0.00072
O19 -0.00229 0.00679 0.00062
O20 -0.01830 0.00763 -0.00278
O21 -0.00996 -0.00477 0.00069
O22 0.00018 0.00016 -0.00927
O23 -0.00078 0.00171 -0.00097
O24 0.00292 0.00053 0.00188
O25 -0.00176 -0.00507 -0.00293
O26 -0.01466 -0.00637 0.00617
O27 -0.00851 0.00409 -0.00122
O28 -0.00213 -0.00050 0.00059
O29 -0.00182 0.00019 -0.00020
O30 -0.00092 -0.00039 0.00002
O31 -0.02012 -0.01835 -0.00090
O32 0.00423 -0.01469 0.00088
O33 -0.00812 0.00499 0.00355
O34 -0.00037 0.00017 0.00248
O35 0.00030 -0.00049 0.00254
O36 -0.00109 0.00064 0.00001
K1 0.00008 0.00237 -0.00661
K2 -0.00276 -0.00603 0.00697
K3 -0.00189 0.00631 0.00703
K4 0.00032 0.00014 0.00056
K5 -0.00007 -0.00244 -0.00491
K6 0.00989 -0.00147 -0.00340
K7 -0.00292 -0.00245 -0.00906
K8 0.00353 0.00137 0.00294
Sb1 0.00213 -0.00262 -0.00288
Sb2 -0.53823 -0.03557 0.02890
Sb3 -0.00128 -0.00052 0.00112
Sb4 0.14771 0.00009 -0.00639
Sb5 0.00010 0.00131 -0.00207
Sb6 0.02436 -0.01805 0.00147
Sb7 -0.00233 -0.00536 0.00452
Sb8 0.01610 0.08368 0.02722
Sb9 0.00039 0.00340 0.00127
Sb10 0.02190 0.01715 0.00129
Sb11 0.00301 0.00121 -0.00217
Sb12 0.01135 -0.06518 -0.01692
Au1 0.00270 0.00445 0.02360
Au2 0.00202 -0.00032 -0.00314
Tl1 0.00131 -0.00030 0.00407
Tl2 -0.00308 0.01455 -0.01442

Sb2 moved by -0.01500 0.00000 0.00000
O1 -0.05047 0.01078 -0.01666
O2 -0.04266 -0.01362 0.00323
O3 -0.08700 -0.01862 0.03558
O4 -0.00181 -0.00002 0.00233
O5 -0.00082 -0.00066 -0.00025
O6 0.00067 -0.00058 -0.00009
O7 -0.09233 -0.03732 0.06125
O8 -0.04005 0.02100 0.00835
O9 -0.11178 0.02705 -0.06384
O10 0.00119 0.00138 -0.00104
O11 -0.00025 0.00145 0.00074
O12 -0.00058 -0.00032 0.00106
O13 0.01892 -0.01608 -0.00393
O14 -0.00389 -0.01160 0.00046
O15 0.01046 0.00372 0.00319
O16 0.00092 0.00041 -0.00046
O17 -0.00048 -0.00025 0.00085
O18 -0.00138 0.00086 0.00138
O19 0.00221 -0.00823 -0.00092
O20 0.01757 -0.00725 0.00172
O21 0.01104 0.00640 -0.00105
O22 0.00336 0.00193 0.00723
O23 0.00000 -0.00113 -0.00055
O24 -0.00197 -0.00018 -0.00060
O25 0.00193 0.00752 -0.00027
O26 0.01307 0.00714 -0.00384
O27 0.00793 -0.00476 -0.00061
O28 -0.00002 -0.00121 -0.00177
O29 0.00171 -0.00009 -0.00055
O30 -0.00073 -0.00108 -0.00413
O31 0.01885 0.01757 0.00353
O32 -0.00526 0.01301 0.00126
O33 0.00893 -0.00332 -0.00090
O34 0.00073 -0.00033 0.00045
O35 0.00117 -0.00040 0.00054
O36 0.00211 0.00035 -0.00268
K1 0.00099 -0.00212 0.00101
K2 0.00243 0.00714 -0.00117
K3 0.00108 -0.00717 -0.00009
K4 -0.00144 -0.00051 0.00134
K5 -0.00057 0.00155 -0.00145
K6 -0.00914 0.00077 0.01048
K7 0.00317 0.00328 0.00750
K8 -0.00317 -0.00019 -0.00989
Sb1 0.00005 0.00050 -0.00291
Sb2 0.55150 0.03382 -0.02575
Sb3 0.00129 -0.00137 -0.00135
Sb4 -0.14926 -0.00174 0.00686
Sb5 -0.00098 0.00116 0.00113
Sb6 -0.02523 0.01915 -0.00073
Sb7 0.00353 0.00252 -0.00115
Sb8 -0.01722 -0.08097 -0.02546
Sb9 -0.00252 -0.00312 -0.00386
Sb10 -0.01961 -0.01821 0.00268
Sb11 -0.00208 0.00039 0.00115
Sb12 -0.01132 0.06657 0.02108
Au1 -0.00385 -0.00317 -0.02268
Au2 -0.00112 0.00054 0.00315
Tl1 -0.00148 0.00008 0.00104
Tl2 0.00368 -0.01240 0.01009

Sb2 moved by 0.00745 0.01302 0.00000
O1 0.00582 0.03160 0.00719
O2 0.02644 0.10809 0.05701
O3 0.05475 0.04926 -0.03943
O4 0.00054 0.00050 -0.00009
O5 0.00126 -0.00159 0.00130
O6 -0.00007 -0.00075 -0.00129
O7 0.09005 0.08409 -0.06464
O8 0.01225 0.09583 0.05556
O9 0.03981 0.02798 0.00591
O10 -0.00081 -0.00017 0.00100
O11 0.00003 0.00068 -0.00057
O12 0.00040 -0.00021 0.00100
O13 -0.00937 0.01062 -0.00119
O14 -0.00236 -0.01108 0.00295
O15 -0.02594 -0.00942 -0.00453
O16 -0.00013 -0.00155 0.00024
O17 -0.00030 0.00058 -0.00261
O18 -0.00163 -0.00031 0.00021
O19 -0.00078 -0.01171 -0.00113
O20 -0.00860 0.00204 -0.00182
O21 -0.01500 -0.01076 0.00245
O22 0.00153 0.00053 0.00116
O23 0.00066 -0.00018 -0.00139
O24 0.00110 -0.00035 0.00190
O25 -0.00197 -0.01704 -0.00622
O26 -0.00885 -0.00481 0.00289
O27 0.00473 -0.00510 -0.00033
O28 -0.00111 -0.00005 0.00010
O29 -0.00092 0.00005 0.00073
O30 -0.00053 0.00090 0.00056
O31 -0.00975 -0.00743 -0.00186
O32 0.00520 -0.02753 0.00400
O33 0.01510 -0.00224 0.00143
O34 0.00031 0.00016 0.00185
O35 0.00036 0.00012 0.00245
O36 0.00072 0.00108 0.00031
K1 0.00167 0.00355 -0.00950
K2 -0.00679 0.00260 -0.00096
K3 0.00497 0.00742 0.00997
K4 0.00048 0.00080 0.00152
K5 -0.00230 0.00013 0.00012
K6 0.00504 -0.00606 -0.00076
K7 -0.00469 -0.00455 0.00111
K8 0.00199 -0.00028 -0.00170
Sb1 0.00145 -0.00031 -0.00302
Sb2 -0.30358 -0.52318 -0.01019
Sb3 -0.00074 -0.00049 -0.00016
Sb4 0.07367 -0.02727 0.02042
Sb5 0.00099 0.00272 -0.00233
Sb6 0.02926 0.01105 0.00070
Sb7 0.00010 0.00130 0.00159
Sb8 0.07996 0.14102 0.00691
Sb9 -0.00285 -0.00346 -0.00289
Sb10 -0.00430 0.02856 0.00300
Sb11 0.00131 -0.00107 -0.00294
Sb12 -0.05319 0.04805 -0.02139
Au1 0.00057 0.00177 -0.00517
Au2 0.00066 -0.00069 -0.00200
Tl1 -0.00113 0.00272 0.00654
Tl2 0.00454 0.01388 -0.01393

Sb2 moved by -0.00745 -0.01302 0.00000
O1 -0.00914 -0.03440 -0.00649
O2 -0.02576 -0.10096 -0.05113
O3 -0.06065 -0.05091 0.04262
O4 -0.00087 -0.00122 -0.00090
O5 -0.00069 0.00030 -0.00160
O6 -0.00027 0.00106 -0.00025
O7 -0.08223 -0.08022 0.05867
O8 -0.00994 -0.09927 -0.05780
O9 -0.03892 -0.02939 -0.00556
O10 0.00135 0.00159 -0.00105
O11 0.00022 -0.00043 -0.00031
O12 -0.00019 0.00017 0.00169
O13 0.00983 -0.01025 -0.00021
O14 0.00266 0.01107 -0.00357
O15 0.02450 0.00736 0.00313
O16 0.00121 0.00190 -0.00013
O17 -0.00069 -0.00020 -0.00051
O18 0.00007 0.00055 0.00045
O19 0.00064 0.01029 0.00083
O20 0.00784 -0.00161 0.00073
O21 0.01600 0.01245 -0.00280
O22 0.00203 0.00155 -0.00320
O23 -0.00144 0.00076 -0.00013
O24 -0.00015 0.00070 -0.00064
O25 0.00217 0.01944 0.00298
O26 0.00726 0.00551 -0.00053
O27 -0.00531 0.00438 -0.00149
O28 -0.00105 -0.00168 -0.00129
O29 0.00080 0.00005 -0.00149
O30 -0.00112 -0.00237 -0.00466
O31 0.00844 0.00649 0.00450
O32 -0.00622 0.02560 -0.00184
O33 -0.01424 0.00377 0.00120
O34 0.00005 -0.00032 0.00108
O35 0.00111 -0.00103 0.00062
O36 0.00030 -0.00009 -0.00297
K1 -0.00059 -0.00331 0.00387
K2 0.00641 -0.00150 0.00675
K3 -0.00582 -0.00831 -0.00312
K4 -0.00160 -0.00118 0.00038
K5 0.00168 -0.00102 -0.00649
K6 -0.00434 0.00533 0.00794
K7 0.00492 0.00536 -0.00274
K8 -0.00161 0.00147 -0.00522
Sb1 0.00074 -0.00183 -0.00277
Sb2 0.29811 0.51379 0.01042
Sb3 0.00074 -0.00141 -0.00008
Sb4 -0.07266 0.02618 -0.02003
Sb5 -0.00188 -0.00023 0.00140
Sb6 -0.02990 -0.01022 0.00003
Sb7 0.00112 -0.00411 0.00176
Sb8 -0.07919 -0.13624 -0.00502
Sb9 0.00072 0.00373 0.00029
Sb10 0.00645 -0.02929 0.00099
Sb11 -0.00038 0.00268 0.00193
Sb12 0.05409 -0.04630 0.02559
Au1 -0.00183 -0.00042 0.00594
Au2 0.00025 0.00090 0.00199
Tl1 0.00095 -0.00294 -0.00144
Tl2 -0.00399 -0.01174 0.00971

Sb2 moved by 0.00335 -0.00012 0.01462
O1 0.03589 -0.00636 0.07001
O2 0.00040 0.06259 0.09931
O3 -0.01269 -0.02364 0.07407
O4 0.00031 0.00005 -0.00676
O5 0.00022 0.00057 -0.00374
O6 -0.00082 -0.00033 -0.00490
O7 -0.03312 -0.01509 0.08819
O8 0.01210 0.04476 0.08653
O9 0.06260 -0.03332 0.10784
O10 -0.00037 0.00111 -0.00322
O11 0.00050 -0.00078 -0.00406
O12 -0.00027 -0.00070 -0.00272
O13 -0.00072 -0.00065 0.01088
O14 0.00248 0.00617 0.01041
O15 -0.00843 -0.00201 0.00870
O16 0.00114 0.00048 -0.00372
O17 -0.00195 0.00035 -0.00864
O18 -0.00087 -0.00079 -0.00369
O19 0.00072 -0.00621 0.00621
O20 -0.01251 0.00506 0.00509
O21 0.00463 0.00529 0.00580
O22 -0.00013 0.00094 -0.01180
O23 -0.00006 0.00167 -0.00407
O24 0.00117 0.00054 -0.00263
O25 -0.00088 -0.00641 0.00415
O26 0.00138 0.00079 0.00802
O27 -0.00748 0.00488 0.00566
O28 -0.00018 -0.00094 -0.00409
O29 -0.00077 0.00071 -0.00411
O30 -0.00023 -0.00150 -0.00698
O31 -0.00842 -0.00960 0.01124
O32 -0.00158 0.00150 0.01177
O33 0.00631 -0.00027 0.01060
O34 0.00046 -0.00024 -0.00179
O35 0.00129 0.00003 -0.00176
O36 -0.00073 -0.00059 -0.00548
K1 -0.00072 -0.00236 0.00131
K2 0.00191 -0.00757 0.00831
K3 0.00341 0.00650 0.00837
K4 -0.00012 -0.00019 0.00129
K5 -0.00192 0.00140 0.00121
K6 -0.00447 0.00050 0.00676
K7 -0.00717 0.00407 0.01134
K8 0.00394 0.00138 0.00309
Sb1 0.00107 -0.00171 0.00412
Sb2 -0.09295 -0.03078 -0.42240
Sb3 0.00020 -0.00199 0.00773
Sb4 0.03512 0.02660 -0.07060
Sb5 -0.00091 0.00087 0.00611
Sb6 0.00474 -0.00446 -0.02071
Sb7 0.00011 -0.00520 0.01160
Sb8 0.02671 0.00547 -0.06211
Sb9 0.00109 0.00427 0.01055
Sb10 0.00482 0.00407 -0.01960
Sb11 0.00064 0.00202 0.00728
Sb12 -0.01838 -0.02657 -0.06911
Au1 0.00405 0.00090 0.02572
Au2 0.00183 0.00043 0.00118
Tl1 0.00024 0.00008 0.00625
Tl2 -0.00265 -0.00575 0.00200

Sb2 moved by -0.00335 0.00012 -0.01462
O1 -0.03530 0.00025 -0.06589
O2 -0.00011 -0.05890 -0.09743
O3 0.01074 0.02315 -0.07457
O4 -0.00062 -0.00080 0.00581
O5 0.00033 -0.00186 0.00343
O6 0.00049 0.00063 0.00335
O7 0.03515 0.01465 -0.08784
O8 -0.01097 -0.04525 -0.08556
O9 -0.06983 0.03430 -0.11239
O10 0.00090 0.00030 0.00318
O11 -0.00026 0.00101 0.00318
O12 0.00048 0.00063 0.00540
O13 0.00120 0.00103 -0.01227
O14 -0.00212 -0.00623 -0.01097
O15 0.00713 0.00001 -0.01004
O16 -0.00005 -0.00013 0.00381
O17 0.00096 0.00006 0.00551
O18 -0.00068 0.00104 0.00434
O19 -0.00081 0.00481 -0.00653
O20 0.01177 -0.00463 -0.00621
O21 -0.00358 -0.00363 -0.00619
O22 0.00367 0.00118 0.00971
O23 -0.00073 -0.00107 0.00255
O24 -0.00020 -0.00019 0.00391
O25 0.00104 0.00887 -0.00731
O26 -0.00297 -0.00006 -0.00560
O27 0.00688 -0.00555 -0.00744
O28 -0.00198 -0.00078 0.00289
O29 0.00066 -0.00061 0.00334
O30 -0.00145 0.00003 0.00289
O31 0.00703 0.00871 -0.00863
O32 0.00052 -0.00321 -0.00963
O33 -0.00546 0.00182 -0.00796
O34 -0.00009 0.00008 0.00472
O35 0.00018 -0.00092 0.00484
O36 0.00173 0.00158 0.00283
K1 0.00182 0.00263 -0.00689
K2 -0.00231 0.00876 -0.00250
K3 -0.00429 -0.00744 -0.00140
K4 -0.00100 -0.00019 0.00057
K5 0.00131 -0.00232 -0.00755
K6 0.00522 -0.00121 0.00047
K7 0.00723 -0.00316 -0.01275
K8 -0.00363 -0.00019 -0.01001
Sb1 0.00110 -0.00043 -0.00989
Sb2 0.09694 0.02897 0.42200
Sb3 -0.00020 0.00016 -0.00797
Sb4 -0.03371 -0.02819 0.07120
Sb5 0.00002 0.00161 -0.00705
Sb6 -0.00557 0.00534 0.02151
Sb7 0.00105 0.00230 -0.00821
Sb8 -0.02765 -0.00359 0.06366
Sb9 -0.00316 -0.00396 -0.01317
Sb10 -0.00252 -0.00496 0.02345
Sb11 0.00032 -0.00042 -0.00828
Sb12 0.01864 0.02835 0.07305
Au1 -0.00513 0.00029 -0.02464
Au2 -0.00092 -0.00022 -0.00124
Tl1 -0.00040 -0.00029 -0.00119
Tl2 0.00319 0.00785 -0.00640

Sb3 moved by 0.01500 0.00000 0.00000
O1 -0.00133 -0.00149 0.00198
O2 0.00092 -0.00042 -0.00143
O3 -0.00044 -0.00117 -0.00101
O4 0.04298 -0.01428 -0.00198
O5 0.08002 0.02664 0.05257
O6 0.08047 -0.01686 -0.03983
O7 0.00047 -0.00032 -0.00080
O8 0.00007 0.00198 0.00196
O9 0.00064 -0.00081 -0.00031
O10 0.04245 0.01303 0.00434
O11 0.08293 -0.02871 -0.05455
O12 0.11051 0.03633 0.05141
O13 -0.00040 0.00052 -0.00057
O14 -0.00062 0.00016 0.00097
O15 -0.00076 -0.00112 0.00061
O16 -0.01678 0.00878 0.00133
O17 -0.00298 0.00791 -0.00258
O18 -0.01057 -0.00482 -0.00063
O19 -0.00015 -0.00032 0.00233
O20 -0.00046 -0.00048 0.00045
O21 -0.00090 0.00047 0.00004
O22 0.00621 0.01415 0.00027
O23 -0.01770 0.01769 -0.00636
O24 -0.01049 -0.00478 0.00428
O25 0.00104 0.00073 -0.00341
O26 -0.00043 0.00069 0.00131
O27 -0.00103 -0.00015 -0.00189
O28 0.00302 -0.01420 -0.00005
O29 -0.01853 -0.01757 0.00260
O30 -0.01272 0.00420 -0.00508
O31 -0.00085 -0.00102 0.00091
O32 -0.00032 -0.00082 -0.00105
O33 0.00154 0.00098 0.00116
O34 -0.01702 -0.00819 -0.00158
O35 -0.00089 -0.00790 0.00306
O36 -0.00996 0.00578 0.00280
K1 0.00950 -0.00116 0.00454
K2 -0.00830 0.00067 0.00248
K3 0.00160 -0.00103 0.00355
K4 0.00673 0.00028 -0.00521
K5 -0.00269 -0.00716 -0.00676
K6 0.00134 -0.00003 0.00353
K7 0.00201 0.00357 0.00570
K8 -0.00170 0.00682 -0.00655
Sb1 0.14887 -0.00140 -0.00387
Sb2 -0.00057 -0.00007 0.00030
Sb3 -0.56057 -0.00626 -0.01562
Sb4 0.00022 0.00026 0.00046
Sb5 0.01296 0.07988 -0.02520
Sb6 0.00209 0.00048 -0.00212
Sb7 0.02435 -0.02040 0.00281
Sb8 -0.00054 0.00152 0.00193
Sb9 0.01626 -0.08281 0.01868
Sb10 0.00028 0.00006 0.00396
Sb11 0.02323 0.02034 -0.00086
Sb12 0.00065 -0.00131 0.00024
Au1 -0.00081 0.00048 -0.00198
Au2 0.00068 0.00040 -0.00301
Tl1 -0.00339 -0.01002 0.01633
Tl2 -0.00017 0.00235 -0.00462

Sb3 moved by -0.01500 0.00000 0.00000
O1 -0.00174 -0.00169 -0.00105
O2 -0.00092 -0.00057 0.00097
O3 -0.00045 0.00115 0.00022
O4 -0.04369 0.01419 0.00053
O5 -0.07618 -0.02445 -0.04897
O6 -0.08713 0.01951 0.04374
O7 0.00000 -0.00119 0.00166
O8 0.00039 0.00022 -0.00004
O9 -0.00039 -0.00071 0.00028
O10 -0.04228 -0.01248 -0.00388
O11 -0.07880 0.02512 0.04953
O12 -0.11902 -0.04004 -0.05530
O13 0.00091 -0.00020 -0.00087
O14 0.00104 -0.00018 -0.00161
O15 -0.00056 -0.00084 -0.00204
O16 0.01781 -0.00848 -0.00127
O17 0.00201 -0.00762 -0.00057
O18 0.00908 0.00508 0.00125
O19 0.00003 -0.00103 -0.00264
O20 -0.00021 0.00089 -0.00155
O21 0.00191 0.00114 -0.00043
O22 -0.00269 -0.01215 -0.00243
O23 0.01704 -0.01716 0.00483
O24 0.01146 0.00498 -0.00305
O25 -0.00092 0.00167 0.00024
O26 -0.00112 0.00005 0.00107
O27 0.00040 -0.00050 0.00010
O28 -0.00520 0.01258 -0.00109
O29 0.01853 0.01772 -0.00335
O30 0.01111 -0.00556 0.00102
O31 -0.00056 0.00017 0.00177
O32 -0.00068 -0.00096 0.00325
O33 -0.00076 0.00056 0.00152
O34 0.01733 0.00808 0.00455
O35 0.00239 0.00709 0.00002
O36 0.01106 -0.00483 -0.00546
K1 -0.00839 0.00141 -0.01002
K2 0.00795 0.00044 0.00324
K3 -0.00244 0.00020 0.00342
K4 -0.00783 -0.00068 0.00701
K5 0.00207 0.00628 0.00041
K6 -0.00063 -0.00069 0.00368
K7 -0.00182 -0.00276 -0.00731
K8 0.00210 -0.00566 -0.00034
Sb1 -0.14963 -0.00073 -0.00175
Sb2 0.00200 0.00016 -0.00069
Sb3 0.57227 0.00641 0.01648
Sb4 0.00115 -0.00187 -0.00010
Sb5 -0.01415 -0.07680 0.02431
Sb6 -0.00292 0.00041 0.00295
Sb7 -0.02317 0.01776 0.00067
Sb8 -0.00028 0.00052 -0.00019
Sb9 -0.01865 0.08249 -0.02127
Sb10 0.00202 -0.00091 -0.00010
Sb11 -0.02233 -0.01893 -0.00024
Sb12 -0.00035 0.00317 0.00392
Au1 -0.00044 0.00090 0.00291
Au2 0.00023 -0.00020 0.00301
Tl1 0.00331 0.00982 -0.01123
Tl2 0.00075 -0.00022 0.00030

Sb3 moved by 0.00745 0.01302 0.00000
O1 -0.00150 -0.00192 -0.00081
O2 0.00032 0.00046 -0.00102
O3 -0.00043 -0.00290 0.00113
O4 0.01592 0.07767 -0.04680
O5 0.07233 0.07303 0.05452
O6 0.03226 0.03180 0.00047
O7 0.00092 0.00027 0.00030
O8 0.00053 0.00045 0.00119
O9 0.00010 -0.00089 0.00252
O10 0.03118 0.11404 -0.04964
O11 0.01051 0.04296 -0.00271
O12 0.07537 0.06262 0.05266
O13 0.00002 0.00062 -0.00085
O14 -0.00075 0.00079 0.00066
O15 -0.00075 -0.00037 -0.00081
O16 -0.00719 0.00226 0.00083
O17 -0.00190 -0.01257 -0.00145
O18 -0.01574 -0.01050 -0.00191
O19 0.00007 -0.00006 0.00076
O20 -0.00089 0.00053 0.00042
O21 -0.00037 0.00108 -0.00066
O22 0.00025 -0.00743 -0.00572
O23 -0.01013 0.01134 -0.00281
O24 -0.02330 -0.00679 0.00498
O25 0.00036 0.00103 -0.00219
O26 -0.00065 -0.00008 0.00026
O27 0.00055 -0.00133 0.00010
O28 0.00463 -0.02624 -0.00350
O29 -0.00887 -0.00697 0.00309
O30 0.01393 -0.00482 -0.00212
O31 -0.00133 -0.00197 0.00142
O32 -0.00069 -0.00012 -0.00086
O33 0.00110 0.00002 0.00084
O34 -0.00919 -0.00629 -0.00002
O35 -0.00072 -0.01814 0.00489
O36 0.00408 -0.00372 -0.00237
K1 0.00442 -0.00571 0.00059
K2 -0.00415 -0.00619 0.00240
K3 0.00117 0.00100 0.00343
K4 0.00195 -0.00371 -0.00065
K5 -0.00632 0.00119 -0.00022
K6 0.00057 0.00070 0.00347
K7 0.00296 0.00290 0.00487
K8 0.00557 0.00765 -0.01063
Sb1 0.07574 -0.02623 -0.02568
Sb2 0.00044 0.00024 -0.00099
Sb3 -0.28890 -0.50955 -0.00216
Sb4 0.00070 0.00048 -0.00091
Sb5 0.07399 0.13186 -0.00322
Sb6 0.00037 -0.00149 -0.00011
Sb7 0.02892 0.00839 0.00260
Sb8 0.00024 -0.00143 0.00185
Sb9 -0.06253 0.05783 0.02400
Sb10 0.00189 0.00191 0.00323
Sb11 -0.00437 0.03084 -0.00099
Sb12 -0.00138 0.00219 0.00214
Au1 -0.00086 0.00036 0.00380
Au2 0.00033 0.00074 0.00068
Tl1 -0.01277 -0.00544 -0.00316
Tl2 0.00203 0.00365 -0.00916

Sb3 moved by -0.00745 -0.01302 0.00000
O1 -0.00157 -0.00126 0.00175
O2 -0.00033 -0.00146 0.00055
O3 -0.00046 0.00287 -0.00192
O4 -0.01487 -0.08317 0.04969
O5 -0.06584 -0.06959 -0.04888
O6 -0.03199 -0.03148 -0.00244
O7 -0.00045 -0.00179 0.00057
O8 -0.00007 0.00175 0.00073
O9 0.00014 -0.00063 -0.00255
O10 -0.02984 -0.10393 0.04340
O11 -0.01071 -0.04204 0.00229
O12 -0.08109 -0.06407 -0.05435
O13 0.00049 -0.00031 -0.00059
O14 0.00117 -0.00081 -0.00130
O15 -0.00058 -0.00160 -0.00063
O16 0.00818 -0.00190 -0.00075
O17 0.00089 0.01288 -0.00171
O18 0.01416 0.01081 0.00252
O19 -0.00018 -0.00128 -0.00106
O20 0.00023 -0.00012 -0.00153
O21 0.00138 0.00053 0.00028
O22 0.00320 0.00952 0.00359
O23 0.00929 -0.01070 0.00124
O24 0.02410 0.00703 -0.00372
O25 -0.00022 0.00138 -0.00100
O26 -0.00089 0.00081 0.00212
O27 -0.00118 0.00068 -0.00189
O28 -0.00680 0.02437 0.00233
O29 0.00883 0.00698 -0.00383
O30 -0.01548 0.00332 -0.00193
O31 -0.00008 0.00113 0.00125
O32 -0.00032 -0.00165 0.00306
O33 -0.00031 0.00153 0.00183
O34 0.00951 0.00608 0.00297
O35 0.00225 0.01726 -0.00176
O36 -0.00301 0.00465 -0.00029
K1 -0.00335 0.00593 -0.00617
K2 0.00380 0.00729 0.00332
K3 -0.00200 -0.00185 0.00354
K4 -0.00307 0.00331 0.00251
K5 0.00566 -0.00209 -0.00611
K6 0.00013 -0.00141 0.00374
K7 -0.00278 -0.00207 -0.00649
K8 -0.00520 -0.00651 0.00383
Sb1 -0.07396 0.02464 0.01993
Sb2 0.00099 -0.00014 0.00059
Sb3 0.28497 0.49711 0.00242
Sb4 0.00066 -0.00208 0.00129
Sb5 -0.07338 -0.12672 0.00232
Sb6 -0.00121 0.00238 0.00095
Sb7 -0.02751 -0.01128 0.00088
Sb8 -0.00105 0.00347 -0.00011
Sb9 0.06113 -0.05763 -0.02658
Sb10 0.00042 -0.00278 0.00065
Sb11 0.00514 -0.02910 -0.00012
Sb12 0.00168 -0.00036 0.00201
Au1 -0.00039 0.00102 -0.00290
Au2 0.00058 -0.00053 -0.00069
Tl1 0.01263 0.00516 0.00835
Tl2 -0.00146 -0.00153 0.00483

Sb3 moved by 0.00335 -0.00012 0.01462
O1 -0.00197 -0.00183 -0.00223
O2 0.00038 -0.00087 -0.00424
O3 -0.00053 0.00129 -0.00483
O4 0.00306 -0.05054 0.09445
O5 0.06364 0.02415 0.10758
O6 -0.01038 0.02162 0.08214
O7 0.00021 -0.00037 -0.00352
O8 -0.00022 0.00080 -0.00205
O9 0.00013 0.00153 -0.00549
O10 0.01574 -0.04949 0.08785
O11 -0.02689 0.00882 0.07746
O12 0.06757 0.04197 0.10165
O13 -0.00001 0.00044 -0.00386
O14 0.00105 -0.00091 -0.00370
O15 -0.00031 -0.00075 -0.00399
O16 0.00455 -0.00122 0.00694
O17 -0.00262 0.01113 0.00424
O18 -0.00888 -0.00576 0.00633
O19 0.00173 -0.00187 -0.00506
O20 0.00010 0.00023 -0.00384
O21 0.00003 0.00135 -0.00362
O22 0.00011 -0.00234 0.00834
O23 -0.00735 0.00838 0.00857
O24 0.00237 -0.00035 0.01163
O25 0.00001 0.00029 -0.00632
O26 0.00011 0.00052 -0.00303
O27 -0.00199 0.00019 -0.00610
O28 0.00204 -0.00891 0.01006
O29 0.00013 0.00129 0.01049
O30 -0.00763 0.00026 0.00861
O31 0.00004 -0.00061 -0.00230
O32 -0.00247 -0.00223 -0.00498
O33 0.00047 0.00072 -0.00288
O34 -0.01055 -0.00464 0.00639
O35 0.00186 0.00402 0.00707
O36 0.00440 -0.00285 0.00385
K1 0.00947 -0.00157 0.00294
K2 -0.00204 0.00052 0.02627
K3 0.00004 -0.00045 0.00595
K4 -0.00415 -0.00114 0.00350
K5 -0.00318 0.00453 -0.00024
K6 0.00053 -0.00031 0.00480
K7 0.00318 0.00309 0.00509
K8 -0.00454 -0.00343 -0.00004
Sb1 0.02559 -0.02628 -0.07183
Sb2 0.00164 -0.00074 0.00749
Sb3 -0.14170 0.00849 -0.44525
Sb4 -0.00108 -0.00234 0.00797
Sb5 -0.01852 0.03504 -0.07367
Sb6 -0.00134 -0.00026 0.00714
Sb7 0.00656 -0.00454 -0.02029
Sb8 0.00053 0.00083 0.00938
Sb9 0.02605 -0.00594 -0.06657
Sb10 0.00099 0.00160 0.01086
Sb11 0.00409 0.00566 -0.02156
Sb12 0.00101 0.00204 0.00924
Au1 -0.00033 0.00185 0.00104
Au2 0.00043 0.00069 0.00208
Tl1 0.01005 -0.01093 0.02217
Tl2 -0.00122 0.00017 0.00198

Sb3 moved by -0.00335 0.00012 -0.01462
O1 -0.00110 -0.00135 0.00314
O2 -0.00039 -0.00011 0.00379
O3 -0.00036 -0.00130 0.00403
O4 -0.00280 0.04538 -0.09299
O5 -0.05808 -0.02107 -0.10384
O6 0.00858 -0.02079 -0.08297
O7 0.00024 -0.00114 0.00439
O8 0.00068 0.00140 0.00398
O9 0.00012 -0.00301 0.00543
O10 -0.01457 0.05425 -0.08924
O11 0.02845 -0.00946 -0.07882
O12 -0.07432 -0.04478 -0.10259
O13 0.00053 -0.00013 0.00241
O14 -0.00062 0.00088 0.00304
O15 -0.00103 -0.00121 0.00257
O16 -0.00352 0.00158 -0.00685
O17 0.00163 -0.01081 -0.00738
O18 0.00736 0.00605 -0.00566
O19 -0.00181 0.00051 0.00473
O20 -0.00075 0.00019 0.00274
O21 0.00097 0.00026 0.00325
O22 0.00340 0.00434 -0.01055
O23 0.00660 -0.00774 -0.01021
O24 -0.00133 0.00068 -0.01042
O25 0.00010 0.00210 0.00313
O26 -0.00167 0.00020 0.00541
O27 0.00139 -0.00086 0.00436
O28 -0.00425 0.00723 -0.01117
O29 -0.00029 -0.00128 -0.01120
O30 0.00602 -0.00171 -0.01265
O31 -0.00145 -0.00025 0.00498
O32 0.00143 0.00044 0.00715
O33 0.00031 0.00080 0.00557
O34 0.01085 0.00446 -0.00348
O35 -0.00038 -0.00487 -0.00400
O36 -0.00334 0.00378 -0.00657
K1 -0.00827 0.00182 -0.00852
K2 0.00164 0.00059 -0.01999
K3 -0.00088 -0.00039 0.00099
K4 0.00306 0.00076 -0.00158
K5 0.00251 -0.00537 -0.00615
K6 0.00018 -0.00040 0.00236
K7 -0.00303 -0.00229 -0.00666
K8 0.00488 0.00456 -0.00691
Sb1 -0.02333 0.02412 0.06625
Sb2 -0.00019 0.00078 -0.00788
Sb3 0.14285 -0.01077 0.44305
Sb4 0.00242 0.00072 -0.00759
Sb5 0.01757 -0.03259 0.07257
Sb6 0.00049 0.00114 -0.00629
Sb7 -0.00539 0.00171 0.02370
Sb8 -0.00131 0.00120 -0.00765
Sb9 -0.02831 0.00647 0.06385
Sb10 0.00135 -0.00242 -0.00699
Sb11 -0.00311 -0.00404 0.02056
Sb12 -0.00074 -0.00016 -0.00507
Au1 -0.00093 -0.00047 -0.00006
Au2 0.00047 -0.00050 -0.00205
Tl1 -0.01037 0.01088 -0.01721
Tl2 0.00182 0.00197 -0.00626

Sb4 moved by 0.01500 0.00000 0.00000
O1 -0.01501 0.00543 -0.00451
O2 -0.01893 -0.01810 -0.00359
O3 0.10243 -0.02588 0.04423
O4 -0.00029 -0.00062 0.00205
O5 -0.00004 -0.00139 0.00048
O6 0.00131 0.00031 -0.00065
O7 -0.01678 -0.00805 0.00248
O8 -0.01908 0.01881 0.00315
O9 0.09990 0.02238 -0.05681
O10 0.00178 0.00134 -0.00086
O11 -0.00133 0.00090 0.00047
O12 0.00016 -0.00122 0.00169
O13 0.04240 -0.01776 -0.00120
O14 -0.00188 0.00672 0.00122
O15 -0.01175 0.00406 0.00285
O16 0.00005 0.00089 -0.00004
O17 -0.00129 0.00050 -0.00041
O18 -0.00029 -0.00015 -0.00010
O19 0.00421 0.01339 0.00010
O20 0.08530 -0.03305 0.05732
O21 -0.00973 0.00581 -0.00108
O22 0.00085 0.00064 -0.00167
O23 -0.00104 0.00095 -0.00024
O24 -0.00085 0.00029 -0.00107
O25 0.00423 -0.00962 -0.00079
O26 0.05926 0.02364 -0.02472
O27 -0.00771 -0.00468 -0.00036
O28 -0.00038 -0.00182 -0.00150
O29 0.00049 -0.00002 -0.00202
O30 -0.00208 0.00026 -0.00007
O31 0.03906 0.01721 0.00840
O32 -0.00258 -0.00841 0.00051
O33 -0.00793 -0.00299 -0.00099
O34 0.00128 0.00054 0.00081
O35 0.00244 -0.00127 0.00065
O36 -0.00131 0.00247 0.00617
K1 0.00262 0.00053 -0.00322
K2 -0.00302 0.00671 -0.00103
K3 -0.00190 -0.00655 0.00002
K4 0.00030 -0.00266 -0.00085
K5 0.00064 -0.00067 -0.00362
K6 0.00882 0.00102 0.01025
K7 -0.00055 0.00394 0.00836
K8 -0.00756 0.00069 -0.00415
Sb1 -0.00003 -0.00236 -0.00231
Sb2 0.15066 -0.00071 0.00105
Sb3 -0.00046 -0.00065 -0.00180
Sb4 -0.55387 0.03827 -0.02257
Sb5 -0.00183 0.00307 0.00115
Sb6 0.01768 -0.08099 -0.02228
Sb7 0.00170 -0.00222 0.00193
Sb8 0.02432 0.01898 -0.00024
Sb9 0.00548 -0.00096 -0.00480
Sb10 0.01202 0.06441 0.02313
Sb11 -0.00327 0.00029 -0.00151
Sb12 0.02096 -0.01681 0.00304
Au1 -0.00046 0.00096 0.00334
Au2 0.00596 -0.00503 -0.02406
Tl1 -0.00090 0.00210 -0.00007
Tl2 -0.00215 -0.01287 0.01034

Sb4 moved by -0.01500 0.00000 0.00000
O1 0.01199 -0.00857 0.00539
O2 0.01876 0.01704 0.00316
O3 -0.09567 0.02223 -0.03924
O4 -0.00004 -0.00011 -0.00304
O5 0.00060 0.00010 -0.00079
O6 -0.00164 0.00000 -0.00089
O7 0.01730 0.00650 -0.00156
O8 0.01942 -0.01657 -0.00126
O9 -0.09253 -0.02138 0.05066
O10 -0.00125 0.00007 0.00081
O11 0.00158 -0.00066 -0.00136
O12 0.00005 0.00116 0.00099
O13 -0.04143 0.01720 -0.00083
O14 0.00226 -0.00668 -0.00186
O15 0.01040 -0.00616 -0.00425
O16 0.00104 -0.00055 0.00014
O17 0.00029 -0.00011 -0.00274
O18 -0.00127 0.00040 0.00075
O19 -0.00431 -0.01464 -0.00046
O20 -0.08954 0.03729 -0.06288
O21 0.01068 -0.00419 0.00072
O22 0.00271 0.00143 -0.00045
O23 0.00026 -0.00036 -0.00129
O24 0.00181 0.00006 0.00233
O25 -0.00407 0.01193 -0.00236
O26 -0.06392 -0.02591 0.03035
O27 0.00702 0.00402 -0.00148
O28 -0.00178 0.00010 0.00031
O29 -0.00061 0.00011 0.00126
O30 0.00043 -0.00172 -0.00402
O31 -0.04005 -0.01748 -0.00531
O32 0.00154 0.00655 0.00171
O33 0.00868 0.00464 0.00364
O34 -0.00091 -0.00070 0.00212
O35 -0.00097 0.00037 0.00244
O36 0.00235 -0.00146 -0.00878
K1 -0.00155 -0.00029 -0.00238
K2 0.00266 -0.00560 0.00683
K3 0.00103 0.00569 0.00692
K4 -0.00141 0.00228 0.00273
K5 -0.00127 -0.00023 -0.00276
K6 -0.00815 -0.00173 -0.00317
K7 0.00073 -0.00310 -0.00989
K8 0.00792 0.00048 -0.00268
Sb1 0.00221 0.00022 -0.00348
Sb2 -0.14632 0.00074 -0.00156
Sb3 0.00047 -0.00123 0.00157
Sb4 0.54327 -0.03935 0.02483
Sb5 0.00095 -0.00059 -0.00209
Sb6 -0.01821 0.08254 0.02308
Sb7 -0.00051 -0.00063 0.00146
Sb8 -0.02510 -0.01671 0.00187
Sb9 -0.00758 0.00126 0.00221
Sb10 -0.00944 -0.06574 -0.01930
Sb11 0.00420 0.00132 0.00049
Sb12 -0.02062 0.01847 0.00122
Au1 -0.00078 0.00041 -0.00239
Au2 -0.00513 0.00511 0.02406
Tl1 0.00073 -0.00230 0.00518
Tl2 0.00273 0.01502 -0.01468

Sb4 moved by 0.00745 0.01302 0.00000
O1 -0.00725 -0.00005 -0.00327
O2 -0.00950 -0.00695 -0.00396
O3 0.02553 0.03161 -0.00711
O4 -0.00054 -0.00005 0.00201
O5 -0.00044 -0.00209 0.00063
O6 0.00044 -0.00012 0.00094
O7 -0.00877 -0.00600 0.00136
O8 -0.00979 0.01122 -0.00034
O9 0.06046 0.05145 -0.05133
O10 0.00095 0.00063 0.00006
O11 -0.00077 0.00150 0.00000
O12 -0.00014 -0.00117 0.00255
O13 0.01256 0.10385 0.06314
O14 0.00081 -0.01229 -0.00316
O15 0.01358 -0.00438 -0.00076
O16 0.00089 -0.00089 0.00028
O17 -0.00070 0.00053 -0.00042
O18 -0.00040 0.00010 -0.00110
O19 -0.00126 -0.01299 0.00285
O20 0.00852 0.04285 0.00098
O21 0.00582 -0.00505 0.00165
O22 0.00109 0.00079 -0.00025
O23 -0.00118 0.00009 0.00008
O24 0.00010 -0.00089 -0.00023
O25 0.00642 -0.02108 0.00294
O26 0.05386 0.06084 -0.01856
O27 -0.01275 -0.00950 0.00022
O28 -0.00106 -0.00086 -0.00066
O29 0.00057 0.00060 0.00041
O30 -0.00109 0.00088 0.00114
O31 0.02523 0.09746 0.05731
O32 -0.00140 -0.01866 -0.00023
O33 -0.02183 -0.00625 -0.00051
O34 0.00104 0.00112 0.00052
O35 0.00201 -0.00049 0.00157
O36 -0.00058 0.00289 0.00846
K1 0.00099 0.00182 -0.00377
K2 0.00328 0.00859 -0.00492
K3 -0.00687 0.00070 0.00629
K4 -0.00258 -0.00057 0.00545
K5 0.00038 0.00036 -0.00405
K6 0.00450 -0.00491 0.00592
K7 0.00341 -0.00069 0.00841
K8 -0.00361 -0.00579 -0.00481
Sb1 0.00017 -0.00019 -0.00407
Sb2 0.07546 -0.02777 0.02441
Sb3 0.00070 -0.00006 -0.00252
Sb4 -0.23527 -0.47503 -0.02958
Sb5 -0.00044 0.00329 0.00046
Sb6 -0.06311 0.05760 -0.02149
Sb7 0.00052 -0.00008 0.00183
Sb8 -0.00535 0.02912 -0.00034
Sb9 0.00479 -0.00326 -0.00596
Sb10 0.06325 0.10944 0.00152
Sb11 -0.00473 -0.00292 -0.00378
Sb12 0.02600 0.01310 0.00364
Au1 -0.00049 0.00084 0.00160
Au2 0.00465 -0.00572 -0.02889
Tl1 0.00082 0.00264 -0.00067
Tl2 -0.00689 0.00084 -0.00186

Sb4 moved by -0.00745 -0.01302 0.00000
O1 0.00425 -0.00315 0.00420
O2 0.00937 0.00604 0.00353
O3 -0.02732 -0.03149 0.00581
O4 0.00021 -0.00067 -0.00300
O5 0.00099 0.00080 -0.00094
O6 -0.00077 0.00043 -0.00247
O7 0.00929 0.00453 -0.00046
O8 0.01034 -0.00911 0.00222
O9 -0.05590 -0.05214 0.04762
O10 -0.00042 0.00078 -0.00011
O11 0.00101 -0.00125 -0.00088
O12 0.00035 0.00113 0.00013
O13 -0.01376 -0.09785 -0.05982
O14 -0.00038 0.01233 0.00251
O15 -0.01501 0.00244 -0.00062
O16 0.00020 0.00124 -0.00018
O17 -0.00030 -0.00015 -0.00272
O18 -0.00116 0.00015 0.00176
O19 0.00126 0.01160 -0.00320
O20 -0.00870 -0.04319 -0.00148
O21 -0.00486 0.00673 -0.00203
O22 0.00247 0.00128 -0.00185
O23 0.00041 0.00050 -0.00161
O24 0.00086 0.00124 0.00150
O25 -0.00628 0.02362 -0.00612
O26 -0.06060 -0.06417 0.02559
O27 0.01211 0.00878 -0.00207
O28 -0.00109 -0.00087 -0.00053
O29 -0.00069 -0.00051 -0.00118
O30 -0.00056 -0.00235 -0.00524
O31 -0.02801 -0.10647 -0.06090
O32 0.00034 0.01686 0.00247
O33 0.02272 0.00787 0.00317
O34 -0.00067 -0.00127 0.00241
O35 -0.00054 -0.00041 0.00151
O36 0.00163 -0.00187 -0.01104
K1 0.00009 -0.00158 -0.00182
K2 -0.00360 -0.00746 0.01062
K3 0.00604 -0.00153 0.00067
K4 0.00146 0.00020 -0.00357
K5 -0.00102 -0.00124 -0.00232
K6 -0.00381 0.00424 0.00125
K7 -0.00321 0.00149 -0.00995
K8 0.00398 0.00697 -0.00202
Sb1 0.00200 -0.00197 -0.00171
Sb2 -0.07373 0.02732 -0.02486
Sb3 -0.00069 -0.00184 0.00229
Sb4 0.24255 0.48209 0.03051
Sb5 -0.00044 -0.00080 -0.00140
Sb6 0.06156 -0.05668 0.02231
Sb7 0.00067 -0.00276 0.00155
Sb8 0.00469 -0.02719 0.00198
Sb9 -0.00690 0.00356 0.00337
Sb10 -0.06212 -0.11247 0.00218
Sb11 0.00566 0.00454 0.00277
Sb12 -0.02587 -0.01117 0.00061
Au1 -0.00074 0.00054 -0.00068
Au2 -0.00389 0.00581 0.02897
Tl1 -0.00100 -0.00284 0.00582
Tl2 0.00752 0.00136 -0.00248

Sb4 moved by 0.00335 -0.00012 0.01462
O1 -0.00966 0.00202 0.00493
O2 -0.00732 -0.00854 0.01013
O3 0.06137 -0.03610 0.09462
O4 0.00193 0.00043 -0.00534
O5 -0.00017 -0.00010 -0.00354
O6 -0.00006 0.00047 -0.00478
O7 0.00379 0.00066 0.00729
O8 -0.00096 0.00034 0.01218
O9 -0.01532 -0.02244 0.08372
O10 0.00012 0.00150 -0.00367
O11 0.00124 -0.00016 -0.00345
O12 -0.00063 -0.00043 -0.00311
O13 0.01577 0.06074 0.10365
O14 0.00061 -0.00546 0.00618
O15 0.00306 0.00001 0.01037
O16 0.00097 0.00048 -0.00353
O17 0.00002 0.00061 -0.00523
O18 -0.00068 -0.00218 -0.00523
O19 0.00278 0.00801 0.01042
O20 0.06983 -0.02899 0.11586
O21 -0.00794 0.00719 0.00563
O22 0.00196 0.00138 -0.00538
O23 0.00005 0.00055 -0.00353
O24 -0.00035 -0.00047 -0.00382
O25 -0.00003 0.00143 0.00949
O26 -0.01886 -0.00214 0.06437
O27 0.00257 0.00286 0.00542
O28 -0.00127 -0.00105 -0.00499
O29 -0.00216 0.00111 -0.00658
O30 -0.00134 -0.00174 -0.00631
O31 0.00505 0.04708 0.09038
O32 -0.00185 -0.00935 0.00742
O33 -0.00954 -0.00208 0.00962
O34 -0.00057 -0.00056 -0.00344
O35 0.00068 0.00019 -0.00268
O36 0.00098 -0.00060 -0.00737
K1 0.00095 0.00016 -0.00015
K2 -0.00319 -0.00456 0.00650
K3 -0.00483 0.00361 0.00672
K4 -0.00218 0.00092 0.00392
K5 -0.00005 -0.00053 -0.00157
K6 0.00914 0.00107 0.00995
K7 0.00647 0.00434 0.01182
K8 -0.00160 0.00085 0.01897
Sb1 0.00128 -0.00201 0.00547
Sb2 0.02735 0.02655 -0.06946
Sb3 0.00017 -0.00226 0.00723
Sb4 -0.14528 -0.00852 -0.45888
Sb5 0.00072 0.00135 0.00785
Sb6 -0.01697 -0.03480 -0.07493
Sb7 -0.00063 -0.00214 0.00931
Sb8 0.00518 0.00458 -0.02024
Sb9 -0.00396 0.00269 0.00728
Sb10 0.02697 0.00710 -0.06004
Sb11 0.00364 0.00216 0.00941
Sb12 0.00604 -0.00232 -0.01952
Au1 -0.00112 0.00088 0.00287
Au2 -0.00433 -0.00041 0.01547
Tl1 0.00017 -0.00161 0.00471
Tl2 0.00198 -0.01175 0.00766

Sb4 moved by -0.00335 0.00012 -0.01462
O1 0.00665 -0.00522 -0.00395
O2 0.00728 0.00757 -0.01050
O3 -0.05592 0.03330 -0.09190
O4 -0.00230 -0.00118 0.00438
O5 0.00073 -0.00118 0.00322
O6 -0.00028 -0.00017 0.00323
O7 -0.00327 -0.00218 -0.00642
O8 0.00147 0.00177 -0.01029
O9 0.01715 0.02143 -0.08441
O10 0.00041 -0.00008 0.00363
O11 -0.00099 0.00040 0.00258
O12 0.00082 0.00037 0.00578
O13 -0.01600 -0.05676 -0.10355
O14 -0.00023 0.00549 -0.00679
O15 -0.00447 -0.00198 -0.01174
O16 0.00011 -0.00014 0.00362
O17 -0.00102 -0.00021 0.00209
O18 -0.00088 0.00247 0.00591
O19 -0.00285 -0.00932 -0.01082
O20 -0.07636 0.03439 -0.12161
O21 0.00891 -0.00554 -0.00603
O22 0.00161 0.00069 0.00328
O23 -0.00083 0.00003 0.00202
O24 0.00131 0.00083 0.00510
O25 0.00022 0.00091 -0.01261
O26 0.01621 0.00208 -0.06149
O27 -0.00325 -0.00355 -0.00721
O28 -0.00087 -0.00066 0.00380
O29 0.00208 -0.00103 0.00585
O30 -0.00031 0.00028 0.00220
O31 -0.00716 -0.05238 -0.09004
O32 0.00083 0.00751 -0.00523
O33 0.01028 0.00366 -0.00702
O34 0.00094 0.00039 0.00637
O35 0.00078 -0.00106 0.00576
O36 0.00006 0.00161 0.00473
K1 0.00012 0.00008 -0.00541
K2 0.00289 0.00572 -0.00066
K3 0.00402 -0.00450 0.00029
K4 0.00104 -0.00128 -0.00205
K5 -0.00058 -0.00036 -0.00476
K6 -0.00856 -0.00178 -0.00277
K7 -0.00611 -0.00344 -0.01321
K8 0.00202 0.00032 -0.02633
Sb1 0.00089 -0.00008 -0.01126
Sb2 -0.02600 -0.02645 0.06882
Sb3 -0.00015 0.00040 -0.00747
Sb4 0.14699 0.00575 0.46148
Sb5 -0.00162 0.00110 -0.00880
Sb6 0.01617 0.03567 0.07595
Sb7 0.00185 -0.00072 -0.00595
Sb8 -0.00597 -0.00252 0.02196
Sb9 0.00185 -0.00241 -0.00988
Sb10 -0.02459 -0.00786 0.06404
Sb11 -0.00274 -0.00057 -0.01042
Sb12 -0.00574 0.00417 0.02369
Au1 -0.00013 0.00049 -0.00200
Au2 0.00514 0.00056 -0.01552
Tl1 -0.00034 0.00141 0.00035
Tl2 -0.00133 0.01380 -0.01202

Sb5 moved by 0.01500 0.00000 0.00000
O1 -0.00152 -0.00116 0.00261
O2 0.00006 -0.00103 -0.00043
O3 -0.00081 -0.00089 -0.00033
O4 -0.00257 -0.00784 0.00106
O5 0.04301 0.01368 -0.00112
O6 -0.01047 -0.00420 0.00289
O7 -0.00033 -0.00039 0.00117
O8 -0.00126 0.00124 0.00152
O9 -0.00039 -0.00155 -0.00057
O10 0.07956 0.02971 0.04584
O11 0.00494 -0.01283 -0.00085
O12 -0.01022 -0.00455 0.00044
O13 0.00004 0.00040 -0.00051
O14 0.00022 -0.00034 0.00013
O15 -0.00027 -0.00076 -0.00073
O16 -0.01905 0.01804 -0.00296
O17 -0.01855 -0.00893 -0.00251
O18 0.10252 0.02841 0.05451
O19 -0.00126 -0.00112 0.00071
O20 0.00062 0.00004 -0.00051
O21 0.00045 0.00206 -0.00107
O22 -0.01252 -0.01431 0.00571
O23 -0.01830 0.00848 0.00233
O24 0.09683 -0.02912 -0.04501
O25 0.00149 0.00216 -0.00087
O26 0.00021 0.00038 -0.00042
O27 -0.00146 0.00003 -0.00206
O28 0.07878 -0.02807 -0.05112
O29 0.00434 0.01419 -0.00037
O30 -0.01260 0.00452 -0.00209
O31 0.00102 -0.00087 -0.00103
O32 0.00070 -0.00070 0.00122
O33 0.00067 0.00067 0.00310
O34 -0.00241 0.00631 0.00006
O35 0.04226 -0.00929 -0.00477
O36 -0.00623 0.00303 -0.00634
K1 -0.00100 -0.00615 0.00024
K2 0.00003 0.00256 0.00079
K3 0.00283 -0.00131 0.00956
K4 -0.00243 -0.00514 -0.00276
K5 0.00921 0.00052 -0.01009
K6 -0.00018 -0.00254 -0.00031
K7 0.00000 0.00081 0.00049
K8 -0.00248 0.00749 0.00045
Sb1 0.02474 -0.02070 -0.00312
Sb2 0.00126 0.00139 -0.00079
Sb3 0.01369 0.07589 -0.02106
Sb4 -0.00071 0.00000 0.00170
Sb5 -0.58168 0.00087 -0.00197
Sb6 0.00112 0.00019 -0.00025
Sb7 0.15977 -0.00247 -0.00443
Sb8 -0.00146 0.00015 0.00112
Sb9 0.01956 0.01929 -0.00112
Sb10 -0.00255 -0.00018 0.00277
Sb11 0.01468 -0.07805 0.02553
Sb12 0.00341 -0.00054 -0.00005
Au1 -0.00097 0.00082 -0.00488
Au2 0.00047 0.00036 0.00337
Tl1 0.01124 -0.00088 0.01252
Tl2 -0.00607 0.00220 -0.00530

Sb5 moved by -0.01500 0.00000 0.00000
O1 -0.00155 -0.00203 -0.00167
O2 -0.00007 0.00003 -0.00003
O3 -0.00008 0.00087 -0.00046
O4 0.00220 0.00704 -0.00205
O5 -0.04211 -0.01433 0.00031
O6 0.01010 0.00463 -0.00440
O7 0.00079 -0.00113 -0.00030
O8 0.00172 0.00095 0.00040
O9 0.00064 0.00003 0.00054
O10 -0.08312 -0.03225 -0.05025
O11 -0.00467 0.01301 -0.00009
O12 0.01037 0.00449 0.00228
O13 0.00048 -0.00009 -0.00093
O14 0.00020 0.00032 -0.00078
O15 -0.00106 -0.00120 -0.00070
O16 0.02000 -0.01763 0.00310
O17 0.01762 0.00928 -0.00064
O18 -0.09629 -0.02499 -0.04775
O19 0.00114 -0.00022 -0.00103
O20 -0.00129 0.00037 -0.00059
O21 0.00056 -0.00045 0.00068
O22 0.01597 0.01634 -0.00783
O23 0.01758 -0.00786 -0.00382
O24 -0.08912 0.02617 0.04070
O25 -0.00137 0.00024 -0.00231
O26 -0.00176 0.00035 0.00282
O27 0.00083 -0.00068 0.00026
O28 -0.08453 0.03018 0.05392
O29 -0.00443 -0.01400 -0.00034
O30 0.01087 -0.00596 -0.00203
O31 -0.00242 0.00002 0.00371
O32 -0.00171 -0.00108 0.00099
O33 0.00010 0.00087 -0.00043
O34 0.00274 -0.00638 0.00288
O35 -0.04052 0.00763 0.00834
O36 0.00721 -0.00214 0.00365
K1 0.00205 0.00636 -0.00581
K2 -0.00036 -0.00146 0.00503
K3 -0.00367 0.00048 -0.00256
K4 0.00130 0.00475 0.00463
K5 -0.00988 -0.00139 0.00385
K6 0.00088 0.00183 0.00750
K7 0.00020 0.00002 -0.00206
K8 0.00283 -0.00631 -0.00735
Sb1 -0.02255 0.01836 -0.00277
Sb2 0.00017 -0.00129 0.00039
Sb3 -0.01342 -0.07840 0.02083
Sb4 0.00207 -0.00160 -0.00134
Sb5 0.56992 0.00209 0.00075
Sb6 -0.00196 0.00069 0.00109
Sb7 -0.15540 -0.00043 0.00769
Sb8 0.00065 0.00189 0.00062
Sb9 -0.02163 -0.01883 -0.00139
Sb10 0.00486 -0.00069 0.00109
Sb11 -0.01343 0.08024 -0.02656
Sb12 -0.00310 0.00238 0.00422
Au1 -0.00029 0.00055 0.00577
Au2 0.00044 -0.00015 -0.00342
Tl1 -0.01140 0.00065 -0.00743
Tl2 0.00666 -0.00009 0.00109

Sb5 moved by 0.00745 0.01302 0.00000
O1 -0.00156 -0.00129 0.00167
O2 -0.00033 -0.00156 -0.00016
O3 -0.00092 0.00039 -0.00060
O4 -0.00224 -0.01942 0.00159
O5 0.02521 0.08991 -0.04838
O6 -0.02492 -0.00730 0.00273
O7 0.00056 -0.00184 0.00100
O8 -0.00050 0.00096 0.00073
O9 -0.00078 -0.00234 -0.00002
O10 0.06724 0.07166 0.04064
O11 0.00665 -0.02424 -0.00394
O12 -0.01526 -0.00973 -0.00155
O13 0.00023 -0.00031 -0.00072
O14 -0.00119 0.00031 0.00088
O15 -0.00010 -0.00104 -0.00103
O16 -0.00956 0.01100 0.00061
O17 -0.01074 -0.00692 -0.00140
O18 0.06653 0.05731 0.05400
O19 -0.00157 -0.00032 0.00102
O20 -0.00034 -0.00084 -0.00144
O21 0.00138 0.00150 -0.00029
O22 -0.00468 -0.00444 0.00355
O23 -0.00720 0.00120 0.00161
O24 0.02839 0.03232 0.00712
O25 0.00240 0.00248 -0.00060
O26 -0.00036 0.00112 0.00156
O27 -0.00201 0.00111 -0.00363
O28 0.00684 0.04389 -0.00023
O29 -0.00148 -0.01169 -0.00408
O30 0.00525 -0.00672 -0.00298
O31 -0.00002 -0.00002 -0.00055
O32 0.00085 -0.00002 0.00362
O33 0.00064 0.00246 0.00054
O34 -0.00058 -0.01288 0.00195
O35 0.02010 0.07919 -0.04336
O36 0.01460 -0.00206 0.00014
K1 -0.00649 0.00160 -0.00653
K2 0.00227 0.00320 -0.00303
K3 0.00105 -0.00218 0.00729
K4 -0.00467 0.00050 0.00277
K5 0.00438 -0.00521 -0.00624
K6 -0.00131 0.00083 0.00594
K7 0.00187 0.00431 -0.00408
K8 0.00414 0.00936 0.00379
Sb1 0.02997 0.01092 -0.00276
Sb2 0.00105 0.00214 -0.00082
Sb3 0.07396 0.12643 0.00476
Sb4 0.00157 0.00073 0.00070
Sb5 -0.28416 -0.48172 -0.01421
Sb6 -0.00030 0.00143 0.00007
Sb7 0.07788 -0.03032 -0.02521
Sb8 -0.00201 0.00161 0.00012
Sb9 -0.00725 0.02972 -0.00203
Sb10 -0.00124 -0.00443 0.00234
Sb11 -0.06288 0.05692 0.02005
Sb12 0.00256 -0.00108 0.00164
Au1 -0.00079 0.00072 -0.00258
Au2 0.00026 -0.00003 -0.00208
Tl1 0.01176 -0.00277 0.01660
Tl2 -0.00214 -0.00449 -0.00650

Sb5 moved by -0.00745 -0.01302 0.00000
O1 -0.00151 -0.00189 -0.00073
O2 0.00032 0.00056 -0.00030
O3 0.00004 -0.00041 -0.00019
O4 0.00185 0.01868 -0.00262
O5 -0.02580 -0.09906 0.05401
O6 0.02473 0.00770 -0.00425
O7 -0.00010 0.00032 -0.00014
O8 0.00096 0.00124 0.00120
O9 0.00103 0.00083 -0.00003
O10 -0.07330 -0.07498 -0.04671
O11 -0.00640 0.02466 0.00302
O12 0.01549 0.00962 0.00430
O13 0.00029 0.00062 -0.00073
O14 0.00160 -0.00033 -0.00152
O15 -0.00123 -0.00092 -0.00040
O16 0.01071 -0.01072 -0.00045
O17 0.00980 0.00736 -0.00175
O18 -0.06294 -0.05577 -0.04933
O19 0.00145 -0.00103 -0.00135
O20 -0.00032 0.00125 0.00033
O21 -0.00037 0.00011 -0.00010
O22 0.00818 0.00660 -0.00567
O23 0.00651 -0.00064 -0.00313
O24 -0.02835 -0.03179 -0.00528
O25 -0.00227 -0.00009 -0.00260
O26 -0.00118 -0.00039 0.00082
O27 0.00137 -0.00176 0.00183
O28 -0.00864 -0.04629 -0.00143
O29 0.00148 0.01175 0.00335
O30 -0.00697 0.00534 -0.00112
O31 -0.00138 -0.00082 0.00323
O32 -0.00186 -0.00176 -0.00143
O33 0.00014 -0.00091 0.00213
O34 0.00096 0.01280 0.00101
O35 -0.01971 -0.07488 0.04239
O36 -0.01365 0.00306 -0.00284
K1 0.00758 -0.00135 0.00095
K2 -0.00262 -0.00210 0.00888
K3 -0.00189 0.00133 -0.00032
K4 0.00358 -0.00087 -0.00092
K5 -0.00502 0.00436 -0.00009
K6 0.00201 -0.00156 0.00125
K7 -0.00168 -0.00346 0.00247
K8 -0.00373 -0.00815 -0.01059
Sb1 -0.02800 -0.01298 -0.00313
Sb2 0.00038 -0.00206 0.00043
Sb3 -0.07548 -0.13097 -0.00503
Sb4 -0.00022 -0.00234 -0.00032
Sb5 0.28916 0.49352 0.01310
Sb6 -0.00055 -0.00053 0.00077
Sb7 -0.07633 0.02690 0.02857
Sb8 0.00120 0.00044 0.00163
Sb9 0.00529 -0.02959 -0.00046
Sb10 0.00355 0.00357 0.00154
Sb11 0.06309 -0.05517 -0.02108
Sb12 -0.00225 0.00293 0.00252
Au1 -0.00046 0.00066 0.00347
Au2 0.00067 0.00024 0.00206
Tl1 -0.01193 0.00257 -0.01149
Tl2 0.00271 0.00660 0.00227

Sb5 moved by 0.00335 -0.00012 0.01462
O1 -0.00149 -0.00140 -0.00206
O2 0.00072 -0.00047 -0.00293
O3 -0.00064 0.00371 -0.00605
O4 0.00075 0.00639 0.00595
O5 0.01662 -0.04406 0.09274
O6 0.00483 0.00022 0.00977
O7 0.00091 -0.00054 -0.00284
O8 -0.00010 0.00061 -0.00251
O9 -0.00043 0.00010 -0.00471
O10 0.06372 0.02520 0.09465
O11 0.00281 -0.00642 0.00963
O12 -0.00736 -0.00549 0.00704
O13 -0.00027 0.00009 -0.00331
O14 0.00296 -0.00202 -0.00502
O15 -0.00084 -0.00122 -0.00355
O16 -0.00763 0.00924 0.00952
O17 -0.01333 -0.00495 0.00425
O18 0.06138 0.03703 0.10531
O19 0.00093 -0.00083 -0.00419
O20 -0.00054 -0.00080 -0.00385
O21 -0.00029 0.00164 -0.00389
O22 0.00180 0.00171 0.01010
O23 0.00341 -0.00053 0.00597
O24 -0.01579 0.02773 0.07610
O25 -0.00227 -0.00040 -0.00678
O26 -0.00030 0.00018 -0.00301
O27 -0.00101 0.00067 -0.00516
O28 -0.02767 0.01038 0.08065
O29 -0.00138 -0.00247 0.00970
O30 0.00384 -0.00586 0.00395
O31 -0.00044 -0.00152 -0.00457
O32 -0.00143 -0.00058 -0.00506
O33 0.00149 0.00147 -0.00377
O34 -0.00174 0.00949 0.00732
O35 -0.00124 -0.04443 0.08146
O36 -0.00678 0.00205 0.00691
K1 0.00448 -0.00650 0.00209
K2 -0.00212 -0.00125 0.00727
K3 0.00323 -0.00112 0.00967
K4 -0.00201 0.00260 0.00305
K5 -0.00498 -0.00116 -0.00053
K6 -0.00078 0.00191 0.00737
K7 -0.00058 -0.00128 0.00212
K8 0.00204 0.00855 0.00177
Sb1 0.00524 -0.00583 -0.02498
Sb2 -0.00070 -0.00086 0.00659
Sb3 -0.02175 0.02615 -0.07238
Sb4 0.00191 -0.00047 0.00848
Sb5 -0.13080 -0.00864 -0.41519
Sb6 0.00041 0.00197 0.00707
Sb7 0.03604 -0.02760 -0.06735
Sb8 0.00032 0.00154 0.00853
Sb9 0.00430 0.00289 -0.02412
Sb10 0.00141 -0.00053 0.01215
Sb11 0.02620 -0.00380 -0.06275
Sb12 -0.00164 -0.00053 0.00931
Au1 -0.00092 0.00024 -0.00015
Au2 0.00094 -0.00039 0.00173
Tl1 0.00831 -0.00027 0.01232
Tl2 -0.00178 0.00050 0.02016

Sb5 moved by -0.00335 0.00012 -0.01462
O1 -0.00159 -0.00179 0.00296
O2 -0.00073 -0.00052 0.00246
O3 -0.00025 -0.00383 0.00532
O4 -0.00110 -0.00717 -0.00693
O5 -0.01677 0.03951 -0.09138
O6 -0.00524 0.00011 -0.01125
O7 -0.00045 -0.00097 0.00372
O8 0.00055 0.00158 0.00445
O9 0.00067 -0.00163 0.00471
O10 -0.06837 -0.02802 -0.09821
O11 -0.00252 0.00662 -0.01059
O12 0.00754 0.00542 -0.00438
O13 0.00079 0.00022 0.00186
O14 -0.00261 0.00204 0.00444
O15 -0.00049 -0.00073 0.00212
O16 0.00868 -0.00892 -0.00932
O17 0.01239 0.00536 -0.00738
O18 -0.05627 -0.03420 -0.10065
O19 -0.00106 -0.00051 0.00391
O20 -0.00012 0.00121 0.00275
O21 0.00130 -0.00002 0.00351
O22 0.00180 0.00044 -0.01230
O23 -0.00412 0.00111 -0.00751
O24 0.01789 -0.02789 -0.07502
O25 0.00246 0.00282 0.00361
O26 -0.00123 0.00054 0.00537
O27 0.00037 -0.00132 0.00334
O28 0.02426 -0.01120 -0.08135
O29 0.00131 0.00263 -0.01039
O30 -0.00555 0.00444 -0.00806
O31 -0.00096 0.00065 0.00721
O32 0.00042 -0.00116 0.00724
O33 -0.00068 0.00007 0.00642
O34 0.00209 -0.00959 -0.00440
O35 0.00240 0.04760 -0.08044
O36 0.00774 -0.00110 -0.00969
K1 -0.00337 0.00664 -0.00769
K2 0.00175 0.00233 -0.00148
K3 -0.00401 0.00028 -0.00271
K4 0.00092 -0.00301 -0.00113
K5 0.00431 0.00027 -0.00587
K6 0.00147 -0.00259 -0.00020
K7 0.00078 0.00214 -0.00365
K8 -0.00163 -0.00728 -0.00870
Sb1 -0.00306 0.00366 0.01918
Sb2 0.00218 0.00096 -0.00701
Sb3 0.02180 -0.02799 0.07226
Sb4 -0.00060 -0.00109 -0.00813
Sb5 0.12938 0.01171 0.41403
Sb6 -0.00125 -0.00112 -0.00626
Sb7 -0.03494 0.02471 0.07044
Sb8 -0.00111 0.00045 -0.00680
Sb9 -0.00641 -0.00258 0.02158
Sb10 0.00086 -0.00031 -0.00824
Sb11 -0.02508 0.00523 0.06189
Sb12 0.00195 0.00240 -0.00516
Au1 -0.00034 0.00114 0.00114
Au2 -0.00004 0.00061 -0.00169
Tl1 -0.00854 0.00002 -0.00713
Tl2 0.00241 0.00166 -0.02478

Sb6 moved by 0.01500 0.00000 0.00000
O1 -0.00287 -0.00686 -0.00074
O2 -0.01723 -0.00865 0.00222
O3 -0.01163 0.00618 -0.00208
O4 -0.00126 -0.00001 0.00060
O5 -0.00158 -0.00038 -0.00049
O6 0.00031 0.00053 0.00141
O7 -0.01926 -0.01918 -0.00319
O8 0.00424 -0.01323 0.00048
O9 -0.01113 0.00391 0.00315
O10 -0.00034 0.00109 -0.00056
O11 -0.00014 -0.00023 0.00078
O12 -0.00029 0.00015 0.00157
O13 0.07456 -0.02066 0.04351
O14 0.04364 0.01059 -0.00503
O15 0.10013 0.02721 -0.05228
O16 0.00210 0.00049 -0.00246
O17 0.00039 0.00056 -0.00162
O18 -0.00153 0.00086 -0.00042
O19 0.08032 0.02909 -0.05362
O20 0.04284 -0.01626 -0.00211
O21 0.09777 -0.02261 0.05065
O22 0.00193 0.00111 -0.00105
O23 -0.00016 0.00011 -0.00119
O24 0.00009 0.00029 0.00052
O25 -0.01790 0.02090 0.00397
O26 0.00391 0.01363 0.00058
O27 -0.01142 -0.00463 -0.00444
O28 -0.00162 -0.00128 -0.00021
O29 0.00083 -0.00033 -0.00093
O30 -0.00059 -0.00203 -0.00339
O31 -0.00301 0.00762 0.00253
O32 -0.01854 0.00782 -0.00076
O33 -0.00938 -0.00440 0.00226
O34 0.00062 -0.00055 0.00045
O35 0.00038 -0.00014 0.00125
O36 0.00112 0.00003 -0.00281
K1 0.00401 0.00094 0.00351
K2 0.00926 -0.00033 -0.00419
K3 -0.00278 -0.00753 0.00748
K4 -0.00796 -0.00037 -0.00103
K5 -0.00090 0.00172 -0.00669
K6 -0.00146 0.00615 0.00708
K7 0.00385 -0.00035 0.00198
K8 0.00049 -0.00139 -0.00552
Sb1 -0.00187 -0.00003 -0.00207
Sb2 0.02549 0.01982 -0.00037
Sb3 0.00251 -0.00147 -0.00164
Sb4 0.01849 -0.08324 -0.02160
Sb5 0.00110 0.00051 0.00002
Sb6 -0.56936 -0.00174 0.01794
Sb7 0.00011 -0.00274 0.00312
Sb8 0.15665 -0.00019 -0.00346
Sb9 -0.00098 0.00094 -0.00119
Sb10 0.02481 -0.01956 0.00105
Sb11 -0.00009 0.00153 0.00062
Sb12 0.01536 0.08023 0.02765
Au1 -0.00027 0.00133 0.00042
Au2 -0.00077 0.00057 0.00188
Tl1 0.00279 -0.00071 0.00226
Tl2 -0.00377 -0.00482 -0.00381

Sb6 moved by -0.01500 0.00000 0.00000
O1 -0.00018 0.00375 0.00167
O2 0.01717 0.00769 -0.00273
O3 0.01082 -0.00623 0.00127
O4 0.00092 -0.00072 -0.00158
O5 0.00214 -0.00091 0.00019
O6 -0.00064 -0.00022 -0.00295
O7 0.01988 0.01773 0.00402
O8 -0.00380 0.01552 0.00139
O9 0.01142 -0.00530 -0.00322
O10 0.00087 0.00032 0.00051
O11 0.00038 0.00047 -0.00166
O12 0.00050 -0.00019 0.00111
O13 -0.07053 0.01764 -0.04119
O14 -0.04357 -0.01126 0.00400
O15 -0.10883 -0.03229 0.05719
O16 -0.00102 -0.00015 0.00255
O17 -0.00139 -0.00017 -0.00152
O18 -0.00003 -0.00061 0.00108
O19 -0.07718 -0.02680 0.04945
O20 -0.04392 0.01725 0.00142
O21 -0.10447 0.02722 -0.05741
O22 0.00163 0.00097 -0.00106
O23 -0.00061 0.00048 -0.00034
O24 0.00087 0.00005 0.00075
O25 0.01817 -0.01857 -0.00715
O26 -0.00550 -0.01298 0.00185
O27 0.01081 0.00385 0.00268
O28 -0.00054 -0.00044 -0.00099
O29 -0.00095 0.00043 0.00017
O30 -0.00107 0.00057 -0.00072
O31 0.00164 -0.00857 0.00015
O32 0.01747 -0.00963 0.00300
O33 0.01023 0.00597 0.00044
O34 -0.00025 0.00040 0.00248
O35 0.00109 -0.00076 0.00183
O36 -0.00011 0.00095 0.00015
K1 -0.00295 -0.00070 -0.00914
K2 -0.00957 0.00146 0.00989
K3 0.00195 0.00670 -0.00052
K4 0.00685 0.00000 0.00283
K5 0.00027 -0.00261 0.00033
K6 0.00220 -0.00689 0.00008
K7 -0.00364 0.00117 -0.00354
K8 -0.00013 0.00257 -0.00140
Sb1 0.00404 -0.00212 -0.00370
Sb2 -0.02409 -0.01995 0.00008
Sb3 -0.00250 -0.00042 0.00140
Sb4 -0.01741 0.08098 0.02198
Sb5 -0.00199 0.00199 -0.00096
Sb6 0.58088 0.00258 -0.01682
Sb7 0.00109 -0.00010 0.00026
Sb8 -0.16066 0.00222 0.00530
Sb9 -0.00113 -0.00065 -0.00140
Sb10 -0.02254 0.01889 0.00271
Sb11 0.00103 0.00008 -0.00163
Sb12 -0.01534 -0.07775 -0.02349
Au1 -0.00098 0.00005 0.00050
Au2 0.00169 -0.00034 -0.00191
Tl1 -0.00297 0.00050 0.00289
Tl2 0.00443 0.00694 -0.00053

Sb6 moved by 0.00745 0.01302 0.00000
O1 -0.00240 -0.01678 -0.00253
O2 -0.00928 -0.00651 0.00083
O3 0.00379 -0.00605 0.00170
O4 -0.00014 0.00048 -0.00053
O5 -0.00075 -0.00052 -0.00005
O6 0.00020 0.00179 0.00141
O7 -0.00944 -0.00805 -0.00318
O8 0.00587 -0.02508 0.00369
O9 0.01492 -0.00428 0.00022
O10 0.00014 0.00143 -0.00098
O11 -0.00031 0.00000 0.00014
O12 0.00049 0.00089 0.00217
O13 0.01292 0.03881 0.00388
O14 0.03163 0.08764 0.03863
O15 0.06654 0.05649 -0.05334
O16 0.00135 0.00106 -0.00015
O17 0.00000 -0.00043 -0.00127
O18 -0.00067 -0.00080 -0.00093
O19 0.07430 0.07481 -0.05830
O20 0.01516 0.08051 0.04914
O21 0.03503 0.03112 0.00022
O22 0.00135 0.00075 -0.00221
O23 -0.00059 0.00079 -0.00095
O24 0.00037 0.00032 -0.00019
O25 -0.00977 0.01364 -0.00053
O26 -0.00255 -0.00843 0.00684
O27 -0.02479 -0.00732 -0.00424
O28 -0.00153 -0.00232 -0.00117
O29 -0.00007 0.00052 -0.00295
O30 -0.00152 -0.00133 -0.00275
O31 -0.00201 -0.01322 0.00115
O32 -0.00851 0.00142 0.00020
O33 -0.01460 -0.01032 0.00367
O34 0.00036 0.00012 0.00133
O35 0.00135 -0.00207 -0.00022
O36 0.00027 0.00037 -0.00058
K1 0.00244 -0.00077 -0.00027
K2 0.00438 -0.00508 -0.00068
K3 -0.00681 0.00143 0.00041
K4 -0.00406 -0.00548 -0.00190
K5 0.00065 0.00295 -0.00868
K6 0.00579 0.00751 0.01114
K7 -0.00025 0.00120 -0.00243
K8 -0.00198 0.00127 0.00072
Sb1 -0.00103 -0.00431 -0.00287
Sb2 -0.00319 0.02986 -0.00074
Sb3 0.00128 -0.00316 -0.00152
Sb4 -0.06102 0.05615 -0.02491
Sb5 0.00011 0.00198 0.00121
Sb6 -0.29089 -0.48894 0.01150
Sb7 -0.00009 -0.00187 0.00301
Sb8 0.07943 -0.02562 0.02146
Sb9 0.00100 0.00210 -0.00097
Sb10 0.02951 0.00899 0.00045
Sb11 -0.00027 0.00316 0.00082
Sb12 0.07699 0.13254 0.00704
Au1 0.00011 0.00141 0.00288
Au2 0.00104 0.00005 -0.00406
Tl1 0.00204 -0.00084 0.00357
Tl2 -0.01233 0.00604 0.00667

Sb6 moved by -0.00745 -0.01302 0.00000
O1 -0.00062 0.01361 0.00340
O2 0.00922 0.00547 -0.00132
O3 -0.00462 0.00596 -0.00249
O4 -0.00019 -0.00121 -0.00046
O5 0.00131 -0.00076 -0.00026
O6 -0.00054 -0.00148 -0.00295
O7 0.01001 0.00644 0.00401
O8 -0.00542 0.02713 -0.00181
O9 -0.01457 0.00274 -0.00031
O10 0.00038 -0.00001 0.00093
O11 0.00056 0.00023 -0.00103
O12 -0.00028 -0.00093 0.00052
O13 -0.01280 -0.03794 -0.00573
O14 -0.03038 -0.08040 -0.03390
O15 -0.07291 -0.05962 0.05615
O16 -0.00026 -0.00071 0.00024
O17 -0.00100 0.00082 -0.00187
O18 -0.00089 0.00105 0.00158
O19 -0.06814 -0.07100 0.05182
O20 -0.01428 -0.08488 -0.05419
O21 -0.03326 -0.02947 -0.00014
O22 0.00221 0.00133 0.00008
O23 -0.00019 -0.00019 -0.00057
O24 0.00058 0.00003 0.00146
O25 0.00984 -0.01118 -0.00262
O26 0.00088 0.00918 -0.00443
O27 0.02401 0.00658 0.00248
O28 -0.00063 0.00060 -0.00001
O29 -0.00005 -0.00043 0.00219
O30 -0.00013 -0.00014 -0.00135
O31 0.00059 0.01229 0.00153
O32 0.00741 -0.00318 0.00200
O33 0.01537 0.01193 -0.00096
O34 0.00000 -0.00028 0.00161
O35 0.00011 0.00118 0.00331
O36 0.00074 0.00062 -0.00209
K1 -0.00136 0.00102 -0.00532
K2 -0.00474 0.00617 0.00648
K3 0.00593 -0.00228 0.00653
K4 0.00294 0.00510 0.00371
K5 -0.00127 -0.00383 0.00229
K6 -0.00508 -0.00827 -0.00406
K7 0.00045 -0.00037 0.00085
K8 0.00235 -0.00009 -0.00763
Sb1 0.00319 0.00217 -0.00291
Sb2 0.00445 -0.02967 0.00046
Sb3 -0.00127 0.00127 0.00129
Sb4 0.06305 -0.05778 0.02528
Sb5 -0.00099 0.00050 -0.00215
Sb6 0.28442 0.47991 -0.01007
Sb7 0.00127 -0.00100 0.00037
Sb8 -0.08065 0.02824 -0.01969
Sb9 -0.00312 -0.00179 -0.00162
Sb10 -0.02700 -0.00990 0.00332
Sb11 0.00122 -0.00154 -0.00184
Sb12 -0.07514 -0.12802 -0.00282
Au1 -0.00136 -0.00003 -0.00193
Au2 -0.00012 0.00017 0.00407
Tl1 -0.00220 0.00062 0.00156
Tl2 0.01292 -0.00392 -0.01101

Sb6 moved by 0.00335 -0.00012 0.01462
O1 -0.00313 -0.00919 0.00477
O2 0.00303 0.00073 0.00623
O3 -0.01010 0.00664 0.00526
O4 0.00088 -0.00062 -0.00379
O5 -0.00025 0.00013 -0.00372
O6 0.00099 -0.00024 -0.00539
O7 -0.00814 -0.00979 0.01013
O8 -0.00155 0.00330 0.01133
O9 0.00389 -0.00058 0.01143
O10 0.00041 0.00136 -0.00342
O11 0.00169 0.00054 -0.00392
O12 0.00005 -0.00060 -0.00207
O13 0.05649 -0.01568 0.09636
O14 0.00359 0.04222 0.08194
O15 -0.02268 -0.02802 0.08699
O16 0.00063 0.00139 -0.00581
O17 -0.00063 0.00129 -0.00476
O18 -0.00137 -0.00042 -0.00356
O19 -0.02491 -0.01338 0.08058
O20 0.01508 0.04200 0.09282
O21 0.06012 -0.03383 0.10811
O22 0.00149 0.00148 -0.00440
O23 -0.00024 0.00075 -0.00438
O24 0.00016 -0.00104 -0.00343
O25 -0.00072 0.00141 0.01016
O26 0.00262 0.00931 0.01092
O27 -0.00703 -0.00100 0.00863
O28 -0.00044 -0.00091 -0.00400
O29 -0.00096 -0.00076 -0.00606
O30 -0.00149 -0.00170 -0.00570
O31 0.00029 -0.00810 0.00752
O32 -0.01261 0.00442 0.00669
O33 0.00486 0.00487 0.00746
O34 -0.00145 0.00025 -0.00351
O35 0.00116 -0.00076 -0.00227
O36 0.00049 0.00009 -0.00507
K1 0.00418 0.00089 0.00302
K2 -0.00507 0.00141 0.00546
K3 0.00184 -0.00871 0.00832
K4 -0.00337 -0.00118 0.02089
K5 -0.00133 -0.00268 0.00031
K6 0.00411 0.00662 0.00851
K7 0.00285 -0.00023 0.00327
K8 -0.00160 0.00231 0.00025
Sb1 0.00139 -0.00038 0.00666
Sb2 0.00746 0.00405 -0.02159
Sb3 -0.00190 -0.00021 0.00684
Sb4 -0.01679 -0.03200 -0.07511
Sb5 -0.00076 0.00105 0.00644
Sb6 -0.11120 0.00686 -0.42895
Sb7 0.00138 -0.00358 0.00961
Sb8 0.03434 0.02595 -0.07056
Sb9 -0.00140 0.00034 0.00558
Sb10 0.00540 -0.00607 -0.02042
Sb11 0.00199 0.00162 0.00746
Sb12 0.02474 0.00366 -0.06143
Au1 -0.00061 0.00063 0.00280
Au2 0.00059 -0.00080 0.00193
Tl1 0.00058 -0.00065 0.00440
Tl2 -0.00708 0.00560 0.00424

Sb6 moved by -0.00335 0.00012 -0.01462
O1 0.00008 0.00605 -0.00381
O2 -0.00308 -0.00174 -0.00670
O3 0.00925 -0.00671 -0.00602
O4 -0.00121 -0.00010 0.00278
O5 0.00081 -0.00142 0.00340
O6 -0.00136 0.00055 0.00387
O7 0.00864 0.00824 -0.00937
O8 0.00196 -0.00104 -0.00945
O9 -0.00357 -0.00093 -0.01152
O10 0.00013 0.00005 0.00338
O11 -0.00142 -0.00028 0.00301
O12 0.00015 0.00055 0.00477
O13 -0.05126 0.01219 -0.09412
O14 -0.00283 -0.03838 -0.08048
O15 0.01988 0.02551 -0.08799
O16 0.00047 -0.00107 0.00595
O17 -0.00037 -0.00092 0.00162
O18 -0.00018 0.00066 0.00420
O19 0.02625 0.01316 -0.08159
O20 -0.01502 -0.04463 -0.09541
O21 -0.06641 0.03810 -0.11311
O22 0.00208 0.00059 0.00231
O23 -0.00056 -0.00018 0.00287
O24 0.00081 0.00136 0.00469
O25 0.00082 0.00108 -0.01330
O26 -0.00422 -0.00862 -0.00842
O27 0.00642 0.00032 -0.01035
O28 -0.00171 -0.00080 0.00281
O29 0.00085 0.00089 0.00533
O30 -0.00015 0.00024 0.00159
O31 -0.00168 0.00719 -0.00485
O32 0.01155 -0.00618 -0.00451
O33 -0.00404 -0.00329 -0.00478
O34 0.00179 -0.00039 0.00643
O35 0.00031 -0.00012 0.00536
O36 0.00052 0.00090 0.00242
K1 -0.00316 -0.00064 -0.00861
K2 0.00477 -0.00030 0.00038
K3 -0.00274 0.00796 -0.00135
K4 0.00218 0.00078 -0.01861
K5 0.00073 0.00182 -0.00666
K6 -0.00344 -0.00745 -0.00132
K7 -0.00262 0.00105 -0.00486
K8 0.00199 -0.00116 -0.00715
Sb1 0.00081 -0.00175 -0.01249
Sb2 -0.00604 -0.00397 0.02121
Sb3 0.00192 -0.00167 -0.00707
Sb4 0.01809 0.03044 0.07530
Sb5 -0.00014 0.00143 -0.00737
Sb6 0.11216 -0.00608 0.43009
Sb7 -0.00018 0.00078 -0.00625
Sb8 -0.03515 -0.02393 0.07259
Sb9 -0.00072 -0.00008 -0.00817
Sb10 -0.00308 0.00520 0.02425
Sb11 -0.00108 -0.00006 -0.00847
Sb12 -0.02457 -0.00199 0.06543
Au1 -0.00064 0.00075 -0.00191
Au2 0.00033 0.00102 -0.00200
Tl1 -0.00075 0.00044 0.00068
Tl2 0.00766 -0.00343 -0.00863

Sb7 moved by 0.01500 0.00000 0.00000
O1 -0.00175 -0.00129 0.00271
O2 0.00020 -0.00048 0.00054
O3 0.00061 0.00236 -0.00197
O4 0.00414 -0.01434 -0.00069
O5 -0.01934 -0.01843 0.00277
O6 -0.01088 0.00425 -0.00442
O7 -0.00006 -0.00146 0.00043
O8 0.00097 0.00125 -0.00001
O9 0.00134 -0.00054 -0.00038
O10 -0.01737 -0.00712 -0.00451
O11 -0.00230 -0.00642 0.00041
O12 -0.00983 0.00467 0.00259
O13 0.00050 0.00006 -0.00051
O14 0.00172 0.00020 -0.00155
O15 -0.00125 -0.00120 -0.00130
O16 0.04474 -0.01486 0.00173
O17 0.08504 0.03816 0.05336
O18 0.09263 -0.02596 -0.04722
O19 0.00027 -0.00005 -0.00140
O20 -0.00072 0.00090 0.00019
O21 0.00074 0.00077 -0.00048
O22 0.03372 0.01012 0.00632
O23 0.09892 -0.04800 -0.06157
O24 0.11737 0.03682 0.05774
O25 -0.00256 0.00002 -0.00018
O26 -0.00169 0.00039 0.00333
O27 -0.00032 -0.00020 -0.00026
O28 -0.01760 0.00676 0.00158
O29 -0.00229 0.00786 -0.00178
O30 -0.01149 -0.00506 -0.00266
O31 -0.00107 -0.00020 0.00391
O32 -0.00058 -0.00157 0.00218
O33 -0.00121 0.00067 0.00185
O34 0.00507 0.01449 0.00190
O35 -0.01748 0.01744 -0.00329
O36 -0.00748 -0.00217 0.00309
K1 -0.00107 0.00592 -0.00600
K2 0.00082 0.00078 0.00280
K3 -0.00741 -0.00001 0.00280
K4 -0.00246 0.00478 0.00481
K5 0.00817 -0.00122 0.00394
K6 0.00230 -0.00099 0.00335
K7 -0.00039 -0.00219 -0.00130
K8 -0.00238 -0.00580 -0.00715
Sb1 0.01724 -0.07911 0.02103
Sb2 -0.00220 0.00112 0.00001
Sb3 0.02375 0.01786 0.00069
Sb4 0.00179 -0.00152 -0.00135
Sb5 0.15555 -0.00011 -0.00010
Sb6 -0.00092 -0.00006 0.00133
Sb7 -0.60796 0.01303 -0.00380
Sb8 -0.00022 0.00202 0.00037
Sb9 0.01144 0.06925 -0.02376
Sb10 0.00329 -0.00053 -0.00100
Sb11 0.02213 -0.01922 -0.00114
Sb12 -0.00021 -0.00077 0.00224
Au1 0.00139 0.00037 -0.00567
Au2 0.00034 -0.00028 -0.00315
Tl1 0.01291 -0.00041 -0.00992
Tl2 0.00342 -0.00073 0.00854

Sb7 moved by -0.01500 0.00000 0.00000
O1 -0.00133 -0.00191 -0.00185
O2 -0.00021 -0.00051 -0.00100
O3 -0.00150 -0.00238 0.00118
O4 -0.00449 0.01369 -0.00025
O5 0.02003 0.01720 -0.00305
O6 0.01058 -0.00382 0.00290
O7 0.00052 -0.00005 0.00043
O8 -0.00051 0.00094 0.00192
O9 -0.00109 -0.00098 0.00034
O10 0.01785 0.00858 0.00450
O11 0.00258 0.00676 -0.00128
O12 0.01010 -0.00473 0.00012
O13 0.00002 0.00025 -0.00093
O14 -0.00131 -0.00023 0.00091
O15 -0.00008 -0.00076 -0.00013
O16 -0.04398 0.01565 -0.00204
O17 -0.08257 -0.03373 -0.05266
O18 -0.10102 0.02935 0.05388
O19 -0.00038 -0.00130 0.00108
O20 0.00006 -0.00049 -0.00129
O21 0.00026 0.00084 0.00010
O22 -0.03037 -0.00853 -0.00814
O23 -0.09478 0.04366 0.05512
O24 -0.12526 -0.04061 -0.06343
O25 0.00269 0.00237 -0.00300
O26 0.00015 0.00034 -0.00094
O27 -0.00030 -0.00046 -0.00153
O28 0.01539 -0.00853 -0.00282
O29 0.00221 -0.00784 0.00100
O30 0.00992 0.00362 -0.00145
O31 -0.00034 -0.00065 -0.00123
O32 -0.00044 -0.00020 0.00001
O33 0.00199 0.00087 0.00081
O34 -0.00472 -0.01470 0.00098
O35 0.01911 -0.01841 0.00635
O36 0.00854 0.00306 -0.00576
K1 0.00217 -0.00571 0.00043
K2 -0.00117 0.00032 0.00303
K3 0.00657 -0.00083 0.00411
K4 0.00135 -0.00517 -0.00294
K5 -0.00876 0.00034 -0.01018
K6 -0.00160 0.00029 0.00385
K7 0.00060 0.00303 -0.00029
K8 0.00276 0.00699 0.00025
Sb1 -0.01531 0.07628 -0.02675
Sb2 0.00366 -0.00105 -0.00038
Sb3 -0.02377 -0.01995 -0.00103
Sb4 -0.00042 -0.00008 0.00172
Sb5 -0.15962 0.00265 -0.00073
Sb6 0.00006 0.00095 -0.00049
Sb7 0.62021 -0.01380 0.00902
Sb8 -0.00058 0.00001 0.00137
Sb9 -0.01379 -0.06846 0.02114
Sb10 -0.00097 -0.00033 0.00487
Sb11 -0.02125 0.02102 0.00023
Sb12 0.00049 0.00265 0.00195
Au1 -0.00262 0.00101 0.00676
Au2 0.00057 0.00048 0.00309
Tl1 -0.01311 0.00018 0.01500
Tl2 -0.00281 0.00285 -0.01287

Sb7 moved by 0.00745 0.01302 0.00000
O1 -0.00009 -0.00042 0.01102
O2 0.00006 -0.00246 0.00047
O3 0.00144 0.00180 -0.00207
O4 0.00554 -0.02402 -0.00297
O5 -0.00942 -0.00774 0.00331
O6 0.01362 -0.00324 -0.00127
O7 -0.00069 -0.00307 0.00145
O8 0.00160 0.00232 0.00229
O9 0.00122 -0.00122 -0.00099
O10 -0.00995 -0.00509 -0.00249
O11 -0.00175 -0.01665 0.00010
O12 0.00541 -0.00482 -0.00121
O13 0.00060 -0.00059 -0.00097
O14 0.00156 0.00191 -0.00081
O15 -0.00122 -0.00195 -0.00042
O16 0.01737 0.06970 -0.04539
O17 0.08457 0.08528 0.06201
O18 0.02930 0.03114 0.00508
O19 0.00066 0.00066 0.00013
O20 0.00009 -0.00047 0.00010
O21 0.00058 0.00057 0.00205
O22 0.02194 0.06963 -0.01824
O23 0.00710 0.04186 -0.00225
O24 0.08249 0.06630 0.06037
O25 -0.00042 0.00091 -0.00293
O26 -0.00156 0.00093 0.00374
O27 -0.00222 0.00129 -0.00097
O28 -0.00810 0.00074 0.00072
O29 -0.00087 -0.01120 0.00038
O30 -0.01742 -0.01099 -0.00375
O31 -0.00111 0.00027 0.00260
O32 -0.00139 -0.00070 0.00215
O33 -0.00111 0.00147 0.00163
O34 -0.00074 -0.01139 -0.00199
O35 -0.00751 0.00927 0.00026
O36 -0.01889 -0.00469 0.00345
K1 0.00568 0.00721 -0.00991
K2 -0.00005 0.00150 0.00231
K3 -0.00369 -0.00676 0.00232
K4 0.00247 0.00603 0.00748
K5 0.00365 -0.00626 0.00011
K6 0.00192 0.00112 0.00290
K7 -0.00231 0.00184 0.00010
K8 -0.00560 0.00230 -0.00083
Sb1 -0.05888 0.05046 0.01791
Sb2 -0.00416 0.00524 -0.00262
Sb3 -0.00483 0.02783 0.00145
Sb4 0.00054 0.00058 -0.00104
Sb5 0.07678 -0.02725 -0.02360
Sb6 -0.00181 0.00042 -0.00081
Sb7 -0.29500 -0.45520 -0.04589
Sb8 0.00127 0.00432 -0.00043
Sb9 0.06321 0.11654 -0.00359
Sb10 0.00370 -0.00345 0.00114
Sb11 0.02631 0.01147 -0.00095
Sb12 0.00123 -0.00727 -0.00069
Au1 -0.00198 -0.00062 -0.02912
Au2 0.00074 -0.00026 -0.00410
Tl1 -0.00075 -0.00280 0.00810
Tl2 0.00081 -0.00228 0.00520

Sb7 moved by -0.00745 -0.01302 0.00000
O1 -0.00299 -0.00281 -0.01015
O2 -0.00007 0.00146 -0.00093
O3 -0.00233 -0.00182 0.00128
O4 -0.00588 0.02316 0.00200
O5 0.01007 0.00637 -0.00359
O6 -0.01385 0.00352 -0.00023
O7 0.00115 0.00155 -0.00059
O8 -0.00114 -0.00012 -0.00038
O9 -0.00096 -0.00029 0.00095
O10 0.01042 0.00646 0.00246
O11 0.00206 0.01694 -0.00095
O12 -0.00515 0.00470 0.00389
O13 -0.00009 0.00089 -0.00046
O14 -0.00115 -0.00194 0.00017
O15 -0.00011 -0.00002 -0.00100
O16 -0.01501 -0.07311 0.04904
O17 -0.07849 -0.07890 -0.05866
O18 -0.02995 -0.03107 -0.00509
O19 -0.00077 -0.00201 -0.00044
O20 -0.00076 0.00088 -0.00120
O21 0.00043 0.00104 -0.00244
O22 -0.01766 -0.06205 0.01212
O23 -0.00849 -0.04036 0.00128
O24 -0.08809 -0.06770 -0.06410
O25 0.00056 0.00148 -0.00027
O26 0.00001 -0.00019 -0.00134
O27 0.00159 -0.00194 -0.00082
O28 0.00586 -0.00246 -0.00192
O29 0.00073 0.01123 -0.00118
O30 0.01576 0.00960 -0.00038
O31 -0.00030 -0.00112 0.00009
O32 0.00038 -0.00107 0.00004
O33 0.00189 0.00007 0.00104
O34 0.00097 0.01129 0.00488
O35 0.00892 -0.01009 0.00276
O36 0.01982 0.00561 -0.00611
K1 -0.00461 -0.00701 0.00442
K2 -0.00031 -0.00039 0.00351
K3 0.00284 0.00591 0.00458
K4 -0.00361 -0.00642 -0.00569
K5 -0.00428 0.00535 -0.00646
K6 -0.00121 -0.00184 0.00430
K7 0.00252 -0.00100 -0.00169
K8 0.00593 -0.00112 -0.00606
Sb1 0.06168 -0.05258 -0.02361
Sb2 0.00559 -0.00516 0.00223
Sb3 0.00467 -0.02960 -0.00176
Sb4 0.00082 -0.00219 0.00140
Sb5 -0.07805 0.03032 0.02270
Sb6 0.00097 0.00048 0.00164
Sb7 0.29209 0.44303 0.04831
Sb8 -0.00209 -0.00227 0.00218
Sb9 -0.06407 -0.11404 0.00103
Sb10 -0.00139 0.00258 0.00273
Sb11 -0.02522 -0.00995 0.00004
Sb12 -0.00094 0.00912 0.00485
Au1 0.00077 0.00214 0.02995
Au2 0.00015 0.00046 0.00404
Tl1 0.00052 0.00259 -0.00292
Tl2 -0.00020 0.00440 -0.00949

Sb7 moved by 0.00335 -0.00012 0.01462
O1 -0.00330 -0.00173 -0.00744
O2 0.00026 0.00017 -0.00304
O3 -0.00107 0.00199 -0.00429
O4 0.00275 -0.01079 0.00824
O5 -0.00074 -0.00031 0.01112
O6 -0.00967 0.00210 0.00835
O7 0.00099 -0.00032 -0.00320
O8 -0.00205 -0.00030 -0.00576
O9 -0.00017 -0.00078 -0.00405
O10 -0.01051 -0.00327 0.00467
O11 0.00036 0.00599 0.00670
O12 0.00323 -0.00342 0.00747
O13 0.00002 -0.00010 -0.00339
O14 0.00035 -0.00155 -0.00448
O15 -0.00079 -0.00050 -0.00432
O16 0.00521 -0.04931 0.10138
O17 0.06363 0.03357 0.09990
O18 -0.01856 0.02805 0.08675
O19 -0.00022 -0.00078 -0.00447
O20 -0.00084 -0.00002 -0.00366
O21 0.00053 0.00293 -0.00577
O22 0.02030 -0.01833 0.06510
O23 -0.03218 0.01567 0.07823
O24 0.07607 0.04700 0.10796
O25 -0.00082 -0.00004 -0.00575
O26 0.00017 0.00048 -0.00225
O27 0.00029 -0.00033 -0.00415
O28 0.00256 -0.00178 0.00580
O29 -0.00175 0.01077 0.00545
O30 -0.00937 -0.00691 0.00369
O31 0.00111 -0.00127 -0.00336
O32 -0.00004 -0.00125 -0.00280
O33 0.00034 0.00130 -0.00243
O34 -0.00063 -0.00118 0.01192
O35 -0.00543 0.00691 0.01083
O36 0.00385 0.00097 0.00993
K1 -0.00422 -0.00387 0.00085
K2 0.00014 0.00065 0.00460
K3 -0.00192 0.00010 0.02483
K4 0.00076 0.00541 0.00524
K5 0.00845 -0.00117 0.00292
K6 0.00055 -0.00069 0.00635
K7 0.00129 -0.00015 -0.00019
K8 -0.00252 0.00528 0.00019
Sb1 0.03274 -0.01534 -0.06717
Sb2 0.00285 -0.00142 0.00913
Sb3 0.00651 0.00346 -0.02218
Sb4 0.00115 -0.00094 0.00743
Sb5 0.02886 -0.02564 -0.06782
Sb6 0.00089 0.00100 0.00825
Sb7 -0.14211 -0.04271 -0.43886
Sb8 -0.00227 0.00070 0.00823
Sb9 -0.01855 0.02706 -0.07399
Sb10 -0.00007 -0.00100 0.00913
Sb11 0.00342 -0.00431 -0.02239
Sb12 0.00030 0.00344 0.01207
Au1 0.00105 -0.00368 0.02037
Au2 -0.00108 -0.00059 -0.00037
Tl1 -0.00461 0.00067 0.00792
Tl2 0.00445 0.00013 0.00662

Sb7 moved by -0.00335 0.00012 -0.01462
O1 0.00022 -0.00149 0.00836
O2 -0.00027 -0.00117 0.00258
O3 0.00019 -0.00202 0.00350
O4 -0.00312 0.01008 -0.00916
O5 0.00126 -0.00105 -0.01138
O6 0.00937 -0.00175 -0.00981
O7 -0.00053 -0.00121 0.00407
O8 0.00248 0.00248 0.00766
O9 0.00042 -0.00075 0.00402
O10 0.01096 0.00468 -0.00475
O11 -0.00010 -0.00569 -0.00760
O12 -0.00298 0.00334 -0.00480
O13 0.00050 0.00042 0.00195
O14 0.00006 0.00154 0.00386
O15 -0.00054 -0.00146 0.00288
O16 -0.00323 0.04447 -0.09777
O17 -0.06013 -0.02892 -0.09995
O18 0.01552 -0.02719 -0.08558
O19 0.00009 -0.00056 0.00415
O20 0.00018 0.00043 0.00256
O21 0.00048 -0.00128 0.00536
O22 -0.01638 0.02294 -0.06873
O23 0.03248 -0.01573 -0.07976
O24 -0.08247 -0.04985 -0.11054
O25 0.00097 0.00244 0.00255
O26 -0.00171 0.00024 0.00460
O27 -0.00095 -0.00031 0.00234
O28 -0.00477 0.00007 -0.00699
O29 0.00165 -0.01073 -0.00620
O30 0.00776 0.00548 -0.00779
O31 -0.00249 0.00041 0.00601
O32 -0.00096 -0.00052 0.00501
O33 0.00043 0.00024 0.00511
O34 0.00094 0.00097 -0.00904
O35 0.00692 -0.00777 -0.00784
O36 -0.00274 0.00000 -0.01269
K1 0.00527 0.00406 -0.00647
K2 -0.00048 0.00045 0.00119
K3 0.00103 -0.00094 -0.01746
K4 -0.00192 -0.00586 -0.00335
K5 -0.00895 0.00029 -0.00926
K6 0.00016 -0.00002 0.00081
K7 -0.00109 0.00100 -0.00135
K8 0.00284 -0.00405 -0.00713
Sb1 -0.03065 0.01329 0.06117
Sb2 -0.00144 0.00155 -0.00953
Sb3 -0.00649 -0.00534 0.02192
Sb4 0.00019 -0.00065 -0.00705
Sb5 -0.02969 0.02811 0.06714
Sb6 -0.00171 -0.00014 -0.00741
Sb7 0.14528 0.04134 0.44020
Sb8 0.00144 0.00133 -0.00648
Sb9 0.01642 -0.02673 0.07133
Sb10 0.00237 0.00014 -0.00524
Sb11 -0.00249 0.00594 0.02141
Sb12 0.00005 -0.00162 -0.00792
Au1 -0.00222 0.00523 -0.01949
Au2 0.00200 0.00080 0.00041
Tl1 0.00444 -0.00090 -0.00270
Tl2 -0.00390 0.00200 -0.01095

Sb8 moved by 0.01500 0.00000 0.00000
O1 0.00307 -0.01482 0.00147
O2 0.08881 0.03132 -0.05335
O3 -0.01227 -0.00658 0.00196
O4 0.00010 -0.00080 -0.00171
O5 0.00050 -0.00092 -0.00180
O6 -0.00179 0.00032 -0.00042
O7 0.04437 0.01175 -0.00247
O8 -0.00207 -0.00656 -0.00001
O9 -0.01153 -0.00531 -0.00349
O10 0.00105 0.00075 0.00003
O11 0.00122 0.00049 -0.00197
O12 0.00004 0.00013 0.00232
O13 -0.01737 0.00912 -0.00374
O14 -0.01734 -0.02021 -0.00526
O15 0.11766 -0.03618 0.06382
O16 0.00057 -0.00038 0.00304
O17 -0.00061 -0.00057 -0.00057
O18 0.00025 0.00011 0.00045
O19 -0.01755 -0.00938 0.00178
O20 -0.01990 0.01829 0.00323
O21 0.09663 0.02341 -0.05053
O22 0.00211 0.00112 0.00030
O23 -0.00192 -0.00027 0.00091
O24 0.00105 -0.00071 0.00062
O25 0.04251 -0.01241 0.00293
O26 -0.00207 0.00597 0.00223
O27 -0.01065 0.00378 0.00282
O28 -0.00129 -0.00012 -0.00077
O29 -0.00020 0.00077 0.00078
O30 -0.00048 -0.00059 -0.00218
O31 0.00278 0.01341 0.00208
O32 0.06550 -0.01632 0.04129
O33 -0.00953 0.00551 0.00085
O34 -0.00086 0.00047 0.00164
O35 0.00069 -0.00060 0.00146
O36 0.00061 0.00082 -0.00118
K1 -0.00709 0.00009 -0.00304
K2 0.00848 0.00154 0.00938
K3 -0.00350 0.00624 -0.00041
K4 0.00233 0.00032 0.00780
K5 0.00159 0.00024 -0.00346
K6 -0.00130 -0.00654 0.00020
K7 0.00372 0.00135 -0.00496
K8 0.00121 0.00031 -0.00375
Sb1 0.00354 -0.00074 -0.00537
Sb2 0.01751 0.08188 0.02457
Sb3 -0.00013 -0.00013 0.00086
Sb4 0.02542 -0.02085 0.00012
Sb5 -0.00150 0.00000 0.00050
Sb6 0.15983 0.00182 -0.00030
Sb7 0.00078 0.00041 -0.00024
Sb8 -0.58794 -0.00926 -0.00194
Sb9 -0.00204 -0.00031 -0.00110
Sb10 0.01645 -0.07720 -0.02131
Sb11 -0.00012 -0.00056 -0.00091
Sb12 0.02410 0.02062 0.00210
Au1 -0.00099 0.00039 -0.00127
Au2 0.00085 -0.00010 0.00052
Tl1 0.00071 -0.00218 -0.00417
Tl2 -0.00401 0.00786 -0.00037

Sb8 moved by -0.01500 0.00000 0.00000
O1 -0.00611 0.01156 -0.00049
O2 -0.09342 -0.03671 0.05734
O3 0.01130 0.00652 -0.00275
O4 -0.00043 0.00008 0.00072
O5 0.00005 -0.00037 0.00148
O6 0.00146 -0.00001 -0.00111
O7 -0.04360 -0.01267 0.00379
O8 0.00249 0.00866 0.00194
O9 0.01174 0.00391 0.00343
O10 -0.00053 0.00067 -0.00010
O11 -0.00097 -0.00025 0.00108
O12 0.00017 -0.00017 0.00037
O13 0.01794 -0.00877 0.00226
O14 0.01761 0.02010 0.00466
O15 -0.11054 0.03073 -0.05844
O16 0.00052 0.00073 -0.00295
O17 -0.00039 0.00095 -0.00258
O18 -0.00181 0.00014 0.00021
O19 0.01748 0.00799 -0.00205
O20 0.01911 -0.01783 -0.00436
O21 -0.08889 -0.01913 0.04423
O22 0.00146 0.00095 -0.00241
O23 0.00114 0.00086 -0.00244
O24 -0.00010 0.00105 0.00065
O25 -0.04200 0.01405 -0.00653
O26 0.00049 -0.00517 0.00017
O27 0.00999 -0.00456 -0.00459
O28 -0.00087 -0.00160 -0.00042
O29 0.00009 -0.00067 -0.00154
O30 -0.00117 -0.00089 -0.00194
O31 -0.00416 -0.01414 0.00054
O32 -0.06933 0.01747 -0.04252
O33 0.01025 -0.00395 0.00186
O34 0.00122 -0.00063 0.00129
O35 0.00077 -0.00030 0.00162
O36 0.00041 0.00017 -0.00149
K1 0.00816 0.00015 -0.00248
K2 -0.00886 -0.00042 -0.00367
K3 0.00264 -0.00707 0.00737
K4 -0.00344 -0.00070 -0.00588
K5 -0.00222 -0.00112 -0.00290
K6 0.00198 0.00580 0.00696
K7 -0.00352 -0.00053 0.00341
K8 -0.00085 0.00086 -0.00318
Sb1 -0.00137 -0.00139 -0.00041
Sb2 -0.01581 -0.08247 -0.02500
Sb3 0.00014 -0.00176 -0.00110
Sb4 -0.02401 0.01903 0.00033
Sb5 0.00062 0.00248 -0.00142
Sb6 -0.15748 -0.00092 0.00104
Sb7 0.00042 -0.00325 0.00362
Sb8 0.57537 0.01388 0.00194
Sb9 -0.00007 0.00060 -0.00148
Sb10 -0.01386 0.07694 0.02511
Sb11 0.00105 0.00217 -0.00009
Sb12 -0.02376 -0.01857 0.00194
Au1 -0.00026 0.00100 0.00219
Au2 0.00005 0.00032 -0.00054
Tl1 -0.00085 0.00197 0.00929
Tl2 0.00454 -0.00573 -0.00398

Sb8 moved by 0.00745 0.01302 0.00000
O1 0.00475 -0.02346 0.00765
O2 0.07619 0.07092 -0.04895
O3 -0.01593 -0.01234 0.00414
O4 -0.00074 0.00025 -0.00161
O5 0.00050 0.00003 -0.00030
O6 -0.00093 0.00054 -0.00033
O7 0.02466 0.07893 0.03867
O8 -0.00079 -0.01902 0.00018
O9 -0.02548 -0.00875 -0.00307
O10 0.00023 0.00083 -0.00037
O11 0.00053 0.00077 -0.00071
O12 -0.00016 0.00169 0.00162
O13 -0.00760 0.00243 -0.00203
O14 -0.00731 -0.00685 -0.00400
O15 0.03489 0.02575 0.00087
O16 0.00072 0.00060 0.00120
O17 -0.00100 -0.00144 -0.00115
O18 -0.00048 -0.00054 0.00095
O19 -0.00962 -0.00724 0.00066
O20 -0.01012 0.01082 -0.00067
O21 0.06254 0.05379 -0.05163
O22 0.00195 0.00056 0.00115
O23 0.00093 -0.00045 -0.00208
O24 0.00023 0.00004 -0.00007
O25 0.01217 0.09361 0.04387
O26 -0.00089 -0.00939 -0.00187
O27 0.01248 -0.00298 -0.00119
O28 -0.00042 -0.00151 -0.00168
O29 0.00042 0.00108 -0.00062
O30 -0.00039 -0.00093 -0.00435
O31 -0.00243 -0.01208 0.00461
O32 0.01009 0.04228 0.00056
O33 0.00523 -0.00494 0.00259
O34 -0.00023 0.00053 0.00204
O35 0.00132 -0.00178 0.00056
O36 0.00109 0.00014 -0.00292
K1 -0.00327 -0.00654 -0.00198
K2 0.00421 -0.00375 0.00632
K3 0.00279 0.00790 -0.00333
K4 0.00040 -0.00084 0.00279
K5 0.00012 0.00173 -0.00283
K6 -0.00654 0.00049 0.00765
K7 0.00414 0.00180 -0.00707
K8 0.00104 0.00128 -0.00313
Sb1 0.00232 -0.00348 -0.00407
Sb2 0.07962 0.13724 0.00055
Sb3 0.00037 -0.00324 0.00008
Sb4 0.02836 0.00861 -0.00004
Sb5 -0.00173 0.00163 0.00068
Sb6 0.07758 -0.02550 0.02230
Sb7 0.00156 0.00227 0.00028
Sb8 -0.29564 -0.48026 0.00457
Sb9 -0.00188 0.00074 -0.00007
Sb10 -0.05778 0.04794 -0.02071
Sb11 -0.00082 0.00157 0.00096
Sb12 -0.00423 0.02909 0.00098
Au1 -0.00143 0.00049 -0.00545
Au2 -0.00013 0.00021 0.00251
Tl1 -0.00398 -0.00309 0.00870
Tl2 0.00851 0.01186 0.00860

Sb8 moved by -0.00745 -0.01302 0.00000
O1 -0.00779 0.02041 -0.00670
O2 -0.08346 -0.07699 0.05453
O3 0.01505 0.01225 -0.00495
O4 0.00041 -0.00099 0.00063
O5 0.00005 -0.00131 -0.00003
O6 0.00059 -0.00022 -0.00122
O7 -0.02519 -0.08732 -0.04327
O8 0.00119 0.02117 0.00177
O9 0.02583 0.00731 0.00301
O10 0.00030 0.00059 0.00030
O11 -0.00028 -0.00054 -0.00017
O12 0.00037 -0.00174 0.00107
O13 0.00821 -0.00214 0.00059
O14 0.00764 0.00691 0.00339
O15 -0.03711 -0.02774 -0.00279
O16 0.00037 -0.00024 -0.00111
O17 0.00000 0.00183 -0.00200
O18 -0.00108 0.00079 -0.00029
O19 0.00955 0.00594 -0.00095
O20 0.00952 -0.01047 -0.00049
O21 -0.05716 -0.05114 0.04740
O22 0.00161 0.00152 -0.00328
O23 -0.00171 0.00104 0.00055
O24 0.00072 0.00031 0.00133
O25 -0.01352 -0.08501 -0.04287
O26 -0.00066 0.01018 0.00425
O27 -0.01318 0.00234 -0.00055
O28 -0.00174 -0.00020 0.00048
O29 -0.00054 -0.00098 -0.00015
O30 -0.00126 -0.00055 0.00024
O31 0.00113 0.01122 -0.00196
O32 -0.01078 -0.04455 0.00208
O33 -0.00450 0.00654 0.00010
O34 0.00059 -0.00069 0.00089
O35 0.00015 0.00087 0.00251
O36 -0.00008 0.00084 0.00024
K1 0.00435 0.00678 -0.00354
K2 -0.00456 0.00489 -0.00053
K3 -0.00361 -0.00871 0.01019
K4 -0.00153 0.00045 -0.00091
K5 -0.00075 -0.00262 -0.00353
K6 0.00726 -0.00120 -0.00046
K7 -0.00396 -0.00097 0.00551
K8 -0.00068 -0.00009 -0.00379
Sb1 -0.00014 0.00134 -0.00171
Sb2 -0.07979 -0.13987 -0.00109
Sb3 -0.00036 0.00136 -0.00031
Sb4 -0.02718 -0.01015 0.00050
Sb5 0.00083 0.00083 -0.00160
Sb6 -0.07804 0.02580 -0.02149
Sb7 -0.00036 -0.00513 0.00311
Sb8 0.30248 0.49043 -0.00345
Sb9 -0.00021 -0.00043 -0.00251
Sb10 0.05946 -0.04873 0.02453
Sb11 0.00175 0.00006 -0.00196
Sb12 0.00467 -0.02734 0.00308
Au1 0.00017 0.00090 0.00641
Au2 0.00104 0.00001 -0.00253
Tl1 0.00384 0.00286 -0.00365
Tl2 -0.00793 -0.00969 -0.01284

Sb8 moved by 0.00335 -0.00012 0.01462
O1 -0.00272 0.00079 0.01028
O2 -0.02921 -0.01140 0.07627
O3 0.00357 0.00369 0.00560
O4 -0.00014 -0.00084 -0.00447
O5 -0.00161 0.00055 -0.00602
O6 -0.00084 -0.00038 -0.00420
O7 0.00094 0.03916 0.08949
O8 -0.00189 -0.00965 0.00686
O9 -0.00774 -0.00229 0.01014
O10 -0.00083 0.00099 -0.00429
O11 0.00063 0.00064 -0.00454
O12 0.00024 -0.00004 -0.00207
O13 -0.01112 0.00540 0.00411
O14 -0.00750 -0.00982 0.00878
O15 0.07747 -0.04420 0.11469
O16 0.00251 0.00141 -0.00504
O17 -0.00088 0.00036 -0.00450
O18 -0.00065 0.00031 -0.00313
O19 0.00391 0.00047 0.00651
O20 -0.00105 -0.00017 0.01082
O21 -0.01472 -0.02404 0.08775
O22 0.00168 0.00148 -0.00372
O23 0.00171 0.00071 -0.00544
O24 0.00038 -0.00032 -0.00292
O25 0.01795 0.04302 0.07619
O26 0.00019 -0.00385 0.00574
O27 0.00082 0.00104 0.01018
O28 -0.00054 -0.00059 -0.00395
O29 0.00038 0.00011 -0.00368
O30 -0.00099 -0.00272 -0.00714
O31 0.00254 0.00771 0.01202
O32 0.04722 -0.01413 0.09602
O33 -0.00833 0.00686 0.00742
O34 -0.00030 0.00017 -0.00164
O35 0.00123 -0.00063 -0.00177
O36 0.00038 -0.00031 -0.00570
K1 -0.00120 0.00047 0.01852
K2 0.00832 0.00201 0.00833
K3 -0.00352 -0.00560 0.00665
K4 0.00321 0.00034 0.00703
K5 0.00014 -0.00029 -0.00077
K6 -0.00419 0.00316 0.00682
K7 -0.00129 -0.00024 0.00223
K8 0.00042 0.00052 -0.00234
Sb1 0.00023 -0.00100 0.00411
Sb2 0.02948 0.00955 -0.06329
Sb3 0.00099 -0.00022 0.00839
Sb4 0.00502 -0.00615 -0.02070
Sb5 -0.00042 -0.00001 0.00734
Sb6 0.03072 0.02654 -0.07044
Sb7 0.00014 -0.00221 0.00871
Sb8 -0.13360 0.00879 -0.42720
Sb9 -0.00080 0.00085 0.00631
Sb10 -0.01274 -0.04015 -0.06991
Sb11 0.00028 0.00149 0.00668
Sb12 0.00679 0.00445 -0.02013
Au1 -0.00126 -0.00069 0.00092
Au2 0.00070 -0.00052 0.00253
Tl1 -0.00532 0.00139 0.01097
Tl2 0.00520 0.00810 0.00460

Sb8 moved by -0.00335 0.00012 -0.01462
O1 -0.00030 -0.00404 -0.00927
O2 0.02809 0.00971 -0.07652
O3 -0.00450 -0.00378 -0.00636
O4 -0.00017 0.00013 0.00348
O5 0.00219 -0.00186 0.00574
O6 0.00051 0.00069 0.00265
O7 -0.00099 -0.04489 -0.09119
O8 0.00234 0.01179 -0.00495
O9 0.00795 0.00081 -0.01025
O10 0.00136 0.00041 0.00424
O11 -0.00038 -0.00038 0.00363
O12 -0.00002 -0.00001 0.00475
O13 0.01170 -0.00512 -0.00553
O14 0.00789 0.00985 -0.00933
O15 -0.07121 0.03938 -0.11176
O16 -0.00146 -0.00108 0.00515
O17 -0.00012 0.00002 0.00136
O18 -0.00091 -0.00007 0.00378
O19 -0.00398 -0.00181 -0.00682
O20 0.00042 0.00050 -0.01198
O21 0.01728 0.02621 -0.08877
O22 0.00189 0.00060 0.00163
O23 -0.00248 -0.00012 0.00391
O24 0.00058 0.00066 0.00420
O25 -0.01824 -0.03819 -0.07858
O26 -0.00176 0.00462 -0.00330
O27 -0.00152 -0.00170 -0.01192
O28 -0.00162 -0.00113 0.00275
O29 -0.00051 0.00000 0.00291
O30 -0.00067 0.00129 0.00306
O31 -0.00390 -0.00851 -0.00941
O32 -0.05293 0.01647 -0.09802
O33 0.00907 -0.00529 -0.00475
O34 0.00065 -0.00032 0.00458
O35 0.00023 -0.00027 0.00485
O36 0.00063 0.00131 0.00305
K1 0.00231 -0.00024 -0.02455
K2 -0.00878 -0.00089 -0.00254
K3 0.00273 0.00482 0.00034
K4 -0.00426 -0.00072 -0.00514
K5 -0.00077 -0.00059 -0.00556
K6 0.00493 -0.00392 0.00041
K7 0.00148 0.00106 -0.00384
K8 -0.00006 0.00066 -0.00455
Sb1 0.00196 -0.00116 -0.00990
Sb2 -0.02791 -0.00926 0.06309
Sb3 -0.00102 -0.00166 -0.00861
Sb4 -0.00366 0.00457 0.02108
Sb5 -0.00045 0.00253 -0.00828
Sb6 -0.03158 -0.02566 0.07104
Sb7 0.00105 -0.00060 -0.00534
Sb8 0.13021 -0.00627 0.43120
Sb9 -0.00133 -0.00061 -0.00891
Sb10 0.01510 0.03927 0.07399
Sb11 0.00068 0.00010 -0.00770
Sb12 -0.00648 -0.00259 0.02426
Au1 0.00000 0.00207 -0.00005
Au2 0.00022 0.00073 -0.00260
Tl1 0.00510 -0.00158 -0.00587
Tl2 -0.00460 -0.00589 -0.00898

Sb9 moved by 0.01500 0.00000 0.00000
O1 -0.00239 -0.00067 -0.00757
O2 0.00022 0.00083 -0.00087
O3 -0.00287 -0.00012 0.00031
O4 0.08054 -0.02902 -0.05538
O5 0.00469 0.01364 -0.00049
O6 -0.01041 0.00531 0.00020
O7 0.00162 -0.00039 -0.00168
O8 0.00015 0.00073 -0.00089
O9 -0.00038 -0.00124 0.00249
O10 -0.00175 0.00735 -0.00169
O11 0.04178 -0.01468 -0.00152
O12 -0.01178 0.00584 -0.00411
O13 -0.00011 -0.00114 0.00047
O14 -0.00069 -0.00131 -0.00017
O15 -0.00012 -0.00119 -0.00079
O16 -0.00152 -0.00702 0.00117
O17 0.03760 0.01749 -0.00720
O18 -0.00921 -0.00384 0.00234
O19 -0.00060 -0.00071 0.00069
O20 -0.00170 -0.00057 0.00020
O21 0.00002 0.00012 -0.00063
O22 0.05973 0.02263 0.02314
O23 0.00330 -0.01174 -0.00090
O24 -0.00735 -0.00411 0.00000
O25 -0.00051 0.00198 -0.00171
O26 -0.00156 0.00236 0.01132
O27 0.00184 -0.00025 -0.00127
O28 -0.01825 0.01582 -0.00264
O29 -0.01649 -0.00750 -0.00358
O30 0.12400 0.03019 0.07351
O31 -0.00280 -0.00030 0.00466
O32 0.00044 -0.00055 0.00139
O33 0.00182 0.00193 0.00069
O34 -0.01768 -0.01577 0.00355
O35 -0.01355 0.00662 0.00255
O36 0.06650 -0.01477 -0.01413
K1 -0.00233 0.00627 0.00102
K2 -0.00036 -0.00166 -0.00113
K3 -0.00007 0.00128 0.00158
K4 -0.00233 0.00455 -0.00130
K5 -0.00200 -0.00651 -0.00023
K6 0.00311 -0.00091 0.00886
K7 0.00390 0.00001 -0.00045
K8 0.00932 0.00182 -0.01082
Sb1 0.02431 0.01734 -0.00146
Sb2 0.00218 -0.00286 0.00163
Sb3 0.01763 -0.08189 0.02312
Sb4 0.00721 0.00219 -0.00427
Sb5 0.02017 -0.01788 0.00011
Sb6 -0.00035 0.00278 0.00008
Sb7 0.01336 0.06446 -0.01854
Sb8 -0.00139 0.00062 0.00136
Sb9 -0.52281 0.00828 -0.02093
Sb10 0.00020 -0.00623 -0.00128
Sb11 0.13068 -0.00300 -0.00166
Sb12 -0.00258 0.00460 0.00480
Au1 0.00003 -0.00406 0.02546
Au2 -0.00224 -0.00257 -0.03027
Tl1 -0.00132 -0.00309 0.00471
Tl2 0.00313 0.00054 -0.00181

Sb9 moved by -0.01500 0.00000 0.00000
O1 -0.00068 -0.00249 0.00841
O2 -0.00024 -0.00183 0.00041
O3 0.00198 0.00009 -0.00109
O4 -0.08421 0.03198 0.05865
O5 -0.00410 -0.01483 0.00023
O6 0.01000 -0.00498 -0.00177
O7 -0.00115 -0.00113 0.00254
O8 0.00030 0.00147 0.00281
O9 0.00062 -0.00028 -0.00252
O10 0.00225 -0.00587 0.00164
O11 -0.04108 0.01387 0.00130
O12 0.01196 -0.00603 0.00676
O13 0.00063 0.00145 -0.00191
O14 0.00110 0.00128 -0.00047
O15 -0.00121 -0.00077 -0.00065
O16 0.00257 0.00728 -0.00108
O17 -0.03816 -0.01637 0.00358
O18 0.00762 0.00422 -0.00166
O19 0.00048 -0.00064 -0.00100
O20 0.00103 0.00098 -0.00132
O21 0.00099 0.00149 0.00024
O22 -0.05897 -0.02334 -0.02844
O23 -0.00405 0.01221 -0.00067
O24 0.00826 0.00444 0.00131
O25 0.00064 0.00042 -0.00147
O26 0.00001 -0.00163 -0.00907
O27 -0.00247 -0.00040 -0.00053
O28 0.01596 -0.01748 0.00147
O29 0.01644 0.00757 0.00277
O30 -0.11648 -0.02870 -0.07036
O31 0.00141 -0.00055 -0.00200
O32 -0.00145 -0.00122 0.00081
O33 -0.00104 -0.00039 0.00197
O34 0.01790 0.01556 -0.00064
O35 0.01506 -0.00746 0.00059
O36 -0.06060 0.01368 0.00752
K1 0.00339 -0.00602 -0.00660
K2 0.00001 0.00278 0.00695
K3 -0.00076 -0.00212 0.00539
K4 0.00118 -0.00491 0.00316
K5 0.00134 0.00560 -0.00610
K6 -0.00240 0.00020 -0.00163
K7 -0.00369 0.00082 -0.00117
K8 -0.00898 -0.00062 0.00402
Sb1 -0.02210 -0.01927 -0.00421
Sb2 -0.00073 0.00293 -0.00202
Sb3 -0.01728 0.08060 -0.02331
Sb4 -0.00586 -0.00380 0.00465
Sb5 -0.02103 0.02016 -0.00113
Sb6 -0.00049 -0.00188 0.00077
Sb7 -0.01188 -0.06776 0.02194
Sb8 0.00058 0.00142 0.00038
Sb9 0.50902 -0.00943 0.01376
Sb10 0.00211 0.00538 0.00516
Sb11 -0.12721 0.00456 0.00073
Sb12 0.00288 -0.00274 -0.00063
Au1 -0.00129 0.00534 -0.02450
Au2 0.00326 0.00270 0.03019
Tl1 0.00115 0.00291 0.00039
Tl2 -0.00253 0.00159 -0.00254

Sb9 moved by 0.00745 0.01302 0.00000
O1 -0.00235 -0.00110 -0.01008
O2 0.00036 0.00107 -0.00102
O3 -0.00233 0.00055 -0.00043
O4 0.00893 0.04375 -0.00149
O5 -0.00088 -0.01297 -0.00350
O6 0.00533 -0.00565 -0.00259
O7 0.00109 0.00050 -0.00241
O8 -0.00015 0.00116 -0.00016
O9 -0.00037 0.00048 -0.00051
O10 0.00052 -0.01090 0.00244
O11 0.01240 0.11226 -0.06941
O12 0.01426 -0.00349 0.00134
O13 -0.00026 0.00017 -0.00022
O14 -0.00071 -0.00229 -0.00034
O15 -0.00036 -0.00121 0.00049
O16 -0.00082 -0.01761 0.00234
O17 0.02563 0.11055 -0.06190
O18 -0.02419 -0.00688 0.00240
O19 0.00024 -0.00212 -0.00014
O20 -0.00105 -0.00010 -0.00121
O21 -0.00016 -0.00077 -0.00022
O22 0.05454 0.05907 0.01899
O23 0.00603 -0.02365 -0.00422
O24 -0.01235 -0.00948 -0.00039
O25 -0.00030 0.00061 -0.00285
O26 -0.00108 0.00022 0.00351
O27 0.00154 -0.00119 -0.00112
O28 -0.01082 0.00994 -0.00042
O29 -0.00852 -0.00531 -0.00206
O30 0.07675 0.05279 0.05786
O31 -0.00172 0.00029 0.00210
O32 -0.00052 -0.00178 -0.00053
O33 0.00203 0.00104 0.00050
O34 -0.00935 -0.00654 0.00465
O35 -0.00600 0.00165 0.00321
O36 0.02123 0.02464 0.00893
K1 0.00442 0.00801 0.00543
K2 -0.00158 0.00171 0.00566
K3 0.00171 0.00202 -0.00102
K4 0.00407 0.00531 -0.00660
K5 -0.00709 0.00073 -0.00627
K6 0.00160 -0.00181 0.00779
K7 0.00162 -0.00138 -0.00206
K8 0.00460 -0.00390 -0.00610
Sb1 -0.00379 0.02739 -0.00193
Sb2 0.00428 -0.00661 0.00368
Sb3 -0.06342 0.05753 0.02319
Sb4 0.00296 -0.00218 0.00044
Sb5 0.02624 0.01201 -0.00139
Sb6 0.00031 0.00314 0.00029
Sb7 0.06601 0.11139 0.00259
Sb8 -0.00129 0.00163 0.00187
Sb9 -0.24738 -0.50787 0.02432
Sb10 0.00016 -0.00081 0.00207
Sb11 0.06601 -0.02397 -0.02215
Sb12 -0.00213 0.00733 0.00515
Au1 -0.00164 -0.00366 0.03057
Au2 0.00025 0.00161 -0.00769
Tl1 -0.00519 0.00228 0.00277
Tl2 0.00267 0.00245 -0.00210

Sb9 moved by -0.00745 -0.01302 0.00000
O1 -0.00072 -0.00206 0.01091
O2 -0.00037 -0.00206 0.00056
O3 0.00145 -0.00058 -0.00036
O4 -0.00888 -0.04513 0.00000
O5 0.00157 0.01164 0.00322
O6 -0.00572 0.00604 0.00104
O7 -0.00062 -0.00201 0.00326
O8 0.00060 0.00103 0.00207
O9 0.00061 -0.00199 0.00049
O10 0.00003 0.01238 -0.00246
O11 -0.01387 -0.10550 0.06339
O12 -0.01415 0.00346 0.00130
O13 0.00078 0.00015 -0.00122
O14 0.00113 0.00226 -0.00029
O15 -0.00097 -0.00074 -0.00192
O16 0.00185 0.01792 -0.00228
O17 -0.02793 -0.11944 0.06550
O18 0.02275 0.00722 -0.00171
O19 -0.00036 0.00078 -0.00017
O20 0.00038 0.00052 0.00011
O21 0.00117 0.00239 -0.00018
O22 -0.05583 -0.06084 -0.02572
O23 -0.00680 0.02438 0.00268
O24 0.01331 0.00976 0.00171
O25 0.00043 0.00178 -0.00034
O26 -0.00046 0.00049 -0.00121
O27 -0.00217 0.00053 -0.00067
O28 0.00872 -0.01173 -0.00072
O29 0.00846 0.00546 0.00128
O30 -0.07343 -0.05366 -0.05812
O31 0.00032 -0.00114 0.00056
O32 -0.00048 0.00001 0.00272
O33 -0.00125 0.00050 0.00217
O34 0.00961 0.00648 -0.00174
O35 0.00755 -0.00256 -0.00011
O36 -0.02075 -0.02356 -0.01131
K1 -0.00332 -0.00776 -0.01090
K2 0.00122 -0.00061 0.00016
K3 -0.00256 -0.00287 0.00802
K4 -0.00519 -0.00566 0.00838
K5 0.00648 -0.00161 -0.00007
K6 -0.00089 0.00109 -0.00059
K7 -0.00141 0.00221 0.00047
K8 -0.00424 0.00512 -0.00079
Sb1 0.00612 -0.02965 -0.00375
Sb2 -0.00284 0.00669 -0.00406
Sb3 0.06268 -0.05933 -0.02341
Sb4 -0.00162 0.00056 -0.00006
Sb5 -0.02731 -0.00945 0.00035
Sb6 -0.00114 -0.00227 0.00055
Sb7 -0.06603 -0.11646 0.00081
Sb8 0.00047 0.00040 -0.00011
Sb9 0.24988 0.51704 -0.02756
Sb10 0.00215 -0.00001 0.00182
Sb11 -0.06481 0.02512 0.02114
Sb12 0.00244 -0.00547 -0.00098
Au1 0.00031 0.00493 -0.02973
Au2 0.00066 -0.00137 0.00783
Tl1 0.00504 -0.00248 0.00231
Tl2 -0.00208 -0.00031 -0.00224

Sb9 moved by 0.00335 -0.00012 0.01462
O1 -0.00343 -0.00141 -0.00974
O2 0.00030 0.00009 -0.00385
O3 -0.00102 0.00138 -0.00380
O4 -0.03235 0.01396 0.09015
O5 -0.00102 -0.00310 0.01028
O6 0.00425 -0.00398 0.00498
O7 0.00067 -0.00115 -0.00568
O8 -0.00135 0.00112 -0.00607
O9 0.00082 -0.00003 -0.00514
O10 -0.00143 0.00926 0.00562
O11 0.00273 -0.06958 0.10112
O12 -0.00716 0.00096 0.01208
O13 0.00031 0.00038 -0.00360
O14 0.00031 -0.00160 -0.00373
O15 -0.00078 -0.00052 -0.00417
O16 0.00134 0.00562 0.00582
O17 0.01096 -0.05197 0.08871
O18 0.00583 0.00150 0.00963
O19 0.00056 -0.00093 -0.00390
O20 -0.00089 -0.00026 -0.00425
O21 -0.00015 0.00125 -0.00419
O22 0.04422 0.01166 0.07547
O23 0.00167 -0.00434 0.01068
O24 -0.00611 -0.00432 0.00753
O25 -0.00065 0.00010 -0.00458
O26 0.00014 -0.00030 -0.00405
O27 0.00044 -0.00092 -0.00399
O28 -0.01105 0.00949 0.00761
O29 -0.01092 -0.00458 0.00436
O30 0.08069 0.03221 0.11154
O31 0.00043 -0.00034 -0.00278
O32 -0.00055 -0.00217 -0.00267
O33 0.00008 0.00150 -0.00294
O34 -0.00189 -0.00066 0.01350
O35 0.00350 -0.00132 0.00910
O36 0.00319 0.01665 0.06147
K1 0.00293 0.00814 0.00311
K2 -0.00117 0.00275 0.00701
K3 -0.00185 -0.00196 0.00779
K4 -0.00473 -0.00342 0.00393
K5 0.00337 -0.00743 0.00254
K6 0.00356 -0.00099 0.00980
K7 0.00200 -0.00082 -0.00039
K8 -0.00492 -0.00008 0.00018
Sb1 0.00654 0.00294 -0.02280
Sb2 0.00350 -0.00375 0.01145
Sb3 0.02411 -0.00287 -0.06450
Sb4 -0.00129 -0.00339 0.00850
Sb5 0.00414 -0.00418 -0.02321
Sb6 -0.00030 0.00125 0.00719
Sb7 -0.01905 0.02249 -0.07043
Sb8 -0.00043 0.00221 0.00856
Sb9 -0.13448 0.04505 -0.43525
Sb10 0.00101 0.00156 0.00933
Sb11 0.03256 -0.02322 -0.06890
Sb12 0.00007 0.00460 0.01234
Au1 0.00419 0.00097 0.02742
Au2 -0.00333 0.00241 0.01272
Tl1 0.00012 0.00223 0.00230
Tl2 0.00172 0.00189 0.00076

Sb9 moved by -0.00335 0.00012 -0.01462
O1 0.00037 -0.00174 0.01065
O2 -0.00030 -0.00110 0.00338
O3 0.00015 -0.00139 0.00300
O4 0.03021 -0.01333 -0.09018
O5 0.00163 0.00188 -0.01052
O6 -0.00463 0.00434 -0.00652
O7 -0.00022 -0.00039 0.00650
O8 0.00180 0.00110 0.00798
O9 -0.00054 -0.00149 0.00508
O10 0.00194 -0.00779 -0.00570
O11 -0.00283 0.07481 -0.10413
O12 0.00734 -0.00104 -0.00949
O13 0.00021 -0.00007 0.00215
O14 0.00012 0.00160 0.00309
O15 -0.00056 -0.00145 0.00274
O16 -0.00028 -0.00533 -0.00571
O17 -0.01269 0.04913 -0.09054
O18 -0.00745 -0.00124 -0.00892
O19 -0.00068 -0.00040 0.00359
O20 0.00023 0.00068 0.00315
O21 0.00116 0.00036 0.00381
O22 -0.04472 -0.01301 -0.08079
O23 -0.00239 0.00487 -0.01228
O24 0.00702 0.00463 -0.00628
O25 0.00079 0.00229 0.00138
O26 -0.00170 0.00103 0.00639
O27 -0.00110 0.00028 0.00219
O28 0.00885 -0.01124 -0.00871
O29 0.01087 0.00469 -0.00510
O30 -0.07448 -0.03135 -0.11119
O31 -0.00183 -0.00051 0.00546
O32 -0.00046 0.00038 0.00487
O33 0.00069 0.00005 0.00561
O34 0.00228 0.00059 -0.01060
O35 -0.00198 0.00041 -0.00602
O36 -0.00128 -0.01605 -0.06460
K1 -0.00181 -0.00781 -0.00871
K2 0.00080 -0.00162 -0.00121
K3 0.00099 0.00110 -0.00084
K4 0.00364 0.00309 -0.00203
K5 -0.00395 0.00643 -0.00889
K6 -0.00280 0.00028 -0.00261
K7 -0.00181 0.00166 -0.00116
K8 0.00524 0.00127 -0.00713
Sb1 -0.00438 -0.00508 0.01703
Sb2 -0.00210 0.00386 -0.01182
Sb3 -0.02396 0.00082 0.06441
Sb4 0.00261 0.00178 -0.00813
Sb5 -0.00500 0.00664 0.02226
Sb6 -0.00053 -0.00037 -0.00637
Sb7 0.02027 -0.02534 0.07395
Sb8 -0.00038 -0.00012 -0.00681
Sb9 0.13025 -0.04609 0.43191
Sb10 0.00131 -0.00241 -0.00546
Sb11 -0.03154 0.02483 0.06766
Sb12 0.00027 -0.00281 -0.00819
Au1 -0.00559 0.00021 -0.02670
Au2 0.00438 -0.00223 -0.01272
Tl1 -0.00029 -0.00245 0.00288
Tl2 -0.00115 0.00023 -0.00506

Sb10 moved by 0.01500 0.00000 0.00000
O1 -0.01632 0.01342 0.00736
O2 0.00398 0.01131 -0.00032
O3 -0.00972 -0.00293 -0.00419
O4 -0.00058 -0.00086 0.00012
O5 0.00150 -0.00113 0.00017
O6 -0.00040 -0.00107 -0.00181
O7 -0.00193 0.00705 0.00210
O8 -0.01754 0.01039 -0.00008
O9 -0.00934 -0.00547 0.00098
O10 0.00278 0.00126 0.00152
O11 0.00036 0.00013 -0.00043
O12 -0.00044 -0.00064 0.00133
O13 -0.00164 -0.00585 -0.00171
O14 -0.01662 -0.00674 0.00342
O15 -0.01069 0.00361 -0.00128
O16 -0.00049 0.00075 0.00055
O17 -0.00176 0.00006 -0.00140
O18 -0.00037 0.00031 0.00219
O19 -0.02003 -0.01870 -0.00222
O20 0.00409 -0.01355 -0.00094
O21 -0.01008 0.00534 0.00317
O22 0.00211 0.00067 0.00070
O23 0.00045 -0.00009 -0.00192
O24 0.00013 0.00058 -0.00011
O25 0.08720 -0.03209 0.04815
O26 0.03220 0.00885 -0.00869
O27 0.10377 0.02774 -0.04809
O28 0.00029 0.00007 -0.00330
O29 0.00066 0.00033 -0.00065
O30 -0.00132 -0.00030 -0.00312
O31 0.08741 0.04258 -0.05684
O32 0.04340 -0.02249 -0.00546
O33 0.10094 -0.02777 0.05389
O34 -0.00004 -0.00014 0.00133
O35 0.00163 -0.00058 -0.00008
O36 0.00031 0.00044 -0.00398
K1 0.00071 -0.00180 -0.00481
K2 -0.00176 0.00761 0.00683
K3 0.00936 -0.00124 -0.00415
K4 0.00070 0.00015 0.00123
K5 0.00328 0.00018 0.00292
K6 -0.00248 -0.00741 0.00755
K7 0.00026 0.00150 -0.00014
K8 -0.00019 0.00267 -0.00696
Sb1 0.00327 -0.00136 -0.00279
Sb2 0.02146 -0.01795 -0.00137
Sb3 -0.00087 0.00040 -0.00009
Sb4 0.01129 0.06554 0.02477
Sb5 -0.00416 0.00061 0.00066
Sb6 0.02324 0.01934 -0.00043
Sb7 0.00273 0.00029 -0.00004
Sb8 0.01462 -0.07553 -0.01749
Sb9 -0.00200 -0.00045 -0.00125
Sb10 -0.58751 0.00723 0.01536
Sb11 0.00066 -0.00019 0.00159
Sb12 0.15404 0.00101 -0.00760
Au1 -0.00167 0.00039 -0.00533
Au2 0.00071 -0.00108 0.00526
Tl1 -0.01216 0.00192 -0.00356
Tl2 0.01256 0.00369 0.00946

Sb10 moved by -0.01500 0.00000 0.00000
O1 0.01336 -0.01664 -0.00645
O2 -0.00401 -0.01237 -0.00010
O3 0.00887 0.00281 0.00342
O4 0.00025 0.00013 -0.00111
O5 -0.00094 -0.00015 -0.00049
O6 0.00006 0.00139 0.00027
O7 0.00244 -0.00864 -0.00123
O8 0.01794 -0.00823 0.00202
O9 0.00966 0.00397 -0.00100
O10 -0.00226 0.00016 -0.00158
O11 -0.00012 0.00012 -0.00046
O12 0.00065 0.00059 0.00135
O13 0.00219 0.00624 0.00025
O14 0.01700 0.00675 -0.00412
O15 0.00941 -0.00559 -0.00019
O16 0.00157 -0.00040 -0.00044
O17 0.00076 0.00032 -0.00173
O18 -0.00118 -0.00006 -0.00153
O19 0.02006 0.01741 0.00186
O20 -0.00479 0.01405 -0.00021
O21 0.01111 -0.00360 -0.00360
O22 0.00145 0.00141 -0.00282
O23 -0.00123 0.00068 0.00040
O24 0.00083 -0.00024 0.00137
O25 -0.08260 0.03061 -0.04670
O26 -0.03394 -0.00858 0.01080
O27 -0.11175 -0.03174 0.05268
O28 -0.00245 -0.00179 0.00211
O29 -0.00077 -0.00023 -0.00011
O30 -0.00033 -0.00117 -0.00097
O31 -0.08541 -0.03913 0.05569
O32 -0.04485 0.02122 0.00807
O33 -0.10827 0.03270 -0.05760
O34 0.00040 -0.00002 0.00161
O35 -0.00015 -0.00033 0.00315
O36 0.00068 0.00055 0.00138
K1 0.00035 0.00203 -0.00079
K2 0.00145 -0.00653 -0.00105
K3 -0.01015 0.00042 0.01099
K4 -0.00182 -0.00054 0.00065
K5 -0.00391 -0.00107 -0.00931
K6 0.00321 0.00670 -0.00036
K7 -0.00006 -0.00066 -0.00143
K8 0.00055 -0.00148 0.00004
Sb1 -0.00110 -0.00079 -0.00301
Sb2 -0.02006 0.01821 0.00091
Sb3 0.00088 -0.00229 -0.00014
Sb4 -0.01018 -0.06667 -0.02436
Sb5 0.00326 0.00188 -0.00159
Sb6 -0.02410 -0.01867 0.00139
Sb7 -0.00153 -0.00314 0.00341
Sb8 -0.01569 0.07692 0.01927
Sb9 -0.00008 0.00075 -0.00136
Sb10 0.60123 -0.00847 -0.01232
Sb11 0.00025 0.00180 -0.00261
Sb12 -0.15688 0.00085 0.01195
Au1 0.00043 0.00097 0.00630
Au2 0.00025 0.00129 -0.00543
Tl1 0.01199 -0.00210 0.00855
Tl2 -0.01194 -0.00158 -0.01369

Sb10 moved by 0.00745 0.01302 0.00000
O1 -0.00931 0.00799 0.00297
O2 -0.00187 -0.01193 0.00368
O3 -0.02241 -0.00524 -0.00506
O4 -0.00053 -0.00206 -0.00095
O5 0.00027 -0.00017 -0.00238
O6 -0.00113 -0.00058 -0.00205
O7 0.00003 -0.01166 -0.00050
O8 -0.00745 0.00322 0.00024
O9 -0.01531 -0.01126 0.00177
O10 0.00209 0.00155 0.00077
O11 0.00140 -0.00140 -0.00081
O12 -0.00041 -0.00093 0.00099
O13 -0.00091 -0.01548 -0.00140
O14 -0.01042 -0.00533 0.00246
O15 0.00395 -0.00547 0.00125
O16 0.00056 0.00097 0.00011
O17 -0.00039 0.00076 -0.00151
O18 -0.00056 0.00167 0.00202
O19 -0.00973 -0.00745 -0.00276
O20 0.00537 -0.02350 0.00115
O21 0.01468 -0.00232 0.00063
O22 0.00292 0.00161 -0.00035
O23 -0.00139 0.00010 0.00002
O24 0.00056 0.00077 0.00095
O25 0.01468 0.04035 0.00736
O26 0.01943 0.05955 0.01005
O27 0.07111 0.05686 -0.05109
O28 -0.00096 0.00054 -0.00116
O29 0.00034 -0.00088 -0.00009
O30 -0.00076 -0.00266 -0.00531
O31 0.09050 0.09204 -0.06988
O32 0.01207 0.08902 0.05772
O33 0.03240 0.02955 0.00078
O34 -0.00084 -0.00153 0.00091
O35 -0.00053 0.00091 0.00117
O36 0.00279 -0.00046 -0.01151
K1 -0.00167 0.00125 0.00158
K2 0.00574 0.00848 0.01115
K3 0.00398 -0.00649 -0.00003
K4 -0.00066 0.00173 0.00091
K5 0.00146 -0.00146 -0.00059
K6 -0.00607 0.00157 0.00073
K7 0.00214 0.00202 -0.00075
K8 0.00142 0.00383 -0.00864
Sb1 0.00292 0.00155 -0.00234
Sb2 0.02646 0.01115 -0.00013
Sb3 0.00000 0.00183 0.00160
Sb4 0.06309 0.11175 0.00682
Sb5 -0.00206 -0.00320 -0.00009
Sb6 -0.00542 0.02895 -0.00102
Sb7 0.00157 -0.00354 0.00032
Sb8 -0.05945 0.04978 -0.02754
Sb9 -0.00656 0.00233 0.00167
Sb10 -0.29047 -0.46001 0.04178
Sb11 0.00443 0.00193 0.00324
Sb12 0.07797 -0.02457 0.01912
Au1 -0.00097 0.00025 -0.00236
Au2 -0.00701 -0.00021 0.02806
Tl1 -0.00453 -0.00069 -0.01241
Tl2 0.00342 -0.00531 -0.00125

Sb10 moved by -0.00745 -0.01302 0.00000
O1 0.00619 -0.01111 -0.00200
O2 0.00173 0.01097 -0.00411
O3 0.02142 0.00515 0.00428
O4 0.00019 0.00133 -0.00003
O5 0.00028 -0.00112 0.00206
O6 0.00080 0.00089 0.00052
O7 0.00042 0.01006 0.00139
O8 0.00781 -0.00100 0.00168
O9 0.01557 0.00982 -0.00177
O10 -0.00157 -0.00013 -0.00083
O11 -0.00116 0.00165 -0.00007
O12 0.00062 0.00088 0.00170
O13 0.00149 0.01582 -0.00010
O14 0.01078 0.00526 -0.00312
O15 -0.00522 0.00344 -0.00269
O16 0.00053 -0.00063 -0.00001
O17 -0.00062 -0.00038 -0.00163
O18 -0.00099 -0.00142 -0.00136
O19 0.00972 0.00602 0.00241
O20 -0.00605 0.02377 -0.00228
O21 -0.01356 0.00391 -0.00107
O22 0.00064 0.00047 -0.00176
O23 0.00061 0.00048 -0.00154
O24 0.00039 -0.00042 0.00032
O25 -0.01522 -0.03723 -0.01115
O26 -0.02037 -0.05406 -0.00410
O27 -0.07711 -0.05890 0.05381
O28 -0.00120 -0.00226 -0.00003
O29 -0.00045 0.00098 -0.00066
O30 -0.00090 0.00120 0.00121
O31 -0.08427 -0.08610 0.06560
O32 -0.01123 -0.09587 -0.05965
O33 -0.03077 -0.02807 0.00245
O34 0.00121 0.00138 0.00202
O35 0.00200 -0.00181 0.00192
O36 -0.00179 0.00143 0.00895
K1 0.00274 -0.00101 -0.00717
K2 -0.00610 -0.00742 -0.00546
K3 -0.00483 0.00563 0.00699
K4 -0.00047 -0.00211 0.00097
K5 -0.00208 0.00058 -0.00577
K6 0.00674 -0.00229 0.00643
K7 -0.00194 -0.00119 -0.00079
K8 -0.00104 -0.00264 0.00169
Sb1 -0.00075 -0.00368 -0.00345
Sb2 -0.02485 -0.01114 -0.00036
Sb3 0.00002 -0.00371 -0.00184
Sb4 -0.06050 -0.11119 -0.00640
Sb5 0.00117 0.00569 -0.00084
Sb6 0.00441 -0.02794 0.00195
Sb7 -0.00037 0.00069 0.00306
Sb8 0.05926 -0.04773 0.02928
Sb9 0.00447 -0.00205 -0.00427
Sb10 0.28662 0.45091 -0.03486
Sb11 -0.00351 -0.00033 -0.00425
Sb12 -0.07805 0.02699 -0.01493
Au1 -0.00026 0.00112 0.00328
Au2 0.00791 0.00054 -0.02799
Tl1 0.00437 0.00055 0.01747
Tl2 -0.00286 0.00739 -0.00308

Sb10 moved by 0.00335 -0.00012 0.01462
O1 -0.00103 -0.00286 0.01258
O2 0.00224 0.00527 0.01033
O3 -0.00537 -0.00123 0.00992
O4 0.00051 -0.00074 -0.00406
O5 -0.00065 -0.00099 -0.00635
O6 -0.00118 -0.00095 -0.00503
O7 0.00093 -0.00690 0.00673
O8 -0.01245 0.00656 0.00668
O9 0.00396 0.00305 0.00617
O10 -0.00205 0.00086 -0.00488
O11 0.00097 -0.00052 -0.00312
O12 -0.00022 0.00121 -0.00334
O13 -0.00134 -0.00766 0.00592
O14 0.00305 0.00147 0.00650
O15 -0.00786 0.00447 0.00535
O16 0.00166 0.00045 -0.00444
O17 -0.00063 0.00077 -0.00536
O18 0.00036 -0.00045 -0.00467
O19 -0.00801 -0.00931 0.01032
O20 -0.00191 0.00525 0.00846
O21 0.00500 0.00114 0.01069
O22 0.00228 0.00116 -0.00388
O23 0.00292 0.00017 -0.00634
O24 0.00053 -0.00029 -0.00326
O25 0.07361 -0.02702 0.09608
O26 -0.00576 0.02237 0.06066
O27 -0.02903 -0.03034 0.08195
O28 -0.00100 0.00060 -0.00700
O29 -0.00024 0.00115 -0.00418
O30 -0.00155 -0.00183 -0.00713
O31 -0.02592 -0.01793 0.07746
O32 0.01191 0.04616 0.09757
O33 0.05952 -0.03667 0.10729
O34 -0.00057 -0.00025 -0.00135
O35 0.00086 -0.00017 -0.00290
O36 0.00122 -0.00078 -0.00984
K1 -0.00134 0.00199 0.00170
K2 0.00430 0.00810 0.00869
K3 -0.00588 0.00038 0.00637
K4 -0.00039 0.00045 0.00242
K5 0.00339 0.00009 0.00316
K6 0.00241 -0.00874 0.00937
K7 0.00067 0.00024 -0.00037
K8 -0.00093 -0.00154 0.00053
Sb1 0.00127 -0.00225 0.00480
Sb2 0.00452 -0.00268 -0.02184
Sb3 0.00179 -0.00036 0.00835
Sb4 0.02316 0.00092 -0.06125
Sb5 -0.00044 0.00113 0.00978
Sb6 0.00420 0.00334 -0.02193
Sb7 -0.00179 -0.00025 0.00916
Sb8 -0.01904 -0.02930 -0.07001
Sb9 -0.00436 0.00192 0.00682
Sb10 -0.11799 0.04157 -0.42336
Sb11 0.00393 0.00032 0.00920
Sb12 0.03544 0.02593 -0.06841
Au1 -0.00221 0.00125 -0.00042
Au2 -0.00274 0.00394 0.02087
Tl1 -0.00389 -0.00628 0.02662
Tl2 0.01114 0.00461 0.00624

Sb10 moved by -0.00335 0.00012 -0.01462
O1 -0.00208 -0.00024 -0.01155
O2 -0.00229 -0.00629 -0.01070
O3 0.00454 0.00117 -0.01062
O4 -0.00085 0.00003 0.00306
O5 0.00121 -0.00027 0.00606
O6 0.00085 0.00126 0.00347
O7 -0.00045 0.00531 -0.00587
O8 0.01284 -0.00434 -0.00477
O9 -0.00366 -0.00451 -0.00621
O10 0.00254 0.00055 0.00481
O11 -0.00073 0.00077 0.00223
O12 0.00043 -0.00122 0.00598
O13 0.00186 0.00801 -0.00735
O14 -0.00270 -0.00148 -0.00712
O15 0.00655 -0.00646 -0.00677
O16 -0.00057 -0.00010 0.00450
O17 -0.00037 -0.00039 0.00222
O18 -0.00195 0.00069 0.00534
O19 0.00792 0.00792 -0.01072
O20 0.00120 -0.00478 -0.00962
O21 -0.00391 0.00049 -0.01112
O22 0.00128 0.00091 0.00180
O23 -0.00363 0.00040 0.00474
O24 0.00042 0.00063 0.00454
O25 -0.06781 0.02528 -0.09542
O26 0.00448 -0.01875 -0.05626
O27 0.02687 0.02911 -0.08346
O28 -0.00115 -0.00235 0.00585
O29 0.00013 -0.00105 0.00341
O30 -0.00009 0.00035 0.00302
O31 0.02568 0.01802 -0.07502
O32 -0.01204 -0.05113 -0.09678
O33 -0.06583 0.04097 -0.10880
O34 0.00093 0.00011 0.00428
O35 0.00060 -0.00074 0.00600
O36 -0.00021 0.00174 0.00722
K1 0.00243 -0.00178 -0.00726
K2 -0.00470 -0.00711 -0.00288
K3 0.00508 -0.00122 0.00066
K4 -0.00073 -0.00083 -0.00058
K5 -0.00408 -0.00097 -0.00950
K6 -0.00175 0.00812 -0.00216
K7 -0.00047 0.00058 -0.00125
K8 0.00133 0.00274 -0.00741
Sb1 0.00089 0.00009 -0.01055
Sb2 -0.00309 0.00276 0.02140
Sb3 -0.00178 -0.00156 -0.00857
Sb4 -0.02188 -0.00264 0.06143
Sb5 -0.00042 0.00137 -0.01075
Sb6 -0.00506 -0.00248 0.02277
Sb7 0.00298 -0.00256 -0.00577
Sb8 0.01819 0.03134 0.07157
Sb9 0.00224 -0.00164 -0.00941
Sb10 0.12101 -0.04111 0.42663
Sb11 -0.00300 0.00132 -0.01021
Sb12 -0.03506 -0.02411 0.07281
Au1 0.00096 0.00013 0.00128
Au2 0.00366 -0.00351 -0.02082
Tl1 0.00364 0.00598 -0.02120
Tl2 -0.01044 -0.00248 -0.01059

Sb11 moved by 0.01500 0.00000 0.00000
O1 -0.00211 -0.00174 -0.00105
O2 -0.00088 -0.00074 0.00027
O3 0.00036 -0.00041 0.00069
O4 -0.01655 0.00698 0.00227
O5 -0.00168 0.00645 -0.00108
O6 -0.01005 -0.00439 -0.00127
O7 0.00058 -0.00033 0.00182
O8 -0.00013 0.00021 0.00102
O9 -0.00108 -0.00073 -0.00040
O10 0.00495 0.01421 0.00122
O11 -0.01713 0.01601 -0.00235
O12 -0.01057 -0.00625 0.00682
O13 0.00058 0.00126 -0.00172
O14 -0.00143 0.00037 0.00069
O15 -0.00036 -0.00023 -0.00120
O16 0.00438 -0.01313 0.00071
O17 -0.01825 -0.01664 0.00033
O18 -0.01199 0.00519 -0.00317
O19 -0.00044 -0.00119 -0.00053
O20 -0.00037 0.00097 -0.00326
O21 0.00164 0.00101 -0.00084
O22 -0.01015 -0.00520 -0.00206
O23 -0.00277 -0.00637 0.00151
O24 -0.00813 0.00568 0.00313
O25 0.00192 0.00089 -0.00098
O26 0.00166 -0.00094 -0.00833
O27 -0.00111 -0.00103 -0.00135
O28 0.04013 -0.01043 -0.00528
O29 0.07181 0.02520 0.04994
O30 0.10761 -0.02837 -0.06289
O31 0.00067 -0.00037 -0.00240
O32 -0.00069 -0.00056 0.00138
O33 0.00012 0.00060 0.00003
O34 0.03964 0.01167 0.00358
O35 0.10194 -0.04336 -0.06197
O36 0.06758 0.01241 0.01018
K1 -0.00232 -0.00588 -0.00611
K2 0.00171 0.00008 0.00353
K3 0.00032 -0.00008 0.00425
K4 -0.00232 -0.00498 0.00277
K5 -0.00164 0.00547 -0.00572
K6 -0.00678 -0.00074 0.00454
K7 0.00268 0.00354 -0.01068
K8 0.00903 -0.00042 0.00441
Sb1 0.01727 0.07700 -0.02387
Sb2 0.00326 -0.00044 -0.00062
Sb3 0.02278 -0.01937 -0.00174
Sb4 -0.00306 -0.00465 0.00428
Sb5 0.01346 -0.07970 0.02197
Sb6 -0.00098 -0.00010 0.00212
Sb7 0.02228 0.01575 -0.00014
Sb8 -0.00099 -0.00012 0.00079
Sb9 0.12662 0.00171 0.00210
Sb10 0.00136 0.00403 0.00548
Sb11 -0.52854 0.03238 0.04634
Sb12 0.00119 0.00347 0.00312
Au1 -0.00077 0.00070 0.00184
Au2 -0.00387 0.00293 0.02853
Tl1 -0.00081 0.00356 -0.00044
Tl2 0.00039 -0.00080 -0.01017

Sb11 moved by -0.01500 0.00000 0.00000
O1 -0.00096 -0.00145 0.00199
O2 0.00087 -0.00026 -0.00073
O3 -0.00124 0.00039 -0.00148
O4 0.01616 -0.00774 -0.00331
O5 0.00227 -0.00782 0.00076
O6 0.00979 0.00472 -0.00031
O7 -0.00012 -0.00119 -0.00096
O8 0.00059 0.00199 0.00091
O9 0.00133 -0.00078 0.00036
O10 -0.00446 -0.01288 -0.00133
O11 0.01751 -0.01582 0.00144
O12 0.01080 0.00605 -0.00418
O13 -0.00006 -0.00095 0.00028
O14 0.00186 -0.00039 -0.00134
O15 -0.00097 -0.00173 -0.00023
O16 -0.00333 0.01359 -0.00057
O17 0.01737 0.01709 -0.00343
O18 0.01045 -0.00480 0.00385
O19 0.00033 -0.00015 0.00021
O20 -0.00029 -0.00056 0.00216
O21 -0.00064 0.00061 0.00046
O22 0.01367 0.00730 0.00001
O23 0.00202 0.00704 -0.00304
O24 0.00915 -0.00535 -0.00183
O25 -0.00180 0.00150 -0.00220
O26 -0.00316 0.00169 0.01064
O27 0.00048 0.00038 -0.00044
O28 -0.04259 0.00954 0.00346
O29 -0.06941 -0.02208 -0.04714
O30 -0.11797 0.02992 0.06545
O31 -0.00207 -0.00048 0.00505
O32 -0.00032 -0.00122 0.00082
O33 0.00065 0.00094 0.00266
O34 -0.03970 -0.01279 -0.00005
O35 -0.09592 0.03775 0.06010
O36 -0.07169 -0.01340 -0.01684
K1 0.00341 0.00613 0.00053
K2 -0.00206 0.00104 0.00229
K3 -0.00116 -0.00077 0.00273
K4 0.00122 0.00463 -0.00091
K5 0.00103 -0.00639 -0.00061
K6 0.00750 0.00002 0.00257
K7 -0.00250 -0.00269 0.00903
K8 -0.00863 0.00161 -0.01121
Sb1 -0.01545 -0.07866 0.01816
Sb2 -0.00183 0.00053 0.00023
Sb3 -0.02280 0.01769 0.00162
Sb4 0.00440 0.00304 -0.00390
Sb5 -0.01465 0.08156 -0.02287
Sb6 0.00014 0.00098 -0.00128
Sb7 -0.02109 -0.01879 0.00343
Sb8 0.00018 0.00217 0.00095
Sb9 -0.13126 -0.00138 -0.00465
Sb10 0.00095 -0.00489 -0.00161
Sb11 0.53985 -0.02990 -0.04855
Sb12 -0.00088 -0.00163 0.00104
Au1 -0.00047 0.00068 -0.00094
Au2 0.00465 -0.00280 -0.02866
Tl1 0.00063 -0.00374 0.00555
Tl2 0.00019 0.00295 0.00588

Sb11 moved by 0.00745 0.01302 0.00000
O1 -0.00215 -0.00134 -0.00097
O2 -0.00064 -0.00082 0.00024
O3 0.00005 0.00130 0.00006
O4 -0.00801 0.00141 0.00082
O5 -0.00051 -0.01214 0.00059
O6 -0.01595 -0.01053 -0.00294
O7 0.00051 -0.00007 0.00033
O8 -0.00060 0.00127 0.00100
O9 -0.00075 -0.00033 -0.00107
O10 -0.00230 -0.01147 -0.00395
O11 -0.00788 0.00911 0.00029
O12 -0.02563 -0.00965 0.00674
O13 0.00050 0.00111 -0.00034
O14 0.00033 -0.00133 -0.00061
O15 -0.00003 -0.00066 -0.00089
O16 0.00622 -0.02523 -0.00270
O17 -0.00764 -0.00568 0.00059
O18 0.01334 -0.00309 -0.00001
O19 -0.00083 -0.00228 -0.00060
O20 -0.00044 0.00129 -0.00304
O21 0.00119 0.00041 -0.00178
O22 -0.00460 -0.00376 -0.00083
O23 -0.00260 -0.01810 0.00355
O24 0.00574 -0.00505 -0.00036
O25 0.00018 0.00008 -0.00172
O26 0.00122 -0.00071 -0.00554
O27 -0.00085 -0.00118 -0.00086
O28 0.01653 0.08299 -0.05305
O29 0.06460 0.07363 0.05282
O30 0.03915 0.02406 -0.01248
O31 0.00092 0.00039 -0.00090
O32 0.00004 -0.00196 0.00084
O33 -0.00007 0.00074 0.00231
O34 0.02546 0.12333 -0.06094
O35 0.00507 0.04772 0.00091
O36 0.04238 0.03713 0.01825
K1 -0.00595 0.00171 0.00113
K2 0.00145 0.00207 0.00356
K3 -0.00041 0.00070 0.00427
K4 -0.00689 0.00033 -0.00419
K5 0.00521 0.00637 -0.00912
K6 -0.00341 -0.00741 0.00429
K7 0.00447 -0.00247 -0.01054
K8 0.00463 -0.00505 0.00090
Sb1 0.07921 0.13581 0.00177
Sb2 0.00234 -0.00227 0.00058
Sb3 0.02847 0.01002 -0.00030
Sb4 -0.00162 -0.00619 0.00350
Sb5 -0.06177 0.05650 0.02324
Sb6 -0.00007 0.00216 0.00188
Sb7 -0.00616 0.02793 0.00038
Sb8 -0.00188 0.00188 0.00173
Sb9 0.05961 -0.02152 -0.02042
Sb10 0.00040 0.00342 0.00345
Sb11 -0.24078 -0.50949 0.03397
Sb12 0.00188 0.00323 0.00226
Au1 -0.00076 0.00072 0.00168
Au2 -0.00302 0.00370 0.02193
Tl1 0.00385 0.00495 0.00023
Tl2 -0.00076 0.00237 0.00011

Sb11 moved by -0.00745 -0.01302 0.00000
O1 -0.00092 -0.00185 0.00189
O2 0.00063 -0.00018 -0.00070
O3 -0.00093 -0.00132 -0.00084
O4 0.00759 -0.00212 -0.00182
O5 0.00105 0.01079 -0.00093
O6 0.01562 0.01090 0.00134
O7 -0.00005 -0.00145 0.00055
O8 0.00106 0.00093 0.00092
O9 0.00100 -0.00119 0.00104
O10 0.00271 0.01294 0.00387
O11 0.00806 -0.00879 -0.00123
O12 0.02569 0.00948 -0.00409
O13 0.00002 -0.00080 -0.00110
O14 0.00009 0.00131 -0.00003
O15 -0.00130 -0.00130 -0.00054
O16 -0.00516 0.02547 0.00283
O17 0.00672 0.00598 -0.00370
O18 -0.01481 0.00331 0.00072
O19 0.00071 0.00094 0.00028
O20 -0.00023 -0.00088 0.00194
O21 -0.00018 0.00121 0.00139
O22 0.00812 0.00579 -0.00125
O23 0.00188 0.01872 -0.00504
O24 -0.00474 0.00533 0.00164
O25 -0.00005 0.00231 -0.00146
O26 -0.00274 0.00145 0.00788
O27 0.00022 0.00053 -0.00092
O28 -0.01739 -0.08976 0.05620
O29 -0.05945 -0.06891 -0.04748
O30 -0.04013 -0.02536 0.00804
O31 -0.00232 -0.00124 0.00357
O32 -0.00105 0.00019 0.00136
O33 0.00085 0.00079 0.00037
O34 -0.02430 -0.11401 0.05726
O35 -0.00416 -0.04776 0.00273
O36 -0.04478 -0.03715 -0.02371
K1 0.00700 -0.00149 -0.00670
K2 -0.00180 -0.00096 0.00225
K3 -0.00044 -0.00153 0.00271
K4 0.00575 -0.00071 0.00606
K5 -0.00586 -0.00730 0.00287
K6 0.00412 0.00670 0.00281
K7 -0.00427 0.00327 0.00891
K8 -0.00427 0.00621 -0.00780
Sb1 -0.07563 -0.13533 -0.00731
Sb2 -0.00090 0.00236 -0.00097
Sb3 -0.02826 -0.01198 0.00019
Sb4 0.00297 0.00458 -0.00314
Sb5 0.06163 -0.05413 -0.02412
Sb6 -0.00077 -0.00128 -0.00104
Sb7 0.00721 -0.03066 0.00292
Sb8 0.00107 0.00016 0.00001
Sb9 -0.06198 0.02228 0.01786
Sb10 0.00192 -0.00427 0.00041
Sb11 0.23608 0.49939 -0.03647
Sb12 -0.00157 -0.00138 0.00191
Au1 -0.00048 0.00066 -0.00075
Au2 0.00382 -0.00351 -0.02195
Tl1 -0.00404 -0.00514 0.00481
Tl2 0.00135 -0.00022 -0.00442

Sb11 moved by 0.00335 -0.00012 0.01462
O1 -0.00226 -0.00165 -0.00395
O2 0.00107 -0.00053 -0.00377
O3 0.00049 0.00053 -0.00391
O4 0.00263 -0.00134 0.00610
O5 -0.00151 0.00868 0.00557
O6 -0.00914 -0.00583 0.00548
O7 0.00245 -0.00164 -0.00455
O8 0.00048 0.00079 -0.00291
O9 -0.00023 0.00005 -0.00389
O10 -0.00044 0.00022 0.01072
O11 -0.00630 0.00724 0.00983
O12 0.00376 -0.00110 0.01419
O13 -0.00059 0.00115 -0.00550
O14 0.00097 -0.00067 -0.00354
O15 -0.00115 -0.00062 -0.00387
O16 0.00395 -0.00896 0.01032
O17 0.00050 0.00216 0.00792
O18 -0.00845 0.00223 0.01021
O19 0.00043 -0.00087 -0.00388
O20 -0.00251 -0.00039 -0.00705
O21 0.00058 0.00045 -0.00401
O22 -0.00662 -0.00268 0.00495
O23 0.00049 0.00660 0.00523
O24 0.00342 -0.00264 0.00678
O25 -0.00009 -0.00029 -0.00476
O26 0.00084 -0.00143 -0.00886
O27 -0.00112 -0.00042 -0.00439
O28 -0.00138 -0.05563 0.09749
O29 0.05997 0.02614 0.11433
O30 -0.02101 0.01710 0.07337
O31 0.00003 -0.00035 -0.00472
O32 -0.00090 -0.00167 -0.00242
O33 -0.00011 0.00281 -0.00459
O34 0.01626 -0.05394 0.09872
O35 -0.03656 0.01489 0.08514
O36 0.02781 0.02098 0.06401
K1 -0.00290 0.00497 0.00073
K2 0.00039 0.00042 0.00574
K3 -0.00031 -0.00026 0.00535
K4 0.00272 -0.00543 0.00513
K5 -0.00501 -0.00426 0.00068
K6 -0.00172 -0.00065 0.02672
K7 -0.00612 -0.00215 0.00632
K8 0.00930 -0.00076 0.00294
Sb1 -0.01355 0.03548 -0.07884
Sb2 -0.00034 -0.00186 0.00784
Sb3 0.00462 -0.00558 -0.02148
Sb4 -0.00110 -0.00475 0.01119
Sb5 0.02866 -0.00905 -0.06374
Sb6 0.00054 0.00120 0.00852
Sb7 0.00494 0.00205 -0.02046
Sb8 -0.00092 0.00264 0.00814
Sb9 0.02659 -0.02294 -0.06841
Sb10 0.00326 0.00355 0.01199
Sb11 -0.07374 0.02516 -0.44337
Sb12 -0.00064 0.00160 0.01000
Au1 -0.00004 0.00054 0.00260
Au2 0.00149 0.00389 0.02855
Tl1 -0.00112 0.00335 0.00206
Tl2 -0.00077 0.00354 0.00206

Sb11 moved by -0.00335 0.00012 -0.01462
O1 -0.00081 -0.00153 0.00487
O2 -0.00108 -0.00047 0.00330
O3 -0.00139 -0.00054 0.00312
O4 -0.00302 0.00062 -0.00708
O5 0.00209 -0.01003 -0.00587
O6 0.00884 0.00618 -0.00702
O7 -0.00195 0.00010 0.00540
O8 -0.00002 0.00141 0.00483
O9 0.00047 -0.00157 0.00387
O10 0.00091 0.00114 -0.01083
O11 0.00656 -0.00696 -0.01080
O12 -0.00348 0.00105 -0.01159
O13 0.00110 -0.00085 0.00406
O14 -0.00055 0.00064 0.00290
O15 -0.00017 -0.00135 0.00244
O16 -0.00291 0.00936 -0.01014
O17 -0.00154 -0.00185 -0.01103
O18 0.00693 -0.00194 -0.00947
O19 -0.00055 -0.00048 0.00358
O20 0.00182 0.00078 0.00592
O21 0.00044 0.00115 0.00363
O22 0.01014 0.00474 -0.00711
O23 -0.00124 -0.00597 -0.00678
O24 -0.00243 0.00295 -0.00553
O25 0.00022 0.00269 0.00156
O26 -0.00235 0.00220 0.01127
O27 0.00049 -0.00022 0.00258
O28 -0.00035 0.04908 -0.09593
O29 -0.05501 -0.02119 -0.11024
O30 0.01840 -0.01827 -0.07744
O31 -0.00145 -0.00049 0.00740
O32 -0.00010 -0.00010 0.00463
O33 0.00090 -0.00122 0.00724
O34 -0.01528 0.05705 -0.09696
O35 0.03940 -0.01665 -0.08222
O36 -0.03176 -0.02191 -0.07017
K1 0.00393 -0.00468 -0.00636
K2 -0.00073 0.00069 0.00004
K3 -0.00053 -0.00059 0.00159
K4 -0.00387 0.00514 -0.00326
K5 0.00435 0.00333 -0.00708
K6 0.00238 -0.00007 -0.01909
K7 0.00643 0.00303 -0.00793
K8 -0.00881 0.00195 -0.00983
Sb1 0.01567 -0.03762 0.07288
Sb2 0.00176 0.00193 -0.00822
Sb3 -0.00462 0.00371 0.02127
Sb4 0.00251 0.00314 -0.01083
Sb5 -0.02967 0.01170 0.06262
Sb6 -0.00139 -0.00026 -0.00767
Sb7 -0.00374 -0.00491 0.02384
Sb8 0.00011 -0.00057 -0.00639
Sb9 -0.02870 0.02327 0.06612
Sb10 -0.00094 -0.00448 -0.00813
Sb11 0.07338 -0.02461 0.43950
Sb12 0.00091 0.00024 -0.00582
Au1 -0.00122 0.00083 -0.00163
Au2 -0.00082 -0.00375 -0.02878
Tl1 0.00094 -0.00358 0.00313
Tl2 0.00138 -0.00142 -0.00635

Sb12 moved by 0.01500 0.00000 0.00000
O1 0.03138 -0.01399 0.00674
O2 -0.00198 0.00616 0.00090
O3 -0.01001 0.00315 0.00348
O4 -0.00048 0.00050 -0.00069
O5 -0.00006 0.00044 0.00027
O6 0.00034 0.00003 -0.00147
O7 0.00448 0.01276 0.00068
O8 0.07598 -0.02620 0.04861
O9 -0.00967 0.00394 -0.00091
O10 -0.00315 -0.00033 -0.00136
O11 -0.00023 0.00050 0.00023
O12 0.00026 0.00133 -0.00020
O13 0.00462 -0.01255 -0.00037
O14 0.08555 0.03653 -0.05267
O15 -0.01100 -0.00600 -0.00016
O16 0.00090 -0.00039 -0.00150
O17 0.00013 0.00001 -0.00260
O18 -0.00237 0.00023 0.00073
O19 0.04403 0.01838 0.00413
O20 -0.00253 -0.00747 -0.00239
O21 -0.01019 -0.00335 -0.00391
O22 0.00171 0.00072 0.00101
O23 0.00159 -0.00030 -0.00191
O24 0.00007 0.00029 0.00197
O25 -0.01716 0.00799 -0.00596
O26 -0.01594 -0.01572 -0.00587
O27 0.12545 -0.03950 0.06012
O28 -0.00117 -0.00163 0.00181
O29 -0.00033 -0.00058 0.00031
O30 0.00025 -0.00100 -0.00248
O31 -0.01778 -0.00995 0.00190
O32 -0.02024 0.01682 0.00349
O33 0.08970 0.02491 -0.04556
O34 0.00064 -0.00035 0.00201
O35 -0.00045 0.00009 0.00375
O36 0.00155 0.00012 -0.00306
K1 0.00151 -0.00018 -0.00266
K2 -0.00197 -0.00578 -0.00054
K3 0.00816 0.00044 0.01030
K4 -0.00043 0.00201 -0.00269
K5 -0.00766 -0.00053 -0.00292
K6 -0.00194 0.00619 0.00017
K7 -0.00018 -0.00117 -0.00174
K8 0.00210 0.00114 -0.00331
Sb1 -0.00047 -0.00048 -0.00180
Sb2 0.01217 -0.06802 -0.02234
Sb3 0.00050 -0.00300 0.00064
Sb4 0.02148 0.01727 0.00158
Sb5 0.00281 0.00215 -0.00304
Sb6 0.01506 0.07899 0.02287
Sb7 0.00026 0.00004 0.00190
Sb8 0.02354 -0.01791 0.00210
Sb9 -0.00380 -0.00093 -0.00078
Sb10 0.15821 0.00045 0.00244
Sb11 0.00151 0.00220 -0.00152
Sb12 -0.59379 -0.00562 -0.01168
Au1 -0.00020 0.00183 -0.00518
Au2 -0.00095 0.00042 0.00537
Tl1 0.00616 -0.00265 0.01831
Tl2 0.01403 -0.00240 -0.01454

Sb12 moved by -0.01500 0.00000 0.00000
O1 -0.03416 0.01017 -0.00620
O2 0.00194 -0.00707 -0.00138
O3 0.00909 -0.00328 -0.00425
O4 0.00015 -0.00122 -0.00029
O5 0.00063 -0.00172 -0.00057
O6 -0.00067 0.00028 -0.00008
O7 -0.00398 -0.01419 0.00014
O8 -0.07866 0.03203 -0.05035
O9 0.00985 -0.00543 0.00090
O10 0.00369 0.00176 0.00130
O11 0.00048 -0.00026 -0.00111
O12 -0.00005 -0.00139 0.00288
O13 -0.00408 0.01280 -0.00102
O14 -0.08959 -0.04083 0.05671
O15 0.00961 0.00402 -0.00130
O16 0.00017 0.00073 0.00161
O17 -0.00113 0.00037 -0.00053
O18 0.00080 0.00002 -0.00006
O19 -0.04370 -0.01913 -0.00396
O20 0.00183 0.00781 0.00129
O21 0.01117 0.00508 0.00349
O22 0.00187 0.00135 -0.00305
O23 -0.00236 0.00088 0.00039
O24 0.00088 0.00006 -0.00071
O25 0.01734 -0.00556 0.00273
O26 0.01426 0.01639 0.00825
O27 -0.11690 0.03480 -0.05494
O28 -0.00098 -0.00009 -0.00300
O29 0.00021 0.00068 -0.00107
O30 -0.00190 -0.00047 -0.00163
O31 0.01644 0.00906 0.00080
O32 0.01911 -0.01854 -0.00132
O33 -0.08260 -0.02070 0.04273
O34 -0.00028 0.00018 0.00093
O35 0.00192 -0.00099 -0.00068
O36 -0.00052 0.00086 0.00039
K1 -0.00044 0.00041 -0.00295
K2 0.00159 0.00686 0.00632
K3 -0.00904 -0.00126 -0.00344
K4 -0.00069 -0.00239 0.00457
K5 0.00703 -0.00036 -0.00337
K6 0.00264 -0.00689 0.00700
K7 0.00040 0.00200 0.00017
K8 -0.00173 0.00005 -0.00361
Sb1 0.00266 -0.00165 -0.00399
Sb2 -0.01050 0.06858 0.02195
Sb3 -0.00050 0.00110 -0.00088
Sb4 -0.02009 -0.01871 -0.00130
Sb5 -0.00370 0.00033 0.00212
Sb6 -0.01564 -0.07876 -0.02206
Sb7 0.00096 -0.00286 0.00146
Sb8 -0.02433 0.01976 -0.00025
Sb9 0.00166 0.00121 -0.00181
Sb10 -0.15271 -0.00128 0.00128
Sb11 -0.00057 -0.00059 0.00052
Sb12 0.58219 0.00973 0.01356
Au1 -0.00108 -0.00046 0.00594
Au2 0.00185 -0.00021 -0.00533
Tl1 -0.00635 0.00245 -0.01319
Tl2 -0.01347 0.00450 0.01032

Sb12 moved by 0.00745 0.01302 0.00000
O1 0.00812 0.07271 0.03301
O2 -0.00046 -0.00998 -0.00006
O3 0.01256 -0.00236 -0.00147
O4 0.00053 -0.00187 -0.00167
O5 0.00085 0.00033 -0.00045
O6 0.00030 0.00009 -0.00359
O7 -0.00114 -0.01053 0.00242
O8 0.00470 0.04580 -0.00522
O9 0.00567 -0.00628 0.00056
O10 -0.00054 0.00022 0.00005
O11 -0.00022 -0.00161 -0.00054
O12 0.00039 -0.00055 0.00005
O13 0.00612 -0.02406 0.00304
O14 0.07190 0.07810 -0.04692
O15 -0.01581 -0.01059 0.00158
O16 0.00006 0.00101 -0.00150
O17 -0.00101 0.00135 -0.00397
O18 -0.00062 0.00074 0.00048
O19 0.03013 0.10031 0.05770
O20 -0.00183 -0.01844 -0.00339
O21 -0.02399 -0.00664 -0.00344
O22 -0.00020 0.00199 -0.00925
O23 -0.00032 0.00193 -0.00114
O24 0.00140 0.00146 0.00149
O25 -0.00626 0.00298 -0.00235
O26 -0.00825 -0.00569 -0.00263
O27 0.03485 0.02544 -0.00156
O28 -0.00135 -0.00102 0.00133
O29 -0.00086 -0.00114 -0.00022
O30 -0.00089 -0.00145 -0.00186
O31 -0.01050 -0.00802 0.00132
O32 -0.01061 0.00986 0.00057
O33 0.05914 0.05506 -0.04870
O34 0.00038 -0.00069 0.00200
O35 -0.00009 0.00062 0.00381
O36 -0.00075 0.00006 -0.00225
K1 0.00136 0.00087 -0.00226
K2 -0.00724 0.00120 0.00724
K3 0.00414 -0.00512 0.00725
K4 0.00092 0.00256 -0.00449
K5 -0.00393 -0.00696 -0.00286
K6 0.00372 0.00767 -0.00245
K7 -0.00260 0.00138 -0.00093
K8 0.00044 0.00265 -0.00281
Sb1 0.00137 -0.00064 -0.00058
Sb2 -0.05111 0.04604 -0.02188
Sb3 -0.00169 0.00043 0.00171
Sb4 -0.00422 0.02896 0.00165
Sb5 -0.00009 0.00041 -0.00278
Sb6 0.07495 0.12935 -0.00087
Sb7 -0.00105 -0.00804 0.00432
Sb8 0.02839 0.01017 0.00090
Sb9 0.00076 0.00419 0.00157
Sb10 0.07870 -0.02610 0.02425
Sb11 0.00320 0.00253 -0.00091
Sb12 -0.29497 -0.46942 0.00736
Au1 0.00500 -0.00090 0.02496
Au2 0.00081 0.00043 0.00262
Tl1 0.00163 -0.00125 0.00542
Tl2 0.01012 -0.00950 -0.01365

Sb12 moved by -0.00745 -0.01302 0.00000
O1 -0.01222 -0.07136 -0.02864
O2 0.00046 0.00904 -0.00043
O3 -0.01354 0.00237 0.00072
O4 -0.00086 0.00114 0.00069
O5 -0.00029 -0.00162 0.00014
O6 -0.00064 0.00022 0.00204
O7 0.00172 0.00899 -0.00159
O8 -0.00403 -0.04420 0.00747
O9 -0.00548 0.00484 -0.00058
O10 0.00108 0.00120 -0.00010
O11 0.00048 0.00186 -0.00035
O12 -0.00019 0.00049 0.00264
O13 -0.00560 0.02456 -0.00444
O14 -0.07851 -0.08293 0.05258
O15 0.01450 0.00856 -0.00306
O16 0.00102 -0.00068 0.00160
O17 0.00002 -0.00096 0.00083
O18 -0.00094 -0.00049 0.00018
O19 -0.03158 -0.10963 -0.06465
O20 0.00111 0.01883 0.00234
O21 0.02512 0.00834 0.00303
O22 0.00376 0.00006 0.00719
O23 -0.00046 -0.00135 -0.00039
O24 -0.00044 -0.00112 -0.00021
O25 0.00647 -0.00060 -0.00084
O26 0.00662 0.00650 0.00503
O27 -0.03655 -0.02607 -0.00076
O28 -0.00081 -0.00069 -0.00252
O29 0.00074 0.00123 -0.00053
O30 -0.00075 -0.00001 -0.00224
O31 0.00915 0.00723 0.00137
O32 0.00968 -0.01170 0.00158
O33 -0.05397 -0.05231 0.04751
O34 -0.00002 0.00054 0.00093
O35 0.00155 -0.00151 -0.00073
O36 0.00177 0.00093 -0.00043
K1 -0.00030 -0.00062 -0.00335
K2 0.00690 -0.00007 -0.00144
K3 -0.00500 0.00432 -0.00031
K4 -0.00205 -0.00294 0.00640
K5 0.00330 0.00607 -0.00342
K6 -0.00298 -0.00836 0.00953
K7 0.00283 -0.00056 -0.00064
K8 -0.00007 -0.00148 -0.00411
Sb1 0.00082 -0.00149 -0.00521
Sb2 0.05196 -0.04589 0.02146
Sb3 0.00170 -0.00231 -0.00194
Sb4 0.00574 -0.03073 -0.00138
Sb5 -0.00079 0.00207 0.00184
Sb6 -0.07738 -0.13109 0.00161
Sb7 0.00225 0.00521 -0.00095
Sb8 -0.02940 -0.00806 0.00093
Sb9 -0.00289 -0.00391 -0.00416
Sb10 -0.07598 0.02468 -0.02043
Sb11 -0.00226 -0.00093 -0.00010
Sb12 0.30272 0.48160 -0.00205
Au1 -0.00630 0.00237 -0.02402
Au2 0.00010 -0.00021 -0.00259
Tl1 -0.00183 0.00105 -0.00035
Tl2 -0.00950 0.01163 0.00930

Sb12 moved by 0.00335 -0.00012 0.01462
O1 0.01538 0.02928 0.07192
O2 0.00069 -0.00517 0.00666
O3 0.00010 0.00024 0.01165
O4 0.00059 -0.00080 -0.00421
O5 0.00066 -0.00023 -0.00404
O6 -0.00006 -0.00207 -0.00635
O7 0.00357 0.01035 0.00946
O8 0.05663 -0.02433 0.09856
O9 -0.00769 0.00500 0.00594
O10 -0.00122 0.00074 -0.00423
O11 0.00046 -0.00081 -0.00341
O12 0.00040 0.00001 -0.00283
O13 -0.00074 0.00130 0.00959
O14 -0.03172 -0.01502 0.08003
O15 0.00299 0.00293 0.00553
O16 0.00036 0.00026 -0.00444
O17 -0.00271 0.00170 -0.00838
O18 -0.00083 -0.00034 -0.00332
O19 0.00635 0.05483 0.10205
O20 -0.00202 -0.00947 0.00510
O21 -0.00832 -0.00091 0.00905
O22 -0.00007 0.00110 -0.00918
O23 -0.00001 0.00152 -0.00477
O24 0.00126 0.00020 -0.00251
O25 -0.01018 0.00589 0.00297
O26 -0.00799 -0.00748 0.00987
O27 0.08257 -0.04676 0.10549
O28 0.00090 0.00003 -0.00549
O29 -0.00047 0.00028 -0.00360
O30 -0.00119 -0.00074 -0.00590
O31 0.00434 0.00114 0.00764
O32 -0.00133 -0.00123 0.01246
O33 -0.01029 -0.02390 0.08511
O34 -0.00023 0.00002 -0.00103
O35 0.00148 -0.00062 -0.00212
O36 -0.00059 -0.00030 -0.00528
K1 0.00078 -0.00005 -0.00107
K2 -0.00499 0.00462 0.00679
K3 0.00798 0.00071 0.00919
K4 -0.00118 -0.00143 0.00283
K5 -0.00155 -0.00094 0.01841
K6 -0.00257 -0.00503 0.00727
K7 -0.00120 0.00044 -0.00021
K8 0.00050 0.00083 -0.00064
Sb1 0.00194 -0.00134 0.00498
Sb2 -0.01473 -0.03175 -0.07194
Sb3 -0.00165 -0.00032 0.00762
Sb4 0.00636 0.00422 -0.02131
Sb5 -0.00178 0.00215 0.00668
Sb6 0.02732 0.00853 -0.06358
Sb7 0.00066 -0.00424 0.01166
Sb8 0.00484 -0.00459 -0.02107
Sb9 0.00097 0.00181 0.00848
Sb10 0.02629 0.02456 -0.06648
Sb11 0.00170 0.00074 0.00694
Sb12 -0.14438 0.01659 -0.44155
Au1 0.00196 0.00648 0.02152
Au2 0.00221 0.00071 0.00179
Tl1 0.00551 -0.00280 0.01474
Tl2 -0.00606 0.00350 0.00101

Sb12 moved by -0.00335 0.00012 -0.01462
O1 -0.01887 -0.02988 -0.06984
O2 -0.00071 0.00423 -0.00711
O3 -0.00108 -0.00029 -0.01238
O4 -0.00092 0.00007 0.00321
O5 -0.00011 -0.00105 0.00373
O6 -0.00028 0.00242 0.00483
O7 -0.00306 -0.01185 -0.00867
O8 -0.06088 0.03094 -0.10025
O9 0.00790 -0.00648 -0.00598
O10 0.00174 0.00067 0.00418
O11 -0.00021 0.00104 0.00252
O12 -0.00019 -0.00006 0.00552
O13 0.00131 -0.00105 -0.01097
O14 0.03069 0.01408 -0.08027
O15 -0.00436 -0.00493 -0.00696
O16 0.00074 0.00010 0.00454
O17 0.00173 -0.00133 0.00527
O18 -0.00072 0.00059 0.00397
O19 -0.00725 -0.06133 -0.10534
O20 0.00133 0.00982 -0.00622
O21 0.00929 0.00256 -0.00952
O22 0.00364 0.00094 0.00708
O23 -0.00078 -0.00092 0.00325
O24 -0.00029 0.00015 0.00378
O25 0.01038 -0.00350 -0.00611
O26 0.00642 0.00825 -0.00737
O27 -0.07580 0.04313 -0.10360
O28 -0.00309 -0.00177 0.00432
O29 0.00036 -0.00017 0.00283
O30 -0.00047 -0.00074 0.00179
O31 -0.00568 -0.00197 -0.00497
O32 0.00037 -0.00062 -0.01030
O33 0.01257 0.02601 -0.08310
O34 0.00059 -0.00017 0.00397
O35 -0.00002 -0.00027 0.00523
O36 0.00159 0.00129 0.00263
K1 0.00029 0.00029 -0.00450
K2 0.00468 -0.00356 -0.00095
K3 -0.00894 -0.00154 -0.00223
K4 0.00004 0.00104 -0.00097
K5 0.00095 0.00006 -0.02519
K6 0.00332 0.00436 -0.00005
K7 0.00140 0.00039 -0.00140
K8 -0.00013 0.00035 -0.00624
Sb1 0.00022 -0.00083 -0.01077
Sb2 0.01619 0.03187 0.07169
Sb3 0.00167 -0.00156 -0.00785
Sb4 -0.00498 -0.00579 0.02165
Sb5 0.00090 0.00032 -0.00763
Sb6 -0.02805 -0.00747 0.06458
Sb7 0.00050 0.00136 -0.00826
Sb8 -0.00566 0.00663 0.02284
Sb9 -0.00304 -0.00148 -0.01105
Sb10 -0.02404 -0.02545 0.07012
Sb11 -0.00075 0.00089 -0.00796
Sb12 0.14311 -0.01352 0.44799
Au1 -0.00326 -0.00495 -0.02053
Au2 -0.00129 -0.00050 -0.00185
Tl1 -0.00564 0.00259 -0.00965
Tl2 0.00663 -0.00139 -0.00544

Au1 moved by 0.01500 0.00000 0.00000
O1 0.02218 -0.01152 0.00158
O2 -0.00003 -0.00022 -0.00027
O3 0.00027 -0.00029 0.00012
O4 -0.00045 -0.00002 -0.00062
O5 0.00035 -0.00051 -0.00026
O6 -0.00015 0.00015 -0.00088
O7 -0.00004 -0.00034 0.00026
O8 -0.00136 0.00248 0.00313
O9 -0.00006 -0.00073 0.00003
O10 0.00041 0.00085 -0.00026
O11 0.00020 0.00046 -0.00075
O12 -0.00002 0.00020 0.00131
O13 0.00025 -0.00003 -0.00046
O14 -0.00011 -0.00055 -0.00026
O15 -0.00082 -0.00112 -0.00035
O16 0.00045 0.00002 -0.00020
O17 -0.00100 -0.00177 0.00252
O18 -0.00018 0.00082 -0.00042
O19 -0.00016 -0.00081 -0.00032
O20 -0.00034 0.00025 -0.00044
O21 0.00042 0.00077 -0.00003
O22 0.02604 0.00955 0.00593
O23 -0.00017 0.00004 -0.00098
O24 0.00071 0.00060 0.00065
O25 0.00088 0.00163 -0.00052
O26 0.00061 0.00037 -0.00082
O27 0.00078 -0.00113 -0.00090
O28 -0.00085 -0.00102 -0.00061
O29 -0.00003 0.00008 -0.00051
O30 -0.00087 -0.00053 -0.00198
O31 -0.00059 -0.00052 0.00134
O32 -0.00021 -0.00089 0.00149
O33 0.00165 -0.00016 0.00059
O34 0.00018 -0.00005 0.00115
O35 0.00056 -0.00047 0.00137
O36 0.00230 0.00105 0.00174
K1 0.00054 0.00005 -0.00273
K2 -0.00017 0.00060 0.00296
K3 -0.00033 -0.00039 0.00345
K4 -0.00047 -0.00014 0.00095
K5 -0.00036 -0.00037 -0.00312
K6 0.00025 -0.00049 0.00380
K7 0.00443 -0.00267 -0.00077
K8 0.00021 0.00065 -0.00331
Sb1 0.00120 -0.00105 -0.00255
Sb2 0.00410 -0.00050 0.00372
Sb3 -0.00018 -0.00113 0.00025
Sb4 0.00085 -0.00073 -0.00039
Sb5 -0.00077 0.00124 -0.00066
Sb6 -0.00007 0.00110 0.00035
Sb7 0.00265 -0.00403 0.00286
Sb8 -0.00078 0.00029 0.00028
Sb9 -0.00052 -0.00141 0.00358
Sb10 0.00010 -0.00025 0.00052
Sb11 0.00032 0.00074 0.00017
Sb12 0.00053 0.00728 0.00471
Au1 -0.06920 0.00365 -0.02249
Au2 0.00592 0.00048 -0.00169
Tl1 -0.00040 -0.00077 0.00265
Tl2 0.00133 0.00125 -0.00390

Au1 moved by -0.01500 0.00000 0.00000
O1 -0.02540 0.00835 -0.00058
O2 0.00001 -0.00075 -0.00017
O3 -0.00121 0.00027 -0.00091
O4 0.00012 -0.00065 -0.00036
O5 0.00021 -0.00076 -0.00006
O6 -0.00019 0.00016 -0.00067
O7 0.00051 -0.00112 0.00059
O8 0.00170 -0.00036 -0.00137
O9 0.00029 -0.00078 -0.00005
O10 0.00012 0.00057 0.00020
O11 0.00006 -0.00020 -0.00016
O12 0.00022 -0.00026 0.00136
O13 0.00027 0.00033 -0.00097
O14 0.00051 0.00050 -0.00035
O15 -0.00050 -0.00085 -0.00106
O16 0.00064 0.00031 0.00029
O17 0.00014 0.00211 -0.00554
O18 -0.00142 -0.00059 0.00107
O19 0.00004 -0.00055 0.00002
O20 -0.00032 0.00015 -0.00065
O21 0.00060 0.00085 -0.00034
O22 -0.02278 -0.00758 -0.00809
O23 -0.00060 0.00050 -0.00056
O24 0.00022 -0.00027 0.00060
O25 -0.00074 0.00078 -0.00265
O26 -0.00214 0.00036 0.00321
O27 -0.00140 0.00047 -0.00087
O28 -0.00131 -0.00069 -0.00060
O29 -0.00008 0.00002 -0.00027
O30 -0.00077 -0.00094 -0.00215
O31 -0.00083 -0.00033 0.00135
O32 -0.00080 -0.00087 0.00072
O33 -0.00084 0.00170 0.00211
O34 0.00017 -0.00012 0.00177
O35 0.00090 -0.00041 0.00168
O36 -0.00127 -0.00006 -0.00438
K1 0.00053 0.00018 -0.00286
K2 -0.00018 0.00050 0.00285
K3 -0.00050 -0.00045 0.00351
K4 -0.00065 -0.00023 0.00094
K5 -0.00028 -0.00052 -0.00323
K6 0.00045 -0.00023 0.00339
K7 -0.00438 0.00366 -0.00081
K8 0.00017 0.00053 -0.00361
Sb1 0.00098 -0.00106 -0.00321
Sb2 -0.00243 0.00048 -0.00418
Sb3 0.00019 -0.00079 -0.00044
Sb4 0.00054 -0.00084 0.00069
Sb5 -0.00010 0.00122 -0.00022
Sb6 -0.00078 -0.00019 0.00047
Sb7 -0.00136 0.00141 0.00048
Sb8 -0.00004 0.00171 0.00142
Sb9 -0.00184 0.00161 -0.00611
Sb10 0.00220 -0.00064 0.00328
Sb11 0.00062 0.00089 -0.00111
Sb12 -0.00034 -0.00522 -0.00054
Au1 0.06787 -0.00244 0.02347
Au2 -0.00420 -0.00020 0.00164
Tl1 0.00023 0.00053 0.00249
Tl2 -0.00085 0.00082 -0.00047

Au1 moved by 0.00745 0.01302 0.00000
O1 0.00128 0.02722 -0.00392
O2 0.00013 0.00031 0.00073
O3 -0.00043 0.00003 -0.00029
O4 -0.00013 0.00124 0.00002
O5 0.00038 -0.00040 -0.00030
O6 -0.00023 0.00018 -0.00093
O7 0.00004 0.00079 -0.00027
O8 0.00110 -0.00054 0.00413
O9 0.00007 -0.00084 -0.00012
O10 0.00027 0.00068 -0.00026
O11 0.00022 0.00103 -0.00184
O12 0.00036 -0.00011 0.00092
O13 0.00010 0.00008 -0.00064
O14 0.00004 0.00045 -0.00026
O15 -0.00112 -0.00148 -0.00001
O16 0.00038 0.00006 -0.00001
O17 -0.00208 -0.00349 -0.00078
O18 0.00005 0.00062 -0.00023
O19 -0.00010 -0.00077 -0.00028
O20 -0.00040 0.00023 -0.00044
O21 0.00056 0.00076 0.00019
O22 0.02224 0.03928 0.00128
O23 -0.00018 0.00031 -0.00067
O24 0.00086 0.00078 0.00070
O25 0.00071 0.00141 -0.00081
O26 0.00001 0.00032 0.00002
O27 0.00013 -0.00025 -0.00100
O28 -0.00093 -0.00102 -0.00050
O29 -0.00004 0.00005 -0.00043
O30 -0.00090 -0.00071 -0.00196
O31 -0.00072 -0.00055 0.00129
O32 -0.00036 -0.00071 0.00142
O33 0.00027 0.00064 0.00117
O34 0.00017 -0.00009 0.00135
O35 0.00054 -0.00043 0.00152
O36 0.00169 0.00086 0.00021
K1 0.00050 0.00003 -0.00276
K2 -0.00014 0.00051 0.00285
K3 -0.00040 -0.00047 0.00343
K4 -0.00033 -0.00013 0.00102
K5 -0.00032 -0.00048 -0.00325
K6 0.00025 -0.00033 0.00371
K7 -0.00085 0.00048 -0.00077
K8 0.00027 0.00071 -0.00352
Sb1 0.00085 -0.00072 -0.00268
Sb2 0.00573 -0.00111 0.00129
Sb3 -0.00029 -0.00125 0.00116
Sb4 0.00101 -0.00076 0.00002
Sb5 -0.00049 0.00122 -0.00097
Sb6 0.00032 0.00116 0.00019
Sb7 0.00138 -0.00384 -0.00162
Sb8 -0.00086 0.00060 -0.00061
Sb9 -0.00491 -0.00271 0.00238
Sb10 0.00035 -0.00062 0.00178
Sb11 0.00041 0.00079 -0.00030
Sb12 0.00138 0.00198 0.00818
Au1 -0.03200 -0.06295 -0.00702
Au2 0.00325 0.00081 -0.00083
Tl1 -0.00070 -0.00023 0.00273
Tl2 0.00159 0.00135 -0.00337

Au1 moved by -0.00745 -0.01302 0.00000
O1 -0.00452 -0.03043 0.00484
O2 -0.00013 -0.00127 -0.00115
O3 -0.00051 -0.00006 -0.00047
O4 -0.00019 -0.00192 -0.00101
O5 0.00018 -0.00088 -0.00003
O6 -0.00011 0.00013 -0.00062
O7 0.00044 -0.00225 0.00113
O8 -0.00076 0.00263 -0.00238
O9 0.00016 -0.00067 0.00010
O10 0.00027 0.00074 0.00019
O11 0.00004 -0.00078 0.00091
O12 -0.00014 0.00006 0.00174
O13 0.00041 0.00023 -0.00079
O14 0.00035 -0.00050 -0.00036
O15 -0.00022 -0.00049 -0.00139
O16 0.00071 0.00027 0.00010
O17 0.00119 0.00382 -0.00219
O18 -0.00166 -0.00041 0.00088
O19 -0.00003 -0.00060 -0.00001
O20 -0.00027 0.00018 -0.00065
O21 0.00045 0.00085 -0.00056
O22 -0.01878 -0.03731 -0.00325
O23 -0.00060 0.00024 -0.00087
O24 0.00010 -0.00047 0.00055
O25 -0.00055 0.00100 -0.00235
O26 -0.00156 0.00041 0.00240
O27 -0.00076 -0.00042 -0.00078
O28 -0.00123 -0.00070 -0.00071
O29 -0.00008 0.00004 -0.00035
O30 -0.00074 -0.00075 -0.00217
O31 -0.00069 -0.00029 0.00140
O32 -0.00064 -0.00106 0.00080
O33 0.00056 0.00087 0.00150
O34 0.00019 -0.00007 0.00157
O35 0.00092 -0.00047 0.00154
O36 -0.00064 0.00013 -0.00291
K1 0.00057 0.00021 -0.00283
K2 -0.00021 0.00059 0.00296
K3 -0.00043 -0.00036 0.00354
K4 -0.00079 -0.00026 0.00086
K5 -0.00031 -0.00040 -0.00310
K6 0.00045 -0.00039 0.00349
K7 0.00107 0.00034 -0.00080
K8 0.00011 0.00047 -0.00340
Sb1 0.00132 -0.00141 -0.00307
Sb2 -0.00411 0.00096 -0.00165
Sb3 0.00026 -0.00064 -0.00133
Sb4 0.00038 -0.00084 0.00032
Sb5 -0.00039 0.00129 0.00010
Sb6 -0.00114 -0.00029 0.00059
Sb7 -0.00005 0.00130 0.00504
Sb8 0.00003 0.00141 0.00229
Sb9 0.00260 0.00272 -0.00495
Sb10 0.00191 -0.00023 0.00204
Sb11 0.00053 0.00082 -0.00067
Sb12 -0.00105 0.00018 -0.00409
Au1 0.03081 0.06459 0.00779
Au2 -0.00214 -0.00060 0.00082
Tl1 0.00053 0.00002 0.00239
Tl2 -0.00111 0.00076 -0.00101

Au1 moved by 0.00335 -0.00012 0.01462
O1 0.00848 -0.00880 0.16134
O2 -0.00064 0.00411 -0.00007
O3 -0.00591 0.00026 0.00045
O4 0.00004 -0.00358 -0.00335
O5 0.00076 -0.00097 -0.00123
O6 -0.00017 -0.00019 -0.00216
O7 0.00034 0.00273 -0.00236
O8 -0.00493 -0.00166 -0.00987
O9 -0.00189 0.00001 -0.00176
O10 0.00154 0.00014 0.00110
O11 -0.00066 -0.00432 -0.00062
O12 0.00079 -0.00119 0.00212
O13 0.00006 -0.00022 -0.00012
O14 -0.00212 -0.00497 0.00028
O15 -0.00014 -0.00010 -0.00031
O16 0.00052 0.00204 -0.00184
O17 -0.00559 0.00284 -0.01219
O18 0.00228 0.00179 -0.00253
O19 -0.00003 -0.00255 -0.00186
O20 -0.00029 -0.00014 -0.00156
O21 0.00041 0.00127 -0.00147
O22 0.00733 -0.00045 0.17451
O23 -0.00278 0.00582 -0.00078
O24 0.00449 0.00273 0.00167
O25 0.00104 0.00242 0.00047
O26 -0.00012 0.00062 0.00326
O27 0.00459 -0.00316 0.00017
O28 -0.00055 -0.00105 -0.00175
O29 -0.00005 0.00031 -0.00155
O30 -0.00292 -0.00114 -0.00303
O31 -0.00053 -0.00045 0.00057
O32 0.00007 -0.00046 0.00025
O33 0.00359 -0.00102 -0.00140
O34 0.00013 0.00038 0.00188
O35 0.00176 -0.00033 0.00233
O36 -0.00432 0.00009 0.00244
K1 0.00062 -0.00013 -0.00020
K2 -0.00010 0.00076 0.00550
K3 0.00003 -0.00040 0.00663
K4 -0.00035 -0.00016 -0.00195
K5 0.00008 -0.00042 0.00006
K6 -0.00027 -0.00065 0.00659
K7 0.00072 -0.00015 -0.00463
K8 -0.00034 0.00091 -0.00047
Sb1 0.00132 -0.00393 -0.00044
Sb2 0.02388 -0.01916 0.02030
Sb3 -0.00241 0.00415 0.00112
Sb4 0.00351 -0.00111 0.00184
Sb5 -0.00572 0.00081 0.00004
Sb6 -0.00038 0.00331 0.00278
Sb7 -0.00500 -0.03185 0.02331
Sb8 -0.00218 -0.00481 0.00156
Sb9 0.02361 0.01984 0.02172
Sb10 -0.00473 -0.00031 0.00205
Sb11 0.00178 0.00138 0.00147
Sb12 -0.00518 0.03280 0.02485
Au1 -0.03815 0.00668 -0.39362
Au2 0.00273 -0.00050 -0.00741
Tl1 0.00010 0.00026 -0.00334
Tl2 0.00183 0.00191 -0.00879

Au1 moved by -0.00335 0.00012 -0.01462
O1 -0.01243 0.00598 -0.17593
O2 0.00064 -0.00507 -0.00038
O3 0.00499 -0.00028 -0.00123
O4 -0.00039 0.00290 0.00237
O5 -0.00020 -0.00031 0.00092
O6 -0.00017 0.00050 0.00060
O7 0.00014 -0.00420 0.00321
O8 0.00532 0.00381 0.01166
O9 0.00214 -0.00152 0.00174
O10 -0.00102 0.00128 -0.00115
O11 0.00089 0.00461 -0.00028
O12 -0.00058 0.00112 0.00055
O13 0.00046 0.00053 -0.00132
O14 0.00252 0.00492 -0.00091
O15 -0.00119 -0.00188 -0.00111
O16 0.00056 -0.00169 0.00191
O17 0.00465 -0.00252 0.00919
O18 -0.00389 -0.00154 0.00320
O19 -0.00008 0.00120 0.00157
O20 -0.00038 0.00055 0.00047
O21 0.00060 0.00034 0.00110
O22 -0.00362 0.00206 -0.16138
O23 0.00202 -0.00525 -0.00078
O24 -0.00354 -0.00239 -0.00042
O25 -0.00092 -0.00003 -0.00367
O26 -0.00144 0.00011 -0.00088
O27 -0.00521 0.00252 -0.00194
O28 -0.00160 -0.00067 0.00055
O29 -0.00006 -0.00021 0.00078
O30 0.00127 -0.00032 -0.00108
O31 -0.00088 -0.00040 0.00211
O32 -0.00108 -0.00131 0.00195
O33 -0.00276 0.00257 0.00407
O34 0.00023 -0.00054 0.00104
O35 -0.00027 -0.00057 0.00074
O36 0.00536 0.00088 -0.00512
K1 0.00045 0.00037 -0.00539
K2 -0.00025 0.00035 0.00030
K3 -0.00087 -0.00043 0.00034
K4 -0.00077 -0.00022 0.00383
K5 -0.00072 -0.00046 -0.00642
K6 0.00097 -0.00007 0.00059
K7 -0.00053 0.00099 0.00305
K8 0.00072 0.00026 -0.00644
Sb1 0.00085 0.00180 -0.00531
Sb2 -0.02265 0.01935 -0.02118
Sb3 0.00243 -0.00602 -0.00131
Sb4 -0.00214 -0.00051 -0.00150
Sb5 0.00481 0.00166 -0.00094
Sb6 -0.00046 -0.00242 -0.00197
Sb7 0.00620 0.02876 -0.01944
Sb8 0.00136 0.00688 0.00014
Sb9 -0.02548 -0.01939 -0.02373
Sb10 0.00708 -0.00056 0.00178
Sb11 -0.00086 0.00023 -0.00244
Sb12 0.00547 -0.03128 -0.02128
Au1 0.03756 -0.00483 0.39490
Au2 -0.00167 0.00070 0.00733
Tl1 -0.00025 -0.00048 0.00845
Tl2 -0.00135 0.00016 0.00445

Au2 moved by 0.01500 0.00000 0.00000
O1 -0.00102 -0.00189 0.00092
O2 -0.00016 -0.00010 -0.00049
O3 -0.00102 0.00015 -0.00064
O4 -0.00034 -0.00040 -0.00033
O5 0.00025 -0.00066 -0.00006
O6 -0.00019 0.00017 -0.00063
O7 0.00018 -0.00067 0.00031
O8 0.00012 0.00101 0.00047
O9 -0.00036 -0.00086 0.00010
O10 0.00033 0.00070 0.00000
O11 0.00027 0.00006 0.00014
O12 0.00013 0.00017 0.00126
O13 0.00038 -0.00067 -0.00051
O14 0.00058 -0.00067 -0.00106
O15 -0.00059 -0.00061 -0.00126
O16 0.00052 0.00022 0.00026
O17 0.00056 0.00081 -0.00177
O18 -0.00052 0.00020 0.00050
O19 0.00020 -0.00081 -0.00039
O20 -0.00036 -0.00053 -0.00004
O21 0.00051 0.00085 -0.00039
O22 0.00296 0.00159 -0.00240
O23 -0.00027 0.00017 -0.00060
O24 0.00008 0.00010 0.00093
O25 -0.00035 0.00206 -0.00188
O26 0.02422 0.00998 -0.00711
O27 0.00130 0.00046 -0.00119
O28 -0.00019 -0.00129 -0.00009
O29 -0.00010 0.00011 -0.00017
O30 -0.00407 -0.00047 -0.00157
O31 -0.00305 -0.00104 0.00069
O32 -0.00060 -0.00051 0.00131
O33 0.00207 0.00170 0.00208
O34 0.00053 0.00015 0.00142
O35 0.00168 -0.00054 0.00178
O36 0.04250 -0.00181 -0.01860
K1 0.00049 0.00010 -0.00294
K2 -0.00012 0.00052 0.00270
K3 -0.00039 -0.00046 0.00337
K4 -0.00127 -0.00044 0.00099
K5 -0.00027 -0.00042 -0.00340
K6 0.00019 -0.00026 0.00322
K7 0.00170 0.00082 -0.00058
K8 0.00020 0.00059 -0.00371
Sb1 0.00117 -0.00085 -0.00326
Sb2 0.00225 -0.00060 0.00081
Sb3 0.00024 -0.00122 -0.00017
Sb4 0.00609 0.00085 -0.00596
Sb5 -0.00045 0.00098 0.00007
Sb6 -0.00165 0.00178 0.00083
Sb7 0.00049 -0.00103 0.00018
Sb8 0.00000 0.00013 0.00100
Sb9 -0.00361 0.00148 -0.00460
Sb10 0.00146 -0.00902 -0.00146
Sb11 -0.00399 -0.00071 0.00166
Sb12 -0.00123 0.00211 0.00416
Au1 0.00407 0.00088 0.00156
Au2 -0.07146 -0.00384 0.03258
Tl1 -0.00148 0.00089 0.00291
Tl2 0.00133 0.00063 -0.00098

Au2 moved by -0.01500 0.00000 0.00000
O1 -0.00204 -0.00129 0.00007
O2 0.00015 -0.00091 0.00005
O3 0.00021 -0.00017 -0.00013
O4 0.00000 -0.00032 -0.00068
O5 0.00031 -0.00062 -0.00027
O6 -0.00015 0.00014 -0.00094
O7 0.00028 -0.00086 0.00058
O8 0.00034 0.00120 0.00149
O9 0.00064 -0.00065 -0.00012
O10 0.00020 0.00071 -0.00008
O11 -0.00006 0.00020 -0.00104
O12 0.00008 -0.00020 0.00137
O13 0.00015 0.00103 -0.00090
O14 -0.00017 0.00068 0.00044
O15 -0.00075 -0.00136 -0.00015
O16 0.00057 0.00013 -0.00018
O17 -0.00161 -0.00045 -0.00140
O18 -0.00104 0.00005 0.00013
O19 -0.00032 -0.00052 0.00009
O20 -0.00031 0.00101 -0.00107
O21 0.00050 0.00076 0.00002
O22 0.00056 0.00049 0.00024
O23 -0.00051 0.00041 -0.00095
O24 0.00088 0.00025 0.00032
O25 0.00052 0.00027 -0.00127
O26 -0.02558 -0.00924 0.00916
O27 -0.00198 -0.00113 -0.00057
O28 -0.00192 -0.00046 -0.00111
O29 0.00000 -0.00001 -0.00061
O30 0.00240 -0.00088 -0.00233
O31 0.00177 0.00011 0.00174
O32 -0.00041 -0.00128 0.00091
O33 -0.00135 -0.00016 0.00061
O34 -0.00013 -0.00028 0.00149
O35 -0.00018 -0.00035 0.00125
O36 -0.04102 0.00287 0.01632
K1 0.00058 0.00013 -0.00265
K2 -0.00023 0.00059 0.00311
K3 -0.00046 -0.00037 0.00360
K4 0.00015 0.00002 0.00089
K5 -0.00036 -0.00046 -0.00296
K6 0.00053 -0.00045 0.00397
K7 -0.00145 0.00007 -0.00100
K8 0.00017 0.00059 -0.00318
Sb1 0.00098 -0.00131 -0.00249
Sb2 -0.00089 0.00073 -0.00128
Sb3 -0.00021 -0.00067 -0.00002
Sb4 -0.00501 -0.00265 0.00628
Sb5 -0.00047 0.00147 -0.00092
Sb6 0.00082 -0.00096 -0.00003
Sb7 0.00072 -0.00185 0.00328
Sb8 -0.00080 0.00195 0.00071
Sb9 0.00188 -0.00120 0.00204
Sb10 0.00100 0.00845 0.00538
Sb11 0.00455 0.00229 -0.00263
Sb12 0.00157 -0.00032 -0.00009
Au1 -0.00605 0.00044 -0.00065
Au2 0.07232 0.00384 -0.03264
Tl1 0.00132 -0.00092 0.00223
Tl2 -0.00073 0.00148 -0.00341

Au2 moved by 0.00745 0.01302 0.00000
O1 -0.00132 -0.00171 0.00055
O2 -0.00003 0.00011 0.00001
O3 0.00010 0.00035 -0.00069
O4 -0.00025 -0.00035 -0.00069
O5 0.00025 -0.00065 -0.00012
O6 -0.00021 0.00001 -0.00096
O7 0.00018 -0.00064 0.00051
O8 0.00022 0.00099 0.00050
O9 0.00004 -0.00076 -0.00022
O10 0.00051 0.00070 0.00035
O11 0.00032 0.00021 -0.00059
O12 0.00000 0.00061 0.00011
O13 0.00041 0.00103 -0.00022
O14 0.00010 -0.00040 -0.00049
O15 -0.00046 -0.00111 -0.00052
O16 0.00057 0.00028 0.00012
O17 0.00089 0.00073 -0.00208
O18 -0.00061 0.00019 0.00048
O19 0.00007 -0.00060 -0.00034
O20 -0.00028 0.00117 -0.00089
O21 0.00043 0.00081 -0.00016
O22 0.00285 0.00130 -0.00114
O23 -0.00056 -0.00008 -0.00042
O24 0.00037 0.00013 0.00093
O25 -0.00038 0.00189 -0.00170
O26 0.01843 0.03720 0.01007
O27 0.00093 0.00021 -0.00090
O28 -0.00132 -0.00092 -0.00069
O29 -0.00006 0.00013 -0.00056
O30 -0.00232 -0.00125 0.00036
O31 -0.00258 -0.00341 0.00136
O32 -0.00060 -0.00086 0.00112
O33 0.00154 0.00124 0.00165
O34 0.00022 0.00022 0.00129
O35 0.00083 -0.00045 0.00195
O36 0.02067 0.01491 -0.00550
K1 0.00052 0.00006 -0.00273
K2 -0.00017 0.00052 0.00298
K3 -0.00044 -0.00046 0.00363
K4 -0.00108 0.00602 0.00125
K5 -0.00029 -0.00049 -0.00299
K6 0.00034 -0.00025 0.00366
K7 0.00088 0.00008 -0.00092
K8 0.00014 0.00061 -0.00334
Sb1 0.00093 -0.00057 -0.00241
Sb2 0.00110 -0.00086 0.00067
Sb3 0.00040 -0.00061 0.00034
Sb4 -0.00107 -0.00332 -0.00233
Sb5 -0.00023 0.00088 -0.00069
Sb6 -0.00066 0.00082 -0.00031
Sb7 0.00021 -0.00139 0.00041
Sb8 -0.00039 0.00078 0.00041
Sb9 -0.00453 0.00361 -0.00035
Sb10 0.00032 -0.00441 0.00377
Sb11 0.00069 0.00217 0.00342
Sb12 -0.00027 0.00169 0.00357
Au1 0.00210 0.00133 0.00043
Au2 -0.03877 -0.07588 -0.01035
Tl1 0.00080 0.01739 0.00151
Tl2 0.00048 0.00111 -0.00208

Au2 moved by -0.00745 -0.01302 0.00000
O1 -0.00173 -0.00149 0.00043
O2 0.00002 -0.00110 -0.00045
O3 -0.00092 -0.00036 -0.00007
O4 -0.00010 -0.00037 -0.00030
O5 0.00031 -0.00063 -0.00021
O6 -0.00013 0.00030 -0.00060
O7 0.00028 -0.00088 0.00038
O8 0.00025 0.00121 0.00145
O9 0.00023 -0.00075 0.00021
O10 0.00000 0.00070 -0.00044
O11 -0.00012 0.00008 -0.00031
O12 0.00020 -0.00064 0.00252
O13 0.00013 -0.00067 -0.00119
O14 0.00031 0.00040 -0.00012
O15 -0.00086 -0.00084 -0.00089
O16 0.00052 0.00007 -0.00004
O17 -0.00193 -0.00037 -0.00108
O18 -0.00094 0.00005 0.00015
O19 -0.00019 -0.00074 0.00004
O20 -0.00038 -0.00069 -0.00021
O21 0.00058 0.00080 -0.00021
O22 0.00067 0.00077 -0.00106
O23 -0.00020 0.00065 -0.00114
O24 0.00059 0.00021 0.00033
O25 0.00053 0.00046 -0.00146
O26 -0.01968 -0.03616 -0.00789
O27 -0.00160 -0.00091 -0.00089
O28 -0.00080 -0.00084 -0.00049
O29 -0.00004 -0.00001 -0.00021
O30 0.00067 -0.00008 -0.00425
O31 0.00127 0.00246 0.00111
O32 -0.00041 -0.00092 0.00110
O33 -0.00080 0.00027 0.00105
O34 0.00017 -0.00034 0.00162
O35 0.00067 -0.00046 0.00109
O36 -0.01955 -0.01371 0.00292
K1 0.00055 0.00017 -0.00287
K2 -0.00018 0.00059 0.00283
K3 -0.00041 -0.00038 0.00334
K4 -0.00009 -0.00617 0.00068
K5 -0.00034 -0.00039 -0.00337
K6 0.00037 -0.00047 0.00353
K7 -0.00062 0.00078 -0.00065
K8 0.00023 0.00056 -0.00357
Sb1 0.00122 -0.00158 -0.00332
Sb2 0.00029 0.00096 -0.00111
Sb3 -0.00035 -0.00130 -0.00054
Sb4 0.00221 0.00141 0.00266
Sb5 -0.00068 0.00164 -0.00019
Sb6 -0.00022 0.00003 0.00108
Sb7 0.00098 -0.00146 0.00304
Sb8 -0.00042 0.00127 0.00129
Sb9 0.00275 -0.00331 -0.00227
Sb10 0.00214 0.00385 0.00007
Sb11 -0.00003 -0.00069 -0.00440
Sb12 0.00058 0.00016 0.00050
Au1 -0.00351 0.00005 0.00053
Au2 0.03936 0.07643 0.01037
Tl1 -0.00099 -0.01862 0.00378
Tl2 0.00009 0.00102 -0.00229

Au2 moved by 0.00335 -0.00012 0.01462
O1 -0.00183 -0.00173 0.00318
O2 0.00009 -0.00076 0.00008
O3 0.00540 0.00038 0.00016
O4 0.00183 -0.00117 -0.00266
O5 0.00016 -0.00077 -0.00136
O6 -0.00024 -0.00008 -0.00196
O7 0.00032 -0.00101 -0.00097
O8 0.00022 0.00111 0.00001
O9 0.00196 0.00001 -0.00170
O10 0.00055 0.00108 0.00140
O11 0.00492 -0.00453 -0.00141
O12 0.00020 -0.00060 0.00208
O13 0.00086 0.00461 -0.00039
O14 -0.00096 0.00111 0.00069
O15 -0.00127 0.00025 -0.00060
O16 0.00077 -0.00005 -0.00113
O17 0.00335 0.00254 -0.00374
O18 -0.00093 0.00046 -0.00094
O19 -0.00033 -0.00014 -0.00124
O20 -0.00056 0.00305 -0.00342
O21 0.00029 0.00115 -0.00181
O22 0.00655 0.00290 0.00205
O23 -0.00066 0.00059 0.00020
O24 0.00045 0.00065 0.00164
O25 0.00192 -0.00413 -0.00049
O26 -0.00953 0.01005 0.15109
O27 -0.00307 -0.00292 0.00050
O28 -0.00352 0.00082 -0.00332
O29 -0.00201 -0.00083 -0.00275
O30 -0.00229 -0.00577 -0.01355
O31 0.00364 -0.00286 -0.01054
O32 -0.00037 -0.00280 -0.00059
O33 -0.00252 -0.00043 -0.00121
O34 -0.00425 -0.00441 0.00067
O35 -0.00325 0.00209 0.00279
O36 0.00391 0.01041 0.15350
K1 0.00054 0.00086 -0.00003
K2 -0.00034 0.00062 0.00543
K3 -0.00105 -0.00017 0.00623
K4 -0.00068 0.00207 -0.00350
K5 -0.00022 -0.00111 -0.00009
K6 0.00125 -0.00066 0.00730
K7 0.00065 0.00055 -0.00411
K8 0.00004 0.00039 -0.00035
Sb1 0.00381 0.00142 -0.00022
Sb2 -0.00200 -0.00058 0.00193
Sb3 -0.00289 0.00144 0.00263
Sb4 -0.02138 -0.01941 0.01933
Sb5 0.00288 -0.00304 0.00058
Sb6 0.00115 -0.00487 0.00200
Sb7 -0.00247 -0.00417 0.00165
Sb8 0.00020 0.00336 0.00337
Sb9 -0.03118 0.00863 0.01767
Sb10 0.00646 0.02604 0.02084
Sb11 0.02747 0.00921 0.02257
Sb12 0.00504 0.00113 0.00316
Au1 -0.00117 0.00073 -0.00627
Au2 0.01544 -0.03008 -0.35019
Tl1 -0.00061 -0.00203 -0.00599
Tl2 -0.00074 0.00142 -0.00818

Au2 moved by -0.00335 0.00012 -0.01462
O1 -0.00124 -0.00145 -0.00226
O2 -0.00010 -0.00024 -0.00054
O3 -0.00627 -0.00042 -0.00091
O4 -0.00216 0.00044 0.00165
O5 0.00039 -0.00051 0.00104
O6 -0.00009 0.00039 0.00041
O7 0.00014 -0.00051 0.00184
O8 0.00024 0.00108 0.00192
O9 -0.00171 -0.00152 0.00169
O10 -0.00001 0.00035 -0.00145
O11 -0.00466 0.00480 0.00049
O12 0.00001 0.00055 0.00061
O13 -0.00035 -0.00427 -0.00107
O14 0.00137 -0.00112 -0.00132
O15 -0.00006 -0.00221 -0.00084
O16 0.00032 0.00040 0.00122
O17 -0.00437 -0.00219 0.00061
O18 -0.00063 -0.00022 0.00158
O19 0.00021 -0.00121 0.00093
O20 -0.00013 -0.00260 0.00231
O21 0.00072 0.00046 0.00143
O22 -0.00298 -0.00084 -0.00419
O23 -0.00013 0.00002 -0.00172
O24 0.00051 -0.00030 -0.00038
O25 -0.00177 0.00653 -0.00268
O26 0.01058 -0.01070 -0.16142
O27 0.00240 0.00227 -0.00231
O28 0.00138 -0.00257 0.00213
O29 0.00190 0.00092 0.00198
O30 0.00063 0.00437 0.00955
O31 -0.00497 0.00198 0.01310
O32 -0.00064 0.00103 0.00281
O33 0.00326 0.00197 0.00388
O34 0.00460 0.00427 0.00225
O35 0.00476 -0.00300 0.00033
O36 -0.00429 -0.00795 -0.14302
K1 0.00053 -0.00063 -0.00556
K2 -0.00001 0.00049 0.00038
K3 0.00020 -0.00067 0.00074
K4 -0.00045 -0.00245 0.00536
K5 -0.00041 0.00022 -0.00627
K6 -0.00054 -0.00005 -0.00011
K7 -0.00044 0.00030 0.00253
K8 0.00033 0.00078 -0.00656
Sb1 -0.00162 -0.00356 -0.00554
Sb2 0.00343 0.00067 -0.00234
Sb3 0.00289 -0.00333 -0.00284
Sb4 0.02295 0.01788 -0.01935
Sb5 -0.00374 0.00551 -0.00148
Sb6 -0.00198 0.00576 -0.00119
Sb7 0.00366 0.00131 0.00176
Sb8 -0.00102 -0.00131 -0.00165
Sb9 0.02893 -0.00824 -0.01989
Sb10 -0.00408 -0.02707 -0.01736
Sb11 -0.02635 -0.00744 -0.02304
Sb12 -0.00475 0.00070 0.00097
Au1 -0.00017 0.00064 0.00722
Au2 -0.01604 0.03014 0.34965
Tl1 0.00044 0.00171 0.01108
Tl2 0.00138 0.00068 0.00382

Tl1 moved by 0.01500 0.00000 0.00000
O1 -0.00277 -0.00028 -0.00007
O2 0.00111 0.00142 0.00026
O3 -0.00033 -0.00134 0.00055
O4 0.00011 0.00087 -0.00094
O5 -0.00192 0.00036 -0.00476
O6 0.00359 -0.00007 -0.00095
O7 0.00016 -0.00022 0.00078
O8 -0.00030 0.00146 0.00075
O9 0.00025 -0.00088 0.00043
O10 0.00745 0.00121 0.00605
O11 -0.00086 0.00379 -0.00128
O12 0.00636 0.00031 0.00056
O13 -0.00046 -0.00078 -0.00168
O14 -0.00257 0.00021 -0.00019
O15 -0.00236 -0.00043 0.00020
O16 -0.00205 -0.00064 0.00539
O17 -0.00037 0.00254 -0.00021
O18 -0.00252 0.00017 0.00038
O19 -0.00094 -0.00120 -0.00044
O20 -0.00064 0.00006 -0.00082
O21 -0.00043 0.00086 0.00069
O22 0.00147 0.00360 -0.00059
O23 0.01039 -0.00139 -0.00932
O24 -0.00602 0.00038 0.00057
O25 0.00381 0.00068 -0.00338
O26 0.00035 0.00043 0.00108
O27 0.00501 -0.00031 0.00239
O28 -0.00090 -0.00277 -0.00187
O29 0.00036 -0.00119 0.00013
O30 -0.00095 -0.00074 -0.00205
O31 -0.00038 -0.00117 0.00196
O32 0.00142 -0.00096 0.00266
O33 0.00059 0.00200 -0.00147
O34 -0.00069 -0.00416 0.00253
O35 0.00034 -0.00331 0.00109
O36 0.00104 0.00063 -0.00137
K1 0.00113 0.00012 -0.00300
K2 -0.00046 0.00060 0.00323
K3 -0.00010 -0.00048 0.00290
K4 0.00255 0.00017 0.00110
K5 -0.00094 -0.00045 -0.00311
K6 0.00032 -0.00044 0.00367
K7 -0.00069 0.00475 -0.00045
K8 0.00024 0.00058 -0.00355
Sb1 -0.00443 0.01280 -0.01350
Sb2 0.00212 -0.00193 -0.00020
Sb3 -0.00341 -0.01373 0.01105
Sb4 -0.00015 0.00070 0.00065
Sb5 0.01091 0.00845 0.00570
Sb6 0.00246 0.00123 0.00044
Sb7 0.01358 -0.00958 -0.00595
Sb8 0.00035 -0.00394 -0.00470
Sb9 -0.00227 -0.00504 -0.00084
Sb10 -0.01094 0.00134 0.00090
Sb11 -0.00027 0.00577 -0.00135
Sb12 0.00644 -0.00067 0.00634
Au1 -0.00094 0.00016 0.00070
Au2 -0.00096 0.00188 -0.00020
Tl1 -0.03971 -0.00629 0.00785
Tl2 0.00880 0.00487 -0.00472

Tl1 moved by -0.01500 0.00000 0.00000
O1 -0.00030 -0.00291 0.00102
O2 -0.00110 -0.00246 -0.00076
O3 -0.00055 0.00128 -0.00131
O4 -0.00043 -0.00160 -0.00005
O5 0.00246 -0.00164 0.00441
O6 -0.00392 0.00040 -0.00058
O7 0.00031 -0.00130 0.00007
O8 0.00076 0.00074 0.00118
O9 -0.00001 -0.00065 -0.00046
O10 -0.00650 0.00024 -0.00558
O11 0.00110 -0.00352 0.00038
O12 -0.00613 -0.00035 0.00219
O13 0.00098 0.00110 0.00024
O14 0.00297 -0.00022 -0.00041
O15 0.00104 -0.00152 -0.00161
O16 0.00314 0.00098 -0.00530
O17 -0.00064 -0.00215 -0.00294
O18 0.00095 0.00007 0.00025
O19 0.00081 -0.00015 0.00013
O20 -0.00002 0.00035 -0.00028
O21 0.00145 0.00075 -0.00108
O22 0.00209 -0.00154 -0.00153
O23 -0.01173 0.00205 0.00854
O24 0.00697 -0.00005 0.00068
O25 -0.00354 0.00172 -0.00002
O26 -0.00188 0.00031 0.00131
O27 -0.00581 -0.00026 -0.00444
O28 -0.00126 0.00103 0.00067
O29 -0.00048 0.00129 -0.00089
O30 -0.00070 -0.00073 -0.00206
O31 -0.00101 0.00033 0.00071
O32 -0.00243 -0.00082 -0.00047
O33 0.00020 -0.00044 0.00410
O34 0.00105 0.00403 0.00039
O35 0.00113 0.00238 0.00198
O36 -0.00003 0.00036 -0.00128
K1 -0.00005 0.00012 -0.00258
K2 0.00011 0.00051 0.00259
K3 -0.00074 -0.00036 0.00408
K4 -0.00367 -0.00058 0.00077
K5 0.00031 -0.00044 -0.00324
K6 0.00039 -0.00027 0.00353
K7 0.00094 -0.00388 -0.00114
K8 0.00012 0.00060 -0.00335
Sb1 0.00671 -0.01506 0.00775
Sb2 -0.00067 0.00206 -0.00018
Sb3 0.00329 0.01170 -0.01121
Sb4 0.00148 -0.00232 -0.00027
Sb5 -0.01172 -0.00589 -0.00653
Sb6 -0.00330 -0.00036 0.00038
Sb7 -0.01245 0.00679 0.00944
Sb8 -0.00121 0.00597 0.00644
Sb9 0.00020 0.00533 -0.00174
Sb10 0.01320 -0.00224 0.00308
Sb11 0.00118 -0.00415 0.00034
Sb12 -0.00606 0.00251 -0.00220
Au1 -0.00031 0.00121 0.00020
Au2 0.00185 -0.00179 0.00019
Tl1 0.03953 0.00610 -0.00383
Tl2 -0.00805 -0.00265 0.00030

Tl1 moved by 0.00745 0.01302 0.00000
O1 -0.00137 -0.00179 0.00087
O2 0.00111 -0.00054 -0.00175
O3 -0.00103 -0.00126 -0.00008
O4 0.00102 -0.00086 -0.00007
O5 -0.00020 0.00004 -0.00171
O6 0.00173 0.00148 0.00198
O7 0.00059 -0.00083 -0.00005
O8 0.00023 0.00113 0.00137
O9 -0.00016 -0.00114 0.00033
O10 0.00734 0.00306 0.00515
O11 0.00166 0.00006 -0.00079
O12 0.00306 0.00324 0.00237
O13 -0.00067 -0.00111 -0.00108
O14 -0.00101 0.00062 0.00009
O15 -0.00074 -0.00072 -0.00037
O16 -0.00127 0.00020 0.00310
O17 -0.00013 0.00162 -0.00148
O18 -0.00151 0.00038 0.00027
O19 -0.00036 -0.00070 0.00026
O20 -0.00050 -0.00001 -0.00044
O21 0.00017 0.00099 0.00046
O22 0.00229 0.00230 -0.00224
O23 0.00299 0.00123 -0.00489
O24 -0.00260 0.00072 0.00018
O25 0.00141 0.00174 -0.00268
O26 -0.00004 0.00129 -0.00105
O27 0.00154 -0.00073 -0.00104
O28 -0.00136 -0.00150 -0.00146
O29 -0.00086 -0.00157 0.00056
O30 -0.00096 -0.00146 -0.00266
O31 -0.00102 -0.00098 0.00253
O32 0.00023 -0.00012 0.00235
O33 0.00074 0.00119 0.00107
O34 -0.00246 -0.00387 0.00212
O35 -0.00030 -0.00206 0.00060
O36 0.00060 0.00106 0.00011
K1 0.00080 0.00011 -0.00321
K2 -0.00035 0.00048 0.00252
K3 -0.00024 -0.00052 0.00286
K4 0.00101 0.00076 0.00161
K5 -0.00061 -0.00074 -0.00347
K6 0.00034 -0.00023 0.00327
K7 0.00323 0.01159 0.00091
K8 0.00023 0.00088 -0.00399
Sb1 0.00661 0.00471 -0.01554
Sb2 0.00125 0.00198 0.00003
Sb3 -0.01027 -0.00762 -0.00233
Sb4 0.00218 0.00159 -0.00136
Sb5 0.00453 0.00250 0.00259
Sb6 0.00048 0.00041 0.00006
Sb7 0.00683 -0.00804 -0.00140
Sb8 -0.00183 -0.00338 -0.00017
Sb9 -0.00428 0.00144 0.00165
Sb10 -0.00315 -0.00119 -0.00446
Sb11 0.00327 0.00651 0.00148
Sb12 0.00109 0.00024 0.00233
Au1 -0.00135 0.00063 0.00104
Au2 0.00054 0.01923 -0.00189
Tl1 -0.02516 -0.03499 0.01927
Tl2 0.00670 0.00262 -0.00371

Tl1 moved by -0.00745 -0.01302 0.00000
O1 -0.00171 -0.00139 0.00007
O2 -0.00113 -0.00051 0.00126
O3 0.00014 0.00123 -0.00068
O4 -0.00135 0.00014 -0.00093
O5 0.00076 -0.00131 0.00139
O6 -0.00207 -0.00118 -0.00354
O7 -0.00012 -0.00069 0.00091
O8 0.00023 0.00107 0.00056
O9 0.00041 -0.00038 -0.00036
O10 -0.00682 -0.00174 -0.00516
O11 -0.00142 0.00018 -0.00010
O12 -0.00286 -0.00349 0.00051
O13 0.00120 0.00142 -0.00035
O14 0.00140 -0.00064 -0.00072
O15 -0.00058 -0.00124 -0.00106
O16 0.00236 0.00013 -0.00300
O17 -0.00087 -0.00122 -0.00166
O18 -0.00006 -0.00013 0.00038
O19 0.00023 -0.00065 -0.00057
O20 -0.00017 0.00043 -0.00066
O21 0.00084 0.00063 -0.00085
O22 0.00127 -0.00022 0.00012
O23 -0.00374 -0.00056 0.00341
O24 0.00354 -0.00037 0.00109
O25 -0.00128 0.00065 -0.00047
O26 -0.00145 -0.00048 0.00330
O27 -0.00217 0.00009 -0.00073
O28 -0.00079 -0.00022 0.00025
O29 0.00074 0.00167 -0.00133
O30 -0.00069 0.00000 -0.00144
O31 -0.00038 0.00013 0.00014
O32 -0.00122 -0.00166 -0.00016
O33 0.00004 0.00037 0.00157
O34 0.00284 0.00372 0.00079
O35 0.00175 0.00116 0.00246
O36 0.00042 0.00001 -0.00264
K1 0.00027 0.00013 -0.00238
K2 0.00001 0.00063 0.00330
K3 -0.00061 -0.00032 0.00411
K4 -0.00214 -0.00114 0.00026
K5 -0.00002 -0.00015 -0.00288
K6 0.00037 -0.00049 0.00393
K7 -0.00310 -0.01110 -0.00252
K8 0.00014 0.00030 -0.00292
Sb1 -0.00446 -0.00681 0.00988
Sb2 0.00020 -0.00189 -0.00042
Sb3 0.01029 0.00576 0.00209
Sb4 -0.00084 -0.00320 0.00172
Sb5 -0.00539 -0.00004 -0.00349
Sb6 -0.00133 0.00049 0.00077
Sb7 -0.00560 0.00519 0.00477
Sb8 0.00099 0.00543 0.00193
Sb9 0.00216 -0.00116 -0.00422
Sb10 0.00536 0.00027 0.00837
Sb11 -0.00236 -0.00489 -0.00245
Sb12 -0.00069 0.00159 0.00187
Au1 0.00009 0.00075 -0.00013
Au2 0.00036 -0.01771 0.00170
Tl1 0.02495 0.03394 -0.01442
Tl2 -0.00598 -0.00049 -0.00068

Tl1 moved by 0.00335 -0.00012 0.01462
O1 -0.00340 0.00032 0.00231
O2 0.00014 -0.00536 -0.00201
O3 -0.00030 -0.00105 0.00072
O4 -0.00152 0.00171 -0.00267
O5 -0.00309 0.00047 -0.00755
O6 0.00006 0.00092 -0.00742
O7 0.00094 -0.00172 -0.00253
O8 -0.00071 0.00146 -0.00043
O9 -0.00014 -0.00078 -0.00177
O10 0.00239 -0.00115 0.00664
O11 -0.00322 0.00505 0.00016
O12 0.00142 0.00336 -0.00047
O13 -0.00013 -0.00047 -0.00122
O14 -0.00309 -0.00027 0.00004
O15 0.00112 -0.00183 -0.00055
O16 0.00340 0.00038 -0.00587
O17 -0.00026 -0.00219 -0.00259
O18 -0.00128 -0.00090 -0.00118
O19 -0.00175 -0.00185 -0.00315
O20 -0.00041 0.00009 -0.00267
O21 0.00176 0.00029 -0.00278
O22 0.00244 -0.00092 0.00318
O23 -0.00317 -0.00185 0.00654
O24 0.00007 -0.00160 0.00216
O25 0.00298 -0.00003 -0.00255
O26 0.00139 0.00443 0.00240
O27 0.00067 0.00162 0.00276
O28 -0.00097 -0.00363 -0.00295
O29 0.00152 0.00188 -0.00256
O30 -0.00087 -0.00036 -0.00244
O31 0.00069 0.00166 -0.00119
O32 0.00006 -0.00305 -0.00478
O33 -0.00089 0.00448 -0.00691
O34 0.00326 0.00369 0.00280
O35 0.00019 -0.00269 0.00360
O36 0.00032 0.00001 0.00430
K1 0.00052 -0.00013 0.00080
K2 0.00020 0.00085 0.00720
K3 -0.00073 -0.00043 0.00693
K4 0.00000 -0.00084 -0.00335
K5 -0.00021 0.00030 0.00119
K6 0.00026 -0.00067 0.00691
K7 -0.00026 0.00139 -0.00724
K8 0.00014 0.00016 -0.00017
Sb1 -0.01173 -0.01371 0.01321
Sb2 0.00249 0.00319 0.00322
Sb3 0.01287 -0.01809 0.01906
Sb4 -0.00208 -0.00265 0.00307
Sb5 0.01191 0.01313 0.00853
Sb6 -0.00008 0.00190 0.00238
Sb7 -0.00864 0.00991 0.00816
Sb8 -0.00672 0.01055 0.00960
Sb9 0.00082 -0.00201 -0.00202
Sb10 -0.00733 -0.01325 0.02665
Sb11 -0.00266 0.00100 -0.00062
Sb12 0.01676 -0.00492 0.01161
Au1 -0.00061 0.00071 -0.00538
Au2 0.00046 -0.00116 -0.00864
Tl1 -0.00327 0.01449 -0.05946
Tl2 -0.00178 0.00020 -0.01102

Tl1 moved by -0.00335 0.00012 -0.01462
O1 0.00036 -0.00354 -0.00141
O2 -0.00015 0.00441 0.00151
O3 -0.00059 0.00104 -0.00154
O4 0.00118 -0.00242 0.00169
O5 0.00362 -0.00177 0.00724
O6 -0.00036 -0.00057 0.00586
O7 -0.00048 0.00021 0.00339
O8 0.00118 0.00072 0.00235
O9 0.00039 -0.00073 0.00173
O10 -0.00115 0.00259 -0.00598
O11 0.00344 -0.00477 -0.00104
O12 -0.00117 -0.00353 0.00334
O13 0.00065 0.00080 -0.00026
O14 0.00356 0.00024 -0.00071
O15 -0.00247 -0.00011 -0.00091
O16 -0.00233 -0.00006 0.00604
O17 -0.00073 0.00258 -0.00053
O18 -0.00029 0.00115 0.00185
O19 0.00167 0.00052 0.00284
O20 -0.00026 0.00033 0.00156
O21 -0.00076 0.00134 0.00239
O22 0.00113 0.00300 -0.00528
O23 0.00194 0.00241 -0.00761
O24 0.00084 0.00194 -0.00089
O25 -0.00282 0.00247 -0.00076
O26 -0.00296 -0.00376 -0.00010
O27 -0.00167 -0.00215 -0.00522
O28 -0.00121 0.00189 0.00177
O29 -0.00162 -0.00178 0.00182
O30 -0.00079 -0.00110 -0.00163
O31 -0.00211 -0.00255 0.00386
O32 -0.00110 0.00130 0.00703
O33 0.00170 -0.00299 0.00967
O34 -0.00289 -0.00385 0.00015
O35 0.00127 0.00176 -0.00051
O36 0.00069 0.00098 -0.00690
K1 0.00055 0.00037 -0.00641
K2 -0.00055 0.00025 -0.00141
K3 -0.00011 -0.00040 0.00002
K4 -0.00111 0.00044 0.00523
K5 -0.00043 -0.00118 -0.00755
K6 0.00044 -0.00004 0.00027
K7 0.00048 -0.00048 0.00568
K8 0.00023 0.00102 -0.00676
Sb1 0.01369 0.01149 -0.01892
Sb2 -0.00109 -0.00313 -0.00360
Sb3 -0.01268 0.01589 -0.01904
Sb4 0.00344 0.00106 -0.00266
Sb5 -0.01261 -0.01054 -0.00937
Sb6 -0.00077 -0.00106 -0.00152
Sb7 0.00983 -0.01277 -0.00480
Sb8 0.00602 -0.00866 -0.00790
Sb9 -0.00290 0.00227 -0.00060
Sb10 0.00989 0.01272 -0.02327
Sb11 0.00356 0.00065 -0.00044
Sb12 -0.01679 0.00689 -0.00760
Au1 -0.00063 0.00067 0.00634
Au2 0.00044 0.00128 0.00867
Tl1 0.00300 -0.01466 0.06409
Tl2 0.00233 0.00193 0.00677

Tl2 moved by 0.01500 0.00000 0.00000
O1 -0.00223 -0.00380 0.00116
O2 -0.00024 -0.00373 -0.00042
O3 0.00389 0.00062 -0.00096
O4 -0.00006 -0.00074 -0.00067
O5 0.00115 -0.00072 0.00034
O6 -0.00044 0.00020 -0.00039
O7 0.00041 -0.00209 0.00038
O8 0.00060 -0.00083 0.00300
O9 0.00047 -0.00071 -0.00018
O10 0.00143 0.00030 0.00016
O11 0.00036 -0.00072 -0.00089
O12 -0.00004 -0.00065 0.00196
O13 -0.00033 0.00359 -0.00050
O14 0.00778 -0.00205 -0.00340
O15 0.00334 -0.00088 -0.00066
O16 0.00011 0.00047 0.00015
O17 -0.00102 0.00031 -0.00221
O18 -0.00030 -0.00047 -0.00099
O19 -0.00222 0.00056 0.00443
O20 -0.00022 0.00154 -0.00043
O21 0.00376 0.00083 -0.00013
O22 0.00075 0.00048 -0.00201
O23 -0.00254 0.00126 0.00014
O24 0.00294 -0.00072 0.00058
O25 0.00575 0.00295 0.00374
O26 -0.00197 0.00291 0.00066
O27 -0.00682 -0.00011 -0.00098
O28 -0.00112 -0.00076 -0.00002
O29 -0.00011 0.00026 -0.00029
O30 -0.00105 -0.00058 -0.00166
O31 -0.00044 0.00145 -0.00044
O32 -0.00232 -0.00237 -0.00328
O33 -0.00178 0.00082 0.00131
O34 -0.00005 0.00051 0.00130
O35 0.00194 -0.00100 0.00177
O36 -0.00068 0.00080 -0.00063
K1 0.00040 0.00017 -0.00256
K2 0.00032 0.00056 0.00286
K3 -0.00116 -0.00044 0.00359
K4 -0.00038 -0.00682 0.00311
K5 -0.00006 -0.00039 -0.00362
K6 0.00057 -0.00036 0.00351
K7 -0.00125 0.00120 -0.00062
K8 0.00006 0.00056 -0.00329
Sb1 0.00182 -0.00161 -0.00315
Sb2 -0.00276 0.00689 -0.00235
Sb3 -0.00046 0.00134 -0.00155
Sb4 -0.00165 -0.00771 0.00239
Sb5 -0.00681 0.00214 -0.00122
Sb6 -0.00453 -0.01181 -0.00633
Sb7 0.00368 -0.00263 0.00527
Sb8 -0.00468 0.01291 0.00696
Sb9 0.00178 0.00127 -0.00044
Sb10 0.01338 -0.00382 0.01009
Sb11 0.00063 -0.00050 -0.00165
Sb12 0.01395 0.00436 -0.00764
Au1 0.00055 0.00165 0.00188
Au2 0.00145 -0.00024 -0.00131
Tl1 0.00825 0.00233 -0.00140
Tl2 -0.03186 0.00409 -0.00245

Tl2 moved by -0.01500 0.00000 0.00000
O1 -0.00080 0.00059 -0.00026
O2 0.00027 0.00277 -0.00004
O3 -0.00478 -0.00066 0.00014
O4 -0.00026 0.00001 -0.00033
O5 -0.00059 -0.00058 -0.00065
O6 0.00009 0.00011 -0.00116
O7 0.00007 0.00057 0.00049
O8 -0.00011 0.00300 -0.00107
O9 -0.00022 -0.00077 0.00007
O10 -0.00093 0.00106 -0.00017
O11 -0.00011 0.00094 -0.00001
O12 0.00025 0.00062 0.00072
O13 0.00081 -0.00324 -0.00093
O14 -0.00698 0.00175 0.00236
O15 -0.00467 -0.00108 -0.00078
O16 0.00098 -0.00012 -0.00006
O17 0.00003 0.00007 -0.00094
O18 -0.00125 0.00072 0.00166
O19 0.00210 -0.00189 -0.00472
O20 -0.00046 -0.00113 -0.00067
O21 -0.00275 0.00080 -0.00024
O22 0.00282 0.00160 -0.00010
O23 0.00177 -0.00066 -0.00169
O24 -0.00192 0.00103 0.00078
O25 -0.00598 -0.00080 -0.00737
O26 0.00038 -0.00221 0.00173
O27 0.00617 -0.00054 -0.00080
O28 -0.00107 -0.00098 -0.00112
O29 -0.00001 -0.00014 -0.00046
O30 -0.00061 -0.00089 -0.00246
O31 -0.00100 -0.00232 0.00313
O32 0.00131 0.00061 0.00549
O33 0.00256 0.00072 0.00139
O34 0.00040 -0.00064 0.00163
O35 -0.00054 0.00016 0.00144
O36 0.00167 0.00018 -0.00206
K1 0.00067 0.00007 -0.00303
K2 -0.00066 0.00055 0.00295
K3 0.00031 -0.00039 0.00338
K4 -0.00078 0.00640 -0.00120
K5 -0.00057 -0.00050 -0.00275
K6 0.00014 -0.00036 0.00368
K7 0.00144 -0.00047 -0.00097
K8 0.00031 0.00062 -0.00362
Sb1 0.00034 -0.00057 -0.00261
Sb2 0.00399 -0.00681 0.00198
Sb3 0.00046 -0.00320 0.00133
Sb4 0.00323 0.00610 -0.00200
Sb5 0.00592 0.00044 0.00016
Sb6 0.00368 0.01260 0.00712
Sb7 -0.00254 -0.00024 -0.00185
Sb8 0.00387 -0.01095 -0.00526
Sb9 -0.00388 -0.00097 -0.00211
Sb10 -0.01112 0.00297 -0.00637
Sb11 0.00043 0.00205 0.00062
Sb12 -0.01356 -0.00249 0.01163
Au1 -0.00164 -0.00021 -0.00090
Au2 -0.00061 0.00049 0.00134
Tl1 -0.00860 -0.00263 0.00662
Tl2 0.03251 -0.00117 -0.00104

Tl2 moved by 0.00745 0.01302 0.00000
O1 -0.00373 -0.00049 0.00134
O2 -0.00340 -0.00617 0.00028
O3 0.00201 0.01325 -0.00986
O4 -0.00024 -0.00094 -0.00032
O5 0.00071 -0.00078 0.00077
O6 -0.00048 -0.00012 -0.00069
O7 -0.00104 -0.00273 0.00050
O8 -0.00124 0.00260 0.00295
O9 0.00036 -0.00320 0.00436
O10 0.00053 0.00135 0.00077
O11 0.00011 -0.00177 -0.00002
O12 -0.00063 -0.00117 0.00109
O13 0.00342 -0.00252 -0.00026
O14 0.00224 0.00376 -0.00038
O15 0.00121 -0.00453 -0.00375
O16 0.00048 0.00016 0.00028
O17 -0.00073 0.00063 -0.00232
O18 -0.00082 0.00080 0.00026
O19 0.00027 -0.00049 -0.00058
O20 0.00106 -0.00051 -0.00049
O21 0.00192 0.00026 -0.00223
O22 0.00147 0.00128 -0.00234
O23 -0.00155 0.00080 0.00031
O24 0.00168 0.00188 0.00095
O25 0.00446 0.00660 0.00427
O26 0.00063 0.00351 0.00161
O27 -0.00336 0.00114 -0.00111
O28 -0.00067 -0.00008 -0.00153
O29 -0.00011 -0.00036 -0.00060
O30 -0.00072 -0.00101 -0.00222
O31 0.00109 0.00276 0.00149
O32 -0.00258 -0.00213 -0.00321
O33 -0.00063 0.00170 0.00115
O34 0.00059 -0.00102 0.00109
O35 0.00143 0.00189 0.00195
O36 0.00054 0.00028 -0.00163
K1 0.00051 0.00035 -0.00244
K2 0.00006 0.00100 0.00288
K3 -0.00079 -0.00117 0.00361
K4 -0.00590 0.00645 -0.00195
K5 -0.00019 -0.00069 -0.00329
K6 0.00045 -0.00013 0.00369
K7 0.00007 0.00956 0.00184
K8 0.00002 0.00063 -0.00355
Sb1 0.00151 0.00007 -0.00268
Sb2 0.01076 0.00958 -0.01003
Sb3 0.00090 0.00215 -0.00185
Sb4 -0.01268 0.00246 -0.00729
Sb5 -0.00256 -0.00445 -0.00168
Sb6 -0.00751 0.00236 0.00234
Sb7 0.00053 -0.00450 0.00295
Sb8 0.00336 0.01430 0.00876
Sb9 -0.00010 0.00234 -0.00002
Sb10 0.00948 -0.00975 0.00856
Sb11 -0.00109 0.00238 0.00153
Sb12 0.00395 -0.00628 0.00009
Au1 0.00016 0.00136 0.00193
Au2 0.00060 0.00018 -0.00024
Tl1 0.00729 0.00081 -0.00092
Tl2 -0.01316 -0.04360 0.00590

Tl2 moved by -0.00745 -0.01302 0.00000
O1 0.00066 -0.00265 -0.00046
O2 0.00339 0.00519 -0.00071
O3 -0.00297 -0.01261 0.00841
O4 -0.00009 0.00022 -0.00067
O5 -0.00017 -0.00052 -0.00107
O6 0.00014 0.00043 -0.00086
O7 0.00150 0.00122 0.00039
O8 0.00169 -0.00037 -0.00102
O9 -0.00010 0.00168 -0.00439
O10 -0.00006 0.00001 -0.00077
O11 0.00013 0.00201 -0.00088
O12 0.00083 0.00111 0.00157
O13 -0.00289 0.00279 -0.00117
O14 -0.00185 -0.00379 -0.00028
O15 -0.00260 0.00258 0.00237
O16 0.00062 0.00017 -0.00018
O17 -0.00026 -0.00023 -0.00083
O18 -0.00074 -0.00052 0.00044
O19 -0.00037 -0.00087 0.00021
O20 -0.00173 0.00092 -0.00060
O21 -0.00094 0.00134 0.00187
O22 0.00211 0.00082 0.00024
O23 0.00081 -0.00022 -0.00186
O24 -0.00065 -0.00154 0.00047
O25 -0.00472 -0.00440 -0.00792
O26 -0.00217 -0.00280 0.00079
O27 0.00277 -0.00178 -0.00068
O28 -0.00151 -0.00165 0.00035
O29 0.00000 0.00047 -0.00016
O30 -0.00094 -0.00046 -0.00190
O31 -0.00249 -0.00362 0.00120
O32 0.00158 0.00036 0.00544
O33 0.00143 -0.00016 0.00153
O34 -0.00022 0.00087 0.00183
O35 -0.00002 -0.00274 0.00119
O36 0.00046 0.00070 -0.00105
K1 0.00056 -0.00011 -0.00316
K2 -0.00041 0.00011 0.00293
K3 -0.00005 0.00033 0.00335
K4 0.00488 -0.00686 0.00388
K5 -0.00044 -0.00020 -0.00307
K6 0.00026 -0.00059 0.00349
K7 0.00011 -0.00850 -0.00334
K8 0.00035 0.00055 -0.00338
Sb1 0.00065 -0.00219 -0.00308
Sb2 -0.00927 -0.00946 0.00948
Sb3 -0.00088 -0.00401 0.00165
Sb4 0.01396 -0.00402 0.00761
Sb5 0.00178 0.00693 0.00061
Sb6 0.00677 -0.00132 -0.00149
Sb7 0.00054 0.00160 0.00040
Sb8 -0.00419 -0.01235 -0.00719
Sb9 -0.00201 -0.00205 -0.00256
Sb10 -0.00727 0.00895 -0.00476
Sb11 0.00207 -0.00080 -0.00254
Sb12 -0.00374 0.00801 0.00409
Au1 -0.00130 0.00006 -0.00094
Au2 0.00031 0.00003 0.00024
Tl1 -0.00761 -0.00103 0.00611
Tl2 0.01426 0.04499 -0.00914

Tl2 moved by 0.00335 -0.00012 0.01462
O1 0.00191 -0.00078 0.00547
O2 0.00068 -0.00137 0.00048
O3 0.00044 -0.00670 0.00849
O4 0.00023 -0.00003 -0.00242
O5 0.00064 0.00134 -0.00407
O6 0.00037 0.00043 -0.00277
O7 0.00066 -0.00145 -0.00092
O8 0.00310 0.00182 -0.00066
O9 0.00004 0.00137 -0.00496
O10 0.00455 0.00507 -0.00215
O11 0.00007 0.00160 -0.00114
O12 0.00091 -0.00007 0.00192
O13 -0.00077 0.00054 0.00026
O14 0.00000 0.00131 0.00382
O15 0.00031 -0.00408 0.00041
O16 -0.00057 0.00079 -0.00222
O17 -0.00132 0.00009 -0.00319
O18 -0.00245 -0.00160 -0.00554
O19 0.00150 -0.00097 -0.00351
O20 -0.00061 -0.00003 -0.00197
O21 0.00107 -0.00113 -0.00309
O22 0.00008 -0.00042 -0.00050
O23 -0.00329 0.00115 -0.00028
O24 -0.00226 -0.00101 -0.00276
O25 0.00247 0.00324 0.00600
O26 -0.00487 0.00253 0.00563
O27 -0.00092 0.00049 0.00101
O28 0.00131 -0.00085 -0.00586
O29 -0.00029 -0.00113 -0.00275
O30 -0.00038 -0.00108 -0.00331
O31 -0.00326 0.00112 -0.00122
O32 -0.00274 -0.00210 -0.00444
O33 -0.00019 0.00116 0.00048
O34 0.00009 -0.00152 0.00132
O35 0.00476 -0.00311 -0.00148
O36 0.00187 0.00035 0.00013
K1 0.00059 -0.00005 0.00047
K2 -0.00009 0.00037 0.00592
K3 -0.00041 -0.00042 0.00784
K4 0.00194 -0.00667 -0.00307
K5 -0.00069 -0.00049 -0.00021
K6 0.00028 -0.00015 0.00646
K7 0.00001 0.00321 -0.00614
K8 0.00052 0.00085 -0.00017
Sb1 0.00212 -0.00080 -0.00131
Sb2 -0.01209 -0.00490 0.00630
Sb3 -0.00252 -0.00699 0.00420
Sb4 0.01245 -0.00897 0.00774
Sb5 -0.00506 -0.00168 0.02281
Sb6 -0.00285 0.00851 0.00580
Sb7 0.01187 0.00065 0.00896
Sb8 0.00034 0.01457 0.00866
Sb9 -0.00006 0.00025 0.00170
Sb10 0.01506 -0.00655 0.00950
Sb11 -0.00740 0.00759 0.00531
Sb12 -0.00888 -0.00421 0.00589
Au1 -0.00206 0.00052 -0.00550
Au2 0.00187 -0.00054 -0.00660
Tl1 -0.00067 0.00016 -0.00670
Tl2 -0.00744 0.01083 -0.05206

Tl2 moved by -0.00335 0.00012 -0.01462
O1 -0.00497 -0.00239 -0.00456
O2 -0.00068 0.00039 -0.00094
O3 -0.00131 0.00738 -0.00978
O4 -0.00056 -0.00069 0.00143
O5 -0.00006 -0.00259 0.00372
O6 -0.00071 -0.00011 0.00122
O7 -0.00019 -0.00006 0.00177
O8 -0.00266 0.00037 0.00256
O9 0.00020 -0.00287 0.00485
O10 -0.00396 -0.00359 0.00212
O11 0.00017 -0.00133 0.00027
O12 -0.00070 0.00002 0.00079
O13 0.00128 -0.00025 -0.00171
O14 0.00064 -0.00147 -0.00466
O15 -0.00167 0.00211 -0.00189
O16 0.00163 -0.00043 0.00231
O17 0.00031 0.00028 0.00005
O18 0.00086 0.00182 0.00611
O19 -0.00159 -0.00038 0.00311
O20 -0.00006 0.00042 0.00084
O21 -0.00009 0.00278 0.00269
O22 0.00346 0.00246 -0.00155
O23 0.00245 -0.00055 -0.00122
O24 0.00324 0.00129 0.00414
O25 -0.00291 -0.00118 -0.00967
O26 0.00333 -0.00182 -0.00327
O27 0.00033 -0.00113 -0.00281
O28 -0.00342 -0.00088 0.00460
O29 0.00017 0.00121 0.00198
O30 -0.00126 -0.00039 -0.00079
O31 0.00188 -0.00201 0.00390
O32 0.00174 0.00033 0.00661
O33 0.00098 0.00039 0.00217
O34 0.00028 0.00134 0.00163
O35 -0.00323 0.00222 0.00463
O36 -0.00083 0.00063 -0.00274
K1 0.00049 0.00028 -0.00604
K2 -0.00026 0.00073 -0.00009
K3 -0.00043 -0.00042 -0.00087
K4 -0.00309 0.00628 0.00483
K5 0.00006 -0.00040 -0.00612
K6 0.00042 -0.00056 0.00075
K7 0.00020 -0.00243 0.00449
K8 -0.00014 0.00034 -0.00672
Sb1 0.00008 -0.00134 -0.00449
Sb2 0.01353 0.00503 -0.00667
Sb3 0.00249 0.00500 -0.00440
Sb4 -0.01109 0.00752 -0.00738
Sb5 0.00402 0.00410 -0.02322
Sb6 0.00208 -0.00758 -0.00488
Sb7 -0.01042 -0.00342 -0.00547
Sb8 -0.00116 -0.01269 -0.00694
Sb9 -0.00204 0.00004 -0.00430
Sb10 -0.01294 0.00569 -0.00569
Sb11 0.00818 -0.00586 -0.00625
Sb12 0.00915 0.00599 -0.00166
Au1 0.00081 0.00085 0.00637
Au2 -0.00096 0.00075 0.00656
Tl1 0.00052 -0.00034 0.01173
Tl2 0.00839 -0.00888 0.04856
```

### The modes' shifts

Each relaxed mode's eigenvector was applied to the two cells' dynamical matrices, which gives its frequency in each to first order and keeps the modes paired. The bulk modulus from the two cells is 1.8389/0.02400 = 76.6 GPa. For the highest mode the slope is (718.05 − 704.74)/1.8389 = 7.24 cm⁻¹ per GPa, and its Grüneisen parameter, the modulus times the slope over the frequency, is 76.6 × 7.24/711.4 = 0.78. An error bar is half the difference between the slopes from squeezing and from stretching, so it holds both the noise and the curvature.

| cm⁻¹ | Symmetry | Squeezed | Stretched | Slope (cm⁻¹ per GPa) | Grüneisen parameter | Kinetic energy and motion |
| --- | --- | --- | --- | --- | --- | --- |
| 36.55 | A | 37.20 | 36.03 | 0.64 ± 0.05 | 1.34 | Tl 64% |
| 38.46 | A | 39.51 | 37.51 | 1.09 ± 0.03 | 2.17 | Sb 46%, Tl 29%, O 17% |
| 41.79 | A | 43.05 | 40.64 | 1.31 ± 0.02 | 2.40 | Sb 49%, Tl 27%, O 18% |
| 45.16 | A | 46.13 | 44.23 | 1.03 ± 0.01 | 1.75 | Tl 58%, Sb 23% |
| 52.57 | A | 53.99 | 51.24 | 1.49 ± 0.02 | 2.18 | Tl 74% |
| 56.22 | A | 57.64 | 54.86 | 1.51 ± 0.01 | 2.06 | Tl 77% |
| 62.91 | A | 63.50 | 62.37 | 0.61 ± 0.01 | 0.75 | Au 48%, Tl 34% |
| 65.53 | A | 66.24 | 64.88 | 0.74 ± 0.02 | 0.86 | Tl 44%, Au 32% |
| 67.73 | A | 68.51 | 67.03 | 0.81 ± 0.03 | 0.91 | Au 63%, K 16% |
| 71.31 | A | 72.40 | 70.28 | 1.15 ± 0.01 | 1.24 | Au 76% |
| 73.72 | A | 75.21 | 72.32 | 1.57 ± 0.01 | 1.63 | Tl 50%, Au 20% |
| 78.71 | A | 80.20 | 77.32 | 1.57 ± 0.02 | 1.53 | Au 34%, K 25%, Sb 17% |
| 81.35 | A | 81.81 | 80.94 | 0.47 ± 0.02 | 0.44 | Au 49%, Sb 19% |
| 83.11 | A | 84.88 | 81.48 | 1.85 ± 0.03 | 1.70 | K 45%, Sb 25% |
| 86.41 | A | 88.05 | 84.91 | 1.70 ± 0.04 | 1.51 | K 49%, Au 20%, Sb 15% |
| 89.64 | A | 90.42 | 88.91 | 0.82 ± 0.01 | 0.70 | Sb 35%, K 26%, Au 21% |
| 92.05 | A | 94.12 | 90.08 | 2.19 ± 0.01 | 1.83 | K 52%, Sb 25% |
| 94.85 | A | 96.17 | 93.60 | 1.40 ± 0.01 | 1.13 | Sb 40%, K 30%, O 18% |
| 98.07 | A | 99.29 | 96.91 | 1.30 ± 0.01 | 1.01 | Sb 48%, K 29%, O 18% |
| 103.32 | A | 104.71 | 102.01 | 1.47 ± 0.01 | 1.09 | Sb 43%, K 28%, O 19% |
| 107.94 | A | 109.46 | 106.48 | 1.62 ± 0.02 | 1.15 | K 48%, Sb 33% |
| 109.98 | A | 111.51 | 108.52 | 1.63 ± 0.01 | 1.14 | K 39%, Sb 38%, O 16% |
| 110.16 | A | 111.25 | 109.13 | 1.15 ± 0.01 | 0.80 | Sb 49%, K 32%, O 16% |
| 111.24 | A | 111.35 | 111.16 | 0.10 ± 0.01 | 0.07 | Sb 79% |
| 112.30 | A | 112.10 | 112.51 | -0.22 ± 0.02 | -0.15 | Sb 82% |
| 113.70 | A | 113.84 | 113.59 | 0.14 ± 0.02 | 0.09 | Sb 72% |
| 114.73 | A | 114.95 | 114.54 | 0.22 ± 0.01 | 0.15 | Sb 73%, O 16% |
| 115.51 | A | 116.43 | 114.65 | 0.97 ± 0.01 | 0.64 | Sb 62%, O 16% |
| 123.60 | A | 125.79 | 121.54 | 2.31 ± 0.01 | 1.43 | Sb 44%, K 30%, O 20% |
| 124.46 | A | 128.09 | 120.99 | 3.86 ± 0.02 | 2.38 | K 82% |
| 126.62 | A | 129.84 | 123.56 | 3.42 ± 0.02 | 2.07 | K 72%, Sb 16% |
| 128.30 | A | 131.29 | 125.43 | 3.19 ± 0.03 | 1.91 | K 73% |
| 129.30 | A | 132.25 | 126.49 | 3.13 ± 0.01 | 1.86 | K 73%, Sb 16% |
| 131.31 | A | 134.32 | 128.45 | 3.19 ± 0.02 | 1.86 | K 64%, Sb 23% |
| 132.77 | A | 135.95 | 129.72 | 3.39 ± 0.03 | 1.95 | K 77%, Sb 15% |
| 134.44 | A | 137.76 | 131.25 | 3.54 ± 0.03 | 2.02 | K 77% |
| 138.65 | A | 142.53 | 134.96 | 4.12 ± 0.01 | 2.28 | K 78% |
| 142.57 | A | 145.87 | 139.47 | 3.48 ± 0.01 | 1.87 | K 71%, Sb 17% |
| 150.42 | A | 152.35 | 148.58 | 2.05 ± 0.01 | 1.05 | K 37%, Sb 25%, Au 24% |
| 153.54 | A | 157.47 | 149.81 | 4.16 ± 0.01 | 2.08 | K 60%, Sb 15% |
| 155.49 | A | 157.41 | 153.68 | 2.03 ± 0.01 | 1.00 | Sb 52%, K 37% |
| 158.96 | A | 160.81 | 157.21 | 1.96 ± 0.01 | 0.94 | Sb 62%, K 28% |
| 160.40 | A | 163.78 | 157.20 | 3.58 ± 0.01 | 1.71 | K 57%, Sb 24%, O 18% |
| 160.94 | A | 165.59 | 156.58 | 4.90 ± 0.03 | 2.33 | K 65%, O 18% |
| 162.80 | A | 165.37 | 160.39 | 2.71 ± 0.01 | 1.27 | Sb 45%, K 36% |
| 164.42 | A | 168.24 | 160.82 | 4.04 ± 0.02 | 1.88 | K 63%, O 18%, Sb 18% |
| 165.13 | A | 168.72 | 161.75 | 3.79 ± 0.02 | 1.76 | K 45%, Sb 29%, O 18% |
| 166.99 | A | 171.41 | 162.81 | 4.68 ± 0.01 | 2.15 | K 61%, Sb 22%, O 16% |
| 169.12 | A | 172.71 | 165.67 | 3.83 ± 0.04 | 1.74 | K 88% |
| 170.14 | A | 174.35 | 166.08 | 4.50 ± 0.04 | 2.03 | K 81% |
| 172.56 | A | 176.05 | 169.26 | 3.69 ± 0.01 | 1.64 | K 43%, O 22%, Sb 21% |
| 178.63 | A | 183.58 | 174.00 | 5.21 ± 0.03 | 2.23 | K 66%, O 20% |
| 188.45 | A | 190.31 | 186.65 | 1.99 ± 0.03 | 0.81 | O 45%, Sb 31%, K 22% |
| 192.51 | A | 194.20 | 190.86 | 1.81 ± 0.04 | 0.72 | O 41%, Sb 40%, K 17% |
| 194.59 | A | 196.15 | 193.07 | 1.67 ± 0.03 | 0.66 | O 53%, Sb 37% |
| 196.32 | A | 198.50 | 194.19 | 2.34 ± 0.04 | 0.91 | Sb 42%, O 41%, K 17% |
| 198.88 | A | 200.88 | 196.94 | 2.15 ± 0.03 | 0.83 | Sb 47%, O 39% |
| 200.03 | A | 201.80 | 198.32 | 1.89 ± 0.03 | 0.73 | O 52%, Sb 37% |
| 201.71 | A | 203.65 | 199.84 | 2.07 ± 0.02 | 0.79 | O 50%, Sb 38% |
| 203.65 | A | 205.68 | 201.70 | 2.16 ± 0.02 | 0.81 | O 58%, Sb 31% |
| 204.22 | A | 206.56 | 201.97 | 2.50 ± 0.02 | 0.94 | O 53%, Sb 36% |
| 207.65 | A | 209.56 | 205.86 | 2.01 ± 0.01 | 0.74 | O 78% |
| 209.43 | A | 211.92 | 207.04 | 2.65 ± 0.02 | 0.97 | O 67%, Sb 19% |
| 211.17 | A | 213.50 | 208.97 | 2.46 ± 0.01 | 0.89 | O 65%, Sb 23% |
| 214.63 | A | 217.47 | 211.91 | 3.02 ± 0.03 | 1.08 | O 67%, Sb 18% |
| 215.26 | A | 217.62 | 213.02 | 2.50 ± 0.01 | 0.89 | O 72%, Sb 16% |
| 220.91 | A | 223.33 | 218.59 | 2.58 ± 0.02 | 0.89 | O 78% |
| 224.95 | A | 227.66 | 222.35 | 2.89 ± 0.02 | 0.98 | O 69%, Sb 16% |
| 226.05 | A | 228.97 | 223.25 | 3.11 ± 0.03 | 1.06 | O 67%, Sb 18% |
| 231.62 | A | 234.36 | 228.98 | 2.92 ± 0.03 | 0.97 | O 73% |
| 233.38 | A | 236.24 | 230.63 | 3.05 ± 0.03 | 1.00 | O 76% |
| 239.83 | A | 242.51 | 237.25 | 2.86 ± 0.03 | 0.91 | O 81% |
| 242.73 | A | 245.41 | 240.19 | 2.84 ± 0.01 | 0.90 | O 76% |
| 244.24 | A | 246.88 | 241.73 | 2.80 ± 0.02 | 0.88 | O 85% |
| 247.45 | A | 250.13 | 244.89 | 2.85 ± 0.02 | 0.88 | O 82% |
| 252.00 | A | 254.98 | 249.14 | 3.18 ± 0.03 | 0.97 | O 87% |
| 257.25 | A | 260.41 | 254.20 | 3.38 ± 0.04 | 1.01 | O 77% |
| 259.16 | A | 261.95 | 256.49 | 2.97 ± 0.02 | 0.88 | O 77% |
| 263.41 | A | 266.19 | 260.74 | 2.96 ± 0.03 | 0.86 | O 81% |
| 266.02 | A | 269.80 | 262.40 | 4.02 ± 0.03 | 1.16 | O 84% |
| 271.04 | A | 274.10 | 268.04 | 3.29 ± 0.06 | 0.93 | O 50%, Sb 44% |
| 272.91 | A | 276.00 | 269.88 | 3.33 ± 0.06 | 0.93 | O 53%, Sb 41% |
| 274.45 | A | 277.33 | 271.64 | 3.09 ± 0.06 | 0.86 | O 55%, Sb 39% |
| 282.68 | A | 285.52 | 279.88 | 3.07 ± 0.06 | 0.83 | Sb 51%, O 46% |
| 286.22 | A | 288.87 | 283.63 | 2.85 ± 0.06 | 0.76 | O 50%, Sb 47% |
| 295.60 | A | 297.07 | 294.17 | 1.58 ± 0.03 | 0.41 | Sb 61%, O 38% |
| 297.89 | A | 299.09 | 296.73 | 1.28 ± 0.02 | 0.33 | O 50%, Sb 49% |
| 299.06 | A | 300.29 | 297.86 | 1.33 ± 0.02 | 0.34 | O 54%, Sb 46% |
| 299.83 | A | 301.06 | 298.65 | 1.31 ± 0.02 | 0.34 | O 60%, Sb 39% |
| 304.68 | A | 306.06 | 303.36 | 1.47 ± 0.02 | 0.37 | O 64%, Sb 35% |
| 306.13 | A | 307.56 | 304.74 | 1.53 ± 0.02 | 0.38 | O 65%, Sb 33% |
| 307.37 | A | 308.74 | 306.03 | 1.47 ± 0.03 | 0.37 | O 55%, Sb 44% |
| 308.75 | A | 310.39 | 307.15 | 1.76 ± 0.02 | 0.44 | O 53%, Sb 46% |
| 309.07 | A | 310.60 | 307.57 | 1.65 ± 0.03 | 0.41 | O 54%, Sb 43% |
| 309.75 | A | 311.32 | 308.25 | 1.67 ± 0.02 | 0.41 | O 64%, Sb 35% |
| 313.31 | A | 315.15 | 311.51 | 1.98 ± 0.03 | 0.48 | O 58%, Sb 40% |
| 314.03 | A | 315.94 | 312.16 | 2.06 ± 0.04 | 0.50 | Sb 56%, O 43% |
| 316.13 | A | 318.35 | 313.97 | 2.38 ± 0.04 | 0.58 | O 59%, Sb 39% |
| 318.39 | A | 320.50 | 316.35 | 2.25 ± 0.03 | 0.54 | O 70%, Sb 29% |
| 320.76 | A | 322.72 | 318.87 | 2.09 ± 0.02 | 0.50 | O 75%, Sb 22% |
| 323.91 | A | 326.69 | 321.22 | 2.97 ± 0.04 | 0.70 | O 72%, Sb 25% |
| 367.01 | A | 369.11 | 364.99 | 2.24 ± 0.03 | 0.47 | O 83%, Sb 17% |
| 372.10 | A | 374.32 | 369.95 | 2.38 ± 0.03 | 0.49 | O 81%, Sb 19% |
| 376.38 | A | 378.72 | 374.13 | 2.49 ± 0.03 | 0.51 | O 73%, Sb 25% |
| 383.45 | A | 386.03 | 380.96 | 2.76 ± 0.03 | 0.55 | O 73%, Sb 25% |
| 463.32 | A | 468.72 | 457.84 | 5.92 ± 0.21 | 0.98 | O 97%; stretches Sb–O |
| 465.00 | A | 470.14 | 459.82 | 5.61 ± 0.18 | 0.92 | O 98%; stretches Sb–O |
| 469.04 | A | 474.31 | 463.75 | 5.74 ± 0.18 | 0.94 | O 99%; stretches Sb–O |
| 471.26 | A | 476.51 | 466.00 | 5.72 ± 0.17 | 0.93 | O 99%; stretches Sb–O |
| 480.10 | A | 485.68 | 474.50 | 6.08 ± 0.19 | 0.97 | O 99%; stretches Sb–O |
| 482.73 | A | 487.99 | 477.44 | 5.74 ± 0.18 | 0.91 | O 98%; stretches Sb–O |
| 487.38 | A | 492.50 | 482.26 | 5.57 ± 0.17 | 0.88 | O 98%; stretches Sb–O |
| 489.48 | A | 495.03 | 483.90 | 6.05 ± 0.19 | 0.95 | O 99%; stretches Sb–O |
| 503.07 | A | 508.05 | 498.12 | 5.40 ± 0.14 | 0.82 | O 91%; stretches Sb–O |
| 504.17 | A | 509.73 | 498.62 | 6.04 ± 0.17 | 0.92 | O 90%; stretches Sb–O |
| 506.37 | A | 512.26 | 500.52 | 6.38 ± 0.16 | 0.97 | O 91%; stretches Sb–O |
| 508.63 | A | 513.44 | 503.82 | 5.23 ± 0.15 | 0.79 | O 92%; stretches Sb–O |
| 520.06 | A | 525.97 | 514.16 | 6.42 ± 0.17 | 0.95 | O 89%; stretches Sb–O |
| 522.88 | A | 528.32 | 517.46 | 5.90 ± 0.16 | 0.87 | O 91%; stretches Sb–O |
| 524.17 | A | 529.97 | 518.38 | 6.30 ± 0.18 | 0.92 | O 90%; stretches Sb–O |
| 525.31 | A | 530.26 | 520.35 | 5.39 ± 0.16 | 0.79 | O 92%; stretches Sb–O |
| 529.46 | A | 534.97 | 523.98 | 5.98 ± 0.15 | 0.86 | O 86%; stretches Sb–O |
| 533.16 | A | 538.94 | 527.39 | 6.28 ± 0.17 | 0.90 | O 90%; stretches Sb–O |
| 535.40 | A | 541.05 | 529.79 | 6.13 ± 0.16 | 0.88 | O 91%; stretches Sb–O |
| 536.31 | A | 541.76 | 530.89 | 5.91 ± 0.16 | 0.84 | O 88%; stretches Sb–O |
| 538.91 | A | 544.53 | 533.32 | 6.09 ± 0.16 | 0.87 | O 91%; stretches Sb–O |
| 539.32 | A | 545.21 | 533.45 | 6.40 ± 0.17 | 0.91 | O 89%; stretches Sb–O |
| 542.22 | A | 547.87 | 536.61 | 6.13 ± 0.16 | 0.87 | O 88%; stretches Sb–O |
| 543.60 | A | 548.78 | 538.43 | 5.63 ± 0.15 | 0.79 | O 89%; stretches Sb–O |
| 544.89 | A | 550.43 | 539.42 | 5.99 ± 0.14 | 0.84 | O 89%; stretches Sb–O |
| 545.96 | A | 551.44 | 540.51 | 5.94 ± 0.15 | 0.83 | O 90%; stretches Sb–O |
| 550.14 | A | 555.84 | 544.48 | 6.17 ± 0.15 | 0.86 | O 89%; stretches Sb–O |
| 550.81 | A | 556.41 | 545.23 | 6.08 ± 0.16 | 0.85 | O 88%; stretches Sb–O |
| 552.58 | A | 558.33 | 546.86 | 6.23 ± 0.16 | 0.86 | O 89%; stretches Sb–O |
| 556.03 | A | 561.46 | 550.61 | 5.90 ± 0.16 | 0.81 | O 89%; stretches Sb–O |
| 560.37 | A | 565.72 | 555.05 | 5.80 ± 0.15 | 0.79 | O 89%; stretches Sb–O |
| 563.44 | A | 568.32 | 558.58 | 5.30 ± 0.15 | 0.72 | O 88%; stretches Sb–O |
| 565.42 | A | 570.42 | 560.44 | 5.43 ± 0.14 | 0.74 | O 94%; stretches Sb–O |
| 569.57 | A | 574.15 | 564.98 | 4.99 ± 0.15 | 0.67 | O 95%; stretches Sb–O |
| 571.82 | A | 576.04 | 567.57 | 4.61 ± 0.15 | 0.62 | O 96%; stretches Sb–O |
| 572.19 | A | 576.89 | 567.50 | 5.11 ± 0.15 | 0.68 | O 96%; stretches Sb–O |
| 577.10 | A | 581.84 | 572.36 | 5.16 ± 0.15 | 0.68 | O 97%; stretches Sb–O |
| 578.86 | A | 583.47 | 574.25 | 5.01 ± 0.15 | 0.66 | O 96%; stretches Sb–O |
| 582.05 | A | 586.97 | 577.15 | 5.34 ± 0.14 | 0.70 | O 97%; stretches Sb–O |
| 584.00 | A | 588.28 | 579.70 | 4.66 ± 0.14 | 0.61 | O 96%; stretches Sb–O |
| 592.35 | A | 596.60 | 588.10 | 4.63 ± 0.13 | 0.60 | O 83%, Sb 17%; stretches Sb–O |
| 602.18 | A | 607.29 | 597.04 | 5.57 ± 0.18 | 0.71 | O 95%; stretches Sb–O |
| 607.57 | A | 612.21 | 602.91 | 5.06 ± 0.16 | 0.64 | O 95%; stretches Sb–O |
| 638.24 | A | 642.54 | 633.93 | 4.68 ± 0.14 | 0.56 | O 93%; stretches Sb–O |
| 641.36 | A | 645.51 | 637.29 | 4.47 ± 0.09 | 0.53 | O 96%; stretches Sb–O |
| 644.55 | A | 648.72 | 640.44 | 4.50 ± 0.10 | 0.54 | O 95%; stretches Sb–O |
| 645.39 | A | 649.66 | 641.21 | 4.60 ± 0.09 | 0.55 | O 96%; stretches Sb–O |
| 646.72 | A | 651.02 | 642.50 | 4.63 ± 0.09 | 0.55 | O 95%; stretches Sb–O |
| 648.34 | A | 652.27 | 644.46 | 4.25 ± 0.10 | 0.50 | O 96%; stretches Sb–O |
| 649.42 | A | 653.60 | 645.29 | 4.52 ± 0.10 | 0.53 | O 96%; stretches Sb–O |
| 651.21 | A | 655.55 | 646.94 | 4.68 ± 0.10 | 0.55 | O 95%; stretches Sb–O |
| 652.37 | A | 656.32 | 648.46 | 4.27 ± 0.10 | 0.50 | O 97%; stretches Sb–O |
| 653.44 | A | 658.28 | 648.69 | 5.21 ± 0.10 | 0.61 | O 97%; stretches Sb–O |
| 656.37 | A | 661.10 | 651.67 | 5.13 ± 0.13 | 0.60 | O 95%; stretches Sb–O |
| 658.05 | A | 662.38 | 653.78 | 4.68 ± 0.10 | 0.54 | O 96%; stretches Sb–O |
| 659.00 | A | 663.64 | 654.43 | 5.01 ± 0.11 | 0.58 | O 96%; stretches Sb–O |
| 660.11 | A | 664.59 | 655.71 | 4.83 ± 0.10 | 0.56 | O 96%; stretches Sb–O |
| 661.03 | A | 665.52 | 656.59 | 4.86 ± 0.12 | 0.56 | O 96%; stretches Sb–O |
| 662.29 | A | 667.15 | 657.43 | 5.28 ± 0.15 | 0.61 | O 94%; stretches Sb–O |
| 663.96 | A | 669.00 | 658.99 | 5.45 ± 0.12 | 0.63 | O 95%; stretches Sb–O |
| 664.95 | A | 669.69 | 660.22 | 5.15 ± 0.14 | 0.59 | O 95%; stretches Sb–O |
| 665.51 | A | 670.52 | 660.52 | 5.44 ± 0.15 | 0.63 | O 94%; stretches Sb–O |
| 666.78 | A | 671.44 | 662.13 | 5.06 ± 0.14 | 0.58 | O 93%; stretches Sb–O |
| 667.97 | A | 672.74 | 663.20 | 5.19 ± 0.15 | 0.60 | O 96%; stretches Sb–O |
| 670.83 | A | 675.90 | 665.77 | 5.51 ± 0.15 | 0.63 | O 95%; stretches Sb–O |
| 671.04 | A | 675.84 | 666.27 | 5.21 ± 0.13 | 0.59 | O 94%; stretches Sb–O |
| 673.81 | A | 678.36 | 669.25 | 4.95 ± 0.14 | 0.56 | O 94%; stretches Sb–O |
| 677.43 | A | 683.59 | 671.36 | 6.65 ± 0.15 | 0.75 | O 92%; stretches Sb–O |
| 692.54 | A | 698.77 | 686.25 | 6.81 ± 0.23 | 0.75 | O 98%; stretches Sb–O and Au–O |
| 700.71 | A | 707.12 | 694.26 | 7.00 ± 0.23 | 0.77 | O 98%; stretches Au–O and Sb–O |
| 708.33 | A | 714.76 | 701.85 | 7.02 ± 0.23 | 0.76 | O 97%; stretches Au–O and Sb–O |
| 711.42 | A | 718.05 | 704.74 | 7.24 ± 0.24 | 0.78 | O 97%; stretches Sb–O and Au–O |

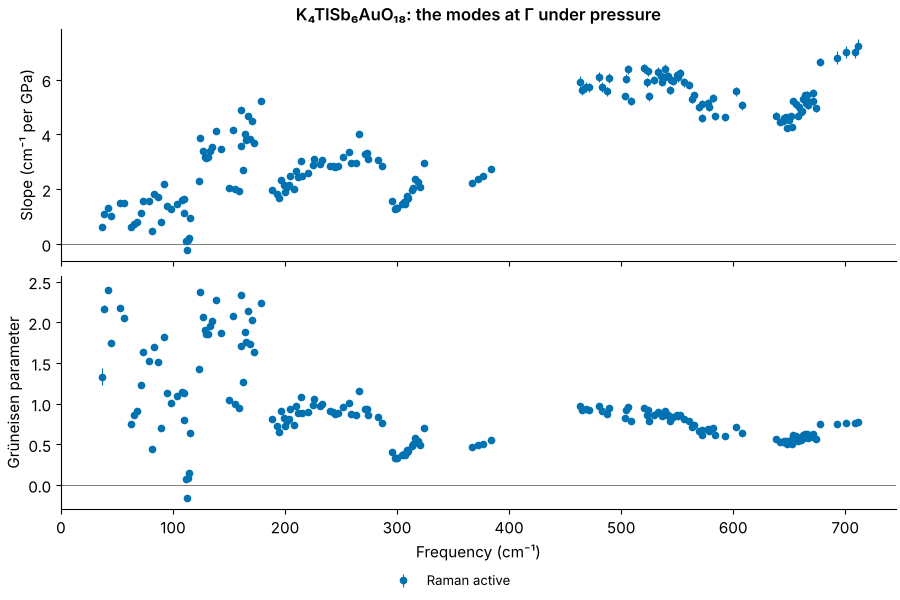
The slope with pressure (top) and the Grüneisen parameter (bottom) of each mode at Γ of ordering F1-14 (P1). An error bar is half the difference between the slopes from squeezing and from stretching.

The error bars are numerical, and rounded up. They leave out the functional's own error, which is usually the larger, and all effects of temperature.

```
Our DFT code, r²SCAN+rVV10, the forces in the squeezed cell: 60 atoms (P1 at rest), 3×3×2 k-points, 500 eV, 5 s (median of 361 runs) on one NVIDIA GB200 GPU
Our DFT code, r²SCAN+rVV10, the forces in the stretched cell: 60 atoms (P1 at rest), 3×3×2 k-points, 500 eV, 5 s (median of 361 runs) on one NVIDIA GB200 GPU
```
